# Simulated properties of Sr3Sn2Mo7O28, polymorph F1 (part 2 of 4)

The nominal charges in Sr3Sn2Mo7O28 are Sr +2, Sn +4, Mo +6 and O -2. A structure search gave the polymorphs and their orderings their names. “The learned potential” is the interatomic potential of that search. PET-MAD and PET-OMat are open learned potentials, and are named wherever they're used. Our DFT code, like VASP, is a plane-wave DFT code. These logs supplement a report on the compound, whose other calculations supply the inputs that aren't derived here.

F1-1, one ordering of polymorph F1, as relaxed in r²SCAN+rVV10 with no U, in fractional coordinates:
P1; a 7.419, b 7.441, c 10.093, α 110.0, β 90.1, γ 100.1
Sr 0.114 0.664 0.844
Sr 0.350 0.574 0.165
Sr 0.844 0.944 0.162
Sn 0.563 0.102 0.786
Sn 0.680 0.315 0.504
Mo 0.209 0.800 0.503
Mo 0.170 0.302 0.518
Mo 0.572 0.616 0.804
Mo 0.786 0.401 0.150
Mo 0.326 0.056 0.219
Mo 0.716 0.816 0.501
Mo 0.067 0.103 0.807
O 0.514 0.935 0.190
O 0.554 0.646 0.380
O 0.725 0.028 0.444
O 0.705 0.607 0.152
O 0.416 0.235 0.424
O 0.319 0.485 0.657
O 0.994 0.035 0.948
O 0.140 0.106 0.586
O 0.420 0.548 0.919
O 0.689 0.215 0.987
O 0.444 0.908 0.591
O 0.246 0.862 0.350
O 0.612 0.325 0.708
O 0.499 0.846 0.832
O 0.381 0.238 0.148
O 0.105 0.160 0.326
O 0.211 0.553 0.432
O 0.019 0.450 0.138
O 0.922 0.743 0.434
O 0.792 0.996 0.700
O 0.783 0.685 0.902
O 0.673 0.606 0.609
O 0.017 0.334 0.841
O 0.160 0.862 0.099
O 0.958 0.388 0.567
O 0.753 0.311 0.298
O 0.099 0.834 0.677
O 0.314 0.160 0.848
Sr has 7 or 8 O at 2.42–2.93 Å (uncounted ones from 2.94); Sn has 6 O at 2.02–2.14 Å; Mo has 4 or 5 O at 1.71–2.19 Å (uncounted ones from 2.25).
By those neighbours, the Sr polyhedra share corners, edges and faces with one another and form chains; the Sn polyhedra share corners with one another and form isolated groups; the Mo polyhedra share corners and edges with one another and form isolated groups. All the bonds between cations and anions together form a three-dimensional network.

F1-2, an ordering of polymorph F1, as relaxed in r²SCAN+rVV10 with no U, in fractional coordinates:
P1; a 7.394, b 7.473, c 9.833, α 71.5, β 83.0, γ 81.8
Sr 0.103 0.159 0.164
Sr 0.304 0.629 0.874
Sr 0.850 0.131 0.857
Sn 0.561 0.667 0.212
Sn 0.687 0.719 0.492
Mo 0.181 0.714 0.516
Mo 0.157 0.228 0.476
Mo 0.565 0.176 0.194
Mo 0.781 0.691 0.822
Mo 0.329 0.203 0.783
Mo 0.669 0.207 0.507
Mo 0.064 0.688 0.194
O 0.529 0.278 0.813
O 0.594 0.707 0.698
O 0.725 0.412 0.541
O 0.853 0.456 0.860
O 0.423 0.224 0.564
O 0.315 0.172 0.338
O 0.015 0.897 0.057
O 0.134 0.481 0.410
O 0.428 0.346 0.074
O 0.653 0.709 0.990
O 0.449 0.687 0.415
O 0.257 0.513 0.660
O 0.613 0.373 0.295
O 0.506 0.964 0.163
O 0.360 0.958 0.845
O 0.105 0.197 0.668
O 0.224 0.900 0.574
O 0.981 0.793 0.822
O 0.928 0.705 0.580
O 0.800 0.698 0.291
O 0.784 0.187 0.107
O 0.655 0.016 0.403
O 0.020 0.505 0.131
O 0.168 0.267 0.911
O 0.954 0.182 0.418
O 0.736 0.028 0.662
O 0.111 0.831 0.328
O 0.314 0.661 0.149
Sr has 7 or 8 O at 2.37–2.92 Å (uncounted ones from 2.86); Sn has 6 O at 2.01–2.17 Å; Mo has 4 to 6 O at 1.69–2.18 Å (uncounted ones from 2.23).
By those neighbours, the Sr polyhedra share corners and faces with one another and form chains; the Sn polyhedra share edges with one another and form isolated groups; the Mo polyhedra share corners and edges with one another and form isolated groups and chains. All the bonds between cations and anions together form a three-dimensional network.

A calculation below may use another cell or other axes, or relax the structure again.

## Vibrations at the zone centre, in DFT: polymorph F1 of Sr3Sn2Mo7O28

Polymorph F1 of Sr3Sn2Mo7O28 has several orderings, and each that is calculated stands for those nearest to it. At 300 K, ordering F1-1 (P1) stands for 83% and ordering F1-2 (P1) stands for 17% of the polymorph.

### Ordering F1-1 (P1)

#### The relaxed cell

Frequencies are curvatures of the energy at its minimum, and a low one moves a lot with a small error in the structure. So the cell and the atoms were relaxed again with the settings that give the forces: r²SCAN+rVV10 in our DFT code, with projector-augmented waves up to 500 eV and a mesh of 3×4×3 k-points through Γ. All the runs here are without spin polarisation or spin–orbit coupling. Our DFT code's steps follow, between which the energy can also shift slightly as the basis follows the cell. The aim was forces under 0.004 eV/Å and stresses under 0.01 GPa.

| Step | Energy above the lowest (meV/atom) | Largest force component (eV/Å) | Pressure (GPa) |
| --- | --- | --- | --- |
| 1 | 0.029 | 0.0769 | -0.280 |
| 2 | 0.014 | 0.0423 | 0.170 |
| 3 | 0.007 | 0.0438 | 0.006 |
| 4 | 0.000 | 0.0127 | -0.001 |
| 5 | 0.000 | 0.0017 | 0.000 |

The volume went from 12.855 to 12.841 Å³ per atom. The total energy at rest is -1835.7145 eV per atom, which compares only with runs of the same build and settings. The space group is P1 and the point group 1. The gap on this mesh is 2.83 eV. The primitive cell that it returned, averaged over that symmetry, has these vectors, as rows in Å. They fix the Cartesian axes x, y and z of every tensor below:

```
 7.4183  -0.0021   0.0010
-1.3124   7.3223   0.0009
-0.0123  -3.5106   9.4561
```

| Atom | Fractional coordinates in the primitive cell |
| --- | --- |
| O1 | 0.51404 0.93508 0.18955 |
| O2 | 0.55366 0.64603 0.38045 |
| O3 | 0.72460 0.02809 0.44361 |
| O4 | 0.70498 0.60741 0.15212 |
| O5 | 0.41660 0.23478 0.42424 |
| O6 | 0.31874 0.48520 0.65664 |
| O7 | 0.99379 0.03521 0.94800 |
| O8 | 0.14082 0.10654 0.58596 |
| O9 | 0.41997 0.54732 0.91847 |
| O10 | 0.68946 0.21520 0.98655 |
| O11 | 0.44389 0.90682 0.59104 |
| O12 | 0.24673 0.86222 0.35041 |
| O13 | 0.61170 0.32445 0.70749 |
| O14 | 0.50015 0.84582 0.83191 |
| O15 | 0.38094 0.23855 0.14746 |
| O16 | 0.10467 0.16017 0.32601 |
| O17 | 0.21000 0.55280 0.43145 |
| O18 | 0.01835 0.45081 0.13803 |
| O19 | 0.92183 0.74283 0.43412 |
| O20 | 0.79138 0.99619 0.70012 |
| O21 | 0.78292 0.68465 0.90179 |
| O22 | 0.67371 0.60615 0.60897 |
| O23 | 0.01750 0.33351 0.84056 |
| O24 | 0.15985 0.86244 0.09947 |
| O25 | 0.95760 0.38801 0.56680 |
| O26 | 0.75365 0.31130 0.29797 |
| O27 | 0.09819 0.83420 0.67725 |
| O28 | 0.31354 0.15876 0.84774 |
| Sr1 | 0.11444 0.66403 0.84447 |
| Sr2 | 0.34991 0.57487 0.16515 |
| Sr3 | 0.84382 0.94382 0.16200 |
| Mo1 | 0.20854 0.79993 0.50338 |
| Mo2 | 0.16979 0.30214 0.51788 |
| Mo3 | 0.57274 0.61597 0.80407 |
| Mo4 | 0.78580 0.40087 0.15010 |
| Mo5 | 0.32678 0.05626 0.21921 |
| Mo6 | 0.71618 0.81615 0.50094 |
| Mo7 | 0.06648 0.10313 0.80686 |
| Sn1 | 0.56303 0.10194 0.78648 |
| Sn2 | 0.68019 0.31494 0.50400 |

#### Displaced cells and force constants

Each atom that symmetry doesn't relate to an earlier one was moved by 0.015 Å, in as many directions as its site's symmetry needs, and in both senses unless symmetry turns one into the other. That takes 240 cells, where there would be 240 without symmetry. Our DFT code returned these energies in eV (at zero smearing) and forces along x, y and z in eV/Å, with the shifts in Å:

```
at rest; energy -73428.581889
O1 -0.00006 0.00023 0.00049
O2 -0.00055 -0.00002 -0.00020
O3 0.00030 -0.00071 0.00011
O4 0.00013 -0.00030 -0.00019
O5 0.00059 0.00045 0.00087
O6 -0.00035 -0.00008 -0.00095
O7 -0.00030 -0.00059 0.00080
O8 0.00019 0.00030 -0.00006
O9 0.00009 -0.00041 0.00038
O10 0.00010 0.00020 0.00033
O11 -0.00007 -0.00053 -0.00083
O12 0.00012 -0.00038 0.00021
O13 0.00070 0.00016 -0.00037
O14 0.00028 0.00044 -0.00019
O15 0.00044 -0.00060 0.00013
O16 0.00057 0.00005 -0.00069
O17 -0.00009 -0.00012 -0.00031
O18 0.00033 0.00011 -0.00004
O19 -0.00031 -0.00053 0.00003
O20 0.00047 0.00006 -0.00138
O21 0.00009 -0.00048 -0.00011
O22 -0.00019 0.00016 -0.00053
O23 -0.00025 -0.00008 0.00003
O24 0.00033 0.00025 0.00042
O25 -0.00025 -0.00006 -0.00025
O26 -0.00041 -0.00026 0.00050
O27 0.00111 -0.00055 -0.00146
O28 -0.00002 -0.00016 -0.00028
Sr1 0.00007 -0.00001 0.00016
Sr2 -0.00004 0.00000 -0.00039
Sr3 0.00037 0.00021 -0.00046
Mo1 -0.00069 0.00166 0.00140
Mo2 0.00036 -0.00134 0.00055
Mo3 -0.00046 -0.00012 0.00085
Mo4 -0.00057 0.00033 -0.00077
Mo5 -0.00098 0.00082 -0.00069
Mo6 0.00035 0.00117 0.00123
Mo7 -0.00084 0.00062 0.00039
Sn1 -0.00006 0.00023 0.00128
Sn2 -0.00049 -0.00012 -0.00002

O1 moved by 0.01500 0.00000 0.00000; energy -73428.578210
O1 -0.48658 0.16421 0.05735
O2 -0.00171 -0.00163 -0.00025
O3 0.00527 -0.00682 0.01615
O4 0.00676 -0.01601 -0.00130
O5 -0.00938 -0.00293 -0.01157
O6 -0.00458 -0.00379 -0.00700
O7 0.00330 0.00028 -0.00085
O8 0.00091 0.00362 -0.00282
O9 -0.00133 -0.00166 -0.00318
O10 -0.00455 0.00064 -0.00381
O11 -0.00459 -0.00118 -0.00256
O12 0.00889 0.01322 -0.01622
O13 0.00017 -0.00022 -0.00248
O14 -0.00129 0.00022 -0.00315
O15 -0.01242 -0.04820 0.01433
O16 0.03474 -0.00360 -0.03228
O17 0.00046 -0.00138 -0.00077
O18 0.00784 0.00213 -0.00074
O19 0.00416 -0.00039 0.00069
O20 0.00229 0.00024 0.00159
O21 0.00010 -0.00196 -0.00475
O22 -0.00025 -0.00190 -0.00129
O23 0.00053 0.00062 -0.00024
O24 0.05343 0.01997 0.02627
O25 0.00651 -0.00099 -0.00209
O26 0.00067 0.01202 0.00563
O27 0.00301 -0.00124 -0.00295
O28 -0.00042 -0.00033 0.00030
Sr1 -0.00032 -0.00125 -0.00452
Sr2 0.01171 0.02005 0.00110
Sr3 0.01534 0.00058 -0.00304
Mo1 -0.00238 -0.00185 0.00768
Mo2 0.00224 0.00478 0.02473
Mo3 0.00337 0.00278 0.01084
Mo4 -0.00221 0.00272 0.00502
Mo5 0.35984 -0.15726 -0.05594
Mo6 -0.00128 0.01070 -0.00589
Mo7 -0.00601 -0.00028 0.00181
Sn1 0.00427 -0.00067 0.00453
Sn2 0.00349 -0.00323 -0.00831

O1 moved by -0.01500 0.00000 0.00000; energy -73428.578091
O1 0.51056 -0.18038 -0.06196
O2 0.00054 0.00160 -0.00021
O3 -0.00476 0.00536 -0.01584
O4 -0.00648 0.01526 0.00089
O5 0.01093 0.00371 0.01326
O6 0.00393 0.00369 0.00514
O7 -0.00386 -0.00138 0.00233
O8 -0.00051 -0.00307 0.00270
O9 0.00144 0.00083 0.00405
O10 0.00475 -0.00023 0.00439
O11 0.00442 0.00011 0.00085
O12 -0.00852 -0.01398 0.01656
O13 0.00122 0.00054 0.00173
O14 0.00181 0.00069 0.00282
O15 0.01405 0.04808 -0.01466
O16 -0.03405 0.00373 0.03147
O17 -0.00065 0.00121 0.00016
O18 -0.00711 -0.00188 0.00067
O19 -0.00476 -0.00065 -0.00062
O20 -0.00136 -0.00013 -0.00437
O21 -0.00001 0.00097 0.00441
O22 -0.00014 0.00223 0.00024
O23 -0.00102 -0.00076 0.00031
O24 -0.05344 -0.02003 -0.02620
O25 -0.00703 0.00087 0.00163
O26 -0.00157 -0.01253 -0.00452
O27 -0.00075 0.00013 -0.00007
O28 0.00042 0.00000 -0.00087
Sr1 0.00039 0.00122 0.00488
Sr2 -0.01175 -0.02074 -0.00197
Sr3 -0.01111 0.00008 0.00168
Mo1 0.00093 0.00500 -0.00462
Mo2 -0.00171 -0.00756 -0.02389
Mo3 -0.00412 -0.00304 -0.00916
Mo4 0.00102 -0.00203 -0.00662
Mo5 -0.38931 0.17564 0.06145
Mo6 0.00209 -0.00836 0.00844
Mo7 0.00428 0.00151 -0.00091
Sn1 -0.00439 0.00117 -0.00189
Sn2 -0.00437 0.00309 0.00836

O1 moved by -0.00265 0.01476 0.00000; energy -73428.580105
O1 0.26385 -0.19539 -0.03987
O2 -0.00309 0.00077 -0.00340
O3 -0.00235 -0.00230 -0.00642
O4 -0.01158 0.01548 0.00108
O5 0.00478 0.00379 0.01673
O6 0.00328 0.00370 0.00456
O7 -0.00149 -0.00064 0.00036
O8 0.00012 -0.00446 0.00192
O9 -0.00159 -0.00065 0.00843
O10 0.00242 0.00091 0.00175
O11 -0.00004 -0.00130 -0.00205
O12 0.01203 0.00175 -0.01006
O13 0.00086 0.00017 0.00181
O14 0.00146 -0.00022 0.00043
O15 -0.01727 0.04124 -0.00426
O16 -0.02421 0.00659 0.02928
O17 -0.00020 0.00405 0.00017
O18 0.00134 0.00051 0.00012
O19 -0.00174 -0.00017 -0.00021
O20 -0.00068 -0.00044 -0.00395
O21 -0.00094 0.00003 0.00124
O22 -0.00051 0.00267 0.00087
O23 -0.00046 -0.00084 0.00037
O24 -0.00523 -0.02787 -0.01876
O25 -0.00558 0.00109 0.00185
O26 0.00535 0.00899 -0.00315
O27 0.00185 -0.00041 -0.00429
O28 0.00017 -0.00031 -0.00095
Sr1 -0.00010 0.00039 0.00220
Sr2 -0.00258 -0.00906 -0.00159
Sr3 0.01624 0.00378 -0.00002
Mo1 -0.00173 -0.00258 0.00960
Mo2 -0.00081 -0.00771 -0.02121
Mo3 0.00006 0.00111 -0.00801
Mo4 -0.00145 -0.01285 0.00265
Mo5 -0.22942 0.16544 0.03276
Mo6 0.00406 -0.00144 0.00778
Mo7 0.00118 0.00267 0.00091
Sn1 -0.00162 0.00163 0.00237
Sn2 -0.00439 0.00184 -0.00102

O1 moved by 0.00265 -0.01476 0.00000; energy -73428.580119
O1 -0.25082 0.19376 0.03862
O2 0.00208 -0.00080 0.00311
O3 0.00289 0.00098 0.00654
O4 0.01210 -0.01628 -0.00150
O5 -0.00346 -0.00294 -0.01496
O6 -0.00397 -0.00385 -0.00647
O7 0.00089 -0.00056 0.00127
O8 0.00025 0.00506 -0.00203
O9 0.00182 -0.00014 -0.00779
O10 -0.00226 -0.00057 -0.00111
O11 -0.00009 0.00025 0.00038
O12 -0.01168 -0.00234 0.01036
O13 0.00054 0.00015 -0.00254
O14 -0.00093 0.00114 -0.00075
O15 0.01752 -0.04185 0.00445
O16 0.02512 -0.00637 -0.03045
O17 0.00001 -0.00428 -0.00076
O18 -0.00081 -0.00031 -0.00020
O19 0.00113 -0.00088 0.00026
O20 0.00163 0.00057 0.00121
O21 0.00114 -0.00098 -0.00145
O22 0.00012 -0.00235 -0.00192
O23 -0.00003 0.00067 -0.00032
O24 0.00622 0.02809 0.01937
O25 0.00507 -0.00122 -0.00234
O26 -0.00616 -0.00960 0.00426
O27 0.00037 -0.00069 0.00138
O28 -0.00021 -0.00003 0.00038
Sr1 0.00024 -0.00043 -0.00190
Sr2 0.00216 0.00791 0.00068
Sr3 -0.01562 -0.00345 -0.00089
Mo1 0.00032 0.00582 -0.00676
Mo2 0.00148 0.00503 0.02233
Mo3 -0.00100 -0.00146 0.00971
Mo4 0.00035 0.01379 -0.00426
Mo5 0.21493 -0.16091 -0.03171
Mo6 -0.00340 0.00365 -0.00534
Mo7 -0.00286 -0.00142 -0.00012
Sn1 0.00149 -0.00116 0.00017
Sn2 0.00344 -0.00202 0.00111

O1 moved by -0.00002 -0.00522 0.01406; energy -73428.581417
O1 -0.00496 0.03165 -0.05604
O2 0.00000 -0.00051 0.00008
O3 0.00791 -0.00416 0.01132
O4 0.00149 -0.00056 -0.00212
O5 -0.01160 0.00866 0.00859
O6 -0.00087 -0.00099 -0.00044
O7 -0.00080 -0.00160 0.00250
O8 -0.00045 0.00210 0.00025
O9 -0.00045 0.00070 0.00297
O10 -0.00014 -0.00199 -0.00059
O11 0.00201 0.00033 0.00223
O12 -0.01767 -0.01184 0.01547
O13 0.00003 0.00161 0.00155
O14 -0.00066 0.00048 0.00367
O15 0.01892 -0.00806 -0.00777
O16 0.01067 -0.00376 -0.01484
O17 -0.00025 -0.00268 -0.00093
O18 -0.00084 -0.00027 -0.00033
O19 -0.00014 -0.00125 -0.00002
O20 0.00067 0.00048 0.00243
O21 0.00016 0.00013 0.00170
O22 -0.00094 -0.00176 0.00246
O23 -0.00024 0.00075 0.00028
O24 0.01672 0.00014 -0.00407
O25 -0.00021 -0.00012 -0.00152
O26 0.00079 0.00022 -0.00226
O27 -0.00064 -0.00047 0.00297
O28 0.00061 0.00008 0.00057
Sr1 -0.00101 -0.00031 -0.00263
Sr2 -0.00115 -0.00079 0.00467
Sr3 -0.00671 -0.00044 0.00203
Mo1 0.00050 0.00742 -0.00989
Mo2 0.00769 0.00126 0.00956
Mo3 0.00243 -0.00228 -0.00638
Mo4 0.00056 0.00317 0.00254
Mo5 -0.01569 -0.01878 0.04548
Mo6 -0.00175 0.00733 -0.00364
Mo7 -0.00133 -0.00082 -0.00310
Sn1 0.00040 0.00129 -0.00336
Sn2 -0.00308 -0.00436 -0.00338

O1 moved by 0.00002 0.00522 -0.01406; energy -73428.581410
O1 0.00189 -0.02938 0.05662
O2 -0.00111 0.00046 -0.00049
O3 -0.00707 0.00270 -0.01078
O4 -0.00126 0.00001 0.00173
O5 0.01252 -0.00760 -0.00681
O6 0.00012 0.00079 -0.00153
O7 0.00021 0.00041 -0.00086
O8 0.00082 -0.00148 -0.00038
O9 0.00062 -0.00156 -0.00228
O10 0.00033 0.00245 0.00129
O11 -0.00213 -0.00136 -0.00388
O12 0.01754 0.01094 -0.01492
O13 0.00137 -0.00129 -0.00230
O14 0.00123 0.00038 -0.00411
O15 -0.01822 0.00683 0.00826
O16 -0.00927 0.00384 0.01301
O17 0.00006 0.00241 0.00029
O18 0.00151 0.00049 0.00024
O19 -0.00047 0.00020 0.00007
O20 0.00029 -0.00035 -0.00515
O21 0.00004 -0.00109 -0.00193
O22 0.00056 0.00206 -0.00353
O23 -0.00025 -0.00089 -0.00021
O24 -0.01604 0.00040 0.00515
O25 -0.00027 -0.00001 0.00100
O26 -0.00163 -0.00077 0.00326
O27 0.00285 -0.00063 -0.00585
O28 -0.00066 -0.00040 -0.00113
Sr1 0.00116 0.00030 0.00292
Sr2 0.00109 0.00085 -0.00548
Sr3 0.00703 0.00079 -0.00288
Mo1 -0.00189 -0.00410 0.01265
Mo2 -0.00684 -0.00386 -0.00820
Mo3 -0.00337 0.00207 0.00816
Mo4 -0.00169 -0.00251 -0.00411
Mo5 0.01727 0.01859 -0.04707
Mo6 0.00247 -0.00494 0.00611
Mo7 -0.00036 0.00204 0.00385
Sn1 -0.00052 -0.00087 0.00590
Sn2 0.00211 0.00410 0.00337

O2 moved by 0.01500 0.00000 0.00000; energy -73428.579637
O1 -0.00117 -0.00260 0.00002
O2 -0.30044 -0.16471 -0.22325
O3 -0.01168 0.02439 -0.00758
O4 -0.00184 0.00227 -0.00933
O5 -0.00091 0.00185 -0.00183
O6 -0.00068 0.00067 -0.00136
O7 0.00146 -0.00089 0.00276
O8 0.00277 0.00219 -0.00119
O9 -0.00343 -0.00297 0.00586
O10 0.00053 0.00171 0.00647
O11 0.00114 -0.01201 -0.02303
O12 0.00987 -0.00268 -0.00301
O13 -0.00176 0.00154 0.00109
O14 -0.00132 -0.00075 -0.00023
O15 0.00060 0.00443 0.00074
O16 0.00194 -0.00015 -0.00329
O17 0.02609 0.00101 -0.01161
O18 0.00428 0.00119 -0.00057
O19 0.05169 0.00465 0.00604
O20 0.00152 0.01086 0.04061
O21 -0.00036 -0.00075 0.00045
O22 -0.00485 -0.01051 0.00766
O23 0.00178 0.00110 0.00154
O24 0.00189 -0.00032 0.00176
O25 0.00481 0.00137 -0.00086
O26 0.00002 0.00050 -0.00332
O27 0.00679 -0.00169 -0.00451
O28 0.00503 -0.00059 -0.00117
Sr1 -0.00066 -0.00019 -0.00101
Sr2 0.00573 -0.00190 0.00596
Sr3 0.00025 0.00059 0.00132
Mo1 -0.03050 0.00700 0.01205
Mo2 -0.00475 -0.00663 0.00548
Mo3 0.00478 0.00202 -0.00310
Mo4 0.00386 -0.00418 -0.00239
Mo5 -0.00355 0.00061 0.00096
Mo6 0.23119 0.15168 0.20148
Mo7 -0.01837 0.00045 -0.00252
Sn1 0.01286 0.00072 0.00017
Sn2 0.00537 -0.00930 0.00271

O2 moved by -0.01500 0.00000 0.00000; energy -73428.579675
O1 0.00109 0.00306 0.00094
O2 0.29501 0.15633 0.21211
O3 0.01211 -0.02582 0.00751
O4 0.00206 -0.00269 0.00897
O5 0.00215 -0.00092 0.00359
O6 0.00002 -0.00081 -0.00054
O7 -0.00205 -0.00030 -0.00111
O8 -0.00240 -0.00152 0.00108
O9 0.00366 0.00219 -0.00517
O10 -0.00031 -0.00126 -0.00570
O11 -0.00093 0.01108 0.02172
O12 -0.00988 0.00211 0.00337
O13 0.00315 -0.00115 -0.00184
O14 0.00191 0.00158 -0.00014
O15 0.00029 -0.00564 -0.00047
O16 -0.00080 0.00026 0.00192
O17 -0.02718 -0.00169 0.01130
O18 -0.00372 -0.00100 0.00047
O19 -0.05116 -0.00532 -0.00549
O20 -0.00039 -0.01069 -0.04278
O21 0.00055 -0.00020 -0.00069
O22 0.00429 0.01097 -0.00908
O23 -0.00228 -0.00122 -0.00147
O24 -0.00124 0.00083 -0.00092
O25 -0.00542 -0.00152 0.00037
O26 -0.00082 -0.00098 0.00432
O27 -0.00459 0.00060 0.00164
O28 -0.00504 0.00028 0.00063
Sr1 0.00081 0.00018 0.00133
Sr2 -0.00609 0.00198 -0.00740
Sr3 0.00052 -0.00014 -0.00228
Mo1 0.02901 -0.00386 -0.00966
Mo2 0.00548 0.00393 -0.00438
Mo3 -0.00583 -0.00235 0.00495
Mo4 -0.00481 0.00464 0.00061
Mo5 0.00155 0.00094 -0.00235
Mo6 -0.22596 -0.14128 -0.18828
Mo7 0.01662 0.00074 0.00326
Sn1 -0.01300 -0.00028 0.00234
Sn2 -0.00635 0.00893 -0.00267

O2 moved by -0.00265 0.01476 0.00000; energy -73428.580818
O1 -0.00144 0.00122 0.00024
O2 -0.10755 -0.16410 -0.13972
O3 0.00888 0.03245 0.01156
O4 -0.00256 -0.00575 0.00171
O5 0.00171 0.00602 0.00020
O6 0.00087 0.00065 -0.00049
O7 -0.00025 -0.00137 0.00212
O8 0.00099 0.00179 -0.00089
O9 0.00144 0.00121 -0.00026
O10 0.00039 0.00135 0.00457
O11 -0.01066 0.00302 0.01270
O12 -0.00153 0.00179 -0.00039
O13 -0.00055 0.00410 0.00020
O14 0.00097 -0.00251 -0.00003
O15 0.00202 0.00517 0.00177
O16 0.00152 0.00056 -0.00182
O17 0.00589 -0.00538 -0.00322
O18 -0.00088 -0.00026 0.00006
O19 0.01191 -0.01263 -0.01702
O20 -0.00340 0.00946 0.01940
O21 0.00010 -0.00051 -0.00090
O22 -0.00910 0.00833 -0.02885
O23 0.00055 0.00120 0.00073
O24 0.00131 0.00118 0.00125
O25 0.00247 0.00183 -0.00005
O26 -0.00851 0.00631 0.00441
O27 0.00183 -0.00088 -0.00035
O28 0.00109 0.00017 0.00038
Sr1 0.00018 0.00012 -0.00060
Sr2 -0.00979 0.00254 -0.01217
Sr3 0.00007 -0.00042 0.00177
Mo1 -0.00332 0.00636 0.00467
Mo2 -0.00613 -0.00379 0.00280
Mo3 -0.00525 -0.00454 0.00583
Mo4 0.00855 0.00016 -0.01066
Mo5 -0.00230 -0.00716 -0.00074
Mo6 0.11387 0.13246 0.14506
Mo7 -0.00629 0.00021 -0.00210
Sn1 0.00422 -0.00047 -0.00440
Sn2 0.00869 -0.01989 0.00327

O2 moved by 0.00265 -0.01476 0.00000; energy -73428.580806
O1 0.00133 -0.00078 0.00072
O2 0.10338 0.16540 0.13583
O3 -0.00794 -0.03310 -0.01103
O4 0.00277 0.00522 -0.00204
O5 -0.00058 -0.00531 0.00155
O6 -0.00155 -0.00080 -0.00139
O7 -0.00037 0.00019 -0.00055
O8 -0.00063 -0.00126 0.00080
O9 -0.00128 -0.00205 0.00103
O10 -0.00020 -0.00096 -0.00397
O11 0.01048 -0.00414 -0.01415
O12 0.00168 -0.00256 0.00086
O13 0.00194 -0.00379 -0.00091
O14 -0.00040 0.00344 -0.00035
O15 -0.00117 -0.00642 -0.00154
O16 -0.00038 -0.00046 0.00046
O17 -0.00590 0.00518 0.00252
O18 0.00155 0.00048 -0.00016
O19 -0.01268 0.01162 0.01690
O20 0.00438 -0.00933 -0.02257
O21 0.00008 -0.00044 0.00067
O22 0.00875 -0.00792 0.02812
O23 -0.00104 -0.00137 -0.00068
O24 -0.00068 -0.00071 -0.00044
O25 -0.00295 -0.00191 -0.00043
O26 0.00796 -0.00703 -0.00356
O27 0.00036 -0.00021 -0.00257
O28 -0.00116 -0.00050 -0.00094
Sr1 -0.00004 -0.00014 0.00094
Sr2 0.00978 -0.00269 0.01143
Sr3 0.00066 0.00085 -0.00268
Mo1 0.00190 -0.00292 -0.00190
Mo2 0.00689 0.00111 -0.00175
Mo3 0.00433 0.00429 -0.00412
Mo4 -0.00983 0.00046 0.00939
Mo5 0.00038 0.00888 -0.00057
Mo6 -0.11045 -0.13206 -0.13937
Mo7 0.00474 0.00106 0.00291
Sn1 -0.00444 0.00096 0.00701
Sn2 -0.00972 0.01970 -0.00348

O2 moved by -0.00002 -0.00522 0.01406; energy -73428.580233
O1 0.00047 -0.00301 -0.00027
O2 -0.15032 -0.10201 -0.27306
O3 -0.00940 0.00897 -0.01678
O4 -0.02424 0.00260 0.02982
O5 -0.00038 -0.00075 -0.00341
O6 -0.00205 -0.00081 -0.00167
O7 -0.00008 -0.00108 0.00312
O8 0.00075 0.00209 -0.00047
O9 -0.00518 -0.00519 0.00822
O10 0.00220 0.00324 0.00846
O11 -0.01434 0.00813 0.00671
O12 0.00650 0.00000 -0.00671
O13 -0.00037 -0.00099 0.00164
O14 -0.00080 0.00043 0.00122
O15 0.00151 0.00714 0.00044
O16 0.00144 -0.00061 -0.00541
O17 -0.00039 -0.00095 -0.00345
O18 0.00229 0.00119 -0.00105
O19 0.01910 -0.00790 -0.01520
O20 0.00059 0.00076 0.01499
O21 0.00090 -0.00101 0.00362
O22 0.01249 -0.02694 0.03625
O23 -0.00011 0.00097 0.00134
O24 0.00161 -0.00050 0.00146
O25 0.00253 -0.00033 -0.00131
O26 -0.00214 0.00698 -0.00814
O27 0.00253 -0.00048 -0.00194
O28 0.00041 -0.00010 0.00097
Sr1 -0.00069 0.00044 -0.00244
Sr2 0.01188 -0.00183 0.01728
Sr3 0.00188 0.00207 -0.00052
Mo1 -0.01258 0.00294 0.01373
Mo2 -0.00085 -0.00180 0.00654
Mo3 0.00922 0.00757 -0.01390
Mo4 0.00867 -0.01613 -0.00098
Mo5 -0.00532 -0.00152 0.00532
Mo6 0.14553 0.12115 0.19814
Mo7 -0.00553 -0.00103 -0.00419
Sn1 0.00250 -0.00118 -0.00682
Sn2 -0.00025 -0.00048 0.00844

O2 moved by 0.00002 0.00522 -0.01406; energy -73428.580231
O1 -0.00062 0.00354 0.00123
O2 0.14530 0.09661 0.27236
O3 0.00979 -0.01034 0.01685
O4 0.02507 -0.00300 -0.03100
O5 0.00156 0.00167 0.00517
O6 0.00136 0.00067 -0.00025
O7 -0.00054 -0.00009 -0.00154
O8 -0.00038 -0.00152 0.00037
O9 0.00540 0.00439 -0.00755
O10 -0.00203 -0.00286 -0.00791
O11 0.01403 -0.00899 -0.00833
O12 -0.00629 -0.00080 0.00724
O13 0.00177 0.00125 -0.00237
O14 0.00136 0.00052 -0.00161
O15 -0.00064 -0.00840 -0.00017
O16 -0.00031 0.00072 0.00408
O17 0.00034 0.00070 0.00274
O18 -0.00175 -0.00101 0.00100
O19 -0.01989 0.00658 0.01509
O20 0.00056 -0.00082 -0.01840
O21 -0.00071 0.00006 -0.00383
O22 -0.01238 0.02670 -0.03648
O23 -0.00039 -0.00115 -0.00129
O24 -0.00098 0.00103 -0.00062
O25 -0.00303 0.00020 0.00082
O26 0.00131 -0.00758 0.00928
O27 -0.00033 -0.00062 -0.00102
O28 -0.00048 -0.00023 -0.00155
Sr1 0.00084 -0.00048 0.00280
Sr2 -0.01320 0.00195 -0.01960
Sr3 -0.00117 -0.00166 -0.00039
Mo1 0.01111 0.00058 -0.01098
Mo2 0.00157 -0.00092 -0.00547
Mo3 -0.01013 -0.00784 0.01561
Mo4 -0.00972 0.01685 -0.00064
Mo5 0.00343 0.00313 -0.00678
Mo6 -0.14037 -0.11301 -0.19291
Mo7 0.00397 0.00234 0.00503
Sn1 -0.00275 0.00167 0.00949
Sn2 -0.00069 0.00016 -0.00847

O3 moved by 0.01500 0.00000 0.00000; energy -73428.581171
O1 0.00495 -0.00153 0.00777
O2 -0.01238 0.00648 -0.00804
O3 -0.09587 0.05932 -0.00408
O4 0.00092 -0.00217 -0.00148
O5 0.01802 -0.00750 0.00276
O6 0.00071 0.00031 -0.00080
O7 0.00042 -0.00039 0.00074
O8 0.00444 0.00256 0.00032
O9 -0.00021 -0.00146 0.00051
O10 -0.00031 0.00033 0.00023
O11 0.01836 0.01327 -0.00836
O12 0.00105 0.00010 0.00061
O13 0.00307 -0.00511 -0.00805
O14 -0.00046 -0.00043 0.00005
O15 0.00054 -0.00221 0.00078
O16 0.00993 0.00327 -0.00181
O17 0.00088 0.00091 0.00050
O18 0.00045 0.00006 -0.00016
O19 0.00987 -0.02411 0.00566
O20 -0.00355 -0.00174 0.00980
O21 -0.00030 -0.00131 -0.00063
O22 -0.00160 -0.01064 0.00488
O23 0.00023 0.00002 0.00053
O24 0.00303 0.00196 0.00170
O25 0.00523 0.00625 0.00353
O26 -0.00230 -0.00268 0.00294
O27 0.00424 -0.00072 -0.00331
O28 0.00200 -0.00021 -0.00040
Sr1 -0.00021 -0.00045 -0.00047
Sr2 0.00061 -0.00074 -0.00025
Sr3 0.00227 -0.00022 0.00212
Mo1 -0.01833 -0.00250 -0.00474
Mo2 -0.01599 -0.00481 0.00423
Mo3 0.00107 0.00635 -0.00203
Mo4 -0.00103 0.00343 -0.00016
Mo5 -0.01037 0.00071 -0.00710
Mo6 0.05309 -0.01740 0.00524
Mo7 -0.00585 0.00184 -0.00130
Sn1 0.00338 -0.00287 0.00522
Sn2 0.02001 -0.01600 -0.00691

O3 moved by -0.01500 0.00000 0.00000; energy -73428.581160
O1 -0.00509 0.00200 -0.00691
O2 0.01142 -0.00632 0.00771
O3 0.09697 -0.06257 0.00432
O4 -0.00066 0.00158 0.00110
O5 -0.01721 0.00866 -0.00107
O6 -0.00137 -0.00043 -0.00106
O7 -0.00103 -0.00078 0.00085
O8 -0.00399 -0.00202 -0.00036
O9 0.00040 0.00065 0.00025
O10 0.00051 0.00008 0.00042
O11 -0.01870 -0.01460 0.00687
O12 -0.00080 -0.00089 -0.00019
O13 -0.00170 0.00549 0.00748
O14 0.00104 0.00133 -0.00044
O15 0.00035 0.00106 -0.00052
O16 -0.00865 -0.00310 0.00038
O17 -0.00107 -0.00114 -0.00114
O18 0.00020 0.00016 0.00007
O19 -0.01060 0.02263 -0.00549
O20 0.00442 0.00188 -0.01278
O21 0.00047 0.00036 0.00039
O22 0.00126 0.01106 -0.00605
O23 -0.00074 -0.00019 -0.00047
O24 -0.00239 -0.00149 -0.00088
O25 -0.00577 -0.00621 -0.00391
O26 0.00148 0.00219 -0.00196
O27 -0.00207 -0.00038 0.00042
O28 -0.00205 -0.00012 -0.00016
Sr1 0.00036 0.00043 0.00080
Sr2 -0.00073 0.00075 -0.00058
Sr3 -0.00151 0.00067 -0.00305
Mo1 0.01704 0.00589 0.00759
Mo2 0.01675 0.00201 -0.00326
Mo3 -0.00203 -0.00669 0.00379
Mo4 -0.00009 -0.00280 -0.00141
Mo5 0.00839 0.00095 0.00579
Mo6 -0.05284 0.02098 -0.00302
Mo7 0.00429 -0.00058 0.00208
Sn1 -0.00360 0.00337 -0.00264
Sn2 -0.02065 0.01612 0.00705

O3 moved by -0.00265 0.01476 0.00000; energy -73428.578810
O1 -0.00683 -0.00224 -0.00536
O2 0.02581 0.03566 0.02475
O3 0.07758 -0.40028 0.03836
O4 -0.00489 0.00501 0.00500
O5 -0.02421 0.01030 -0.00325
O6 0.00693 0.00582 0.00646
O7 -0.00106 0.00015 -0.00250
O8 0.00027 -0.01446 0.00440
O9 0.00241 0.00353 0.00048
O10 -0.00075 -0.00174 -0.00474
O11 0.01172 -0.00464 -0.00907
O12 -0.00339 -0.00697 0.00430
O13 -0.00732 0.00917 0.01937
O14 0.00106 0.00548 -0.00279
O15 0.00080 0.00426 -0.00185
O16 0.00145 -0.00050 -0.00412
O17 -0.00183 0.00692 -0.00169
O18 0.00492 0.00224 0.00102
O19 -0.05671 0.02256 0.00373
O20 -0.00390 -0.00902 -0.03251
O21 -0.00106 0.00060 -0.00302
O22 0.00496 0.04703 -0.02662
O23 -0.00098 -0.00408 -0.00045
O24 -0.00236 -0.00417 -0.00233
O25 0.03506 0.02035 0.00965
O26 -0.00093 0.03209 -0.02242
O27 -0.00031 -0.00188 -0.00728
O28 -0.00360 -0.00156 -0.00053
Sr1 0.00114 -0.00196 -0.00066
Sr2 -0.00414 0.00064 -0.00842
Sr3 -0.00412 0.00643 0.00973
Mo1 0.01694 0.01054 0.01189
Mo2 -0.01747 0.00017 -0.00791
Mo3 -0.00950 -0.02287 0.01393
Mo4 0.00121 -0.01829 0.00241
Mo5 0.00642 0.00934 0.01177
Mo6 -0.03311 0.21276 -0.03412
Mo7 0.01085 0.00913 0.00395
Sn1 -0.00628 0.01252 0.00610
Sn2 -0.01476 0.02199 0.00439

O3 moved by 0.00265 -0.01476 0.00000; energy -73428.578766
O1 0.00693 0.00257 0.00646
O2 -0.02783 -0.03649 -0.02599
O3 -0.07635 0.41264 -0.04880
O4 0.00510 -0.00543 -0.00537
O5 0.02499 -0.00944 0.00485
O6 -0.00762 -0.00598 -0.00835
O7 0.00044 -0.00135 0.00413
O8 0.00001 0.01498 -0.00450
O9 -0.00226 -0.00439 0.00028
O10 0.00092 0.00211 0.00533
O11 -0.01148 0.00395 0.00741
O12 0.00372 0.00627 -0.00389
O13 0.00868 -0.00910 -0.01989
O14 -0.00052 -0.00456 0.00243
O15 0.00006 -0.00554 0.00212
O16 -0.00040 0.00050 0.00265
O17 0.00168 -0.00720 0.00112
O18 -0.00423 -0.00203 -0.00112
O19 0.05786 -0.02389 -0.00393
O20 0.00488 0.00961 0.02972
O21 0.00128 -0.00155 0.00285
O22 -0.00542 -0.04774 0.02603
O23 0.00049 0.00393 0.00050
O24 0.00299 0.00469 0.00317
O25 -0.03503 -0.02031 -0.00992
O26 0.00017 -0.03219 0.02290
O27 0.00257 0.00080 0.00443
O28 0.00354 0.00124 -0.00004
Sr1 -0.00100 0.00194 0.00098
Sr2 0.00409 -0.00071 0.00770
Sr3 0.00495 -0.00587 -0.01098
Mo1 -0.01898 -0.00750 -0.00949
Mo2 0.01830 -0.00257 0.00911
Mo3 0.00866 0.02274 -0.01243
Mo4 -0.00230 0.01889 -0.00374
Mo5 -0.00850 -0.00756 -0.01312
Mo6 0.03616 -0.23347 0.04506
Mo7 -0.01245 -0.00790 -0.00311
Sn1 0.00608 -0.01208 -0.00332
Sn2 0.00984 -0.01201 -0.00123

O3 moved by -0.00002 -0.00522 0.01406; energy -73428.580529
O1 0.01688 -0.00228 0.01175
O2 -0.01643 -0.00353 -0.02215
O3 -0.02533 0.18418 -0.12608
O4 0.00223 0.00071 -0.00187
O5 0.01141 -0.00414 -0.00158
O6 -0.00399 -0.00332 -0.00525
O7 -0.00005 -0.00287 0.00679
O8 0.00064 0.00806 -0.00308
O9 -0.00147 -0.00161 0.00181
O10 0.00203 0.00268 0.00901
O11 -0.02007 -0.00794 0.00376
O12 0.00242 0.00490 -0.00584
O13 -0.00134 0.00496 -0.00081
O14 -0.00081 -0.00237 0.00154
O15 0.00025 -0.00449 0.00140
O16 -0.00334 -0.00293 -0.00519
O17 0.00086 -0.00431 -0.00090
O18 -0.00339 -0.00128 -0.00030
O19 0.02489 -0.00239 -0.00981
O20 0.00964 -0.01030 0.03910
O21 0.00191 0.00001 0.00393
O22 -0.00163 -0.01542 0.00684
O23 0.00093 0.00266 0.00139
O24 0.00181 0.00363 0.00338
O25 -0.00641 -0.00383 -0.00604
O26 0.00085 -0.02418 0.01430
O27 0.00192 -0.00024 0.00028
O28 0.00219 0.00026 0.00042
Sr1 -0.00051 0.00069 -0.00147
Sr2 0.00067 -0.00122 0.00279
Sr3 0.00665 -0.00116 -0.01305
Mo1 -0.00206 -0.00168 0.00493
Mo2 0.00581 0.00196 0.01504
Mo3 0.00324 0.00453 -0.00518
Mo4 0.00017 0.00826 -0.00749
Mo5 -0.01306 0.00017 -0.00266
Mo6 0.02016 -0.14781 0.08088
Mo7 -0.01409 -0.00407 -0.00608
Sn1 0.00842 -0.00309 -0.01016
Sn2 -0.01196 0.02879 0.02565

O3 moved by 0.00002 0.00522 -0.01406; energy -73428.580536
O1 -0.01733 0.00277 -0.01104
O2 0.01516 0.00381 0.02139
O3 0.02462 -0.17685 0.12587
O4 -0.00197 -0.00132 0.00147
O5 -0.01017 0.00501 0.00343
O6 0.00330 0.00317 0.00333
O7 -0.00049 0.00173 -0.00521
O8 -0.00029 -0.00746 0.00294
O9 0.00166 0.00078 -0.00108
O10 -0.00186 -0.00228 -0.00840
O11 0.01983 0.00686 -0.00543
O12 -0.00216 -0.00566 0.00629
O13 0.00274 -0.00460 -0.00001
O14 0.00136 0.00323 -0.00193
O15 0.00063 0.00331 -0.00112
O16 0.00454 0.00308 0.00395
O17 -0.00105 0.00406 0.00029
O18 0.00408 0.00151 0.00021
O19 -0.02534 0.00162 0.00965
O20 -0.00838 0.01009 -0.04086
O21 -0.00177 -0.00100 -0.00422
O22 0.00125 0.01569 -0.00786
O23 -0.00142 -0.00279 -0.00133
O24 -0.00115 -0.00315 -0.00256
O25 0.00572 0.00361 0.00553
O26 -0.00169 0.02395 -0.01341
O27 0.00032 -0.00088 -0.00326
O28 -0.00218 -0.00058 -0.00100
Sr1 0.00065 -0.00070 0.00185
Sr2 -0.00076 0.00121 -0.00360
Sr3 -0.00579 0.00168 0.01168
Mo1 0.00059 0.00497 -0.00220
Mo2 -0.00497 -0.00465 -0.01406
Mo3 -0.00415 -0.00470 0.00700
Mo4 -0.00131 -0.00760 0.00598
Mo5 0.01117 0.00140 0.00109
Mo6 -0.01827 0.14109 -0.07718
Mo7 0.01223 0.00522 0.00693
Sn1 -0.00849 0.00347 0.01288
Sn2 0.01111 -0.02911 -0.02600

O4 moved by 0.01500 0.00000 0.00000; energy -73428.580214
O1 0.00654 -0.01054 -0.00205
O2 -0.00244 -0.00310 -0.02762
O3 0.00109 -0.00565 0.00051
O4 -0.22327 0.23318 0.01914
O5 -0.00189 -0.00074 -0.00022
O6 0.00049 0.00044 0.00026
O7 0.00052 -0.00117 -0.00084
O8 0.00046 0.00004 -0.00047
O9 -0.00066 -0.00501 0.01017
O10 -0.01905 -0.00606 -0.03033
O11 0.00029 -0.00112 -0.00179
O12 0.00172 0.00010 -0.00283
O13 0.00024 0.00190 -0.00115
O14 0.00108 -0.00419 -0.00121
O15 0.00236 0.00567 -0.00049
O16 0.00274 -0.00109 -0.00217
O17 0.00032 0.00076 -0.00034
O18 0.03893 -0.01775 -0.00103
O19 -0.00500 0.00246 0.00786
O20 -0.00036 -0.00189 -0.00611
O21 -0.00173 0.00034 -0.00078
O22 -0.00217 0.00153 0.00177
O23 0.00056 -0.00086 -0.00114
O24 0.00282 0.00154 0.00203
O25 0.00235 -0.00070 0.00073
O26 -0.00987 -0.01930 0.03548
O27 0.00212 -0.00108 -0.00295
O28 -0.00072 -0.00019 -0.00060
Sr1 -0.00082 -0.00075 0.00004
Sr2 0.00131 -0.00173 -0.00077
Sr3 0.00626 0.02142 0.00086
Mo1 -0.00235 -0.00014 0.00382
Mo2 -0.00180 -0.00160 0.00062
Mo3 0.00375 0.00521 -0.00608
Mo4 0.18288 -0.20992 -0.00890
Mo5 -0.00713 0.00132 0.00379
Mo6 0.01561 0.00838 0.00872
Mo7 -0.00226 0.00221 0.00339
Sn1 0.00406 0.00247 0.01183
Sn2 0.00302 0.00561 -0.01116

O4 moved by -0.01500 0.00000 0.00000; energy -73428.580208
O1 -0.00670 0.01114 0.00304
O2 0.00147 0.00301 0.02724
O3 -0.00049 0.00422 -0.00031
O4 0.22403 -0.22426 -0.01965
O5 0.00309 0.00165 0.00197
O6 -0.00118 -0.00060 -0.00217
O7 -0.00113 -0.00002 0.00244
O8 -0.00010 0.00055 0.00036
O9 0.00086 0.00426 -0.00960
O10 0.01910 0.00659 0.03085
O11 -0.00041 0.00006 0.00013
O12 -0.00151 -0.00087 0.00332
O13 0.00116 -0.00158 0.00042
O14 -0.00051 0.00509 0.00084
O15 -0.00148 -0.00697 0.00076
O16 -0.00162 0.00118 0.00081
O17 -0.00051 -0.00099 -0.00026
O18 -0.03795 0.01707 0.00087
O19 0.00439 -0.00353 -0.00787
O20 0.00132 0.00201 0.00336
O21 0.00197 -0.00135 0.00069
O22 0.00179 -0.00119 -0.00284
O23 -0.00107 0.00072 0.00122
O24 -0.00224 -0.00106 -0.00121
O25 -0.00285 0.00058 -0.00121
O26 0.00903 0.01874 -0.03430
O27 0.00008 -0.00002 0.00004
O28 0.00068 -0.00014 0.00003
Sr1 0.00098 0.00073 0.00028
Sr2 -0.00326 0.00151 0.00007
Sr3 -0.00570 -0.02081 -0.00178
Mo1 0.00100 0.00348 -0.00109
Mo2 0.00252 -0.00107 0.00048
Mo3 -0.00484 -0.00551 0.00778
Mo4 -0.18259 0.20190 0.00735
Mo5 0.00523 0.00034 -0.00521
Mo6 -0.01495 -0.00601 -0.00606
Mo7 0.00061 -0.00098 -0.00260
Sn1 -0.00422 -0.00202 -0.00932
Sn2 -0.00401 -0.00586 0.01115

O4 moved by -0.00265 0.01476 0.00000; energy -73428.577705
O1 -0.01673 0.01534 0.00552
O2 0.00224 -0.00460 0.00540
O3 -0.00168 0.00496 0.00297
O4 0.25314 -0.51522 -0.01467
O5 0.00548 0.00244 0.00144
O6 -0.00147 -0.00058 -0.00284
O7 -0.00037 0.00272 -0.00089
O8 0.00024 0.00025 0.00057
O9 -0.00109 0.00097 -0.00433
O10 0.01534 0.02497 0.05223
O11 -0.00078 0.00000 0.00011
O12 -0.00041 -0.00122 0.00157
O13 0.00123 -0.00359 0.00092
O14 -0.00182 0.00958 0.00147
O15 0.00431 0.00858 -0.00261
O16 0.00231 0.00377 0.00519
O17 -0.00044 -0.00153 -0.00157
O18 -0.05854 -0.03096 0.00077
O19 0.00246 -0.00373 0.00297
O20 0.00050 0.00222 0.00477
O21 -0.00618 0.00270 -0.01645
O22 0.00231 -0.00141 -0.00510
O23 -0.00162 0.00098 0.00223
O24 0.00441 0.00064 0.00052
O25 -0.00377 0.00103 -0.00149
O26 0.00802 0.03524 -0.04959
O27 0.00052 0.00063 0.00058
O28 0.00320 0.00018 0.00130
Sr1 -0.00067 0.00079 0.00150
Sr2 0.02242 0.01033 -0.00049
Sr3 0.00335 0.01015 -0.00290
Mo1 -0.00172 0.00415 -0.00042
Mo2 0.00133 -0.00223 -0.00124
Mo3 0.00742 -0.00398 0.01303
Mo4 -0.23275 0.45823 0.02291
Mo5 0.00397 -0.01402 -0.00581
Mo6 -0.00258 -0.00097 -0.01233
Mo7 0.00041 -0.00383 -0.00342
Sn1 -0.00745 -0.00380 -0.01993
Sn2 -0.00454 -0.00918 0.01813

O4 moved by 0.00265 -0.01476 0.00000; energy -73428.577537
O1 0.01637 -0.01473 -0.00449
O2 -0.00332 0.00441 -0.00643
O3 0.00229 -0.00657 -0.00265
O4 -0.27623 0.54649 0.01537
O5 -0.00432 -0.00155 0.00032
O6 0.00081 0.00045 0.00098
O7 -0.00019 -0.00385 0.00238
O8 0.00014 0.00030 -0.00068
O9 0.00128 -0.00190 0.00521
O10 -0.01557 -0.02481 -0.05269
O11 0.00068 -0.00108 -0.00181
O12 0.00067 0.00043 -0.00114
O13 0.00016 0.00394 -0.00165
O14 0.00241 -0.00878 -0.00187
O15 -0.00337 -0.00956 0.00283
O16 -0.00107 -0.00365 -0.00644
O17 0.00025 0.00133 0.00096
O18 0.06069 0.03256 -0.00092
O19 -0.00315 0.00266 -0.00306
O20 0.00040 -0.00216 -0.00769
O21 0.00641 -0.00374 0.01621
O22 -0.00271 0.00181 0.00405
O23 0.00111 -0.00112 -0.00218
O24 -0.00369 -0.00012 0.00033
O25 0.00327 -0.00115 0.00102
O26 -0.00905 -0.03627 0.05151
O27 0.00170 -0.00174 -0.00356
O28 -0.00326 -0.00050 -0.00187
Sr1 0.00082 -0.00081 -0.00116
Sr2 -0.02299 -0.01025 -0.00030
Sr3 -0.00201 -0.00711 0.00207
Mo1 0.00038 -0.00084 0.00325
Mo2 -0.00065 -0.00049 0.00222
Mo3 -0.00840 0.00386 -0.01150
Mo4 0.25370 -0.49294 -0.02476
Mo5 -0.00593 0.01552 0.00442
Mo6 0.00349 0.00363 0.01510
Mo7 -0.00209 0.00506 0.00432
Sn1 0.00736 0.00424 0.02267
Sn2 0.00360 0.00902 -0.01839

O4 moved by -0.00002 -0.00522 0.01406; energy -73428.580984
O1 0.00435 -0.00336 -0.00265
O2 -0.01026 0.00192 0.03029
O3 -0.00026 0.00229 -0.00083
O4 -0.06083 0.16140 -0.06846
O5 -0.00032 0.00021 0.00034
O6 0.00090 0.00052 0.00150
O7 -0.00063 -0.00199 0.00195
O8 0.00032 0.00164 -0.00003
O9 0.00193 -0.00274 0.00486
O10 -0.01585 0.00924 -0.02270
O11 -0.00079 0.00012 0.00092
O12 0.00069 0.00046 -0.00069
O13 -0.00005 0.00273 0.00095
O14 0.00213 -0.00518 -0.00016
O15 -0.00087 -0.00352 0.00058
O16 -0.00023 -0.00089 -0.00280
O17 0.00029 -0.00049 0.00016
O18 0.01669 0.01472 -0.00347
O19 0.00153 0.00039 0.00665
O20 0.00210 0.00094 0.00183
O21 0.00616 -0.00736 0.01656
O22 -0.00154 -0.00281 0.00508
O23 -0.00025 0.00112 0.00000
O24 -0.00138 -0.00033 -0.00055
O25 0.00069 -0.00017 0.00016
O26 0.00248 -0.00924 0.00084
O27 0.00124 -0.00084 0.00040
O28 -0.00057 0.00002 -0.00042
Sr1 0.00086 0.00059 -0.00149
Sr2 -0.01032 -0.00370 0.00378
Sr3 -0.00016 -0.00264 0.00385
Mo1 -0.00310 0.00039 -0.00066
Mo2 -0.00067 -0.00173 0.00025
Mo3 -0.00691 0.00308 -0.01109
Mo4 0.07878 -0.15695 0.03849
Mo5 -0.00213 0.00486 0.00208
Mo6 -0.00534 -0.00373 -0.00384
Mo7 -0.00230 0.00027 -0.00086
Sn1 0.00240 0.00068 0.00365
Sn2 0.00123 0.00008 -0.00448

O4 moved by 0.00002 0.00522 -0.01406; energy -73428.580978
O1 -0.00446 0.00379 0.00364
O2 0.00864 -0.00214 -0.03000
O3 0.00085 -0.00371 0.00104
O4 0.06129 -0.16258 0.06972
O5 0.00152 0.00069 0.00139
O6 -0.00161 -0.00069 -0.00344
O7 0.00003 0.00081 -0.00034
O8 0.00006 -0.00104 -0.00009
O9 -0.00184 0.00194 -0.00416
O10 0.01593 -0.00887 0.02334
O11 0.00065 -0.00118 -0.00260
O12 -0.00043 -0.00122 0.00109
O13 0.00145 -0.00243 -0.00169
O14 -0.00159 0.00611 -0.00021
O15 0.00176 0.00237 -0.00032
O16 0.00139 0.00099 0.00141
O17 -0.00047 0.00024 -0.00080
O18 -0.01612 -0.01441 0.00345
O19 -0.00209 -0.00143 -0.00644
O20 -0.00113 -0.00082 -0.00461
O21 -0.00602 0.00665 -0.01720
O22 0.00118 0.00315 -0.00619
O23 -0.00023 -0.00128 0.00006
O24 0.00205 0.00084 0.00141
O25 -0.00121 0.00005 -0.00066
O26 -0.00316 0.00870 -0.00014
O27 0.00099 -0.00026 -0.00334
O28 0.00052 -0.00035 -0.00014
Sr1 -0.00073 -0.00062 0.00181
Sr2 0.01035 0.00376 -0.00468
Sr3 0.00089 0.00303 -0.00470
Mo1 0.00169 0.00292 0.00349
Mo2 0.00140 -0.00095 0.00090
Mo3 0.00604 -0.00330 0.01278
Mo4 -0.07965 0.15791 -0.04201
Mo5 0.00015 -0.00326 -0.00347
Mo6 0.00607 0.00615 0.00661
Mo7 0.00062 0.00098 0.00165
Sn1 -0.00255 -0.00023 -0.00109
Sn2 -0.00223 -0.00032 0.00453

O5 moved by 0.01500 0.00000 0.00000; energy -73428.579519
O1 -0.01029 0.00254 -0.01156
O2 -0.00212 0.00082 -0.00095
O3 0.01810 -0.02290 0.00353
O4 -0.00240 0.00427 0.00051
O5 -0.31743 -0.03725 -0.05686
O6 -0.00933 -0.00876 -0.01864
O7 0.00120 0.00058 -0.00011
O8 0.00836 0.02263 -0.01386
O9 -0.00365 -0.00123 0.00086
O10 -0.00124 -0.00219 -0.00256
O11 -0.00760 -0.00286 -0.00257
O12 -0.00130 0.00654 0.00153
O13 0.00137 -0.00079 0.01296
O14 -0.00226 0.00117 -0.00055
O15 -0.00365 -0.00650 0.00216
O16 0.06322 0.01240 0.03305
O17 0.00396 -0.00922 -0.00027
O18 0.00624 0.00178 -0.00082
O19 0.00831 -0.00145 0.00018
O20 0.00420 0.00239 0.00121
O21 0.00040 0.00077 0.00167
O22 0.00183 0.00651 0.01233
O23 0.00077 0.00090 -0.00173
O24 0.00368 0.00202 0.00144
O25 0.05101 -0.00958 -0.00068
O26 0.02062 0.01667 -0.02344
O27 0.00231 0.00032 -0.00286
O28 -0.00343 -0.00045 -0.00148
Sr1 -0.00122 0.00044 0.00309
Sr2 0.00186 0.00056 -0.00076
Sr3 -0.00584 -0.00211 -0.00169
Mo1 0.00168 -0.00059 0.00091
Mo2 0.01327 0.01206 0.00328
Mo3 0.01496 -0.00125 -0.00483
Mo4 -0.00089 -0.01039 0.01015
Mo5 0.04460 -0.00345 0.01188
Mo6 -0.00413 0.00866 -0.00418
Mo7 -0.00589 -0.00448 0.00891
Sn1 0.00438 0.00600 0.00205
Sn2 0.10633 0.01543 0.03870

O5 moved by -0.01500 0.00000 0.00000; energy -73428.579523
O1 0.01003 -0.00220 0.01244
O2 0.00093 -0.00095 0.00046
O3 -0.01712 0.02078 -0.00332
O4 0.00258 -0.00479 -0.00088
O5 0.31429 0.03590 0.05053
O6 0.00897 0.00878 0.01685
O7 -0.00178 -0.00181 0.00177
O8 -0.00803 -0.02265 0.01407
O9 0.00377 0.00039 -0.00004
O10 0.00139 0.00256 0.00319
O11 0.00738 0.00179 0.00086
O12 0.00180 -0.00684 -0.00130
O13 -0.00006 0.00104 -0.01341
O14 0.00279 -0.00025 0.00021
O15 0.00457 0.00510 -0.00150
O16 -0.06434 -0.01267 -0.03607
O17 -0.00417 0.00909 -0.00039
O18 -0.00545 -0.00151 0.00072
O19 -0.00882 0.00039 -0.00014
O20 -0.00325 -0.00229 -0.00394
O21 -0.00018 -0.00172 -0.00187
O22 -0.00233 -0.00595 -0.01315
O23 -0.00124 -0.00107 0.00182
O24 -0.00246 -0.00101 -0.00037
O25 -0.05267 0.00961 0.00005
O26 -0.02105 -0.01674 0.02372
O27 -0.00002 -0.00146 -0.00012
O28 0.00340 0.00010 0.00097
Sr1 0.00136 -0.00051 -0.00291
Sr2 -0.00193 -0.00053 -0.00004
Sr3 0.00652 0.00257 0.00085
Mo1 -0.00323 0.00381 0.00230
Mo2 -0.01800 -0.01437 0.00115
Mo3 -0.01584 0.00097 0.00638
Mo4 -0.00017 0.01090 -0.01156
Mo5 -0.04737 0.00445 -0.01349
Mo6 0.00487 -0.00607 0.00666
Mo7 0.00416 0.00587 -0.00830
Sn1 -0.00445 -0.00550 0.00052
Sn2 -0.09487 -0.01320 -0.03271

O5 moved by -0.00265 0.01476 0.00000; energy -73428.581263
O1 -0.00151 0.00257 0.01205
O2 0.00110 0.00579 0.00085
O3 -0.01067 0.01159 -0.00218
O4 -0.00059 0.00068 0.00009
O5 0.02086 -0.08132 -0.03485
O6 -0.00969 0.00069 0.01412
O7 -0.00012 -0.00115 0.00161
O8 0.00732 -0.00480 -0.00172
O9 -0.00074 -0.00135 0.00252
O10 -0.00017 0.00010 0.00042
O11 0.00030 0.00117 -0.00166
O12 0.01184 0.02545 -0.00323
O13 -0.00010 -0.00282 -0.00300
O14 -0.00017 0.00155 0.00071
O15 -0.00034 -0.01096 -0.00670
O16 -0.00230 -0.01061 -0.00815
O17 -0.00790 0.01323 0.00169
O18 0.00150 0.00096 -0.00006
O19 -0.00066 0.00110 -0.00090
O20 0.00023 0.00150 -0.00126
O21 0.00112 -0.00081 0.00108
O22 0.00273 0.00837 0.00678
O23 0.00003 -0.00114 0.00045
O24 0.00546 0.00590 0.00416
O25 -0.01076 0.00356 -0.00102
O26 0.00277 -0.00006 -0.00445
O27 0.00309 -0.00047 -0.00376
O28 0.00024 -0.00046 0.00003
Sr1 0.00052 -0.00128 -0.00309
Sr2 0.00057 -0.00209 -0.00033
Sr3 0.00136 0.00105 -0.00059
Mo1 -0.00344 -0.01212 0.01193
Mo2 0.00963 0.02072 0.00880
Mo3 -0.00167 0.00300 -0.00707
Mo4 -0.00048 -0.00215 0.00149
Mo5 -0.01812 0.02655 0.00562
Mo6 0.00057 -0.01687 0.00423
Mo7 -0.00176 0.00290 -0.00071
Sn1 0.00086 -0.00071 0.00227
Sn2 -0.00090 0.01272 0.00384

O5 moved by 0.00265 -0.01476 0.00000; energy -73428.581252
O1 0.00145 -0.00215 -0.01131
O2 -0.00216 -0.00571 -0.00125
O3 0.01144 -0.01300 0.00240
O4 0.00087 -0.00129 -0.00049
O5 -0.01852 0.08266 0.03689
O6 0.00894 -0.00091 -0.01585
O7 -0.00048 -0.00003 0.00001
O8 -0.00694 0.00547 0.00158
O9 0.00092 0.00051 -0.00176
O10 0.00037 0.00032 0.00026
O11 -0.00039 -0.00223 0.00004
O12 -0.01189 -0.02677 0.00353
O13 0.00149 0.00318 0.00221
O14 0.00074 -0.00069 -0.00108
O15 0.00123 0.00972 0.00696
O16 0.00374 0.01073 0.00688
O17 0.00754 -0.01333 -0.00228
O18 -0.00086 -0.00075 -0.00003
O19 0.00005 -0.00216 0.00095
O20 0.00072 -0.00136 -0.00146
O21 -0.00093 -0.00016 -0.00130
O22 -0.00301 -0.00800 -0.00772
O23 -0.00052 0.00101 -0.00038
O24 -0.00472 -0.00536 -0.00329
O25 0.01036 -0.00365 0.00053
O26 -0.00362 -0.00055 0.00551
O27 -0.00093 -0.00063 0.00091
O28 -0.00027 0.00015 -0.00058
Sr1 -0.00038 0.00127 0.00340
Sr2 -0.00066 0.00209 -0.00043
Sr3 -0.00066 -0.00065 -0.00034
Mo1 0.00209 0.01536 -0.00926
Mo2 -0.00901 -0.02352 -0.00760
Mo3 0.00072 -0.00318 0.00876
Mo4 -0.00066 0.00288 -0.00305
Mo5 0.01610 -0.02472 -0.00689
Mo6 0.00005 0.01916 -0.00179
Mo7 0.00008 -0.00172 0.00148
Sn1 -0.00100 0.00111 0.00025
Sn2 -0.00131 -0.01310 -0.00437

O5 moved by -0.00002 -0.00522 0.01406; energy -73428.580428
O1 -0.01034 0.01204 0.00950
O2 -0.00356 -0.00323 -0.00521
O3 0.00482 -0.00710 -0.00312
O4 -0.00045 -0.00061 -0.00073
O5 -0.03554 -0.01073 -0.21162
O6 -0.01857 0.00843 0.01598
O7 -0.00091 -0.00388 0.00585
O8 -0.01419 -0.01237 0.00832
O9 -0.00319 -0.00142 0.00605
O10 0.00082 0.00088 0.00751
O11 -0.00289 -0.00347 -0.00299
O12 0.00210 0.00422 -0.00985
O13 0.00509 -0.00133 0.01915
O14 -0.00119 0.00389 0.00212
O15 0.00445 -0.01101 0.02516
O16 0.03114 0.00316 -0.01792
O17 0.00122 -0.00116 -0.00339
O18 0.00070 0.00034 0.00012
O19 0.00096 -0.00139 -0.00151
O20 0.00108 -0.00012 -0.00085
O21 0.00341 0.00116 0.00463
O22 0.00021 0.00894 0.00429
O23 0.00021 -0.00068 0.00189
O24 0.02719 0.02229 0.01527
O25 -0.01858 0.00205 -0.00192
O26 -0.01045 -0.00620 0.00178
O27 0.00193 -0.00104 -0.00158
O28 -0.00086 -0.00122 0.00273
Sr1 0.00040 -0.00222 -0.00924
Sr2 -0.00037 0.00112 0.00061
Sr3 0.00047 0.00024 -0.00025
Mo1 -0.00051 0.00657 0.01223
Mo2 0.02356 -0.00205 0.05394
Mo3 0.00181 -0.00843 -0.01502
Mo4 0.00200 0.00417 -0.00561
Mo5 -0.02996 -0.02269 0.06672
Mo6 0.00165 0.00418 0.00775
Mo7 -0.00055 0.00624 -0.01019
Sn1 -0.00022 0.00745 -0.00750
Sn2 0.03711 0.00497 0.03693

O5 moved by 0.00002 0.00522 -0.01406; energy -73428.580382
O1 0.01061 -0.01201 -0.00879
O2 0.00248 0.00315 0.00485
O3 -0.00435 0.00590 0.00332
O4 0.00076 -0.00003 0.00035
O5 0.03881 0.01298 0.21936
O6 0.01756 -0.00817 -0.01747
O7 0.00031 0.00273 -0.00430
O8 0.01425 0.01278 -0.00833
O9 0.00342 0.00063 -0.00537
O10 -0.00059 -0.00044 -0.00684
O11 0.00277 0.00238 0.00130
O12 -0.00183 -0.00488 0.01039
O13 -0.00354 0.00166 -0.01968
O14 0.00178 -0.00300 -0.00253
O15 -0.00371 0.01032 -0.02598
O16 -0.03031 -0.00310 0.01691
O17 -0.00135 0.00081 0.00276
O18 -0.00010 -0.00014 -0.00019
O19 -0.00163 0.00035 0.00159
O20 -0.00017 0.00020 -0.00199
O21 -0.00325 -0.00211 -0.00491
O22 -0.00056 -0.00867 -0.00557
O23 -0.00071 0.00052 -0.00184
O24 -0.02718 -0.02234 -0.01492
O25 0.01827 -0.00219 0.00155
O26 0.00966 0.00560 -0.00049
O27 0.00029 -0.00007 -0.00140
O28 0.00081 0.00089 -0.00334
Sr1 -0.00024 0.00223 0.00970
Sr2 0.00030 -0.00113 -0.00147
Sr3 0.00024 0.00015 -0.00074
Mo1 -0.00088 -0.00321 -0.00935
Mo2 -0.02407 -0.00055 -0.05300
Mo3 -0.00289 0.00809 0.01695
Mo4 -0.00321 -0.00341 0.00391
Mo5 0.02735 0.02280 -0.07309
Mo6 -0.00091 -0.00184 -0.00522
Mo7 -0.00107 -0.00498 0.01106
Sn1 0.00004 -0.00702 0.01018
Sn2 -0.03718 -0.00488 -0.03736

O6 moved by 0.01500 0.00000 0.00000; energy -73428.580150
O1 -0.00434 0.00317 0.00104
O2 -0.00091 0.00114 -0.00160
O3 0.00134 0.00687 -0.00098
O4 0.00097 -0.00131 0.00078
O5 -0.00864 -0.01067 -0.02255
O6 -0.23161 -0.10310 -0.14956
O7 0.00117 0.00138 -0.00003
O8 -0.00399 0.02639 -0.00722
O9 -0.00235 -0.00349 0.01770
O10 0.00163 0.00136 0.00516
O11 -0.00578 -0.00130 -0.00518
O12 -0.00247 0.00176 0.00060
O13 0.02290 -0.01745 0.00058
O14 -0.00212 0.01590 0.00513
O15 -0.00197 -0.00159 0.00115
O16 -0.00460 0.00396 0.04970
O17 -0.00024 -0.00951 0.00669
O18 0.00180 -0.00016 0.00035
O19 0.00422 0.00182 -0.00152
O20 0.00400 0.00051 -0.00328
O21 0.02851 -0.00104 0.00954
O22 0.03137 0.01611 -0.01452
O23 0.00128 0.00293 -0.00201
O24 -0.00234 0.00150 0.00265
O25 0.04423 0.00419 0.01177
O26 0.00086 -0.00312 0.00362
O27 0.00289 -0.00050 -0.00428
O28 -0.00566 -0.00093 -0.00161
Sr1 0.01391 -0.00316 -0.00593
Sr2 0.00186 0.00107 -0.00423
Sr3 -0.00433 -0.00368 -0.00682
Mo1 0.00489 -0.00178 0.00575
Mo2 0.14490 0.08827 0.09901
Mo3 -0.02567 -0.00276 -0.01022
Mo4 -0.00314 0.00291 -0.00532
Mo5 0.02279 -0.00380 -0.00466
Mo6 -0.00173 -0.01459 0.00995
Mo7 -0.00279 -0.00387 0.00831
Sn1 0.00176 0.00260 0.00076
Sn2 -0.02258 0.00397 0.01130

O6 moved by -0.01500 0.00000 0.00000; energy -73428.580163
O1 0.00416 -0.00268 -0.00006
O2 -0.00022 -0.00119 0.00117
O3 -0.00074 -0.00828 0.00118
O4 -0.00070 0.00070 -0.00115
O5 0.00967 0.01153 0.02425
O6 0.23041 0.10669 0.15198
O7 -0.00174 -0.00252 0.00161
O8 0.00451 -0.02561 0.00721
O9 0.00235 0.00252 -0.01670
O10 -0.00141 -0.00093 -0.00443
O11 0.00551 0.00022 0.00344
O12 0.00270 -0.00254 -0.00014
O13 -0.02091 0.01717 -0.00122
O14 0.00259 -0.01463 -0.00544
O15 0.00285 0.00038 -0.00086
O16 0.00529 -0.00368 -0.05138
O17 0.00026 0.00899 -0.00719
O18 -0.00111 0.00038 -0.00043
O19 -0.00471 -0.00281 0.00155
O20 -0.00298 -0.00039 0.00049
O21 -0.02776 0.00005 -0.00962
O22 -0.03087 -0.01518 0.01306
O23 -0.00173 -0.00305 0.00204
O24 0.00300 -0.00099 -0.00177
O25 -0.04560 -0.00458 -0.01278
O26 -0.00169 0.00259 -0.00263
O27 -0.00062 -0.00059 0.00128
O28 0.00554 0.00060 0.00101
Sr1 -0.01437 0.00348 0.00717
Sr2 -0.00191 -0.00107 0.00337
Sr3 0.00504 0.00407 0.00584
Mo1 -0.00629 0.00522 -0.00290
Mo2 -0.14453 -0.09539 -0.10399
Mo3 0.02540 0.00290 0.01311
Mo4 0.00197 -0.00223 0.00373
Mo5 -0.02471 0.00538 0.00318
Mo6 0.00246 0.01671 -0.00732
Mo7 0.00101 0.00499 -0.00735
Sn1 -0.00180 -0.00213 0.00187
Sn2 0.02167 -0.00413 -0.01118

O6 moved by -0.00265 0.01476 0.00000; energy -73428.580799
O1 -0.00300 0.00283 0.00060
O2 0.00024 0.00062 -0.00041
O3 0.00049 0.00394 -0.00090
O4 0.00050 -0.00054 0.00011
O5 -0.00643 0.00171 0.01341
O6 -0.06165 -0.15863 -0.11558
O7 0.00013 0.00165 0.00026
O8 0.01228 0.03703 0.00761
O9 -0.00066 -0.00518 -0.00113
O10 0.00076 0.00157 0.00256
O11 -0.00016 0.00269 -0.00210
O12 -0.00058 0.00493 -0.00296
O13 -0.00850 0.00335 -0.00467
O14 0.01229 0.01168 0.01251
O15 -0.00032 -0.00204 0.00126
O16 -0.00738 0.00829 0.03046
O17 -0.00902 0.01380 -0.01629
O18 -0.00011 -0.00029 -0.00007
O19 0.00046 0.00170 -0.00032
O20 0.00182 0.00156 -0.00246
O21 0.00485 -0.00021 0.00313
O22 0.01187 0.00045 -0.00617
O23 -0.00029 0.00048 -0.00197
O24 0.00136 0.00432 0.00632
O25 0.01310 -0.01153 -0.01025
O26 -0.00005 -0.00266 0.00304
O27 -0.00348 0.00756 -0.00266
O28 -0.00132 0.00081 -0.00078
Sr1 0.00103 0.00396 0.00072
Sr2 -0.00038 0.00040 -0.00081
Sr3 -0.00188 -0.00168 -0.00415
Mo1 0.00783 -0.02416 0.00310
Mo2 0.06335 0.09900 0.08760
Mo3 -0.02441 0.01775 -0.00564
Mo4 -0.00048 0.00256 -0.00350
Mo5 0.00818 -0.00650 -0.00576
Mo6 -0.00363 -0.00690 0.00483
Mo7 -0.00165 -0.00903 0.00744
Sn1 -0.00081 -0.00834 0.00209
Sn2 -0.00433 0.00304 0.00150

O6 moved by 0.00265 -0.01476 0.00000; energy -73428.580800
O1 0.00286 -0.00237 0.00037
O2 -0.00133 -0.00067 0.00001
O3 0.00012 -0.00531 0.00111
O4 -0.00023 -0.00005 -0.00051
O5 0.00760 -0.00071 -0.01170
O6 0.06339 0.15889 0.11650
O7 -0.00072 -0.00283 0.00136
O8 -0.01236 -0.03716 -0.00818
O9 0.00084 0.00440 0.00188
O10 -0.00056 -0.00115 -0.00187
O11 0.00007 -0.00365 0.00042
O12 0.00084 -0.00564 0.00334
O13 0.01013 -0.00311 0.00397
O14 -0.01151 -0.01066 -0.01260
O15 0.00118 0.00084 -0.00098
O16 0.00852 -0.00820 -0.03174
O17 0.00877 -0.01411 0.01539
O18 0.00077 0.00050 -0.00003
O19 -0.00113 -0.00278 0.00037
O20 -0.00087 -0.00145 -0.00031
O21 -0.00475 -0.00072 -0.00339
O22 -0.01230 -0.00024 0.00511
O23 -0.00021 -0.00058 0.00202
O24 -0.00072 -0.00380 -0.00545
O25 -0.01345 0.01146 0.00991
O26 -0.00077 0.00213 -0.00202
O27 0.00554 -0.00849 -0.00022
O28 0.00128 -0.00110 0.00022
Sr1 -0.00095 -0.00395 -0.00029
Sr2 0.00029 -0.00040 0.00003
Sr3 0.00259 0.00208 0.00322
Mo1 -0.00918 0.02744 -0.00010
Mo2 -0.06461 -0.10149 -0.08913
Mo3 0.02320 -0.01813 0.00727
Mo4 -0.00066 -0.00188 0.00194
Mo5 -0.01005 0.00806 0.00431
Mo6 0.00432 0.00926 -0.00234
Mo7 -0.00001 0.01015 -0.00676
Sn1 0.00068 0.00874 0.00044
Sn2 0.00338 -0.00331 -0.00155

O6 moved by -0.00002 -0.00522 0.01406; energy -73428.580312
O1 -0.00444 0.00336 0.00252
O2 -0.00119 0.00003 -0.00061
O3 0.00030 0.00424 -0.00113
O4 0.00109 -0.00177 0.00151
O5 -0.01284 0.01187 0.01871
O6 -0.10314 -0.07070 -0.24972
O7 0.00001 0.00120 0.00175
O8 -0.00580 0.01264 -0.02109
O9 0.01609 -0.00205 0.03605
O10 0.00149 0.00195 0.00572
O11 -0.00614 -0.00162 -0.00689
O12 -0.00153 0.00157 0.00040
O13 0.01477 -0.00986 -0.00643
O14 0.00332 0.01842 0.00367
O15 -0.00125 -0.00275 0.00257
O16 -0.00394 0.00358 0.03622
O17 0.01243 -0.02556 0.01511
O18 0.00106 -0.00020 0.00112
O19 0.00213 0.00026 -0.00067
O20 0.00194 -0.00111 -0.00694
O21 0.02173 -0.00072 0.00770
O22 -0.00209 0.00083 -0.01138
O23 -0.00125 -0.00955 -0.00023
O24 0.00326 0.00575 0.00948
O25 0.02789 -0.00442 -0.00948
O26 -0.00060 -0.00416 0.00568
O27 0.00383 0.00251 -0.01163
O28 -0.00215 -0.00071 -0.00232
Sr1 -0.00079 -0.00112 0.00697
Sr2 0.00169 0.00157 -0.00768
Sr3 -0.00280 -0.00309 -0.00856
Mo1 0.00046 0.00679 0.01784
Mo2 0.08643 0.07401 0.14714
Mo3 -0.04477 -0.00998 0.01534
Mo4 -0.00201 0.00387 -0.00837
Mo5 0.00903 -0.00808 -0.01480
Mo6 0.00051 -0.00301 0.00782
Mo7 -0.00428 0.00640 0.01086
Sn1 -0.00076 -0.00072 0.00502
Sn2 -0.00769 0.00035 0.00873

O6 moved by 0.00002 0.00522 -0.01406; energy -73428.580337
O1 0.00432 -0.00290 -0.00155
O2 0.00009 -0.00009 0.00022
O3 0.00032 -0.00567 0.00135
O4 -0.00082 0.00116 -0.00189
O5 0.01430 -0.01126 -0.01717
O6 0.10595 0.07538 0.24978
O7 -0.00060 -0.00237 -0.00015
O8 0.00639 -0.01220 0.02130
O9 -0.01549 0.00108 -0.03404
O10 -0.00129 -0.00154 -0.00505
O11 0.00606 0.00055 0.00523
O12 0.00179 -0.00233 0.00002
O13 -0.01332 0.01019 0.00559
O14 -0.00279 -0.01734 -0.00412
O15 0.00213 0.00156 -0.00231
O16 0.00506 -0.00331 -0.03741
O17 -0.01303 0.02585 -0.01626
O18 -0.00041 0.00041 -0.00121
O19 -0.00278 -0.00132 0.00075
O20 -0.00099 0.00120 0.00414
O21 -0.02135 -0.00027 -0.00775
O22 0.00150 -0.00063 0.01044
O23 0.00071 0.00935 0.00030
O24 -0.00262 -0.00523 -0.00861
O25 -0.02826 0.00444 0.00925
O26 -0.00021 0.00363 -0.00461
O27 -0.00160 -0.00368 0.00870
O28 0.00211 0.00038 0.00176
Sr1 0.00049 0.00137 -0.00613
Sr2 -0.00177 -0.00156 0.00685
Sr3 0.00352 0.00349 0.00761
Mo1 -0.00190 -0.00336 -0.01518
Mo2 -0.09014 -0.08223 -0.15051
Mo3 0.04453 0.00991 -0.01288
Mo4 0.00087 -0.00317 0.00680
Mo5 -0.01093 0.00969 0.01344
Mo6 0.00021 0.00548 -0.00538
Mo7 0.00261 -0.00512 -0.01005
Sn1 0.00061 0.00114 -0.00241
Sn2 0.00674 -0.00070 -0.00885

O7 moved by 0.01500 0.00000 0.00000; energy -73428.580976
O1 0.00352 -0.00034 -0.00025
O2 0.00120 0.00036 0.00019
O3 0.00102 -0.00134 0.00012
O4 0.00095 -0.00023 -0.00051
O5 0.00207 0.00090 0.00041
O6 0.00109 0.00060 -0.00038
O7 -0.12104 -0.08768 0.12150
O8 0.00258 0.00742 -0.00989
O9 0.00257 0.00117 -0.00063
O10 0.01506 -0.01130 -0.00302
O11 0.00188 -0.00096 -0.00172
O12 0.00036 0.00035 -0.00135
O13 0.00202 0.00291 -0.00049
O14 0.00264 -0.00136 -0.00015
O15 0.00140 0.00021 -0.00020
O16 -0.00057 -0.00056 -0.00384
O17 0.00005 -0.00082 -0.00140
O18 -0.00245 -0.00298 -0.00019
O19 -0.00257 -0.00054 -0.00064
O20 0.00646 -0.00371 0.01484
O21 0.00690 0.01041 0.00599
O22 -0.00024 0.00155 -0.00032
O23 -0.01283 0.00834 0.01329
O24 0.00443 -0.00494 0.00830
O25 -0.00230 0.00038 -0.00165
O26 0.00048 0.00090 -0.00268
O27 0.00368 -0.00512 -0.01276
O28 0.03076 0.01765 -0.01992
Sr1 0.00251 0.00034 -0.00149
Sr2 -0.00093 -0.00018 -0.00085
Sr3 0.00322 0.00068 -0.00034
Mo1 -0.00223 0.00159 0.00852
Mo2 0.00062 -0.00647 0.00560
Mo3 -0.00902 -0.00379 -0.00297
Mo4 -0.00009 0.00566 0.00765
Mo5 -0.00443 -0.00159 -0.00142
Mo6 -0.00221 -0.00173 -0.00289
Mo7 0.08133 0.07094 -0.11551
Sn1 -0.01722 0.00383 -0.00141
Sn2 -0.00068 -0.00056 0.00246

O7 moved by -0.01500 0.00000 0.00000; energy -73428.580974
O1 -0.00365 0.00080 0.00123
O2 -0.00231 -0.00040 -0.00059
O3 -0.00042 -0.00008 0.00011
O4 -0.00070 -0.00034 0.00014
O5 -0.00091 0.00000 0.00137
O6 -0.00181 -0.00078 -0.00155
O7 0.12277 0.08649 -0.11988
O8 -0.00222 -0.00705 0.01009
O9 -0.00241 -0.00200 0.00138
O10 -0.01531 0.01208 0.00378
O11 -0.00203 -0.00010 0.00005
O12 -0.00012 -0.00113 0.00183
O13 -0.00061 -0.00258 -0.00027
O14 -0.00207 0.00226 -0.00024
O15 -0.00052 -0.00139 0.00043
O16 0.00171 0.00067 0.00253
O17 -0.00024 0.00058 0.00079
O18 0.00317 0.00322 0.00009
O19 0.00197 -0.00050 0.00071
O20 -0.00548 0.00389 -0.01780
O21 -0.00669 -0.01146 -0.00626
O22 -0.00014 -0.00122 -0.00075
O23 0.01246 -0.00857 -0.01314
O24 -0.00367 0.00531 -0.00727
O25 0.00183 -0.00051 0.00117
O26 -0.00131 -0.00143 0.00373
O27 -0.00153 0.00407 0.00987
O28 -0.03035 -0.01741 0.01891
Sr1 -0.00230 -0.00042 0.00180
Sr2 0.00085 0.00018 0.00005
Sr3 -0.00250 -0.00031 -0.00053
Mo1 0.00088 0.00170 -0.00583
Mo2 0.00012 0.00399 -0.00459
Mo3 0.00813 0.00354 0.00471
Mo4 -0.00111 -0.00507 -0.00929
Mo5 0.00250 0.00311 -0.00002
Mo6 0.00292 0.00406 0.00533
Mo7 -0.08566 -0.07015 0.11635
Sn1 0.01711 -0.00336 0.00404
Sn2 -0.00032 0.00032 -0.00253

O7 moved by -0.00265 0.01476 0.00000; energy -73428.580189
O1 0.00013 0.00043 -0.00040
O2 -0.00114 -0.00091 -0.00109
O3 0.00037 0.00017 -0.00199
O4 -0.00057 0.00285 -0.00042
O5 0.00152 0.00002 -0.00264
O6 0.00132 0.00237 0.00174
O7 -0.06640 -0.24201 0.23715
O8 0.00494 0.01504 -0.02143
O9 0.00251 0.00205 -0.00111
O10 -0.00366 0.00062 0.00460
O11 -0.00051 -0.00218 -0.00339
O12 0.00104 -0.00008 -0.00327
O13 0.00055 0.00483 -0.00048
O14 0.00224 -0.00567 -0.00007
O15 -0.00021 -0.00432 0.00143
O16 0.00038 -0.00152 -0.00819
O17 -0.00003 0.00067 -0.00098
O18 -0.00188 0.00161 0.00284
O19 -0.00061 -0.00081 -0.00050
O20 -0.00761 -0.00503 -0.00604
O21 0.01837 0.01897 0.00996
O22 -0.00071 -0.00011 0.00103
O23 -0.00434 0.04003 -0.01326
O24 -0.01515 0.00612 -0.01652
O25 -0.00169 0.00096 -0.00154
O26 -0.00027 -0.00156 -0.00016
O27 -0.00026 -0.01429 0.00543
O28 0.03338 -0.00466 0.00361
Sr1 0.00611 -0.01697 -0.00626
Sr2 -0.00055 -0.00147 -0.00071
Sr3 -0.00201 0.00037 0.00400
Mo1 -0.00129 0.00495 0.00636
Mo2 -0.00095 -0.01428 0.01018
Mo3 -0.01358 -0.00424 -0.00745
Mo4 0.00229 0.00147 -0.00347
Mo5 0.00392 0.01010 0.01019
Mo6 0.00120 0.00327 0.00491
Mo7 0.05165 0.19964 -0.20600
Sn1 -0.00948 0.00448 0.00196
Sn2 0.00097 -0.00093 0.00200

O7 moved by 0.00265 -0.01476 0.00000; energy -73428.580214
O1 -0.00024 0.00002 0.00137
O2 0.00006 0.00088 0.00070
O3 0.00023 -0.00162 0.00224
O4 0.00085 -0.00350 0.00004
O5 -0.00032 0.00088 0.00439
O6 -0.00201 -0.00255 -0.00372
O7 0.06227 0.23830 -0.22630
O8 -0.00453 -0.01444 0.02123
O9 -0.00235 -0.00290 0.00189
O10 0.00384 -0.00024 -0.00395
O11 0.00038 0.00113 0.00171
O12 -0.00079 -0.00070 0.00369
O13 0.00086 -0.00456 -0.00026
O14 -0.00169 0.00666 -0.00029
O15 0.00107 0.00320 -0.00121
O16 0.00076 0.00161 0.00679
O17 -0.00016 -0.00090 0.00035
O18 0.00257 -0.00136 -0.00294
O19 -0.00001 -0.00024 0.00056
O20 0.00862 0.00509 0.00347
O21 -0.01853 -0.02034 -0.01032
O22 0.00034 0.00045 -0.00212
O23 0.00397 -0.03950 0.01264
O24 0.01605 -0.00571 0.01769
O25 0.00116 -0.00109 0.00103
O26 -0.00054 0.00109 0.00111
O27 0.00244 0.01321 -0.00830
O28 -0.03326 0.00417 -0.00396
Sr1 -0.00583 0.01664 0.00650
Sr2 0.00049 0.00150 -0.00008
Sr3 0.00265 -0.00006 -0.00475
Mo1 -0.00008 -0.00163 -0.00357
Mo2 0.00169 0.01166 -0.00900
Mo3 0.01268 0.00396 0.00918
Mo4 -0.00355 -0.00071 0.00207
Mo5 -0.00589 -0.00859 -0.01154
Mo6 -0.00053 -0.00098 -0.00250
Mo7 -0.04999 -0.19551 0.19761
Sn1 0.00927 -0.00405 0.00055
Sn2 -0.00197 0.00070 -0.00201

O7 moved by -0.00002 -0.00522 0.01406; energy -73428.577784
O1 -0.00187 -0.00050 0.00227
O2 0.00137 0.00187 0.00302
O3 0.00017 -0.00418 0.00572
O4 -0.00121 -0.00331 0.00036
O5 -0.00069 0.00118 0.00744
O6 -0.00177 -0.00162 -0.00122
O7 0.13718 0.31895 -0.45999
O8 -0.00494 -0.01814 0.02683
O9 -0.00244 -0.00291 -0.00002
O10 -0.00976 0.00625 -0.00967
O11 -0.00037 0.00081 0.00245
O12 -0.00116 -0.00495 0.00960
O13 0.00081 -0.00534 0.00012
O14 -0.00246 0.00647 -0.00114
O15 0.00275 0.00107 0.00006
O16 0.00240 0.00243 0.01482
O17 -0.00059 0.00178 0.00253
O18 -0.00366 0.00832 0.00161
O19 0.00090 -0.00009 0.00252
O20 0.02018 0.00205 0.01525
O21 -0.01134 -0.01099 -0.01114
O22 0.00022 0.00129 -0.00075
O23 0.02101 -0.04520 -0.01477
O24 0.02010 -0.00915 0.01672
O25 0.00133 -0.00084 0.00315
O26 -0.00195 -0.00036 0.00700
O27 -0.01054 0.01434 0.02066
O28 -0.04776 0.00070 -0.01060
Sr1 -0.00478 0.01550 0.01245
Sr2 -0.00050 -0.00063 -0.00162
Sr3 0.00343 0.00280 -0.00321
Mo1 0.00326 0.00292 -0.01907
Mo2 0.00146 0.01109 -0.01934
Mo3 0.01107 0.00469 0.00952
Mo4 0.00850 -0.00649 -0.00558
Mo5 -0.00817 -0.00488 -0.01947
Mo6 -0.00259 -0.00255 -0.01123
Mo7 -0.13061 -0.28105 0.42505
Sn1 0.01509 -0.00329 0.00749
Sn2 -0.00206 0.00194 -0.00784

O7 moved by 0.00002 0.00522 -0.01406; energy -73428.577573
O1 0.00169 0.00096 -0.00129
O2 -0.00245 -0.00191 -0.00341
O3 0.00042 0.00271 -0.00542
O4 0.00147 0.00260 -0.00076
O5 0.00190 -0.00028 -0.00570
O6 0.00113 0.00153 -0.00062
O7 -0.15075 -0.34463 0.49134
O8 0.00539 0.01886 -0.02739
O9 0.00264 0.00211 0.00075
O10 0.01011 -0.00597 0.01015
O11 0.00022 -0.00188 -0.00412
O12 0.00141 0.00416 -0.00918
O13 0.00058 0.00569 -0.00085
O14 0.00305 -0.00559 0.00077
O15 -0.00184 -0.00222 0.00017
O16 -0.00120 -0.00233 -0.01615
O17 0.00041 -0.00200 -0.00316
O18 0.00437 -0.00808 -0.00173
O19 -0.00152 -0.00098 -0.00244
O20 -0.01947 -0.00202 -0.01801
O21 0.01174 0.01025 0.01093
O22 -0.00061 -0.00094 -0.00027
O23 -0.02222 0.04608 0.01555
O24 -0.01922 0.00943 -0.01588
O25 -0.00190 0.00074 -0.00365
O26 0.00111 -0.00010 -0.00600
O27 0.01279 -0.01581 -0.02352
O28 0.04855 -0.00136 0.01076
Sr1 0.00510 -0.01605 -0.01216
Sr2 0.00044 0.00064 0.00085
Sr3 -0.00317 -0.00307 0.00329
Mo1 -0.00463 0.00047 0.02181
Mo2 -0.00079 -0.01393 0.02046
Mo3 -0.01221 -0.00509 -0.00794
Mo4 -0.00962 0.00716 0.00420
Mo5 0.00623 0.00648 0.01822
Mo6 0.00325 0.00493 0.01359
Mo7 0.14193 0.30779 -0.45603
Sn1 -0.01544 0.00384 -0.00494
Sn2 0.00110 -0.00219 0.00777

O8 moved by 0.01500 0.00000 0.00000; energy -73428.581259
O1 0.00064 0.00029 -0.00017
O2 0.00203 0.00126 0.00087
O3 0.00447 0.00019 0.00091
O4 0.00041 -0.00019 -0.00002
O5 0.00885 0.00926 -0.01119
O6 -0.00471 0.01163 -0.00316
O7 0.00209 0.00464 -0.00278
O8 -0.08427 0.02129 0.00510
O9 -0.00001 -0.00015 -0.00005
O10 0.00047 -0.00007 -0.00046
O11 0.01348 -0.00826 0.00044
O12 0.00236 -0.00571 -0.00927
O13 0.00252 0.00096 0.00028
O14 0.00126 0.00127 0.00022
O15 0.00002 0.00005 -0.00078
O16 -0.00347 -0.00238 0.00557
O17 0.00147 -0.01754 -0.00373
O18 -0.00007 -0.00015 -0.00049
O19 0.00228 0.00534 0.00328
O20 0.01261 0.00523 -0.00438
O21 0.00106 0.00011 0.00052
O22 0.00064 0.00086 -0.00045
O23 0.00015 0.00060 -0.00802
O24 -0.00134 -0.00019 -0.00081
O25 0.00455 -0.02223 0.00619
O26 0.00046 0.00020 0.00037
O27 -0.00887 -0.00025 0.00326
O28 -0.00375 -0.00306 0.00863
Sr1 0.00090 0.00127 0.00040
Sr2 -0.00068 0.00022 0.00091
Sr3 -0.00022 -0.00029 -0.00072
Mo1 0.01541 0.01889 0.00136
Mo2 0.04230 -0.00463 0.00575
Mo3 -0.00250 -0.00183 -0.00096
Mo4 -0.00093 0.00017 -0.00035
Mo5 0.00391 0.00024 0.00555
Mo6 -0.01089 -0.00507 -0.00153
Mo7 0.01469 -0.01226 0.00460
Sn1 -0.00677 0.00117 -0.00251
Sn2 -0.01055 -0.00090 -0.00240

O8 moved by -0.01500 0.00000 0.00000; energy -73428.581255
O1 -0.00078 0.00017 0.00113
O2 -0.00314 -0.00131 -0.00129
O3 -0.00396 -0.00159 -0.00074
O4 -0.00015 -0.00040 -0.00038
O5 -0.00753 -0.00816 0.01266
O6 0.00380 -0.01185 0.00116
O7 -0.00270 -0.00582 0.00433
O8 0.08433 -0.01769 -0.00606
O9 0.00016 -0.00069 0.00078
O10 -0.00027 0.00048 0.00116
O11 -0.01326 0.00686 -0.00214
O12 -0.00212 0.00482 0.00952
O13 -0.00113 -0.00059 -0.00100
O14 -0.00071 -0.00045 -0.00059
O15 0.00084 -0.00126 0.00105
O16 0.00457 0.00248 -0.00674
O17 -0.00156 0.01660 0.00310
O18 0.00074 0.00037 0.00041
O19 -0.00282 -0.00648 -0.00328
O20 -0.01203 -0.00530 0.00178
O21 -0.00089 -0.00106 -0.00074
O22 -0.00104 -0.00058 -0.00060
O23 -0.00063 -0.00071 0.00823
O24 0.00197 0.00069 0.00165
O25 -0.00518 0.02262 -0.00674
O26 -0.00127 -0.00071 0.00062
O27 0.01105 -0.00051 -0.00631
O28 0.00370 0.00270 -0.00907
Sr1 -0.00078 -0.00130 -0.00005
Sr2 0.00060 -0.00023 -0.00170
Sr3 0.00093 0.00068 -0.00020
Mo1 -0.01665 -0.01531 0.00137
Mo2 -0.04127 -0.00116 -0.00340
Mo3 0.00168 0.00162 0.00268
Mo4 -0.00022 0.00049 -0.00118
Mo5 -0.00571 0.00142 -0.00690
Mo6 0.01159 0.00755 0.00411
Mo7 -0.01635 0.01372 -0.00395
Sn1 0.00664 -0.00073 0.00499
Sn2 0.00955 0.00062 0.00235

O8 moved by -0.00265 0.01476 0.00000; energy -73428.578628
O1 0.00311 -0.00396 0.00094
O2 0.00084 0.00162 0.00218
O3 0.00186 -0.01516 0.00280
O4 -0.00016 -0.00039 0.00115
O5 0.02146 -0.00237 -0.01053
O6 0.02640 0.03981 0.02841
O7 0.00645 0.01455 -0.01212
O8 0.03343 -0.43988 0.12410
O9 0.00147 -0.00079 0.00479
O10 0.00001 -0.00076 -0.00351
O11 -0.01684 0.00627 -0.00259
O12 -0.00868 -0.00139 0.02100
O13 -0.00032 -0.00751 0.00420
O14 -0.00050 0.00896 0.00048
O15 0.00206 0.00179 -0.00385
O16 0.00277 -0.00840 -0.04205
O17 -0.00497 0.07665 0.00929
O18 0.00252 0.00095 -0.00009
O19 0.01918 0.01278 0.00624
O20 0.01124 0.00250 -0.00308
O21 0.00529 0.00069 0.00143
O22 -0.00049 0.00900 0.00044
O23 0.00214 -0.01264 0.00376
O24 -0.00079 -0.00374 -0.00357
O25 -0.05562 0.02657 -0.00168
O26 -0.00024 0.00523 -0.00658
O27 -0.00366 0.05883 -0.02009
O28 -0.00893 0.00051 -0.01205
Sr1 0.00436 -0.00617 -0.00472
Sr2 0.00138 -0.00011 -0.00352
Sr3 0.00273 0.00205 0.00364
Mo1 0.01450 -0.07390 -0.04610
Mo2 -0.00686 0.30122 -0.09713
Mo3 -0.01858 -0.00811 -0.01100
Mo4 -0.00271 -0.00440 0.00302
Mo5 -0.01429 0.01831 0.01171
Mo6 -0.01240 -0.00030 -0.00219
Mo7 -0.02627 -0.00782 0.04367
Sn1 0.00727 0.00399 0.00916
Sn2 0.01184 0.00551 0.00406

O8 moved by 0.00265 -0.01476 0.00000; energy -73428.578732
O1 -0.00322 0.00440 0.00004
O2 -0.00191 -0.00162 -0.00260
O3 -0.00114 0.01379 -0.00257
O4 0.00043 -0.00021 -0.00155
O5 -0.02020 0.00298 0.01244
O6 -0.02630 -0.03940 -0.02943
O7 -0.00695 -0.01563 0.01354
O8 -0.03440 0.41761 -0.11172
O9 -0.00131 -0.00008 -0.00396
O10 0.00018 0.00115 0.00411
O11 0.01731 -0.00731 0.00112
O12 0.00881 0.00107 -0.02054
O13 0.00167 0.00774 -0.00490
O14 0.00107 -0.00802 -0.00081
O15 -0.00117 -0.00294 0.00409
O16 -0.00173 0.00788 0.04009
O17 0.00480 -0.07777 -0.01031
O18 -0.00184 -0.00073 -0.00004
O19 -0.02012 -0.01397 -0.00633
O20 -0.01007 -0.00223 0.00037
O21 -0.00504 -0.00165 -0.00163
O22 0.00008 -0.00863 -0.00147
O23 -0.00257 0.01269 -0.00410
O24 0.00147 0.00425 0.00437
O25 0.05371 -0.02642 0.00125
O26 -0.00060 -0.00572 0.00750
O27 0.00572 -0.06161 0.01811
O28 0.00879 -0.00064 0.01136
Sr1 -0.00419 0.00623 0.00497
Sr2 -0.00147 0.00011 0.00278
Sr3 -0.00198 -0.00164 -0.00453
Mo1 -0.01446 0.07518 0.04840
Mo2 0.00800 -0.27583 0.08528
Mo3 0.01744 0.00792 0.01253
Mo4 0.00156 0.00507 -0.00444
Mo5 0.01214 -0.01670 -0.01313
Mo6 0.01288 0.00224 0.00454
Mo7 0.02448 0.00767 -0.04214
Sn1 -0.00732 -0.00365 -0.00668
Sn2 -0.01253 -0.00558 -0.00402

O8 moved by -0.00002 -0.00522 0.01406; energy -73428.579786
O1 -0.00379 0.00310 0.00122
O2 -0.00227 -0.00167 -0.00189
O3 -0.00015 0.00862 -0.00230
O4 -0.00018 0.00026 -0.00045
O5 -0.02029 -0.00309 0.01259
O6 -0.01604 -0.00867 -0.02972
O7 -0.01234 -0.02871 0.02488
O8 -0.00058 0.25796 -0.20267
O9 -0.00023 0.00048 -0.00179
O10 0.00045 0.00196 0.00633
O11 0.00384 -0.00504 -0.00582
O12 -0.00586 0.01289 0.00294
O13 0.00178 0.00587 -0.00600
O14 0.00094 -0.00553 -0.00118
O15 -0.00127 -0.00422 0.00531
O16 -0.00304 -0.00649 0.03810
O17 0.00230 -0.03458 -0.00422
O18 -0.00098 -0.00005 0.00174
O19 -0.00220 -0.00023 -0.00192
O20 -0.01560 -0.00585 -0.00560
O21 -0.00477 -0.00216 -0.00185
O22 0.00073 -0.00427 -0.00434
O23 -0.00888 0.00905 0.01224
O24 0.00311 0.00379 0.00721
O25 0.03572 -0.01136 -0.00660
O26 -0.00108 -0.00504 0.00722
O27 0.01071 -0.04910 -0.00420
O28 0.01815 -0.00660 0.02036
Sr1 -0.00327 0.00216 0.00310
Sr2 -0.00038 -0.00069 -0.00255
Sr3 -0.00137 -0.00010 -0.00801
Mo1 -0.01718 0.03140 0.05523
Mo2 0.00890 -0.19261 0.11602
Mo3 0.01016 0.00369 0.01127
Mo4 0.00165 0.00252 -0.00912
Mo5 0.01174 -0.00964 -0.01965
Mo6 0.00574 0.00408 0.01353
Mo7 0.02101 0.04103 -0.02131
Sn1 -0.00898 -0.00084 0.00074
Sn2 -0.00624 -0.00231 0.00119

O8 moved by 0.00002 0.00522 -0.01406; energy -73428.579778
O1 0.00371 -0.00269 -0.00022
O2 0.00115 0.00163 0.00151
O3 0.00081 -0.01008 0.00254
O4 0.00043 -0.00084 0.00008
O5 0.02168 0.00397 -0.01076
O6 0.01558 0.00821 0.02818
O7 0.01147 0.02663 -0.02252
O8 0.00210 -0.26902 0.20101
O9 0.00042 -0.00128 0.00255
O10 -0.00024 -0.00153 -0.00561
O11 -0.00415 0.00404 0.00402
O12 0.00613 -0.01360 -0.00258
O13 -0.00039 -0.00556 0.00520
O14 -0.00038 0.00639 0.00077
O15 0.00219 0.00303 -0.00502
O16 0.00413 0.00691 -0.04047
O17 -0.00247 0.03449 0.00363
O18 0.00163 0.00029 -0.00180
O19 0.00177 -0.00067 0.00202
O20 0.01633 0.00589 0.00266
O21 0.00491 0.00117 0.00158
O22 -0.00111 0.00465 0.00322
O23 0.00818 -0.00893 -0.01201
O24 -0.00240 -0.00331 -0.00633
O25 -0.03654 0.01108 0.00633
O26 0.00025 0.00451 -0.00614
O27 -0.00837 0.04713 0.00108
O28 -0.01749 0.00607 -0.02021
Sr1 0.00338 -0.00218 -0.00271
Sr2 0.00031 0.00065 0.00165
Sr3 0.00217 0.00058 0.00701
Mo1 0.01577 -0.02890 -0.05195
Mo2 -0.00868 0.20389 -0.11766
Mo3 -0.01108 -0.00396 -0.00942
Mo4 -0.00276 -0.00190 0.00745
Mo5 -0.01399 0.01142 0.01813
Mo6 -0.00518 -0.00181 -0.01089
Mo7 -0.02327 -0.03984 0.02485
Sn1 0.00872 0.00132 0.00207
Sn2 0.00528 0.00213 -0.00121

O9 moved by 0.01500 0.00000 0.00000; energy -73428.580140
O1 -0.00140 -0.00179 -0.00085
O2 -0.00409 0.00071 -0.00557
O3 -0.00001 0.00161 -0.00070
O4 -0.00066 -0.00160 0.00130
O5 -0.00311 -0.00105 -0.00321
O6 -0.00259 -0.00126 0.01557
O7 0.00219 0.00234 -0.00082
O8 0.00011 0.00171 0.00011
O9 -0.23415 -0.15986 0.17265
O10 0.00128 0.00145 0.00416
O11 -0.00545 -0.00093 -0.00465
O12 0.00092 0.00012 -0.00319
O13 0.00617 -0.01299 -0.01291
O14 -0.02628 0.01732 0.00995
O15 -0.00058 0.00089 -0.00014
O16 0.00134 0.00023 -0.00170
O17 0.00051 -0.00105 -0.00120
O18 0.00652 0.00199 -0.00083
O19 0.00250 0.00101 -0.00099
O20 0.00488 0.00181 -0.00062
O21 0.04381 0.01627 -0.00043
O22 0.01196 0.00581 -0.03525
O23 0.00365 0.01095 0.00395
O24 0.00199 -0.00540 -0.00521
O25 0.00735 -0.00121 -0.00041
O26 -0.00001 0.00030 -0.00264
O27 0.00083 -0.00096 0.00273
O28 -0.00389 0.00462 0.00150
Sr1 -0.01292 0.00699 -0.00396
Sr2 0.00236 -0.00201 0.00573
Sr3 -0.00098 -0.00188 -0.00419
Mo1 0.00226 0.00200 0.00308
Mo2 -0.00459 -0.00475 -0.00301
Mo3 0.20424 0.13448 -0.14748
Mo4 -0.00465 -0.00074 -0.00154
Mo5 0.00178 0.00502 0.00718
Mo6 0.00159 -0.01136 0.00667
Mo7 -0.00293 -0.01069 -0.00202
Sn1 0.00337 -0.00479 -0.00056
Sn2 -0.00328 0.00668 0.00951

O9 moved by -0.01500 0.00000 0.00000; energy -73428.580162
O1 0.00136 0.00217 0.00176
O2 0.00299 -0.00077 0.00516
O3 0.00060 -0.00303 0.00092
O4 0.00086 0.00109 -0.00173
O5 0.00431 0.00196 0.00497
O6 0.00210 0.00110 -0.01723
O7 -0.00279 -0.00349 0.00243
O8 0.00028 -0.00109 -0.00023
O9 0.22934 0.15066 -0.16219
O10 -0.00109 -0.00102 -0.00350
O11 0.00535 -0.00011 0.00300
O12 -0.00066 -0.00088 0.00360
O13 -0.00482 0.01320 0.01217
O14 0.02660 -0.01670 -0.01000
O15 0.00146 -0.00206 0.00040
O16 -0.00019 -0.00013 0.00034
O17 -0.00069 0.00079 0.00057
O18 -0.00591 -0.00179 0.00076
O19 -0.00313 -0.00205 0.00105
O20 -0.00400 -0.00171 -0.00214
O21 -0.04281 -0.01666 0.00002
O22 -0.01218 -0.00551 0.03393
O23 -0.00424 -0.01133 -0.00397
O24 -0.00131 0.00601 0.00619
O25 -0.00786 0.00107 -0.00010
O26 -0.00080 -0.00079 0.00359
O27 0.00143 -0.00007 -0.00576
O28 0.00401 -0.00481 -0.00201
Sr1 0.01237 -0.00675 0.00414
Sr2 -0.00247 0.00200 -0.00654
Sr3 0.00178 0.00232 0.00327
Mo1 -0.00370 0.00129 -0.00021
Mo2 0.00524 0.00201 0.00404
Mo3 -0.20020 -0.12676 0.13972
Mo4 0.00363 0.00132 0.00004
Mo5 -0.00387 -0.00342 -0.00862
Mo6 -0.00085 0.01371 -0.00416
Mo7 0.00107 0.01194 0.00283
Sn1 -0.00350 0.00519 0.00308
Sn2 0.00232 -0.00690 -0.00957

O9 moved by -0.00265 0.01476 0.00000; energy -73428.580627
O1 -0.00103 0.00010 0.00172
O2 -0.00247 0.00101 -0.00385
O3 -0.00068 0.00265 0.00040
O4 -0.00429 0.00058 -0.00269
O5 0.00045 -0.00034 0.00013
O6 -0.00282 -0.00520 -0.00731
O7 0.00082 0.00164 -0.00051
O8 0.00047 -0.00022 0.00071
O9 -0.11345 -0.19066 0.13415
O10 -0.00008 0.00294 0.00230
O11 -0.00338 0.00035 -0.00381
O12 0.00079 -0.00063 -0.00222
O13 -0.00827 -0.00370 0.01500
O14 0.00409 0.05247 -0.01783
O15 0.00037 0.00356 -0.00124
O16 0.00096 0.00028 -0.00150
O17 0.00013 -0.00040 -0.00105
O18 0.00226 0.00059 -0.00021
O19 0.00104 0.00021 -0.00095
O20 0.00523 0.00293 -0.00186
O21 0.01752 -0.00476 0.00996
O22 0.00560 0.00904 -0.02162
O23 0.00105 -0.00058 0.00094
O24 0.00066 0.00129 0.00268
O25 -0.00030 -0.00096 -0.00043
O26 0.00020 0.00146 -0.00313
O27 0.00029 0.00263 0.00076
O28 0.00847 0.01975 0.00821
Sr1 -0.00607 0.00698 -0.00227
Sr2 -0.00086 0.00201 0.00050
Sr3 0.00011 -0.00040 -0.00237
Mo1 0.00129 0.00168 0.00317
Mo2 0.00053 0.00000 0.00226
Mo3 0.09822 0.12830 -0.10820
Mo4 0.00068 -0.00387 0.00215
Mo5 -0.00141 -0.00249 -0.00054
Mo6 0.00056 -0.00865 0.00561
Mo7 -0.01129 -0.00418 -0.00390
Sn1 0.00557 -0.02165 -0.00303
Sn2 -0.00092 0.00626 -0.00010

O9 moved by 0.00265 -0.01476 0.00000; energy -73428.580636
O1 0.00093 0.00034 -0.00076
O2 0.00136 -0.00108 0.00344
O3 0.00129 -0.00408 -0.00018
O4 0.00456 -0.00114 0.00231
O5 0.00074 0.00127 0.00164
O6 0.00226 0.00502 0.00571
O7 -0.00143 -0.00285 0.00214
O8 -0.00009 0.00088 -0.00085
O9 0.11044 0.19014 -0.12949
O10 0.00033 -0.00253 -0.00156
O11 0.00321 -0.00141 0.00207
O12 -0.00054 -0.00012 0.00263
O13 0.00974 0.00415 -0.01589
O14 -0.00342 -0.05013 0.01698
O15 0.00050 -0.00478 0.00153
O16 0.00019 -0.00017 0.00017
O17 -0.00030 0.00014 0.00042
O18 -0.00158 -0.00036 0.00012
O19 -0.00168 -0.00126 0.00102
O20 -0.00422 -0.00280 -0.00096
O21 -0.01749 0.00374 -0.01009
O22 -0.00610 -0.00850 0.02075
O23 -0.00153 0.00061 -0.00085
O24 -0.00002 -0.00076 -0.00180
O25 -0.00020 0.00084 -0.00007
O26 -0.00103 -0.00200 0.00418
O27 0.00195 -0.00375 -0.00375
O28 -0.00882 -0.02071 -0.00904
Sr1 0.00583 -0.00687 0.00248
Sr2 0.00081 -0.00189 -0.00143
Sr3 0.00063 0.00083 0.00146
Mo1 -0.00266 0.00163 -0.00031
Mo2 0.00012 -0.00279 -0.00127
Mo3 -0.09549 -0.12996 0.10659
Mo4 -0.00184 0.00451 -0.00376
Mo5 -0.00058 0.00413 -0.00089
Mo6 0.00015 0.01110 -0.00310
Mo7 0.00973 0.00522 0.00470
Sn1 -0.00571 0.02200 0.00570
Sn2 -0.00004 -0.00659 0.00000

O9 moved by -0.00002 -0.00522 0.01406; energy -73428.579096
O1 -0.00302 0.00754 0.00539
O2 0.00557 -0.00012 0.00950
O3 0.00078 -0.00192 0.00156
O4 0.01108 -0.00343 0.00409
O5 0.00130 0.00295 0.00793
O6 0.01672 0.00333 0.03564
O7 -0.00178 -0.00316 0.00037
O8 -0.00029 0.00451 -0.00097
O9 0.20415 0.22479 -0.31181
O10 -0.00107 -0.00379 -0.00739
O11 0.00503 0.00015 0.00419
O12 -0.00267 -0.00103 0.00870
O13 -0.00627 0.01352 0.00563
O14 0.01499 -0.04521 -0.00377
O15 0.00105 -0.00740 0.00196
O16 -0.00139 0.00200 0.00880
O17 -0.00051 -0.00076 0.00344
O18 -0.00639 -0.00220 -0.00003
O19 -0.00184 -0.00129 0.00209
O20 -0.00459 -0.00198 0.00023
O21 -0.02853 0.00386 -0.03173
O22 -0.00867 -0.00692 0.03082
O23 -0.00193 -0.00224 -0.00282
O24 -0.00304 0.00415 0.00192
O25 -0.00222 0.00035 0.00109
O26 -0.00112 -0.00350 0.00796
O27 0.00075 -0.00245 -0.00206
O28 -0.00224 -0.00797 -0.00715
Sr1 0.01272 -0.00861 0.01042
Sr2 -0.00588 -0.00704 0.01852
Sr3 -0.00179 -0.00008 0.00196
Mo1 -0.00238 0.00193 -0.00799
Mo2 -0.00450 -0.01095 -0.01593
Mo3 -0.18752 -0.18227 0.23945
Mo4 -0.00150 0.01019 -0.00225
Mo5 0.00605 -0.00226 -0.01243
Mo6 -0.00184 0.01081 -0.00921
Mo7 0.00602 0.00682 0.00643
Sn1 -0.00436 0.01586 0.00933
Sn2 0.00113 -0.00618 -0.01191

O9 moved by 0.00002 0.00522 -0.01406; energy -73428.579017
O1 0.00289 -0.00703 -0.00442
O2 -0.00657 0.00009 -0.00978
O3 -0.00019 0.00053 -0.00131
O4 -0.01068 0.00277 -0.00438
O5 -0.00012 -0.00203 -0.00611
O6 -0.01761 -0.00333 -0.03808
O7 0.00122 0.00199 0.00119
O8 0.00067 -0.00390 0.00090
O9 -0.21880 -0.23728 0.32186
O10 0.00123 0.00416 0.00792
O11 -0.00512 -0.00119 -0.00577
O12 0.00288 0.00027 -0.00815
O13 0.00764 -0.01331 -0.00620
O14 -0.01480 0.04633 0.00374
O15 -0.00016 0.00608 -0.00168
O16 0.00254 -0.00188 -0.01008
O17 0.00031 0.00052 -0.00398
O18 0.00696 0.00239 -0.00008
O19 0.00123 0.00024 -0.00201
O20 0.00555 0.00211 -0.00295
O21 0.02910 -0.00514 0.03250
O22 0.00825 0.00724 -0.03198
O23 0.00149 0.00218 0.00288
O24 0.00368 -0.00365 -0.00116
O25 0.00172 -0.00048 -0.00155
O26 0.00029 0.00295 -0.00688
O27 0.00144 0.00133 -0.00076
O28 0.00229 0.00785 0.00661
Sr1 -0.01309 0.00875 -0.01006
Sr2 0.00505 0.00627 -0.01659
Sr3 0.00250 0.00045 -0.00289
Mo1 0.00099 0.00139 0.01055
Mo2 0.00511 0.00818 0.01675
Mo3 0.20276 0.19434 -0.25075
Mo4 0.00039 -0.00939 0.00077
Mo5 -0.00795 0.00397 0.01101
Mo6 0.00250 -0.00849 0.01158
Mo7 -0.00784 -0.00573 -0.00566
Sn1 0.00435 -0.01549 -0.00672
Sn2 -0.00209 0.00595 0.01173

O10 moved by 0.01500 0.00000 0.00000; energy -73428.581015
O1 -0.00468 0.00176 0.00080
O2 -0.00013 0.00035 0.00218
O3 -0.00011 -0.00163 0.00184
O4 -0.01895 0.01200 -0.01267
O5 -0.00071 -0.00005 0.00144
O6 0.00117 0.00087 0.00088
O7 0.01506 -0.00177 -0.01020
O8 0.00055 0.00028 0.00030
O9 0.00127 -0.00039 -0.00085
O10 -0.11658 -0.05332 -0.12886
O11 0.00178 0.00082 0.00215
O12 0.00060 0.00000 0.00109
O13 0.00009 -0.00408 0.00631
O14 -0.00168 0.01551 0.00661
O15 0.01344 0.00905 -0.01189
O16 0.00286 -0.00024 -0.00045
O17 0.00019 0.00071 0.00099
O18 0.01636 0.01108 0.01631
O19 -0.00075 0.00024 0.00226
O20 -0.00177 0.00084 0.00018
O21 -0.00371 -0.00077 -0.00347
O22 -0.00120 -0.00203 0.00296
O23 0.00528 -0.00181 -0.00338
O24 0.00233 0.00242 0.00129
O25 0.00096 -0.00051 0.00075
O26 -0.00460 -0.01596 0.01570
O27 0.00093 -0.00045 -0.00042
O28 0.02680 0.00210 0.00816
Sr1 -0.00098 -0.00097 0.00058
Sr2 -0.00361 0.00027 0.00144
Sr3 -0.00101 0.00178 0.00013
Mo1 -0.00306 0.00029 -0.00304
Mo2 -0.00172 -0.00149 -0.00146
Mo3 0.00508 -0.00217 -0.00024
Mo4 0.06371 0.03727 0.08302
Mo5 -0.00018 -0.00836 0.00277
Mo6 0.00107 0.00052 -0.00524
Mo7 -0.01572 -0.00281 0.00512
Sn1 0.01802 -0.00277 0.02951
Sn2 0.00359 0.00343 -0.01260

O10 moved by -0.01500 0.00000 0.00000; energy -73428.581009
O1 0.00462 -0.00133 0.00017
O2 -0.00097 -0.00040 -0.00261
O3 0.00071 0.00021 -0.00163
O4 0.01919 -0.01256 0.01217
O5 0.00192 0.00096 0.00030
O6 -0.00187 -0.00102 -0.00279
O7 -0.01532 0.00040 0.01177
O8 -0.00018 0.00033 -0.00042
O9 -0.00110 -0.00040 0.00159
O10 0.11740 0.05396 0.13074
O11 -0.00191 -0.00187 -0.00379
O12 -0.00035 -0.00077 -0.00067
O13 0.00131 0.00447 -0.00710
O14 0.00228 -0.01472 -0.00700
O15 -0.01283 -0.01037 0.01243
O16 -0.00173 0.00034 -0.00091
O17 -0.00037 -0.00096 -0.00162
O18 -0.01580 -0.01057 -0.01581
O19 0.00012 -0.00129 -0.00220
O20 0.00272 -0.00075 -0.00302
O21 0.00392 -0.00019 0.00327
O22 0.00082 0.00237 -0.00403
O23 -0.00573 0.00178 0.00344
O24 -0.00169 -0.00192 -0.00046
O25 -0.00148 0.00039 -0.00126
O26 0.00378 0.01554 -0.01484
O27 0.00129 -0.00066 -0.00254
O28 -0.02732 -0.00244 -0.00894
Sr1 0.00113 0.00096 -0.00026
Sr2 0.00356 -0.00028 -0.00226
Sr3 0.00177 -0.00136 -0.00106
Mo1 0.00169 0.00303 0.00586
Mo2 0.00245 -0.00121 0.00258
Mo3 -0.00604 0.00187 0.00196
Mo4 -0.06560 -0.03689 -0.08490
Mo5 -0.00184 0.01002 -0.00417
Mo6 -0.00036 0.00184 0.00773
Mo7 0.01429 0.00403 -0.00434
Sn1 -0.01785 0.00316 -0.02805
Sn2 -0.00461 -0.00371 0.01266

O10 moved by -0.00265 0.01476 0.00000; energy -73428.581000
O1 0.00115 0.00077 -0.00157
O2 0.00084 0.00133 0.00311
O3 0.00049 -0.00245 0.00171
O4 -0.00265 0.02145 0.02063
O5 -0.00152 0.00001 0.00126
O6 0.00050 0.00131 0.00113
O7 -0.01438 -0.00201 0.00850
O8 -0.00015 -0.00071 0.00134
O9 0.00108 0.00254 -0.00247
O10 -0.03297 -0.12628 -0.15122
O11 0.00077 -0.00007 0.00071
O12 0.00028 -0.00054 0.00153
O13 -0.00029 0.00188 -0.00214
O14 0.00170 0.02452 0.01228
O15 0.00097 -0.00304 -0.00136
O16 0.00113 -0.00041 -0.00039
O17 0.00007 0.00074 0.00107
O18 0.01967 0.00152 -0.00192
O19 -0.00038 -0.00020 0.00224
O20 -0.00147 0.00187 0.00880
O21 -0.00329 0.00079 -0.00240
O22 -0.00104 0.00057 0.00211
O23 0.00360 -0.00470 -0.00318
O24 0.00053 0.00133 -0.00001
O25 0.00132 -0.00026 0.00055
O26 -0.00482 -0.02272 0.01035
O27 0.00013 -0.00007 0.00112
O28 -0.00038 -0.00186 -0.00006
Sr1 -0.00070 -0.00163 0.00069
Sr2 0.00048 -0.00145 -0.00101
Sr3 0.00341 -0.00906 0.00621
Mo1 -0.00175 0.00097 -0.00354
Mo2 -0.00059 -0.00088 -0.00220
Mo3 0.00848 -0.01563 -0.00040
Mo4 0.02750 0.11459 0.12278
Mo5 -0.00236 0.00156 0.00174
Mo6 -0.00157 -0.00141 -0.00756
Mo7 0.00220 0.01031 -0.00575
Sn1 -0.00694 0.00610 -0.01534
Sn2 0.00093 0.00118 -0.00733

O10 moved by 0.00265 -0.01476 0.00000; energy -73428.580991
O1 -0.00134 -0.00032 0.00259
O2 -0.00194 -0.00138 -0.00350
O3 0.00011 0.00103 -0.00147
O4 0.00307 -0.02177 -0.02040
O5 0.00270 0.00089 0.00047
O6 -0.00121 -0.00148 -0.00305
O7 0.01398 0.00088 -0.00696
O8 0.00053 0.00130 -0.00145
O9 -0.00093 -0.00337 0.00324
O10 0.03144 0.12723 0.14770
O11 -0.00091 -0.00097 -0.00236
O12 -0.00003 -0.00023 -0.00112
O13 0.00168 -0.00156 0.00135
O14 -0.00128 -0.02390 -0.01286
O15 0.00002 0.00195 0.00155
O16 0.00003 0.00051 -0.00099
O17 -0.00026 -0.00098 -0.00169
O18 -0.01899 -0.00136 0.00181
O19 -0.00024 -0.00085 -0.00216
O20 0.00245 -0.00174 -0.01155
O21 0.00348 -0.00174 0.00218
O22 0.00066 -0.00024 -0.00318
O23 -0.00413 0.00457 0.00328
O24 0.00014 -0.00082 0.00086
O25 -0.00183 0.00014 -0.00104
O26 0.00397 0.02214 -0.00935
O27 0.00208 -0.00103 -0.00404
O28 0.00037 0.00154 -0.00048
Sr1 0.00084 0.00161 -0.00037
Sr2 -0.00055 0.00147 0.00022
Sr3 -0.00272 0.00946 -0.00719
Mo1 0.00036 0.00234 0.00633
Mo2 0.00132 -0.00181 0.00332
Mo3 -0.00942 0.01541 0.00211
Mo4 -0.02755 -0.11433 -0.12137
Mo5 0.00043 -0.00003 -0.00311
Mo6 0.00227 0.00374 0.00998
Mo7 -0.00386 -0.00916 0.00653
Sn1 0.00721 -0.00569 0.01883
Sn2 -0.00193 -0.00145 0.00734

O10 moved by -0.00002 -0.00522 0.01406; energy -73428.579503
O1 -0.00405 0.00063 0.00050
O2 0.00463 0.00454 0.00853
O3 0.00017 -0.00485 0.00634
O4 -0.02656 0.03629 -0.01332
O5 -0.00129 0.00022 0.00768
O6 0.00375 0.00229 0.00466
O7 0.00047 0.00348 -0.00975
O8 -0.00048 -0.00311 0.00400
O9 0.00324 0.00102 -0.00525
O10 -0.10279 -0.11916 -0.38389
O11 0.00514 0.00294 0.00739
O12 -0.00031 -0.00315 0.00709
O13 0.00257 -0.01434 0.01814
O14 -0.00026 0.02226 0.00543
O15 -0.00922 -0.00809 0.00309
O16 0.00167 0.00070 0.00776
O17 0.00020 0.00272 0.00335
O18 0.04705 0.00911 -0.01276
O19 -0.00228 0.00134 0.00587
O20 -0.00794 0.01062 0.02845
O21 -0.00416 -0.00169 -0.00634
O22 -0.00185 -0.00315 0.00742
O23 -0.00787 -0.00324 0.00008
O24 0.00050 0.00114 -0.00250
O25 0.00083 -0.00104 0.00365
O26 -0.00388 -0.02098 0.04052
O27 -0.00293 0.00146 0.00570
O28 0.02429 0.00240 0.00554
Sr1 -0.00001 -0.00043 0.00288
Sr2 -0.00293 -0.00216 0.00038
Sr3 -0.00529 0.00091 0.00324
Mo1 -0.00410 0.00062 -0.01541
Mo2 -0.00303 -0.00124 -0.01372
Mo3 0.00193 -0.00004 0.00212
Mo4 0.06460 0.08979 0.27417
Mo5 0.00467 0.00665 -0.00533
Mo6 -0.00513 -0.00704 -0.02608
Mo7 -0.00051 -0.00668 -0.00007
Sn1 0.02346 -0.01042 0.06311
Sn2 0.00773 0.00964 -0.03267

O10 moved by 0.00002 0.00522 -0.01406; energy -73428.579494
O1 0.00393 -0.00014 0.00045
O2 -0.00575 -0.00462 -0.00899
O3 0.00043 0.00344 -0.00615
O4 0.02632 -0.03652 0.01244
O5 0.00244 0.00067 -0.00600
O6 -0.00445 -0.00244 -0.00658
O7 -0.00126 -0.00468 0.01155
O8 0.00085 0.00370 -0.00411
O9 -0.00309 -0.00185 0.00603
O10 0.10310 0.11279 0.38256
O11 -0.00527 -0.00396 -0.00899
O12 0.00057 0.00241 -0.00671
O13 -0.00126 0.01502 -0.01920
O14 0.00078 -0.02150 -0.00572
O15 0.01013 0.00701 -0.00294
O16 -0.00050 -0.00062 -0.00921
O17 -0.00038 -0.00297 -0.00398
O18 -0.04574 -0.00891 0.01216
O19 0.00169 -0.00240 -0.00584
O20 0.00922 -0.01070 -0.03163
O21 0.00437 0.00076 0.00616
O22 0.00145 0.00352 -0.00847
O23 0.00748 0.00311 -0.00003
O24 0.00018 -0.00061 0.00336
O25 -0.00128 0.00092 -0.00414
O26 0.00312 0.02062 -0.03905
O27 0.00516 -0.00255 -0.00862
O28 -0.02466 -0.00275 -0.00606
Sr1 0.00014 0.00040 -0.00257
Sr2 0.00280 0.00218 -0.00116
Sr3 0.00608 -0.00058 -0.00409
Mo1 0.00272 0.00269 0.01822
Mo2 0.00373 -0.00143 0.01490
Mo3 -0.00279 -0.00036 -0.00049
Mo4 -0.06174 -0.08173 -0.26411
Mo5 -0.00671 -0.00516 0.00408
Mo6 0.00589 0.00944 0.02867
Mo7 -0.00116 0.00805 0.00074
Sn1 -0.02783 0.00960 -0.06919
Sn2 -0.00870 -0.00986 0.03270

O11 moved by 0.01500 0.00000 0.00000; energy -73428.579826
O1 -0.00455 -0.00055 0.00238
O2 0.00027 -0.01057 -0.01927
O3 0.01897 0.01469 -0.01572
O4 0.00049 -0.00098 -0.00122
O5 -0.00686 -0.00056 -0.00248
O6 -0.00594 -0.00117 -0.00781
O7 0.00168 -0.00067 0.00045
O8 0.01352 -0.01460 -0.00129
O9 -0.00530 -0.00471 0.00416
O10 0.00191 0.00137 0.00624
O11 -0.27325 -0.05901 -0.09805
O12 0.00540 -0.01669 0.03507
O13 -0.00037 0.01364 0.00182
O14 0.00139 -0.01720 0.01069
O15 -0.00041 -0.00413 0.00102
O16 0.00099 0.00113 -0.00035
O17 -0.00454 0.03914 0.01320
O18 0.00561 0.00143 0.00108
O19 0.07682 -0.00632 -0.00305
O20 0.05341 0.00307 0.01282
O21 0.00385 0.00062 0.00256
O22 0.00489 -0.00981 -0.00140
O23 0.00252 -0.00213 0.00109
O24 0.00039 -0.00166 0.00348
O25 0.01070 0.00183 -0.00164
O26 0.00008 -0.00053 -0.00027
O27 0.04592 0.00054 -0.03768
O28 -0.00723 -0.00377 -0.00399
Sr1 0.00073 -0.00396 0.00390
Sr2 0.00628 -0.00121 -0.00706
Sr3 -0.00255 -0.00076 -0.00033
Mo1 0.14164 0.02695 0.06324
Mo2 -0.00077 -0.00654 0.00731
Mo3 0.00450 0.00995 -0.00344
Mo4 -0.00608 0.00022 -0.00282
Mo5 0.00425 0.01506 -0.00674
Mo6 -0.07364 0.02441 0.03205
Mo7 -0.02560 0.02040 0.01208
Sn1 0.01287 0.00123 -0.00729
Sn2 -0.00198 -0.00813 0.00725

O11 moved by -0.01500 0.00000 0.00000; energy -73428.579772
O1 0.00446 0.00102 -0.00145
O2 -0.00180 0.01052 0.01883
O3 -0.01810 -0.01554 0.01557
O4 -0.00021 0.00038 0.00082
O5 0.00811 0.00143 0.00431
O6 0.00534 0.00108 0.00606
O7 -0.00224 -0.00047 0.00115
O8 -0.01321 0.01529 0.00126
O9 0.00551 0.00392 -0.00345
O10 -0.00177 -0.00099 -0.00575
O11 0.28420 0.06269 0.10537
O12 -0.00481 0.01647 -0.03521
O13 0.00161 -0.01352 -0.00254
O14 -0.00118 0.01848 -0.01134
O15 0.00129 0.00297 -0.00077
O16 0.00018 -0.00104 -0.00098
O17 0.00484 -0.04045 -0.01391
O18 -0.00501 -0.00123 -0.00120
O19 -0.07671 0.00516 0.00293
O20 -0.05146 -0.00279 -0.01505
O21 -0.00376 -0.00160 -0.00284
O22 -0.00526 0.00984 0.00050
O23 -0.00299 0.00202 -0.00102
O24 0.00026 0.00219 -0.00269
O25 -0.01120 -0.00200 0.00119
O26 -0.00091 0.00005 0.00123
O27 -0.04460 -0.00188 0.03571
O28 0.00797 0.00340 0.00318
Sr1 -0.00065 0.00395 -0.00359
Sr2 -0.00643 0.00122 0.00640
Sr3 0.00330 0.00117 -0.00050
Mo1 -0.15812 -0.02842 -0.06983
Mo2 0.00132 0.00416 -0.00652
Mo3 -0.00523 -0.01037 0.00503
Mo4 0.00501 0.00048 0.00140
Mo5 -0.00623 -0.01361 0.00542
Mo6 0.07628 -0.02218 -0.03013
Mo7 0.02332 -0.01958 -0.01156
Sn1 -0.01228 -0.00017 0.01148
Sn2 0.00116 0.00795 -0.00749

O11 moved by -0.00265 0.01476 0.00000; energy -73428.581173
O1 0.00009 -0.00053 0.00071
O2 -0.01203 0.00338 0.01255
O3 0.01078 -0.00527 -0.00557
O4 -0.00051 0.00026 0.00083
O5 -0.00039 0.00192 -0.00116
O6 -0.00011 0.00314 0.00025
O7 -0.00107 -0.00231 0.00164
O8 -0.00970 0.00842 -0.00260
O9 0.00062 0.00115 0.00073
O10 0.00109 0.00069 0.00315
O11 -0.01169 -0.09861 -0.04411
O12 -0.00864 -0.00939 -0.00316
O13 0.00387 0.02081 0.00562
O14 -0.00468 0.00856 -0.01241
O15 0.00054 -0.00063 0.00023
O16 0.00053 0.00017 -0.00153
O17 0.01219 0.00443 0.00899
O18 0.00069 0.00032 0.00048
O19 0.00261 -0.00100 0.00071
O20 0.00087 -0.00557 -0.00617
O21 -0.00084 0.00039 0.00024
O22 -0.00419 0.01014 -0.00354
O23 -0.00058 0.00053 0.00015
O24 0.00040 0.00001 0.00044
O25 -0.00219 0.00182 -0.00065
O26 -0.00052 0.00035 0.00092
O27 0.01014 -0.00563 -0.00995
O28 -0.01309 -0.00026 0.00561
Sr1 -0.00042 -0.00137 0.00106
Sr2 -0.00040 -0.00001 -0.00254
Sr3 0.00059 0.00069 -0.00076
Mo1 0.00708 0.04899 0.01014
Mo2 0.00221 -0.01384 0.00315
Mo3 0.00483 -0.01557 0.00182
Mo4 -0.00051 -0.00173 -0.00392
Mo5 -0.00131 0.00273 0.00056
Mo6 0.00801 0.02501 0.00967
Mo7 0.00697 0.00759 0.00398
Sn1 0.00223 0.01857 0.01915
Sn2 -0.00345 -0.00836 0.00528

O11 moved by 0.00265 -0.01476 0.00000; energy -73428.581188
O1 -0.00023 0.00096 0.00028
O2 0.01107 -0.00342 -0.01327
O3 -0.01012 0.00374 0.00577
O4 0.00078 -0.00086 -0.00121
O5 0.00154 -0.00101 0.00283
O6 -0.00060 -0.00333 -0.00217
O7 0.00047 0.00112 -0.00003
O8 0.00988 -0.00777 0.00246
O9 -0.00048 -0.00199 0.00006
O10 -0.00091 -0.00027 -0.00250
O11 0.00974 0.09727 0.04149
O12 0.00899 0.00851 0.00377
O13 -0.00234 -0.02001 -0.00615
O14 0.00524 -0.00766 0.01221
O15 0.00033 -0.00059 0.00003
O16 0.00063 -0.00010 0.00011
O17 -0.01271 -0.00469 -0.00979
O18 -0.00001 -0.00009 -0.00056
O19 -0.00300 -0.00010 -0.00065
O20 0.00001 0.00567 0.00334
O21 0.00104 -0.00132 -0.00044
O22 0.00395 -0.00994 0.00247
O23 0.00009 -0.00069 -0.00009
O24 0.00025 0.00048 0.00041
O25 0.00169 -0.00193 0.00016
O26 -0.00030 -0.00085 0.00006
O27 -0.00778 0.00455 0.00692
O28 0.01289 -0.00009 -0.00607
Sr1 0.00056 0.00132 -0.00074
Sr2 0.00034 -0.00001 0.00170
Sr3 0.00014 -0.00028 -0.00018
Mo1 -0.00703 -0.04512 -0.00656
Mo2 -0.00143 0.01113 -0.00196
Mo3 -0.00564 0.01518 -0.00017
Mo4 -0.00063 0.00238 0.00236
Mo5 -0.00064 -0.00098 -0.00194
Mo6 -0.00735 -0.02265 -0.00721
Mo7 -0.00859 -0.00622 -0.00314
Sn1 -0.00224 -0.01845 -0.01639
Sn2 0.00241 0.00808 -0.00520

O11 moved by -0.00002 -0.00522 0.01406; energy -73428.580353
O1 -0.00143 -0.00090 0.00281
O2 -0.01745 0.00833 0.00722
O3 -0.01156 -0.00916 0.00427
O4 -0.00056 0.00030 0.00156
O5 -0.00020 -0.00109 -0.00076
O6 -0.00412 -0.00307 -0.00773
O7 -0.00098 -0.00256 0.00286
O8 0.00404 -0.00320 -0.00457
O9 -0.00338 -0.00416 0.00374
O10 0.00240 0.00192 0.00785
O11 -0.07453 -0.02071 -0.22646
O12 0.02187 -0.00376 0.02773
O13 0.00250 0.00424 -0.00583
O14 0.01554 -0.03356 0.02501
O15 0.00033 -0.00291 0.00168
O16 0.00056 -0.00047 -0.00220
O17 -0.00252 0.01760 0.00301
O18 0.00237 0.00116 0.00149
O19 0.01726 -0.00029 -0.00101
O20 0.01879 -0.00029 -0.00838
O21 0.00430 -0.00015 0.00202
O22 0.00333 0.00162 -0.00814
O23 -0.00120 0.00250 -0.00023
O24 0.00120 -0.00035 0.00460
O25 0.00268 0.00019 -0.00224
O26 -0.00076 -0.00111 0.00244
O27 -0.00549 -0.00176 -0.01682
O28 -0.02058 0.00248 0.00739
Sr1 0.00100 0.00017 0.00036
Sr2 0.00207 -0.00132 -0.00897
Sr3 -0.00038 0.00086 -0.00531
Mo1 0.03933 -0.00671 0.07321
Mo2 0.00126 -0.00289 0.01126
Mo3 -0.00816 0.01704 0.00698
Mo4 -0.00203 -0.00242 -0.00906
Mo5 -0.00090 0.01029 -0.00828
Mo6 -0.00515 0.00355 0.04270
Mo7 0.00672 0.00340 0.00621
Sn1 0.01566 0.02273 0.06090
Sn2 -0.00183 0.00444 0.00869

O11 moved by 0.00002 0.00522 -0.01406; energy -73428.580393
O1 0.00131 0.00135 -0.00183
O2 0.01647 -0.00865 -0.00776
O3 0.01247 0.00785 -0.00412
O4 0.00082 -0.00089 -0.00193
O5 0.00138 0.00201 0.00251
O6 0.00342 0.00292 0.00580
O7 0.00038 0.00137 -0.00125
O8 -0.00360 0.00372 0.00447
O9 0.00350 0.00328 -0.00295
O10 -0.00223 -0.00151 -0.00724
O11 0.07299 0.01797 0.21944
O12 -0.02240 0.00306 -0.02802
O13 -0.00109 -0.00398 0.00499
O14 -0.01460 0.03350 -0.02447
O15 0.00055 0.00172 -0.00141
O16 0.00059 0.00058 0.00085
O17 0.00241 -0.01791 -0.00351
O18 -0.00171 -0.00095 -0.00157
O19 -0.01788 -0.00076 0.00101
O20 -0.01770 0.00040 0.00548
O21 -0.00404 -0.00080 -0.00224
O22 -0.00371 -0.00125 0.00701
O23 0.00070 -0.00264 0.00029
O24 -0.00054 0.00087 -0.00376
O25 -0.00319 -0.00031 0.00175
O26 -0.00006 0.00059 -0.00143
O27 0.00763 0.00061 0.01378
O28 0.02019 -0.00272 -0.00778
Sr1 -0.00085 -0.00020 0.00000
Sr2 -0.00218 0.00134 0.00813
Sr3 0.00111 -0.00045 0.00436
Mo1 -0.04145 0.00983 -0.06981
Mo2 -0.00054 0.00022 -0.01018
Mo3 0.00710 -0.01703 -0.00515
Mo4 0.00090 0.00308 0.00749
Mo5 -0.00107 -0.00873 0.00688
Mo6 0.00626 -0.00121 -0.04001
Mo7 -0.00832 -0.00206 -0.00530
Sn1 -0.01386 -0.01954 -0.05378
Sn2 0.00084 -0.00467 -0.00873

O12 moved by 0.01500 0.00000 0.00000; energy -73428.581201
O1 0.00876 0.01403 -0.01345
O2 0.00937 0.00008 0.00670
O3 0.00122 -0.00412 0.00128
O4 0.00175 -0.00057 0.00030
O5 -0.00100 0.01227 0.00735
O6 -0.00293 -0.00125 -0.00316
O7 -0.00005 0.00038 -0.00022
O8 0.00244 -0.00816 -0.00953
O9 0.00088 0.00041 -0.00228
O10 0.00057 0.00044 -0.00006
O11 0.00500 -0.00860 0.01994
O12 -0.09213 -0.01446 0.04433
O13 0.00088 0.00015 -0.00078
O14 0.00077 -0.00098 0.00015
O15 -0.00004 0.00526 0.00010
O16 0.00268 -0.01249 -0.00169
O17 -0.00512 0.00314 0.00671
O18 0.00039 0.00083 0.00084
O19 0.03346 0.01202 -0.01471
O20 0.00182 -0.00020 -0.00182
O21 0.00033 -0.00038 -0.00034
O22 0.00080 0.00209 -0.00131
O23 -0.00026 0.00006 -0.00054
O24 -0.00596 -0.00605 0.00577
O25 0.00044 -0.00030 -0.00026
O26 0.00048 -0.00002 0.00145
O27 0.00578 0.00100 -0.00308
O28 -0.00197 -0.00034 -0.00094
Sr1 0.00029 -0.00029 0.00194
Sr2 0.00643 -0.00437 -0.00616
Sr3 -0.00323 0.00084 -0.00242
Mo1 0.02746 0.01925 -0.04090
Mo2 0.00839 0.00162 0.00071
Mo3 -0.00084 0.00037 0.00406
Mo4 -0.00381 -0.00047 -0.00219
Mo5 0.02332 -0.01150 -0.00051
Mo6 -0.02013 0.00129 0.00110
Mo7 -0.00071 0.00114 0.00507
Sn1 -0.00123 -0.00150 0.00046
Sn2 -0.00430 -0.00063 -0.00189

O12 moved by -0.01500 0.00000 0.00000; energy -73428.581205
O1 -0.00865 -0.01318 0.01397
O2 -0.01038 -0.00019 -0.00707
O3 -0.00063 0.00277 -0.00106
O4 -0.00148 -0.00005 -0.00070
O5 0.00210 -0.01126 -0.00557
O6 0.00225 0.00113 0.00128
O7 -0.00053 -0.00156 0.00179
O8 -0.00203 0.00881 0.00956
O9 -0.00071 -0.00123 0.00302
O10 -0.00039 -0.00004 0.00069
O11 -0.00522 0.00748 -0.02132
O12 0.09086 0.01173 -0.04168
O13 0.00051 0.00016 0.00006
O14 -0.00022 0.00186 -0.00053
O15 0.00090 -0.00657 0.00017
O16 -0.00153 0.01282 0.00037
O17 0.00482 -0.00310 -0.00729
O18 0.00026 -0.00063 -0.00094
O19 -0.03467 -0.01352 0.01510
O20 -0.00083 0.00033 -0.00089
O21 -0.00013 -0.00058 0.00011
O22 -0.00118 -0.00180 0.00029
O23 -0.00020 -0.00027 0.00061
O24 0.00672 0.00650 -0.00485
O25 -0.00093 0.00021 -0.00022
O26 -0.00130 -0.00049 -0.00046
O27 -0.00327 -0.00226 -0.00044
O28 0.00189 0.00000 0.00037
Sr1 -0.00013 0.00022 -0.00159
Sr2 -0.00648 0.00421 0.00508
Sr3 0.00397 -0.00047 0.00155
Mo1 -0.02777 -0.01391 0.04167
Mo2 -0.00763 -0.00437 0.00036
Mo3 -0.00008 -0.00063 -0.00238
Mo4 0.00268 0.00117 0.00069
Mo5 -0.02488 0.01308 -0.00076
Mo6 0.02091 0.00097 0.00126
Mo7 -0.00107 0.00033 -0.00424
Sn1 0.00115 0.00197 0.00214
Sn2 0.00330 0.00037 0.00181

O12 moved by -0.00265 0.01476 0.00000; energy -73428.579737
O1 0.01193 0.00224 -0.00743
O2 -0.00467 0.00171 -0.00036
O3 0.00063 -0.00669 0.00304
O4 0.00032 -0.00100 0.00033
O5 0.00762 0.02600 0.01483
O6 0.00226 0.00581 0.00364
O7 0.00039 -0.00030 -0.00364
O8 -0.00540 -0.00047 0.01479
O9 0.00044 -0.00072 0.00010
O10 0.00040 0.00008 -0.00255
O11 -0.01729 -0.01092 -0.01260
O12 0.00379 -0.29021 0.20391
O13 0.00101 -0.00217 0.00116
O14 -0.00124 0.00383 -0.00210
O15 0.00031 0.02719 -0.00287
O16 -0.01375 0.02632 0.01266
O17 -0.00113 0.04650 -0.01556
O18 0.00221 0.00091 0.00056
O19 0.00930 -0.00309 0.00084
O20 0.00164 -0.00113 -0.00168
O21 0.00009 -0.00046 -0.00140
O22 0.00042 0.00339 0.00089
O23 0.00219 -0.00534 0.00097
O24 -0.00499 0.00021 -0.01726
O25 -0.00527 0.00340 0.00125
O26 0.00088 0.00242 -0.00060
O27 0.03200 -0.00872 -0.04629
O28 -0.00139 -0.00282 -0.00298
Sr1 0.00140 -0.00309 0.00558
Sr2 -0.00730 0.01606 0.00933
Sr3 0.00197 -0.00001 0.00187
Mo1 -0.01218 0.19518 -0.15132
Mo2 0.00537 -0.02196 -0.01943
Mo3 -0.00159 -0.00276 0.00060
Mo4 -0.00441 -0.00244 0.00040
Mo5 0.00070 -0.02570 0.00122
Mo6 0.00341 0.00344 -0.00165
Mo7 -0.00752 0.02145 0.00700
Sn1 0.00350 0.00411 0.01003
Sn2 -0.00602 -0.00027 -0.00527

O12 moved by 0.00265 -0.01476 0.00000; energy -73428.579744
O1 -0.01177 -0.00185 0.00831
O2 0.00353 -0.00174 -0.00006
O3 -0.00002 0.00516 -0.00279
O4 -0.00006 0.00040 -0.00070
O5 -0.00612 -0.02443 -0.01273
O6 -0.00289 -0.00594 -0.00545
O7 -0.00099 -0.00085 0.00524
O8 0.00575 0.00085 -0.01478
O9 -0.00025 -0.00009 0.00066
O10 -0.00019 0.00034 0.00322
O11 0.01714 0.00999 0.01068
O12 -0.00246 0.29068 -0.21165
O13 0.00038 0.00246 -0.00189
O14 0.00179 -0.00290 0.00169
O15 0.00055 -0.02777 0.00307
O16 0.01432 -0.02544 -0.01384
O17 0.00091 -0.04788 0.01572
O18 -0.00149 -0.00065 -0.00062
O19 -0.00963 0.00218 -0.00095
O20 -0.00075 0.00124 -0.00113
O21 0.00008 -0.00050 0.00116
O22 -0.00079 -0.00299 -0.00196
O23 -0.00269 0.00518 -0.00090
O24 0.00550 0.00016 0.01787
O25 0.00467 -0.00352 -0.00171
O26 -0.00169 -0.00289 0.00158
O27 -0.03023 0.00739 0.04387
O28 0.00139 0.00250 0.00242
Sr1 -0.00126 0.00308 -0.00523
Sr2 0.00774 -0.01650 -0.01106
Sr3 -0.00125 0.00045 -0.00282
Mo1 0.00924 -0.19467 0.16334
Mo2 -0.00475 0.01965 0.02029
Mo3 0.00064 0.00246 0.00112
Mo4 0.00320 0.00303 -0.00196
Mo5 -0.00212 0.02826 -0.00388
Mo6 -0.00270 -0.00106 0.00425
Mo7 0.00587 -0.02028 -0.00622
Sn1 -0.00361 -0.00360 -0.00732
Sn2 0.00501 0.00009 0.00521

O12 moved by -0.00002 -0.00522 0.01406; energy -73428.577781
O1 -0.01984 -0.01380 0.01460
O2 -0.00282 -0.00175 -0.00806
O3 0.00051 0.00554 -0.00560
O4 -0.00292 0.00074 -0.00101
O5 -0.00044 -0.01239 -0.01565
O6 -0.00075 -0.00504 -0.00336
O7 -0.00207 -0.00433 0.01054
O8 -0.00678 0.01930 0.00476
O9 -0.00327 -0.00324 0.00802
O10 0.00080 0.00166 0.00884
O11 0.03915 0.00644 0.03108
O12 0.04712 0.31869 -0.47214
O13 0.00039 0.00418 -0.00077
O14 0.00360 -0.00623 0.00474
O15 -0.00003 -0.03264 0.00232
O16 0.01254 -0.02142 -0.02373
O17 0.00905 -0.05478 -0.02284
O18 0.00591 0.00453 0.00131
O19 -0.01678 -0.00052 -0.00462
O20 -0.00067 0.00124 -0.00145
O21 0.00073 -0.00063 0.00277
O22 -0.00103 -0.00309 -0.00169
O23 -0.00411 0.00815 0.00010
O24 0.00978 -0.01832 0.03890
O25 0.00058 -0.00398 -0.00246
O26 -0.00186 -0.00109 -0.00342
O27 -0.04128 0.00872 0.06631
O28 0.00248 0.00375 0.00551
Sr1 -0.00196 0.00414 -0.01245
Sr2 0.00001 -0.00598 0.00517
Sr3 -0.00154 0.00272 -0.00297
Mo1 -0.01870 -0.25549 0.35246
Mo2 -0.00664 0.01700 0.03086
Mo3 0.00051 0.00571 -0.00542
Mo4 0.00012 -0.00202 -0.00235
Mo5 -0.00645 0.06519 0.01462
Mo6 -0.00311 0.00222 0.01328
Mo7 0.01158 -0.02572 -0.01661
Sn1 -0.00798 -0.00700 -0.01992
Sn2 0.00619 -0.00048 0.01031

O12 moved by 0.00002 0.00522 -0.01406; energy -73428.577931
O1 0.02040 0.01434 -0.01381
O2 0.00151 0.00175 0.00751
O3 0.00011 -0.00702 0.00579
O4 0.00318 -0.00133 0.00064
O5 0.00157 0.01289 0.01736
O6 0.00005 0.00484 0.00138
O7 0.00143 0.00316 -0.00885
O8 0.00716 -0.01865 -0.00501
O9 0.00345 0.00240 -0.00722
O10 -0.00057 -0.00122 -0.00810
O11 -0.03827 -0.00719 -0.03229
O12 -0.04332 -0.29929 0.44591
O13 0.00100 -0.00382 -0.00002
O14 -0.00299 0.00705 -0.00511
O15 0.00093 0.03229 -0.00223
O16 -0.01140 0.02136 0.02245
O17 -0.00891 0.05365 0.02090
O18 -0.00517 -0.00425 -0.00134
O19 0.01645 -0.00034 0.00428
O20 0.00156 -0.00113 -0.00144
O21 -0.00059 -0.00033 -0.00301
O22 0.00065 0.00346 0.00053
O23 0.00353 -0.00813 -0.00007
O24 -0.00959 0.01918 -0.03927
O25 -0.00108 0.00379 0.00195
O26 0.00104 0.00057 0.00446
O27 0.04242 -0.00948 -0.06750
O28 -0.00242 -0.00401 -0.00603
Sr1 0.00207 -0.00406 0.01275
Sr2 0.00033 0.00554 -0.00669
Sr3 0.00224 -0.00228 0.00193
Mo1 0.01255 0.23610 -0.31952
Mo2 0.00717 -0.01910 -0.02961
Mo3 -0.00143 -0.00592 0.00722
Mo4 -0.00136 0.00260 0.00068
Mo5 0.00499 -0.06172 -0.01773
Mo6 0.00367 0.00024 -0.01035
Mo7 -0.01303 0.02636 0.01729
Sn1 0.00774 0.00738 0.02241
Sn2 -0.00708 0.00031 -0.01026

O13 moved by 0.01500 0.00000 0.00000; energy -73428.581221
O1 -0.00058 0.00029 -0.00020
O2 -0.00301 -0.00173 -0.00197
O3 0.00269 -0.00846 -0.00495
O4 -0.00033 0.00016 -0.00082
O5 0.00132 -0.00022 0.00520
O6 0.02139 -0.00550 0.01194
O7 0.00101 -0.00053 0.00097
O8 0.00201 -0.00041 0.00086
O9 0.00554 -0.00850 -0.00995
O10 -0.00052 -0.00091 0.00195
O11 -0.00101 0.00247 0.00221
O12 0.00031 -0.00003 0.00002
O13 -0.08972 0.00589 0.04448
O14 0.00489 -0.01073 0.00115
O15 0.00017 -0.00079 0.00004
O16 0.00100 0.00008 0.00045
O17 0.00062 -0.00004 0.00043
O18 0.00117 0.00021 -0.00017
O19 0.00267 -0.00116 -0.00010
O20 0.00848 -0.01149 -0.00329
O21 -0.00932 0.00457 0.00221
O22 -0.00658 0.00201 0.00207
O23 0.00657 -0.00421 0.00138
O24 0.00058 0.00029 -0.00008
O25 0.02303 0.00307 -0.00928
O26 -0.00007 0.00006 -0.00067
O27 0.00324 -0.00083 -0.00116
O28 0.01632 0.00661 -0.00415
Sr1 -0.00342 -0.00148 -0.00122
Sr2 0.00001 -0.00044 0.00205
Sr3 -0.00006 0.00008 0.00129
Mo1 -0.00430 0.00004 -0.00084
Mo2 -0.01961 -0.00347 -0.00732
Mo3 0.02563 0.00784 -0.01263
Mo4 -0.00089 -0.00047 -0.00049
Mo5 -0.00060 0.00031 -0.00014
Mo6 0.00245 0.01079 0.00502
Mo7 -0.02008 0.00250 -0.00392
Sn1 0.01470 0.01261 -0.00676
Sn2 0.01429 0.00150 -0.01359

O13 moved by -0.01500 0.00000 0.00000; energy -73428.581198
O1 0.00047 0.00015 0.00118
O2 0.00190 0.00168 0.00157
O3 -0.00208 0.00695 0.00512
O4 0.00060 -0.00076 0.00043
O5 -0.00011 0.00113 -0.00351
O6 -0.02243 0.00559 -0.01398
O7 -0.00162 -0.00068 0.00066
O8 -0.00164 0.00095 -0.00095
O9 -0.00546 0.00783 0.01095
O10 0.00070 0.00131 -0.00133
O11 0.00097 -0.00347 -0.00382
O12 -0.00006 -0.00074 0.00041
O13 0.09151 -0.00696 -0.04499
O14 -0.00435 0.01153 -0.00153
O15 0.00071 -0.00040 0.00022
O16 0.00016 0.00001 -0.00187
O17 -0.00080 -0.00017 -0.00105
O18 -0.00053 0.00001 0.00008
O19 -0.00329 0.00010 0.00016
O20 -0.00750 0.01143 0.00051
O21 0.00948 -0.00565 -0.00251
O22 0.00618 -0.00180 -0.00307
O23 -0.00695 0.00400 -0.00127
O24 0.00008 0.00021 0.00092
O25 -0.02326 -0.00306 0.00861
O26 -0.00076 -0.00057 0.00169
O27 -0.00101 -0.00028 -0.00178
O28 -0.01641 -0.00707 0.00371
Sr1 0.00355 0.00142 0.00152
Sr2 -0.00010 0.00044 -0.00285
Sr3 0.00080 0.00034 -0.00220
Mo1 0.00283 0.00327 0.00362
Mo2 0.02022 0.00085 0.00852
Mo3 -0.02654 -0.00759 0.01460
Mo4 -0.00022 0.00115 -0.00102
Mo5 -0.00139 0.00133 -0.00125
Mo6 -0.00172 -0.00838 -0.00258
Mo7 0.01837 -0.00115 0.00467
Sn1 -0.01469 -0.01128 0.00901
Sn2 -0.01562 -0.00168 0.01338

O13 moved by -0.00265 0.01476 0.00000; energy -73428.579819
O1 -0.00037 0.00018 0.00214
O2 0.00120 0.00446 0.00047
O3 -0.00541 0.00913 0.00909
O4 0.00193 -0.00385 0.00135
O5 -0.00031 -0.00260 -0.00245
O6 -0.02138 0.00105 -0.01383
O7 0.00220 0.00461 -0.00310
O8 0.00063 -0.00701 0.00298
O9 -0.01400 -0.00528 0.01415
O10 -0.00396 0.00138 -0.01491
O11 0.01335 0.02158 0.01122
O12 0.00009 -0.00274 0.00357
O13 0.02412 -0.27538 0.03522
O14 -0.01553 0.04599 -0.00437
O15 0.00081 0.00081 -0.00067
O16 -0.00011 -0.00024 -0.00376
O17 -0.00014 0.00471 0.00077
O18 -0.00104 -0.00033 0.00009
O19 0.00098 0.00130 -0.00020
O20 -0.01612 0.02508 0.01156
O21 0.01135 0.01350 0.01853
O22 0.00181 0.05973 -0.02935
O23 -0.00229 -0.00414 -0.00116
O24 0.00031 0.00085 0.00202
O25 0.00134 -0.00160 -0.00128
O26 -0.00002 0.00209 -0.00320
O27 -0.00103 0.00253 -0.00116
O28 0.01908 0.00719 -0.00443
Sr1 0.00033 -0.00066 0.00106
Sr2 0.00077 0.00168 -0.00467
Sr3 0.00002 -0.00131 -0.00456
Mo1 -0.01323 -0.00170 -0.00774
Mo2 0.00638 0.00858 0.01036
Mo3 0.01326 0.01115 0.02363
Mo4 0.00023 0.00544 0.00638
Mo5 -0.00158 0.00138 -0.00096
Mo6 0.00005 -0.03548 -0.00627
Mo7 -0.00212 -0.00054 0.00157
Sn1 -0.00459 0.07379 -0.02187
Sn2 0.00299 0.03465 -0.02624

O13 moved by 0.00265 -0.01476 0.00000; energy -73428.579792
O1 0.00019 0.00032 -0.00112
O2 -0.00232 -0.00451 -0.00091
O3 0.00586 -0.00999 -0.00880
O4 -0.00166 0.00323 -0.00173
O5 0.00173 0.00348 0.00457
O6 0.02042 -0.00126 0.01171
O7 -0.00275 -0.00573 0.00468
O8 -0.00024 0.00772 -0.00314
O9 0.01373 0.00431 -0.01306
O10 0.00423 -0.00094 0.01579
O11 -0.01376 -0.02298 -0.01331
O12 0.00016 0.00202 -0.00317
O13 -0.02035 0.28125 -0.04296
O14 0.01582 -0.04421 0.00389
O15 0.00006 -0.00204 0.00097
O16 0.00131 0.00038 0.00247
O17 -0.00003 -0.00504 -0.00140
O18 0.00170 0.00054 -0.00018
O19 -0.00160 -0.00233 0.00025
O20 0.01759 -0.02529 -0.01451
O21 -0.01068 -0.01423 -0.01828
O22 -0.00201 -0.05802 0.02735
O23 0.00173 0.00405 0.00118
O24 0.00040 -0.00027 -0.00111
O25 -0.00231 0.00138 0.00096
O26 -0.00083 -0.00267 0.00432
O27 0.00325 -0.00363 -0.00178
O28 -0.01930 -0.00746 0.00393
Sr1 -0.00016 0.00067 -0.00064
Sr2 -0.00085 -0.00165 0.00380
Sr3 0.00069 0.00169 0.00353
Mo1 0.01194 0.00501 0.01061
Mo2 -0.00558 -0.01128 -0.00925
Mo3 -0.01578 -0.00738 -0.01887
Mo4 -0.00138 -0.00471 -0.00800
Mo5 -0.00041 0.00007 -0.00071
Mo6 0.00073 0.03738 0.00893
Mo7 0.00037 0.00166 -0.00073
Sn1 0.00364 -0.08479 0.02971
Sn2 -0.00358 -0.03477 0.02504

O13 moved by -0.00002 -0.00522 0.01406; energy -73428.579992
O1 -0.00189 0.00195 0.00250
O2 0.00035 -0.00073 0.00196
O3 -0.00510 0.01370 0.00329
O4 -0.00123 0.00204 0.00102
O5 0.01307 0.00129 0.02096
O6 0.00658 -0.00409 -0.00463
O7 -0.00136 -0.00256 0.00261
O8 0.00052 0.00738 -0.00514
O9 -0.00724 0.01455 0.00685
O10 0.00794 -0.00074 0.02432
O11 -0.00274 -0.00261 -0.00852
O12 -0.00026 0.00181 -0.00081
O13 0.03931 0.14376 -0.21451
O14 -0.00257 0.00458 -0.00205
O15 -0.00010 -0.00370 0.00315
O16 0.00429 0.00153 0.00386
O17 0.00002 -0.00298 -0.00048
O18 0.00249 0.00065 0.00075
O19 -0.00474 0.00040 0.00031
O20 0.00545 -0.01151 -0.01781
O21 -0.00045 0.01115 0.00196
O22 0.00350 -0.04380 0.00255
O23 0.00103 0.00141 -0.00085
O24 0.00342 0.00329 0.00367
O25 -0.01559 -0.00213 0.00334
O26 -0.00239 -0.00640 0.01163
O27 0.00400 -0.00294 -0.00836
O28 -0.02698 -0.00909 0.00129
Sr1 -0.00041 -0.00043 0.00309
Sr2 0.00013 -0.00032 -0.00487
Sr3 -0.00032 0.00030 -0.00541
Mo1 0.00256 0.00059 0.00984
Mo2 -0.00156 -0.00656 0.00157
Mo3 -0.00658 -0.01766 0.05012
Mo4 -0.00335 -0.00314 -0.01957
Mo5 -0.00313 -0.00590 -0.01608
Mo6 0.00369 0.00635 0.01136
Mo7 0.00904 0.00462 0.01066
Sn1 -0.00453 -0.06697 0.04963
Sn2 -0.01484 -0.02711 0.07678

O13 moved by 0.00002 0.00522 -0.01406; energy -73428.579962
O1 0.00179 -0.00153 -0.00155
O2 -0.00147 0.00067 -0.00237
O3 0.00577 -0.01531 -0.00312
O4 0.00146 -0.00258 -0.00142
O5 -0.01229 -0.00041 -0.01964
O6 -0.00711 0.00394 0.00295
O7 0.00076 0.00135 -0.00100
O8 -0.00014 -0.00680 0.00505
O9 0.00716 -0.01509 -0.00602
O10 -0.00760 0.00102 -0.02328
O11 0.00263 0.00159 0.00691
O12 0.00051 -0.00260 0.00127
O13 -0.04055 -0.14181 0.22338
O14 0.00334 -0.00423 0.00180
O15 0.00096 0.00250 -0.00289
O16 -0.00319 -0.00143 -0.00521
O17 -0.00020 0.00275 -0.00012
O18 -0.00179 -0.00042 -0.00085
O19 0.00417 -0.00145 -0.00024
O20 -0.00449 0.01162 0.01505
O21 0.00057 -0.01211 -0.00241
O22 -0.00392 0.04516 -0.00352
O23 -0.00151 -0.00153 0.00090
O24 -0.00281 -0.00282 -0.00287
O25 0.01538 0.00207 -0.00382
O26 0.00154 0.00585 -0.01053
O27 -0.00179 0.00183 0.00545
O28 0.02664 0.00864 -0.00180
Sr1 0.00058 0.00041 -0.00275
Sr2 -0.00021 0.00030 0.00409
Sr3 0.00105 0.00013 0.00455
Mo1 -0.00403 0.00271 -0.00715
Mo2 0.00223 0.00380 -0.00067
Mo3 0.00554 0.01764 -0.04920
Mo4 0.00219 0.00373 0.01795
Mo5 0.00124 0.00764 0.01481
Mo6 -0.00296 -0.00402 -0.00896
Mo7 -0.01069 -0.00336 -0.00987
Sn1 0.00427 0.06184 -0.04591
Sn2 0.01697 0.03030 -0.08698

O14 moved by 0.01500 0.00000 0.00000; energy -73428.580895
O1 -0.00159 0.00116 -0.00018
O2 -0.00216 0.00039 -0.00119
O3 -0.00045 -0.00005 -0.00079
O4 0.00093 -0.00232 0.00105
O5 -0.00193 -0.00046 -0.00104
O6 -0.00264 0.01162 0.00665
O7 0.00204 0.00183 -0.00123
O8 0.00118 -0.00032 0.00042
O9 -0.02649 -0.00115 0.01594
O10 -0.00190 0.00135 0.00018
O11 0.00131 -0.00536 0.01352
O12 0.00062 -0.00183 0.00319
O13 0.00532 -0.01496 -0.00912
O14 -0.13291 0.12453 0.01604
O15 0.00056 -0.00144 -0.00117
O16 0.00019 0.00033 0.00002
O17 -0.00022 0.00113 0.00082
O18 0.00099 0.00013 -0.00006
O19 0.00304 -0.00033 0.00005
O20 0.00944 0.00771 -0.00891
O21 0.02747 -0.01964 0.00806
O22 0.00518 0.00006 -0.01674
O23 0.00310 -0.00228 -0.00012
O24 0.00145 0.00079 -0.00196
O25 0.00547 -0.00042 -0.00076
O26 -0.00037 -0.00030 -0.00014
O27 0.00539 -0.00262 0.00161
O28 0.01774 -0.01503 0.00044
Sr1 -0.01358 -0.01009 0.00290
Sr2 0.00153 0.00093 -0.00409
Sr3 -0.00082 -0.00168 -0.00424
Mo1 -0.00776 0.00155 -0.00821
Mo2 -0.00198 -0.00322 -0.00323
Mo3 0.10857 -0.11583 -0.01588
Mo4 -0.00162 0.00314 -0.00052
Mo5 -0.00009 0.00242 0.00454
Mo6 0.00427 -0.00305 0.00605
Mo7 -0.02041 0.00145 -0.00120
Sn1 0.01343 0.04011 -0.00748
Sn2 -0.00228 0.00172 0.00679

O14 moved by -0.01500 0.00000 0.00000; energy -73428.580890
O1 0.00150 -0.00072 0.00114
O2 0.00107 -0.00042 0.00081
O3 0.00105 -0.00138 0.00103
O4 -0.00066 0.00171 -0.00143
O5 0.00313 0.00137 0.00281
O6 0.00207 -0.01171 -0.00851
O7 -0.00267 -0.00301 0.00285
O8 -0.00079 0.00093 -0.00053
O9 0.02641 0.00073 -0.01509
O10 0.00207 -0.00096 0.00045
O11 -0.00127 0.00427 -0.01508
O12 -0.00037 0.00108 -0.00277
O13 -0.00392 0.01525 0.00838
O14 0.13283 -0.11804 -0.01576
O15 0.00032 0.00026 0.00144
O16 0.00096 -0.00023 -0.00137
O17 0.00004 -0.00137 -0.00144
O18 -0.00035 0.00008 -0.00002
O19 -0.00368 -0.00072 0.00002
O20 -0.00846 -0.00748 0.00605
O21 -0.02694 0.01807 -0.00815
O22 -0.00559 0.00029 0.01560
O23 -0.00359 0.00206 0.00016
O24 -0.00079 -0.00026 0.00290
O25 -0.00600 0.00029 0.00025
O26 -0.00045 -0.00021 0.00114
O27 -0.00324 0.00161 -0.00466
O28 -0.01784 0.01492 -0.00095
Sr1 0.01350 0.01005 -0.00255
Sr2 -0.00163 -0.00092 0.00330
Sr3 0.00159 0.00208 0.00332
Mo1 0.00626 0.00169 0.01106
Mo2 0.00267 0.00051 0.00429
Mo3 -0.10835 0.11047 0.01664
Mo4 0.00051 -0.00243 -0.00098
Mo5 -0.00192 -0.00083 -0.00603
Mo6 -0.00354 0.00539 -0.00368
Mo7 0.01877 -0.00026 0.00199
Sn1 -0.01399 -0.04022 0.01024
Sn2 0.00131 -0.00195 -0.00688

O14 moved by -0.00265 0.01476 0.00000; energy -73428.578203
O1 0.00000 -0.00066 0.00034
O2 -0.00140 -0.00328 -0.00125
O3 -0.00042 0.00402 -0.00086
O4 -0.00458 0.00843 -0.00323
O5 0.00173 0.00186 0.00530
O6 0.01507 0.01188 0.02172
O7 -0.00249 -0.00751 0.00510
O8 0.00086 0.00907 -0.00320
O9 0.02105 0.05337 -0.02966
O10 0.01548 0.02697 0.03358
O11 -0.01788 0.00517 -0.03691
O12 -0.00136 0.00300 -0.00613
O13 -0.01098 0.04548 0.02161
O14 0.13574 -0.47291 0.00279
O15 -0.00084 -0.00166 0.00275
O16 -0.00006 0.00083 0.00408
O17 0.00072 -0.00532 -0.00148
O18 0.00499 0.00153 -0.00054
O19 -0.00343 -0.00133 0.00003
O20 0.02230 0.00712 -0.02185
O21 -0.04713 -0.00563 -0.02375
O22 -0.00829 -0.01131 0.02274
O23 -0.00429 0.01032 0.00120
O24 -0.00129 -0.00201 -0.00120
O25 -0.00239 0.00002 0.00149
O26 -0.00117 -0.00522 0.00652
O27 -0.00174 -0.00233 -0.00137
O28 -0.03424 0.02126 -0.00120
Sr1 0.00583 0.01169 -0.00341
Sr2 -0.00292 -0.00339 0.01079
Sr3 -0.00040 0.00454 0.00574
Mo1 0.01775 0.00528 0.01460
Mo2 -0.00452 -0.01069 -0.01253
Mo3 -0.11097 0.25981 0.01511
Mo4 -0.00257 -0.00957 -0.01358
Mo5 0.00247 0.00035 -0.00500
Mo6 0.00011 0.01614 0.01307
Mo7 0.01230 -0.00303 -0.00116
Sn1 0.00502 0.03951 -0.00292
Sn2 0.00394 -0.00178 -0.01734

O14 moved by 0.00265 -0.01476 0.00000; energy -73428.578112
O1 -0.00007 0.00112 0.00054
O2 0.00032 0.00322 0.00086
O3 0.00104 -0.00547 0.00109
O4 0.00483 -0.00901 0.00286
O5 -0.00057 -0.00095 -0.00354
O6 -0.01580 -0.01172 -0.02348
O7 0.00191 0.00631 -0.00347
O8 -0.00048 -0.00843 0.00307
O9 -0.02183 -0.05556 0.03158
O10 -0.01499 -0.02638 -0.03241
O11 0.01768 -0.00646 0.03487
O12 0.00161 -0.00373 0.00655
O13 0.01254 -0.04612 -0.02272
O14 -0.14995 0.48727 0.00346
O15 0.00171 0.00039 -0.00246
O16 0.00120 -0.00072 -0.00539
O17 -0.00090 0.00505 0.00089
O18 -0.00430 -0.00131 0.00045
O19 0.00281 0.00029 0.00004
O20 -0.02119 -0.00726 0.01901
O21 0.04846 0.00531 0.02438
O22 0.00784 0.01192 -0.02384
O23 0.00379 -0.01040 -0.00116
O24 0.00199 0.00255 0.00201
O25 0.00193 -0.00014 -0.00200
O26 0.00033 0.00464 -0.00541
O27 0.00402 0.00114 -0.00156
O28 0.03347 -0.02129 0.00070
Sr1 -0.00618 -0.01195 0.00385
Sr2 0.00286 0.00338 -0.01176
Sr3 0.00120 -0.00418 -0.00669
Mo1 -0.01920 -0.00197 -0.01187
Mo2 0.00515 0.00787 0.01342
Mo3 0.12418 -0.28405 -0.01894
Mo4 0.00143 0.01030 0.01196
Mo5 -0.00450 0.00137 0.00365
Mo6 0.00064 -0.01373 -0.01073
Mo7 -0.01382 0.00435 0.00207
Sn1 -0.00420 -0.02710 0.00280
Sn2 -0.00494 0.00146 0.01733

O14 moved by -0.00002 -0.00522 0.01406; energy -73428.580819
O1 -0.00278 0.00053 0.00450
O2 -0.00018 0.00124 0.00170
O3 0.00084 -0.00487 0.00135
O4 0.00078 -0.00182 0.00134
O5 0.00000 0.00081 0.00207
O6 -0.00065 0.00789 -0.00066
O7 0.00036 0.00180 -0.00149
O8 0.00027 -0.00205 0.00031
O9 0.00359 -0.03482 0.00087
O10 0.00124 0.00384 -0.00086
O11 0.01623 -0.01192 0.03148
O12 0.00092 -0.00321 0.00649
O13 0.00579 -0.01880 -0.01086
O14 -0.02675 0.16250 -0.09093
O15 0.00023 -0.00053 0.00088
O16 -0.00016 0.00081 0.00207
O17 -0.00050 0.00240 0.00123
O18 0.00066 0.00008 0.00045
O19 0.00048 -0.00046 0.00088
O20 -0.01383 -0.00783 0.00623
O21 0.02085 -0.00913 0.00065
O22 -0.00743 0.01234 0.00450
O23 0.00095 -0.00400 -0.00092
O24 0.00004 0.00075 0.00316
O25 -0.00020 0.00041 -0.00103
O26 -0.00074 -0.00087 0.00290
O27 0.00377 -0.00047 -0.00485
O28 0.00524 -0.00427 -0.00307
Sr1 -0.00022 -0.00213 0.00539
Sr2 0.00124 0.00122 -0.00595
Sr3 -0.00194 -0.00091 -0.00599
Mo1 -0.01581 -0.00190 -0.00701
Mo2 0.00082 -0.00170 -0.00169
Mo3 0.01120 -0.04588 0.04680
Mo4 -0.00192 0.00188 -0.00438
Mo5 0.00266 0.00063 -0.00810
Mo6 0.00290 0.00070 -0.00729
Mo7 -0.00089 0.00320 0.00644
Sn1 -0.00499 -0.04235 0.02023
Sn2 -0.00206 -0.00311 0.00317

O14 moved by 0.00002 0.00522 -0.01406; energy -73428.580814
O1 0.00264 -0.00009 -0.00347
O2 -0.00090 -0.00129 -0.00210
O3 -0.00023 0.00346 -0.00112
O4 -0.00053 0.00125 -0.00175
O5 0.00120 0.00011 -0.00028
O6 0.00006 -0.00797 -0.00105
O7 -0.00097 -0.00301 0.00310
O8 0.00011 0.00269 -0.00041
O9 -0.00332 0.03338 -0.00026
O10 -0.00100 -0.00338 0.00155
O11 -0.01684 0.01134 -0.03427
O12 -0.00070 0.00249 -0.00617
O13 -0.00445 0.01907 0.01030
O14 0.02738 -0.16611 0.09220
O15 0.00064 -0.00066 -0.00059
O16 0.00129 -0.00071 -0.00340
O17 0.00033 -0.00270 -0.00187
O18 0.00000 0.00014 -0.00055
O19 -0.00114 -0.00059 -0.00082
O20 0.01512 0.00809 -0.00907
O21 -0.02067 0.00803 -0.00110
O22 0.00720 -0.01230 -0.00562
O23 -0.00143 0.00387 0.00099
O24 0.00058 -0.00026 -0.00231
O25 -0.00030 -0.00054 0.00054
O26 -0.00008 0.00035 -0.00190
O27 -0.00161 -0.00062 0.00201
O28 -0.00521 0.00394 0.00255
Sr1 0.00036 0.00215 -0.00506
Sr2 -0.00134 -0.00122 0.00521
Sr3 0.00265 0.00134 0.00509
Mo1 0.01467 0.00529 0.00988
Mo2 -0.00015 -0.00103 0.00266
Mo3 -0.01269 0.04780 -0.04584
Mo4 0.00079 -0.00123 0.00285
Mo5 -0.00457 0.00094 0.00666
Mo6 -0.00221 0.00170 0.00976
Mo7 -0.00089 -0.00205 -0.00575
Sn1 0.00513 0.04543 -0.01729
Sn2 0.00110 0.00289 -0.00331

O15 moved by 0.01500 0.00000 0.00000; energy -73428.581395
O1 -0.01333 -0.01996 0.01284
O2 -0.00039 0.00163 0.00157
O3 0.00039 -0.00032 0.00005
O4 0.00206 0.00402 -0.00001
O5 -0.00355 -0.00110 0.00454
O6 -0.00274 -0.00127 -0.00320
O7 0.00067 -0.00109 0.00305
O8 -0.00021 0.00186 -0.00132
O9 -0.00094 -0.00066 0.00093
O10 0.01344 0.00309 -0.00914
O11 -0.00094 -0.00058 -0.00099
O12 -0.00030 -0.00040 -0.00055
O13 0.00042 0.00049 -0.00082
O14 0.00040 -0.00084 -0.00088
O15 -0.06654 -0.03273 0.02605
O16 0.00898 0.00666 -0.01943
O17 0.00036 -0.00130 -0.00120
O18 0.00951 0.00121 -0.00006
O19 0.00081 -0.00013 0.00039
O20 0.00134 0.00004 -0.00151
O21 -0.00007 -0.00019 -0.00031
O22 -0.00042 0.00011 0.00012
O23 0.00064 -0.00054 -0.00042
O24 -0.00157 0.01118 -0.00542
O25 0.00203 -0.00061 -0.00052
O26 0.01060 -0.00079 0.00637
O27 0.00131 -0.00046 -0.00164
O28 -0.00239 -0.00014 0.00045
Sr1 -0.00002 -0.00024 -0.00031
Sr2 0.00674 -0.01217 -0.00107
Sr3 -0.00329 -0.00077 -0.00067
Mo1 -0.00090 0.00177 0.00204
Mo2 0.00558 0.00070 0.01212
Mo3 0.00109 0.00105 0.00120
Mo4 -0.02629 -0.01251 -0.00172
Mo5 0.05907 0.05115 -0.02119
Mo6 -0.00043 -0.00030 -0.00015
Mo7 -0.00203 0.00187 -0.00122
Sn1 0.00209 0.00065 0.00673
Sn2 -0.00117 0.00165 -0.00471

O15 moved by -0.01500 0.00000 0.00000; energy -73428.581390
O1 0.01312 0.02015 -0.01185
O2 -0.00071 -0.00166 -0.00194
O3 0.00020 -0.00110 0.00017
O4 -0.00178 -0.00447 -0.00037
O5 0.00467 0.00197 -0.00303
O6 0.00208 0.00112 0.00130
O7 -0.00126 -0.00013 -0.00149
O8 0.00061 -0.00128 0.00121
O9 0.00111 -0.00016 -0.00018
O10 -0.01283 -0.00259 0.00937
O11 0.00076 -0.00049 -0.00071
O12 0.00064 0.00002 0.00061
O13 0.00097 -0.00016 0.00006
O14 0.00016 0.00170 0.00049
O15 0.06578 0.02844 -0.02423
O16 -0.00790 -0.00678 0.01832
O17 -0.00055 0.00113 0.00061
O18 -0.00881 -0.00090 -0.00002
O19 -0.00140 -0.00091 -0.00032
O20 -0.00039 0.00006 -0.00128
O21 0.00026 -0.00076 0.00008
O22 0.00002 0.00021 -0.00118
O23 -0.00112 0.00038 0.00047
O24 0.00251 -0.01068 0.00645
O25 -0.00250 0.00048 0.00003
O26 -0.01111 0.00021 -0.00509
O27 0.00097 -0.00067 -0.00137
O28 0.00234 -0.00020 -0.00100
Sr1 0.00016 0.00019 0.00060
Sr2 -0.00664 0.01204 0.00026
Sr3 0.00399 0.00122 -0.00024
Mo1 -0.00057 0.00144 0.00097
Mo2 -0.00502 -0.00338 -0.01103
Mo3 -0.00202 -0.00130 0.00052
Mo4 0.02473 0.01291 0.00012
Mo5 -0.06005 -0.04608 0.01845
Mo6 0.00114 0.00263 0.00261
Mo7 0.00032 -0.00057 0.00207
Sn1 -0.00217 -0.00018 -0.00403
Sn2 0.00028 -0.00184 0.00460

O15 moved by -0.00265 0.01476 0.00000; energy -73428.578118
O1 -0.04461 0.03655 0.00269
O2 0.00441 0.00639 0.01018
O3 -0.00133 0.00387 -0.00226
O4 0.00611 0.00914 0.00047
O5 -0.00436 -0.01047 -0.01528
O6 -0.00091 -0.00150 -0.00345
O7 0.00033 -0.00414 0.00083
O8 0.00090 0.00254 -0.00273
O9 0.00176 0.00409 -0.00522
O10 0.00726 -0.00115 -0.00624
O11 -0.00339 -0.00115 -0.00345
O12 0.00594 0.02789 -0.02289
O13 0.00055 0.00149 -0.00303
O14 -0.00061 -0.00047 -0.00041
O15 -0.01524 -0.50832 0.18202
O16 0.01188 -0.01101 -0.01181
O17 -0.00214 0.00437 0.00461
O18 -0.00455 0.00212 0.00026
O19 0.00314 0.00007 -0.00017
O20 -0.00002 -0.00032 -0.00246
O21 0.00229 0.00036 0.00139
O22 -0.00036 -0.00139 -0.00130
O23 -0.00021 0.00127 -0.00108
O24 0.02806 0.03055 0.02949
O25 0.00379 -0.00089 -0.00087
O26 0.00380 -0.00862 0.00963
O27 0.00507 -0.00346 -0.00722
O28 -0.00578 -0.00195 -0.00898
Sr1 0.00007 -0.00265 -0.00555
Sr2 -0.00465 0.00624 -0.00234
Sr3 0.00040 0.00182 -0.00080
Mo1 -0.00462 -0.00791 0.01335
Mo2 -0.00420 0.00299 0.01005
Mo3 -0.00196 -0.00330 0.00371
Mo4 -0.02507 -0.00141 -0.00574
Mo5 0.03237 0.42360 -0.17047
Mo6 -0.00307 -0.00585 -0.00290
Mo7 0.00409 0.00528 0.00787
Sn1 -0.00014 0.00203 0.01187
Sn2 0.00498 0.00333 -0.00176

O15 moved by 0.00265 -0.01476 0.00000; energy -73428.577998
O1 0.04548 -0.03663 -0.00173
O2 -0.00544 -0.00640 -0.01048
O3 0.00192 -0.00522 0.00249
O4 -0.00566 -0.00974 -0.00086
O5 0.00562 0.01171 0.01689
O6 0.00018 0.00131 0.00149
O7 -0.00090 0.00293 0.00086
O8 -0.00053 -0.00186 0.00260
O9 -0.00151 -0.00486 0.00583
O10 -0.00721 0.00141 0.00690
O11 0.00331 0.00013 0.00185
O12 -0.00590 -0.02923 0.02388
O13 0.00084 -0.00117 0.00229
O14 0.00111 0.00143 0.00009
O15 0.02215 0.53661 -0.19877
O16 -0.01070 0.01143 0.01015
O17 0.00196 -0.00471 -0.00523
O18 0.00510 -0.00198 -0.00034
O19 -0.00377 -0.00112 0.00023
O20 0.00098 0.00046 -0.00025
O21 -0.00212 -0.00131 -0.00163
O22 -0.00002 0.00168 0.00023
O23 -0.00027 -0.00145 0.00113
O24 -0.02804 -0.03039 -0.02930
O25 -0.00427 0.00076 0.00036
O26 -0.00482 0.00799 -0.00863
O27 -0.00293 0.00238 0.00442
O28 0.00580 0.00158 0.00853
Sr1 0.00006 0.00260 0.00592
Sr2 0.00377 -0.00332 0.00175
Sr3 0.00029 -0.00153 -0.00013
Mo1 0.00333 0.01131 -0.01087
Mo2 0.00486 -0.00560 -0.00867
Mo3 0.00104 0.00296 -0.00191
Mo4 0.02401 0.00262 0.00417
Mo5 -0.03974 -0.45375 0.18629
Mo6 0.00372 0.00815 0.00529
Mo7 -0.00586 -0.00403 -0.00721
Sn1 0.00006 -0.00156 -0.00945
Sn2 -0.00590 -0.00360 0.00182

O15 moved by -0.00002 -0.00522 0.01406; energy -73428.579397
O1 0.03054 -0.01311 -0.00984
O2 -0.00175 -0.00072 -0.00306
O3 0.00148 -0.00413 0.00155
O4 -0.00265 -0.00661 -0.00099
O5 0.00437 -0.00178 0.02991
O6 0.00093 0.00173 0.00295
O7 -0.00087 0.00189 0.00108
O8 -0.00090 -0.00452 0.00466
O9 -0.00067 -0.00334 0.00360
O10 -0.01460 -0.00295 0.00499
O11 0.00200 -0.00006 0.00174
O12 -0.00197 -0.01328 0.00973
O13 0.00068 -0.00113 0.00333
O14 -0.00064 0.00312 0.00151
O15 0.03597 0.38153 -0.21495
O16 -0.01223 0.00021 0.01253
O17 0.00004 -0.00022 -0.00142
O18 0.00199 -0.00164 -0.00136
O19 -0.00119 -0.00110 -0.00009
O20 0.00152 0.00097 0.00173
O21 -0.00104 -0.00087 -0.00075
O22 -0.00027 0.00125 0.00176
O23 0.00032 -0.00217 0.00111
O24 -0.01788 -0.00685 -0.03241
O25 -0.00469 0.00073 0.00058
O26 0.00035 0.00677 -0.00791
O27 -0.00163 0.00159 0.00406
O28 0.00891 -0.00034 0.01511
Sr1 -0.00027 0.00046 0.00218
Sr2 -0.00153 0.01102 0.00380
Sr3 0.00083 -0.00073 0.00142
Mo1 0.00117 0.00619 -0.00693
Mo2 0.00923 -0.00368 -0.01442
Mo3 0.00100 -0.00012 -0.00406
Mo4 0.01647 0.00439 0.01320
Mo5 -0.03850 -0.35187 0.19659
Mo6 0.00040 0.00401 0.00036
Mo7 -0.00966 -0.00201 -0.00890
Sn1 0.00247 0.00010 -0.01108
Sn2 -0.00770 -0.00271 -0.00129

O15 moved by 0.00002 0.00522 -0.01406; energy -73428.579441
O1 -0.03016 0.01363 0.01056
O2 0.00062 0.00065 0.00261
O3 -0.00088 0.00269 -0.00133
O4 0.00293 0.00600 0.00061
O5 -0.00309 0.00258 -0.02753
O6 -0.00164 -0.00188 -0.00488
O7 0.00028 -0.00308 0.00057
O8 0.00127 0.00511 -0.00479
O9 0.00086 0.00253 -0.00285
O10 0.01498 0.00336 -0.00429
O11 -0.00215 -0.00101 -0.00343
O12 0.00222 0.01255 -0.00932
O13 0.00071 0.00145 -0.00406
O14 0.00121 -0.00224 -0.00190
O15 -0.03294 -0.36272 0.21126
O16 0.01324 -0.00008 -0.01395
O17 -0.00021 -0.00005 0.00074
O18 -0.00129 0.00186 0.00130
O19 0.00057 0.00005 0.00015
O20 -0.00060 -0.00086 -0.00452
O21 0.00121 -0.00009 0.00052
O22 -0.00011 -0.00091 -0.00284
O23 -0.00082 0.00204 -0.00104
O24 0.01817 0.00741 0.03258
O25 0.00416 -0.00085 -0.00109
O26 -0.00126 -0.00731 0.00889
O27 0.00388 -0.00270 -0.00705
O28 -0.00909 0.00002 -0.01601
Sr1 0.00041 -0.00047 -0.00182
Sr2 0.00145 -0.01092 -0.00459
Sr3 -0.00009 0.00111 -0.00238
Mo1 -0.00259 -0.00283 0.00986
Mo2 -0.00841 0.00096 0.01564
Mo3 -0.00193 -0.00015 0.00581
Mo4 -0.01751 -0.00358 -0.01491
Mo5 0.03416 0.33323 -0.19335
Mo6 0.00034 -0.00163 0.00218
Mo7 0.00805 0.00333 0.00963
Sn1 -0.00265 0.00035 0.01368
Sn2 0.00669 0.00243 0.00133

O16 moved by 0.01500 0.00000 0.00000; energy -73428.580382
O1 0.03474 -0.01887 0.00426
O2 0.00082 0.00119 0.00120
O3 0.00959 0.00178 -0.00304
O4 0.00232 0.00178 -0.00027
O5 0.06536 0.00896 0.03753
O6 -0.00571 -0.00927 -0.00936
O7 -0.00141 -0.00094 0.00251
O8 -0.00386 0.00208 -0.00348
O9 0.00084 0.00012 -0.00157
O10 0.00239 0.00117 0.00180
O11 0.00029 -0.00052 -0.00085
O12 0.00221 -0.01436 0.00792
O13 0.00110 -0.00048 0.00342
O14 -0.00012 -0.00029 -0.00125
O15 0.00895 0.01262 -0.00874
O16 -0.20259 -0.00711 -0.02189
O17 -0.00340 -0.00433 -0.00160
O18 0.00024 -0.00164 0.00050
O19 0.00010 -0.00045 -0.00054
O20 0.00076 0.00063 -0.00132
O21 0.00060 0.00076 0.00315
O22 0.00111 0.00346 0.00159
O23 -0.00017 0.00007 -0.00046
O24 -0.01047 -0.01044 -0.01053
O25 -0.00359 -0.00251 -0.01575
O26 0.01085 -0.00436 0.00030
O27 0.00005 0.00003 -0.00027
O28 -0.00172 0.00004 -0.00149
Sr1 0.00040 0.00108 0.00383
Sr2 0.00139 0.00134 -0.00054
Sr3 0.00892 0.00379 0.00877
Mo1 0.00350 0.00636 -0.00421
Mo2 0.05102 0.01980 0.05923
Mo3 0.00159 -0.00203 0.00013
Mo4 -0.00636 0.00209 -0.00605
Mo5 0.05344 0.01476 -0.04731
Mo6 -0.00201 -0.00514 0.00233
Mo7 -0.00022 -0.00046 0.00159
Sn1 -0.00036 0.00132 0.00129
Sn2 -0.02062 -0.00201 -0.00084

O16 moved by -0.01500 0.00000 0.00000; energy -73428.580395
O1 -0.03404 0.01892 -0.00307
O2 -0.00192 -0.00123 -0.00156
O3 -0.00898 -0.00343 0.00342
O4 -0.00205 -0.00243 -0.00011
O5 -0.06219 -0.00776 -0.03441
O6 0.00419 0.00864 0.00690
O7 0.00087 -0.00015 -0.00103
O8 0.00418 -0.00104 0.00300
O9 -0.00069 -0.00094 0.00223
O10 -0.00220 -0.00077 -0.00124
O11 -0.00052 -0.00056 -0.00083
O12 -0.00200 0.01340 -0.00732
O13 0.00026 0.00081 -0.00408
O14 0.00065 0.00113 0.00082
O15 -0.00793 -0.01335 0.00876
O16 0.19759 0.00896 0.02546
O17 0.00322 0.00371 0.00087
O18 0.00049 0.00187 -0.00058
O19 -0.00059 -0.00059 0.00062
O20 0.00022 -0.00050 -0.00142
O21 -0.00054 -0.00173 -0.00351
O22 -0.00156 -0.00312 -0.00255
O23 -0.00030 -0.00020 0.00048
O24 0.01086 0.01069 0.01115
O25 0.00326 0.00247 0.01559
O26 -0.01182 0.00404 0.00067
O27 0.00219 -0.00110 -0.00270
O28 0.00164 -0.00036 0.00086
Sr1 -0.00032 -0.00107 -0.00334
Sr2 -0.00141 -0.00131 -0.00029
Sr3 -0.00897 -0.00394 -0.01057
Mo1 -0.00486 -0.00306 0.00692
Mo2 -0.05009 -0.02219 -0.05853
Mo3 -0.00210 0.00182 0.00184
Mo4 0.00511 -0.00151 0.00457
Mo5 -0.05053 -0.01418 0.04151
Mo6 0.00263 0.00763 0.00003
Mo7 -0.00160 0.00153 -0.00053
Sn1 0.00030 -0.00084 0.00141
Sn2 0.01955 0.00172 0.00059

O16 moved by -0.00265 0.01476 0.00000; energy -73428.581199
O1 -0.00980 0.00940 -0.00201
O2 -0.00098 0.00024 -0.00096
O3 0.00179 -0.00107 -0.00246
O4 -0.00138 0.00286 0.00013
O5 0.00146 -0.00951 -0.00540
O6 0.00411 0.01031 0.00726
O7 -0.00070 -0.00220 0.00237
O8 -0.00151 -0.00851 -0.00964
O9 0.00013 -0.00024 0.00283
O10 -0.00059 -0.00048 0.00056
O11 0.00097 -0.00019 -0.00123
O12 -0.01246 0.02539 -0.01475
O13 0.00065 -0.00001 0.00040
O14 0.00063 0.00137 0.00109
O15 0.00559 -0.01290 -0.00191
O16 0.02781 -0.08833 -0.05792
O17 0.00203 0.03162 0.01332
O18 -0.00126 0.00165 -0.00085
O19 -0.00081 0.00003 -0.00093
O20 0.00043 -0.00019 -0.00177
O21 0.00184 0.00021 0.00220
O22 -0.00036 0.00091 -0.00065
O23 -0.00012 -0.00102 0.00072
O24 -0.00777 0.00701 0.01828
O25 -0.00790 0.00029 0.01111
O26 -0.00504 0.00166 -0.00266
O27 0.00197 -0.00078 -0.00327
O28 0.00001 -0.00056 0.00057
Sr1 0.00092 -0.00173 -0.00533
Sr2 -0.00091 -0.00325 0.00029
Sr3 0.00607 0.00715 0.00673
Mo1 -0.00115 -0.01575 0.01228
Mo2 -0.00820 0.02351 0.01354
Mo3 -0.00568 -0.00132 -0.00414
Mo4 0.00449 -0.00253 0.00222
Mo5 0.00106 0.02280 0.01669
Mo6 -0.00001 -0.00123 0.00382
Mo7 -0.00013 0.00348 -0.00250
Sn1 -0.00037 0.00073 -0.00009
Sn2 0.00517 0.00116 0.00204

O16 moved by 0.00265 -0.01476 0.00000; energy -73428.581199
O1 0.00955 -0.00894 0.00294
O2 -0.00010 -0.00028 0.00058
O3 -0.00119 -0.00027 0.00266
O4 0.00163 -0.00342 -0.00053
O5 -0.00073 0.01036 0.00696
O6 -0.00517 -0.01069 -0.00948
O7 0.00011 0.00102 -0.00077
O8 0.00185 0.00917 0.00963
O9 0.00005 -0.00057 -0.00211
O10 0.00079 0.00088 0.00008
O11 -0.00102 -0.00084 -0.00038
O12 0.01318 -0.02680 0.01535
O13 0.00073 0.00036 -0.00116
O14 -0.00006 -0.00054 -0.00148
O15 -0.00465 0.01176 0.00213
O16 -0.02689 0.08880 0.05823
O17 -0.00210 -0.03122 -0.01360
O18 0.00185 -0.00141 0.00074
O19 0.00013 -0.00108 0.00102
O20 0.00052 0.00031 -0.00099
O21 -0.00171 -0.00116 -0.00245
O22 -0.00007 -0.00064 -0.00040
O23 -0.00038 0.00088 -0.00066
O24 0.00851 -0.00652 -0.01782
O25 0.00737 -0.00053 -0.01151
O26 0.00415 -0.00220 0.00371
O27 0.00020 -0.00033 0.00045
O28 -0.00004 0.00024 -0.00113
Sr1 -0.00080 0.00174 0.00570
Sr2 0.00079 0.00320 -0.00105
Sr3 -0.00538 -0.00662 -0.00770
Mo1 -0.00020 0.01903 -0.00970
Mo2 0.00922 -0.02655 -0.01386
Mo3 0.00487 0.00107 0.00596
Mo4 -0.00558 0.00322 -0.00377
Mo5 -0.00275 -0.02104 -0.01806
Mo6 0.00072 0.00355 -0.00138
Mo7 -0.00154 -0.00229 0.00330
Sn1 0.00023 -0.00029 0.00265
Sn2 -0.00609 -0.00139 -0.00208

O16 moved by -0.00002 -0.00522 0.01406; energy -73428.579644
O1 -0.02867 0.02124 -0.00435
O2 -0.00293 -0.00171 -0.00534
O3 -0.00184 -0.00408 -0.00468
O4 -0.00087 0.00375 -0.00044
O5 0.02825 0.00206 -0.01741
O6 0.04634 0.03540 0.04834
O7 -0.00309 -0.00771 0.01281
O8 0.00688 -0.03529 0.02914
O9 -0.00093 -0.00148 0.00875
O10 0.00042 0.00072 0.00879
O11 -0.00017 -0.00138 -0.00253
O12 0.00348 0.00393 -0.01357
O13 0.00179 -0.00254 0.00259
O14 0.00085 0.00482 0.00389
O15 -0.01939 -0.01063 0.00947
O16 -0.02033 -0.02939 -0.33190
O17 -0.00096 0.00166 -0.00820
O18 0.00451 -0.00167 0.00066
O19 -0.00163 -0.00142 -0.00288
O20 -0.00023 -0.00022 -0.00071
O21 0.00824 0.00071 0.00806
O22 0.00155 0.00450 -0.00083
O23 -0.00027 -0.00327 0.00325
O24 -0.01021 0.02041 0.02618
O25 -0.02936 0.01210 0.01804
O26 0.00379 -0.00118 -0.01035
O27 0.00185 -0.00126 -0.00205
O28 0.00048 -0.00157 0.00431
Sr1 0.00281 -0.00399 -0.01535
Sr2 0.00039 0.00168 0.00042
Sr3 0.00166 0.00012 0.00460
Mo1 -0.00515 0.00895 0.01985
Mo2 -0.02647 0.00218 0.19771
Mo3 -0.02154 -0.00382 -0.02097
Mo4 -0.00193 0.00204 -0.00181
Mo5 0.04695 -0.03299 0.04304
Mo6 0.00344 0.00024 0.00827
Mo7 0.00540 0.01528 -0.02113
Sn1 -0.00224 0.00160 -0.00785
Sn2 0.00910 0.00220 0.01421

O16 moved by 0.00002 0.00522 -0.01406; energy -73428.579728
O1 0.02861 -0.02085 0.00516
O2 0.00181 0.00167 0.00492
O3 0.00245 0.00277 0.00476
O4 0.00114 -0.00434 0.00007
O5 -0.02764 -0.00120 0.01855
O6 -0.04580 -0.03455 -0.04886
O7 0.00246 0.00645 -0.01112
O8 -0.00634 0.03484 -0.02839
O9 0.00112 0.00065 -0.00791
O10 -0.00020 -0.00029 -0.00806
O11 0.00000 0.00030 0.00076
O12 -0.00340 -0.00428 0.01370
O13 -0.00035 0.00280 -0.00339
O14 -0.00026 -0.00386 -0.00423
O15 0.02070 0.00956 -0.00939
O16 0.01802 0.02563 0.31533
O17 0.00074 -0.00220 0.00735
O18 -0.00387 0.00191 -0.00074
O19 0.00101 0.00038 0.00289
O20 0.00114 0.00031 -0.00213
O21 -0.00792 -0.00166 -0.00819
O22 -0.00190 -0.00411 -0.00034
O23 -0.00023 0.00307 -0.00316
O24 0.01102 -0.02029 -0.02557
O25 0.02810 -0.01191 -0.01821
O26 -0.00457 0.00055 0.01143
O27 0.00044 0.00013 -0.00105
O28 -0.00048 0.00122 -0.00483
Sr1 -0.00261 0.00392 0.01558
Sr2 -0.00047 -0.00170 -0.00131
Sr3 -0.00135 -0.00010 -0.00604
Mo1 0.00362 -0.00557 -0.01637
Mo2 0.02888 -0.00056 -0.18123
Mo3 0.02012 0.00350 0.02250
Mo4 0.00080 -0.00133 0.00012
Mo5 -0.04739 0.03439 -0.04520
Mo6 -0.00271 0.00194 -0.00560
Mo7 -0.00697 -0.01377 0.02174
Sn1 0.00206 -0.00115 0.01044
Sn2 -0.00977 -0.00230 -0.01397

O17 moved by 0.01500 0.00000 0.00000; energy -73428.581137
O1 0.00048 0.00022 0.00032
O2 0.02637 0.01086 0.00336
O3 0.00128 -0.00229 0.00052
O4 0.00054 -0.00057 0.00011
O5 0.00470 -0.00677 -0.00041
O6 -0.00066 -0.00921 0.00930
O7 -0.00014 -0.00049 0.00030
O8 0.00177 -0.00458 0.00067
O9 0.00068 -0.00009 0.00006
O10 0.00038 0.00042 0.00072
O11 -0.00473 0.01136 0.00097
O12 -0.00489 -0.00241 0.00913
O13 0.00140 0.00024 -0.00022
O14 0.00015 0.00124 -0.00033
O15 0.00089 -0.00262 -0.00048
O16 -0.00272 0.00162 -0.00101
O17 -0.10061 0.08129 0.03598
O18 0.00120 0.00010 0.00148
O19 0.02800 -0.01457 -0.00327
O20 0.00034 0.00044 0.00028
O21 0.00085 -0.00042 0.00012
O22 0.00104 0.00092 -0.00096
O23 -0.00002 -0.00116 0.00030
O24 -0.00055 -0.00115 0.00034
O25 0.00346 0.01259 -0.00734
O26 0.00015 -0.00001 0.00059
O27 0.00549 -0.00476 -0.01072
O28 -0.00105 -0.00082 -0.00062
Sr1 0.00114 -0.00089 0.00085
Sr2 0.00059 -0.00210 0.00390
Sr3 0.00023 0.00030 -0.00064
Mo1 0.04392 -0.09170 -0.04181
Mo2 0.01898 0.01415 0.00029
Mo3 -0.00328 -0.00129 -0.00029
Mo4 -0.00238 -0.00012 -0.00165
Mo5 0.00062 0.00686 0.00093
Mo6 -0.01618 0.00018 -0.00297
Mo7 -0.00217 0.00482 0.00150
Sn1 -0.00018 0.00072 0.00138
Sn2 -0.00510 -0.00031 -0.00067

O17 moved by -0.01500 0.00000 0.00000; energy -73428.581152
O1 -0.00063 0.00023 0.00065
O2 -0.02691 -0.01068 -0.00392
O3 -0.00068 0.00093 -0.00032
O4 -0.00029 -0.00002 -0.00049
O5 -0.00344 0.00747 0.00213
O6 -0.00016 0.00896 -0.01113
O7 -0.00044 -0.00068 0.00129
O8 -0.00126 0.00484 -0.00093
O9 -0.00051 -0.00074 0.00069
O10 -0.00018 -0.00002 -0.00006
O11 0.00465 -0.01225 -0.00252
O12 0.00506 0.00147 -0.00859
O13 -0.00002 0.00010 -0.00051
O14 0.00041 -0.00037 -0.00005
O15 -0.00002 0.00138 0.00073
O16 0.00390 -0.00137 -0.00029
O17 0.09787 -0.07986 -0.03613
O18 -0.00055 0.00012 -0.00160
O19 -0.02918 0.01393 0.00332
O20 0.00063 -0.00032 -0.00300
O21 -0.00067 -0.00053 -0.00034
O22 -0.00143 -0.00062 -0.00008
O23 -0.00047 0.00102 -0.00025
O24 0.00119 0.00165 0.00050
O25 -0.00402 -0.01302 0.00706
O26 -0.00098 -0.00050 0.00040
O27 -0.00327 0.00379 0.00786
O28 0.00099 0.00050 0.00005
Sr1 -0.00100 0.00087 -0.00052
Sr2 -0.00064 0.00207 -0.00473
Sr3 0.00048 0.00010 -0.00029
Mo1 -0.04311 0.09278 0.04378
Mo2 -0.01818 -0.01628 0.00083
Mo3 0.00238 0.00105 0.00200
Mo4 0.00127 0.00078 0.00013
Mo5 -0.00245 -0.00515 -0.00231
Mo6 0.01702 0.00221 0.00547
Mo7 0.00047 -0.00364 -0.00061
Sn1 0.00005 -0.00027 0.00118
Sn2 0.00408 0.00004 0.00060

O17 moved by -0.00265 0.01476 0.00000; energy -73428.577741
O1 -0.00139 0.00414 -0.00071
O2 -0.00422 -0.00706 -0.00365
O3 0.00116 0.00671 -0.00167
O4 0.00092 -0.00153 -0.00109
O5 -0.00895 0.01327 0.00434
O6 -0.00931 0.01398 -0.02493
O7 -0.00103 0.00005 0.00314
O8 -0.01688 0.07487 -0.00872
O9 -0.00093 -0.00091 -0.00036
O10 0.00089 0.00119 0.00366
O11 0.04038 0.00890 0.02201
O12 0.00419 0.04817 -0.04118
O13 0.00063 0.00503 -0.00157
O14 0.00154 -0.00467 0.00067
O15 -0.00083 0.00416 0.00175
O16 -0.00284 0.03018 0.01254
O17 0.10054 -0.54941 -0.17037
O18 0.00297 -0.00084 0.00196
O19 -0.02240 0.00095 -0.00029
O20 0.00287 0.00069 -0.00146
O21 -0.00126 -0.00050 -0.00002
O22 -0.00030 -0.00417 -0.00143
O23 -0.00217 0.00488 -0.00053
O24 0.00075 0.00495 0.00056
O25 0.01699 0.01661 -0.01162
O26 0.00049 -0.00179 0.00284
O27 -0.01550 -0.00565 0.02863
O28 -0.00080 0.00224 0.00189
Sr1 -0.00217 0.00407 0.00216
Sr2 -0.00117 0.01129 -0.00133
Sr3 -0.00074 -0.00181 -0.00213
Mo1 -0.09187 0.45039 0.17148
Mo2 0.00849 -0.08583 0.02420
Mo3 0.00681 0.00385 0.00568
Mo4 -0.00437 0.00269 -0.00395
Mo5 0.00645 -0.02742 -0.00372
Mo6 -0.00097 0.00377 0.00758
Mo7 0.00451 -0.01614 -0.00208
Sn1 -0.00566 -0.00502 -0.01387
Sn2 -0.00485 -0.00431 0.00156

O17 moved by 0.00265 -0.01476 0.00000; energy -73428.577905
O1 0.00135 -0.00374 0.00166
O2 0.00254 0.00682 0.00311
O3 -0.00051 -0.00834 0.00189
O4 -0.00066 0.00091 0.00073
O5 0.01051 -0.01258 -0.00268
O6 0.00879 -0.01388 0.02351
O7 0.00041 -0.00124 -0.00150
O8 0.01722 -0.07520 0.00904
O9 0.00110 0.00007 0.00120
O10 -0.00065 -0.00074 -0.00292
O11 -0.03961 -0.01008 -0.02336
O12 -0.00375 -0.04799 0.04037
O13 0.00076 -0.00471 0.00086
O14 -0.00096 0.00555 -0.00104
O15 0.00172 -0.00520 -0.00150
O16 0.00389 -0.03072 -0.01445
O17 -0.09304 0.51770 0.15079
O18 -0.00212 0.00111 -0.00193
O19 0.02185 -0.00229 0.00022
O20 -0.00194 -0.00061 -0.00142
O21 0.00144 -0.00046 -0.00021
O22 -0.00009 0.00459 0.00032
O23 0.00166 -0.00503 0.00062
O24 -0.00011 -0.00447 0.00023
O25 -0.01822 -0.01672 0.01136
O26 -0.00128 0.00136 -0.00190
O27 0.01749 0.00393 -0.03113
O28 0.00076 -0.00256 -0.00241
Sr1 0.00230 -0.00409 -0.00184
Sr2 0.00129 -0.01114 0.00002
Sr3 0.00151 0.00224 0.00120
Mo1 0.08251 -0.41228 -0.15003
Mo2 -0.00772 0.08150 -0.02252
Mo3 -0.00781 -0.00414 -0.00400
Mo4 0.00304 -0.00215 0.00230
Mo5 -0.00858 0.02886 0.00258
Mo6 0.00166 -0.00113 -0.00468
Mo7 -0.00606 0.01734 0.00269
Sn1 0.00545 0.00547 0.01635
Sn2 0.00387 0.00404 -0.00152

O17 moved by -0.00002 -0.00522 0.01406; energy -73428.581128
O1 -0.00005 -0.00079 0.00044
O2 -0.01178 -0.00291 -0.00404
O3 0.00071 -0.00449 -0.00032
O4 -0.00021 -0.00105 0.00014
O5 0.00381 -0.00177 -0.00265
O6 0.00961 -0.01861 0.01787
O7 -0.00108 -0.00165 0.00255
O8 0.00305 -0.01767 0.00238
O9 -0.00041 -0.00109 0.00403
O10 0.00103 0.00137 0.00335
O11 -0.00133 0.00658 -0.00162
O12 0.00560 -0.03069 -0.01286
O13 0.00137 -0.00042 0.00030
O14 0.00090 0.00127 0.00072
O15 0.00002 0.00237 0.00020
O16 0.00082 0.00188 -0.00848
O17 0.00534 0.03906 -0.09360
O18 0.00726 0.00099 0.00455
O19 0.00582 -0.00288 -0.00312
O20 -0.00045 -0.00081 -0.00385
O21 0.00060 -0.00064 0.00051
O22 -0.00028 0.00238 -0.00171
O23 -0.00077 0.00005 0.00056
O24 0.00102 -0.00016 0.00145
O25 -0.01365 -0.01195 0.00429
O26 -0.00028 0.00164 -0.00206
O27 -0.00339 0.00679 0.00504
O28 0.00097 -0.00040 0.00043
Sr1 0.00085 0.00003 -0.00355
Sr2 0.00545 0.00151 -0.01026
Sr3 0.00093 0.00074 -0.00099
Mo1 -0.01238 0.02443 0.07559
Mo2 0.00035 0.00368 0.02262
Mo3 -0.00475 -0.00109 -0.00288
Mo4 -0.00543 -0.00313 -0.00234
Mo5 -0.00232 0.00194 0.00056
Mo6 0.00075 0.00472 0.00840
Mo7 0.00229 0.00041 -0.00485
Sn1 -0.00182 0.00043 -0.00080
Sn2 0.00182 -0.00006 0.00398

O17 moved by 0.00002 0.00522 -0.01406; energy -73428.581138
O1 -0.00008 0.00127 0.00054
O2 0.01069 0.00286 0.00371
O3 -0.00011 0.00303 0.00055
O4 0.00048 0.00047 -0.00052
O5 -0.00265 0.00266 0.00441
O6 -0.00983 0.01793 -0.01902
O7 0.00049 0.00047 -0.00095
O8 -0.00241 0.01727 -0.00244
O9 0.00061 0.00030 -0.00335
O10 -0.00085 -0.00098 -0.00274
O11 0.00094 -0.00765 -0.00025
O12 -0.00535 0.03050 0.01334
O13 0.00003 0.00071 -0.00105
O14 -0.00035 -0.00036 -0.00110
O15 0.00087 -0.00365 0.00007
O16 0.00032 -0.00162 0.00720
O17 -0.00645 -0.03449 0.09418
O18 -0.00677 -0.00079 -0.00478
O19 -0.00626 0.00178 0.00322
O20 0.00136 0.00092 0.00106
O21 -0.00041 -0.00032 -0.00075
O22 -0.00011 -0.00203 0.00063
O23 0.00028 -0.00019 -0.00051
O24 -0.00038 0.00067 -0.00060
O25 0.01276 0.01153 -0.00470
O26 -0.00054 -0.00218 0.00310
O27 0.00547 -0.00780 -0.00785
O28 -0.00099 0.00007 -0.00102
Sr1 -0.00070 -0.00006 0.00388
Sr2 -0.00549 -0.00140 0.00925
Sr3 -0.00021 -0.00033 0.00004
Mo1 0.01164 -0.02416 -0.07470
Mo2 0.00043 -0.00714 -0.02140
Mo3 0.00376 0.00080 0.00461
Mo4 0.00438 0.00385 0.00078
Mo5 0.00046 -0.00028 -0.00204
Mo6 -0.00005 -0.00238 -0.00596
Mo7 -0.00396 0.00080 0.00566
Sn1 0.00173 0.00006 0.00352
Sn2 -0.00277 -0.00016 -0.00403

O18 moved by 0.01500 0.00000 0.00000; energy -73428.576961
O1 0.00739 0.00271 0.00016
O2 0.00351 -0.00052 0.00184
O3 0.00043 0.00393 -0.00213
O4 0.03834 -0.05331 -0.00256
O5 0.00642 0.00270 0.00215
O6 0.00110 -0.00027 -0.00024
O7 -0.00314 -0.00333 -0.00443
O8 -0.00023 0.00242 -0.00063
O9 0.00632 0.00267 -0.00566
O10 0.01615 0.02248 0.05757
O11 0.00523 0.00077 0.00183
O12 0.00016 0.00150 0.00684
O13 0.00155 -0.00108 0.00145
O14 0.00095 0.00526 0.00195
O15 0.00959 -0.00396 0.00070
O16 0.00042 -0.00155 0.00318
O17 0.00076 0.00261 0.00819
O18 -0.65039 -0.15025 0.03336
O19 -0.00474 -0.00121 -0.00085
O20 -0.00336 0.00073 0.00131
O21 0.00040 -0.00127 0.00206
O22 0.00096 -0.00082 -0.00265
O23 -0.00241 -0.00568 -0.00856
O24 0.00237 0.00966 0.00333
O25 -0.00651 0.00057 -0.00230
O26 -0.00214 0.03403 -0.04411
O27 -0.00036 -0.00131 -0.00065
O28 0.00857 0.00019 0.00056
Sr1 0.00036 -0.00294 0.00482
Sr2 0.01466 0.00852 0.00264
Sr3 0.00894 0.00520 -0.00152
Mo1 0.00096 -0.00231 -0.00995
Mo2 0.00140 -0.00108 -0.00316
Mo3 -0.00561 -0.00397 0.00273
Mo4 0.57490 0.13702 -0.04488
Mo5 -0.01268 -0.00380 -0.00780
Mo6 -0.00034 -0.00037 0.00242
Mo7 -0.00082 0.00585 0.00787
Sn1 -0.01323 -0.00316 -0.02213
Sn2 -0.00591 -0.00665 0.01728

O18 moved by -0.01500 0.00000 0.00000; energy -73428.576731
O1 -0.00756 -0.00216 0.00083
O2 -0.00449 0.00052 -0.00210
O3 0.00018 -0.00541 0.00238
O4 -0.03852 0.05402 0.00219
O5 -0.00527 -0.00180 -0.00039
O6 -0.00181 0.00011 -0.00167
O7 0.00247 0.00219 0.00621
O8 0.00059 -0.00186 0.00056
O9 -0.00611 -0.00345 0.00630
O10 -0.01600 -0.02256 -0.05818
O11 -0.00539 -0.00184 -0.00351
O12 0.00003 -0.00229 -0.00638
O13 -0.00016 0.00141 -0.00220
O14 -0.00039 -0.00442 -0.00235
O15 -0.00872 0.00256 -0.00040
O16 0.00067 0.00167 -0.00457
O17 -0.00098 -0.00288 -0.00881
O18 0.69503 0.16294 -0.03767
O19 0.00430 0.00008 0.00072
O20 0.00437 -0.00062 -0.00408
O21 -0.00013 0.00031 -0.00225
O22 -0.00134 0.00116 0.00159
O23 0.00179 0.00566 0.00883
O24 -0.00187 -0.00930 -0.00258
O25 0.00605 -0.00070 0.00184
O26 0.00185 -0.03519 0.04599
O27 0.00254 0.00024 -0.00221
O28 -0.00876 -0.00053 -0.00115
Sr1 -0.00015 0.00297 -0.00454
Sr2 -0.01170 -0.00734 -0.00311
Sr3 -0.00836 -0.00487 0.00062
Mo1 -0.00225 0.00572 0.01279
Mo2 -0.00064 -0.00158 0.00428
Mo3 0.00457 0.00369 -0.00098
Mo4 -0.62309 -0.15012 0.04741
Mo5 0.01097 0.00560 0.00641
Mo6 0.00082 0.00270 0.00001
Mo7 -0.00067 -0.00472 -0.00723
Sn1 0.01320 0.00362 0.02489
Sn2 0.00495 0.00644 -0.01744

O18 moved by -0.00265 0.01476 0.00000; energy -73428.581485
O1 0.00062 0.00056 0.00043
O2 -0.00017 -0.00011 0.00054
O3 0.00023 0.00060 -0.00017
O4 -0.02400 -0.02575 0.00257
O5 0.00119 0.00121 0.00134
O6 -0.00086 -0.00049 -0.00156
O7 -0.00286 0.00080 0.01061
O8 0.00000 0.00071 0.00017
O9 0.00086 -0.00014 -0.00068
O10 0.00791 -0.00033 0.00103
O11 0.00032 -0.00031 -0.00002
O12 0.00084 0.00020 0.00402
O13 0.00065 -0.00004 -0.00028
O14 0.00019 0.00103 -0.00007
O15 -0.00010 0.00222 -0.00098
O16 -0.00112 0.00154 -0.00276
O17 -0.00026 -0.00158 -0.00124
O18 -0.03686 -0.06157 0.00037
O19 -0.00247 0.00035 0.00339
O20 0.00115 0.00029 -0.00022
O21 -0.00047 -0.00015 -0.00002
O22 -0.00009 -0.00038 -0.00071
O23 0.00178 -0.00485 -0.00272
O24 0.00324 0.00913 0.00286
O25 -0.00005 -0.00020 -0.00046
O26 0.01364 0.00092 -0.00293
O27 0.00042 0.00005 0.00024
O28 -0.00021 -0.00002 0.00010
Sr1 -0.00033 -0.00204 0.00326
Sr2 0.00572 0.00243 0.00039
Sr3 0.00150 -0.00731 -0.00038
Mo1 -0.00110 0.00382 -0.00335
Mo2 0.00126 -0.00073 0.00308
Mo3 -0.00039 -0.00061 0.00172
Mo4 0.03151 0.08296 -0.00953
Mo5 -0.00246 -0.00716 -0.00385
Mo6 0.00201 0.00033 -0.00038
Mo7 -0.00060 0.00611 -0.00511
Sn1 0.00007 -0.00020 -0.00124
Sn2 -0.00072 -0.00129 0.00255

O18 moved by 0.00265 -0.01476 0.00000; energy -73428.581488
O1 -0.00069 -0.00011 0.00054
O2 -0.00092 0.00006 -0.00094
O3 0.00037 -0.00200 0.00039
O4 0.02385 0.02497 -0.00296
O5 0.00002 -0.00029 0.00043
O6 0.00018 0.00033 -0.00034
O7 0.00226 -0.00205 -0.00918
O8 0.00037 -0.00012 -0.00028
O9 -0.00067 -0.00068 0.00142
O10 -0.00773 0.00093 0.00001
O11 -0.00043 -0.00074 -0.00163
O12 -0.00057 -0.00095 -0.00353
O13 0.00075 0.00035 -0.00044
O14 0.00038 -0.00012 -0.00030
O15 0.00105 -0.00340 0.00124
O16 0.00229 -0.00146 0.00145
O17 0.00007 0.00134 0.00062
O18 0.03385 0.06018 -0.00017
O19 0.00182 -0.00141 -0.00331
O20 -0.00023 -0.00017 -0.00252
O21 0.00063 -0.00081 -0.00021
O22 -0.00029 0.00070 -0.00035
O23 -0.00229 0.00469 0.00281
O24 -0.00250 -0.00839 -0.00198
O25 -0.00051 0.00008 -0.00005
O26 -0.01469 -0.00120 0.00380
O27 0.00179 -0.00114 -0.00316
O28 0.00023 -0.00030 -0.00065
Sr1 0.00045 0.00199 -0.00288
Sr2 -0.00622 -0.00268 -0.00123
Sr3 -0.00068 0.00777 -0.00056
Mo1 -0.00029 -0.00048 0.00609
Mo2 -0.00053 -0.00197 -0.00201
Mo3 -0.00053 0.00035 0.00000
Mo4 -0.02801 -0.08075 0.00757
Mo5 0.00038 0.00871 0.00239
Mo6 -0.00131 0.00202 0.00285
Mo7 -0.00106 -0.00491 0.00593
Sn1 -0.00030 0.00064 0.00365
Sn2 -0.00031 0.00101 -0.00250

O18 moved by -0.00002 -0.00522 0.01406; energy -73428.581361
O1 -0.00141 -0.00002 0.00025
O2 -0.00143 0.00006 -0.00162
O3 0.00021 -0.00046 0.00046
O4 0.00531 0.01255 -0.00421
O5 -0.00070 -0.00010 0.00073
O6 0.00011 0.00012 0.00040
O7 0.00064 0.00179 0.00034
O8 -0.00014 -0.00008 0.00163
O9 -0.00131 -0.00099 0.00104
O10 0.01134 -0.00012 -0.01555
O11 0.00054 0.00000 0.00051
O12 0.00071 0.00001 0.00004
O13 0.00054 0.00042 0.00033
O14 0.00025 -0.00054 -0.00004
O15 0.00005 -0.00108 -0.00075
O16 0.00169 -0.00105 0.00027
O17 0.00138 0.00235 0.00500
O18 0.08742 0.03740 -0.06070
O19 -0.00304 0.00170 0.00490
O20 0.00228 0.00084 0.00036
O21 0.00180 -0.00078 0.00071
O22 -0.00067 -0.00032 0.00107
O23 -0.00371 0.00859 0.01483
O24 -0.00179 -0.00530 -0.00276
O25 0.00005 -0.00027 0.00060
O26 -0.02214 -0.00566 0.00231
O27 -0.00053 0.00048 0.00256
O28 -0.00306 -0.00011 0.00006
Sr1 0.00102 0.00322 -0.00371
Sr2 0.00265 0.00067 0.00047
Sr3 -0.00100 0.00234 0.00173
Mo1 -0.00116 -0.00182 -0.00415
Mo2 -0.00040 -0.00008 -0.00294
Mo3 -0.00127 0.00086 -0.00208
Mo4 -0.08419 -0.05071 0.06195
Mo5 0.00136 0.00397 0.00360
Mo6 0.00332 0.00075 -0.00171
Mo7 0.00309 -0.00995 -0.00307
Sn1 0.00197 0.00007 0.00178
Sn2 0.00021 0.00124 -0.00467

O18 moved by 0.00002 0.00522 -0.01406; energy -73428.581354
O1 0.00132 0.00045 0.00071
O2 0.00032 -0.00010 0.00119
O3 0.00039 -0.00095 -0.00025
O4 -0.00493 -0.01350 0.00389
O5 0.00189 0.00100 0.00101
O6 -0.00080 -0.00028 -0.00231
O7 -0.00126 -0.00301 0.00130
O8 0.00052 0.00069 -0.00175
O9 0.00151 0.00017 -0.00029
O10 -0.01119 0.00045 0.01636
O11 -0.00066 -0.00105 -0.00216
O12 -0.00045 -0.00077 0.00037
O13 0.00085 -0.00010 -0.00106
O14 0.00032 0.00143 -0.00033
O15 0.00085 -0.00008 0.00100
O16 -0.00054 0.00113 -0.00164
O17 -0.00151 -0.00256 -0.00548
O18 -0.08958 -0.03799 0.06232
O19 0.00237 -0.00272 -0.00478
O20 -0.00135 -0.00073 -0.00313
O21 -0.00163 -0.00018 -0.00093
O22 0.00029 0.00064 -0.00213
O23 0.00323 -0.00888 -0.01521
O24 0.00247 0.00589 0.00364
O25 -0.00058 0.00015 -0.00111
O26 0.02083 0.00500 -0.00139
O27 0.00275 -0.00159 -0.00550
O28 0.00307 -0.00021 -0.00061
Sr1 -0.00089 -0.00329 0.00409
Sr2 -0.00327 -0.00085 -0.00133
Sr3 0.00177 -0.00190 -0.00266
Mo1 -0.00023 0.00510 0.00696
Mo2 0.00112 -0.00261 0.00405
Mo3 0.00034 -0.00111 0.00379
Mo4 0.08674 0.05297 -0.06502
Mo5 -0.00337 -0.00238 -0.00499
Mo6 -0.00258 0.00160 0.00420
Mo7 -0.00476 0.01126 0.00380
Sn1 -0.00214 0.00037 0.00069
Sn2 -0.00122 -0.00150 0.00466

O19 moved by 0.01500 0.00000 0.00000; energy -73428.578250
O1 0.00445 -0.00041 0.00040
O2 0.05029 0.02135 0.02834
O3 0.01074 -0.05662 0.00577
O4 -0.00447 0.00181 0.00261
O5 0.00919 0.00164 0.00271
O6 0.00415 0.00151 0.00230
O7 -0.00258 -0.00131 0.00186
O8 0.00266 0.02073 0.00543
O9 0.00293 0.00148 -0.00057
O10 -0.00031 0.00009 -0.00176
O11 0.07704 0.01632 0.02461
O12 0.03462 0.01580 -0.01205
O13 0.00368 0.00204 -0.00440
O14 0.00366 -0.00215 -0.00027
O15 0.00156 0.00313 0.00056
O16 0.00089 -0.00039 -0.00227
O17 0.02900 -0.01812 -0.00032
O18 -0.00426 -0.00287 -0.00401
O19 -0.48099 0.06123 0.11054
O20 -0.00773 -0.00691 -0.02600
O21 -0.00098 -0.00075 -0.00171
O22 0.00248 0.02329 -0.01575
O23 -0.00324 0.00216 -0.00086
O24 0.00174 0.00267 -0.00015
O25 -0.01035 -0.00303 -0.00060
O26 -0.00336 -0.00432 0.00343
O27 0.00745 0.00261 0.03736
O28 0.00074 0.00287 0.00241
Sr1 0.00014 0.00293 -0.00260
Sr2 -0.00990 0.00165 -0.00280
Sr3 0.00539 -0.00016 -0.00322
Mo1 -0.05360 -0.02699 -0.04974
Mo2 0.00025 -0.00321 0.00112
Mo3 -0.01021 -0.00321 0.01107
Mo4 0.01485 0.00306 0.00320
Mo5 -0.00976 -0.01103 0.00150
Mo6 0.32825 -0.04634 -0.10966
Mo7 0.01840 -0.01216 -0.00776
Sn1 -0.01073 -0.00265 -0.00104
Sn2 -0.00210 0.01426 0.00234

O19 moved by -0.01500 0.00000 0.00000; energy -73428.578139
O1 -0.00448 0.00090 0.00052
O2 -0.05255 -0.02207 -0.02952
O3 -0.00971 0.05611 -0.00598
O4 0.00491 -0.00222 -0.00273
O5 -0.00795 -0.00071 -0.00095
O6 -0.00478 -0.00170 -0.00414
O7 0.00196 0.00011 -0.00019
O8 -0.00245 -0.02010 -0.00549
O9 -0.00270 -0.00228 0.00130
O10 0.00056 0.00039 0.00259
O11 -0.07651 -0.01690 -0.02542
O12 -0.03352 -0.01566 0.01165
O13 -0.00229 -0.00165 0.00371
O14 -0.00306 0.00298 -0.00009
O15 -0.00066 -0.00429 -0.00032
O16 0.00020 0.00043 0.00085
O17 -0.02819 0.01661 -0.00040
O18 0.00478 0.00310 0.00399
O19 0.50451 -0.06886 -0.12532
O20 0.00907 0.00711 0.02349
O21 0.00116 -0.00020 0.00149
O22 -0.00251 -0.02298 0.01450
O23 0.00271 -0.00224 0.00094
O24 -0.00115 -0.00218 0.00094
O25 0.00969 0.00294 0.00012
O26 0.00264 0.00411 -0.00233
O27 -0.00569 -0.00370 -0.03971
O28 -0.00075 -0.00317 -0.00294
Sr1 0.00002 -0.00292 0.00291
Sr2 0.00978 -0.00164 0.00224
Sr3 -0.00468 0.00076 0.00214
Mo1 0.05669 0.03013 0.05325
Mo2 0.00064 0.00100 -0.00017
Mo3 0.00914 0.00287 -0.00926
Mo4 -0.01602 -0.00289 -0.00548
Mo5 0.00780 0.01243 -0.00272
Mo6 -0.35817 0.05495 0.12696
Mo7 -0.02001 0.01324 0.00852
Sn1 0.01052 0.00306 0.00334
Sn2 0.00100 -0.01490 -0.00229

O19 moved by -0.00265 0.01476 0.00000; energy -73428.580928
O1 -0.00073 0.00072 -0.00012
O2 -0.00462 -0.01511 -0.01713
O3 -0.02486 0.02855 0.00409
O4 0.00390 -0.00329 -0.00070
O5 -0.00184 0.00171 0.00018
O6 0.00115 0.00229 0.00030
O7 0.00009 -0.00075 0.00097
O8 0.00561 0.01115 0.00464
O9 0.00110 0.00026 0.00011
O10 0.00091 0.00069 0.00281
O11 -0.01923 -0.00493 -0.00558
O12 0.00674 -0.00358 0.00211
O13 -0.00045 0.00154 0.00196
O14 -0.00012 0.00012 -0.00039
O15 0.00062 -0.00059 -0.00030
O16 0.00058 0.00068 -0.00114
O17 -0.01896 0.00206 -0.00310
O18 0.00051 0.00140 0.00324
O19 0.15133 -0.10241 -0.04525
O20 0.00219 0.00147 0.00917
O21 -0.00026 -0.00039 -0.00071
O22 0.01103 0.00549 -0.01003
O23 0.00039 -0.00088 0.00087
O24 0.00000 -0.00044 -0.00019
O25 -0.00097 0.00328 0.00012
O26 0.00286 0.00822 0.00481
O27 -0.00335 -0.00680 -0.01516
O28 0.00007 -0.00149 -0.00081
Sr1 0.00049 -0.00094 0.00097
Sr2 0.00267 0.00019 0.00139
Sr3 0.00022 -0.00133 0.00368
Mo1 0.02282 0.03303 0.01010
Mo2 0.00204 -0.01258 0.00158
Mo3 -0.00195 -0.00364 0.00339
Mo4 -0.00879 -0.00100 -0.01474
Mo5 -0.00019 0.00173 0.00088
Mo6 -0.12626 0.06526 0.05990
Mo7 -0.00687 0.00677 0.00024
Sn1 0.00291 0.00133 -0.00119
Sn2 -0.00076 -0.01783 -0.00096

O19 moved by 0.00265 -0.01476 0.00000; energy -73428.580936
O1 0.00059 -0.00027 0.00109
O2 0.00371 0.01504 0.01662
O3 0.02475 -0.02954 -0.00374
O4 -0.00366 0.00275 0.00030
O5 0.00300 -0.00080 0.00157
O6 -0.00183 -0.00243 -0.00219
O7 -0.00068 -0.00043 0.00061
O8 -0.00514 -0.01048 -0.00462
O9 -0.00093 -0.00108 0.00064
O10 -0.00074 -0.00029 -0.00222
O11 0.01915 0.00385 0.00385
O12 -0.00638 0.00273 -0.00163
O13 0.00184 -0.00122 -0.00268
O14 0.00068 0.00077 0.00000
O15 0.00025 -0.00061 0.00057
O16 0.00056 -0.00060 -0.00022
O17 0.01917 -0.00228 0.00251
O18 0.00018 -0.00118 -0.00338
O19 -0.15025 0.10284 0.04446
O20 -0.00127 -0.00136 -0.01192
O21 0.00044 -0.00057 0.00047
O22 -0.01154 -0.00510 0.00906
O23 -0.00088 0.00072 -0.00082
O24 0.00065 0.00094 0.00103
O25 0.00050 -0.00347 -0.00058
O26 -0.00377 -0.00895 -0.00398
O27 0.00548 0.00582 0.01220
O28 -0.00009 0.00116 0.00024
Sr1 -0.00035 0.00090 -0.00063
Sr2 -0.00277 -0.00019 -0.00220
Sr3 0.00051 0.00174 -0.00460
Mo1 -0.02467 -0.02988 -0.00767
Mo2 -0.00136 0.00999 -0.00052
Mo3 0.00101 0.00338 -0.00164
Mo4 0.00773 0.00164 0.01347
Mo5 -0.00174 -0.00009 -0.00226
Mo6 0.12582 -0.06470 -0.05647
Mo7 0.00518 -0.00550 0.00059
Sn1 -0.00300 -0.00085 0.00388
Sn2 -0.00018 0.01760 0.00082

O19 moved by -0.00002 -0.00522 0.01406; energy -73428.581036
O1 0.00049 -0.00002 0.00062
O2 0.00314 -0.01135 -0.01687
O3 0.01367 -0.00291 -0.00960
O4 0.00637 0.00480 0.00780
O5 0.00105 -0.00093 -0.00085
O6 -0.00260 -0.00160 -0.00254
O7 -0.00091 -0.00110 0.00291
O8 0.00119 0.00165 -0.00160
O9 -0.00141 -0.00188 0.00216
O10 0.00191 0.00249 0.00630
O11 -0.00093 0.00011 -0.00176
O12 -0.01824 -0.00194 -0.00470
O13 0.00079 -0.00068 -0.00076
O14 0.00022 0.00072 0.00073
O15 0.00063 -0.00098 0.00010
O16 0.00001 -0.00117 -0.00367
O17 0.00172 -0.00054 -0.00281
O18 -0.00016 0.00286 0.00495
O19 0.08790 0.00841 -0.11818
O20 -0.00017 0.00293 0.00486
O21 0.00114 -0.00073 0.00223
O22 -0.01174 -0.01439 0.01088
O23 -0.00064 0.00197 0.00061
O24 -0.00052 -0.00073 0.00148
O25 0.00112 -0.00053 -0.00111
O26 0.00167 0.00478 -0.00217
O27 0.01894 0.00250 0.02407
O28 0.00241 0.00141 0.00081
Sr1 -0.00024 0.00118 -0.00169
Sr2 0.00160 -0.00049 -0.00048
Sr3 -0.00091 0.00519 -0.00599
Mo1 0.02057 -0.01127 0.03414
Mo2 0.00052 0.00113 0.00604
Mo3 0.00270 0.00416 -0.00665
Mo4 -0.00695 -0.01581 -0.01470
Mo5 -0.00047 0.00391 -0.00041
Mo6 -0.12149 0.02261 0.08747
Mo7 -0.00097 -0.00698 -0.00441
Sn1 -0.00017 -0.00128 -0.00283
Sn2 -0.00125 0.00450 0.00561

O19 moved by 0.00002 0.00522 -0.01406; energy -73428.581025
O1 -0.00064 0.00047 0.00036
O2 -0.00407 0.01112 0.01643
O3 -0.01302 0.00130 0.00996
O4 -0.00630 -0.00547 -0.00845
O5 0.00014 0.00182 0.00262
O6 0.00190 0.00144 0.00062
O7 0.00033 -0.00007 -0.00134
O8 -0.00084 -0.00117 0.00145
O9 0.00158 0.00106 -0.00142
O10 -0.00175 -0.00212 -0.00575
O11 0.00087 -0.00118 0.00000
O12 0.01867 0.00114 0.00528
O13 0.00061 0.00100 -0.00001
O14 0.00034 0.00016 -0.00113
O15 0.00023 -0.00024 0.00018
O16 0.00115 0.00129 0.00235
O17 -0.00194 0.00037 0.00215
O18 0.00086 -0.00272 -0.00516
O19 -0.08887 -0.01007 0.11901
O20 0.00102 -0.00275 -0.00756
O21 -0.00096 -0.00023 -0.00248
O22 0.01106 0.01456 -0.01181
O23 0.00015 -0.00212 -0.00056
O24 0.00121 0.00125 -0.00064
O25 -0.00162 0.00040 0.00063
O26 -0.00250 -0.00539 0.00326
O27 -0.01628 -0.00358 -0.02618
O28 -0.00242 -0.00173 -0.00139
Sr1 0.00038 -0.00120 0.00205
Sr2 -0.00169 0.00049 -0.00034
Sr3 0.00169 -0.00490 0.00513
Mo1 -0.02185 0.01478 -0.03167
Mo2 0.00020 -0.00380 -0.00499
Mo3 -0.00362 -0.00441 0.00839
Mo4 0.00590 0.01684 0.01341
Mo5 -0.00149 -0.00228 -0.00105
Mo6 0.12197 -0.01936 -0.08650
Mo7 -0.00074 0.00818 0.00526
Sn1 0.00010 0.00175 0.00554
Sn2 0.00024 -0.00463 -0.00569

O20 moved by 0.01500 0.00000 0.00000; energy -73428.580258
O1 0.00180 -0.00063 0.00040
O2 0.00086 -0.00363 -0.00151
O3 -0.00357 -0.00606 0.00800
O4 -0.00073 -0.00038 0.00152
O5 0.00438 0.00090 0.00172
O6 0.00317 0.00192 0.00135
O7 0.00566 -0.00796 0.01963
O8 0.01263 0.01349 -0.01238
O9 0.00456 0.00521 -0.00295
O10 -0.00211 -0.00219 -0.00972
O11 0.05187 0.00920 0.02197
O12 0.00146 0.00112 -0.00051
O13 0.00872 -0.01540 -0.00096
O14 0.00923 0.02394 -0.00674
O15 0.00132 -0.00095 0.00115
O16 0.00085 0.00005 -0.00141
O17 -0.00020 0.00224 -0.00043
O18 -0.00358 0.00011 0.00191
O19 -0.00886 -0.00026 -0.00054
O20 -0.21675 0.00561 -0.00156
O21 -0.00583 -0.00247 -0.00327
O22 -0.00505 0.00270 0.00165
O23 0.00553 0.02020 0.01162
O24 0.00211 0.00004 0.00266
O25 -0.00570 0.00041 -0.00108
O26 -0.00057 0.00051 0.00088
O27 0.03662 -0.01254 -0.02394
O28 0.04421 0.00013 -0.00360
Sr1 -0.00258 -0.00041 -0.00073
Sr2 -0.00167 -0.00117 -0.00224
Sr3 0.00314 0.00277 -0.00334
Mo1 -0.02608 -0.00748 0.01587
Mo2 -0.00053 -0.01497 0.00563
Mo3 0.00463 -0.00910 0.00490
Mo4 0.00530 -0.00041 -0.00192
Mo5 -0.00483 0.00129 -0.00319
Mo6 0.03267 0.00680 0.00066
Mo7 -0.03491 0.00499 0.01051
Sn1 0.08112 -0.02031 -0.02521
Sn2 0.00172 0.00266 -0.00477

O20 moved by -0.01500 0.00000 0.00000; energy -73428.580207
O1 -0.00184 0.00105 0.00061
O2 -0.00105 0.00393 0.00126
O3 0.00440 0.00429 -0.00738
O4 0.00095 -0.00018 -0.00185
O5 -0.00306 0.00005 0.00006
O6 -0.00381 -0.00207 -0.00327
O7 -0.00628 0.00640 -0.01737
O8 -0.01201 -0.01259 0.01197
O9 -0.00432 -0.00598 0.00370
O10 0.00238 0.00259 0.01037
O11 -0.05301 -0.01047 -0.02440
O12 -0.00119 -0.00178 0.00079
O13 -0.00726 0.01599 0.00007
O14 -0.00868 -0.02345 0.00652
O15 -0.00042 -0.00024 -0.00085
O16 0.00031 0.00004 0.00003
O17 0.00009 -0.00259 -0.00029
O18 0.00414 0.00010 -0.00195
O19 0.00794 -0.00076 0.00056
O20 0.22502 -0.00895 -0.00862
O21 0.00598 0.00151 0.00300
O22 0.00474 -0.00184 -0.00267
O23 -0.00612 -0.01967 -0.01134
O24 -0.00140 0.00048 -0.00175
O25 0.00499 -0.00054 0.00056
O26 -0.00027 -0.00104 0.00020
O27 -0.03356 0.01102 0.02057
O28 -0.04318 -0.00046 0.00299
Sr1 0.00271 0.00036 0.00107
Sr2 0.00149 0.00116 0.00132
Sr3 -0.00232 -0.00229 0.00227
Mo1 0.02476 0.01077 -0.01255
Mo2 0.00132 0.01213 -0.00441
Mo3 -0.00573 0.00873 -0.00294
Mo4 -0.00628 0.00103 0.00026
Mo5 0.00273 0.00028 0.00170
Mo6 -0.03325 -0.00492 0.00212
Mo7 0.03522 -0.00300 -0.00796
Sn1 -0.09139 0.02369 0.03284
Sn2 -0.00273 -0.00280 0.00476

O20 moved by -0.00265 0.01476 0.00000; energy -73428.580986
O1 -0.00020 -0.00010 0.00077
O2 0.00996 0.01190 0.00514
O3 -0.00076 -0.00950 -0.01552
O4 -0.00164 0.00157 0.00112
O5 0.00222 0.00221 0.00122
O6 -0.00054 0.00116 -0.00199
O7 -0.00510 -0.00503 -0.00248
O8 0.00317 0.00124 -0.00281
O9 0.00103 0.00178 0.00001
O10 0.00128 0.00255 0.01405
O11 -0.00640 -0.00736 -0.00717
O12 -0.00037 -0.00187 0.00111
O13 -0.01217 0.02633 -0.00383
O14 0.00610 0.00483 -0.00417
O15 0.00028 -0.00093 0.00077
O16 0.00108 -0.00011 -0.00090
O17 0.00031 0.00018 -0.00094
O18 0.00168 0.00045 0.00057
O19 -0.00570 -0.00038 0.00314
O20 0.04729 -0.11381 -0.05376
O21 0.00052 0.00130 -0.00041
O22 0.00461 0.03461 0.00718
O23 0.01677 0.00550 0.01274
O24 0.00077 0.00045 0.00100
O25 -0.00076 0.00078 -0.00123
O26 -0.00128 -0.00131 0.00423
O27 -0.01538 0.00007 0.00062
O28 0.00299 -0.00098 -0.00051
Sr1 0.00021 -0.00292 0.00097
Sr2 -0.00147 -0.00016 -0.00333
Sr3 0.00020 0.00062 -0.00094
Mo1 0.00787 0.00689 0.00096
Mo2 -0.00161 -0.00416 0.00352
Mo3 -0.00114 -0.01886 0.00482
Mo4 -0.00153 -0.00347 -0.00919
Mo5 -0.00163 0.00160 -0.00237
Mo6 -0.01145 0.01830 0.02035
Mo7 -0.01006 0.03403 0.00349
Sn1 -0.03131 0.02226 0.01801
Sn2 0.00216 -0.00966 0.00577

O20 moved by 0.00265 -0.01476 0.00000; energy -73428.580987
O1 0.00008 0.00054 0.00021
O2 -0.01093 -0.01204 -0.00543
O3 0.00140 0.00795 0.01573
O4 0.00190 -0.00216 -0.00150
O5 -0.00107 -0.00133 0.00048
O6 -0.00020 -0.00131 0.00007
O7 0.00448 0.00391 0.00403
O8 -0.00285 -0.00075 0.00276
O9 -0.00088 -0.00260 0.00077
O10 -0.00107 -0.00218 -0.01333
O11 0.00633 0.00632 0.00553
O12 0.00063 0.00111 -0.00069
O13 0.01319 -0.02553 0.00311
O14 -0.00569 -0.00387 0.00384
O15 0.00060 -0.00027 -0.00051
O16 0.00006 0.00020 -0.00049
O17 -0.00049 -0.00041 0.00032
O18 -0.00101 -0.00024 -0.00066
O19 0.00514 -0.00065 -0.00314
O20 -0.04483 0.11415 0.05075
O21 -0.00032 -0.00225 0.00023
O22 -0.00516 -0.03495 -0.00857
O23 -0.01696 -0.00555 -0.01244
O24 -0.00013 0.00005 -0.00016
O25 0.00031 -0.00091 0.00072
O26 0.00047 0.00081 -0.00326
O27 0.01779 -0.00117 -0.00357
O28 -0.00318 0.00064 -0.00006
Sr1 -0.00008 0.00289 -0.00065
Sr2 0.00139 0.00016 0.00252
Sr3 0.00053 -0.00021 0.00001
Mo1 -0.00932 -0.00362 0.00178
Mo2 0.00233 0.00156 -0.00240
Mo3 0.00034 0.01843 -0.00318
Mo4 0.00040 0.00413 0.00767
Mo5 -0.00033 0.00005 0.00102
Mo6 0.01185 -0.01539 -0.01806
Mo7 0.00837 -0.03277 -0.00276
Sn1 0.03011 -0.02217 -0.01495
Sn2 -0.00319 0.00944 -0.00569

O20 moved by -0.00002 -0.00522 0.01406; energy -73428.580323
O1 0.00262 -0.00155 0.00344
O2 0.03430 0.02272 0.02437
O3 0.01131 -0.02463 0.03427
O4 -0.00362 0.00418 0.00433
O5 0.00217 0.00034 0.00148
O6 -0.00225 -0.00197 -0.00675
O7 0.01655 -0.00034 0.01695
O8 -0.00456 -0.00309 -0.00318
O9 0.00019 -0.00183 0.00218
O10 0.00127 0.00949 0.02994
O11 0.01199 -0.00090 -0.00762
O12 -0.00022 -0.00030 -0.00016
O13 0.00295 0.00398 -0.01103
O14 -0.00949 -0.02334 0.00160
O15 0.00033 -0.00154 0.00256
O16 0.00043 -0.00025 0.00004
O17 0.00131 -0.00011 -0.00241
O18 0.00265 0.00154 0.00192
O19 -0.02076 0.00521 0.00721
O20 0.00204 -0.00829 -0.22329
O21 -0.00046 -0.00196 0.00002
O22 0.00221 0.01060 -0.01501
O23 0.00667 0.01120 0.00280
O24 0.00259 0.00135 0.00452
O25 -0.00282 -0.00100 -0.00233
O26 -0.00179 -0.00382 0.00814
O27 0.00855 -0.00393 -0.01894
O28 0.02363 -0.00032 -0.00411
Sr1 -0.00069 -0.00030 0.00187
Sr2 -0.00346 -0.00038 -0.01001
Sr3 0.00238 0.00305 -0.00990
Mo1 0.00317 0.00171 0.01840
Mo2 0.00276 0.00089 0.00560
Mo3 -0.00582 0.01373 0.01420
Mo4 -0.00095 -0.00947 -0.02277
Mo5 -0.00515 0.00185 -0.00775
Mo6 -0.01943 -0.01585 0.08687
Mo7 -0.03710 -0.00245 0.03615
Sn1 -0.01780 0.00457 0.02969
Sn2 -0.00567 0.01120 0.00671

O20 moved by 0.00002 0.00522 -0.01406; energy -73428.580331
O1 -0.00282 0.00203 -0.00251
O2 -0.03639 -0.02328 -0.02561
O3 -0.01111 0.02405 -0.03520
O4 0.00390 -0.00478 -0.00477
O5 -0.00102 0.00059 0.00032
O6 0.00161 0.00183 0.00490
O7 -0.01668 -0.00083 -0.01498
O8 0.00491 0.00360 0.00317
O9 0.00001 0.00103 -0.00147
O10 -0.00118 -0.00905 -0.02913
O11 -0.01196 -0.00011 0.00629
O12 0.00047 -0.00049 0.00066
O13 -0.00144 -0.00388 0.01034
O14 0.00985 0.02419 -0.00199
O15 0.00054 0.00032 -0.00231
O16 0.00073 0.00037 -0.00135
O17 -0.00151 -0.00011 0.00185
O18 -0.00195 -0.00131 -0.00204
O19 0.02074 -0.00643 -0.00737
O20 0.00000 0.01040 0.22803
O21 0.00063 0.00098 -0.00028
O22 -0.00259 -0.01012 0.01421
O23 -0.00720 -0.01131 -0.00292
O24 -0.00195 -0.00086 -0.00371
O25 0.00235 0.00090 0.00188
O26 0.00098 0.00330 -0.00716
O27 -0.00661 0.00291 0.01621
O28 -0.02367 0.00002 0.00357
Sr1 0.00083 0.00028 -0.00151
Sr2 0.00342 0.00037 0.00934
Sr3 -0.00170 -0.00266 0.00908
Mo1 -0.00478 0.00154 -0.01608
Mo2 -0.00207 -0.00350 -0.00468
Mo3 0.00490 -0.01391 -0.01245
Mo4 -0.00024 0.01022 0.02143
Mo5 0.00329 -0.00021 0.00634
Mo6 0.01970 0.01548 -0.09115
Mo7 0.03644 0.00379 -0.03479
Sn1 0.01679 -0.00374 -0.02710
Sn2 0.00480 -0.01162 -0.00707

O21 moved by 0.01500 0.00000 0.00000; energy -73428.578525
O1 0.00007 -0.00084 0.00013
O2 -0.00099 -0.00010 0.00065
O3 -0.00008 -0.00197 0.00160
O4 -0.00174 -0.00691 0.00373
O5 0.00092 0.00154 0.00483
O6 0.02754 0.00973 0.02546
O7 0.00643 0.01933 -0.00402
O8 0.00117 0.00570 -0.00320
O9 0.04301 0.02478 -0.02057
O10 -0.00370 -0.00390 -0.00572
O11 0.00376 -0.00079 0.00351
O12 0.00036 -0.00033 0.00092
O13 -0.00858 0.00972 0.00273
O14 0.02734 -0.04273 0.00578
O15 0.00028 0.00162 -0.00025
O16 0.00113 0.00194 0.00857
O17 0.00067 -0.00135 -0.00024
O18 0.00055 -0.00042 0.00160
O19 -0.00140 -0.00108 0.00094
O20 -0.00543 -0.00059 -0.00220
O21 -0.44494 -0.04475 -0.21158
O22 -0.01165 -0.00389 0.01069
O23 0.00395 -0.00728 -0.00263
O24 0.01017 0.00665 0.01063
O25 0.00249 -0.00117 -0.00271
O26 -0.00146 -0.00092 0.00442
O27 0.00471 0.00252 -0.01002
O28 0.01306 0.00039 0.00020
Sr1 0.00160 0.00165 0.00165
Sr2 -0.00209 -0.00141 0.00445
Sr3 0.00400 -0.00613 -0.01563
Mo1 -0.00656 -0.00072 0.00464
Mo2 -0.00718 -0.00938 -0.01482
Mo3 0.35405 0.03282 0.20024
Mo4 0.00067 0.00888 -0.00480
Mo5 -0.00512 -0.00535 -0.00884
Mo6 0.00135 0.00741 -0.00090
Mo7 -0.01256 -0.00575 0.01393
Sn1 0.00194 0.01463 0.00149
Sn2 0.00229 -0.00156 -0.00464

O21 moved by -0.01500 0.00000 0.00000; energy -73428.578410
O1 -0.00004 0.00124 0.00078
O2 -0.00008 0.00004 -0.00102
O3 0.00068 0.00054 -0.00138
O4 0.00196 0.00654 -0.00427
O5 0.00034 -0.00064 -0.00308
O6 -0.02872 -0.01009 -0.02793
O7 -0.00718 -0.02059 0.00576
O8 -0.00079 -0.00515 0.00309
O9 -0.04363 -0.02633 0.02183
O10 0.00393 0.00435 0.00644
O11 -0.00386 -0.00024 -0.00520
O12 -0.00010 -0.00042 -0.00053
O13 0.01023 -0.00928 -0.00321
O14 -0.02705 0.04464 -0.00615
O15 0.00061 -0.00280 0.00051
O16 -0.00001 -0.00187 -0.01008
O17 -0.00086 0.00112 -0.00039
O18 0.00002 0.00061 -0.00168
O19 0.00073 0.00002 -0.00089
O20 0.00638 0.00067 -0.00055
O21 0.46758 0.04709 0.23131
O22 0.01152 0.00424 -0.01156
O23 -0.00445 0.00698 0.00267
O24 -0.00944 -0.00606 -0.00961
O25 -0.00311 0.00104 0.00219
O26 0.00065 0.00043 -0.00348
O27 -0.00250 -0.00355 0.00700
O28 -0.01311 -0.00069 -0.00075
Sr1 0.00099 -0.00162 -0.00182
Sr2 0.00194 0.00141 -0.00529
Sr3 -0.00303 0.00664 0.01496
Mo1 0.00516 0.00401 -0.00174
Mo2 0.00799 0.00680 0.01621
Mo3 -0.37904 -0.03674 -0.21856
Mo4 -0.00167 -0.00834 0.00332
Mo5 0.00300 0.00695 0.00740
Mo6 -0.00063 -0.00499 0.00334
Mo7 0.01102 0.00715 -0.01324
Sn1 -0.00220 -0.01445 0.00109
Sn2 -0.00321 0.00130 0.00451

O21 moved by -0.00265 0.01476 0.00000; energy -73428.581341
O1 -0.00153 0.00065 0.00127
O2 -0.00074 -0.00010 -0.00093
O3 -0.00045 0.00043 0.00072
O4 0.00127 0.00424 -0.00694
O5 0.00176 0.00016 0.00186
O6 -0.00570 -0.00159 -0.00566
O7 0.00945 0.01774 -0.00144
O8 0.00060 0.00066 -0.00080
O9 0.00868 -0.00615 0.00828
O10 0.00048 0.00213 0.00057
O11 0.00036 0.00057 -0.00087
O12 0.00018 -0.00035 -0.00006
O13 0.00731 0.01320 0.01664
O14 -0.02333 -0.00069 -0.01363
O15 0.00074 -0.00011 0.00013
O16 0.00170 0.00062 -0.00070
O17 -0.00017 0.00008 -0.00049
O18 -0.00049 0.00039 -0.00057
O19 -0.00040 -0.00039 -0.00037
O20 -0.00046 0.00158 -0.00227
O21 0.03371 -0.06761 0.01051
O22 0.00064 -0.00277 -0.00589
O23 -0.00504 0.00697 0.00192
O24 0.00016 -0.00107 -0.00082
O25 -0.00254 0.00009 0.00066
O26 -0.00022 0.00127 -0.00114
O27 0.00122 -0.00091 -0.00148
O28 0.00227 0.00043 -0.00066
Sr1 -0.00097 0.00297 -0.00014
Sr2 -0.00028 0.00029 0.00007
Sr3 -0.00046 0.00452 0.00412
Mo1 -0.00113 0.00128 0.00206
Mo2 0.00166 -0.00092 0.00224
Mo3 -0.02748 0.04567 -0.01469
Mo4 0.00078 -0.00586 0.00287
Mo5 -0.00062 0.00017 -0.00083
Mo6 0.00132 -0.00005 0.00331
Mo7 -0.00173 -0.00860 0.00520
Sn1 -0.00121 -0.01180 0.00275
Sn2 0.00068 0.00284 -0.00479

O21 moved by 0.00265 -0.01476 0.00000; energy -73428.581354
O1 0.00138 -0.00020 -0.00030
O2 -0.00036 0.00005 0.00055
O3 0.00105 -0.00187 -0.00049
O4 -0.00105 -0.00487 0.00667
O5 -0.00059 0.00076 -0.00011
O6 0.00530 0.00159 0.00411
O7 -0.00970 -0.01840 0.00309
O8 -0.00021 0.00002 0.00064
O9 -0.00844 0.00556 -0.00767
O10 -0.00030 -0.00176 0.00010
O11 -0.00049 -0.00164 -0.00080
O12 0.00007 -0.00041 0.00048
O13 -0.00607 -0.01298 -0.01770
O14 0.02338 0.00148 0.01307
O15 0.00013 -0.00110 0.00015
O16 -0.00055 -0.00051 -0.00057
O17 -0.00001 -0.00034 -0.00013
O18 0.00116 -0.00017 0.00050
O19 -0.00023 -0.00067 0.00045
O20 0.00138 -0.00148 -0.00053
O21 -0.03677 0.06638 -0.01292
O22 -0.00106 0.00303 0.00499
O23 0.00465 -0.00718 -0.00190
O24 0.00048 0.00156 0.00164
O25 0.00207 -0.00021 -0.00116
O26 -0.00061 -0.00180 0.00219
O27 0.00102 -0.00021 -0.00150
O28 -0.00222 -0.00075 0.00009
Sr1 0.00082 -0.00298 0.00051
Sr2 0.00018 -0.00031 -0.00083
Sr3 0.00119 -0.00412 -0.00495
Mo1 -0.00027 0.00203 0.00078
Mo2 -0.00101 -0.00190 -0.00134
Mo3 0.03012 -0.04614 0.01851
Mo4 -0.00190 0.00658 -0.00451
Mo5 -0.00130 0.00146 -0.00058
Mo6 -0.00061 0.00250 -0.00084
Mo7 -0.00007 0.00985 -0.00427
Sn1 0.00109 0.01229 -0.00012
Sn2 -0.00166 -0.00314 0.00472

O21 moved by -0.00002 -0.00522 0.01406; energy -73428.580517
O1 -0.00388 0.00066 0.00224
O2 0.00009 -0.00063 0.00349
O3 0.00010 -0.00392 0.00282
O4 -0.00089 -0.01736 0.01323
O5 0.00181 0.00192 0.00560
O6 0.00891 0.00464 0.00869
O7 0.00162 0.00240 -0.00515
O8 0.00058 0.00141 -0.00073
O9 -0.00589 0.00947 -0.02949
O10 -0.00299 -0.00300 -0.00671
O11 0.00208 -0.00013 0.00135
O12 -0.00013 -0.00166 0.00271
O13 0.00115 0.01289 0.00230
O14 0.01441 -0.01802 -0.00290
O15 0.00015 0.00049 0.00005
O16 0.00328 0.00252 0.00799
O17 0.00011 0.00001 0.00044
O18 0.00265 0.00050 0.00104
O19 -0.00170 -0.00137 0.00217
O20 -0.00177 -0.00127 -0.00116
O21 -0.18716 0.00115 -0.19514
O22 0.00234 -0.00457 0.02520
O23 0.00166 -0.00239 -0.00174
O24 0.00727 0.00358 0.00391
O25 -0.00212 0.00061 0.00083
O26 -0.00215 -0.00164 0.00715
O27 0.00141 -0.00153 -0.00224
O28 0.00492 0.00017 -0.00072
Sr1 -0.01852 -0.00168 0.00855
Sr2 0.00008 -0.00009 0.00002
Sr3 -0.00066 -0.00225 -0.00091
Mo1 -0.00226 0.00213 -0.00194
Mo2 -0.00195 -0.00616 -0.01072
Mo3 0.18421 0.00007 0.17565
Mo4 -0.00437 0.01248 -0.00478
Mo5 -0.00089 -0.00315 -0.00791
Mo6 0.00030 0.01226 -0.00610
Mo7 -0.00492 0.00057 0.00657
Sn1 0.00098 0.00555 0.00652
Sn2 0.00213 -0.00467 -0.01019

O21 moved by 0.00002 0.00522 -0.01406; energy -73428.580519
O1 0.00368 -0.00019 -0.00125
O2 -0.00117 0.00062 -0.00389
O3 0.00048 0.00251 -0.00255
O4 0.00109 0.01637 -0.01319
O5 -0.00064 -0.00101 -0.00381
O6 -0.00936 -0.00465 -0.01033
O7 -0.00224 -0.00367 0.00674
O8 -0.00020 -0.00079 0.00062
O9 0.00608 -0.01045 0.03062
O10 0.00312 0.00334 0.00723
O11 -0.00220 -0.00093 -0.00296
O12 0.00037 0.00088 -0.00224
O13 0.00025 -0.01249 -0.00287
O14 -0.01383 0.01875 0.00264
O15 0.00072 -0.00169 0.00022
O16 -0.00209 -0.00238 -0.00919
O17 -0.00029 -0.00025 -0.00104
O18 -0.00194 -0.00027 -0.00111
O19 0.00111 0.00033 -0.00209
O20 0.00271 0.00140 -0.00155
O21 0.19456 -0.00006 0.19484
O22 -0.00283 0.00498 -0.02679
O23 -0.00216 0.00226 0.00179
O24 -0.00656 -0.00305 -0.00307
O25 0.00164 -0.00073 -0.00129
O26 0.00131 0.00111 -0.00608
O27 0.00080 0.00042 -0.00065
O28 -0.00494 -0.00051 0.00015
Sr1 0.01872 0.00161 -0.00805
Sr2 -0.00016 0.00010 -0.00082
Sr3 0.00138 0.00297 0.00069
Mo1 0.00084 0.00118 0.00463
Mo2 0.00261 0.00338 0.01154
Mo3 -0.19247 -0.00231 -0.17545
Mo4 0.00319 -0.01168 0.00328
Mo5 -0.00101 0.00476 0.00647
Mo6 0.00038 -0.01001 0.00852
Mo7 0.00324 0.00069 -0.00578
Sn1 -0.00108 -0.00504 -0.00389
Sn2 -0.00310 0.00450 0.00999

O22 moved by 0.01500 0.00000 0.00000; energy -73428.581120
O1 -0.00011 -0.00011 -0.00043
O2 -0.00506 -0.00995 0.00942
O3 -0.00111 0.00420 0.00044
O4 -0.00185 0.00190 -0.00083
O5 0.00273 0.00373 0.00249
O6 0.03045 0.01760 0.00386
O7 -0.00035 -0.00114 0.00104
O8 0.00103 0.00012 0.00089
O9 0.01212 0.00770 -0.00563
O10 -0.00091 -0.00084 -0.00182
O11 0.00500 -0.00372 0.00173
O12 0.00112 0.00041 -0.00040
O13 -0.00567 0.00103 0.00383
O14 0.00563 -0.00673 -0.01056
O15 0.00022 -0.00080 -0.00003
O16 0.00191 0.00013 0.00113
O17 0.00115 0.00000 -0.00036
O18 0.00148 0.00042 -0.00044
O19 0.00217 0.01148 -0.00777
O20 -0.00443 0.00407 0.00265
O21 -0.01147 -0.00168 0.00212
O22 -0.10234 0.01550 0.03067
O23 0.00027 0.00118 0.00042
O24 0.00032 0.00002 -0.00038
O25 0.03458 -0.01527 -0.00496
O26 0.00072 0.00187 -0.00851
O27 0.00505 0.00257 -0.00111
O28 0.00155 0.00003 0.00049
Sr1 -0.00430 0.00081 -0.00306
Sr2 -0.00067 -0.00074 0.00218
Sr3 0.00030 0.00075 0.00181
Mo1 -0.01064 -0.00094 0.00049
Mo2 -0.02503 -0.00463 -0.00773
Mo3 0.01911 -0.01178 -0.00559
Mo4 0.00053 -0.00375 0.00498
Mo5 -0.00061 0.00116 0.00067
Mo6 0.03288 -0.00877 0.00060
Mo7 -0.00254 -0.00244 -0.00271
Sn1 0.00169 0.00604 0.00022
Sn2 0.01508 -0.00947 -0.00980

O22 moved by -0.01500 0.00000 0.00000; energy -73428.581124
O1 0.00000 0.00055 0.00141
O2 0.00409 0.00984 -0.00976
O3 0.00174 -0.00580 -0.00021
O4 0.00211 -0.00248 0.00044
O5 -0.00143 -0.00285 -0.00077
O6 -0.03178 -0.01812 -0.00564
O7 -0.00025 -0.00004 0.00057
O8 -0.00065 0.00040 -0.00098
O9 -0.01201 -0.00851 0.00636
O10 0.00110 0.00125 0.00247
O11 -0.00515 0.00275 -0.00339
O12 -0.00086 -0.00117 0.00080
O13 0.00709 -0.00051 -0.00466
O14 -0.00514 0.00771 0.01041
O15 0.00066 -0.00038 0.00030
O16 -0.00076 -0.00006 -0.00262
O17 -0.00132 -0.00023 -0.00027
O18 -0.00083 -0.00020 0.00035
O19 -0.00281 -0.01234 0.00768
O20 0.00536 -0.00407 -0.00547
O21 0.01169 0.00075 -0.00247
O22 0.10222 -0.01471 -0.03260
O23 -0.00077 -0.00135 -0.00036
O24 0.00034 0.00049 0.00122
O25 -0.03459 0.01477 0.00437
O26 -0.00154 -0.00239 0.00945
O27 -0.00276 -0.00360 -0.00181
O28 -0.00157 -0.00034 -0.00104
Sr1 0.00442 -0.00083 0.00332
Sr2 0.00056 0.00074 -0.00298
Sr3 0.00045 -0.00033 -0.00273
Mo1 0.00921 0.00424 0.00237
Mo2 0.02567 0.00206 0.00904
Mo3 -0.02010 0.01134 0.00808
Mo4 -0.00164 0.00440 -0.00652
Mo5 -0.00141 0.00046 -0.00207
Mo6 -0.03204 0.01115 0.00202
Mo7 0.00092 0.00368 0.00347
Sn1 -0.00187 -0.00569 0.00238
Sn2 -0.01639 0.00941 0.00984

O22 moved by -0.00265 0.01476 0.00000; energy -73428.580225
O1 -0.00209 0.00244 -0.00059
O2 -0.01051 0.00784 -0.02808
O3 -0.01020 0.04435 0.00058
O4 0.00181 -0.00204 -0.00376
O5 0.00628 0.00918 0.01326
O6 0.00978 0.00004 0.00023
O7 0.00107 -0.00056 0.00194
O8 0.00075 0.00934 -0.00159
O9 0.00386 0.00819 -0.00251
O10 -0.00188 0.00040 -0.00274
O11 -0.01080 0.00841 0.00330
O12 0.00189 0.00303 -0.00182
O13 0.00361 0.05863 -0.02538
O14 -0.00084 -0.01005 0.01037
O15 0.00042 -0.00211 0.00072
O16 0.00358 0.00140 0.00406
O17 0.00046 -0.00444 0.00044
O18 -0.00085 -0.00067 -0.00076
O19 0.02243 0.00677 -0.01043
O20 0.00372 0.03496 0.02218
O21 -0.00194 -0.00385 -0.00706
O22 0.03155 -0.21886 -0.00128
O23 0.00088 0.00350 0.00129
O24 0.00128 0.00164 0.00009
O25 -0.02420 0.00958 0.00563
O26 -0.00137 -0.00259 0.00572
O27 0.00163 0.00028 0.00335
O28 0.00992 0.00344 -0.00002
Sr1 0.00057 0.00217 0.00086
Sr2 0.00120 -0.00031 0.00672
Sr3 -0.00014 -0.00106 0.00367
Mo1 -0.00566 -0.00064 -0.00390
Mo2 0.00092 -0.00723 -0.00717
Mo3 -0.01577 0.02425 0.00399
Mo4 -0.00092 0.00801 0.00348
Mo5 -0.00045 -0.00546 -0.00735
Mo6 -0.00138 -0.03433 -0.00304
Mo7 -0.01636 -0.00643 -0.00616
Sn1 0.00929 -0.01888 -0.00500
Sn2 -0.01157 0.07165 0.02676

O22 moved by 0.00265 -0.01476 0.00000; energy -73428.580188
O1 0.00195 -0.00197 0.00151
O2 0.00901 -0.00811 0.02701
O3 0.01063 -0.04481 -0.00037
O4 -0.00156 0.00148 0.00328
O5 -0.00525 -0.00824 -0.01157
O6 -0.01003 0.00013 -0.00196
O7 -0.00167 -0.00068 -0.00029
O8 -0.00038 -0.00860 0.00147
O9 -0.00303 -0.00847 0.00296
O10 0.00209 -0.00001 0.00349
O11 0.01033 -0.00935 -0.00495
O12 -0.00159 -0.00375 0.00222
O13 -0.00243 -0.05952 0.02556
O14 0.00131 0.01066 -0.01056
O15 0.00045 0.00090 -0.00045
O16 -0.00242 -0.00128 -0.00533
O17 -0.00062 0.00408 -0.00105
O18 0.00151 0.00087 0.00064
O19 -0.02224 -0.00778 0.01021
O20 -0.00250 -0.03396 -0.02427
O21 0.00197 0.00296 0.00646
O22 -0.03420 0.22524 0.00757
O23 -0.00134 -0.00353 -0.00118
O24 -0.00065 -0.00115 0.00070
O25 0.02402 -0.00963 -0.00608
O26 0.00054 0.00208 -0.00466
O27 0.00052 -0.00145 -0.00611
O28 -0.00999 -0.00376 -0.00050
Sr1 -0.00038 -0.00216 -0.00052
Sr2 -0.00127 0.00029 -0.00730
Sr3 0.00088 0.00148 -0.00444
Mo1 0.00416 0.00400 0.00647
Mo2 -0.00039 0.00434 0.00795
Mo3 0.01403 -0.02524 -0.00221
Mo4 -0.00022 -0.00729 -0.00497
Mo5 -0.00145 0.00705 0.00600
Mo6 0.00215 0.03912 0.00377
Mo7 0.01449 0.00762 0.00681
Sn1 -0.00929 0.01945 0.00741
Sn2 0.01288 -0.08102 -0.03269

O22 moved by -0.00002 -0.00522 0.01406; energy -73428.580228
O1 -0.00011 0.00071 0.00439
O2 0.01070 -0.02759 0.03514
O3 0.00917 -0.04068 -0.00176
O4 0.00185 -0.00383 0.00527
O5 0.01046 0.00633 0.00487
O6 -0.01866 -0.00884 -0.01556
O7 -0.00057 0.00098 0.00070
O8 0.00001 -0.00186 -0.00304
O9 -0.03482 -0.03036 0.02382
O10 0.00415 0.00331 0.01069
O11 0.00246 -0.00652 -0.01117
O12 -0.00130 -0.00039 0.00033
O13 0.00248 -0.04771 0.00136
O14 -0.01511 0.02435 0.00918
O15 0.00106 -0.00070 0.00203
O16 0.00141 -0.00017 -0.00252
O17 -0.00077 0.00044 -0.00207
O18 -0.00132 -0.00017 0.00164
O19 -0.02226 -0.01531 0.01106
O20 0.00175 -0.00469 -0.02165
O21 0.01220 -0.00255 0.02735
O22 0.02596 0.07807 -0.20736
O23 -0.00081 -0.00356 -0.00124
O24 0.00257 0.00313 0.00579
O25 -0.00892 0.00140 -0.00577
O26 -0.00407 -0.00481 0.01840
O27 0.00302 -0.00091 -0.01169
O28 -0.00919 -0.00329 -0.00199
Sr1 -0.00033 -0.00167 0.00290
Sr2 -0.00106 0.00194 -0.01438
Sr3 0.00047 -0.00118 -0.01144
Mo1 0.00905 0.00440 0.01659
Mo2 0.00708 0.00283 0.01663
Mo3 0.02567 0.01500 0.04942
Mo4 -0.00181 0.00499 -0.01992
Mo5 -0.00486 -0.00246 -0.01258
Mo6 0.00030 0.05170 0.04532
Mo7 0.00709 0.00577 0.00962
Sn1 -0.00583 0.00133 0.00733
Sn2 -0.00715 0.00255 0.03433

O22 moved by 0.00002 0.00522 -0.01406; energy -73428.580263
O1 -0.00011 -0.00017 -0.00335
O2 -0.01247 0.02826 -0.03677
O3 -0.00862 0.03978 0.00183
O4 -0.00153 0.00314 -0.00563
O5 -0.00908 -0.00519 -0.00275
O6 0.01815 0.00877 0.01339
O7 -0.00001 -0.00212 0.00086
O8 0.00037 0.00262 0.00287
O9 0.03405 0.02858 -0.02231
O10 -0.00394 -0.00288 -0.00999
O11 -0.00258 0.00540 0.00946
O12 0.00156 -0.00034 0.00013
O13 -0.00100 0.04729 -0.00245
O14 0.01513 -0.02284 -0.00929
O15 -0.00019 -0.00056 -0.00171
O16 -0.00018 0.00032 0.00135
O17 0.00060 -0.00076 0.00147
O18 0.00197 0.00038 -0.00171
O19 0.02223 0.01462 -0.01124
O20 -0.00073 0.00448 0.01868
O21 -0.01151 0.00153 -0.02670
O22 -0.02324 -0.07942 0.20172
O23 0.00030 0.00339 0.00125
O24 -0.00186 -0.00253 -0.00485
O25 0.00773 -0.00127 0.00538
O26 0.00322 0.00416 -0.01718
O27 -0.00087 -0.00025 0.00873
O28 0.00900 0.00295 0.00139
Sr1 0.00052 0.00164 -0.00238
Sr2 0.00104 -0.00189 0.01346
Sr3 0.00021 0.00150 0.01037
Mo1 -0.01056 -0.00109 -0.01395
Mo2 -0.00629 -0.00570 -0.01569
Mo3 -0.02861 -0.01621 -0.04119
Mo4 0.00063 -0.00411 0.01824
Mo5 0.00294 0.00390 0.01077
Mo6 0.00039 -0.04621 -0.04455
Mo7 -0.00862 -0.00451 -0.00861
Sn1 0.00556 -0.00113 -0.00454
Sn2 0.00639 -0.00355 -0.03448

O23 moved by 0.01500 0.00000 0.00000; energy -73428.580821
O1 0.00071 0.00014 0.00047
O2 0.00148 0.00114 0.00038
O3 0.00078 -0.00137 0.00112
O4 0.00094 -0.00153 -0.00066
O5 0.00159 0.00091 0.00153
O6 0.00114 0.00016 -0.00193
O7 -0.01296 -0.00702 0.02152
O8 0.00055 0.00274 -0.00822
O9 0.00405 0.00161 -0.00067
O10 0.00556 0.00505 -0.00591
O11 0.00266 -0.00039 -0.00180
O12 0.00009 0.00208 -0.00293
O13 0.00737 -0.00064 0.00065
O14 0.00363 -0.00308 -0.00022
O15 0.00131 -0.00042 0.00081
O16 0.00064 0.00019 -0.00065
O17 0.00013 -0.00202 -0.00157
O18 -0.00173 0.00180 -0.00313
O19 -0.00326 -0.00042 -0.00034
O20 0.00634 0.01815 0.01270
O21 0.00428 -0.00462 0.00039
O22 0.00033 0.00139 -0.00067
O23 -0.14180 0.18493 0.04042
O24 0.00068 -0.00048 0.00025
O25 -0.00526 -0.00101 0.00426
O26 -0.00020 0.00109 -0.00081
O27 0.01132 -0.01052 -0.02060
O28 0.03403 -0.01792 -0.00334
Sr1 0.00242 0.02032 -0.00009
Sr2 -0.00061 -0.00043 -0.00129
Sr3 0.00202 0.00206 -0.00196
Mo1 -0.00223 -0.00139 0.01240
Mo2 0.00592 -0.00477 0.00091
Mo3 -0.00975 0.00259 0.00243
Mo4 -0.00106 -0.00126 0.00670
Mo5 -0.00268 -0.00015 -0.00153
Mo6 -0.00228 -0.00172 -0.00539
Mo7 0.10795 -0.17973 -0.04290
Sn1 -0.02228 -0.00601 0.00154
Sn2 -0.00183 0.00055 -0.00183

O23 moved by -0.01500 0.00000 0.00000; energy -73428.580821
O1 -0.00085 0.00031 0.00051
O2 -0.00259 -0.00120 -0.00078
O3 -0.00019 -0.00005 -0.00090
O4 -0.00069 0.00096 0.00028
O5 -0.00042 -0.00001 0.00021
O6 -0.00186 -0.00029 -0.00001
O7 0.01234 0.00600 -0.01975
O8 -0.00023 -0.00219 0.00813
O9 -0.00384 -0.00243 0.00147
O10 -0.00547 -0.00478 0.00680
O11 -0.00285 -0.00069 0.00011
O12 0.00015 -0.00287 0.00338
O13 -0.00614 0.00102 -0.00146
O14 -0.00306 0.00394 -0.00017
O15 -0.00044 -0.00079 -0.00054
O16 0.00051 -0.00010 -0.00071
O17 -0.00032 0.00180 0.00097
O18 0.00247 -0.00158 0.00301
O19 0.00269 -0.00064 0.00043
O20 -0.00531 -0.01821 -0.01560
O21 -0.00412 0.00372 -0.00061
O22 -0.00071 -0.00105 -0.00040
O23 0.14286 -0.18041 -0.03930
O24 -0.00005 0.00097 0.00056
O25 0.00480 0.00088 -0.00471
O26 -0.00062 -0.00162 0.00184
O27 -0.00914 0.00958 0.01800
O28 -0.03336 0.01706 0.00277
Sr1 -0.00247 -0.02060 0.00043
Sr2 0.00054 0.00043 0.00050
Sr3 -0.00131 -0.00166 0.00104
Mo1 0.00094 0.00477 -0.00978
Mo2 -0.00514 0.00214 0.00012
Mo3 0.00892 -0.00292 -0.00074
Mo4 -0.00013 0.00191 -0.00837
Mo5 0.00076 0.00183 0.00015
Mo6 0.00299 0.00407 0.00786
Mo7 -0.11167 0.17692 0.04231
Sn1 0.02220 0.00658 0.00113
Sn2 0.00082 -0.00080 0.00183

O23 moved by -0.00265 0.01476 0.00000; energy -73428.577482
O1 0.00050 -0.00040 0.00112
O2 0.00026 0.00128 0.00137
O3 0.00033 -0.00458 0.00133
O4 -0.00077 0.00080 0.00149
O5 0.00138 -0.00053 -0.00019
O6 0.00235 0.00090 -0.01035
O7 0.01009 0.04141 -0.03495
O8 0.00067 -0.01265 0.00633
O9 0.01033 0.00057 -0.00121
O10 -0.00256 -0.00557 -0.00377
O11 -0.00254 -0.00030 0.00212
O12 0.00028 -0.00601 0.00732
O13 -0.00450 -0.00453 -0.00081
O14 -0.00240 0.01105 -0.00062
O15 -0.00016 0.00068 -0.00173
O16 0.00069 -0.00090 -0.00434
O17 -0.00119 0.00495 0.00178
O18 -0.00481 -0.00596 0.00740
O19 0.00234 -0.00095 0.00208
O20 0.01903 0.00608 0.01141
O21 -0.00776 0.00608 -0.00051
O22 0.00097 0.00371 -0.00278
O23 0.19534 -0.55568 -0.08425
O24 0.00016 0.00567 0.00671
O25 0.00277 0.00187 -0.01254
O26 -0.00103 -0.00157 0.00145
O27 -0.02038 0.03689 0.04282
O28 -0.05291 -0.00702 -0.00305
Sr1 0.00877 0.02100 0.00367
Sr2 -0.00312 0.00105 -0.00631
Sr3 -0.00148 -0.00419 0.00221
Mo1 0.00501 0.01113 -0.02464
Mo2 -0.00725 0.00652 0.01766
Mo3 0.00063 -0.00911 0.00773
Mo4 0.00703 0.00832 -0.00447
Mo5 -0.00253 0.00078 -0.00202
Mo6 -0.00106 -0.00224 -0.00529
Mo7 -0.17722 0.44435 0.07324
Sn1 0.02185 0.00554 0.00209
Sn2 0.00291 0.00155 0.00249

O23 moved by 0.00265 -0.01476 0.00000; energy -73428.577294
O1 -0.00059 0.00084 -0.00014
O2 -0.00130 -0.00129 -0.00176
O3 0.00029 0.00316 -0.00107
O4 0.00107 -0.00147 -0.00187
O5 -0.00020 0.00144 0.00197
O6 -0.00302 -0.00113 0.00836
O7 -0.01107 -0.04341 0.03752
O8 -0.00047 0.01332 -0.00612
O9 -0.01021 -0.00147 0.00201
O10 0.00293 0.00606 0.00434
O11 0.00252 -0.00073 -0.00379
O12 -0.00004 0.00534 -0.00700
O13 0.00596 0.00482 0.00007
O14 0.00304 -0.01014 0.00023
O15 0.00105 -0.00180 0.00198
O16 0.00045 0.00101 0.00302
O17 0.00103 -0.00525 -0.00245
O18 0.00563 0.00618 -0.00773
O19 -0.00304 -0.00008 -0.00205
O20 -0.01816 -0.00559 -0.01400
O21 0.00776 -0.00702 0.00025
O22 -0.00135 -0.00333 0.00169
O23 -0.21466 0.59064 0.09319
O24 0.00055 -0.00509 -0.00569
O25 -0.00330 -0.00205 0.01198
O26 0.00021 0.00112 -0.00051
O27 0.02292 -0.03866 -0.04705
O28 0.05376 0.00736 0.00273
Sr1 -0.00808 -0.01735 -0.00322
Sr2 0.00308 -0.00098 0.00560
Sr3 0.00226 0.00461 -0.00322
Mo1 -0.00655 -0.00807 0.02794
Mo2 0.00803 -0.00884 -0.01671
Mo3 -0.00147 0.00898 -0.00593
Mo4 -0.00837 -0.00765 0.00313
Mo5 0.00049 0.00068 0.00051
Mo6 0.00167 0.00445 0.00757
Mo7 0.19356 -0.48161 -0.08166
Sn1 -0.02247 -0.00524 0.00041
Sn2 -0.00394 -0.00176 -0.00252

O23 moved by -0.00002 -0.00522 0.01406; energy -73428.581255
O1 -0.00056 0.00073 0.00062
O2 0.00047 0.00038 0.00087
O3 0.00073 0.00031 0.00085
O4 -0.00070 0.00128 -0.00008
O5 -0.00140 0.00086 0.00310
O6 -0.00324 -0.00266 0.00130
O7 0.00925 -0.02555 -0.00672
O8 -0.00755 0.00700 0.01113
O9 -0.00008 0.00061 -0.00126
O10 -0.00251 -0.00174 0.00085
O11 0.00164 -0.00032 -0.00195
O12 -0.00047 0.00224 -0.00173
O13 0.00334 0.00096 -0.00147
O14 0.00089 -0.00196 -0.00058
O15 0.00018 -0.00217 0.00140
O16 0.00009 0.00095 0.00401
O17 0.00054 -0.00229 -0.00063
O18 -0.00587 -0.00198 0.01114
O19 -0.00191 0.00027 0.00016
O20 0.00433 0.01076 0.00135
O21 0.00008 -0.00115 -0.00128
O22 -0.00027 0.00009 -0.00050
O23 -0.02562 0.11171 -0.04853
O24 0.00075 0.00050 -0.00043
O25 -0.00085 -0.00349 0.00986
O26 -0.00083 -0.00280 0.00440
O27 0.01081 -0.01613 -0.02352
O28 0.01541 0.00026 -0.00494
Sr1 -0.00345 -0.01063 0.00118
Sr2 -0.00173 -0.00127 -0.00251
Sr3 0.00037 0.00052 -0.00188
Mo1 -0.00332 -0.00565 0.01279
Mo2 0.00664 0.00295 -0.01161
Mo3 0.00060 0.00206 0.00417
Mo4 0.00611 0.00184 -0.00415
Mo5 0.00073 0.00005 -0.00376
Mo6 -0.00075 -0.00077 -0.00317
Mo7 0.00752 -0.06518 0.04927
Sn1 -0.00650 -0.00107 0.00573
Sn2 -0.00288 0.00044 -0.00347

O23 moved by 0.00002 0.00522 -0.01406; energy -73428.581246
O1 0.00044 -0.00029 0.00036
O2 -0.00155 -0.00041 -0.00127
O3 -0.00013 -0.00177 -0.00061
O4 0.00096 -0.00187 -0.00030
O5 0.00262 0.00003 -0.00138
O6 0.00265 0.00258 -0.00324
O7 -0.00966 0.02383 0.00807
O8 0.00814 -0.00663 -0.01150
O9 0.00026 -0.00145 0.00202
O10 0.00264 0.00208 -0.00022
O11 -0.00178 -0.00073 0.00032
O12 0.00073 -0.00305 0.00218
O13 -0.00198 -0.00067 0.00076
O14 -0.00035 0.00288 0.00021
O15 0.00069 0.00098 -0.00115
O16 0.00107 -0.00086 -0.00543
O17 -0.00073 0.00208 0.00001
O18 0.00648 0.00213 -0.01087
O19 0.00130 -0.00133 -0.00008
O20 -0.00331 -0.01063 -0.00395
O21 0.00010 0.00021 0.00104
O22 -0.00011 0.00026 -0.00054
O23 0.02635 -0.11468 0.04910
O24 -0.00009 0.00001 0.00128
O25 0.00031 0.00350 -0.01071
O26 0.00000 0.00230 -0.00343
O27 -0.00868 0.01506 0.02093
O28 -0.01572 -0.00059 0.00432
Sr1 0.00360 0.01045 -0.00066
Sr2 0.00163 0.00127 0.00172
Sr3 0.00036 -0.00012 0.00097
Mo1 0.00197 0.00906 -0.01015
Mo2 -0.00604 -0.00565 0.01282
Mo3 -0.00154 -0.00233 -0.00250
Mo4 -0.00725 -0.00115 0.00269
Mo5 -0.00271 0.00160 0.00240
Mo6 0.00144 0.00310 0.00560
Mo7 -0.01051 0.06992 -0.04905
Sn1 0.00648 0.00153 -0.00319
Sn2 0.00194 -0.00067 0.00343

O24 moved by 0.01500 0.00000 0.00000; energy -73428.580247
O1 0.05389 0.00407 0.01975
O2 0.00101 0.00127 0.00166
O3 0.00301 -0.00297 0.00091
O4 0.00266 0.00421 -0.00033
O5 0.00375 0.00618 0.03210
O6 -0.00303 0.00050 0.00240
O7 0.00376 -0.01566 0.01611
O8 -0.00146 -0.00115 0.00234
O9 0.00172 0.00022 -0.00296
O10 0.00210 0.00076 0.00069
O11 -0.00002 -0.00045 0.00012
O12 -0.00626 -0.00679 0.00796
O13 0.00094 0.00016 0.00296
O14 0.00138 -0.00101 -0.00101
O15 -0.00164 0.02760 -0.00875
O16 -0.01000 -0.01015 -0.01586
O17 -0.00097 0.00018 0.00054
O18 0.00250 0.00343 -0.00110
O19 0.00115 -0.00060 -0.00091
O20 0.00223 0.00083 0.00134
O21 0.00985 0.00110 0.00780
O22 -0.00021 0.00114 0.00221
O23 0.00012 -0.00019 0.00043
O24 -0.21950 -0.10811 -0.13921
O25 -0.00219 0.00056 0.00045
O26 0.00355 0.00192 -0.00338
O27 -0.00076 -0.00080 0.00307
O28 -0.00645 -0.00042 -0.00194
Sr1 0.00399 -0.00151 -0.00910
Sr2 0.00522 0.00107 0.00036
Sr3 0.00096 -0.00413 -0.00069
Mo1 0.00271 0.00336 -0.00383
Mo2 0.01630 0.00023 -0.00151
Mo3 -0.00822 -0.00117 -0.00345
Mo4 -0.00886 -0.00626 0.00212
Mo5 0.15446 0.09709 0.10227
Mo6 -0.00297 0.00108 -0.00153
Mo7 0.00517 0.00609 -0.00878
Sn1 0.00047 0.00060 0.00065
Sn2 -0.01040 -0.00229 -0.00390

O24 moved by -0.01500 0.00000 0.00000; energy -73428.580243
O1 -0.05298 -0.00345 -0.01814
O2 -0.00213 -0.00132 -0.00207
O3 -0.00241 0.00149 -0.00060
O4 -0.00240 -0.00492 -0.00006
O5 -0.00239 -0.00526 -0.03012
O6 0.00231 -0.00065 -0.00430
O7 -0.00434 0.01459 -0.01462
O8 0.00185 0.00174 -0.00247
O9 -0.00159 -0.00107 0.00374
O10 -0.00192 -0.00035 -0.00007
O11 -0.00016 -0.00062 -0.00180
O12 0.00641 0.00614 -0.00789
O13 0.00044 0.00016 -0.00368
O14 -0.00086 0.00191 0.00065
O15 0.00243 -0.02865 0.00884
O16 0.01132 0.01021 0.01436
O17 0.00077 -0.00038 -0.00116
O18 -0.00174 -0.00315 0.00100
O19 -0.00174 -0.00045 0.00099
O20 -0.00128 -0.00072 -0.00409
O21 -0.00976 -0.00209 -0.00816
O22 -0.00019 -0.00082 -0.00325
O23 -0.00061 0.00008 -0.00037
O24 0.21895 0.10232 0.13255
O25 0.00171 -0.00067 -0.00093
O26 -0.00440 -0.00235 0.00441
O27 0.00301 -0.00034 -0.00602
O28 0.00644 0.00008 0.00141
Sr1 -0.00393 0.00146 0.00947
Sr2 -0.00511 -0.00128 -0.00108
Sr3 -0.00243 0.00499 0.00037
Mo1 -0.00414 -0.00012 0.00675
Mo2 -0.01554 -0.00293 0.00266
Mo3 0.00743 0.00093 0.00517
Mo4 0.00766 0.00693 -0.00362
Mo5 -0.15431 -0.08987 -0.09709
Mo6 0.00369 0.00133 0.00396
Mo7 -0.00691 -0.00483 0.00956
Sn1 -0.00057 -0.00012 0.00195
Sn2 0.00942 0.00203 0.00379

O24 moved by -0.00265 0.01476 0.00000; energy -73428.580843
O1 0.01013 -0.02498 -0.01220
O2 -0.00137 0.00061 -0.00099
O3 0.00152 -0.00443 0.00200
O4 0.00098 -0.00047 -0.00055
O5 0.00150 0.00535 0.02098
O6 0.00135 0.00410 0.00581
O7 -0.00613 0.00713 -0.00986
O8 0.00005 -0.00352 0.00173
O9 -0.00577 -0.00050 0.00500
O10 0.00187 0.00156 0.00170
O11 -0.00197 -0.00112 -0.00185
O12 -0.00495 -0.00024 -0.02129
O13 0.00069 0.00073 0.00245
O14 0.00058 -0.00147 -0.00031
O15 0.01176 0.02696 0.00639
O16 -0.00797 0.00671 0.02521
O17 -0.00131 0.00428 0.00076
O18 0.00922 0.00987 -0.00184
O19 0.00183 -0.00077 -0.00093
O20 -0.00005 0.00009 -0.00064
O21 0.00464 -0.00094 0.00191
O22 -0.00042 0.00134 0.00246
O23 -0.00101 0.00518 0.00215
O24 -0.06625 -0.15380 -0.10485
O25 -0.00438 0.00175 0.00189
O26 0.00197 0.00353 -0.00369
O27 0.00203 -0.00415 -0.00112
O28 0.00038 -0.00066 -0.00136
Sr1 0.00017 0.00246 -0.00428
Sr2 0.01303 -0.01375 0.00481
Sr3 -0.01589 0.00791 0.00646
Mo1 0.00014 -0.00118 0.00763
Mo2 0.00394 -0.00715 -0.01423
Mo3 -0.00101 0.00120 -0.00736
Mo4 -0.01341 -0.00837 0.00210
Mo5 0.07216 0.13494 0.08463
Mo6 -0.00069 0.00391 0.00058
Mo7 -0.00054 -0.00221 0.00214
Sn1 -0.00060 0.00168 0.00145
Sn2 -0.00622 -0.00157 -0.00287

O24 moved by 0.00265 -0.01476 0.00000; energy -73428.580841
O1 -0.01038 0.02525 0.01286
O2 0.00031 -0.00063 0.00065
O3 -0.00092 0.00304 -0.00180
O4 -0.00069 -0.00007 0.00017
O5 -0.00039 -0.00442 -0.01927
O6 -0.00204 -0.00426 -0.00772
O7 0.00538 -0.00824 0.01136
O8 0.00033 0.00412 -0.00185
O9 0.00604 -0.00031 -0.00436
O10 -0.00169 -0.00117 -0.00109
O11 0.00184 0.00006 0.00019
O12 0.00517 -0.00035 0.02169
O13 0.00070 -0.00041 -0.00320
O14 -0.00005 0.00238 -0.00004
O15 -0.01049 -0.02792 -0.00582
O16 0.00907 -0.00667 -0.02647
O17 0.00113 -0.00454 -0.00138
O18 -0.00870 -0.00983 0.00177
O19 -0.00244 -0.00027 0.00100
O20 0.00101 0.00003 -0.00212
O21 -0.00442 0.00001 -0.00211
O22 0.00004 -0.00102 -0.00353
O23 0.00054 -0.00537 -0.00211
O24 0.06359 0.15305 0.10183
O25 0.00389 -0.00188 -0.00238
O26 -0.00279 -0.00411 0.00475
O27 0.00019 0.00306 -0.00180
O28 -0.00042 0.00032 0.00081
Sr1 -0.00001 -0.00249 0.00470
Sr2 -0.01310 0.01363 -0.00563
Sr3 0.01636 -0.00766 -0.00735
Mo1 -0.00156 0.00447 -0.00482
Mo2 -0.00327 0.00449 0.01542
Mo3 0.00004 -0.00151 0.00911
Mo4 0.01236 0.00909 -0.00364
Mo5 -0.07062 -0.13193 -0.08222
Mo6 0.00138 -0.00162 0.00187
Mo7 -0.00114 0.00355 -0.00141
Sn1 0.00049 -0.00123 0.00113
Sn2 0.00529 0.00136 0.00282

O24 moved by -0.00002 -0.00522 0.01406; energy -73428.580615
O1 0.01742 -0.00488 -0.00607
O2 0.00090 0.00070 0.00138
O3 0.00089 -0.00162 0.00144
O4 0.00119 -0.00014 -0.00090
O5 0.00092 0.00203 0.00801
O6 0.00131 0.00435 0.00765
O7 0.00864 -0.01720 0.01427
O8 -0.00081 -0.00223 0.00443
O9 -0.00326 0.00075 0.00091
O10 0.00017 -0.00057 -0.00318
O11 0.00352 0.00021 0.00384
O12 0.00748 -0.01594 0.04097
O13 0.00022 0.00137 0.00219
O14 -0.00215 -0.00073 0.00192
O15 -0.00900 0.01495 -0.02407
O16 -0.00590 0.01378 0.02267
O17 0.00033 -0.00158 0.00031
O18 -0.00020 -0.00078 -0.00150
O19 -0.00169 -0.00110 0.00123
O20 0.00260 0.00091 0.00262
O21 0.00732 0.00011 0.00238
O22 -0.00086 -0.00075 0.00338
O23 -0.00014 0.00392 0.00058
O24 -0.09116 -0.06111 -0.20410
O25 -0.00305 0.00133 0.00348
O26 0.00045 0.00131 -0.00002
O27 -0.00319 -0.00245 0.01199
O28 -0.00543 -0.00067 -0.00052
Sr1 0.00205 0.00396 0.02179
Sr2 0.00110 -0.00068 0.00527
Sr3 -0.01163 0.00198 0.00856
Mo1 0.00266 0.00906 -0.02141
Mo2 -0.00047 -0.00497 -0.01856
Mo3 -0.00181 -0.00181 -0.00765
Mo4 -0.00299 -0.00099 0.00351
Mo5 0.08164 0.05236 0.13567
Mo6 -0.00118 0.00224 -0.00428
Mo7 0.00439 0.00472 -0.01243
Sn1 0.00206 0.00144 -0.00106
Sn2 -0.00231 -0.00134 -0.00471

O24 moved by 0.00002 0.00522 -0.01406; energy -73428.580598
O1 -0.01771 0.00534 0.00684
O2 -0.00201 -0.00076 -0.00181
O3 -0.00031 0.00026 -0.00128
O4 -0.00093 -0.00042 0.00051
O5 0.00028 -0.00119 -0.00673
O6 -0.00198 -0.00457 -0.00968
O7 -0.00950 0.01628 -0.01277
O8 0.00119 0.00286 -0.00458
O9 0.00346 -0.00158 -0.00013
O10 0.00004 0.00100 0.00392
O11 -0.00361 -0.00126 -0.00552
O12 -0.00685 0.01497 -0.03965
O13 0.00118 -0.00104 -0.00297
O14 0.00277 0.00159 -0.00231
O15 0.00971 -0.01607 0.02409
O16 0.00704 -0.01351 -0.02412
O17 -0.00049 0.00129 -0.00098
O18 0.00086 0.00100 0.00141
O19 0.00103 0.00006 -0.00119
O20 -0.00169 -0.00081 -0.00543
O21 -0.00720 -0.00108 -0.00259
O22 0.00047 0.00106 -0.00449
O23 -0.00036 -0.00413 -0.00051
O24 0.08978 0.05945 0.20572
O25 0.00259 -0.00150 -0.00405
O26 -0.00128 -0.00187 0.00102
O27 0.00541 0.00143 -0.01500
O28 0.00547 0.00036 -0.00001
Sr1 -0.00201 -0.00463 -0.02352
Sr2 -0.00112 0.00056 -0.00605
Sr3 0.01236 -0.00155 -0.00965
Mo1 -0.00409 -0.00585 0.02433
Mo2 0.00107 0.00238 0.01991
Mo3 0.00086 0.00160 0.00941
Mo4 0.00187 0.00165 -0.00511
Mo5 -0.08134 -0.04800 -0.13550
Mo6 0.00191 0.00006 0.00685
Mo7 -0.00608 -0.00351 0.01328
Sn1 -0.00225 -0.00103 0.00361
Sn2 0.00144 0.00113 0.00477

O25 moved by 0.01500 0.00000 0.00000; energy -73428.578242
O1 0.00672 -0.00398 -0.00104
O2 0.00455 0.00366 0.00413
O3 0.00592 0.03577 0.00716
O4 0.00272 -0.00340 -0.00033
O5 0.05298 -0.00096 -0.01943
O6 0.04508 0.02181 0.03764
O7 -0.00235 -0.00240 0.00183
O8 0.00485 -0.05496 0.01846
O9 0.00766 0.00089 -0.00118
O10 0.00132 0.00203 0.00214
O11 0.01084 -0.00056 0.00228
O12 0.00081 -0.00535 -0.00069
O13 0.02371 0.00605 -0.01441
O14 0.00601 -0.00066 -0.00054
O15 0.00271 0.00391 -0.00293
O16 -0.00307 -0.00833 -0.03468
O17 0.00356 0.01829 -0.00754
O18 -0.00594 -0.00078 -0.00005
O19 -0.01029 -0.00308 0.00053
O20 -0.00486 -0.00144 -0.00470
O21 0.00296 -0.00232 -0.00279
O22 0.03419 -0.01781 -0.01602
O23 -0.00532 0.00224 0.00014
O24 -0.00164 -0.00434 -0.00433
O25 -0.48869 0.06796 0.05095
O26 0.00633 -0.00890 0.02844
O27 -0.00333 -0.00732 0.00294
O28 0.00377 0.00037 0.00136
Sr1 0.01210 0.00109 0.00036
Sr2 -0.00208 0.00012 0.00079
Sr3 0.00553 0.00224 -0.00036
Mo1 0.00266 0.01620 -0.00119
Mo2 0.29627 -0.06836 -0.05943
Mo3 -0.03824 -0.00119 0.00892
Mo4 0.00130 0.00797 -0.00955
Mo5 -0.01160 0.01042 0.01914
Mo6 0.00151 -0.00420 0.00301
Mo7 0.01095 0.00572 -0.01505
Sn1 -0.00668 -0.00860 0.00138
Sn2 0.02706 0.00220 0.00461

O25 moved by -0.01500 0.00000 0.00000; energy -73428.578323
O1 -0.00683 0.00441 0.00200
O2 -0.00568 -0.00368 -0.00454
O3 -0.00509 -0.03739 -0.00707
O4 -0.00247 0.00282 -0.00005
O5 -0.05071 0.00192 0.02082
O6 -0.04474 -0.02127 -0.03838
O7 0.00177 0.00123 -0.00026
O8 -0.00484 0.05439 -0.01805
O9 -0.00755 -0.00174 0.00202
O10 -0.00112 -0.00162 -0.00147
O11 -0.01105 -0.00054 -0.00400
O12 -0.00055 0.00450 0.00119
O13 -0.02258 -0.00596 0.01411
O14 -0.00547 0.00167 0.00021
O15 -0.00182 -0.00509 0.00317
O16 0.00379 0.00840 0.03283
O17 -0.00392 -0.01880 0.00684
O18 0.00663 0.00100 -0.00004
O19 0.00975 0.00201 -0.00047
O20 0.00584 0.00157 0.00194
O21 -0.00264 0.00137 0.00259
O22 -0.03498 0.01877 0.01523
O23 0.00474 -0.00211 -0.00023
O24 0.00226 0.00477 0.00507
O25 0.47349 -0.05816 -0.04010
O26 -0.00701 0.00848 -0.02773
O27 0.00554 0.00601 -0.00586
O28 -0.00391 -0.00072 -0.00192
Sr1 -0.01183 -0.00095 0.00041
Sr2 0.00202 -0.00012 -0.00162
Sr3 -0.00480 -0.00183 -0.00059
Mo1 -0.00404 -0.01229 0.00406
Mo2 -0.26983 0.05764 0.05187
Mo3 0.03705 0.00082 -0.00753
Mo4 -0.00245 -0.00731 0.00797
Mo5 0.00966 -0.00864 -0.02032
Mo6 -0.00083 0.00640 -0.00045
Mo7 -0.01251 -0.00456 0.01570
Sn1 0.00656 0.00909 0.00122
Sn2 -0.03980 -0.00448 -0.00856

O25 moved by -0.00265 0.01476 0.00000; energy -73428.580838
O1 -0.00217 0.00196 0.00107
O2 -0.00003 0.00145 -0.00046
O3 0.00541 0.01421 0.00284
O4 -0.00096 0.00122 0.00008
O5 -0.01800 0.00261 0.00735
O6 -0.00406 -0.01455 -0.01624
O7 0.00050 0.00083 0.00020
O8 -0.02234 0.03217 -0.00672
O9 -0.00237 -0.00175 0.00069
O10 -0.00056 -0.00039 -0.00111
O11 -0.00009 0.00168 -0.00030
O12 -0.00024 0.00392 -0.00246
O13 -0.00039 -0.00183 -0.00040
O14 -0.00108 0.00066 0.00038
O15 -0.00049 -0.00232 0.00116
O16 -0.00131 0.00152 0.01781
O17 0.01192 0.01548 -0.00437
O18 0.00206 0.00023 -0.00028
O19 -0.00151 0.00280 0.00051
O20 0.00189 0.00126 -0.00145
O21 -0.00149 -0.00020 0.00105
O22 -0.02118 0.01037 0.00623
O23 -0.00029 0.00137 -0.00300
O24 0.00128 0.00299 0.00346
O25 0.14421 -0.11642 -0.03230
O26 -0.00407 0.00115 -0.01103
O27 0.00298 0.00999 -0.00080
O28 -0.00072 0.00057 -0.00091
Sr1 -0.00457 0.00068 -0.00625
Sr2 -0.00033 -0.00005 -0.00001
Sr3 -0.00133 -0.00060 -0.00195
Mo1 -0.00151 -0.02099 -0.00104
Mo2 -0.12254 0.06307 0.03375
Mo3 0.01147 0.00556 -0.00347
Mo4 -0.00045 -0.00278 0.00348
Mo5 0.00316 -0.00486 -0.00850
Mo6 0.00236 -0.01613 0.00544
Mo7 -0.00281 -0.00806 0.00747
Sn1 0.00133 -0.00040 0.00177
Sn2 0.02833 0.01355 0.00827

O25 moved by 0.00265 -0.01476 0.00000; energy -73428.580838
O1 0.00205 -0.00150 -0.00009
O2 -0.00108 -0.00151 0.00005
O3 -0.00493 -0.01574 -0.00277
O4 0.00123 -0.00182 -0.00047
O5 0.01918 -0.00172 -0.00560
O6 0.00315 0.01449 0.01443
O7 -0.00110 -0.00202 0.00141
O8 0.02350 -0.03220 0.00662
O9 0.00255 0.00092 0.00007
O10 0.00076 0.00081 0.00179
O11 0.00001 -0.00275 -0.00136
O12 0.00049 -0.00466 0.00284
O13 0.00175 0.00218 -0.00032
O14 0.00165 0.00022 -0.00076
O15 0.00137 0.00111 -0.00088
O16 0.00239 -0.00137 -0.01928
O17 -0.01198 -0.01582 0.00366
O18 -0.00141 -0.00002 0.00019
O19 0.00083 -0.00379 -0.00045
O20 -0.00093 -0.00113 -0.00132
O21 0.00167 -0.00075 -0.00127
O22 0.02058 -0.01000 -0.00721
O23 -0.00022 -0.00146 0.00308
O24 -0.00062 -0.00247 -0.00260
O25 -0.14931 0.11564 0.03249
O26 0.00325 -0.00174 0.01205
O27 -0.00072 -0.01086 -0.00204
O28 0.00068 -0.00089 0.00037
Sr1 0.00470 -0.00063 0.00662
Sr2 0.00024 0.00005 -0.00077
Sr3 0.00207 0.00100 0.00101
Mo1 0.00004 0.02446 0.00397
Mo2 0.12676 -0.06507 -0.03372
Mo3 -0.01240 -0.00582 0.00522
Mo4 -0.00068 0.00349 -0.00503
Mo5 -0.00516 0.00645 0.00704
Mo6 -0.00160 0.01843 -0.00298
Mo7 0.00122 0.00921 -0.00676
Sn1 -0.00150 0.00084 0.00078
Sn2 -0.02847 -0.01357 -0.00799

O25 moved by -0.00002 -0.00522 0.01406; energy -73428.581255
O1 -0.00148 0.00155 -0.00025
O2 -0.00163 -0.00070 -0.00141
O3 0.00162 0.00166 -0.00342
O4 0.00125 -0.00166 -0.00025
O5 0.00337 -0.00101 -0.00208
O6 0.00956 -0.00384 -0.01017
O7 -0.00177 -0.00244 0.00381
O8 0.01405 -0.00787 -0.00550
O9 0.00034 -0.00022 0.00161
O10 0.00119 0.00122 0.00495
O11 -0.00207 -0.00193 -0.00345
O12 0.00019 -0.00017 -0.00047
O13 -0.00888 -0.00209 0.00318
O14 -0.00007 0.00201 -0.00058
O15 0.00037 -0.00091 0.00058
O16 -0.01304 0.00812 0.01593
O17 -0.01118 -0.01888 0.00153
O18 -0.00181 -0.00042 0.00069
O19 0.00038 -0.00124 -0.00093
O20 -0.00046 -0.00134 -0.00367
O21 -0.00186 0.00000 0.00087
O22 0.00068 0.00247 -0.00574
O23 0.00434 -0.01176 0.00744
O24 0.00078 0.00174 0.00424
O25 0.02169 0.01378 -0.08505
O26 0.00515 -0.00578 0.01581
O27 0.00352 0.00019 -0.00742
O28 0.00160 -0.00053 -0.00003
Sr1 -0.00189 -0.00529 -0.00787
Sr2 0.00018 0.00029 -0.00203
Sr3 0.00012 -0.00110 -0.00338
Mo1 -0.00268 0.01079 0.01276
Mo2 -0.05562 0.00923 0.05101
Mo3 0.00342 -0.00558 0.00149
Mo4 0.00003 0.00551 -0.00849
Mo5 0.00596 -0.00222 -0.00174
Mo6 0.00067 0.00279 0.00572
Mo7 -0.00368 0.01111 0.00019
Sn1 -0.00100 0.00375 -0.00024
Sn2 0.02867 0.00074 0.02238

O25 moved by 0.00002 0.00522 -0.01406; energy -73428.581268
O1 0.00138 -0.00112 0.00125
O2 0.00054 0.00066 0.00103
O3 -0.00101 -0.00298 0.00364
O4 -0.00101 0.00109 -0.00013
O5 -0.00250 0.00193 0.00400
O6 -0.01029 0.00370 0.00811
O7 0.00117 0.00126 -0.00219
O8 -0.01367 0.00856 0.00525
O9 -0.00014 -0.00060 -0.00087
O10 -0.00100 -0.00082 -0.00432
O11 0.00195 0.00088 0.00179
O12 0.00006 -0.00058 0.00090
O13 0.01008 0.00240 -0.00389
O14 0.00064 -0.00114 0.00018
O15 0.00051 -0.00028 -0.00029
O16 0.01459 -0.00820 -0.01751
O17 0.01125 0.01885 -0.00218
O18 0.00250 0.00064 -0.00078
O19 -0.00104 0.00022 0.00101
O20 0.00140 0.00144 0.00086
O21 0.00197 -0.00095 -0.00111
O22 -0.00095 -0.00224 0.00463
O23 -0.00473 0.01136 -0.00715
O24 -0.00010 -0.00120 -0.00334
O25 -0.02089 -0.01387 0.08318
O26 -0.00619 0.00532 -0.01518
O27 -0.00128 -0.00130 0.00444
O28 -0.00162 0.00021 -0.00054
Sr1 0.00204 0.00529 0.00831
Sr2 -0.00027 -0.00030 0.00122
Sr3 0.00060 0.00151 0.00244
Mo1 0.00129 -0.00756 -0.00997
Mo2 0.05446 -0.01173 -0.04884
Mo3 -0.00429 0.00527 0.00037
Mo4 -0.00118 -0.00489 0.00699
Mo5 -0.00803 0.00380 0.00020
Mo6 0.00007 -0.00043 -0.00324
Mo7 0.00196 -0.00981 0.00070
Sn1 0.00087 -0.00329 0.00285
Sn2 -0.02912 -0.00111 -0.02180

O26 moved by 0.01500 0.00000 0.00000; energy -73428.581246
O1 0.00108 0.00620 0.00398
O2 -0.00014 -0.00826 -0.00511
O3 -0.00159 -0.00164 0.00113
O4 -0.00925 0.00658 0.00538
O5 0.02120 0.00733 -0.00711
O6 0.00094 0.00053 -0.00092
O7 0.00059 -0.00029 -0.00071
O8 0.00104 0.00061 -0.00062
O9 0.00048 0.00028 -0.00011
O10 -0.00404 -0.00494 -0.00520
O11 0.00044 -0.00055 -0.00121
O12 0.00102 0.00106 -0.00079
O13 0.00104 0.00063 -0.00228
O14 0.00032 -0.00030 -0.00081
O15 0.01117 0.00571 0.00327
O16 0.01198 -0.00263 0.00282
O17 0.00047 0.00089 0.00020
O18 -0.00179 0.01428 -0.01791
O19 -0.00331 0.00228 0.00327
O20 0.00032 -0.00086 -0.00319
O21 -0.00096 -0.00047 -0.00195
O22 0.00093 -0.00059 -0.00467
O23 -0.00004 -0.00066 -0.00062
O24 0.00429 0.00336 0.00250
O25 0.00643 -0.00259 0.00493
O26 -0.08531 -0.03214 0.04159
O27 0.00150 -0.00081 -0.00217
O28 0.00027 -0.00019 -0.00037
Sr1 -0.00021 -0.00069 -0.00005
Sr2 -0.00158 0.00026 -0.00150
Sr3 0.00267 0.00165 0.00013
Mo1 -0.00225 -0.00081 0.00158
Mo2 -0.01432 0.00067 0.00063
Mo3 -0.00132 -0.00131 0.00451
Mo4 0.04917 0.00798 -0.01377
Mo5 -0.01282 -0.01081 -0.00388
Mo6 0.00725 0.00561 0.00393
Mo7 -0.00150 0.00107 0.00237
Sn1 0.00073 0.00054 0.00497
Sn2 0.01511 0.00299 -0.01224

O26 moved by -0.01500 0.00000 0.00000; energy -73428.581257
O1 -0.00116 -0.00588 -0.00308
O2 -0.00098 0.00832 0.00474
O3 0.00220 0.00019 -0.00091
O4 0.00961 -0.00733 -0.00579
O5 -0.02046 -0.00663 0.00909
O6 -0.00161 -0.00066 -0.00095
O7 -0.00120 -0.00088 0.00232
O8 -0.00068 -0.00006 0.00053
O9 -0.00031 -0.00111 0.00088
O10 0.00433 0.00547 0.00612
O11 -0.00056 -0.00051 -0.00044
O12 -0.00077 -0.00186 0.00122
O13 0.00035 -0.00031 0.00156
O14 0.00025 0.00121 0.00045
O15 -0.01055 -0.00695 -0.00317
O16 -0.01068 0.00265 -0.00416
O17 -0.00065 -0.00111 -0.00083
O18 0.00221 -0.01379 0.01750
O19 0.00270 -0.00337 -0.00326
O20 0.00061 0.00098 0.00045
O21 0.00114 -0.00049 0.00173
O22 -0.00133 0.00094 0.00366
O23 -0.00046 0.00052 0.00070
O24 -0.00366 -0.00289 -0.00167
O25 -0.00692 0.00245 -0.00532
O26 0.08472 0.03327 -0.04229
O27 0.00071 -0.00029 -0.00073
O28 -0.00030 -0.00014 -0.00018
Sr1 0.00036 0.00067 0.00036
Sr2 0.00152 -0.00025 0.00073
Sr3 -0.00187 -0.00130 -0.00108
Mo1 0.00087 0.00413 0.00120
Mo2 0.01513 -0.00338 0.00040
Mo3 0.00039 0.00105 -0.00284
Mo4 -0.05044 -0.00885 0.01398
Mo5 0.01091 0.01259 0.00256
Mo6 -0.00660 -0.00326 -0.00146
Mo7 -0.00016 0.00016 -0.00163
Sn1 -0.00092 -0.00010 -0.00254
Sn2 -0.01572 -0.00322 0.01213

O26 moved by -0.00265 0.01476 0.00000; energy -73428.580412
O1 0.01172 0.01056 0.00461
O2 0.00006 0.00823 0.01083
O3 -0.00175 0.03093 -0.01344
O4 -0.01694 0.03099 0.00133
O5 0.01339 0.00246 -0.00270
O6 -0.00338 -0.00308 -0.00613
O7 0.00070 -0.00176 0.00051
O8 0.00049 0.00581 -0.00291
O9 0.00056 0.00129 -0.00225
O10 -0.01478 -0.02432 -0.03005
O11 -0.00045 0.00002 -0.00146
O12 0.00020 0.00206 0.00053
O13 0.00096 0.00252 -0.00558
O14 0.00023 -0.00438 -0.00257
O15 -0.00191 -0.01006 0.00385
O16 -0.00552 0.00171 -0.00176
O17 0.00005 -0.00184 0.00103
O18 0.03502 0.00477 0.00025
O19 -0.00389 0.00685 0.00774
O20 0.00127 -0.00071 -0.00515
O21 -0.00041 0.00094 -0.00074
O22 0.00172 -0.00168 -0.00526
O23 0.00105 -0.00108 -0.00294
O24 0.00175 0.00392 0.00329
O25 -0.01000 0.00033 -0.00702
O26 -0.01847 -0.20384 0.18167
O27 0.00223 -0.00147 -0.00331
O28 -0.00206 -0.00026 -0.00192
Sr1 -0.00063 -0.00071 0.00255
Sr2 -0.00061 -0.00314 -0.00224
Sr3 0.00217 -0.01010 -0.00944
Mo1 -0.00228 -0.00069 0.00098
Mo2 0.00505 -0.00069 0.00899
Mo3 -0.00089 0.00019 0.00857
Mo4 0.01831 0.16197 -0.16011
Mo5 -0.01104 0.00322 -0.01118
Mo6 0.00127 -0.01642 -0.00136
Mo7 -0.00306 0.00261 0.00629
Sn1 0.00573 0.00065 0.01867
Sn2 -0.00586 0.00417 0.01782

O26 moved by 0.00265 -0.01476 0.00000; energy -73428.580436
O1 -0.01206 -0.01022 -0.00371
O2 -0.00125 -0.00829 -0.01124
O3 0.00236 -0.03280 0.01391
O4 0.01714 -0.03134 -0.00186
O5 -0.01214 -0.00146 0.00442
O6 0.00269 0.00292 0.00421
O7 -0.00128 0.00058 0.00108
O8 -0.00011 -0.00518 0.00278
O9 -0.00037 -0.00211 0.00299
O10 0.01475 0.02425 0.03037
O11 0.00030 -0.00108 -0.00021
O12 0.00005 -0.00282 -0.00009
O13 0.00045 -0.00218 0.00479
O14 0.00033 0.00523 0.00217
O15 0.00291 0.00896 -0.00356
O16 0.00675 -0.00160 0.00042
O17 -0.00024 0.00157 -0.00166
O18 -0.03381 -0.00462 -0.00022
O19 0.00334 -0.00784 -0.00760
O20 -0.00031 0.00081 0.00236
O21 0.00055 -0.00189 0.00045
O22 -0.00208 0.00197 0.00413
O23 -0.00154 0.00092 0.00299
O24 -0.00105 -0.00338 -0.00243
O25 0.00946 -0.00038 0.00651
O26 0.01610 0.19926 -0.17157
O27 0.00000 0.00037 0.00037
O28 0.00199 -0.00007 0.00134
Sr1 0.00077 0.00068 -0.00220
Sr2 0.00051 0.00315 0.00143
Sr3 -0.00121 0.00992 0.00826
Mo1 0.00089 0.00403 0.00183
Mo2 -0.00431 -0.00204 -0.00788
Mo3 -0.00004 -0.00045 -0.00675
Mo4 -0.01834 -0.15588 0.14936
Mo5 0.00905 -0.00185 0.00972
Mo6 -0.00055 0.01901 0.00384
Mo7 0.00137 -0.00136 -0.00545
Sn1 -0.00584 -0.00022 -0.01600
Sn2 0.00473 -0.00460 -0.01729

O26 moved by -0.00002 -0.00522 0.01406; energy -73428.578651
O1 0.00052 -0.00640 -0.00494
O2 -0.00438 0.00063 -0.01142
O3 0.00348 -0.03337 0.01092
O4 0.03892 -0.05332 -0.01604
O5 -0.02754 -0.00944 0.00040
O6 0.00357 0.00388 0.00710
O7 -0.00372 -0.00136 0.00710
O8 -0.00009 -0.00840 0.00516
O9 -0.00303 -0.00506 0.00726
O10 0.01974 0.02089 0.05517
O11 -0.00068 -0.00045 0.00143
O12 0.00094 -0.00220 -0.00411
O13 -0.00051 -0.00445 0.01118
O14 -0.00031 0.00775 0.00516
O15 0.00607 0.01207 -0.00616
O16 0.00179 -0.00342 -0.01267
O17 -0.00009 0.00268 -0.00256
O18 -0.05325 -0.01317 -0.00105
O19 0.00390 0.00129 -0.00393
O20 0.00054 0.00400 0.00901
O21 0.00404 -0.00189 0.00650
O22 -0.00941 0.00441 0.02056
O23 -0.00196 0.00101 0.00529
O24 -0.00406 -0.00587 -0.00295
O25 0.02939 -0.00632 0.01518
O26 0.05055 0.24079 -0.36871
O27 -0.00058 0.00145 0.00353
O28 0.00263 0.00006 0.00325
Sr1 0.00140 0.00076 -0.00715
Sr2 0.00101 0.00384 0.00505
Sr3 0.00119 0.01161 0.01333
Mo1 -0.00217 0.00247 0.00143
Mo2 -0.01053 0.00326 0.00049
Mo3 0.00294 0.00464 -0.02358
Mo4 -0.04269 -0.17957 0.27397
Mo5 0.00344 0.00375 0.02852
Mo6 0.00094 0.00786 -0.00035
Mo7 0.00228 -0.00105 -0.01551
Sn1 -0.00917 -0.00264 -0.03197
Sn2 -0.00510 -0.00070 0.01612

O26 moved by 0.00002 0.00522 -0.01406; energy -73428.578548
O1 -0.00045 0.00707 0.00595
O2 0.00329 -0.00089 0.01085
O3 -0.00279 0.03139 -0.01062
O4 -0.03975 0.05418 0.01613
O5 0.02835 0.01025 0.00111
O6 -0.00427 -0.00403 -0.00903
O7 0.00311 0.00014 -0.00544
O8 0.00047 0.00898 -0.00529
O9 0.00319 0.00425 -0.00651
O10 -0.01986 -0.02083 -0.05540
O11 0.00052 -0.00063 -0.00314
O12 -0.00069 0.00147 0.00451
O13 0.00193 0.00483 -0.01208
O14 0.00086 -0.00689 -0.00554
O15 -0.00500 -0.01317 0.00648
O16 -0.00077 0.00354 0.01106
O17 -0.00010 -0.00295 0.00193
O18 0.05531 0.01347 0.00128
O19 -0.00444 -0.00249 0.00387
O20 0.00044 -0.00391 -0.01187
O21 -0.00384 0.00096 -0.00670
O22 0.00892 -0.00384 -0.02140
O23 0.00148 -0.00119 -0.00525
O24 0.00474 0.00645 0.00385
O25 -0.02930 0.00616 -0.01535
O26 -0.05145 -0.25699 0.38233
O27 0.00281 -0.00256 -0.00650
O28 -0.00274 -0.00040 -0.00383
Sr1 -0.00126 -0.00082 0.00748
Sr2 -0.00112 -0.00384 -0.00591
Sr3 -0.00036 -0.01169 -0.01437
Mo1 0.00083 0.00088 0.00146
Mo2 0.01115 -0.00587 0.00091
Mo3 -0.00384 -0.00489 0.02528
Mo4 0.04379 0.19848 -0.29659
Mo5 -0.00569 -0.00232 -0.02979
Mo6 -0.00022 -0.00534 0.00299
Mo7 -0.00397 0.00237 0.01633
Sn1 0.00914 0.00315 0.03479
Sn2 0.00158 -0.00247 -0.00799

O27 moved by 0.01500 0.00000 0.00000; energy -73428.580795
O1 0.00181 0.00132 -0.00097
O2 0.00514 0.00174 0.00199
O3 0.00348 -0.00158 0.00061
O4 0.00115 -0.00072 -0.00022
O5 0.00174 0.00271 0.00259
O6 0.00138 -0.00436 0.00035
O7 0.00232 -0.00147 -0.01192
O8 -0.00976 -0.00654 0.00778
O9 -0.00023 -0.00131 -0.00031
O10 -0.00008 -0.00082 -0.00434
O11 0.04574 0.01690 -0.00159
O12 0.00475 0.03220 -0.03251
O13 0.00281 -0.00159 0.00206
O14 0.00460 -0.00175 0.00190
O15 0.00060 0.00351 -0.00129
O16 -0.00050 0.00075 0.00035
O17 0.00429 -0.01617 -0.01100
O18 -0.00111 -0.00085 -0.00216
O19 0.00635 -0.00384 0.01748
O20 0.03516 -0.01028 0.00291
O21 0.00371 0.00027 0.00050
O22 0.00367 0.00139 0.00201
O23 0.00994 -0.02027 0.00299
O24 -0.00156 0.00084 -0.00396
O25 -0.00467 0.00103 0.00272
O26 -0.00001 0.00094 -0.00086
O27 -0.14703 0.00040 0.09795
O28 -0.01548 0.00715 0.00808
Sr1 0.00523 -0.00552 0.00522
Sr2 -0.00231 0.00167 0.00569
Sr3 0.00021 -0.00089 0.00251
Mo1 0.06670 -0.01360 -0.06428
Mo2 0.00581 0.00995 -0.00649
Mo3 -0.00900 0.00263 -0.00117
Mo4 -0.00083 0.00118 0.00376
Mo5 -0.00147 -0.01290 0.00685
Mo6 -0.02376 0.00199 -0.01077
Mo7 0.01179 0.02492 -0.00962
Sn1 -0.00849 -0.00644 -0.00970
Sn2 -0.00208 -0.00260 -0.00312

O27 moved by -0.01500 0.00000 0.00000; energy -73428.580764
O1 -0.00195 -0.00086 0.00194
O2 -0.00624 -0.00179 -0.00239
O3 -0.00284 0.00022 -0.00044
O4 -0.00089 0.00012 -0.00017
O5 -0.00059 -0.00179 -0.00084
O6 -0.00212 0.00417 -0.00228
O7 -0.00289 0.00033 0.01363
O8 0.01018 0.00661 -0.00768
O9 0.00037 0.00047 0.00109
O10 0.00028 0.00123 0.00505
O11 -0.04479 -0.01755 -0.00049
O12 -0.00432 -0.03265 0.03266
O13 -0.00145 0.00201 -0.00279
O14 -0.00402 0.00256 -0.00225
O15 0.00027 -0.00468 0.00155
O16 0.00164 -0.00066 -0.00169
O17 -0.00446 0.01576 0.01030
O18 0.00179 0.00106 0.00206
O19 -0.00680 0.00278 -0.01765
O20 -0.03502 0.01084 -0.00551
O21 -0.00349 -0.00122 -0.00071
O22 -0.00413 -0.00114 -0.00308
O23 -0.01050 0.02005 -0.00286
O24 0.00220 -0.00036 0.00477
O25 0.00420 -0.00113 -0.00319
O26 -0.00081 -0.00146 0.00186
O27 0.14875 -0.00268 -0.09675
O28 0.01536 -0.00747 -0.00862
Sr1 -0.00522 0.00558 -0.00496
Sr2 0.00222 -0.00167 -0.00647
Sr3 0.00050 0.00130 -0.00343
Mo1 -0.06812 0.01739 0.06377
Mo2 -0.00502 -0.01249 0.00751
Mo3 0.00812 -0.00284 0.00281
Mo4 -0.00032 -0.00051 -0.00530
Mo5 -0.00040 0.01449 -0.00821
Mo6 0.02421 0.00042 0.01338
Mo7 -0.01324 -0.02365 0.01019
Sn1 0.00849 0.00686 0.01210
Sn2 0.00106 0.00233 0.00310

O27 moved by -0.00265 0.01476 0.00000; energy -73428.580375
O1 -0.00107 0.00003 0.00086
O2 -0.00269 -0.00086 -0.00071
O3 -0.00044 -0.00199 -0.00014
O4 -0.00058 0.00088 -0.00007
O5 0.00128 0.00027 0.00013
O6 -0.00059 0.00868 0.00499
O7 -0.00536 -0.01519 0.01366
O8 0.00217 0.06248 -0.03003
O9 -0.00026 0.00287 -0.00033
O10 0.00023 0.00090 0.00349
O11 -0.00718 -0.00856 -0.00385
O12 0.00094 -0.01424 0.01289
O13 0.00006 0.00349 -0.00221
O14 -0.00256 -0.00126 -0.00128
O15 0.00051 -0.00425 0.00157
O16 0.00133 -0.00024 -0.00169
O17 -0.00507 -0.00267 0.00715
O18 -0.00018 0.00074 0.00162
O19 0.00185 -0.00575 -0.00187
O20 -0.01748 0.00042 -0.00637
O21 0.00238 -0.00043 -0.00119
O22 0.00216 0.00140 -0.00085
O23 -0.01204 0.03979 -0.00353
O24 0.00046 -0.00348 -0.00209
O25 -0.00604 0.00894 0.00339
O26 -0.00074 -0.00144 0.00251
O27 0.02970 -0.19983 -0.01062
O28 0.02227 0.01109 0.01242
Sr1 -0.00608 0.01652 -0.01658
Sr2 0.00068 -0.00199 -0.00318
Sr3 0.00074 0.00204 -0.00207
Mo1 0.01087 0.06101 -0.04775
Mo2 0.00222 -0.02656 0.00134
Mo3 -0.00037 -0.00573 0.00281
Mo4 0.00110 -0.00093 -0.00515
Mo5 0.00024 0.00985 -0.00056
Mo6 0.00163 0.00694 0.00689
Mo7 -0.00988 0.05353 0.05938
Sn1 -0.00334 0.00509 0.00703
Sn2 -0.00088 -0.00160 -0.00002

O27 moved by 0.00265 -0.01476 0.00000; energy -73428.580418
O1 0.00095 0.00038 0.00016
O2 0.00158 0.00084 0.00033
O3 0.00101 0.00044 0.00039
O4 0.00083 -0.00145 -0.00028
O5 -0.00006 0.00058 0.00158
O6 -0.00006 -0.00889 -0.00701
O7 0.00462 0.01362 -0.01169
O8 -0.00166 -0.06032 0.02901
O9 0.00051 -0.00367 0.00108
O10 -0.00003 -0.00046 -0.00276
O11 0.00644 0.00728 0.00207
O12 -0.00065 0.01275 -0.01196
O13 0.00135 -0.00320 0.00141
O14 0.00312 0.00220 0.00086
O15 0.00037 0.00300 -0.00128
O16 -0.00015 0.00027 0.00022
O17 0.00489 0.00277 -0.00780
O18 0.00084 -0.00051 -0.00164
O19 -0.00205 0.00459 0.00220
O20 0.01810 -0.00039 0.00342
O21 -0.00232 -0.00054 0.00093
O22 -0.00253 -0.00097 -0.00031
O23 0.01134 -0.03933 0.00355
O24 0.00025 0.00403 0.00314
O25 0.00552 -0.00917 -0.00399
O26 -0.00009 0.00092 -0.00146
O27 -0.02549 0.19471 0.00118
O28 -0.02166 -0.01130 -0.01272
Sr1 0.00642 -0.01791 0.01841
Sr2 -0.00075 0.00194 0.00220
Sr3 0.00002 -0.00158 0.00104
Mo1 -0.01257 -0.05748 0.05053
Mo2 -0.00153 0.02379 0.00002
Mo3 -0.00055 0.00540 -0.00093
Mo4 -0.00219 0.00153 0.00344
Mo5 -0.00225 -0.00795 -0.00106
Mo6 -0.00100 -0.00459 -0.00422
Mo7 0.00636 -0.04823 -0.05395
Sn1 0.00316 -0.00452 -0.00414
Sn2 -0.00007 0.00142 0.00003

O27 moved by -0.00002 -0.00522 0.01406; energy -73428.579439
O1 -0.00115 -0.00270 0.00375
O2 -0.00301 0.00073 -0.00039
O3 -0.00139 -0.00611 -0.00023
O4 -0.00108 0.00103 0.00227
O5 -0.00100 -0.00207 0.00005
O6 -0.00296 -0.00453 -0.01390
O7 -0.00941 0.00942 0.02109
O8 0.00460 -0.03825 0.00094
O9 0.00425 0.00135 0.00107
O10 0.00105 0.00265 0.00761
O11 -0.03479 -0.01299 -0.02008
O12 -0.00171 -0.04040 0.04815
O13 0.00109 -0.00057 -0.00664
O14 0.00395 0.00183 -0.00313
O15 0.00028 -0.00510 0.00319
O16 0.00150 -0.00147 -0.00143
O17 -0.00723 0.02825 0.01401
O18 0.00131 0.00169 0.00417
O19 0.03439 -0.00507 0.02209
O20 -0.01610 -0.00119 -0.01812
O21 -0.00896 -0.00196 -0.00112
O22 -0.00091 0.00425 -0.00910
O23 -0.01484 0.02663 -0.00641
O24 0.00466 0.00265 0.01550
O25 0.00616 -0.00198 -0.00712
O26 -0.00099 -0.00179 0.00421
O27 0.08795 0.07898 -0.31563
O28 0.02549 0.02184 0.00805
Sr1 0.00074 -0.02217 0.02652
Sr2 0.00235 -0.00266 -0.01432
Sr3 0.00125 0.00274 -0.00911
Mo1 -0.08571 -0.00482 0.14515
Mo2 -0.00151 -0.00255 0.01822
Mo3 0.00399 0.00035 0.01419
Mo4 0.00072 -0.00356 -0.01383
Mo5 -0.00242 0.01752 -0.01865
Mo6 0.00064 0.00251 0.02576
Mo7 0.01711 -0.04977 0.04792
Sn1 -0.00824 0.00321 0.01944
Sn2 -0.00007 0.00406 0.00585

O27 moved by 0.00002 0.00522 -0.01406; energy -73428.579415
O1 0.00108 0.00320 -0.00282
O2 0.00197 -0.00074 0.00004
O3 0.00201 0.00470 0.00049
O4 0.00136 -0.00164 -0.00267
O5 0.00219 0.00301 0.00177
O6 0.00229 0.00439 0.01206
O7 0.00862 -0.01015 -0.01918
O8 -0.00427 0.03908 -0.00077
O9 -0.00402 -0.00218 -0.00036
O10 -0.00087 -0.00227 -0.00706
O11 0.03496 0.01199 0.01899
O12 0.00194 0.04053 -0.04897
O13 0.00032 0.00086 0.00594
O14 -0.00339 -0.00090 0.00276
O15 0.00060 0.00400 -0.00296
O16 -0.00039 0.00157 0.00017
O17 0.00721 -0.02950 -0.01489
O18 -0.00069 -0.00149 -0.00430
O19 -0.03564 0.00397 -0.02257
O20 0.01750 0.00123 0.01544
O21 0.00912 0.00102 0.00087
O22 0.00059 -0.00389 0.00807
O23 0.01437 -0.02706 0.00659
O24 -0.00403 -0.00210 -0.01471
O25 -0.00675 0.00189 0.00673
O26 0.00018 0.00128 -0.00320
O27 -0.09421 -0.08201 0.32480
O28 -0.02556 -0.02211 -0.00885
Sr1 -0.00013 0.02001 -0.02436
Sr2 -0.00251 0.00272 0.01367
Sr3 -0.00050 -0.00235 0.00822
Mo1 0.09342 0.01041 -0.15597
Mo2 0.00233 0.00032 -0.01749
Mo3 -0.00494 -0.00065 -0.01242
Mo4 -0.00183 0.00427 0.01238
Mo5 0.00048 -0.01628 0.01737
Mo6 -0.00025 -0.00023 -0.02368
Mo7 -0.01973 0.05217 -0.04623
Sn1 0.00815 -0.00276 -0.01689
Sn2 -0.00097 -0.00434 -0.00600

O28 moved by 0.01500 0.00000 0.00000; energy -73428.577997
O1 -0.00051 0.00035 0.00121
O2 0.00444 0.00201 0.00103
O3 0.00232 -0.00397 0.00123
O4 -0.00060 0.00289 0.00039
O5 -0.00285 0.00009 -0.00017
O6 -0.00595 -0.00241 -0.00412
O7 0.03007 0.03814 -0.03531
O8 -0.00342 -0.00947 0.01548
O9 -0.00395 0.00750 0.00098
O10 0.02737 0.00468 0.02842
O11 -0.00782 -0.01513 -0.02811
O12 -0.00181 -0.00216 0.00219
O13 0.01709 0.02283 -0.02077
O14 0.01804 -0.03101 -0.00617
O15 -0.00196 -0.00684 0.00729
O16 -0.00110 -0.00022 -0.00024
O17 -0.00111 -0.00108 0.00038
O18 0.00905 0.00145 -0.00280
O19 0.00049 -0.00032 0.00269
O20 0.04368 0.01093 0.02770
O21 0.01313 0.00414 0.00685
O22 0.00136 0.01055 -0.00637
O23 0.03309 -0.04748 -0.00115
O24 -0.00607 -0.00048 -0.00564
O25 0.00364 -0.00009 0.00145
O26 -0.00014 -0.00229 0.00267
O27 -0.01411 0.01900 0.03314
O28 -0.51679 -0.02971 -0.00561
Sr1 0.00649 0.00635 0.00048
Sr2 0.00380 -0.00097 -0.00349
Sr3 -0.00501 -0.00477 0.00413
Mo1 0.02842 0.01380 -0.01041
Mo2 0.00596 0.00901 -0.00323
Mo3 -0.01143 -0.00461 0.00378
Mo4 -0.01302 -0.00791 -0.01147
Mo5 0.00733 0.00987 0.00008
Mo6 -0.01172 -0.01054 -0.01521
Mo7 0.27238 0.02312 0.03225
Sn1 0.08743 -0.00430 -0.02500
Sn2 -0.00619 -0.00098 0.01144

O28 moved by -0.01500 0.00000 0.00000; energy -73428.577930
O1 0.00033 0.00011 -0.00022
O2 -0.00563 -0.00208 -0.00145
O3 -0.00173 0.00256 -0.00102
O4 0.00080 -0.00342 -0.00079
O5 0.00398 0.00080 0.00190
O6 0.00525 0.00224 0.00217
O7 -0.03104 -0.04055 0.03815
O8 0.00404 0.00988 -0.01534
O9 0.00394 -0.00864 -0.00018
O10 -0.02675 -0.00425 -0.02718
O11 0.00739 0.01398 0.02620
O12 0.00206 0.00136 -0.00173
O13 -0.01566 -0.02202 0.01973
O14 -0.01753 0.03140 0.00581
O15 0.00277 0.00578 -0.00722
O16 0.00226 0.00033 -0.00106
O17 0.00093 0.00086 -0.00098
O18 -0.00829 -0.00121 0.00272
O19 -0.00100 -0.00075 -0.00262
O20 -0.04371 -0.01100 -0.03102
O21 -0.01304 -0.00511 -0.00713
O22 -0.00176 -0.01023 0.00532
O23 -0.03428 0.04883 0.00130
O24 0.00681 0.00102 0.00656
O25 -0.00404 -0.00004 -0.00197
O26 -0.00071 0.00172 -0.00157
O27 0.01673 -0.02008 -0.03579
O28 0.53044 0.03576 0.01625
Sr1 -0.00648 -0.00664 -0.00010
Sr2 -0.00387 0.00106 0.00281
Sr3 0.00576 0.00525 -0.00517
Mo1 -0.02974 -0.01050 0.01286
Mo2 -0.00532 -0.01147 0.00424
Mo3 0.01076 0.00450 -0.00211
Mo4 0.01190 0.00846 0.00973
Mo5 -0.00929 -0.00840 -0.00145
Mo6 0.01254 0.01302 0.01796
Mo7 -0.30180 -0.02645 -0.03882
Sn1 -0.07226 0.00313 0.02270
Sn2 0.00523 0.00075 -0.01152

O28 moved by -0.00265 0.01476 0.00000; energy -73428.581193
O1 -0.00015 0.00004 0.00055
O2 -0.00185 -0.00012 -0.00025
O3 -0.00010 -0.00154 -0.00017
O4 0.00024 -0.00052 0.00002
O5 0.00092 0.00016 -0.00018
O6 -0.00013 0.00114 -0.00068
O7 0.01159 -0.00875 0.00783
O8 -0.00198 0.00202 -0.00934
O9 0.00545 0.01950 -0.00012
O10 -0.00242 -0.00188 -0.00234
O11 -0.00225 0.00131 0.00636
O12 0.00029 -0.00276 0.00294
O13 0.00459 0.00473 -0.00296
O14 -0.01737 0.02435 0.00342
O15 0.00088 -0.00125 -0.00198
O16 0.00106 -0.00027 -0.00236
O17 -0.00056 0.00233 0.00017
O18 -0.00084 0.00008 0.00056
O19 0.00252 -0.00135 0.00091
O20 -0.00688 -0.00261 -0.00697
O21 -0.00164 -0.00061 -0.00072
O22 -0.00028 0.00198 -0.00145
O23 -0.02357 -0.00198 -0.00317
O24 0.00120 -0.00014 0.00074
O25 -0.00039 0.00076 -0.00063
O26 -0.00049 0.00000 0.00033
O27 0.01090 0.00846 0.02005
O28 0.05908 -0.08371 -0.02188
Sr1 -0.00153 -0.00739 0.00062
Sr2 0.00002 -0.00154 -0.00365
Sr3 0.00092 0.00079 -0.00097
Mo1 -0.00039 0.00577 -0.01006
Mo2 0.00012 -0.00723 0.00467
Mo3 0.00252 -0.01848 0.00209
Mo4 0.00087 0.00112 -0.00050
Mo5 -0.00227 0.00165 0.00052
Mo6 0.00237 0.00320 0.00533
Mo7 -0.00443 0.05265 -0.00249
Sn1 -0.03575 0.01045 0.01378
Sn2 -0.00031 -0.00037 0.00194

O28 moved by 0.00265 -0.01476 0.00000; energy -73428.581202
O1 0.00002 0.00042 0.00043
O2 0.00078 0.00008 -0.00014
O3 0.00071 0.00012 0.00040
O4 0.00003 -0.00008 -0.00041
O5 0.00026 0.00074 0.00193
O6 -0.00060 -0.00133 -0.00126
O7 -0.01213 0.00778 -0.00635
O8 0.00237 -0.00153 0.00934
O9 -0.00524 -0.01977 0.00104
O10 0.00266 0.00229 0.00302
O11 0.00213 -0.00239 -0.00815
O12 -0.00005 0.00200 -0.00253
O13 -0.00311 -0.00442 0.00216
O14 0.01838 -0.02393 -0.00387
O15 -0.00001 0.00005 0.00226
O16 0.00008 0.00036 0.00098
O17 0.00037 -0.00258 -0.00079
O18 0.00151 0.00014 -0.00067
O19 -0.00315 0.00031 -0.00086
O20 0.00796 0.00278 0.00431
O21 0.00191 -0.00034 0.00053
O22 -0.00009 -0.00162 0.00034
O23 0.02274 0.00158 0.00318
O24 -0.00058 0.00066 0.00007
O25 -0.00011 -0.00090 0.00015
O26 -0.00033 -0.00051 0.00066
O27 -0.00893 -0.00961 -0.02323
O28 -0.06109 0.08210 0.02115
Sr1 0.00172 0.00749 -0.00029
Sr2 -0.00010 0.00153 0.00284
Sr3 -0.00022 -0.00041 0.00006
Mo1 -0.00099 -0.00248 0.01281
Mo2 0.00064 0.00465 -0.00359
Mo3 -0.00353 0.01835 -0.00030
Mo4 -0.00204 -0.00044 -0.00100
Mo5 0.00035 0.00001 -0.00192
Mo6 -0.00170 -0.00091 -0.00292
Mo7 0.00484 -0.05097 0.00374
Sn1 0.03525 -0.00934 -0.01115
Sn2 -0.00069 0.00014 -0.00199

O28 moved by -0.00002 -0.00522 0.01406; energy -73428.581198
O1 0.00056 -0.00025 0.00107
O2 -0.00123 0.00037 0.00118
O3 0.00020 -0.00047 0.00077
O4 -0.00015 0.00104 0.00009
O5 -0.00045 0.00067 0.00439
O6 -0.00130 -0.00106 -0.00313
O7 -0.02467 0.00023 -0.01004
O8 0.00933 -0.00932 0.01876
O9 0.00009 0.00062 -0.00318
O10 0.00735 0.00229 0.00594
O11 -0.00214 0.00462 0.00764
O12 -0.00044 -0.00212 0.00391
O13 -0.00529 -0.00743 0.00162
O14 0.00612 -0.00688 -0.00421
O15 0.00113 -0.00825 0.01311
O16 -0.00060 0.00078 0.00466
O17 -0.00018 0.00107 0.00094
O18 0.00100 0.00053 0.00043
O19 0.00116 -0.00030 0.00064
O20 -0.00272 -0.00043 -0.00533
O21 0.00036 -0.00099 -0.00086
O22 0.00046 -0.00076 -0.00139
O23 0.00299 0.00024 -0.00461
O24 -0.00118 -0.00088 -0.00009
O25 0.00108 -0.00068 -0.00007
O26 -0.00049 -0.00178 0.00338
O27 0.00637 0.00838 0.00225
O28 0.00125 0.00906 -0.09487
Sr1 0.00103 0.00308 0.00334
Sr2 0.00056 -0.00320 -0.00544
Sr3 -0.00023 0.00028 -0.00178
Mo1 -0.00405 -0.00067 -0.00655
Mo2 0.00102 0.00832 -0.00585
Mo3 -0.00346 0.00621 0.00736
Mo4 -0.00230 -0.00206 -0.00668
Mo5 0.00185 0.00861 -0.00906
Mo6 0.00227 0.00135 0.00291
Mo7 0.05026 -0.01345 0.05745
Sn1 -0.04478 0.00191 0.02608
Sn2 -0.00079 0.00132 -0.00476

O28 moved by 0.00002 0.00522 -0.01406; energy -73428.581211
O1 -0.00065 0.00070 -0.00010
O2 0.00017 -0.00040 -0.00158
O3 0.00040 -0.00097 -0.00053
O4 0.00042 -0.00163 -0.00048
O5 0.00164 0.00024 -0.00262
O6 0.00061 0.00091 0.00128
O7 0.02399 -0.00131 0.01146
O8 -0.00927 0.01004 -0.01930
O9 0.00007 -0.00149 0.00392
O10 -0.00704 -0.00189 -0.00526
O11 0.00207 -0.00584 -0.00953
O12 0.00068 0.00133 -0.00346
O13 0.00689 0.00795 -0.00240
O14 -0.00557 0.00780 0.00380
O15 -0.00021 0.00694 -0.01248
O16 0.00174 -0.00069 -0.00606
O17 -0.00001 -0.00130 -0.00156
O18 -0.00033 -0.00032 -0.00053
O19 -0.00176 -0.00076 -0.00057
O20 0.00377 0.00059 0.00267
O21 -0.00013 0.00006 0.00066
O22 -0.00084 0.00111 0.00034
O23 -0.00338 -0.00062 0.00468
O24 0.00177 0.00137 0.00086
O25 -0.00161 0.00057 -0.00040
O26 -0.00033 0.00128 -0.00239
O27 -0.00424 -0.00949 -0.00492
O28 -0.00238 -0.00910 0.09303
Sr1 -0.00086 -0.00306 -0.00301
Sr2 -0.00063 0.00317 0.00461
Sr3 0.00095 0.00010 0.00091
Mo1 0.00280 0.00404 0.00918
Mo2 -0.00028 -0.01108 0.00691
Mo3 0.00252 -0.00655 -0.00572
Mo4 0.00112 0.00273 0.00518
Mo5 -0.00377 -0.00687 0.00768
Mo6 -0.00163 0.00097 -0.00051
Mo7 -0.05062 0.01465 -0.05577
Sn1 0.04417 -0.00161 -0.02273
Sn2 -0.00022 -0.00156 0.00473

Sr1 moved by 0.01500 0.00000 0.00000; energy -73428.581328
O1 -0.00037 -0.00003 -0.00077
O2 -0.00128 -0.00005 -0.00101
O3 0.00002 0.00031 -0.00012
O4 -0.00077 -0.00119 0.00030
O5 -0.00068 0.00069 0.00132
O6 0.01415 0.00334 -0.00061
O7 0.00203 0.00595 -0.00202
O8 0.00103 0.00483 -0.00195
O9 -0.01219 -0.00885 0.01107
O10 -0.00097 -0.00078 -0.00014
O11 0.00068 -0.00089 0.00005
O12 0.00034 0.00101 -0.00143
O13 -0.00279 -0.00015 -0.00100
O14 -0.01311 0.00401 0.00085
O15 0.00035 -0.00057 -0.00024
O16 0.00092 0.00100 0.00258
O17 0.00098 -0.00221 -0.00027
O18 0.00056 -0.00025 0.00085
O19 -0.00028 -0.00009 -0.00013
O20 -0.00221 -0.00029 -0.00231
O21 -0.00079 -0.00133 -0.01992
O22 -0.00454 -0.00016 -0.00101
O23 0.00229 0.00894 -0.00040
O24 0.00432 0.00109 0.00289
O25 0.01169 -0.00264 -0.00333
O26 -0.00069 -0.00101 0.00163
O27 0.00641 -0.00599 -0.00301
O28 0.00655 -0.00063 0.00056
Sr1 -0.07486 0.01218 0.01581
Sr2 0.00104 -0.00287 0.00467
Sr3 0.00381 -0.00195 -0.00706
Mo1 -0.00519 0.00078 0.00530
Mo2 -0.01568 -0.01204 -0.01668
Mo3 0.08450 -0.00001 -0.00091
Mo4 0.00127 0.00291 -0.00326
Mo5 -0.00086 0.00111 0.00272
Mo6 0.00204 -0.00002 0.00342
Mo7 -0.01171 -0.01240 0.00959
Sn1 0.00319 0.00691 0.00058
Sn2 0.00076 0.00138 0.00337

Sr1 moved by -0.01500 0.00000 0.00000; energy -73428.581325
O1 0.00034 0.00043 0.00171
O2 0.00019 -0.00001 0.00063
O3 0.00058 -0.00176 0.00035
O4 0.00103 0.00064 -0.00071
O5 0.00191 0.00024 0.00048
O6 -0.01413 -0.00372 -0.00190
O7 -0.00278 -0.00706 0.00369
O8 -0.00065 -0.00417 0.00181
O9 0.01311 0.00779 -0.01027
O10 0.00114 0.00117 0.00074
O11 -0.00071 -0.00015 -0.00165
O12 -0.00008 -0.00176 0.00184
O13 0.00419 0.00059 0.00035
O14 0.01397 -0.00333 -0.00122
O15 0.00054 -0.00055 0.00049
O16 0.00020 -0.00088 -0.00390
O17 -0.00115 0.00195 -0.00037
O18 0.00004 0.00045 -0.00093
O19 -0.00039 -0.00097 0.00020
O20 0.00307 0.00037 -0.00044
O21 -0.00141 0.00038 0.02046
O22 0.00418 0.00044 0.00014
O23 -0.00259 -0.00902 0.00044
O24 -0.00360 -0.00051 -0.00205
O25 -0.01225 0.00248 0.00274
O26 -0.00013 0.00051 -0.00064
O27 -0.00404 0.00484 0.00006
O28 -0.00641 0.00035 -0.00111
Sr1 0.07520 -0.01163 -0.01551
Sr2 -0.00119 0.00284 -0.00538
Sr3 -0.00305 0.00242 0.00626
Mo1 0.00367 0.00244 -0.00231
Mo2 0.01629 0.00930 0.01774
Mo3 -0.08511 -0.00036 0.00213
Mo4 -0.00232 -0.00228 0.00177
Mo5 -0.00131 0.00036 -0.00427
Mo6 -0.00133 0.00249 -0.00101
Mo7 0.01007 0.01373 -0.00875
Sn1 -0.00337 -0.00636 0.00196
Sn2 -0.00171 -0.00167 -0.00354

Sr1 moved by -0.00265 0.01476 0.00000; energy -73428.580954
O1 -0.00119 0.00044 0.00047
O2 -0.00059 0.00009 0.00047
O3 -0.00008 -0.00294 0.00015
O4 -0.00043 0.00051 0.00061
O5 0.00129 -0.00078 -0.00196
O6 -0.00606 0.00263 -0.00125
O7 -0.00041 -0.01829 0.01164
O8 0.00130 -0.00652 0.00040
O9 0.00922 0.00907 -0.00754
O10 -0.00066 -0.00141 -0.00071
O11 -0.00410 -0.00251 -0.00154
O12 -0.00017 -0.00379 0.00368
O13 -0.00011 -0.00075 -0.00102
O14 -0.00718 0.00992 0.00109
O15 0.00024 -0.00321 -0.00033
O16 0.00155 -0.00165 -0.00598
O17 -0.00115 0.00419 0.00119
O18 -0.00259 -0.00236 0.00224
O19 0.00257 -0.00101 0.00117
O20 0.00062 -0.00283 -0.00257
O21 0.00161 0.00294 0.00289
O22 0.00139 0.00255 -0.00133
O23 0.01906 0.01937 -0.00252
O24 -0.00180 0.00238 0.00543
O25 -0.00136 0.00118 -0.00498
O26 -0.00103 -0.00092 0.00080
O27 -0.00549 0.01745 -0.01800
O28 0.00512 -0.00641 0.00048
Sr1 0.02533 -0.12187 0.01079
Sr2 -0.00310 0.00111 -0.00750
Sr3 -0.00199 -0.00036 0.00265
Mo1 0.00610 0.01079 -0.01918
Mo2 -0.00311 0.00604 0.02338
Mo3 -0.01768 -0.02204 0.00636
Mo4 0.00417 0.00309 -0.00303
Mo5 0.00167 0.00783 0.00778
Mo6 0.00004 0.00174 0.00106
Mo7 -0.02761 0.08991 -0.01031
Sn1 0.00415 0.00612 0.00325
Sn2 0.00244 0.00027 0.00179

Sr1 moved by 0.00265 -0.01476 0.00000; energy -73428.580948
O1 0.00112 -0.00002 0.00053
O2 -0.00049 -0.00011 -0.00086
O3 0.00068 0.00148 0.00011
O4 0.00071 -0.00115 -0.00098
O5 -0.00009 0.00168 0.00375
O6 0.00546 -0.00286 -0.00090
O7 -0.00029 0.01748 -0.01007
O8 -0.00094 0.00701 -0.00038
O9 -0.00878 -0.01013 0.00839
O10 0.00087 0.00183 0.00134
O11 0.00394 0.00145 -0.00010
O12 0.00041 0.00295 -0.00317
O13 0.00151 0.00096 0.00030
O14 0.00786 -0.00888 -0.00149
O15 0.00063 0.00212 0.00054
O16 -0.00043 0.00177 0.00462
O17 0.00096 -0.00440 -0.00180
O18 0.00331 0.00258 -0.00238
O19 -0.00316 -0.00005 -0.00109
O20 0.00045 0.00301 -0.00009
O21 -0.00151 -0.00389 -0.00320
O22 -0.00176 -0.00218 0.00023
O23 -0.02039 -0.02305 0.00251
O24 0.00253 -0.00175 -0.00434
O25 0.00085 -0.00139 0.00445
O26 0.00022 0.00044 0.00016
O27 0.00727 -0.01694 0.01368
O28 -0.00537 0.00601 -0.00101
Sr1 -0.02448 0.12341 -0.00846
Sr2 0.00305 -0.00105 0.00675
Sr3 0.00274 0.00070 -0.00359
Mo1 -0.00744 -0.00739 0.02172
Mo2 0.00391 -0.00851 -0.02238
Mo3 0.01681 0.02196 -0.00450
Mo4 -0.00541 -0.00241 0.00157
Mo5 -0.00376 -0.00642 -0.00936
Mo6 0.00062 0.00054 0.00133
Mo7 0.02598 -0.08862 0.01073
Sn1 -0.00416 -0.00573 -0.00071
Sn2 -0.00343 -0.00047 -0.00181

Sr1 moved by -0.00002 -0.00522 0.01406; energy -73428.580973
O1 -0.00406 0.00131 -0.00178
O2 -0.00159 -0.00099 -0.00337
O3 -0.00015 -0.00088 -0.00188
O4 0.00029 0.00071 -0.00169
O5 0.00324 -0.00172 -0.00861
O6 -0.00518 -0.00203 0.00509
O7 -0.00198 -0.00102 0.00708
O8 -0.00004 -0.00216 0.00110
O9 -0.00597 -0.00627 0.01170
O10 0.00084 0.00143 0.00372
O11 0.00478 0.00166 0.00008
O12 0.00187 0.00616 -0.01149
O13 -0.00008 0.00104 0.00301
O14 0.00636 -0.00607 0.00338
O15 0.00008 -0.00520 0.00026
O16 0.00356 -0.00407 -0.01626
O17 0.00084 0.00049 -0.00380
O18 0.00581 0.00477 -0.00346
O19 -0.00388 -0.00009 -0.00212
O20 -0.00024 0.00171 0.00099
O21 0.00107 -0.00163 0.00836
O22 -0.00344 -0.00052 0.00242
O23 -0.00762 -0.00517 0.00295
O24 -0.00787 -0.00605 0.02016
O25 -0.00064 -0.00647 -0.00884
O26 -0.00036 0.00227 -0.00619
O27 0.00760 -0.02101 0.02287
O28 -0.00197 0.00254 0.00274
Sr1 0.01057 0.05307 -0.11058
Sr2 0.00553 -0.00487 0.01097
Sr3 -0.00462 0.00417 0.00671
Mo1 -0.00901 -0.01441 0.03105
Mo2 -0.01100 0.01954 0.03428
Mo3 -0.00782 0.01134 -0.02245
Mo4 -0.00599 -0.00569 0.00447
Mo5 0.00944 0.01818 0.03179
Mo6 0.00207 0.00058 0.00361
Mo7 0.01545 -0.03439 -0.01587
Sn1 -0.00267 -0.00169 -0.00670
Sn2 0.00678 0.00141 0.00631

Sr1 moved by 0.00002 0.00522 -0.01406; energy -73428.580962
O1 0.00390 -0.00089 0.00274
O2 0.00047 0.00094 0.00294
O3 0.00074 -0.00054 0.00209
O4 0.00000 -0.00131 0.00131
O5 -0.00207 0.00261 0.01028
O6 0.00482 0.00160 -0.00757
O7 0.00138 -0.00012 -0.00548
O8 0.00043 0.00278 -0.00127
O9 0.00638 0.00535 -0.01087
O10 -0.00062 -0.00098 -0.00295
O11 -0.00500 -0.00276 -0.00179
O12 -0.00162 -0.00694 0.01188
O13 0.00148 -0.00077 -0.00381
O14 -0.00578 0.00704 -0.00380
O15 0.00078 0.00399 0.00001
O16 -0.00241 0.00414 0.01478
O17 -0.00105 -0.00077 0.00320
O18 -0.00503 -0.00444 0.00332
O19 0.00332 -0.00097 0.00218
O20 0.00118 -0.00163 -0.00384
O21 -0.00105 0.00070 -0.00866
O22 0.00311 0.00088 -0.00357
O23 0.00713 0.00447 -0.00311
O24 0.00852 0.00719 -0.01703
O25 0.00015 0.00638 0.00818
O26 -0.00046 -0.00277 0.00716
O27 -0.00579 0.02210 -0.02769
O28 0.00201 -0.00288 -0.00333
Sr1 -0.01072 -0.05573 0.11126
Sr2 -0.00548 0.00478 -0.01169
Sr3 0.00526 -0.00370 -0.00764
Mo1 0.00767 0.01809 -0.02848
Mo2 0.01198 -0.02248 -0.03321
Mo3 0.00691 -0.01162 0.02447
Mo4 0.00471 0.00627 -0.00605
Mo5 -0.01125 -0.01631 -0.03292
Mo6 -0.00137 0.00177 -0.00105
Mo7 -0.01732 0.03605 0.01696
Sn1 0.00252 0.00214 0.00932
Sn2 -0.00781 -0.00166 -0.00628

Sr2 moved by 0.01500 0.00000 0.00000; energy -73428.580977
O1 0.01167 0.00004 -0.00080
O2 0.00558 -0.00897 0.01034
O3 0.00097 -0.00476 -0.00064
O4 0.00342 0.02331 -0.00254
O5 0.00251 0.00143 0.00090
O6 0.00153 -0.00009 0.00088
O7 -0.00120 -0.00127 0.00006
O8 -0.00046 0.00163 0.00008
O9 0.00255 -0.00077 -0.00571
O10 -0.00345 0.00016 -0.00264
O11 0.00630 0.00023 0.00172
O12 0.00650 -0.00678 -0.00216
O13 0.00076 0.00098 0.00013
O14 0.00185 -0.00217 0.00021
O15 0.00711 -0.00378 -0.00258
O16 0.00194 -0.00056 -0.00044
O17 0.00048 -0.00125 0.00511
O18 0.01208 0.00793 0.00605
O19 -0.01015 0.00046 0.00211
O20 -0.00111 -0.00168 -0.00568
O21 -0.00187 -0.00108 -0.00016
O22 -0.00080 0.00131 -0.00126
O23 -0.00083 -0.00331 -0.00294
O24 0.00538 0.01444 0.00685
O25 -0.00233 -0.00071 -0.00025
O26 -0.00193 -0.00101 0.00120
O27 -0.00118 -0.00023 0.00127
O28 0.00380 0.00058 0.00063
Sr1 0.00121 -0.00292 0.00494
Sr2 -0.12141 0.00232 -0.00164
Sr3 0.00747 0.00483 -0.00055
Mo1 0.00338 0.00023 -0.02138
Mo2 -0.00087 0.00064 -0.00125
Mo3 0.00200 0.00531 -0.00529
Mo4 0.06753 -0.01763 0.00028
Mo5 -0.02039 -0.02041 -0.00385
Mo6 0.01438 0.01068 0.01650
Mo7 -0.00068 0.00338 0.00352
Sn1 -0.00187 -0.00095 -0.00116
Sn2 0.00012 0.00041 0.00018

Sr2 moved by -0.01500 0.00000 0.00000; energy -73428.580976
O1 -0.01179 0.00067 0.00179
O2 -0.00623 0.00880 -0.00982
O3 -0.00036 0.00336 0.00084
O4 -0.00117 -0.02364 0.00208
O5 -0.00128 -0.00051 0.00089
O6 -0.00224 -0.00008 -0.00281
O7 0.00058 0.00010 0.00158
O8 0.00082 -0.00104 -0.00018
O9 -0.00228 0.00006 0.00623
O10 0.00372 0.00040 0.00357
O11 -0.00641 -0.00129 -0.00339
O12 -0.00641 0.00618 0.00298
O13 0.00065 -0.00069 -0.00086
O14 -0.00131 0.00313 -0.00057
O15 -0.00628 0.00236 0.00286
O16 -0.00086 0.00066 -0.00092
O17 -0.00076 0.00103 -0.00571
O18 -0.01429 -0.00895 -0.00657
O19 0.00953 -0.00153 -0.00212
O20 0.00205 0.00179 0.00295
O21 0.00216 0.00011 0.00002
O22 0.00043 -0.00098 0.00014
O23 0.00031 0.00320 0.00305
O24 -0.00496 -0.01397 -0.00609
O25 0.00177 0.00059 -0.00025
O26 0.00117 0.00069 -0.00044
O27 0.00335 -0.00087 -0.00415
O28 -0.00387 -0.00092 -0.00122
Sr1 -0.00102 0.00293 -0.00464
Sr2 0.12196 -0.00136 0.00015
Sr3 -0.00669 -0.00431 -0.00038
Mo1 -0.00460 0.00316 0.02416
Mo2 0.00165 -0.00331 0.00235
Mo3 -0.00316 -0.00569 0.00712
Mo4 -0.06883 0.01765 -0.00178
Mo5 0.01871 0.02208 0.00238
Mo6 -0.01370 -0.00833 -0.01395
Mo7 -0.00086 -0.00219 -0.00277
Sn1 0.00165 0.00135 0.00357
Sn2 -0.00117 -0.00069 -0.00010

Sr2 moved by -0.00265 0.01476 0.00000; energy -73428.581175
O1 0.01802 -0.00401 -0.00187
O2 -0.00348 0.00389 -0.00309
O3 -0.00057 0.00060 -0.00085
O4 -0.00188 0.00555 0.00002
O5 0.00078 -0.00172 0.00124
O6 0.00035 0.00049 0.00054
O7 -0.00031 -0.00200 -0.00026
O8 0.00052 0.00002 -0.00081
O9 -0.00226 0.00128 -0.00505
O10 0.00096 -0.00122 -0.00197
O11 -0.00240 -0.00087 -0.00277
O12 -0.00546 0.01658 0.00074
O13 0.00025 0.00159 -0.00021
O14 0.00089 -0.00227 -0.00016
O15 -0.01220 0.00117 0.01289
O16 0.00167 -0.00284 -0.00016
O17 -0.00227 0.01091 0.00432
O18 0.00578 0.00264 0.00113
O19 0.00307 -0.00022 -0.00067
O20 -0.00038 0.00000 -0.00114
O21 -0.00091 -0.00031 -0.00016
O22 -0.00081 -0.00049 0.00143
O23 -0.00056 0.00141 -0.00045
O24 0.00064 -0.01563 -0.00632
O25 0.00026 0.00002 0.00005
O26 0.00008 -0.00327 0.00329
O27 0.00315 -0.00228 -0.00538
O28 -0.00169 -0.00201 -0.00441
Sr1 -0.00294 0.00105 -0.00558
Sr2 0.02291 -0.09250 -0.00528
Sr3 0.00285 0.00330 -0.00009
Mo1 -0.00391 -0.01636 0.01924
Mo2 0.00035 -0.00141 -0.00324
Mo3 0.00458 0.00304 -0.00654
Mo4 -0.00730 0.00327 -0.00166
Mo5 -0.01783 0.08747 0.00406
Mo6 -0.00180 -0.00273 -0.00149
Mo7 0.00247 0.00373 0.00667
Sn1 -0.00034 0.00265 0.00635
Sn2 -0.00031 0.00145 -0.00236

Sr2 moved by 0.00265 -0.01476 0.00000; energy -73428.581173
O1 -0.01799 0.00565 0.00298
O2 0.00242 -0.00379 0.00275
O3 0.00113 -0.00192 0.00104
O4 0.00211 -0.00617 -0.00038
O5 0.00038 0.00260 0.00035
O6 -0.00109 -0.00069 -0.00252
O7 -0.00027 0.00079 0.00193
O8 -0.00014 0.00062 0.00069
O9 0.00254 -0.00207 0.00561
O10 -0.00085 0.00156 0.00253
O11 0.00223 -0.00018 0.00109
O12 0.00526 -0.01676 0.00040
O13 0.00114 -0.00128 -0.00056
O14 -0.00038 0.00322 -0.00020
O15 0.01402 -0.00520 -0.01303
O16 -0.00044 0.00293 -0.00141
O17 0.00206 -0.01118 -0.00486
O18 -0.00515 -0.00229 -0.00119
O19 -0.00364 -0.00083 0.00074
O20 0.00135 0.00012 -0.00159
O21 0.00116 -0.00062 -0.00003
O22 0.00043 0.00078 -0.00251
O23 0.00009 -0.00162 0.00047
O24 0.00015 0.01635 0.00728
O25 -0.00070 -0.00016 -0.00055
O26 -0.00096 0.00263 -0.00219
O27 -0.00093 0.00117 0.00246
O28 0.00166 0.00168 0.00389
Sr1 0.00307 -0.00113 0.00582
Sr2 -0.02363 0.09289 0.00368
Sr3 -0.00212 -0.00292 -0.00084
Mo1 0.00255 0.01960 -0.01652
Mo2 0.00032 -0.00121 0.00460
Mo3 -0.00561 -0.00345 0.00839
Mo4 0.00648 -0.00223 0.00011
Mo5 0.01554 -0.08556 -0.00489
Mo6 0.00240 0.00491 0.00383
Mo7 -0.00423 -0.00241 -0.00593
Sn1 0.00026 -0.00220 -0.00378
Sn2 -0.00060 -0.00166 0.00235

Sr2 moved by -0.00002 -0.00522 0.01406; energy -73428.581109
O1 -0.00574 0.00115 0.00619
O2 0.00701 -0.01105 0.01571
O3 0.00070 -0.00857 0.00086
O4 0.00025 -0.00402 0.00407
O5 0.00006 0.00116 0.00180
O6 -0.00426 -0.00130 -0.00922
O7 -0.00065 -0.00042 -0.00018
O8 0.00133 -0.00247 -0.00292
O9 0.00683 0.00128 0.01952
O10 0.00171 0.00039 0.00189
O11 -0.00595 -0.00361 -0.01004
O12 -0.00380 0.00293 0.00979
O13 0.00314 -0.00400 -0.00625
O14 -0.00349 0.01162 -0.00206
O15 0.00402 -0.00372 -0.00087
O16 -0.00002 0.00175 0.00024
O17 0.00467 -0.00394 -0.01190
O18 0.00026 -0.00003 0.00054
O19 -0.00327 0.00059 0.00058
O20 -0.00080 -0.00291 -0.01203
O21 0.00512 0.00074 0.00079
O22 0.00246 0.00742 -0.01242
O23 -0.00092 -0.00619 -0.00388
O24 0.00056 0.01012 0.00990
O25 0.00084 0.00052 -0.00175
O26 -0.00155 -0.00114 0.00432
O27 0.00621 -0.00151 -0.01477
O28 -0.00262 -0.00316 -0.00525
Sr1 0.00571 -0.00611 0.01096
Sr2 -0.00217 0.02762 -0.10014
Sr3 -0.00129 -0.00150 -0.00624
Mo1 -0.01341 0.01646 0.04333
Mo2 0.00170 -0.00557 0.00953
Mo3 -0.02067 -0.02289 0.03455
Mo4 -0.00155 0.00278 -0.01139
Mo5 0.00229 -0.02023 -0.01699
Mo6 0.01891 0.01161 0.02563
Mo7 0.00313 0.01265 0.01252
Sn1 -0.00318 0.00075 0.01149
Sn2 -0.00158 0.00279 0.00410

Sr2 moved by 0.00002 0.00522 -0.01406; energy -73428.581116
O1 0.00560 -0.00066 -0.00523
O2 -0.00686 0.01079 -0.01446
O3 -0.00012 0.00711 -0.00061
O4 -0.00009 0.00344 -0.00442
O5 0.00112 -0.00022 0.00004
O6 0.00361 0.00119 0.00741
O7 0.00007 -0.00074 0.00171
O8 -0.00096 0.00305 0.00283
O9 -0.00604 -0.00148 -0.02159
O10 -0.00157 -0.00005 -0.00145
O11 0.00584 0.00253 0.00838
O12 0.00377 -0.00363 -0.00877
O13 -0.00177 0.00436 0.00557
O14 0.00409 -0.01090 0.00167
O15 -0.00314 0.00224 0.00108
O16 0.00113 -0.00161 -0.00148
O17 -0.00487 0.00356 0.01147
O18 0.00042 0.00028 -0.00058
O19 0.00259 -0.00164 -0.00046
O20 0.00172 0.00300 0.00923
O21 -0.00500 -0.00172 -0.00105
O22 -0.00290 -0.00712 0.01144
O23 0.00045 0.00611 0.00396
O24 0.00004 -0.00957 -0.00920
O25 -0.00135 -0.00063 0.00129
O26 0.00071 0.00054 -0.00316
O27 -0.00403 0.00038 0.01192
O28 0.00260 0.00287 0.00468
Sr1 -0.00570 0.00618 -0.01072
Sr2 0.00044 -0.02890 0.09982
Sr3 0.00200 0.00189 0.00535
Mo1 0.01172 -0.01261 -0.04027
Mo2 -0.00101 0.00276 -0.00855
Mo3 0.02009 0.02307 -0.03330
Mo4 0.00055 -0.00189 0.00984
Mo5 -0.00408 0.02190 0.01542
Mo6 -0.01796 -0.00906 -0.02306
Mo7 -0.00483 -0.01151 -0.01168
Sn1 0.00310 -0.00026 -0.00880
Sn2 0.00062 -0.00303 -0.00429

Sr3 moved by 0.01500 0.00000 0.00000; energy -73428.580938
O1 0.01150 0.01852 0.00028
O2 -0.00070 -0.00035 0.00129
O3 0.00214 -0.00499 0.00522
O4 0.00614 0.00337 0.00066
O5 -0.00559 0.00034 0.00089
O6 -0.00505 -0.00320 -0.00551
O7 0.00263 -0.00238 0.00354
O8 -0.00038 0.00260 -0.00112
O9 -0.00134 -0.00094 -0.00205
O10 -0.00133 0.00306 -0.00470
O11 -0.00302 -0.00083 -0.00175
O12 -0.00347 0.00067 -0.00154
O13 0.00026 -0.00026 -0.00127
O14 -0.00095 -0.00055 -0.00300
O15 -0.00322 -0.00129 0.00040
O16 0.01000 0.00774 0.00403
O17 -0.00021 -0.00128 -0.00014
O18 0.00905 0.00282 -0.00052
O19 0.00474 0.00023 -0.00105
O20 0.00321 0.00038 0.00091
O21 0.00351 -0.00072 -0.00138
O22 -0.00027 -0.00037 -0.00060
O23 0.00142 -0.00166 -0.00055
O24 0.00316 -0.01594 -0.01859
O25 0.00495 -0.00087 -0.00080
O26 0.00177 0.00194 0.00220
O27 0.00099 -0.00022 -0.00044
O28 -0.00539 -0.00055 -0.00106
Sr1 0.00349 -0.00182 -0.00584
Sr2 0.00703 0.00373 -0.00074
Sr3 -0.12722 -0.02005 -0.00014
Mo1 0.00084 -0.00062 0.00308
Mo2 0.00789 0.00517 0.01887
Mo3 0.00272 0.00381 0.01063
Mo4 -0.01323 -0.00995 0.00069
Mo5 0.08429 0.00375 0.01352
Mo6 -0.00455 0.00739 -0.00530
Mo7 -0.00059 0.00580 -0.00581
Sn1 0.00428 -0.00039 0.00647
Sn2 0.00050 -0.00209 -0.00880

Sr3 moved by -0.01500 0.00000 0.00000; energy -73428.580927
O1 -0.01496 -0.01859 0.00114
O2 -0.00044 0.00030 -0.00172
O3 -0.00164 0.00354 -0.00489
O4 -0.00581 -0.00420 -0.00104
O5 0.00677 0.00051 0.00072
O6 0.00432 0.00302 0.00355
O7 -0.00310 0.00133 -0.00214
O8 0.00077 -0.00197 0.00096
O9 0.00142 0.00009 0.00291
O10 0.00144 -0.00268 0.00530
O11 0.00282 -0.00024 0.00006
O12 0.00373 -0.00133 0.00177
O13 0.00112 0.00057 0.00050
O14 0.00145 0.00150 0.00266
O15 0.00407 -0.00009 -0.00013
O16 -0.00789 -0.00711 -0.00472
O17 0.00003 0.00105 -0.00049
O18 -0.00825 -0.00251 0.00043
O19 -0.00532 -0.00129 0.00115
O20 -0.00225 -0.00026 -0.00369
O21 -0.00351 -0.00029 0.00094
O22 -0.00012 0.00069 -0.00048
O23 -0.00191 0.00154 0.00062
O24 -0.00023 0.01623 0.01895
O25 -0.00539 0.00074 0.00030
O26 -0.00277 -0.00231 -0.00104
O27 0.00127 -0.00090 -0.00255
O28 0.00538 0.00022 0.00050
Sr1 -0.00337 0.00175 0.00602
Sr2 -0.00713 -0.00386 -0.00006
Sr3 0.12797 0.02016 -0.00176
Mo1 -0.00228 0.00385 -0.00012
Mo2 -0.00720 -0.00781 -0.01755
Mo3 -0.00325 -0.00404 -0.00883
Mo4 0.01208 0.01073 -0.00220
Mo5 -0.08622 -0.00149 -0.01439
Mo6 0.00532 -0.00496 0.00771
Mo7 -0.00119 -0.00461 0.00669
Sn1 -0.00436 0.00087 -0.00385
Sn2 -0.00138 0.00190 0.00876

Sr3 moved by -0.00265 0.01476 0.00000; energy -73428.581302
O1 -0.00203 0.00062 0.00128
O2 -0.00017 -0.00054 0.00124
O3 -0.00048 0.00605 0.00003
O4 0.01947 0.01014 0.00120
O5 -0.00058 0.00092 0.00108
O6 -0.00332 -0.00207 -0.00455
O7 -0.00023 0.00013 0.00332
O8 -0.00019 0.00163 0.00043
O9 -0.00174 -0.00133 0.00018
O10 0.00195 -0.00926 -0.00121
O11 -0.00050 -0.00017 0.00013
O12 0.00139 -0.00069 0.00309
O13 0.00064 -0.00131 -0.00067
O14 -0.00135 0.00467 0.00062
O15 0.00012 0.00108 -0.00035
O16 0.00287 0.00631 0.00161
O17 0.00003 -0.00192 -0.00053
O18 0.00376 -0.00700 -0.00019
O19 -0.00163 -0.00228 0.00487
O20 0.00247 0.00086 0.00154
O21 -0.00684 0.00272 -0.00156
O22 0.00036 -0.00091 -0.00237
O23 0.00128 -0.00385 -0.00102
O24 -0.00433 0.01012 0.00815
O25 0.00080 -0.00034 -0.00168
O26 0.00052 -0.01004 0.00888
O27 0.00006 0.00101 0.00162
O28 -0.00398 -0.00038 -0.00016
Sr1 -0.00269 -0.00058 0.00500
Sr2 0.00319 0.00326 -0.00065
Sr3 0.00345 -0.07873 -0.01999
Mo1 -0.00209 0.00371 -0.00450
Mo2 0.00514 0.00153 0.01091
Mo3 0.01040 -0.00142 0.00960
Mo4 -0.02220 0.07307 -0.00641
Mo5 -0.00635 -0.01130 -0.00690
Mo6 0.00435 0.00034 -0.00889
Mo7 0.00240 0.00740 -0.00930
Sn1 0.00006 -0.00031 -0.00194
Sn2 -0.00401 -0.00115 0.00807

Sr3 moved by 0.00265 -0.01476 0.00000; energy -73428.581291
O1 0.00213 -0.00016 -0.00029
O2 -0.00094 0.00048 -0.00172
O3 0.00106 -0.00760 0.00029
O4 -0.02002 -0.01324 -0.00176
O5 0.00184 0.00001 0.00070
O6 0.00266 0.00196 0.00269
O7 -0.00020 -0.00113 -0.00207
O8 0.00057 -0.00107 -0.00053
O9 0.00191 0.00047 0.00060
O10 -0.00163 0.00972 0.00213
O11 0.00036 -0.00090 -0.00179
O12 -0.00116 -0.00011 -0.00267
O13 0.00076 0.00160 -0.00003
O14 0.00191 -0.00374 -0.00100
O15 0.00079 -0.00212 0.00057
O16 -0.00158 -0.00620 -0.00270
O17 -0.00022 0.00169 -0.00011
O18 -0.00310 0.00725 0.00011
O19 0.00105 0.00122 -0.00491
O20 -0.00154 -0.00075 -0.00428
O21 0.00697 -0.00375 0.00116
O22 -0.00073 0.00124 0.00129
O23 -0.00180 0.00374 0.00112
O24 0.00523 -0.00952 -0.00735
O25 -0.00139 0.00025 0.00119
O26 -0.00157 0.01021 -0.00778
O27 0.00216 -0.00211 -0.00455
O28 0.00399 0.00006 -0.00039
Sr1 0.00284 0.00061 -0.00468
Sr2 -0.00330 -0.00323 -0.00013
Sr3 -0.00192 0.08081 0.01920
Mo1 0.00074 -0.00035 0.00734
Mo2 -0.00445 -0.00432 -0.01000
Mo3 -0.01130 0.00123 -0.00784
Mo4 0.02068 -0.07244 0.00493
Mo5 0.00428 0.01268 0.00539
Mo6 -0.00373 0.00221 0.01146
Mo7 -0.00406 -0.00623 0.01008
Sn1 -0.00027 0.00072 0.00434
Sn2 0.00299 0.00082 -0.00798

Sr3 moved by -0.00002 -0.00522 0.01406; energy -73428.581484
O1 -0.00233 -0.00102 0.00269
O2 0.00103 0.00264 0.00004
O3 0.00280 0.00739 -0.00846
O4 -0.00599 -0.00698 0.00264
O5 0.00024 -0.00003 0.00097
O6 -0.00490 -0.00371 -0.00914
O7 -0.00015 0.00375 -0.00246
O8 0.00010 0.00347 -0.00622
O9 -0.00265 -0.00250 0.00210
O10 0.00010 0.00981 0.00720
O11 0.00037 -0.00089 -0.00603
O12 -0.00198 0.00153 -0.00241
O13 0.00238 -0.00286 -0.00649
O14 -0.00258 0.00430 -0.00386
O15 0.00058 -0.00145 0.00203
O16 0.00851 0.00607 0.00703
O17 -0.00030 -0.00100 -0.00135
O18 -0.00240 0.00237 0.00219
O19 -0.00268 0.00358 -0.00593
O20 -0.00302 -0.00117 -0.01239
O21 -0.01202 -0.00004 -0.00012
O22 0.00175 0.00485 -0.00919
O23 -0.00229 0.00367 -0.00012
O24 0.00137 0.00430 0.01040
O25 -0.00090 -0.00129 -0.00311
O26 -0.00039 -0.00510 0.00826
O27 0.00426 -0.00210 -0.01162
O28 0.00605 0.00022 -0.00150
Sr1 -0.00538 0.00214 0.00669
Sr2 -0.00171 -0.00103 -0.00596
Sr3 0.00792 0.01097 -0.05284
Mo1 0.00290 -0.00121 0.01499
Mo2 0.00899 0.00331 0.02106
Mo3 0.01825 0.00659 0.02579
Mo4 0.00658 -0.02090 -0.02080
Mo5 -0.00306 -0.00020 -0.01432
Mo6 -0.00289 -0.02097 0.02630
Mo7 -0.00708 -0.01251 0.02459
Sn1 -0.00257 -0.00239 0.00893
Sn2 -0.00694 0.00839 0.01048

Sr3 moved by 0.00002 0.00522 -0.01406; energy -73428.581493
O1 0.00229 0.00158 -0.00173
O2 -0.00208 -0.00261 -0.00039
O3 -0.00235 -0.00892 0.00917
O4 0.00625 0.00604 -0.00317
O5 0.00098 0.00094 0.00087
O6 0.00426 0.00361 0.00732
O7 0.00004 -0.00439 0.00320
O8 0.00025 -0.00297 0.00615
O9 0.00287 0.00170 -0.00140
O10 0.00008 -0.00950 -0.00675
O11 -0.00046 -0.00016 0.00439
O12 0.00219 -0.00235 0.00291
O13 -0.00098 0.00318 0.00577
O14 0.00319 -0.00342 0.00352
O15 0.00029 0.00033 -0.00179
O16 -0.00690 -0.00555 -0.00786
O17 0.00010 0.00080 0.00075
O18 0.00313 -0.00214 -0.00230
O19 0.00204 -0.00455 0.00592
O20 0.00401 0.00129 0.00964
O21 0.01222 -0.00128 -0.00090
O22 -0.00214 -0.00447 0.00816
O23 0.00182 -0.00388 0.00017
O24 -0.00082 -0.00378 -0.00953
O25 0.00031 0.00117 0.00265
O26 -0.00048 0.00467 -0.00717
O27 -0.00208 0.00101 0.00875
O28 -0.00618 -0.00056 0.00094
Sr1 0.00560 -0.00222 -0.00636
Sr2 0.00163 0.00105 0.00515
Sr3 -0.00792 -0.01094 0.05303
Mo1 -0.00423 0.00453 -0.01229
Mo2 -0.00821 -0.00598 -0.02023
Mo3 -0.01938 -0.00699 -0.02424
Mo4 -0.00782 0.02163 0.01947
Mo5 0.00116 0.00170 0.01273
Mo6 0.00343 0.02305 -0.02358
Mo7 0.00556 0.01401 -0.02407
Sn1 0.00244 0.00289 -0.00631
Sn2 0.00589 -0.00850 -0.01061

Mo1 moved by 0.01500 0.00000 0.00000; energy -73428.578622
O1 -0.00162 -0.00102 0.00116
O2 -0.03071 -0.00794 -0.01589
O3 -0.01721 0.01408 0.00425
O4 -0.00154 -0.00162 -0.00318
O5 0.00314 -0.00184 0.00028
O6 0.00530 0.00957 0.00400
O7 -0.00188 -0.00150 0.00468
O8 0.01628 0.01770 -0.01091
O9 0.00310 0.00215 -0.00050
O10 -0.00227 -0.00128 -0.00388
O11 0.15889 0.03640 0.06034
O12 0.02784 -0.00685 -0.01746
O13 -0.00284 -0.01320 -0.00187
O14 -0.00673 0.01792 -0.00998
O15 0.00026 -0.00457 0.00061
O16 0.00472 0.00027 -0.00525
O17 0.04272 -0.08087 -0.04259
O18 0.00182 -0.00004 -0.00059
O19 -0.05706 0.01341 0.02713
O20 -0.02475 0.00417 0.00427
O21 -0.00576 -0.00196 -0.00234
O22 -0.01004 -0.00641 0.00726
O23 -0.00185 0.00555 -0.00072
O24 0.00370 0.00169 0.00456
O25 0.00293 -0.00031 -0.00239
O26 -0.00196 -0.00210 -0.00175
O27 0.06885 0.02314 -0.08611
O28 0.02904 0.00538 -0.00185
Sr1 -0.00432 0.00606 -0.00645
Sr2 0.00378 -0.00252 -0.01469
Sr3 0.00194 -0.00091 0.00285
Mo1 -0.43717 0.03803 0.10541
Mo2 -0.01517 -0.04349 0.01350
Mo3 0.00667 -0.00776 0.00035
Mo4 0.00285 0.00577 0.00975
Mo5 -0.00527 0.01640 -0.00930
Mo6 0.19956 -0.02149 -0.03698
Mo7 0.00625 -0.04197 -0.03820
Sn1 0.02779 0.02392 0.07009
Sn2 0.01073 0.00806 -0.00760

Mo1 moved by -0.01500 0.00000 0.00000; energy -73428.578706
O1 0.00169 0.00166 -0.00038
O2 0.02881 0.00803 0.01538
O3 0.01816 -0.01606 -0.00408
O4 0.00182 0.00112 0.00294
O5 -0.00177 0.00289 0.00164
O6 -0.00589 -0.00974 -0.00570
O7 0.00122 0.00028 -0.00306
O8 -0.01579 -0.01756 0.01110
O9 -0.00286 -0.00293 0.00121
O10 0.00248 0.00172 0.00453
O11 -0.14090 -0.03174 -0.05177
O12 -0.02737 0.00517 0.01988
O13 0.00430 0.01365 0.00107
O14 0.00728 -0.01712 0.00955
O15 0.00060 0.00356 -0.00038
O16 -0.00363 -0.00028 0.00388
O17 -0.04433 0.08072 0.04288
O18 -0.00139 0.00022 0.00049
O19 0.05324 -0.01505 -0.02862
O20 0.02607 -0.00418 -0.00726
O21 0.00596 0.00101 0.00208
O22 0.00982 0.00713 -0.00861
O23 0.00132 -0.00561 0.00078
O24 -0.00314 -0.00126 -0.00373
O25 -0.00376 0.00004 0.00198
O26 0.00115 0.00168 0.00286
O27 -0.06599 -0.02483 0.08669
O28 -0.02911 -0.00565 0.00128
Sr1 0.00453 -0.00610 0.00682
Sr2 -0.00419 0.00259 0.01401
Sr3 -0.00118 0.00140 -0.00391
Mo1 0.42304 -0.03988 -0.11975
Mo2 0.01632 0.04225 -0.01282
Mo3 -0.00779 0.00733 0.00157
Mo4 -0.00383 -0.00533 -0.01165
Mo5 0.00377 -0.01550 0.00839
Mo6 -0.20136 0.02464 0.04094
Mo7 -0.00761 0.04326 0.03928
Sn1 -0.02780 -0.02327 -0.06708
Sn2 -0.01188 -0.00826 0.00757

Mo1 moved by -0.00265 0.01476 0.00000; energy -73428.576011
O1 -0.00317 -0.00430 0.00461
O2 0.00969 0.00681 0.00575
O3 -0.00066 0.00512 -0.00111
O4 -0.00135 0.00211 -0.00019
O5 -0.00212 -0.01330 0.00093
O6 -0.00488 -0.02809 -0.00641
O7 -0.00010 0.00293 0.00273
O8 0.01390 -0.07377 0.00710
O9 -0.00011 -0.00079 0.00084
O10 -0.00083 -0.00044 -0.00029
O11 0.00096 0.04511 -0.00033
O12 0.01262 0.19953 -0.18580
O13 -0.00028 -0.00102 -0.00263
O14 0.00149 0.00082 -0.00087
O15 0.00061 -0.00951 0.00127
O16 0.00444 -0.01661 0.00168
O17 -0.09452 0.41122 0.17740
O18 -0.00387 0.00157 -0.00301
O19 -0.01845 0.02326 -0.00885
O20 -0.00396 0.00302 -0.00098
O21 -0.00126 -0.00102 0.00048
O22 -0.00101 -0.00155 -0.00011
O23 -0.00307 0.00818 -0.00424
O24 0.00145 -0.00242 0.00663
O25 0.01332 -0.02022 0.00227
O26 -0.00256 -0.00277 0.00076
O27 -0.02637 0.05095 0.02737
O28 0.00686 0.00526 -0.00006
Sr1 -0.00005 0.00802 -0.01237
Sr2 -0.00215 -0.01771 0.01049
Sr3 -0.00213 0.00203 -0.00352
Mo1 0.10901 -0.77259 0.01727
Mo2 -0.01855 0.19674 -0.03450
Mo3 0.00022 0.00516 -0.00093
Mo4 0.00690 0.00050 0.00212
Mo5 0.00080 0.03940 -0.02381
Mo6 -0.00049 -0.01656 -0.00478
Mo7 -0.00084 -0.04264 0.01340
Sn1 0.00537 -0.00064 0.01218
Sn2 0.00514 0.00816 -0.00045

Mo1 moved by 0.00265 -0.01476 0.00000; energy -73428.575782
O1 0.00300 0.00484 -0.00363
O2 -0.01151 -0.00721 -0.00642
O3 0.00135 -0.00612 0.00120
O4 0.00162 -0.00272 -0.00022
O5 0.00309 0.01412 0.00091
O6 0.00400 0.02816 0.00426
O7 -0.00055 -0.00394 -0.00091
O8 -0.01402 0.07552 -0.00706
O9 0.00023 -0.00007 -0.00010
O10 0.00104 0.00089 0.00109
O11 -0.00060 -0.04673 -0.00188
O12 -0.01049 -0.19826 0.17614
O13 0.00163 0.00152 0.00178
O14 -0.00084 -0.00023 0.00056
O15 0.00024 0.00821 -0.00091
O16 -0.00334 0.01661 -0.00290
O17 0.10244 -0.44740 -0.19690
O18 0.00460 -0.00136 0.00300
O19 0.01828 -0.02457 0.00877
O20 0.00502 -0.00280 -0.00182
O21 0.00132 0.00004 -0.00070
O22 0.00059 0.00162 -0.00102
O23 0.00243 -0.00795 0.00423
O24 -0.00076 0.00314 -0.00569
O25 -0.01352 0.02015 -0.00280
O26 0.00175 0.00215 0.00036
O27 0.02789 -0.05356 -0.02908
O28 -0.00679 -0.00532 -0.00035
Sr1 0.00001 -0.00771 0.01275
Sr2 0.00216 0.01786 -0.01156
Sr3 0.00281 -0.00165 0.00248
Mo1 -0.11928 0.81019 0.01502
Mo2 0.01895 -0.19780 0.03520
Mo3 -0.00075 -0.00510 0.00289
Mo4 -0.00809 0.00026 -0.00381
Mo5 -0.00250 -0.03778 0.02161
Mo6 0.00091 0.01899 0.00799
Mo7 -0.00041 0.04172 -0.01285
Sn1 -0.00575 0.00074 -0.01011
Sn2 -0.00619 -0.00847 0.00049

Mo1 moved by -0.00002 -0.00522 0.01406; energy -73428.575716
O1 0.00695 0.01071 -0.00902
O2 0.00767 0.00299 0.01276
O3 -0.00393 0.00554 0.00714
O4 0.00306 -0.00239 -0.00257
O5 0.00067 0.01535 0.01542
O6 0.00495 0.01159 0.01814
O7 0.00643 0.00409 -0.01821
O8 -0.00554 -0.02025 0.03486
O9 0.00149 0.00149 -0.00826
O10 -0.00359 -0.00490 -0.01798
O11 0.05305 0.00060 0.07381
O12 -0.04183 -0.21601 0.32700
O13 -0.00084 -0.00761 0.00563
O14 -0.00874 0.01012 -0.00368
O15 0.00088 0.01445 -0.00436
O16 -0.00628 0.01533 0.02043
O17 -0.00839 0.00025 0.06569
O18 -0.00889 -0.00675 -0.00688
O19 -0.03773 -0.01001 0.03407
O20 0.01700 0.00074 0.01608
O21 0.00393 0.00095 -0.00303
O22 -0.00015 -0.00395 0.01218
O23 0.01117 -0.02630 0.00446
O24 -0.00528 0.00607 -0.02304
O25 -0.00775 0.00421 0.00939
O26 0.00063 0.00037 0.00040
O27 -0.05846 -0.07969 0.13093
O28 -0.01507 -0.01520 -0.01283
Sr1 0.00389 -0.02217 0.02797
Sr2 -0.02070 0.01947 0.04300
Sr3 0.00261 -0.00571 0.01201
Mo1 0.09322 0.28790 -0.76782
Mo2 0.00833 -0.01666 -0.05306
Mo3 -0.00023 -0.00993 -0.00296
Mo4 0.00563 0.01055 0.01803
Mo5 -0.00091 -0.08141 0.03821
Mo6 0.03835 -0.01264 -0.05803
Mo7 -0.05833 0.10991 0.05602
Sn1 0.02862 0.01350 0.02759
Sn2 -0.00591 -0.00461 -0.01949

Mo1 moved by 0.00002 0.00522 -0.01406; energy -73428.575574
O1 -0.00699 -0.01034 0.00997
O2 -0.00898 -0.00297 -0.01335
O3 0.00468 -0.00685 -0.00705
O4 -0.00281 0.00182 0.00219
O5 0.00044 -0.01459 -0.01365
O6 -0.00558 -0.01157 -0.01973
O7 -0.00707 -0.00546 0.02003
O8 0.00643 0.01925 -0.03529
O9 -0.00135 -0.00230 0.00906
O10 0.00380 0.00532 0.01869
O11 -0.05185 -0.00082 -0.07591
O12 0.04759 0.23810 -0.35885
O13 0.00222 0.00802 -0.00635
O14 0.00925 -0.00926 0.00334
O15 -0.00002 -0.01558 0.00464
O16 0.00744 -0.01545 -0.02181
O17 0.00779 0.00197 -0.06594
O18 0.00965 0.00708 0.00682
O19 0.03885 0.00911 -0.03417
O20 -0.01605 -0.00067 -0.01887
O21 -0.00371 -0.00190 0.00281
O22 -0.00021 0.00426 -0.01324
O23 -0.01176 0.02647 -0.00438
O24 0.00584 -0.00580 0.02385
O25 0.00710 -0.00443 -0.00973
O26 -0.00146 -0.00086 0.00056
O27 0.05128 0.07554 -0.11835
O28 0.01528 0.01494 0.01237
Sr1 -0.00381 0.02186 -0.02730
Sr2 0.02099 -0.01983 -0.04438
Sr3 -0.00193 0.00618 -0.01298
Mo1 -0.09290 -0.30785 0.78750
Mo2 -0.00779 0.01538 0.05368
Mo3 -0.00063 0.00960 0.00463
Mo4 -0.00683 -0.01000 -0.01961
Mo5 -0.00085 0.08354 -0.03971
Mo6 -0.03863 0.01530 0.06103
Mo7 0.05635 -0.10863 -0.05498
Sn1 -0.02877 -0.01290 -0.02503
Sn2 0.00501 0.00431 0.01951

Mo2 moved by 0.01500 0.00000 0.00000; energy -73428.577280
O1 0.00206 -0.00068 0.00794
O2 -0.00568 -0.00760 -0.00428
O3 -0.01597 -0.02166 -0.00201
O4 -0.00203 0.00030 -0.00107
O5 0.01895 0.01248 0.02996
O6 0.14372 0.09328 0.13031
O7 -0.00007 -0.00193 0.00152
O8 0.04159 0.00111 0.00927
O9 -0.00475 -0.00109 -0.00501
O10 -0.00199 -0.00112 -0.00379
O11 -0.00101 0.00113 0.00075
O12 0.00823 0.00615 -0.00470
O13 -0.01920 0.00269 -0.00158
O14 -0.00196 -0.00488 -0.00163
O15 0.00583 -0.00413 0.00820
O16 0.05035 0.00047 -0.02998
O17 0.01842 0.01072 0.00413
O18 0.00132 0.00120 -0.00044
O19 -0.00061 0.00114 0.00085
O20 -0.00054 -0.00215 0.00035
O21 -0.00759 -0.00050 -0.00264
O22 -0.02562 -0.00383 0.00511
O23 0.00523 -0.00675 0.00427
O24 0.01632 0.00672 0.00196
O25 0.26891 -0.07168 -0.08207
O26 -0.01514 0.00185 -0.01022
O27 0.00651 0.00227 -0.00244
O28 0.00568 0.00059 0.00072
Sr1 -0.01583 -0.00636 -0.01437
Sr2 -0.00132 -0.00021 0.00095
Sr3 0.00801 0.00649 0.01105
Mo1 -0.01656 -0.01977 0.00200
Mo2 -0.61059 -0.03466 -0.05427
Mo3 0.04226 0.01387 0.02334
Mo4 0.00368 -0.00293 0.00661
Mo5 -0.07702 -0.01899 -0.06335
Mo6 0.01248 0.02368 -0.00181
Mo7 -0.01104 0.00735 -0.00168
Sn1 0.00505 0.00029 0.00391
Sn2 0.16994 0.01711 0.03417

Mo2 moved by -0.01500 0.00000 0.00000; energy -73428.577134
O1 -0.00189 0.00094 -0.00697
O2 0.00454 0.00747 0.00390
O3 0.01678 0.02056 0.00220
O4 0.00229 -0.00093 0.00069
O5 -0.01233 -0.01200 -0.02990
O6 -0.14567 -0.08857 -0.12589
O7 -0.00057 0.00066 0.00010
O8 -0.04197 0.00143 -0.00957
O9 0.00507 0.00026 0.00576
O10 0.00218 0.00156 0.00442
O11 0.00107 -0.00220 -0.00242
O12 -0.00780 -0.00701 0.00513
O13 0.02062 -0.00231 0.00065
O14 0.00270 0.00578 0.00130
O15 -0.00478 0.00317 -0.00791
O16 -0.05076 0.00004 0.02873
O17 -0.01875 -0.01246 -0.00444
O18 -0.00072 -0.00098 0.00037
O19 -0.00022 -0.00226 -0.00076
O20 0.00130 0.00218 -0.00320
O21 0.00758 -0.00049 0.00225
O22 0.02508 0.00392 -0.00622
O23 -0.00583 0.00679 -0.00424
O24 -0.01552 -0.00632 -0.00128
O25 -0.29723 0.08049 0.09128
O26 0.01431 -0.00239 0.01137
O27 -0.00430 -0.00350 -0.00051
O28 -0.00559 -0.00091 -0.00123
Sr1 0.01613 0.00649 0.01496
Sr2 0.00120 0.00021 -0.00179
Sr3 -0.00709 -0.00595 -0.01194
Mo1 0.01492 0.02410 0.00113
Mo2 0.63820 0.01647 0.04081
Mo3 -0.04336 -0.01396 -0.02089
Mo4 -0.00476 0.00366 -0.00832
Mo5 0.07330 0.02052 0.06175
Mo6 -0.01156 -0.02131 0.00440
Mo7 0.00958 -0.00578 0.00189
Sn1 -0.00526 -0.00007 -0.00119
Sn2 -0.17091 -0.01733 -0.03443

Mo2 moved by -0.00265 0.01476 0.00000; energy -73428.577375
O1 0.00573 -0.00499 -0.00007
O2 -0.00492 -0.00210 -0.00121
O3 -0.00009 0.00353 0.00423
O4 0.00025 -0.00133 -0.00078
O5 0.01091 0.02254 0.00407
O6 0.06545 0.09975 0.10340
O7 -0.00552 -0.01434 0.00866
O8 -0.00882 0.27345 -0.09643
O9 -0.00232 0.00053 -0.00832
O10 0.00034 0.00088 0.00132
O11 -0.00528 -0.01433 -0.00784
O12 0.00164 -0.02186 0.01265
O13 0.00207 0.00918 -0.00200
O14 -0.00122 -0.00817 -0.00390
O15 0.00153 0.00478 -0.00204
O16 0.01229 0.02845 0.01718
O17 0.01164 -0.08304 -0.02597
O18 0.00046 0.00060 0.00162
O19 -0.00222 -0.01252 -0.00188
O20 -0.01271 -0.00484 -0.00141
O21 -0.00650 -0.00141 -0.00507
O22 0.00098 -0.00546 0.00057
O23 -0.00459 0.00818 0.00638
O24 -0.00092 -0.00650 -0.00585
O25 -0.11390 0.06572 0.04654
O26 0.00418 0.00046 0.00753
O27 0.01125 -0.02432 -0.01151
O28 0.00913 -0.00444 0.00820
Sr1 -0.00763 0.00646 0.02691
Sr2 0.00219 0.00030 -0.00506
Sr3 0.00547 0.00321 0.00393
Mo1 -0.04023 0.19642 0.05539
Mo2 0.08626 -0.58938 -0.09264
Mo3 0.02919 0.00422 0.02233
Mo4 -0.00194 -0.00013 -0.00483
Mo5 -0.01782 0.01152 0.02495
Mo6 0.01609 0.02194 0.00435
Mo7 0.02042 0.05304 -0.06279
Sn1 -0.00612 0.00277 0.00269
Sn2 -0.05469 -0.01876 -0.02330

Mo2 moved by 0.00265 -0.01476 0.00000; energy -73428.577262
O1 -0.00572 0.00528 0.00108
O2 0.00367 0.00200 0.00079
O3 0.00085 -0.00545 -0.00400
O4 0.00000 0.00071 0.00041
O5 -0.00962 -0.02204 -0.00199
O6 -0.06426 -0.10102 -0.10212
O7 0.00487 0.01300 -0.00702
O8 0.00910 -0.30306 0.10954
O9 0.00259 -0.00131 0.00929
O10 -0.00012 -0.00047 -0.00066
O11 0.00489 0.01311 0.00597
O12 -0.00142 0.02103 -0.01194
O13 -0.00071 -0.00904 0.00139
O14 0.00164 0.00917 0.00342
O15 -0.00062 -0.00582 0.00222
O16 -0.01123 -0.02896 -0.01740
O17 -0.01171 0.08300 0.02429
O18 0.00032 -0.00035 -0.00166
O19 0.00188 0.01140 0.00190
O20 0.01364 0.00491 -0.00145
O21 0.00675 0.00045 0.00480
O22 -0.00138 0.00593 -0.00165
O23 0.00416 -0.00835 -0.00639
O24 0.00159 0.00687 0.00655
O25 0.10964 -0.06702 -0.04523
O26 -0.00500 -0.00086 -0.00664
O27 -0.00893 0.02308 0.00834
O28 -0.00905 0.00409 -0.00878
Sr1 0.00774 -0.00659 -0.02637
Sr2 -0.00215 -0.00027 0.00398
Sr3 -0.00465 -0.00274 -0.00480
Mo1 0.03852 -0.19073 -0.05154
Mo2 -0.08305 0.61871 0.07339
Mo3 -0.03036 -0.00507 -0.02046
Mo4 0.00069 0.00069 0.00325
Mo5 0.01526 -0.00944 -0.02608
Mo6 -0.01546 -0.01940 -0.00183
Mo7 -0.02224 -0.05162 0.06395
Sn1 0.00607 -0.00214 0.00013
Sn2 0.05381 0.01830 0.02334

Mo2 moved by -0.00002 -0.00522 0.01406; energy -73428.576889
O1 0.02056 -0.01451 0.00292
O2 0.00585 0.00413 0.00747
O3 0.00503 -0.00854 0.01049
O4 0.00030 -0.00162 -0.00086
O5 -0.00329 -0.00045 0.05428
O6 0.06560 0.06289 0.14461
O7 0.00631 0.01431 -0.01817
O8 0.00539 -0.19595 0.12235
O9 -0.00205 0.00035 -0.01194
O10 -0.00172 -0.00290 -0.01511
O11 0.00825 0.00778 0.01353
O12 -0.00078 -0.01197 0.01930
O13 -0.00596 0.00467 0.00442
O14 -0.00260 -0.00900 -0.00575
O15 0.01053 0.00873 -0.01061
O16 0.04695 0.01049 0.18519
O17 -0.00562 0.05029 0.03798
O18 -0.00316 0.00165 -0.00342
O19 0.00104 0.00467 0.00653
O20 0.00993 0.00559 0.00502
O21 -0.01144 -0.00104 -0.00961
O22 -0.00684 -0.00612 0.01162
O23 0.00135 0.01409 -0.00868
O24 -0.00222 -0.01224 -0.02209
O25 -0.03025 0.00392 0.04699
O26 -0.00100 0.00741 0.00137
O27 -0.00937 0.00712 0.01976
O28 -0.00713 0.00461 -0.00847
Sr1 -0.01232 0.01708 0.03241
Sr2 -0.00237 -0.00407 0.00858
Sr3 0.01503 0.01163 0.02259
Mo1 0.02638 -0.09552 -0.08180
Mo2 -0.03710 0.13484 -0.66196
Mo3 0.05211 0.01176 0.03310
Mo4 0.00133 -0.00554 0.01323
Mo5 -0.09663 0.04857 0.05287
Mo6 -0.01283 0.00510 -0.02211
Mo7 -0.01390 -0.06287 0.05377
Sn1 0.00784 -0.00251 0.00726
Sn2 -0.02123 -0.00682 -0.03706

Mo2 moved by 0.00002 0.00522 -0.01406; energy -73428.576852
O1 -0.02071 0.01505 -0.00199
O2 -0.00708 -0.00426 -0.00801
O3 -0.00440 0.00691 -0.01042
O4 -0.00002 0.00101 0.00047
O5 0.00387 0.00089 -0.05265
O6 -0.06047 -0.05702 -0.13950
O7 -0.00689 -0.01550 0.01984
O8 -0.00417 0.17982 -0.11904
O9 0.00220 -0.00126 0.01303
O10 0.00197 0.00334 0.01589
O11 -0.00843 -0.00890 -0.01528
O12 0.00101 0.01148 -0.01908
O13 0.00734 -0.00459 -0.00510
O14 0.00315 0.01016 0.00547
O15 -0.00975 -0.00970 0.01088
O16 -0.04874 -0.01520 -0.20247
O17 0.00550 -0.05139 -0.03977
O18 0.00399 -0.00147 0.00336
O19 -0.00164 -0.00579 -0.00656
O20 -0.00892 -0.00545 -0.00775
O21 0.01200 0.00010 0.00956
O22 0.00650 0.00658 -0.01278
O23 -0.00179 -0.01381 0.00860
O24 0.00283 0.01280 0.02294
O25 0.03078 -0.00438 -0.04821
O26 0.00016 -0.00795 -0.00055
O27 0.01159 -0.00818 -0.02267
O28 0.00701 -0.00493 0.00797
Sr1 0.01247 -0.01691 -0.03209
Sr2 0.00238 0.00418 -0.00952
Sr3 -0.01458 -0.01150 -0.02385
Mo1 -0.02815 0.10053 0.08578
Mo2 0.03286 -0.12108 0.67071
Mo3 -0.05408 -0.01222 -0.03192
Mo4 -0.00267 0.00628 -0.01485
Mo5 0.09562 -0.04802 -0.05502
Mo6 0.01361 -0.00278 0.02472
Mo7 0.01232 0.06358 -0.05308
Sn1 -0.00792 0.00294 -0.00475
Sn2 0.02128 0.00665 0.03768

Mo3 moved by 0.01500 0.00000 0.00000; energy -73428.575858
O1 0.00363 0.00145 0.00404
O2 0.00472 -0.00396 0.00863
O3 0.00184 -0.00955 0.00072
O4 0.00442 0.00857 -0.00386
O5 0.01588 0.00201 0.00401
O6 -0.02611 -0.02861 -0.05924
O7 -0.00890 -0.01557 0.00770
O8 -0.00189 -0.01827 0.00435
O9 0.19967 0.13037 -0.15192
O10 0.00573 0.01039 0.00675
O11 0.00468 0.00563 -0.00676
O12 -0.00026 -0.00157 0.00080
O13 0.02701 0.01943 0.00055
O14 0.10790 -0.09643 -0.02347
O15 0.00198 -0.00188 0.00125
O16 0.00240 -0.00493 -0.02468
O17 -0.00289 0.00671 -0.00224
O18 -0.00470 -0.00071 -0.00123
O19 -0.00989 -0.00371 0.00216
O20 0.00583 0.00024 -0.00704
O21 0.37903 0.03763 0.22478
O22 0.01995 -0.01110 0.02383
O23 -0.00957 -0.00051 0.00095
O24 -0.00754 -0.00173 -0.00181
O25 -0.03772 0.00531 0.00588
O26 -0.00125 -0.00088 0.00390
O27 -0.00745 -0.00206 0.00284
O28 -0.01124 0.00098 -0.00307
Sr1 0.08458 -0.00224 -0.00834
Sr2 0.00257 0.00562 -0.01996
Sr3 0.00329 0.01178 0.02398
Mo1 0.00657 0.00350 0.00223
Mo2 0.04275 0.03610 0.07063
Mo3 -0.80667 -0.04875 -0.03858
Mo4 0.00121 -0.00735 0.00017
Mo5 -0.00681 0.00275 -0.00413
Mo6 -0.00282 0.03811 -0.00938
Mo7 0.02478 0.01724 -0.01310
Sn1 -0.01507 -0.06462 0.02082
Sn2 0.01038 -0.01941 -0.04214

Mo3 moved by -0.01500 0.00000 0.00000; energy -73428.575961
O1 -0.00385 -0.00096 -0.00305
O2 -0.00588 0.00387 -0.00911
O3 -0.00125 0.00833 -0.00053
O4 -0.00416 -0.00906 0.00341
O5 -0.01491 -0.00107 -0.00218
O6 0.02493 0.02890 0.05741
O7 0.00826 0.01419 -0.00607
O8 0.00230 0.01907 -0.00444
O9 -0.20477 -0.13895 0.16354
O10 -0.00540 -0.00980 -0.00579
O11 -0.00504 -0.00676 0.00492
O12 0.00050 0.00084 -0.00037
O13 -0.02517 -0.01945 -0.00104
O14 -0.10901 0.10339 0.02489
O15 -0.00113 0.00061 -0.00095
O16 -0.00130 0.00512 0.02349
O17 0.00276 -0.00713 0.00171
O18 0.00548 0.00097 0.00112
O19 0.00945 0.00275 -0.00215
O20 -0.00453 -0.00014 0.00423
O21 -0.35407 -0.03516 -0.20543
O22 -0.01927 0.01213 -0.02553
O23 0.00910 0.00069 -0.00086
O24 0.00810 0.00214 0.00249
O25 0.03755 -0.00544 -0.00625
O26 0.00045 0.00029 -0.00289
O27 0.00967 0.00084 -0.00560
O28 0.01096 -0.00120 0.00253
Sr1 -0.08503 0.00239 0.00888
Sr2 -0.00259 -0.00566 0.01929
Sr3 -0.00268 -0.01133 -0.02475
Mo1 -0.00790 -0.00009 0.00046
Mo2 -0.04288 -0.03974 -0.07092
Mo3 0.78791 0.04679 0.00872
Mo4 -0.00241 0.00793 -0.00176
Mo5 0.00510 -0.00107 0.00273
Mo6 0.00365 -0.03623 0.01208
Mo7 -0.02658 -0.01614 0.01378
Sn1 0.01521 0.06488 -0.01807
Sn2 -0.01159 0.01924 0.04205

Mo3 moved by -0.00265 0.01476 0.00000; energy -73428.577483
O1 0.00213 0.00183 -0.00173
O2 0.00069 -0.00334 0.00482
O3 0.00643 -0.02079 -0.00314
O4 0.00466 -0.00489 0.00271
O5 -0.00320 0.00306 -0.00720
O6 0.00172 0.02273 0.00576
O7 -0.00232 -0.00256 0.00288
O8 -0.00113 -0.00475 0.00010
O9 0.09086 0.12913 -0.11107
O10 -0.00294 -0.01751 -0.00666
O11 0.00913 -0.01520 0.01312
O12 0.00069 -0.00270 0.00529
O13 0.00444 0.00516 -0.01593
O14 -0.13836 0.28293 0.05159
O15 0.00132 -0.00326 -0.00114
O16 -0.00165 -0.00058 -0.00077
O17 -0.00074 0.00245 0.00046
O18 -0.00256 -0.00091 0.00077
O19 -0.00159 -0.00400 0.00264
O20 -0.00926 -0.02026 0.00676
O21 -0.03182 0.04576 -0.01796
O22 -0.01526 0.02524 0.02032
O23 0.00410 -0.00856 -0.00102
O24 0.00070 0.00183 -0.00047
O25 0.00536 0.00450 -0.00494
O26 -0.00142 -0.00003 0.00493
O27 0.00533 -0.00535 -0.00358
O28 -0.00236 -0.01955 -0.00021
Sr1 -0.01485 -0.02163 0.00566
Sr2 0.00492 0.00331 -0.01954
Sr3 0.00370 -0.00252 0.00201
Mo1 -0.00950 0.00512 -0.00768
Mo2 0.00651 -0.00092 0.00319
Mo3 0.10400 -0.58325 0.05305
Mo4 -0.00143 0.00942 -0.00350
Mo5 -0.00392 0.00584 0.00702
Mo6 0.00342 0.03736 -0.02149
Mo7 0.00668 0.02219 0.00525
Sn1 -0.00630 0.17149 -0.02714
Sn2 -0.01616 -0.03681 0.05686

Mo3 moved by 0.00265 -0.01476 0.00000; energy -73428.577632
O1 -0.00228 -0.00133 0.00275
O2 -0.00174 0.00334 -0.00523
O3 -0.00585 0.01936 0.00345
O4 -0.00436 0.00417 -0.00307
O5 0.00441 -0.00218 0.00909
O6 -0.00169 -0.02229 -0.00686
O7 0.00187 0.00170 -0.00142
O8 0.00152 0.00530 -0.00020
O9 -0.09488 -0.12771 0.11505
O10 0.00301 0.01780 0.00701
O11 -0.00915 0.01415 -0.01466
O12 -0.00043 0.00192 -0.00484
O13 -0.00150 -0.00927 0.01342
O14 0.12290 -0.25627 -0.04532
O15 -0.00043 0.00214 0.00139
O16 0.00279 0.00072 -0.00043
O17 0.00057 -0.00268 -0.00106
O18 0.00318 0.00111 -0.00085
O19 0.00098 0.00296 -0.00258
O20 0.01013 0.02024 -0.00923
O21 0.02894 -0.04548 0.01658
O22 0.01440 -0.02430 -0.02057
O23 -0.00461 0.00835 0.00103
O24 0.00001 -0.00119 0.00149
O25 -0.00595 -0.00463 0.00450
O26 0.00060 -0.00046 -0.00394
O27 -0.00308 0.00431 0.00063
O28 0.00270 0.01926 -0.00032
Sr1 0.01474 0.02150 -0.00515
Sr2 -0.00501 -0.00314 0.01862
Sr3 -0.00298 0.00282 -0.00320
Mo1 0.00790 -0.00185 0.01034
Mo2 -0.00579 -0.00176 -0.00234
Mo3 -0.08345 0.55692 -0.05871
Mo4 0.00036 -0.00856 0.00217
Mo5 0.00190 -0.00441 -0.00863
Mo6 -0.00272 -0.03528 0.02365
Mo7 -0.00858 -0.02119 -0.00433
Sn1 0.00609 -0.17102 0.02973
Sn2 0.01546 0.03694 -0.05795

Mo3 moved by -0.00002 -0.00522 0.01406; energy -73428.576710
O1 0.00836 -0.00722 -0.00874
O2 -0.00511 0.00534 -0.01574
O3 -0.00466 0.01891 -0.00041
O4 -0.00828 0.01127 -0.00901
O5 -0.00425 -0.00895 -0.01548
O6 -0.01014 -0.01423 0.01172
O7 -0.00261 -0.00744 0.00516
O8 -0.00090 -0.00818 0.00564
O9 -0.18930 -0.18785 0.25607
O10 -0.00020 0.00451 0.00324
O11 -0.00757 0.00446 0.00069
O12 0.00297 0.00083 -0.00783
O13 -0.01485 0.01427 0.06145
O14 0.02414 -0.07607 0.03620
O15 0.00035 0.00316 -0.00338
O16 0.00046 -0.00433 -0.02258
O17 -0.00073 0.00289 -0.00255
O18 0.00339 0.00165 -0.00275
O19 0.01029 0.00500 -0.00702
O20 0.00731 0.01158 0.01095
O21 0.18800 0.00125 0.17694
O22 -0.00141 -0.00501 0.03369
O23 0.00031 0.00971 0.00617
O24 -0.00328 -0.00867 -0.01072
O25 0.00776 -0.00471 0.00059
O26 0.00343 0.00757 -0.02264
O27 -0.00168 0.00269 0.01272
O28 0.00432 0.00829 0.00701
Sr1 -0.00151 0.01272 -0.02277
Sr2 -0.00785 -0.00968 0.03842
Sr3 0.00817 0.01035 0.02569
Mo1 0.00132 -0.00158 0.00012
Mo2 0.01599 0.01995 0.03627
Mo3 -0.00151 0.26049 -0.64387
Mo4 0.00510 -0.01942 0.02098
Mo5 -0.00801 0.01274 0.02809
Mo6 -0.00252 -0.07349 0.02915
Mo7 -0.01068 -0.01066 -0.02544
Sn1 0.01310 -0.03538 -0.01967
Sn2 -0.01768 0.05323 0.03362

Mo3 moved by 0.00002 0.00522 -0.01406; energy -73428.576771
O1 -0.00836 0.00757 0.00966
O2 0.00396 -0.00565 0.01544
O3 0.00533 -0.02055 0.00058
O4 0.00844 -0.01185 0.00866
O5 0.00552 0.01005 0.01744
O6 0.00974 0.01426 -0.01339
O7 0.00202 0.00630 -0.00354
O8 0.00132 0.00892 -0.00583
O9 0.17175 0.17325 -0.23998
O10 0.00047 -0.00393 -0.00238
O11 0.00745 -0.00560 -0.00253
O12 -0.00273 -0.00155 0.00824
O13 0.01612 -0.01396 -0.06143
O14 -0.02379 0.07484 -0.03521
O15 0.00053 -0.00437 0.00371
O16 0.00072 0.00447 0.02139
O17 0.00059 -0.00325 0.00195
O18 -0.00277 -0.00144 0.00270
O19 -0.01092 -0.00608 0.00707
O20 -0.00624 -0.01165 -0.01410
O21 -0.17916 -0.00051 -0.17398
O22 0.00352 0.00749 -0.04066
O23 -0.00077 -0.00988 -0.00614
O24 0.00404 0.00928 0.01175
O25 -0.00844 0.00472 -0.00107
O26 -0.00429 -0.00819 0.02391
O27 0.00394 -0.00381 -0.01591
O28 -0.00439 -0.00855 -0.00760
Sr1 0.00166 -0.01267 0.02323
Sr2 0.00764 0.00963 -0.03934
Sr3 -0.00734 -0.00993 -0.02678
Mo1 -0.00277 0.00495 0.00287
Mo2 -0.01569 -0.02311 -0.03575
Mo3 0.00672 -0.24775 0.63209
Mo4 -0.00614 0.02007 -0.02279
Mo5 0.00588 -0.01119 -0.02983
Mo6 0.00343 0.07729 -0.02690
Mo7 0.00896 0.01181 0.02647
Sn1 -0.01325 0.03552 0.02251
Sn2 0.01730 -0.05495 -0.03451

Mo4 moved by 0.01500 0.00000 0.00000; energy -73428.574697
O1 -0.00186 -0.00098 0.00125
O2 0.00372 0.00992 0.01301
O3 -0.00017 0.00082 0.00158
O4 0.18227 -0.20917 0.00499
O5 0.00013 0.00044 0.00357
O6 -0.00292 -0.00044 -0.00264
O7 0.00022 0.00251 0.01178
O8 -0.00016 -0.00197 0.00147
O9 -0.00413 0.00006 -0.00032
O10 0.06516 0.03946 0.08120
O11 -0.00568 -0.00149 -0.00281
O12 -0.00310 -0.00481 -0.00076
O13 0.00034 0.00097 -0.00310
O14 -0.00081 -0.00186 -0.00248
O15 -0.02485 -0.02953 0.00712
O16 -0.00512 0.00416 -0.00078
O17 -0.00193 -0.00425 -0.00717
O18 0.62299 0.14493 -0.04124
O19 0.01518 -0.00612 -0.00886
O20 0.00635 0.00007 -0.00186
O21 0.00124 0.00111 -0.00359
O22 0.00085 0.00005 -0.00184
O23 -0.00071 0.00772 0.01017
O24 -0.00789 -0.01432 -0.00756
O25 0.00183 0.00036 0.00063
O26 0.04994 0.02715 -0.03485
O27 0.00087 0.00109 0.00049
O28 -0.01261 -0.00092 -0.00240
Sr1 0.00186 0.00519 -0.00367
Sr2 0.06823 0.00544 0.00054
Sr3 -0.01244 -0.02379 -0.00171
Mo1 0.00263 0.00993 0.01127
Mo2 0.00449 -0.00189 0.00264
Mo3 0.00146 -0.00064 0.00657
Mo4 -0.96676 0.01755 -0.02131
Mo5 0.02082 0.03350 -0.00921
Mo6 -0.01797 -0.00544 -0.01156
Mo7 0.00711 -0.00749 -0.01656
Sn1 0.01356 0.00427 0.02733
Sn2 -0.00214 -0.00158 0.00070

Mo4 moved by -0.01500 0.00000 0.00000; energy -73428.574962
O1 0.00137 0.00142 -0.00025
O2 -0.00495 -0.01031 -0.01414
O3 0.00077 -0.00258 -0.00125
O4 -0.18315 0.21928 -0.00557
O5 0.00084 0.00038 -0.00200
O6 0.00219 0.00029 0.00071
O7 -0.00080 -0.00361 -0.00983
O8 0.00055 0.00249 -0.00157
O9 0.00414 -0.00102 0.00131
O10 -0.06411 -0.03957 -0.08301
O11 0.00541 0.00037 0.00103
O12 0.00338 0.00408 0.00096
O13 0.00101 -0.00055 0.00225
O14 0.00133 0.00258 0.00206
O15 0.02618 0.02949 -0.00717
O16 0.00635 -0.00401 -0.00088
O17 0.00172 0.00393 0.00633
O18 -0.57496 -0.13043 0.03754
O19 -0.01570 0.00512 0.00897
O20 -0.00523 -0.00004 -0.00116
O21 -0.00109 -0.00203 0.00331
O22 -0.00132 0.00037 0.00089
O23 0.00022 -0.00775 -0.00983
O24 0.00863 0.01481 0.00846
O25 -0.00192 -0.00055 -0.00099
O26 -0.04965 -0.02776 0.03656
O27 0.00138 -0.00216 -0.00343
O28 0.01232 0.00058 0.00184
Sr1 -0.00173 -0.00519 0.00388
Sr2 -0.06813 -0.00500 -0.00127
Sr3 0.01288 0.02434 0.00083
Mo1 -0.00405 -0.00649 -0.00813
Mo2 -0.00396 -0.00072 -0.00122
Mo3 -0.00216 0.00053 -0.00501
Mo4 0.91595 -0.04242 0.02568
Mo5 -0.02255 -0.03270 0.00837
Mo6 0.01913 0.00808 0.01431
Mo7 -0.00879 0.00865 0.01698
Sn1 -0.01306 -0.00362 -0.02402
Sn2 0.00159 0.00174 -0.00153

Mo4 moved by -0.00265 0.01476 0.00000; energy -73428.574796
O1 0.00280 -0.01255 -0.00151
O2 -0.00561 -0.00280 -0.02054
O3 0.00347 -0.01909 0.00143
O4 -0.24607 0.49473 -0.00371
O5 -0.00992 -0.00398 0.00267
O6 0.00265 0.00267 0.00405
O7 0.00482 0.00083 -0.00738
O8 0.00009 -0.00407 0.00021
O9 -0.00016 -0.00489 0.00923
O10 0.02395 0.11411 0.11841
O11 0.00081 -0.00246 -0.00417
O12 -0.00010 -0.00245 -0.00315
O13 -0.00005 0.00504 -0.00173
O14 0.00324 -0.00874 -0.00167
O15 -0.00757 0.00025 0.00148
O16 0.00331 -0.00327 0.00002
O17 -0.00020 0.00296 -0.00188
O18 0.03515 0.08313 -0.00732
O19 -0.00012 -0.00030 -0.01597
O20 -0.00124 -0.00392 -0.01322
O21 0.00847 -0.00552 0.01165
O22 -0.00442 0.00718 0.00711
O23 -0.00168 0.00621 0.00263
O24 -0.00476 -0.00705 -0.00322
O25 0.00699 -0.00194 0.00443
O26 -0.00157 0.15199 -0.12649
O27 0.00199 -0.00194 -0.00635
O28 -0.00600 -0.00070 -0.00271
Sr1 0.00233 0.00225 -0.00426
Sr2 -0.02985 -0.00141 0.00173
Sr3 -0.00738 0.07546 0.00378
Mo1 0.00420 0.00126 0.01089
Mo2 -0.00362 -0.00221 -0.00630
Mo3 -0.00844 0.00764 -0.01826
Mo4 0.20921 -0.92967 0.03581
Mo5 0.00794 0.02119 0.00676
Mo6 0.00154 0.01532 0.03266
Mo7 -0.00116 -0.00413 0.01025
Sn1 0.00834 0.00794 0.03011
Sn2 0.00863 0.02293 -0.04547

Mo4 moved by 0.00265 -0.01476 0.00000; energy -73428.574952
O1 -0.00243 0.01283 0.00235
O2 0.00460 0.00263 0.01958
O3 -0.00282 0.01759 -0.00133
O4 0.22401 -0.45938 0.00339
O5 0.01091 0.00481 -0.00101
O6 -0.00332 -0.00282 -0.00592
O7 -0.00557 -0.00216 0.00924
O8 0.00028 0.00467 -0.00034
O9 0.00040 0.00404 -0.00837
O10 -0.02633 -0.11392 -0.12257
O11 -0.00090 0.00138 0.00247
O12 0.00037 0.00173 0.00353
O13 0.00143 -0.00456 0.00088
O14 -0.00261 0.00938 0.00128
O15 0.00845 -0.00163 -0.00117
O16 -0.00225 0.00328 -0.00160
O17 0.00003 -0.00315 0.00133
O18 -0.03603 -0.08265 0.00773
O19 -0.00053 -0.00069 0.01576
O20 0.00222 0.00395 0.01025
O21 -0.00806 0.00445 -0.01146
O22 0.00398 -0.00674 -0.00805
O23 0.00127 -0.00648 -0.00269
O24 0.00531 0.00759 0.00408
O25 -0.00738 0.00179 -0.00490
O26 -0.00074 -0.15913 0.13830
O27 0.00023 0.00080 0.00337
O28 0.00571 0.00035 0.00208
Sr1 -0.00215 -0.00233 0.00456
Sr2 0.02894 0.00116 -0.00254
Sr3 0.00846 -0.07489 -0.00465
Mo1 -0.00555 0.00195 -0.00810
Mo2 0.00435 -0.00043 0.00754
Mo3 0.00723 -0.00785 0.01958
Mo4 -0.18197 0.90108 -0.04401
Mo5 -0.01021 -0.01926 -0.00793
Mo6 -0.00075 -0.01284 -0.02962
Mo7 -0.00047 0.00573 -0.00947
Sn1 -0.00840 -0.00728 -0.02705
Sn2 -0.00969 -0.02303 0.04547

Mo4 moved by -0.00002 -0.00522 0.01406; energy -73428.575735
O1 0.00457 0.00917 0.00607
O2 -0.00034 -0.00966 0.00219
O3 -0.00020 0.00877 -0.00609
O4 0.06260 -0.13276 0.04993
O5 0.01454 0.00603 -0.00320
O6 -0.00549 -0.00439 -0.01146
O7 0.00579 -0.00249 -0.00239
O8 0.00062 0.00562 -0.00720
O9 -0.00025 0.00385 -0.00328
O10 0.06331 0.08293 0.26354
O11 -0.00196 -0.00313 -0.00905
O12 -0.00094 0.00152 0.00035
O13 0.00126 0.00533 -0.01597
O14 -0.00046 -0.00842 -0.00768
O15 0.00410 -0.00400 0.01149
O16 -0.00507 0.00295 -0.00113
O17 -0.00078 -0.00408 -0.00199
O18 -0.09379 -0.05468 0.06363
O19 0.00273 -0.01314 -0.01264
O20 -0.00030 -0.00677 -0.02240
O21 -0.00666 0.00398 -0.00696
O22 0.00666 0.00272 -0.02042
O23 0.00722 -0.00506 -0.00578
O24 0.00536 0.00705 0.00773
O25 -0.01124 0.00319 -0.00878
O26 -0.01741 -0.21675 0.28969
O27 0.00504 -0.00349 -0.01419
O28 -0.00715 -0.00147 -0.00585
Sr1 -0.00318 -0.00375 0.00630
Sr2 0.00700 -0.00062 -0.01211
Sr3 0.00532 -0.03024 -0.02402
Mo1 0.00745 0.00591 0.01789
Mo2 0.00859 -0.00361 0.01592
Mo3 0.00295 -0.00535 0.02821
Mo4 -0.02652 0.37145 -0.74060
Mo5 -0.01519 -0.01173 -0.01866
Mo6 -0.00860 0.01193 0.03048
Mo7 -0.00954 0.01245 0.02405
Sn1 0.01945 0.01241 0.06673
Sn2 -0.01948 -0.03168 0.07766

Mo4 moved by 0.00002 0.00522 -0.01406; energy -73428.575871
O1 -0.00469 -0.00849 -0.00502
O2 -0.00060 0.00931 -0.00264
O3 0.00079 -0.01005 0.00629
O4 -0.06493 0.13440 -0.04821
O5 -0.01323 -0.00505 0.00499
O6 0.00479 0.00421 0.00953
O7 -0.00635 0.00139 0.00377
O8 -0.00027 -0.00500 0.00708
O9 0.00050 -0.00461 0.00387
O10 -0.06824 -0.09228 -0.27610
O11 0.00190 0.00208 0.00739
O12 0.00117 -0.00229 0.00026
O13 0.00019 -0.00498 0.01517
O14 0.00105 0.00914 0.00723
O15 -0.00308 0.00267 -0.01114
O16 0.00612 -0.00277 -0.00006
O17 0.00058 0.00382 0.00145
O18 0.09387 0.05319 -0.06172
O19 -0.00330 0.01169 0.01255
O20 0.00126 0.00687 0.01955
O21 0.00695 -0.00501 0.00674
O22 -0.00697 -0.00236 0.01922
O23 -0.00801 0.00513 0.00595
O24 -0.00464 -0.00642 -0.00688
O25 0.01050 -0.00324 0.00820
O26 0.01485 0.19661 -0.26781
O27 -0.00287 0.00240 0.01129
O28 0.00699 0.00115 0.00522
Sr1 0.00335 0.00376 -0.00587
Sr2 -0.00705 0.00048 0.01124
Sr3 -0.00459 0.03017 0.02290
Mo1 -0.00873 -0.00253 -0.01527
Mo2 -0.00768 0.00087 -0.01489
Mo3 -0.00416 0.00514 -0.02632
Mo4 0.03595 -0.34020 0.72661
Mo5 0.01312 0.01318 0.01692
Mo6 0.00916 -0.00938 -0.02787
Mo7 0.00809 -0.01156 -0.02307
Sn1 -0.01981 -0.01224 -0.06418
Sn2 0.01803 0.03079 -0.07633

Mo5 moved by 0.01500 0.00000 0.00000; energy -73428.576376
O1 0.38909 -0.16741 -0.07941
O2 -0.00308 -0.00179 -0.00552
O3 -0.00906 0.00523 -0.01071
O4 -0.00599 0.00372 0.00004
O5 0.04687 -0.00875 -0.03303
O6 0.02329 0.01343 0.01473
O7 -0.00378 0.00369 -0.00516
O8 0.00493 -0.01228 0.00895
O9 0.00296 -0.00030 0.00781
O10 0.00107 -0.00103 0.00595
O11 0.00518 0.00007 -0.00052
O12 0.02438 0.00579 -0.00413
O13 0.00110 -0.00036 -0.00287
O14 0.00120 0.00414 0.00506
O15 0.06002 0.04551 -0.02082
O16 0.05018 0.01174 0.05464
O17 0.00142 0.00772 0.00112
O18 -0.01156 -0.00347 0.00116
O19 -0.00905 -0.00130 0.00024
O20 -0.00331 -0.00128 -0.00639
O21 -0.00390 -0.00084 -0.00012
O22 0.00021 0.00077 -0.00447
O23 -0.00196 -0.00193 0.00117
O24 0.15413 0.09723 0.12126
O25 -0.01095 0.00225 0.00804
O26 -0.01235 -0.01288 0.00084
O27 0.00058 0.00062 -0.00260
O28 0.00822 0.00000 0.00273
Sr1 0.00034 0.00276 0.01219
Sr2 -0.01957 -0.02069 -0.00467
Sr3 0.08519 0.00993 0.00091
Mo1 -0.00520 0.00244 0.00186
Mo2 -0.07409 -0.03136 -0.11250
Mo3 -0.00646 -0.00420 -0.00805
Mo4 0.02093 0.01353 -0.01125
Mo5 -0.73827 0.03256 0.02157
Mo6 0.01038 -0.00479 0.01327
Mo7 0.00116 0.00038 0.00157
Sn1 -0.00543 0.00047 -0.00546
Sn2 0.03122 0.01066 0.03256

Mo5 moved by -0.01500 0.00000 0.00000; energy -73428.576525
O1 -0.36009 0.15018 0.07266
O2 0.00202 0.00184 0.00517
O3 0.00970 -0.00656 0.01079
O4 0.00636 -0.00413 -0.00042
O5 -0.04513 0.00952 0.03471
O6 -0.02421 -0.01360 -0.01666
O7 0.00315 -0.00503 0.00698
O8 -0.00468 0.01285 -0.00918
O9 -0.00268 -0.00047 -0.00721
O10 -0.00060 0.00151 -0.00524
O11 -0.00529 -0.00112 -0.00116
O12 -0.02384 -0.00570 0.00375
O13 0.00031 0.00069 0.00218
O14 -0.00063 -0.00326 -0.00540
O15 -0.05909 -0.04865 0.02130
O16 -0.05379 -0.01068 -0.05441
O17 -0.00166 -0.00812 -0.00179
O18 0.01209 0.00365 -0.00120
O19 0.00850 0.00027 -0.00023
O20 0.00426 0.00140 0.00363
O21 0.00422 -0.00007 0.00005
O22 -0.00060 -0.00040 0.00342
O23 0.00148 0.00177 -0.00113
O24 -0.15462 -0.10312 -0.12741
O25 0.01030 -0.00239 -0.00858
O26 0.01139 0.01180 0.00029
O27 0.00164 -0.00172 -0.00036
O28 -0.00840 -0.00032 -0.00340
Sr1 -0.00011 -0.00283 -0.01195
Sr2 0.01952 0.02026 0.00378
Sr3 -0.08532 -0.00983 -0.00215
Mo1 0.00384 0.00074 0.00124
Mo2 0.07620 0.02917 0.11526
Mo3 0.00545 0.00385 0.00977
Mo4 -0.02242 -0.01267 0.00917
Mo5 0.71224 -0.00583 -0.01064
Mo6 -0.00973 0.00694 -0.01070
Mo7 -0.00269 0.00096 -0.00081
Sn1 0.00525 -0.00001 0.00811
Sn2 -0.03237 -0.01084 -0.03222

Mo5 moved by -0.00265 0.01476 0.00000; energy -73428.575329
O1 -0.22298 0.16060 0.04203
O2 -0.00036 -0.00778 -0.00480
O3 0.00182 0.00659 0.00446
O4 0.00163 -0.01565 -0.00141
O5 -0.01126 0.02725 -0.00772
O6 -0.00903 -0.01048 -0.01597
O7 -0.00198 0.00759 -0.00075
O8 -0.00122 0.01972 -0.00623
O9 0.00371 -0.00303 -0.00508
O10 -0.00911 -0.00038 0.00525
O11 0.01305 0.00374 0.01065
O12 -0.01630 -0.03087 0.05661
O13 0.00013 0.00078 -0.00677
O14 0.00172 -0.00041 -0.00137
O15 0.04081 0.45453 -0.19839
O16 0.00535 0.02300 -0.03637
O17 0.00556 -0.02851 -0.00950
O18 -0.00206 -0.00798 -0.00017
O19 -0.01024 -0.00153 0.00275
O20 0.00163 0.00116 0.00087
O21 -0.00527 -0.00215 -0.00492
O22 0.00009 -0.00604 -0.00545
O23 -0.00091 0.00009 -0.00102
O24 0.06319 0.13155 0.08431
O25 0.01087 -0.00441 -0.00629
O26 -0.00986 0.00247 0.00370
O27 -0.01225 0.00574 0.01875
O28 0.00756 0.00223 0.00830
Sr1 0.00039 0.00670 0.01885
Sr2 -0.01739 0.08613 0.00879
Sr3 -0.01194 -0.01300 -0.00602
Mo1 0.01577 0.04251 -0.06909
Mo2 -0.00574 0.01089 0.07356
Mo3 0.00249 0.00606 0.01696
Mo4 0.02817 0.02402 -0.00232
Mo5 0.13785 -0.86904 0.04471
Mo6 0.00057 0.00712 -0.00015
Mo7 -0.00724 -0.01592 -0.00448
Sn1 -0.00038 -0.00722 -0.01326
Sn2 0.01315 -0.00608 0.00698

Mo5 moved by 0.00265 -0.01476 0.00000; energy -73428.575421
O1 0.23646 -0.16303 -0.04458
O2 -0.00093 0.00767 0.00417
O3 -0.00125 -0.00818 -0.00429
O4 -0.00150 0.01511 0.00105
O5 0.01271 -0.02585 0.00958
O6 0.00839 0.01046 0.01425
O7 0.00141 -0.00873 0.00241
O8 0.00162 -0.01951 0.00617
O9 -0.00360 0.00213 0.00601
O10 0.00927 0.00083 -0.00453
O11 -0.01333 -0.00482 -0.01250
O12 0.01641 0.02945 -0.05638
O13 0.00127 -0.00054 0.00615
O14 -0.00115 0.00135 0.00097
O15 -0.03437 -0.42337 0.18151
O16 -0.00483 -0.02201 0.03537
O17 -0.00571 0.02844 0.00877
O18 0.00303 0.00829 0.00011
O19 0.00976 0.00051 -0.00277
O20 -0.00071 -0.00105 -0.00369
O21 0.00540 0.00117 0.00466
O22 -0.00046 0.00654 0.00443
O23 0.00044 -0.00031 0.00111
O24 -0.06641 -0.13294 -0.08886
O25 -0.01164 0.00436 0.00589
O26 0.00899 -0.00282 -0.00289
O27 0.01453 -0.00681 -0.02190
O28 -0.00749 -0.00258 -0.00870
Sr1 -0.00026 -0.00669 -0.01844
Sr2 0.01749 -0.08662 -0.00985
Sr3 0.01297 0.01354 0.00507
Mo1 -0.01727 -0.04001 0.07340
Mo2 0.00665 -0.01377 -0.07317
Mo3 -0.00337 -0.00628 -0.01537
Mo4 -0.02935 -0.02350 0.00079
Mo5 -0.15482 0.84337 -0.02076
Mo6 0.00027 -0.00474 0.00289
Mo7 0.00541 0.01731 0.00512
Sn1 0.00030 0.00772 0.01584
Sn2 -0.01431 0.00586 -0.00702

Mo5 moved by -0.00002 -0.00522 0.01406; energy -73428.577007
O1 0.00130 -0.02530 0.04375
O2 0.00106 0.00303 0.00790
O3 -0.00573 0.00711 0.00142
O4 0.00423 0.00072 0.00149
O5 0.01440 0.00067 0.08145
O6 -0.00245 -0.00269 -0.01280
O7 -0.00009 0.00653 -0.01330
O8 0.00629 0.00699 -0.01259
O9 0.00610 0.00201 -0.00942
O10 0.00652 0.00336 -0.00549
O11 -0.01080 -0.00188 -0.01253
O12 0.00425 0.01184 -0.00200
O13 0.00139 -0.00008 -0.01347
O14 0.00459 -0.00263 -0.00866
O15 -0.03417 -0.32064 0.19640
O16 -0.04671 0.00089 0.05609
O17 -0.00066 0.00676 0.00312
O18 -0.00468 -0.00098 0.00268
O19 0.00582 0.00176 0.00004
O20 -0.00199 -0.00228 -0.00969
O21 -0.00546 -0.00136 -0.00626
O22 0.00097 -0.00378 -0.01253
O23 -0.00067 -0.00142 -0.00327
O24 0.05895 0.04133 0.13139
O25 0.01499 -0.00276 -0.00104
O26 0.00063 -0.01091 0.02475
O27 0.01297 -0.00131 -0.02612
O28 -0.00244 0.00025 -0.01135
Sr1 0.00317 0.00615 0.02860
Sr2 0.00444 -0.02531 -0.01832
Sr3 0.01245 0.00073 -0.01349
Mo1 -0.01464 -0.03661 0.05746
Mo2 -0.05196 0.01028 0.04098
Mo3 -0.00430 0.00474 0.02742
Mo4 -0.02045 -0.00332 -0.01529
Mo5 0.01098 0.32527 -0.57086
Mo6 0.00197 -0.00437 0.00276
Mo7 0.00053 -0.00025 0.03359
Sn1 -0.00226 -0.00326 0.02796
Sn2 0.03147 0.01072 0.00927

Mo5 moved by 0.00002 0.00522 -0.01406; energy -73428.576985
O1 -0.00357 0.02730 -0.04317
O2 -0.00216 -0.00306 -0.00821
O3 0.00624 -0.00846 -0.00109
O4 -0.00388 -0.00142 -0.00185
O5 -0.01203 0.00206 -0.07485
O6 0.00176 0.00253 0.01082
O7 -0.00042 -0.00762 0.01491
O8 -0.00578 -0.00649 0.01238
O9 -0.00577 -0.00280 0.00993
O10 -0.00639 -0.00302 0.00594
O11 0.01058 0.00088 0.01075
O12 -0.00447 -0.01366 0.00329
O13 -0.00001 0.00035 0.01255
O14 -0.00418 0.00369 0.00833
O15 0.03727 0.34202 -0.20189
O16 0.04667 0.00003 -0.05721
O17 0.00049 -0.00691 -0.00372
O18 0.00534 0.00114 -0.00274
O19 -0.00632 -0.00276 0.00001
O20 0.00294 0.00238 0.00689
O21 0.00547 0.00038 0.00585
O22 -0.00135 0.00410 0.01137
O23 0.00021 0.00117 0.00328
O24 -0.06250 -0.04479 -0.13442
O25 -0.01539 0.00261 0.00063
O26 -0.00149 0.01038 -0.02341
O27 -0.01069 0.00026 0.02300
O28 0.00250 -0.00062 0.01084
Sr1 -0.00312 -0.00625 -0.02789
Sr2 -0.00454 0.02568 0.01737
Sr3 -0.01168 -0.00039 0.01241
Mo1 0.01308 0.03893 -0.05362
Mo2 0.05140 -0.01243 -0.03961
Mo3 0.00345 -0.00515 -0.02530
Mo4 0.01913 0.00411 0.01382
Mo5 -0.00789 -0.34547 0.57199
Mo6 -0.00122 0.00666 -0.00032
Mo7 -0.00240 0.00159 -0.03272
Sn1 0.00224 0.00371 -0.02519
Sn2 -0.03150 -0.01067 -0.00912

Mo6 moved by 0.01500 0.00000 0.00000; energy -73428.576176
O1 -0.00179 0.00369 -0.00048
O2 0.22615 0.15040 0.20413
O3 0.05383 -0.02673 0.01089
O4 0.01543 -0.00055 -0.00637
O5 -0.00398 -0.00011 0.00202
O6 -0.00244 -0.00447 -0.00244
O7 -0.00279 -0.00017 -0.00213
O8 -0.01109 -0.01478 0.00022
O9 0.00128 0.00000 -0.00175
O10 0.00081 -0.00161 -0.00614
O11 -0.07563 -0.00618 -0.00910
O12 -0.02036 -0.00093 -0.00362
O13 0.00269 0.00017 0.00324
O14 0.00409 0.00095 0.00265
O15 -0.00037 -0.00421 -0.00117
O16 -0.00172 -0.00073 0.00232
O17 -0.01653 -0.00460 -0.00154
O18 -0.00018 0.00172 0.00372
O19 0.35863 -0.07058 -0.16188
O20 0.03426 -0.00577 -0.02399
O21 0.00106 0.00067 0.00027
O22 0.03240 0.00414 0.00066
O23 -0.00281 -0.00191 -0.00179
O24 -0.00301 -0.00142 -0.00184
O25 0.00110 0.00221 0.00091
O26 0.00656 0.00197 0.00190
O27 -0.02298 -0.00362 -0.00229
O28 -0.01194 -0.00031 0.00166
Sr1 0.00174 -0.00004 0.00205
Sr2 0.01403 0.00036 0.01930
Sr3 -0.00464 0.00346 -0.00259
Mo1 0.19902 0.03684 0.05549
Mo2 0.01228 0.01698 -0.00686
Mo3 -0.00354 0.00239 -0.00142
Mo4 -0.01924 -0.00193 -0.01111
Mo5 0.00912 0.00286 0.00171
Mo6 -0.76688 -0.05980 -0.04544
Mo7 0.02694 0.00740 0.01689
Sn1 -0.02051 -0.00986 -0.03106
Sn2 -0.00897 -0.01590 -0.00505

Mo6 moved by -0.01500 0.00000 0.00000; energy -73428.576308
O1 0.00158 -0.00328 0.00144
O2 -0.23096 -0.15946 -0.21653
O3 -0.05208 0.02470 -0.01120
O4 -0.01512 0.00013 0.00602
O5 0.00503 0.00096 -0.00030
O6 0.00174 0.00435 0.00052
O7 0.00233 -0.00101 0.00379
O8 0.01139 0.01494 -0.00037
O9 -0.00116 -0.00086 0.00256
O10 -0.00061 0.00204 0.00696
O11 0.07429 0.00511 0.00747
O12 0.02069 0.00022 0.00409
O13 -0.00147 0.00011 -0.00388
O14 -0.00373 0.00010 -0.00313
O15 0.00121 0.00296 0.00144
O16 0.00292 0.00084 -0.00365
O17 0.01667 0.00402 0.00085
O18 0.00097 -0.00144 -0.00375
O19 -0.32780 0.06280 0.14680
O20 -0.03164 0.00608 0.02202
O21 -0.00091 -0.00164 -0.00050
O22 -0.03252 -0.00391 -0.00232
O23 0.00246 0.00181 0.00193
O24 0.00365 0.00187 0.00269
O25 -0.00125 -0.00224 -0.00138
O26 -0.00728 -0.00238 -0.00097
O27 0.02500 0.00231 -0.00097
O28 0.01232 -0.00010 -0.00239
Sr1 -0.00163 -0.00006 -0.00164
Sr2 -0.01404 -0.00041 -0.02034
Sr3 0.00523 -0.00298 0.00175
Mo1 -0.20187 -0.03358 -0.05330
Mo2 -0.01176 -0.01937 0.00783
Mo3 0.00295 -0.00266 0.00302
Mo4 0.01786 0.00239 0.00948
Mo5 -0.01099 -0.00104 -0.00318
Mo6 0.73909 0.07868 0.07571
Mo7 -0.03005 -0.00593 -0.01583
Sn1 0.02125 0.01066 0.03431
Sn2 0.00825 0.01527 0.00496

Mo6 moved by -0.00265 0.01476 0.00000; energy -73428.577797
O1 0.00966 -0.00122 0.00681
O2 0.10175 0.13206 0.14243
O3 -0.02928 0.23586 -0.07687
O4 0.00456 -0.00132 -0.00471
O5 0.00870 -0.01610 -0.00229
O6 -0.01529 -0.01008 -0.00919
O7 -0.00270 0.00093 -0.00197
O8 -0.00407 0.00065 0.00209
O9 -0.01242 -0.01257 0.00635
O10 -0.00067 -0.00217 -0.00817
O11 0.03644 0.02868 0.01355
O12 0.00402 0.00207 0.00279
O13 0.00975 -0.03458 -0.00846
O14 -0.00457 0.01457 0.00402
O15 -0.00086 -0.00723 0.00065
O16 -0.00532 -0.00332 -0.00338
O17 0.00191 0.00276 0.00444
O18 -0.00112 -0.00131 -0.00157
O19 -0.10931 0.06841 0.06920
O20 0.00061 0.01914 -0.00760
O21 0.00606 -0.00085 0.01142
O22 -0.01570 -0.04066 0.03700
O23 -0.00261 -0.00356 -0.00310
O24 0.00081 0.00331 0.00299
O25 -0.00582 -0.01866 -0.00551
O26 0.00272 -0.01770 0.00104
O27 0.00605 0.00585 0.00240
O28 -0.00942 -0.00016 -0.00046
Sr1 -0.00145 0.00037 -0.00062
Sr2 0.00687 -0.00217 0.00626
Sr3 0.00737 -0.00023 -0.02321
Mo1 -0.05925 -0.02633 -0.03144
Mo2 0.02044 0.02005 0.01510
Mo3 0.03654 0.04218 -0.06164
Mo4 -0.00392 0.01381 0.01695
Mo5 -0.00857 0.00525 -0.00520
Mo6 0.06642 -0.54823 -0.17007
Mo7 0.02995 -0.00225 0.01017
Sn1 -0.02665 -0.00258 0.03692
Sn2 -0.04163 0.15731 0.03288

Mo6 moved by 0.00265 -0.01476 0.00000; energy -73428.577900
O1 -0.00970 0.00174 -0.00579
O2 -0.10591 -0.12947 -0.14699
O3 0.02712 -0.21271 0.06757
O4 -0.00421 0.00063 0.00424
O5 -0.00738 0.01713 0.00418
O6 0.01478 0.01004 0.00730
O7 0.00209 -0.00215 0.00365
O8 0.00439 0.00017 -0.00220
O9 0.01269 0.01175 -0.00567
O10 0.00087 0.00256 0.00882
O11 -0.03591 -0.02921 -0.01518
O12 -0.00354 -0.00270 -0.00234
O13 -0.00836 0.03491 0.00768
O14 0.00511 -0.01365 -0.00443
O15 0.00175 0.00603 -0.00033
O16 0.00643 0.00344 0.00208
O17 -0.00194 -0.00329 -0.00512
O18 0.00169 0.00148 0.00147
O19 0.11118 -0.06720 -0.07077
O20 0.00070 -0.01874 0.00390
O21 -0.00579 -0.00008 -0.01170
O22 0.01539 0.03771 -0.03664
O23 0.00215 0.00350 0.00319
O24 -0.00012 -0.00276 -0.00214
O25 0.00504 0.01855 0.00505
O26 -0.00356 0.01694 0.00025
O27 -0.00395 -0.00700 -0.00510
O28 0.00948 -0.00015 -0.00010
Sr1 0.00162 -0.00039 0.00101
Sr2 -0.00689 0.00225 -0.00690
Sr3 -0.00653 0.00059 0.02210
Mo1 0.05690 0.02979 0.03340
Mo2 -0.01961 -0.02281 -0.01411
Mo3 -0.03783 -0.04273 0.06392
Mo4 0.00284 -0.01274 -0.01861
Mo5 0.00651 -0.00385 0.00362
Mo6 -0.06257 0.52345 0.18726
Mo7 -0.03182 0.00344 -0.00948
Sn1 0.02648 0.00289 -0.03416
Sn2 0.04041 -0.15740 -0.03289

Mo6 moved by -0.00002 -0.00522 0.01406; energy -73428.577705
O1 -0.01009 0.00558 -0.00475
O2 0.12769 0.10917 0.19119
O3 0.00994 -0.10959 0.08901
O4 0.00444 -0.01150 -0.00770
O5 -0.00712 0.00838 0.00917
O6 0.01336 0.00873 0.01061
O7 -0.00323 0.00163 -0.00939
O8 -0.00027 -0.00250 0.01010
O9 0.00963 0.00900 -0.01019
O10 -0.00576 -0.00832 -0.02726
O11 0.02150 0.00301 0.04118
O12 0.00008 -0.00399 0.01032
O13 0.00089 0.00589 0.01012
O14 0.00637 0.00771 -0.00592
O15 -0.00034 -0.00216 -0.00243
O16 0.00387 0.00397 0.00801
O17 -0.00361 0.00415 0.00717
O18 0.00193 -0.00086 -0.00323
O19 -0.09287 0.01491 0.08558
O20 -0.00158 0.01353 0.10099
O21 -0.00403 0.00123 -0.01099
O22 0.00261 0.00949 0.03076
O23 -0.00546 -0.00594 -0.00581
O24 -0.00223 -0.00181 -0.00637
O25 0.00327 0.01076 0.00770
O26 0.00061 0.00379 -0.00234
O27 -0.01060 0.00062 0.02347
O28 -0.01151 0.00100 0.00180
Sr1 0.00261 0.00009 0.00275
Sr2 0.01089 0.00075 0.02055
Sr3 -0.00785 -0.01054 0.02862
Mo1 -0.02996 -0.00332 -0.05545
Mo2 -0.01048 -0.00769 -0.02685
Mo3 -0.02375 -0.03909 0.04288
Mo4 -0.01019 0.02307 0.03327
Mo5 0.01231 -0.00035 0.00256
Mo6 -0.02899 0.01124 -0.59179
Mo7 0.05836 0.00528 0.01491
Sn1 -0.04490 0.02462 0.03673
Sn2 0.02449 -0.07994 -0.04899

Mo6 moved by 0.00002 0.00522 -0.01406; energy -73428.577684
O1 0.00997 -0.00511 0.00561
O2 -0.13518 -0.11504 -0.19614
O3 -0.01098 0.11953 -0.09125
O4 -0.00437 0.01142 0.00757
O5 0.00816 -0.00735 -0.00738
O6 -0.01373 -0.00868 -0.01225
O7 0.00245 -0.00291 0.01097
O8 0.00060 0.00314 -0.01002
O9 -0.00926 -0.00967 0.01081
O10 0.00594 0.00865 0.02767
O11 -0.02079 -0.00376 -0.04235
O12 0.00030 0.00328 -0.00988
O13 0.00045 -0.00547 -0.01056
O14 -0.00569 -0.00657 0.00546
O15 0.00123 0.00096 0.00265
O16 -0.00273 -0.00386 -0.00939
O17 0.00355 -0.00452 -0.00776
O18 -0.00139 0.00102 0.00307
O19 0.09424 -0.01671 -0.08461
O20 0.00393 -0.01026 -0.09754
O21 0.00425 -0.00213 0.01066
O22 -0.00292 -0.01099 -0.03037
O23 0.00494 0.00580 0.00588
O24 0.00281 0.00227 0.00709
O25 -0.00366 -0.01071 -0.00805
O26 -0.00134 -0.00413 0.00295
O27 0.01253 -0.00172 -0.02580
O28 0.01136 -0.00130 -0.00229
Sr1 -0.00241 -0.00012 -0.00243
Sr2 -0.01100 -0.00080 -0.02102
Sr3 0.00865 0.01115 -0.02953
Mo1 0.02750 0.00655 0.05708
Mo2 0.01103 0.00493 0.02759
Mo3 0.02228 0.03787 -0.04053
Mo4 0.00931 -0.02279 -0.03418
Mo5 -0.01422 0.00198 -0.00377
Mo6 0.03474 -0.01546 0.59157
Mo7 -0.05902 -0.00374 -0.01412
Sn1 0.04359 -0.02345 -0.03371
Sn2 -0.02513 0.07869 0.04830

Mo7 moved by 0.01500 0.00000 0.00000; energy -73428.577329
O1 -0.00517 0.00135 0.00038
O2 -0.01801 -0.00873 -0.00853
O3 -0.00474 0.01024 -0.00979
O4 -0.00130 0.00070 -0.00138
O5 -0.00440 -0.00137 0.00051
O6 -0.00219 -0.00125 -0.00507
O7 0.08488 0.06578 -0.11880
O8 0.01584 -0.02293 0.01542
O9 -0.00183 -0.01149 0.00364
O10 -0.01493 0.00052 0.00055
O11 -0.02439 0.00306 0.00853
O12 0.00031 -0.00710 0.01079
O13 -0.01851 -0.00464 0.00841
O14 -0.01934 0.01035 0.00344
O15 -0.00071 0.00432 -0.00759
O16 0.00127 0.00088 0.00626
O17 -0.00140 0.00496 0.00491
O18 0.00012 0.00031 0.00425
O19 0.01892 -0.00321 -0.00106
O20 -0.03600 -0.01586 -0.04698
O21 -0.01176 -0.00346 -0.00562
O22 -0.00191 -0.01574 0.00196
O23 0.11092 -0.16607 -0.05185
O24 0.00646 0.00165 0.00665
O25 0.01142 -0.00001 -0.00320
O26 -0.00109 -0.00262 0.00295
O27 0.01383 -0.00626 0.01625
O28 0.30189 0.04934 0.07569
Sr1 -0.01086 -0.02924 0.00685
Sr2 -0.00001 0.00343 0.00512
Sr3 0.00075 0.00360 -0.00603
Mo1 0.00609 0.00257 -0.05944
Mo2 -0.00995 0.01859 -0.00610
Mo3 0.02524 0.01217 -0.00496
Mo4 0.00755 0.00150 -0.00959
Mo5 0.00084 -0.00541 -0.00145
Mo6 0.02862 0.03743 0.07703
Mo7 -0.61298 0.08584 0.11727
Sn1 0.16235 -0.01037 -0.02526
Sn2 0.00416 -0.00284 -0.00414

Mo7 moved by -0.01500 0.00000 0.00000; energy -73428.577524
O1 0.00511 -0.00091 0.00059
O2 0.01697 0.00875 0.00815
O3 0.00539 -0.01162 0.01018
O4 0.00157 -0.00133 0.00099
O5 0.00565 0.00231 0.00133
O6 0.00161 0.00109 0.00315
O7 -0.08209 -0.06718 0.12158
O8 -0.01520 0.02304 -0.01477
O9 0.00216 0.01059 -0.00293
O10 0.01508 -0.00024 -0.00040
O11 0.02453 -0.00398 -0.01006
O12 -0.00005 0.00645 -0.01044
O13 0.01995 0.00478 -0.00909
O14 0.01983 -0.00917 -0.00376
O15 0.00164 -0.00537 0.00771
O16 -0.00012 -0.00080 -0.00754
O17 0.00125 -0.00531 -0.00557
O18 0.00028 -0.00012 -0.00429
O19 -0.01948 0.00216 0.00112
O20 0.03410 0.01543 0.04311
O21 0.01182 0.00244 0.00531
O22 0.00156 0.01622 -0.00294
O23 -0.10869 0.17097 0.05368
O24 -0.00561 -0.00113 -0.00556
O25 -0.01202 -0.00013 0.00274
O26 0.00025 0.00213 -0.00195
O27 -0.01119 0.00575 -0.01865
O28 -0.27232 -0.04415 -0.06760
Sr1 0.01093 0.02916 -0.00641
Sr2 -0.00018 -0.00340 -0.00590
Sr3 0.00015 -0.00307 0.00496
Mo1 -0.00779 0.00047 0.06213
Mo2 0.01066 -0.02100 0.00714
Mo3 -0.02611 -0.01254 0.00677
Mo4 -0.00835 -0.00066 0.00839
Mo5 -0.00300 0.00674 -0.00009
Mo6 -0.02838 -0.03553 -0.07535
Mo7 0.57725 -0.09425 -0.12723
Sn1 -0.16200 0.01075 0.02760
Sn2 -0.00513 0.00266 0.00390

Mo7 moved by -0.00265 0.01476 0.00000; energy -73428.575078
O1 -0.00005 0.00192 -0.00030
O2 0.00236 0.00105 -0.00069
O3 0.00239 0.00615 0.00022
O4 0.00195 -0.00461 -0.00191
O5 -0.00365 0.00217 0.00737
O6 -0.00440 -0.01024 0.00207
O7 0.05240 0.19608 -0.20349
O8 -0.01550 -0.00565 0.03628
O9 -0.01081 -0.00512 0.00389
O10 -0.00055 0.00932 -0.00403
O11 0.02388 0.00922 0.00422
O12 0.00049 0.02182 -0.02131
O13 0.00595 0.00034 0.00194
O14 0.00461 -0.00495 0.00061
O15 0.00185 0.00335 0.00054
O16 -0.00054 0.00260 0.01440
O17 0.00431 -0.01710 -0.00737
O18 0.00562 0.00657 -0.00961
O19 -0.01608 0.00383 -0.00626
O20 0.01068 0.03720 0.01615
O21 -0.00404 -0.01031 -0.00305
O22 -0.00289 -0.00457 0.00164
O23 -0.20456 0.48066 0.10347
O24 0.00457 -0.00194 0.00284
O25 0.00272 -0.00781 0.00849
O26 0.00015 0.00221 -0.00092
O27 0.02362 0.05302 -0.03930
O28 -0.02666 0.04798 -0.00672
Sr1 -0.01071 0.09195 -0.00560
Sr2 0.00272 0.00292 0.01266
Sr3 0.00541 0.00738 -0.01052
Mo1 -0.04368 -0.04821 0.10807
Mo2 0.00876 0.04882 -0.04514
Mo3 0.01138 0.02231 -0.00080
Mo4 -0.00999 -0.00629 0.01104
Mo5 -0.00153 -0.01471 -0.00773
Mo6 0.00183 -0.00687 -0.00800
Mo7 0.20378 -0.89291 0.06359
Sn1 -0.01992 -0.01829 -0.01094
Sn2 -0.00589 0.00071 -0.00578

Mo7 moved by 0.00265 -0.01476 0.00000; energy -73428.575231
O1 -0.00010 -0.00146 0.00127
O2 -0.00352 -0.00113 0.00024
O3 -0.00179 -0.00746 -0.00003
O4 -0.00170 0.00407 0.00151
O5 0.00476 -0.00127 -0.00558
O6 0.00366 0.01009 -0.00378
O7 -0.05724 -0.20049 0.21548
O8 0.01556 0.00630 -0.03580
O9 0.01077 0.00439 -0.00313
O10 0.00088 -0.00880 0.00483
O11 -0.02410 -0.01040 -0.00603
O12 -0.00026 -0.02245 0.02157
O13 -0.00443 0.00023 -0.00278
O14 -0.00399 0.00557 -0.00101
O15 -0.00097 -0.00467 -0.00017
O16 0.00167 -0.00251 -0.01566
O17 -0.00447 0.01669 0.00675
O18 -0.00482 -0.00623 0.00937
O19 0.01570 -0.00491 0.00641
O20 -0.00954 -0.03652 -0.01853
O21 0.00450 0.00937 0.00286
O22 0.00253 0.00491 -0.00267
O23 0.18551 -0.44182 -0.09318
O24 -0.00404 0.00239 -0.00223
O25 -0.00326 0.00767 -0.00879
O26 -0.00098 -0.00277 0.00200
O27 -0.01976 -0.05949 0.03275
O28 0.02578 -0.04790 0.00622
Sr1 0.01111 -0.09227 0.00617
Sr2 -0.00274 -0.00299 -0.01343
Sr3 -0.00474 -0.00691 0.00961
Mo1 0.04273 0.05159 -0.10582
Mo2 -0.00784 -0.05115 0.04553
Mo3 -0.01242 -0.02260 0.00240
Mo4 0.00871 0.00681 -0.01259
Mo5 -0.00028 0.01648 0.00633
Mo6 -0.00123 0.00933 0.01063
Mo7 -0.18344 0.86246 -0.08020
Sn1 0.01896 0.01885 0.01378
Sn2 0.00484 -0.00099 0.00569

Mo7 moved by -0.00002 -0.00522 0.01406; energy -73428.575902
O1 0.00152 0.00030 -0.00243
O2 -0.00319 -0.00273 -0.00521
O3 -0.00168 -0.00067 -0.00467
O4 0.00239 -0.00200 -0.00193
O5 0.01038 0.00035 -0.01183
O6 0.00850 0.01155 0.01163
O7 -0.14069 -0.30038 0.46096
O8 0.00899 0.04552 -0.02245
O9 0.00179 -0.00248 0.00329
O10 0.00591 -0.00813 -0.00025
O11 0.00404 0.00113 0.00438
O12 0.00435 -0.00063 -0.00731
O13 -0.00392 0.00090 0.00853
O14 -0.00143 -0.00023 0.00472
O15 -0.00158 0.00459 -0.00621
O16 0.00188 -0.00351 -0.02883
O17 -0.00054 0.00333 -0.00423
O18 0.00571 -0.00624 -0.00189
O19 -0.00351 -0.00340 -0.00310
O20 0.00746 -0.00758 0.03243
O21 0.01517 0.01010 0.01005
O22 -0.00201 -0.00383 0.00512
O23 0.02153 -0.08655 0.04340
O24 -0.01023 0.00116 -0.01371
O25 -0.01637 0.00678 -0.00185
O26 0.00131 0.00492 -0.01284
O27 -0.01636 0.03125 0.07651
O28 0.02442 -0.01734 0.05531
Sr1 0.01325 -0.03945 -0.01778
Sr2 0.00195 0.00529 0.00913
Sr3 -0.00740 -0.01293 0.02402
Mo1 -0.02214 0.02489 0.02549
Mo2 -0.00356 -0.08000 0.04766
Mo3 -0.01896 -0.00660 -0.02327
Mo4 -0.01363 0.00919 0.02153
Mo5 0.00035 0.00224 0.03342
Mo6 0.01322 0.01370 0.01880
Mo7 0.09034 0.41008 -0.70687
Sn1 0.01673 0.00149 -0.02625
Sn2 0.00603 -0.00408 0.00658

Mo7 moved by 0.00002 0.00522 -0.01406; energy -73428.576104
O1 -0.00167 0.00020 0.00341
O2 0.00209 0.00267 0.00476
O3 0.00232 -0.00063 0.00488
O4 -0.00212 0.00141 0.00157
O5 -0.00937 0.00051 0.01362
O6 -0.00927 -0.01194 -0.01377
O7 0.12666 0.27239 -0.42609
O8 -0.00804 -0.04480 0.02024
O9 -0.00155 0.00176 -0.00256
O10 -0.00538 0.00844 0.00123
O11 -0.00427 -0.00224 -0.00635
O12 -0.00410 0.00000 0.00751
O13 0.00537 -0.00040 -0.00948
O14 0.00211 0.00091 -0.00510
O15 0.00235 -0.00577 0.00648
O16 -0.00081 0.00356 0.02747
O17 0.00042 -0.00378 0.00351
O18 -0.00478 0.00629 0.00175
O19 0.00296 0.00241 0.00311
O20 -0.00711 0.00746 -0.03535
O21 -0.01483 -0.01082 -0.01016
O22 0.00166 0.00418 -0.00629
O23 -0.02236 0.08487 -0.04141
O24 0.01077 -0.00048 0.01448
O25 0.01606 -0.00707 0.00131
O26 -0.00214 -0.00549 0.01388
O27 0.01914 -0.03427 -0.07968
O28 -0.02410 0.01653 -0.05570
Sr1 -0.01305 0.03893 0.01800
Sr2 -0.00201 -0.00524 -0.01000
Sr3 0.00796 0.01312 -0.02481
Mo1 0.02085 -0.02223 -0.02197
Mo2 0.00440 0.07921 -0.04707
Mo3 0.01791 0.00624 0.02509
Mo4 0.01222 -0.00844 -0.02321
Mo5 -0.00208 -0.00081 -0.03470
Mo6 -0.01276 -0.01160 -0.01616
Mo7 -0.07870 -0.37798 0.67493
Sn1 -0.01770 -0.00098 0.02912
Sn2 -0.00707 0.00386 -0.00648

Sn1 moved by 0.01500 0.00000 0.00000; energy -73428.579281
O1 0.00425 -0.00057 0.00069
O2 0.01242 0.00670 0.00512
O3 0.00382 -0.00639 0.00708
O4 0.00425 -0.00704 -0.00006
O5 0.00498 0.00219 0.00137
O6 0.00140 -0.00054 -0.00186
O7 -0.01749 -0.01321 0.01240
O8 -0.00648 0.00645 -0.00711
O9 0.00345 0.00586 -0.00187
O10 0.01797 -0.00372 0.02688
O11 0.01254 0.00389 0.01638
O12 -0.00107 0.00302 -0.00693
O13 0.01535 -0.00195 -0.00544
O14 0.01410 0.00794 -0.00303
O15 0.00256 -0.00031 0.00294
O16 0.00024 -0.00032 -0.00310
O17 -0.00021 -0.00581 -0.00431
O18 -0.01282 -0.00206 0.00130
O19 -0.01094 0.00058 0.00029
O20 0.09151 -0.01710 -0.02795
O21 0.00223 -0.00124 0.00072
O22 0.00160 0.01000 -0.00299
O23 -0.02260 0.01850 -0.00005
O24 0.00084 -0.00020 0.00253
O25 -0.00685 0.00018 -0.00115
O26 0.00041 0.00574 -0.00699
O27 -0.00735 -0.00534 -0.01186
O28 0.07291 -0.02115 -0.05340
Sr1 0.00334 0.00478 -0.00081
Sr2 -0.00180 -0.00061 -0.00396
Sr3 0.00467 0.00113 -0.00278
Mo1 0.02725 0.01228 0.03585
Mo2 0.00553 -0.00651 0.00695
Mo3 -0.01561 -0.00914 0.01152
Mo4 0.01269 0.01118 0.02417
Mo5 -0.00629 -0.00050 -0.00355
Mo6 -0.02065 -0.02966 -0.05759
Mo7 0.16105 0.00978 0.02227
Sn1 -0.34699 0.02066 0.02537
Sn2 -0.00420 0.00251 0.00297

Sn1 moved by -0.01500 0.00000 0.00000; energy -73428.579258
O1 -0.00441 0.00104 0.00030
O2 -0.01345 -0.00673 -0.00550
O3 -0.00316 0.00492 -0.00677
O4 -0.00404 0.00652 -0.00032
O5 -0.00385 -0.00129 0.00035
O6 -0.00215 0.00034 -0.00008
O7 0.01686 0.01200 -0.01076
O8 0.00692 -0.00598 0.00718
O9 -0.00343 -0.00684 0.00270
O10 -0.01790 0.00424 -0.02484
O11 -0.01261 -0.00515 -0.01845
O12 0.00130 -0.00377 0.00732
O13 -0.01404 0.00124 0.00504
O14 -0.01329 -0.00628 0.00241
O15 -0.00170 -0.00086 -0.00273
O16 0.00090 0.00041 0.00176
O17 0.00002 0.00551 0.00368
O18 0.01361 0.00230 -0.00143
O19 0.01031 -0.00162 -0.00021
O20 -0.08101 0.01450 0.02056
O21 -0.00191 0.00035 -0.00089
O22 -0.00196 -0.00952 0.00191
O23 0.02186 -0.01856 0.00010
O24 -0.00020 0.00072 -0.00172
O25 0.00638 -0.00032 0.00068
O26 -0.00124 -0.00632 0.00808
O27 0.00963 0.00430 0.00921
O28 -0.08679 0.02246 0.05760
Sr1 -0.00321 -0.00484 0.00116
Sr2 0.00172 0.00064 0.00319
Sr3 -0.00397 -0.00075 0.00186
Mo1 -0.02835 -0.00897 -0.03333
Mo2 -0.00478 0.00403 -0.00596
Mo3 0.01464 0.00898 -0.00983
Mo4 -0.01394 -0.01061 -0.02583
Mo5 0.00440 0.00210 0.00221
Mo6 0.02112 0.03179 0.05967
Mo7 -0.16328 -0.00886 -0.02178
Sn1 0.35185 -0.01835 -0.02360
Sn2 0.00312 -0.00278 -0.00292

Sn1 moved by -0.00265 0.01476 0.00000; energy -73428.579482
O1 -0.00172 0.00160 0.00202
O2 -0.00235 -0.00186 -0.00288
O3 -0.00340 0.01210 -0.00018
O4 0.00157 -0.00266 -0.00110
O5 0.00548 0.00024 0.00847
O6 0.00173 -0.00807 -0.00470
O7 0.00624 0.00646 -0.00311
O8 0.00231 0.00325 0.00153
O9 -0.00543 -0.02436 0.00883
O10 -0.00618 0.00632 -0.01319
O11 -0.00174 0.01745 0.02500
O12 -0.00137 0.00260 -0.00479
O13 0.01020 0.08741 -0.03925
O14 0.03691 0.03440 -0.02959
O15 0.00046 0.00119 0.00021
O16 0.00170 0.00081 0.00147
O17 0.00042 -0.00432 -0.00132
O18 -0.00062 -0.00051 -0.00082
O19 -0.00127 -0.00013 -0.00139
O20 -0.03583 0.02133 0.01375
O21 0.01404 -0.00981 0.00183
O22 0.00522 -0.01960 -0.00549
O23 -0.00255 0.00103 0.00025
O24 0.00059 0.00185 0.00189
O25 -0.00783 -0.00229 0.00282
O26 -0.00025 -0.00087 -0.00097
O27 -0.00393 0.00389 0.00488
O28 -0.01775 0.01264 0.01474
Sr1 0.00598 0.00622 0.00097
Sr2 -0.00088 0.00231 0.00163
Sr3 -0.00100 -0.00057 -0.00302
Mo1 0.01773 0.00329 0.01053
Mo2 -0.00041 0.00202 -0.00262
Mo3 -0.06125 0.16095 0.02074
Mo4 0.00094 0.00663 0.01073
Mo5 0.00019 -0.00637 -0.00660
Mo6 -0.00603 0.00215 0.03509
Mo7 -0.03975 -0.02146 -0.00979
Sn1 0.08030 -0.31207 -0.00346
Sn2 0.00955 0.01681 -0.03310

Sn1 moved by 0.00265 -0.01476 0.00000; energy -73428.579477
O1 0.00162 -0.00115 -0.00109
O2 0.00124 0.00177 0.00246
O3 0.00397 -0.01339 0.00044
O4 -0.00138 0.00220 0.00068
O5 -0.00427 0.00066 -0.00663
O6 -0.00230 0.00801 0.00297
O7 -0.00689 -0.00778 0.00481
O8 -0.00192 -0.00254 -0.00169
O9 0.00563 0.02330 -0.00802
O10 0.00598 -0.00583 0.01301
O11 0.00132 -0.01821 -0.02700
O12 0.00162 -0.00331 0.00516
O13 -0.00822 -0.07598 0.03379
O14 -0.03741 -0.04389 0.03165
O15 0.00040 -0.00245 0.00009
O16 -0.00054 -0.00071 -0.00279
O17 -0.00060 0.00400 0.00071
O18 0.00139 0.00076 0.00073
O19 0.00061 -0.00092 0.00145
O20 0.03780 -0.02092 -0.01709
O21 -0.01384 0.00887 -0.00200
O22 -0.00568 0.02010 0.00451
O23 0.00199 -0.00099 -0.00021
O24 0.00007 -0.00135 -0.00108
O25 0.00725 0.00216 -0.00326
O26 -0.00059 0.00027 0.00210
O27 0.00617 -0.00507 -0.00779
O28 0.01762 -0.01353 -0.01537
Sr1 -0.00592 -0.00627 -0.00063
Sr2 0.00076 -0.00235 -0.00235
Sr3 0.00176 0.00100 0.00216
Mo1 -0.01893 0.00009 -0.00764
Mo2 0.00105 -0.00482 0.00353
Mo3 0.06079 -0.16189 -0.01953
Mo4 -0.00214 -0.00615 -0.01252
Mo5 -0.00216 0.00803 0.00520
Mo6 0.00681 0.00041 -0.03267
Mo7 0.03827 0.02271 0.01060
Sn1 -0.08090 0.31197 0.01077
Sn2 -0.01040 -0.01682 0.03256

Sn1 moved by -0.00002 -0.00522 0.01406; energy -73428.579286
O1 0.00327 0.00139 -0.00413
O2 -0.00177 -0.00544 -0.00987
O3 0.00500 0.00040 -0.00979
O4 0.00923 -0.01751 -0.00440
O5 -0.00067 0.00148 -0.01027
O6 -0.00171 0.00347 0.00440
O7 -0.00412 -0.00214 0.00785
O8 -0.00361 0.00580 0.00170
O9 0.00008 0.00312 0.00395
O10 0.03018 -0.01255 0.06950
O11 -0.01008 0.00699 0.04956
O12 -0.00004 0.00653 -0.01578
O13 -0.01082 -0.05154 0.05030
O14 -0.02215 -0.01938 0.02800
O15 0.00539 0.00986 -0.00841
O16 0.00016 -0.00152 -0.01096
O17 -0.00017 -0.01269 -0.00720
O18 -0.02053 -0.00582 -0.00168
O19 -0.00141 -0.00351 -0.00473
O20 -0.01899 0.00425 0.02713
O21 -0.00473 0.00429 0.00493
O22 -0.00324 0.00053 0.00499
O23 0.00214 -0.00071 0.00473
O24 -0.00038 -0.00022 -0.00253
O25 0.00290 0.00119 -0.00263
O26 0.00300 0.01670 -0.02550
O27 -0.00675 0.00163 0.01634
O28 -0.02109 0.00453 0.02492
Sr1 -0.00289 -0.00077 -0.00742
Sr2 -0.00187 0.00365 0.01090
Sr3 0.00545 -0.00171 0.00742
Mo1 0.05528 0.02247 0.03064
Mo2 0.00266 -0.00053 0.00791
Mo3 0.04035 -0.08054 -0.03690
Mo4 0.02226 0.02899 0.07104
Mo5 -0.00749 -0.01167 0.02263
Mo6 -0.02640 0.03091 0.03873
Mo7 -0.02205 -0.00834 -0.03116
Sn1 0.01478 0.10571 -0.33246
Sn2 -0.00913 -0.02732 0.03822

Sn1 moved by 0.00002 0.00522 -0.01406; energy -73428.579259
O1 -0.00338 -0.00091 0.00508
O2 0.00064 0.00536 0.00940
O3 -0.00454 -0.00161 0.01008
O4 -0.00902 0.01693 0.00397
O5 0.00190 -0.00063 0.01201
O6 0.00099 -0.00366 -0.00637
O7 0.00345 0.00087 -0.00607
O8 0.00406 -0.00519 -0.00186
O9 0.00003 -0.00399 -0.00311
O10 -0.02588 0.01409 -0.06035
O11 0.00800 -0.01057 -0.05588
O12 0.00031 -0.00720 0.01610
O13 0.01237 0.05771 -0.05249
O14 0.02248 0.01750 -0.02838
O15 -0.00441 -0.01094 0.00853
O16 0.00102 0.00160 0.00951
O17 -0.00001 0.01239 0.00656
O18 0.02117 0.00602 0.00158
O19 0.00068 0.00247 0.00474
O20 0.02024 -0.00447 -0.02980
O21 0.00502 -0.00521 -0.00505
O22 0.00287 -0.00009 -0.00620
O23 -0.00268 0.00070 -0.00465
O24 0.00109 0.00077 0.00342
O25 -0.00342 -0.00133 0.00213
O26 -0.00383 -0.01723 0.02648
O27 0.00905 -0.00278 -0.01941
O28 0.02112 -0.00473 -0.02608
Sr1 0.00302 0.00072 0.00773
Sr2 0.00176 -0.00363 -0.01172
Sr3 -0.00466 0.00209 -0.00837
Mo1 -0.05683 -0.01931 -0.02776
Mo2 -0.00199 -0.00208 -0.00669
Mo3 -0.04120 0.08007 0.03851
Mo4 -0.02310 -0.02816 -0.07195
Mo5 0.00539 0.01308 -0.02391
Mo6 0.02767 -0.02910 -0.03618
Mo7 0.02054 0.00965 0.03192
Sn1 -0.01818 -0.10681 0.33301
Sn2 0.00825 0.02759 -0.03845

Sn2 moved by 0.01500 0.00000 0.00000; energy -73428.579279
O1 0.00384 -0.00305 -0.00348
O2 0.00526 0.01033 0.00387
O3 0.02056 -0.00987 -0.01553
O4 0.00361 -0.00376 0.00036
O5 0.09502 0.01752 0.04462
O6 -0.02235 -0.00796 -0.01163
O7 -0.00046 0.00088 -0.00035
O8 -0.00987 0.01087 -0.00228
O9 -0.00277 -0.00138 0.00176
O10 0.00418 0.00237 0.00989
O11 -0.00170 -0.00379 -0.00350
O12 -0.00365 -0.00661 0.00495
O13 0.01578 0.00616 -0.01499
O14 -0.00154 0.00466 -0.00032
O15 -0.00029 0.00479 -0.00550
O16 -0.01966 0.00218 0.01015
O17 -0.00470 -0.00546 0.00018
O18 -0.00504 -0.00106 0.00027
O19 -0.00177 -0.00109 -0.00098
O20 0.00274 0.00319 -0.00579
O21 0.00285 0.00121 0.00332
O22 0.01570 -0.00954 -0.01131
O23 -0.00157 0.00320 -0.00136
O24 -0.00956 -0.00734 -0.00441
O25 0.03833 0.03578 0.04542
O26 0.01490 -0.00283 -0.00406
O27 -0.00044 -0.00126 -0.00126
O28 -0.00578 -0.00100 -0.00090
Sr1 0.00131 0.00321 0.00919
Sr2 0.00062 0.00027 -0.00149
Sr3 0.00127 -0.00320 -0.00858
Mo1 0.01059 0.00946 -0.00148
Mo2 0.17112 -0.02604 -0.03125
Mo3 0.01074 -0.01421 -0.02305
Mo4 -0.00242 0.00922 -0.01737
Mo5 0.03073 0.02036 0.04004
Mo6 -0.00827 -0.04210 0.01165
Mo7 0.00378 -0.00403 0.00572
Sn1 -0.00367 0.00975 -0.00445
Sn2 -0.34740 0.00013 -0.01610

Sn2 moved by -0.01500 0.00000 0.00000; energy -73428.579288
O1 -0.00403 0.00350 0.00449
O2 -0.00647 -0.01048 -0.00434
O3 -0.02010 0.00774 0.01558
O4 -0.00341 0.00325 -0.00074
O5 -0.10618 -0.01896 -0.04860
O6 0.02191 0.00780 0.00966
O7 -0.00011 -0.00204 0.00194
O8 0.01022 -0.01028 0.00218
O9 0.00284 0.00053 -0.00096
O10 -0.00401 -0.00200 -0.00926
O11 0.00144 0.00273 0.00177
O12 0.00395 0.00596 -0.00452
O13 -0.01414 -0.00585 0.01429
O14 0.00204 -0.00371 -0.00005
O15 0.00115 -0.00600 0.00585
O16 0.02051 -0.00206 -0.01150
O17 0.00448 0.00504 -0.00080
O18 0.00581 0.00130 -0.00036
O19 0.00133 0.00004 0.00104
O20 -0.00171 -0.00305 0.00306
O21 -0.00264 -0.00214 -0.00351
O22 -0.01577 0.00963 0.01020
O23 0.00108 -0.00329 0.00138
O24 0.01026 0.00790 0.00527
O25 -0.02854 -0.03390 -0.04229
O26 -0.01593 0.00240 0.00488
O27 0.00269 0.00012 -0.00171
O28 0.00564 0.00065 0.00034
Sr1 -0.00117 -0.00320 -0.00875
Sr2 -0.00068 -0.00026 0.00066
Sr3 -0.00061 0.00357 0.00761
Mo1 -0.01203 -0.00611 0.00437
Mo2 -0.16970 0.02309 0.03190
Mo3 -0.01122 0.01393 0.02470
Mo4 0.00129 -0.00870 0.01594
Mo5 -0.03288 -0.01893 -0.04178
Mo6 0.00898 0.04443 -0.00917
Mo7 -0.00551 0.00521 -0.00484
Sn1 0.00365 -0.00918 0.00704
Sn2 0.34756 0.00130 0.01903

Sn2 moved by -0.00265 0.01476 0.00000; energy -73428.579914
O1 -0.00381 0.00213 -0.00273
O2 -0.01059 -0.02340 -0.00923
O3 -0.01737 0.01053 0.03697
O4 0.00511 -0.00770 -0.00305
O5 -0.00246 0.01275 0.00382
O6 0.00762 0.00528 0.00297
O7 -0.00070 -0.00175 0.00283
O8 0.00120 0.00373 0.00004
O9 0.00728 0.00742 -0.00338
O10 0.00288 0.00174 0.00957
O11 -0.00761 -0.00953 0.00079
O12 0.00031 0.00044 -0.00111
O13 -0.00040 0.03424 -0.01482
O14 0.00238 -0.00156 -0.00380
O15 0.00227 0.00223 -0.00017
O16 0.00225 0.00059 0.00007
O17 0.00054 -0.00336 -0.00190
O18 -0.00510 -0.00197 0.00047
O19 0.01433 -0.01561 -0.00061
O20 0.00277 -0.00949 0.00793
O21 -0.00179 0.00199 -0.00453
O22 -0.01333 0.08080 0.03496
O23 0.00066 0.00111 0.00152
O24 -0.00007 -0.00027 -0.00072
O25 -0.00328 0.00785 -0.00192
O26 -0.00004 0.00515 0.00396
O27 -0.00104 -0.00239 0.00215
O28 0.00011 -0.00044 0.00118
Sr1 0.00136 0.00004 0.00043
Sr2 0.00037 0.00159 0.00342
Sr3 -0.00175 -0.00051 0.00928
Mo1 0.00529 0.01004 0.00084
Mo2 -0.01282 -0.01245 -0.00669
Mo3 -0.02151 -0.03817 0.04697
Mo4 -0.00184 0.02131 -0.02218
Mo5 0.00402 -0.00660 0.00192
Mo6 -0.01332 0.16322 -0.02625
Mo7 -0.00432 0.00186 -0.00454
Sn1 0.00315 0.01586 -0.01992
Sn2 0.05924 -0.25674 -0.04456

Sn2 moved by 0.00265 -0.01476 0.00000; energy -73428.579910
O1 0.00380 -0.00177 0.00374
O2 0.00943 0.02308 0.00879
O3 0.02152 -0.02090 -0.03979
O4 -0.00493 0.00724 0.00271
O5 0.00486 -0.01168 -0.00160
O6 -0.00816 -0.00528 -0.00479
O7 0.00010 0.00056 -0.00125
O8 -0.00085 -0.00336 -0.00010
O9 -0.00709 -0.00816 0.00416
O10 -0.00270 -0.00138 -0.00898
O11 0.00767 0.00860 -0.00253
O12 -0.00005 -0.00125 0.00159
O13 0.00173 -0.03362 0.01418
O14 -0.00186 0.00252 0.00342
O15 -0.00141 -0.00341 0.00042
O16 -0.00117 -0.00055 -0.00153
O17 -0.00073 0.00320 0.00129
O18 0.00586 0.00222 -0.00056
O19 -0.01490 0.01447 0.00066
O20 -0.00182 0.00975 -0.01086
O21 0.00199 -0.00290 0.00427
O22 0.01083 -0.07193 -0.03077
O23 -0.00114 -0.00130 -0.00146
O24 0.00068 0.00073 0.00154
O25 0.00194 -0.00815 0.00109
O26 -0.00071 -0.00564 -0.00324
O27 0.00325 0.00125 -0.00513
O28 -0.00021 0.00008 -0.00175
Sr1 -0.00120 -0.00010 -0.00010
Sr2 -0.00049 -0.00162 -0.00429
Sr3 0.00252 0.00097 -0.01031
Mo1 -0.00679 -0.00673 0.00191
Mo2 0.01341 0.00988 0.00779
Mo3 0.02046 0.03744 -0.04507
Mo4 0.00076 -0.02089 0.02066
Mo5 -0.00593 0.00848 -0.00310
Mo6 0.01422 -0.16127 0.02922
Mo7 0.00273 -0.00051 0.00539
Sn1 -0.00337 -0.01536 0.02284
Sn2 -0.06227 0.25727 0.04154

Sn2 moved by -0.00002 -0.00522 0.01406; energy -73428.579777
O1 -0.00671 -0.00266 -0.00240
O2 0.00511 0.01109 0.01244
O3 -0.00080 -0.00400 0.01401
O4 -0.01233 0.01808 0.00204
O5 0.02867 0.00470 0.03800
O6 0.00888 0.00190 0.00849
O7 0.00218 0.00205 -0.00676
O8 -0.00176 0.00172 0.00259
O9 0.00664 -0.00156 -0.00956
O10 -0.01297 -0.00959 -0.03959
O11 0.00968 0.00917 0.00983
O12 -0.00142 -0.00559 0.00869
O13 -0.01406 -0.04072 0.08275
O14 0.00606 -0.01447 -0.00132
O15 -0.00449 -0.00437 -0.00166
O16 0.00053 0.00154 0.01300
O17 -0.00063 0.00275 0.00472
O18 0.01886 0.00623 -0.00290
O19 -0.00315 0.00432 0.00576
O20 -0.00497 0.00799 0.00424
O21 -0.00364 -0.00677 -0.01081
O22 -0.00611 0.00011 0.03268
O23 -0.00223 0.00140 -0.00308
O24 -0.00253 -0.00246 -0.00487
O25 0.00460 0.00373 0.02271
O26 -0.01183 0.01390 0.01332
O27 -0.00096 -0.00040 0.00299
O28 0.01104 0.00379 -0.00407
Sr1 0.00281 0.00207 0.00663
Sr2 -0.00010 -0.00279 0.00169
Sr3 -0.00712 0.00680 0.00940
Mo1 -0.01071 -0.00351 -0.01841
Mo2 0.02624 -0.01223 -0.03834
Mo3 -0.03342 0.06205 0.03781
Mo4 0.00113 -0.05057 0.06842
Mo5 0.02544 0.01430 0.00967
Mo6 0.00109 -0.02281 -0.02695
Mo7 -0.00360 -0.00568 0.00599
Sn1 0.00168 -0.03691 0.03629
Sn2 -0.01514 0.04737 -0.28345

Sn2 moved by 0.00002 0.00522 -0.01406; energy -73428.579790
O1 0.00673 0.00314 0.00338
O2 -0.00627 -0.01136 -0.01305
O3 0.00117 0.00301 -0.01356
O4 0.01257 -0.01869 -0.00241
O5 -0.02792 -0.00413 -0.03590
O6 -0.00942 -0.00204 -0.01021
O7 -0.00280 -0.00324 0.00840
O8 0.00214 -0.00132 -0.00260
O9 -0.00653 0.00071 0.01039
O10 0.01320 0.01001 0.04035
O11 -0.00975 -0.01012 -0.01140
O12 0.00169 0.00481 -0.00829
O13 0.01251 0.03752 -0.07330
O14 -0.00549 0.01535 0.00102
O15 0.00546 0.00329 0.00190
O16 0.00052 -0.00147 -0.01460
O17 0.00044 -0.00296 -0.00536
O18 -0.01826 -0.00606 0.00284
O19 0.00266 -0.00547 -0.00578
O20 0.00587 -0.00772 -0.00689
O21 0.00395 0.00576 0.01064
O22 0.00578 -0.00032 -0.03403
O23 0.00166 -0.00149 0.00316
O24 0.00316 0.00293 0.00569
O25 -0.00524 -0.00385 -0.02354
O26 0.01329 -0.01188 -0.01968
O27 0.00315 -0.00068 -0.00584
O28 -0.01110 -0.00411 0.00352
Sr1 -0.00261 -0.00206 -0.00634
Sr2 0.00002 0.00282 -0.00246
Sr3 0.00795 -0.00649 -0.01035
Mo1 0.00922 0.00685 0.02114
Mo2 -0.02567 0.00964 0.03940
Mo3 0.03206 -0.06167 -0.03603
Mo4 -0.00208 0.05176 -0.07081
Mo5 -0.02774 -0.01275 -0.01081
Mo6 -0.00039 0.02546 0.02943
Mo7 0.00202 0.00686 -0.00534
Sn1 -0.00197 0.03690 -0.03340
Sn2 0.01600 -0.04694 0.28073
```

The force constants are Φ(iα, jβ) = −ΔF(jβ)/Δu(iα), with the forces at rest taken off. In the first cell the force on O1 changes by -0.48656 eV/Å along its shift, so its spring that way is 0.48656/0.015 = 32.437 eV/Å² from this one sense. The two senses are averaged, and symmetry supplies the other atoms.

An exact Φ is symmetric, and each row sums to zero over the atoms, since moving the whole crystal costs nothing. The raw one is asymmetric by 0.0017 eV/Å² in root mean square and 0.029 at most, and its sums miss zero by up to 0.00069. Both faults were taken out. That repair, weighted by the masses and applied to a mode's eigenvector, measures the mode's noise, which is taken as no less than the root-mean-square asymmetry divided by the mode's mean mass, weighted by the squared displacements. For the lowest mode its size is 9.69e-05 eV/Å²/amu, which is worth 521.47 × √9.69e-05 = 5.1 cm⁻¹. A mode whose frequency is under its own noise can't be told from zero.

Each site's own block of Φ gives the springs that hold it when all other atoms stand still, and the frequencies at which it would rattle alone:

| Site | Atoms | Principal springs (eV/Å²) | Lone frequencies (cm⁻¹) |
| --- | --- | --- | --- |
| O1 | 1 | 4.12 6.27 38.69 | 265 326 811 |
| O2 | 1 | 4.92 7.22 44.63 | 289 350 871 |
| O3 | 1 | 5.61 7.50 28.00 | 309 357 690 |
| O4 | 1 | 4.79 6.65 41.90 | 285 336 844 |
| O5 | 1 | 5.02 14.74 23.76 | 292 500 635 |
| O6 | 1 | 5.82 7.91 35.04 | 315 367 772 |
| O7 | 1 | 4.46 5.34 43.09 | 275 301 856 |
| O8 | 1 | 5.34 8.45 32.00 | 301 379 737 |
| O9 | 1 | 4.74 5.95 37.98 | 284 318 803 |
| O10 | 1 | 4.23 5.03 39.36 | 268 292 818 |
| O11 | 1 | 5.61 11.20 26.53 | 309 436 671 |
| O12 | 1 | 5.48 8.85 38.83 | 305 388 812 |
| O13 | 1 | 4.94 13.74 20.52 | 290 483 591 |
| O14 | 1 | 5.27 7.40 33.70 | 299 355 757 |
| O15 | 1 | 3.67 5.22 41.53 | 250 298 840 |
| O16 | 1 | 5.17 13.12 25.72 | 297 472 661 |
| O17 | 1 | 5.46 6.85 40.03 | 305 341 825 |
| O18 | 1 | 3.34 4.10 47.61 | 238 264 900 |
| O19 | 1 | 5.38 6.75 35.92 | 302 339 781 |
| O20 | 1 | 6.49 14.71 18.51 | 332 500 561 |
| O21 | 1 | 4.72 5.75 39.61 | 283 313 821 |
| O22 | 1 | 6.16 14.84 15.19 | 324 502 508 |
| O23 | 1 | 4.14 5.19 42.32 | 265 297 848 |
| O24 | 1 | 5.44 7.02 31.59 | 304 345 733 |
| O25 | 1 | 5.17 7.44 33.16 | 296 356 751 |
| O26 | 1 | 4.91 5.23 31.65 | 289 298 733 |
| O27 | 1 | 7.09 13.33 25.26 | 347 476 655 |
| O28 | 1 | 4.86 8.22 35.10 | 288 374 772 |
| Sr1 | 1 | 4.35 7.63 8.76 | 116 154 165 |
| Sr2 | 1 | 6.15 7.32 8.12 | 138 151 159 |
| Sr3 | 1 | 3.34 5.98 9.08 | 102 136 168 |
| Mo1 | 1 | 26.35 53.30 56.93 | 273 389 402 |
| Mo2 | 1 | 37.95 40.57 54.01 | 328 339 391 |
| Mo3 | 1 | 36.59 45.90 53.91 | 322 361 391 |
| Mo4 | 1 | 50.63 60.22 64.82 | 379 413 429 |
| Mo5 | 1 | 39.25 48.39 58.21 | 334 370 406 |
| Mo6 | 1 | 28.15 46.48 59.53 | 282 363 411 |
| Mo7 | 1 | 31.60 51.75 61.47 | 299 383 417 |
| Sn1 | 1 | 20.26 22.28 25.38 | 215 226 241 |
| Sn2 | 1 | 15.63 22.05 24.12 | 189 225 235 |

#### The modes

Dividing Φ by the square roots of the two masses gives the dynamical matrix, whose eigenvalues are the squared frequencies. Three are the crystal's rigid translations, which leaves 117 optical modes. The matrix was first split by the point group's representations, so that each mode has a label however close two frequencies lie. By symmetry the optical modes are 117A, allowed in both Raman and infrared spectra.

For the highest mode the eigenvalue is 3.6007 eV/Å²/amu, and 521.47 × √3.6007 = 989.5 cm⁻¹. These are transverse frequencies, without the field of a long polar wave. The number of atoms that take part is the inverse of the sum of the squares of their shares of the kinetic energy.

| Mode | cm⁻¹ | THz | Symmetry | Allowed in | Atoms taking part | Kinetic energy and motion |
| --- | --- | --- | --- | --- | --- | --- |
| 1 | 58.0 | 1.74 | A | Raman and infrared | 4.4 | Sr 51%, Mo 25%, O 20% |
| 2 | 66.5 | 1.99 | A | Raman and infrared | 6.5 | Sr 39%, Mo 32%, O 22% |
| 3 | 74.2 | 2.22 | A | Raman and infrared | 10.6 | Sr 39%, O 30%, Mo 28% |
| 4 | 77.9 | 2.34 | A | Raman and infrared | 8.9 | Mo 38%, Sr 26%, O 24% |
| 5 | 87.3 | 2.62 | A | Raman and infrared | 6.8 | Sr 38%, Mo 24%, O 24% |
| 6 | 88.8 | 2.66 | A | Raman and infrared | 9.9 | Sr 35%, Mo 34%, O 18% |
| 7 | 94.1 | 2.82 | A | Raman and infrared | 8.9 | Sr 34%, Mo 32%, O 19% |
| 8 | 97.4 | 2.92 | A | Raman and infrared | 14.3 | Mo 39%, Sr 30%, O 21% |
| 9 | 100.7 | 3.02 | A | Raman and infrared | 10.3 | Mo 37%, Sr 28%, O 19% |
| 10 | 105.3 | 3.16 | A | Raman and infrared | 11.8 | Sr 36%, O 32%, Mo 26% |
| 11 | 110.7 | 3.32 | A | Raman and infrared | 17.1 | Mo 34%, O 31%, Sr 20% |
| 12 | 113.5 | 3.40 | A | Raman and infrared | 11.1 | O 35%, Sr 33%, Mo 22% |
| 13 | 122.2 | 3.66 | A | Raman and infrared | 16.8 | Mo 49%, O 31% |
| 14 | 127.0 | 3.81 | A | Raman and infrared | 17.4 | O 46%, Sr 23%, Mo 22% |
| 15 | 129.9 | 3.89 | A | Raman and infrared | 15.7 | O 37%, Mo 33%, Sn 16% |
| 16 | 130.5 | 3.91 | A | Raman and infrared | 15.7 | O 45%, Mo 30%, Sr 22% |
| 17 | 133.1 | 3.99 | A | Raman and infrared | 12.5 | O 31%, Sr 27%, Mo 25% |
| 18 | 142.6 | 4.27 | A | Raman and infrared | 23.0 | O 46%, Mo 36% |
| 19 | 150.0 | 4.50 | A | Raman and infrared | 19.4 | Mo 40%, O 39% |
| 20 | 151.4 | 4.54 | A | Raman and infrared | 14.0 | O 34%, Mo 32%, Sr 22% |
| 21 | 153.2 | 4.59 | A | Raman and infrared | 25.0 | O 60%, Mo 22% |
| 22 | 158.1 | 4.74 | A | Raman and infrared | 23.1 | O 48%, Mo 34% |
| 23 | 164.3 | 4.93 | A | Raman and infrared | 18.2 | O 40%, Mo 29%, Sr 24% |
| 24 | 167.7 | 5.03 | A | Raman and infrared | 10.7 | O 41%, Sr 29%, Mo 21% |
| 25 | 168.2 | 5.04 | A | Raman and infrared | 15.8 | O 40%, Sr 30%, Mo 27% |
| 26 | 170.9 | 5.12 | A | Raman and infrared | 16.4 | O 40%, Mo 24%, Sr 23% |
| 27 | 178.1 | 5.34 | A | Raman and infrared | 10.8 | O 28%, Mo 26%, Sr 24% |
| 28 | 179.9 | 5.39 | A | Raman and infrared | 16.9 | O 64%, Mo 17% |
| 29 | 180.9 | 5.42 | A | Raman and infrared | 21.5 | O 50%, Mo 35% |
| 30 | 186.2 | 5.58 | A | Raman and infrared | 27.0 | O 58%, Mo 27% |
| 31 | 196.8 | 5.90 | A | Raman and infrared | 20.7 | O 51%, Mo 29% |
| 32 | 200.4 | 6.01 | A | Raman and infrared | 20.9 | O 66%, Mo 16% |
| 33 | 203.5 | 6.10 | A | Raman and infrared | 18.4 | O 59%, Mo 20% |
| 34 | 206.1 | 6.18 | A | Raman and infrared | 26.0 | O 58%, Mo 26% |
| 35 | 214.1 | 6.42 | A | Raman and infrared | 25.3 | O 65%, Mo 20% |
| 36 | 218.7 | 6.56 | A | Raman and infrared | 16.2 | O 77%, Mo 17% |
| 37 | 220.6 | 6.61 | A | Raman and infrared | 26.5 | O 65%, Mo 21% |
| 38 | 225.8 | 6.77 | A | Raman and infrared | 19.8 | O 80% |
| 39 | 228.8 | 6.86 | A | Raman and infrared | 23.3 | O 74% |
| 40 | 235.1 | 7.05 | A | Raman and infrared | 17.0 | O 51%, Mo 29% |
| 41 | 239.0 | 7.16 | A | Raman and infrared | 18.8 | O 60%, Mo 31% |
| 42 | 240.6 | 7.21 | A | Raman and infrared | 24.3 | O 66%, Mo 19% |
| 43 | 242.9 | 7.28 | A | Raman and infrared | 22.7 | O 60%, Mo 27% |
| 44 | 244.8 | 7.34 | A | Raman and infrared | 18.3 | O 71%, Mo 21% |
| 45 | 250.0 | 7.49 | A | Raman and infrared | 8.0 | O 58%, Sn 22%, Mo 19% |
| 46 | 260.0 | 7.80 | A | Raman and infrared | 20.4 | O 64%, Mo 22% |
| 47 | 261.8 | 7.85 | A | Raman and infrared | 22.7 | O 66%, Mo 20% |
| 48 | 264.9 | 7.94 | A | Raman and infrared | 17.5 | O 71%, Mo 16% |
| 49 | 276.3 | 8.28 | A | Raman and infrared | 15.6 | O 75%, Mo 18% |
| 50 | 276.9 | 8.30 | A | Raman and infrared | 12.2 | O 85% |
| 51 | 278.3 | 8.34 | A | Raman and infrared | 8.4 | O 84% |
| 52 | 286.2 | 8.58 | A | Raman and infrared | 16.8 | O 79% |
| 53 | 291.4 | 8.74 | A | Raman and infrared | 16.3 | O 83% |
| 54 | 298.1 | 8.94 | A | Raman and infrared | 11.8 | O 85% |
| 55 | 304.0 | 9.11 | A | Raman and infrared | 15.5 | O 85% |
| 56 | 304.9 | 9.14 | A | Raman and infrared | 17.6 | O 79%, Mo 17% |
| 57 | 310.6 | 9.31 | A | Raman and infrared | 16.5 | O 73%, Mo 21% |
| 58 | 314.2 | 9.42 | A | Raman and infrared | 14.9 | O 90% |
| 59 | 315.4 | 9.46 | A | Raman and infrared | 14.5 | O 90% |
| 60 | 325.5 | 9.76 | A | Raman and infrared | 19.4 | O 84% |
| 61 | 327.3 | 9.81 | A | Raman and infrared | 22.4 | O 87% |
| 62 | 334.7 | 10.04 | A | Raman and infrared | 13.2 | O 92% |
| 63 | 336.0 | 10.07 | A | Raman and infrared | 15.2 | O 89% |
| 64 | 343.7 | 10.31 | A | Raman and infrared | 12.6 | O 90% |
| 65 | 345.4 | 10.36 | A | Raman and infrared | 19.4 | O 88% |
| 66 | 352.9 | 10.58 | A | Raman and infrared | 15.5 | O 86% |
| 67 | 363.8 | 10.91 | A | Raman and infrared | 19.9 | O 89% |
| 68 | 367.7 | 11.02 | A | Raman and infrared | 16.9 | O 91% |
| 69 | 372.0 | 11.15 | A | Raman and infrared | 16.6 | O 87% |
| 70 | 377.9 | 11.33 | A | Raman and infrared | 17.3 | O 91% |
| 71 | 379.8 | 11.39 | A | Raman and infrared | 19.6 | O 87% |
| 72 | 386.0 | 11.57 | A | Raman and infrared | 13.7 | O 88% |
| 73 | 388.1 | 11.63 | A | Raman and infrared | 15.5 | O 90% |
| 74 | 392.5 | 11.77 | A | Raman and infrared | 17.6 | O 90% |
| 75 | 402.1 | 12.05 | A | Raman and infrared | 15.7 | O 91% |
| 76 | 407.1 | 12.20 | A | Raman and infrared | 13.4 | O 91% |
| 77 | 416.0 | 12.47 | A | Raman and infrared | 8.0 | O 86% |
| 78 | 422.0 | 12.65 | A | Raman and infrared | 16.6 | O 91% |
| 79 | 426.2 | 12.78 | A | Raman and infrared | 9.6 | O 77%, Mo 17% |
| 80 | 434.2 | 13.02 | A | Raman and infrared | 8.5 | O 84% |
| 81 | 438.3 | 13.14 | A | Raman and infrared | 10.3 | O 83% |
| 82 | 453.0 | 13.58 | A | Raman and infrared | 4.3 | O 96% |
| 83 | 464.5 | 13.92 | A | Raman and infrared | 3.5 | O 90% |
| 84 | 470.1 | 14.09 | A | Raman and infrared | 6.5 | O 93% |
| 85 | 474.0 | 14.21 | A | Raman and infrared | 6.9 | O 97% |
| 86 | 486.9 | 14.60 | A | Raman and infrared | 7.4 | O 91% |
| 87 | 487.7 | 14.62 | A | Raman and infrared | 4.9 | O 87% |
| 88 | 507.3 | 15.21 | A | Raman and infrared | 6.3 | O 95% |
| 89 | 511.0 | 15.32 | A | Raman and infrared | 6.0 | O 94% |
| 90 | 534.7 | 16.03 | A | Raman and infrared | 3.6 | O 93% |
| 91 | 573.6 | 17.20 | A | Raman and infrared | 2.3 | O 92%; stretches Mo–O |
| 92 | 614.2 | 18.41 | A | Raman and infrared | 3.2 | O 96% |
| 93 | 639.4 | 19.17 | A | Raman and infrared | 5.2 | O 93%; stretches Mo–O |
| 94 | 649.8 | 19.48 | A | Raman and infrared | 4.1 | O 91% |
| 95 | 674.4 | 20.22 | A | Raman and infrared | 9.7 | O 90%; stretches Mo–O |
| 96 | 690.2 | 20.69 | A | Raman and infrared | 5.5 | O 89%; stretches Mo–O |
| 97 | 715.5 | 21.45 | A | Raman and infrared | 7.1 | O 88%; stretches Mo–O |
| 98 | 734.8 | 22.03 | A | Raman and infrared | 8.5 | O 87%; stretches Mo–O |
| 99 | 748.2 | 22.43 | A | Raman and infrared | 10.1 | O 88%; stretches Mo–O |
| 100 | 760.9 | 22.81 | A | Raman and infrared | 7.9 | O 88%; stretches Mo–O |
| 101 | 767.4 | 23.01 | A | Raman and infrared | 4.9 | O 85%; stretches Mo–O |
| 102 | 800.3 | 23.99 | A | Raman and infrared | 6.1 | O 88%; stretches Mo–O |
| 103 | 814.2 | 24.41 | A | Raman and infrared | 7.0 | O 87%; stretches Mo–O |
| 104 | 833.5 | 24.99 | A | Raman and infrared | 5.8 | O 86%; stretches Mo–O |
| 105 | 841.1 | 25.22 | A | Raman and infrared | 9.9 | O 87%; stretches Mo–O |
| 106 | 846.7 | 25.38 | A | Raman and infrared | 7.1 | O 85%; stretches Mo–O |
| 107 | 854.4 | 25.61 | A | Raman and infrared | 4.1 | O 84%, Mo 16%; stretches Mo–O |
| 108 | 882.1 | 26.44 | A | Raman and infrared | 11.5 | O 93%; stretches Mo–O |
| 109 | 885.9 | 26.56 | A | Raman and infrared | 7.2 | O 88%; stretches Mo–O |
| 110 | 898.0 | 26.92 | A | Raman and infrared | 3.7 | O 83%, Mo 17%; stretches Mo–O |
| 111 | 912.2 | 27.35 | A | Raman and infrared | 4.1 | O 85%; stretches Mo–O |
| 112 | 925.0 | 27.73 | A | Raman and infrared | 4.4 | O 92%; stretches Mo–O |
| 113 | 926.6 | 27.78 | A | Raman and infrared | 6.6 | O 93%; stretches Mo–O |
| 114 | 942.9 | 28.27 | A | Raman and infrared | 10.2 | O 94%; stretches Mo–O |
| 115 | 953.2 | 28.58 | A | Raman and infrared | 3.6 | O 92%; stretches Mo–O |
| 116 | 966.0 | 28.96 | A | Raman and infrared | 7.2 | O 91%; stretches Mo–O |
| 117 | 989.5 | 29.66 | A | Raman and infrared | 2.2 | O 93%; stretches Mo–O |

The eigenvectors of the lowest and highest modes follow, weighted by mass and of unit length, with one partner of any degenerate set:

| Atom | 58 cm⁻¹ (A) | 67 cm⁻¹ (A) | 74 cm⁻¹ (A) | 966 cm⁻¹ (A) | 990 cm⁻¹ (A) |
| --- | --- | --- | --- | --- | --- |
| O1 | -0.076 0.029 -0.024 | -0.004 0.048 0.006 | -0.045 -0.117 0.019 | -0.044 0.013 0.008 | -0.003 -0.011 -0.001 |
| O2 | 0.015 -0.050 -0.002 | -0.047 -0.056 0.017 | 0.028 0.071 -0.072 | -0.222 -0.175 -0.258 | -0.007 0.004 -0.006 |
| O3 | -0.048 -0.011 -0.044 | -0.038 -0.035 -0.026 | 0.042 0.020 0.008 | -0.015 0.071 -0.023 | 0.000 -0.004 0.001 |
| O4 | 0.107 0.138 0.051 | -0.111 0.019 0.033 | -0.013 -0.054 -0.113 | 0.002 -0.016 0.005 | -0.188 0.348 0.013 |
| O5 | -0.048 -0.004 -0.006 | 0.010 0.012 0.005 | -0.031 -0.057 0.021 | -0.031 -0.003 -0.021 | -0.011 -0.004 -0.001 |
| O6 | -0.025 -0.023 0.021 | 0.027 0.010 -0.009 | -0.006 -0.049 0.025 | -0.057 -0.041 -0.076 | -0.003 0.000 -0.001 |
| O7 | -0.010 -0.026 -0.030 | -0.115 0.056 0.030 | 0.120 0.085 0.003 | -0.142 -0.296 0.398 | 0.002 -0.001 0.004 |
| O8 | 0.022 -0.045 0.038 | 0.005 -0.004 0.006 | -0.060 -0.009 0.001 | -0.007 0.240 -0.108 | 0.000 0.003 -0.001 |
| O9 | 0.037 -0.030 -0.003 | 0.134 -0.070 0.000 | 0.094 0.060 0.040 | -0.051 -0.047 0.064 | -0.021 -0.018 0.024 |
| O10 | -0.015 0.091 0.063 | -0.066 0.084 -0.042 | 0.018 -0.138 0.000 | 0.034 0.036 0.098 | -0.079 -0.104 -0.264 |
| O11 | 0.030 -0.066 0.028 | -0.028 -0.066 0.006 | 0.039 0.043 -0.028 | 0.029 0.007 0.016 | -0.003 0.000 -0.001 |
| O12 | 0.023 -0.040 0.036 | -0.020 0.015 0.016 | -0.021 -0.042 0.011 | 0.027 0.127 -0.184 | 0.003 0.013 -0.026 |
| O13 | -0.014 -0.043 -0.025 | -0.007 -0.045 -0.041 | 0.050 0.045 0.019 | 0.001 0.006 -0.003 | -0.001 -0.004 0.004 |
| O14 | 0.084 -0.012 0.058 | 0.119 -0.068 0.025 | -0.083 0.022 -0.057 | -0.004 0.002 0.006 | -0.003 0.013 0.002 |
| O15 | -0.173 -0.032 -0.015 | 0.024 0.076 0.030 | -0.024 -0.120 0.000 | -0.005 -0.041 0.021 | -0.021 -0.051 0.021 |
| O16 | -0.076 -0.077 0.038 | 0.010 0.019 0.006 | -0.044 -0.030 0.021 | 0.007 0.007 -0.006 | 0.002 0.000 -0.002 |
| O17 | -0.006 -0.055 0.007 | -0.054 -0.001 -0.018 | 0.050 -0.021 0.029 | 0.064 -0.300 -0.117 | 0.002 -0.015 -0.012 |
| O18 | 0.081 -0.012 0.015 | -0.104 0.124 -0.040 | -0.036 -0.137 0.060 | -0.004 -0.003 -0.001 | 0.778 0.203 -0.047 |
| O19 | 0.004 -0.015 0.057 | -0.043 -0.002 -0.027 | 0.018 -0.034 0.016 | 0.037 -0.018 -0.033 | 0.006 0.003 0.001 |
| O20 | 0.024 -0.006 -0.018 | -0.020 0.019 -0.013 | 0.046 0.030 0.011 | -0.047 0.001 0.011 | -0.001 0.002 0.006 |
| O21 | 0.052 -0.071 -0.041 | 0.155 -0.078 -0.021 | 0.039 0.168 -0.074 | 0.116 0.018 0.075 | 0.011 0.000 0.008 |
| O22 | -0.025 -0.038 0.002 | 0.045 -0.027 -0.004 | -0.056 0.030 -0.050 | 0.001 -0.024 -0.006 | -0.002 0.001 0.004 |
| O23 | 0.035 -0.025 -0.006 | 0.059 0.060 -0.017 | 0.029 0.102 0.064 | -0.140 0.353 0.072 | -0.011 0.038 0.014 |
| O24 | -0.097 -0.060 0.038 | 0.014 0.072 0.009 | -0.072 -0.102 0.066 | -0.001 0.006 0.011 | -0.010 -0.020 -0.012 |
| O25 | -0.029 -0.059 0.004 | 0.006 -0.026 -0.003 | -0.031 0.045 0.001 | 0.072 -0.009 -0.013 | 0.015 -0.002 0.001 |
| O26 | -0.031 0.066 -0.004 | 0.009 0.004 -0.028 | -0.090 -0.050 0.006 | 0.004 0.024 -0.036 | -0.016 -0.105 0.146 |
| O27 | 0.029 -0.051 0.023 | -0.062 -0.017 -0.013 | 0.054 0.036 0.024 | 0.020 -0.060 -0.027 | 0.002 -0.001 -0.001 |
| O28 | 0.036 -0.046 0.018 | -0.050 -0.121 -0.002 | 0.041 0.128 -0.050 | 0.186 0.018 0.022 | 0.005 0.001 0.001 |
| Sr1 | 0.104 -0.072 0.113 | 0.535 0.188 0.120 | 0.308 0.334 0.160 | -0.001 -0.004 -0.010 | -0.001 0.001 -0.003 |
| Sr2 | 0.154 0.078 0.023 | -0.175 0.112 0.031 | -0.133 -0.322 -0.053 | 0.003 0.002 0.001 | -0.007 -0.007 -0.001 |
| Sr3 | -0.272 0.483 -0.384 | 0.048 -0.041 0.040 | -0.133 -0.038 -0.099 | -0.001 0.001 -0.002 | -0.006 -0.002 0.001 |
| Mo1 | 0.048 -0.139 0.049 | -0.142 -0.024 -0.007 | 0.059 -0.052 0.070 | -0.045 0.068 0.125 | -0.003 0.000 0.013 |
| Mo2 | -0.058 -0.108 0.070 | 0.026 0.000 0.046 | -0.117 0.004 0.034 | 0.002 -0.061 0.064 | -0.002 -0.001 0.001 |
| Mo3 | 0.090 -0.081 -0.042 | 0.357 -0.174 0.007 | 0.055 0.152 -0.056 | -0.021 0.014 -0.046 | 0.006 0.004 -0.011 |
| Mo4 | 0.138 0.267 0.096 | -0.200 0.093 -0.049 | -0.125 -0.187 -0.023 | -0.010 -0.015 -0.017 | -0.202 -0.138 0.050 |
| Mo5 | -0.255 -0.053 0.018 | 0.027 0.172 0.049 | -0.085 -0.262 0.106 | 0.017 0.006 -0.003 | 0.010 0.030 -0.002 |
| Mo6 | -0.041 0.038 -0.037 | -0.104 -0.082 -0.020 | 0.042 0.033 -0.050 | 0.077 0.061 0.111 | 0.000 0.000 -0.001 |
| Mo7 | 0.110 -0.047 -0.027 | -0.203 0.000 -0.005 | 0.078 0.280 -0.011 | 0.064 -0.017 -0.178 | 0.004 -0.015 -0.005 |
| Sn1 | 0.120 -0.069 0.062 | -0.158 -0.157 -0.048 | 0.111 0.081 -0.069 | -0.015 -0.005 -0.015 | 0.011 0.001 0.025 |
| Sn2 | -0.103 -0.032 -0.066 | 0.077 -0.053 -0.091 | -0.085 -0.001 -0.002 | 0.001 -0.006 0.012 | 0.005 0.007 -0.018 |

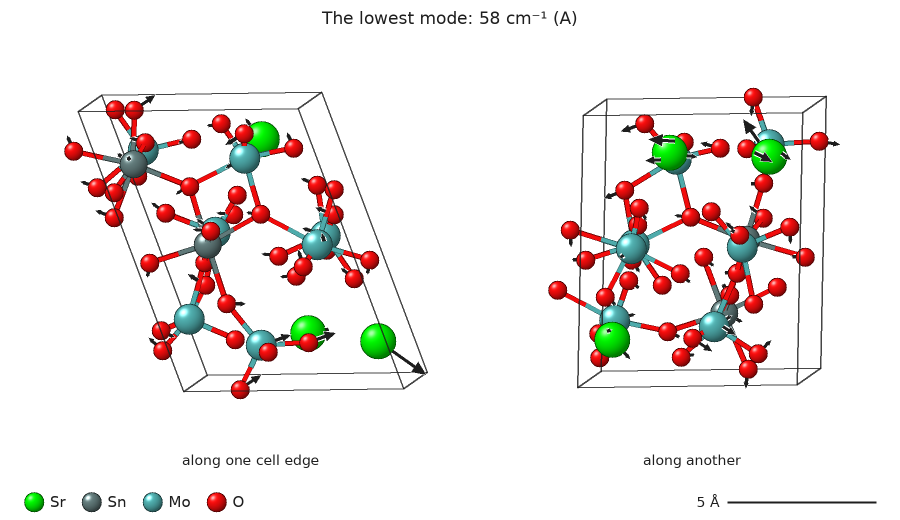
The lowest mode of ordering F1-1 (P1), at 58 cm⁻¹ (A). Its kinetic energy and motion: Sr 51%, Mo 25%, O 20%. The arrows give the atoms' displacements, much enlarged and seen along two edges of the cell. Those under 15% of the largest are left out.

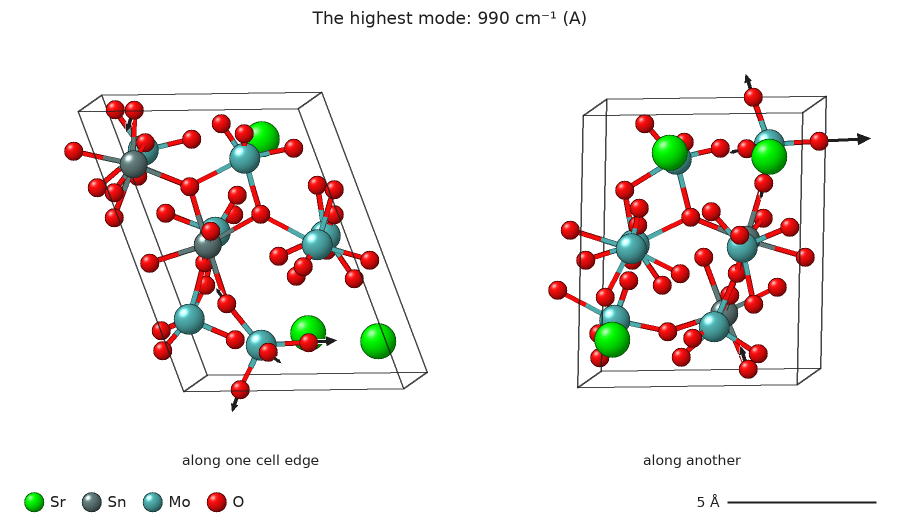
The highest mode of ordering F1-1 (P1), at 990 cm⁻¹ (A). Its kinetic energy and motion: O 93%; stretches Mo–O. The arrows give the atoms' displacements, much enlarged and seen along two edges of the cell. Those under 15% of the largest are left out.

#### Convergence and error bars

To test the settings, a mode was frozen in, by 0.03 Å for the atom that moves most, in both senses. The table has its normal coordinate Q in Å √amu, and the returned forces projected on it, in eV/(Å √amu). The frequency is 521.47 times the root of (F₋ − F₊)/2Q.

| Mode | k-mesh | Cutoff (eV) | Q | F₊ | F₋ | cm⁻¹ |
| --- | --- | --- | --- | --- | --- | --- |
| 58 cm⁻¹ (A) | 3×4×3 | 500 | 0.41621 | -0.005271 | 0.005049 | 58.06 |
| 58 cm⁻¹ (A) | 5×5×4 | 500 | 0.41621 | -0.005268 | 0.005053 | 58.06 |
| 58 cm⁻¹ (A) | 3×4×3 | 650 | 0.41621 | -0.005287 | 0.005044 | 58.09 |
| 990 cm⁻¹ (A) | 3×4×3 | 500 | 0.14891 | -0.571968 | 0.502734 | 990.60 |
| 990 cm⁻¹ (A) | 5×5×4 | 500 | 0.14891 | -0.571964 | 0.502741 | 990.61 |
| 990 cm⁻¹ (A) | 3×4×3 | 650 | 0.14891 | -0.569548 | 0.504440 | 990.28 |

So the mode at 58 cm⁻¹ (A) moves by 0.00 for the finer mesh, 0.03 for the higher cutoff, 0.04 for freezing the mode in place of single atoms and 0.23 for the noise in the force constants, which add in quadrature to ±0.3 cm⁻¹.

So the mode at 990 cm⁻¹ (A) moves by 0.00 for the finer mesh, 0.33 for the higher cutoff, 1.09 for freezing the mode in place of single atoms and 0.07 for the noise in the force constants, which add in quadrature to ±1.2 cm⁻¹.

The error bars are numerical, and rounded up. They leave out the functional's own error, which is usually the larger, and all effects of temperature.

#### Against the learned potential

The search for structures calculated the same modes in its learned interatomic potential, which is neither PET-MAD nor PET-OMat, and returned the frequencies in the last column.

| Place | DFT (cm⁻¹) | Potential (cm⁻¹) |
| --- | --- | --- |
| 1 | 58 | 60 |
| 2 | 67 | 67 |
| 3 | 74 | 76 |
| 4 | 78 | 79 |
| 5 | 87 | 87 |
| 6 | 89 | 90 |
| 7 | 94 | 95 |
| 8 | 97 | 99 |
| 9 | 101 | 102 |
| 10 | 105 | 108 |
| 11 | 111 | 113 |
| 12 | 114 | 116 |
| 13 | 122 | 125 |
| 14 | 127 | 129 |
| 15 | 130 | 131 |
| 16 | 131 | 133 |
| 17 | 133 | 135 |
| 18 | 143 | 145 |
| 19 | 150 | 152 |
| 20 | 151 | 154 |
| 21 | 153 | 156 |
| 22 | 158 | 163 |
| 23 | 164 | 166 |
| 24 | 168 | 169 |
| 25 | 168 | 169 |
| 26 | 171 | 172 |
| 27 | 178 | 179 |
| 28 | 180 | 181 |
| 29 | 181 | 185 |
| 30 | 186 | 191 |
| 31 | 197 | 200 |
| 32 | 200 | 202 |
| 33 | 203 | 205 |
| 34 | 206 | 209 |
| 35 | 214 | 219 |
| 36 | 219 | 219 |
| 37 | 221 | 222 |
| 38 | 226 | 226 |
| 39 | 229 | 231 |
| 40 | 235 | 237 |
| 41 | 239 | 241 |
| 42 | 241 | 243 |
| 43 | 243 | 246 |
| 44 | 245 | 249 |
| 45 | 250 | 252 |
| 46 | 260 | 264 |
| 47 | 262 | 265 |
| 48 | 265 | 267 |
| 49 | 276 | 279 |
| 50 | 277 | 280 |
| 51 | 278 | 281 |
| 52 | 286 | 290 |
| 53 | 291 | 294 |
| 54 | 298 | 299 |
| 55 | 304 | 309 |
| 56 | 305 | 310 |
| 57 | 311 | 315 |
| 58 | 314 | 317 |
| 59 | 315 | 320 |
| 60 | 326 | 328 |
| 61 | 327 | 330 |
| 62 | 335 | 337 |
| 63 | 336 | 340 |
| 64 | 344 | 345 |
| 65 | 345 | 347 |
| 66 | 353 | 355 |
| 67 | 364 | 365 |
| 68 | 368 | 371 |
| 69 | 372 | 375 |
| 70 | 378 | 379 |
| 71 | 380 | 383 |
| 72 | 386 | 390 |
| 73 | 388 | 391 |
| 74 | 393 | 398 |
| 75 | 402 | 405 |
| 76 | 407 | 413 |
| 77 | 416 | 419 |
| 78 | 422 | 425 |
| 79 | 426 | 430 |
| 80 | 434 | 435 |
| 81 | 438 | 444 |
| 82 | 453 | 454 |
| 83 | 464 | 473 |
| 84 | 470 | 478 |
| 85 | 474 | 480 |
| 86 | 487 | 490 |
| 87 | 488 | 497 |
| 88 | 507 | 518 |
| 89 | 511 | 522 |
| 90 | 535 | 545 |
| 91 | 574 | 575 |
| 92 | 614 | 625 |
| 93 | 639 | 648 |
| 94 | 650 | 665 |
| 95 | 674 | 683 |
| 96 | 690 | 701 |
| 97 | 716 | 716 |
| 98 | 735 | 739 |
| 99 | 748 | 756 |
| 100 | 761 | 764 |
| 101 | 767 | 772 |
| 102 | 800 | 807 |
| 103 | 814 | 824 |
| 104 | 833 | 839 |
| 105 | 841 | 848 |
| 106 | 847 | 854 |
| 107 | 854 | 862 |
| 108 | 882 | 887 |
| 109 | 886 | 894 |
| 110 | 898 | 902 |
| 111 | 912 | 916 |
| 112 | 925 | 927 |
| 113 | 927 | 928 |
| 114 | 943 | 942 |
| 115 | 953 | 953 |
| 116 | 966 | 964 |
| 117 | 990 | 988 |

Paired in order of frequency, the learned potential's 117 optical modes differ from DFT's by 5 cm⁻¹ in root mean square, and by 15 at most. Above 100 cm⁻¹ the potential is 0.9% higher at the median. Its lowest is 60 cm⁻¹ and its highest 988. Each method is on its own relaxed cell.

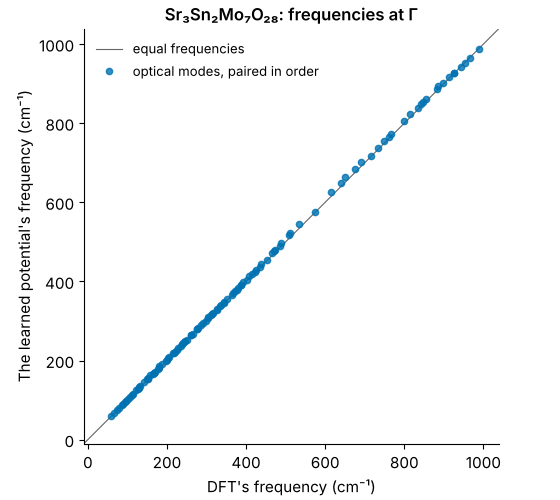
The optical frequencies at Γ of ordering F1-1 (P1), in the learned potential against DFT, paired in order of frequency and not by symmetry. An imaginary frequency is drawn as negative.

### Ordering F1-2 (P1)

#### The relaxed cell

Frequencies are curvatures of the energy at its minimum, and a low one moves a lot with a small error in the structure. So the cell and the atoms were relaxed again with the settings that give the forces: r²SCAN+rVV10 in our DFT code, with projector-augmented waves up to 500 eV and a mesh of 3×4×3 k-points through Γ. All the runs here are without spin polarisation or spin–orbit coupling. Our DFT code's steps follow, between which the energy can also shift slightly as the basis follows the cell. The aim was forces under 0.004 eV/Å and stresses under 0.01 GPa.

| Step | Energy above the lowest (meV/atom) | Largest force component (eV/Å) | Pressure (GPa) |
| --- | --- | --- | --- |
| 1 | 0.028 | 0.0764 | -0.257 |
| 2 | 0.013 | 0.0361 | 0.143 |
| 3 | 0.007 | 0.0444 | 0.003 |
| 4 | 0.000 | 0.0085 | -0.005 |
| 5 | 0.000 | 0.0032 | 0.000 |

The volume went from 12.707 to 12.701 Å³ per atom. The total energy at rest is -1835.7133 eV per atom, which compares only with runs of the same build and settings. The space group is P1 and the point group 1. The gap on this mesh is 2.59 eV. The primitive cell that it returned, averaged over that symmetry, has these vectors, as rows in Å. They fix the Cartesian axes x, y and z of every tensor below:

```
 7.3916  -0.0008  -0.0014
 1.0604   7.3948  -0.0016
 1.1946   2.9770   9.2933
```

| Atom | Fractional coordinates in the primitive cell |
| --- | --- |
| O1 | 0.52890 0.27809 0.81327 |
| O2 | 0.59416 0.70744 0.69775 |
| O3 | 0.72514 0.41269 0.54120 |
| O4 | 0.85337 0.45639 0.85947 |
| O5 | 0.42286 0.22446 0.56351 |
| O6 | 0.31507 0.17138 0.33807 |
| O7 | 0.01484 0.89706 0.05678 |
| O8 | 0.13450 0.48113 0.41053 |
| O9 | 0.42714 0.34562 0.07423 |
| O10 | 0.65257 0.70778 0.99026 |
| O11 | 0.44944 0.68755 0.41548 |
| O12 | 0.25692 0.51286 0.66026 |
| O13 | 0.61218 0.37268 0.29492 |
| O14 | 0.50645 0.96380 0.16339 |
| O15 | 0.36114 0.95785 0.84485 |
| O16 | 0.10497 0.19706 0.66806 |
| O17 | 0.22361 0.89949 0.57382 |
| O18 | 0.98095 0.79305 0.82202 |
| O19 | 0.92861 0.70476 0.57909 |
| O20 | 0.79975 0.69769 0.29136 |
| O21 | 0.78323 0.18744 0.10652 |
| O22 | 0.65541 0.01620 0.40324 |
| O23 | 0.01975 0.50568 0.13116 |
| O24 | 0.16748 0.26596 0.91099 |
| O25 | 0.95395 0.18264 0.41843 |
| O26 | 0.73638 0.02816 0.66158 |
| O27 | 0.11133 0.83087 0.32776 |
| O28 | 0.31374 0.66120 0.14912 |
| Sr1 | 0.10224 0.15878 0.16436 |
| Sr2 | 0.30363 0.62840 0.87364 |
| Sr3 | 0.84998 0.13168 0.85678 |
| Mo1 | 0.18077 0.71413 0.51667 |
| Mo2 | 0.15701 0.22786 0.47628 |
| Mo3 | 0.56473 0.17627 0.19440 |
| Mo4 | 0.78106 0.69057 0.82192 |
| Mo5 | 0.32908 0.20237 0.78269 |
| Mo6 | 0.66914 0.20727 0.50674 |
| Mo7 | 0.06354 0.68833 0.19355 |
| Sn1 | 0.56072 0.66696 0.21208 |
| Sn2 | 0.68694 0.71881 0.49162 |

#### Displaced cells and force constants

Each atom that symmetry doesn't relate to an earlier one was moved by 0.015 Å, in as many directions as its site's symmetry needs, and in both senses unless symmetry turns one into the other. That takes 240 cells, where there would be 240 without symmetry. Our DFT code returned these energies in eV (at zero smearing) and forces along x, y and z in eV/Å, with the shifts in Å:

```
at rest; energy -73428.531368
O1 0.00073 -0.00009 -0.00003
O2 -0.00106 -0.00018 -0.00038
O3 0.00027 -0.00043 0.00024
O4 0.00118 -0.00057 0.00017
O5 -0.00040 -0.00043 0.00021
O6 -0.00019 -0.00062 0.00046
O7 -0.00024 0.00166 -0.00076
O8 0.00026 -0.00039 -0.00049
O9 -0.00030 0.00006 -0.00040
O10 0.00097 -0.00034 -0.00108
O11 -0.00035 0.00050 0.00015
O12 -0.00049 -0.00060 -0.00120
O13 0.00024 0.00009 0.00111
O14 0.00012 -0.00027 0.00071
O15 0.00042 -0.00024 -0.00064
O16 -0.00052 -0.00058 -0.00012
O17 0.00016 -0.00010 -0.00057
O18 -0.00017 -0.00076 0.00021
O19 0.00028 -0.00001 -0.00004
O20 -0.00051 0.00035 0.00147
O21 -0.00042 -0.00024 0.00010
O22 0.00045 0.00007 0.00044
O23 -0.00091 -0.00056 -0.00146
O24 -0.00043 0.00019 -0.00051
O25 -0.00073 0.00001 -0.00009
O26 0.00019 -0.00022 -0.00003
O27 0.00027 0.00088 0.00202
O28 -0.00205 0.00011 0.00086
Sr1 0.00000 0.00078 -0.00039
Sr2 -0.00015 0.00077 0.00064
Sr3 0.00004 -0.00062 0.00057
Mo1 0.00082 0.00091 0.00067
Mo2 0.00122 0.00106 0.00134
Mo3 0.00032 0.00058 -0.00166
Mo4 0.00060 0.00208 0.00275
Mo5 -0.00017 0.00046 0.00146
Mo6 -0.00045 -0.00024 -0.00182
Mo7 0.00228 -0.00317 -0.00175
Sn1 0.00026 0.00019 0.00056
Sn2 -0.00157 -0.00010 -0.00271

O1 moved by 0.01500 0.00000 0.00000; energy -73428.527432
O1 -0.52045 -0.15678 -0.06801
O2 -0.00079 0.00493 -0.00144
O3 0.00170 -0.00511 -0.01186
O4 0.00874 0.00972 -0.00004
O5 -0.01663 0.00307 0.01327
O6 -0.00634 0.00299 0.00629
O7 0.00415 -0.00043 0.00328
O8 0.00045 -0.00269 0.00176
O9 -0.00309 0.00071 0.00467
O10 -0.00252 0.00128 0.00061
O11 -0.00366 0.00086 0.00112
O12 0.00696 -0.01495 0.01412
O13 -0.00063 0.00117 0.00107
O14 -0.00212 -0.00212 0.00286
O15 -0.00966 0.05125 -0.01576
O16 0.03177 0.00697 0.03150
O17 0.00058 0.00124 0.00071
O18 0.00487 -0.00170 -0.00023
O19 0.00598 -0.00071 -0.00175
O20 0.00153 0.00034 0.00089
O21 -0.00007 0.00143 0.00455
O22 -0.00011 -0.00132 0.00029
O23 -0.00038 -0.00235 -0.00225
O24 0.04228 -0.01701 -0.03179
O25 0.00442 0.00017 0.00069
O26 0.00054 -0.00483 -0.01284
O27 0.00138 0.00191 0.00423
O28 -0.00297 0.00056 0.00025
Sr1 -0.00193 0.00076 0.00691
Sr2 0.00544 -0.00835 0.00101
Sr3 0.00689 -0.00847 0.00391
Mo1 -0.00277 0.00383 -0.00672
Mo2 0.00616 -0.00474 -0.02079
Mo3 0.00511 0.00010 -0.01184
Mo4 -0.00083 -0.00651 0.00268
Mo5 0.42473 0.14339 0.06961
Mo6 0.01328 0.00498 0.01137
Mo7 -0.00129 -0.00139 -0.00328
Sn1 0.00244 0.00016 -0.00052
Sn2 -0.00315 -0.00239 0.00148

O1 moved by -0.01500 0.00000 0.00000; energy -73428.527254
O1 0.55306 0.17365 0.07452
O2 -0.00144 -0.00538 0.00062
O3 -0.00121 0.00428 0.01230
O4 -0.00630 -0.01070 0.00037
O5 0.01603 -0.00382 -0.01272
O6 0.00605 -0.00430 -0.00544
O7 -0.00459 0.00364 -0.00465
O8 0.00009 0.00194 -0.00273
O9 0.00240 -0.00059 -0.00575
O10 0.00446 -0.00198 -0.00272
O11 0.00295 0.00013 -0.00079
O12 -0.00772 0.01377 -0.01644
O13 0.00110 -0.00102 0.00115
O14 0.00235 0.00161 -0.00146
O15 0.01126 -0.05305 0.01511
O16 -0.03331 -0.00820 -0.03238
O17 -0.00027 -0.00151 -0.00188
O18 -0.00521 0.00011 0.00062
O19 -0.00537 0.00069 0.00167
O20 -0.00258 0.00037 0.00209
O21 -0.00086 -0.00188 -0.00426
O22 0.00102 0.00147 0.00060
O23 -0.00144 0.00123 -0.00068
O24 -0.04395 0.01793 0.03158
O25 -0.00595 -0.00016 -0.00087
O26 -0.00024 0.00441 0.01278
O27 -0.00079 -0.00013 -0.00010
O28 -0.00110 -0.00035 0.00148
Sr1 0.00189 0.00081 -0.00777
Sr2 -0.00586 0.01039 0.00036
Sr3 -0.00438 0.00617 -0.00231
Mo1 0.00426 -0.00185 0.00786
Mo2 -0.00388 0.00698 0.02378
Mo3 -0.00428 0.00100 0.00866
Mo4 0.00220 0.01065 0.00296
Mo5 -0.45834 -0.15824 -0.07462
Mo6 -0.01399 -0.00558 -0.01525
Mo7 0.00583 -0.00493 -0.00033
Sn1 -0.00191 0.00020 0.00157
Sn2 0.00005 0.00222 -0.00693

O1 moved by 0.00213 0.01485 0.00000; energy -73428.529908
O1 -0.23434 -0.16277 -0.03832
O2 0.00450 0.00829 -0.00233
O3 0.00009 -0.00697 -0.00428
O4 0.00655 0.00334 0.00027
O5 -0.00572 0.00177 0.01057
O6 -0.00395 0.00223 0.00468
O7 0.00050 0.00258 -0.00190
O8 0.00009 -0.00345 0.00069
O9 0.00016 -0.00130 0.01149
O10 -0.00036 0.00162 0.00077
O11 -0.00012 0.00003 -0.00105
O12 -0.01514 0.00313 -0.01180
O13 0.00049 0.00009 0.00301
O14 -0.00125 -0.00158 0.00012
O15 0.02520 0.02836 -0.00167
O16 0.01545 0.00543 0.02211
O17 0.00073 0.00440 0.00044
O18 0.00218 0.00185 -0.00019
O19 -0.00009 0.00021 -0.00071
O20 0.00029 0.00001 0.00111
O21 0.00127 -0.00019 0.00015
O22 0.00083 0.00121 0.00150
O23 -0.00080 -0.00143 -0.00125
O24 0.00265 -0.02274 -0.02071
O25 0.00109 0.00045 0.00099
O26 -0.00165 0.00376 0.00575
O27 -0.00110 0.00073 -0.00076
O28 -0.00283 0.00027 0.00093
Sr1 -0.00085 0.00057 0.00268
Sr2 0.00619 -0.01520 -0.00263
Sr3 -0.02070 0.00882 -0.00057
Mo1 0.00479 -0.00481 0.00750
Mo2 0.00425 -0.00367 -0.01331
Mo3 -0.00142 0.00441 -0.00812
Mo4 -0.00449 -0.00824 0.00011
Mo5 0.21396 0.14442 0.03892
Mo6 0.00363 0.00621 -0.00585
Mo7 0.00210 -0.00195 -0.00106
Sn1 0.00085 0.00050 0.00041
Sn2 -0.00304 -0.00045 0.00231

O1 moved by -0.00213 -0.01485 0.00000; energy -73428.529901
O1 0.24469 0.16275 0.04005
O2 -0.00646 -0.00843 0.00147
O3 0.00041 0.00609 0.00484
O4 -0.00413 -0.00452 0.00006
O5 0.00498 -0.00256 -0.01013
O6 0.00356 -0.00347 -0.00374
O7 -0.00099 0.00076 0.00036
O8 0.00044 0.00264 -0.00165
O9 -0.00075 0.00135 -0.01220
O10 0.00229 -0.00226 -0.00290
O11 -0.00059 0.00096 0.00135
O12 0.01415 -0.00446 0.00940
O13 -0.00001 0.00009 -0.00078
O14 0.00148 0.00103 0.00127
O15 -0.02512 -0.02929 0.00039
O16 -0.01652 -0.00665 -0.02231
O17 -0.00041 -0.00456 -0.00158
O18 -0.00256 -0.00335 0.00058
O19 0.00067 -0.00023 0.00063
O20 -0.00131 0.00069 0.00185
O21 -0.00208 -0.00030 0.00002
O22 0.00009 -0.00105 -0.00061
O23 -0.00103 0.00031 -0.00166
O24 -0.00331 0.02331 0.01995
O25 -0.00256 -0.00043 -0.00115
O26 0.00211 -0.00422 -0.00583
O27 0.00163 0.00104 0.00480
O28 -0.00128 -0.00005 0.00081
Sr1 0.00085 0.00100 -0.00344
Sr2 -0.00644 0.01678 0.00390
Sr3 0.02106 -0.00995 0.00176
Mo1 -0.00315 0.00664 -0.00619
Mo2 -0.00182 0.00576 0.01592
Mo3 0.00206 -0.00321 0.00485
Mo4 0.00561 0.01234 0.00534
Mo5 -0.22308 -0.14354 -0.03797
Mo6 -0.00451 -0.00680 0.00198
Mo7 0.00248 -0.00440 -0.00246
Sn1 -0.00033 -0.00013 0.00070
Sn2 -0.00012 0.00028 -0.00766

O1 moved by 0.00182 0.00454 0.01418; energy -73428.530334
O1 -0.18002 -0.09033 -0.09395
O2 -0.00116 0.00141 -0.00337
O3 -0.00292 -0.00092 0.00657
O4 0.00485 0.00545 -0.00113
O5 0.00210 0.00801 0.01606
O6 -0.00249 0.00087 0.00472
O7 0.00102 0.00102 0.00008
O8 0.00054 -0.00092 0.00054
O9 -0.00002 0.00213 0.01685
O10 0.00023 0.00024 -0.00099
O11 -0.00115 0.00021 0.00169
O12 0.00730 -0.00922 0.00411
O13 0.00140 0.00138 0.00522
O14 -0.00074 -0.00214 0.00357
O15 -0.00391 0.01764 -0.01192
O16 0.00287 0.00032 0.00297
O17 0.00028 0.00009 -0.00049
O18 0.00102 -0.00020 -0.00049
O19 0.00222 -0.00035 -0.00066
O20 0.00004 0.00019 0.00282
O21 0.00121 0.00076 0.00220
O22 0.00195 0.00197 0.00481
O23 -0.00081 -0.00053 -0.00129
O24 -0.01044 -0.01835 -0.02177
O25 -0.00118 0.00062 0.00053
O26 -0.00334 0.00389 0.00187
O27 0.00132 0.00142 0.00423
O28 -0.00298 0.00042 0.00142
Sr1 0.00025 0.00073 -0.00018
Sr2 0.00389 -0.00832 0.00211
Sr3 -0.00388 0.00166 0.00425
Mo1 -0.00177 0.00309 -0.00385
Mo2 -0.00071 -0.00023 -0.00216
Mo3 -0.00436 0.00190 -0.01557
Mo4 0.00049 -0.00538 0.00668
Mo5 0.18282 0.08516 0.08205
Mo6 0.00560 -0.00390 -0.00883
Mo7 0.00203 -0.00353 -0.00396
Sn1 0.00047 0.00216 -0.00229
Sn2 -0.00199 0.00155 -0.00244

O1 moved by -0.00182 -0.00454 -0.01418; energy -73428.530339
O1 0.18484 0.09059 0.09209
O2 -0.00098 -0.00179 0.00261
O3 0.00359 0.00010 -0.00631
O4 -0.00245 -0.00660 0.00143
O5 -0.00322 -0.00915 -0.01606
O6 0.00204 -0.00207 -0.00372
O7 -0.00151 0.00230 -0.00163
O8 -0.00001 0.00012 -0.00149
O9 -0.00067 -0.00184 -0.01722
O10 0.00170 -0.00092 -0.00119
O11 0.00043 0.00079 -0.00137
O12 -0.00828 0.00801 -0.00640
O13 -0.00091 -0.00119 -0.00298
O14 0.00096 0.00156 -0.00211
O15 0.00494 -0.01797 0.01065
O16 -0.00357 -0.00139 -0.00278
O17 0.00004 -0.00028 -0.00063
O18 -0.00136 -0.00132 0.00091
O19 -0.00163 0.00033 0.00059
O20 -0.00104 0.00051 0.00013
O21 -0.00199 -0.00123 -0.00199
O22 -0.00103 -0.00186 -0.00390
O23 -0.00101 -0.00058 -0.00164
O24 0.00962 0.01899 0.02089
O25 -0.00026 -0.00061 -0.00067
O26 0.00381 -0.00446 -0.00191
O27 -0.00077 0.00034 -0.00015
O28 -0.00114 -0.00020 0.00030
Sr1 -0.00024 0.00084 -0.00060
Sr2 -0.00418 0.00984 -0.00076
Sr3 0.00372 -0.00280 -0.00309
Mo1 0.00341 -0.00124 0.00510
Mo2 0.00329 0.00227 0.00454
Mo3 0.00500 -0.00073 0.01221
Mo4 0.00071 0.00951 -0.00116
Mo5 -0.18666 -0.08500 -0.07753
Mo6 -0.00661 0.00340 0.00503
Mo7 0.00252 -0.00282 0.00045
Sn1 0.00007 -0.00176 0.00341
Sn2 -0.00115 -0.00172 -0.00302

O2 moved by 0.01500 0.00000 0.00000; energy -73428.529499
O1 0.00109 0.00542 -0.00194
O2 -0.24947 -0.00352 -0.05363
O3 -0.00088 0.00736 0.00206
O4 0.01091 -0.02513 0.01314
O5 -0.00179 -0.00047 0.00114
O6 -0.00010 -0.00094 0.00108
O7 0.00159 0.00119 0.00276
O8 0.00135 -0.00086 0.00024
O9 -0.00200 0.00098 -0.00273
O10 -0.01429 0.00959 0.02274
O11 0.00797 0.00458 0.01052
O12 0.00915 -0.00170 0.00480
O13 -0.00036 -0.00043 0.00241
O14 -0.00043 0.00081 0.00257
O15 0.00226 -0.00864 -0.00387
O16 0.00228 0.00002 -0.00076
O17 0.01042 0.00315 0.00383
O18 0.03441 0.01605 -0.00376
O19 0.04494 -0.00859 -0.02537
O20 -0.00118 0.00137 0.00419
O21 -0.00304 -0.00064 0.00318
O22 -0.00214 -0.00485 0.00493
O23 0.00064 -0.00040 -0.00130
O24 0.00471 -0.00211 -0.00366
O25 -0.00072 -0.00001 0.00003
O26 -0.00028 0.01946 -0.01169
O27 0.00323 0.00141 0.00421
O28 -0.00246 0.00002 0.00184
Sr1 -0.00116 0.00122 -0.00103
Sr2 -0.00093 0.00400 0.00245
Sr3 0.00124 -0.00133 0.00117
Mo1 -0.03017 0.00175 -0.00209
Mo2 -0.00068 0.00292 0.00129
Mo3 0.00295 0.00125 -0.00518
Mo4 0.13873 0.00293 0.10596
Mo5 -0.00786 0.00318 0.00307
Mo6 0.00537 -0.00486 0.00385
Mo7 -0.00052 -0.00256 -0.00561
Sn1 0.00583 -0.00394 -0.01605
Sn2 0.03139 -0.01771 -0.06481

O2 moved by -0.01500 0.00000 0.00000; energy -73428.529570
O1 0.00044 -0.00557 0.00185
O2 0.23949 0.00183 0.04434
O3 0.00144 -0.00798 -0.00149
O4 -0.00853 0.02330 -0.01257
O5 0.00110 -0.00041 -0.00076
O6 -0.00025 -0.00031 -0.00015
O7 -0.00207 0.00212 -0.00424
O8 -0.00081 0.00005 -0.00118
O9 0.00144 -0.00093 0.00198
O10 0.01584 -0.01010 -0.02454
O11 -0.00856 -0.00359 -0.01021
O12 -0.01024 0.00044 -0.00727
O13 0.00085 0.00056 -0.00010
O14 0.00068 -0.00132 -0.00112
O15 -0.00138 0.00820 0.00257
O16 -0.00330 -0.00119 0.00048
O17 -0.01023 -0.00330 -0.00505
O18 -0.03423 -0.01716 0.00416
O19 -0.04375 0.00832 0.02469
O20 0.00012 -0.00063 -0.00115
O21 0.00217 0.00015 -0.00293
O22 0.00306 0.00483 -0.00382
O23 -0.00247 -0.00070 -0.00158
O24 -0.00553 0.00244 0.00261
O25 -0.00082 0.00003 -0.00019
O26 0.00056 -0.01981 0.01159
O27 -0.00268 0.00038 -0.00017
O28 -0.00165 0.00021 -0.00006
Sr1 0.00116 0.00034 0.00021
Sr2 -0.00030 -0.00244 -0.00037
Sr3 -0.00110 0.00007 0.00003
Mo1 0.03182 0.00005 0.00349
Mo2 0.00310 -0.00080 0.00142
Mo3 -0.00239 -0.00004 0.00167
Mo4 -0.12871 0.00292 -0.09185
Mo5 0.00739 -0.00219 -0.00005
Mo6 -0.00633 0.00445 -0.00761
Mo7 0.00513 -0.00381 0.00199
Sn1 -0.00529 0.00428 0.01688
Sn2 -0.03515 0.01726 0.05853

O2 moved by 0.00213 0.01485 0.00000; energy -73428.530676
O1 0.00584 0.00823 -0.00168
O2 -0.03840 -0.08741 -0.04785
O3 0.00217 0.02398 0.00769
O4 -0.01130 -0.01695 -0.01065
O5 -0.00112 0.00074 0.00023
O6 -0.00053 -0.00078 0.00078
O7 0.00013 0.00116 0.00045
O8 0.00058 0.00075 -0.00043
O9 -0.00107 0.00052 -0.00115
O10 -0.00019 0.00126 0.00884
O11 0.00375 0.00309 0.00825
O12 0.00372 0.00053 -0.00025
O13 -0.00020 0.00155 -0.00042
O14 -0.00041 -0.00104 0.00168
O15 -0.00301 0.00960 0.00125
O16 0.00040 -0.00003 -0.00045
O17 -0.00087 -0.00241 -0.00148
O18 0.01002 0.00450 -0.00058
O19 -0.00538 -0.00600 -0.00011
O20 -0.00083 0.00144 0.00304
O21 -0.00117 -0.00055 0.00084
O22 0.00068 0.00016 -0.00217
O23 -0.00039 0.00010 -0.00117
O24 0.00009 0.00075 -0.00069
O25 0.00009 0.00035 -0.00025
O26 0.01074 0.03273 -0.01938
O27 0.00213 0.00131 0.00482
O28 -0.00242 0.00059 0.00194
Sr1 -0.00026 0.00118 -0.00104
Sr2 -0.00103 0.00510 0.00238
Sr3 0.00032 -0.00246 0.00045
Mo1 -0.00388 0.00424 -0.00182
Mo2 0.00132 0.00084 0.00167
Mo3 0.00264 0.00135 -0.00128
Mo4 0.03007 0.03835 0.03474
Mo5 -0.00547 -0.01148 0.00279
Mo6 -0.00038 -0.02148 0.00987
Mo7 0.00112 -0.00495 -0.00434
Sn1 0.00315 -0.00300 -0.00795
Sn2 -0.00063 0.01413 0.01344

O2 moved by -0.00213 -0.01485 0.00000; energy -73428.530688
O1 -0.00447 -0.00859 0.00170
O2 0.03626 0.08668 0.04723
O3 -0.00157 -0.02505 -0.00738
O4 0.01365 0.01577 0.01100
O5 0.00022 -0.00158 0.00022
O6 0.00015 -0.00048 0.00013
O7 -0.00062 0.00216 -0.00200
O8 -0.00005 -0.00150 -0.00055
O9 0.00045 -0.00038 0.00032
O10 0.00217 -0.00200 -0.01105
O11 -0.00454 -0.00207 -0.00798
O12 -0.00478 -0.00169 -0.00219
O13 0.00067 -0.00136 0.00256
O14 0.00065 0.00049 -0.00026
O15 0.00378 -0.01007 -0.00243
O16 -0.00146 -0.00115 0.00022
O17 0.00120 0.00221 0.00036
O18 -0.01058 -0.00617 0.00110
O19 0.00567 0.00606 0.00019
O20 -0.00017 -0.00073 -0.00010
O21 0.00035 0.00006 -0.00066
O22 0.00023 -0.00010 0.00299
O23 -0.00143 -0.00122 -0.00177
O24 -0.00098 -0.00032 -0.00029
O25 -0.00152 -0.00035 0.00007
O26 -0.00988 -0.03244 0.01904
O27 -0.00159 0.00045 -0.00076
O28 -0.00168 -0.00037 -0.00022
Sr1 0.00027 0.00038 0.00026
Sr2 0.00081 -0.00357 -0.00116
Sr3 -0.00026 0.00125 0.00066
Mo1 0.00564 -0.00249 0.00312
Mo2 0.00112 0.00129 0.00102
Mo3 -0.00199 -0.00017 -0.00199
Mo4 -0.02881 -0.03453 -0.02944
Mo5 0.00525 0.01242 0.00007
Mo6 -0.00043 0.02108 -0.01337
Mo7 0.00343 -0.00140 0.00088
Sn1 -0.00262 0.00336 0.00911
Sn2 -0.00253 -0.01391 -0.01865

O2 moved by 0.00182 0.00454 0.01418; energy -73428.529020
O1 0.00139 0.00130 -0.00303
O2 -0.08369 -0.06442 -0.29817
O3 0.00069 0.02418 0.00658
O4 0.01416 -0.03311 0.00451
O5 0.00400 -0.00167 -0.00460
O6 0.00070 -0.00140 0.00214
O7 0.00129 0.00005 0.00521
O8 0.00143 0.00166 0.00092
O9 0.00262 -0.00482 0.00468
O10 -0.00114 0.01169 0.03592
O11 0.01194 0.00916 0.02012
O12 0.00096 0.00335 -0.00860
O13 0.00053 -0.00247 0.00657
O14 -0.00054 0.00016 0.00520
O15 -0.00237 0.01140 -0.00187
O16 0.00078 -0.00084 -0.00770
O17 0.00293 -0.00506 -0.00282
O18 0.04469 0.02800 -0.01581
O19 -0.03913 0.00151 0.00201
O20 -0.00395 0.00358 0.00989
O21 -0.00344 -0.00063 0.00528
O22 -0.00054 -0.01787 0.01749
O23 0.00061 0.00294 0.00267
O24 0.00311 -0.00226 -0.00151
O25 -0.00318 -0.00029 0.00012
O26 -0.00163 0.01092 -0.01893
O27 0.00508 0.00276 0.01075
O28 -0.00267 0.00153 0.00661
Sr1 -0.00061 0.00230 -0.00538
Sr2 -0.01002 0.00578 0.01448
Sr3 0.00109 -0.00143 0.00270
Mo1 -0.00308 0.00232 -0.00104
Mo2 -0.00031 0.00350 0.00622
Mo3 -0.00409 0.00654 -0.01910
Mo4 0.07182 0.00600 0.15126
Mo5 -0.00328 -0.00849 0.01449
Mo6 -0.00037 -0.00366 0.00766
Mo7 0.00041 -0.01007 -0.01585
Sn1 0.00778 -0.00656 -0.03212
Sn2 -0.01398 0.02440 0.09302

O2 moved by -0.00182 -0.00454 -0.01418; energy -73428.529005
O1 0.00013 -0.00136 0.00296
O2 0.06993 0.06701 0.30462
O3 -0.00011 -0.02549 -0.00614
O4 -0.01183 0.03133 -0.00438
O5 -0.00482 0.00082 0.00506
O6 -0.00108 0.00016 -0.00120
O7 -0.00177 0.00327 -0.00675
O8 -0.00091 -0.00245 -0.00188
O9 -0.00326 0.00497 -0.00553
O10 0.00324 -0.01213 -0.03735
O11 -0.01308 -0.00828 -0.02008
O12 -0.00194 -0.00459 0.00625
O13 -0.00005 0.00261 -0.00430
O14 0.00079 -0.00064 -0.00377
O15 0.00322 -0.01195 0.00058
O16 -0.00178 -0.00031 0.00749
O17 -0.00264 0.00488 0.00169
O18 -0.04408 -0.02881 0.01602
O19 0.03963 -0.00141 -0.00169
O20 0.00293 -0.00282 -0.00678
O21 0.00262 0.00015 -0.00509
O22 0.00150 0.01834 -0.01680
O23 -0.00242 -0.00407 -0.00561
O24 -0.00391 0.00261 0.00045
O25 0.00170 0.00030 -0.00028
O26 0.00191 -0.01179 0.01908
O27 -0.00454 -0.00098 -0.00666
O28 -0.00149 -0.00131 -0.00489
Sr1 0.00061 -0.00073 0.00461
Sr2 0.00915 -0.00427 -0.01290
Sr3 -0.00097 0.00014 -0.00153
Mo1 0.00493 -0.00052 0.00224
Mo2 0.00274 -0.00137 -0.00358
Mo3 0.00477 -0.00544 0.01582
Mo4 -0.06275 -0.00122 -0.14023
Mo5 0.00279 0.00948 -0.01160
Mo6 -0.00057 0.00338 -0.01160
Mo7 0.00412 0.00372 0.01233
Sn1 -0.00720 0.00693 0.03309
Sn2 0.01452 -0.02817 -0.11167

O3 moved by 0.01500 0.00000 0.00000; energy -73428.530367
O1 0.00223 -0.00045 -0.00354
O2 -0.00220 0.00190 -0.00047
O3 -0.13375 -0.12705 -0.01918
O4 0.00107 0.00220 0.00135
O5 0.03539 0.01533 -0.00749
O6 0.00471 -0.00257 -0.00091
O7 0.00062 0.00246 -0.00189
O8 0.00561 -0.00215 -0.00179
O9 0.00130 -0.00108 0.00004
O10 0.00021 0.00012 -0.00038
O11 0.00890 -0.00725 0.00446
O12 0.00131 -0.00265 -0.00018
O13 0.00170 0.00141 0.01170
O14 0.00057 0.00200 0.00148
O15 0.00131 0.00007 -0.00171
O16 0.00874 -0.00379 0.00150
O17 0.00308 0.00141 -0.00019
O18 -0.00055 0.00015 0.00008
O19 0.01287 0.01155 0.00046
O20 -0.00172 0.00586 -0.01054
O21 -0.00133 0.00022 0.00120
O22 0.00741 0.01653 0.01220
O23 -0.00055 -0.00082 -0.00208
O24 0.00139 -0.00120 -0.00163
O25 0.00988 -0.01417 -0.00652
O26 -0.01112 0.00210 -0.01611
O27 0.00182 0.00103 0.00153
O28 0.00114 -0.00014 0.00058
Sr1 -0.00010 0.00095 0.00125
Sr2 -0.00071 0.00095 0.00037
Sr3 0.00077 0.00298 -0.00519
Mo1 -0.01513 0.00093 0.00341
Mo2 -0.02525 0.00568 -0.00024
Mo3 -0.00435 0.00159 -0.00662
Mo4 0.00289 -0.00547 0.00273
Mo5 -0.00837 0.00439 0.00979
Mo6 0.08026 0.12007 0.02675
Mo7 -0.00382 -0.00381 0.00288
Sn1 0.00377 0.00189 -0.00078
Sn2 0.01001 -0.03118 0.00367

O3 moved by -0.01500 0.00000 0.00000; energy -73428.530359
O1 -0.00068 0.00029 0.00349
O2 0.00011 -0.00220 -0.00029
O3 0.13418 0.12981 0.02025
O4 0.00128 -0.00331 -0.00101
O5 -0.03695 -0.01681 0.00795
O6 -0.00503 0.00129 0.00177
O7 -0.00111 0.00087 0.00036
O8 -0.00491 0.00136 0.00072
O9 -0.00188 0.00119 -0.00084
O10 0.00172 -0.00080 -0.00176
O11 -0.00979 0.00844 -0.00434
O12 -0.00227 0.00143 -0.00220
O13 -0.00116 -0.00122 -0.00950
O14 -0.00031 -0.00252 -0.00005
O15 -0.00046 -0.00056 0.00046
O16 -0.00960 0.00255 -0.00165
O17 -0.00276 -0.00163 -0.00094
O18 0.00020 -0.00168 0.00033
O19 -0.01229 -0.01141 -0.00048
O20 0.00058 -0.00517 0.01356
O21 0.00050 -0.00070 -0.00098
O22 -0.00651 -0.01635 -0.01125
O23 -0.00128 -0.00029 -0.00086
O24 -0.00224 0.00159 0.00062
O25 -0.01149 0.01400 0.00625
O26 0.01157 -0.00235 0.01611
O27 -0.00133 0.00074 0.00248
O28 -0.00524 0.00035 0.00113
Sr1 0.00012 0.00061 -0.00203
Sr2 0.00040 0.00060 0.00090
Sr3 -0.00064 -0.00419 0.00630
Mo1 0.01679 0.00082 -0.00213
Mo2 0.02772 -0.00332 0.00310
Mo3 0.00490 -0.00041 0.00324
Mo4 -0.00163 0.00958 0.00279
Mo5 0.00787 -0.00355 -0.00695
Mo6 -0.08047 -0.12341 -0.03120
Mo7 0.00848 -0.00257 -0.00631
Sn1 -0.00330 -0.00148 0.00185
Sn2 -0.01309 0.03041 -0.00889

O3 moved by 0.00213 0.01485 0.00000; energy -73428.527827
O1 -0.00355 -0.00599 0.00131
O2 0.00635 0.02368 0.01737
O3 -0.13913 -0.45269 -0.02800
O4 0.00163 0.00058 0.00302
O5 0.04932 -0.00701 -0.01619
O6 0.00437 -0.00106 0.00320
O7 0.00160 0.00385 -0.00412
O8 0.00423 -0.01203 0.00264
O9 0.00330 -0.00291 0.00228
O10 -0.00024 0.00089 0.00094
O11 -0.02644 0.01346 -0.01480
O12 0.00127 -0.00755 0.00267
O13 0.00411 -0.01168 0.01798
O14 0.00251 0.00948 0.00164
O15 0.00138 0.00076 -0.00310
O16 0.00466 -0.00371 -0.00433
O17 0.00355 0.00878 0.00024
O18 0.00100 0.00483 -0.00142
O19 0.02472 0.01693 -0.00036
O20 0.00813 0.00896 -0.02971
O21 -0.00124 0.00007 0.00302
O22 0.01120 0.06156 0.03525
O23 -0.00057 -0.00410 -0.00205
O24 0.00163 -0.00239 -0.00115
O25 -0.02210 0.00842 0.00766
O26 -0.00900 0.03666 -0.03908
O27 -0.00314 0.00184 -0.00274
O28 0.00231 -0.00149 0.00004
Sr1 0.00003 -0.00094 -0.00189
Sr2 0.00028 0.00102 -0.00161
Sr3 0.00277 0.00655 0.00256
Mo1 -0.00419 -0.00155 -0.00037
Mo2 -0.01083 0.01385 0.00382
Mo3 -0.01056 0.00248 -0.02040
Mo4 -0.00863 -0.01869 -0.00025
Mo5 -0.00399 0.01349 0.01807
Mo6 0.11262 0.30474 0.02654
Mo7 -0.01198 0.00371 0.00397
Sn1 0.00559 0.00751 0.01131
Sn2 -0.00294 -0.02032 0.00603

O3 moved by -0.00213 -0.01485 0.00000; energy -73428.527719
O1 0.00532 0.00584 -0.00157
O2 -0.00852 -0.02376 -0.01765
O3 0.15365 0.47413 0.03663
O4 0.00074 -0.00185 -0.00269
O5 -0.05104 0.00672 0.01699
O6 -0.00482 -0.00013 -0.00224
O7 -0.00208 -0.00052 0.00257
O8 -0.00375 0.01116 -0.00356
O9 -0.00396 0.00307 -0.00311
O10 0.00215 -0.00155 -0.00303
O11 0.02532 -0.01265 0.01490
O12 -0.00222 0.00629 -0.00502
O13 -0.00347 0.01226 -0.01560
O14 -0.00228 -0.00997 -0.00026
O15 -0.00057 -0.00118 0.00182
O16 -0.00589 0.00261 0.00408
O17 -0.00321 -0.00886 -0.00139
O18 -0.00127 -0.00633 0.00185
O19 -0.02347 -0.01668 0.00041
O20 -0.00903 -0.00848 0.03218
O21 0.00041 -0.00053 -0.00284
O22 -0.01044 -0.06285 -0.03519
O23 -0.00125 0.00295 -0.00087
O24 -0.00244 0.00274 0.00010
O25 0.02058 -0.00821 -0.00786
O26 0.00976 -0.03787 0.04023
O27 0.00366 -0.00007 0.00671
O28 -0.00640 0.00170 0.00168
Sr1 -0.00004 0.00248 0.00109
Sr2 -0.00057 0.00054 0.00287
Sr3 -0.00259 -0.00793 -0.00111
Mo1 0.00562 0.00338 0.00179
Mo2 0.01389 -0.01180 -0.00118
Mo3 0.01135 -0.00165 0.01730
Mo4 0.00973 0.02302 0.00553
Mo5 0.00348 -0.01265 -0.01526
Mo6 -0.12744 -0.33457 -0.03720
Mo7 0.01650 -0.00997 -0.00749
Sn1 -0.00508 -0.00702 -0.01037
Sn2 -0.00033 0.02817 -0.01326

O3 moved by 0.00182 0.00454 0.01418; energy -73428.530150
O1 -0.01201 -0.00466 0.00900
O2 0.00280 0.01432 0.00893
O3 -0.07215 -0.17714 -0.10555
O4 0.00163 0.00260 0.00211
O5 0.01581 -0.00441 -0.00938
O6 0.00231 -0.00138 -0.00008
O7 -0.00023 0.00106 0.00076
O8 0.00158 -0.00404 -0.00041
O9 0.00182 -0.00124 0.00189
O10 -0.00045 0.00119 0.00423
O11 -0.00080 -0.00178 -0.00615
O12 -0.00042 -0.00190 -0.00171
O13 0.01238 0.01007 0.02219
O14 0.00171 0.00429 0.00088
O15 0.00099 -0.00176 -0.00113
O16 0.00371 -0.00390 -0.00565
O17 0.00167 0.00333 -0.00090
O18 0.00127 0.00184 -0.00052
O19 0.01358 0.00904 -0.00271
O20 -0.00394 -0.00608 0.00713
O21 -0.00147 0.00044 0.00227
O22 0.00342 0.01719 0.01153
O23 -0.00109 -0.00111 -0.00088
O24 -0.00129 0.00109 0.00167
O25 -0.01610 0.00904 0.00118
O26 -0.01360 -0.00331 -0.02729
O27 -0.00151 0.00077 -0.00163
O28 -0.00107 -0.00068 0.00105
Sr1 0.00034 0.00007 -0.00221
Sr2 0.00054 0.00053 -0.00160
Sr3 -0.00236 0.00610 -0.00799
Mo1 -0.00569 -0.00092 0.00644
Mo2 -0.00204 0.00898 0.01074
Mo3 -0.00509 -0.00477 -0.00799
Mo4 -0.00553 -0.01021 -0.00197
Mo5 0.00527 0.00693 0.00841
Mo6 0.07384 0.15735 0.07040
Mo7 0.00451 -0.00087 -0.00207
Sn1 -0.00144 0.00527 -0.00153
Sn2 -0.00089 -0.03135 0.01855

O3 moved by -0.00182 -0.00454 -0.01418; energy -73428.530139
O1 0.01331 0.00445 -0.00888
O2 -0.00492 -0.01443 -0.00961
O3 0.07554 0.18248 0.10529
O4 0.00074 -0.00365 -0.00175
O5 -0.01659 0.00377 0.00988
O6 -0.00267 0.00012 0.00101
O7 -0.00023 0.00223 -0.00226
O8 -0.00108 0.00329 -0.00057
O9 -0.00242 0.00135 -0.00270
O10 0.00237 -0.00186 -0.00636
O11 0.00019 0.00271 0.00651
O12 -0.00056 0.00073 -0.00073
O13 -0.01228 -0.01024 -0.02048
O14 -0.00147 -0.00488 0.00056
O15 -0.00016 0.00126 -0.00014
O16 -0.00473 0.00270 0.00535
O17 -0.00135 -0.00352 -0.00025
O18 -0.00159 -0.00337 0.00092
O19 -0.01298 -0.00900 0.00261
O20 0.00300 0.00694 -0.00432
O21 0.00064 -0.00092 -0.00206
O22 -0.00246 -0.01703 -0.01067
O23 -0.00074 0.00000 -0.00204
O24 0.00043 -0.00068 -0.00267
O25 0.01480 -0.00915 -0.00131
O26 0.01417 0.00329 0.02731
O27 0.00206 0.00100 0.00569
O28 -0.00304 0.00090 0.00068
Sr1 -0.00033 0.00149 0.00140
Sr2 -0.00084 0.00101 0.00288
Sr3 0.00243 -0.00724 0.00907
Mo1 0.00730 0.00272 -0.00507
Mo2 0.00449 -0.00688 -0.00795
Mo3 0.00573 0.00604 0.00461
Mo4 0.00676 0.01425 0.00753
Mo5 -0.00563 -0.00604 -0.00546
Mo6 -0.07763 -0.16436 -0.07334
Mo7 0.00007 -0.00545 -0.00148
Sn1 0.00193 -0.00490 0.00251
Sn2 -0.00225 0.03090 -0.02373

O4 moved by 0.01500 0.00000 0.00000; energy -73428.530617
O1 0.00820 0.00418 0.00146
O2 0.00863 -0.01398 0.01649
O3 0.00016 0.00004 0.00057
O4 -0.10183 0.12692 -0.03245
O5 0.00193 -0.00127 -0.00235
O6 0.00050 -0.00097 -0.00008
O7 -0.00085 0.00204 -0.00172
O8 0.00037 -0.00045 -0.00053
O9 -0.00011 0.00070 -0.00106
O10 -0.00004 -0.01391 -0.00547
O11 0.00092 0.00077 0.00041
O12 0.00022 -0.00002 -0.00217
O13 0.00022 0.00003 0.00086
O14 0.00040 -0.00084 0.00038
O15 0.00055 -0.00330 -0.00055
O16 0.00006 -0.00143 -0.00126
O17 0.00071 0.00042 -0.00004
O18 -0.02141 0.02867 -0.00640
O19 -0.00086 0.00228 -0.00499
O20 -0.00130 0.00037 0.00136
O21 -0.00183 0.00084 -0.00201
O22 0.00016 -0.00062 0.00093
O23 0.00049 0.00175 0.00111
O24 0.02477 -0.01727 0.00017
O25 -0.00122 0.00000 -0.00005
O26 -0.00096 -0.00207 0.00098
O27 0.00035 0.00062 0.00112
O28 -0.00041 -0.00023 0.00040
Sr1 -0.00069 0.00163 -0.00231
Sr2 -0.00693 -0.00008 0.00136
Sr3 0.00127 0.01111 -0.00017
Mo1 -0.00264 -0.00030 0.00298
Mo2 0.00072 0.00180 0.00291
Mo3 0.00020 0.00049 -0.00107
Mo4 0.09869 -0.12836 0.03251
Mo5 -0.00934 0.00558 0.00821
Mo6 -0.00183 0.00115 -0.00289
Mo7 0.00170 -0.00499 -0.00173
Sn1 -0.00046 0.00062 0.00350
Sn2 0.00150 -0.00195 -0.00841

O4 moved by -0.01500 0.00000 0.00000; energy -73428.530598
O1 -0.00684 -0.00445 -0.00157
O2 -0.01082 0.01400 -0.01749
O3 0.00038 -0.00088 -0.00010
O4 0.10090 -0.12611 0.03240
O5 -0.00267 0.00038 0.00269
O6 -0.00087 -0.00029 0.00100
O7 0.00037 0.00127 0.00019
O8 0.00016 -0.00033 -0.00045
O9 -0.00048 -0.00058 0.00026
O10 0.00220 0.01327 0.00302
O11 -0.00161 0.00023 -0.00011
O12 -0.00118 -0.00115 -0.00028
O13 0.00027 0.00017 0.00134
O14 -0.00015 0.00028 0.00103
O15 0.00028 0.00274 -0.00071
O16 -0.00111 0.00024 0.00099
O17 -0.00039 -0.00062 -0.00109
O18 0.02104 -0.02986 0.00680
O19 0.00135 -0.00230 0.00501
O20 0.00027 0.00032 0.00158
O21 0.00101 -0.00131 0.00221
O22 0.00076 0.00076 -0.00004
O23 -0.00230 -0.00283 -0.00399
O24 -0.02488 0.01706 -0.00101
O25 -0.00026 0.00001 -0.00012
O26 0.00137 0.00153 -0.00092
O27 0.00018 0.00115 0.00292
O28 -0.00365 0.00044 0.00131
Sr1 0.00069 -0.00005 0.00151
Sr2 0.00658 0.00157 -0.00009
Sr3 -0.00103 -0.01198 0.00129
Mo1 0.00433 0.00209 -0.00162
Mo2 0.00171 0.00034 -0.00019
Mo3 0.00046 0.00065 -0.00226
Mo4 -0.09503 0.13020 -0.02650
Mo5 0.00896 -0.00457 -0.00515
Mo6 0.00087 -0.00161 -0.00081
Mo7 0.00286 -0.00136 -0.00177
Sn1 0.00094 -0.00019 -0.00224
Sn2 -0.00465 0.00176 0.00296

O4 moved by 0.00213 0.01485 0.00000; energy -73428.526225
O1 0.01184 0.00302 0.00438
O2 -0.02380 -0.01544 -0.02455
O3 0.00299 0.00050 0.00293
O4 0.11846 -0.71582 0.13864
O5 -0.00589 0.00136 0.00523
O6 -0.00083 0.00002 0.00011
O7 -0.00156 0.00576 -0.00349
O8 0.00004 -0.00279 0.00068
O9 0.00020 -0.00194 0.00110
O10 -0.02410 0.02136 0.04949
O11 -0.00216 -0.00011 -0.00111
O12 -0.00065 -0.00427 0.00186
O13 -0.00077 -0.00377 0.00128
O14 0.00143 0.00794 0.00195
O15 0.00009 0.01048 -0.00341
O16 -0.00317 0.00393 0.00869
O17 -0.00061 -0.00011 -0.00221
O18 0.04684 0.03673 -0.00122
O19 0.00405 -0.00486 -0.00413
O20 0.00120 0.00113 0.00315
O21 0.01097 0.00328 -0.01888
O22 -0.00019 0.00193 -0.00330
O23 -0.00077 -0.00300 -0.00135
O24 -0.02108 0.00887 0.00062
O25 0.00114 0.00050 -0.00003
O26 -0.00217 0.01414 -0.01228
O27 0.00061 0.00196 0.00197
O28 -0.00791 0.00074 0.00304
Sr1 0.00237 -0.00088 0.00538
Sr2 -0.00167 0.00781 -0.00218
Sr3 0.00973 0.01951 -0.00097
Mo1 0.00130 0.00542 -0.00056
Mo2 0.00238 -0.00123 -0.00552
Mo3 -0.00974 0.00107 0.00722
Mo4 -0.11675 0.62325 -0.12950
Mo5 0.00285 -0.01351 -0.01033
Mo6 0.00314 -0.00740 0.00228
Mo7 0.00284 -0.00431 -0.00261
Sn1 0.00564 -0.00543 -0.01810
Sn2 -0.00630 0.00415 0.00572

O4 moved by -0.00213 -0.01485 0.00000; energy -73428.526427
O1 -0.01051 -0.00317 -0.00448
O2 0.02140 0.01439 0.02367
O3 -0.00243 -0.00128 -0.00247
O4 -0.10353 0.67453 -0.12714
O5 0.00504 -0.00219 -0.00480
O6 0.00047 -0.00129 0.00079
O7 0.00115 -0.00254 0.00210
O8 0.00049 0.00206 -0.00167
O9 -0.00082 0.00211 -0.00198
O10 0.02552 -0.02202 -0.05051
O11 0.00141 0.00112 0.00143
O12 -0.00037 0.00311 -0.00424
O13 0.00123 0.00393 0.00089
O14 -0.00118 -0.00843 -0.00052
O15 0.00075 -0.01096 0.00214
O16 0.00221 -0.00510 -0.00905
O17 0.00090 -0.00013 0.00106
O18 -0.04604 -0.03782 0.00158
O19 -0.00363 0.00468 0.00442
O20 -0.00218 -0.00042 -0.00017
O21 -0.01175 -0.00368 0.01914
O22 0.00111 -0.00186 0.00418
O23 -0.00115 0.00172 -0.00173
O24 0.02023 -0.00825 -0.00155
O25 -0.00260 -0.00049 -0.00016
O26 0.00250 -0.01440 0.01185
O27 -0.00008 -0.00017 0.00216
O28 0.00372 -0.00052 -0.00129
Sr1 -0.00233 0.00239 -0.00612
Sr2 0.00147 -0.00616 0.00346
Sr3 -0.01032 -0.02462 0.00209
Mo1 0.00060 -0.00360 0.00171
Mo2 0.00004 0.00338 0.00831
Mo3 0.01030 0.00002 -0.01039
Mo4 0.10571 -0.57497 0.12294
Mo5 -0.00310 0.01427 0.01318
Mo6 -0.00397 0.00683 -0.00573
Mo7 0.00176 -0.00187 -0.00092
Sn1 -0.00508 0.00579 0.01909
Sn2 0.00306 -0.00438 -0.01125

O4 moved by 0.00182 0.00454 0.01418; energy -73428.530871
O1 0.00452 0.00131 0.00016
O2 0.00489 -0.01779 0.00040
O3 0.00219 0.00242 0.00203
O4 -0.00371 -0.06963 -0.04724
O5 -0.00157 -0.00010 0.00064
O6 -0.00142 -0.00001 0.00229
O7 -0.00109 0.00319 -0.00240
O8 0.00032 -0.00041 0.00051
O9 -0.00099 0.00020 -0.00119
O10 -0.00853 0.02530 -0.00080
O11 -0.00155 0.00092 0.00170
O12 -0.00128 -0.00025 -0.00176
O13 0.00027 0.00000 0.00211
O14 -0.00040 -0.00003 0.00141
O15 0.00012 0.00153 -0.00180
O16 -0.00202 0.00124 0.00265
O17 -0.00042 -0.00095 -0.00068
O18 0.00619 0.00996 -0.00598
O19 -0.00677 -0.00717 0.01531
O20 -0.00030 0.00106 0.00333
O21 -0.00555 -0.00658 0.01013
O22 0.00099 -0.00055 0.00215
O23 0.00177 0.00304 0.00270
O24 0.00240 -0.00289 -0.00412
O25 -0.00016 0.00006 0.00038
O26 -0.00119 0.00515 -0.00556
O27 0.00099 0.00198 0.00689
O28 -0.00313 0.00067 0.00185
Sr1 -0.00101 0.00229 -0.00192
Sr2 -0.00137 0.00155 0.00293
Sr3 0.00305 0.01295 0.00089
Mo1 0.00896 0.00082 -0.00479
Mo2 0.00221 0.00035 -0.00285
Mo3 0.00378 0.00058 -0.00400
Mo4 0.00241 0.04594 0.04272
Mo5 -0.00029 -0.00251 0.00232
Mo6 -0.00073 -0.00388 -0.00134
Mo7 0.00069 -0.00925 -0.00538
Sn1 0.00190 -0.00109 -0.00608
Sn2 -0.00414 0.00058 -0.00762

O4 moved by -0.00182 -0.00454 -0.01418; energy -73428.530864
O1 -0.00311 -0.00152 -0.00020
O2 -0.00711 0.01768 -0.00101
O3 -0.00169 -0.00332 -0.00160
O4 0.00562 0.07332 0.04684
O5 0.00079 -0.00076 -0.00023
O6 0.00105 -0.00124 -0.00136
O7 0.00061 0.00014 0.00085
O8 0.00021 -0.00037 -0.00148
O9 0.00038 -0.00005 0.00034
O10 0.01027 -0.02553 -0.00159
O11 0.00086 0.00007 -0.00139
O12 0.00033 -0.00095 -0.00064
O13 0.00022 0.00019 0.00012
O14 0.00064 -0.00054 0.00000
O15 0.00071 -0.00205 0.00053
O16 0.00102 -0.00247 -0.00293
O17 0.00075 0.00076 -0.00045
O18 -0.00693 -0.01157 0.00628
O19 0.00747 0.00734 -0.01568
O20 -0.00072 -0.00036 -0.00039
O21 0.00454 0.00589 -0.00959
O22 -0.00007 0.00068 -0.00123
O23 -0.00354 -0.00410 -0.00556
O24 -0.00335 0.00331 0.00304
O25 -0.00132 -0.00005 -0.00055
O26 0.00160 -0.00571 0.00565
O27 -0.00045 -0.00022 -0.00288
O28 -0.00095 -0.00046 -0.00015
Sr1 0.00100 -0.00071 0.00111
Sr2 0.00109 -0.00004 -0.00163
Sr3 -0.00295 -0.01404 0.00044
Mo1 -0.00738 0.00098 0.00613
Mo2 0.00021 0.00179 0.00557
Mo3 -0.00307 0.00053 0.00068
Mo4 0.00004 -0.04721 -0.03654
Mo5 -0.00007 0.00348 0.00059
Mo6 -0.00019 0.00349 -0.00241
Mo7 0.00387 0.00291 0.00191
Sn1 -0.00140 0.00151 0.00726
Sn2 0.00103 -0.00082 0.00215

O5 moved by 0.01500 0.00000 0.00000; energy -73428.528440
O1 -0.01558 -0.00316 0.00567
O2 -0.00255 -0.00064 0.00466
O3 0.03674 0.04580 -0.00188
O4 0.00351 -0.00648 0.00050
O5 -0.39296 0.05035 0.06635
O6 0.00063 0.00982 0.02495
O7 0.00153 0.00168 -0.00125
O8 0.01421 -0.01491 0.01184
O9 -0.00608 0.00182 -0.00304
O10 0.00018 -0.00010 -0.00165
O11 -0.01108 0.00186 0.00043
O12 0.00423 -0.01760 0.00081
O13 -0.00363 0.00255 -0.02488
O14 -0.00246 -0.00176 -0.00019
O15 0.00007 0.00677 -0.00951
O16 0.06222 -0.00595 -0.01951
O17 0.00617 0.01157 0.00039
O18 0.00453 -0.00260 0.00290
O19 0.01450 -0.00162 -0.00242
O20 0.00562 0.00007 -0.00310
O21 -0.00021 -0.00218 -0.00308
O22 -0.00176 -0.02401 -0.01893
O23 0.00045 -0.00168 -0.00107
O24 0.01218 -0.00876 -0.00714
O25 0.09188 0.01108 -0.00059
O26 0.04048 -0.02950 0.03393
O27 0.00220 0.00059 0.00549
O28 -0.00580 0.00078 0.00115
Sr1 -0.00248 0.00061 0.00114
Sr2 0.00105 0.00011 0.00212
Sr3 -0.00829 -0.00450 -0.00390
Mo1 -0.00719 0.00613 -0.00798
Mo2 -0.07120 -0.02833 -0.04087
Mo3 0.02224 0.00342 0.00860
Mo4 -0.00408 0.01795 -0.00604
Mo5 0.00567 0.02758 0.03614
Mo6 0.20866 -0.02968 -0.04725
Mo7 -0.00529 0.00058 -0.00726
Sn1 0.00499 -0.00756 0.00473
Sn2 -0.00331 -0.01012 -0.00025

O5 moved by -0.01500 0.00000 0.00000; energy -73428.528538
O1 0.01708 0.00297 -0.00611
O2 0.00033 0.00029 -0.00535
O3 -0.03560 -0.04522 0.00229
O4 -0.00110 0.00522 -0.00015
O5 0.37503 -0.04670 -0.05703
O6 -0.00049 -0.01103 -0.02397
O7 -0.00199 0.00171 -0.00034
O8 -0.01386 0.01478 -0.01325
O9 0.00540 -0.00169 0.00214
O10 0.00172 -0.00057 -0.00050
O11 0.01025 -0.00092 -0.00011
O12 -0.00491 0.01599 -0.00305
O13 0.00382 -0.00224 0.02690
O14 0.00268 0.00124 0.00158
O15 0.00090 -0.00714 0.00796
O16 -0.06487 0.00500 0.02050
O17 -0.00583 -0.01187 -0.00147
O18 -0.00482 0.00100 -0.00242
O19 -0.01374 0.00160 0.00235
O20 -0.00665 0.00066 0.00595
O21 -0.00061 0.00170 0.00326
O22 0.00227 0.02378 0.01972
O23 -0.00226 0.00054 -0.00191
O24 -0.01257 0.00872 0.00580
O25 -0.09395 -0.01150 0.00010
O26 -0.03947 0.02796 -0.03267
O27 -0.00160 0.00122 -0.00138
O28 0.00173 -0.00055 0.00052
Sr1 0.00244 0.00097 -0.00176
Sr2 -0.00137 0.00145 -0.00081
Sr3 0.00838 0.00312 0.00487
Mo1 0.00843 -0.00419 0.00893
Mo2 0.06988 0.03036 0.04224
Mo3 -0.02146 -0.00230 -0.01179
Mo4 0.00534 -0.01345 0.01136
Mo5 -0.00799 -0.02598 -0.03225
Mo6 -0.18620 0.02459 0.03458
Mo7 0.00977 -0.00708 0.00402
Sn1 -0.00439 0.00791 -0.00364
Sn2 0.00029 0.00964 -0.00513

O5 moved by 0.00213 0.01485 0.00000; energy -73428.530700
O1 0.00187 0.00114 0.00889
O2 -0.00128 0.00093 -0.00132
O3 0.02153 -0.00313 -0.00349
O4 0.00070 0.00048 0.00006
O5 -0.00605 -0.08864 -0.02198
O6 0.00797 0.00123 0.01458
O7 -0.00054 0.00146 -0.00030
O8 -0.00554 -0.00222 -0.00219
O9 0.00050 -0.00121 0.00156
O10 0.00114 -0.00037 -0.00100
O11 0.00043 0.00321 -0.00060
O12 -0.01171 0.02222 -0.00022
O13 0.00206 -0.00376 -0.00331
O14 0.00034 0.00058 0.00134
O15 -0.00035 -0.00654 -0.00547
O16 0.00298 -0.00928 -0.00535
O17 0.00712 0.01085 -0.00015
O18 -0.00059 -0.00036 -0.00010
O19 -0.00127 0.00059 -0.00053
O20 -0.00086 0.00105 0.00160
O21 -0.00087 -0.00072 0.00123
O22 -0.00747 0.00997 0.01269
O23 -0.00101 -0.00087 -0.00115
O24 -0.00424 0.00439 0.00239
O25 0.00715 0.00250 0.00033
O26 -0.01416 -0.00192 -0.00109
O27 -0.00113 0.00120 0.00014
O28 -0.00219 0.00001 0.00096
Sr1 0.00000 0.00027 -0.00296
Sr2 -0.00044 -0.00001 0.00024
Sr3 -0.00054 0.00047 0.00109
Mo1 0.00480 -0.01103 0.00837
Mo2 -0.00679 0.01519 0.00343
Mo3 0.00059 0.00459 -0.00943
Mo4 0.00153 0.00008 0.00409
Mo5 0.01419 0.01585 0.00199
Mo6 -0.00854 0.04381 -0.00341
Mo7 0.00298 -0.00257 -0.00226
Sn1 -0.00035 -0.00100 0.00178
Sn2 -0.00194 -0.00842 -0.00044

O5 moved by -0.00213 -0.01485 0.00000; energy -73428.530718
O1 -0.00031 -0.00135 -0.00879
O2 -0.00080 -0.00127 0.00060
O3 -0.02055 0.00223 0.00391
O4 0.00168 -0.00164 0.00028
O5 0.00699 0.08690 0.02224
O6 -0.00852 -0.00242 -0.01392
O7 0.00005 0.00185 -0.00123
O8 0.00600 0.00134 0.00120
O9 -0.00111 0.00134 -0.00237
O10 0.00080 -0.00031 -0.00116
O11 -0.00110 -0.00217 0.00086
O12 0.01041 -0.02281 -0.00199
O13 -0.00160 0.00391 0.00567
O14 -0.00008 -0.00109 0.00008
O15 0.00116 0.00607 0.00432
O16 -0.00371 0.00816 0.00499
O17 -0.00703 -0.01125 -0.00100
O18 0.00023 -0.00114 0.00050
O19 0.00175 -0.00060 0.00048
O20 -0.00017 -0.00037 0.00134
O21 0.00005 0.00026 -0.00105
O22 0.00861 -0.01002 -0.01207
O23 -0.00082 -0.00026 -0.00178
O24 0.00345 -0.00402 -0.00343
O25 -0.00903 -0.00255 -0.00041
O26 0.01457 0.00168 0.00095
O27 0.00161 0.00056 0.00383
O28 -0.00190 0.00020 0.00076
Sr1 0.00001 0.00127 0.00216
Sr2 0.00014 0.00157 0.00101
Sr3 0.00063 -0.00169 0.00008
Mo1 -0.00298 0.01285 -0.00689
Mo2 0.00980 -0.01292 -0.00074
Mo3 0.00005 -0.00354 0.00615
Mo4 -0.00034 0.00400 0.00140
Mo5 -0.01440 -0.01513 0.00037
Mo6 0.00522 -0.04365 0.00051
Mo7 0.00160 -0.00371 -0.00122
Sn1 0.00086 0.00144 -0.00066
Sn2 -0.00121 0.00826 -0.00498

O5 moved by 0.00182 0.00454 0.01418; energy -73428.529951
O1 0.01235 0.00837 0.01535
O2 -0.00034 -0.00001 -0.00524
O3 0.00209 -0.01261 -0.00501
O4 -0.00118 0.00447 -0.00076
O5 0.02778 -0.05364 -0.18743
O6 0.01833 0.00885 0.02188
O7 -0.00088 -0.00123 0.00290
O8 0.00515 -0.00672 0.00227
O9 0.00378 -0.00223 0.00633
O10 0.00095 -0.00043 0.00315
O11 0.00330 -0.00054 -0.00163
O12 -0.01108 0.02134 -0.00810
O13 -0.00628 -0.00122 0.02502
O14 0.00135 0.00330 0.00282
O15 -0.00314 -0.01468 0.01313
O16 -0.02548 -0.00423 -0.01583
O17 0.00240 0.00476 -0.00239
O18 -0.00144 -0.00022 -0.00084
O19 -0.00355 0.00029 -0.00138
O20 -0.00296 0.00035 0.00328
O21 -0.00295 0.00200 0.00497
O22 -0.00532 0.01673 0.01228
O23 -0.00162 -0.00029 0.00041
O24 -0.02830 0.02232 0.01871
O25 0.00904 0.00402 0.00223
O26 0.00911 0.00186 -0.01788
O27 -0.00168 0.00052 -0.00107
O28 -0.00036 -0.00099 0.00300
Sr1 0.00102 -0.00058 -0.01062
Sr2 -0.00013 0.00068 -0.00112
Sr3 0.00013 0.00234 0.00105
Mo1 0.00560 -0.00557 0.01546
Mo2 -0.00710 0.00723 0.04020
Mo3 -0.00487 -0.00664 -0.02084
Mo4 0.00118 -0.00365 0.00570
Mo5 0.03491 -0.01142 0.04934
Mo6 -0.03203 0.01235 0.04140
Mo7 0.00422 0.00103 -0.00792
Sn1 -0.00104 0.00667 -0.00588
Sn2 -0.00094 -0.00259 0.00310

O5 moved by -0.00182 -0.00454 -0.01418; energy -73428.529980
O1 -0.01035 -0.00818 -0.01473
O2 -0.00176 -0.00036 0.00437
O3 -0.00182 0.01152 0.00547
O4 0.00353 -0.00554 0.00106
O5 -0.02470 0.05152 0.18129
O6 -0.01928 -0.01055 -0.02175
O7 0.00038 0.00448 -0.00436
O8 -0.00466 0.00588 -0.00315
O9 -0.00434 0.00234 -0.00705
O10 0.00101 -0.00027 -0.00531
O11 -0.00399 0.00150 0.00196
O12 0.00991 -0.02219 0.00553
O13 0.00697 0.00152 -0.02317
O14 -0.00110 -0.00386 -0.00136
O15 0.00383 0.01359 -0.01391
O16 0.02455 0.00296 0.01512
O17 -0.00204 -0.00483 0.00125
O18 0.00107 -0.00127 0.00121
O19 0.00407 -0.00031 0.00130
O20 0.00192 0.00035 -0.00025
O21 0.00212 -0.00250 -0.00478
O22 0.00640 -0.01680 -0.01140
O23 -0.00021 -0.00081 -0.00329
O24 0.02656 -0.02120 -0.01901
O25 -0.01142 -0.00394 -0.00222
O26 -0.00891 -0.00229 0.01758
O27 0.00221 0.00123 0.00513
O28 -0.00375 0.00119 -0.00122
Sr1 -0.00101 0.00211 0.00958
Sr2 -0.00015 0.00086 0.00241
Sr3 -0.00008 -0.00349 0.00021
Mo1 -0.00390 0.00733 -0.01402
Mo2 0.00867 -0.00510 -0.03761
Mo3 0.00549 0.00784 0.01737
Mo4 -0.00002 0.00766 -0.00005
Mo5 -0.03553 0.01316 -0.04046
Mo6 0.03061 -0.01257 -0.04431
Mo7 0.00037 -0.00729 0.00424
Sn1 0.00156 -0.00626 0.00685
Sn2 -0.00219 0.00253 -0.00853

O6 moved by 0.01500 0.00000 0.00000; energy -73428.529317
O1 -0.00550 -0.00301 -0.00071
O2 -0.00099 -0.00053 0.00066
O3 0.00516 0.00357 0.00100
O4 0.00187 -0.00133 -0.00100
O5 -0.00003 0.00783 0.01740
O6 -0.27291 0.09727 0.15202
O7 0.00120 0.00005 0.00015
O8 -0.00288 -0.02966 0.00649
O9 -0.00183 0.00585 -0.02070
O10 0.00246 -0.00135 -0.00569
O11 -0.00504 0.00039 0.00346
O12 -0.00286 -0.00267 -0.00159
O13 0.02509 0.01681 0.00592
O14 -0.00017 -0.01873 -0.00551
O15 -0.00238 0.00106 -0.00229
O16 -0.01191 -0.00527 -0.05557
O17 -0.00260 0.00767 -0.00561
O18 0.00251 0.00083 -0.00031
O19 0.00515 -0.00235 -0.00087
O20 0.00514 -0.00036 0.00229
O21 0.03650 -0.00107 -0.00745
O22 0.03210 -0.00514 0.01855
O23 0.00016 -0.00290 0.00011
O24 -0.00309 -0.00117 -0.00226
O25 0.05087 -0.00346 -0.01057
O26 0.00374 -0.00225 0.00333
O27 0.00098 0.00135 0.00469
O28 -0.00784 0.00081 0.00294
Sr1 0.02247 0.00517 0.00810
Sr2 0.00198 -0.00132 0.00427
Sr3 -0.00577 0.00102 0.00824
Mo1 0.00644 0.00533 -0.00135
Mo2 0.16114 -0.08236 -0.09035
Mo3 -0.02878 0.00127 -0.00408
Mo4 -0.00406 0.00287 0.00591
Mo5 0.02444 0.00568 0.00587
Mo6 -0.02705 -0.00874 -0.01731
Mo7 -0.00153 0.00245 -0.01154
Sn1 0.00222 0.00046 0.00049
Sn2 -0.00440 0.00592 -0.00711

O6 moved by -0.01500 0.00000 0.00000; energy -73428.529316
O1 0.00690 0.00280 0.00063
O2 -0.00114 0.00017 -0.00143
O3 -0.00459 -0.00431 -0.00049
O4 0.00051 0.00018 0.00131
O5 -0.00114 -0.00867 -0.01694
O6 0.27400 -0.10294 -0.15581
O7 -0.00165 0.00321 -0.00164
O8 0.00360 0.02872 -0.00755
O9 0.00101 -0.00547 0.01950
O10 -0.00050 0.00064 0.00344
O11 0.00422 0.00062 -0.00309
O12 0.00185 0.00152 -0.00087
O13 -0.02393 -0.01602 -0.00365
O14 0.00038 0.01764 0.00680
O15 0.00321 -0.00153 0.00100
O16 0.01069 0.00394 0.05573
O17 0.00313 -0.00747 0.00425
O18 -0.00282 -0.00235 0.00071
O19 -0.00442 0.00228 0.00077
O20 -0.00603 0.00105 0.00069
O21 -0.03656 0.00059 0.00747
O22 -0.03028 0.00493 -0.01712
O23 -0.00194 0.00175 -0.00301
O24 0.00223 0.00156 0.00124
O25 -0.05331 0.00378 0.01100
O26 -0.00334 0.00179 -0.00333
O27 -0.00038 0.00043 -0.00055
O28 0.00365 -0.00060 -0.00117
Sr1 -0.02353 -0.00406 -0.01016
Sr2 -0.00223 0.00283 -0.00292
Sr3 0.00581 -0.00225 -0.00701
Mo1 -0.00487 -0.00371 0.00267
Mo2 -0.16131 0.08965 0.10017
Mo3 0.03008 -0.00066 -0.00084
Mo4 0.00520 0.00131 -0.00032
Mo5 -0.02467 -0.00475 -0.00286
Mo6 0.02658 0.00809 0.01339
Mo7 0.00595 -0.00867 0.00782
Sn1 -0.00160 -0.00001 0.00053
Sn2 0.00126 -0.00607 0.00165

O6 moved by 0.00213 0.01485 0.00000; energy -73428.530294
O1 0.00346 0.00182 0.00021
O2 -0.00136 -0.00033 -0.00097
O3 -0.00095 -0.00008 -0.00013
O4 0.00094 0.00001 0.00046
O5 0.00999 0.00104 0.01141
O6 0.06122 -0.15270 -0.11313
O7 -0.00032 0.00486 -0.00154
O8 -0.01357 0.03532 0.00681
O9 0.00150 -0.00590 -0.00154
O10 0.00043 0.00051 0.00061
O11 -0.00013 0.00316 -0.00095
O12 -0.00096 0.00435 -0.00396
O13 0.01045 0.00270 -0.00224
O14 -0.01092 0.01125 0.01199
O15 0.00121 -0.00144 0.00053
O16 0.00823 0.00600 0.03329
O17 0.00926 0.01293 -0.01538
O18 -0.00041 -0.00176 0.00039
O19 0.00199 0.00177 -0.00010
O20 -0.00250 0.00212 0.00045
O21 -0.00564 0.00126 0.00290
O22 -0.01302 -0.00440 -0.00720
O23 -0.00070 0.00038 -0.00284
O24 -0.00145 0.00269 0.00521
O25 -0.01426 -0.01297 -0.01039
O26 -0.00034 -0.00167 0.00089
O27 0.00413 0.00876 -0.00003
O28 -0.00064 0.00104 -0.00014
Sr1 0.00327 0.00657 0.00541
Sr2 -0.00030 0.00161 0.00027
Sr3 0.00224 -0.00131 -0.00449
Mo1 -0.00840 -0.01918 0.00231
Mo2 -0.06728 0.09516 0.08048
Mo3 0.02441 0.01687 -0.00744
Mo4 0.00180 0.00297 0.00151
Mo5 -0.00978 -0.00555 -0.00417
Mo6 0.00336 0.00889 0.00277
Mo7 0.00352 -0.01477 0.00689
Sn1 0.00036 -0.00808 0.00236
Sn2 0.00115 -0.00393 -0.00053

O6 moved by -0.00213 -0.01485 0.00000; energy -73428.530313
O1 -0.00200 -0.00201 -0.00026
O2 -0.00075 -0.00002 0.00022
O3 0.00149 -0.00081 0.00060
O4 0.00142 -0.00118 -0.00013
O5 -0.01081 -0.00198 -0.01088
O6 -0.05912 0.15122 0.11124
O7 -0.00017 -0.00152 -0.00001
O8 0.01361 -0.03544 -0.00735
O9 -0.00213 0.00597 0.00076
O10 0.00150 -0.00120 -0.00279
O11 -0.00056 -0.00221 0.00126
O12 0.00000 -0.00559 0.00158
O13 -0.00972 -0.00245 0.00445
O14 0.01139 -0.01195 -0.01085
O15 -0.00039 0.00097 -0.00183
O16 -0.00931 -0.00714 -0.03359
O17 -0.00897 -0.01304 0.01444
O18 0.00007 0.00024 0.00002
O19 -0.00146 -0.00176 0.00006
O20 0.00148 -0.00142 0.00250
O21 0.00466 -0.00177 -0.00265
O22 0.01387 0.00466 0.00806
O23 -0.00114 -0.00153 -0.00009
O24 0.00060 -0.00231 -0.00624
O25 0.01294 0.01291 0.01005
O26 0.00073 0.00122 -0.00094
O27 -0.00372 -0.00715 0.00406
O28 -0.00345 -0.00085 0.00186
Sr1 -0.00333 -0.00498 -0.00633
Sr2 0.00000 -0.00007 0.00100
Sr3 -0.00218 0.00006 0.00564
Mo1 0.01001 0.02092 -0.00110
Mo2 0.06798 -0.09329 -0.07544
Mo3 -0.02419 -0.01560 0.00441
Mo4 -0.00059 0.00119 0.00397
Mo5 0.00949 0.00653 0.00713
Mo6 -0.00419 -0.00934 -0.00644
Mo7 0.00105 0.00851 -0.01026
Sn1 0.00018 0.00852 -0.00123
Sn2 -0.00430 0.00371 -0.00490

O6 moved by 0.00182 0.00454 0.01418; energy -73428.528810
O1 0.00666 0.00351 0.00246
O2 -0.00057 -0.00002 0.00102
O3 -0.00099 0.00277 -0.00110
O4 0.00065 -0.00069 0.00214
O5 0.02629 0.01118 0.02077
O6 0.14776 -0.17144 -0.32665
O7 -0.00039 0.00733 -0.00131
O8 -0.00283 0.03673 -0.01788
O9 -0.01666 -0.00669 0.03322
O10 -0.00117 0.00148 0.00536
O11 0.00339 0.00188 -0.00556
O12 0.00138 0.00317 -0.00131
O13 -0.00862 -0.00706 -0.01131
O14 -0.01018 0.02549 0.01165
O15 0.00259 -0.00191 0.00238
O16 0.01053 0.00678 0.05920
O17 -0.00623 -0.01958 0.00815
O18 -0.00196 -0.00263 0.00179
O19 -0.00281 0.00229 0.00066
O20 -0.00403 0.00133 -0.00338
O21 -0.02820 0.00148 0.00822
O22 -0.00455 -0.00494 -0.01223
O23 -0.00019 -0.00680 -0.00296
O24 -0.00346 0.00501 0.01231
O25 -0.03659 -0.01335 -0.01934
O26 -0.00105 -0.00101 0.00070
O27 0.00035 0.00901 -0.01028
O28 0.00141 0.00000 -0.00242
Sr1 0.00994 0.00670 0.01769
Sr2 -0.00200 0.00388 -0.00631
Sr3 0.00469 -0.00297 -0.01229
Mo1 -0.00203 -0.00639 0.01426
Mo2 -0.13964 0.13434 0.19036
Mo3 0.05573 0.00378 0.01946
Mo4 0.00369 0.00350 -0.00542
Mo5 -0.01753 -0.01077 -0.01502
Mo6 0.00760 0.00493 0.01716
Mo7 0.00637 -0.00741 0.01750
Sn1 0.00074 -0.00813 0.00546
Sn2 0.00192 -0.00477 0.00287

O6 moved by -0.00182 -0.00454 -0.01418; energy -73428.528849
O1 -0.00513 -0.00366 -0.00252
O2 -0.00156 -0.00032 -0.00182
O3 0.00153 -0.00363 0.00155
O4 0.00171 -0.00043 -0.00181
O5 -0.02642 -0.01164 -0.01982
O6 -0.13739 0.16219 0.31925
O7 -0.00008 -0.00405 -0.00019
O8 0.00352 -0.03704 0.01636
O9 0.01641 0.00721 -0.03496
O10 0.00311 -0.00218 -0.00753
O11 -0.00410 -0.00084 0.00588
O12 -0.00237 -0.00432 -0.00115
O13 0.00882 0.00713 0.01359
O14 0.01068 -0.02660 -0.01043
O15 -0.00173 0.00139 -0.00364
O16 -0.01139 -0.00792 -0.05880
O17 0.00653 0.01934 -0.00928
O18 0.00161 0.00110 -0.00139
O19 0.00338 -0.00230 -0.00075
O20 0.00300 -0.00063 0.00636
O21 0.02753 -0.00204 -0.00828
O22 0.00513 0.00511 0.01299
O23 -0.00164 0.00567 0.00004
O24 0.00262 -0.00461 -0.01334
O25 0.03523 0.01291 0.01848
O26 0.00143 0.00057 -0.00081
O27 0.00023 -0.00718 0.01438
O28 -0.00548 0.00020 0.00413
Sr1 -0.01143 -0.00570 -0.01985
Sr2 0.00172 -0.00235 0.00762
Sr3 -0.00456 0.00174 0.01343
Mo1 0.00354 0.00793 -0.01296
Mo2 0.13006 -0.12340 -0.17563
Mo3 -0.05364 -0.00294 -0.02384
Mo4 -0.00248 0.00064 0.01098
Mo5 0.01696 0.01163 0.01798
Mo6 -0.00832 -0.00522 -0.02053
Mo7 -0.00180 0.00107 -0.02097
Sn1 -0.00020 0.00870 -0.00448
Sn2 -0.00502 0.00447 -0.00825

O7 moved by 0.01500 0.00000 0.00000; energy -73428.530649
O1 0.00510 0.00003 0.00071
O2 0.00076 -0.00006 0.00095
O3 0.00114 0.00131 -0.00043
O4 0.00058 -0.00185 -0.00024
O5 0.00134 -0.00098 -0.00051
O6 0.00121 -0.00088 0.00023
O7 -0.09530 0.07619 -0.09299
O8 0.00230 -0.00384 0.00389
O9 0.00217 -0.00192 0.00104
O10 0.00404 0.00159 -0.00107
O11 0.00257 0.00095 0.00088
O12 -0.00035 -0.00153 -0.00058
O13 0.00182 -0.00216 0.00161
O14 0.00282 0.00138 0.00068
O15 0.00235 0.00118 -0.00284
O16 -0.00222 -0.00029 0.00246
O17 0.00044 0.00062 0.00007
O18 0.00035 0.00342 0.00350
O19 -0.00295 0.00005 0.00122
O20 0.00770 0.00662 -0.01798
O21 0.00810 -0.01195 -0.00584
O22 0.00063 -0.00066 0.00028
O23 -0.00952 -0.00220 -0.01397
O24 0.00122 0.00130 -0.00447
O25 -0.00172 -0.00008 0.00113
O26 0.00108 -0.00034 0.00202
O27 0.00179 0.00382 0.01688
O28 0.02766 -0.02266 0.01908
Sr1 0.00538 0.00398 0.00259
Sr2 -0.00125 0.00287 0.00395
Sr3 0.00966 -0.00732 0.01230
Mo1 0.00029 0.00222 -0.00611
Mo2 0.00124 0.00289 -0.00218
Mo3 -0.00894 0.00445 0.00144
Mo4 -0.00217 0.00052 0.00034
Mo5 -0.00343 0.00031 0.00397
Mo6 -0.00198 -0.00022 -0.00370
Mo7 0.05715 -0.05479 0.07096
Sn1 -0.01786 -0.00406 0.00005
Sn2 -0.00324 0.00206 0.00072

O7 moved by -0.01500 0.00000 0.00000; energy -73428.530648
O1 -0.00364 -0.00022 -0.00077
O2 -0.00290 -0.00029 -0.00174
O3 -0.00059 -0.00217 0.00090
O4 0.00180 0.00071 0.00058
O5 -0.00218 0.00013 0.00092
O6 -0.00164 -0.00032 0.00074
O7 0.09647 -0.07479 0.09341
O8 -0.00185 0.00339 -0.00531
O9 -0.00280 0.00204 -0.00185
O10 -0.00215 -0.00235 -0.00112
O11 -0.00329 0.00005 -0.00057
O12 -0.00064 0.00035 -0.00187
O13 -0.00132 0.00234 0.00064
O14 -0.00258 -0.00193 0.00077
O15 -0.00145 -0.00163 0.00149
O16 0.00120 -0.00087 -0.00280
O17 -0.00013 -0.00080 -0.00123
O18 -0.00066 -0.00495 -0.00307
O19 0.00355 -0.00008 -0.00131
O20 -0.00868 -0.00602 0.02121
O21 -0.00897 0.01165 0.00610
O22 0.00028 0.00078 0.00061
O23 0.00788 0.00126 0.01109
O24 -0.00207 -0.00089 0.00342
O25 0.00031 0.00011 -0.00130
O26 -0.00070 -0.00009 -0.00212
O27 -0.00135 -0.00213 -0.01287
O28 -0.03132 0.02227 -0.01698
Sr1 -0.00534 -0.00232 -0.00333
Sr2 0.00097 -0.00132 -0.00269
Sr3 -0.00966 0.00631 -0.01154
Mo1 0.00139 -0.00038 0.00755
Mo2 0.00120 -0.00105 0.00499
Mo3 0.00966 -0.00332 -0.00482
Mo4 0.00334 0.00366 0.00520
Mo5 0.00315 0.00061 -0.00100
Mo6 0.00105 -0.00026 0.00006
Mo7 -0.05480 0.05034 -0.07627
Sn1 0.01839 0.00446 0.00100
Sn2 0.00009 -0.00226 -0.00610

O7 moved by 0.00213 0.01485 0.00000; energy -73428.529240
O1 -0.00065 0.00113 -0.00072
O2 -0.00124 -0.00059 -0.00165
O3 0.00119 0.00192 -0.00124
O4 0.00147 0.00337 0.00033
O5 -0.00015 -0.00070 -0.00282
O6 -0.00153 0.00276 0.00553
O7 0.05894 -0.29558 0.24169
O8 -0.00599 0.01948 -0.02636
O9 -0.00237 0.00297 -0.00167
O10 -0.00138 -0.00058 0.00432
O11 0.00018 -0.00117 -0.00255
O12 -0.00134 0.00053 -0.00469
O13 0.00011 0.00597 0.00028
O14 -0.00106 -0.00796 0.00150
O15 0.00167 -0.00163 -0.00166
O16 -0.00002 -0.00129 -0.00911
O17 -0.00005 0.00052 -0.00135
O18 0.00053 -0.00122 0.00471
O19 0.00013 -0.00041 -0.00123
O20 0.01512 -0.00649 -0.00734
O21 -0.02154 0.01901 0.01015
O22 0.00080 -0.00083 0.00156
O23 0.00464 0.04415 -0.00662
O24 0.00868 0.00613 -0.01113
O25 0.00149 0.00193 0.00024
O26 -0.00097 -0.00009 -0.00387
O27 0.00109 -0.01552 0.00817
O28 -0.04143 -0.00027 0.00221
Sr1 -0.00227 -0.00896 -0.00438
Sr2 0.00131 -0.00025 -0.00415
Sr3 -0.00057 0.00106 0.00076
Mo1 0.00149 0.00420 0.00639
Mo2 0.00163 -0.01650 0.01031
Mo3 0.01442 -0.00448 -0.01066
Mo4 0.00163 0.00178 0.00086
Mo5 -0.00332 0.00373 0.01301
Mo6 -0.00223 -0.00325 0.00328
Mo7 -0.03489 0.24037 -0.21479
Sn1 0.00870 0.00403 -0.00016
Sn2 -0.00219 0.00275 0.00283

O7 moved by -0.00213 -0.01485 0.00000; energy -73428.529160
O1 0.00214 -0.00130 0.00067
O2 -0.00084 0.00024 0.00094
O3 -0.00063 -0.00272 0.00170
O4 0.00088 -0.00446 -0.00002
O5 -0.00063 -0.00015 0.00324
O6 0.00119 -0.00399 -0.00452
O7 -0.06346 0.30579 -0.25712
O8 0.00662 -0.02039 0.02568
O9 0.00177 -0.00282 0.00084
O10 0.00338 -0.00008 -0.00649
O11 -0.00087 0.00217 0.00287
O12 0.00036 -0.00168 0.00226
O13 0.00039 -0.00574 0.00194
O14 0.00132 0.00731 -0.00010
O15 -0.00087 0.00106 0.00044
O16 -0.00102 0.00013 0.00893
O17 0.00036 -0.00075 0.00022
O18 -0.00078 -0.00029 -0.00430
O19 0.00042 0.00040 0.00117
O20 -0.01611 0.00736 0.01006
O21 0.02041 -0.01918 -0.00985
O22 0.00012 0.00095 -0.00066
O23 -0.00649 -0.04621 0.00418
O24 -0.00936 -0.00564 0.00989
O25 -0.00298 -0.00191 -0.00036
O26 0.00136 -0.00037 0.00382
O27 -0.00064 0.01729 -0.00436
O28 0.03767 0.00070 -0.00077
Sr1 0.00269 0.01153 0.00398
Sr2 -0.00154 0.00168 0.00540
Sr3 0.00051 -0.00225 0.00015
Mo1 0.00020 -0.00243 -0.00501
Mo2 0.00080 0.01862 -0.00777
Mo3 -0.01379 0.00567 0.00733
Mo4 -0.00058 0.00225 0.00454
Mo5 0.00290 -0.00269 -0.01005
Mo6 0.00133 0.00274 -0.00697
Mo7 0.04304 -0.25428 0.22500
Sn1 -0.00830 -0.00365 0.00132
Sn2 -0.00098 -0.00291 -0.00821

O7 moved by 0.00182 0.00454 0.01418; energy -73428.529520
O1 0.00436 -0.00133 0.00071
O2 0.00230 0.00040 0.00464
O3 -0.00044 -0.00262 0.00235
O4 0.00032 -0.00201 -0.00050
O5 -0.00063 -0.00004 0.00274
O6 0.00035 -0.00046 0.00158
O7 -0.07777 0.17035 -0.30516
O8 0.00220 -0.00660 0.00882
O9 0.00045 -0.00070 -0.00167
O10 0.00485 -0.00051 -0.00802
O11 -0.00009 0.00088 0.00212
O12 0.00140 -0.00536 0.00468
O13 0.00033 -0.00257 0.00261
O14 0.00077 0.00181 -0.00056
O15 -0.00332 -0.00324 0.00253
O16 -0.00186 0.00022 0.00845
O17 0.00134 0.00240 0.00146
O18 0.01296 0.01516 0.01465
O19 -0.00307 0.00062 0.00410
O20 -0.01870 -0.00322 0.01353
O21 -0.00142 0.00190 -0.00373
O22 0.00039 0.00149 0.00160
O23 -0.01302 -0.00871 -0.02974
O24 -0.00361 -0.00321 0.00007
O25 -0.00143 0.00015 0.00178
O26 0.00203 -0.00151 0.00574
O27 0.01491 0.00569 0.03620
O28 0.01697 -0.00429 -0.00707
Sr1 0.00466 0.01167 0.01139
Sr2 0.00261 -0.00519 -0.00049
Sr3 0.00712 -0.00588 0.01240
Mo1 -0.00299 0.00501 -0.01754
Mo2 0.00132 0.00359 -0.00890
Mo3 -0.00248 0.00188 0.00101
Mo4 -0.01167 -0.00181 0.00145
Mo5 -0.00019 0.00498 -0.00598
Mo6 0.00000 0.00198 -0.00909
Mo7 0.06433 -0.16857 0.25727
Sn1 -0.00367 0.00040 0.00639
Sn2 0.00038 -0.00277 -0.01178

O7 moved by -0.00182 -0.00454 -0.01418; energy -73428.529536
O1 -0.00296 0.00115 -0.00077
O2 -0.00448 -0.00075 -0.00545
O3 0.00099 0.00178 -0.00190
O4 0.00205 0.00088 0.00085
O5 -0.00019 -0.00081 -0.00233
O6 -0.00073 -0.00078 -0.00066
O7 0.07614 -0.15891 0.29946
O8 -0.00175 0.00613 -0.01010
O9 -0.00104 0.00079 0.00089
O10 -0.00299 -0.00012 0.00601
O11 -0.00060 0.00009 -0.00187
O12 -0.00236 0.00412 -0.00707
O13 0.00012 0.00277 -0.00042
O14 -0.00053 -0.00237 0.00199
O15 0.00423 0.00279 -0.00384
O16 0.00083 -0.00138 -0.00879
O17 -0.00101 -0.00254 -0.00260
O18 -0.01353 -0.01707 -0.01467
O19 0.00363 -0.00064 -0.00420
O20 0.01761 0.00384 -0.01063
O21 0.00059 -0.00238 0.00392
O22 0.00052 -0.00136 -0.00074
O23 0.01088 0.00742 0.02631
O24 0.00273 0.00359 -0.00101
O25 -0.00001 -0.00013 -0.00195
O26 -0.00166 0.00110 -0.00586
O27 -0.01400 -0.00389 -0.03138
O28 -0.02137 0.00464 0.00859
Sr1 -0.00435 -0.00943 -0.01200
Sr2 -0.00293 0.00675 0.00174
Sr3 -0.00756 0.00525 -0.01191
Mo1 0.00457 -0.00312 0.01883
Mo2 0.00110 -0.00169 0.01170
Mo3 0.00311 -0.00067 -0.00433
Mo4 0.01297 0.00587 0.00393
Mo5 -0.00010 -0.00407 0.00890
Mo6 -0.00089 -0.00249 0.00553
Mo7 -0.05778 0.15308 -0.25531
Sn1 0.00430 -0.00003 -0.00530
Sn2 -0.00354 0.00260 0.00648

O8 moved by 0.01500 0.00000 0.00000; energy -73428.530817
O1 0.00090 -0.00029 0.00031
O2 0.00003 -0.00001 0.00068
O3 0.00549 0.00284 -0.00007
O4 0.00129 -0.00083 0.00029
O5 0.01372 -0.00836 0.00621
O6 -0.00355 -0.01388 0.00181
O7 0.00181 -0.00499 0.00321
O8 -0.07368 -0.01088 0.00025
O9 -0.00044 -0.00011 -0.00031
O10 0.00130 -0.00013 -0.00033
O11 0.01085 0.00613 -0.00009
O12 0.00020 0.00365 0.00480
O13 0.00176 -0.00006 0.00029
O14 0.00118 -0.00163 0.00017
O15 0.00004 -0.00052 -0.00047
O16 -0.00471 0.00090 -0.00345
O17 0.00350 0.01079 -0.00018
O18 0.00002 -0.00061 0.00053
O19 -0.00182 -0.00514 -0.00328
O20 0.01287 -0.00576 0.00551
O21 0.00090 -0.00095 -0.00056
O22 0.00187 0.00065 -0.00004
O23 -0.00090 -0.00148 0.00410
O24 -0.00143 0.00032 0.00041
O25 0.00249 0.02290 -0.00772
O26 0.00202 -0.00107 0.00065
O27 -0.00932 0.00176 -0.00189
O28 -0.00516 0.00379 -0.00957
Sr1 0.00115 -0.00001 -0.00034
Sr2 0.00020 0.00056 -0.00040
Sr3 -0.00081 -0.00040 -0.00006
Mo1 0.00996 -0.01640 0.00065
Mo2 0.04329 0.00263 -0.00195
Mo3 -0.00246 0.00263 0.00115
Mo4 -0.00084 0.00225 0.00200
Mo5 0.00237 0.00174 -0.00174
Mo6 -0.01726 -0.00083 0.00161
Mo7 0.01834 0.00947 -0.00551
Sn1 -0.00688 -0.00141 0.00370
Sn2 -0.00825 0.00276 -0.00036

O8 moved by -0.01500 0.00000 0.00000; energy -73428.530809
O1 0.00054 0.00010 -0.00036
O2 -0.00213 -0.00034 -0.00141
O3 -0.00503 -0.00372 0.00058
O4 0.00108 -0.00034 0.00004
O5 -0.01436 0.00733 -0.00559
O6 0.00293 0.01265 -0.00079
O7 -0.00234 0.00833 -0.00471
O8 0.07421 0.00742 -0.00007
O9 -0.00020 0.00024 -0.00048
O10 0.00064 -0.00055 -0.00187
O11 -0.01128 -0.00490 0.00044
O12 -0.00118 -0.00475 -0.00710
O13 -0.00129 0.00020 0.00190
O14 -0.00095 0.00116 0.00125
O15 0.00078 0.00006 -0.00082
O16 0.00361 -0.00205 0.00297
O17 -0.00309 -0.01052 -0.00102
O18 -0.00034 -0.00090 -0.00012
O19 0.00248 0.00516 0.00323
O20 -0.01425 0.00667 -0.00277
O21 -0.00174 0.00047 0.00075
O22 -0.00097 -0.00049 0.00089
O23 -0.00091 0.00035 -0.00714
O24 0.00056 0.00006 -0.00143
O25 -0.00404 -0.02337 0.00760
O26 -0.00160 0.00062 -0.00066
O27 0.00983 -0.00036 0.00608
O28 0.00103 -0.00353 0.01114
Sr1 -0.00117 0.00158 -0.00046
Sr2 -0.00050 0.00098 0.00170
Sr3 0.00086 -0.00084 0.00122
Mo1 -0.00840 0.01779 0.00073
Mo2 -0.04057 0.00280 0.00341
Mo3 0.00323 -0.00151 -0.00445
Mo4 0.00202 0.00193 0.00349
Mo5 -0.00256 -0.00082 0.00466
Mo6 0.01635 0.00040 -0.00529
Mo7 -0.01373 -0.01609 0.00212
Sn1 0.00743 0.00181 -0.00249
Sn2 0.00508 -0.00301 -0.00516

O8 moved by 0.00213 0.01485 0.00000; energy -73428.528066
O1 -0.00152 -0.00282 0.00064
O2 -0.00136 0.00104 0.00162
O3 -0.00065 -0.01123 0.00020
O4 0.00114 -0.00302 0.00095
O5 -0.01319 -0.00109 -0.00383
O6 -0.02913 0.03676 0.02987
O7 -0.00348 0.02112 -0.01287
O8 -0.01957 -0.43738 0.12416
O9 -0.00202 -0.00112 0.00358
O10 0.00096 -0.00022 -0.00255
O11 0.01461 0.00599 0.00136
O12 0.00466 -0.00384 0.01301
O13 0.00178 -0.00702 0.00581
O14 0.00010 0.00947 0.00167
O15 -0.00143 0.00217 -0.00410
O16 -0.00408 -0.00738 -0.04634
O17 0.01454 0.06560 -0.00044
O18 -0.00057 0.00149 -0.00007
O19 -0.01089 0.01460 0.01173
O20 -0.01389 0.00273 -0.00160
O21 -0.00560 0.00120 0.00169
O22 0.00121 0.00740 0.00028
O23 -0.00322 -0.01259 -0.00101
O24 -0.00033 -0.00277 -0.00359
O25 0.05071 0.02875 0.00412
O26 0.00163 0.00159 -0.00337
O27 0.00504 0.06755 -0.01228
O28 0.00831 0.00060 -0.01286
Sr1 -0.00392 -0.00622 -0.00824
Sr2 -0.00161 0.00185 0.00118
Sr3 -0.00190 -0.00164 0.00811
Mo1 -0.03687 -0.06625 -0.04087
Mo2 0.00814 0.30400 -0.09168
Mo3 0.02018 -0.00836 -0.01383
Mo4 0.00289 -0.00050 -0.00057
Mo5 0.01554 0.01339 0.00960
Mo6 -0.01701 0.00708 0.00131
Mo7 0.02207 -0.01955 0.04141
Sn1 -0.00519 0.00334 0.00479
Sn2 0.00392 -0.00469 -0.00698

O8 moved by -0.00213 -0.01485 0.00000; energy -73428.527951
O1 0.00302 0.00266 -0.00070
O2 -0.00077 -0.00139 -0.00234
O3 0.00132 0.01053 0.00026
O4 0.00122 0.00188 -0.00061
O5 0.01221 0.00048 0.00412
O6 0.02957 -0.03852 -0.02986
O7 0.00309 -0.01789 0.01152
O8 0.01958 0.46219 -0.13763
O9 0.00141 0.00128 -0.00445
O10 0.00096 -0.00044 0.00046
O11 -0.01508 -0.00502 -0.00112
O12 -0.00568 0.00231 -0.01553
O13 -0.00133 0.00732 -0.00363
O14 0.00016 -0.01009 -0.00028
O15 0.00228 -0.00269 0.00285
O16 0.00296 0.00693 0.04688
O17 -0.01387 -0.06519 -0.00051
O18 0.00024 -0.00302 0.00053
O19 0.01107 -0.01442 -0.01152
O20 0.01302 -0.00217 0.00453
O21 0.00483 -0.00169 -0.00150
O22 -0.00031 -0.00724 0.00061
O23 0.00142 0.01121 -0.00165
O24 -0.00049 0.00317 0.00261
O25 -0.05370 -0.02914 -0.00454
O26 -0.00133 -0.00198 0.00330
O27 -0.00453 -0.06393 0.01546
O28 -0.01246 -0.00059 0.01469
Sr1 0.00395 0.00771 0.00756
Sr2 0.00132 -0.00032 0.00002
Sr3 0.00202 0.00041 -0.00702
Mo1 0.03883 0.06952 0.04287
Mo2 -0.00495 -0.33176 0.10737
Mo3 -0.01978 0.00949 0.01067
Mo4 -0.00166 0.00462 0.00592
Mo5 -0.01611 -0.01251 -0.00664
Mo6 0.01658 -0.00794 -0.00508
Mo7 -0.01768 0.01446 -0.04556
Sn1 0.00581 -0.00288 -0.00372
Sn2 -0.00709 0.00465 0.00168

O8 moved by 0.00182 0.00454 0.01418; energy -73428.530504
O1 0.00218 -0.00014 0.00068
O2 -0.00040 0.00017 0.00162
O3 -0.00080 -0.00039 -0.00057
O4 0.00114 -0.00022 0.00105
O5 0.00865 -0.00461 0.00167
O6 -0.00275 0.01562 -0.01000
O7 0.00324 -0.01810 0.01266
O8 -0.01135 -0.01623 -0.11449
O9 -0.00075 0.00060 0.00008
O10 -0.00034 0.00084 0.00320
O11 0.00598 0.00113 -0.00415
O12 0.00582 0.00765 0.00989
O13 -0.00037 0.00146 -0.00237
O14 0.00007 -0.00141 0.00027
O15 0.00085 -0.00216 0.00153
O16 0.00113 -0.01760 0.01314
O17 0.00703 0.01661 -0.00169
O18 0.00008 -0.00057 0.00234
O19 -0.00735 0.01040 0.00485
O20 0.00960 -0.00409 -0.00162
O21 0.00084 -0.00115 -0.00047
O22 -0.00034 -0.00043 -0.00246
O23 0.00358 -0.00183 0.00937
O24 -0.00182 0.00074 0.00305
O25 -0.00147 0.00876 -0.01010
O26 0.00103 0.00000 0.00025
O27 -0.00525 -0.00512 -0.01537
O28 -0.01481 -0.00615 0.01527
Sr1 0.00030 -0.00116 -0.00005
Sr2 0.00007 -0.00046 -0.00477
Sr3 -0.00028 0.00050 -0.00440
Mo1 -0.00550 -0.02405 0.02088
Mo2 0.00324 0.00217 0.06170
Mo3 0.00178 0.00037 0.00078
Mo4 0.00082 0.00043 -0.00445
Mo5 -0.00490 0.00208 -0.00693
Mo6 -0.00489 0.00183 0.00399
Mo7 0.00234 0.03384 0.00907
Sn1 0.00353 0.00045 0.00372
Sn2 0.00006 0.00021 0.00285

O8 moved by -0.00182 -0.00454 -0.01418; energy -73428.530515
O1 -0.00071 -0.00005 -0.00074
O2 -0.00173 -0.00052 -0.00241
O3 0.00136 -0.00050 0.00104
O4 0.00122 -0.00093 -0.00072
O5 -0.00949 0.00373 -0.00131
O6 0.00245 -0.01694 0.01119
O7 -0.00378 0.02195 -0.01463
O8 0.01192 0.01058 0.11615
O9 0.00014 -0.00051 -0.00084
O10 0.00229 -0.00153 -0.00539
O11 -0.00670 -0.00011 0.00447
O12 -0.00651 -0.00857 -0.01187
O13 0.00086 -0.00132 0.00463
O14 0.00018 0.00095 0.00117
O15 0.00001 0.00171 -0.00282
O16 -0.00228 0.01614 -0.01310
O17 -0.00658 -0.01565 0.00048
O18 -0.00044 -0.00096 -0.00195
O19 0.00778 -0.01013 -0.00481
O20 -0.01077 0.00485 0.00464
O21 -0.00172 0.00068 0.00070
O22 0.00127 0.00061 0.00336
O23 -0.00564 0.00065 -0.01276
O24 0.00098 -0.00037 -0.00407
O25 0.00024 -0.00865 0.01012
O26 -0.00065 -0.00042 -0.00035
O27 0.00581 0.00655 0.01964
O28 0.01117 0.00657 -0.01398
Sr1 -0.00032 0.00274 -0.00084
Sr2 -0.00038 0.00203 0.00611
Sr3 0.00041 -0.00176 0.00559
Mo1 0.00726 0.02600 -0.01911
Mo2 -0.00073 0.00266 -0.06045
Mo3 -0.00101 0.00074 -0.00421
Mo4 0.00043 0.00373 0.00999
Mo5 0.00448 -0.00113 0.00990
Mo6 0.00387 -0.00229 -0.00762
Mo7 0.00158 -0.04004 -0.01422
Sn1 -0.00307 -0.00006 -0.00269
Sn2 -0.00318 -0.00043 -0.00828

O9 moved by 0.01500 0.00000 0.00000; energy -73428.529612
O1 -0.00196 0.00080 0.00045
O2 -0.00277 -0.00070 0.00313
O3 0.00186 0.00301 0.00117
O4 0.00136 -0.00011 -0.00072
O5 -0.00613 0.00121 0.00471
O6 -0.00148 0.00140 -0.01763
O7 0.00225 -0.00081 0.00049
O8 0.00015 -0.00213 -0.00038
O9 -0.23446 0.16569 -0.20063
O10 0.00184 -0.00015 -0.00427
O11 -0.00412 0.00012 0.00327
O12 0.00010 -0.00142 0.00250
O13 0.00564 0.01261 0.01489
O14 -0.02105 -0.01890 -0.00924
O15 -0.00080 -0.00009 -0.00104
O16 0.00090 -0.00063 0.00051
O17 0.00047 0.00084 -0.00001
O18 0.00397 -0.00083 0.00095
O19 0.00383 -0.00082 -0.00029
O20 0.00535 -0.00137 -0.00016
O21 0.04168 -0.01810 0.00456
O22 0.01058 0.00002 0.02962
O23 0.00341 -0.00946 -0.00541
O24 0.00379 0.00934 0.01131
O25 0.00460 0.00082 -0.00018
O26 0.00142 -0.00089 0.00403
O27 -0.00001 0.00029 -0.00119
O28 -0.00419 -0.00715 -0.00210
Sr1 -0.01671 -0.00706 0.00326
Sr2 0.00199 0.00271 -0.00111
Sr3 -0.00197 0.00102 0.00475
Mo1 0.00187 0.00107 -0.00043
Mo2 -0.00333 0.00561 0.00555
Mo3 0.20431 -0.14239 0.16884
Mo4 -0.00213 0.00231 0.00346
Mo5 0.00589 -0.00485 -0.00790
Mo6 -0.00340 -0.01107 -0.01290
Mo7 -0.00381 0.00777 0.00275
Sn1 0.00368 0.00618 0.00215
Sn2 -0.00260 0.00610 -0.00672

O9 moved by -0.01500 0.00000 0.00000; energy -73428.529641
O1 0.00353 -0.00091 -0.00039
O2 0.00066 0.00035 -0.00387
O3 -0.00132 -0.00386 -0.00070
O4 0.00099 -0.00108 0.00109
O5 0.00534 -0.00207 -0.00430
O6 0.00136 -0.00266 0.01830
O7 -0.00273 0.00409 -0.00203
O8 0.00039 0.00131 -0.00058
O9 0.22982 -0.15765 0.19044
O10 0.00007 -0.00053 0.00212
O11 0.00343 0.00087 -0.00297
O12 -0.00107 0.00022 -0.00490
O13 -0.00520 -0.01231 -0.01265
O14 0.02108 0.01844 0.01036
O15 0.00164 -0.00039 -0.00023
O16 -0.00194 -0.00054 -0.00076
O17 -0.00014 -0.00102 -0.00113
O18 -0.00433 -0.00071 -0.00054
O19 -0.00329 0.00081 0.00024
O20 -0.00644 0.00208 0.00312
O21 -0.04179 0.01707 -0.00401
O22 -0.00954 0.00018 -0.02861
O23 -0.00533 0.00855 0.00255
O24 -0.00470 -0.00911 -0.01257
O25 -0.00607 -0.00079 0.00003
O26 -0.00104 0.00044 -0.00409
O27 0.00059 0.00145 0.00533
O28 0.00022 0.00720 0.00376
Sr1 0.01632 0.00851 -0.00395
Sr2 -0.00227 -0.00109 0.00231
Sr3 0.00210 -0.00229 -0.00361
Mo1 -0.00027 0.00076 0.00169
Mo2 0.00566 -0.00342 -0.00278
Mo3 -0.19980 0.13604 -0.16281
Mo4 0.00340 0.00190 0.00197
Mo5 -0.00641 0.00576 0.01086
Mo6 0.00253 0.01060 0.00930
Mo7 0.00822 -0.01413 -0.00630
Sn1 -0.00314 -0.00572 -0.00098
Sn2 -0.00052 -0.00634 0.00129

O9 moved by 0.00213 0.01485 0.00000; energy -73428.529938
O1 0.00101 -0.00137 0.00249
O2 -0.00036 0.00007 -0.00525
O3 -0.00063 -0.00279 0.00006
O4 0.00185 -0.00264 0.00077
O5 0.00052 -0.00172 -0.00128
O6 0.00529 -0.00706 -0.00811
O7 -0.00186 0.00451 -0.00215
O8 0.00008 -0.00185 0.00052
O9 0.12483 -0.21054 0.15065
O10 0.00602 0.00575 -0.00253
O11 0.00243 0.00160 -0.00274
O12 -0.00111 -0.00110 -0.00402
O13 0.01038 -0.00643 0.01686
O14 -0.00367 0.04525 -0.01285
O15 0.00112 0.00305 -0.00121
O16 -0.00099 -0.00070 -0.00182
O17 0.00002 0.00016 -0.00166
O18 -0.00307 0.00009 -0.00070
O19 -0.00095 0.00019 -0.00072
O20 -0.00652 0.00345 0.00241
O21 -0.02377 -0.00308 0.01311
O22 -0.00553 0.00317 -0.02260
O23 -0.00295 -0.00036 0.00032
O24 0.00049 0.00036 0.00295
O25 -0.00101 -0.00077 -0.00066
O26 0.00011 -0.00151 -0.00164
O27 0.00073 0.00392 0.00480
O28 -0.01222 0.02375 0.01158
Sr1 0.00418 0.00587 -0.00272
Sr2 -0.00183 0.00617 -0.00451
Sr3 0.00078 -0.00208 -0.00217
Mo1 -0.00052 0.00117 0.00209
Mo2 -0.00016 0.00334 0.00474
Mo3 -0.10383 0.15124 -0.13492
Mo4 -0.00103 0.00330 0.00922
Mo5 0.00151 0.00091 0.00362
Mo6 0.00042 0.01390 -0.00071
Mo7 0.01603 -0.01012 -0.00851
Sn1 -0.00500 -0.02186 -0.00474
Sn2 -0.00078 -0.00527 0.00202

O9 moved by -0.00213 -0.01485 0.00000; energy -73428.529943
O1 0.00051 0.00122 -0.00252
O2 -0.00176 -0.00041 0.00446
O3 0.00116 0.00189 0.00041
O4 0.00053 0.00145 -0.00042
O5 -0.00132 0.00086 0.00169
O6 -0.00551 0.00583 0.00868
O7 0.00136 -0.00115 0.00059
O8 0.00046 0.00099 -0.00147
O9 -0.12937 0.21023 -0.15574
O10 -0.00396 -0.00633 0.00028
O11 -0.00315 -0.00061 0.00309
O12 0.00014 -0.00012 0.00161
O13 -0.00983 0.00646 -0.01453
O14 0.00413 -0.04691 0.01471
O15 -0.00028 -0.00349 -0.00008
O16 -0.00005 -0.00048 0.00152
O17 0.00031 -0.00032 0.00050
O18 0.00271 -0.00161 0.00110
O19 0.00150 -0.00020 0.00065
O20 0.00554 -0.00276 0.00058
O21 0.02288 0.00267 -0.01306
O22 0.00639 -0.00318 0.02345
O23 0.00114 -0.00090 -0.00329
O24 -0.00137 -0.00003 -0.00404
O25 -0.00045 0.00078 0.00049
O26 0.00028 0.00107 0.00156
O27 -0.00017 -0.00210 -0.00068
O28 0.00778 -0.02284 -0.00954
Sr1 -0.00440 -0.00438 0.00201
Sr2 0.00132 -0.00445 0.00534
Sr3 -0.00067 0.00081 0.00329
Mo1 0.00216 0.00065 -0.00080
Mo2 0.00250 -0.00109 -0.00192
Mo3 0.10876 -0.14935 0.13605
Mo4 0.00220 0.00091 -0.00364
Mo5 -0.00199 -0.00001 -0.00074
Mo6 -0.00131 -0.01430 -0.00291
Mo7 -0.01133 0.00388 0.00498
Sn1 0.00553 0.02230 0.00576
Sn2 -0.00237 0.00503 -0.00742

O9 moved by 0.00182 0.00454 0.01418; energy -73428.529616
O1 0.00553 0.01007 0.01359
O2 -0.00319 -0.00052 0.00390
O3 0.00053 0.00164 0.00169
O4 0.00078 0.00041 -0.00091
O5 -0.00301 0.00152 0.00637
O6 -0.01776 -0.00092 0.03274
O7 0.00083 0.00092 -0.00208
O8 0.00028 0.00288 -0.00096
O9 -0.16715 0.12453 -0.26528
O10 -0.00074 -0.00297 -0.00363
O11 -0.00189 0.00120 0.00246
O12 0.00147 -0.00225 0.00472
O13 0.01413 0.00935 0.01944
O14 -0.01483 -0.01075 -0.01363
O15 -0.00047 -0.00057 -0.00080
O16 0.00199 0.00160 0.00870
O17 -0.00002 -0.00166 0.00152
O18 0.00371 -0.00174 0.00121
O19 0.00061 0.00011 0.00120
O20 0.00208 -0.00007 0.00120
O21 0.01760 0.00156 -0.02452
O22 0.00292 0.00111 0.01297
O23 0.00018 -0.00321 -0.00412
O24 0.00526 0.00645 0.00623
O25 -0.00031 -0.00020 0.00054
O26 0.00103 -0.00237 0.00430
O27 0.00072 0.00090 0.00324
O28 -0.00533 0.00652 -0.00037
Sr1 -0.00904 -0.00242 0.00712
Sr2 0.00202 -0.00190 0.00654
Sr3 0.00129 -0.00121 0.00210
Mo1 0.00035 0.00222 -0.00568
Mo2 0.00720 -0.00754 -0.01312
Mo3 0.15685 -0.13341 0.21714
Mo4 0.00246 0.00348 -0.00077
Mo5 -0.00671 -0.00500 -0.00815
Mo6 -0.00048 -0.00105 -0.01439
Mo7 0.00147 -0.00053 0.00194
Sn1 0.00136 0.00246 0.00511
Sn2 -0.00170 0.00133 -0.00753

O9 moved by -0.00182 -0.00454 -0.01418; energy -73428.529637
O1 -0.00405 -0.01049 -0.01402
O2 0.00109 0.00018 -0.00470
O3 0.00000 -0.00250 -0.00122
O4 0.00159 -0.00153 0.00123
O5 0.00222 -0.00240 -0.00600
O6 0.01715 -0.00056 -0.03134
O7 -0.00131 0.00237 0.00057
O8 0.00026 -0.00363 -0.00004
O9 0.16105 -0.11754 0.26124
O10 0.00265 0.00229 0.00154
O11 0.00121 -0.00020 -0.00219
O12 -0.00246 0.00107 -0.00717
O13 -0.01325 -0.00904 -0.01687
O14 0.01482 0.01043 0.01488
O15 0.00133 0.00010 -0.00046
O16 -0.00304 -0.00276 -0.00898
O17 0.00034 0.00147 -0.00267
O18 -0.00410 0.00021 -0.00079
O19 -0.00006 -0.00012 -0.00128
O20 -0.00311 0.00079 0.00175
O21 -0.01827 -0.00179 0.02428
O22 -0.00211 -0.00088 -0.01241
O23 -0.00196 0.00203 0.00118
O24 -0.00627 -0.00614 -0.00733
O25 -0.00116 0.00021 -0.00072
O26 -0.00063 0.00190 -0.00439
O27 -0.00018 0.00087 0.00078
O28 0.00121 -0.00616 0.00209
Sr1 0.00894 0.00393 -0.00797
Sr2 -0.00255 0.00394 -0.00568
Sr3 -0.00120 -0.00002 -0.00096
Mo1 0.00129 -0.00043 0.00708
Mo2 -0.00480 0.00964 0.01592
Mo3 -0.15017 0.12695 -0.21606
Mo4 -0.00122 0.00064 0.00624
Mo5 0.00631 0.00580 0.01098
Mo6 -0.00042 0.00076 0.01077
Mo7 0.00308 -0.00571 -0.00543
Sn1 -0.00078 -0.00208 -0.00397
Sn2 -0.00143 -0.00160 0.00217

O10 moved by 0.01500 0.00000 0.00000; energy -73428.530401
O1 -0.00274 -0.00093 -0.00009
O2 -0.01611 0.00081 -0.00101
O3 -0.00048 -0.00152 -0.00081
O4 0.00002 -0.02555 -0.00164
O5 -0.00117 -0.00015 0.00018
O6 0.00130 -0.00138 -0.00175
O7 0.00285 -0.00117 0.00387
O8 0.00060 -0.00045 -0.00189
O9 0.00059 0.00493 -0.00386
O10 -0.12985 0.05663 0.12834
O11 0.00109 -0.00068 -0.00307
O12 0.00081 -0.00190 -0.00035
O13 -0.00132 0.00382 -0.00591
O14 -0.00117 -0.00828 -0.00329
O15 0.00836 -0.01152 0.00779
O16 0.00124 -0.00050 -0.00124
O17 0.00059 -0.00003 -0.00210
O18 0.02576 0.00169 -0.02003
O19 0.00552 -0.00232 -0.00979
O20 -0.00100 -0.00032 -0.00061
O21 -0.00443 0.00019 0.00347
O22 -0.00039 0.00145 -0.00261
O23 0.00549 0.00244 0.00269
O24 0.00234 -0.00144 -0.00138
O25 -0.00054 0.00022 -0.00063
O26 -0.00237 0.00407 -0.00502
O27 -0.00014 -0.00027 -0.00322
O28 0.03054 -0.00395 -0.01573
Sr1 -0.00112 0.00124 -0.00040
Sr2 -0.01483 -0.00116 -0.00805
Sr3 0.00128 -0.00210 -0.00008
Mo1 -0.00685 0.00270 0.00814
Mo2 -0.00007 0.00045 0.00469
Mo3 0.00663 -0.00120 0.00272
Mo4 0.09264 -0.02365 -0.08553
Mo5 -0.00090 0.00868 -0.00117
Mo6 0.00338 -0.00306 0.00610
Mo7 -0.01517 0.00046 0.00055
Sn1 0.00944 0.00288 0.00786
Sn2 0.00019 0.00084 0.00487

O10 moved by -0.01500 0.00000 0.00000; energy -73428.530371
O1 0.00425 0.00074 0.00004
O2 0.01403 -0.00113 0.00039
O3 0.00103 0.00067 0.00129
O4 0.00226 0.02428 0.00200
O5 0.00038 -0.00071 0.00023
O6 -0.00167 0.00013 0.00268
O7 -0.00334 0.00454 -0.00546
O8 -0.00007 -0.00035 0.00094
O9 -0.00118 -0.00490 0.00311
O10 0.13187 -0.05622 -0.12722
O11 -0.00178 0.00167 0.00336
O12 -0.00179 0.00070 -0.00208
O13 0.00182 -0.00368 0.00815
O14 0.00143 0.00772 0.00468
O15 -0.00762 0.01117 -0.00922
O16 -0.00229 -0.00067 0.00100
O17 -0.00027 -0.00017 0.00095
O18 -0.02578 -0.00336 0.01985
O19 -0.00500 0.00231 0.00974
O20 -0.00004 0.00104 0.00362
O21 0.00361 -0.00067 -0.00329
O22 0.00130 -0.00131 0.00350
O23 -0.00728 -0.00362 -0.00559
O24 -0.00320 0.00183 0.00037
O25 -0.00094 -0.00021 0.00047
O26 0.00276 -0.00453 0.00501
O27 0.00069 0.00205 0.00731
O28 -0.03521 0.00422 0.01784
Sr1 0.00113 0.00032 -0.00038
Sr2 0.01445 0.00271 0.00938
Sr3 -0.00115 0.00090 0.00121
Mo1 0.00855 -0.00089 -0.00682
Mo2 0.00250 0.00169 -0.00201
Mo3 -0.00603 0.00241 -0.00605
Mo4 -0.09141 0.02691 0.08794
Mo5 0.00052 -0.00774 0.00410
Mo6 -0.00429 0.00259 -0.00977
Mo7 0.01988 -0.00687 -0.00411
Sn1 -0.00875 -0.00251 -0.00678
Sn2 -0.00335 -0.00106 -0.01036

O10 moved by 0.00213 0.01485 0.00000; energy -73428.530695
O1 0.00184 0.00150 -0.00019
O2 0.00658 0.00021 0.01068
O3 0.00062 0.00058 0.00126
O4 -0.01223 0.01947 0.02037
O5 -0.00028 -0.00045 0.00012
O6 -0.00097 0.00027 0.00189
O7 0.00218 0.00071 -0.00037
O8 0.00052 -0.00031 0.00050
O9 -0.00002 0.00674 -0.00559
O10 0.03792 -0.09586 -0.08505
O11 -0.00134 0.00156 0.00288
O12 -0.00096 0.00039 -0.00088
O13 0.00098 0.00077 -0.00010
O14 -0.00017 0.02126 0.01152
O15 -0.00541 0.00471 -0.00550
O16 -0.00102 -0.00052 -0.00021
O17 -0.00006 -0.00055 0.00044
O18 -0.00618 -0.01716 -0.01055
O19 -0.00545 0.00067 0.00737
O20 0.00269 0.00169 0.00779
O21 0.00271 0.00084 -0.00147
O22 0.00079 -0.00020 0.00231
O23 -0.00216 -0.00243 -0.00298
O24 -0.00203 0.00199 -0.00006
O25 -0.00102 -0.00012 0.00007
O26 0.00094 -0.00155 -0.00178
O27 0.00114 0.00143 0.00595
O28 -0.00526 -0.00181 0.00175
Sr1 0.00066 -0.00003 -0.00025
Sr2 -0.00372 0.00195 0.00203
Sr3 -0.00608 -0.01086 0.00555
Mo1 0.00583 0.00026 -0.00530
Mo2 0.00181 0.00176 -0.00040
Mo3 -0.00491 -0.01621 -0.00117
Mo4 -0.01191 0.07872 0.06249
Mo5 0.00107 -0.00598 0.00311
Mo6 -0.00080 -0.00077 -0.00175
Mo7 -0.00076 -0.00176 -0.00463
Sn1 0.00578 0.01159 -0.00721
Sn2 -0.00133 -0.00251 -0.01263

O10 moved by -0.00213 -0.01485 0.00000; energy -73428.530703
O1 -0.00040 -0.00168 0.00012
O2 -0.00862 -0.00053 -0.01139
O3 -0.00008 -0.00141 -0.00078
O4 0.01497 -0.02069 -0.02067
O5 -0.00053 -0.00041 0.00031
O6 0.00057 -0.00150 -0.00093
O7 -0.00259 0.00258 -0.00113
O8 0.00001 -0.00046 -0.00147
O9 -0.00065 -0.00668 0.00482
O10 -0.03651 0.09494 0.08398
O11 0.00063 -0.00057 -0.00257
O12 -0.00002 -0.00157 -0.00153
O13 -0.00049 -0.00060 0.00239
O14 0.00034 -0.02149 -0.00989
O15 0.00622 -0.00523 0.00420
O16 -0.00001 -0.00065 -0.00004
O17 0.00038 0.00036 -0.00156
O18 0.00577 0.01562 0.01108
O19 0.00599 -0.00067 -0.00740
O20 -0.00365 -0.00099 -0.00479
O21 -0.00348 -0.00131 0.00162
O22 0.00013 0.00033 -0.00140
O23 0.00032 0.00130 0.00002
O24 0.00118 -0.00159 -0.00096
O25 -0.00045 0.00013 -0.00024
O26 -0.00053 0.00107 0.00171
O27 -0.00060 0.00034 -0.00188
O28 0.00120 0.00200 -0.00008
Sr1 -0.00064 0.00158 -0.00053
Sr2 0.00342 -0.00047 -0.00075
Sr3 0.00608 0.00957 -0.00434
Mo1 -0.00412 0.00153 0.00659
Mo2 0.00063 0.00036 0.00307
Mo3 0.00547 0.01729 -0.00219
Mo4 0.01333 -0.07414 -0.05737
Mo5 -0.00140 0.00691 -0.00017
Mo6 -0.00012 0.00030 -0.00194
Mo7 0.00527 -0.00451 0.00111
Sn1 -0.00516 -0.01135 0.00785
Sn2 -0.00183 0.00231 0.00715

O10 moved by 0.00182 0.00454 0.01418; energy -73428.528775
O1 0.00235 0.00185 -0.00067
O2 0.02225 0.00625 0.03445
O3 0.00097 0.00157 0.00511
O4 -0.00703 0.05136 -0.00796
O5 -0.00099 -0.00025 0.00445
O6 -0.00462 0.00183 0.00699
O7 0.00076 0.00632 -0.00897
O8 0.00110 -0.00192 0.00440
O9 -0.00317 0.00166 -0.00425
O10 0.11913 -0.12026 -0.33966
O11 -0.00490 0.00514 0.01255
O12 -0.00119 -0.00030 0.00270
O13 0.00092 -0.01581 0.02464
O14 -0.00015 0.03137 0.01305
O15 0.00270 -0.00370 -0.00211
O16 -0.00134 0.00019 0.00729
O17 -0.00028 -0.00047 0.00368
O18 -0.03759 -0.02415 -0.00521
O19 -0.01581 0.00479 0.02414
O20 0.01007 0.00755 0.02313
O21 0.00774 -0.00003 -0.00762
O22 0.00191 -0.00332 0.00969
O23 0.00273 -0.00359 -0.00292
O24 -0.00330 0.00230 -0.00297
O25 -0.00063 -0.00047 0.00215
O26 0.00441 -0.01211 0.01535
O27 0.00517 0.00430 0.01799
O28 -0.03468 0.00357 0.01209
Sr1 0.00076 0.00062 0.00126
Sr2 0.00134 -0.00094 0.01396
Sr3 -0.00367 -0.00742 0.00853
Mo1 0.01473 -0.00073 -0.02399
Mo2 0.00389 0.00287 -0.01247
Mo3 -0.00767 -0.00728 -0.00461
Mo4 -0.07739 0.08389 0.23982
Mo5 0.00025 -0.00174 -0.00045
Mo6 -0.00781 0.00964 -0.03061
Mo7 -0.00012 -0.01469 -0.00889
Sn1 0.00918 -0.00038 0.01452
Sn2 -0.00003 -0.00752 -0.03857

O10 moved by -0.00182 -0.00454 -0.01418; energy -73428.528753
O1 -0.00094 -0.00205 0.00062
O2 -0.02476 -0.00673 -0.03569
O3 -0.00043 -0.00247 -0.00462
O4 0.00949 -0.05368 0.00892
O5 0.00015 -0.00059 -0.00398
O6 0.00425 -0.00308 -0.00608
O7 -0.00123 -0.00298 0.00741
O8 -0.00056 0.00112 -0.00536
O9 0.00255 -0.00139 0.00329
O10 -0.12499 0.12569 0.34759
O11 0.00417 -0.00418 -0.01233
O12 0.00024 -0.00094 -0.00505
O13 -0.00045 0.01571 -0.02222
O14 0.00031 -0.03140 -0.01157
O15 -0.00170 0.00296 0.00099
O16 0.00033 -0.00134 -0.00748
O17 0.00061 0.00031 -0.00483
O18 0.03787 0.02336 0.00627
O19 0.01648 -0.00483 -0.02434
O20 -0.01073 -0.00673 -0.01986
O21 -0.00855 -0.00046 0.00780
O22 -0.00100 0.00348 -0.00882
O23 -0.00458 0.00241 -0.00008
O24 0.00250 -0.00195 0.00191
O25 -0.00083 0.00048 -0.00231
O26 -0.00402 0.01162 -0.01528
O27 -0.00462 -0.00253 -0.01394
O28 0.03026 -0.00342 -0.01046
Sr1 -0.00076 0.00094 -0.00203
Sr2 -0.00198 0.00240 -0.01284
Sr3 0.00390 0.00640 -0.00743
Mo1 -0.01308 0.00255 0.02533
Mo2 -0.00146 -0.00074 0.01513
Mo3 0.00836 0.00828 0.00145
Mo4 0.08814 -0.08689 -0.25333
Mo5 -0.00066 0.00290 0.00327
Mo6 0.00692 -0.01005 0.02680
Mo7 0.00457 0.00842 0.00548
Sn1 -0.01065 0.00207 -0.00554
Sn2 -0.00312 0.00731 0.03321

O11 moved by 0.01500 0.00000 0.00000; energy -73428.529454
O1 -0.00254 0.00061 -0.00065
O2 0.00714 0.00283 0.01083
O3 0.00964 -0.02807 0.00738
O4 0.00244 -0.00255 -0.00063
O5 -0.01101 0.00188 0.00465
O6 -0.00475 0.00022 0.00466
O7 0.00270 0.00178 -0.00094
O8 0.01122 0.01287 0.00049
O9 -0.00403 0.00337 -0.00260
O10 0.00238 -0.00153 -0.00562
O11 -0.25600 0.00302 0.01358
O12 0.00551 0.00887 -0.02786
O13 -0.00215 -0.00490 -0.00121
O14 -0.00332 0.00762 -0.00536
O15 -0.00021 0.00173 -0.00083
O16 -0.00031 -0.00123 -0.00074
O17 0.00300 -0.02051 -0.00932
O18 0.00522 0.00017 -0.00211
O19 0.04427 0.00073 -0.00062
O20 0.05943 -0.00694 -0.02355
O21 0.00127 -0.00073 -0.00140
O22 0.00756 0.01600 -0.00044
O23 0.00300 0.00165 -0.00276
O24 -0.00091 0.00218 -0.00224
O25 0.00717 -0.00045 0.00039
O26 0.00204 -0.00376 0.00506
O27 0.04074 0.00098 0.03166
O28 0.00553 0.00397 0.00922
Sr1 -0.00066 0.00399 -0.00358
Sr2 0.00305 0.00163 0.00543
Sr3 -0.00196 -0.00087 0.00081
Mo1 -0.02140 -0.00101 -0.00517
Mo2 0.00103 -0.00016 -0.00217
Mo3 0.00789 -0.00596 0.00392
Mo4 -0.01269 0.00522 0.00753
Mo5 0.00629 -0.01053 0.00304
Mo6 0.00541 0.00911 -0.00847
Mo7 -0.03802 -0.01893 -0.01135
Sn1 0.03054 -0.00303 -0.00305
Sn2 0.08551 0.02068 0.01404

O11 moved by -0.01500 0.00000 0.00000; energy -73428.529499
O1 0.00407 -0.00081 0.00063
O2 -0.00940 -0.00318 -0.01158
O3 -0.00905 0.02691 -0.00678
O4 -0.00009 0.00142 0.00097
O5 0.01031 -0.00271 -0.00432
O6 0.00451 -0.00154 -0.00390
O7 -0.00316 0.00155 -0.00065
O8 -0.01090 -0.01395 -0.00149
O9 0.00353 -0.00335 0.00187
O10 -0.00049 0.00088 0.00358
O11 0.24839 -0.00570 -0.01934
O12 -0.00637 -0.01050 0.02612
O13 0.00250 0.00544 0.00340
O14 0.00333 -0.00870 0.00714
O15 0.00106 -0.00225 -0.00044
O16 -0.00073 0.00008 0.00048
O17 -0.00251 0.02110 0.00838
O18 -0.00567 -0.00172 0.00257
O19 -0.04466 -0.00073 0.00051
O20 -0.05970 0.00738 0.02577
O21 -0.00224 0.00028 0.00166
O22 -0.00672 -0.01571 0.00118
O23 -0.00483 -0.00288 -0.00020
O24 0.00007 -0.00184 0.00128
O25 -0.00876 0.00048 -0.00059
O26 -0.00169 0.00337 -0.00517
O27 -0.04139 0.00092 -0.02862
O28 -0.00898 -0.00381 -0.00742
Sr1 0.00064 -0.00247 0.00285
Sr2 -0.00342 -0.00010 -0.00428
Sr3 0.00209 -0.00039 0.00029
Mo1 0.01993 0.00378 0.00890
Mo2 0.00131 0.00222 0.00508
Mo3 -0.00720 0.00740 -0.00721
Mo4 0.01412 -0.00110 -0.00217
Mo5 -0.00678 0.01169 -0.00015
Mo6 -0.00617 -0.00975 0.00513
Mo7 0.04232 0.01314 0.00822
Sn1 -0.02982 0.00304 0.00301
Sn2 -0.07743 -0.01790 -0.01469

O11 moved by 0.00213 0.01485 0.00000; energy -73428.530607
O1 0.00062 -0.00050 -0.00030
O2 0.00418 0.00225 0.00923
O3 -0.00610 0.00989 -0.00462
O4 0.00163 -0.00151 0.00067
O5 -0.00056 0.00237 -0.00115
O6 -0.00097 0.00222 0.00164
O7 0.00062 -0.00006 0.00013
O8 0.00724 0.00623 -0.00191
O9 -0.00123 0.00170 -0.00032
O10 0.00001 0.00073 0.00291
O11 -0.03254 -0.09828 -0.03976
O12 0.00427 -0.00633 -0.00671
O13 -0.00327 0.02085 0.00417
O14 0.00384 0.00688 -0.01141
O15 0.00033 0.00027 -0.00064
O16 -0.00040 -0.00023 -0.00092
O17 -0.01352 0.00487 0.00851
O18 0.00098 0.00046 0.00019
O19 -0.00369 0.00034 0.00011
O20 -0.00148 -0.00465 -0.00157
O21 0.00054 0.00070 0.00058
O22 0.00985 0.02087 -0.00125
O23 0.00014 0.00019 -0.00134
O24 -0.00025 -0.00004 -0.00051
O25 0.00044 0.00222 0.00001
O26 -0.00015 0.00277 -0.00244
O27 -0.00566 -0.00419 -0.00337
O28 0.00913 0.00017 0.00674
Sr1 0.00051 0.00000 0.00001
Sr2 0.00058 0.00073 -0.00159
Sr3 -0.00007 -0.00035 0.00088
Mo1 0.00732 0.03280 0.00864
Mo2 0.00019 -0.01041 0.00277
Mo3 -0.00343 -0.01485 -0.00015
Mo4 -0.00437 -0.00092 -0.00144
Mo5 -0.00047 0.00079 0.00325
Mo6 -0.00193 -0.02207 0.00100
Mo7 -0.00625 0.00203 0.00078
Sn1 0.00038 0.01976 0.01366
Sn2 0.03353 0.02228 0.01557

O11 moved by -0.00213 -0.01485 0.00000; energy -73428.530593
O1 0.00084 0.00033 0.00025
O2 -0.00625 -0.00260 -0.00988
O3 0.00677 -0.01065 0.00516
O4 0.00074 0.00036 -0.00034
O5 -0.00028 -0.00327 0.00165
O6 0.00057 -0.00344 -0.00072
O7 -0.00111 0.00338 -0.00165
O8 -0.00682 -0.00703 0.00094
O9 0.00059 -0.00158 -0.00050
O10 0.00192 -0.00141 -0.00504
O11 0.03037 0.09955 0.04047
O12 -0.00511 0.00520 0.00412
O13 0.00387 -0.02108 -0.00209
O14 -0.00362 -0.00748 0.01271
O15 0.00051 -0.00074 -0.00063
O16 -0.00063 -0.00092 0.00071
O17 0.01359 -0.00502 -0.00946
O18 -0.00131 -0.00199 0.00021
O19 0.00439 -0.00036 -0.00021
O20 0.00040 0.00539 0.00459
O21 -0.00136 -0.00120 -0.00040
O22 -0.00868 -0.02040 0.00210
O23 -0.00197 -0.00129 -0.00158
O24 -0.00061 0.00044 -0.00051
O25 -0.00189 -0.00221 -0.00018
O26 0.00056 -0.00323 0.00241
O27 0.00637 0.00594 0.00751
O28 -0.01338 0.00006 -0.00511
Sr1 -0.00051 0.00158 -0.00079
Sr2 -0.00086 0.00082 0.00289
Sr3 0.00015 -0.00090 0.00026
Mo1 -0.00574 -0.03096 -0.00735
Mo2 0.00230 0.01253 -0.00013
Mo3 0.00415 0.01614 -0.00308
Mo4 0.00555 0.00510 0.00696
Mo5 0.00014 0.00003 -0.00035
Mo6 0.00093 0.02146 -0.00478
Mo7 0.01089 -0.00848 -0.00436
Sn1 0.00034 -0.01927 -0.01319
Sn2 -0.03581 -0.02284 -0.02058

O11 moved by 0.00182 0.00454 0.01418; energy -73428.529676
O1 0.00134 -0.00144 0.00166
O2 0.01107 0.00720 0.02035
O3 0.00317 -0.01413 -0.00287
O4 0.00166 -0.00227 0.00217
O5 -0.00102 -0.00011 -0.00147
O6 0.00230 -0.00120 -0.00448
O7 0.00093 -0.00152 0.00226
O8 0.00303 0.00392 -0.00549
O9 0.00206 -0.00238 0.00241
O10 -0.00226 0.00294 0.01166
O11 -0.01613 -0.06877 -0.21353
O12 -0.01989 -0.00528 0.01843
O13 -0.00471 0.01813 -0.00465
O14 -0.00917 -0.02697 0.01633
O15 -0.00005 -0.00087 0.00059
O16 -0.00107 -0.00087 -0.00286
O17 -0.01391 0.01230 0.00557
O18 0.00176 0.00173 0.00109
O19 -0.01863 -0.00007 -0.00038
O20 -0.01857 -0.00061 0.00005
O21 -0.00402 0.00015 0.00185
O22 0.00285 0.01063 -0.00920
O23 0.00115 0.00262 -0.00064
O24 -0.00104 -0.00039 0.00313
O25 0.00029 0.00105 -0.00209
O26 -0.00043 0.00294 -0.00239
O27 0.00692 -0.00482 -0.01118
O28 0.01914 0.00227 0.01133
Sr1 -0.00016 0.00092 -0.00015
Sr2 0.00008 -0.00021 -0.00879
Sr3 0.00006 -0.00013 -0.00349
Mo1 0.02002 0.01591 0.05256
Mo2 -0.00016 -0.00779 0.01158
Mo3 0.00505 0.00877 0.00649
Mo4 -0.00830 -0.00468 -0.01177
Mo5 0.00062 0.00718 -0.00341
Mo6 0.00469 -0.00334 0.01416
Mo7 -0.00729 0.00138 0.00338
Sn1 -0.01202 0.02533 0.05681
Sn2 0.05062 0.02248 0.04497

O11 moved by -0.00182 -0.00454 -0.01418; energy -73428.529631
O1 0.00012 0.00125 -0.00172
O2 -0.01302 -0.00744 -0.02086
O3 -0.00266 0.01343 0.00329
O4 0.00070 0.00110 -0.00184
O5 0.00022 -0.00073 0.00188
O6 -0.00268 -0.00007 0.00542
O7 -0.00142 0.00488 -0.00379
O8 -0.00249 -0.00467 0.00456
O9 -0.00269 0.00251 -0.00324
O10 0.00418 -0.00361 -0.01377
O11 0.01132 0.07230 0.22146
O12 0.01847 0.00382 -0.02052
O13 0.00530 -0.01827 0.00700
O14 0.00953 0.02695 -0.01519
O15 0.00089 0.00040 -0.00187
O16 0.00003 -0.00031 0.00260
O17 0.01390 -0.01222 -0.00665
O18 -0.00207 -0.00324 -0.00069
O19 0.01940 0.00010 0.00045
O20 0.01777 0.00142 0.00311
O21 0.00322 -0.00064 -0.00166
O22 -0.00196 -0.01059 0.01008
O23 -0.00300 -0.00376 -0.00229
O24 0.00019 0.00077 -0.00415
O25 -0.00176 -0.00103 0.00192
O26 0.00082 -0.00338 0.00230
O27 -0.00628 0.00671 0.01548
O28 -0.02386 -0.00213 -0.00992
Sr1 0.00016 0.00067 -0.00067
Sr2 -0.00038 0.00175 0.01008
Sr3 0.00003 -0.00111 0.00466
Mo1 -0.01953 -0.01397 -0.05130
Mo2 0.00257 0.00988 -0.00887
Mo3 -0.00443 -0.00766 -0.00987
Mo4 0.00945 0.00882 0.01730
Mo5 -0.00098 -0.00623 0.00637
Mo6 -0.00565 0.00282 -0.01793
Mo7 0.01204 -0.00790 -0.00709
Sn1 0.01546 -0.02834 -0.06376
Sn2 -0.05090 -0.02229 -0.05031

O12 moved by 0.01500 0.00000 0.00000; energy -73428.530419
O1 0.00815 -0.01613 0.01253
O2 0.00872 0.00278 -0.00098
O3 0.00206 0.00109 -0.00041
O4 0.00188 -0.00082 -0.00069
O5 0.00413 -0.01228 -0.00770
O6 -0.00254 -0.00078 0.00278
O7 -0.00009 0.00078 0.00150
O8 0.00097 0.00474 0.00427
O9 0.00028 -0.00065 0.00183
O10 0.00226 -0.00099 -0.00178
O11 0.00553 0.00440 -0.02225
O12 -0.12619 0.07477 -0.09158
O13 0.00046 -0.00015 0.00064
O14 0.00051 0.00117 0.00011
O15 -0.00160 -0.00874 -0.00032
O16 0.00130 0.00802 -0.00046
O17 -0.01197 -0.00988 -0.01275
O18 0.00138 -0.00076 -0.00140
O19 0.03808 -0.01585 0.01019
O20 0.00324 0.00142 0.00313
O21 0.00024 -0.00038 0.00025
O22 0.00215 -0.00363 0.00072
O23 -0.00042 0.00192 -0.00062
O24 -0.00627 0.00470 -0.00206
O25 0.00128 -0.00081 -0.00037
O26 0.00154 -0.00130 -0.00032
O27 0.01208 0.00443 0.02226
O28 -0.00543 0.00093 0.00260
Sr1 0.00044 0.00204 -0.00367
Sr2 0.00388 0.00000 0.00178
Sr3 -0.00242 0.00016 0.00086
Mo1 0.05927 -0.05835 0.08259
Mo2 0.00522 0.00345 0.00093
Mo3 0.00039 0.00011 -0.00460
Mo4 -0.00806 0.00494 0.00810
Mo5 0.02834 0.01899 -0.00037
Mo6 -0.00901 0.00436 0.00293
Mo7 0.00176 -0.01119 -0.00859
Sn1 -0.00175 0.00205 0.00316
Sn2 -0.01980 -0.00454 -0.00223

O12 moved by -0.01500 0.00000 0.00000; energy -73428.530440
O1 -0.00653 0.01556 -0.01222
O2 -0.01067 -0.00303 0.00029
O3 -0.00152 -0.00193 0.00087
O4 0.00048 -0.00034 0.00103
O5 -0.00501 0.01139 0.00810
O6 0.00217 -0.00049 -0.00188
O7 -0.00038 0.00253 -0.00300
O8 -0.00042 -0.00551 -0.00530
O9 -0.00089 0.00077 -0.00263
O10 -0.00034 0.00033 -0.00035
O11 -0.00635 -0.00337 0.02235
O12 0.12400 -0.07607 0.08977
O13 0.00002 0.00035 0.00156
O14 -0.00027 -0.00171 0.00131
O15 0.00247 0.00836 -0.00097
O16 -0.00238 -0.00939 0.00013
O17 0.01229 0.00959 0.01175
O18 -0.00168 -0.00075 0.00181
O19 -0.03820 0.01630 -0.01063
O20 -0.00422 -0.00072 -0.00020
O21 -0.00107 -0.00010 -0.00005
O22 -0.00126 0.00377 0.00013
O23 -0.00139 -0.00300 -0.00230
O24 0.00549 -0.00436 0.00109
O25 -0.00273 0.00081 0.00020
O26 -0.00115 0.00088 0.00025
O27 -0.01153 -0.00258 -0.01781
O28 0.00128 -0.00068 -0.00084
Sr1 -0.00043 -0.00044 0.00286
Sr2 -0.00422 0.00150 -0.00049
Sr3 0.00248 -0.00139 0.00027
Mo1 -0.05583 0.06015 -0.08208
Mo2 -0.00281 -0.00132 0.00181
Mo3 0.00026 0.00106 0.00130
Mo4 0.00919 -0.00080 -0.00268
Mo5 -0.02865 -0.01789 0.00325
Mo6 0.00811 -0.00485 -0.00654
Mo7 0.00271 0.00467 0.00500
Sn1 0.00231 -0.00170 -0.00209
Sn2 0.01667 0.00436 -0.00308

O12 moved by 0.00213 0.01485 0.00000; energy -73428.529361
O1 -0.01224 0.00349 -0.00727
O2 -0.00077 0.00148 0.00338
O3 -0.00148 -0.00675 0.00115
O4 0.00185 -0.00436 0.00153
O5 -0.01618 0.02250 0.01584
O6 -0.00256 0.00460 0.00326
O7 -0.00116 0.00275 -0.00568
O8 0.00452 -0.00324 0.00929
O9 -0.00102 -0.00041 -0.00160
O10 -0.00012 0.00072 -0.00108
O11 0.00996 -0.00613 -0.00652
O12 0.05825 -0.27823 0.18140
O13 0.00029 -0.00193 0.00374
O14 0.00094 0.00292 -0.00055
O15 0.00521 0.03046 -0.00274
O16 0.01366 0.02384 0.01601
O17 -0.00108 0.04462 -0.01678
O18 -0.00258 0.00075 0.00126
O19 -0.02526 -0.00283 0.00444
O20 -0.00313 -0.00147 0.00008
O21 -0.00091 -0.00008 -0.00050
O22 -0.00016 0.00599 0.00190
O23 -0.00273 -0.00763 -0.00209
O24 0.00568 0.00400 -0.02110
O25 0.00105 0.00338 0.00144
O26 -0.00120 0.00149 -0.00004
O27 -0.02021 -0.01080 -0.05342
O28 0.00048 -0.00252 -0.00114
Sr1 -0.00127 -0.00317 0.00588
Sr2 0.00281 0.01390 0.01127
Sr3 0.00043 -0.00263 0.00321
Mo1 -0.03855 0.19790 -0.11882
Mo2 0.00100 -0.02018 -0.01708
Mo3 0.00166 -0.00187 -0.00124
Mo4 0.00432 0.00137 -0.00386
Mo5 -0.00487 -0.03232 0.00114
Mo6 0.01313 -0.00405 -0.01097
Mo7 0.00926 0.01976 0.00632
Sn1 -0.00091 0.00270 0.00400
Sn2 0.00391 0.00196 -0.00405

O12 moved by -0.00213 -0.01485 0.00000; energy -73428.529388
O1 0.01412 -0.00368 0.00735
O2 -0.00141 -0.00187 -0.00422
O3 0.00205 0.00608 -0.00068
O4 0.00053 0.00325 -0.00123
O5 0.01578 -0.02394 -0.01583
O6 0.00225 -0.00590 -0.00240
O7 0.00066 0.00052 0.00416
O8 -0.00400 0.00265 -0.01032
O9 0.00044 0.00053 0.00080
O10 0.00208 -0.00143 -0.00113
O11 -0.01091 0.00706 0.00723
O12 -0.05568 0.27501 -0.17662
O13 0.00018 0.00214 -0.00154
O14 -0.00070 -0.00354 0.00202
O15 -0.00446 -0.03169 0.00154
O16 -0.01523 -0.02569 -0.01651
O17 0.00121 -0.04393 0.01490
O18 0.00229 -0.00233 -0.00088
O19 0.02613 0.00261 -0.00429
O20 0.00205 0.00219 0.00291
O21 0.00007 -0.00039 0.00071
O22 0.00107 -0.00599 -0.00103
O23 0.00089 0.00653 -0.00086
O24 -0.00676 -0.00355 0.02055
O25 -0.00255 -0.00337 -0.00164
O26 0.00160 -0.00197 -0.00001
O27 0.02057 0.01272 0.05676
O28 -0.00454 0.00273 0.00288
Sr1 0.00129 0.00472 -0.00671
Sr2 -0.00281 -0.01200 -0.00910
Sr3 -0.00035 0.00140 -0.00207
Mo1 0.03639 -0.19213 0.11165
Mo2 0.00131 0.02206 0.02003
Mo3 -0.00104 0.00308 -0.00209
Mo4 -0.00318 0.00287 0.00951
Mo5 0.00511 0.03229 0.00303
Mo6 -0.01419 0.00354 0.00742
Mo7 -0.00467 -0.02603 -0.00982
Sn1 0.00146 -0.00238 -0.00302
Sn2 -0.00702 -0.00217 -0.00144

O12 moved by 0.00182 0.00454 0.01418; energy -73428.529666
O1 0.01177 -0.01250 0.00598
O2 0.00552 0.00067 -0.00750
O3 0.00082 0.00126 -0.00128
O4 0.00054 0.00127 -0.00090
O5 -0.00312 0.00631 -0.00278
O6 -0.00146 -0.00163 0.00234
O7 0.00010 -0.00147 0.00479
O8 0.00711 0.01178 0.00878
O9 0.00304 -0.00336 0.00596
O10 0.00156 0.00014 0.00259
O11 -0.02204 -0.00266 0.01948
O12 -0.07746 0.10012 -0.26040
O13 0.00033 0.00170 0.00140
O14 -0.00108 -0.00388 0.00379
O15 -0.00155 -0.01493 -0.00106
O16 -0.00230 -0.00277 -0.01246
O17 -0.01635 -0.02071 -0.02540
O18 -0.00562 0.00130 -0.00087
O19 0.02062 -0.00350 -0.00844
O20 -0.00114 0.00179 0.00430
O21 -0.00076 -0.00033 0.00151
O22 0.00072 -0.00259 0.00148
O23 -0.00019 0.00491 0.00141
O24 -0.00629 -0.01818 0.02291
O25 0.00137 -0.00075 -0.00040
O26 0.00014 0.00047 -0.00435
O27 0.01171 0.00460 0.03727
O28 -0.00431 0.00305 0.00744
Sr1 0.00091 0.00329 -0.00902
Sr2 0.00270 0.00451 0.00910
Sr3 -0.00077 0.00137 0.00052
Mo1 0.07230 -0.09400 0.17970
Mo2 0.00121 0.00379 0.01231
Mo3 -0.00032 0.00436 -0.00902
Mo4 0.00136 0.00243 0.00885
Mo5 0.00630 0.04271 0.02068
Mo6 -0.00211 0.00076 0.00400
Mo7 -0.00080 -0.01612 -0.01620
Sn1 0.00192 -0.00345 -0.01058
Sn2 -0.00437 0.00020 0.00408

O12 moved by -0.00182 -0.00454 -0.01418; energy -73428.529700
O1 -0.01020 0.01217 -0.00609
O2 -0.00760 -0.00102 0.00667
O3 -0.00029 -0.00211 0.00175
O4 0.00182 -0.00244 0.00123
O5 0.00230 -0.00722 0.00324
O6 0.00106 0.00037 -0.00135
O7 -0.00059 0.00481 -0.00632
O8 -0.00686 -0.01288 -0.01006
O9 -0.00361 0.00342 -0.00669
O10 0.00039 -0.00081 -0.00473
O11 0.02166 0.00378 -0.01932
O12 0.07883 -0.10876 0.26170
O13 0.00016 -0.00152 0.00084
O14 0.00132 0.00334 -0.00236
O15 0.00244 0.01463 -0.00022
O16 0.00134 0.00180 0.01233
O17 0.01702 0.02036 0.02481
O18 0.00519 -0.00280 0.00127
O19 -0.01993 0.00339 0.00856
O20 0.00013 -0.00109 -0.00132
O21 -0.00007 -0.00015 -0.00131
O22 0.00021 0.00274 -0.00057
O23 -0.00164 -0.00602 -0.00432
O24 0.00526 0.01813 -0.02354
O25 -0.00284 0.00076 0.00025
O26 0.00023 -0.00089 0.00426
O27 -0.01109 -0.00283 -0.03326
O28 0.00021 -0.00281 -0.00563
Sr1 -0.00091 -0.00173 0.00820
Sr2 -0.00246 -0.00195 -0.00639
Sr3 0.00085 -0.00262 0.00066
Mo1 -0.07422 0.10329 -0.18439
Mo2 0.00117 -0.00167 -0.00992
Mo3 0.00096 -0.00318 0.00563
Mo4 -0.00014 0.00176 -0.00328
Mo5 -0.00662 -0.04216 -0.01739
Mo6 0.00129 -0.00132 -0.00769
Mo7 0.00539 0.00974 0.01265
Sn1 -0.00139 0.00383 0.01164
Sn2 0.00122 -0.00036 -0.00951

O13 moved by 0.01500 0.00000 0.00000; energy -73428.530638
O1 -0.00013 0.00028 0.00118
O2 -0.00166 -0.00052 0.00012
O3 0.00168 0.00323 0.01201
O4 0.00116 -0.00157 0.00051
O5 -0.00406 0.00195 -0.00710
O6 0.02407 0.00590 -0.01394
O7 0.00132 0.00130 -0.00075
O8 0.00179 0.00099 -0.00178
O9 0.00508 0.00941 0.01021
O10 -0.00061 0.00063 -0.00045
O11 -0.00265 -0.00279 -0.00380
O12 -0.00026 -0.00058 -0.00115
O13 -0.09750 -0.01316 -0.03284
O14 0.00424 0.01360 -0.00032
O15 -0.00001 -0.00014 -0.00020
O16 -0.00021 -0.00045 -0.00206
O17 0.00097 0.00008 -0.00118
O18 0.00073 -0.00190 0.00152
O19 0.00289 -0.00015 -0.00031
O20 0.00786 0.01020 0.00020
O21 -0.01069 -0.00636 -0.00284
O22 -0.00539 -0.00455 -0.00228
O23 0.00399 0.00218 -0.00239
O24 -0.00036 0.00056 0.00046
O25 0.02225 -0.00469 0.00886
O26 0.00653 -0.00901 0.00866
O27 0.00206 0.00101 0.00098
O28 0.01466 -0.00656 0.00469
Sr1 -0.00350 0.00213 0.00071
Sr2 -0.00084 0.00162 -0.00166
Sr3 -0.00075 -0.00151 -0.00258
Mo1 -0.00320 0.00133 0.00263
Mo2 -0.01698 0.00324 0.01173
Mo3 0.02897 -0.01096 0.01365
Mo4 0.00162 0.00574 0.00022
Mo5 0.00124 -0.00010 -0.00029
Mo6 0.01472 0.01772 -0.00777
Mo7 -0.01820 -0.00262 0.00408
Sn1 0.01811 -0.01191 0.00673
Sn2 0.00107 -0.00358 -0.00346

O13 moved by -0.01500 0.00000 0.00000; energy -73428.530631
O1 0.00160 -0.00047 -0.00124
O2 -0.00045 0.00019 -0.00088
O3 -0.00117 -0.00402 -0.01137
O4 0.00120 0.00044 -0.00018
O5 0.00338 -0.00281 0.00749
O6 -0.02493 -0.00745 0.01508
O7 -0.00182 0.00204 -0.00081
O8 -0.00126 -0.00172 0.00079
O9 -0.00576 -0.00945 -0.01131
O10 0.00253 -0.00130 -0.00168
O11 0.00200 0.00376 0.00409
O12 -0.00070 -0.00062 -0.00126
O13 0.09803 0.01440 0.03497
O14 -0.00404 -0.01408 0.00176
O15 0.00086 -0.00034 -0.00108
O16 -0.00081 -0.00070 0.00190
O17 -0.00064 -0.00030 0.00005
O18 -0.00109 0.00037 -0.00111
O19 -0.00234 0.00015 0.00026
O20 -0.00884 -0.00935 0.00276
O21 0.00982 0.00591 0.00304
O22 0.00628 0.00486 0.00311
O23 -0.00575 -0.00325 -0.00057
O24 -0.00048 -0.00018 -0.00149
O25 -0.02348 0.00456 -0.00884
O26 -0.00610 0.00864 -0.00886
O27 -0.00151 0.00077 0.00309
O28 -0.01883 0.00690 -0.00309
Sr1 0.00350 -0.00054 -0.00146
Sr2 0.00054 -0.00009 0.00296
Sr3 0.00086 0.00027 0.00373
Mo1 0.00479 0.00049 -0.00133
Mo2 0.01937 -0.00123 -0.00921
Mo3 -0.02812 0.01181 -0.01718
Mo4 -0.00038 -0.00165 0.00527
Mo5 -0.00165 0.00105 0.00325
Mo6 -0.01579 -0.01826 0.00424
Mo7 0.02277 -0.00382 -0.00755
Sn1 -0.01738 0.01167 -0.00536
Sn2 -0.00418 0.00334 -0.00194

O13 moved by 0.00213 0.01485 0.00000; energy -73428.529463
O1 0.00169 -0.00021 0.00137
O2 -0.00163 0.00132 -0.00335
O3 0.00184 -0.01213 0.01636
O4 0.00111 -0.00454 0.00135
O5 0.00160 -0.00425 -0.00145
O6 0.01939 0.00060 -0.01108
O7 -0.00222 0.00777 -0.00525
O8 0.00036 -0.00741 0.00313
O9 0.01259 -0.00668 0.01162
O10 0.00448 -0.00007 -0.01815
O11 -0.00594 0.02189 0.01256
O12 -0.00069 -0.00263 0.00118
O13 -0.02588 -0.25351 0.00781
O14 0.01081 0.04671 -0.00192
O15 0.00043 0.00129 -0.00142
O16 -0.00043 -0.00084 -0.00228
O17 -0.00063 0.00325 0.00021
O18 0.00053 0.00038 -0.00073
O19 -0.00432 0.00131 0.00014
O20 0.01912 0.02125 0.00742
O21 -0.01378 0.01585 0.01900
O22 -0.00233 0.05270 -0.02839
O23 0.00074 -0.00426 -0.00298
O24 -0.00008 0.00030 0.00107
O25 -0.00240 -0.00109 -0.00091
O26 -0.00186 0.00927 -0.00481
O27 0.00361 0.00390 0.00523
O28 -0.01961 0.00707 -0.00378
Sr1 0.00003 0.00019 0.00017
Sr2 -0.00135 0.00367 0.00000
Sr3 0.00164 -0.00241 -0.00176
Mo1 0.01113 0.00092 -0.00722
Mo2 -0.00343 0.01073 0.00855
Mo3 -0.00513 0.01938 0.02251
Mo4 -0.00121 0.00579 0.01202
Mo5 -0.00098 0.00083 0.00063
Mo6 0.00760 0.03471 -0.01110
Mo7 -0.00175 -0.00521 -0.00029
Sn1 0.00177 0.05292 -0.01624
Sn2 -0.00481 -0.01875 -0.00920

O13 moved by -0.00213 -0.01485 0.00000; energy -73428.529471
O1 -0.00024 -0.00001 -0.00148
O2 -0.00046 -0.00164 0.00269
O3 -0.00116 0.01115 -0.01566
O4 0.00126 0.00342 -0.00102
O5 -0.00209 0.00343 0.00143
O6 -0.02005 -0.00179 0.01223
O7 0.00178 -0.00448 0.00371
O8 0.00018 0.00651 -0.00404
O9 -0.01362 0.00707 -0.01279
O10 -0.00250 -0.00065 0.01575
O11 0.00496 -0.02058 -0.01186
O12 -0.00026 0.00137 -0.00356
O13 0.02921 0.25078 0.00116
O14 -0.01076 -0.04810 0.00338
O15 0.00043 -0.00177 0.00009
O16 -0.00058 -0.00034 0.00201
O17 0.00095 -0.00336 -0.00134
O18 -0.00090 -0.00183 0.00108
O19 0.00493 -0.00134 -0.00016
O20 -0.01950 -0.02026 -0.00439
O21 0.01353 -0.01660 -0.01933
O22 0.00338 -0.05403 0.03024
O23 -0.00260 0.00307 0.00006
O24 -0.00072 0.00002 -0.00218
O25 0.00056 0.00120 0.00063
O26 0.00200 -0.00921 0.00404
O27 -0.00304 -0.00212 -0.00111
O28 0.01532 -0.00688 0.00543
Sr1 -0.00001 0.00133 -0.00102
Sr2 0.00107 -0.00218 0.00135
Sr3 -0.00153 0.00124 0.00308
Mo1 -0.00942 0.00092 0.00846
Mo2 0.00592 -0.00859 -0.00594
Mo3 0.00382 -0.02291 -0.02908
Mo4 0.00233 -0.00187 -0.00639
Mo5 0.00051 0.00029 0.00254
Mo6 -0.00812 -0.03588 0.00855
Mo7 0.00618 -0.00101 -0.00323
Sn1 -0.00235 -0.04307 0.01307
Sn2 0.00164 0.01869 0.00363

O13 moved by 0.00182 0.00454 0.01418; energy -73428.529842
O1 0.00090 0.00173 0.00403
O2 -0.00010 -0.00136 0.00452
O3 0.01116 0.01119 0.02188
O4 0.00093 -0.00163 0.00150
O5 -0.02495 -0.00222 0.02697
O6 0.01237 -0.00354 -0.01608
O7 -0.00024 0.00257 -0.00035
O8 -0.00035 0.00223 -0.00441
O9 0.01679 0.01166 0.01614
O10 -0.00476 -0.00038 0.01827
O11 -0.00438 0.00998 -0.00313
O12 -0.00098 0.00141 -0.00101
O13 -0.04785 -0.06713 -0.18895
O14 0.01100 0.04113 -0.00276
O15 -0.00068 -0.00135 0.00255
O16 -0.00196 -0.00035 -0.00074
O17 -0.00027 -0.00072 -0.00079
O18 0.00063 -0.00410 0.00375
O19 0.00234 0.00005 -0.00040
O20 0.00363 0.00346 -0.00789
O21 -0.01170 0.02581 0.01805
O22 -0.00395 -0.01568 -0.01467
O23 -0.00111 -0.00215 -0.00229
O24 -0.00402 0.00410 0.00550
O25 0.01406 -0.00384 -0.00028
O26 0.01152 -0.02997 0.03876
O27 -0.00182 0.00015 -0.00552
O28 0.01231 -0.00391 0.00025
Sr1 0.00145 -0.00013 0.00250
Sr2 -0.00178 0.00285 -0.00603
Sr3 -0.00131 -0.00383 -0.01165
Mo1 0.00394 -0.00133 0.00665
Mo2 -0.00112 0.00540 0.01542
Mo3 -0.00181 -0.01997 0.06006
Mo4 0.00363 0.01038 -0.01717
Mo5 0.00798 -0.00875 -0.01437
Mo6 0.00396 0.04740 0.01577
Mo7 -0.00653 0.00153 0.00948
Sn1 0.00615 -0.00333 0.02509
Sn2 -0.00310 -0.00738 0.00136

O13 moved by -0.00182 -0.00454 -0.01418; energy -73428.529817
O1 0.00052 -0.00190 -0.00408
O2 -0.00202 0.00098 -0.00529
O3 -0.01004 -0.01147 -0.02050
O4 0.00144 0.00052 -0.00118
O5 0.02345 0.00131 -0.02599
O6 -0.01256 0.00238 0.01692
O7 -0.00018 0.00061 -0.00107
O8 0.00088 -0.00295 0.00336
O9 -0.01812 -0.01185 -0.01756
O10 0.00664 -0.00025 -0.02018
O11 0.00367 -0.00909 0.00321
O12 -0.00001 -0.00254 -0.00148
O13 0.04848 0.07376 0.18751
O14 -0.01095 -0.04229 0.00406
O15 0.00150 0.00084 -0.00378
O16 0.00091 -0.00083 0.00040
O17 0.00059 0.00050 -0.00038
O18 -0.00095 0.00253 -0.00330
O19 -0.00170 -0.00006 0.00029
O20 -0.00489 -0.00302 0.01066
O21 0.01140 -0.02698 -0.01828
O22 0.00484 0.01562 0.01546
O23 -0.00076 0.00104 -0.00061
O24 0.00310 -0.00367 -0.00648
O25 -0.01550 0.00384 0.00000
O26 -0.01089 0.02904 -0.03784
O27 0.00230 0.00158 0.00948
O28 -0.01612 0.00399 0.00159
Sr1 -0.00142 0.00168 -0.00337
Sr2 0.00151 -0.00136 0.00731
Sr3 0.00133 0.00261 0.01275
Mo1 -0.00245 0.00313 -0.00510
Mo2 0.00358 -0.00322 -0.01240
Mo3 0.00104 0.01781 -0.06465
Mo4 -0.00239 -0.00614 0.02248
Mo5 -0.00814 0.00953 0.01719
Mo6 -0.00354 -0.04929 -0.01543
Mo7 0.01109 -0.00773 -0.01300
Sn1 -0.00567 0.00423 -0.02418
Sn2 0.00002 0.00711 -0.00653

O14 moved by 0.01500 0.00000 0.00000; energy -73428.530488
O1 -0.00149 -0.00115 -0.00030
O2 -0.00161 -0.00063 -0.00087
O3 0.00071 0.00193 0.00110
O4 0.00146 0.00071 -0.00083
O5 -0.00296 0.00015 0.00164
O6 -0.00040 -0.01186 -0.00696
O7 0.00245 0.00007 0.00007
O8 0.00134 -0.00059 -0.00061
O9 -0.02142 -0.00102 -0.01311
O10 -0.00034 -0.00042 -0.00113
O11 -0.00362 0.00476 -0.01071
O12 -0.00009 0.00017 -0.00277
O13 0.00436 0.01036 0.00885
O14 -0.11740 -0.11015 -0.01400
O15 0.00092 -0.00120 0.00196
O16 -0.00068 -0.00097 -0.00164
O17 0.00032 -0.00044 -0.00115
O18 0.00054 -0.00078 0.00027
O19 0.00390 -0.00014 -0.00083
O20 0.01117 -0.00816 0.00700
O21 0.02627 0.02594 -0.00511
O22 0.00339 0.00336 0.01133
O23 0.00245 0.00151 -0.00090
O24 -0.00007 -0.00080 0.00013
O25 0.00278 0.00008 0.00023
O26 0.00070 -0.00101 0.00122
O27 0.00442 0.00325 -0.00171
O28 0.01355 0.01295 0.00021
Sr1 -0.01393 0.00882 -0.00286
Sr2 0.00089 -0.00148 0.00204
Sr3 -0.00137 0.00075 0.00480
Mo1 -0.00377 0.00003 0.00737
Mo2 -0.00137 0.00351 0.00577
Mo3 0.09133 0.09219 0.01661
Mo4 0.00004 0.00112 0.00385
Mo5 0.00140 0.00257 -0.00245
Mo6 -0.00225 -0.00230 -0.00811
Mo7 -0.01821 -0.00309 0.00120
Sn1 0.01460 -0.02996 0.00596
Sn2 0.00206 0.00192 -0.00553

O14 moved by -0.01500 0.00000 0.00000; energy -73428.530485
O1 0.00299 0.00097 0.00024
O2 -0.00051 0.00028 0.00010
O3 -0.00018 -0.00278 -0.00064
O4 0.00090 -0.00185 0.00116
O5 0.00218 -0.00101 -0.00124
O6 0.00015 0.01060 0.00785
O7 -0.00295 0.00325 -0.00162
O8 -0.00079 -0.00022 -0.00035
O9 0.02071 0.00084 0.01224
O10 0.00225 -0.00027 -0.00102
O11 0.00303 -0.00373 0.01093
O12 -0.00087 -0.00138 0.00036
O13 -0.00392 -0.01024 -0.00671
O14 0.11762 0.10622 0.01508
O15 -0.00008 0.00071 -0.00327
O16 -0.00036 -0.00020 0.00139
O17 0.00001 0.00025 0.00001
O18 -0.00089 -0.00075 0.00014
O19 -0.00335 0.00013 0.00078
O20 -0.01205 0.00868 -0.00389
O21 -0.02669 -0.02564 0.00521
O22 -0.00251 -0.00321 -0.01043
O23 -0.00427 -0.00261 -0.00203
O24 -0.00077 0.00119 -0.00122
O25 -0.00427 -0.00005 -0.00038
O26 -0.00032 0.00059 -0.00131
O27 -0.00394 -0.00155 0.00589
O28 -0.01769 -0.01295 0.00147
Sr1 0.01389 -0.00731 0.00207
Sr2 -0.00121 0.00303 -0.00078
Sr3 0.00150 -0.00199 -0.00368
Mo1 0.00531 0.00183 -0.00613
Mo2 0.00376 -0.00136 -0.00305
Mo3 -0.09073 -0.08831 -0.01928
Mo4 0.00120 0.00301 0.00163
Mo5 -0.00180 -0.00164 0.00547
Mo6 0.00138 0.00179 0.00456
Mo7 0.02276 -0.00317 -0.00468
Sn1 -0.01438 0.03099 -0.00505
Sn2 -0.00514 -0.00214 0.00019

O14 moved by 0.00213 0.01485 0.00000; energy -73428.527841
O1 -0.00141 -0.00130 -0.00139
O2 -0.00010 -0.00116 0.00010
O3 0.00257 0.00931 0.00188
O4 0.00067 0.00784 -0.00228
O5 -0.00227 0.00071 0.00403
O6 -0.01825 0.01183 0.02441
O7 0.00179 -0.00642 0.00384
O8 -0.00096 0.00954 -0.00475
O9 -0.02222 0.04925 -0.02700
O10 -0.00705 0.02206 0.02534
O11 0.00721 0.00723 -0.03242
O12 0.00100 0.00252 -0.00636
O13 0.01468 0.04752 0.02986
O14 -0.12987 -0.45916 -0.00410
O15 0.00162 -0.00424 0.00384
O16 0.00031 0.00013 0.00451
O17 -0.00016 -0.00476 -0.00087
O18 -0.00286 -0.00275 0.00089
O19 0.00273 0.00014 0.00039
O20 -0.02563 0.01048 -0.01264
O21 0.05261 -0.00369 -0.01993
O22 0.00532 -0.00807 0.01764
O23 0.00317 0.00961 0.00071
O24 -0.00011 -0.00146 -0.00391
O25 0.00005 0.00014 0.00142
O26 0.00178 -0.00401 0.00548
O27 0.00158 -0.00037 -0.00091
O28 0.02822 0.02049 0.00004
Sr1 -0.00534 0.00987 -0.00276
Sr2 0.00286 -0.00693 0.00643
Sr3 0.00081 0.00547 0.00366
Mo1 -0.01158 0.00181 0.00993
Mo2 0.00731 -0.00978 -0.01202
Mo3 0.09420 0.27674 0.01504
Mo4 0.00757 -0.00562 -0.00891
Mo5 -0.00071 0.00391 -0.00072
Mo6 -0.00592 0.00020 -0.02206
Mo7 -0.00431 -0.00569 -0.00402
Sn1 -0.00395 0.01129 0.00088
Sn2 0.00461 0.00729 0.00675

O14 moved by -0.00213 -0.01485 0.00000; energy -73428.527934
O1 0.00292 0.00108 0.00142
O2 -0.00205 0.00080 -0.00091
O3 -0.00203 -0.01016 -0.00137
O4 0.00170 -0.00904 0.00261
O5 0.00143 -0.00156 -0.00358
O6 0.01781 -0.01335 -0.02357
O7 -0.00226 0.00978 -0.00540
O8 0.00150 -0.01036 0.00380
O9 0.02073 -0.04793 0.02524
O10 0.00913 -0.02295 -0.02798
O11 -0.00799 -0.00600 0.03306
O12 -0.00196 -0.00375 0.00395
O13 -0.01392 -0.04629 -0.02707
O14 0.11805 0.44324 -0.00137
O15 -0.00076 0.00380 -0.00510
O16 -0.00135 -0.00130 -0.00479
O17 0.00049 0.00459 -0.00029
O18 0.00255 0.00125 -0.00049
O19 -0.00212 -0.00017 -0.00050
O20 0.02482 -0.00956 0.01573
O21 -0.05219 0.00249 0.01940
O22 -0.00453 0.00789 -0.01682
O23 -0.00502 -0.01079 -0.00363
O24 -0.00071 0.00179 0.00290
O25 -0.00146 -0.00014 -0.00158
O26 -0.00139 0.00356 -0.00553
O27 -0.00094 0.00223 0.00497
O28 -0.03304 -0.02057 0.00162
Sr1 0.00490 -0.00808 0.00189
Sr2 -0.00311 0.00840 -0.00502
Sr3 -0.00061 -0.00667 -0.00255
Mo1 0.01313 0.00001 -0.00854
Mo2 -0.00496 0.01200 0.01487
Mo3 -0.08238 -0.25052 -0.01280
Mo4 -0.00640 0.00981 0.01452
Mo5 0.00024 -0.00299 0.00351
Mo6 0.00502 -0.00047 0.01821
Mo7 0.00904 -0.00077 0.00040
Sn1 0.00539 -0.02176 0.00274
Sn2 -0.00767 -0.00755 -0.01196

O14 moved by 0.00182 0.00454 0.01418; energy -73428.530351
O1 0.00193 -0.00137 0.00234
O2 0.00093 0.00016 0.00377
O3 0.00174 0.00356 0.00060
O4 0.00074 0.00332 -0.00031
O5 -0.00200 0.00069 0.00344
O6 -0.01159 0.01421 0.01529
O7 0.00055 -0.00019 -0.00077
O8 -0.00055 0.00366 -0.00252
O9 -0.01788 0.00280 -0.01871
O10 -0.00533 0.01715 0.01632
O11 -0.00424 -0.00791 0.00933
O12 -0.00058 -0.00071 0.00060
O13 0.00394 0.01286 0.00790
O14 -0.06161 -0.14828 -0.08883
O15 0.00187 -0.00280 0.00395
O16 0.00065 0.00043 0.00561
O17 -0.00023 -0.00145 0.00020
O18 -0.00220 -0.00164 0.00093
O19 -0.00043 0.00020 0.00145
O20 -0.00122 -0.00189 -0.00483
O21 0.01148 -0.01171 -0.01483
O22 0.01077 0.00922 0.01681
O23 0.00077 0.00248 -0.00119
O24 0.00027 -0.00146 -0.00117
O25 -0.00089 0.00019 -0.00009
O26 0.00113 -0.00181 0.00410
O27 -0.00091 -0.00012 -0.00103
O28 0.01324 0.00987 -0.00263
Sr1 -0.00304 0.00545 0.00239
Sr2 0.00037 -0.00265 0.00175
Sr3 0.00432 0.00168 -0.00328
Mo1 0.00493 -0.00031 0.00090
Mo2 0.00561 -0.00532 -0.00920
Mo3 0.05741 0.13186 0.05835
Mo4 0.00493 -0.00306 -0.00946
Mo5 -0.00492 0.00436 -0.00717
Mo6 -0.00263 -0.00626 -0.00936
Mo7 -0.00493 -0.00342 0.00354
Sn1 0.00159 -0.02586 0.02103
Sn2 -0.00398 0.00407 -0.00519

O14 moved by -0.00182 -0.00454 -0.01418; energy -73428.530339
O1 -0.00048 0.00121 -0.00245
O2 -0.00306 -0.00052 -0.00455
O3 -0.00118 -0.00436 -0.00015
O4 0.00163 -0.00450 0.00064
O5 0.00120 -0.00154 -0.00304
O6 0.01112 -0.01523 -0.01429
O7 -0.00102 0.00347 -0.00070
O8 0.00106 -0.00441 0.00153
O9 0.01708 -0.00312 0.01780
O10 0.00735 -0.01813 -0.01867
O11 0.00345 0.00871 -0.00883
O12 -0.00041 -0.00045 -0.00303
O13 -0.00349 -0.01266 -0.00568
O14 0.06004 0.14306 0.09077
O15 -0.00107 0.00233 -0.00531
O16 -0.00168 -0.00160 -0.00588
O17 0.00055 0.00125 -0.00135
O18 0.00189 0.00011 -0.00052
O19 0.00101 -0.00022 -0.00156
O20 0.00012 0.00264 0.00772
O21 -0.01236 0.01092 0.01493
O22 -0.00956 -0.00881 -0.01562
O23 -0.00258 -0.00359 -0.00173
O24 -0.00116 0.00187 0.00016
O25 -0.00057 -0.00017 -0.00010
O26 -0.00075 0.00139 -0.00419
O27 0.00146 0.00189 0.00501
O28 -0.01732 -0.00971 0.00438
Sr1 0.00301 -0.00388 -0.00321
Sr2 -0.00067 0.00421 -0.00051
Sr3 -0.00430 -0.00294 0.00444
Mo1 -0.00330 0.00209 0.00054
Mo2 -0.00320 0.00744 0.01194
Mo3 -0.05465 -0.12572 -0.06216
Mo4 -0.00377 0.00727 0.01502
Mo5 0.00463 -0.00351 0.01018
Mo6 0.00172 0.00566 0.00581
Mo7 0.00947 -0.00288 -0.00705
Sn1 -0.00108 0.02668 -0.02015
Sn2 0.00087 -0.00425 -0.00009

O15 moved by 0.01500 0.00000 0.00000; energy -73428.530863
O1 -0.00984 0.02702 -0.01202
O2 0.00075 -0.00391 -0.00244
O3 0.00115 0.00043 0.00046
O4 0.00133 -0.00097 -0.00006
O5 -0.00086 -0.00113 -0.00310
O6 -0.00297 0.00058 0.00272
O7 0.00164 0.00267 -0.00528
O8 -0.00010 -0.00220 0.00059
O9 -0.00153 0.00094 -0.00149
O10 0.00907 -0.00748 0.00257
O11 -0.00100 0.00050 -0.00026
O12 -0.00247 0.00441 -0.00455
O13 -0.00020 0.00015 -0.00001
O14 0.00063 0.00088 0.00185
O15 -0.06782 0.01271 -0.01072
O16 0.00759 -0.00896 0.01934
O17 0.00108 0.00256 0.00141
O18 0.00683 0.00201 0.00077
O19 0.00169 -0.00019 -0.00067
O20 0.00110 0.00026 0.00090
O21 -0.00045 -0.00048 0.00000
O22 0.00023 -0.00051 -0.00051
O23 -0.00025 -0.00026 -0.00142
O24 -0.00774 -0.01332 0.00824
O25 0.00189 0.00038 0.00016
O26 0.00234 0.00134 -0.00531
O27 -0.00033 0.00015 0.00083
O28 -0.00390 -0.00002 0.00062
Sr1 0.00007 0.00089 -0.00023
Sr2 0.00607 0.01214 -0.00129
Sr3 -0.00721 0.00062 0.00076
Mo1 0.00161 -0.00090 0.00266
Mo2 0.00539 -0.00084 -0.01016
Mo3 0.00203 -0.00084 -0.00148
Mo4 -0.00922 0.00499 0.00576
Mo5 0.06502 -0.02738 0.00935
Mo6 -0.00243 -0.00199 0.00327
Mo7 0.00181 -0.00421 0.00107
Sn1 0.00126 -0.00017 -0.00153
Sn2 -0.00222 0.00010 -0.00081

O15 moved by -0.01500 0.00000 0.00000; energy -73428.530854
O1 0.01108 -0.02679 0.01188
O2 -0.00288 0.00347 0.00159
O3 -0.00062 -0.00129 0.00002
O4 0.00106 -0.00027 0.00038
O5 -0.00004 0.00028 0.00372
O6 0.00262 -0.00183 -0.00180
O7 -0.00217 0.00065 0.00385
O8 0.00064 0.00143 -0.00156
O9 0.00091 -0.00083 0.00068
O10 -0.00691 0.00657 -0.00453
O11 0.00027 0.00050 0.00058
O12 0.00160 -0.00593 0.00245
O13 0.00067 0.00002 0.00223
O14 -0.00037 -0.00138 -0.00041
O15 0.06800 -0.00923 0.00804
O16 -0.00869 0.00808 -0.01984
O17 -0.00078 -0.00282 -0.00259
O18 -0.00728 -0.00360 -0.00039
O19 -0.00106 0.00016 0.00058
O20 -0.00212 0.00045 0.00207
O21 -0.00037 0.00000 0.00020
O22 0.00068 0.00065 0.00139
O23 -0.00157 -0.00086 -0.00152
O24 0.00718 0.01377 -0.00945
O25 -0.00334 -0.00037 -0.00033
O26 -0.00190 -0.00173 0.00510
O27 0.00090 0.00165 0.00330
O28 -0.00021 0.00025 0.00109
Sr1 -0.00007 0.00067 -0.00050
Sr2 -0.00619 -0.01051 0.00256
Sr3 0.00732 -0.00195 0.00038
Mo1 -0.00005 0.00281 -0.00151
Mo2 -0.00302 0.00295 0.01285
Mo3 -0.00138 0.00198 -0.00182
Mo4 0.01036 -0.00066 -0.00013
Mo5 -0.06501 0.02414 -0.00498
Mo6 0.00167 0.00146 -0.00693
Mo7 0.00273 -0.00214 -0.00462
Sn1 -0.00071 0.00054 0.00257
Sn2 -0.00093 -0.00030 -0.00458

O15 moved by 0.00213 0.01485 0.00000; energy -73428.526804
O1 0.05155 0.02531 0.00350
O2 -0.00907 0.01030 0.00903
O3 0.00070 0.00058 -0.00166
O4 -0.00179 0.01054 -0.00118
O5 0.00639 -0.00794 -0.01358
O6 0.00068 -0.00183 -0.00064
O7 0.00145 0.00029 -0.00432
O8 -0.00008 0.00177 -0.00310
O9 -0.00028 0.00338 -0.00190
O10 -0.00912 0.00530 -0.00468
O11 0.00155 0.00071 -0.00092
O12 -0.00934 0.03276 -0.02674
O13 0.00028 0.00161 -0.00067
O14 -0.00079 -0.00404 -0.00050
O15 0.00336 -0.62105 0.18896
O16 -0.01081 -0.00989 -0.01067
O17 0.00518 0.00675 0.00601
O18 0.00799 0.00009 0.00274
O19 -0.00564 0.00111 0.00188
O20 0.00104 -0.00042 -0.00105
O21 -0.00228 0.00023 0.00140
O22 0.00025 -0.00201 0.00006
O23 -0.00030 0.00141 -0.00221
O24 -0.03422 0.03530 0.03710
O25 -0.00180 -0.00031 -0.00030
O26 0.00086 -0.00446 0.00329
O27 -0.00242 -0.00267 -0.00453
O28 0.00224 -0.00001 -0.00673
Sr1 0.00069 0.00145 -0.00721
Sr2 0.00594 0.00818 -0.00257
Sr3 -0.00466 0.00765 -0.00097
Mo1 0.00558 -0.01150 0.01392
Mo2 0.00134 0.00463 0.00740
Mo3 0.00059 0.00156 -0.00240
Mo4 0.01055 -0.01277 -0.00342
Mo5 -0.00708 0.51479 -0.18474
Mo6 -0.00668 0.00591 0.00116
Mo7 -0.00323 -0.00097 0.00765
Sn1 0.00188 0.00061 0.00896
Sn2 -0.00048 -0.00240 -0.00638

O15 moved by -0.00213 -0.01485 0.00000; energy -73428.526986
O1 -0.04873 -0.02516 -0.00342
O2 0.00708 -0.01071 -0.00993
O3 -0.00018 -0.00152 0.00211
O4 0.00415 -0.01166 0.00151
O5 -0.00726 0.00685 0.01409
O6 -0.00109 0.00061 0.00162
O7 -0.00188 0.00309 0.00266
O8 0.00060 -0.00265 0.00216
O9 -0.00024 -0.00336 0.00123
O10 0.01107 -0.00587 0.00262
O11 -0.00221 0.00027 0.00118
O12 0.00817 -0.03328 0.02373
O13 0.00021 -0.00144 0.00293
O14 0.00096 0.00341 0.00183
O15 0.00089 0.58452 -0.17393
O16 0.00985 0.00839 0.01079
O17 -0.00484 -0.00681 -0.00716
O18 -0.00841 -0.00156 -0.00235
O19 0.00617 -0.00112 -0.00196
O20 -0.00207 0.00113 0.00399
O21 0.00143 -0.00072 -0.00118
O22 0.00066 0.00219 0.00084
O23 -0.00153 -0.00248 -0.00067
O24 0.03251 -0.03452 -0.03718
O25 0.00033 0.00034 0.00016
O26 -0.00052 0.00399 -0.00323
O27 0.00291 0.00441 0.00845
O28 -0.00633 0.00026 0.00846
Sr1 -0.00072 0.00019 0.00640
Sr2 -0.00728 -0.00970 0.00420
Sr3 0.00471 -0.00876 0.00214
Mo1 -0.00385 0.01318 -0.01227
Mo2 0.00111 -0.00255 -0.00502
Mo3 0.00008 -0.00027 -0.00100
Mo4 -0.00926 0.01673 0.00884
Mo5 0.00384 -0.47560 0.17022
Mo6 0.00591 -0.00631 -0.00502
Mo7 0.00777 -0.00546 -0.01106
Sn1 -0.00133 -0.00025 -0.00779
Sn2 -0.00266 0.00220 0.00101

O15 moved by 0.00182 0.00454 0.01418; energy -73428.530905
O1 0.00052 0.01081 -0.00976
O2 -0.00638 0.00487 0.00081
O3 -0.00055 -0.00224 0.00003
O4 0.00037 0.00011 -0.00059
O5 -0.00656 -0.00613 0.01131
O6 -0.00169 0.00045 0.00307
O7 -0.00165 0.00060 0.00150
O8 0.00030 -0.00320 0.00203
O9 -0.00080 0.00068 -0.00094
O10 0.00657 -0.00500 -0.00268
O11 -0.00003 0.00059 0.00105
O12 -0.00296 0.00766 -0.00882
O13 0.00064 -0.00022 0.00382
O14 0.00239 0.00263 0.00353
O15 -0.01343 -0.00729 -0.06059
O16 0.00683 -0.00898 0.00907
O17 0.00326 0.00478 0.00341
O18 0.00127 -0.00008 -0.00021
O19 -0.00097 -0.00001 0.00018
O20 -0.00174 0.00047 0.00295
O21 -0.00063 0.00006 0.00050
O22 0.00075 0.00117 0.00236
O23 -0.00134 -0.00125 -0.00143
O24 -0.00298 0.02267 -0.01318
O25 -0.00067 0.00030 0.00083
O26 -0.00056 -0.00055 0.00015
O27 0.00048 0.00065 0.00322
O28 -0.00422 -0.00152 0.00507
Sr1 0.00121 -0.00108 -0.00401
Sr2 0.00268 0.00932 0.00227
Sr3 -0.00088 -0.00013 0.00301
Mo1 0.00090 -0.00320 0.00203
Mo2 0.00079 0.00155 -0.00823
Mo3 -0.00052 -0.00359 -0.00539
Mo4 0.00258 0.00196 0.00966
Mo5 0.00769 -0.02695 0.06467
Mo6 0.00621 -0.00024 -0.00626
Mo7 0.00563 -0.00161 -0.00634
Sn1 -0.00142 0.00233 -0.00303
Sn2 -0.00108 -0.00042 -0.00507

O15 moved by -0.00182 -0.00454 -0.01418; energy -73428.530925
O1 0.00066 -0.01105 0.00952
O2 0.00436 -0.00537 -0.00160
O3 0.00110 0.00139 0.00046
O4 0.00201 -0.00131 0.00093
O5 0.00585 0.00549 -0.01109
O6 0.00131 -0.00170 -0.00214
O7 0.00113 0.00272 -0.00301
O8 0.00023 0.00242 -0.00298
O9 0.00017 -0.00056 0.00011
O10 -0.00458 0.00425 0.00047
O11 -0.00070 0.00041 -0.00073
O12 0.00210 -0.00917 0.00674
O13 -0.00016 0.00039 -0.00162
O14 -0.00210 -0.00310 -0.00206
O15 0.01417 0.01092 0.05768
O16 -0.00793 0.00799 -0.00925
O17 -0.00303 -0.00508 -0.00467
O18 -0.00161 -0.00145 0.00062
O19 0.00158 -0.00001 -0.00026
O20 0.00070 0.00023 0.00001
O21 -0.00018 -0.00055 -0.00032
O22 0.00016 -0.00103 -0.00147
O23 -0.00049 0.00011 -0.00152
O24 0.00208 -0.02210 0.01185
O25 -0.00078 -0.00029 -0.00100
O26 0.00095 0.00012 -0.00018
O27 0.00009 0.00114 0.00091
O28 0.00004 0.00169 -0.00323
Sr1 -0.00118 0.00262 0.00324
Sr2 -0.00291 -0.00747 -0.00088
Sr3 0.00099 -0.00115 -0.00185
Mo1 0.00068 0.00514 -0.00090
Mo2 0.00166 0.00056 0.01086
Mo3 0.00116 0.00471 0.00209
Mo4 -0.00142 0.00225 -0.00415
Mo5 -0.00777 0.02351 -0.05969
Mo6 -0.00717 -0.00024 0.00256
Mo7 -0.00100 -0.00477 0.00281
Sn1 0.00191 -0.00193 0.00410
Sn2 -0.00207 0.00022 -0.00035

O16 moved by 0.01500 0.00000 0.00000; energy -73428.530024
O1 0.03364 0.01153 -0.00457
O2 0.00173 0.00036 0.00042
O3 0.00942 0.00361 0.00219
O4 0.00177 -0.00334 -0.00062
O5 0.06400 -0.00622 -0.03317
O6 -0.01190 0.01003 0.01037
O7 -0.00193 0.00235 -0.00214
O8 -0.00392 -0.00359 0.00299
O9 0.00111 -0.00062 0.00234
O10 0.00273 -0.00111 -0.00192
O11 -0.00018 0.00059 -0.00049
O12 0.00134 0.01384 -0.00803
O13 0.00052 0.00012 -0.00049
O14 -0.00005 0.00061 0.00171
O15 0.00863 -0.01209 0.01000
O16 -0.17946 0.00154 0.02047
O17 -0.00267 0.00046 -0.00116
O18 0.00256 0.00426 -0.00108
O19 -0.00091 -0.00061 0.00026
O20 -0.00010 0.00019 0.00133
O21 -0.00053 -0.00161 -0.00255
O22 0.00074 -0.00117 -0.00072
O23 -0.00089 -0.00019 -0.00083
O24 -0.00925 0.00804 0.01160
O25 -0.00049 0.00079 0.00998
O26 0.00697 -0.00211 0.00634
O27 -0.00055 0.00009 0.00022
O28 -0.00305 -0.00032 0.00223
Sr1 0.00008 -0.00004 -0.00450
Sr2 0.00135 0.00035 -0.00042
Sr3 0.01460 0.00294 -0.01544
Mo1 0.00582 -0.00294 0.00728
Mo2 0.05261 -0.01937 -0.05008
Mo3 0.00242 0.00221 -0.00320
Mo4 -0.00692 0.00229 0.00178
Mo5 0.03882 -0.01172 0.04333
Mo6 -0.02713 0.00225 0.00117
Mo7 0.00217 -0.00202 -0.00334
Sn1 0.00007 -0.00006 0.00092
Sn2 -0.00315 0.00064 -0.00216

O16 moved by -0.01500 0.00000 0.00000; energy -73428.530064
O1 -0.03144 -0.01143 0.00434
O2 -0.00385 -0.00072 -0.00124
O3 -0.00892 -0.00442 -0.00181
O4 0.00060 0.00227 0.00095
O5 -0.06308 0.00524 0.03243
O6 0.01068 -0.01092 -0.00898
O7 0.00150 0.00085 0.00075
O8 0.00440 0.00230 -0.00358
O9 -0.00174 0.00074 -0.00305
O10 -0.00080 0.00042 -0.00018
O11 -0.00059 0.00042 0.00079
O12 -0.00234 -0.01479 0.00546
O13 -0.00008 0.00006 0.00264
O14 0.00028 -0.00112 -0.00024
O15 -0.00765 0.01112 -0.01095
O16 0.17351 -0.00401 -0.02661
O17 0.00293 -0.00028 0.00010
O18 -0.00288 -0.00584 0.00149
O19 0.00159 0.00056 -0.00039
O20 -0.00089 0.00051 0.00162
O21 -0.00041 0.00117 0.00286
O22 0.00008 0.00125 0.00152
O23 -0.00092 -0.00093 -0.00206
O24 0.00810 -0.00741 -0.01233
O25 -0.00070 -0.00078 -0.01031
O26 -0.00664 0.00164 -0.00650
O27 0.00110 0.00165 0.00385
O28 -0.00109 0.00052 -0.00044
Sr1 -0.00013 0.00157 0.00355
Sr2 -0.00162 0.00120 0.00170
Sr3 -0.01550 -0.00414 0.01780
Mo1 -0.00415 0.00473 -0.00582
Mo2 -0.04975 0.02154 0.05417
Mo3 -0.00137 -0.00111 -0.00038
Mo4 0.00813 0.00189 0.00378
Mo5 -0.03517 0.01344 -0.03687
Mo6 0.02608 -0.00262 -0.00456
Mo7 0.00227 -0.00411 -0.00044
Sn1 0.00050 0.00042 0.00012
Sn2 -0.00002 -0.00088 -0.00317

O16 moved by 0.00213 0.01485 0.00000; energy -73428.530692
O1 0.01281 0.00652 -0.00230
O2 -0.00006 0.00038 -0.00077
O3 -0.00157 -0.00259 -0.00166
O4 0.00043 0.00366 0.00064
O5 0.00301 -0.00918 -0.00490
O6 -0.00653 0.00819 0.00796
O7 -0.00020 0.00102 0.00006
O8 0.00112 -0.00818 -0.01560
O9 -0.00015 -0.00015 0.00231
O10 0.00130 -0.00039 -0.00041
O11 -0.00094 0.00094 -0.00031
O12 0.00860 0.02528 -0.01327
O13 0.00040 -0.00019 0.00121
O14 -0.00028 0.00065 0.00172
O15 -0.00682 -0.00982 -0.00438
O16 -0.02306 -0.08727 -0.05730
O17 -0.00293 0.03390 0.01063
O18 0.00414 0.00419 -0.00188
O19 0.00237 0.00039 -0.00135
O20 -0.00061 0.00033 0.00178
O21 -0.00133 -0.00015 0.00059
O22 0.00027 -0.00026 0.00001
O23 -0.00100 -0.00070 -0.00078
O24 0.00629 0.00405 0.01438
O25 0.00613 -0.00035 0.00717
O26 0.00213 -0.00099 0.00017
O27 0.00030 0.00066 0.00079
O28 -0.00198 -0.00021 0.00148
Sr1 -0.00066 -0.00020 -0.00554
Sr2 0.00039 -0.00105 0.00035
Sr3 0.00252 0.00252 -0.00227
Mo1 0.00011 -0.01688 0.01042
Mo2 0.00777 0.03141 0.04355
Mo3 0.00477 -0.00016 -0.00574
Mo4 -0.00311 -0.00353 0.00315
Mo5 -0.00875 0.01622 0.01473
Mo6 -0.00582 0.00506 0.00089
Mo7 0.00210 -0.00237 -0.00362
Sn1 0.00035 0.00029 -0.00067
Sn2 -0.00152 -0.00103 -0.00124

O16 moved by -0.00213 -0.01485 0.00000; energy -73428.530715
O1 -0.01142 -0.00666 0.00228
O2 -0.00206 -0.00072 0.00000
O3 0.00210 0.00168 0.00214
O4 0.00191 -0.00480 -0.00027
O5 -0.00419 0.00832 0.00546
O6 0.00577 -0.00922 -0.00670
O7 -0.00029 0.00231 -0.00160
O8 -0.00061 0.00736 0.01446
O9 -0.00046 0.00025 -0.00309
O10 0.00063 -0.00027 -0.00171
O11 0.00030 0.00004 0.00057
O12 -0.00916 -0.02584 0.01071
O13 0.00006 0.00034 0.00101
O14 0.00053 -0.00114 -0.00029
O15 0.00775 0.00932 0.00317
O16 0.02153 0.08533 0.05552
O17 0.00347 -0.03480 -0.01209
O18 -0.00458 -0.00583 0.00237
O19 -0.00189 -0.00039 0.00128
O20 -0.00041 0.00037 0.00116
O21 0.00046 -0.00034 -0.00038
O22 0.00061 0.00044 0.00085
O23 -0.00082 -0.00044 -0.00214
O24 -0.00708 -0.00369 -0.01513
O25 -0.00759 0.00048 -0.00739
O26 -0.00175 0.00058 -0.00027
O27 0.00022 0.00112 0.00314
O28 -0.00213 0.00041 0.00024
Sr1 0.00065 0.00174 0.00473
Sr2 -0.00070 0.00261 0.00089
Sr3 -0.00219 -0.00372 0.00315
Mo1 0.00155 0.01870 -0.00886
Mo2 -0.00498 -0.02843 -0.03910
Mo3 -0.00397 0.00131 0.00233
Mo4 0.00438 0.00766 0.00234
Mo5 0.00833 -0.01552 -0.01198
Mo6 0.00500 -0.00556 -0.00456
Mo7 0.00247 -0.00391 0.00013
Sn1 0.00017 0.00010 0.00178
Sn2 -0.00160 0.00083 -0.00413

O16 moved by 0.00182 0.00454 0.01418; energy -73428.528038
O1 0.03739 0.01986 -0.00742
O2 -0.00111 -0.00020 -0.00787
O3 0.00196 -0.00498 -0.00446
O4 -0.00006 0.00912 0.00039
O5 -0.01374 -0.00570 -0.01593
O6 -0.05472 0.04164 0.05583
O7 0.00211 -0.00743 0.01051
O8 -0.00280 -0.04648 0.02279
O9 0.00048 -0.00172 0.00988
O10 0.00017 -0.00037 0.00650
O11 -0.00111 -0.00005 -0.00241
O12 0.00206 0.02376 -0.02271
O13 -0.00152 -0.00174 0.00133
O14 -0.00142 0.00466 0.00551
O15 0.01746 -0.01721 0.00996
O16 -0.00169 -0.08206 -0.43862
O17 -0.00217 0.02416 -0.00062
O18 -0.00291 -0.00506 -0.00069
O19 0.00291 -0.00092 -0.00545
O20 0.00025 -0.00018 0.00330
O21 -0.00882 0.00202 0.00772
O22 -0.00170 0.00118 -0.00249
O23 -0.00076 -0.00257 0.00275
O24 0.01263 0.01868 0.03636
O25 0.03819 0.01074 0.01946
O26 -0.00140 0.00176 -0.01314
O27 -0.00081 -0.00068 -0.00166
O28 -0.00340 -0.00178 0.00649
Sr1 -0.00312 -0.00319 -0.02053
Sr2 0.00036 0.00185 -0.00257
Sr3 -0.01050 0.00247 0.01010
Mo1 0.00742 -0.00563 0.02807
Mo2 0.02403 0.03482 0.28322
Mo3 0.02888 -0.00460 -0.02567
Mo4 0.00444 -0.00434 0.00893
Mo5 -0.04505 -0.02015 0.04948
Mo6 -0.01775 0.00582 0.02015
Mo7 -0.00349 0.01445 -0.02466
Sn1 0.00215 0.00093 -0.00787
Sn2 -0.00283 -0.00087 0.00606

O16 moved by -0.00182 -0.00454 -0.01418; energy -73428.527925
O1 -0.03548 -0.01972 0.00749
O2 -0.00099 -0.00015 0.00712
O3 -0.00132 0.00417 0.00506
O4 0.00243 -0.01028 -0.00009
O5 0.01193 0.00501 0.01702
O6 0.05602 -0.04431 -0.05642
O7 -0.00262 0.01079 -0.01212
O8 0.00339 0.04689 -0.02377
O9 -0.00104 0.00186 -0.01080
O10 0.00181 -0.00035 -0.00876
O11 0.00038 0.00105 0.00282
O12 -0.00310 -0.02524 0.02037
O13 0.00207 0.00198 0.00102
O14 0.00170 -0.00532 -0.00414
O15 -0.01639 0.01625 -0.01119
O16 -0.00495 0.08471 0.46403
O17 0.00251 -0.02418 -0.00028
O18 0.00269 0.00368 0.00102
O19 -0.00230 0.00089 0.00544
O20 -0.00130 0.00089 -0.00030
O21 0.00815 -0.00253 -0.00761
O22 0.00267 -0.00099 0.00355
O23 -0.00107 0.00152 -0.00570
O24 -0.01308 -0.01772 -0.03645
O25 -0.04095 -0.01102 -0.02007
O26 0.00187 -0.00220 0.01320
O27 0.00141 0.00248 0.00587
O28 -0.00068 0.00202 -0.00480
Sr1 0.00323 0.00482 0.01983
Sr2 -0.00063 -0.00035 0.00397
Sr3 0.00952 -0.00370 -0.00781
Mo1 -0.00594 0.00735 -0.02731
Mo2 -0.01884 -0.03687 -0.30902
Mo3 -0.02893 0.00581 0.02258
Mo4 -0.00340 0.00846 -0.00333
Mo5 0.04772 0.02165 -0.04462
Mo6 0.01739 -0.00663 -0.02443
Mo7 0.00812 -0.02100 0.02128
Sn1 -0.00166 -0.00050 0.00896
Sn2 -0.00035 0.00075 -0.01161

O17 moved by 0.01500 0.00000 0.00000; energy -73428.530365
O1 0.00115 0.00043 -0.00012
O2 0.00938 -0.00273 0.00210
O3 0.00319 0.00256 0.00050
O4 0.00173 -0.00143 -0.00025
O5 0.00564 0.00592 -0.00023
O6 -0.00312 0.00900 -0.00899
O7 0.00005 0.00141 0.00053
O8 0.00358 0.01357 0.00188
O9 0.00000 -0.00013 -0.00057
O10 0.00140 -0.00062 -0.00150
O11 0.00239 -0.01366 -0.01047
O12 -0.01264 0.00007 -0.01745
O13 0.00104 -0.00083 0.00083
O14 0.00027 -0.00062 0.00039
O15 0.00135 0.00471 0.00100
O16 -0.00328 -0.00343 -0.00135
O17 -0.13416 -0.15061 -0.04869
O18 0.00282 -0.00067 -0.00330
O19 0.03092 0.01625 -0.00123
O20 0.00185 0.00085 0.00241
O21 0.00067 -0.00041 -0.00029
O22 0.00288 -0.00047 0.00038
O23 -0.00070 0.00090 -0.00097
O24 -0.00137 0.00168 -0.00017
O25 0.00229 -0.00627 0.00372
O26 0.00093 -0.00095 0.00034
O27 0.00439 0.00270 0.01654
O28 -0.00470 0.00092 0.00125
Sr1 0.00120 0.00195 -0.00113
Sr2 0.00120 0.00427 -0.00475
Sr3 -0.00033 -0.00063 0.00056
Mo1 0.09550 0.15221 0.06432
Mo2 0.01927 -0.02548 0.00415
Mo3 -0.00222 0.00104 0.00031
Mo4 -0.00582 0.00337 0.00661
Mo5 0.00193 -0.00908 0.00155
Mo6 -0.00958 -0.00108 -0.00105
Mo7 0.00102 -0.00869 -0.00684
Sn1 -0.00116 0.00047 0.00398
Sn2 -0.01895 0.00350 -0.00400

O17 moved by -0.01500 0.00000 0.00000; energy -73428.530369
O1 0.00030 -0.00060 0.00007
O2 -0.01127 0.00232 -0.00275
O3 -0.00265 -0.00343 -0.00003
O4 0.00064 0.00026 0.00059
O5 -0.00636 -0.00664 0.00065
O6 0.00261 -0.01023 0.00992
O7 -0.00052 0.00190 -0.00205
O8 -0.00300 -0.01417 -0.00278
O9 -0.00061 0.00025 -0.00023
O10 0.00053 -0.00005 -0.00063
O11 -0.00312 0.01452 0.01064
O12 0.01162 -0.00109 0.01509
O13 -0.00057 0.00099 0.00137
O14 -0.00004 0.00009 0.00103
O15 -0.00051 -0.00514 -0.00226
O16 0.00233 0.00224 0.00108
O17 0.13271 0.15266 0.04830
O18 -0.00314 -0.00084 0.00378
O19 -0.03098 -0.01683 0.00111
O20 -0.00284 -0.00015 0.00052
O21 -0.00150 -0.00007 0.00049
O22 -0.00193 0.00062 0.00046
O23 -0.00111 -0.00202 -0.00195
O24 0.00051 -0.00129 -0.00084
O25 -0.00381 0.00641 -0.00401
O26 -0.00052 0.00050 -0.00040
O27 -0.00384 -0.00096 -0.01251
O28 0.00057 -0.00070 0.00048
Sr1 -0.00120 -0.00039 0.00034
Sr2 -0.00145 -0.00271 0.00605
Sr3 0.00040 -0.00061 0.00058
Mo1 -0.09166 -0.15218 -0.06384
Mo2 -0.01675 0.02738 -0.00137
Mo3 0.00291 0.00010 -0.00360
Mo4 0.00691 0.00074 -0.00115
Mo5 -0.00223 0.00992 0.00140
Mo6 0.00858 0.00057 -0.00259
Mo7 0.00350 0.00236 0.00327
Sn1 0.00169 -0.00010 -0.00288
Sn2 0.01578 -0.00365 -0.00132

O17 moved by 0.00213 0.01485 0.00000; energy -73428.527392
O1 0.00219 0.00427 -0.00138
O2 0.00347 -0.00329 -0.00477
O3 0.00219 0.00864 0.00092
O4 0.00176 -0.00072 -0.00084
O5 0.01225 0.00995 0.00067
O6 0.00697 0.01252 -0.02627
O7 0.00050 0.00216 0.00172
O8 0.01135 0.06586 -0.00528
O9 0.00066 0.00016 -0.00225
O10 0.00112 -0.00086 -0.00146
O11 -0.02046 0.00656 0.01166
O12 -0.01163 0.04472 -0.03788
O13 0.00053 0.00326 -0.00065
O14 -0.00020 -0.00497 0.00078
O15 0.00321 0.00677 0.00237
O16 -0.00064 0.03367 0.01429
O17 -0.16157 -0.50659 -0.13264
O18 -0.00563 -0.00483 0.00193
O19 0.04567 -0.00327 -0.00885
O20 -0.00032 0.00253 0.00445
O21 0.00133 -0.00041 -0.00031
O22 0.00207 -0.00485 0.00080
O23 0.00006 0.00387 -0.00148
O24 -0.00077 0.00402 -0.00010
O25 -0.01219 0.00989 -0.00853
O26 0.00019 -0.00181 0.00088
O27 0.01133 -0.00309 0.03711
O28 -0.00340 0.00247 0.00172
Sr1 0.00237 0.00517 0.00264
Sr2 0.00115 0.00954 0.00085
Sr3 0.00198 -0.00163 -0.00292
Mo1 0.13883 0.42797 0.12051
Mo2 -0.00277 -0.08614 0.02980
Mo3 -0.00878 0.00458 0.00451
Mo4 0.00078 0.00824 0.01381
Mo5 -0.00945 -0.02913 -0.00049
Mo6 -0.00201 -0.00417 -0.00046
Mo7 0.00023 -0.02196 -0.00557
Sn1 0.00095 -0.00288 -0.00515
Sn2 -0.01335 0.00375 -0.00415

O17 moved by -0.00213 -0.01485 0.00000; energy -73428.527221
O1 -0.00066 -0.00445 0.00135
O2 -0.00584 0.00296 0.00400
O3 -0.00165 -0.00941 -0.00043
O4 0.00058 -0.00035 0.00115
O5 -0.01267 -0.01060 -0.00025
O6 -0.00720 -0.01402 0.02673
O7 -0.00099 0.00116 -0.00329
O8 -0.01070 -0.06585 0.00392
O9 -0.00127 -0.00001 0.00139
O10 0.00086 0.00015 -0.00080
O11 0.01994 -0.00524 -0.01123
O12 0.01109 -0.04674 0.03651
O13 -0.00007 -0.00303 0.00284
O14 0.00044 0.00439 0.00064
O15 -0.00238 -0.00742 -0.00363
O16 -0.00059 -0.03413 -0.01393
O17 0.17706 0.53930 0.14653
O18 0.00559 0.00327 -0.00168
O19 -0.04578 0.00377 0.00913
O20 -0.00076 -0.00183 -0.00152
O21 -0.00216 -0.00007 0.00050
O22 -0.00120 0.00491 0.00009
O23 -0.00190 -0.00497 -0.00150
O24 -0.00009 -0.00361 -0.00089
O25 0.01029 -0.00995 0.00819
O26 0.00022 0.00132 -0.00087
O27 -0.01087 0.00546 -0.03359
O28 -0.00064 -0.00226 -0.00003
Sr1 -0.00237 -0.00360 -0.00341
Sr2 -0.00134 -0.00817 0.00092
Sr3 -0.00187 0.00041 0.00403
Mo1 -0.15215 -0.46204 -0.13436
Mo2 0.00482 0.08929 -0.02759
Mo3 0.00936 -0.00338 -0.00777
Mo4 0.00031 -0.00415 -0.00831
Mo5 0.00897 0.03029 0.00325
Mo6 0.00110 0.00377 -0.00322
Mo7 0.00438 0.01564 0.00230
Sn1 -0.00041 0.00324 0.00622
Sn2 0.01053 -0.00407 -0.00138

O17 moved by 0.00182 0.00454 0.01418; energy -73428.529375
O1 0.00244 0.00206 -0.00079
O2 0.00538 -0.00281 -0.00387
O3 0.00145 0.00329 -0.00014
O4 0.00190 -0.00233 0.00017
O5 0.00475 0.00348 -0.00172
O6 -0.00287 -0.00935 0.00523
O7 0.00062 0.00095 0.00232
O8 0.00430 0.02073 -0.00282
O9 0.00055 -0.00105 0.00144
O10 -0.00040 0.00065 0.00287
O11 -0.01457 0.01092 0.00686
O12 -0.01635 0.00010 -0.03296
O13 -0.00018 0.00180 0.00016
O14 -0.00051 -0.00191 0.00162
O15 0.00328 0.00841 0.00232
O16 -0.00138 0.02063 0.00050
O17 -0.10534 -0.29174 -0.17257
O18 -0.01357 -0.00283 0.00758
O19 0.02041 -0.00314 -0.00788
O20 -0.00019 0.00124 0.00290
O21 -0.00003 -0.00042 0.00055
O22 0.00119 -0.00208 -0.00025
O23 0.00001 0.00266 -0.00067
O24 -0.00147 0.00196 0.00127
O25 -0.00032 -0.00133 -0.00173
O26 -0.00026 0.00049 -0.00194
O27 0.01138 0.00693 0.02805
O28 -0.00369 0.00135 0.00255
Sr1 0.00042 0.00308 -0.00242
Sr2 -0.00279 0.00861 -0.01161
Sr3 0.00092 -0.00133 -0.00156
Mo1 0.11490 0.28119 0.14516
Mo2 0.00057 -0.03507 0.03637
Mo3 -0.00021 0.00197 -0.00213
Mo4 0.00457 0.00601 0.00647
Mo5 -0.00480 -0.01654 0.00191
Mo6 -0.00376 -0.00280 0.00296
Mo7 -0.00097 -0.01456 -0.00897
Sn1 0.00193 -0.00189 -0.00628
Sn2 -0.00728 0.00267 0.00105

O17 moved by -0.00182 -0.00454 -0.01418; energy -73428.529365
O1 -0.00094 -0.00226 0.00074
O2 -0.00748 0.00246 0.00307
O3 -0.00089 -0.00415 0.00061
O4 0.00046 0.00118 0.00016
O5 -0.00556 -0.00435 0.00211
O6 0.00255 0.00817 -0.00440
O7 -0.00111 0.00236 -0.00386
O8 -0.00376 -0.02167 0.00188
O9 -0.00114 0.00113 -0.00219
O10 0.00233 -0.00132 -0.00500
O11 0.01408 -0.01005 -0.00660
O12 0.01567 -0.00103 0.03093
O13 0.00067 -0.00164 0.00206
O14 0.00076 0.00140 -0.00019
O15 -0.00236 -0.00873 -0.00351
O16 0.00027 -0.02154 -0.00076
O17 0.11081 0.30499 0.17205
O18 0.01308 0.00130 -0.00706
O19 -0.01987 0.00334 0.00795
O20 -0.00083 -0.00054 0.00007
O21 -0.00081 -0.00007 -0.00034
O22 -0.00029 0.00222 0.00113
O23 -0.00185 -0.00382 -0.00224
O24 0.00060 -0.00158 -0.00226
O25 -0.00112 0.00124 0.00161
O26 0.00065 -0.00091 0.00185
O27 -0.01110 -0.00538 -0.02456
O28 -0.00040 -0.00113 -0.00080
Sr1 -0.00043 -0.00155 0.00158
Sr2 0.00251 -0.00704 0.01296
Sr3 -0.00084 0.00010 0.00272
Mo1 -0.11879 -0.29364 -0.14493
Mo2 0.00197 0.03765 -0.03349
Mo3 0.00091 -0.00081 -0.00128
Mo4 -0.00339 -0.00190 -0.00095
Mo5 0.00451 0.01745 0.00114
Mo6 0.00281 0.00235 -0.00658
Mo7 0.00557 0.00837 0.00547
Sn1 -0.00140 0.00228 0.00737
Sn2 0.00416 -0.00289 -0.00645

O18 moved by 0.01500 0.00000 0.00000; energy -73428.527852
O1 0.00580 0.00155 0.00005
O2 0.03304 0.00532 0.04002
O3 -0.00011 0.00073 0.00140
O4 -0.01946 0.04875 -0.00603
O5 0.00431 -0.00152 -0.00139
O6 0.00247 -0.00124 -0.00155
O7 0.00019 0.00226 0.01290
O8 0.00043 -0.00083 -0.00009
O9 0.00386 -0.00350 0.00439
O10 0.02662 -0.00989 -0.04075
O11 0.00507 0.00086 0.00135
O12 0.00103 -0.00328 -0.00630
O13 0.00117 0.00067 0.00167
O14 0.00083 -0.00309 -0.00064
O15 0.00751 0.00709 -0.00236
O16 0.00216 0.00341 -0.00471
O17 0.00313 -0.00618 -0.01316
O18 -0.46400 -0.16711 0.00722
O19 -0.01596 0.00308 0.00850
O20 -0.00516 0.00005 0.00125
O21 0.00076 0.00100 -0.00158
O22 0.00047 -0.00086 0.00301
O23 -0.00270 -0.00041 0.00183
O24 -0.00443 0.00101 -0.00010
O25 -0.00361 0.00023 -0.00010
O26 0.00924 -0.01515 0.01744
O27 0.00014 0.00230 0.00345
O28 0.00719 -0.00027 0.00073
Sr1 0.00073 0.00032 0.00005
Sr2 -0.00063 -0.00153 0.00324
Sr3 0.00887 -0.02148 -0.00100
Mo1 0.00798 0.00900 0.00931
Mo2 -0.00130 0.00018 0.00778
Mo3 -0.00555 0.00235 -0.00276
Mo4 0.39903 0.15055 -0.02405
Mo5 -0.00662 -0.00497 0.00226
Mo6 -0.00216 0.00195 -0.00679
Mo7 0.00152 -0.00051 -0.01106
Sn1 -0.00588 0.00406 0.01649
Sn2 0.00401 -0.00494 -0.01990

O18 moved by -0.01500 0.00000 0.00000; energy -73428.527716
O1 -0.00428 -0.00179 -0.00011
O2 -0.03562 -0.00566 -0.04155
O3 0.00065 -0.00166 -0.00095
O4 0.02300 -0.05115 0.00663
O5 -0.00504 0.00064 0.00177
O6 -0.00286 0.00001 0.00251
O7 -0.00082 0.00107 -0.01462
O8 0.00008 0.00005 -0.00088
O9 -0.00444 0.00353 -0.00507
O10 -0.02490 0.00958 0.03946
O11 -0.00582 0.00011 -0.00107
O12 -0.00202 0.00208 0.00380
O13 -0.00066 -0.00051 0.00061
O14 -0.00059 0.00257 0.00207
O15 -0.00660 -0.00745 0.00106
O16 -0.00328 -0.00461 0.00449
O17 -0.00282 0.00602 0.01189
O18 0.49192 0.18313 -0.00748
O19 0.01663 -0.00290 -0.00828
O20 0.00419 0.00065 0.00172
O21 -0.00155 -0.00151 0.00175
O22 0.00047 0.00105 -0.00211
O23 0.00080 -0.00072 -0.00483
O24 0.00361 -0.00069 -0.00090
O25 0.00212 -0.00022 -0.00005
O26 -0.00868 0.01476 -0.01745
O27 0.00036 -0.00054 0.00059
O28 -0.01142 0.00051 0.00105
Sr1 -0.00071 0.00125 -0.00086
Sr2 0.00218 0.00218 -0.00162
Sr3 -0.00872 0.02088 0.00221
Mo1 -0.00604 -0.00728 -0.00801
Mo2 0.00379 0.00195 -0.00515
Mo3 0.00613 -0.00116 -0.00063
Mo4 -0.42868 -0.16305 0.02949
Mo5 0.00629 0.00588 0.00078
Mo6 0.00107 -0.00227 0.00290
Mo7 0.00321 -0.00586 0.00772
Sn1 0.00640 -0.00368 -0.01551
Sn2 -0.00732 0.00481 0.01466

O18 moved by 0.00213 0.01485 0.00000; energy -73428.529623
O1 0.00050 0.00288 -0.00021
O2 0.02019 0.00353 0.03202
O3 0.00112 0.00520 0.00127
O4 0.02673 0.03932 -0.00373
O5 -0.00152 0.00007 0.00057
O6 0.00177 -0.00195 -0.00160
O7 0.00400 0.00066 0.01796
O8 0.00043 0.00180 -0.00097
O9 0.00022 0.00043 -0.00103
O10 0.00720 -0.01838 -0.02651
O11 0.00134 0.00164 0.00246
O12 -0.00028 0.00058 -0.00025
O13 -0.00076 0.00145 -0.00255
O14 0.00021 -0.00267 0.00025
O15 0.00421 0.00120 -0.00066
O16 0.00492 0.00433 -0.00745
O17 0.00065 -0.00502 -0.00316
O18 -0.23549 -0.19997 0.00809
O19 -0.00519 0.00394 0.01347
O20 -0.00294 0.00053 0.00166
O21 -0.00089 0.00116 0.00099
O22 -0.00008 -0.00370 0.00129
O23 -0.00351 -0.00316 -0.00530
O24 -0.00146 0.00241 0.00038
O25 -0.00126 -0.00009 -0.00106
O26 -0.01775 0.00627 -0.01611
O27 0.00105 0.00195 0.00594
O28 0.00333 -0.00019 -0.00031
Sr1 0.00013 0.00011 0.00018
Sr2 -0.01715 0.01035 -0.00045
Sr3 0.00038 -0.00950 -0.00100
Mo1 0.00619 0.00512 -0.00285
Mo2 -0.00130 0.00177 0.01000
Mo3 -0.00022 0.00154 -0.00083
Mo4 0.20331 0.15594 -0.01298
Mo5 -0.00327 -0.00621 -0.00039
Mo6 0.00611 -0.00507 0.00737
Mo7 0.00137 0.00502 -0.00870
Sn1 -0.00305 0.00110 0.00983
Sn2 0.00077 -0.00440 -0.01560

O18 moved by -0.00213 -0.01485 0.00000; energy -73428.529634
O1 0.00087 -0.00305 0.00012
O2 -0.02244 -0.00400 -0.03290
O3 -0.00058 -0.00604 -0.00080
O4 -0.02520 -0.04110 0.00418
O5 0.00072 -0.00092 -0.00014
O6 -0.00213 0.00068 0.00250
O7 -0.00443 0.00261 -0.01930
O8 0.00010 -0.00255 -0.00002
O9 -0.00083 -0.00029 0.00020
O10 -0.00511 0.01788 0.02453
O11 -0.00207 -0.00064 -0.00215
O12 -0.00070 -0.00174 -0.00213
O13 0.00123 -0.00126 0.00477
O14 0.00003 0.00213 0.00118
O15 -0.00335 -0.00172 -0.00061
O16 -0.00584 -0.00539 0.00704
O17 -0.00037 0.00484 0.00213
O18 0.24653 0.19934 -0.00791
O19 0.00578 -0.00391 -0.01359
O20 0.00193 0.00017 0.00129
O21 0.00004 -0.00162 -0.00073
O22 0.00100 0.00381 -0.00039
O23 0.00163 0.00198 0.00223
O24 0.00061 -0.00196 -0.00138
O25 -0.00023 0.00009 0.00088
O26 0.01813 -0.00695 0.01614
O27 -0.00050 -0.00017 -0.00187
O28 -0.00743 0.00040 0.00201
Sr1 -0.00012 0.00144 -0.00096
Sr2 0.01722 -0.00876 0.00178
Sr3 -0.00059 0.00940 0.00228
Mo1 -0.00451 -0.00339 0.00400
Mo2 0.00371 0.00039 -0.00719
Mo3 0.00090 -0.00040 -0.00251
Mo4 -0.21284 -0.15331 0.01831
Mo5 0.00293 0.00711 0.00331
Mo6 -0.00697 0.00464 -0.01108
Mo7 0.00324 -0.01122 0.00530
Sn1 0.00358 -0.00070 -0.00868
Sn2 -0.00393 0.00418 0.01016

O18 moved by 0.00182 0.00454 0.01418; energy -73428.530550
O1 0.00068 0.00064 -0.00062
O2 0.00448 0.00117 -0.00233
O3 0.00038 -0.00016 0.00044
O4 0.00123 0.01531 -0.00671
O5 0.00214 -0.00101 -0.00094
O6 0.00013 -0.00083 0.00125
O7 0.00426 0.00541 0.01931
O8 0.00064 -0.00012 0.00163
O9 0.00089 -0.00106 0.00099
O10 -0.01409 -0.01428 -0.01287
O11 -0.00160 0.00119 0.00204
O12 -0.00181 0.00076 -0.00256
O13 0.00125 -0.00050 0.00374
O14 0.00027 -0.00057 0.00097
O15 0.00269 0.00313 -0.00203
O16 0.00012 -0.00065 -0.00278
O17 -0.00274 0.00015 0.00462
O18 -0.10467 -0.06940 -0.07992
O19 0.00044 0.01143 0.01993
O20 -0.00329 0.00147 0.00489
O21 -0.00106 0.00067 0.00055
O22 0.00113 -0.00025 0.00200
O23 -0.00022 0.00041 0.00327
O24 -0.00067 0.00058 -0.00116
O25 -0.00187 -0.00033 0.00063
O26 0.01272 -0.01390 0.00845
O27 0.00242 0.00294 0.01001
O28 0.00200 0.00026 0.00197
Sr1 -0.00034 0.00103 -0.00155
Sr2 -0.00168 0.00259 0.00474
Sr3 0.00123 -0.00572 0.00386
Mo1 0.00902 0.00028 -0.00591
Mo2 0.00092 0.00315 0.00143
Mo3 -0.00051 0.00049 -0.00449
Mo4 0.09862 0.05978 0.05050
Mo5 -0.00150 -0.00327 0.00498
Mo6 -0.00437 0.00310 -0.00712
Mo7 -0.00091 -0.00379 -0.01405
Sn1 -0.00129 0.00062 -0.00016
Sn2 -0.00505 -0.00073 -0.00699

O18 moved by -0.00182 -0.00454 -0.01418; energy -73428.530559
O1 0.00080 -0.00081 0.00057
O2 -0.00644 -0.00145 0.00214
O3 0.00015 -0.00070 0.00004
O4 0.00115 -0.01620 0.00708
O5 -0.00294 0.00015 0.00138
O6 -0.00050 -0.00042 -0.00033
O7 -0.00462 -0.00181 -0.02029
O8 -0.00010 -0.00072 -0.00257
O9 -0.00149 0.00118 -0.00181
O10 0.01582 0.01358 0.01075
O11 0.00094 -0.00018 -0.00171
O12 0.00086 -0.00201 0.00019
O13 -0.00077 0.00067 -0.00151
O14 -0.00002 0.00005 0.00045
O15 -0.00183 -0.00360 0.00074
O16 -0.00116 -0.00054 0.00259
O17 0.00318 -0.00029 -0.00590
O18 0.10344 0.06680 0.07910
O19 -0.00003 -0.01187 -0.02064
O20 0.00224 -0.00077 -0.00195
O21 0.00022 -0.00115 -0.00035
O22 -0.00022 0.00037 -0.00109
O23 -0.00162 -0.00158 -0.00614
O24 -0.00020 -0.00018 0.00014
O25 0.00039 0.00034 -0.00079
O26 -0.01244 0.01360 -0.00843
O27 -0.00184 -0.00115 -0.00593
O28 -0.00604 -0.00005 -0.00027
Sr1 0.00034 0.00053 0.00079
Sr2 0.00123 -0.00100 -0.00348
Sr3 -0.00114 0.00456 -0.00269
Mo1 -0.00749 0.00145 0.00708
Mo2 0.00151 -0.00101 0.00118
Mo3 0.00114 0.00066 0.00117
Mo4 -0.09645 -0.05487 -0.04416
Mo5 0.00114 0.00419 -0.00207
Mo6 0.00349 -0.00357 0.00342
Mo7 0.00548 -0.00246 0.01061
Sn1 0.00182 -0.00023 0.00130
Sn2 0.00202 0.00047 0.00141

O19 moved by 0.01500 0.00000 0.00000; energy -73428.528373
O1 0.00646 -0.00132 0.00169
O2 0.04282 -0.01196 -0.04339
O3 0.01288 0.02199 0.00546
O4 0.00015 0.00346 -0.00865
O5 0.01379 -0.00401 -0.00454
O6 0.00460 0.00047 -0.00379
O7 -0.00352 0.00197 -0.00403
O8 -0.00196 -0.01107 -0.00474
O9 0.00327 -0.00169 0.00006
O10 0.00632 -0.00692 -0.01687
O11 0.04463 -0.01008 -0.02254
O12 0.03813 -0.03267 0.02591
O13 0.00287 -0.00497 0.00452
O14 0.00376 0.00167 -0.00115
O15 0.00180 -0.00645 -0.00018
O16 -0.00181 0.00177 0.00204
O17 0.03148 0.04243 0.00340
O18 -0.01649 -0.00406 0.00333
O19 -0.40053 -0.00005 0.01430
O20 0.00223 0.00550 0.01724
O21 -0.00042 0.00040 -0.00021
O22 0.01175 -0.01595 0.01509
O23 -0.00453 -0.00474 -0.00262
O24 -0.00070 -0.00257 0.00191
O25 -0.00910 0.00089 -0.00032
O26 0.00243 -0.01022 0.00241
O27 -0.00873 -0.00375 -0.04850
O28 0.00118 -0.00432 -0.00462
Sr1 0.00140 -0.00364 0.00375
Sr2 -0.00736 -0.00259 -0.00523
Sr3 0.00246 -0.00175 0.00207
Mo1 0.15879 -0.00782 -0.02120
Mo2 0.00314 -0.01087 0.00735
Mo3 -0.01167 0.00213 -0.00894
Mo4 0.02408 0.02862 0.05790
Mo5 -0.00858 0.02251 -0.00440
Mo6 -0.01040 0.00573 -0.00874
Mo7 0.02537 0.01784 0.01198
Sn1 -0.01342 0.00668 0.01839
Sn2 0.05342 -0.00061 0.01587

O19 moved by -0.01500 0.00000 0.00000; energy -73428.528390
O1 -0.00489 0.00108 -0.00169
O2 -0.04586 0.01195 0.04370
O3 -0.01227 -0.02307 -0.00497
O4 0.00237 -0.00462 0.00872
O5 -0.01445 0.00310 0.00488
O6 -0.00496 -0.00164 0.00467
O7 0.00299 0.00133 0.00244
O8 0.00234 0.01050 0.00380
O9 -0.00385 0.00181 -0.00085
O10 -0.00420 0.00615 0.01447
O11 -0.04429 0.01084 0.02243
O12 -0.03815 0.03019 -0.02733
O13 -0.00237 0.00512 -0.00231
O14 -0.00348 -0.00220 0.00254
O15 -0.00096 0.00587 -0.00107
O16 0.00069 -0.00289 -0.00230
O17 -0.03042 -0.04110 -0.00450
O18 0.01610 0.00235 -0.00339
O19 0.39609 0.00207 -0.00364
O20 -0.00303 -0.00479 -0.01422
O21 -0.00040 -0.00088 0.00038
O22 -0.01077 0.01621 -0.01429
O23 0.00263 0.00356 -0.00032
O24 -0.00021 0.00291 -0.00282
O25 0.00752 -0.00089 0.00014
O26 -0.00193 0.00963 -0.00237
O27 0.00868 0.00558 0.05163
O28 -0.00525 0.00449 0.00628
Sr1 -0.00136 0.00514 -0.00452
Sr2 0.00706 0.00405 0.00636
Sr3 -0.00237 0.00051 -0.00090
Mo1 -0.14004 0.00825 0.01667
Mo2 -0.00053 0.01245 -0.00441
Mo3 0.01223 -0.00098 0.00561
Mo4 -0.02436 -0.02406 -0.05152
Mo5 0.00821 -0.02111 0.00717
Mo6 0.00927 -0.00604 0.00501
Mo7 -0.02048 -0.02388 -0.01538
Sn1 0.01376 -0.00623 -0.01701
Sn2 -0.06905 -0.00077 -0.02705

O19 moved by 0.00213 0.01485 0.00000; energy -73428.530752
O1 0.00084 0.00007 -0.00016
O2 -0.00307 -0.00673 -0.00245
O3 0.01326 0.01777 0.00406
O4 0.00329 -0.00506 -0.00731
O5 -0.00003 -0.00009 -0.00018
O6 -0.00179 0.00160 0.00187
O7 -0.00063 0.00129 -0.00044
O8 -0.00507 0.01324 0.00535
O9 -0.00061 0.00013 -0.00022
O10 -0.00059 -0.00027 0.00169
O11 0.00660 -0.00071 -0.00324
O12 -0.01104 -0.00542 0.00112
O13 0.00046 0.00074 0.00121
O14 0.00050 0.00017 0.00063
O15 0.00044 0.00003 -0.00092
O16 -0.00126 0.00022 -0.00082
O17 0.02111 -0.00008 -0.00366
O18 0.00051 0.00229 0.01149
O19 -0.05689 -0.07492 -0.00635
O20 0.00162 0.00166 0.00779
O21 -0.00043 -0.00020 -0.00013
O22 -0.00250 0.00500 -0.00110
O23 -0.00134 -0.00130 -0.00106
O24 -0.00040 -0.00030 -0.00065
O25 0.00141 0.00246 0.00052
O26 -0.00525 0.01109 -0.00308
O27 0.00017 -0.00691 -0.00795
O28 -0.00279 -0.00087 0.00048
Sr1 -0.00029 -0.00009 0.00016
Sr2 -0.00099 0.00120 0.00029
Sr3 -0.00020 -0.00248 0.00173
Mo1 0.01252 0.04317 0.00039
Mo2 0.00048 -0.01261 0.00341
Mo3 0.00157 -0.00039 -0.00123
Mo4 0.01192 0.01868 -0.00722
Mo5 0.00060 0.00050 0.00252
Mo6 -0.00299 -0.01637 -0.00045
Mo7 0.00739 0.00193 -0.00310
Sn1 -0.00221 0.00073 0.00066
Sn2 0.01568 0.01082 0.00635

O19 moved by -0.00213 -0.01485 0.00000; energy -73428.530753
O1 0.00061 -0.00023 0.00010
O2 0.00106 0.00632 0.00160
O3 -0.01305 -0.01898 -0.00368
O4 -0.00093 0.00398 0.00767
O5 -0.00086 -0.00074 0.00065
O6 0.00143 -0.00289 -0.00098
O7 0.00016 0.00203 -0.00108
O8 0.00572 -0.01418 -0.00648
O9 -0.00001 0.00000 -0.00060
O10 0.00249 -0.00041 -0.00388
O11 -0.00747 0.00177 0.00366
O12 0.00995 0.00438 -0.00360
O13 0.00000 -0.00053 0.00095
O14 -0.00027 -0.00073 0.00079
O15 0.00040 -0.00051 -0.00035
O16 0.00025 -0.00139 0.00061
O17 -0.02041 -0.00020 0.00245
O18 -0.00079 -0.00379 -0.01084
O19 0.05820 0.07440 0.00560
O20 -0.00266 -0.00097 -0.00495
O21 -0.00039 -0.00029 0.00033
O22 0.00332 -0.00487 0.00188
O23 -0.00048 0.00020 -0.00187
O24 -0.00046 0.00071 -0.00037
O25 -0.00284 -0.00243 -0.00070
O26 0.00550 -0.01127 0.00307
O27 0.00031 0.00867 0.01225
O28 -0.00132 0.00111 0.00125
Sr1 0.00030 0.00168 -0.00094
Sr2 0.00068 0.00035 0.00102
Sr3 0.00028 0.00124 -0.00064
Mo1 -0.01218 -0.04139 0.00131
Mo2 0.00191 0.01481 -0.00074
Mo3 -0.00091 0.00157 -0.00203
Mo4 -0.01055 -0.01439 0.01280
Mo5 -0.00095 0.00032 0.00038
Mo6 0.00224 0.01596 -0.00307
Mo7 -0.00292 -0.00839 -0.00042
Sn1 0.00277 -0.00039 0.00041
Sn2 -0.01815 -0.01057 -0.01156

O19 moved by 0.00182 0.00454 0.01418; energy -73428.530305
O1 -0.00042 -0.00054 -0.00023
O2 -0.02194 0.00010 -0.00067
O3 0.00570 0.00650 -0.00073
O4 -0.00306 -0.00516 0.01458
O5 -0.00146 -0.00077 -0.00128
O6 -0.00109 0.00017 0.00138
O7 0.00058 0.00026 0.00350
O8 -0.00457 0.01442 0.00251
O9 -0.00037 -0.00068 0.00116
O10 -0.00843 0.00764 0.02152
O11 0.00453 -0.00037 -0.00290
O12 0.00909 -0.00179 -0.00916
O13 0.00024 0.00007 0.00107
O14 -0.00024 0.00058 0.00199
O15 -0.00006 0.00129 -0.00102
O16 -0.00053 -0.00145 -0.00524
O17 0.00777 -0.00533 -0.00634
O18 0.00685 0.01190 0.01966
O19 -0.03807 -0.03009 -0.13546
O20 0.00746 0.00556 0.01397
O21 -0.00105 -0.00092 0.00206
O22 0.00395 -0.00533 0.00153
O23 -0.00066 0.00330 0.00102
O24 0.00008 -0.00056 0.00061
O25 0.00059 -0.00005 -0.00055
O26 -0.00437 0.00998 -0.00665
O27 -0.01792 0.00293 0.03781
O28 -0.00908 0.00353 0.00517
Sr1 -0.00011 0.00337 -0.00422
Sr2 -0.00084 0.00162 -0.00207
Sr3 -0.00042 -0.00030 -0.00021
Mo1 -0.02688 0.01530 0.05154
Mo2 0.00152 -0.00540 0.00853
Mo3 0.00126 0.00192 -0.00626
Mo4 0.03029 -0.01651 -0.03431
Mo5 0.00133 0.00056 0.00376
Mo6 0.00045 -0.00468 0.00719
Mo7 0.00293 -0.01779 -0.01769
Sn1 -0.00077 -0.00198 -0.00901
Sn2 0.05771 0.00870 0.04343

O19 moved by -0.00182 -0.00454 -0.01418; energy -73428.530309
O1 0.00186 0.00037 0.00016
O2 0.01971 -0.00053 -0.00033
O3 -0.00519 -0.00739 0.00124
O4 0.00528 0.00378 -0.01386
O5 0.00060 -0.00008 0.00172
O6 0.00070 -0.00144 -0.00042
O7 -0.00105 0.00306 -0.00502
O8 0.00521 -0.01537 -0.00350
O9 -0.00024 0.00079 -0.00197
O10 0.01014 -0.00814 -0.02322
O11 -0.00564 0.00156 0.00356
O12 -0.01012 0.00061 0.00654
O13 0.00023 0.00011 0.00118
O14 0.00048 -0.00107 -0.00053
O15 0.00090 -0.00174 -0.00028
O16 -0.00049 0.00029 0.00499
O17 -0.00755 0.00496 0.00506
O18 -0.00688 -0.01304 -0.01868
O19 0.04246 0.02963 0.13423
O20 -0.00870 -0.00496 -0.01127
O21 0.00020 0.00044 -0.00184
O22 -0.00306 0.00550 -0.00061
O23 -0.00114 -0.00444 -0.00395
O24 -0.00090 0.00094 -0.00166
O25 -0.00204 0.00004 0.00039
O26 0.00471 -0.01031 0.00653
O27 0.01911 -0.00102 -0.03449
O28 0.00501 -0.00335 -0.00344
Sr1 0.00011 -0.00181 0.00341
Sr2 0.00053 -0.00005 0.00343
Sr3 0.00051 -0.00094 0.00138
Mo1 0.02762 -0.01345 -0.04953
Mo2 0.00091 0.00765 -0.00591
Mo3 -0.00059 -0.00077 0.00289
Mo4 -0.02888 0.02070 0.04045
Mo5 -0.00168 0.00026 -0.00076
Mo6 -0.00132 0.00417 -0.01083
Mo7 0.00157 0.01154 0.01420
Sn1 0.00139 0.00230 0.00981
Sn2 -0.06373 -0.00881 -0.04905

O20 moved by 0.01500 0.00000 0.00000; energy -73428.529424
O1 0.00282 0.00042 0.00011
O2 -0.00171 -0.00042 -0.00391
O3 -0.00076 0.00863 -0.00624
O4 0.00039 0.00126 -0.00011
O5 0.00582 -0.00168 -0.00281
O6 0.00544 -0.00345 -0.00307
O7 0.00791 0.01657 -0.02608
O8 0.01394 -0.01607 0.01366
O9 0.00564 -0.00692 0.00383
O10 0.00051 0.00294 0.00894
O11 0.05882 -0.00888 -0.02333
O12 0.00325 -0.00379 -0.00132
O13 0.00865 0.01831 -0.00125
O14 0.01171 -0.02725 0.00713
O15 0.00205 0.00112 -0.00259
O16 -0.00012 -0.00074 0.00069
O17 0.00251 -0.00018 -0.00049
O18 -0.00489 -0.00258 -0.00157
O19 0.00260 0.00174 0.00755
O20 -0.25810 0.00860 0.05531
O21 -0.00824 0.00199 0.00396
O22 -0.00210 -0.00509 -0.00271
O23 0.00501 -0.02284 -0.01528
O24 0.00157 -0.00057 -0.00276
O25 -0.00575 -0.00014 0.00055
O26 -0.00166 0.00251 -0.00438
O27 0.03858 0.01491 0.03183
O28 0.05173 -0.00240 0.00385
Sr1 -0.00255 0.00039 -0.00089
Sr2 -0.00358 0.00324 0.00517
Sr3 0.00448 -0.00322 0.00434
Mo1 -0.03688 0.01029 -0.02011
Mo2 -0.00109 0.01521 -0.00228
Mo3 0.00256 0.01393 -0.00760
Mo4 0.01055 -0.00049 0.00140
Mo5 -0.00545 0.00068 0.00519
Mo6 0.00247 -0.00662 0.00899
Mo7 0.00239 -0.01447 -0.03129
Sn1 0.05383 0.00971 0.00648
Sn2 0.02766 -0.00465 -0.00892

O20 moved by -0.01500 0.00000 0.00000; energy -73428.529419
O1 -0.00130 -0.00060 -0.00018
O2 -0.00041 0.00007 0.00306
O3 0.00154 -0.00904 0.00646
O4 0.00196 -0.00238 0.00042
O5 -0.00645 0.00078 0.00314
O6 -0.00573 0.00218 0.00399
O7 -0.00846 -0.01264 0.02381
O8 -0.01319 0.01500 -0.01435
O9 -0.00615 0.00695 -0.00459
O10 0.00147 -0.00360 -0.01108
O11 -0.06031 0.01010 0.02435
O12 -0.00421 0.00251 -0.00103
O13 -0.00806 -0.01830 0.00361
O14 -0.01150 0.02704 -0.00585
O15 -0.00117 -0.00156 0.00126
O16 -0.00091 -0.00042 -0.00095
O17 -0.00219 0.00005 -0.00063
O18 0.00446 0.00101 0.00193
O19 -0.00265 -0.00182 -0.00772
O20 0.26104 -0.00459 -0.04562
O21 0.00736 -0.00248 -0.00370
O22 0.00315 0.00477 0.00356
O23 -0.00689 0.02091 0.01206
O24 -0.00237 0.00093 0.00168
O25 0.00413 0.00015 -0.00070
O26 0.00200 -0.00289 0.00420
O27 -0.03710 -0.01264 -0.02713
O28 -0.05461 0.00257 -0.00212
Sr1 0.00257 0.00121 0.00003
Sr2 0.00321 -0.00166 -0.00378
Sr3 -0.00429 0.00192 -0.00308
Mo1 0.03880 -0.00834 0.02094
Mo2 0.00356 -0.01297 0.00493
Mo3 -0.00214 -0.01264 0.00401
Mo4 -0.00919 0.00462 0.00419
Mo5 0.00499 0.00028 -0.00212
Mo6 -0.00347 0.00599 -0.01256
Mo7 0.00684 0.00664 0.02451
Sn1 -0.06333 -0.01194 -0.00967
Sn2 -0.03100 0.00481 0.00471

O20 moved by 0.00213 0.01485 0.00000; energy -73428.530555
O1 0.00100 -0.00036 -0.00006
O2 -0.00016 0.00073 0.00204
O3 0.00557 0.00879 -0.01067
O4 0.00110 0.00045 0.00062
O5 0.00015 0.00016 -0.00040
O6 -0.00011 0.00085 0.00049
O7 0.00714 -0.00415 -0.00624
O8 -0.00399 0.00079 -0.00349
O9 -0.00119 0.00244 -0.00112
O10 0.00021 0.00157 0.00740
O11 0.00105 -0.00487 -0.00214
O12 0.00111 -0.00303 0.00078
O13 0.01094 0.02184 -0.00327
O14 -0.00663 0.00708 -0.00329
O15 0.00054 -0.00082 -0.00052
O16 -0.00062 -0.00060 -0.00054
O17 0.00099 0.00199 -0.00037
O18 -0.00112 -0.00079 0.00110
O19 0.00580 0.00083 0.00574
O20 -0.03008 -0.10546 -0.04666
O21 -0.00132 0.00204 -0.00036
O22 -0.00351 0.02607 0.00631
O23 -0.01684 0.00285 0.01101
O24 -0.00045 0.00009 -0.00031
O25 -0.00087 0.00099 -0.00045
O26 -0.00045 0.00205 -0.00137
O27 0.01750 0.00201 0.00756
O28 -0.00605 0.00029 0.00112
Sr1 -0.00064 -0.00273 0.00084
Sr2 -0.00013 0.00039 -0.00114
Sr3 0.00026 -0.00041 0.00128
Mo1 -0.00828 0.00420 -0.00573
Mo2 0.00199 -0.00273 0.00333
Mo3 0.00108 -0.01821 -0.00078
Mo4 0.00305 -0.00144 -0.00432
Mo5 -0.00037 0.00252 0.00114
Mo6 -0.00460 -0.02004 0.00332
Mo7 0.00503 0.03309 0.00423
Sn1 0.02764 0.02209 0.01449
Sn2 -0.00476 0.01946 0.02042

O20 moved by -0.00213 -0.01485 0.00000; energy -73428.530546
O1 0.00045 0.00017 0.00001
O2 -0.00195 -0.00109 -0.00281
O3 -0.00503 -0.00960 0.01127
O4 0.00127 -0.00161 -0.00029
O5 -0.00101 -0.00099 0.00085
O6 -0.00030 -0.00209 0.00046
O7 -0.00770 0.00734 0.00483
O8 0.00446 -0.00146 0.00244
O9 0.00055 -0.00230 0.00029
O10 0.00169 -0.00224 -0.00964
O11 -0.00170 0.00583 0.00237
O12 -0.00207 0.00182 -0.00319
O13 -0.01079 -0.02208 0.00553
O14 0.00674 -0.00765 0.00465
O15 0.00028 0.00032 -0.00074
O16 -0.00042 -0.00056 0.00031
O17 -0.00066 -0.00218 -0.00078
O18 0.00080 -0.00073 -0.00068
O19 -0.00513 -0.00085 -0.00575
O20 0.03054 0.10613 0.04906
O21 0.00051 -0.00251 0.00051
O22 0.00428 -0.02542 -0.00526
O23 0.01529 -0.00404 -0.01416
O24 -0.00041 0.00029 -0.00069
O25 -0.00055 -0.00096 0.00028
O26 0.00086 -0.00250 0.00135
O27 -0.01675 -0.00026 -0.00348
O28 0.00166 -0.00005 0.00063
Sr1 0.00064 0.00431 -0.00160
Sr2 -0.00016 0.00113 0.00239
Sr3 -0.00019 -0.00081 -0.00018
Mo1 0.00983 -0.00234 0.00712
Mo2 0.00044 0.00474 -0.00063
Mo3 -0.00029 0.01943 -0.00242
Mo4 -0.00187 0.00560 0.00978
Mo5 0.00004 -0.00160 0.00175
Mo6 0.00364 0.01941 -0.00707
Mo7 -0.00064 -0.03935 -0.00757
Sn1 -0.02777 -0.02133 -0.01372
Sn2 0.00141 -0.01992 -0.02521

O20 moved by 0.00182 0.00454 0.01418; energy -73428.529620
O1 0.00041 -0.00041 0.00148
O2 0.00169 0.00121 0.00768
O3 -0.00965 -0.02506 0.01262
O4 0.00099 0.00147 0.00165
O5 -0.00404 0.00039 0.00187
O6 0.00104 -0.00148 -0.00444
O7 -0.01571 -0.00454 0.01184
O8 0.00393 -0.00473 -0.00286
O9 -0.00166 0.00133 -0.00071
O10 -0.00133 0.00677 0.02191
O11 -0.01868 -0.00153 -0.00116
O12 0.00188 -0.00317 0.00251
O13 0.00302 0.01409 -0.01140
O14 0.00414 -0.01444 -0.00234
O15 0.00003 -0.00264 0.00154
O16 -0.00066 -0.00029 0.00153
O17 0.00150 0.00328 -0.00008
O18 -0.00103 -0.00068 0.00373
O19 0.01731 0.00439 0.01190
O20 0.01976 -0.08567 -0.22470
O21 -0.00024 -0.00031 -0.00084
O22 -0.00478 0.02059 -0.00351
O23 -0.01905 0.01204 0.00967
O24 -0.00193 0.00086 0.00249
O25 0.00050 0.00010 -0.00214
O26 0.00145 -0.00146 0.00417
O27 0.00872 0.00017 -0.00795
O28 -0.02824 0.00142 -0.00156
Sr1 0.00049 -0.00123 0.00346
Sr2 0.00008 -0.00073 -0.00551
Sr3 -0.00131 0.00107 -0.00585
Mo1 -0.00881 0.00051 0.00317
Mo2 0.00115 0.00254 0.00470
Mo3 0.00518 0.00064 0.01142
Mo4 0.00486 -0.00416 -0.01900
Mo5 0.00152 0.00314 -0.00594
Mo6 0.00621 0.00405 0.00651
Mo7 0.01011 0.02071 0.05303
Sn1 0.04149 0.01847 0.04279
Sn2 -0.02035 0.03330 0.07834

O20 moved by -0.00182 -0.00454 -0.01418; energy -73428.529620
O1 0.00105 0.00022 -0.00153
O2 -0.00381 -0.00159 -0.00855
O3 0.01008 0.02377 -0.01194
O4 0.00138 -0.00265 -0.00131
O5 0.00319 -0.00124 -0.00144
O6 -0.00140 0.00023 0.00534
O7 0.01552 0.00800 -0.01342
O8 -0.00342 0.00398 0.00180
O9 0.00106 -0.00123 -0.00008
O10 0.00319 -0.00751 -0.02433
O11 0.01780 0.00241 0.00126
O12 -0.00282 0.00195 -0.00490
O13 -0.00251 -0.01383 0.01364
O14 -0.00388 0.01387 0.00380
O15 0.00080 0.00216 -0.00280
O16 -0.00038 -0.00087 -0.00179
O17 -0.00116 -0.00343 -0.00107
O18 0.00073 -0.00081 -0.00330
O19 -0.01620 -0.00430 -0.01169
O20 -0.01659 0.08329 0.21893
O21 -0.00058 -0.00019 0.00105
O22 0.00559 -0.02012 0.00425
O23 0.01768 -0.01355 -0.01272
O24 0.00108 -0.00048 -0.00349
O25 -0.00195 -0.00008 0.00195
O26 -0.00106 0.00103 -0.00423
O27 -0.00813 0.00160 0.01181
O28 0.02385 -0.00125 0.00315
Sr1 -0.00047 0.00282 -0.00425
Sr2 -0.00038 0.00227 0.00675
Sr3 0.00138 -0.00232 0.00696
Mo1 0.01022 0.00133 -0.00162
Mo2 0.00128 -0.00049 -0.00195
Mo3 -0.00452 0.00053 -0.01466
Mo4 -0.00368 0.00833 0.02449
Mo5 -0.00185 -0.00220 0.00884
Mo6 -0.00708 -0.00451 -0.01008
Mo7 -0.00435 -0.02693 -0.05613
Sn1 -0.04353 -0.01844 -0.04191
Sn2 0.01390 -0.02977 -0.07482

O21 moved by 0.01500 0.00000 0.00000; energy -73428.527523
O1 0.00122 0.00156 0.00113
O2 -0.00365 -0.00057 -0.00311
O3 -0.00066 -0.00114 -0.00054
O4 -0.00027 0.01099 -0.00864
O5 -0.00015 -0.00093 -0.00236
O6 0.03599 -0.01094 -0.02997
O7 0.00824 -0.02076 0.00419
O8 0.00159 -0.00582 0.00244
O9 0.04106 -0.02910 0.02238
O10 -0.00304 0.00334 0.00685
O11 0.00142 0.00119 -0.00412
O12 0.00017 -0.00120 -0.00146
O13 -0.00986 -0.01231 -0.00600
O14 0.02655 0.04828 -0.00585
O15 0.00038 -0.00211 -0.00027
O16 -0.00059 -0.00147 -0.00870
O17 0.00125 0.00151 -0.00080
O18 0.00096 -0.00140 -0.00042
O19 0.00024 -0.00002 -0.00067
O20 -0.00832 0.00057 0.00260
O21 -0.50795 0.04320 0.20270
O22 -0.00892 0.00229 -0.00761
O23 0.00403 0.00649 -0.00005
O24 0.00779 -0.00147 -0.00957
O25 0.00371 0.00238 0.00478
O26 -0.00201 0.00069 -0.00478
O27 0.00415 -0.00210 0.00953
O28 0.01152 -0.00142 0.00002
Sr1 0.02016 -0.00302 0.00242
Sr2 -0.00393 0.00513 -0.00314
Sr3 0.00333 0.00590 0.01522
Mo1 -0.00497 0.00287 -0.00298
Mo2 -0.00779 0.00797 0.01610
Mo3 0.38725 -0.03353 -0.18903
Mo4 0.00766 -0.00786 0.00371
Mo5 -0.00521 0.00500 0.00710
Mo6 0.00455 -0.00110 0.00471
Mo7 -0.00985 0.00520 -0.01604
Sn1 0.00301 -0.01449 0.00066
Sn2 0.00097 -0.00183 -0.00043

O21 moved by -0.01500 0.00000 0.00000; energy -73428.527406
O1 0.00044 -0.00171 -0.00111
O2 0.00156 0.00023 0.00237
O3 0.00118 0.00026 0.00101
O4 0.00257 -0.01237 0.00915
O5 -0.00055 0.00006 0.00274
O6 -0.03705 0.00995 0.03169
O7 -0.00884 0.02408 -0.00585
O8 -0.00106 0.00509 -0.00341
O9 -0.04242 0.03000 -0.02379
O10 0.00500 -0.00407 -0.00905
O11 -0.00208 -0.00022 0.00445
O12 -0.00113 -0.00002 -0.00093
O13 0.01065 0.01234 0.00790
O14 -0.02642 -0.05001 0.00721
O15 0.00047 0.00163 -0.00101
O16 -0.00047 0.00032 0.00867
O17 -0.00092 -0.00171 -0.00032
O18 -0.00135 -0.00013 0.00083
O19 0.00026 0.00001 0.00064
O20 0.00728 0.00018 0.00035
O21 0.53301 -0.04768 -0.22265
O22 0.01003 -0.00221 0.00825
O23 -0.00586 -0.00750 -0.00287
O24 -0.00853 0.00180 0.00837
O25 -0.00531 -0.00235 -0.00491
O26 0.00240 -0.00111 0.00473
O27 -0.00361 0.00381 -0.00537
O28 -0.01560 0.00162 0.00170
Sr1 -0.01668 0.00450 -0.00242
Sr2 0.00362 -0.00363 0.00447
Sr3 -0.00299 -0.00727 -0.01437
Mo1 0.00660 -0.00103 0.00418
Mo2 0.01031 -0.00599 -0.01380
Mo3 -0.41511 0.03929 0.20569
Mo4 -0.00644 0.01220 0.00167
Mo5 0.00462 -0.00406 -0.00411
Mo6 -0.00536 0.00069 -0.00816
Mo7 0.01453 -0.01170 0.01262
Sn1 -0.00261 0.01513 0.00042
Sn2 -0.00411 0.00157 -0.00497

O21 moved by 0.00213 0.01485 0.00000; energy -73428.530807
O1 0.00242 -0.00003 0.00102
O2 -0.00183 -0.00048 -0.00106
O3 0.00060 -0.00030 0.00071
O4 0.00205 0.00442 -0.00889
O5 -0.00231 -0.00072 0.00253
O6 0.00436 -0.00057 -0.00272
O7 -0.01052 0.01900 -0.00298
O8 -0.00024 0.00033 -0.00140
O9 -0.01175 -0.00466 0.00709
O10 0.00081 0.00120 -0.00010
O11 -0.00061 0.00163 -0.00030
O12 -0.00053 -0.00052 -0.00137
O13 -0.00739 0.01549 0.02324
O14 0.02909 -0.00002 -0.01309
O15 0.00017 0.00001 -0.00040
O16 -0.00190 -0.00042 0.00105
O17 0.00015 0.00000 -0.00072
O18 0.00124 0.00035 0.00052
O19 0.00092 -0.00005 -0.00091
O20 0.00058 0.00233 0.00067
O21 -0.03109 -0.07078 0.00343
O22 0.00091 -0.00365 -0.00419
O23 0.00350 0.00576 0.00014
O24 -0.00051 -0.00053 -0.00150
O25 0.00137 0.00008 0.00120
O26 0.00110 -0.00129 0.00294
O27 0.00009 0.00081 0.00117
O28 -0.00470 0.00090 0.00046
Sr1 0.00487 0.00228 0.00070
Sr2 0.00014 0.00046 0.00057
Sr3 -0.00004 0.00475 0.00654
Mo1 0.00095 0.00060 0.00206
Mo2 0.00037 0.00091 0.00158
Mo3 0.01730 0.04288 -0.01517
Mo4 0.00042 -0.00157 0.00339
Mo5 -0.00062 -0.00013 0.00076
Mo6 -0.00190 0.00723 -0.01224
Mo7 0.00322 -0.01309 0.00314
Sn1 0.00149 -0.01176 0.00253
Sn2 -0.00214 -0.00085 -0.00038

O21 moved by -0.00213 -0.01485 0.00000; energy -73428.530815
O1 -0.00098 -0.00014 -0.00107
O2 -0.00031 0.00013 0.00028
O3 -0.00006 -0.00058 -0.00024
O4 0.00033 -0.00555 0.00910
O5 0.00147 -0.00015 -0.00210
O6 -0.00436 -0.00086 0.00318
O7 0.01041 -0.01617 0.00142
O8 0.00079 -0.00121 0.00049
O9 0.01120 0.00449 -0.00770
O10 0.00111 -0.00188 -0.00206
O11 -0.00010 -0.00062 0.00061
O12 -0.00044 -0.00069 -0.00103
O13 0.00765 -0.01520 -0.02065
O14 -0.02948 -0.00048 0.01470
O15 0.00066 -0.00048 -0.00089
O16 0.00087 -0.00075 -0.00142
O17 0.00018 -0.00016 -0.00042
O18 -0.00157 -0.00189 -0.00011
O19 -0.00035 0.00004 0.00083
O20 -0.00163 -0.00164 0.00231
O21 0.02682 0.07088 -0.00090
O22 -0.00004 0.00382 0.00493
O23 -0.00520 -0.00682 -0.00305
O24 -0.00035 0.00093 0.00051
O25 -0.00278 -0.00007 -0.00135
O26 -0.00073 0.00084 -0.00302
O27 0.00048 0.00098 0.00294
O28 0.00073 -0.00071 0.00126
Sr1 -0.00532 -0.00076 -0.00155
Sr2 -0.00047 0.00112 0.00069
Sr3 0.00014 -0.00605 -0.00564
Mo1 0.00067 0.00123 -0.00078
Mo2 0.00198 0.00136 0.00134
Mo3 -0.01274 -0.04171 0.00984
Mo4 0.00083 0.00574 0.00211
Mo5 0.00030 0.00105 0.00218
Mo6 0.00104 -0.00762 0.00859
Mo7 0.00118 0.00681 -0.00681
Sn1 -0.00095 0.01214 -0.00146
Sn2 -0.00099 0.00061 -0.00504

O21 moved by 0.00182 0.00454 0.01418; energy -73428.530221
O1 0.00538 -0.00048 0.00209
O2 0.00138 0.00000 0.00390
O3 0.00133 0.00222 0.00149
O4 -0.00062 -0.01589 0.01247
O5 -0.00399 0.00097 0.00549
O6 -0.00282 0.00217 0.00487
O7 -0.00838 0.01563 -0.00741
O8 -0.00041 0.00100 -0.00156
O9 0.00361 0.00831 -0.02512
O10 0.00377 -0.00151 -0.00759
O11 -0.00174 0.00158 0.00138
O12 -0.00031 -0.00121 0.00029
O13 -0.00573 0.02269 0.01988
O14 0.00637 -0.01433 -0.01252
O15 0.00024 0.00093 -0.00051
O16 -0.00347 0.00022 0.00718
O17 -0.00013 -0.00027 -0.00004
O18 -0.00121 0.00055 0.00057
O19 0.00021 -0.00021 0.00168
O20 0.00283 0.00005 0.00019
O21 0.15248 -0.04462 -0.16638
O22 -0.00214 -0.00084 0.02000
O23 -0.00009 0.00162 -0.00192
O24 -0.00442 0.00001 0.00019
O25 0.00234 0.00092 0.00192
O26 0.00363 -0.00199 0.00873
O27 -0.00010 -0.00019 0.00181
O28 -0.00712 0.00103 0.00019
Sr1 0.02549 0.00096 0.00723
Sr2 0.00094 -0.00059 0.00194
Sr3 0.00059 0.00317 0.00785
Mo1 0.00258 0.00110 -0.00161
Mo2 0.00217 -0.00231 -0.00623
Mo3 -0.16492 0.02372 0.13775
Mo4 -0.00533 0.01117 0.00032
Mo5 -0.00058 -0.00269 -0.00378
Mo6 -0.00506 -0.00327 -0.02136
Mo7 0.00523 -0.00981 0.00660
Sn1 0.00023 -0.00302 0.00677
Sn2 -0.00224 0.00319 -0.00674

O21 moved by -0.00182 -0.00454 -0.01418; energy -73428.530206
O1 -0.00404 0.00030 -0.00219
O2 -0.00352 -0.00036 -0.00470
O3 -0.00079 -0.00305 -0.00104
O4 0.00306 0.01497 -0.01232
O5 0.00313 -0.00182 -0.00508
O6 0.00291 -0.00362 -0.00447
O7 0.00797 -0.01235 0.00599
O8 0.00094 -0.00184 0.00060
O9 -0.00397 -0.00810 0.02423
O10 -0.00190 0.00085 0.00557
O11 0.00103 -0.00057 -0.00113
O12 -0.00067 0.00003 -0.00273
O13 0.00601 -0.02217 -0.01752
O14 -0.00591 0.01401 0.01393
O15 0.00059 -0.00142 -0.00076
O16 0.00250 -0.00140 -0.00768
O17 0.00045 0.00010 -0.00111
O18 0.00089 -0.00213 -0.00015
O19 0.00038 0.00019 -0.00178
O20 -0.00387 0.00067 0.00274
O21 -0.15014 0.04514 0.16923
O22 0.00291 0.00090 -0.01891
O23 -0.00172 -0.00277 -0.00101
O24 0.00360 0.00041 -0.00117
O25 -0.00375 -0.00090 -0.00209
O26 -0.00331 0.00155 -0.00893
O27 0.00064 0.00198 0.00220
O28 0.00306 -0.00081 0.00153
Sr1 -0.02524 0.00052 -0.00822
Sr2 -0.00124 0.00216 -0.00070
Sr3 -0.00042 -0.00525 -0.00832
Mo1 -0.00096 0.00071 0.00302
Mo2 0.00017 0.00458 0.00932
Mo3 0.16138 -0.02326 -0.14166
Mo4 0.00663 -0.00702 0.00512
Mo5 0.00032 0.00363 0.00674
Mo6 0.00421 0.00273 0.01786
Mo7 -0.00072 0.00352 -0.01014
Sn1 0.00031 0.00330 -0.00567
Sn2 -0.00091 -0.00340 0.00141

O22 moved by 0.01500 0.00000 0.00000; energy -73428.530638
O1 0.00017 0.00036 0.00147
O2 -0.00367 0.00042 -0.00135
O3 0.00722 0.00933 -0.00073
O4 0.00088 -0.00118 0.00096
O5 -0.00234 -0.00823 -0.00320
O6 0.03063 -0.01847 -0.00296
O7 -0.00007 0.00197 -0.00096
O8 0.00169 0.00021 -0.00171
O9 0.00974 -0.00742 0.00338
O10 0.00012 0.00011 0.00042
O11 0.00677 0.00876 -0.00089
O12 0.00123 -0.00147 -0.00086
O13 -0.00559 -0.00204 -0.00209
O14 0.00306 0.00424 0.00953
O15 0.00020 -0.00042 -0.00024
O16 -0.00019 -0.00079 -0.00235
O17 0.00256 0.00120 -0.00051
O18 -0.00018 -0.00131 0.00110
O19 0.01155 -0.00461 0.00374
O20 -0.00317 -0.00319 -0.00251
O21 -0.00989 0.00159 -0.00196
O22 -0.09770 -0.01425 -0.03742
O23 -0.00019 -0.00162 -0.00202
O24 -0.00059 0.00061 0.00058
O25 0.03125 0.01687 0.00326
O26 0.00077 0.00593 0.01197
O27 0.00253 -0.00062 0.00080
O28 0.00015 -0.00028 0.00039
Sr1 -0.00368 -0.00013 0.00208
Sr2 -0.00087 0.00167 -0.00112
Sr3 -0.00048 -0.00146 -0.00229
Mo1 -0.01539 0.00149 0.00475
Mo2 -0.01847 0.00444 0.01133
Mo3 0.01285 0.01608 -0.00254
Mo4 0.00292 0.00461 -0.00191
Mo5 0.00089 0.00039 -0.00068
Mo6 0.01858 -0.00350 0.01237
Mo7 -0.00130 -0.00065 0.00174
Sn1 0.00286 -0.00463 0.00000
Sn2 0.01516 -0.00398 0.00042

O22 moved by -0.01500 0.00000 0.00000; energy -73428.530621
O1 0.00130 -0.00054 -0.00153
O2 0.00153 -0.00078 0.00052
O3 -0.00669 -0.01051 0.00121
O4 0.00148 0.00005 -0.00063
O5 0.00167 0.00744 0.00367
O6 -0.03173 0.01764 0.00372
O7 -0.00042 0.00134 -0.00057
O8 -0.00115 -0.00092 0.00071
O9 -0.01037 0.00749 -0.00414
O10 0.00181 -0.00079 -0.00258
O11 -0.00750 -0.00790 0.00119
O12 -0.00218 0.00026 -0.00152
O13 0.00608 0.00205 0.00439
O14 -0.00284 -0.00487 -0.00828
O15 0.00065 -0.00007 -0.00104
O16 -0.00084 -0.00035 0.00222
O17 -0.00225 -0.00142 -0.00062
O18 -0.00018 -0.00022 -0.00068
O19 -0.01096 0.00450 -0.00370
O20 0.00209 0.00393 0.00550
O21 0.00906 -0.00208 0.00213
O22 0.09922 0.01350 0.03905
O23 -0.00165 0.00052 -0.00091
O24 -0.00026 -0.00022 -0.00159
O25 -0.03218 -0.01641 -0.00338
O26 -0.00046 -0.00634 -0.01191
O27 -0.00196 0.00235 0.00325
O28 -0.00425 0.00048 0.00131
Sr1 0.00366 0.00169 -0.00281
Sr2 0.00056 -0.00013 0.00239
Sr3 0.00057 0.00022 0.00344
Mo1 0.01701 0.00036 -0.00347
Mo2 0.02083 -0.00242 -0.00880
Mo3 -0.01209 -0.01484 -0.00099
Mo4 -0.00164 -0.00045 0.00741
Mo5 -0.00129 0.00054 0.00362
Mo6 -0.01989 0.00298 -0.01630
Mo7 0.00594 -0.00567 -0.00522
Sn1 -0.00238 0.00508 0.00108
Sn2 -0.01830 0.00449 -0.00613

O22 moved by 0.00213 0.01485 0.00000; energy -73428.529391
O1 -0.00073 0.00131 0.00197
O2 -0.00624 0.00075 -0.01902
O3 0.01771 0.06146 -0.00329
O4 0.00046 0.00129 -0.00090
O5 -0.02467 0.01188 0.01617
O6 -0.00046 -0.00718 -0.00349
O7 -0.00093 0.00094 0.00103
O8 0.00102 0.00688 -0.00359
O9 0.00131 0.00196 0.00030
O10 0.00221 -0.00073 -0.00449
O11 0.01608 0.01997 0.00319
O12 -0.00392 0.00580 -0.00555
O13 -0.00533 0.05454 -0.03296
O14 0.00375 -0.00795 0.01360
O15 -0.00020 -0.00228 0.00130
O16 -0.00168 -0.00080 0.00084
O17 -0.00003 -0.00467 -0.00121
O18 -0.00109 -0.00446 0.00130
O19 -0.01395 0.00658 -0.00540
O20 -0.00560 0.02610 0.01416
O21 0.00042 -0.00406 0.00008
O22 -0.02828 -0.26234 -0.01319
O23 -0.00230 0.00238 -0.00025
O24 -0.00263 0.00316 0.00160
O25 0.02176 0.00418 0.00025
O26 0.00865 -0.00839 0.02246
O27 -0.00011 0.00226 0.00399
O28 -0.00874 0.00336 0.00100
Sr1 0.00072 0.00303 -0.00074
Sr2 -0.00046 0.00082 0.00202
Sr3 -0.00189 -0.00134 -0.00491
Mo1 0.00259 -0.00072 0.00429
Mo2 0.00060 0.00317 0.00664
Mo3 -0.00175 0.04315 -0.01998
Mo4 0.00843 0.01255 0.00728
Mo5 0.00727 -0.00618 -0.01048
Mo6 0.00273 0.04299 0.04319
Mo7 0.01550 -0.00938 -0.00582
Sn1 -0.00320 -0.02090 -0.00302
Sn2 0.00299 0.02086 -0.00835

O22 moved by -0.00213 -0.01485 0.00000; energy -73428.529386
O1 0.00219 -0.00148 -0.00196
O2 0.00409 -0.00104 0.01845
O3 -0.01682 -0.06109 0.00368
O4 0.00190 -0.00252 0.00126
O5 0.02320 -0.01266 -0.01547
O6 0.00066 0.00558 0.00425
O7 0.00045 0.00243 -0.00258
O8 -0.00050 -0.00776 0.00263
O9 -0.00137 -0.00231 -0.00082
O10 -0.00028 0.00006 0.00227
O11 -0.01734 -0.01917 -0.00293
O12 0.00292 -0.00699 0.00317
O13 0.00565 -0.05294 0.03415
O14 -0.00358 0.00764 -0.01238
O15 0.00102 0.00180 -0.00256
O16 0.00062 -0.00038 -0.00121
O17 0.00037 0.00456 0.00007
O18 0.00079 0.00293 -0.00086
O19 0.01470 -0.00656 0.00541
O20 0.00490 -0.02578 -0.01166
O21 -0.00134 0.00352 0.00047
O22 0.02722 0.26299 0.00570
O23 0.00050 -0.00359 -0.00271
O24 0.00173 -0.00273 -0.00253
O25 -0.02303 -0.00428 -0.00049
O26 -0.00800 0.00764 -0.02187
O27 0.00062 -0.00044 -0.00001
O28 0.00457 -0.00315 0.00067
Sr1 -0.00066 -0.00150 -0.00009
Sr2 0.00014 0.00078 -0.00083
Sr3 0.00195 0.00003 0.00590
Mo1 -0.00084 0.00245 -0.00295
Mo2 0.00180 -0.00077 -0.00348
Mo3 0.00139 -0.04147 0.01594
Mo4 -0.00726 -0.00822 -0.00188
Mo5 -0.00747 0.00704 0.01320
Mo6 -0.00172 -0.03677 -0.04174
Mo7 -0.01108 0.00310 0.00239
Sn1 0.00380 0.02110 0.00428
Sn2 -0.00587 -0.03006 0.00713

O22 moved by 0.00182 0.00454 0.01418; energy -73428.529736
O1 0.00007 0.00141 0.00473
O2 0.00124 -0.00291 0.01128
O3 0.01737 0.05161 -0.00139
O4 0.00139 -0.00364 0.00266
O5 -0.02643 0.01729 0.01442
O6 0.01897 -0.01371 -0.01258
O7 -0.00058 0.00251 0.00064
O8 0.00017 0.00181 -0.00436
O9 0.02809 -0.02557 0.01723
O10 -0.00159 0.00175 0.00692
O11 0.00461 0.00574 -0.00800
O12 -0.00116 0.00270 -0.00200
O13 -0.00444 -0.01122 -0.01526
O14 0.01152 0.01243 0.01520
O15 -0.00069 -0.00113 0.00209
O16 -0.00191 -0.00092 -0.00283
O17 0.00025 -0.00106 -0.00156
O18 0.00196 -0.00151 0.00170
O19 0.01054 -0.00171 -0.00109
O20 -0.00526 0.01397 -0.00020
O21 -0.00818 -0.00447 0.02102
O22 -0.05186 -0.08913 -0.19567
O23 -0.00104 -0.00131 -0.00113
O24 -0.00315 0.00353 0.00530
O25 0.01609 0.00360 -0.00485
O26 0.01239 0.01479 0.02981
O27 -0.00273 0.00125 -0.00626
O28 -0.00016 -0.00090 -0.00066
Sr1 0.00159 0.00077 0.00058
Sr2 -0.00068 0.00384 -0.00660
Sr3 -0.00135 -0.00341 -0.01044
Mo1 -0.00614 -0.00039 0.01380
Mo2 -0.00150 0.00633 0.01968
Mo3 -0.02719 0.04751 0.02197
Mo4 -0.00485 0.00778 -0.01210
Mo5 0.00841 -0.00540 -0.01572
Mo6 0.00672 0.00552 0.07826
Mo7 0.00615 -0.00234 0.00258
Sn1 -0.00049 -0.01128 0.00223
Sn2 0.00385 -0.02415 0.03061

O22 moved by -0.00182 -0.00454 -0.01418; energy -73428.529725
O1 0.00134 -0.00158 -0.00480
O2 -0.00347 0.00255 -0.01230
O3 -0.01646 -0.05152 0.00206
O4 0.00097 0.00256 -0.00239
O5 0.02507 -0.01788 -0.01385
O6 -0.01926 0.01242 0.01366
O7 0.00011 0.00075 -0.00211
O8 0.00036 -0.00257 0.00339
O9 -0.02936 0.02617 -0.01863
O10 0.00355 -0.00246 -0.00911
O11 -0.00518 -0.00454 0.00843
O12 0.00011 -0.00380 -0.00050
O13 0.00494 0.01148 0.01754
O14 -0.01177 -0.01348 -0.01434
O15 0.00151 0.00063 -0.00337
O16 0.00087 -0.00026 0.00250
O17 0.00008 0.00086 0.00041
O18 -0.00231 -0.00007 -0.00129
O19 -0.01022 0.00181 0.00088
O20 0.00429 -0.01324 0.00335
O21 0.00774 0.00412 -0.02148
O22 0.05291 0.08144 0.19819
O23 -0.00081 0.00024 -0.00177
O24 0.00228 -0.00313 -0.00633
O25 -0.01780 -0.00378 0.00456
O26 -0.01142 -0.01475 -0.02858
O27 0.00326 0.00055 0.01040
O28 -0.00401 0.00111 0.00242
Sr1 -0.00156 0.00081 -0.00150
Sr2 0.00040 -0.00234 0.00797
Sr3 0.00136 0.00219 0.01161
Mo1 0.00790 0.00212 -0.01246
Mo2 0.00409 -0.00407 -0.01680
Mo3 0.02685 -0.04541 -0.02882
Mo4 0.00618 -0.00345 0.01772
Mo5 -0.00863 0.00627 0.01864
Mo6 -0.00634 -0.00055 -0.07972
Mo7 -0.00147 -0.00407 -0.00624
Sn1 0.00096 0.01178 -0.00132
Sn2 -0.00706 0.02308 -0.03603

O23 moved by 0.01500 0.00000 0.00000; energy -73428.530390
O1 0.00126 -0.00006 0.00000
O2 0.00050 0.00012 0.00092
O3 0.00064 -0.00013 -0.00009
O4 0.00258 -0.00060 0.00278
O5 0.00093 -0.00071 -0.00060
O6 0.00084 -0.00056 0.00109
O7 -0.00890 0.00843 -0.01448
O8 0.00025 -0.00270 0.00512
O9 0.00413 -0.00267 0.00102
O10 0.00730 -0.00248 0.00256
O11 0.00354 0.00101 0.00171
O12 -0.00002 -0.00246 0.00007
O13 0.00506 0.00105 0.00003
O14 0.00349 0.00340 0.00088
O15 0.00108 0.00030 -0.00135
O16 -0.00051 -0.00067 0.00007
O17 0.00035 0.00085 0.00007
O18 -0.00190 -0.00309 0.00192
O19 -0.00325 0.00007 0.00062
O20 0.00548 -0.01665 -0.01315
O21 0.00452 0.00340 -0.00086
O22 0.00119 -0.00145 0.00073
O23 -0.12922 -0.16089 -0.06273
O24 -0.00072 0.00020 -0.00055
O25 -0.00390 0.00057 -0.00319
O26 0.00037 -0.00033 -0.00019
O27 0.01115 0.00723 0.01573
O28 0.04226 0.01986 0.00622
Sr1 0.00344 -0.01353 0.00070
Sr2 0.00034 0.00182 0.00458
Sr3 0.00130 -0.00162 0.00155
Mo1 0.00057 0.00330 -0.00731
Mo2 0.00477 0.00361 0.00077
Mo3 -0.00952 -0.00092 -0.00331
Mo4 -0.00133 0.00381 -0.00632
Mo5 -0.00085 0.00071 0.00223
Mo6 -0.00187 -0.00087 0.00070
Mo7 0.08210 0.14701 0.06101
Sn1 -0.02339 0.00503 -0.00002
Sn2 -0.00403 0.00059 0.00110

O23 moved by -0.01500 0.00000 0.00000; energy -73428.530409
O1 0.00020 -0.00013 -0.00006
O2 -0.00262 -0.00048 -0.00170
O3 -0.00009 -0.00071 0.00057
O4 -0.00022 -0.00059 -0.00247
O5 -0.00178 -0.00013 0.00105
O6 -0.00126 -0.00070 -0.00013
O7 0.00849 -0.00529 0.01294
O8 0.00024 0.00197 -0.00612
O9 -0.00462 0.00272 -0.00184
O10 -0.00547 0.00185 -0.00492
O11 -0.00429 0.00001 -0.00136
O12 -0.00098 0.00134 -0.00255
O13 -0.00467 -0.00093 0.00229
O14 -0.00324 -0.00390 0.00055
O15 -0.00025 -0.00075 0.00006
O16 -0.00053 -0.00049 -0.00031
O17 -0.00006 -0.00107 -0.00123
O18 0.00161 0.00160 -0.00152
O19 0.00391 -0.00009 -0.00074
O20 -0.00643 0.01753 0.01628
O21 -0.00536 -0.00396 0.00105
O22 -0.00027 0.00158 0.00019
O23 0.12910 0.15725 0.05886
O24 -0.00016 0.00019 -0.00044
O25 0.00247 -0.00056 0.00300
O26 0.00002 -0.00011 0.00014
O27 -0.01070 -0.00571 -0.01227
O28 -0.04525 -0.01908 -0.00441
Sr1 -0.00355 0.01535 -0.00152
Sr2 -0.00055 -0.00028 -0.00336
Sr3 -0.00124 0.00040 -0.00042
Mo1 0.00120 -0.00163 0.00893
Mo2 -0.00230 -0.00151 0.00195
Mo3 0.01022 0.00217 -0.00005
Mo4 0.00246 0.00038 0.01198
Mo5 0.00054 0.00015 0.00070
Mo6 0.00095 0.00041 -0.00443
Mo7 -0.08030 -0.15128 -0.06317
Sn1 0.02392 -0.00473 0.00102
Sn2 0.00086 -0.00078 -0.00651

O23 moved by 0.00213 0.01485 0.00000; energy -73428.527256
O1 -0.00095 -0.00070 0.00043
O2 -0.00068 0.00051 0.00331
O3 0.00007 -0.00387 0.00076
O4 0.00364 -0.00322 0.00485
O5 -0.00130 -0.00062 0.00055
O6 -0.00233 0.00070 -0.00606
O7 -0.00326 0.04856 -0.02584
O8 -0.00070 -0.01252 0.00279
O9 -0.00861 0.00125 -0.00232
O10 0.00493 -0.00295 -0.00330
O11 0.00250 0.00098 0.00329
O12 0.00205 -0.00836 0.00684
O13 0.00364 -0.00380 0.00022
O14 0.00266 0.01013 0.00047
O15 0.00081 0.00170 -0.00209
O16 -0.00015 -0.00078 -0.00224
O17 0.00165 0.00429 0.00140
O18 -0.00020 -0.00371 0.00239
O19 -0.00441 -0.00016 0.00474
O20 -0.02140 0.00430 0.01340
O21 0.00713 0.00557 -0.00032
O22 -0.00050 0.00298 -0.00120
O23 -0.18425 -0.53218 -0.15605
O24 -0.00344 0.00766 0.00955
O25 -0.00324 0.00167 -0.00963
O26 0.00069 -0.00042 -0.00024
O27 0.02437 0.04016 0.05308
O28 0.04353 -0.00832 -0.00270
Sr1 -0.00576 0.00598 0.00066
Sr2 0.00699 0.00703 -0.00558
Sr3 0.00260 -0.00534 0.00414
Mo1 -0.00661 0.01330 -0.02856
Mo2 0.00718 0.00494 0.01486
Mo3 -0.00123 -0.00841 0.00462
Mo4 -0.00359 0.00756 -0.00680
Mo5 0.00395 -0.00089 -0.00413
Mo6 -0.00294 0.00067 0.00018
Mo7 0.15273 0.42293 0.13076
Sn1 -0.01533 0.00579 0.00342
Sn2 -0.00021 -0.00244 -0.00961

O23 moved by -0.00213 -0.01485 0.00000; energy -73428.527433
O1 0.00244 0.00053 -0.00048
O2 -0.00142 -0.00085 -0.00397
O3 0.00049 0.00303 -0.00030
O4 -0.00128 0.00215 -0.00451
O5 0.00052 -0.00024 -0.00015
O6 0.00198 -0.00189 0.00706
O7 0.00263 -0.04423 0.02360
O8 0.00112 0.01168 -0.00398
O9 0.00797 -0.00108 0.00146
O10 -0.00288 0.00226 0.00123
O11 -0.00310 0.00000 -0.00299
O12 -0.00296 0.00704 -0.00911
O13 -0.00311 0.00402 0.00198
O14 -0.00238 -0.01073 0.00094
O15 0.00003 -0.00226 0.00083
O16 -0.00089 -0.00038 0.00198
O17 -0.00130 -0.00441 -0.00249
O18 -0.00001 0.00214 -0.00180
O19 0.00482 0.00014 -0.00472
O20 0.02020 -0.00394 -0.01058
O21 -0.00812 -0.00606 0.00053
O22 0.00141 -0.00287 0.00209
O23 0.16784 0.50153 0.13846
O24 0.00265 -0.00730 -0.01072
O25 0.00176 -0.00161 0.00953
O26 -0.00029 -0.00004 0.00020
O27 -0.02327 -0.03748 -0.04755
O28 -0.04717 0.00786 0.00411
Sr1 0.00618 -0.00731 -0.00111
Sr2 -0.00706 -0.00556 0.00657
Sr3 -0.00246 0.00411 -0.00293
Mo1 0.00810 -0.01120 0.02928
Mo2 -0.00473 -0.00311 -0.01212
Mo3 0.00193 0.00947 -0.00796
Mo4 0.00461 -0.00354 0.01199
Mo5 -0.00435 0.00193 0.00712
Mo6 0.00202 -0.00119 -0.00381
Mo7 -0.13446 -0.39758 -0.11971
Sn1 0.01554 -0.00529 -0.00220
Sn2 -0.00295 0.00227 0.00425

O23 moved by 0.00182 0.00454 0.01418; energy -73428.529462
O1 -0.00048 0.00003 0.00029
O2 -0.00069 0.00033 0.00484
O3 -0.00034 -0.00194 0.00117
O4 0.00441 -0.00157 0.00561
O5 -0.00018 -0.00027 0.00196
O6 0.00070 -0.00175 -0.00273
O7 -0.01388 0.01296 -0.03518
O8 0.00538 -0.00472 0.01164
O9 -0.00626 0.00246 -0.00375
O10 0.00654 -0.00328 -0.00272
O11 -0.00041 0.00097 0.00210
O12 0.00110 -0.00378 0.00430
O13 0.00081 -0.00235 0.00043
O14 0.00168 0.00520 0.00022
O15 0.00064 -0.00033 -0.00087
O16 0.00017 -0.00009 0.00319
O17 0.00109 0.00126 0.00081
O18 0.00279 -0.00585 0.00649
O19 -0.00248 0.00050 0.00389
O20 -0.01946 0.01424 0.01243
O21 0.00364 0.00317 -0.00115
O22 -0.00030 0.00210 -0.00006
O23 -0.12495 -0.31035 -0.15260
O24 -0.00302 0.00800 0.00650
O25 -0.00180 -0.00121 0.00012
O26 0.00099 -0.00176 0.00227
O27 0.00860 0.01474 0.02251
O28 0.01962 -0.00392 -0.00765
Sr1 -0.00059 -0.01027 0.00592
Sr2 0.00985 0.00359 -0.00906
Sr3 0.00161 -0.00334 0.00213
Mo1 -0.00219 0.00374 -0.01304
Mo2 0.00062 0.00856 -0.00040
Mo3 -0.00129 -0.00444 0.00523
Mo4 -0.00810 0.00646 -0.01014
Mo5 0.00156 -0.00183 -0.00544
Mo6 0.00043 0.00095 -0.00398
Mo7 0.11968 0.27250 0.15009
Sn1 -0.00591 0.00381 0.00648
Sn2 0.00043 -0.00253 -0.01186

O23 moved by -0.00182 -0.00454 -0.01418; energy -73428.529543
O1 0.00196 -0.00021 -0.00034
O2 -0.00142 -0.00068 -0.00566
O3 0.00089 0.00109 -0.00071
O4 -0.00214 0.00041 -0.00541
O5 -0.00062 -0.00059 -0.00157
O6 -0.00109 0.00050 0.00360
O7 0.01298 -0.00958 0.03288
O8 -0.00469 0.00396 -0.01236
O9 0.00566 -0.00235 0.00297
O10 -0.00467 0.00264 0.00065
O11 -0.00032 0.00002 -0.00183
O12 -0.00210 0.00263 -0.00677
O13 -0.00030 0.00255 0.00175
O14 -0.00145 -0.00574 0.00121
O15 0.00021 -0.00014 -0.00042
O16 -0.00122 -0.00108 -0.00349
O17 -0.00077 -0.00144 -0.00197
O18 -0.00318 0.00440 -0.00625
O19 0.00307 -0.00051 -0.00401
O20 0.01818 -0.01336 -0.00944
O21 -0.00446 -0.00364 0.00137
O22 0.00121 -0.00196 0.00093
O23 0.11792 0.29513 0.14837
O24 0.00220 -0.00774 -0.00758
O25 0.00032 0.00119 -0.00033
O26 -0.00062 0.00135 -0.00238
O27 -0.00817 -0.01307 -0.01863
O28 -0.02383 0.00389 0.00922
Sr1 0.00057 0.01193 -0.00680
Sr2 -0.01017 -0.00208 0.01025
Sr3 -0.00150 0.00208 -0.00097
Mo1 0.00387 -0.00202 0.01455
Mo2 0.00188 -0.00636 0.00329
Mo3 0.00195 0.00557 -0.00856
Mo4 0.00945 -0.00241 0.01574
Mo5 -0.00193 0.00276 0.00845
Mo6 -0.00136 -0.00146 0.00042
Mo7 -0.10910 -0.26464 -0.15126
Sn1 0.00642 -0.00339 -0.00540
Sn2 -0.00358 0.00235 0.00649

O24 moved by 0.01500 0.00000 0.00000; energy -73428.529613
O1 0.04434 -0.00336 -0.01547
O2 0.00404 -0.00037 0.00272
O3 0.00209 0.00138 -0.00149
O4 0.02572 -0.02476 0.00777
O5 0.01202 -0.00611 -0.02871
O6 -0.00285 -0.00129 -0.00222
O7 0.00142 0.01050 -0.00714
O8 -0.00073 -0.00016 -0.00191
O9 0.00392 0.00042 0.00501
O10 0.00373 -0.00236 -0.00383
O11 -0.00086 0.00075 -0.00051
O12 -0.00640 0.00646 -0.00867
O13 0.00029 0.00040 -0.00279
O14 0.00046 -0.00001 0.00134
O15 -0.00713 -0.03302 0.00822
O16 -0.00914 0.00743 0.01205
O17 -0.00079 -0.00032 -0.00148
O18 -0.00413 -0.00124 0.00063
O19 0.00007 0.00006 0.00048
O20 0.00146 0.00005 -0.00027
O21 0.00770 -0.00148 -0.00473
O22 0.00028 -0.00212 -0.00173
O23 -0.00119 -0.00363 -0.00323
O24 -0.23391 0.14393 0.19196
O25 0.00117 -0.00101 -0.00240
O26 0.00351 -0.00249 0.00260
O27 -0.00135 0.00172 -0.00291
O28 -0.00618 0.00049 0.00191
Sr1 0.00010 0.00121 0.00347
Sr2 0.00706 0.00481 -0.00229
Sr3 -0.01771 -0.00316 -0.00601
Mo1 0.00502 -0.00085 0.00650
Mo2 0.00813 0.00051 0.00376
Mo3 -0.00532 0.00271 -0.00027
Mo4 -0.00582 0.01583 -0.00254
Mo5 0.18492 -0.10989 -0.15995
Mo6 -0.01742 0.00490 0.00685
Mo7 0.00604 -0.00492 0.00470
Sn1 -0.00001 -0.00020 0.00237
Sn2 -0.00251 -0.00082 -0.00176

O24 moved by -0.01500 0.00000 0.00000; energy -73428.529640
O1 -0.04191 0.00298 0.01481
O2 -0.00620 0.00001 -0.00352
O3 -0.00154 -0.00221 0.00194
O4 -0.02393 0.02410 -0.00759
O5 -0.01273 0.00522 0.02889
O6 0.00247 0.00003 0.00312
O7 -0.00188 -0.00725 0.00568
O8 0.00126 -0.00062 0.00095
O9 -0.00456 -0.00023 -0.00588
O10 -0.00181 0.00168 0.00172
O11 0.00012 0.00025 0.00083
O12 0.00536 -0.00779 0.00661
O13 0.00017 -0.00023 0.00496
O14 -0.00024 -0.00051 0.00008
O15 0.00779 0.03226 -0.00926
O16 0.00821 -0.00857 -0.01222
O17 0.00110 0.00010 0.00033
O18 0.00391 -0.00031 -0.00021
O19 0.00056 -0.00008 -0.00057
O20 -0.00247 0.00065 0.00322
O21 -0.00863 0.00102 0.00505
O22 0.00061 0.00223 0.00258
O23 -0.00063 0.00245 0.00028
O24 0.23027 -0.13784 -0.18363
O25 -0.00261 0.00101 0.00219
O26 -0.00314 0.00205 -0.00275
O27 0.00190 0.00008 0.00697
O28 0.00207 -0.00027 -0.00019
Sr1 -0.00010 0.00036 -0.00450
Sr2 -0.00725 -0.00298 0.00353
Sr3 0.01732 0.00176 0.00709
Mo1 -0.00342 0.00275 -0.00529
Mo2 -0.00568 0.00163 -0.00108
Mo3 0.00613 -0.00160 -0.00298
Mo4 0.00696 -0.01164 0.00806
Mo5 -0.18242 0.10510 0.15432
Mo6 0.01652 -0.00538 -0.01039
Mo7 -0.00150 -0.00139 -0.00822
Sn1 0.00055 0.00056 -0.00128
Sn2 -0.00064 0.00060 -0.00362

O24 moved by 0.00213 0.01485 0.00000; energy -73428.530308
O1 -0.01044 -0.02106 -0.01280
O2 -0.00257 0.00065 -0.00250
O3 -0.00086 -0.00254 0.00186
O4 -0.01229 0.00688 -0.00332
O5 -0.00736 0.00422 0.01837
O6 -0.00192 0.00198 0.00444
O7 0.00105 0.00862 -0.00719
O8 0.00026 -0.00337 0.00084
O9 0.00948 -0.00103 0.00619
O10 -0.00026 0.00140 0.00032
O11 0.00157 0.00001 -0.00064
O12 0.00317 0.00348 -0.02293
O13 0.00061 0.00022 0.00456
O14 -0.00083 -0.00172 -0.00036
O15 -0.01374 0.03180 0.01374
O16 0.00590 0.00337 0.01878
O17 0.00150 0.00350 -0.00019
O18 0.00008 0.00124 -0.00011
O19 -0.00247 -0.00012 -0.00037
O20 -0.00097 0.00032 0.00203
O21 -0.00085 -0.00092 -0.00044
O22 0.00085 0.00266 0.00265
O23 -0.00096 0.00653 0.00418
O24 0.10435 -0.15792 -0.12298
O25 0.00006 0.00120 0.00163
O26 -0.00081 0.00191 -0.00019
O27 -0.00026 -0.00048 0.00119
O28 -0.00141 0.00035 0.00082
Sr1 0.00149 0.00144 -0.01168
Sr2 -0.00795 -0.01357 0.00344
Sr3 0.00236 0.00200 0.00283
Mo1 0.00217 -0.00404 0.00800
Mo2 0.00131 -0.00251 -0.00940
Mo3 -0.00162 0.00305 -0.00749
Mo4 0.00496 -0.00683 0.00512
Mo5 -0.08330 0.14034 0.11547
Mo6 0.00872 -0.00381 -0.00981
Mo7 0.00168 -0.00947 -0.00130
Sn1 0.00030 0.00123 -0.00004
Sn2 -0.00099 0.00098 -0.00268

O24 moved by -0.00213 -0.01485 0.00000; energy -73428.530307
O1 0.01190 0.02093 0.01298
O2 0.00048 -0.00102 0.00169
O3 0.00139 0.00167 -0.00138
O4 0.01464 -0.00818 0.00367
O5 0.00643 -0.00507 -0.01774
O6 0.00153 -0.00322 -0.00351
O7 -0.00159 -0.00536 0.00570
O8 0.00028 0.00255 -0.00179
O9 -0.00999 0.00112 -0.00691
O10 0.00219 -0.00207 -0.00246
O11 -0.00226 0.00098 0.00094
O12 -0.00412 -0.00481 0.02043
O13 -0.00014 -0.00004 -0.00232
O14 0.00104 0.00117 0.00175
O15 0.01519 -0.03259 -0.01549
O16 -0.00693 -0.00446 -0.01902
O17 -0.00117 -0.00366 -0.00096
O18 -0.00046 -0.00276 0.00052
O19 0.00303 0.00009 0.00029
O20 -0.00005 0.00039 0.00093
O21 0.00006 0.00043 0.00063
O22 0.00006 -0.00249 -0.00175
O23 -0.00088 -0.00757 -0.00701
O24 -0.10845 0.15816 0.12595
O25 -0.00153 -0.00119 -0.00181
O26 0.00118 -0.00232 0.00011
O27 0.00079 0.00227 0.00283
O28 -0.00268 -0.00012 0.00093
Sr1 -0.00145 0.00027 0.01054
Sr2 0.00777 0.01534 -0.00217
Sr3 -0.00251 -0.00335 -0.00171
Mo1 -0.00054 0.00586 -0.00665
Mo2 0.00110 0.00462 0.01201
Mo3 0.00226 -0.00186 0.00417
Mo4 -0.00376 0.01105 0.00038
Mo5 0.08572 -0.13910 -0.11607
Mo6 -0.00948 0.00328 0.00611
Mo7 0.00289 0.00306 -0.00223
Sn1 0.00022 -0.00084 0.00114
Sn2 -0.00215 -0.00117 -0.00272

O24 moved by 0.00182 0.00454 0.01418; energy -73428.528591
O1 -0.02914 -0.02155 -0.01748
O2 -0.00408 0.00030 -0.00143
O3 -0.00100 -0.00137 0.00305
O4 -0.00035 0.00068 -0.00423
O5 -0.00775 0.00424 0.02208
O6 -0.00256 0.00585 0.01273
O7 -0.00344 -0.00496 0.00076
O8 0.00106 -0.00435 0.00424
O9 0.01439 0.00152 0.00684
O10 -0.00001 0.00057 -0.00342
O11 -0.00148 0.00061 0.00366
O12 -0.00125 -0.01842 0.02133
O13 0.00128 0.00159 0.00730
O14 0.00050 -0.00406 0.00075
O15 0.00364 0.04107 -0.01973
O16 0.01197 0.01357 0.03737
O17 0.00081 0.00130 0.00111
O18 -0.00003 0.00059 -0.00081
O19 0.00166 -0.00049 0.00092
O20 -0.00260 0.00080 0.00462
O21 -0.00842 -0.00030 0.00122
O22 0.00159 0.00252 0.00608
O23 -0.00101 0.01113 0.00408
O24 0.18513 -0.17654 -0.35690
O25 0.00136 0.00409 0.00831
O26 -0.00140 0.00091 0.00145
O27 0.00360 -0.00382 0.01566
O28 0.00264 -0.00016 0.00062
Sr1 -0.00725 0.00031 0.04743
Sr2 -0.00918 -0.01277 0.00991
Sr3 0.01085 0.00170 0.01119
Mo1 -0.00511 0.00680 -0.01764
Mo2 0.00142 -0.00607 -0.02656
Mo3 -0.00034 0.00153 -0.01484
Mo4 0.00676 -0.00333 0.00777
Mo5 -0.16914 0.16482 0.25898
Mo6 0.01091 -0.00532 -0.01625
Mo7 -0.00238 -0.00684 -0.01215
Sn1 -0.00058 0.00268 -0.00094
Sn2 -0.00108 0.00115 -0.00708

O24 moved by -0.00182 -0.00454 -0.01418; energy -73428.528562
O1 0.03088 0.02205 0.01805
O2 0.00198 -0.00065 0.00071
O3 0.00153 0.00053 -0.00256
O4 0.00290 -0.00202 0.00463
O5 0.00677 -0.00504 -0.02141
O6 0.00222 -0.00706 -0.01170
O7 0.00295 0.00838 -0.00243
O8 -0.00052 0.00360 -0.00521
O9 -0.01480 -0.00133 -0.00758
O10 0.00197 -0.00128 0.00119
O11 0.00075 0.00039 -0.00331
O12 0.00041 0.01726 -0.02364
O13 -0.00080 -0.00138 -0.00503
O14 -0.00026 0.00347 0.00064
O15 -0.00307 -0.04204 0.01910
O16 -0.01324 -0.01504 -0.03800
O17 -0.00050 -0.00152 -0.00222
O18 -0.00033 -0.00213 0.00122
O19 -0.00108 0.00047 -0.00095
O20 0.00157 -0.00010 -0.00165
O21 0.00754 -0.00020 -0.00106
O22 -0.00067 -0.00237 -0.00513
O23 -0.00083 -0.01208 -0.00695
O24 -0.19882 0.18708 0.36336
O25 -0.00284 -0.00401 -0.00836
O26 0.00179 -0.00135 -0.00147
O27 -0.00301 0.00548 -0.01142
O28 -0.00673 0.00038 0.00109
Sr1 0.00656 0.00100 -0.04420
Sr2 0.00899 0.01451 -0.00854
Sr3 -0.01116 -0.00306 -0.01002
Mo1 0.00667 -0.00483 0.01863
Mo2 0.00094 0.00813 0.02904
Mo3 0.00097 -0.00037 0.01149
Mo4 -0.00562 0.00764 -0.00228
Mo5 0.18257 -0.17407 -0.26884
Mo6 -0.01166 0.00479 0.01248
Mo7 0.00694 0.00037 0.00868
Sn1 0.00109 -0.00226 0.00207
Sn2 -0.00206 -0.00134 0.00159

O25 moved by 0.01500 0.00000 0.00000; energy -73428.527859
O1 0.00589 0.00101 -0.00152
O2 -0.00101 0.00062 -0.00320
O3 0.01106 -0.02315 -0.01000
O4 0.00071 0.00138 0.00021
O5 0.09194 -0.00555 0.00081
O6 0.05236 -0.02212 -0.03793
O7 -0.00123 0.00406 -0.00213
O8 0.00327 0.05229 -0.01880
O9 0.00499 -0.00096 -0.00034
O10 0.00117 -0.00066 -0.00090
O11 0.00753 0.00054 0.00021
O12 0.00150 0.00098 0.00023
O13 0.02289 -0.00456 0.01510
O14 0.00363 -0.00007 -0.00002
O15 0.00302 -0.00168 -0.00044
O16 -0.00070 0.00633 0.03980
O17 0.00314 -0.01174 0.00322
O18 -0.00300 -0.00088 -0.00058
O19 -0.00794 0.00335 0.00132
O20 -0.00540 0.00089 0.00320
O21 0.00419 0.00120 0.00225
O22 0.03180 0.01777 0.00836
O23 -0.00412 -0.00275 -0.00146
O24 0.00144 0.00075 0.00139
O25 -0.47136 -0.10187 -0.07892
O26 0.01435 0.00182 -0.02227
O27 -0.00193 0.00752 -0.00009
O28 0.00090 0.00012 -0.00067
Sr1 0.01546 -0.00125 -0.00413
Sr2 -0.00098 0.00083 0.00007
Sr3 0.00551 0.00026 0.00112
Mo1 0.00389 -0.00993 -0.00116
Mo2 0.33891 0.08616 0.08976
Mo3 -0.03573 -0.00057 -0.00474
Mo4 0.00427 -0.00379 0.00683
Mo5 -0.02083 0.00046 0.00161
Mo6 -0.08637 0.00818 0.00487
Mo7 0.01135 -0.01053 0.01352
Sn1 -0.00335 0.00736 -0.00207
Sn2 -0.00119 -0.00184 -0.00251

O25 moved by -0.01500 0.00000 0.00000; energy -73428.528003
O1 -0.00448 -0.00118 0.00148
O2 -0.00110 -0.00099 0.00249
O3 -0.01031 0.02306 0.01064
O4 0.00167 -0.00255 0.00012
O5 -0.09389 0.00475 -0.00024
O6 -0.05180 0.02031 0.03785
O7 0.00079 -0.00074 0.00065
O8 -0.00326 -0.05223 0.01733
O9 -0.00569 0.00113 -0.00054
O10 0.00077 -0.00003 -0.00126
O11 -0.00841 0.00047 0.00011
O12 -0.00251 -0.00209 -0.00272
O13 -0.02285 0.00500 -0.01337
O14 -0.00341 -0.00058 0.00140
O15 -0.00221 0.00122 -0.00082
O16 -0.00091 -0.00751 -0.03945
O17 -0.00296 0.01184 -0.00440
O18 0.00274 -0.00066 0.00100
O19 0.00868 -0.00333 -0.00146
O20 0.00449 -0.00020 -0.00031
O21 -0.00482 -0.00170 -0.00210
O22 -0.03164 -0.01839 -0.00776
O23 0.00224 0.00138 -0.00136
O24 -0.00234 -0.00031 -0.00222
O25 0.44540 0.09074 0.06624
O26 -0.01398 -0.00260 0.02314
O27 0.00244 -0.00546 0.00413
O28 -0.00516 0.00013 0.00240
Sr1 -0.01541 0.00260 0.00262
Sr2 0.00073 0.00071 0.00122
Sr3 -0.00549 -0.00153 -0.00004
Mo1 -0.00221 0.01119 0.00261
Mo2 -0.30721 -0.07367 -0.07530
Mo3 0.03623 0.00183 0.00185
Mo4 -0.00319 0.00811 -0.00138
Mo5 0.02056 0.00029 0.00117
Mo6 0.08343 -0.00786 -0.00708
Mo7 -0.00674 0.00428 -0.01699
Sn1 0.00389 -0.00707 0.00321
Sn2 -0.00207 0.00163 -0.00286

O25 moved by 0.00213 0.01485 0.00000; energy -73428.530169
O1 0.00164 0.00048 0.00024
O2 -0.00107 0.00029 -0.00120
O3 -0.01224 0.00669 0.00688
O4 0.00111 0.00020 0.00007
O5 0.02398 -0.00027 0.00269
O6 0.00353 -0.01610 -0.01428
O7 -0.00048 0.00394 -0.00143
O8 0.02407 0.03303 -0.00508
O9 0.00125 -0.00098 -0.00043
O10 0.00121 -0.00054 -0.00153
O11 0.00035 0.00279 0.00058
O12 -0.00100 0.00309 -0.00278
O13 -0.00111 -0.00108 -0.00014
O14 0.00069 -0.00010 0.00075
O15 0.00116 -0.00082 -0.00023
O16 0.00025 -0.00014 0.01701
O17 -0.00562 0.00907 -0.00400
O18 -0.00036 -0.00090 -0.00025
O19 -0.00003 0.00276 -0.00072
O20 -0.00135 0.00141 0.00153
O21 0.00256 -0.00030 0.00114
O22 0.02129 0.00451 0.00271
O23 -0.00081 0.00069 -0.00331
O24 -0.00115 0.00160 0.00368
O25 -0.16307 -0.13801 -0.05760
O26 0.00867 -0.00485 -0.00599
O27 -0.00170 0.01305 0.00304
O28 -0.00193 0.00104 0.00023
Sr1 0.00220 0.00457 -0.00373
Sr2 -0.00006 0.00090 0.00123
Sr3 0.00147 -0.00022 -0.00057
Mo1 0.00082 -0.01928 0.00048
Mo2 0.14609 0.08061 0.05155
Mo3 -0.01032 0.00547 -0.00388
Mo4 0.00036 0.00116 0.00480
Mo5 -0.00428 -0.00311 -0.00369
Mo6 -0.03629 0.03168 0.00703
Mo7 0.00387 -0.01391 0.00528
Sn1 -0.00053 -0.00069 0.00121
Sn2 -0.00316 -0.00777 -0.00127

O25 moved by -0.00213 -0.01485 0.00000; energy -73428.530171
O1 -0.00016 -0.00066 -0.00031
O2 -0.00104 -0.00064 0.00044
O3 0.01261 -0.00738 -0.00621
O4 0.00125 -0.00135 0.00026
O5 -0.02475 -0.00065 -0.00233
O6 -0.00407 0.01477 0.01508
O7 -0.00001 -0.00061 -0.00011
O8 -0.02268 -0.03313 0.00413
O9 -0.00185 0.00109 -0.00039
O10 0.00073 -0.00014 -0.00063
O11 -0.00099 -0.00178 -0.00027
O12 0.00004 -0.00433 0.00041
O13 0.00156 0.00125 0.00237
O14 -0.00044 -0.00043 0.00067
O15 -0.00032 0.00035 -0.00105
O16 -0.00133 -0.00106 -0.01714
O17 0.00606 -0.00923 0.00293
O18 0.00001 -0.00062 0.00066
O19 0.00056 -0.00282 0.00070
O20 0.00033 -0.00073 0.00144
O21 -0.00340 -0.00018 -0.00096
O22 -0.02065 -0.00435 -0.00189
O23 -0.00103 -0.00185 0.00036
O24 0.00032 -0.00123 -0.00472
O25 0.15740 0.13872 0.05623
O26 -0.00828 0.00450 0.00594
O27 0.00233 -0.01155 0.00093
O28 -0.00216 -0.00083 0.00146
Sr1 -0.00221 -0.00305 0.00287
Sr2 -0.00025 0.00064 0.00005
Sr3 -0.00137 -0.00102 0.00173
Mo1 0.00070 0.02103 0.00071
Mo2 -0.14011 -0.07940 -0.04748
Mo3 0.01096 -0.00432 0.00056
Mo4 0.00087 0.00298 0.00069
Mo5 0.00387 0.00408 0.00670
Mo6 0.03566 -0.03239 -0.01089
Mo7 0.00078 0.00763 -0.00868
Sn1 0.00101 0.00109 -0.00009
Sn2 0.00006 0.00763 -0.00416

O25 moved by 0.00182 0.00454 0.01418; energy -73428.529972
O1 0.00219 0.00110 0.00013
O2 -0.00095 -0.00013 -0.00063
O3 -0.00874 0.00825 0.00077
O4 0.00116 -0.00011 0.00058
O5 0.01396 -0.00037 0.00312
O6 -0.00524 -0.01540 -0.02200
O7 0.00075 0.00264 0.00061
O8 0.00033 0.01893 -0.01419
O9 0.00051 -0.00087 0.00042
O10 0.00054 -0.00020 0.00101
O11 0.00094 0.00122 -0.00178
O12 -0.00076 0.00217 -0.00237
O13 0.00997 -0.00256 0.00128
O14 0.00087 0.00118 0.00019
O15 0.00109 -0.00080 0.00046
O16 0.00951 0.00577 0.02527
O17 0.00225 -0.00670 -0.00076
O18 -0.00048 -0.00174 0.00100
O19 -0.00068 0.00173 -0.00078
O20 -0.00058 0.00029 -0.00033
O21 0.00536 0.00041 0.00182
O22 0.01252 0.00277 -0.00325
O23 -0.00404 -0.00900 0.00135
O24 -0.00265 0.00262 0.00883
O25 -0.15723 -0.09478 -0.14607
O26 -0.00853 -0.00172 0.00691
O27 -0.00298 0.01025 -0.00354
O28 -0.00336 0.00061 0.00026
Sr1 -0.00098 0.00219 -0.00229
Sr2 0.00008 0.00117 -0.00131
Sr3 0.00113 -0.00109 -0.00398
Mo1 0.00445 -0.00569 0.00859
Mo2 0.18455 0.07166 0.10648
Mo3 -0.01302 -0.00002 -0.00096
Mo4 0.00113 0.00298 0.00063
Mo5 -0.00643 -0.00606 -0.00807
Mo6 -0.04076 0.01517 0.03443
Mo7 0.00682 -0.00230 0.00654
Sn1 -0.00032 0.00185 0.00054
Sn2 -0.00235 -0.00542 0.00109

O25 moved by -0.00182 -0.00454 -0.01418; energy -73428.529974
O1 -0.00065 -0.00125 -0.00023
O2 -0.00117 -0.00022 -0.00016
O3 0.00927 -0.00900 -0.00036
O4 0.00120 -0.00101 -0.00026
O5 -0.01481 -0.00048 -0.00277
O6 0.00469 0.01396 0.02278
O7 -0.00125 0.00063 -0.00213
O8 0.00002 -0.01980 0.01312
O9 -0.00107 0.00100 -0.00122
O10 0.00140 -0.00048 -0.00319
O11 -0.00164 -0.00023 0.00211
O12 -0.00021 -0.00335 -0.00008
O13 -0.00951 0.00277 0.00101
O14 -0.00060 -0.00174 0.00124
O15 -0.00024 0.00028 -0.00174
O16 -0.01018 -0.00676 -0.02486
O17 -0.00196 0.00656 -0.00041
O18 0.00013 0.00021 -0.00061
O19 0.00122 -0.00172 0.00071
O20 -0.00047 0.00042 0.00333
O21 -0.00633 -0.00090 -0.00163
O22 -0.01154 -0.00257 0.00424
O23 0.00225 0.00801 -0.00432
O24 0.00184 -0.00224 -0.01000
O25 0.14942 0.09403 0.14750
O26 0.00878 0.00118 -0.00684
O27 0.00357 -0.00858 0.00770
O28 -0.00071 -0.00040 0.00146
Sr1 0.00146 -0.00113 0.00038
Sr2 -0.00038 0.00036 0.00261
Sr3 -0.00100 -0.00014 0.00517
Mo1 -0.00282 0.00747 -0.00734
Mo2 -0.17506 -0.06816 -0.10413
Mo3 0.01368 0.00116 -0.00255
Mo4 0.00010 0.00114 0.00493
Mo5 0.00583 0.00701 0.01111
Mo6 0.03898 -0.01578 -0.03841
Mo7 -0.00227 -0.00405 -0.01016
Sn1 0.00082 -0.00142 0.00053
Sn2 -0.00079 0.00522 -0.00652

O26 moved by 0.01500 0.00000 0.00000; energy -73428.530346
O1 0.00114 -0.00202 -0.00323
O2 -0.00148 0.01017 -0.00557
O3 -0.01109 -0.00835 -0.01043
O4 0.00003 -0.00276 -0.00045
O5 0.03915 -0.02037 0.01081
O6 0.00338 -0.00170 -0.00100
O7 0.00065 0.00034 0.00151
O8 0.00206 0.00086 -0.00024
O9 0.00094 -0.00020 0.00040
O10 -0.00161 0.00077 0.00338
O11 0.00154 -0.00015 -0.00056
O12 0.00086 -0.00219 -0.00091
O13 0.00657 -0.00278 0.01319
O14 0.00064 0.00128 0.00115
O15 0.00250 0.00016 -0.00181
O16 0.00636 0.00044 -0.00305
O17 0.00088 -0.00022 -0.00111
O18 0.00883 -0.02034 0.01878
O19 0.00245 -0.00577 -0.00329
O20 -0.00235 -0.00005 0.00318
O21 -0.00263 0.00102 0.00368
O22 0.00111 0.00840 0.01028
O23 -0.00074 -0.00009 -0.00078
O24 0.00289 -0.00129 -0.00215
O25 0.01341 0.00656 -0.01326
O26 -0.13662 0.06149 -0.12889
O27 0.00045 0.00087 0.00156
O28 -0.00009 -0.00053 0.00132
Sr1 -0.00025 0.00103 0.00027
Sr2 -0.00237 0.00162 0.00033
Sr3 0.00605 0.00153 0.00541
Mo1 -0.00518 0.00343 0.00258
Mo2 -0.02090 -0.00419 0.00081
Mo3 -0.00176 -0.00345 -0.00607
Mo4 0.02585 0.01774 -0.00233
Mo5 -0.00908 0.00485 0.01068
Mo6 0.06454 -0.04948 0.10388
Mo7 0.00229 -0.00269 -0.00350
Sn1 0.00047 0.00359 -0.00373
Sn2 0.00110 0.00244 -0.00081

O26 moved by -0.01500 0.00000 0.00000; energy -73428.530346
O1 0.00035 0.00189 0.00319
O2 -0.00064 -0.01078 0.00478
O3 0.01160 0.00733 0.01099
O4 0.00236 0.00163 0.00080
O5 -0.04080 0.02012 -0.01096
O6 -0.00369 0.00040 0.00186
O7 -0.00113 0.00295 -0.00301
O8 -0.00156 -0.00161 -0.00076
O9 -0.00152 0.00032 -0.00120
O10 0.00352 -0.00145 -0.00548
O11 -0.00219 0.00111 0.00084
O12 -0.00183 0.00102 -0.00150
O13 -0.00606 0.00293 -0.01072
O14 -0.00038 -0.00178 0.00027
O15 -0.00174 -0.00063 0.00058
O16 -0.00724 -0.00153 0.00278
O17 -0.00056 0.00001 -0.00004
O18 -0.00909 0.01847 -0.01796
O19 -0.00191 0.00571 0.00320
O20 0.00130 0.00074 -0.00020
O21 0.00177 -0.00146 -0.00343
O22 -0.00012 -0.00824 -0.00939
O23 -0.00109 -0.00103 -0.00214
O24 -0.00375 0.00168 0.00114
O25 -0.01492 -0.00650 0.01288
O26 0.13577 -0.06180 0.12871
O27 0.00009 0.00090 0.00247
O28 -0.00398 0.00073 0.00041
Sr1 0.00026 0.00052 -0.00104
Sr2 0.00207 -0.00007 0.00092
Sr3 -0.00592 -0.00263 -0.00408
Mo1 0.00678 -0.00161 -0.00120
Mo2 0.02345 0.00639 0.00201
Mo3 0.00233 0.00447 0.00271
Mo4 -0.02462 -0.01372 0.00787
Mo5 0.00867 -0.00396 -0.00781
Mo6 -0.06365 0.04880 -0.10772
Mo7 0.00229 -0.00365 0.00001
Sn1 0.00003 -0.00310 0.00480
Sn2 -0.00423 -0.00260 -0.00456

O26 moved by 0.00213 0.01485 0.00000; energy -73428.529912
O1 -0.00376 0.00428 0.00299
O2 0.01795 0.03070 -0.00117
O3 0.00086 0.03595 -0.01715
O4 -0.00071 0.01347 0.00131
O5 -0.02313 -0.00109 0.00693
O6 -0.00169 -0.00192 0.00007
O7 -0.00023 0.00163 -0.00184
O8 -0.00031 0.00165 -0.00072
O9 -0.00080 -0.00117 -0.00206
O10 0.00484 -0.00208 -0.01275
O11 -0.00363 0.00392 0.00267
O12 -0.00136 0.00104 -0.00090
O13 -0.00757 0.01028 -0.03027
O14 -0.00060 -0.00369 0.00037
O15 0.00224 -0.00461 0.00006
O16 -0.00140 -0.00096 0.00193
O17 -0.00045 -0.00154 0.00064
O18 -0.01364 0.00536 -0.01247
O19 -0.00909 0.01162 0.00727
O20 0.00192 0.00219 -0.00056
O21 0.00015 -0.00125 -0.00096
O22 0.00659 -0.00757 0.01928
O23 -0.00099 -0.00068 -0.00292
O24 -0.00217 0.00241 -0.00006
O25 0.00337 -0.00410 -0.00207
O26 0.04336 -0.20198 0.16537
O27 0.00057 0.00118 0.00467
O28 -0.00386 0.00101 -0.00032
Sr1 0.00013 0.00123 0.00038
Sr2 -0.00033 -0.00054 0.00351
Sr3 0.01081 0.01316 0.01621
Mo1 0.01037 -0.00143 -0.00613
Mo2 0.00644 0.00365 -0.00063
Mo3 0.00210 0.01549 -0.00002
Mo4 0.00296 -0.03326 0.02929
Mo5 0.00237 0.00168 -0.00464
Mo6 -0.03909 0.13872 -0.15843
Mo7 0.00132 -0.00472 -0.00011
Sn1 0.00039 -0.00827 0.00843
Sn2 -0.00393 -0.01977 -0.01517

O26 moved by -0.00213 -0.01485 0.00000; energy -73428.529913
O1 0.00527 -0.00446 -0.00304
O2 -0.02083 -0.03188 0.00059
O3 -0.00033 -0.03574 0.01703
O4 0.00318 -0.01498 -0.00104
O5 0.02240 0.00010 -0.00636
O6 0.00131 0.00070 0.00087
O7 -0.00024 0.00168 0.00032
O8 0.00085 -0.00251 -0.00023
O9 0.00017 0.00130 0.00125
O10 -0.00295 0.00145 0.01071
O11 0.00289 -0.00292 -0.00241
O12 0.00041 -0.00228 -0.00148
O13 0.00813 -0.00989 0.03259
O14 0.00085 0.00321 0.00105
O15 -0.00139 0.00417 -0.00135
O16 0.00038 -0.00021 -0.00220
O17 0.00079 0.00142 -0.00179
O18 0.01344 -0.00660 0.01289
O19 0.00993 -0.01194 -0.00752
O20 -0.00291 -0.00148 0.00347
O21 -0.00101 0.00078 0.00120
O22 -0.00572 0.00783 -0.01856
O23 -0.00082 -0.00046 0.00000
O24 0.00137 -0.00204 -0.00098
O25 -0.00502 0.00402 0.00205
O26 -0.04012 0.20193 -0.15993
O27 -0.00003 0.00059 -0.00065
O28 -0.00024 -0.00081 0.00205
Sr1 -0.00013 0.00032 -0.00117
Sr2 0.00005 0.00208 -0.00226
Sr3 -0.01019 -0.01405 -0.01418
Mo1 -0.00886 0.00323 0.00750
Mo2 -0.00396 -0.00151 0.00330
Mo3 -0.00142 -0.01445 -0.00332
Mo4 -0.00205 0.03730 -0.02373
Mo5 -0.00292 -0.00070 0.00768
Mo6 0.03556 -0.13980 0.14851
Mo7 0.00320 -0.00157 -0.00340
Sn1 0.00017 0.00870 -0.00736
Sn2 0.00080 0.01945 0.00988

O26 moved by 0.00182 0.00454 0.01418; energy -73428.529212
O1 -0.01279 0.00843 0.00176
O2 -0.00614 -0.00645 -0.01330
O3 -0.01549 -0.02580 -0.01945
O4 0.00141 -0.00806 -0.00153
O5 0.02719 -0.00775 -0.01673
O6 0.00277 -0.00067 0.00046
O7 0.00181 -0.00244 0.00594
O8 0.00086 -0.00294 0.00073
O9 0.00346 -0.00240 0.00367
O10 -0.00278 -0.00182 0.01197
O11 0.00363 -0.00152 -0.00112
O12 -0.00093 -0.00018 -0.00539
O13 0.00662 -0.00254 0.03135
O14 0.00114 0.00387 0.00301
O15 -0.00380 0.00225 -0.00093
O16 0.00581 -0.00130 -0.01351
O17 0.00037 0.00024 -0.00243
O18 0.01296 -0.01825 0.00970
O19 -0.00021 -0.00010 -0.00386
O20 -0.00398 0.00016 0.00596
O21 -0.00492 0.00306 0.00838
O22 0.01351 0.01777 0.02814
O23 -0.00108 -0.00075 0.00055
O24 0.00184 0.00026 0.00080
O25 -0.01976 -0.00334 0.00873
O26 -0.11741 0.10969 -0.32287
O27 0.00047 0.00123 0.00167
O28 -0.00038 -0.00071 0.00286
Sr1 -0.00027 -0.00016 -0.00481
Sr2 -0.00063 0.00225 -0.00115
Sr3 0.00511 0.00385 0.01169
Mo1 -0.00249 0.00308 0.00692
Mo2 -0.00147 0.00320 0.01445
Mo3 -0.00561 -0.00577 -0.01684
Mo4 0.01048 0.04561 -0.00158
Mo5 0.00998 0.00203 0.01729
Mo6 0.08855 -0.12550 0.26330
Mo7 0.00345 -0.00011 -0.00965
Sn1 0.00007 0.00623 -0.01192
Sn2 -0.00134 0.00534 0.00774

O26 moved by -0.00182 -0.00454 -0.01418; energy -73428.529178
O1 0.01413 -0.00848 -0.00182
O2 0.00408 0.00631 0.01249
O3 0.01640 0.02487 0.02050
O4 0.00099 0.00688 0.00183
O5 -0.02807 0.00676 0.01754
O6 -0.00316 -0.00055 0.00050
O7 -0.00225 0.00568 -0.00738
O8 -0.00032 0.00214 -0.00169
O9 -0.00411 0.00256 -0.00448
O10 0.00470 0.00106 -0.01403
O11 -0.00433 0.00251 0.00144
O12 -0.00006 -0.00099 0.00295
O13 -0.00614 0.00254 -0.02920
O14 -0.00090 -0.00442 -0.00158
O15 0.00460 -0.00276 -0.00033
O16 -0.00684 0.00011 0.01316
O17 -0.00006 -0.00041 0.00129
O18 -0.01314 0.01665 -0.00942
O19 0.00076 0.00011 0.00379
O20 0.00295 0.00053 -0.00297
O21 0.00405 -0.00350 -0.00809
O22 -0.01295 -0.01792 -0.02793
O23 -0.00075 -0.00038 -0.00348
O24 -0.00265 0.00014 -0.00182
O25 0.01836 0.00336 -0.00891
O26 0.12207 -0.12199 0.33352
O27 0.00008 0.00055 0.00242
O28 -0.00372 0.00092 -0.00113
Sr1 0.00027 0.00171 0.00397
Sr2 0.00034 -0.00071 0.00246
Sr3 -0.00405 -0.00406 -0.00915
Mo1 0.00418 -0.00133 -0.00561
Mo2 0.00401 -0.00101 -0.01170
Mo3 0.00634 0.00680 0.01346
Mo4 -0.00937 -0.04146 0.00757
Mo5 -0.01032 -0.00108 -0.01428
Mo6 -0.09483 0.13649 -0.27965
Mo7 0.00111 -0.00619 0.00606
Sn1 0.00045 -0.00578 0.01295
Sn2 -0.00185 -0.00568 -0.01324

O27 moved by 0.01500 0.00000 0.00000; energy -73428.530534
O1 0.00180 -0.00163 0.00142
O2 0.00191 0.00129 0.00388
O3 0.00185 -0.00413 -0.00067
O4 0.00127 -0.00025 0.00081
O5 0.00146 -0.00207 -0.00154
O6 0.00046 0.00326 -0.00078
O7 0.00136 0.00232 0.01404
O8 -0.00928 0.00604 -0.00716
O9 -0.00062 0.00056 -0.00006
O10 0.00056 0.00059 0.00380
O11 0.04110 -0.01160 0.00590
O12 0.01135 -0.02276 0.01637
O13 0.00201 0.00314 -0.00228
O14 0.00433 0.00046 -0.00131
O15 -0.00020 -0.00282 0.00047
O16 -0.00134 -0.00041 -0.00125
O17 0.00425 0.01053 0.00742
O18 -0.00027 0.00004 0.00222
O19 -0.00834 0.00117 -0.01879
O20 0.03688 0.01200 0.00161
O21 0.00348 -0.00100 -0.00056
O22 0.00269 -0.00060 -0.00278
O23 0.00992 0.02199 -0.00122
O24 -0.00205 -0.00009 0.00330
O25 -0.00289 -0.00172 -0.00272
O26 0.00038 0.00005 0.00007
O27 -0.11143 -0.00965 -0.08162
O28 -0.01476 -0.00782 -0.00772
Sr1 0.00433 0.00327 -0.00127
Sr2 0.00012 -0.00095 -0.00616
Sr3 -0.00122 0.00086 -0.00276
Mo1 0.03198 0.01731 0.04435
Mo2 0.00579 -0.00800 0.00657
Mo3 -0.00649 -0.00224 0.00147
Mo4 -0.00253 0.00064 -0.00265
Mo5 0.00222 0.01019 -0.00398
Mo6 -0.00215 0.00301 0.00391
Mo7 0.01834 -0.02387 0.01505
Sn1 -0.00969 0.00493 0.00779
Sn2 -0.01657 -0.00202 0.00683

O27 moved by -0.01500 0.00000 0.00000; energy -73428.530524
O1 -0.00037 0.00144 -0.00148
O2 -0.00401 -0.00163 -0.00460
O3 -0.00129 0.00320 0.00117
O4 0.00110 -0.00092 -0.00048
O5 -0.00234 0.00124 0.00200
O6 -0.00090 -0.00448 0.00174
O7 -0.00178 0.00100 -0.01571
O8 0.00986 -0.00637 0.00604
O9 -0.00002 -0.00043 -0.00077
O10 0.00138 -0.00128 -0.00605
O11 -0.04101 0.01234 -0.00520
O12 -0.01225 0.02179 -0.01898
O13 -0.00156 -0.00307 0.00453
O14 -0.00403 -0.00090 0.00270
O15 0.00104 0.00238 -0.00176
O16 0.00031 -0.00073 0.00099
O17 -0.00398 -0.01070 -0.00850
O18 -0.00004 -0.00155 -0.00181
O19 0.00905 -0.00118 0.01892
O20 -0.03878 -0.01176 0.00112
O21 -0.00428 0.00051 0.00074
O22 -0.00181 0.00078 0.00368
O23 -0.01193 -0.02296 -0.00174
O24 0.00119 0.00050 -0.00429
O25 0.00148 0.00173 0.00254
O26 0.00002 -0.00051 -0.00011
O27 0.11229 0.01240 0.08477
O28 0.01059 0.00789 0.00932
Sr1 -0.00438 -0.00193 0.00066
Sr2 -0.00040 0.00250 0.00747
Sr3 0.00130 -0.00211 0.00392
Mo1 -0.03144 -0.01584 -0.04230
Mo2 -0.00333 0.01005 -0.00384
Mo3 0.00720 0.00334 -0.00476
Mo4 0.00369 0.00355 0.00819
Mo5 -0.00249 -0.00938 0.00692
Mo6 0.00124 -0.00348 -0.00765
Mo7 -0.01307 0.01732 -0.01841
Sn1 0.01035 -0.00455 -0.00659
Sn2 0.01338 0.00178 -0.01240

O27 moved by 0.00213 0.01485 0.00000; energy -73428.529913
O1 0.00190 -0.00058 0.00069
O2 -0.00014 0.00037 0.00194
O3 0.00063 0.00005 -0.00032
O4 0.00094 0.00058 0.00106
O5 -0.00044 -0.00027 -0.00047
O6 0.00040 0.00785 0.00622
O7 0.00288 -0.01489 0.01120
O8 -0.00001 0.06519 -0.02822
O9 -0.00089 0.00321 -0.00126
O10 -0.00021 0.00048 0.00304
O11 0.00524 -0.00620 -0.00346
O12 0.00458 -0.01562 0.00845
O13 0.00062 0.00352 -0.00106
O14 0.00310 -0.00183 -0.00039
O15 -0.00040 -0.00401 0.00045
O16 -0.00139 -0.00066 -0.00173
O17 0.00253 -0.00330 0.00826
O18 0.00120 0.00018 0.00213
O19 -0.00532 -0.00694 0.00196
O20 0.01831 0.00125 -0.00066
O21 -0.00285 -0.00001 -0.00086
O22 -0.00069 0.00150 0.00009
O23 0.00699 0.04023 0.00014
O24 0.00020 -0.00135 -0.00458
O25 0.00536 0.01120 0.00498
O26 0.00021 0.00011 0.00024
O27 -0.02542 -0.19261 -0.00283
O28 -0.02115 0.01279 0.01606
Sr1 0.00285 0.01953 -0.01402
Sr2 0.00035 -0.00126 -0.00480
Sr3 -0.00111 0.00133 -0.00110
Mo1 -0.01544 0.06163 -0.05516
Mo2 -0.00242 -0.02514 0.00167
Mo3 -0.00002 -0.00476 0.00025
Mo4 -0.00092 -0.00154 -0.00318
Mo5 0.00046 0.00839 0.00195
Mo6 0.00044 -0.00339 -0.00031
Mo7 0.01773 0.03816 0.04838
Sn1 0.00257 0.00385 0.00456
Sn2 -0.00065 0.00296 0.00070

O27 moved by -0.00213 -0.01485 0.00000; energy -73428.529868
O1 -0.00043 0.00044 -0.00078
O2 -0.00200 -0.00076 -0.00282
O3 -0.00010 -0.00078 0.00081
O4 0.00144 -0.00172 -0.00079
O5 -0.00036 -0.00053 0.00093
O6 -0.00071 -0.00903 -0.00520
O7 -0.00346 0.01858 -0.01307
O8 0.00060 -0.06774 0.02816
O9 0.00034 -0.00312 0.00045
O10 0.00220 -0.00121 -0.00535
O11 -0.00647 0.00734 0.00379
O12 -0.00570 0.01519 -0.01129
O13 -0.00012 -0.00334 0.00335
O14 -0.00285 0.00125 0.00184
O15 0.00126 0.00358 -0.00174
O16 0.00039 -0.00046 0.00162
O17 -0.00226 0.00275 -0.00932
O18 -0.00158 -0.00176 -0.00180
O19 0.00637 0.00697 -0.00257
O20 -0.01969 -0.00048 0.00375
O21 0.00191 -0.00046 0.00107
O22 0.00161 -0.00143 0.00089
O23 -0.00893 -0.04192 -0.00313
O24 -0.00097 0.00172 0.00333
O25 -0.00688 -0.01106 -0.00505
O26 0.00018 -0.00057 -0.00030
O27 0.02822 0.19762 0.01326
O28 0.01762 -0.01273 -0.01467
Sr1 -0.00285 -0.01652 0.01185
Sr2 -0.00065 0.00284 0.00629
Sr3 0.00124 -0.00261 0.00234
Mo1 0.01724 -0.05995 0.05651
Mo2 0.00479 0.02737 0.00075
Mo3 0.00064 0.00596 -0.00369
Mo4 0.00211 0.00586 0.00901
Mo5 -0.00090 -0.00774 0.00118
Mo6 -0.00128 0.00287 -0.00346
Mo7 -0.01532 -0.04774 -0.05624
Sn1 -0.00207 -0.00354 -0.00365
Sn2 -0.00258 -0.00315 -0.00622

O27 moved by 0.00182 0.00454 0.01418; energy -73428.528556
O1 0.00324 -0.00334 0.00320
O2 0.00152 0.00248 0.00832
O3 0.00006 -0.00503 -0.00220
O4 0.00026 -0.00017 0.00549
O5 0.00299 -0.00276 -0.00299
O6 0.00247 -0.00010 -0.00982
O7 0.01464 0.00059 0.03419
O8 -0.00435 0.00828 -0.02277
O9 -0.00357 0.00406 0.00005
O10 -0.00441 0.00446 0.01579
O11 0.03293 -0.01177 -0.01470
O12 0.02119 -0.06319 0.05450
O13 -0.00050 0.00452 -0.00819
O14 -0.00230 -0.00298 -0.00158
O15 -0.00106 -0.00768 0.00301
O16 -0.00260 -0.00150 -0.00413
O17 0.01517 0.03205 0.01736
O18 0.00158 0.00313 0.00761
O19 -0.04995 -0.00498 0.04249
O20 0.03608 0.00287 -0.01292
O21 0.00621 -0.00209 -0.00072
O22 -0.00086 0.00251 -0.00881
O23 0.01546 0.05916 0.00293
O24 -0.00506 -0.00042 0.01286
O25 -0.00102 0.00450 -0.00460
O26 -0.00022 0.00252 -0.00114
O27 -0.09696 -0.05138 -0.37142
O28 -0.04079 0.03280 0.02413
Sr1 0.00512 -0.00317 0.01108
Sr2 -0.00043 -0.00402 -0.02150
Sr3 -0.00289 0.00320 -0.00953
Mo1 0.04584 0.04208 0.15449
Mo2 0.00094 -0.02049 0.02268
Mo3 -0.00291 0.00067 0.01190
Mo4 0.00302 -0.01155 -0.02751
Mo5 0.00190 0.02644 -0.01430
Mo6 -0.00081 -0.00044 0.01120
Mo7 -0.00355 -0.04372 0.06510
Sn1 0.01038 0.00170 0.01272
Sn2 0.00325 0.00275 0.01774

O27 moved by -0.00182 -0.00454 -0.01418; energy -73428.528525
O1 -0.00174 0.00311 -0.00322
O2 -0.00365 -0.00283 -0.00916
O3 0.00049 0.00419 0.00265
O4 0.00209 -0.00100 -0.00514
O5 -0.00378 0.00187 0.00332
O6 -0.00293 -0.00124 0.01069
O7 -0.01568 0.00277 -0.03699
O8 0.00488 -0.00795 0.02142
O9 0.00301 -0.00407 -0.00077
O10 0.00634 -0.00511 -0.01791
O11 -0.03401 0.01281 0.01468
O12 -0.02169 0.06036 -0.05543
O13 0.00099 -0.00440 0.01046
O14 0.00242 0.00245 0.00306
O15 0.00189 0.00711 -0.00430
O16 0.00151 0.00029 0.00360
O17 -0.01442 -0.03134 -0.01796
O18 -0.00196 -0.00466 -0.00724
O19 0.04963 0.00480 -0.04223
O20 -0.03717 -0.00206 0.01613
O21 -0.00702 0.00160 0.00098
O22 0.00182 -0.00243 0.00964
O23 -0.01762 -0.06179 -0.00630
O24 0.00417 0.00079 -0.01367
O25 -0.00043 -0.00463 0.00431
O26 0.00061 -0.00293 0.00099
O27 0.09459 0.06262 0.36531
O28 0.03768 -0.03333 -0.02277
Sr1 -0.00515 0.00528 -0.01248
Sr2 0.00007 0.00556 0.02276
Sr3 0.00302 -0.00449 0.01074
Mo1 -0.03759 -0.04283 -0.13741
Mo2 0.00164 0.02225 -0.01938
Mo3 0.00363 0.00067 -0.01536
Mo4 -0.00173 0.01564 0.03300
Mo5 -0.00217 -0.02506 0.01723
Mo6 -0.00026 0.00005 -0.01472
Mo7 0.00492 0.03240 -0.07373
Sn1 -0.00991 -0.00151 -0.01192
Sn2 -0.00650 -0.00295 -0.02284

O28 moved by 0.01500 0.00000 0.00000; energy -73428.527492
O1 -0.00022 -0.00074 -0.00068
O2 -0.00151 -0.00050 -0.00088
O3 0.00346 0.00351 -0.00038
O4 0.00280 -0.00671 0.00075
O5 -0.00420 -0.00003 0.00237
O6 -0.00594 0.00163 0.00415
O7 0.02915 -0.04187 0.02936
O8 -0.00271 0.01062 -0.01744
O9 -0.00261 -0.00958 -0.00047
O10 0.03407 -0.00836 -0.03748
O11 0.00672 0.01087 0.01875
O12 -0.00382 0.00243 -0.00411
O13 0.01701 -0.02018 0.02056
O14 0.01571 0.02866 0.00566
O15 -0.00144 0.00429 -0.00407
O16 -0.00150 -0.00037 -0.00154
O17 -0.00247 -0.00111 -0.00164
O18 0.00918 0.00334 0.00194
O19 0.00356 -0.00122 -0.00756
O20 0.05200 -0.01110 -0.02896
O21 0.01308 -0.00491 -0.00550
O22 0.00265 -0.00697 0.00444
O23 0.04232 0.03822 0.00310
O24 -0.00452 0.00142 0.00454
O25 0.00232 -0.00031 -0.00176
O26 0.00214 -0.00234 0.00216
O27 -0.01221 -0.01688 -0.03223
O28 -0.51338 0.02230 -0.00900
Sr1 0.00548 -0.00215 0.00108
Sr2 0.01166 0.00276 0.00394
Sr3 -0.00648 0.00412 -0.00582
Mo1 0.02085 -0.00638 0.02035
Mo2 0.00624 -0.00923 0.00445
Mo3 -0.00937 0.00393 -0.00497
Mo4 -0.01613 0.01156 0.01754
Mo5 0.00671 -0.00566 -0.00024
Mo6 -0.00810 0.00370 -0.01697
Mo7 0.22242 -0.01300 -0.00820
Sn1 0.10151 0.01013 0.03443
Sn2 -0.01442 0.00609 0.01034

O28 moved by -0.01500 0.00000 0.00000; energy -73428.527508
O1 0.00164 0.00056 0.00062
O2 -0.00070 0.00013 0.00006
O3 -0.00292 -0.00438 0.00088
O4 -0.00044 0.00551 -0.00044
O5 0.00333 -0.00081 -0.00193
O6 0.00555 -0.00285 -0.00318
O7 -0.02981 0.04650 -0.03195
O8 0.00348 -0.01124 0.01625
O9 0.00180 0.01000 -0.00039
O10 -0.03167 0.00760 0.03457
O11 -0.00780 -0.00980 -0.01824
O12 0.00289 -0.00361 0.00175
O13 -0.01648 0.01990 -0.01806
O14 -0.01554 -0.02875 -0.00427
O15 0.00226 -0.00491 0.00291
O16 0.00046 -0.00080 0.00123
O17 0.00280 0.00093 0.00050
O18 -0.00943 -0.00486 -0.00155
O19 -0.00286 0.00120 0.00740
O20 -0.05433 0.01194 0.03244
O21 -0.01403 0.00446 0.00575
O22 -0.00175 0.00712 -0.00357
O23 -0.04518 -0.04089 -0.00629
O24 0.00374 -0.00106 -0.00564
O25 -0.00373 0.00033 0.00163
O26 -0.00175 0.00188 -0.00223
O27 0.01316 0.01866 0.03614
O28 0.51845 -0.02883 0.00019
Sr1 -0.00562 0.00387 -0.00194
Sr2 -0.01200 -0.00138 -0.00299
Sr3 0.00663 -0.00544 0.00710
Mo1 -0.01923 0.00823 -0.01881
Mo2 -0.00385 0.01112 -0.00168
Mo3 0.01030 -0.00293 0.00172
Mo4 0.01733 -0.00735 -0.01185
Mo5 -0.00706 0.00670 0.00318
Mo6 0.00721 -0.00414 0.01325
Mo7 -0.24140 0.01138 0.01120
Sn1 -0.08476 -0.00766 -0.02788
Sn2 0.01134 -0.00634 -0.01588

O28 moved by 0.00213 0.01485 0.00000; energy -73428.530636
O1 0.00105 -0.00009 0.00011
O2 -0.00120 0.00028 0.00091
O3 0.00049 -0.00142 -0.00015
O4 0.00109 -0.00077 0.00067
O5 -0.00029 -0.00056 -0.00064
O6 -0.00033 0.00056 0.00054
O7 -0.01832 -0.00203 0.00095
O8 0.00346 0.00130 -0.01009
O9 -0.00764 0.02264 -0.00073
O10 0.00158 -0.00280 -0.00159
O11 0.00455 0.00148 0.00480
O12 -0.00018 -0.00291 0.00222
O13 -0.00399 0.00517 -0.00193
O14 0.01536 0.02271 0.00407
O15 0.00002 0.00031 -0.00278
O16 -0.00107 -0.00080 -0.00217
O17 0.00058 0.00201 -0.00025
O18 0.00077 -0.00041 0.00075
O19 -0.00364 -0.00055 0.00319
O20 0.00469 -0.00080 -0.00141
O21 0.00006 0.00011 0.00011
O22 0.00040 0.00237 -0.00103
O23 0.02443 -0.00570 -0.00388
O24 -0.00065 0.00055 -0.00016
O25 -0.00030 0.00090 -0.00010
O26 -0.00015 0.00048 -0.00081
O27 -0.00942 0.01227 0.02848
O28 -0.05066 -0.09088 -0.02571
Sr1 0.00074 -0.00479 0.00012
Sr2 -0.00005 0.00215 -0.00210
Sr3 -0.00016 -0.00066 0.00088
Mo1 -0.00095 0.00647 -0.01460
Mo2 0.00086 -0.00494 0.00531
Mo3 0.00056 -0.01882 0.00070
Mo4 0.00046 0.00088 0.00103
Mo5 0.00025 0.00090 0.00234
Mo6 0.00001 -0.00129 0.00144
Mo7 -0.00225 0.04683 -0.00140
Sn1 0.04248 0.00971 0.01465
Sn2 -0.00263 0.00014 -0.00171

O28 moved by -0.00213 -0.01485 0.00000; energy -73428.530636
O1 0.00041 -0.00010 -0.00017
O2 -0.00089 -0.00062 -0.00164
O3 0.00007 0.00059 0.00062
O4 0.00128 -0.00038 -0.00034
O5 -0.00053 -0.00029 0.00107
O6 -0.00009 -0.00177 0.00043
O7 0.01778 0.00510 -0.00239
O8 -0.00291 -0.00196 0.00900
O9 0.00720 -0.02321 -0.00026
O10 0.00032 0.00212 -0.00057
O11 -0.00521 -0.00046 -0.00439
O12 -0.00081 0.00171 -0.00462
O13 0.00458 -0.00499 0.00423
O14 -0.01473 -0.02282 -0.00258
O15 0.00081 -0.00077 0.00146
O16 0.00003 -0.00036 0.00194
O17 -0.00027 -0.00220 -0.00090
O18 -0.00110 -0.00110 -0.00032
O19 0.00417 0.00053 -0.00325
O20 -0.00548 0.00142 0.00421
O21 -0.00077 -0.00060 0.00004
O22 0.00053 -0.00226 0.00197
O23 -0.02652 0.00478 0.00096
O24 -0.00023 -0.00016 -0.00083
O25 -0.00115 -0.00088 -0.00008
O26 0.00055 -0.00092 0.00076
O27 0.00970 -0.01043 -0.02416
O28 0.04515 0.09252 0.02780
Sr1 -0.00068 0.00630 -0.00090
Sr2 -0.00022 -0.00063 0.00326
Sr3 0.00021 -0.00055 0.00023
Mo1 0.00265 -0.00464 0.01595
Mo2 0.00161 0.00695 -0.00262
Mo3 -0.00005 0.01989 -0.00414
Mo4 0.00071 0.00325 0.00441
Mo5 -0.00057 0.00000 0.00059
Mo6 -0.00094 0.00079 -0.00513
Mo7 0.00840 -0.05349 -0.00236
Sn1 -0.04249 -0.01006 -0.01362
Sn2 -0.00055 -0.00029 -0.00363

O28 moved by 0.00182 0.00454 0.01418; energy -73428.530422
O1 0.00019 -0.00001 0.00056
O2 -0.00020 0.00085 0.00533
O3 0.00033 -0.00117 0.00051
O4 0.00085 0.00101 0.00074
O5 -0.00036 -0.00039 0.00216
O6 0.00127 -0.00133 -0.00238
O7 0.01366 -0.00400 -0.00743
O8 -0.00890 -0.01084 0.01502
O9 -0.00547 0.01663 -0.00466
O10 -0.01205 0.00145 0.00825
O11 0.00969 0.00622 0.01132
O12 0.00095 -0.00323 0.00659
O13 0.00393 -0.00486 0.00209
O14 0.00535 0.00824 -0.00113
O15 -0.00006 -0.00688 0.00488
O16 0.00050 -0.00022 0.00448
O17 0.00045 0.00126 0.00081
O18 0.00069 -0.00141 0.00200
O19 -0.00583 0.00010 0.00520
O20 0.00812 -0.00111 -0.00456
O21 0.00002 -0.00078 -0.00083
O22 0.00018 0.00045 -0.00126
O23 0.01536 -0.00292 -0.00959
O24 0.00015 0.00020 -0.00028
O25 -0.00182 -0.00012 -0.00053
O26 0.00067 -0.00135 0.00221
O27 -0.01192 0.01898 0.02688
O28 -0.06307 -0.05067 -0.10967
Sr1 0.00026 -0.00100 0.00348
Sr2 -0.00157 -0.00215 -0.00603
Sr3 0.00004 -0.00017 -0.00125
Mo1 0.00179 0.00435 -0.02074
Mo2 0.00044 0.00916 -0.00193
Mo3 0.00211 -0.00586 0.00725
Mo4 0.00204 -0.00209 -0.00775
Mo5 -0.00188 0.00581 -0.00462
Mo6 -0.00014 0.00195 -0.00608
Mo7 -0.03026 0.01625 0.04709
Sn1 0.07938 0.01018 0.03705
Sn2 -0.00485 -0.00053 -0.00317

O28 moved by -0.00182 -0.00454 -0.01418; energy -73428.530401
O1 0.00130 -0.00019 -0.00061
O2 -0.00185 -0.00118 -0.00608
O3 0.00023 0.00032 -0.00006
O4 0.00152 -0.00218 -0.00040
O5 -0.00044 -0.00047 -0.00176
O6 -0.00164 0.00008 0.00327
O7 -0.01398 0.00713 0.00615
O8 0.00921 0.00996 -0.01582
O9 0.00496 -0.01682 0.00395
O10 0.01415 -0.00210 -0.01042
O11 -0.01017 -0.00505 -0.01070
O12 -0.00198 0.00202 -0.00908
O13 -0.00341 0.00501 0.00008
O14 -0.00511 -0.00882 0.00250
O15 0.00092 0.00652 -0.00626
O16 -0.00154 -0.00094 -0.00474
O17 -0.00014 -0.00144 -0.00197
O18 -0.00104 -0.00008 -0.00158
O19 0.00636 -0.00013 -0.00530
O20 -0.00894 0.00171 0.00728
O21 -0.00076 0.00026 0.00100
O22 0.00075 -0.00031 0.00215
O23 -0.01710 0.00206 0.00678
O24 -0.00105 0.00018 -0.00067
O25 0.00035 0.00014 0.00033
O26 -0.00028 0.00093 -0.00229
O27 0.01202 -0.01686 -0.02273
O28 0.05553 0.05133 0.11225
Sr1 -0.00022 0.00256 -0.00426
Sr2 0.00124 0.00343 0.00668
Sr3 0.00002 -0.00103 0.00232
Mo1 0.00000 -0.00256 0.02225
Mo2 0.00200 -0.00706 0.00471
Mo3 -0.00156 0.00712 -0.01060
Mo4 -0.00089 0.00624 0.01322
Mo5 0.00157 -0.00493 0.00756
Mo6 -0.00078 -0.00246 0.00248
Mo7 0.03607 -0.02283 -0.05097
Sn1 -0.07686 -0.00993 -0.03654
Sn2 0.00160 0.00038 -0.00210

Sr1 moved by 0.01500 0.00000 0.00000; energy -73428.530616
O1 -0.00112 -0.00066 0.00069
O2 -0.00221 -0.00028 -0.00084
O3 0.00015 -0.00039 0.00058
O4 0.00049 0.00188 -0.00159
O5 -0.00282 -0.00009 0.00146
O6 0.02342 -0.00038 0.00931
O7 0.00505 -0.00172 0.00433
O8 0.00143 -0.00457 0.00103
O9 -0.01659 0.00680 -0.00995
O10 -0.00017 0.00049 -0.00037
O11 -0.00097 0.00111 -0.00016
O12 -0.00005 -0.00196 0.00014
O13 -0.00325 0.00056 0.00285
O14 -0.01373 -0.00331 0.00031
O15 0.00050 0.00042 0.00040
O16 -0.00043 -0.00127 -0.00328
O17 0.00137 0.00215 -0.00098
O18 0.00053 -0.00075 -0.00026
O19 0.00163 -0.00050 -0.00015
O20 -0.00313 0.00009 0.00240
O21 0.01633 0.00226 0.02322
O22 -0.00321 0.00128 0.00210
O23 0.00265 -0.00711 -0.00041
O24 -0.00032 0.00163 -0.00822
O25 0.01474 0.00005 -0.00327
O26 -0.00007 -0.00005 -0.00035
O27 0.00466 0.00321 0.00617
O28 0.00358 0.00001 0.00042
Sr1 -0.10004 -0.01753 -0.02836
Sr2 -0.00028 0.00345 -0.00136
Sr3 0.00383 0.00185 0.00866
Mo1 -0.00325 0.00095 -0.00168
Mo2 -0.01620 0.01312 0.02295
Mo3 0.08751 -0.00085 -0.00167
Mo4 0.00254 -0.00122 0.00457
Mo5 0.00261 -0.00003 -0.00628
Mo6 0.00110 -0.00318 -0.00773
Mo7 -0.01024 0.00861 -0.01126
Sn1 0.00382 -0.00501 0.00084
Sn2 0.00016 0.00092 -0.00424

Sr1 moved by -0.01500 0.00000 0.00000; energy -73428.530608
O1 0.00270 0.00051 -0.00070
O2 0.00010 -0.00007 0.00008
O3 0.00037 -0.00049 -0.00013
O4 0.00187 -0.00306 0.00195
O5 0.00210 -0.00079 -0.00111
O6 -0.02258 -0.00046 -0.00734
O7 -0.00567 0.00483 -0.00592
O8 -0.00089 0.00371 -0.00198
O9 0.01644 -0.00661 0.00912
O10 0.00209 -0.00115 -0.00174
O11 0.00033 -0.00011 0.00041
O12 -0.00091 0.00074 -0.00254
O13 0.00374 -0.00049 -0.00076
O14 0.01410 0.00304 0.00110
O15 0.00035 -0.00098 -0.00166
O16 -0.00064 0.00009 0.00301
O17 -0.00103 -0.00230 -0.00015
O18 -0.00092 -0.00079 0.00066
O19 -0.00113 0.00049 0.00011
O20 0.00199 0.00065 0.00055
O21 -0.02052 -0.00278 -0.02415
O22 0.00413 -0.00117 -0.00139
O23 -0.00434 0.00594 -0.00248
O24 -0.00050 -0.00131 0.00735
O25 -0.01613 0.00003 0.00327
O26 0.00044 -0.00038 0.00026
O27 -0.00405 -0.00130 -0.00213
O28 -0.00752 0.00016 0.00128
Sr1 0.10152 0.01839 0.02733
Sr2 -0.00008 -0.00188 0.00261
Sr3 -0.00370 -0.00316 -0.00765
Mo1 0.00479 0.00094 0.00280
Mo2 0.01843 -0.01095 -0.02025
Mo3 -0.08669 0.00220 -0.00117
Mo4 -0.00128 0.00539 0.00086
Mo5 -0.00322 0.00111 0.00938
Mo6 -0.00195 0.00279 0.00428
Mo7 0.01484 -0.01494 0.00763
Sn1 -0.00334 0.00530 0.00030
Sn2 -0.00327 -0.00118 -0.00112

Sr1 moved by 0.00213 0.01485 0.00000; energy -73428.530476
O1 0.00047 -0.00037 0.00008
O2 -0.00078 0.00014 0.00099
O3 0.00043 -0.00212 0.00007
O4 0.00192 -0.00195 0.00194
O5 -0.00091 -0.00085 -0.00086
O6 0.00774 0.00450 0.00604
O7 0.00344 -0.01001 0.01391
O8 -0.00037 -0.00777 -0.00009
O9 -0.01030 0.00733 -0.00613
O10 0.00126 -0.00109 -0.00091
O11 0.00274 -0.00067 0.00021
O12 0.00079 -0.00486 0.00274
O13 0.00107 -0.00054 0.00048
O14 0.00616 0.00702 0.00201
O15 0.00053 0.00041 -0.00261
O16 -0.00131 -0.00153 -0.00438
O17 0.00148 0.00442 0.00029
O18 -0.00050 -0.00136 0.00067
O19 -0.00385 -0.00034 0.00328
O20 -0.00120 -0.00317 0.00060
O21 -0.00148 0.00216 0.00355
O22 -0.00096 0.00262 0.00004
O23 -0.01503 0.00855 -0.01415
O24 0.00004 0.00085 -0.00214
O25 -0.00045 0.00412 0.00020
O26 0.00041 0.00022 -0.00122
O27 0.00336 0.01805 -0.00721
O28 -0.00436 -0.00499 0.00095
Sr1 -0.03177 -0.11623 -0.00385
Sr2 0.00235 0.00476 -0.00492
Sr3 0.00309 -0.00112 0.00568
Mo1 -0.00523 0.00988 -0.02155
Mo2 0.00803 0.00842 0.03030
Mo3 0.01726 -0.01985 0.00178
Mo4 -0.00008 0.00365 -0.00078
Mo5 0.00086 0.00089 0.00478
Mo6 -0.00397 -0.00116 0.00088
Mo7 0.02157 0.08635 -0.00803
Sn1 -0.00215 0.00539 0.00136
Sn2 -0.00028 0.00023 -0.00398

Sr1 moved by -0.00213 -0.01485 0.00000; energy -73428.530450
O1 0.00107 0.00022 -0.00014
O2 -0.00132 -0.00050 -0.00174
O3 0.00012 0.00133 0.00039
O4 0.00045 0.00085 -0.00161
O5 0.00014 0.00000 0.00124
O6 -0.00792 -0.00575 -0.00484
O7 -0.00434 0.01230 -0.01569
O8 0.00088 0.00711 -0.00103
O9 0.00981 -0.00704 0.00524
O10 0.00067 0.00042 -0.00121
O11 -0.00348 0.00166 0.00005
O12 -0.00179 0.00376 -0.00522
O13 -0.00058 0.00082 0.00172
O14 -0.00586 -0.00775 -0.00058
O15 0.00029 -0.00102 0.00139
O16 0.00025 0.00037 0.00414
O17 -0.00118 -0.00464 -0.00144
O18 0.00020 -0.00016 -0.00023
O19 0.00445 0.00033 -0.00340
O20 0.00035 0.00383 0.00226
O21 0.00074 -0.00266 -0.00326
O22 0.00188 -0.00252 0.00088
O23 0.01259 -0.00698 0.01070
O24 -0.00082 -0.00062 0.00124
O25 -0.00103 -0.00405 -0.00021
O26 -0.00002 -0.00067 0.00116
O27 -0.00302 -0.01791 0.01245
O28 0.00002 0.00527 0.00076
Sr1 0.03239 0.11829 0.00149
Sr2 -0.00257 -0.00324 0.00607
Sr3 -0.00302 -0.00002 -0.00456
Mo1 0.00696 -0.00818 0.02319
Mo2 -0.00556 -0.00661 -0.02749
Mo3 -0.01657 0.02090 -0.00519
Mo4 0.00122 0.00047 0.00623
Mo5 -0.00136 0.00021 -0.00161
Mo6 0.00308 0.00061 -0.00452
Mo7 -0.01699 -0.09306 0.00497
Sn1 0.00276 -0.00497 -0.00023
Sn2 -0.00289 -0.00038 -0.00137

Sr1 moved by 0.00182 0.00454 0.01418; energy -73428.530058
O1 0.00738 0.00170 -0.00124
O2 -0.00165 -0.00062 -0.00474
O3 0.00186 -0.00261 -0.00125
O4 -0.00043 0.00489 -0.00254
O5 0.00057 -0.00316 -0.00938
O6 0.01321 0.00560 0.01971
O7 0.00401 -0.00666 0.01674
O8 0.00022 -0.01064 0.00260
O9 -0.00123 0.00004 0.00510
O10 0.00097 -0.00037 0.00058
O11 -0.00249 0.00101 0.00057
O12 -0.00313 0.00439 -0.01011
O13 0.00125 0.00035 0.00378
O14 -0.00143 -0.00017 0.00479
O15 0.00057 -0.00647 -0.00269
O16 -0.00456 -0.00528 -0.01990
O17 -0.00003 0.00452 -0.00321
O18 0.00020 -0.00046 -0.00108
O19 0.00302 -0.00019 -0.00331
O20 -0.00139 0.00048 0.00484
O21 0.00276 0.00146 0.01022
O22 0.00206 0.00033 0.00144
O23 -0.00379 0.00207 0.00081
O24 0.00377 -0.01043 0.04517
O25 -0.00272 -0.00121 0.00025
O26 0.00086 0.00058 -0.00508
O27 0.00070 -0.00585 0.01534
O28 -0.00084 -0.00119 0.00445
Sr1 -0.04482 -0.03575 -0.16730
Sr2 -0.00158 -0.00183 0.00350
Sr3 0.00714 0.00444 0.01200
Mo1 0.00455 -0.00816 0.01655
Mo2 0.02353 0.03517 0.06292
Mo3 0.02377 -0.00418 -0.02278
Mo4 0.00171 -0.00344 0.00889
Mo5 -0.01560 0.01679 0.04304
Mo6 -0.01562 0.00372 0.00699
Mo7 0.00057 0.01971 -0.03006
Sn1 -0.00031 0.00211 -0.00544
Sn2 -0.00306 -0.00069 -0.00017

Sr1 moved by -0.00182 -0.00454 -0.01418; energy -73428.530058
O1 -0.00602 -0.00189 0.00119
O2 -0.00047 0.00027 0.00400
O3 -0.00132 0.00173 0.00174
O4 0.00284 -0.00614 0.00290
O5 -0.00145 0.00234 0.00992
O6 -0.01244 -0.00629 -0.01744
O7 -0.00480 0.00947 -0.01861
O8 0.00030 0.00966 -0.00353
O9 0.00067 0.00009 -0.00591
O10 0.00099 -0.00032 -0.00282
O11 0.00178 -0.00001 -0.00021
O12 0.00218 -0.00567 0.00781
O13 -0.00076 -0.00015 -0.00146
O14 0.00173 -0.00042 -0.00335
O15 0.00023 0.00602 0.00148
O16 0.00351 0.00413 0.01980
O17 0.00036 -0.00458 0.00207
O18 -0.00055 -0.00106 0.00148
O19 -0.00247 0.00017 0.00328
O20 0.00035 0.00021 -0.00184
O21 -0.00400 -0.00191 -0.00994
O22 -0.00113 -0.00015 -0.00046
O23 0.00200 -0.00304 -0.00376
O24 -0.00405 0.01119 -0.05039
O25 0.00109 0.00166 0.00075
O26 -0.00046 -0.00102 0.00505
O27 -0.00010 0.00723 -0.01092
O28 -0.00322 0.00139 -0.00273
Sr1 0.04321 0.03643 0.16778
Sr2 0.00129 0.00339 -0.00216
Sr3 -0.00726 -0.00577 -0.01095
Mo1 -0.00301 0.00993 -0.01554
Mo2 -0.02046 -0.03231 -0.05914
Mo3 -0.02297 0.00524 0.01912
Mo4 -0.00052 0.00766 -0.00337
Mo5 0.01565 -0.01600 -0.04076
Mo6 0.01465 -0.00421 -0.01075
Mo7 0.00392 -0.02613 0.02647
Sn1 0.00082 -0.00166 0.00654
Sn2 -0.00008 0.00050 -0.00533

Sr2 moved by 0.01500 0.00000 0.00000; energy -73428.530827
O1 0.00645 0.00544 0.00173
O2 -0.00085 -0.00103 -0.01052
O3 -0.00028 0.00010 0.00088
O4 -0.00552 -0.00118 -0.00005
O5 0.00084 -0.00090 0.00019
O6 0.00192 -0.00108 -0.00162
O7 -0.00137 0.00326 0.00178
O8 0.00061 -0.00192 0.00020
O9 0.00187 -0.00195 0.00252
O10 -0.01362 -0.00189 0.00294
O11 0.00290 0.00077 -0.00009
O12 0.00356 0.00166 0.00019
O13 -0.00044 -0.00102 -0.00019
O14 0.00117 0.00256 0.00020
O15 0.00652 0.00566 -0.00035
O16 0.00095 -0.00025 0.00011
O17 0.00146 0.00097 -0.00390
O18 -0.00239 -0.01748 0.00417
O19 -0.00698 0.00019 0.00015
O20 -0.00391 0.00085 0.00199
O21 -0.00415 0.00061 0.00144
O22 -0.00026 -0.00014 0.00005
O23 -0.00053 0.00646 0.00682
O24 0.00667 -0.00883 -0.00815
O25 -0.00160 0.00023 0.00020
O26 -0.00201 -0.00012 -0.00027
O27 0.00052 0.00136 0.00157
O28 0.00977 -0.00149 -0.00160
Sr1 -0.00007 0.00327 -0.00270
Sr2 -0.07198 -0.00224 -0.00522
Sr3 0.00386 -0.00354 0.00035
Mo1 0.00252 0.00180 0.01541
Mo2 -0.00030 0.00109 0.00221
Mo3 0.00627 -0.00621 0.00603
Mo4 0.07845 0.01154 -0.00133
Mo5 -0.01855 0.01651 0.00472
Mo6 0.00108 0.00027 -0.00189
Mo7 -0.00586 -0.01297 -0.01548
Sn1 0.00089 0.00201 0.00763
Sn2 0.00240 -0.00238 -0.01013

Sr2 moved by -0.01500 0.00000 0.00000; energy -73428.530830
O1 -0.00486 -0.00570 -0.00179
O2 -0.00023 0.00074 0.00912
O3 0.00083 -0.00092 -0.00040
O4 0.00799 0.00006 0.00042
O5 -0.00159 0.00003 0.00019
O6 -0.00229 -0.00017 0.00256
O7 0.00085 0.00005 -0.00334
O8 -0.00009 0.00114 -0.00118
O9 -0.00239 0.00184 -0.00298
O10 0.01566 0.00113 -0.00530
O11 -0.00357 0.00024 0.00042
O12 -0.00455 -0.00284 -0.00277
O13 0.00094 0.00123 0.00240
O14 -0.00093 -0.00316 0.00120
O15 -0.00574 -0.00591 -0.00098
O16 -0.00202 -0.00092 -0.00035
O17 -0.00119 -0.00116 0.00272
O18 0.00042 0.01685 -0.00412
O19 0.00745 -0.00019 -0.00013
O20 0.00288 -0.00016 0.00095
O21 0.00340 -0.00109 -0.00129
O22 0.00118 0.00026 0.00088
O23 -0.00142 -0.00761 -0.00974
O24 -0.00764 0.00910 0.00717
O25 0.00011 -0.00021 -0.00036
O26 0.00243 -0.00038 0.00028
O27 -0.00001 0.00041 0.00246
O28 -0.01389 0.00174 0.00338
Sr1 0.00012 -0.00172 0.00191
Sr2 0.07192 0.00279 0.00771
Sr3 -0.00378 0.00232 0.00079
Mo1 -0.00066 -0.00006 -0.01403
Mo2 0.00275 0.00102 0.00048
Mo3 -0.00579 0.00745 -0.00944
Mo4 -0.07718 -0.00714 0.00642
Mo5 0.01825 -0.01556 -0.00168
Mo6 -0.00205 -0.00074 -0.00181
Mo7 0.01067 0.00665 0.01199
Sn1 -0.00045 -0.00156 -0.00633
Sn2 -0.00552 0.00216 0.00456

Sr2 moved by 0.00213 0.01485 0.00000; energy -73428.530745
O1 -0.00784 -0.01400 -0.00339
O2 0.00210 0.00358 0.00182
O3 0.00036 -0.00016 -0.00001
O4 -0.00057 0.00637 -0.00120
O5 -0.00093 -0.00117 0.00049
O6 -0.00196 0.00046 0.00334
O7 0.00169 0.00067 -0.00658
O8 0.00010 0.00048 -0.00201
O9 0.00201 0.00466 -0.00462
O10 -0.00302 0.00099 -0.00244
O11 0.00096 0.00036 -0.00097
O12 -0.00075 0.01254 -0.00200
O13 0.00099 0.00272 0.00214
O14 -0.00197 -0.00720 -0.00032
O15 0.01308 0.00935 0.00428
O16 -0.00069 -0.00229 0.00178
O17 0.00380 0.00845 0.00400
O18 -0.00235 0.00662 -0.00027
O19 -0.00399 0.00091 0.00098
O20 0.00143 -0.00029 -0.00010
O21 0.00340 -0.00108 -0.00141
O22 0.00125 -0.00004 0.00354
O23 0.00019 0.00661 0.00063
O24 0.00445 -0.01627 -0.01160
O25 -0.00079 0.00016 0.00034
O26 0.00071 -0.00161 0.00183
O27 -0.00140 -0.00083 -0.00225
O28 0.00167 0.00103 -0.00294
Sr1 0.00260 0.00476 -0.00488
Sr2 -0.01330 -0.08309 0.00179
Sr3 -0.00203 0.00375 0.00077
Mo1 0.00611 -0.01686 0.01624
Mo2 0.00214 -0.00069 -0.00292
Mo3 -0.00961 0.01016 -0.01396
Mo4 0.00435 -0.01200 -0.00234
Mo5 0.00555 0.07690 0.01001
Mo6 -0.00063 0.00033 -0.00411
Mo7 -0.00867 -0.00627 0.01388
Sn1 0.00282 0.00235 0.00698
Sn2 -0.00127 -0.00036 -0.00453

Sr2 moved by -0.00213 -0.01485 0.00000; energy -73428.530731
O1 0.00912 0.01374 0.00335
O2 -0.00418 -0.00393 -0.00260
O3 0.00017 -0.00073 0.00050
O4 0.00298 -0.00766 0.00155
O5 0.00004 0.00035 0.00007
O6 0.00155 -0.00169 -0.00239
O7 -0.00214 0.00274 0.00492
O8 0.00042 -0.00132 0.00106
O9 -0.00235 -0.00489 0.00443
O10 0.00497 -0.00155 0.00036
O11 -0.00167 0.00063 0.00126
O12 -0.00042 -0.01421 -0.00099
O13 -0.00051 -0.00257 0.00011
O14 0.00220 0.00668 0.00172
O15 -0.01112 -0.00696 -0.00582
O16 -0.00028 0.00115 -0.00184
O17 -0.00349 -0.00858 -0.00520
O18 0.00171 -0.00814 0.00062
O19 0.00463 -0.00095 -0.00108
O20 -0.00245 0.00100 0.00306
O21 -0.00420 0.00059 0.00159
O22 -0.00034 0.00022 -0.00265
O23 -0.00202 -0.00768 -0.00346
O24 -0.00529 0.01629 0.01052
O25 -0.00067 -0.00014 -0.00050
O26 -0.00034 0.00122 -0.00190
O27 0.00194 0.00264 0.00630
O28 -0.00578 -0.00071 0.00484
Sr1 -0.00265 -0.00319 0.00424
Sr2 0.01216 0.08295 -0.00009
Sr3 0.00211 -0.00502 0.00039
Mo1 -0.00446 0.01874 -0.01481
Mo2 0.00030 0.00277 0.00542
Mo3 0.01028 -0.00897 0.01066
Mo4 -0.00310 0.01619 0.00782
Mo5 -0.00603 -0.07599 -0.00768
Mo6 -0.00017 -0.00086 0.00037
Mo7 0.01327 -0.00034 -0.01742
Sn1 -0.00230 -0.00202 -0.00591
Sn2 -0.00189 0.00020 -0.00080

Sr2 moved by 0.00182 0.00454 0.01418; energy -73428.530776
O1 -0.00109 -0.00707 0.00146
O2 0.00142 0.00241 0.01236
O3 0.00001 -0.00239 -0.00133
O4 0.00080 -0.00129 0.00280
O5 0.00093 -0.00126 -0.00151
O6 0.00284 -0.00118 -0.00596
O7 0.00343 -0.00359 -0.00222
O8 -0.00075 0.00048 -0.00646
O9 -0.00094 -0.00338 0.00645
O10 -0.00965 0.00248 0.01258
O11 0.00485 -0.00232 -0.00932
O12 0.00058 0.01277 0.00253
O13 -0.00178 0.00050 -0.00499
O14 0.00089 0.00309 -0.00037
O15 0.00279 -0.00018 0.00362
O16 -0.00148 -0.00120 -0.00271
O17 -0.00371 0.00322 -0.01125
O18 0.00129 -0.00125 0.00466
O19 -0.00698 0.00071 -0.00192
O20 0.00407 -0.00210 -0.00491
O21 -0.00314 0.00002 0.00138
O22 -0.00102 0.00161 -0.00623
O23 0.00324 -0.00412 -0.00827
O24 -0.00114 -0.00243 0.00410
O25 -0.00136 0.00071 -0.00203
O26 -0.00011 0.00217 -0.00219
O27 -0.00666 -0.00398 -0.01924
O28 0.00338 -0.00265 -0.00600
Sr1 -0.00108 -0.00278 0.00266
Sr2 -0.01570 -0.02232 -0.07504
Sr3 -0.00072 0.00092 -0.00415
Mo1 0.02134 -0.00104 0.05557
Mo2 0.00050 -0.00528 0.01157
Mo3 0.00988 -0.01049 0.01484
Mo4 0.00220 -0.00614 -0.02105
Mo5 0.00556 0.03088 -0.00290
Mo6 -0.00001 -0.00035 0.00669
Mo7 -0.01781 0.02317 0.03658
Sn1 0.00901 0.00243 0.01097
Sn2 -0.00390 0.00118 0.00925

Sr2 moved by -0.00182 -0.00454 -0.01418; energy -73428.530745
O1 0.00260 0.00687 -0.00157
O2 -0.00313 -0.00276 -0.01355
O3 0.00054 0.00156 0.00179
O4 0.00157 0.00010 -0.00249
O5 -0.00173 0.00041 0.00188
O6 -0.00321 -0.00009 0.00688
O7 -0.00384 0.00681 0.00073
O8 0.00128 -0.00122 0.00544
O9 0.00062 0.00293 -0.00671
O10 0.01156 -0.00309 -0.01452
O11 -0.00563 0.00332 0.00966
O12 -0.00212 -0.01493 -0.00649
O13 0.00224 -0.00028 0.00716
O14 -0.00066 -0.00366 0.00180
O15 -0.00192 -0.00012 -0.00504
O16 0.00042 0.00003 0.00236
O17 0.00407 -0.00355 0.01016
O18 -0.00182 -0.00031 -0.00424
O19 0.00774 -0.00076 0.00180
O20 -0.00505 0.00280 0.00785
O21 0.00232 -0.00051 -0.00118
O22 0.00193 -0.00148 0.00711
O23 -0.00500 0.00310 0.00541
O24 0.00027 0.00278 -0.00512
O25 -0.00010 -0.00070 0.00186
O26 0.00048 -0.00257 0.00205
O27 0.00721 0.00576 0.02325
O28 -0.00730 0.00312 0.00838
Sr1 0.00108 0.00435 -0.00352
Sr2 0.01559 0.02536 0.07708
Sr3 0.00079 -0.00216 0.00527
Mo1 -0.02014 0.00266 -0.05501
Mo2 0.00193 0.00745 -0.00879
Mo3 -0.00920 0.01161 -0.01817
Mo4 -0.00092 0.01036 0.02661
Mo5 -0.00590 -0.03039 0.00609
Mo6 -0.00090 -0.00018 -0.01023
Mo7 0.02187 -0.02925 -0.03954
Sn1 -0.00831 -0.00203 -0.00985
Sn2 0.00080 -0.00135 -0.01460

Sr3 moved by 0.01500 0.00000 0.00000; energy -73428.530597
O1 0.00528 -0.02141 0.00201
O2 0.00006 -0.00006 0.00049
O3 0.00096 0.00218 -0.00321
O4 0.00225 0.00933 0.00000
O5 -0.00878 0.00020 0.00127
O6 -0.00600 0.00245 0.00514
O7 0.00955 -0.00047 0.00670
O8 -0.00056 -0.00228 -0.00012
O9 -0.00238 0.00110 0.00080
O10 0.00213 -0.00664 -0.00318
O11 -0.00239 0.00068 0.00038
O12 -0.00291 0.00010 -0.00193
O13 -0.00057 0.00181 -0.00072
O14 -0.00133 0.00063 0.00513
O15 -0.00684 -0.00391 0.00052
O16 0.01512 -0.00036 -0.01331
O17 -0.00020 0.00192 -0.00023
O18 0.00861 -0.00160 0.00057
O19 0.00273 -0.00060 -0.00066
O20 0.00388 -0.00005 -0.00037
O21 0.00265 -0.00076 0.00047
O22 -0.00008 -0.00180 -0.00031
O23 0.00037 0.00179 -0.00075
O24 -0.01769 0.00520 0.01177
O25 0.00477 0.00065 0.00013
O26 0.00609 0.00942 0.00068
O27 -0.00097 -0.00011 -0.00059
O28 -0.00859 0.00086 0.00147
Sr1 0.00375 0.00334 0.00600
Sr2 0.00366 -0.00186 0.00020
Sr3 -0.10273 0.00322 -0.00929
Mo1 0.00263 0.00025 0.00241
Mo2 0.00850 -0.00435 -0.01837
Mo3 0.00515 -0.00583 -0.01224
Mo4 -0.01088 0.01452 0.00699
Mo5 0.07557 0.00628 -0.01136
Mo6 0.00531 -0.00279 0.01762
Mo7 0.00389 -0.01162 0.00880
Sn1 0.00277 0.00152 -0.00194
Sn2 -0.00277 -0.00098 -0.00095

Sr3 moved by -0.01500 0.00000 0.00000; energy -73428.530593
O1 -0.00599 0.02242 -0.00254
O2 -0.00228 -0.00030 -0.00131
O3 -0.00045 -0.00303 0.00370
O4 -0.00005 -0.01058 0.00032
O5 0.00788 -0.00101 -0.00071
O6 0.00558 -0.00368 -0.00417
O7 -0.00977 0.00340 -0.00758
O8 0.00111 0.00144 -0.00080
O9 0.00170 -0.00095 -0.00171
O10 -0.00030 0.00600 0.00110
O11 0.00166 0.00032 -0.00007
O12 0.00198 -0.00139 -0.00037
O13 0.00104 -0.00162 0.00297
O14 0.00154 -0.00122 -0.00377
O15 0.00769 0.00348 -0.00173
O16 -0.01498 -0.00079 0.01190
O17 0.00053 -0.00209 -0.00090
O18 -0.00899 -0.00006 -0.00017
O19 -0.00210 0.00058 0.00056
O20 -0.00489 0.00075 0.00334
O21 -0.00367 0.00033 -0.00013
O22 0.00098 0.00193 0.00121
O23 -0.00218 -0.00295 -0.00220
O24 0.01734 -0.00475 -0.01283
O25 -0.00623 -0.00064 -0.00030
O26 -0.00587 -0.01007 -0.00121
O27 0.00154 0.00190 0.00469
O28 0.00451 -0.00065 0.00025
Sr1 -0.00378 -0.00175 -0.00663
Sr2 -0.00398 0.00341 0.00109
Sr3 0.10329 -0.00503 0.01227
Mo1 -0.00107 0.00161 -0.00117
Mo2 -0.00604 0.00647 0.02085
Mo3 -0.00412 0.00698 0.00891
Mo4 0.01242 -0.01045 -0.00141
Mo5 -0.07595 -0.00523 0.01374
Mo6 -0.00606 0.00223 -0.02137
Mo7 0.00057 0.00534 -0.01237
Sn1 -0.00220 -0.00116 0.00301
Sn2 -0.00036 0.00078 -0.00446

Sr3 moved by 0.00213 0.01485 0.00000; energy -73428.530514
O1 -0.00583 0.00719 0.00018
O2 -0.00151 -0.00192 -0.00033
O3 0.00392 0.00672 0.00411
O4 0.01314 0.02311 0.00638
O5 -0.00532 0.00127 0.00336
O6 0.00063 -0.00112 -0.00128
O7 -0.00549 0.00394 -0.00537
O8 0.00037 -0.00168 0.00105
O9 0.00104 -0.00145 -0.00054
O10 -0.00025 -0.01128 -0.00537
O11 -0.00088 0.00084 0.00064
O12 -0.00008 -0.00259 0.00135
O13 -0.00075 -0.00135 -0.00187
O14 0.00127 0.00571 0.00172
O15 0.00068 0.00719 -0.00266
O16 0.00509 0.00202 0.00002
O17 0.00010 -0.00084 -0.00093
O18 -0.01982 -0.00792 -0.00043
O19 -0.00054 -0.00178 0.00096
O20 -0.00244 0.00086 0.00313
O21 0.00652 0.00422 0.00245
O22 -0.00046 -0.00078 -0.00230
O23 -0.00175 -0.00482 -0.00264
O24 -0.00527 0.00403 0.00310
O25 0.00091 0.00036 -0.00076
O26 0.00293 0.01426 -0.00061
O27 0.00156 0.00250 0.00495
O28 0.00179 -0.00053 0.00101
Sr1 0.00302 0.00021 0.00582
Sr2 -0.00248 0.00518 0.00104
Sr3 -0.01077 -0.11324 -0.01363
Mo1 0.00105 0.00400 -0.00330
Mo2 0.00061 0.00061 -0.00003
Mo3 -0.01076 -0.00013 0.00964
Mo4 0.02187 0.08112 0.00724
Mo5 0.00368 -0.01557 -0.00875
Mo6 0.00689 -0.01432 0.01362
Mo7 -0.00228 0.00622 -0.01302
Sn1 0.00132 -0.00007 -0.00178
Sn2 -0.00172 -0.00018 -0.00619

Sr3 moved by -0.00213 -0.01485 0.00000; energy -73428.530543
O1 0.00704 -0.00744 -0.00031
O2 -0.00046 0.00156 -0.00025
O3 -0.00338 -0.00749 -0.00365
O4 -0.01006 -0.02058 -0.00584
O5 0.00459 -0.00214 -0.00296
O6 -0.00096 -0.00016 0.00215
O7 0.00527 -0.00076 0.00419
O8 0.00017 0.00096 -0.00203
O9 -0.00165 0.00161 -0.00031
O10 0.00238 0.01053 0.00292
O11 0.00017 0.00017 -0.00031
O12 -0.00091 0.00145 -0.00377
O13 0.00124 0.00157 0.00407
O14 -0.00104 -0.00630 -0.00027
O15 0.00019 -0.00780 0.00142
O16 -0.00620 -0.00328 -0.00028
O17 0.00022 0.00062 -0.00019
O18 0.01963 0.00518 0.00070
O19 0.00101 0.00178 -0.00091
O20 0.00140 -0.00016 -0.00019
O21 -0.00741 -0.00455 -0.00189
O22 0.00136 0.00087 0.00319
O23 -0.00011 0.00366 -0.00036
O24 0.00457 -0.00344 -0.00406
O25 -0.00243 -0.00037 0.00057
O26 -0.00290 -0.01512 -0.00009
O27 -0.00102 -0.00073 -0.00085
O28 -0.00582 0.00073 0.00069
Sr1 -0.00301 0.00130 -0.00660
Sr2 0.00222 -0.00367 0.00027
Sr3 0.01036 0.10988 0.01481
Mo1 0.00068 -0.00223 0.00453
Mo2 0.00175 0.00160 0.00299
Mo3 0.01145 0.00117 -0.01301
Mo4 -0.02116 -0.07686 -0.00207
Mo5 -0.00395 0.01652 0.01171
Mo6 -0.00778 0.01390 -0.01720
Mo7 0.00684 -0.01245 0.00951
Sn1 -0.00086 0.00052 0.00308
Sn2 -0.00143 -0.00006 0.00062

Sr3 moved by 0.00182 0.00454 0.01418; energy -73428.530473
O1 0.00205 -0.00113 0.00399
O2 -0.00061 -0.00087 0.00172
O3 -0.00395 0.00443 -0.00744
O4 0.00413 0.00565 0.00271
O5 -0.00664 0.00120 0.00181
O6 0.00685 -0.00643 -0.01166
O7 0.01049 0.00058 0.00987
O8 -0.00037 0.00636 -0.00724
O9 0.00395 -0.00353 0.00174
O10 0.00002 0.00062 0.00407
O11 -0.00042 0.00087 -0.00389
O12 -0.00028 0.00135 -0.00142
O13 -0.00310 -0.00213 -0.01115
O14 0.00442 0.00409 -0.00379
O15 0.00011 0.00022 0.00172
O16 -0.01284 -0.00009 0.00953
O17 0.00010 -0.00347 -0.00174
O18 -0.00703 -0.00426 0.00394
O19 0.00164 0.00034 -0.00109
O20 0.00275 0.00067 -0.00508
O21 0.01598 0.00534 0.00671
O22 -0.00257 -0.00511 -0.00964
O23 -0.00014 0.00156 -0.00137
O24 -0.00944 0.00482 0.01203
O25 0.00070 -0.00102 -0.00455
O26 0.00555 0.01837 0.00464
O27 -0.00260 0.00011 -0.00667
O28 -0.00751 0.00116 -0.00041
Sr1 0.00903 0.00463 0.01134
Sr2 -0.00078 0.00214 -0.00405
Sr3 -0.02176 -0.04613 -0.10901
Mo1 0.00031 -0.00001 0.00911
Mo2 -0.00821 0.00495 0.03166
Mo3 -0.02783 0.01405 0.03055
Mo4 0.01006 0.03065 -0.00889
Mo5 0.00717 -0.01014 -0.01702
Mo6 0.02239 -0.00169 0.03886
Mo7 0.00863 -0.01737 0.02036
Sn1 0.00066 -0.00627 0.00641
Sn2 -0.00092 -0.00453 0.00334

Sr3 moved by -0.00182 -0.00454 -0.01418; energy -73428.530464
O1 -0.00076 0.00088 -0.00408
O2 -0.00155 0.00053 -0.00259
O3 0.00458 -0.00539 0.00802
O4 -0.00176 -0.00651 -0.00251
O5 0.00599 -0.00210 -0.00148
O6 -0.00715 0.00513 0.01248
O7 -0.01028 0.00209 -0.01058
O8 0.00091 -0.00716 0.00628
O9 -0.00446 0.00360 -0.00247
O10 0.00186 -0.00135 -0.00610
O11 -0.00026 0.00012 0.00416
O12 -0.00072 -0.00250 -0.00107
O13 0.00360 0.00226 0.01339
O14 -0.00408 -0.00451 0.00519
O15 0.00073 -0.00076 -0.00300
O16 0.01278 -0.00108 -0.01076
O17 0.00021 0.00330 0.00059
O18 0.00670 0.00258 -0.00358
O19 -0.00107 -0.00034 0.00098
O20 -0.00378 0.00004 0.00803
O21 -0.01674 -0.00491 -0.00481
O22 0.00348 0.00524 0.01046
O23 -0.00169 -0.00270 -0.00156
O24 0.00869 -0.00435 -0.01292
O25 -0.00227 0.00101 0.00436
O26 -0.00616 -0.01990 -0.00615
O27 0.00313 0.00167 0.01067
O28 0.00340 -0.00095 0.00215
Sr1 -0.00882 -0.00301 -0.01199
Sr2 0.00048 -0.00058 0.00529
Sr3 0.02122 0.04573 0.10970
Mo1 0.00133 0.00178 -0.00767
Mo2 0.01077 -0.00275 -0.02885
Mo3 0.02799 -0.01276 -0.03350
Mo4 -0.00876 -0.02668 0.01459
Mo5 -0.00739 0.01119 0.02018
Mo6 -0.02374 0.00116 -0.04296
Mo7 -0.00403 0.01097 -0.02382
Sn1 -0.00013 0.00662 -0.00540
Sn2 -0.00223 0.00437 -0.00866

Mo1 moved by 0.01500 0.00000 0.00000; energy -73428.528036
O1 -0.00273 0.00443 -0.00376
O2 -0.03212 -0.00059 -0.00071
O3 -0.01567 -0.00292 -0.00371
O4 -0.00231 0.00028 0.00896
O5 -0.00813 0.00461 0.00457
O6 0.00552 -0.01074 -0.00004
O7 -0.00081 0.00241 -0.00494
O8 0.00939 -0.03945 0.00430
O9 0.00080 -0.00147 -0.00054
O10 -0.00675 0.00582 0.01270
O11 -0.01894 0.00961 0.01971
O12 0.05594 -0.04633 0.08391
O13 -0.00376 0.01104 0.00153
O14 -0.00445 -0.01214 0.00949
O15 0.00127 0.00438 -0.00211
O16 0.00448 -0.00198 0.00671
O17 0.09257 0.13453 0.06873
O18 0.00676 0.00358 0.00660
O19 0.14021 -0.00815 -0.04154
O20 -0.03836 -0.00338 -0.00250
O21 -0.00621 0.00073 0.00241
O22 -0.01573 0.00405 -0.00616
O23 -0.00122 -0.00794 -0.00227
O24 0.00382 0.00084 -0.00743
O25 0.00222 -0.00034 0.00346
O26 -0.00577 0.01030 -0.00619
O27 0.03220 -0.01997 0.04870
O28 0.01810 -0.00465 0.00073
Sr1 -0.00400 -0.00482 0.00592
Sr2 0.00134 0.00584 0.02068
Sr3 0.00192 -0.00070 -0.00018
Mo1 -0.44194 -0.07015 -0.18619
Mo2 -0.01563 0.06025 -0.01985
Mo3 0.00744 0.00707 -0.00250
Mo4 0.03667 -0.02399 -0.05316
Mo5 -0.00941 -0.02639 0.01549
Mo6 0.02066 -0.01651 0.00691
Mo7 0.00821 0.03819 0.03489
Sn1 0.01958 -0.01975 -0.06000
Sn2 0.16487 0.01441 0.03739

Mo1 moved by -0.01500 0.00000 0.00000; energy -73428.527912
O1 0.00430 -0.00459 0.00370
O2 0.02987 0.00014 -0.00044
O3 0.01625 0.00242 0.00422
O4 0.00466 -0.00143 -0.00868
O5 0.00749 -0.00549 -0.00425
O6 -0.00579 0.00947 0.00083
O7 0.00029 0.00095 0.00338
O8 -0.00898 0.03964 -0.00517
O9 -0.00134 0.00154 -0.00023
O10 0.00865 -0.00645 -0.01478
O11 0.02233 -0.00948 -0.02122
O12 -0.05919 0.04576 -0.08567
O13 0.00422 -0.01087 0.00076
O14 0.00463 0.01151 -0.00795
O15 -0.00039 -0.00491 0.00084
O16 -0.00550 0.00090 -0.00705
O17 -0.09458 -0.13206 -0.06880
O18 -0.00726 -0.00523 -0.00626
O19 -0.15866 0.00974 0.04902
O20 0.03730 0.00405 0.00552
O21 0.00536 -0.00121 -0.00220
O22 0.01666 -0.00406 0.00713
O23 -0.00059 0.00681 -0.00067
O24 -0.00462 -0.00068 0.00660
O25 -0.00389 0.00041 -0.00369
O26 0.00619 -0.01084 0.00611
O27 -0.03124 0.02211 -0.04463
O28 -0.02197 0.00474 0.00098
Sr1 0.00404 0.00633 -0.00668
Sr2 -0.00185 -0.00439 -0.01949
Sr3 -0.00178 -0.00054 0.00133
Mo1 0.46342 0.06756 0.18016
Mo2 0.01793 -0.05910 0.02316
Mo3 -0.00688 -0.00577 -0.00090
Mo4 -0.03538 0.02831 0.05931
Mo5 0.00857 0.02776 -0.01257
Mo6 -0.02169 0.01591 -0.01063
Mo7 -0.00345 -0.04416 -0.03811
Sn1 -0.01873 0.01976 0.06020
Sn2 -0.16843 -0.01457 -0.04320

Mo1 moved by 0.00213 0.01485 0.00000; energy -73428.525138
O1 0.00303 -0.00565 0.00333
O2 -0.00474 0.00305 0.00003
O3 -0.00193 -0.00340 -0.00145
O4 -0.00050 0.00420 0.00001
O5 0.00343 -0.01231 -0.00249
O6 0.00498 -0.02276 -0.00091
O7 0.00092 0.00481 0.00161
O8 -0.01537 -0.07167 -0.00283
O9 -0.00002 0.00008 0.00088
O10 0.00164 -0.00034 -0.00078
O11 -0.00561 0.03429 0.00902
O12 -0.04883 0.19469 -0.14556
O13 0.00008 0.00155 -0.00114
O14 -0.00139 -0.00082 0.00047
O15 -0.00132 -0.01164 -0.00115
O16 -0.00364 -0.01801 0.00002
O17 0.17200 0.46077 0.16297
O18 0.00906 0.00302 -0.00159
O19 0.01383 0.04247 -0.00398
O20 0.00328 0.00169 -0.00138
O21 0.00064 -0.00068 0.00058
O22 -0.00132 -0.00088 -0.00135
O23 0.00144 0.01012 -0.00270
O24 -0.00161 -0.00444 0.00626
O25 -0.01067 -0.01876 0.00089
O26 0.00183 -0.00135 0.00191
O27 0.02106 0.05700 0.03146
O28 -0.00633 0.00591 0.00324
Sr1 -0.00063 0.00885 -0.01190
Sr2 0.00101 -0.01649 0.00733
Sr3 -0.00038 0.00257 -0.00133
Mo1 -0.14226 -0.82620 -0.00579
Mo2 0.00994 0.18071 -0.03105
Mo3 0.00108 0.00438 -0.00353
Mo4 -0.00212 -0.00549 -0.00264
Mo5 -0.00386 0.04838 -0.01816
Mo6 -0.00441 0.01220 0.00175
Mo7 -0.00327 -0.04776 0.00729
Sn1 -0.00071 -0.00134 0.00285
Sn2 0.01168 -0.01074 -0.00018

Mo1 moved by -0.00213 -0.01485 0.00000; energy -73428.525298
O1 -0.00160 0.00533 -0.00336
O2 0.00238 -0.00334 -0.00062
O3 0.00249 0.00231 0.00192
O4 0.00286 -0.00540 0.00037
O5 -0.00457 0.01161 0.00297
O6 -0.00556 0.02149 0.00211
O7 -0.00151 -0.00165 -0.00340
O8 0.01586 0.07046 0.00194
O9 -0.00062 0.00003 -0.00166
O10 0.00028 -0.00031 -0.00137
O11 0.00495 -0.03285 -0.00803
O12 0.05228 -0.19903 0.15229
O13 0.00038 -0.00144 0.00348
O14 0.00168 0.00049 0.00094
O15 0.00213 0.01120 -0.00021
O16 0.00254 0.01689 -0.00034
O17 -0.15642 -0.42389 -0.14889
O18 -0.00905 -0.00443 0.00186
O19 -0.01264 -0.04182 0.00452
O20 -0.00442 -0.00115 0.00424
O21 -0.00159 0.00023 -0.00037
O22 0.00216 0.00130 0.00225
O23 -0.00336 -0.01159 -0.00025
O24 0.00076 0.00473 -0.00740
O25 0.00937 0.01866 -0.00098
O26 -0.00146 0.00102 -0.00204
O27 -0.02074 -0.05392 -0.02905
O28 0.00245 -0.00595 -0.00160
Sr1 0.00051 -0.00763 0.01104
Sr2 -0.00127 0.01792 -0.00572
Sr3 0.00044 -0.00383 0.00264
Mo1 0.12294 0.79266 -0.01734
Mo2 -0.00745 -0.17991 0.03381
Mo3 -0.00009 -0.00347 -0.00003
Mo4 0.00334 0.00937 0.00757
Mo5 0.00393 -0.04747 0.02168
Mo6 0.00356 -0.01279 -0.00550
Mo7 0.00822 0.04365 -0.01031
Sn1 0.00123 0.00189 -0.00181
Sn2 -0.01437 0.01060 -0.00532

Mo1 moved by 0.00182 0.00454 0.01418; energy -73428.525680
O1 -0.00564 0.00605 -0.00523
O2 -0.00725 -0.00119 -0.00084
O3 0.00096 -0.00292 0.00524
O4 0.00255 -0.00037 -0.00445
O5 -0.00775 0.00473 0.01271
O6 0.00000 -0.00627 0.01308
O7 -0.00635 0.00908 -0.01973
O8 -0.00388 -0.06469 0.03145
O9 -0.00114 0.00148 -0.00676
O10 0.00765 -0.00655 -0.02334
O11 -0.01022 0.02020 0.05448
O12 0.06877 -0.06961 0.17530
O13 0.00173 -0.00630 0.00850
O14 0.00562 0.00645 -0.00184
O15 0.00189 0.00861 -0.00358
O16 0.00507 0.00229 0.02460
O17 0.12165 0.26657 0.15457
O18 0.01164 -0.00372 -0.00600
O19 -0.00181 0.01437 0.04694
O20 -0.02167 -0.00288 0.00619
O21 -0.00388 0.00153 -0.00204
O22 0.00251 0.00297 0.01097
O23 -0.00786 -0.02425 -0.00627
O24 0.00503 0.00502 -0.01960
O25 -0.00537 -0.00559 0.00856
O26 0.00203 -0.00650 0.00830
O27 0.04700 -0.04099 0.16674
O28 0.01674 -0.01567 -0.01674
Sr1 -0.00259 -0.01802 0.01947
Sr2 0.01442 0.00869 0.05387
Sr3 0.00174 -0.00358 0.00930
Mo1 -0.25123 -0.22705 -0.69794
Mo2 0.00221 0.09987 -0.06733
Mo3 -0.00021 -0.00651 -0.00497
Mo4 -0.01588 0.01222 0.02975
Mo5 -0.00059 -0.05550 0.02046
Mo6 0.00965 0.00345 -0.02647
Mo7 0.05554 0.09432 0.07799
Sn1 -0.01796 0.00970 0.01948
Sn2 -0.01311 -0.00944 -0.04481

Mo1 moved by -0.00182 -0.00454 -0.01418; energy -73428.525638
O1 0.00728 -0.00634 0.00531
O2 0.00504 0.00088 0.00031
O3 -0.00044 0.00206 -0.00484
O4 -0.00023 -0.00065 0.00486
O5 0.00701 -0.00561 -0.01243
O6 -0.00032 0.00504 -0.01243
O7 0.00591 -0.00574 0.01818
O8 0.00431 0.06494 -0.03345
O9 0.00052 -0.00134 0.00597
O10 -0.00570 0.00588 0.02119
O11 0.00946 -0.01902 -0.05400
O12 -0.06512 0.05953 -0.16860
O13 -0.00130 0.00659 -0.00638
O14 -0.00550 -0.00711 0.00329
O15 -0.00113 -0.00957 0.00235
O16 -0.00621 -0.00346 -0.02505
O17 -0.11465 -0.25056 -0.15369
O18 -0.01138 0.00221 0.00631
O19 0.00238 -0.01426 -0.04770
O20 0.02067 0.00355 -0.00339
O21 0.00311 -0.00203 0.00225
O22 -0.00168 -0.00280 -0.01029
O23 0.00608 0.02328 0.00324
O24 -0.00603 -0.00467 0.01899
O25 0.00384 0.00563 -0.00887
O26 -0.00162 0.00609 -0.00835
O27 -0.05288 0.04683 -0.17839
O28 -0.02072 0.01592 0.01851
Sr1 0.00262 0.01991 -0.02063
Sr2 -0.01439 -0.00726 -0.05204
Sr3 -0.00169 0.00242 -0.00825
Mo1 0.24777 0.21790 0.70589
Mo2 0.00024 -0.09943 0.07097
Mo3 0.00089 0.00776 0.00181
Mo4 0.01669 -0.00847 -0.02463
Mo5 0.00039 0.05763 -0.01780
Mo6 -0.01067 -0.00397 0.02305
Mo7 -0.05192 -0.10161 -0.08231
Sn1 0.01881 -0.00957 -0.01884
Sn2 0.01056 0.00940 0.03987

Mo2 moved by 0.01500 0.00000 0.00000; energy -73428.526433
O1 0.00586 0.00230 -0.00358
O2 -0.00298 0.00020 -0.00192
O3 -0.02610 -0.00913 0.00300
O4 0.00068 0.00072 0.00089
O5 -0.06980 0.00140 0.00058
O6 0.16162 -0.09490 -0.13718
O7 -0.00023 0.00216 -0.00080
O8 0.04176 -0.00073 -0.00413
O9 -0.00476 -0.00063 0.00675
O10 -0.00032 0.00043 0.00167
O11 -0.00041 -0.00057 -0.00091
O12 0.00363 -0.00127 -0.00148
O13 -0.01797 -0.00202 0.00172
O14 -0.00238 0.00628 0.00357
O15 0.00472 -0.00075 -0.00150
O16 0.04983 -0.00180 0.01646
O17 0.01813 -0.00611 -0.00174
O18 -0.00277 -0.00297 0.00090
O19 0.00205 -0.00094 0.00038
O20 -0.00295 0.00149 0.00137
O21 -0.00953 0.00026 0.00222
O22 -0.01935 0.00233 -0.00069
O23 0.00258 0.00488 -0.00436
O24 0.00661 -0.00068 -0.00079
O25 0.30702 0.09311 0.11141
O26 -0.02204 0.00820 -0.00276
O27 0.00486 -0.00331 0.00246
O28 0.00307 -0.00099 -0.00030
Sr1 -0.01724 0.01007 0.02195
Sr2 -0.00169 0.00193 -0.00028
Sr3 0.00747 -0.00227 -0.00992
Mo1 -0.01614 0.01168 0.00022
Mo2 -0.65452 0.02051 0.04034
Mo3 0.04939 -0.01324 -0.02930
Mo4 0.00712 0.00146 0.00157
Mo5 -0.04013 0.00386 0.03071
Mo6 0.22858 -0.01909 -0.04291
Mo7 -0.00379 -0.00808 0.00012
Sn1 0.00346 -0.00041 -0.00237
Sn2 0.00666 -0.00339 -0.00136

Mo2 moved by -0.01500 0.00000 0.00000; energy -73428.526253
O1 -0.00418 -0.00239 0.00344
O2 0.00080 -0.00054 0.00105
O3 0.02687 0.00824 -0.00247
O4 0.00167 -0.00179 -0.00055
O5 0.07127 -0.00210 0.00021
O6 -0.16077 0.08815 0.13087
O7 -0.00027 0.00132 -0.00077
O8 -0.04208 -0.00191 0.00284
O9 0.00422 0.00077 -0.00756
O10 0.00225 -0.00113 -0.00382
O11 -0.00013 0.00153 0.00127
O12 -0.00440 0.00018 -0.00094
O13 0.01839 0.00222 0.00068
O14 0.00276 -0.00686 -0.00221
O15 -0.00368 0.00023 0.00018
O16 -0.05253 0.00003 -0.01627
O17 -0.01790 0.00669 0.00028
O18 0.00232 0.00136 -0.00051
O19 -0.00162 0.00103 -0.00041
O20 0.00171 -0.00074 0.00162
O21 0.00859 -0.00071 -0.00193
O22 0.01996 -0.00209 0.00161
O23 -0.00449 -0.00614 0.00141
O24 -0.00720 0.00109 -0.00010
O25 -0.33915 -0.10376 -0.12327
O26 0.02231 -0.00867 0.00273
O27 -0.00426 0.00528 0.00163
O28 -0.00703 0.00122 0.00194
Sr1 0.01739 -0.00861 -0.02301
Sr2 0.00136 -0.00036 0.00158
Sr3 -0.00707 0.00097 0.01100
Mo1 0.01744 -0.01066 0.00098
Mo2 0.68557 0.00077 -0.01848
Mo3 -0.04887 0.01415 0.02549
Mo4 -0.00572 0.00260 0.00408
Mo5 0.03780 -0.00291 -0.02753
Mo6 -0.22718 0.01812 0.03866
Mo7 0.00854 0.00123 -0.00292
Sn1 -0.00297 0.00097 0.00334
Sn2 -0.00969 0.00323 -0.00412

Mo2 moved by 0.00213 0.01485 0.00000; energy -73428.526617
O1 -0.00430 -0.00358 0.00014
O2 0.00049 -0.00062 0.00183
O3 0.00104 0.01072 0.00448
O4 0.00183 -0.00276 0.00018
O5 -0.03963 0.01824 0.00441
O6 -0.06141 0.09331 0.09159
O7 0.00172 -0.01604 0.00746
O8 0.00599 0.33352 -0.10964
O9 0.00357 0.00153 -0.00955
O10 0.00019 0.00055 0.00099
O11 -0.00168 -0.01087 -0.00540
O12 0.00243 -0.02208 0.00803
O13 -0.00017 0.00922 0.00237
O14 0.00211 -0.01065 -0.00223
O15 -0.00085 0.00348 -0.00122
O16 -0.01356 0.03233 0.03104
O17 -0.02315 -0.08491 -0.00827
O18 -0.00137 -0.00028 0.00231
O19 -0.01082 -0.01221 -0.00150
O20 0.01309 -0.00520 0.00313
O21 0.00526 -0.00139 -0.00371
O22 0.00106 0.00177 0.00480
O23 0.00215 0.00390 0.00445
O24 0.00003 -0.00337 -0.00674
O25 0.12182 0.08327 0.05650
O26 -0.00821 0.00423 0.00149
O27 -0.00796 -0.02466 -0.01102
O28 -0.01134 -0.00454 0.01192
Sr1 0.00942 0.00801 0.03460
Sr2 -0.00030 -0.00081 -0.00550
Sr3 -0.00423 -0.00057 0.00363
Mo1 0.05718 0.17339 0.04214
Mo2 -0.08239 -0.63514 -0.09346
Mo3 -0.03548 0.00743 0.01845
Mo4 0.00036 0.00317 -0.00212
Mo5 0.02021 0.00659 0.02031
Mo6 0.07392 -0.03258 -0.02908
Mo7 -0.01660 0.06252 -0.06713
Sn1 0.00651 0.00279 -0.00181
Sn2 -0.00691 0.01229 0.00213

Mo2 moved by -0.00213 -0.01485 0.00000; energy -73428.526747
O1 0.00587 0.00352 -0.00023
O2 -0.00266 0.00025 -0.00268
O3 -0.00035 -0.01119 -0.00395
O4 0.00053 0.00170 0.00012
O5 0.03848 -0.01870 -0.00432
O6 0.06292 -0.09356 -0.09369
O7 -0.00218 0.01953 -0.00901
O8 -0.00575 -0.30244 0.09571
O9 -0.00409 -0.00141 0.00855
O10 0.00178 -0.00126 -0.00323
O11 0.00072 0.01202 0.00587
O12 -0.00343 0.02104 -0.01074
O13 0.00057 -0.00886 -0.00025
O14 -0.00197 0.00995 0.00372
O15 0.00170 -0.00409 -0.00002
O16 0.01236 -0.03306 -0.03267
O17 0.02410 0.08485 0.00769
O18 0.00111 -0.00130 -0.00194
O19 0.01174 0.01219 0.00137
O20 -0.01414 0.00596 -0.00009
O21 -0.00598 0.00091 0.00391
O22 -0.00015 -0.00182 -0.00393
O23 -0.00393 -0.00499 -0.00736
O24 -0.00082 0.00385 0.00583
O25 -0.12774 -0.08197 -0.05883
O26 0.00856 -0.00483 -0.00135
O27 0.00863 0.02651 0.01531
O28 0.00737 0.00477 -0.01022
Sr1 -0.00949 -0.00626 -0.03563
Sr2 0.00007 0.00233 0.00699
Sr3 0.00441 -0.00065 -0.00265
Mo1 -0.05628 -0.17348 -0.04120
Mo2 0.08814 0.60309 0.11694
Mo3 0.03580 -0.00574 -0.02183
Mo4 0.00079 0.00107 0.00782
Mo5 -0.02125 -0.00601 -0.01757
Mo6 -0.07411 0.03228 0.02511
Mo7 0.02091 -0.06913 0.06321
Sn1 -0.00591 -0.00253 0.00277
Sn2 0.00371 -0.01255 -0.00756

Mo2 moved by 0.00182 0.00454 0.01418; energy -73428.524817
O1 -0.02151 -0.01195 0.00264
O2 -0.00079 0.00004 0.00505
O3 -0.00316 0.00500 0.01054
O4 0.00282 -0.00804 -0.00200
O5 -0.05782 0.01307 0.04340
O6 -0.09029 0.10300 0.17753
O7 -0.00303 0.00544 -0.01109
O8 0.00286 0.00170 0.06020
O9 0.00437 0.00314 -0.01864
O10 0.00381 -0.00214 -0.01381
O11 -0.00416 -0.00119 0.00845
O12 0.00031 -0.02508 0.01863
O13 0.00862 0.00823 0.01249
O14 0.00472 -0.01649 -0.00684
O15 -0.01055 0.00829 -0.01145
O16 -0.05192 0.05851 0.31303
O17 -0.00301 0.00124 0.02282
O18 0.00544 0.00661 -0.00210
O19 0.00255 -0.00259 0.00574
O20 0.00006 0.00112 0.00493
O21 0.01495 -0.00248 -0.00996
O22 0.00860 0.00428 0.01766
O23 -0.00027 0.01403 -0.00583
O24 0.00244 -0.01153 -0.02716
O25 0.13663 0.06798 0.11013
O26 -0.00469 -0.00002 0.01412
O27 0.00305 -0.00740 0.01852
O28 -0.00164 0.00200 -0.00069
Sr1 0.02180 0.02806 0.06203
Sr2 0.00052 -0.00373 0.01010
Sr3 -0.01943 0.00050 0.03322
Mo1 -0.00376 0.02635 -0.04462
Mo2 -0.04960 -0.28787 -0.82956
Mo3 -0.08326 0.01568 0.04358
Mo4 -0.00772 0.00531 0.00536
Mo5 0.10597 0.04685 0.06305
Mo6 0.09126 -0.03085 -0.06888
Mo7 0.00149 -0.02574 0.00225
Sn1 -0.00227 0.00238 0.00482
Sn2 -0.00343 0.00830 -0.01766

Mo2 moved by -0.00182 -0.00454 -0.01418; energy -73428.524826
O1 0.02295 0.01173 -0.00265
O2 -0.00133 -0.00039 -0.00571
O3 0.00370 -0.00558 -0.00988
O4 -0.00042 0.00675 0.00230
O5 0.05570 -0.01377 -0.04233
O6 0.10283 -0.11488 -0.19141
O7 0.00255 -0.00197 0.00945
O8 -0.00223 -0.00376 -0.05988
O9 -0.00513 -0.00288 0.01751
O10 -0.00184 0.00142 0.01152
O11 0.00345 0.00223 -0.00806
O12 -0.00127 0.02353 -0.02073
O13 -0.00811 -0.00796 -0.01015
O14 -0.00446 0.01567 0.00813
O15 0.01132 -0.00892 0.01014
O16 0.04660 -0.05465 -0.28413
O17 0.00340 0.00008 -0.02401
O18 -0.00564 -0.00802 0.00250
O19 -0.00195 0.00266 -0.00569
O20 -0.00109 -0.00040 -0.00204
O21 -0.01534 0.00197 0.01000
O22 -0.00773 -0.00411 -0.01664
O23 -0.00157 -0.01548 0.00286
O24 -0.00346 0.01193 0.02617
O25 -0.14599 -0.07023 -0.11090
O26 0.00503 -0.00052 -0.01377
O27 -0.00243 0.00945 -0.01446
O28 -0.00250 -0.00173 0.00226
Sr1 -0.02215 -0.02713 -0.06395
Sr2 -0.00077 0.00524 -0.00871
Sr3 0.01914 -0.00172 -0.03157
Mo1 0.00484 -0.02537 0.04506
Mo2 0.05130 0.29909 0.81648
Mo3 0.08293 -0.01455 -0.04632
Mo4 0.00875 -0.00106 0.00007
Mo5 -0.10505 -0.04537 -0.05920
Mo6 -0.09039 0.02998 0.06436
Mo7 0.00329 0.01915 -0.00509
Sn1 0.00275 -0.00190 -0.00364
Sn2 0.00033 -0.00855 0.01211

Mo3 moved by 0.01500 0.00000 0.00000; energy -73428.525244
O1 0.00537 -0.00255 -0.00482
O2 0.00160 0.00178 -0.00602
O3 -0.00432 -0.01078 -0.00155
O4 0.00107 -0.01080 0.00711
O5 0.02128 -0.00329 -0.00716
O6 -0.03004 0.02804 0.05315
O7 -0.00956 0.01737 -0.00753
O8 -0.00255 0.02011 -0.00525
O9 0.19974 -0.13247 0.17422
O10 0.00734 -0.00658 -0.00854
O11 0.00711 -0.00439 0.00583
O12 -0.00043 0.00075 -0.00233
O13 0.02896 -0.00849 -0.00140
O14 0.09110 0.07383 0.02314
O15 0.00211 -0.00019 -0.00176
O16 0.00137 0.00353 0.02879
O17 -0.00238 -0.00879 0.00193
O18 -0.00597 -0.00048 0.00000
O19 -0.01157 0.00293 0.00151
O20 0.00204 0.00070 0.00621
O21 0.41541 -0.04482 -0.22058
O22 0.01330 -0.00334 -0.02855
O23 -0.01077 -0.00088 -0.00187
O24 -0.00621 -0.00089 0.00002
O25 -0.03660 -0.00560 -0.00786
O26 -0.00183 0.00186 -0.00670
O27 -0.00657 0.00159 -0.00082
O28 -0.01195 0.00176 0.00351
Sr1 0.08685 0.00531 0.01153
Sr2 0.00593 -0.01013 0.01342
Sr3 0.00461 -0.01257 -0.02583
Mo1 0.00797 0.00042 -0.00064
Mo2 0.04984 -0.04151 -0.07833
Mo3 -0.82086 0.09249 0.02453
Mo4 -0.00184 0.01110 0.00560
Mo5 -0.00930 -0.00004 0.00773
Mo6 0.00986 0.03252 0.04816
Mo7 0.02951 -0.02100 0.01279
Sn1 -0.01490 0.05259 -0.01557
Sn2 -0.00471 -0.01909 0.00393

Mo3 moved by -0.01500 0.00000 0.00000; energy -73428.525356
O1 -0.00402 0.00231 0.00473
O2 -0.00374 -0.00214 0.00528
O3 0.00493 0.01002 0.00204
O4 0.00133 0.00941 -0.00663
O5 -0.02242 0.00243 0.00758
O6 0.02877 -0.02950 -0.05164
O7 0.00904 -0.01380 0.00597
O8 0.00313 -0.02108 0.00426
O9 -0.20435 0.14021 -0.18598
O10 -0.00531 0.00572 0.00610
O11 -0.00798 0.00542 -0.00540
O12 -0.00057 -0.00196 -0.00010
O13 -0.02813 0.00878 0.00344
O14 -0.09093 -0.07809 -0.02329
O15 -0.00129 -0.00022 0.00045
O16 -0.00243 -0.00477 -0.02923
O17 0.00276 0.00880 -0.00317
O18 0.00571 -0.00101 0.00042
O19 0.01232 -0.00299 -0.00162
O20 -0.00267 -0.00001 -0.00320
O21 -0.38695 0.04000 0.20110
O22 -0.01163 0.00343 0.02967
O23 0.00897 -0.00052 -0.00109
O24 0.00525 0.00138 -0.00079
O25 0.03535 0.00558 0.00755
O26 0.00226 -0.00229 0.00673
O27 0.00713 0.00029 0.00477
O28 0.00772 -0.00167 -0.00180
Sr1 -0.08736 -0.00390 -0.01259
Sr2 -0.00613 0.01168 -0.01219
Sr3 -0.00466 0.01122 0.02680
Mo1 -0.00635 0.00129 0.00208
Mo2 -0.04839 0.04463 0.08252
Mo3 0.79732 -0.09135 0.00337
Mo4 0.00287 -0.00673 -0.00002
Mo5 0.00928 0.00084 -0.00488
Mo6 -0.01087 -0.03333 -0.05204
Mo7 -0.02519 0.01477 -0.01615
Sn1 0.01568 -0.05182 0.01637
Sn2 0.00156 0.01895 -0.00940

Mo3 moved by 0.00213 0.01485 0.00000; energy -73428.527037
O1 0.00094 0.00343 -0.00053
O2 -0.00004 0.00077 0.00478
O3 0.00064 0.00010 -0.00641
O4 0.00108 -0.00141 0.00100
O5 0.00550 0.00285 -0.01001
O6 -0.00294 0.01919 0.00560
O7 0.00236 -0.00191 0.00099
O8 0.00191 -0.00665 0.00132
O9 -0.11191 0.15002 -0.15020
O10 0.00002 -0.01770 -0.00463
O11 -0.00590 -0.01471 0.01503
O12 -0.00095 -0.00279 0.00340
O13 -0.00614 0.02413 -0.02376
O14 0.09620 0.24796 0.04373
O15 -0.00073 0.00082 -0.00530
O16 0.00137 -0.00097 -0.00144
O17 0.00027 0.00256 -0.00007
O18 0.00073 -0.00002 -0.00037
O19 0.00011 -0.00078 0.00178
O20 0.01293 -0.02023 0.00710
O21 0.01867 0.04058 -0.01517
O22 0.01738 0.03956 0.02982
O23 -0.00385 -0.00930 -0.00377
O24 0.00089 0.00214 -0.00052
O25 -0.00709 0.00429 -0.00329
O26 -0.00403 0.01563 -0.01204
O27 -0.00344 -0.00400 0.00358
O28 0.00010 -0.01950 0.00036
Sr1 0.01074 -0.01867 0.00296
Sr2 -0.00606 0.00970 -0.01160
Sr3 -0.00563 -0.00198 0.01169
Mo1 0.00813 0.00385 -0.00873
Mo2 -0.00529 0.00344 0.00488
Mo3 -0.01426 -0.57731 0.08341
Mo4 -0.00095 0.00126 0.00103
Mo5 -0.00007 0.00048 0.01050
Mo6 0.01301 -0.07921 0.07357
Mo7 -0.00755 0.01883 0.00288
Sn1 0.00214 0.16721 -0.02678
Sn2 -0.00827 0.01834 -0.02480

Mo3 moved by -0.00213 -0.01485 0.00000; energy -73428.526877
O1 0.00049 -0.00363 0.00044
O2 -0.00208 -0.00112 -0.00558
O3 -0.00003 -0.00079 0.00690
O4 0.00128 0.00039 -0.00069
O5 -0.00636 -0.00365 0.01031
O6 0.00346 -0.02117 -0.00572
O7 -0.00269 0.00491 -0.00238
O8 -0.00138 0.00594 -0.00232
O9 0.10634 -0.15137 0.14486
O10 0.00181 0.01704 0.00271
O11 0.00519 0.01576 -0.01479
O12 -0.00003 0.00163 -0.00585
O13 0.00825 -0.01897 0.02813
O14 -0.10873 -0.27527 -0.04924
O15 0.00158 -0.00141 0.00406
O16 -0.00245 -0.00021 0.00102
O17 0.00007 -0.00277 -0.00108
O18 -0.00109 -0.00154 0.00078
O19 0.00043 0.00077 -0.00186
O20 -0.01404 0.02108 -0.00423
O21 -0.02321 -0.04232 0.01656
O22 -0.01678 -0.03976 -0.02957
O23 0.00201 0.00820 0.00086
O24 -0.00175 -0.00184 -0.00070
O25 0.00549 -0.00425 0.00308
O26 0.00440 -0.01602 0.01197
O27 0.00403 0.00575 0.00048
O28 -0.00389 0.01970 0.00135
Sr1 -0.01097 0.02034 -0.00391
Sr2 0.00575 -0.00827 0.01291
Sr3 0.00573 0.00088 -0.01036
Mo1 -0.00661 -0.00205 0.01016
Mo2 0.00786 -0.00139 -0.00195
Mo3 0.03404 0.60427 -0.07784
Mo4 0.00229 0.00275 0.00431
Mo5 -0.00036 0.00059 -0.00743
Mo6 -0.01359 0.07815 -0.07649
Mo7 0.01199 -0.02493 -0.00651
Sn1 -0.00169 -0.16676 0.02783
Sn2 0.00525 -0.01865 0.01976

Mo3 moved by 0.00182 0.00454 0.01418; energy -73428.526758
O1 -0.00836 -0.00399 -0.01154
O2 -0.00382 0.00108 -0.01665
O3 -0.00470 -0.01859 -0.00207
O4 0.00170 0.00672 -0.00417
O5 0.01283 -0.00854 -0.02111
O6 -0.00526 0.00227 0.02992
O7 0.00280 -0.00725 0.00442
O8 0.00322 -0.01288 0.00577
O9 0.13487 -0.11200 0.21047
O10 0.00538 -0.00632 -0.00643
O11 0.00381 -0.00391 0.01262
O12 -0.00341 -0.00041 -0.00709
O13 0.01544 0.02998 0.04690
O14 0.05389 0.09280 0.07119
O15 0.00037 -0.00054 -0.00574
O16 -0.00112 -0.00405 -0.02109
O17 0.00186 0.00570 -0.00269
O18 -0.00136 0.00046 -0.00302
O19 -0.00763 0.00136 -0.00350
O20 -0.00161 -0.00438 0.01699
O21 -0.14636 0.02407 0.13733
O22 0.00648 -0.00580 0.03978
O23 -0.00413 0.00299 0.00293
O24 0.00088 -0.00513 -0.01208
O25 -0.00871 -0.00080 0.00008
O26 -0.00545 0.00701 -0.01963
O27 0.00158 0.00092 0.01523
O28 -0.00540 -0.00308 0.00940
Sr1 0.00984 -0.00146 -0.02048
Sr2 0.00585 -0.01019 0.01769
Sr3 -0.01120 0.01026 0.03134
Mo1 0.00286 0.00023 -0.00527
Mo2 -0.02306 0.02154 0.03727
Mo3 -0.05871 -0.09934 -0.60927
Mo4 0.00276 -0.00820 0.02643
Mo5 0.00830 0.01410 0.03722
Mo6 0.02829 0.04058 0.07675
Mo7 0.00805 0.00029 -0.02512
Sn1 -0.00835 0.07893 -0.03888
Sn2 -0.00240 -0.02443 0.00613

Mo3 moved by -0.00182 -0.00454 -0.01418; energy -73428.526798
O1 0.01016 0.00385 0.01172
O2 0.00162 -0.00141 0.01566
O3 0.00514 0.01743 0.00258
O4 0.00066 -0.00781 0.00439
O5 -0.01348 0.00757 0.02129
O6 0.00432 -0.00369 -0.02889
O7 -0.00322 0.01043 -0.00592
O8 -0.00264 0.01192 -0.00664
O9 -0.14348 0.12080 -0.21758
O10 -0.00336 0.00549 0.00402
O11 -0.00450 0.00489 -0.01198
O12 0.00245 -0.00088 0.00470
O13 -0.01379 -0.02691 -0.04337
O14 -0.05689 -0.10059 -0.07005
O15 0.00049 0.00016 0.00437
O16 0.00009 0.00287 0.02069
O17 -0.00149 -0.00576 0.00152
O18 0.00101 -0.00194 0.00337
O19 0.00809 -0.00136 0.00341
O20 0.00074 0.00505 -0.01369
O21 0.15087 -0.02425 -0.13792
O22 -0.00449 0.00459 -0.03577
O23 0.00228 -0.00408 -0.00580
O24 -0.00159 0.00534 0.01077
O25 0.00699 0.00080 -0.00023
O26 0.00575 -0.00733 0.01940
O27 -0.00095 0.00087 -0.01085
O28 0.00123 0.00311 -0.00760
Sr1 -0.00991 0.00303 0.01952
Sr2 -0.00611 0.01162 -0.01614
Sr3 0.01154 -0.01153 -0.03006
Mo1 -0.00125 0.00162 0.00632
Mo2 0.02506 -0.01912 -0.03412
Mo3 0.06296 0.09629 0.60713
Mo4 -0.00147 0.01225 -0.02056
Mo5 -0.00917 -0.01317 -0.03398
Mo6 -0.02819 -0.04013 -0.07884
Mo7 -0.00350 -0.00657 0.02128
Sn1 0.00876 -0.07702 0.03925
Sn2 -0.00071 0.02355 -0.01139

Mo4 moved by 0.01500 0.00000 0.00000; energy -73428.525141
O1 -0.00087 -0.00498 0.00159
O2 0.12774 0.00952 0.04628
O3 0.00254 -0.01003 -0.00348
O4 0.09748 -0.12666 0.02928
O5 -0.00515 0.00119 0.00096
O6 -0.00484 0.00126 0.00374
O7 -0.00300 0.00314 -0.01402
O8 -0.00117 0.00213 -0.00089
O9 -0.00311 -0.00113 0.00223
O10 0.09290 -0.02554 -0.09034
O11 -0.01384 -0.00258 -0.00650
O12 -0.00909 0.00443 -0.00081
O13 0.00123 -0.00186 0.00482
O14 -0.00047 0.00692 0.00313
O15 -0.00932 0.01091 -0.00090
O16 -0.00803 -0.00331 0.00588
O17 -0.00622 0.00112 0.00419
O18 0.42994 0.15886 0.00210
O19 0.02471 0.00800 0.02585
O20 0.00941 0.00144 0.00444
O21 0.00660 -0.00147 -0.00670
O22 0.00274 0.00767 -0.00810
O23 -0.00282 -0.00445 -0.00937
O24 -0.00670 0.00546 0.00512
O25 0.00300 -0.00078 0.00024
O26 0.02552 -0.00158 0.00785
O27 -0.00283 -0.00019 0.00533
O28 -0.01886 0.00238 0.00384
Sr1 0.00189 -0.00014 0.00082
Sr2 0.07762 -0.00673 -0.00517
Sr3 -0.01168 0.02305 0.00456
Mo1 0.03698 -0.00714 -0.01896
Mo2 0.00765 -0.00006 -0.00787
Mo3 -0.00195 -0.00075 0.00126
Mo4 -0.83472 -0.04367 -0.03685
Mo5 0.01896 -0.01432 0.00050
Mo6 -0.00987 -0.00094 -0.00352
Mo7 0.00946 -0.00435 0.01074
Sn1 0.00960 -0.00459 -0.02488
Sn2 -0.03141 0.01979 0.06362

Mo4 moved by -0.01500 0.00000 0.00000; energy -73428.525232
O1 0.00216 0.00479 -0.00169
O2 -0.13971 -0.01170 -0.05493
O3 -0.00197 0.00916 0.00395
O4 -0.09624 0.12559 -0.02909
O5 0.00427 -0.00204 -0.00048
O6 0.00442 -0.00249 -0.00277
O7 0.00251 0.00011 0.01231
O8 0.00169 -0.00288 -0.00007
O9 0.00242 0.00134 -0.00316
O10 -0.09115 0.02645 0.09165
O11 0.01297 0.00359 0.00685
O12 0.00816 -0.00563 -0.00139
O13 -0.00077 0.00201 -0.00254
O14 0.00069 -0.00736 -0.00165
O15 0.01026 -0.01191 -0.00033
O16 0.00701 0.00209 -0.00607
O17 0.00651 -0.00119 -0.00513
O18 -0.39781 -0.14328 -0.00133
O19 -0.02372 -0.00776 -0.02550
O20 -0.01033 -0.00070 -0.00139
O21 -0.00750 0.00096 0.00698
O22 -0.00181 -0.00752 0.00901
O23 0.00097 0.00328 0.00621
O24 0.00608 -0.00518 -0.00621
O25 -0.00446 0.00079 -0.00040
O26 -0.02496 0.00058 -0.00733
O27 0.00339 0.00197 -0.00121
O28 0.01461 -0.00216 -0.00211
Sr1 -0.00193 0.00172 -0.00164
Sr2 -0.07800 0.00805 0.00678
Sr3 0.01161 -0.02374 -0.00335
Mo1 -0.03508 0.00870 0.01969
Mo2 -0.00518 0.00221 0.01047
Mo3 0.00275 0.00184 -0.00464
Mo4 0.81395 0.03124 0.04667
Mo5 -0.01932 0.01562 0.00241
Mo6 0.00899 0.00060 -0.00046
Mo7 -0.00484 -0.00192 -0.01403
Sn1 -0.00892 0.00495 0.02564
Sn2 0.02831 -0.02021 -0.06971

Mo4 moved by 0.00213 0.01485 0.00000; energy -73428.524490
O1 -0.00782 -0.00984 -0.00355
O2 0.01755 0.03726 -0.00155
O3 -0.00684 -0.02168 -0.00578
O4 -0.10681 0.57642 -0.12251
O5 0.01452 -0.00440 -0.00624
O6 -0.00009 0.00044 0.00210
O7 -0.00223 0.00193 -0.00659
O8 0.00022 -0.00268 -0.00144
O9 -0.00049 0.00103 0.00107
O10 -0.01131 0.07586 0.05413
O11 0.00082 -0.00343 -0.00722
O12 0.00111 -0.00111 -0.00077
O13 0.00406 0.00301 0.00889
O14 -0.00088 -0.00673 -0.00181
O15 0.00183 -0.01370 0.00364
O16 -0.00145 -0.00658 -0.00407
O17 0.00054 0.00614 0.00215
O18 0.21934 0.15351 -0.00161
O19 0.02988 0.01369 -0.02323
O20 -0.00159 -0.00264 -0.00325
O21 -0.00923 -0.00262 0.01047
O22 0.00331 0.01126 0.00157
O23 0.00053 0.00417 0.00014
O24 0.01215 -0.00991 -0.00369
O25 -0.00612 -0.00017 0.00173
O26 0.01962 -0.03794 0.05706
O27 -0.00164 -0.00275 -0.01048
O28 0.00480 -0.00209 -0.00343
Sr1 -0.00298 0.00270 -0.00623
Sr2 0.02029 -0.01567 -0.00514
Sr3 0.01083 0.08002 0.00490
Mo1 -0.01986 -0.00394 0.01326
Mo2 0.00160 0.00201 0.00296
Mo3 0.00870 -0.00163 -0.01233
Mo4 -0.16495 -0.89800 0.02376
Mo5 -0.00432 0.02894 0.01358
Mo6 -0.02069 0.03089 -0.04773
Mo7 0.00461 -0.00042 0.01041
Sn1 -0.00694 0.01187 0.02719
Sn2 -0.00008 0.00677 0.03964

Mo4 moved by -0.00213 -0.01485 0.00000; energy -73428.524218
O1 0.00961 0.00970 0.00358
O2 -0.02036 -0.03862 -0.00010
O3 0.00742 0.02061 0.00631
O4 0.12198 -0.62270 0.13437
O5 -0.01523 0.00353 0.00671
O6 -0.00032 -0.00165 -0.00113
O7 0.00166 0.00153 0.00478
O8 0.00030 0.00177 0.00052
O9 -0.00010 -0.00095 -0.00188
O10 0.01253 -0.07677 -0.05377
O11 -0.00163 0.00436 0.00740
O12 -0.00212 -0.00023 -0.00155
O13 -0.00355 -0.00305 -0.00640
O14 0.00115 0.00640 0.00322
O15 -0.00098 0.01336 -0.00496
O16 0.00030 0.00544 0.00409
O17 -0.00026 -0.00620 -0.00328
O18 -0.20820 -0.15409 0.00254
O19 -0.02911 -0.01413 0.02332
O20 0.00067 0.00338 0.00631
O21 0.00862 0.00219 -0.01062
O22 -0.00235 -0.01093 -0.00070
O23 -0.00234 -0.00535 -0.00309
O24 -0.01323 0.01036 0.00271
O25 0.00460 0.00018 -0.00184
O26 -0.01870 0.03737 -0.05629
O27 0.00213 0.00455 0.01445
O28 -0.00915 0.00233 0.00522
Sr1 0.00303 -0.00116 0.00554
Sr2 -0.02027 0.01727 0.00632
Sr3 -0.01060 -0.08105 -0.00362
Mo1 0.02166 0.00574 -0.01195
Mo2 0.00090 0.00007 -0.00053
Mo3 -0.00828 0.00277 0.00925
Mo4 0.14260 0.94752 -0.03229
Mo5 0.00389 -0.02807 -0.01079
Mo6 0.01941 -0.03100 0.04309
Mo7 0.00000 -0.00601 -0.01377
Sn1 0.00766 -0.01173 -0.02660
Sn2 -0.00336 -0.00671 -0.04456

Mo4 moved by 0.00182 0.00454 0.01418; energy -73428.526814
O1 -0.00221 -0.00594 0.00371
O2 0.10387 0.02928 0.12903
O3 -0.00172 -0.01025 -0.00575
O4 0.00090 0.05027 0.03912
O5 -0.00444 0.00094 0.00141
O6 0.00244 -0.00176 -0.00686
O7 -0.00336 0.00039 -0.00394
O8 -0.00057 -0.00381 -0.00700
O9 0.00013 0.00631 -0.00527
O10 -0.08305 0.09426 0.25363
O11 0.00354 -0.00558 -0.01618
O12 0.00440 -0.00744 0.00655
O13 -0.00091 0.00997 -0.01871
O14 0.00080 -0.01308 -0.00861
O15 0.00295 -0.00981 0.00923
O16 -0.00229 -0.00211 0.00509
O17 0.00341 0.01189 0.00061
O18 0.07255 0.04745 0.05360
O19 0.06254 -0.01223 -0.04406
O20 -0.00138 -0.00702 -0.01921
O21 -0.00169 -0.00062 0.00023
O22 -0.00289 0.00896 -0.01575
O23 -0.00941 -0.00719 -0.01102
O24 -0.00202 0.00046 0.00366
O25 0.00178 0.00129 -0.00262
O26 0.00308 0.01423 0.00543
O27 -0.00570 -0.00541 -0.02948
O28 0.01259 -0.00399 -0.01133
Sr1 0.00098 -0.00229 0.00491
Sr2 0.00833 -0.00915 -0.02358
Sr3 0.00644 0.02983 -0.01137
Mo1 -0.05545 0.00150 0.03616
Mo2 0.00064 -0.00331 0.00552
Mo3 0.00544 -0.00211 0.01897
Mo4 -0.13883 -0.25720 -0.54796
Mo5 0.00467 0.01537 -0.01269
Mo6 0.00741 -0.01333 0.02239
Mo7 0.01169 0.02363 0.03208
Sn1 -0.02092 0.01748 0.08574
Sn2 0.01628 0.02011 0.08430

Mo4 moved by -0.00182 -0.00454 -0.01418; energy -73428.526782
O1 0.00361 0.00576 -0.00383
O2 -0.11565 -0.03013 -0.13480
O3 0.00234 0.00970 0.00627
O4 -0.00015 -0.04780 -0.03871
O5 0.00364 -0.00181 -0.00103
O6 -0.00280 0.00050 0.00778
O7 0.00285 0.00289 0.00257
O8 0.00109 0.00316 0.00601
O9 -0.00072 -0.00618 0.00447
O10 0.07404 -0.08665 -0.23521
O11 -0.00428 0.00664 0.01659
O12 -0.00543 0.00627 -0.00912
O13 0.00139 -0.00985 0.02093
O14 -0.00058 0.01251 0.01004
O15 -0.00195 0.00918 -0.01046
O16 0.00131 0.00095 -0.00552
O17 -0.00318 -0.01214 -0.00182
O18 -0.07218 -0.04763 -0.05378
O19 -0.06271 0.01199 0.04336
O20 0.00042 0.00775 0.02223
O21 0.00074 0.00009 0.00020
O22 0.00384 -0.00904 0.01679
O23 0.00732 0.00597 0.00791
O24 0.00123 -0.00013 -0.00469
O25 -0.00328 -0.00130 0.00244
O26 -0.00294 -0.01458 -0.00584
O27 0.00620 0.00718 0.03357
O28 -0.01683 0.00421 0.01309
Sr1 -0.00099 0.00387 -0.00580
Sr2 -0.00889 0.01074 0.02480
Sr3 -0.00624 -0.03083 0.01240
Mo1 0.05794 0.00019 -0.03484
Mo2 0.00179 0.00542 -0.00263
Mo3 -0.00471 0.00332 -0.02246
Mo4 0.16283 0.24874 0.54049
Mo5 -0.00509 -0.01437 0.01573
Mo6 -0.00830 0.01289 -0.02591
Mo7 -0.00691 -0.02972 -0.03556
Sn1 0.02116 -0.01699 -0.08423
Sn2 -0.01991 -0.02077 -0.09140

Mo5 moved by 0.01500 0.00000 0.00000; energy -73428.525211
O1 0.45958 0.16588 0.09270
O2 -0.00864 -0.00455 -0.00125
O3 -0.00782 -0.00299 0.00794
O4 -0.00792 0.00353 -0.00013
O5 0.00685 0.01307 0.03229
O6 0.02431 -0.01387 -0.01664
O7 -0.00357 -0.00099 0.00044
O8 0.00270 0.01516 -0.01068
O9 0.00588 0.00090 -0.00838
O10 0.00037 0.00093 -0.00096
O11 0.00618 -0.00075 0.00056
O12 0.02822 -0.00998 0.00512
O13 0.00170 -0.00087 0.00977
O14 0.00172 -0.00096 -0.00432
O15 0.06583 -0.01393 0.00395
O16 0.03435 -0.01486 -0.05023
O17 0.00221 -0.00960 -0.00268
O18 -0.00666 -0.00293 0.00032
O19 -0.00813 0.00197 0.00201
O20 -0.00574 0.00089 0.00378
O21 -0.00528 -0.00002 0.00011
O22 0.00155 0.00736 0.00700
O23 -0.00162 0.00374 -0.00088
O24 0.18198 -0.10818 -0.16966
O25 -0.02141 -0.00113 -0.00351
O26 -0.00871 0.00380 0.01088
O27 0.00262 0.00124 0.00377
O28 0.00480 -0.00048 -0.00161
Sr1 0.00295 0.00147 -0.01753
Sr2 -0.01852 0.00943 0.00635
Sr3 0.07567 -0.00771 0.00096
Mo1 -0.00812 -0.00170 0.00211
Mo2 -0.03744 0.02747 0.10870
Mo3 -0.00897 0.00205 0.00833
Mo4 0.01961 -0.00464 0.00774
Mo5 -0.82576 -0.03866 0.03755
Mo6 0.04892 -0.01721 -0.05491
Mo7 0.00446 -0.00773 0.00070
Sn1 -0.00240 0.00170 0.00128
Sn2 0.00426 0.00314 -0.01100

Mo5 moved by -0.01500 0.00000 0.00000; energy -73428.525366
O1 -0.42350 -0.14946 -0.08403
O2 0.00662 0.00409 0.00045
O3 0.00841 0.00223 -0.00734
O4 0.01038 -0.00511 0.00051
O5 -0.00682 -0.01385 -0.03184
O6 -0.02479 0.01264 0.01765
O7 0.00301 0.00436 -0.00202
O8 -0.00223 -0.01609 0.00989
O9 -0.00641 -0.00086 0.00755
O10 0.00179 -0.00177 -0.00124
O11 -0.00689 0.00174 -0.00024
O12 -0.02877 0.00823 -0.00702
O13 -0.00120 0.00104 -0.00753
O14 -0.00147 0.00046 0.00573
O15 -0.06418 0.01573 -0.00519
O16 -0.03963 0.01299 0.04847
O17 -0.00195 0.00961 0.00154
O18 0.00625 0.00148 0.00004
O19 0.00866 -0.00201 -0.00206
O20 0.00470 -0.00019 -0.00079
O21 0.00456 -0.00049 -0.00005
O22 -0.00064 -0.00722 -0.00608
O23 -0.00023 -0.00485 -0.00201
O24 -0.18534 0.11546 0.17796
O25 0.01997 0.00117 0.00340
O26 0.00904 -0.00410 -0.01036
O27 -0.00209 0.00054 0.00029
O28 -0.00897 0.00067 0.00345
Sr1 -0.00287 0.00008 0.01674
Sr2 0.01829 -0.00753 -0.00506
Sr3 -0.07585 0.00630 0.00053
Mo1 0.00987 0.00359 -0.00088
Mo2 0.04045 -0.02564 -0.10751
Mo3 0.00960 -0.00090 -0.01156
Mo4 -0.01867 0.00915 -0.00210
Mo5 0.79561 0.01496 -0.05065
Mo6 -0.05035 0.01670 0.05040
Mo7 0.00021 0.00140 -0.00433
Sn1 0.00288 -0.00129 -0.00029
Sn2 -0.00743 -0.00328 0.00556

Mo5 moved by 0.00213 0.01485 0.00000; energy -73428.524955
O1 0.21750 0.14477 0.04464
O2 0.00040 -0.01313 -0.00628
O3 0.00308 0.01185 0.00362
O4 0.00492 -0.01454 0.00100
O5 0.02720 0.01287 -0.01521
O6 0.00848 -0.00933 -0.01222
O7 -0.00082 0.00446 0.00311
O8 0.00190 0.01473 -0.00452
O9 -0.00472 0.00145 -0.00700
O10 0.00895 -0.00776 -0.00214
O11 -0.01052 0.00230 0.00813
O12 0.02188 -0.03633 0.05284
O13 -0.00014 0.00034 -0.00733
O14 0.00242 0.00273 0.00286
O15 -0.01435 0.47706 -0.17438
O16 -0.00777 0.01480 -0.03305
O17 -0.00889 -0.02986 -0.00828
O18 -0.00638 -0.00700 -0.00109
O19 0.02082 -0.00275 -0.00137
O20 -0.00105 0.00247 0.00392
O21 0.00333 -0.00143 -0.00335
O22 0.00053 -0.00559 -0.00263
O23 -0.00073 -0.00137 -0.00338
O24 -0.08247 0.13924 0.11884
O25 -0.00360 -0.00379 -0.00628
O26 0.00327 0.00080 0.00248
O27 0.01034 0.00758 0.02595
O28 -0.00715 0.00138 0.00642
Sr1 -0.00013 0.00131 0.01420
Sr2 0.01310 0.07626 0.00793
Sr3 0.01651 -0.01843 -0.00590
Mo1 -0.02757 0.05275 -0.07219
Mo2 -0.00096 0.01076 0.06281
Mo3 -0.00137 0.00077 0.01411
Mo4 -0.01144 0.03177 0.01115
Mo5 -0.14624 -0.83719 -0.00855
Mo6 -0.03022 -0.00624 0.01234
Mo7 0.00566 -0.01506 -0.00925
Sn1 -0.00083 -0.00433 -0.00802
Sn2 -0.00295 0.00167 -0.00392

Mo5 moved by -0.00213 -0.01485 0.00000; energy -73428.524761
O1 -0.20599 -0.14511 -0.04172
O2 -0.00274 0.01277 0.00557
O3 -0.00248 -0.01241 -0.00311
O4 -0.00253 0.01346 -0.00070
O5 -0.02773 -0.01432 0.01575
O6 -0.00880 0.00798 0.01307
O7 0.00041 -0.00123 -0.00468
O8 -0.00133 -0.01524 0.00353
O9 0.00403 -0.00122 0.00600
O10 -0.00710 0.00708 -0.00011
O11 0.00962 -0.00127 -0.00761
O12 -0.02272 0.03605 -0.05540
O13 0.00059 -0.00009 0.00942
O14 -0.00220 -0.00337 -0.00141
O15 0.01827 -0.51643 0.19045
O16 0.00668 -0.01655 0.03283
O17 0.00934 0.02960 0.00732
O18 0.00620 0.00541 0.00153
O19 -0.01997 0.00269 0.00137
O20 0.00003 -0.00174 -0.00097
O21 -0.00424 0.00097 0.00360
O22 0.00037 0.00553 0.00348
O23 -0.00108 0.00030 0.00041
O24 0.07800 -0.13894 -0.11449
O25 0.00211 0.00375 0.00609
O26 -0.00292 -0.00146 -0.00229
O27 -0.00972 -0.00587 -0.02171
O28 0.00313 -0.00112 -0.00484
Sr1 0.00015 0.00026 -0.01511
Sr2 -0.01345 -0.07447 -0.00627
Sr3 -0.01638 0.01727 0.00703
Mo1 0.02861 -0.05003 0.07215
Mo2 0.00339 -0.00843 -0.05981
Mo3 0.00213 0.00034 -0.01735
Mo4 0.01276 -0.02753 -0.00558
Mo5 0.13669 0.87614 -0.01387
Mo6 0.02890 0.00590 -0.01592
Mo7 -0.00126 0.00859 0.00585
Sn1 0.00141 0.00466 0.00918
Sn2 -0.00018 -0.00193 -0.00167

Mo5 moved by 0.00182 0.00454 0.01418; energy -73428.526412
O1 0.17057 0.08472 0.08206
O2 0.00032 -0.00339 0.01013
O3 0.00832 0.01776 0.00303
O4 0.00794 -0.01662 0.00433
O5 0.04104 0.00042 0.03721
O6 0.00845 -0.01026 -0.01979
O7 0.00165 0.01297 -0.01056
O8 -0.00205 0.01348 -0.01307
O9 -0.01010 0.00386 -0.01249
O10 0.00089 -0.00060 -0.00346
O11 -0.00140 0.00242 -0.00299
O12 0.00683 -0.01310 0.03551
O13 -0.00146 -0.00062 -0.01608
O14 -0.00284 -0.00085 -0.00677
O15 0.00699 -0.01828 0.05924
O16 0.03685 0.01044 0.02550
O17 -0.00238 -0.01162 -0.00219
O18 -0.00188 -0.00469 0.00382
O19 0.00040 0.00111 0.00206
O20 0.00233 0.00026 -0.00514
O21 0.00561 -0.00202 -0.00639
O22 -0.00150 -0.01200 -0.01332
O23 -0.00019 -0.00597 -0.00726
O24 -0.16694 0.17213 0.26977
O25 -0.00305 -0.00619 -0.01024
O26 0.00913 -0.00669 0.01831
O27 -0.00164 0.00408 -0.00601
O28 -0.00470 0.00149 -0.00378
Sr1 -0.00732 0.00514 0.04425
Sr2 0.00556 0.03271 -0.00423
Sr3 -0.00094 -0.01465 -0.01585
Mo1 0.00478 -0.00449 0.00291
Mo2 0.02465 0.02002 0.08096
Mo3 0.00517 0.00848 0.03624
Mo4 -0.00258 0.02234 -0.01209
Mo5 -0.05850 -0.27563 -0.60642
Mo6 -0.08168 0.01493 0.03239
Mo7 0.00368 -0.00994 0.02175
Sn1 0.00185 -0.00789 0.01339
Sn2 -0.00187 -0.00328 -0.00475

Mo5 moved by -0.00182 -0.00454 -0.01418; energy -73428.526411
O1 -0.16407 -0.08250 -0.08294
O2 -0.00240 0.00303 -0.01113
O3 -0.00795 -0.01882 -0.00258
O4 -0.00554 0.01553 -0.00402
O5 -0.04147 -0.00233 -0.04228
O6 -0.00892 0.00908 0.02086
O7 -0.00216 -0.00971 0.00918
O8 0.00263 -0.01450 0.01230
O9 0.00936 -0.00380 0.01174
O10 0.00108 -0.00012 0.00146
O11 0.00072 -0.00148 0.00327
O12 -0.00785 0.01172 -0.03746
O13 0.00189 0.00075 0.01839
O14 0.00299 0.00036 0.00815
O15 -0.00676 0.02081 -0.06168
O16 -0.04028 -0.01164 -0.02629
O17 0.00273 0.01167 0.00101
O18 0.00157 0.00319 -0.00347
O19 0.00017 -0.00115 -0.00219
O20 -0.00342 0.00045 0.00817
O21 -0.00653 0.00155 0.00669
O22 0.00234 0.01231 0.01430
O23 -0.00164 0.00482 0.00439
O24 0.15066 -0.15953 -0.25599
O25 0.00152 0.00628 0.01012
O26 -0.00886 0.00627 -0.01871
O27 0.00217 -0.00230 0.01006
O28 0.00060 -0.00131 0.00562
Sr1 0.00711 -0.00353 -0.04511
Sr2 -0.00574 -0.03074 0.00544
Sr3 0.00091 0.01351 0.01706
Mo1 -0.00317 0.00633 -0.00144
Mo2 -0.02303 -0.01831 -0.07955
Mo3 -0.00425 -0.00731 -0.03968
Mo4 0.00365 -0.01825 0.01775
Mo5 0.07097 0.26022 0.60360
Mo6 0.08263 -0.01574 -0.03645
Mo7 0.00093 0.00374 -0.02557
Sn1 -0.00133 0.00830 -0.01252
Sn2 -0.00126 0.00310 -0.00049

Mo6 moved by 0.01500 0.00000 0.00000; energy -73428.527729
O1 0.01433 0.00209 0.00397
O2 0.00482 -0.00099 -0.00066
O3 0.07991 0.11085 0.03553
O4 -0.00013 0.00317 -0.00116
O5 0.18417 -0.03325 -0.04274
O6 -0.02712 0.00711 0.00991
O7 -0.00174 0.00005 0.00044
O8 -0.01664 -0.01507 0.00171
O9 -0.00331 0.00139 -0.00047
O10 0.00480 -0.00125 -0.00903
O11 0.00520 -0.00178 0.00555
O12 -0.00906 0.01437 -0.00675
O13 0.01542 0.00581 0.00166
O14 -0.00171 -0.00553 0.00032
O15 -0.00171 -0.00634 0.00868
O16 -0.02718 -0.00225 -0.01484
O17 -0.00895 -0.00022 -0.00280
O18 -0.00175 0.00615 -0.00598
O19 -0.00947 -0.00129 0.00253
O20 0.00253 -0.00426 0.00956
O21 0.00457 -0.00244 -0.00477
O22 0.01949 -0.00034 0.00517
O23 -0.00233 -0.00292 0.00043
O24 -0.01745 0.01186 0.00996
O25 -0.08512 -0.02472 -0.02442
O26 0.06296 -0.04683 0.10411
O27 -0.00147 0.00203 0.00158
O28 -0.00977 0.00169 0.00169
Sr1 0.00154 -0.00306 -0.01557
Sr2 0.00145 0.00032 0.00105
Sr3 0.00564 0.00595 0.02211
Mo1 0.02208 -0.00620 0.01094
Mo2 0.23065 0.04353 0.05509
Mo3 0.01091 0.01241 0.02318
Mo4 -0.00911 -0.01673 0.01822
Mo5 0.04952 -0.03649 -0.07959
Mo6 -0.48022 -0.06065 -0.09883
Mo7 0.00990 0.00129 -0.01072
Sn1 -0.00459 -0.01091 0.00465
Sn2 -0.01104 0.05344 -0.01970

Mo6 moved by -0.01500 0.00000 0.00000; energy -73428.527603
O1 -0.01294 -0.00223 -0.00407
O2 -0.00688 0.00064 0.00012
O3 -0.08080 -0.10812 -0.03380
O4 0.00256 -0.00440 0.00149
O5 -0.21071 0.03737 0.05197
O6 0.02650 -0.00821 -0.00890
O7 0.00129 0.00322 -0.00190
O8 0.01698 0.01404 -0.00267
O9 0.00260 -0.00119 -0.00035
O10 -0.00287 0.00054 0.00696
O11 -0.00638 0.00277 -0.00535
O12 0.00807 -0.01568 0.00428
O13 -0.01510 -0.00568 0.00136
O14 0.00192 0.00499 0.00109
O15 0.00240 0.00578 -0.00989
O16 0.02604 0.00105 0.01444
O17 0.00922 0.00033 0.00165
O18 0.00148 -0.00751 0.00629
O19 0.01021 0.00116 -0.00265
O20 -0.00341 0.00491 -0.00666
O21 -0.00533 0.00195 0.00489
O22 -0.01899 0.00074 -0.00400
O23 0.00049 0.00169 -0.00331
O24 0.01648 -0.01140 -0.01083
O25 0.08467 0.02367 0.02270
O26 -0.06525 0.04684 -0.10320
O27 0.00192 -0.00020 0.00245
O28 0.00554 -0.00146 0.00004
Sr1 -0.00151 0.00450 0.01442
Sr2 -0.00167 0.00123 0.00021
Sr3 -0.00574 -0.00724 -0.02097
Mo1 -0.02027 0.00792 -0.00965
Mo2 -0.22516 -0.04071 -0.05156
Mo3 -0.00981 -0.01149 -0.02620
Mo4 0.00974 0.02107 -0.01291
Mo5 -0.04976 0.03752 0.08329
Mo6 0.50719 0.05132 0.08314
Mo7 -0.00532 -0.00744 0.00701
Sn1 0.00512 0.01131 -0.00345
Sn2 0.00748 -0.05361 0.01453

Mo6 moved by 0.00213 0.01485 0.00000; energy -73428.526098
O1 0.00804 0.00605 -0.00586
O2 -0.00490 -0.02094 0.00303
O3 0.13991 0.33293 0.06575
O4 0.00235 -0.00730 -0.00173
O5 0.00139 0.04210 -0.00526
O6 -0.01233 0.01071 0.00482
O7 -0.00043 -0.00159 0.00273
O8 -0.00279 0.00521 -0.00041
O9 -0.01149 0.01591 -0.00505
O10 -0.00128 -0.00061 0.00850
O11 0.00982 -0.02303 0.00395
O12 0.00281 -0.00280 -0.00009
O13 0.02040 0.03388 0.03932
O14 -0.00219 -0.00049 -0.00554
O15 -0.00159 0.00521 -0.00109
O16 -0.00193 0.00416 0.00239
O17 -0.00196 -0.00402 -0.00225
O18 0.00164 -0.00495 0.00418
O19 0.00461 -0.01717 0.00040
O20 -0.00632 -0.01916 0.01395
O21 -0.00051 0.00699 -0.00606
O22 -0.00102 0.03635 -0.01049
O23 -0.00176 0.00014 -0.00018
O24 0.00219 -0.00237 -0.00357
O25 -0.00566 0.02761 0.00204
O26 -0.03779 0.13999 -0.15999
O27 0.00321 -0.00253 0.00244
O28 0.00076 -0.00127 0.00330
Sr1 -0.00272 -0.00022 0.00210
Sr2 0.00057 0.00123 0.00039
Sr3 -0.00163 -0.01347 0.00688
Mo1 -0.01215 0.01464 0.00339
Mo2 0.01572 -0.02265 -0.01083
Mo3 0.03429 -0.08097 0.06652
Mo4 -0.00145 0.03036 -0.01849
Mo5 -0.00978 -0.00864 0.00890
Mo6 -0.13470 -0.69483 0.05902
Mo7 0.00864 0.00191 -0.00709
Sn1 -0.00588 0.03114 -0.02632
Sn2 0.00592 0.18248 -0.03371

Mo6 moved by -0.00213 -0.01485 0.00000; energy -73428.526241
O1 -0.00629 -0.00608 0.00568
O2 0.00266 0.02053 -0.00387
O3 -0.12441 -0.30291 -0.05664
O4 0.00001 0.00624 0.00203
O5 -0.00100 -0.04304 0.00563
O6 0.01193 -0.01207 -0.00401
O7 -0.00004 0.00486 -0.00420
O8 0.00321 -0.00585 -0.00064
O9 0.01080 -0.01573 0.00413
O10 0.00322 -0.00009 -0.01067
O11 -0.01050 0.02383 -0.00355
O12 -0.00387 0.00183 -0.00237
O13 -0.01956 -0.03328 -0.03641
O14 0.00237 -0.00024 0.00693
O15 0.00241 -0.00577 -0.00010
O16 0.00080 -0.00531 -0.00267
O17 0.00225 0.00377 0.00109
O18 -0.00208 0.00342 -0.00383
O19 -0.00424 0.01718 -0.00046
O20 0.00532 0.01979 -0.01099
O21 -0.00014 -0.00749 0.00620
O22 -0.00013 -0.04421 0.00680
O23 -0.00009 -0.00125 -0.00274
O24 -0.00315 0.00287 0.00263
O25 0.00253 -0.02732 -0.00183
O26 0.04141 -0.13917 0.16599
O27 -0.00273 0.00434 0.00160
O28 -0.00483 0.00147 -0.00157
Sr1 0.00275 0.00178 -0.00299
Sr2 -0.00088 0.00031 0.00091
Sr3 0.00174 0.01216 -0.00568
Mo1 0.01393 -0.01295 -0.00195
Mo2 -0.01214 0.02497 0.01390
Mo3 -0.03384 0.08235 -0.06998
Mo4 0.00273 -0.02639 0.02424
Mo5 0.00968 0.00920 -0.00672
Mo6 0.11688 0.66979 -0.07267
Mo7 -0.00398 -0.00824 0.00353
Sn1 0.00630 -0.03059 0.02704
Sn2 -0.00903 -0.18270 0.02822

Mo6 moved by 0.00182 0.00454 0.01418; energy -73428.526620
O1 0.01704 -0.00363 -0.00839
O2 0.00362 0.00379 0.00632
O3 0.07652 0.13609 0.08180
O4 0.00046 0.00151 -0.00111
O5 -0.02364 0.01329 0.04128
O6 -0.02035 0.00985 0.02093
O7 -0.00219 0.00572 -0.00835
O8 0.00125 0.00276 0.00421
O9 -0.01438 0.00751 -0.01388
O10 0.00801 -0.00145 -0.02797
O11 -0.00330 -0.00315 0.01726
O12 0.00434 -0.00952 0.00704
O13 0.00137 0.00305 0.02983
O14 -0.00666 -0.01893 -0.00219
O15 0.00445 0.00329 -0.00576
O16 -0.00038 0.00296 0.02075
O17 -0.00047 -0.00009 0.00302
O18 -0.00426 0.00794 -0.00671
O19 -0.00552 -0.00311 0.00941
O20 0.00811 -0.00247 0.01162
O21 0.00602 -0.00897 -0.01901
O22 0.01484 0.04815 0.06204
O23 0.00112 0.00099 -0.00393
O24 0.00721 -0.00845 -0.01320
O25 -0.00359 0.01418 0.03197
O26 0.09649 -0.12800 0.27593
O27 0.00646 0.00067 0.01403
O28 -0.01601 0.00497 -0.00245
Sr1 -0.00635 0.00354 0.00769
Sr2 0.00013 -0.00121 0.00967
Sr3 0.01854 0.00801 0.03894
Mo1 0.00673 0.00678 -0.02414
Mo2 -0.01470 -0.02302 -0.05297
Mo3 0.05831 0.04102 0.07154
Mo4 -0.00220 -0.03363 0.03535
Mo5 -0.04934 0.01513 0.03122
Mo6 -0.16738 -0.13357 -0.60439
Mo7 0.00305 -0.01122 -0.00298
Sn1 0.00218 -0.03594 0.01939
Sn2 -0.00551 0.08517 -0.05381

Mo6 moved by -0.00182 -0.00454 -0.01418; energy -73428.526704
O1 -0.01466 0.00340 0.00806
O2 -0.00583 -0.00404 -0.00698
O3 -0.07164 -0.12826 -0.08077
O4 0.00192 -0.00287 0.00146
O5 0.02193 -0.01457 -0.04130
O6 0.02028 -0.01128 -0.02051
O7 0.00172 -0.00236 0.00681
O8 -0.00081 -0.00352 -0.00532
O9 0.01389 -0.00748 0.01304
O10 -0.00620 0.00083 0.02613
O11 0.00243 0.00417 -0.01726
O12 -0.00533 0.00838 -0.00937
O13 -0.00192 -0.00120 -0.03155
O14 0.00701 0.01871 0.00356
O15 -0.00365 -0.00364 0.00460
O16 -0.00081 -0.00412 -0.02097
O17 0.00078 -0.00010 -0.00418
O18 0.00402 -0.00950 0.00723
O19 0.00629 0.00322 -0.00955
O20 -0.00916 0.00316 -0.00900
O21 -0.00680 0.00858 0.01935
O22 -0.01504 -0.05360 -0.06314
O23 -0.00299 -0.00219 0.00101
O24 -0.00807 0.00888 0.01227
O25 0.00081 -0.01435 -0.03196
O26 -0.08954 0.11581 -0.26090
O27 -0.00603 0.00114 -0.01021
O28 0.01204 -0.00482 0.00414
Sr1 0.00644 -0.00204 -0.00855
Sr2 -0.00048 0.00285 -0.00853
Sr3 -0.01819 -0.00933 -0.03761
Mo1 -0.00517 -0.00509 0.02572
Mo2 0.01833 0.02569 0.05656
Mo3 -0.05892 -0.04063 -0.07592
Mo4 0.00345 0.03826 -0.03032
Mo5 0.04842 -0.01490 -0.02924
Mo6 0.15934 0.14169 0.59291
Mo7 0.00148 0.00495 -0.00029
Sn1 -0.00171 0.03712 -0.01856
Sn2 0.00242 -0.08697 0.04916

Mo7 moved by 0.01500 0.00000 0.00000; energy -73428.527477
O1 -0.00280 0.00024 0.00007
O2 -0.00388 -0.00094 -0.00175
O3 -0.00583 -0.01391 0.00766
O4 0.00060 0.00007 -0.00164
O5 -0.00792 0.00135 0.00261
O6 -0.00391 0.00117 0.00471
O7 0.05712 -0.04644 0.07239
O8 0.01629 0.01776 -0.00832
O9 -0.00623 0.01474 -0.00516
O10 -0.01661 -0.00083 -0.00101
O11 -0.04055 -0.00243 -0.00397
O12 -0.00099 0.00653 -0.00672
O13 -0.02023 -0.00092 -0.00525
O14 -0.02040 -0.00420 -0.00309
O15 0.00000 -0.00572 0.00467
O16 -0.00058 -0.00076 -0.00625
O17 -0.00107 -0.00198 -0.00327
O18 -0.00109 -0.00162 -0.00282
O19 0.02312 0.00189 -0.00286
O20 -0.00571 0.00415 0.00976
O21 -0.01266 0.00259 0.00396
O22 -0.00314 0.01398 0.00046
O23 0.08195 0.13177 0.06572
O24 0.00338 -0.00098 -0.00562
O25 0.00832 0.00030 0.00346
O26 0.00019 -0.00116 0.00148
O27 0.01583 0.01505 -0.00944
O28 0.24254 -0.04151 -0.05566
Sr1 -0.01257 0.02206 -0.00745
Sr2 -0.00852 -0.00916 -0.01613
Sr3 0.00178 -0.00551 0.00871
Mo1 0.00670 -0.00573 0.05885
Mo2 -0.00496 -0.01720 0.00701
Mo3 0.02770 -0.01313 0.00529
Mo4 0.00784 0.00335 0.01115
Mo5 0.00191 0.00365 0.00172
Mo6 0.00713 0.00499 -0.00359
Mo7 -0.52541 -0.06547 -0.09447
Sn1 0.18213 0.01619 0.03636
Sn2 0.02053 -0.02226 -0.06159

Mo7 moved by -0.01500 0.00000 0.00000; energy -73428.527533
O1 0.00431 -0.00040 -0.00013
O2 0.00178 0.00058 0.00095
O3 0.00647 0.01310 -0.00727
O4 0.00175 -0.00118 0.00197
O5 0.00713 -0.00221 -0.00227
O6 0.00356 -0.00241 -0.00374
O7 -0.05484 0.04817 -0.07258
O8 -0.01579 -0.01777 0.00641
O9 0.00581 -0.01463 0.00441
O10 0.01844 0.00024 -0.00091
O11 0.03978 0.00337 0.00430
O12 -0.00004 -0.00767 0.00425
O13 0.02074 0.00121 0.00746
O14 0.02058 0.00341 0.00445
O15 0.00092 0.00527 -0.00599
O16 -0.00047 -0.00040 0.00590
O17 0.00141 0.00185 0.00210
O18 0.00060 0.00003 0.00319
O19 -0.02271 -0.00195 0.00281
O20 -0.00134 -0.00217 -0.00394
O21 0.01172 -0.00297 -0.00369
O22 0.00410 -0.01391 0.00040
O23 -0.08046 -0.13455 -0.06985
O24 -0.00415 0.00132 0.00447
O25 -0.00977 -0.00024 -0.00364
O26 0.00019 0.00074 -0.00160
O27 -0.01561 -0.01376 0.01288
O28 -0.22131 0.03589 0.04958
Sr1 0.01251 -0.02045 0.00648
Sr2 0.00801 0.01065 0.01740
Sr3 -0.00154 0.00417 -0.00736
Mo1 -0.00495 0.00750 -0.05750
Mo2 0.00736 0.01890 -0.00424
Mo3 -0.02699 0.01446 -0.00875
Mo4 -0.00646 0.00074 -0.00582
Mo5 -0.00234 -0.00274 0.00141
Mo6 -0.00809 -0.00557 0.00007
Mo7 0.50504 0.06678 0.09635
Sn1 -0.18126 -0.01583 -0.03510
Sn2 -0.02408 0.02241 0.05711

Mo7 moved by 0.00213 0.01485 0.00000; energy -73428.524889
O1 0.00196 0.00091 -0.00092
O2 -0.00086 -0.00215 -0.00729
O3 -0.00121 0.00455 0.00157
O4 -0.00068 -0.00151 -0.00590
O5 0.00228 -0.00014 0.00442
O6 0.00475 -0.01280 -0.00017
O7 -0.04652 0.25367 -0.24128
O8 0.01511 -0.01676 0.04139
O9 0.00966 -0.00650 0.00298
O10 0.00218 0.00040 -0.01401
O11 -0.02200 0.00767 0.00411
O12 -0.00838 0.02431 -0.02211
O13 -0.00203 -0.00235 0.00572
O14 -0.00273 -0.00312 0.00069
O15 -0.00068 0.00141 0.00112
O16 0.00050 0.00003 0.01723
O17 -0.00548 -0.01829 -0.00648
O18 0.00234 0.00683 -0.00376
O19 0.02419 0.00247 -0.01923
O20 -0.01098 0.03820 0.01625
O21 0.00640 -0.01103 -0.00387
O22 0.00244 -0.00454 0.00314
O23 0.15144 0.39143 0.13814
O24 -0.00170 -0.00597 -0.00272
O25 -0.00682 -0.00968 0.00529
O26 0.00068 -0.00200 0.00384
O27 -0.01689 0.05122 -0.04987
O28 0.01800 0.04635 -0.00136
Sr1 0.01002 0.09214 -0.00716
Sr2 -0.01095 -0.00212 0.02745
Sr3 -0.00816 0.00920 -0.01546
Mo1 0.04264 -0.05157 0.12307
Mo2 -0.00415 0.06482 -0.04178
Mo3 -0.01362 0.02305 -0.00259
Mo4 0.00040 0.00531 0.03110
Mo5 -0.00431 -0.01029 -0.00157
Mo6 0.00492 0.00499 -0.01255
Mo7 -0.12790 -0.84779 0.04901
Sn1 0.00438 -0.01774 -0.01056
Sn2 -0.00822 -0.00264 -0.00585

Mo7 moved by -0.00213 -0.01485 0.00000; energy -73428.524862
O1 -0.00053 -0.00112 0.00087
O2 -0.00129 0.00180 0.00649
O3 0.00176 -0.00547 -0.00107
O4 0.00308 0.00023 0.00626
O5 -0.00317 -0.00070 -0.00399
O6 -0.00520 0.01155 0.00096
O7 0.04182 -0.24245 0.22500
O8 -0.01475 0.01582 -0.04268
O9 -0.01032 0.00644 -0.00377
O10 -0.00010 -0.00114 0.01167
O11 0.02113 -0.00656 -0.00368
O12 0.00745 -0.02572 0.01988
O13 0.00260 0.00232 -0.00342
O14 0.00302 0.00290 0.00075
O15 0.00150 -0.00182 -0.00243
O16 -0.00155 -0.00117 -0.01751
O17 0.00581 0.01828 0.00533
O18 -0.00272 -0.00841 0.00412
O19 -0.02361 -0.00246 0.01900
O20 0.01047 -0.03813 -0.01408
O21 -0.00687 0.01048 0.00401
O22 -0.00149 0.00468 -0.00226
O23 -0.16738 -0.42455 -0.15671
O24 0.00072 0.00639 0.00195
O25 0.00527 0.00968 -0.00566
O26 -0.00027 0.00156 -0.00391
O27 0.01938 -0.04462 0.05719
O28 -0.02376 -0.04646 0.00279
Sr1 -0.00975 -0.08996 0.00620
Sr2 0.01081 0.00383 -0.02616
Sr3 0.00817 -0.01051 0.01654
Mo1 -0.04056 0.05337 -0.12112
Mo2 0.00683 -0.06302 0.04505
Mo3 0.01404 -0.02187 -0.00068
Mo4 0.00076 -0.00101 -0.02556
Mo5 0.00413 0.01116 0.00440
Mo6 -0.00589 -0.00541 0.00887
Mo7 0.14984 0.86156 -0.02459
Sn1 -0.00438 0.01812 0.01151
Sn2 0.00500 0.00240 0.00048

Mo7 moved by 0.00182 0.00454 0.01418; energy -73428.526042
O1 -0.00058 0.00113 -0.00262
O2 -0.00482 -0.00283 -0.01564
O3 0.00372 0.00496 -0.00118
O4 0.00058 -0.00158 -0.00527
O5 -0.00556 0.00008 -0.00380
O6 -0.00818 0.00536 0.01814
O7 0.05890 -0.14057 0.24747
O8 0.00275 0.03817 0.01113
O9 0.00661 -0.00793 0.00566
O10 0.00228 -0.00325 -0.01169
O11 -0.01950 0.00632 0.00637
O12 -0.00942 0.01638 -0.02452
O13 0.00348 -0.00018 0.01250
O14 0.00044 -0.00392 0.00619
O15 0.00273 0.00840 -0.00738
O16 -0.00159 -0.00200 -0.01765
O17 -0.00649 -0.00894 -0.00823
O18 -0.00820 -0.00391 -0.01067
O19 0.02245 -0.00224 -0.02287
O20 -0.03069 0.02162 0.06137
O21 -0.01292 0.00341 0.00718
O22 0.00411 -0.00470 0.00675
O23 0.10953 0.23717 0.15435
O24 0.00564 -0.00222 -0.01276
O25 0.01261 0.00167 0.00692
O26 -0.00131 0.00094 -0.00695
O27 0.01308 0.06726 0.03857
O28 0.01291 0.01306 0.04562
Sr1 -0.00694 0.02546 -0.02873
Sr2 -0.01691 0.01579 0.04182
Sr3 0.00773 -0.01020 0.02117
Mo1 0.04913 -0.01235 0.11827
Mo2 0.00053 -0.04369 0.01204
Mo3 0.01195 0.00894 -0.02739
Mo4 0.01265 0.01300 0.04141
Mo5 0.00111 -0.01019 0.02649
Mo6 -0.00665 -0.00208 -0.00442
Mo7 -0.16719 -0.22109 -0.65509
Sn1 -0.01856 -0.01205 -0.03396
Sn2 -0.01941 0.00680 0.01138

Mo7 moved by -0.00182 -0.00454 -0.01418; energy -73428.526075
O1 0.00200 -0.00128 0.00251
O2 0.00269 0.00245 0.01478
O3 -0.00309 -0.00569 0.00166
O4 0.00178 0.00048 0.00551
O5 0.00461 -0.00090 0.00420
O6 0.00766 -0.00648 -0.01691
O7 -0.06217 0.15486 -0.25687
O8 -0.00170 -0.03872 -0.01071
O9 -0.00712 0.00785 -0.00646
O10 -0.00008 0.00248 0.00916
O11 0.01846 -0.00513 -0.00579
O12 0.00835 -0.01729 0.02190
O13 -0.00291 0.00018 -0.00997
O14 -0.00016 0.00354 -0.00468
O15 -0.00190 -0.00883 0.00602
O16 0.00054 0.00086 0.01725
O17 0.00672 0.00869 0.00705
O18 0.00814 0.00238 0.01114
O19 -0.02161 0.00223 0.02247
O20 0.02887 -0.02107 -0.05888
O21 0.01201 -0.00384 -0.00693
O22 -0.00311 0.00473 -0.00569
O23 -0.11817 -0.25533 -0.16146
O24 -0.00642 0.00260 0.01157
O25 -0.01394 -0.00165 -0.00702
O26 0.00172 -0.00145 0.00689
O27 -0.01001 -0.05976 -0.03115
O28 -0.01790 -0.01285 -0.04417
Sr1 0.00683 -0.02371 0.02752
Sr2 0.01699 -0.01447 -0.04065
Sr3 -0.00755 0.00889 -0.01971
Mo1 -0.04628 0.01384 -0.11472
Mo2 0.00197 0.04490 -0.00927
Mo3 -0.01121 -0.00769 0.02363
Mo4 -0.01179 -0.00888 -0.03556
Mo5 -0.00141 0.01097 -0.02325
Mo6 0.00562 0.00165 0.00048
Mo7 0.17935 0.21594 0.65810
Sn1 0.01839 0.01235 0.03463
Sn2 0.01583 -0.00686 -0.01661

Sn1 moved by 0.01500 0.00000 0.00000; energy -73428.528784
O1 0.00289 0.00019 -0.00019
O2 0.00449 0.00194 0.00615
O3 0.00385 0.00451 -0.00359
O4 0.00049 0.00489 0.00024
O5 0.00426 -0.00171 -0.00134
O6 0.00169 -0.00078 0.00079
O7 -0.01837 0.01289 -0.00628
O8 -0.00685 -0.00485 0.00530
O9 0.00303 -0.00567 0.00212
O10 0.01001 0.00389 0.00692
O11 0.02994 -0.00378 -0.01679
O12 -0.00253 -0.00150 0.00111
O13 0.01793 0.00000 0.00513
O14 0.01472 -0.00736 0.00254
O15 0.00140 0.00122 -0.00298
O16 -0.00073 -0.00046 0.00186
O17 -0.00128 0.00081 0.00109
O18 -0.00626 -0.00322 0.00015
O19 -0.01331 -0.00059 0.00070
O20 0.06274 0.02117 0.03455
O21 0.00246 0.00056 -0.00059
O22 0.00309 -0.00390 0.00060
O23 -0.02469 -0.01285 -0.00105
O24 -0.00071 0.00027 -0.00138
O25 -0.00434 -0.00025 -0.00015
O26 0.00042 -0.00015 -0.00028
O27 -0.00967 0.00465 0.01273
O28 0.08375 0.02875 0.05954
Sr1 0.00357 -0.00220 -0.00050
Sr2 0.00052 0.00323 0.00885
Sr3 0.00251 0.00014 0.00042
Mo1 0.02008 -0.00280 -0.01993
Mo2 0.00445 0.00676 -0.00353
Mo3 -0.01497 0.00464 -0.01006
Mo4 0.00978 -0.00658 -0.01784
Mo5 -0.00278 -0.00027 0.00371
Mo6 -0.00537 -0.00566 0.00251
Mo7 0.18369 -0.02465 -0.03752
Sn1 -0.34395 -0.02859 -0.07101
Sn2 -0.01596 0.01731 0.03801

Sn1 moved by -0.01500 0.00000 0.00000; energy -73428.528745
O1 -0.00146 -0.00038 0.00013
O2 -0.00664 -0.00230 -0.00693
O3 -0.00322 -0.00525 0.00401
O4 0.00190 -0.00614 0.00010
O5 -0.00512 0.00086 0.00179
O6 -0.00213 -0.00041 0.00018
O7 0.01788 -0.00949 0.00466
O8 0.00746 0.00421 -0.00643
O9 -0.00379 0.00594 -0.00299
O10 -0.00817 -0.00457 -0.00909
O11 -0.03042 0.00484 0.01720
O12 0.00153 0.00031 -0.00350
O13 -0.01756 0.00088 -0.00309
O14 -0.01427 0.00619 -0.00090
O15 -0.00058 -0.00174 0.00174
O16 -0.00031 -0.00071 -0.00215
O17 0.00157 -0.00098 -0.00223
O18 0.00603 0.00173 0.00028
O19 0.01388 0.00055 -0.00087
O20 -0.05445 -0.01811 -0.02787
O21 -0.00317 -0.00110 0.00075
O22 -0.00214 0.00392 0.00031
O23 0.02263 0.01154 -0.00190
O24 -0.00015 0.00011 0.00037
O25 0.00291 0.00027 -0.00004
O26 -0.00002 -0.00031 0.00023
O27 0.01036 -0.00292 -0.00888
O28 -0.10255 -0.03052 -0.06301
Sr1 -0.00358 0.00380 -0.00031
Sr2 -0.00082 -0.00175 -0.00770
Sr3 -0.00246 -0.00135 0.00071
Mo1 -0.01824 0.00466 0.02151
Mo2 -0.00198 -0.00486 0.00633
Mo3 0.01562 -0.00359 0.00675
Mo4 -0.00874 0.01085 0.02350
Mo5 0.00249 0.00123 -0.00080
Mo6 0.00434 0.00524 -0.00636
Mo7 -0.17967 0.01860 0.03439
Sn1 0.35052 0.02802 0.07305
Sn2 0.01252 -0.01730 -0.04294

Sn1 moved by 0.00213 0.01485 0.00000; energy -73428.529280
O1 0.00104 0.00026 0.00193
O2 -0.00435 -0.00247 -0.00516
O3 0.00243 0.00724 0.00254
O4 0.00148 -0.00552 0.00059
O5 -0.00739 -0.00073 0.00773
O6 0.00039 -0.00903 -0.00576
O7 -0.00706 0.00778 -0.00225
O8 -0.00233 0.00224 -0.00022
O9 0.00608 -0.02357 0.00889
O10 0.00491 0.01138 -0.00504
O11 0.00082 0.01979 0.02000
O12 0.00108 0.00152 -0.00563
O13 -0.00848 0.04512 -0.01477
O14 -0.02850 0.02431 -0.03051
O15 0.00021 0.00047 0.00114
O16 -0.00079 -0.00044 0.00088
O17 0.00024 -0.00303 -0.00156
O18 0.00281 -0.00074 0.00002
O19 0.00474 -0.00045 -0.00288
O20 0.01881 0.02319 0.01753
O21 -0.01469 -0.00999 0.00173
O22 -0.00402 -0.02089 -0.00454
O23 0.00053 0.00247 0.00019
O24 -0.00083 0.00129 0.00167
O25 0.00586 -0.00194 0.00129
O26 0.00353 -0.00915 0.00863
O27 0.00357 0.00449 0.00368
O28 0.01995 0.01326 0.01625
Sr1 -0.00462 0.00627 0.00033
Sr2 0.00170 0.00309 0.00328
Sr3 0.00175 -0.00102 -0.00624
Mo1 -0.01596 0.00156 0.00991
Mo2 0.00095 0.00471 0.00218
Mo3 0.05005 0.16100 0.02129
Mo4 -0.00284 0.01338 0.01456
Mo5 0.00090 -0.00434 -0.00539
Mo6 -0.01206 0.03135 -0.04821
Mo7 0.04399 -0.02647 -0.01521
Sn1 -0.07746 -0.27056 -0.02676
Sn2 0.01355 0.00417 0.03390

Sn1 moved by -0.00213 -0.01485 0.00000; energy -73428.529278
O1 0.00046 -0.00045 -0.00194
O2 0.00220 0.00213 0.00438
O3 -0.00191 -0.00820 -0.00210
O4 0.00089 0.00423 -0.00023
O5 0.00659 -0.00012 -0.00741
O6 -0.00062 0.00769 0.00650
O7 0.00652 -0.00428 0.00062
O8 0.00288 -0.00315 -0.00069
O9 -0.00667 0.02392 -0.00975
O10 -0.00300 -0.01200 0.00309
O11 -0.00175 -0.01888 -0.01926
O12 -0.00205 -0.00277 0.00327
O13 0.00987 -0.05409 0.02086
O14 0.02777 -0.01546 0.02962
O15 0.00063 -0.00090 -0.00243
O16 -0.00025 -0.00073 -0.00117
O17 0.00009 0.00291 0.00042
O18 -0.00309 -0.00073 0.00037
O19 -0.00417 0.00043 0.00278
O20 -0.01915 -0.02274 -0.01428
O21 0.01383 0.00948 -0.00154
O22 0.00486 0.02085 0.00532
O23 -0.00242 -0.00377 -0.00312
O24 0.00000 -0.00091 -0.00265
O25 -0.00739 0.00196 -0.00151
O26 -0.00317 0.00875 -0.00878
O27 -0.00297 -0.00263 0.00039
O28 -0.02396 -0.01239 -0.01439
Sr1 0.00457 -0.00470 -0.00112
Sr2 -0.00202 -0.00148 -0.00205
Sr3 -0.00160 -0.00025 0.00732
Mo1 0.01769 0.00024 -0.00864
Mo2 0.00139 -0.00245 0.00070
Mo3 -0.04903 -0.15932 -0.02412
Mo4 0.00396 -0.00909 -0.00886
Mo5 -0.00130 0.00528 0.00830
Mo6 0.01133 -0.03200 0.04499
Mo7 -0.03924 0.02007 0.01167
Sn1 0.07688 0.27015 0.02447
Sn2 -0.01662 -0.00460 -0.03903

Sn1 moved by 0.00182 0.00454 0.01418; energy -73428.529029
O1 0.00000 0.00004 -0.00217
O2 -0.01719 -0.00663 -0.03000
O3 -0.00005 0.01298 -0.00461
O4 0.00391 -0.01978 -0.00088
O5 0.00178 -0.00001 -0.00463
O6 0.00008 -0.00148 0.00307
O7 -0.00419 0.00379 0.00440
O8 0.00186 0.00372 0.00173
O9 0.00336 -0.01276 0.00857
O10 0.01064 -0.00518 0.00645
O11 -0.00191 0.02106 0.06531
O12 0.00233 0.00294 -0.01473
O13 0.00453 0.00073 0.02455
O14 -0.00209 0.00338 0.01219
O15 -0.00148 0.00830 -0.00621
O16 -0.00024 -0.00175 -0.00769
O17 0.00332 -0.00680 -0.00608
O18 0.01535 0.00572 -0.00464
O19 0.01727 -0.00246 -0.01162
O20 0.01871 0.02154 0.04646
O21 -0.00440 -0.00126 0.00610
O22 -0.00123 -0.01011 0.00192
O23 -0.00283 0.00213 0.00416
O24 0.00116 -0.00028 -0.00141
O25 -0.00149 0.00037 0.00037
O26 -0.00279 0.00512 -0.01186
O27 0.00737 0.00524 0.01396
O28 0.04021 0.01569 0.04052
Sr1 -0.00087 0.00294 -0.00643
Sr2 0.00698 0.00684 0.00996
Sr3 -0.00156 -0.00266 0.00535
Mo1 -0.05974 0.01125 0.02502
Mo2 -0.00130 0.00080 0.00627
Mo3 -0.00083 0.02586 -0.02477
Mo4 -0.02342 0.03386 0.08298
Mo5 0.00067 -0.00933 0.01506
Mo6 -0.00063 -0.01707 0.01088
Mo7 0.06298 -0.02740 -0.04235
Sn1 -0.11854 -0.10127 -0.28352
Sn2 0.04425 0.03191 0.06831

Sn1 moved by -0.00182 -0.00454 -0.01418; energy -73428.529026
O1 0.00147 -0.00022 0.00211
O2 0.01507 0.00628 0.02930
O3 0.00056 -0.01357 0.00503
O4 -0.00158 0.01864 0.00127
O5 -0.00258 -0.00082 0.00510
O6 -0.00049 0.00024 -0.00208
O7 0.00368 -0.00036 -0.00609
O8 -0.00128 -0.00451 -0.00264
O9 -0.00402 0.01313 -0.00958
O10 -0.00698 0.00335 -0.01584
O11 -0.00160 -0.01667 -0.05688
O12 -0.00327 -0.00421 0.01241
O13 -0.00408 0.00002 -0.02249
O14 0.00243 -0.00446 -0.01057
O15 0.00237 -0.00890 0.00501
O16 -0.00079 0.00059 0.00752
O17 -0.00298 0.00666 0.00498
O18 -0.01574 -0.00723 0.00510
O19 -0.01680 0.00246 0.01164
O20 -0.01725 -0.02035 -0.04295
O21 0.00366 0.00079 -0.00599
O22 0.00211 0.01010 -0.00096
O23 0.00095 -0.00337 -0.00717
O24 -0.00198 0.00065 0.00034
O25 0.00001 -0.00035 -0.00051
O26 0.00319 -0.00564 0.01189
O27 -0.00666 -0.00343 -0.00973
O28 -0.04653 -0.01536 -0.03851
Sr1 0.00088 -0.00138 0.00565
Sr2 -0.00747 -0.00537 -0.00875
Sr3 0.00170 0.00143 -0.00416
Mo1 0.06119 -0.00932 -0.02369
Mo2 0.00373 0.00131 -0.00372
Mo3 0.00146 -0.02493 0.02158
Mo4 0.02495 -0.02991 -0.07841
Mo5 -0.00108 0.01037 -0.01216
Mo6 -0.00038 0.01645 -0.01493
Mo7 -0.05840 0.02099 0.03891
Sn1 0.11880 0.09827 0.28238
Sn2 -0.04626 -0.03135 -0.07241

Sn2 moved by 0.01500 0.00000 0.00000; energy -73428.528927
O1 -0.00089 -0.00133 0.00013
O2 0.03256 -0.00404 -0.01861
O3 0.01178 -0.00314 0.00033
O4 0.00428 -0.00578 -0.00133
O5 -0.00229 -0.00051 0.00116
O6 -0.00303 0.00253 0.00349
O7 -0.00189 0.00129 0.00164
O8 -0.00644 0.00620 0.00001
O9 -0.00136 0.00102 -0.00072
O10 0.00274 -0.00034 0.00033
O11 0.07580 0.02251 0.03385
O12 -0.01865 0.00751 -0.00440
O13 0.00284 -0.00349 0.00025
O14 0.00368 0.00536 -0.00410
O15 -0.00023 0.00096 -0.00041
O16 -0.00209 -0.00031 -0.00134
O17 -0.01711 -0.00957 -0.00131
O18 0.00554 0.00081 -0.00478
O19 0.06699 0.00884 0.05629
O20 0.02865 -0.00702 -0.01809
O21 0.00212 -0.00119 -0.00063
O22 0.01717 0.00181 0.00352
O23 -0.00334 0.00117 0.00041
O24 -0.00137 0.00092 -0.00009
O25 -0.00026 -0.00170 -0.00043
O26 0.00290 -0.00302 0.00082
O27 -0.01483 0.00406 0.00811
O28 -0.01490 0.00091 -0.00113
Sr1 0.00171 0.00187 -0.00255
Sr2 0.00382 0.00052 -0.00225
Sr3 -0.00118 -0.00060 0.00140
Mo1 0.16757 -0.00999 -0.02985
Mo2 0.00941 -0.00552 0.00043
Mo3 -0.00270 -0.00580 -0.00003
Mo4 -0.02952 0.00806 0.02388
Mo5 0.00571 -0.00182 0.00111
Mo6 -0.00968 0.00862 -0.00767
Mo7 0.02447 -0.01310 -0.02019
Sn1 -0.01383 0.01736 0.04447
Sn2 -0.32414 -0.02407 -0.06172

Sn2 moved by -0.01500 0.00000 0.00000; energy -73428.528977
O1 0.00232 0.00115 -0.00019
O2 -0.03400 0.00360 0.01756
O3 -0.01132 0.00279 -0.00004
O4 -0.00187 0.00455 0.00162
O5 0.00131 -0.00029 -0.00069
O6 0.00262 -0.00379 -0.00255
O7 0.00144 0.00204 -0.00318
O8 0.00689 -0.00683 -0.00096
O9 0.00071 -0.00088 -0.00009
O10 -0.00080 -0.00035 -0.00251
O11 -0.08716 -0.02429 -0.03774
O12 0.01782 -0.00877 0.00204
O13 -0.00241 0.00377 0.00191
O14 -0.00352 -0.00601 0.00560
O15 0.00105 -0.00142 -0.00086
O16 0.00104 -0.00084 0.00106
O17 0.01763 0.00958 0.00020
O18 -0.00580 -0.00232 0.00515
O19 -0.05551 -0.00786 -0.05123
O20 -0.03002 0.00765 0.02091
O21 -0.00296 0.00071 0.00082
O22 -0.01628 -0.00236 -0.00239
O23 0.00155 -0.00230 -0.00336
O24 0.00051 -0.00052 -0.00092
O25 -0.00113 0.00168 0.00025
O26 -0.00243 0.00252 -0.00080
O27 0.01513 -0.00219 -0.00404
O28 0.01086 -0.00068 0.00289
Sr1 -0.00172 -0.00027 0.00172
Sr2 -0.00410 0.00103 0.00359
Sr3 0.00124 -0.00065 -0.00027
Mo1 -0.16569 0.01149 0.03112
Mo2 -0.00694 0.00756 0.00232
Mo3 0.00357 0.00695 -0.00314
Mo4 0.03022 -0.00380 -0.01825
Mo5 -0.00598 0.00265 0.00182
Mo6 0.00885 -0.00910 0.00402
Mo7 -0.02016 0.00666 0.01650
Sn1 0.01464 -0.01720 -0.04382
Sn2 0.32039 0.02635 0.05594

Sn2 moved by 0.00213 0.01485 0.00000; energy -73428.529617
O1 -0.00173 -0.00032 0.00199
O2 -0.01355 0.01559 0.02142
O3 -0.02835 -0.02400 -0.02120
O4 -0.00021 0.00316 -0.00050
O5 -0.01039 -0.00739 0.00111
O6 0.00540 -0.00487 -0.00321
O7 0.00167 0.00415 -0.00434
O8 0.00216 -0.00463 0.00121
O9 0.00575 -0.00587 0.00226
O10 0.00214 -0.00286 -0.00791
O11 0.02982 0.02379 0.01966
O12 -0.00744 0.00317 -0.00161
O13 -0.00278 -0.01861 -0.00026
O14 0.00266 0.00776 0.00185
O15 0.00053 -0.00237 -0.00024
O16 0.00000 -0.00159 -0.00093
O17 0.00126 0.00205 0.00069
O18 -0.00415 -0.00408 0.00064
O19 0.00892 0.01169 0.01319
O20 -0.00088 0.01977 0.02547
O21 -0.00173 -0.00087 0.00386
O22 -0.00143 0.03066 -0.03352
O23 -0.00058 -0.00280 -0.00306
O24 -0.00124 0.00144 0.00056
O25 -0.00250 -0.00768 -0.00309
O26 0.00306 -0.02064 0.01188
O27 -0.00377 0.00467 0.00498
O28 0.00229 -0.00046 -0.00048
Sr1 0.00129 0.00107 -0.00152
Sr2 -0.00183 0.00078 0.00179
Sr3 -0.00097 -0.00056 -0.00382
Mo1 0.03872 -0.01334 -0.01126
Mo2 -0.00085 0.01305 0.00638
Mo3 -0.01909 0.02095 -0.03114
Mo4 0.01601 0.00666 0.02323
Mo5 0.00377 0.00154 -0.00270
Mo6 0.05096 0.17569 0.02436
Mo7 -0.01675 -0.00384 0.00545
Sn1 0.01535 0.00471 0.03699
Sn2 -0.07153 -0.22557 -0.07817

Sn2 moved by -0.00213 -0.01485 0.00000; energy -73428.529632
O1 0.00328 0.00012 -0.00209
O2 0.01158 -0.01633 -0.02224
O3 0.02938 0.01661 0.02336
O4 0.00259 -0.00442 0.00087
O5 0.00968 0.00652 -0.00074
O6 -0.00566 0.00357 0.00415
O7 -0.00214 -0.00078 0.00277
O8 -0.00166 0.00368 -0.00212
O9 -0.00627 0.00592 -0.00300
O10 -0.00024 0.00222 0.00582
O11 -0.03139 -0.02250 -0.01974
O12 0.00654 -0.00453 -0.00069
O13 0.00333 0.01887 0.00259
O14 -0.00238 -0.00811 -0.00041
O15 0.00032 0.00194 -0.00107
O16 -0.00106 0.00043 0.00063
O17 -0.00089 -0.00204 -0.00182
O18 0.00389 0.00266 -0.00024
O19 -0.00854 -0.01205 -0.01350
O20 0.00014 -0.01888 -0.02306
O21 0.00090 0.00038 -0.00357
O22 0.00223 -0.02205 0.03079
O23 -0.00123 0.00160 0.00012
O24 0.00043 -0.00111 -0.00159
O25 0.00082 0.00770 0.00293
O26 -0.00269 0.02007 -0.01203
O27 0.00425 -0.00287 -0.00106
O28 -0.00635 0.00064 0.00219
Sr1 -0.00127 0.00046 0.00070
Sr2 0.00154 0.00078 -0.00057
Sr3 0.00111 -0.00070 0.00508
Mo1 -0.03724 0.01516 0.01264
Mo2 0.00337 -0.01087 -0.00360
Mo3 0.01947 -0.01963 0.02739
Mo4 -0.01509 -0.00282 -0.01793
Mo5 -0.00425 -0.00051 0.00575
Mo6 -0.05244 -0.17682 -0.02852
Mo7 0.02111 -0.00234 -0.00890
Sn1 -0.01486 -0.00406 -0.03611
Sn2 0.06969 0.22409 0.07684

Sn2 moved by 0.00182 0.00454 0.01418; energy -73428.528001
O1 0.00385 0.00396 -0.00095
O2 -0.06235 0.02987 0.11355
O3 -0.00174 0.00164 0.01108
O4 -0.00442 0.00902 -0.00723
O5 -0.00137 -0.00071 0.00554
O6 -0.00285 0.00101 0.00477
O7 0.00341 0.00722 -0.01278
O8 0.00257 -0.00560 0.00673
O9 -0.00234 0.00338 -0.00561
O10 0.00866 -0.01159 -0.03651
O11 0.02753 0.02447 0.04976
O12 -0.00361 -0.00012 0.00563
O13 -0.00119 -0.01187 0.00654
O14 -0.00150 0.01183 -0.00448
O15 0.00219 -0.00462 -0.00187
O16 0.00000 0.00045 0.00793
O17 -0.00211 -0.00129 0.00406
O18 -0.01731 -0.01162 0.00106
O19 0.02940 0.00993 0.05033
O20 -0.00324 0.02662 0.07303
O21 0.00153 0.00140 -0.00380
O22 0.00431 0.00027 0.02639
O23 0.00259 -0.00826 -0.00917
O24 0.00012 0.00054 -0.00455
O25 -0.00102 -0.00112 0.00231
O26 0.00306 -0.01905 0.01801
O27 0.00688 0.00427 0.02182
O28 0.01069 -0.00087 -0.00158
Sr1 -0.00095 -0.00007 0.00222
Sr2 -0.00733 -0.00003 0.01386
Sr3 0.00130 -0.00410 0.00616
Mo1 0.06356 -0.00735 -0.05167
Mo2 0.00251 0.00861 -0.01366
Mo3 0.00053 -0.01578 0.00469
Mo4 0.06633 0.03540 0.08101
Mo5 -0.00635 0.00067 -0.00107
Mo6 -0.00154 0.02719 -0.03500
Mo7 -0.05775 0.00082 0.01858
Sn1 0.04152 0.03184 0.07054
Sn2 -0.10356 -0.13636 -0.41568

Sn2 moved by -0.00182 -0.00454 -0.01418; energy -73428.528100
O1 -0.00232 -0.00409 0.00090
O2 0.05681 -0.02680 -0.10148
O3 0.00223 -0.00219 -0.01072
O4 0.00671 -0.01024 0.00750
O5 0.00045 -0.00012 -0.00504
O6 0.00249 -0.00227 -0.00391
O7 -0.00393 -0.00385 0.01119
O8 -0.00210 0.00484 -0.00776
O9 0.00172 -0.00326 0.00479
O10 -0.00673 0.01093 0.03440
O11 -0.03099 -0.02400 -0.04986
O12 0.00271 -0.00114 -0.00791
O13 0.00170 0.01220 -0.00440
O14 0.00180 -0.01256 0.00597
O15 -0.00134 0.00408 0.00060
O16 -0.00103 -0.00160 -0.00811
O17 0.00248 0.00124 -0.00515
O18 0.01693 0.01012 -0.00062
O19 -0.02597 -0.00995 -0.04989
O20 0.00546 -0.02962 -0.07905
O21 -0.00236 -0.00190 0.00396
O22 -0.00340 -0.00058 -0.02527
O23 -0.00442 0.00708 0.00621
O24 -0.00098 -0.00014 0.00356
O25 -0.00040 0.00114 -0.00249
O26 -0.00265 0.01827 -0.01779
O27 -0.00651 -0.00254 -0.01795
O28 -0.01473 0.00106 0.00325
Sr1 0.00095 0.00164 -0.00297
Sr2 0.00697 0.00157 -0.01254
Sr3 -0.00120 0.00283 -0.00505
Mo1 -0.06187 0.00907 0.05295
Mo2 -0.00007 -0.00655 0.01638
Mo3 0.00021 0.01715 -0.00775
Mo4 -0.06460 -0.03081 -0.07439
Mo5 0.00595 0.00030 0.00385
Mo6 0.00066 -0.02752 0.03109
Mo7 0.06256 -0.00722 -0.02213
Sn1 -0.04207 -0.03225 -0.07081
Sn2 0.10090 0.13765 0.40643
```

The force constants are Φ(iα, jβ) = −ΔF(jβ)/Δu(iα), with the forces at rest taken off. In the first cell the force on O1 changes by -0.52115 eV/Å along its shift, so its spring that way is 0.52115/0.015 = 34.743 eV/Å² from this one sense. The two senses are averaged, and symmetry supplies the other atoms.

An exact Φ is symmetric, and each row sums to zero over the atoms, since moving the whole crystal costs nothing. The raw one is asymmetric by 0.0016 eV/Å² in root mean square and 0.027 at most, and its sums miss zero by up to 0.00056. Both faults were taken out. That repair, weighted by the masses and applied to a mode's eigenvector, measures the mode's noise, which is taken as no less than the root-mean-square asymmetry divided by the mode's mean mass, weighted by the squared displacements. For the lowest mode its size is 0.000125 eV/Å²/amu, which is worth 521.47 × √0.000125 = 5.8 cm⁻¹. A mode whose frequency is under its own noise can't be told from zero.

Each site's own block of Φ gives the springs that hold it when all other atoms stand still, and the frequencies at which it would rattle alone:

| Site | Atoms | Principal springs (eV/Å²) | Lone frequencies (cm⁻¹) |
| --- | --- | --- | --- |
| O1 | 1 | 4.52 5.45 40.52 | 277 304 830 |
| O2 | 1 | 5.31 14.54 22.25 | 300 497 615 |
| O3 | 1 | 5.52 6.79 33.23 | 306 340 752 |
| O4 | 1 | 3.93 5.19 51.66 | 259 297 937 |
| O5 | 1 | 5.54 11.84 27.46 | 307 449 683 |
| O6 | 1 | 5.81 9.52 35.29 | 314 402 774 |
| O7 | 1 | 4.60 5.76 43.19 | 280 313 857 |
| O8 | 1 | 4.90 7.55 33.64 | 289 358 756 |
| O9 | 1 | 4.53 5.82 41.64 | 277 314 841 |
| O10 | 1 | 3.98 5.04 29.78 | 260 293 711 |
| O11 | 1 | 5.77 14.84 17.46 | 313 502 545 |
| O12 | 1 | 6.02 7.66 35.79 | 320 361 780 |
| O13 | 1 | 5.72 13.84 16.97 | 312 485 537 |
| O14 | 1 | 4.94 6.92 31.55 | 290 343 732 |
| O15 | 1 | 3.75 4.68 44.83 | 252 282 873 |
| O16 | 1 | 5.20 11.64 31.50 | 297 445 732 |
| O17 | 1 | 5.30 6.00 40.25 | 300 319 827 |
| O18 | 1 | 5.74 6.49 37.23 | 312 332 795 |
| O19 | 1 | 4.96 9.46 26.58 | 290 401 672 |
| O20 | 1 | 5.62 13.57 20.19 | 309 480 586 |
| O21 | 1 | 4.77 6.14 42.04 | 285 323 845 |
| O22 | 1 | 5.67 14.23 17.70 | 310 492 548 |
| O23 | 1 | 3.70 4.97 40.33 | 251 291 828 |
| O24 | 1 | 4.18 7.38 39.65 | 266 354 821 |
| O25 | 1 | 5.30 8.88 33.50 | 300 388 755 |
| O26 | 1 | 5.11 7.28 36.83 | 295 352 791 |
| O27 | 1 | 5.79 13.12 26.93 | 314 472 677 |
| O28 | 1 | 4.94 8.60 34.50 | 290 382 766 |
| Sr1 | 1 | 5.49 8.31 12.25 | 130 161 195 |
| Sr2 | 1 | 4.52 5.57 5.63 | 118 131 132 |
| Sr3 | 1 | 5.98 7.41 8.37 | 136 152 161 |
| Mo1 | 1 | 23.24 54.57 54.84 | 257 393 394 |
| Mo2 | 1 | 38.63 44.39 59.37 | 331 355 410 |
| Mo3 | 1 | 35.34 47.46 56.49 | 316 367 400 |
| Mo4 | 1 | 37.99 54.84 62.67 | 328 394 421 |
| Mo5 | 1 | 42.20 53.98 58.27 | 346 391 406 |
| Mo6 | 1 | 28.18 43.52 49.77 | 283 351 376 |
| Mo7 | 1 | 30.52 49.09 58.23 | 294 373 406 |
| Sn1 | 1 | 15.83 17.43 26.82 | 190 200 248 |
| Sn2 | 1 | 13.29 19.51 30.57 | 175 211 265 |

#### The modes

Dividing Φ by the square roots of the two masses gives the dynamical matrix, whose eigenvalues are the squared frequencies. Three are the crystal's rigid translations, which leaves 117 optical modes. The matrix was first split by the point group's representations, so that each mode has a label however close two frequencies lie. By symmetry the optical modes are 117A, allowed in both Raman and infrared spectra.

For the highest mode the eigenvalue is 3.7932 eV/Å²/amu, and 521.47 × √3.7932 = 1015.6 cm⁻¹. These are transverse frequencies, without the field of a long polar wave. The number of atoms that take part is the inverse of the sum of the squares of their shares of the kinetic energy.

| Mode | cm⁻¹ | THz | Symmetry | Allowed in | Atoms taking part | Kinetic energy and motion |
| --- | --- | --- | --- | --- | --- | --- |
| 1 | 58.3 | 1.75 | A | Raman and infrared | 5.3 | Sr 46%, O 26%, Mo 24% |
| 2 | 68.8 | 2.06 | A | Raman and infrared | 5.9 | Sr 40%, Mo 34%, O 22% |
| 3 | 72.8 | 2.18 | A | Raman and infrared | 9.9 | Mo 34%, Sr 32%, O 25% |
| 4 | 77.6 | 2.32 | A | Raman and infrared | 6.2 | Sr 46%, Mo 32%, O 17% |
| 5 | 84.9 | 2.54 | A | Raman and infrared | 19.2 | O 42%, Mo 31%, Sn 18% |
| 6 | 87.1 | 2.61 | A | Raman and infrared | 15.8 | O 34%, Mo 31%, Sr 20% |
| 7 | 92.6 | 2.77 | A | Raman and infrared | 7.2 | Sr 41%, Mo 32% |
| 8 | 96.0 | 2.88 | A | Raman and infrared | 12.9 | Mo 36%, Sn 23%, Sr 23% |
| 9 | 101.5 | 3.04 | A | Raman and infrared | 17.1 | O 36%, Sr 28%, Mo 24% |
| 10 | 105.1 | 3.15 | A | Raman and infrared | 14.2 | Mo 31%, O 29%, Sn 28% |
| 11 | 107.9 | 3.24 | A | Raman and infrared | 10.0 | Sr 44%, Mo 21%, O 20% |
| 12 | 111.8 | 3.35 | A | Raman and infrared | 19.6 | O 43%, Sr 28%, Mo 17% |
| 13 | 114.6 | 3.43 | A | Raman and infrared | 11.4 | Sr 30%, Mo 29%, O 21% |
| 14 | 118.3 | 3.55 | A | Raman and infrared | 11.1 | Mo 43%, O 32%, Sr 21% |
| 15 | 128.0 | 3.84 | A | Raman and infrared | 7.0 | Sr 40%, Mo 36%, O 21% |
| 16 | 133.3 | 4.00 | A | Raman and infrared | 18.3 | O 37%, Mo 37%, Sr 23% |
| 17 | 136.3 | 4.09 | A | Raman and infrared | 14.4 | O 46%, Mo 29%, Sr 17% |
| 18 | 139.8 | 4.19 | A | Raman and infrared | 13.9 | O 46%, Sr 33%, Mo 18% |
| 19 | 143.6 | 4.31 | A | Raman and infrared | 17.3 | O 38%, Mo 33%, Sr 25% |
| 20 | 151.2 | 4.53 | A | Raman and infrared | 16.0 | O 41%, Mo 32%, Sr 23% |
| 21 | 153.6 | 4.60 | A | Raman and infrared | 20.0 | O 37%, Mo 34%, Sr 19% |
| 22 | 160.4 | 4.81 | A | Raman and infrared | 20.4 | O 45%, Mo 27% |
| 23 | 165.2 | 4.95 | A | Raman and infrared | 25.9 | O 55%, Mo 32% |
| 24 | 168.0 | 5.04 | A | Raman and infrared | 16.7 | Mo 35%, O 30%, Sn 17% |
| 25 | 173.2 | 5.19 | A | Raman and infrared | 16.9 | O 52%, Mo 30% |
| 26 | 174.7 | 5.24 | A | Raman and infrared | 16.4 | Mo 34%, O 31%, Sr 25% |
| 27 | 176.1 | 5.28 | A | Raman and infrared | 14.6 | O 52%, Mo 21%, Sn 20% |
| 28 | 180.6 | 5.41 | A | Raman and infrared | 18.8 | O 49%, Mo 23%, Sr 21% |
| 29 | 186.3 | 5.58 | A | Raman and infrared | 22.4 | O 58%, Mo 26% |
| 30 | 187.1 | 5.61 | A | Raman and infrared | 18.7 | O 45%, Mo 31%, Sn 17% |
| 31 | 196.2 | 5.88 | A | Raman and infrared | 17.9 | O 51%, Mo 21%, Sn 20% |
| 32 | 199.5 | 5.98 | A | Raman and infrared | 16.0 | O 60%, Sr 20%, Mo 18% |
| 33 | 204.7 | 6.14 | A | Raman and infrared | 14.8 | O 77% |
| 34 | 209.0 | 6.27 | A | Raman and infrared | 16.2 | O 75%, Mo 21% |
| 35 | 211.9 | 6.35 | A | Raman and infrared | 15.3 | O 59%, Mo 21% |
| 36 | 217.6 | 6.52 | A | Raman and infrared | 18.3 | O 61%, Mo 24% |
| 37 | 222.8 | 6.68 | A | Raman and infrared | 19.7 | O 62%, Mo 27% |
| 38 | 226.1 | 6.78 | A | Raman and infrared | 18.5 | O 67%, Mo 18% |
| 39 | 234.1 | 7.02 | A | Raman and infrared | 22.8 | O 62%, Mo 27% |
| 40 | 237.3 | 7.11 | A | Raman and infrared | 18.2 | O 76%, Mo 17% |
| 41 | 240.1 | 7.20 | A | Raman and infrared | 13.6 | O 52%, Mo 34% |
| 42 | 242.2 | 7.26 | A | Raman and infrared | 16.3 | O 67%, Mo 22% |
| 43 | 247.4 | 7.42 | A | Raman and infrared | 17.3 | O 70%, Mo 16% |
| 44 | 252.2 | 7.56 | A | Raman and infrared | 19.0 | O 65%, Mo 16% |
| 45 | 256.8 | 7.70 | A | Raman and infrared | 18.2 | O 53%, Mo 36% |
| 46 | 257.6 | 7.72 | A | Raman and infrared | 15.4 | O 70%, Mo 19% |
| 47 | 262.7 | 7.88 | A | Raman and infrared | 20.6 | O 68%, Mo 22% |
| 48 | 266.3 | 7.98 | A | Raman and infrared | 19.8 | O 59%, Mo 21%, Sn 19% |
| 49 | 272.0 | 8.15 | A | Raman and infrared | 16.3 | O 73%, Mo 15% |
| 50 | 277.0 | 8.31 | A | Raman and infrared | 17.8 | O 74%, Mo 20% |
| 51 | 285.7 | 8.57 | A | Raman and infrared | 17.6 | O 82%, Mo 16% |
| 52 | 286.0 | 8.57 | A | Raman and infrared | 16.8 | O 84% |
| 53 | 293.8 | 8.81 | A | Raman and infrared | 15.2 | O 89% |
| 54 | 295.5 | 8.86 | A | Raman and infrared | 13.7 | O 86% |
| 55 | 299.9 | 8.99 | A | Raman and infrared | 12.3 | O 84% |
| 56 | 306.4 | 9.18 | A | Raman and infrared | 14.6 | O 83% |
| 57 | 309.4 | 9.27 | A | Raman and infrared | 20.2 | O 82%, Mo 17% |
| 58 | 322.4 | 9.67 | A | Raman and infrared | 15.7 | O 87% |
| 59 | 323.9 | 9.71 | A | Raman and infrared | 16.0 | O 87% |
| 60 | 330.3 | 9.90 | A | Raman and infrared | 14.6 | O 86% |
| 61 | 333.5 | 10.00 | A | Raman and infrared | 12.9 | O 81%, Mo 16% |
| 62 | 337.5 | 10.12 | A | Raman and infrared | 14.8 | O 93% |
| 63 | 342.3 | 10.26 | A | Raman and infrared | 16.1 | O 89% |
| 64 | 344.9 | 10.34 | A | Raman and infrared | 16.7 | O 89% |
| 65 | 351.1 | 10.52 | A | Raman and infrared | 17.5 | O 89% |
| 66 | 356.3 | 10.68 | A | Raman and infrared | 13.4 | O 89% |
| 67 | 370.0 | 11.09 | A | Raman and infrared | 15.5 | O 88% |
| 68 | 373.5 | 11.20 | A | Raman and infrared | 16.0 | O 87% |
| 69 | 375.3 | 11.25 | A | Raman and infrared | 17.0 | O 87% |
| 70 | 381.3 | 11.43 | A | Raman and infrared | 12.9 | O 89% |
| 71 | 384.3 | 11.52 | A | Raman and infrared | 16.7 | O 92% |
| 72 | 386.3 | 11.58 | A | Raman and infrared | 15.6 | O 92% |
| 73 | 395.6 | 11.86 | A | Raman and infrared | 12.9 | O 92% |
| 74 | 404.2 | 12.12 | A | Raman and infrared | 16.4 | O 91% |
| 75 | 408.9 | 12.26 | A | Raman and infrared | 22.2 | O 89% |
| 76 | 415.0 | 12.44 | A | Raman and infrared | 16.8 | O 82% |
| 77 | 417.8 | 12.53 | A | Raman and infrared | 18.6 | O 86% |
| 78 | 422.9 | 12.68 | A | Raman and infrared | 13.3 | O 89% |
| 79 | 427.5 | 12.82 | A | Raman and infrared | 14.9 | O 83% |
| 80 | 439.7 | 13.18 | A | Raman and infrared | 10.5 | O 94% |
| 81 | 442.8 | 13.28 | A | Raman and infrared | 11.4 | O 92% |
| 82 | 448.3 | 13.44 | A | Raman and infrared | 10.2 | O 86% |
| 83 | 450.7 | 13.51 | A | Raman and infrared | 12.7 | O 86% |
| 84 | 478.5 | 14.34 | A | Raman and infrared | 7.7 | O 93% |
| 85 | 484.1 | 14.51 | A | Raman and infrared | 8.7 | O 92% |
| 86 | 486.7 | 14.59 | A | Raman and infrared | 7.1 | O 95% |
| 87 | 501.7 | 15.04 | A | Raman and infrared | 7.0 | O 94% |
| 88 | 509.8 | 15.28 | A | Raman and infrared | 5.4 | O 94% |
| 89 | 513.7 | 15.40 | A | Raman and infrared | 3.7 | O 91% |
| 90 | 532.5 | 15.96 | A | Raman and infrared | 6.9 | O 92% |
| 91 | 544.0 | 16.31 | A | Raman and infrared | 6.0 | O 93% |
| 92 | 590.7 | 17.71 | A | Raman and infrared | 3.8 | O 96% |
| 93 | 622.4 | 18.66 | A | Raman and infrared | 8.0 | O 95%; stretches Mo–O |
| 94 | 624.7 | 18.73 | A | Raman and infrared | 6.3 | O 92%; stretches Mo–O |
| 95 | 655.9 | 19.66 | A | Raman and infrared | 4.2 | O 92%; stretches Mo–O |
| 96 | 675.0 | 20.24 | A | Raman and infrared | 6.6 | O 89%; stretches Mo–O |
| 97 | 713.0 | 21.38 | A | Raman and infrared | 11.3 | O 88%; stretches Mo–O |
| 98 | 726.7 | 21.79 | A | Raman and infrared | 7.7 | O 87%; stretches Mo–O |
| 99 | 741.8 | 22.24 | A | Raman and infrared | 5.3 | O 90%; stretches Mo–O |
| 100 | 751.2 | 22.52 | A | Raman and infrared | 9.7 | O 86%; stretches Mo–O |
| 101 | 757.7 | 22.72 | A | Raman and infrared | 6.2 | O 88%; stretches Mo–O |
| 102 | 794.3 | 23.81 | A | Raman and infrared | 7.4 | O 86%; stretches Mo–O |
| 103 | 803.3 | 24.08 | A | Raman and infrared | 5.6 | O 87%; stretches Mo–O |
| 104 | 824.0 | 24.70 | A | Raman and infrared | 6.6 | O 92%; stretches Mo–O |
| 105 | 831.6 | 24.93 | A | Raman and infrared | 5.1 | O 86%; stretches Mo–O |
| 106 | 851.8 | 25.54 | A | Raman and infrared | 3.0 | O 85%; stretches Mo–O |
| 107 | 856.6 | 25.68 | A | Raman and infrared | 3.3 | O 84%, Mo 16%; stretches Mo–O |
| 108 | 874.9 | 26.23 | A | Raman and infrared | 12.5 | O 87%; stretches Mo–O |
| 109 | 880.2 | 26.39 | A | Raman and infrared | 11.4 | O 91%; stretches Mo–O |
| 110 | 891.3 | 26.72 | A | Raman and infrared | 10.0 | O 88%; stretches Mo–O |
| 111 | 893.8 | 26.80 | A | Raman and infrared | 12.1 | O 88%; stretches Mo–O |
| 112 | 895.7 | 26.85 | A | Raman and infrared | 16.0 | O 90%; stretches Mo–O |
| 113 | 932.4 | 27.95 | A | Raman and infrared | 6.5 | O 93%; stretches Mo–O |
| 114 | 943.9 | 28.30 | A | Raman and infrared | 6.9 | O 93%; stretches Mo–O |
| 115 | 959.4 | 28.76 | A | Raman and infrared | 7.4 | O 92%; stretches Mo–O |
| 116 | 967.6 | 29.01 | A | Raman and infrared | 3.3 | O 93%; stretches Mo–O |
| 117 | 1015.6 | 30.45 | A | Raman and infrared | 1.5 | O 89%; stretches Mo–O |

The eigenvectors of the lowest and highest modes follow, weighted by mass and of unit length, with one partner of any degenerate set:

| Atom | 58 cm⁻¹ (A) | 69 cm⁻¹ (A) | 73 cm⁻¹ (A) | 968 cm⁻¹ (A) | 1016 cm⁻¹ (A) |
| --- | --- | --- | --- | --- | --- |
| O1 | 0.014 -0.063 -0.024 | -0.035 -0.005 0.039 | -0.136 -0.100 0.053 | -0.365 -0.120 -0.063 | 0.032 0.012 0.008 |
| O2 | -0.050 0.043 0.018 | 0.009 -0.014 0.017 | -0.004 0.047 -0.047 | 0.001 -0.007 -0.013 | -0.046 -0.022 -0.056 |
| O3 | 0.016 0.008 0.001 | 0.017 -0.061 0.041 | -0.065 0.029 0.050 | 0.000 -0.001 0.001 | 0.003 0.002 0.002 |
| O4 | -0.158 0.036 0.116 | 0.099 0.206 0.033 | -0.110 -0.022 -0.049 | -0.002 0.002 -0.004 | 0.175 -0.857 0.184 |
| O5 | 0.010 0.011 -0.010 | 0.007 -0.049 0.002 | -0.045 -0.068 0.066 | -0.108 0.032 0.072 | -0.004 0.003 0.002 |
| O6 | 0.042 0.070 -0.043 | 0.004 -0.060 0.009 | -0.005 -0.013 0.028 | -0.041 0.034 0.061 | -0.007 0.003 0.003 |
| O7 | 0.016 -0.097 -0.020 | -0.075 0.026 0.008 | -0.028 0.024 0.014 | -0.005 0.008 -0.009 | -0.010 0.032 -0.033 |
| O8 | -0.048 0.013 0.007 | 0.012 -0.053 -0.018 | 0.046 -0.003 -0.015 | 0.001 -0.086 0.038 | 0.000 -0.003 0.002 |
| O9 | 0.210 0.032 -0.076 | -0.047 -0.005 0.006 | 0.005 0.036 0.033 | 0.005 -0.004 0.004 | -0.009 0.007 -0.011 |
| O10 | -0.020 0.141 0.017 | 0.036 0.118 0.037 | 0.066 0.072 -0.048 | 0.015 -0.010 -0.009 | -0.048 0.034 0.116 |
| O11 | -0.007 0.008 0.006 | 0.013 -0.041 0.020 | 0.019 0.051 -0.039 | 0.008 -0.002 0.003 | -0.003 -0.002 -0.002 |
| O12 | 0.010 0.016 -0.032 | -0.021 -0.064 0.001 | -0.006 -0.042 -0.034 | 0.067 -0.180 0.180 | 0.002 -0.013 0.014 |
| O13 | 0.044 0.019 -0.004 | -0.031 -0.005 0.027 | -0.031 0.061 0.048 | 0.001 -0.001 0.006 | 0.001 -0.002 0.002 |
| O14 | -0.031 0.065 0.028 | 0.029 0.012 0.035 | 0.119 0.050 -0.020 | 0.004 0.005 0.001 | 0.001 0.004 0.000 |
| O15 | -0.104 0.033 0.021 | 0.055 -0.097 -0.041 | -0.188 -0.065 0.101 | -0.018 0.668 -0.229 | -0.006 0.054 -0.016 |
| O16 | -0.011 0.005 -0.039 | 0.019 -0.056 -0.013 | -0.091 -0.004 0.009 | 0.052 0.024 0.081 | -0.006 0.008 0.021 |
| O17 | -0.044 0.023 -0.051 | 0.021 -0.060 0.012 | -0.005 -0.011 0.009 | 0.032 0.099 0.026 | -0.004 -0.006 -0.003 |
| O18 | -0.036 -0.037 0.002 | 0.012 0.178 -0.030 | 0.054 -0.077 -0.025 | 0.003 0.003 -0.004 | 0.156 0.060 0.005 |
| O19 | -0.040 -0.017 0.028 | 0.020 -0.005 -0.019 | 0.012 -0.002 -0.015 | -0.019 0.000 0.006 | 0.020 -0.011 -0.013 |
| O20 | -0.010 0.010 0.000 | 0.008 -0.048 0.031 | 0.039 -0.016 0.008 | -0.009 0.001 0.007 | 0.002 0.000 -0.001 |
| O21 | 0.147 -0.113 0.105 | -0.011 0.073 -0.015 | 0.056 0.138 0.029 | 0.001 0.000 -0.001 | 0.090 -0.004 -0.061 |
| O22 | -0.003 0.007 0.032 | 0.025 -0.031 0.018 | 0.019 0.042 0.002 | 0.000 0.003 0.006 | 0.000 0.005 -0.007 |
| O23 | 0.012 -0.092 0.016 | 0.029 -0.006 -0.049 | 0.069 0.002 0.001 | -0.008 -0.019 -0.004 | -0.010 -0.029 -0.011 |
| O24 | -0.006 0.105 -0.085 | -0.070 -0.161 -0.011 | -0.119 0.013 -0.005 | 0.206 -0.163 -0.284 | -0.071 0.048 0.050 |
| O25 | 0.002 -0.023 -0.056 | -0.005 -0.048 0.014 | -0.026 0.043 -0.005 | 0.084 0.025 0.024 | 0.003 0.001 -0.002 |
| O26 | 0.021 0.014 0.005 | -0.036 -0.025 0.070 | 0.023 0.009 0.021 | -0.001 0.002 -0.001 | -0.023 0.061 -0.076 |
| O27 | -0.018 -0.016 -0.003 | 0.024 -0.036 -0.010 | 0.008 0.006 -0.010 | -0.002 0.003 -0.007 | 0.000 0.004 -0.002 |
| O28 | -0.024 -0.035 0.048 | -0.004 0.034 -0.038 | 0.060 0.070 -0.043 | 0.005 -0.003 0.004 | -0.003 0.000 0.001 |
| Sr1 | 0.520 -0.324 -0.178 | -0.039 -0.029 0.008 | 0.129 0.010 0.014 | -0.002 -0.002 0.013 | 0.002 -0.001 0.004 |
| Sr2 | -0.189 0.026 0.045 | -0.180 -0.162 -0.099 | 0.056 -0.396 -0.135 | -0.002 -0.005 0.007 | 0.002 0.005 -0.003 |
| Sr3 | 0.109 0.006 0.034 | 0.135 0.545 -0.114 | -0.277 -0.053 0.219 | 0.004 -0.004 0.007 | 0.002 0.003 -0.003 |
| Mo1 | -0.157 0.026 -0.018 | 0.011 -0.116 -0.004 | 0.073 -0.029 -0.041 | -0.034 0.019 -0.073 | -0.004 0.008 -0.002 |
| Mo2 | -0.039 -0.026 -0.090 | 0.017 -0.102 -0.022 | -0.059 0.010 0.004 | -0.017 -0.004 -0.069 | 0.002 -0.003 -0.008 |
| Mo3 | 0.286 0.068 0.015 | -0.027 0.065 0.004 | 0.131 0.186 0.075 | -0.001 -0.002 -0.006 | -0.030 -0.001 0.024 |
| Mo4 | -0.175 0.094 0.102 | 0.021 0.464 0.025 | 0.052 0.010 -0.133 | -0.005 0.003 0.008 | -0.095 0.297 -0.082 |
| Mo5 | -0.018 0.038 -0.106 | 0.014 -0.225 -0.017 | -0.359 -0.222 0.111 | 0.054 -0.134 0.175 | 0.012 -0.042 -0.019 |
| Mo6 | 0.041 0.016 0.010 | 0.033 -0.168 0.044 | -0.091 0.070 0.123 | 0.035 -0.009 -0.014 | 0.008 -0.021 0.027 |
| Mo7 | -0.116 -0.180 0.049 | -0.032 0.019 -0.072 | 0.168 0.027 -0.057 | 0.006 0.008 0.002 | 0.007 -0.001 0.015 |
| Sn1 | -0.093 0.143 0.050 | -0.026 0.024 0.046 | 0.186 0.149 -0.119 | -0.002 0.001 -0.003 | 0.002 -0.001 -0.011 |
| Sn2 | -0.099 0.015 0.067 | 0.026 -0.167 0.104 | 0.066 0.082 -0.080 | 0.003 0.001 -0.001 | -0.002 0.005 0.011 |

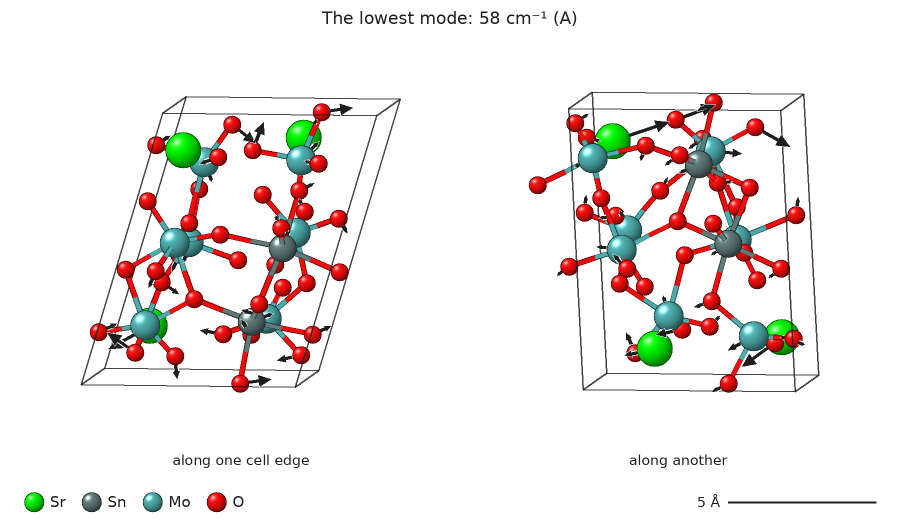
The lowest mode of ordering F1-2 (P1), at 58 cm⁻¹ (A). Its kinetic energy and motion: Sr 46%, O 26%, Mo 24%. The arrows give the atoms' displacements, much enlarged and seen along two edges of the cell. Those under 15% of the largest are left out.

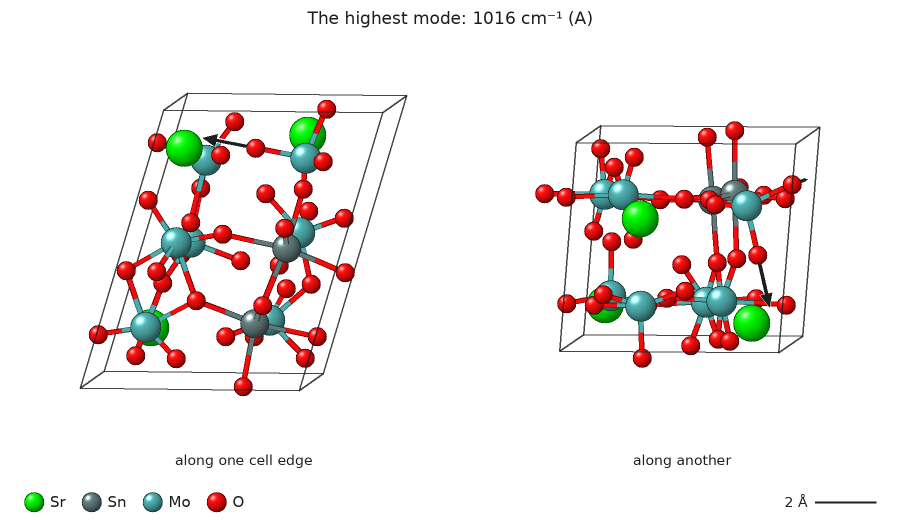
The highest mode of ordering F1-2 (P1), at 1016 cm⁻¹ (A). Its kinetic energy and motion: O 89%; stretches Mo–O. The arrows give the atoms' displacements, much enlarged and seen along two edges of the cell. Those under 15% of the largest are left out.

#### Convergence and error bars

To test the settings, a mode was frozen in, by 0.03 Å for the atom that moves most, in both senses. The table has its normal coordinate Q in Å √amu, and the returned forces projected on it, in eV/(Å √amu). The frequency is 521.47 times the root of (F₋ − F₊)/2Q.

| Mode | k-mesh | Cutoff (eV) | Q | F₊ | F₋ | cm⁻¹ |
| --- | --- | --- | --- | --- | --- | --- |
| 257 cm⁻¹ (A) | 3×4×3 | 500 | 0.51388 | -0.126214 | 0.123418 | 257.00 |
| 257 cm⁻¹ (A) | 5×5×4 | 500 | 0.51388 | -0.126252 | 0.123382 | 257.00 |
| 257 cm⁻¹ (A) | 3×4×3 | 650 | 0.51388 | -0.126165 | 0.123535 | 257.04 |
| 1016 cm⁻¹ (A) | 3×4×3 | 500 | 0.13431 | -0.549104 | 0.472718 | 1017.05 |
| 1016 cm⁻¹ (A) | 5×5×4 | 500 | 0.13431 | -0.549107 | 0.472716 | 1017.05 |
| 1016 cm⁻¹ (A) | 3×4×3 | 650 | 0.13431 | -0.546769 | 0.474413 | 1016.73 |

So the mode at 257 cm⁻¹ (A) moves by 0.00 for the finer mesh, 0.03 for the higher cutoff, 0.23 for freezing the mode in place of single atoms and 0.11 for the noise in the force constants, which add in quadrature to ±0.3 cm⁻¹.

So the mode at 1016 cm⁻¹ (A) moves by 0.00 for the finer mesh, 0.32 for the higher cutoff, 1.43 for freezing the mode in place of single atoms and 0.07 for the noise in the force constants, which add in quadrature to ±1.5 cm⁻¹.

The error bars are numerical, and rounded up. They leave out the functional's own error, which is usually the larger, and all effects of temperature.

#### Against the learned potential

The search for structures calculated the same modes in its learned interatomic potential, which is neither PET-MAD nor PET-OMat, and returned the frequencies in the last column.

| Place | DFT (cm⁻¹) | Potential (cm⁻¹) |
| --- | --- | --- |
| 1 | 58 | 58 |
| 2 | 69 | 68 |
| 3 | 73 | 73 |
| 4 | 78 | 78 |
| 5 | 85 | 87 |
| 6 | 87 | 90 |
| 7 | 93 | 94 |
| 8 | 96 | 101 |
| 9 | 101 | 104 |
| 10 | 105 | 107 |
| 11 | 108 | 110 |
| 12 | 112 | 113 |
| 13 | 115 | 116 |
| 14 | 118 | 121 |
| 15 | 128 | 129 |
| 16 | 133 | 135 |
| 17 | 136 | 137 |
| 18 | 140 | 140 |
| 19 | 144 | 146 |
| 20 | 151 | 152 |
| 21 | 154 | 154 |
| 22 | 160 | 161 |
| 23 | 165 | 164 |
| 24 | 168 | 166 |
| 25 | 173 | 173 |
| 26 | 175 | 175 |
| 27 | 176 | 177 |
| 28 | 181 | 179 |
| 29 | 186 | 189 |
| 30 | 187 | 191 |
| 31 | 196 | 199 |
| 32 | 199 | 203 |
| 33 | 205 | 206 |
| 34 | 209 | 210 |
| 35 | 212 | 215 |
| 36 | 218 | 221 |
| 37 | 223 | 224 |
| 38 | 226 | 231 |
| 39 | 234 | 236 |
| 40 | 237 | 240 |
| 41 | 240 | 243 |
| 42 | 242 | 247 |
| 43 | 247 | 251 |
| 44 | 252 | 257 |
| 45 | 257 | 258 |
| 46 | 258 | 260 |
| 47 | 263 | 264 |
| 48 | 266 | 271 |
| 49 | 272 | 278 |
| 50 | 277 | 280 |
| 51 | 286 | 288 |
| 52 | 286 | 289 |
| 53 | 294 | 294 |
| 54 | 295 | 298 |
| 55 | 300 | 303 |
| 56 | 306 | 307 |
| 57 | 309 | 318 |
| 58 | 322 | 326 |
| 59 | 324 | 327 |
| 60 | 330 | 332 |
| 61 | 333 | 338 |
| 62 | 337 | 340 |
| 63 | 342 | 345 |
| 64 | 345 | 349 |
| 65 | 351 | 355 |
| 66 | 356 | 360 |
| 67 | 370 | 374 |
| 68 | 374 | 376 |
| 69 | 375 | 378 |
| 70 | 381 | 383 |
| 71 | 384 | 387 |
| 72 | 386 | 390 |
| 73 | 396 | 401 |
| 74 | 404 | 406 |
| 75 | 409 | 411 |
| 76 | 415 | 418 |
| 77 | 418 | 421 |
| 78 | 423 | 426 |
| 79 | 428 | 430 |
| 80 | 440 | 443 |
| 81 | 443 | 452 |
| 82 | 448 | 461 |
| 83 | 451 | 462 |
| 84 | 478 | 487 |
| 85 | 484 | 494 |
| 86 | 487 | 499 |
| 87 | 502 | 515 |
| 88 | 510 | 520 |
| 89 | 514 | 526 |
| 90 | 532 | 543 |
| 91 | 544 | 555 |
| 92 | 591 | 608 |
| 93 | 622 | 623 |
| 94 | 625 | 640 |
| 95 | 656 | 655 |
| 96 | 675 | 683 |
| 97 | 713 | 719 |
| 98 | 727 | 724 |
| 99 | 742 | 746 |
| 100 | 751 | 755 |
| 101 | 758 | 767 |
| 102 | 794 | 804 |
| 103 | 803 | 818 |
| 104 | 824 | 834 |
| 105 | 832 | 841 |
| 106 | 852 | 854 |
| 107 | 857 | 860 |
| 108 | 875 | 879 |
| 109 | 880 | 886 |
| 110 | 891 | 894 |
| 111 | 894 | 899 |
| 112 | 896 | 900 |
| 113 | 932 | 933 |
| 114 | 944 | 944 |
| 115 | 959 | 957 |
| 116 | 968 | 965 |
| 117 | 1016 | 1017 |

Paired in order of frequency, the learned potential's 117 optical modes differ from DFT's by 5 cm⁻¹ in root mean square, and by 17 at most. Above 100 cm⁻¹ the potential is 0.9% higher at the median. Its lowest is 58 cm⁻¹ and its highest 1017. Each method is on its own relaxed cell.

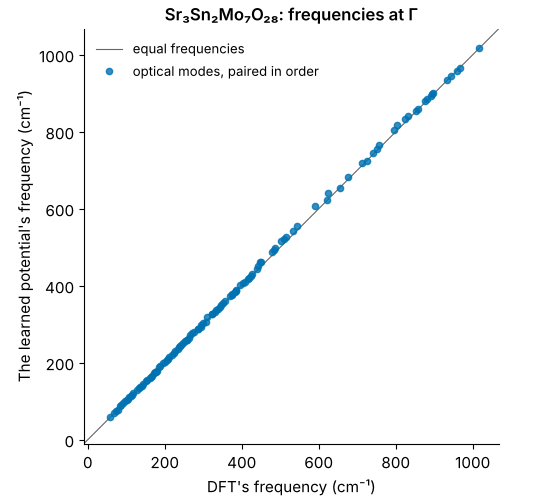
The optical frequencies at Γ of ordering F1-2 (P1), in the learned potential against DFT, paired in order of frequency and not by symmetry. An imaginary frequency is drawn as negative.

```
Our DFT code, r²SCAN+rVV10, a relaxation of the cell and the atoms: 40 atoms (P1 at rest), 3×4×3 k-points, 500 eV, 7 s on one NVIDIA H100 GPU
Our DFT code, r²SCAN+rVV10, the forces and stress at rest: 40 atoms (P1 at rest), 3×4×3 k-points, 500 eV, 4 s on one NVIDIA H100 GPU
Our DFT code, r²SCAN+rVV10, the forces of a displaced cell: 40 atoms (P1 at rest), 3×4×3 k-points, 500 eV, 4 s (median of 240 runs) on one NVIDIA H100 GPU
Our DFT code, r²SCAN+rVV10, the forces of a frozen mode: 40 atoms (P1 at rest), 3×4×3 k-points, 500 eV, 4 s (median of 4 runs) on one NVIDIA H100 GPU
Our DFT code, r²SCAN+rVV10, the forces of a frozen mode: 40 atoms (P1 at rest), 5×5×4 k-points, 500 eV, 5 s (median of 4 runs) on one NVIDIA H100 GPU
Our DFT code, r²SCAN+rVV10, the forces of a frozen mode: 40 atoms (P1 at rest), 3×4×3 k-points, 650 eV, 4 s (median of 4 runs) on one NVIDIA H100 GPU
Our DFT code, r²SCAN+rVV10, a relaxation of the cell and the atoms: 40 atoms (P1 at rest), 3×4×3 k-points, 500 eV, 7 s on one NVIDIA H100 GPU
Our DFT code, r²SCAN+rVV10, the forces and stress at rest: 40 atoms (P1 at rest), 3×4×3 k-points, 500 eV, 4 s on one NVIDIA H100 GPU
Our DFT code, r²SCAN+rVV10, the forces of a displaced cell: 40 atoms (P1 at rest), 3×4×3 k-points, 500 eV, 4 s (median of 240 runs) on one NVIDIA H100 GPU
Our DFT code, r²SCAN+rVV10, the forces of a frozen mode: 40 atoms (P1 at rest), 3×4×3 k-points, 500 eV, 4 s (median of 4 runs) on one NVIDIA H100 GPU
Our DFT code, r²SCAN+rVV10, the forces of a frozen mode: 40 atoms (P1 at rest), 5×5×4 k-points, 500 eV, 5 s (median of 4 runs) on one NVIDIA H100 GPU
Our DFT code, r²SCAN+rVV10, the forces of a frozen mode: 40 atoms (P1 at rest), 3×4×3 k-points, 650 eV, 4 s (median of 4 runs) on one NVIDIA H100 GPU
```

### Limits

Only Γ was calculated, so these modes say nothing of distortions that enlarge the cell. They are harmonic, at 0 K.

## Permittivity and Born charges: polymorph F1 of Sr3Sn2Mo7O28

Polymorph F1 of Sr3Sn2Mo7O28 has several orderings, and each that is calculated stands for those nearest to it. At 300 K, ordering F1-1 (P1) stands for 83% and ordering F1-2 (P1) stands for 17% of the polymorph.

### Ordering F1-1 (P1)

#### The electrons' response

A steady field polarises the electrons while the nuclei stay where they are. Density-functional perturbation theory gives that response, local fields included, here in r²SCAN in our DFT code, starting from a mesh of 3×3×2 k-points. The cell is the one that was relaxed for the vibrations, in r²SCAN+rVV10, and the axes are its Cartesian ones. The gap in this run is 2.84 eV.

It returned the following, as our script lays it out, with the sites numbered from 0 in the order O1, O2, O3, O4, O5, O6, O7, O8, O9, O10, O11, O12, O13, O14, O15, O16, O17, O18, O19, O20, O21, O22, O23, O24, O25, O26, O27, O28, Sr1, Sr2, Sr3, Mo1, Mo2, Mo3, Mo4, Mo5, Mo6, Mo7, Sn1, Sn2.

```
  ε∞ (high-frequency dielectric tensor):
        4.516683    -0.021330    -0.002942
       -0.021330     4.525797     0.016784
       -0.002942     0.016784     4.209011
  Born effective charges Z* (e; rows j = field, columns β = displacement):
    site 0:
         -2.969838     0.889719     0.318789
          0.994154    -1.659398    -0.128485
          0.584062    -0.203745    -1.004531
    site 1:
         -1.805138    -0.584742    -0.871293
         -0.598460    -1.284766    -0.732944
         -0.889464    -0.541621    -1.651653
    site 2:
         -1.406794     0.704576    -0.116517
          0.613740    -4.248732     0.482230
         -0.024144     0.778770    -1.144559
    site 3:
         -1.331265     0.954321    -0.057544
          0.989987    -2.751791    -0.196144
          0.183770    -0.122231    -0.963054
    site 4:
         -2.869901    -0.100498     0.059946
         -0.173032    -1.366859    -0.533699
          0.108680    -0.394337    -2.341842
    site 5:
         -2.047757    -0.636794    -1.335035
         -0.823613    -1.801813    -1.163819
         -1.033441    -0.993234    -2.323357
    site 6:
         -1.170355    -0.579062     0.698457
         -0.427951    -1.657477     1.084209
          0.517049     1.147663    -2.401971
    site 7:
         -0.953127     0.047541     0.248587
          0.201485    -4.262405     1.189011
          0.236218     0.944294    -1.462043
    site 8:
         -1.813264    -0.678804     0.902475
         -0.861024    -1.673532     0.777432
          1.041220     0.841659    -2.334350
    site 9:
         -1.280351    -0.220135    -0.869063
         -0.522212    -1.227525    -1.128066
         -0.998630    -1.138051    -4.369941
    site 10:
         -4.256245    -0.607049    -1.200327
         -0.187056    -1.146207    -0.188034
         -0.791872    -0.387097    -1.531549
    site 11:
         -1.091332    -0.172052     0.263648
         -0.145647    -2.060495     1.391818
          0.381582     1.173048    -2.522000
    site 12:
         -1.614786     0.321131     0.424250
          0.506907    -3.407575    -0.173500
          0.239586    -0.040214    -1.829518
    site 13:
         -1.601784     1.137025     0.022842
          1.059317    -3.900902    -0.160135
          0.014950    -0.181886    -1.086494
    site 14:
         -0.890652    -0.249530     0.049637
         -0.131025    -3.211626     0.565003
          0.143220     0.951808    -1.106716
    site 15:
         -2.046085     0.094846     0.225635
          0.154449    -1.209229    -0.834618
          0.128736    -0.698208    -3.510629
    site 16:
         -0.933577     0.455167     0.081585
          0.402862    -4.040600    -0.632629
          0.070894    -0.456269    -0.805198
    site 17:
         -3.037557    -0.676435     0.163763
         -0.789239    -0.754833    -0.124351
         -0.120225    -0.171492    -0.819315
    site 18:
         -4.577416     0.259922     0.399551
          0.043488    -0.915063    -0.169984
          0.044266    -0.040277    -0.914170
    site 19:
         -3.015530    -0.227797    -0.833725
         -0.424220    -1.482628    -0.693790
         -0.407785    -0.688295    -2.612319
    site 20:
         -3.029058    -0.202463    -1.029827
         -0.250820    -0.960413    -0.202001
         -1.054477    -0.132365    -1.736078
    site 21:
         -1.472305    -0.307780     0.816089
         -0.230933    -3.443175     1.028729
          0.556891     0.610496    -2.399715
    site 22:
         -1.240382     0.904843     0.114499
          0.550809    -2.913542    -0.249404
          0.136599    -0.432886    -0.773213
    site 23:
         -1.890634    -0.762720    -0.676186
         -0.551569    -1.735169    -0.787032
         -1.079360    -1.133306    -2.886867
    site 24:
         -4.563667     0.614301     0.355516
          0.661837    -1.469424    -0.048241
          0.270815    -0.109840    -0.919766
    site 25:
         -1.109091    -0.128695     0.190770
         -0.202051    -2.236425     1.505370
          0.429170     1.526543    -3.224660
    site 26:
         -1.858490     0.385442     1.079908
          0.414936    -1.951460    -0.147797
          1.087861    -0.279432    -2.942567
    site 27:
         -4.278525    -0.145412    -0.164214
         -0.231098    -1.037075     0.055739
         -0.353174    -0.118251    -1.114142
    site 28:
          2.670924    -0.199174    -0.068379
         -0.207137     3.122366     0.294796
         -0.061130     0.093494     2.927250
    site 29:
          2.977136     0.027280    -0.077800
         -0.119135     2.859483     0.181817
         -0.101860     0.057781     3.431568
    site 30:
          3.225512     0.254356     0.084473
          0.309862     2.788854    -0.097288
          0.180715    -0.018030     3.169345
    site 31:
          6.824517     0.738180     0.608143
         -0.340697     5.597631     0.559169
         -0.006878    -0.571322     4.813855
    site 32:
          5.854701    -0.563238    -0.541328
          0.003280     7.110684     0.032575
          0.227912     0.516873     5.041907
    site 33:
          5.974850    -0.007773    -0.185501
          0.147540     6.365233    -0.038648
          0.039368    -0.396934     5.029084
    site 34:
          4.039632     0.031310     0.166653
          0.258540     4.363311     0.149308
          0.110350     0.210730     5.395224
    site 35:
          4.668841     0.122219     0.093583
         -0.367338     5.656801     0.344127
         -0.474114     0.346660     5.363009
    site 36:
          6.313485    -0.172112     0.039027
          0.365343     6.812578    -0.298160
          0.744767    -0.125432     3.886926
    site 37:
          6.559342    -0.289761    -0.082716
          0.277562     4.828353    -0.798534
         -0.289013     0.349617     4.452260
    site 38:
          5.279455    -0.462134     0.546924
          0.042845     5.263444     0.009546
          0.461032     0.159730     5.034414
    site 39:
          5.766513     0.031979     0.154704
         -0.414687     5.041399    -0.123579
         -0.254146    -0.334413     4.187374
  Z* charge neutrality: 0.01567160 e pre-enforcement
  ε∞ is read to err by 0.013151, Z* by 0.044288 e
```

This build chooses its own k-points for the field. Its relative estimates, times the values, put the error of ε∞ at 0.0132 and that of the charges at 0.0443 e.

The principal values of the electronic permittivity ε∞ are 4.208, 4.500 and 4.544, with a mean of 4.417. Their square roots, 2.051, 2.121 and 2.132, are the refractive indices well below the gap and above the vibrations.

#### Born charges

A Born charge Z*(αβ) is the dipole along α that appears for each Å that the atom moves along β, which is also the force along β in a field along α. The charges have to sum to zero over the cell. Our DFT code's raw ones missed that by 0.016 e, which it took off itself. The printed tensors come to the following in e, for one atom of each site:

| Site | Atoms | Mean | Principal values of the symmetric part |
| --- | --- | --- | --- |
| O1 | 1 | -1.878 | -3.55 -1.18 -0.90 |
| O2 | 1 | -1.581 | -3.04 -0.91 -0.79 |
| O3 | 1 | -2.267 | -4.51 -1.28 -1.01 |
| O4 | 1 | -1.682 | -3.26 -0.95 -0.84 |
| O5 | 1 | -2.193 | -2.89 -2.53 -1.17 |
| O6 | 1 | -2.058 | -4.10 -1.19 -0.88 |
| O7 | 1 | -1.743 | -3.48 -0.93 -0.82 |
| O8 | 1 | -2.226 | -4.62 -1.31 -0.75 |
| O9 | 1 | -1.940 | -3.69 -1.17 -0.96 |
| O10 | 1 | -2.293 | -5.01 -1.03 -0.84 |
| O11 | 1 | -2.311 | -4.64 -1.31 -0.98 |
| O12 | 1 | -1.891 | -3.64 -1.10 -0.93 |
| O13 | 1 | -2.284 | -3.52 -2.00 -1.33 |
| O14 | 1 | -2.196 | -4.35 -1.18 -1.06 |
| O15 | 1 | -1.736 | -3.47 -0.90 -0.83 |
| O16 | 1 | -2.255 | -3.77 -2.03 -0.97 |
| O17 | 1 | -1.926 | -4.19 -0.88 -0.72 |
| O18 | 1 | -1.537 | -3.25 -0.88 -0.48 |
| O19 | 1 | -2.136 | -4.60 -1.00 -0.81 |
| O20 | 1 | -2.370 | -3.68 -2.28 -1.15 |
| O21 | 1 | -1.909 | -3.64 -1.16 -0.93 |
| O22 | 1 | -2.438 | -4.02 -2.19 -1.10 |
| O23 | 1 | -1.642 | -3.24 -0.97 -0.72 |
| O24 | 1 | -2.171 | -3.99 -1.40 -1.12 |
| O25 | 1 | -2.318 | -4.72 -1.34 -0.89 |
| O26 | 1 | -2.190 | -4.36 -1.16 -1.05 |
| O27 | 1 | -2.251 | -3.70 -1.93 -1.12 |
| O28 | 1 | -2.143 | -4.31 -1.10 -1.02 |
| Sr1 | 1 | 2.907 | 2.59 2.82 3.31 |
| Sr2 | 1 | 3.089 | 2.83 2.96 3.47 |
| Sr3 | 1 | 3.061 | 2.63 3.15 3.40 |
| Mo1 | 1 | 5.745 | 4.77 5.57 6.90 |
| Mo2 | 1 | 6.002 | 4.99 5.81 7.21 |
| Mo3 | 1 | 5.790 | 4.99 5.96 6.41 |
| Mo4 | 1 | 4.599 | 3.98 4.37 5.44 |
| Mo5 | 1 | 5.230 | 4.62 5.15 5.92 |
| Mo6 | 1 | 5.671 | 3.81 6.37 6.84 |
| Mo7 | 1 | 5.280 | 4.33 4.93 6.58 |
| Sn1 | 1 | 5.192 | 4.58 5.29 5.71 |
| Sn2 | 1 | 4.998 | 4.12 5.06 5.81 |

The mean Born charges are -2.06 on O (nominally -2), +3.02 on Sr (nominally +2), +5.47 on Mo (nominally +6) and +5.10 on Sn (nominally +4). A Born charge differs from the ion's own charge because electrons shift along the bonds as their lengths change. The nominal charges are only those assumed for the formula, and needn't be the ions' own.

#### The lattice's part

In a slow field the ions move too, along the modes that were calculated for the vibrations at Γ. A mode with the mass-weighted eigenvector e has the dipole p(α) = Σ Z*(αβ) e(β)/√m, summed over the atoms, and adds 4π(e²/4πε₀) p(α) p(β)/(V ω²) to the permittivity, where e²/4πε₀ = 14.400 eV Å.

For the mode that adds most, at 58 cm⁻¹ (A), |p|² is 0.10130 e²/amu, ω² is 0.01238 eV/Å²/amu and V is 513.65 Å³. So it adds 4π × 14.400 × 0.10130/(513.65 × 0.01238) = 2.882 to the trace, or 0.961 to the mean. All the real modes that carry a dipole follow.

| cm⁻¹ | Symmetry | Dipole p (e/√amu) | Δε xx | yy | zz | yz | xz | xy | Mean |
| --- | --- | --- | --- | --- | --- | --- | --- | --- | --- |
| 58.0 | A | 0.0637 0.2749 -0.1473 | 0.115 | 2.150 | 0.617 | -1.152 | -0.267 | 0.498 | 0.961 |
| 66.5 | A | 0.0170 -0.0163 0.0663 | 0.006 | 0.006 | 0.095 | -0.023 | 0.024 | -0.006 | 0.036 |
| 74.2 | A | -0.0317 0.0314 0.0172 | 0.018 | 0.017 | 0.005 | 0.009 | -0.009 | -0.017 | 0.013 |
| 77.9 | A | -0.0586 -0.0616 0.0024 | 0.054 | 0.060 | 0.000 | -0.002 | -0.002 | 0.057 | 0.038 |
| 87.3 | A | -0.0752 -0.0280 0.1553 | 0.071 | 0.010 | 0.303 | -0.055 | -0.147 | 0.026 | 0.128 |
| 88.8 | A | -0.1210 -0.0149 -0.1369 | 0.178 | 0.003 | 0.228 | 0.025 | 0.201 | 0.022 | 0.136 |
| 94.1 | A | -0.0772 -0.1593 0.2121 | 0.065 | 0.275 | 0.487 | -0.366 | -0.177 | 0.133 | 0.275 |
| 97.4 | A | 0.0455 -0.1375 0.0120 | 0.021 | 0.191 | 0.001 | -0.017 | 0.005 | -0.063 | 0.071 |
| 100.7 | A | -0.1366 0.0349 0.1525 | 0.176 | 0.011 | 0.219 | 0.050 | -0.197 | -0.045 | 0.136 |
| 105.3 | A | 0.0197 0.1035 -0.1242 | 0.003 | 0.092 | 0.133 | -0.111 | -0.021 | 0.018 | 0.076 |
| 110.7 | A | -0.2146 0.1347 -0.2052 | 0.360 | 0.142 | 0.329 | -0.216 | 0.344 | -0.226 | 0.277 |
| 113.5 | A | -0.0538 -0.0471 -0.1664 | 0.021 | 0.016 | 0.206 | 0.058 | 0.067 | 0.019 | 0.081 |
| 122.2 | A | -0.0544 0.1434 -0.0840 | 0.019 | 0.132 | 0.045 | -0.077 | 0.029 | -0.050 | 0.065 |
| 127.0 | A | -0.0574 0.1332 0.2013 | 0.020 | 0.105 | 0.241 | 0.159 | -0.069 | -0.045 | 0.122 |
| 129.9 | A | 0.1032 0.2633 0.1232 | 0.061 | 0.394 | 0.086 | 0.184 | 0.072 | 0.154 | 0.180 |
| 130.5 | A | 0.0689 0.0819 -0.0659 | 0.027 | 0.038 | 0.024 | -0.030 | -0.026 | 0.032 | 0.030 |
| 133.1 | A | -0.1406 -0.0224 -0.2714 | 0.107 | 0.003 | 0.399 | 0.033 | 0.207 | 0.017 | 0.169 |
| 142.6 | A | 0.2934 -0.0334 0.1281 | 0.406 | 0.005 | 0.077 | -0.020 | 0.177 | -0.046 | 0.163 |
| 150.0 | A | -0.0376 0.3510 0.1868 | 0.006 | 0.525 | 0.149 | 0.279 | -0.030 | -0.056 | 0.226 |
| 151.4 | A | -0.2292 0.0753 -0.1192 | 0.220 | 0.024 | 0.059 | -0.038 | 0.114 | -0.072 | 0.101 |
| 153.2 | A | 0.2000 0.0031 0.1130 | 0.163 | 0.000 | 0.052 | 0.001 | 0.092 | 0.003 | 0.072 |
| 158.1 | A | 0.4340 -0.0348 0.0273 | 0.722 | 0.005 | 0.003 | -0.004 | 0.045 | -0.058 | 0.243 |
| 164.3 | A | 0.0442 -0.0259 0.2744 | 0.007 | 0.002 | 0.267 | -0.025 | 0.043 | -0.004 | 0.092 |
| 167.7 | A | 0.0370 0.1717 0.0389 | 0.005 | 0.101 | 0.005 | 0.023 | 0.005 | 0.022 | 0.037 |
| 168.2 | A | -0.0245 -0.3060 0.0911 | 0.002 | 0.317 | 0.028 | -0.094 | -0.008 | 0.025 | 0.116 |
| 170.9 | A | 0.0559 0.4879 0.1878 | 0.010 | 0.781 | 0.116 | 0.301 | 0.034 | 0.090 | 0.302 |
| 178.1 | A | -0.2637 0.0345 0.0317 | 0.210 | 0.004 | 0.003 | 0.003 | -0.025 | -0.027 | 0.072 |
| 179.9 | A | 0.0909 0.0493 -0.0386 | 0.024 | 0.007 | 0.004 | -0.006 | -0.010 | 0.013 | 0.012 |
| 180.9 | A | -0.0596 -0.3349 -0.0047 | 0.010 | 0.328 | 0.000 | 0.005 | 0.001 | 0.058 | 0.113 |
| 186.2 | A | -0.4394 0.1109 -0.0485 | 0.533 | 0.034 | 0.006 | -0.015 | 0.059 | -0.135 | 0.191 |
| 196.8 | A | 0.3646 0.4012 -0.0470 | 0.329 | 0.398 | 0.005 | -0.047 | -0.042 | 0.362 | 0.244 |
| 200.4 | A | -0.1895 0.0199 -0.2450 | 0.086 | 0.001 | 0.143 | -0.012 | 0.111 | -0.009 | 0.077 |
| 203.5 | A | 0.0483 -0.0905 0.1527 | 0.005 | 0.019 | 0.054 | -0.032 | 0.017 | -0.010 | 0.026 |
| 206.1 | A | 0.1684 0.3874 -0.1314 | 0.064 | 0.338 | 0.039 | -0.115 | -0.050 | 0.147 | 0.147 |
| 214.1 | A | 0.6797 0.3988 -0.0720 | 0.966 | 0.332 | 0.011 | -0.060 | -0.102 | 0.566 | 0.436 |
| 218.7 | A | -0.0481 -0.0736 0.0246 | 0.005 | 0.011 | 0.001 | -0.004 | -0.002 | 0.007 | 0.006 |
| 220.6 | A | -0.0424 0.3544 -0.0013 | 0.004 | 0.247 | 0.000 | -0.001 | 0.000 | -0.030 | 0.084 |
| 225.8 | A | 0.2107 -0.1790 0.0187 | 0.083 | 0.060 | 0.001 | -0.006 | 0.007 | -0.071 | 0.048 |
| 228.8 | A | -0.0171 -0.1139 -0.0304 | 0.001 | 0.024 | 0.002 | 0.006 | 0.001 | 0.004 | 0.009 |
| 235.1 | A | -0.0611 -0.1147 -0.0367 | 0.006 | 0.023 | 0.002 | 0.007 | 0.004 | 0.012 | 0.011 |
| 239.0 | A | -0.1385 -0.0226 0.0461 | 0.032 | 0.001 | 0.004 | -0.002 | -0.011 | 0.005 | 0.012 |
| 240.6 | A | 0.7030 -0.5537 0.2413 | 0.818 | 0.508 | 0.096 | -0.221 | 0.281 | -0.644 | 0.474 |
| 242.9 | A | 0.2880 -0.1827 0.1341 | 0.135 | 0.054 | 0.029 | -0.040 | 0.063 | -0.085 | 0.073 |
| 244.8 | A | 0.1840 -0.0072 0.1303 | 0.054 | 0.000 | 0.027 | -0.002 | 0.038 | -0.002 | 0.027 |
| 250.0 | A | 0.0423 0.2084 0.2404 | 0.003 | 0.067 | 0.089 | 0.077 | 0.016 | 0.014 | 0.053 |
| 260.0 | A | -0.2620 -0.3656 -0.1009 | 0.097 | 0.189 | 0.014 | 0.052 | 0.037 | 0.136 | 0.100 |
| 261.8 | A | 0.0091 0.2931 0.1073 | 0.000 | 0.120 | 0.016 | 0.044 | 0.001 | 0.004 | 0.045 |
| 264.9 | A | 0.4570 -0.0968 -0.1275 | 0.285 | 0.013 | 0.022 | 0.017 | -0.080 | -0.060 | 0.107 |
| 276.3 | A | 0.4719 -0.1616 0.0706 | 0.279 | 0.033 | 0.006 | -0.014 | 0.042 | -0.096 | 0.106 |
| 276.9 | A | -0.0866 0.1324 -0.1073 | 0.009 | 0.022 | 0.014 | -0.018 | 0.012 | -0.014 | 0.015 |
| 278.3 | A | 0.2101 -0.2490 -0.2644 | 0.055 | 0.077 | 0.086 | 0.081 | -0.069 | -0.065 | 0.073 |
| 286.2 | A | 0.6657 0.1776 -0.0490 | 0.518 | 0.037 | 0.003 | -0.010 | -0.038 | 0.138 | 0.186 |
| 291.4 | A | 0.3531 -0.0784 0.0791 | 0.141 | 0.007 | 0.007 | -0.007 | 0.031 | -0.031 | 0.052 |
| 298.1 | A | -0.1224 -0.1162 0.3716 | 0.016 | 0.015 | 0.149 | -0.047 | -0.049 | 0.015 | 0.060 |
| 304.0 | A | 0.0440 -0.9217 0.0300 | 0.002 | 0.881 | 0.001 | -0.029 | 0.001 | -0.042 | 0.295 |
| 304.9 | A | 0.1825 0.2887 -0.1168 | 0.034 | 0.086 | 0.014 | -0.035 | -0.022 | 0.054 | 0.045 |
| 310.6 | A | -0.0715 -0.0823 -0.1932 | 0.005 | 0.007 | 0.037 | 0.016 | 0.014 | 0.006 | 0.016 |
| 314.2 | A | 0.1134 0.0928 0.1816 | 0.012 | 0.008 | 0.032 | 0.016 | 0.020 | 0.010 | 0.018 |
| 315.4 | A | 0.3321 -0.0874 0.0204 | 0.106 | 0.007 | 0.000 | -0.002 | 0.007 | -0.028 | 0.038 |
| 325.5 | A | -0.5704 -0.4487 -0.1579 | 0.294 | 0.182 | 0.023 | 0.064 | 0.081 | 0.231 | 0.166 |
| 327.3 | A | -0.2778 -0.2009 0.1242 | 0.069 | 0.036 | 0.014 | -0.022 | -0.031 | 0.050 | 0.040 |
| 334.7 | A | -0.2233 0.0502 -0.0178 | 0.043 | 0.002 | 0.000 | -0.001 | 0.003 | -0.010 | 0.015 |
| 336.0 | A | -0.0293 0.1726 -0.2551 | 0.001 | 0.025 | 0.055 | -0.037 | 0.006 | -0.004 | 0.027 |
| 343.7 | A | -0.0151 -0.1537 0.0881 | 0.000 | 0.019 | 0.006 | -0.011 | -0.001 | 0.002 | 0.009 |
| 345.4 | A | -0.3431 0.3482 -0.1872 | 0.095 | 0.097 | 0.028 | -0.052 | 0.052 | -0.096 | 0.073 |
| 352.9 | A | -0.0776 -0.4725 0.1598 | 0.005 | 0.172 | 0.020 | -0.058 | -0.010 | 0.028 | 0.065 |
| 363.8 | A | 0.0067 -0.0045 -0.0961 | 0.000 | 0.000 | 0.007 | 0.000 | 0.000 | 0.000 | 0.002 |
| 367.7 | A | -0.0773 -0.0648 -0.3500 | 0.004 | 0.003 | 0.087 | 0.016 | 0.019 | 0.004 | 0.031 |
| 372.0 | A | -0.2066 0.2529 0.2620 | 0.030 | 0.044 | 0.048 | 0.046 | -0.037 | -0.036 | 0.040 |
| 377.9 | A | 0.0614 0.0929 -0.1407 | 0.003 | 0.006 | 0.013 | -0.009 | -0.006 | 0.004 | 0.007 |
| 379.8 | A | 0.1688 0.0545 -0.0028 | 0.019 | 0.002 | 0.000 | 0.000 | 0.000 | 0.006 | 0.007 |
| 386.0 | A | -0.3290 0.1712 0.6479 | 0.070 | 0.019 | 0.270 | 0.071 | -0.137 | -0.036 | 0.119 |
| 388.1 | A | -0.3345 0.1939 0.2430 | 0.071 | 0.024 | 0.038 | 0.030 | -0.052 | -0.041 | 0.044 |
| 392.5 | A | -0.0243 -0.0611 -0.3086 | 0.000 | 0.002 | 0.059 | 0.012 | 0.005 | 0.001 | 0.021 |
| 402.1 | A | 0.2470 -0.0626 -0.0086 | 0.036 | 0.002 | 0.000 | 0.000 | -0.001 | -0.009 | 0.013 |
| 407.1 | A | -0.1132 0.0715 0.1939 | 0.007 | 0.003 | 0.022 | 0.008 | -0.013 | -0.005 | 0.011 |
| 416.0 | A | -0.2079 0.0731 0.1609 | 0.024 | 0.003 | 0.014 | 0.007 | -0.019 | -0.008 | 0.014 |
| 422.0 | A | 0.1313 0.0522 -0.1865 | 0.009 | 0.001 | 0.019 | -0.005 | -0.013 | 0.004 | 0.010 |
| 426.2 | A | 0.0945 0.1936 0.3291 | 0.005 | 0.020 | 0.057 | 0.034 | 0.016 | 0.010 | 0.027 |
| 434.2 | A | 0.1734 -0.2028 -0.1225 | 0.015 | 0.021 | 0.008 | 0.013 | -0.011 | -0.018 | 0.015 |
| 438.3 | A | 0.2183 -0.4180 -0.3117 | 0.024 | 0.087 | 0.048 | 0.065 | -0.034 | -0.045 | 0.053 |
| 453.0 | A | 0.0258 0.3593 0.0681 | 0.000 | 0.060 | 0.002 | 0.011 | 0.001 | 0.004 | 0.021 |
| 464.5 | A | -0.3069 -0.2636 0.0465 | 0.042 | 0.031 | 0.001 | -0.005 | -0.006 | 0.036 | 0.025 |
| 470.1 | A | -0.2247 0.7934 -0.2559 | 0.022 | 0.273 | 0.028 | -0.088 | 0.025 | -0.077 | 0.108 |
| 474.0 | A | 0.4069 0.3930 0.0659 | 0.071 | 0.066 | 0.002 | 0.011 | 0.011 | 0.068 | 0.046 |
| 486.9 | A | -0.7552 -0.3116 0.1222 | 0.230 | 0.039 | 0.006 | -0.015 | -0.037 | 0.095 | 0.092 |
| 487.7 | A | 0.3144 -0.3618 -0.0589 | 0.040 | 0.053 | 0.001 | 0.009 | -0.007 | -0.046 | 0.031 |
| 507.3 | A | -0.7852 -0.2228 0.4785 | 0.229 | 0.018 | 0.085 | -0.040 | -0.140 | 0.065 | 0.111 |
| 511.0 | A | -0.1863 0.4277 0.5248 | 0.013 | 0.067 | 0.101 | 0.082 | -0.036 | -0.029 | 0.060 |
| 534.7 | A | -0.2722 0.2617 0.5755 | 0.025 | 0.023 | 0.111 | 0.050 | -0.052 | -0.024 | 0.053 |
| 573.6 | A | 0.1594 -0.2484 1.0638 | 0.007 | 0.018 | 0.330 | -0.077 | 0.049 | -0.012 | 0.118 |
| 614.2 | A | 0.2295 -0.1939 -0.4160 | 0.013 | 0.010 | 0.044 | 0.020 | -0.024 | -0.011 | 0.022 |
| 639.4 | A | -0.6406 0.1138 0.1821 | 0.096 | 0.003 | 0.008 | 0.005 | -0.027 | -0.017 | 0.036 |
| 649.8 | A | -0.3681 -0.3728 -0.6437 | 0.031 | 0.032 | 0.094 | 0.054 | 0.054 | 0.031 | 0.052 |
| 674.4 | A | -0.7163 0.6096 -0.4010 | 0.108 | 0.078 | 0.034 | -0.051 | 0.060 | -0.092 | 0.073 |
| 690.2 | A | 0.0718 -0.3609 1.5144 | 0.001 | 0.026 | 0.461 | -0.110 | 0.022 | -0.005 | 0.163 |
| 715.5 | A | 0.6697 -0.3636 0.8962 | 0.084 | 0.025 | 0.150 | -0.061 | 0.112 | -0.046 | 0.086 |
| 734.8 | A | -0.2819 1.5458 0.0345 | 0.014 | 0.424 | 0.000 | 0.009 | -0.002 | -0.077 | 0.146 |
| 748.2 | A | -0.4191 -1.5684 -0.8018 | 0.030 | 0.421 | 0.110 | 0.215 | 0.057 | 0.112 | 0.187 |
| 760.9 | A | -0.6269 0.3363 -0.0355 | 0.065 | 0.019 | 0.000 | -0.002 | 0.004 | -0.035 | 0.028 |
| 767.4 | A | 1.2679 -0.1608 0.4912 | 0.261 | 0.004 | 0.039 | -0.013 | 0.101 | -0.033 | 0.102 |
| 800.3 | A | 1.6900 0.6105 -0.0746 | 0.427 | 0.056 | 0.001 | -0.007 | -0.019 | 0.154 | 0.161 |
| 814.2 | A | 0.6062 -0.1337 -0.5856 | 0.053 | 0.003 | 0.050 | 0.011 | -0.051 | -0.012 | 0.035 |
| 833.5 | A | -0.5100 -0.7285 0.7900 | 0.036 | 0.073 | 0.086 | -0.079 | -0.056 | 0.051 | 0.065 |
| 841.1 | A | 0.1114 0.3797 -0.5815 | 0.002 | 0.020 | 0.046 | -0.030 | -0.009 | 0.006 | 0.022 |
| 846.7 | A | -0.2372 0.1412 0.1853 | 0.008 | 0.003 | 0.005 | 0.003 | -0.006 | -0.004 | 0.005 |
| 854.4 | A | -0.6020 0.9708 0.2265 | 0.048 | 0.124 | 0.007 | 0.029 | -0.018 | -0.077 | 0.059 |
| 882.1 | A | -0.1598 0.1770 -0.0501 | 0.003 | 0.004 | 0.000 | -0.001 | 0.001 | -0.003 | 0.002 |
| 885.9 | A | 0.1781 0.2926 0.4324 | 0.004 | 0.010 | 0.023 | 0.015 | 0.009 | 0.006 | 0.012 |
| 898.0 | A | -0.2453 0.8432 -0.2990 | 0.007 | 0.084 | 0.011 | -0.030 | 0.009 | -0.025 | 0.034 |
| 912.2 | A | 0.7029 -0.0718 0.1030 | 0.057 | 0.001 | 0.001 | -0.001 | 0.008 | -0.006 | 0.020 |
| 925.0 | A | -0.0507 0.0710 -0.4581 | 0.000 | 0.001 | 0.023 | -0.004 | 0.003 | 0.000 | 0.008 |
| 926.6 | A | 0.1516 0.0533 -0.3643 | 0.003 | 0.000 | 0.015 | -0.002 | -0.006 | 0.001 | 0.006 |
| 942.9 | A | 0.1285 0.3647 0.4544 | 0.002 | 0.014 | 0.022 | 0.018 | 0.006 | 0.005 | 0.013 |
| 953.2 | A | -0.1242 -0.0980 -0.4084 | 0.002 | 0.001 | 0.018 | 0.004 | 0.005 | 0.001 | 0.007 |
| 966.0 | A | 0.1240 0.0713 -0.0332 | 0.002 | 0.001 | 0.000 | 0.000 | 0.000 | 0.001 | 0.001 |
| 989.5 | A | -0.4233 -0.2521 0.1411 | 0.018 | 0.006 | 0.002 | -0.003 | -0.006 | 0.010 | 0.009 |

With ε∞, the static permittivity is:

```
15.183   0.654   0.622
 0.654  16.747  -1.388
 0.622  -1.388  12.056
```

Its principal values are 11.51, 15.24 and 17.24, with a mean of 14.66, of which the lattice gives 70%. It is the value at fixed cell shape, harmonic and at 0 K.

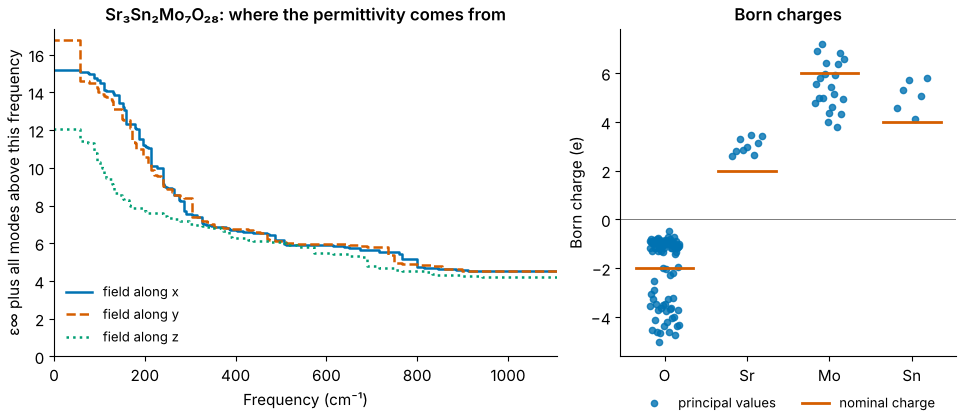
Left: the diagonal entries of the permittivity of ordering F1-1 (P1), as ε∞ plus what each real polar mode adds, summed from the highest mode down, so that they reach the static values at zero frequency. Right: the three principal values of the Born charge of each site, by element.

#### Longitudinal modes

A long longitudinal wave of polarisation carries its own field, which stiffens it. For a wave along the unit vector q, the dynamical matrix gains 4π(e²/4πε₀) (q·p)(q·p)′/(V q·ε∞·q) between any two polar modes. The table has the polar modes' frequencies in cm⁻¹, in order, without that field and for waves along each axis. A row needn't be one mode throughout, since the field mixes them.

| No field | q along x | q along y | q along z |
| --- | --- | --- | --- |
| 58.0 | 58.2 | 61.8 | 59.3 |
| 66.5 | 66.5 | 66.5 | 66.8 |
| 74.2 | 74.2 | 74.2 | 74.2 |
| 77.9 | 78.0 | 78.1 | 77.9 |
| 87.3 | 87.5 | 87.3 | 87.8 |
| 88.8 | 89.3 | 88.8 | 89.6 |
| 94.1 | 94.2 | 94.7 | 95.8 |
| 97.4 | 97.5 | 98.1 | 97.4 |
| 100.7 | 101.2 | 100.8 | 101.7 |
| 105.3 | 105.3 | 105.6 | 105.9 |
| 110.7 | 111.9 | 111.2 | 111.9 |
| 113.5 | 113.6 | 113.6 | 115.3 |
| 122.2 | 122.2 | 122.6 | 122.4 |
| 127.0 | 127.0 | 127.2 | 127.9 |
| 129.9 | 130.0 | 130.4 | 130.2 |
| 130.5 | 130.6 | 131.8 | 130.7 |
| 133.1 | 133.4 | 133.1 | 136.8 |
| 142.6 | 143.9 | 142.6 | 143.4 |
| 150.0 | 150.0 | 151.2 | 150.7 |
| 151.4 | 151.9 | 152.3 | 152.1 |
| 153.2 | 153.8 | 153.2 | 154.2 |
| 158.1 | 162.0 | 158.1 | 158.1 |
| 164.3 | 164.4 | 164.3 | 166.6 |
| 167.7 | 167.7 | 167.7 | 167.7 |
| 168.2 | 168.2 | 168.9 | 168.7 |
| 170.9 | 171.0 | 175.3 | 173.5 |
| 178.1 | 178.9 | 178.1 | 178.2 |
| 179.9 | 180.0 | 179.9 | 180.0 |
| 180.9 | 181.0 | 183.7 | 180.9 |
| 186.2 | 189.0 | 186.6 | 186.3 |
| 196.8 | 198.5 | 199.2 | 196.9 |
| 200.4 | 201.2 | 200.4 | 201.8 |
| 203.5 | 203.5 | 203.6 | 204.4 |
| 206.1 | 206.4 | 208.5 | 207.2 |
| 214.1 | 218.6 | 216.6 | 214.3 |
| 218.7 | 220.3 | 218.7 | 218.7 |
| 220.6 | 221.1 | 223.5 | 220.6 |
| 225.8 | 226.8 | 226.9 | 225.8 |
| 228.8 | 228.8 | 229.3 | 228.9 |
| 235.1 | 235.1 | 235.2 | 235.1 |
| 239.0 | 239.0 | 239.0 | 239.0 |
| 240.6 | 242.5 | 242.6 | 241.5 |
| 242.9 | 244.6 | 244.8 | 243.4 |
| 244.8 | 249.8 | 246.8 | 245.4 |
| 250.0 | 251.3 | 251.5 | 251.7 |
| 260.0 | 260.9 | 261.0 | 260.3 |
| 261.8 | 261.8 | 264.5 | 262.1 |
| 264.9 | 268.4 | 266.6 | 265.4 |
| 276.3 | 276.9 | 276.5 | 276.4 |
| 276.9 | 277.8 | 277.2 | 277.1 |
| 278.3 | 280.0 | 279.8 | 280.0 |
| 286.2 | 290.2 | 286.7 | 286.2 |
| 291.4 | 297.7 | 291.5 | 291.5 |
| 298.1 | 301.9 | 298.2 | 300.8 |
| 304.0 | 304.1 | 304.8 | 304.0 |
| 304.9 | 306.9 | 310.5 | 305.3 |
| 310.6 | 310.7 | 314.0 | 311.3 |
| 314.2 | 314.3 | 315.2 | 315.1 |
| 315.4 | 317.8 | 318.6 | 315.5 |
| 325.5 | 327.0 | 327.0 | 325.9 |
| 327.3 | 333.4 | 333.2 | 327.7 |
| 334.7 | 336.0 | 334.8 | 334.7 |
| 336.0 | 340.2 | 337.7 | 337.2 |
| 343.7 | 343.8 | 344.0 | 343.9 |
| 345.4 | 352.2 | 348.1 | 346.1 |
| 352.9 | 355.2 | 363.3 | 353.3 |
| 363.8 | 363.8 | 363.8 | 363.9 |
| 367.7 | 367.9 | 367.9 | 369.0 |
| 372.0 | 373.1 | 375.0 | 373.0 |
| 377.9 | 378.0 | 378.4 | 378.1 |
| 379.8 | 380.3 | 380.0 | 379.8 |
| 386.0 | 386.9 | 386.6 | 387.7 |
| 388.1 | 392.4 | 390.0 | 390.9 |
| 392.5 | 393.4 | 392.7 | 398.5 |
| 402.1 | 404.0 | 402.2 | 402.1 |
| 407.1 | 407.6 | 407.2 | 408.2 |
| 416.0 | 417.2 | 416.1 | 416.6 |
| 422.0 | 422.4 | 422.0 | 422.5 |
| 426.2 | 426.4 | 426.7 | 428.5 |
| 434.2 | 434.7 | 434.6 | 434.5 |
| 438.3 | 439.3 | 440.9 | 440.8 |
| 453.0 | 453.0 | 454.5 | 453.1 |
| 464.5 | 465.4 | 464.9 | 464.5 |
| 470.1 | 470.5 | 473.1 | 471.1 |
| 474.0 | 475.7 | 481.4 | 474.0 |
| 486.9 | 487.6 | 487.3 | 487.1 |
| 487.7 | 495.1 | 496.2 | 487.8 |
| 507.3 | 510.8 | 507.9 | 508.5 |
| 511.0 | 525.0 | 518.3 | 515.6 |
| 534.7 | 538.4 | 536.8 | 539.0 |
| 573.6 | 574.1 | 574.6 | 588.2 |
| 614.2 | 614.8 | 614.6 | 616.6 |
| 639.4 | 643.1 | 639.5 | 639.7 |
| 649.8 | 651.7 | 650.9 | 653.3 |
| 674.4 | 680.1 | 677.2 | 675.2 |
| 690.2 | 690.3 | 691.2 | 706.4 |
| 715.5 | 719.2 | 716.0 | 733.2 |
| 734.8 | 735.3 | 740.8 | 734.9 |
| 748.2 | 749.1 | 760.4 | 760.6 |
| 760.9 | 761.9 | 767.3 | 761.3 |
| 767.4 | 777.9 | 788.2 | 780.5 |
| 800.3 | 812.4 | 810.2 | 800.4 |
| 814.2 | 830.2 | 814.9 | 818.6 |
| 833.5 | 840.9 | 838.1 | 838.1 |
| 841.1 | 845.0 | 843.7 | 846.3 |
| 846.7 | 849.4 | 846.9 | 853.0 |
| 854.4 | 878.6 | 875.6 | 864.4 |
| 882.1 | 883.8 | 882.8 | 882.1 |
| 885.9 | 889.1 | 887.8 | 890.7 |
| 898.0 | 899.9 | 912.1 | 901.3 |
| 912.2 | 924.8 | 924.4 | 912.5 |
| 925.0 | 925.8 | 926.3 | 925.9 |
| 926.6 | 937.1 | 930.0 | 932.4 |
| 942.9 | 944.9 | 951.2 | 947.6 |
| 953.2 | 954.2 | 955.5 | 963.1 |
| 966.0 | 966.7 | 966.4 | 966.2 |
| 989.5 | 995.5 | 991.9 | 990.2 |

The Lyddane–Sachs–Teller relation checks the bookkeeping: the product of the squared frequencies with the field, over that without it, has to equal ε(0)/ε∞ along q. Along x the product is 3.362, and 15.183/4.517 = 3.362. Along y the product is 3.700, and 16.747/4.526 = 3.700. Along z the product is 2.864, and 12.056/4.209 = 2.864.

Over all directions the highest polar vibration reaches 998 cm⁻¹, against 990 without the field.

#### Error bars

The response was calculated again on the same structure in HSE06, from a mesh of 2×2×2, to see how much rests on the functional. That run printed:

```
  ε∞ (high-frequency dielectric tensor):
        4.262209    -0.023167     0.000243
       -0.023167     4.271658     0.016359
        0.000243     0.016359     3.991855
  Born effective charges Z* (e; rows j = field, columns β = displacement):
    site 0:
        -3.02421    0.92188    0.32472
         1.02165   -1.67720   -0.13186
         0.55709   -0.19131   -1.00150
    site 1:
        -1.82709   -0.59757   -0.90335
        -0.61934   -1.30593   -0.77493
        -0.90291   -0.56878   -1.68217
    site 2:
        -1.39411    0.71436   -0.11282
         0.61953   -4.34363    0.51084
        -0.01943    0.73036   -1.15470
    site 3:
        -1.37214    1.00165   -0.05513
         1.01365   -2.80473   -0.19415
         0.18980   -0.13079   -0.97934
    site 4:
        -2.89712   -0.09772    0.05606
        -0.16396   -1.37233   -0.52003
         0.10796   -0.39887   -2.36304
    site 5:
        -2.07853   -0.68093   -1.38424
        -0.83342   -1.81958   -1.19679
        -1.08507   -1.02582   -2.39305
    site 6:
        -1.17232   -0.59021    0.72330
        -0.42778   -1.69959    1.13110
         0.52734    1.15896   -2.42107
    site 7:
        -0.96566    0.09126    0.23222
         0.21311   -4.34480    1.20910
         0.22984    0.95110   -1.49646
    site 8:
        -1.84588   -0.69567    0.91929
        -0.88450   -1.68822    0.80474
         1.04284    0.85134   -2.32483
    site 9:
        -1.30517   -0.23432   -0.89995
        -0.53175   -1.26183   -1.17286
        -1.01027   -1.15575   -4.41229
    site 10:
        -4.26540   -0.61143   -1.18937
        -0.23107   -1.16063   -0.19932
        -0.83406   -0.40921   -1.60744
    site 11:
        -1.08891   -0.18754    0.28120
        -0.15485   -2.12794    1.45681
         0.38858    1.24294   -2.60734
    site 12:
        -1.61483    0.30637    0.42793
         0.49025   -3.38172   -0.14636
         0.24810   -0.03455   -1.87566
    site 13:
        -1.62282    1.16869    0.02100
         1.08864   -3.98693   -0.16077
        -0.00702   -0.12387   -1.09194
    site 14:
        -0.89537   -0.24304    0.05090
        -0.14304   -3.29121    0.60371
         0.14201    0.91480   -1.10669
    site 15:
        -2.03431    0.10105    0.24773
         0.15583   -1.22430   -0.83084
         0.14435   -0.71027   -3.58484
    site 16:
        -0.93486    0.44389    0.08704
         0.41864   -4.12280   -0.63458
         0.07277   -0.46459   -0.81938
    site 17:
        -3.10746   -0.68628    0.16727
        -0.78554   -0.76849   -0.11965
        -0.12277   -0.16441   -0.83627
    site 18:
        -4.66119    0.28078    0.41935
         0.10057   -0.91556   -0.18213
         0.02909   -0.04471   -0.91660
    site 19:
        -2.99078   -0.22442   -0.80838
        -0.41536   -1.47952   -0.67765
        -0.40750   -0.69947   -2.66325
    site 20:
        -3.10347   -0.21869   -1.08254
        -0.24143   -0.95893   -0.20490
        -1.03208   -0.13539   -1.72316
    site 21:
        -1.47540   -0.27769    0.80909
        -0.20946   -3.39203    0.98051
         0.55556    0.61036   -2.42042
    site 22:
        -1.25103    0.92789    0.12485
         0.57180   -2.97504   -0.25315
         0.13379   -0.39659   -0.78231
    site 23:
        -1.94494   -0.79481   -0.72103
        -0.56887   -1.76197   -0.80885
        -1.07725   -1.12761   -2.87512
    site 24:
        -4.63091    0.62585    0.34730
         0.65598   -1.47118   -0.04798
         0.24595   -0.11324   -0.92969
    site 25:
        -1.11512   -0.13790    0.20957
        -0.20990   -2.28574    1.54789
         0.43042    1.55132   -3.27926
    site 26:
        -1.86673    0.37046    1.08776
         0.40259   -1.95218   -0.14707
         1.10244   -0.28355   -3.02822
    site 27:
        -4.39685   -0.16904   -0.18003
        -0.19364   -1.04298    0.05612
        -0.30573   -0.11157   -1.12179
    site 28:
         2.67681   -0.19606   -0.05604
        -0.20023    3.11556    0.30138
        -0.06039    0.08168    2.91857
    site 29:
         2.97982    0.02621   -0.08008
        -0.11456    2.86576    0.17330
        -0.10601    0.05101    3.39494
    site 30:
         3.22219    0.24297    0.08153
         0.30453    2.78625   -0.09732
         0.18235   -0.01426    3.14086
    site 31:
         6.87543    0.72364    0.56829
        -0.34313    5.74311    0.50467
         0.01173   -0.58703    4.98040
    site 32:
         5.95844   -0.55981   -0.48992
        -0.00034    7.24462    0.03250
         0.28663    0.53857    5.17793
    site 33:
         6.09356    0.00534   -0.12803
         0.11736    6.37663   -0.00473
         0.05554   -0.42045    5.05992
    site 34:
         4.17543    0.01870    0.15978
         0.24773    4.52617    0.13326
         0.12191    0.20679    5.53663
    site 35:
         4.78961    0.12618    0.11230
        -0.35894    5.79225    0.29030
        -0.47511    0.32717    5.40975
    site 36:
         6.40694   -0.19698    0.03255
         0.34546    6.84525   -0.26820
         0.76772   -0.06015    3.97921
    site 37:
         6.61779   -0.26594   -0.09050
         0.22609    4.94509   -0.83799
        -0.32532    0.31694    4.54353
    site 38:
         5.31601   -0.45695    0.54272
         0.04878    5.29311    0.02957
         0.44387    0.15110    5.09347
    site 39:
         5.77058    0.02582    0.14767
        -0.41107    5.08319   -0.15368
        -0.24675   -0.31222    4.26264
  Z* charge neutrality: 2.393e-1 e pre-enforcement
  solved inside a basis spanned on kpoints, on 4×4×4 k-points, taken by the longest dipole's decay: ε∞ is read to err by 3.5e-2, Z* by 1.5e-1 e
```

Its mean ε∞ is 4.1752, and its Born charges differ from the first run's by at most 0.167 e. Our DFT code puts this run's own error in ε∞ at 0.035.

The mean of ε∞ is 4.42 ± 0.02. Worked out again, it changes by 0.013 with ε∞ raised by the program's estimate of its error. With the field's response in HSE06 instead it is 4.18, which the error bar leaves out.

The mean static permittivity is 14.66 ± 0.14. Worked out again, it changes by 0.039 with every frequency raised by 0.08%, as the tests moved the first frozen mode, with its noise added in quadrature; by 0.128 with the Born charges raised by the program's estimate of their error; by 0.013 with ε∞ raised by the program's estimate of its error. In quadrature those give 0.134. With the field's response in HSE06 instead it is 14.49, which the error bar leaves out.

The error bars are numerical, and rounded up. They leave out the functional's own error, which is usually the larger, and all effects of temperature.

### Ordering F1-2 (P1)

#### The electrons' response

A steady field polarises the electrons while the nuclei stay where they are. Density-functional perturbation theory gives that response, local fields included, here in r²SCAN in our DFT code, starting from a mesh of 3×3×2 k-points. The cell is the one that was relaxed for the vibrations, in r²SCAN+rVV10, and the axes are its Cartesian ones. The gap in this run is 2.59 eV.

It returned the following, as our script lays it out, with the sites numbered from 0 in the order O1, O2, O3, O4, O5, O6, O7, O8, O9, O10, O11, O12, O13, O14, O15, O16, O17, O18, O19, O20, O21, O22, O23, O24, O25, O26, O27, O28, Sr1, Sr2, Sr3, Mo1, Mo2, Mo3, Mo4, Mo5, Mo6, Mo7, Sn1, Sn2.

```
  ε∞ (high-frequency dielectric tensor):
        4.719025     0.002715     0.026749
        0.002715     4.588950     0.084192
        0.026749     0.084192     4.369586
  Born effective charges Z* (e; rows j = field, columns β = displacement):
    site 0:
         -2.682969    -0.458362    -0.285730
         -0.633303    -1.144654    -0.133563
         -0.478311    -0.194714    -0.956441
    site 1:
         -2.559096    -0.283049    -0.736963
         -0.356380    -1.377691    -0.479381
         -0.910054    -0.292713    -2.792053
    site 2:
         -1.644642    -1.251910     0.037190
         -0.862231    -3.871995    -0.228643
          0.029973    -0.035850    -0.745614
    site 3:
         -0.740004     0.320579     0.054979
          0.253366    -2.987006     0.168105
          0.035092     0.133524    -0.767990
    site 4:
         -4.722934     0.495740     0.989267
          0.471569    -0.933319    -0.617604
          0.653535    -0.436225    -1.916149
    site 5:
         -2.537857     0.725149     1.504973
          0.740804    -1.604390    -1.074724
          1.093172    -0.921409    -2.275020
    site 6:
         -1.220929     0.630930    -0.674225
          0.305794    -2.155527     1.179356
         -0.383712     1.300912    -2.332803
    site 7:
         -0.991233    -0.173237    -0.207316
         -0.125247    -4.106179     1.193692
         -0.231523     0.814794    -1.438652
    site 8:
         -1.713584     0.846202    -0.888794
          0.731988    -1.557722     0.680833
         -0.964345     0.923039    -2.029519
    site 9:
         -1.532899     0.369820     1.149215
          0.504211    -1.430254    -1.154415
          1.223552    -0.999809    -4.516030
    site 10:
         -3.654052     0.190278     0.682996
          0.080966    -1.600659    -0.189987
          0.468098    -0.383539    -1.699912
    site 11:
         -1.275162     0.789688    -0.654313
          0.570362    -2.376393     1.393089
         -0.608119     1.129137    -2.386703
    site 12:
         -1.565487    -0.290337    -0.541888
         -0.255375    -3.064625     0.257567
         -0.490630     0.259586    -2.639376
    site 13:
         -1.375268    -0.755641     0.012211
         -0.805459    -4.223648    -0.285439
          0.054049    -0.326256    -1.084057
    site 14:
         -0.740193    -0.075317     0.113632
         -0.256352    -3.199939     0.571982
          0.053838     0.743865    -1.031138
    site 15:
         -2.033262    -0.250870    -0.174478
         -0.271190    -1.127060    -0.693360
         -0.258420    -0.546301    -3.514529
    site 16:
         -1.098072    -0.860539    -0.082704
         -0.707562    -3.758466    -0.292927
         -0.130773    -0.137818    -0.734409
    site 17:
         -2.734923    -0.599477    -0.070330
         -0.611206    -1.380985    -0.022545
         -0.178278     0.041286    -1.109721
    site 18:
         -4.318444     0.202670     0.730054
          0.591182    -1.125403    -0.479665
          0.969999    -0.225606    -1.783886
    site 19:
         -3.874475     0.205258     0.846598
          0.397190    -1.552085    -0.202536
          0.459972    -0.441728    -1.874193
    site 20:
         -3.168005     0.262835     0.763511
          0.256342    -0.987583    -0.284760
          0.948364    -0.294005    -1.609452
    site 21:
         -1.535847     0.005290    -0.792946
         -0.185690    -3.663784    -0.141454
         -0.497672    -0.161085    -2.216139
    site 22:
         -1.252255    -0.666883    -0.063253
         -0.405837    -2.752482    -0.472063
         -0.156183    -0.798070    -1.048894
    site 23:
         -1.727644     0.588100     0.776787
          0.704869    -1.627098    -0.760027
          0.974299    -0.782690    -2.908666
    site 24:
         -4.777267    -0.514539    -0.244151
         -0.584235    -1.110344    -0.239741
         -0.047721    -0.192238    -0.892738
    site 25:
         -1.269856     0.631579    -0.705784
          0.467785    -1.837080     1.414840
         -0.619624     1.041764    -2.498566
    site 26:
         -1.663978    -0.390072    -1.034376
         -0.404593    -2.047195    -0.507997
         -1.135950    -0.490651    -3.668031
    site 27:
         -4.464773     0.343772     0.266460
          0.380015    -1.192930    -0.070301
          0.415403    -0.249609    -1.535334
    site 28:
          2.685049     0.251174     0.030946
          0.126442     2.966594     0.167894
          0.015762    -0.110190     3.048826
    site 29:
          2.761480    -0.171878     0.258681
          0.105759     2.849470    -0.009091
          0.136484     0.003085     3.293679
    site 30:
          3.021059    -0.119737     0.108812
         -0.242848     2.924312     0.014805
          0.068080     0.087345     3.437976
    site 31:
          7.161467    -0.459033    -0.038852
          0.194651     5.310875     0.613337
         -0.050391    -0.778867     5.201941
    site 32:
          6.359539     0.829316     0.262619
         -0.101102     6.622372    -0.056547
         -0.465682     0.276912     4.784212
    site 33:
          6.129257    -0.147187     0.173278
          0.144531     5.732522     0.811075
         -0.154106     0.253204     4.861086
    site 34:
          4.829631    -0.245574    -0.483074
          0.045867     4.876885     0.537132
          0.139686     0.481251     5.885272
    site 35:
          4.843580    -0.484702    -0.843026
          0.153881     5.614436     0.490399
          0.342072     0.281225     4.866875
    site 36:
          7.831200    -0.402201    -0.357784
          0.292570     5.937720    -0.101416
          0.024576    -0.299274     4.814501
    site 37:
          7.093695    -0.195885    -0.236202
         -0.255893     5.467039    -0.654066
          0.365363     1.001512     4.884087
    site 38:
          5.260517     0.419083    -0.215580
         -0.292093     5.589469    -0.199257
         -0.500084     0.014388     5.101097
    site 39:
          4.898634     0.688968     0.569559
         -0.163546     5.904802    -0.142597
         -0.209794     0.311816     3.826464
  Z* charge neutrality: 0.01703570 e pre-enforcement
  ε∞ is read to err by 0.016931, Z* by 0.025220 e
```

This build chooses its own k-points for the field. Its relative estimates, times the values, put the error of ε∞ at 0.0169 and that of the charges at 0.0252 e.

The principal values of the electronic permittivity ε∞ are 4.339, 4.616 and 4.722, with a mean of 4.559. Their square roots, 2.083, 2.149 and 2.173, are the refractive indices well below the gap and above the vibrations.

#### Born charges

A Born charge Z*(αβ) is the dipole along α that appears for each Å that the atom moves along β, which is also the force along β in a field along α. The charges have to sum to zero over the cell. Our DFT code's raw ones missed that by 0.017 e, which it took off itself. The printed tensors come to the following in e, for one atom of each site:

| Site | Atoms | Mean | Principal values of the symmetric part |
| --- | --- | --- | --- |
| O1 | 1 | -1.595 | -2.94 -0.98 -0.86 |
| O2 | 1 | -2.243 | -3.62 -1.84 -1.27 |
| O3 | 1 | -2.087 | -4.30 -1.24 -0.73 |
| O4 | 1 | -1.498 | -3.03 -0.80 -0.66 |
| O5 | 1 | -2.524 | -5.04 -1.84 -0.70 |
| O6 | 1 | -2.139 | -4.27 -1.30 -0.85 |
| O7 | 1 | -1.903 | -3.69 -1.03 -0.99 |
| O8 | 1 | -2.179 | -4.44 -1.31 -0.78 |
| O9 | 1 | -1.767 | -3.47 -0.99 -0.84 |
| O10 | 1 | -2.493 | -5.28 -1.16 -1.04 |
| O11 | 1 | -2.318 | -3.83 -1.80 -1.32 |
| O12 | 1 | -2.013 | -3.96 -1.13 -0.95 |
| O13 | 1 | -2.423 | -3.19 -2.79 -1.29 |
| O14 | 1 | -2.228 | -4.45 -1.24 -1.00 |
| O15 | 1 | -1.657 | -3.40 -0.86 -0.72 |
| O16 | 1 | -2.225 | -3.71 -2.03 -0.94 |
| O17 | 1 | -1.864 | -3.99 -0.90 -0.71 |
| O18 | 1 | -1.742 | -2.97 -1.18 -1.07 |
| O19 | 1 | -2.409 | -4.64 -1.61 -0.97 |
| O20 | 1 | -2.434 | -4.13 -1.83 -1.35 |
| O21 | 1 | -1.922 | -3.59 -1.30 -0.87 |
| O22 | 1 | -2.472 | -3.69 -2.58 -1.15 |
| O23 | 1 | -1.685 | -3.12 -1.11 -0.82 |
| O24 | 1 | -2.088 | -3.82 -1.42 -1.03 |
| O25 | 1 | -2.260 | -4.87 -1.16 -0.75 |
| O26 | 1 | -1.869 | -3.74 -0.98 -0.88 |
| O27 | 1 | -2.460 | -4.31 -1.91 -1.15 |
| O28 | 1 | -2.398 | -4.55 -1.53 -1.11 |
| Sr1 | 1 | 2.900 | 2.59 3.02 3.09 |
| Sr2 | 1 | 2.968 | 2.69 2.85 3.36 |
| Sr3 | 1 | 3.128 | 2.77 3.16 3.46 |
| Mo1 | 1 | 5.891 | 5.15 5.35 7.17 |
| Mo2 | 1 | 5.922 | 4.77 6.12 6.88 |
| Mo3 | 1 | 5.574 | 4.61 5.98 6.13 |
| Mo4 | 1 | 5.197 | 4.66 4.80 6.13 |
| Mo5 | 1 | 5.108 | 4.58 4.91 5.84 |
| Mo6 | 1 | 6.194 | 4.77 5.97 7.84 |
| Mo7 | 1 | 5.815 | 4.83 5.49 7.13 |
| Sn1 | 1 | 5.317 | 4.81 5.46 5.68 |
| Sn2 | 1 | 4.877 | 3.80 4.86 5.98 |

The mean Born charges are -2.10 on O (nominally -2), +3.00 on Sr (nominally +2), +5.67 on Mo (nominally +6) and +5.10 on Sn (nominally +4). A Born charge differs from the ion's own charge because electrons shift along the bonds as their lengths change. The nominal charges are only those assumed for the formula, and needn't be the ions' own.

#### The lattice's part

In a slow field the ions move too, along the modes that were calculated for the vibrations at Γ. A mode with the mass-weighted eigenvector e has the dipole p(α) = Σ Z*(αβ) e(β)/√m, summed over the atoms, and adds 4π(e²/4πε₀) p(α) p(β)/(V ω²) to the permittivity, where e²/4πε₀ = 14.400 eV Å.

For the mode that adds most, at 257 cm⁻¹ (A), |p|² is 1.75777 e²/amu, ω² is 0.24245 eV/Å²/amu and V is 508.02 Å³. So it adds 4π × 14.400 × 1.75777/(508.02 × 0.24245) = 2.582 to the trace, or 0.861 to the mean. All the real modes that carry a dipole follow.

| cm⁻¹ | Symmetry | Dipole p (e/√amu) | Δε xx | yy | zz | yz | xz | xy | Mean |
| --- | --- | --- | --- | --- | --- | --- | --- | --- | --- |
| 58.3 | A | -0.0594 -0.0864 -0.0218 | 0.101 | 0.213 | 0.014 | 0.054 | 0.037 | 0.146 | 0.109 |
| 68.8 | A | -0.0479 0.1351 -0.0806 | 0.047 | 0.374 | 0.133 | -0.223 | 0.079 | -0.133 | 0.185 |
| 72.8 | A | 0.1586 -0.0943 -0.0526 | 0.460 | 0.163 | 0.051 | 0.091 | -0.153 | -0.273 | 0.224 |
| 77.6 | A | -0.0632 -0.0133 0.1058 | 0.064 | 0.003 | 0.180 | -0.023 | -0.108 | 0.014 | 0.082 |
| 84.9 | A | 0.0101 0.1070 0.0169 | 0.001 | 0.154 | 0.004 | 0.024 | 0.002 | 0.015 | 0.053 |
| 87.1 | A | -0.1243 0.0204 0.0627 | 0.197 | 0.005 | 0.050 | 0.016 | -0.099 | -0.032 | 0.084 |
| 92.6 | A | 0.0669 -0.1077 0.0680 | 0.051 | 0.131 | 0.052 | -0.083 | 0.051 | -0.081 | 0.078 |
| 96.0 | A | -0.0627 0.0891 0.0862 | 0.041 | 0.083 | 0.078 | 0.081 | -0.057 | -0.059 | 0.068 |
| 101.5 | A | -0.0134 0.0458 0.1008 | 0.002 | 0.020 | 0.096 | 0.043 | -0.013 | -0.006 | 0.039 |
| 105.1 | A | 0.0674 -0.0536 -0.0048 | 0.040 | 0.025 | 0.000 | 0.002 | -0.003 | -0.032 | 0.022 |
| 107.9 | A | 0.1653 -0.1433 0.0986 | 0.227 | 0.171 | 0.081 | -0.117 | 0.136 | -0.197 | 0.160 |
| 111.8 | A | 0.1774 0.0032 -0.0165 | 0.244 | 0.000 | 0.002 | 0.000 | -0.023 | 0.004 | 0.082 |
| 114.6 | A | 0.2692 -0.0801 0.0467 | 0.535 | 0.047 | 0.016 | -0.028 | 0.093 | -0.159 | 0.200 |
| 118.3 | A | -0.1072 -0.3197 -0.1022 | 0.079 | 0.707 | 0.072 | 0.226 | 0.076 | 0.237 | 0.286 |
| 128.0 | A | 0.0097 -0.0399 0.3232 | 0.001 | 0.009 | 0.618 | -0.076 | 0.018 | -0.002 | 0.209 |
| 133.3 | A | -0.3225 -0.1900 0.1914 | 0.567 | 0.197 | 0.200 | -0.198 | -0.336 | 0.334 | 0.321 |
| 136.3 | A | 0.1065 0.1050 0.1215 | 0.059 | 0.057 | 0.077 | 0.066 | 0.067 | 0.058 | 0.064 |
| 139.8 | A | 0.1160 0.1410 -0.0215 | 0.067 | 0.099 | 0.002 | -0.015 | -0.012 | 0.081 | 0.056 |
| 143.6 | A | 0.4051 -0.3055 -0.4032 | 0.770 | 0.438 | 0.763 | 0.578 | -0.767 | -0.581 | 0.657 |
| 151.2 | A | 0.0821 -0.0586 0.2101 | 0.029 | 0.015 | 0.187 | -0.052 | 0.073 | -0.020 | 0.077 |
| 153.6 | A | 0.0109 -0.0598 -0.2939 | 0.000 | 0.015 | 0.355 | 0.072 | -0.013 | -0.003 | 0.123 |
| 160.4 | A | -0.2462 -0.2014 0.2356 | 0.228 | 0.153 | 0.209 | -0.179 | -0.218 | 0.187 | 0.197 |
| 165.2 | A | 0.1492 -0.1872 -0.0482 | 0.079 | 0.124 | 0.008 | 0.032 | -0.025 | -0.099 | 0.071 |
| 168.0 | A | 0.0860 0.0585 -0.3267 | 0.025 | 0.012 | 0.366 | -0.066 | -0.096 | 0.017 | 0.134 |
| 173.2 | A | -0.1000 0.0250 0.0665 | 0.032 | 0.002 | 0.014 | 0.005 | -0.021 | -0.008 | 0.016 |
| 174.7 | A | -0.3996 -0.0838 0.0685 | 0.507 | 0.022 | 0.015 | -0.018 | -0.087 | 0.106 | 0.181 |
| 176.1 | A | -0.0339 0.2069 0.2781 | 0.004 | 0.134 | 0.242 | 0.180 | -0.029 | -0.022 | 0.126 |
| 180.6 | A | -0.0677 -0.3483 0.1877 | 0.014 | 0.360 | 0.105 | -0.194 | -0.038 | 0.070 | 0.159 |
| 186.3 | A | -0.2979 -0.2552 0.0724 | 0.248 | 0.182 | 0.015 | -0.052 | -0.060 | 0.212 | 0.148 |
| 187.1 | A | 0.4527 0.1333 0.0591 | 0.567 | 0.049 | 0.010 | 0.022 | 0.074 | 0.167 | 0.209 |
| 196.2 | A | 0.1362 -0.2089 -0.0654 | 0.047 | 0.110 | 0.011 | 0.034 | -0.022 | -0.072 | 0.056 |
| 199.5 | A | 0.0844 -0.1406 -0.2233 | 0.017 | 0.048 | 0.121 | 0.076 | -0.046 | -0.029 | 0.062 |
| 204.7 | A | -0.2971 0.2687 -0.0046 | 0.204 | 0.167 | 0.000 | -0.003 | 0.003 | -0.185 | 0.124 |
| 209.0 | A | -0.1044 -0.3598 0.1307 | 0.024 | 0.287 | 0.038 | -0.104 | -0.030 | 0.083 | 0.116 |
| 211.9 | A | -0.1976 0.3406 0.1825 | 0.084 | 0.250 | 0.072 | 0.134 | -0.078 | -0.145 | 0.135 |
| 217.6 | A | -0.4879 -0.5597 -0.1023 | 0.487 | 0.641 | 0.021 | 0.117 | 0.102 | 0.559 | 0.383 |
| 222.8 | A | 0.0281 0.2448 0.1549 | 0.002 | 0.117 | 0.047 | 0.074 | 0.008 | 0.013 | 0.055 |
| 226.1 | A | -0.2079 0.2499 -0.0149 | 0.082 | 0.118 | 0.000 | -0.007 | 0.006 | -0.098 | 0.067 |
| 234.1 | A | 0.0768 0.1084 0.0532 | 0.010 | 0.021 | 0.005 | 0.010 | 0.007 | 0.015 | 0.012 |
| 237.3 | A | 0.0823 0.0014 0.0778 | 0.012 | 0.000 | 0.010 | 0.000 | 0.011 | 0.000 | 0.007 |
| 240.1 | A | -0.0009 -0.0137 -0.0598 | 0.000 | 0.000 | 0.006 | 0.001 | 0.000 | 0.000 | 0.002 |
| 242.2 | A | -0.4104 -0.0841 0.1230 | 0.278 | 0.012 | 0.025 | -0.017 | -0.083 | 0.057 | 0.105 |
| 247.4 | A | 0.1436 -0.3897 0.0244 | 0.033 | 0.240 | 0.001 | -0.015 | 0.006 | -0.089 | 0.091 |
| 252.2 | A | 0.5755 -0.1312 0.1006 | 0.504 | 0.026 | 0.015 | -0.020 | 0.088 | -0.115 | 0.182 |
| 256.8 | A | -1.2626 0.4042 -0.0157 | 2.342 | 0.240 | 0.000 | -0.009 | 0.029 | -0.750 | 0.861 |
| 257.6 | A | 0.3494 0.2155 -0.2040 | 0.178 | 0.068 | 0.061 | -0.064 | -0.104 | 0.110 | 0.102 |
| 262.7 | A | -0.2520 0.4329 0.0479 | 0.089 | 0.263 | 0.003 | 0.029 | -0.017 | -0.153 | 0.118 |
| 266.3 | A | -0.5155 -0.1076 0.1938 | 0.363 | 0.016 | 0.051 | -0.028 | -0.136 | 0.076 | 0.143 |
| 272.0 | A | 0.6534 0.4268 -0.1196 | 0.559 | 0.238 | 0.019 | -0.067 | -0.102 | 0.365 | 0.272 |
| 277.0 | A | 0.1589 -0.0711 0.0075 | 0.032 | 0.006 | 0.000 | -0.001 | 0.002 | -0.014 | 0.013 |
| 285.7 | A | 0.2545 -0.4727 -0.1055 | 0.077 | 0.265 | 0.013 | 0.059 | -0.032 | -0.143 | 0.118 |
| 286.0 | A | 0.1012 0.0907 0.0228 | 0.012 | 0.010 | 0.001 | 0.002 | 0.003 | 0.011 | 0.007 |
| 293.8 | A | 0.0656 0.4340 -0.0990 | 0.005 | 0.211 | 0.011 | -0.048 | -0.007 | 0.032 | 0.076 |
| 295.5 | A | -0.2561 -0.0321 0.0249 | 0.073 | 0.001 | 0.001 | -0.001 | -0.007 | 0.009 | 0.025 |
| 299.9 | A | -0.3460 0.0763 0.2121 | 0.129 | 0.006 | 0.048 | 0.017 | -0.079 | -0.028 | 0.061 |
| 306.4 | A | -0.3062 0.2166 0.2995 | 0.097 | 0.048 | 0.093 | 0.067 | -0.095 | -0.068 | 0.079 |
| 309.4 | A | 0.0969 0.1477 -0.0870 | 0.009 | 0.022 | 0.008 | -0.013 | -0.009 | 0.014 | 0.013 |
| 322.4 | A | -0.2291 -0.1596 -0.0307 | 0.049 | 0.024 | 0.001 | 0.005 | 0.007 | 0.034 | 0.025 |
| 323.9 | A | 0.1744 -0.2756 -0.2620 | 0.028 | 0.070 | 0.063 | 0.067 | -0.042 | -0.044 | 0.054 |
| 330.3 | A | 0.0568 0.8630 -0.1394 | 0.003 | 0.661 | 0.017 | -0.107 | -0.007 | 0.044 | 0.227 |
| 333.5 | A | -0.1197 0.0390 -0.4548 | 0.012 | 0.001 | 0.180 | -0.015 | 0.047 | -0.004 | 0.065 |
| 337.5 | A | -0.2034 0.1152 0.3379 | 0.035 | 0.011 | 0.097 | 0.033 | -0.058 | -0.020 | 0.048 |
| 342.3 | A | -0.1087 -0.0061 -0.1382 | 0.010 | 0.000 | 0.016 | 0.001 | 0.012 | 0.001 | 0.009 |
| 344.9 | A | 0.1137 0.0888 -0.0607 | 0.011 | 0.006 | 0.003 | -0.004 | -0.006 | 0.008 | 0.007 |
| 351.1 | A | -0.1730 -0.2719 -0.1744 | 0.024 | 0.058 | 0.024 | 0.037 | 0.024 | 0.037 | 0.035 |
| 356.3 | A | 0.0291 0.2621 -0.1952 | 0.001 | 0.052 | 0.029 | -0.039 | -0.004 | 0.006 | 0.027 |
| 370.0 | A | 0.0575 0.3312 0.4297 | 0.002 | 0.078 | 0.131 | 0.101 | 0.017 | 0.013 | 0.070 |
| 373.5 | A | -0.2281 -0.1003 -0.1933 | 0.036 | 0.007 | 0.026 | 0.013 | 0.031 | 0.016 | 0.023 |
| 375.3 | A | 0.0484 0.0962 0.1055 | 0.002 | 0.006 | 0.008 | 0.007 | 0.004 | 0.003 | 0.005 |
| 381.3 | A | -0.2850 -0.0082 -0.6800 | 0.054 | 0.000 | 0.308 | 0.004 | 0.129 | 0.002 | 0.121 |
| 384.3 | A | -0.0119 -0.1874 0.3517 | 0.000 | 0.023 | 0.081 | -0.043 | -0.003 | 0.001 | 0.035 |
| 386.3 | A | 0.2682 -0.0101 0.0408 | 0.047 | 0.000 | 0.001 | 0.000 | 0.007 | -0.002 | 0.016 |
| 395.6 | A | -0.3146 -0.0902 -0.1986 | 0.061 | 0.005 | 0.024 | 0.011 | 0.039 | 0.018 | 0.030 |
| 404.2 | A | -0.0940 0.0029 -0.3537 | 0.005 | 0.000 | 0.074 | -0.001 | 0.020 | 0.000 | 0.026 |
| 408.9 | A | -0.0156 0.0803 0.2982 | 0.000 | 0.004 | 0.052 | 0.014 | -0.003 | -0.001 | 0.018 |
| 415.0 | A | 0.0075 0.4806 0.4067 | 0.000 | 0.130 | 0.093 | 0.110 | 0.002 | 0.002 | 0.074 |
| 417.8 | A | 0.2093 -0.3152 -0.0885 | 0.024 | 0.055 | 0.004 | 0.015 | -0.010 | -0.037 | 0.028 |
| 422.9 | A | -0.1780 -0.0231 -0.2932 | 0.017 | 0.000 | 0.047 | 0.004 | 0.028 | 0.002 | 0.021 |
| 427.5 | A | -0.3281 0.4006 0.0169 | 0.057 | 0.085 | 0.000 | 0.004 | -0.003 | -0.070 | 0.047 |
| 439.7 | A | -0.4122 -0.2774 0.3942 | 0.085 | 0.039 | 0.078 | -0.055 | -0.081 | 0.057 | 0.067 |
| 442.8 | A | -0.4675 0.0995 -0.4306 | 0.108 | 0.005 | 0.092 | -0.021 | 0.099 | -0.023 | 0.068 |
| 448.3 | A | -0.0916 -0.2358 -0.3628 | 0.004 | 0.027 | 0.063 | 0.041 | 0.016 | 0.010 | 0.031 |
| 450.7 | A | 0.0264 -0.0231 0.2073 | 0.000 | 0.000 | 0.020 | -0.002 | 0.003 | 0.000 | 0.007 |
| 478.5 | A | -0.0296 0.2179 -0.3367 | 0.000 | 0.020 | 0.048 | -0.031 | 0.004 | -0.003 | 0.023 |
| 484.1 | A | -1.1538 0.0452 -0.1074 | 0.550 | 0.001 | 0.005 | -0.002 | 0.051 | -0.022 | 0.185 |
| 486.7 | A | -0.1895 -0.4724 -0.0645 | 0.015 | 0.091 | 0.002 | 0.012 | 0.005 | 0.037 | 0.036 |
| 501.7 | A | 0.1335 0.4070 0.2039 | 0.007 | 0.064 | 0.016 | 0.032 | 0.010 | 0.021 | 0.029 |
| 509.8 | A | -0.4368 0.1673 0.0264 | 0.071 | 0.010 | 0.000 | 0.002 | -0.004 | -0.027 | 0.027 |
| 513.7 | A | -0.7119 0.1154 -0.0239 | 0.186 | 0.005 | 0.000 | -0.001 | 0.006 | -0.030 | 0.064 |
| 532.5 | A | -0.0955 -0.5249 -1.1962 | 0.003 | 0.094 | 0.489 | 0.215 | 0.039 | 0.017 | 0.195 |
| 544.0 | A | -0.1453 -0.6391 0.1976 | 0.007 | 0.134 | 0.013 | -0.041 | -0.009 | 0.030 | 0.051 |
| 590.7 | A | -0.4176 0.2551 0.2767 | 0.048 | 0.018 | 0.021 | 0.020 | -0.032 | -0.030 | 0.029 |
| 622.4 | A | -0.0221 0.0967 0.6636 | 0.000 | 0.002 | 0.110 | 0.016 | -0.004 | -0.001 | 0.038 |
| 624.7 | A | 0.2596 -0.3852 -0.9585 | 0.017 | 0.037 | 0.228 | 0.092 | -0.062 | -0.025 | 0.094 |
| 655.9 | A | 1.8445 0.0944 -0.3180 | 0.766 | 0.002 | 0.023 | -0.007 | -0.132 | 0.039 | 0.264 |
| 675.0 | A | -0.1520 -0.2137 0.4335 | 0.005 | 0.010 | 0.040 | -0.020 | -0.014 | 0.007 | 0.018 |
| 713.0 | A | -0.2485 0.7683 0.0723 | 0.012 | 0.112 | 0.001 | 0.011 | -0.003 | -0.036 | 0.042 |
| 726.7 | A | -0.4725 0.5013 1.1804 | 0.041 | 0.046 | 0.256 | 0.109 | -0.102 | -0.043 | 0.114 |
| 741.8 | A | -0.4758 -1.1738 0.2567 | 0.040 | 0.243 | 0.012 | -0.053 | -0.022 | 0.098 | 0.098 |
| 751.2 | A | -1.1025 -0.0339 -1.0143 | 0.209 | 0.000 | 0.177 | 0.006 | 0.192 | 0.006 | 0.128 |
| 757.7 | A | -0.1123 1.1147 0.5118 | 0.002 | 0.210 | 0.044 | 0.096 | -0.010 | -0.021 | 0.085 |
| 794.3 | A | -1.0265 0.2584 0.0695 | 0.162 | 0.010 | 0.001 | 0.003 | -0.011 | -0.041 | 0.058 |
| 803.3 | A | -0.0974 -1.3429 0.8987 | 0.001 | 0.271 | 0.121 | -0.181 | -0.013 | 0.020 | 0.131 |
| 824.0 | A | 0.3588 0.2849 0.5218 | 0.018 | 0.012 | 0.039 | 0.021 | 0.027 | 0.015 | 0.023 |
| 831.6 | A | 0.0988 0.4635 -0.2921 | 0.001 | 0.030 | 0.012 | -0.019 | -0.004 | 0.006 | 0.014 |
| 851.8 | A | 0.9229 0.2310 0.2631 | 0.114 | 0.007 | 0.009 | 0.008 | 0.032 | 0.028 | 0.043 |
| 856.6 | A | -0.7793 0.7806 0.2533 | 0.080 | 0.080 | 0.008 | 0.026 | -0.026 | -0.080 | 0.056 |
| 874.9 | A | 0.1477 1.0723 -0.5320 | 0.003 | 0.145 | 0.036 | -0.072 | -0.010 | 0.020 | 0.061 |
| 880.2 | A | 0.0749 -0.2660 -0.1996 | 0.001 | 0.009 | 0.005 | 0.007 | -0.002 | -0.002 | 0.005 |
| 891.3 | A | -0.4744 -0.5043 -0.3065 | 0.027 | 0.031 | 0.011 | 0.019 | 0.018 | 0.029 | 0.023 |
| 893.8 | A | -0.1605 -0.2008 0.2763 | 0.003 | 0.005 | 0.009 | -0.007 | -0.005 | 0.004 | 0.006 |
| 895.7 | A | -0.1634 0.2483 -0.2841 | 0.003 | 0.007 | 0.010 | -0.009 | 0.006 | -0.005 | 0.007 |
| 932.4 | A | -0.0510 0.0054 -0.5830 | 0.000 | 0.000 | 0.038 | 0.000 | 0.003 | 0.000 | 0.013 |
| 943.9 | A | 0.0085 -0.0978 0.1338 | 0.000 | 0.001 | 0.002 | -0.001 | 0.000 | 0.000 | 0.001 |
| 959.4 | A | -0.1240 -0.1513 0.2703 | 0.002 | 0.002 | 0.008 | -0.004 | -0.004 | 0.002 | 0.004 |
| 967.6 | A | 0.0576 -0.3100 0.1727 | 0.000 | 0.010 | 0.003 | -0.006 | 0.001 | -0.002 | 0.004 |
| 1015.6 | A | -0.1797 0.5488 -0.1097 | 0.003 | 0.028 | 0.001 | -0.006 | 0.002 | -0.009 | 0.011 |

With ε∞, the static permittivity is:

```
18.826  -0.544  -1.814
-0.544  15.082   0.890
-1.814   0.890  12.394
```

Its principal values are 11.76, 15.11 and 19.43, with a mean of 15.43, of which the lattice gives 70%. It is the value at fixed cell shape, harmonic and at 0 K.

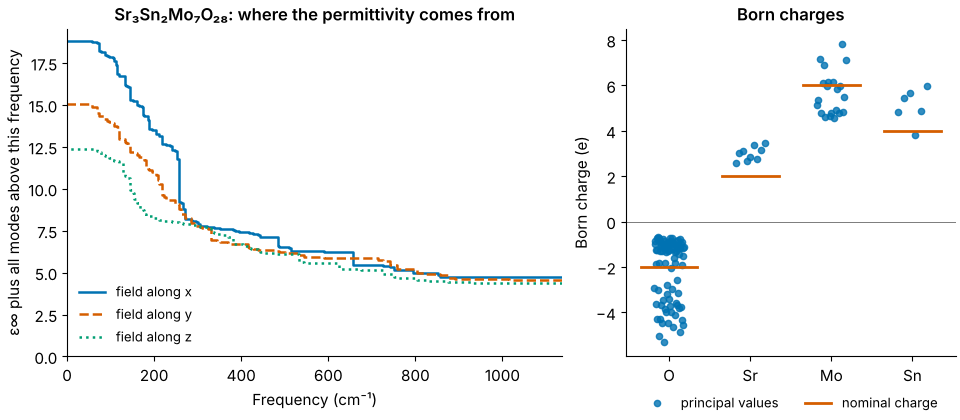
Left: the diagonal entries of the permittivity of ordering F1-2 (P1), as ε∞ plus what each real polar mode adds, summed from the highest mode down, so that they reach the static values at zero frequency. Right: the three principal values of the Born charge of each site, by element.

#### Longitudinal modes

A long longitudinal wave of polarisation carries its own field, which stiffens it. For a wave along the unit vector q, the dynamical matrix gains 4π(e²/4πε₀) (q·p)(q·p)′/(V q·ε∞·q) between any two polar modes. The table has the polar modes' frequencies in cm⁻¹, in order, without that field and for waves along each axis. A row needn't be one mode throughout, since the field mixes them.

| No field | q along x | q along y | q along z |
| --- | --- | --- | --- |
| 58.3 | 58.5 | 58.7 | 58.3 |
| 68.8 | 68.8 | 69.5 | 69.1 |
| 72.8 | 73.6 | 73.2 | 72.9 |
| 77.6 | 77.7 | 77.6 | 78.1 |
| 84.9 | 84.9 | 85.3 | 84.9 |
| 87.1 | 87.5 | 87.1 | 87.3 |
| 92.6 | 92.7 | 92.9 | 92.7 |
| 96.0 | 96.1 | 96.3 | 96.3 |
| 101.5 | 101.5 | 101.5 | 101.8 |
| 105.1 | 105.1 | 105.1 | 105.1 |
| 107.9 | 108.4 | 108.4 | 108.2 |
| 111.8 | 112.2 | 111.8 | 111.8 |
| 114.6 | 116.1 | 114.7 | 114.6 |
| 118.3 | 118.7 | 120.9 | 118.6 |
| 128.0 | 128.0 | 128.0 | 129.9 |
| 133.3 | 134.7 | 134.0 | 134.2 |
| 136.3 | 136.6 | 136.6 | 136.7 |
| 139.8 | 139.9 | 140.1 | 139.8 |
| 143.6 | 146.8 | 146.0 | 146.9 |
| 151.2 | 151.4 | 151.3 | 151.9 |
| 153.6 | 153.6 | 153.6 | 156.5 |
| 160.4 | 161.3 | 161.1 | 162.3 |
| 165.2 | 165.5 | 165.9 | 165.3 |
| 168.0 | 168.1 | 168.1 | 171.2 |
| 173.2 | 173.2 | 173.2 | 173.3 |
| 174.7 | 176.1 | 174.8 | 174.8 |
| 176.1 | 176.7 | 176.6 | 178.9 |
| 180.6 | 180.7 | 182.4 | 184.1 |
| 186.3 | 186.5 | 186.8 | 186.6 |
| 187.1 | 191.0 | 188.2 | 187.7 |
| 196.2 | 196.6 | 196.8 | 196.4 |
| 199.5 | 199.6 | 199.7 | 201.5 |
| 204.7 | 205.7 | 205.3 | 204.7 |
| 209.0 | 209.2 | 210.0 | 209.5 |
| 211.9 | 212.3 | 213.3 | 213.3 |
| 217.6 | 220.3 | 221.5 | 218.1 |
| 222.8 | 222.9 | 224.7 | 223.8 |
| 226.1 | 226.7 | 230.2 | 226.2 |
| 234.1 | 234.2 | 234.6 | 234.2 |
| 237.3 | 237.3 | 237.3 | 237.4 |
| 240.1 | 240.1 | 240.1 | 240.1 |
| 242.2 | 243.0 | 242.3 | 242.6 |
| 247.4 | 247.4 | 249.3 | 247.4 |
| 252.2 | 252.9 | 252.5 | 252.4 |
| 256.8 | 257.6 | 257.4 | 256.8 |
| 257.6 | 262.4 | 259.3 | 258.6 |
| 262.7 | 264.9 | 265.8 | 262.8 |
| 266.3 | 269.9 | 267.1 | 267.2 |
| 272.0 | 276.9 | 276.1 | 272.4 |
| 277.0 | 284.8 | 277.4 | 277.0 |
| 285.7 | 286.0 | 286.0 | 285.9 |
| 286.0 | 293.3 | 289.3 | 286.0 |
| 293.8 | 294.1 | 295.4 | 293.9 |
| 295.5 | 298.0 | 299.1 | 295.5 |
| 299.9 | 304.8 | 300.7 | 300.5 |
| 306.4 | 309.2 | 307.5 | 307.8 |
| 309.4 | 319.2 | 310.1 | 309.6 |
| 322.4 | 323.4 | 322.6 | 322.4 |
| 323.9 | 329.9 | 324.5 | 324.7 |
| 330.3 | 331.5 | 333.5 | 330.4 |
| 333.5 | 334.8 | 337.3 | 335.4 |
| 337.5 | 340.7 | 342.3 | 340.1 |
| 342.3 | 343.4 | 344.4 | 343.0 |
| 344.9 | 346.5 | 346.9 | 345.0 |
| 351.1 | 353.2 | 353.8 | 351.5 |
| 356.3 | 356.3 | 361.4 | 356.8 |
| 370.0 | 370.1 | 373.0 | 371.5 |
| 373.5 | 374.6 | 374.7 | 374.0 |
| 375.3 | 375.4 | 377.1 | 375.4 |
| 381.3 | 382.8 | 381.3 | 383.5 |
| 384.3 | 384.3 | 385.8 | 386.2 |
| 386.3 | 388.2 | 386.3 | 390.8 |
| 395.6 | 398.2 | 395.8 | 396.6 |
| 404.2 | 404.4 | 404.2 | 405.8 |
| 408.9 | 408.9 | 408.9 | 410.4 |
| 415.0 | 415.0 | 416.7 | 417.5 |
| 417.8 | 418.4 | 421.4 | 418.8 |
| 422.9 | 423.3 | 423.0 | 425.4 |
| 427.5 | 429.0 | 432.5 | 427.5 |
| 439.7 | 440.8 | 441.8 | 440.8 |
| 442.8 | 447.2 | 443.5 | 445.6 |
| 448.3 | 448.9 | 450.4 | 450.1 |
| 450.7 | 450.7 | 450.9 | 456.0 |
| 478.5 | 478.5 | 479.1 | 480.5 |
| 484.1 | 486.7 | 484.1 | 484.4 |
| 486.7 | 498.5 | 490.5 | 486.8 |
| 501.7 | 502.2 | 504.8 | 502.2 |
| 509.8 | 510.9 | 510.5 | 509.8 |
| 513.7 | 531.3 | 514.1 | 513.7 |
| 532.5 | 534.9 | 535.6 | 543.5 |
| 544.0 | 545.0 | 554.4 | 555.4 |
| 590.7 | 592.8 | 591.8 | 591.7 |
| 622.4 | 622.4 | 622.4 | 623.1 |
| 624.7 | 625.1 | 626.7 | 642.5 |
| 655.9 | 674.8 | 656.0 | 658.2 |
| 675.0 | 695.7 | 675.4 | 678.1 |
| 713.0 | 714.1 | 716.2 | 713.1 |
| 726.7 | 729.2 | 728.0 | 736.5 |
| 741.8 | 743.1 | 748.5 | 742.5 |
| 751.2 | 757.6 | 751.2 | 756.4 |
| 757.7 | 770.5 | 773.2 | 777.1 |
| 794.3 | 803.2 | 794.6 | 794.4 |
| 803.3 | 814.0 | 821.0 | 816.3 |
| 824.0 | 827.3 | 826.6 | 829.7 |
| 831.6 | 831.9 | 837.6 | 840.6 |
| 851.8 | 854.6 | 852.1 | 853.4 |
| 856.6 | 874.4 | 862.8 | 859.2 |
| 874.9 | 879.9 | 879.9 | 879.0 |
| 880.2 | 884.0 | 888.3 | 883.3 |
| 891.3 | 893.6 | 893.5 | 892.4 |
| 893.8 | 895.4 | 895.3 | 894.8 |
| 895.7 | 921.5 | 931.4 | 903.4 |
| 932.4 | 932.6 | 932.4 | 941.1 |
| 943.9 | 943.9 | 944.6 | 945.7 |
| 959.4 | 960.0 | 960.1 | 962.0 |
| 967.6 | 967.7 | 971.3 | 969.0 |
| 1015.6 | 1016.4 | 1023.3 | 1015.9 |

The Lyddane–Sachs–Teller relation checks the bookkeeping: the product of the squared frequencies with the field, over that without it, has to equal ε(0)/ε∞ along q. Along x the product is 3.989, and 18.826/4.719 = 3.989. Along y the product is 3.286, and 15.082/4.589 = 3.286. Along z the product is 2.836, and 12.394/4.370 = 2.836.

Over all directions the highest polar vibration reaches 1024 cm⁻¹, against 1016 without the field.

#### Error bars

The response was calculated again on the same structure in HSE06, from a mesh of 2×2×2, to see how much rests on the functional. That run printed:

```
  ε∞ (high-frequency dielectric tensor):
        4.418070     0.012199     0.029021
        0.012199     4.331089     0.068494
        0.029021     0.068494     4.122800
  Born effective charges Z* (e; rows j = field, columns β = displacement):
    site 0:
        -2.75393   -0.48806   -0.29534
        -0.65681   -1.15089   -0.13421
        -0.43517   -0.18785   -0.96739
    site 1:
        -2.57273   -0.28569   -0.73427
        -0.34962   -1.37624   -0.48706
        -0.91693   -0.30221   -2.82662
    site 2:
        -1.64094   -1.26404    0.03319
        -0.89260   -3.96434   -0.21268
         0.02818   -0.01345   -0.75399
    site 3:
        -0.73821    0.29589    0.05080
         0.25372   -3.04751    0.19753
         0.03164    0.13745   -0.78199
    site 4:
        -4.78356    0.49757    0.99917
         0.44627   -0.94532   -0.59827
         0.61195   -0.41974   -1.91609
    site 5:
        -2.54308    0.74624    1.53280
         0.76336   -1.63087   -1.10558
         1.14351   -0.94829   -2.34696
    site 6:
        -1.22020    0.64841   -0.70401
         0.31423   -2.20429    1.22408
        -0.39692    1.29567   -2.34072
    site 7:
        -0.99024   -0.20565   -0.18752
        -0.13394   -4.19584    1.20839
        -0.22928    0.83675   -1.47624
    site 8:
        -1.74547    0.85940   -0.92380
         0.76845   -1.59084    0.71827
        -0.97081    0.93042   -2.03524
    site 9:
        -1.56229    0.37982    1.18638
         0.51272   -1.44928   -1.18543
         1.23020   -1.01097   -4.53189
    site 10:
        -3.60067    0.19050    0.66684
         0.10444   -1.60182   -0.18870
         0.47999   -0.38870   -1.75678
    site 11:
        -1.27803    0.80637   -0.69992
         0.58975   -2.43817    1.45068
        -0.62967    1.18921   -2.44313
    site 12:
        -1.55856   -0.27281   -0.55139
        -0.25382   -3.05972    0.25826
        -0.49824    0.25374   -2.66577
    site 13:
        -1.38541   -0.79510    0.00248
        -0.83531   -4.30433   -0.26833
         0.06148   -0.25745   -1.09155
    site 14:
        -0.74616   -0.08502    0.10643
        -0.25087   -3.26847    0.60103
         0.04900    0.70310   -1.02752
    site 15:
        -2.02075   -0.25247   -0.19403
        -0.26792   -1.13884   -0.69945
        -0.27062   -0.55666   -3.59439
    site 16:
        -1.10433   -0.88657   -0.09168
        -0.72600   -3.83663   -0.29837
        -0.12472   -0.13042   -0.74384
    site 17:
        -2.78349   -0.62208   -0.07002
        -0.63896   -1.40666   -0.02861
        -0.15257    0.04339   -1.11720
    site 18:
        -4.38742    0.20469    0.75492
         0.55677   -1.13243   -0.46097
         0.94665   -0.22223   -1.80689
    site 19:
        -3.80993    0.19838    0.82426
         0.40055   -1.55597   -0.20772
         0.47208   -0.44774   -1.91632
    site 20:
        -3.24346    0.27880    0.80860
         0.24298   -0.98792   -0.27637
         0.92949   -0.28280   -1.59499
    site 21:
        -1.53663   -0.01650   -0.78975
        -0.20886   -3.66649   -0.15020
        -0.50866   -0.17264   -2.25050
    site 22:
        -1.25370   -0.68395   -0.08047
        -0.42608   -2.81354   -0.48813
        -0.15936   -0.76804   -1.05449
    site 23:
        -1.78248    0.61107    0.82553
         0.72306   -1.65292   -0.79089
         0.98728   -0.79697   -2.92189
    site 24:
        -4.78590   -0.53189   -0.25228
        -0.59824   -1.12541   -0.24177
        -0.04302   -0.18891   -0.90661
    site 25:
        -1.26229    0.63013   -0.71236
         0.48702   -1.88521    1.47648
        -0.62889    1.08217   -2.55458
    site 26:
        -1.65336   -0.37267   -1.02408
        -0.40043   -2.04369   -0.49628
        -1.15269   -0.48848   -3.73934
    site 27:
        -4.55763    0.36351    0.27917
         0.35869   -1.19780   -0.06982
         0.37284   -0.23423   -1.51670
    site 28:
         2.68732    0.24609    0.02005
         0.12349    2.96489    0.17548
         0.02205   -0.11527    3.03766
    site 29:
         2.76521   -0.17051    0.26457
         0.10409    2.85841   -0.01840
         0.13191    0.00536    3.25871
    site 30:
         3.01392   -0.12163    0.10834
        -0.24014    2.92317   -0.00061
         0.06497    0.08776    3.40676
    site 31:
         7.17939   -0.44174   -0.02590
         0.20628    5.47996    0.54920
        -0.01670   -0.80833    5.31136
    site 32:
         6.43369    0.84302    0.24216
        -0.08311    6.75970   -0.03572
        -0.49189    0.28883    4.93508
    site 33:
         6.21544   -0.16755    0.14889
         0.13651    5.81482    0.76484
        -0.16748    0.18036    4.89911
    site 34:
         4.93383   -0.19367   -0.49504
         0.05818    4.99065    0.53418
         0.11370    0.47897    5.98382
    site 35:
         4.95638   -0.46478   -0.84777
         0.14274    5.70743    0.45350
         0.31928    0.29376    4.95706
    site 36:
         7.86543   -0.36557   -0.33520
         0.32763    6.07040   -0.15449
         0.05843   -0.33480    4.88936
    site 37:
         7.10637   -0.22429   -0.20837
        -0.23581    5.57055   -0.68219
         0.38754    0.94312    4.93830
    site 38:
         5.25977    0.41685   -0.20918
        -0.27812    5.61714   -0.18282
        -0.46210    0.02185    5.15202
    site 39:
         4.88411    0.69552    0.57781
        -0.14430    5.91431   -0.14884
        -0.18642    0.30427    3.91037
  Z* charge neutrality: 2.449e-1 e pre-enforcement
  solved inside a basis spanned on kpoints, on 4×4×4 k-points, taken by the longest dipole's decay: ε∞ is read to err by 4.0e-2, Z* by 1.6e-1 e
```

Its mean ε∞ is 4.2907, and its Born charges differ from the first run's by at most 0.170 e. Our DFT code puts this run's own error in ε∞ at 0.04.

The mean of ε∞ is 4.56 ± 0.02. Worked out again, it changes by 0.017 with ε∞ raised by the program's estimate of its error. With the field's response in HSE06 instead it is 4.29, which the error bar leaves out.

The mean static permittivity is 15.43 ± 0.09. Worked out again, it changes by 0.036 with every frequency raised by 0.09%, as the tests moved the first frozen mode, with its noise added in quadrature; by 0.070 with the Born charges raised by the program's estimate of their error; by 0.017 with ε∞ raised by the program's estimate of its error. In quadrature those give 0.081. With the field's response in HSE06 instead it is 15.24, which the error bar leaves out.

The error bars are numerical, and rounded up. They leave out the functional's own error, which is usually the larger, and all effects of temperature.

Weighted over these orderings, which stand for 100% of the polymorph, the mean of ε∞ is 4.44 ± 0.02, with a spread among them of 0.05, and that of the static permittivity is 14.8 ± 0.2, with a spread among them of 0.3.

```
Our DFT code, r²SCAN, ε∞ and the Born charges: 40 atoms (P1 at rest), 3×3×2 k-points, 500 eV, 4 s on one NVIDIA H100 GPU
Our DFT code, HSE06, ε∞ and the Born charges: 40 atoms (P1 at rest), 2×2×2 k-points, 500 eV, 21.0 min on one NVIDIA H100 GPU
Our DFT code, r²SCAN, ε∞ and the Born charges: 40 atoms (P1 at rest), 3×3×2 k-points, 500 eV, 5 s on one NVIDIA H100 GPU
Our DFT code, HSE06, ε∞ and the Born charges: 40 atoms (P1 at rest), 2×2×2 k-points, 500 eV, 18.3 min on one NVIDIA H100 GPU
```

### Limits

The static value is harmonic, at 0 K and fixed cell shape, and leaves out any conduction by ions or electrons.

## Piezoelectricity, polarisation and second harmonics: polymorph F1 of Sr3Sn2Mo7O28

Polymorph F1 of Sr3Sn2Mo7O28 has several orderings, and each that is calculated stands for those nearest to it. At 300 K, ordering F1-1 (P1) stands for 83% and ordering F1-2 (P1) stands for 17% of the polymorph.

### Ordering F1-1 (P1)

#### Strained cells

The point group 1 has no inversion centre, so a strain can polarise the crystal. The relaxed cell was strained in each of the six ways, in both senses, with the atoms held at their fractional places. Each cell gave its polarisation as a Berry phase, its stress and its forces, in r²SCAN+rVV10 in our DFT code, on a mesh of 4×4×3 k-points. Shears are engineering strains, and a positive stress is a tension. The phases are along the cell's three vectors, in cycles, and only their changes mean anything. For each cell our DFT code printed the axis, the mesh, and the electronic, ionic and total phases, and returned the stress in GPa, as xx, yy, zz, yz, xz and xy, and the forces in eV/Å:

```
strain xx +1%
b1 4×4×3 0.79066561 151.11462052 151.90528614
b2 4×4×3 0.83084412 155.58918647 156.42003060
b3 4×4×3 0.23903290 169.92203749 170.16107039
stress 4.0947 0.8850 1.1201 0.2192 0.0612 0.0482
O1 -0.42080 0.19446 0.04236
O2 0.14082 0.10768 0.14359
O3 -0.02409 0.00091 0.01211
O4 0.10731 -0.20524 0.00886
O5 -0.01561 -0.00558 0.01349
O6 -0.04786 -0.04712 -0.07135
O7 0.03623 0.05405 -0.07872
O8 0.00188 0.02269 -0.01251
O9 0.21560 0.14128 -0.15668
O10 0.00852 0.00927 0.03077
O11 -0.20021 -0.05435 -0.09878
O12 -0.01615 -0.03701 0.05322
O13 -0.02075 0.01868 0.00326
O14 0.12409 -0.08763 -0.02249
O15 -0.02200 -0.07714 0.02575
O16 0.18704 0.00356 0.03294
O17 -0.00704 0.07865 0.02701
O18 -0.62509 -0.12766 0.04839
O19 -0.38401 0.08759 0.16997
O20 -0.10271 0.00257 -0.00149
O21 -0.42362 -0.02459 -0.23383
O22 -0.03422 -0.04620 0.01553
O23 0.08997 -0.13317 -0.03579
O24 0.10730 0.11106 0.11147
O25 0.29771 -0.12322 -0.11672
O26 -0.03040 0.00526 -0.02718
O27 0.03158 0.05006 -0.05616
O28 -0.29219 -0.08124 -0.11060
Sr1 -0.01488 -0.01799 -0.00550
Sr2 -0.01068 -0.02467 0.00818
Sr3 0.00129 -0.01450 0.01343
Mo1 0.10900 0.05898 0.12939
Mo2 -0.30054 0.13610 0.08857
Mo3 0.12336 0.00064 0.34620
Mo4 0.54615 0.35260 -0.04377
Mo5 0.29477 -0.21245 -0.05745
Mo6 0.32777 -0.12983 -0.22523
Mo7 0.37101 0.09599 0.09873
Sn1 -0.13339 -0.06370 -0.04288
Sn2 0.00487 -0.01881 -0.02611

strain xx -1%
b1 4×4×3 0.79628014 151.11462052 151.91090066
b2 4×4×3 0.82770738 155.58918647 156.41689386
b3 4×4×3 0.23905208 169.92203749 170.16108957
stress -4.4485 -0.9643 -1.2130 -0.2357 -0.0597 -0.0505
O1 0.44605 -0.21711 -0.04567
O2 -0.14561 -0.11269 -0.15153
O3 0.02542 -0.00196 -0.01333
O4 -0.10385 0.21485 -0.00912
O5 0.01408 0.00271 -0.02529
O6 0.04372 0.04776 0.06889
O7 -0.03696 -0.05945 0.08326
O8 -0.00114 -0.02511 0.01419
O9 -0.21989 -0.15020 0.16527
O10 -0.00783 -0.00863 -0.02979
O11 0.21243 0.06125 0.11074
O12 0.01685 0.03912 -0.05573
O13 0.02245 -0.01772 -0.00312
O14 -0.12556 0.09153 0.02340
O15 0.02183 0.08087 -0.02722
O16 -0.19923 -0.00213 -0.03111
O17 0.00522 -0.08464 -0.02835
O18 0.67914 0.14097 -0.05476
O19 0.40929 -0.09877 -0.19395
O20 0.10872 -0.00785 -0.01272
O21 0.44673 0.02739 0.25752
O22 0.03482 0.04975 -0.01639
O23 -0.09224 0.13835 0.03639
O24 -0.10460 -0.11614 -0.11743
O25 -0.31955 0.13958 0.13411
O26 0.03154 -0.00584 0.02868
O27 -0.02940 -0.05334 0.05521
O28 0.31466 0.09179 0.12848
Sr1 0.01669 0.01971 0.00519
Sr2 0.01289 0.02899 -0.00788
Sr3 0.00114 0.01609 -0.01567
Mo1 -0.11478 -0.06136 -0.13372
Mo2 0.32786 -0.15222 -0.09545
Mo3 -0.13955 -0.00179 -0.37029
Mo4 -0.60649 -0.37792 0.04686
Mo5 -0.31724 0.23637 0.06209
Mo6 -0.35567 0.14412 0.25089
Mo7 -0.41192 -0.10244 -0.10543
Sn1 0.14670 0.06678 0.04503
Sn2 -0.00669 0.01931 0.02774

strain yy +1%
b1 4×4×3 0.79968374 151.11462052 151.91430426
b2 4×4×3 0.83206371 155.58918647 156.42125018
b3 4×4×3 0.23902984 169.92203749 170.16106733
stress 0.8842 4.0193 1.2202 -0.1338 -0.1271 -0.3002
O1 -0.16682 0.11335 0.03015
O2 0.11370 0.14011 0.14529
O3 0.03074 -0.29898 0.10038
O4 0.25031 -0.43006 -0.02665
O5 -0.02316 -0.03136 -0.02807
O6 -0.07495 -0.10854 -0.11244
O7 0.05324 0.15944 -0.18093
O8 -0.00658 0.32848 -0.10423
O9 0.07499 0.12709 -0.10037
O10 0.02922 0.08541 0.08839
O11 -0.00407 -0.01195 0.01331
O12 -0.01604 -0.09894 0.12792
O13 -0.00970 -0.01559 0.03804
O14 0.17110 -0.26477 -0.05165
O15 -0.06494 -0.53432 0.21790
O16 0.03072 0.00329 0.03042
O17 -0.10077 0.46043 0.20559
O18 -0.11017 -0.04956 0.01031
O19 -0.06040 0.03143 0.04059
O20 -0.01645 -0.03200 -0.01699
O21 -0.02319 -0.00077 -0.01555
O22 0.01337 -0.11304 -0.00363
O23 0.22406 -0.49966 -0.07321
O24 0.06691 0.14004 0.10354
O25 0.06360 -0.03546 -0.02789
O26 0.01992 0.13000 -0.13037
O27 0.02301 0.15783 0.02852
O28 -0.01884 -0.01618 -0.01936
Sr1 -0.01141 -0.03666 -0.04805
Sr2 0.02555 -0.01932 0.01245
Sr3 -0.02995 -0.04165 0.01086
Mo1 0.08922 -0.31719 -0.25715
Mo2 0.04690 -0.31422 0.23324
Mo3 -0.19668 0.26521 0.01494
Mo4 -0.20628 0.25732 0.06391
Mo5 0.12545 0.31354 -0.29739
Mo6 -0.12285 0.25306 -0.18147
Mo7 -0.21213 0.34813 0.15290
Sn1 0.01212 -0.01028 -0.06043
Sn2 0.01128 -0.03369 0.06718

strain yy -1%
b1 4×4×3 0.78674982 151.11462052 151.90137034
b2 4×4×3 0.82644175 155.58918647 156.41562822
b3 4×4×3 0.23892508 169.92203749 170.16096257
stress -0.9652 -4.3461 -1.3213 0.1462 0.1367 0.3436
O1 0.17410 -0.11179 -0.02965
O2 -0.12016 -0.14429 -0.15173
O3 -0.03047 0.32299 -0.11721
O4 -0.27549 0.45406 0.02760
O5 0.02325 0.03366 0.02974
O6 0.07803 0.11203 0.11542
O7 -0.05587 -0.16360 0.19085
O8 0.00478 -0.35886 0.12201
O9 -0.07836 -0.13048 0.10705
O10 -0.02925 -0.08644 -0.08993
O11 0.00647 0.01012 -0.01637
O12 0.01562 0.09452 -0.13092
O13 0.01412 0.02556 -0.05042
O14 -0.19033 0.27428 0.05977
O15 0.07427 0.57197 -0.24141
O16 -0.03152 -0.00389 -0.03396
O17 0.11101 -0.48882 -0.23012
O18 0.11506 0.05048 -0.01050
O19 0.06404 -0.03303 -0.04270
O20 0.02030 0.03445 0.01485
O21 0.02622 -0.00123 0.01786
O22 -0.01829 0.11501 0.01318
O23 -0.24907 0.53301 0.08173
O24 -0.07066 -0.14226 -0.10747
O25 -0.06509 0.03587 0.02896
O26 -0.02180 -0.13362 0.13836
O27 -0.01996 -0.16563 -0.03851
O28 0.01849 0.01396 0.01994
Sr1 0.01537 0.04470 0.05228
Sr2 -0.02877 0.02152 -0.01460
Sr3 0.03484 0.04896 -0.01218
Mo1 -0.09986 0.34708 0.28310
Mo2 -0.04822 0.33811 -0.24975
Mo3 0.21225 -0.28361 -0.01662
Mo4 0.22615 -0.28406 -0.07028
Mo5 -0.13479 -0.34554 0.32013
Mo6 0.13129 -0.27763 0.19620
Mo7 0.22953 -0.38005 -0.16179
Sn1 -0.01145 0.01449 0.06733
Sn2 -0.01578 0.03800 -0.07026

strain zz +1%
b1 4×4×3 0.79226587 151.11462052 151.90688639
b2 4×4×3 0.82607447 155.58918647 156.41526094
b3 4×4×3 0.23887798 169.92203749 170.16091547
stress 1.1177 1.2147 3.4687 0.0311 0.0391 0.1949
O1 -0.02834 0.00722 0.04689
O2 0.20643 0.18636 0.21815
O3 -0.00190 -0.03827 0.08309
O4 -0.00063 -0.01005 0.03846
O5 0.00775 0.01178 -0.05793
O6 -0.15409 -0.14219 -0.20665
O7 0.12543 0.22454 -0.38001
O8 0.00202 0.11179 -0.04767
O9 0.13408 0.13715 -0.17243
O10 0.04229 0.16638 0.23901
O11 -0.05961 -0.01752 0.00791
O12 -0.00406 -0.21198 0.31265
O13 -0.00244 0.05639 -0.04484
O14 0.00742 0.00665 -0.07098
O15 -0.00239 -0.10697 0.08931
O16 0.08821 0.00818 0.27693
O17 -0.03470 0.09723 0.12712
O18 -0.02834 -0.00089 -0.00091
O19 -0.05463 0.02372 0.12038
O20 -0.02241 0.00637 -0.11990
O21 -0.18145 -0.01928 -0.14791
O22 -0.01708 0.00411 0.02711
O23 0.03297 -0.04885 -0.03507
O24 0.13347 0.12031 0.16080
O25 0.02088 -0.03394 -0.07925
O26 0.01102 0.17850 -0.19704
O27 0.09786 0.10043 -0.16184
O28 0.00087 -0.01723 -0.06739
Sr1 0.01592 0.04398 0.00990
Sr2 0.01090 0.04495 0.03467
Sr3 0.04350 0.03686 -0.00519
Mo1 0.02579 0.12941 -0.10173
Mo2 0.18737 0.00683 -0.04706
Mo3 0.05586 -0.20124 0.12642
Mo4 -0.14311 -0.41114 -0.15927
Mo5 -0.22681 -0.02000 0.01280
Mo6 -0.16050 -0.15197 -0.07517
Mo7 -0.14765 -0.31784 0.21171
Sn1 0.11136 -0.00328 -0.01498
Sn2 -0.09126 0.04347 0.04991

strain zz -1%
b1 4×4×3 0.79426566 151.11462052 151.90888618
b2 4×4×3 0.83236155 155.58918647 156.42154802
b3 4×4×3 0.23910880 169.92203749 170.16114629
stress -1.2154 -1.3269 -3.7215 -0.0306 -0.0429 -0.2153
O1 0.03024 -0.00833 -0.04777
O2 -0.21979 -0.19859 -0.22193
O3 0.00317 0.03796 -0.08306
O4 -0.00058 0.01297 -0.04167
O5 -0.00719 -0.00854 0.07545
O6 0.16453 0.15369 0.21371
O7 -0.13467 -0.24429 0.40037
O8 -0.00056 -0.11449 0.03953
O9 -0.14080 -0.14410 0.17332
O10 -0.04302 -0.18133 -0.24572
O11 0.05872 0.01270 -0.02278
O12 0.00685 0.23103 -0.33373
O13 -0.00047 -0.06000 0.06026
O14 -0.00774 -0.00718 0.07362
O15 0.00371 0.11090 -0.09042
O16 -0.09132 -0.01299 -0.31877
O17 0.03583 -0.10199 -0.12915
O18 0.03272 0.00118 0.00211
O19 0.05780 -0.02633 -0.12275
O20 0.02839 -0.00276 0.13937
O21 0.19042 0.01836 0.14756
O22 0.02125 0.00070 -0.03972
O23 -0.03545 0.05159 0.03477
O24 -0.14110 -0.12537 -0.15891
O25 -0.02195 0.03542 0.07930
O26 -0.01055 -0.18902 0.19762
O27 -0.10804 -0.10772 0.17916
O28 -0.00199 0.01768 0.06872
Sr1 -0.01748 -0.04716 -0.01376
Sr2 -0.01301 -0.04864 -0.03639
Sr3 -0.04417 -0.03747 0.00660
Mo1 -0.02207 -0.13892 0.10705
Mo2 -0.19442 -0.01010 0.07719
Mo3 -0.05972 0.20616 -0.11652
Mo4 0.15388 0.44225 0.17344
Mo5 0.23137 0.02177 -0.02707
Mo6 0.16761 0.15758 0.06202
Mo7 0.15399 0.33963 -0.21917
Sn1 -0.11908 0.00911 0.01286
Sn2 0.09466 -0.04534 -0.05472

strain yz +2%
b1 4×4×3 0.79242411 151.11462052 151.90704463
b2 4×4×3 0.83928105 155.58918647 156.42846752
b3 4×4×3 0.24630608 169.92203749 170.16834357
stress 0.4160 -0.3521 -0.0345 2.3532 0.4883 -0.1156
O1 -0.02821 0.07238 0.02877
O2 0.21344 0.29120 0.25008
O3 -0.02712 0.22183 -0.06739
O4 0.00857 -0.04862 -0.02964
O5 0.06437 -0.01848 -0.02132
O6 -0.13105 -0.21655 -0.19223
O7 -0.16421 -0.37553 0.44745
O8 0.02488 -0.25317 0.06584
O9 -0.19734 -0.30481 0.23049
O10 0.07717 0.13511 0.29876
O11 -0.08321 -0.00066 -0.05262
O12 0.02194 0.37814 -0.34944
O13 0.00572 0.06442 0.06894
O14 0.02415 -0.17738 0.01157
O15 0.04162 0.43458 -0.20801
O16 0.00964 0.03204 0.06250
O17 -0.05866 0.36602 0.10196
O18 0.04734 0.01426 -0.01706
O19 -0.01831 0.09205 0.02025
O20 0.04846 -0.02811 -0.04185
O21 -0.04091 -0.05871 -0.04991
O22 0.03439 -0.04742 -0.01075
O23 0.09078 -0.22754 -0.08838
O24 0.15098 0.21051 0.16607
O25 -0.06602 -0.07159 -0.07964
O26 -0.04319 -0.21971 0.29210
O27 -0.06601 0.06739 0.19165
O28 -0.02839 -0.07774 -0.05889
Sr1 0.02564 -0.10814 0.05039
Sr2 -0.03775 0.02998 0.13018
Sr3 0.03502 -0.01963 0.00733
Mo1 0.17532 -0.71070 0.30720
Mo2 0.13486 0.56721 -0.01953
Mo3 0.20796 0.35471 -0.26004
Mo4 -0.07513 0.14545 -0.71800
Mo5 -0.20016 -0.60900 0.03326
Mo6 -0.20567 -0.35985 -0.11518
Mo7 0.01465 0.53694 -0.47877
Sn1 0.06311 -0.13551 -0.02075
Sn2 -0.04869 0.05462 0.11461

strain yz -2%
b1 4×4×3 0.79395867 151.11462052 151.90857919
b2 4×4×3 0.81894715 155.58918647 156.40813362
b3 4×4×3 0.23159522 169.92203749 170.15363271
stress -0.4929 0.2075 -0.1570 -2.3224 -0.4777 0.0943
O1 0.02871 -0.07266 -0.02805
O2 -0.23510 -0.30198 -0.27289
O3 0.02790 -0.21741 0.06342
O4 -0.00945 0.04763 0.03309
O5 -0.06475 0.02137 0.02848
O6 0.14711 0.22663 0.21111
O7 0.14756 0.34463 -0.40737
O8 -0.02472 0.23610 -0.05897
O9 0.17901 0.29165 -0.21809
O10 -0.08359 -0.14709 -0.32289
O11 0.08257 -0.00282 0.04206
O12 -0.01823 -0.35864 0.31949
O13 -0.00426 -0.06145 -0.07561
O14 -0.02783 0.17781 -0.01006
O15 -0.03612 -0.40292 0.19945
O16 -0.00866 -0.02769 -0.07063
O17 0.06408 -0.39078 -0.11905
O18 -0.04200 -0.01189 0.01678
O19 0.02290 -0.09329 -0.02580
O20 -0.04480 0.03038 0.04970
O21 0.04568 0.05959 0.05003
O22 -0.03688 0.05534 0.02478
O23 -0.09409 0.23642 0.08573
O24 -0.16553 -0.22575 -0.18055
O25 0.06418 0.07208 0.07954
O26 0.04126 0.19210 -0.26075
O27 0.06597 -0.07565 -0.20923
O28 0.03296 0.07841 0.06335
Sr1 -0.02643 0.09995 -0.04121
Sr2 0.04035 -0.03208 -0.13000
Sr3 -0.03868 0.01557 -0.00618
Mo1 -0.18845 0.71188 -0.26589
Mo2 -0.14680 -0.56645 0.00158
Mo3 -0.19402 -0.34049 0.26125
Mo4 0.08395 -0.10421 0.70199
Mo5 0.21262 0.60640 -0.03144
Mo6 0.22403 0.37167 0.11951
Mo7 -0.00852 -0.50234 0.46405
Sn1 -0.06287 0.12662 0.04150
Sn2 0.05094 -0.06666 -0.12221

strain xz +2%
b1 4×4×3 0.78981906 151.11462052 151.90443958
b2 4×4×3 0.83131398 155.58918647 156.42050046
b3 4×4×3 0.23912314 169.92203749 170.16116063
stress 0.0570 -0.3035 0.0017 0.4690 2.1492 0.3397
O1 0.16750 -0.07758 -0.07568
O2 0.34882 0.19430 0.30746
O3 0.06612 0.04249 -0.03882
O4 0.04547 0.01119 -0.01239
O5 0.04305 0.00083 -0.08566
O6 -0.21580 -0.13540 -0.17452
O7 -0.14484 -0.14924 0.21284
O8 -0.03728 -0.07967 0.04083
O9 -0.30889 -0.22111 0.21970
O10 0.06033 0.11212 0.12079
O11 -0.18934 -0.04062 -0.04558
O12 0.04175 0.06832 -0.07826
O13 0.00113 0.02318 -0.02538
O14 -0.07065 -0.01178 0.04713
O15 0.05741 0.03116 -0.00153
O16 -0.00224 0.00412 0.16818
O17 0.03288 -0.06768 -0.06719
O18 0.10053 0.03129 -0.06653
O19 0.34396 -0.05952 -0.05551
O20 0.09796 -0.00708 -0.08186
O21 -0.43271 -0.01558 -0.28845
O22 0.01904 0.00870 -0.10267
O23 -0.06331 0.02583 0.02559
O24 0.24591 0.12320 0.15355
O25 -0.21972 0.01764 0.03451
O26 -0.00153 -0.07824 0.07223
O27 -0.18185 -0.07364 0.14993
O28 -0.27245 -0.01132 -0.02810
Sr1 -0.00869 0.01337 0.07399
Sr2 0.03427 -0.03544 0.04448
Sr3 0.04920 0.00507 0.03160
Mo1 0.43268 0.13932 0.09241
Mo2 0.40573 0.14194 0.22996
Mo3 0.66065 0.27031 0.11073
Mo4 -0.18865 -0.07780 -0.34470
Mo5 -0.34031 -0.07877 -0.19187
Mo6 -0.69354 -0.17060 -0.21618
Mo7 0.22341 0.20396 -0.15041
Sn1 -0.01196 -0.02697 0.10976
Sn2 -0.09403 -0.05032 -0.11438

strain xz -2%
b1 4×4×3 0.79660668 151.11462052 151.91122720
b2 4×4×3 0.82733558 155.58918647 156.41652206
b3 4×4×3 0.23894452 169.92203749 170.16098201
stress -0.1855 0.2235 -0.1622 -0.4967 -2.1657 -0.3623
O1 -0.15952 0.07438 0.07561
O2 -0.36805 -0.22126 -0.33056
O3 -0.06332 -0.04559 0.03864
O4 -0.04250 -0.01077 0.00717
O5 -0.04842 -0.00267 0.07447
O6 0.22040 0.14842 0.18212
O7 0.14426 0.14000 -0.20013
O8 0.03807 0.07743 -0.04012
O9 0.28891 0.20160 -0.20097
O10 -0.05579 -0.11792 -0.11826
O11 0.20621 0.04519 0.05729
O12 -0.04817 -0.06598 0.07431
O13 -0.00018 -0.02338 0.02704
O14 0.06945 0.01253 -0.04422
O15 -0.05776 -0.02853 0.00124
O16 -0.00400 0.00004 -0.15868
O17 -0.03350 0.06065 0.06438
O18 -0.09929 -0.02913 0.06829
O19 -0.32322 0.05364 0.04361
O20 -0.09508 0.00337 0.06605
O21 0.47782 0.01905 0.31058
O22 -0.01571 -0.00528 0.09267
O23 0.06287 -0.02069 -0.02247
O24 -0.25796 -0.13859 -0.16717
O25 0.21431 -0.01341 -0.03019
O26 0.00445 0.07688 -0.07572
O27 0.17229 0.06397 -0.12785
O28 0.26938 0.01446 0.02938
Sr1 0.00733 -0.01075 -0.07101
Sr2 -0.03788 0.03276 -0.05870
Sr3 -0.05651 -0.00949 -0.03446
Mo1 -0.44067 -0.13934 -0.12183
Mo2 -0.41870 -0.16017 -0.24055
Mo3 -0.67762 -0.25277 -0.12503
Mo4 0.18440 0.08847 0.35700
Mo5 0.35487 0.09022 0.18260
Mo6 0.70313 0.19810 0.24697
Mo7 -0.22384 -0.19107 0.15699
Sn1 0.00555 0.03359 -0.10431
Sn2 0.10401 0.05201 0.11582

strain xy +2%
b1 4×4×3 0.79669118 151.11462052 151.91131170
b2 4×4×3 0.84386718 155.58918647 156.43305365
b3 4×4×3 0.23847828 169.92203749 170.16051577
stress 0.0545 -0.6920 0.3765 -0.1125 0.3552 1.7406
O1 0.36492 -0.25620 -0.02348
O2 0.23852 0.20276 0.15860
O3 -0.02309 0.06467 -0.04812
O4 -0.31414 0.44921 0.02464
O5 0.03126 -0.03727 -0.03861
O6 -0.14885 -0.09648 -0.12794
O7 0.09336 0.09284 -0.14748
O8 0.01623 -0.06730 0.03063
O9 0.20468 0.18268 -0.13079
O10 0.00268 0.02837 0.05398
O11 -0.08031 -0.03780 -0.01684
O12 -0.01996 -0.05228 0.06381
O13 0.05302 -0.02235 -0.05396
O14 -0.12335 0.27609 0.00537
O15 -0.07634 -0.13586 0.04590
O16 -0.06603 0.06118 0.08243
O17 0.05899 -0.19462 -0.06564
O18 -0.25449 -0.11445 0.04046
O19 0.14423 -0.05296 -0.03100
O20 0.02352 -0.03195 -0.05248
O21 -0.06503 -0.05280 -0.01454
O22 -0.02429 0.03033 0.04717
O23 -0.25921 0.39940 0.02975
O24 0.20425 0.10241 0.11611
O25 -0.18248 0.08850 0.00605
O26 0.00374 -0.03111 0.02230
O27 0.10105 -0.00898 -0.08971
O28 -0.14787 -0.05174 -0.01148
Sr1 -0.02402 -0.02433 0.05223
Sr2 -0.08455 -0.00297 -0.06873
Sr3 0.06166 -0.01654 -0.00942
Mo1 0.17802 0.29159 0.09447
Mo2 0.29949 0.11395 0.04738
Mo3 0.01512 -0.42790 0.22662
Mo4 0.61830 -0.36139 -0.14104
Mo5 -0.47203 0.24435 -0.13087
Mo6 -0.36537 -0.25585 -0.08809
Mo7 0.24085 -0.39569 0.15562
Sn1 -0.11703 0.05321 0.02054
Sn2 -0.10541 0.04726 -0.03385

strain xy -2%
b1 4×4×3 0.78986724 151.11462052 151.90448776
b2 4×4×3 0.81486982 155.58918647 156.40405629
b3 4×4×3 0.23947505 169.92203749 170.16151254
stress -0.1421 0.5941 -0.4431 0.0972 -0.3460 -1.7232
O1 -0.33088 0.23977 0.01659
O2 -0.25066 -0.21232 -0.17599
O3 0.02758 -0.07104 0.04369
O4 0.29391 -0.41134 -0.02507
O5 -0.03398 0.03917 0.03814
O6 0.14860 0.10148 0.13352
O7 -0.09619 -0.09546 0.15501
O8 -0.01918 0.06792 -0.02810
O9 -0.21720 -0.19380 0.14756
O10 -0.00628 -0.02854 -0.05433
O11 0.09202 0.03947 0.02063
O12 0.02021 0.04838 -0.06231
O13 -0.04796 0.02075 0.05027
O14 0.10616 -0.25029 -0.00097
O15 0.07456 0.13463 -0.04636
O16 0.06702 -0.05798 -0.08090
O17 -0.06211 0.18997 0.05820
O18 0.26705 0.11399 -0.04265
O19 -0.14154 0.04925 0.02787
O20 -0.02048 0.02669 0.04526
O21 0.06893 0.04950 0.01509
O22 0.02310 -0.02981 -0.04451
O23 0.24956 -0.36924 -0.02357
O24 -0.21249 -0.11238 -0.12557
O25 0.17559 -0.08461 -0.00085
O26 -0.00591 0.02981 -0.02185
O27 -0.09838 0.00540 0.08353
O28 0.15142 0.05042 0.01249
Sr1 0.02149 0.02076 -0.05248
Sr2 0.08785 0.00066 0.06792
Sr3 -0.06204 0.01610 0.00685
Mo1 -0.18170 -0.28721 -0.09592
Mo2 -0.29717 -0.12303 -0.05651
Mo3 0.01284 0.41653 -0.23854
Mo4 -0.61030 0.32937 0.14393
Mo5 0.45279 -0.21672 0.14426
Mo6 0.37368 0.26298 0.10825
Mo7 -0.23555 0.38091 -0.16215
Sn1 0.11312 -0.04885 -0.01486
Sn2 0.10249 -0.04129 0.03443
```

A change of one cycle is a polarisation of one electron's charge times that vector over the volume. For the strain xy the phases change by 0.00682, 0.02900, -0.00100 over 4%. Multiplying by the unstrained vectors, dividing by 513.65 Å³ and by the strain, and taking 1 e/Å² as 16.022 C/m² gives 0.010, 0.168, -0.007 C/m² along x, y and z. Here and below a 3×6 matrix has the polarisation along x, y and z as rows and the strains xx, yy, zz, yz, xz and xy as columns. With the atoms held, and averaged over the symmetry, the piezoelectric tensor e in C/m² is:

```
-0.071   0.138  -0.010  -0.030  -0.043   0.010
 0.036   0.064  -0.071   0.076   0.022   0.168
 0.000   0.002  -0.003   0.108   0.001  -0.007
```

Real atoms don't stay put. The strain's forces on them, Λ, shift them by Φ⁻¹Λ, where Φ is the force constants, and the Born charges turn those shifts into a polarisation. The shifts, in Å for a strain of 1, are the following for one atom of each site, along x, y and z:

| Site | xx | yy | zz | yz | xz | xy |
| --- | --- | --- | --- | --- | --- | --- |
| O1 | -0.28 -0.06 -0.15 | -0.47 -0.21 -0.38 | -0.74 0.44 2.58 | 0.49 1.59 0.36 | 0.82 -0.21 -0.72 | 0.26 -0.66 0.99 |
| O2 | 0.24 0.58 1.75 | -0.29 1.73 0.46 | 0.41 1.35 -0.01 | 0.07 1.44 0.63 | 1.30 -0.35 0.32 | 0.96 1.39 -0.75 |
| O3 | -0.01 0.05 -0.08 | 0.01 0.10 -0.21 | -0.74 0.56 1.23 | -0.10 0.78 0.32 | 0.55 0.01 -0.77 | 0.81 0.32 0.40 |
| O4 | -0.50 -0.52 0.89 | 1.80 -1.55 0.53 | -0.07 -0.46 0.55 | -1.46 -0.48 -0.65 | 1.23 0.16 0.24 | 0.47 -0.07 -0.57 |
| O5 | 0.30 -0.46 0.35 | 0.08 -1.64 0.07 | -0.41 1.05 0.30 | 0.25 0.99 -0.02 | 0.48 0.11 -0.13 | -0.27 -0.20 -0.04 |
| O6 | -0.91 -0.04 0.04 | -0.25 -0.69 -0.58 | -0.69 -0.67 0.07 | 0.05 -0.60 -0.11 | -0.90 0.13 0.28 | -0.68 -0.82 0.57 |
| O7 | 0.28 0.05 -0.70 | -0.33 0.95 0.13 | 0.48 -0.71 -2.61 | -1.47 -1.10 0.36 | -2.07 -0.14 0.45 | 1.47 -0.21 -0.38 |
| O8 | -0.34 -0.10 -0.54 | 0.47 0.47 0.32 | 0.54 0.22 0.13 | -0.02 -0.17 -0.18 | 0.13 -0.28 0.51 | -0.60 0.11 -0.23 |
| O9 | 1.16 -0.40 0.41 | -1.12 2.66 -1.23 | 0.36 0.29 -0.34 | 0.30 -2.54 0.26 | -1.33 -0.29 0.00 | 0.15 0.74 0.45 |
| O10 | 0.48 1.01 -0.61 | -0.27 0.62 0.11 | -1.28 0.33 -0.85 | -0.24 -0.11 -0.60 | -0.61 1.47 -1.02 | 0.11 -0.83 0.18 |
| O11 | -2.27 0.67 0.04 | 0.29 0.91 -0.10 | 0.49 -0.14 0.23 | -0.29 -0.39 0.35 | -0.14 0.00 0.18 | 0.49 0.91 -0.26 |
| O12 | -0.85 0.05 -0.32 | -0.44 -1.28 -0.67 | 0.28 -0.42 1.61 | 0.10 1.74 0.50 | 1.11 0.03 0.25 | -0.52 -0.12 0.07 |
| O13 | -0.71 -0.46 0.03 | 0.46 -0.01 0.55 | -0.24 0.20 -1.06 | 0.04 -0.78 0.17 | -0.85 0.04 -0.25 | 0.32 0.33 0.16 |
| O14 | 0.56 -0.33 -0.53 | 1.08 1.05 -1.29 | 1.36 -0.56 -1.90 | 0.37 -1.79 0.44 | -1.41 0.12 0.37 | -1.25 0.48 -0.37 |
| O15 | 1.12 0.00 0.25 | -0.89 -1.76 0.80 | -1.15 0.08 1.85 | 0.54 1.91 -0.17 | 1.51 0.18 0.08 | -1.49 -0.79 -0.90 |
| O16 | 1.78 0.98 -0.11 | -0.10 -0.67 0.03 | -0.17 -1.29 1.43 | 0.37 1.48 -0.28 | 0.99 -0.13 0.62 | -0.26 0.45 -0.19 |
| O17 | -0.64 0.87 0.65 | -0.34 0.81 1.43 | 0.17 -0.09 1.35 | -0.07 1.21 -0.17 | 0.90 0.07 -0.04 | 1.86 -0.04 0.31 |
| O18 | -1.36 2.36 -0.37 | 1.08 -1.82 0.83 | -0.57 -1.56 -0.97 | -0.79 2.39 -2.20 | 0.83 0.23 -2.24 | 0.87 -2.16 0.33 |
| O19 | -0.81 0.34 -0.49 | -0.21 1.15 2.24 | 0.10 0.98 2.66 | 0.05 1.34 -0.21 | 0.96 0.02 0.42 | 0.71 -1.06 0.74 |
| O20 | -1.69 -0.23 -0.22 | -0.03 -0.36 -0.08 | 0.68 0.71 -0.57 | -0.24 -0.88 0.13 | -0.71 -0.19 -0.34 | 0.10 -0.64 0.33 |
| O21 | -1.32 0.13 -0.13 | -0.67 0.88 -0.06 | 0.36 -1.11 -1.26 | 0.46 -2.04 0.13 | -1.44 0.45 -0.06 | -0.62 0.47 0.23 |
| O22 | 0.49 -1.04 0.05 | -0.64 -1.32 -0.15 | -0.62 0.26 -0.46 | 0.37 -0.27 0.20 | -0.45 -0.24 -0.07 | -1.22 0.12 -0.14 |
| O23 | 1.78 -0.38 -1.46 | 0.73 -1.30 -0.18 | 1.33 0.10 -0.88 | 0.07 -0.99 -1.59 | -1.78 -0.25 -0.86 | -2.25 0.21 -0.17 |
| O24 | 0.65 1.40 0.23 | -0.55 0.87 -1.06 | -0.16 0.13 1.68 | 0.88 1.73 0.15 | 0.97 0.65 0.17 | 0.74 -1.10 0.11 |
| O25 | 0.20 -1.19 -1.29 | 0.23 -1.13 -0.51 | -0.35 -0.15 -1.79 | 0.12 -0.01 -0.67 | -0.34 -0.29 -0.29 | -0.46 1.44 -0.83 |
| O26 | 0.38 -0.09 -0.70 | -0.65 0.44 0.26 | -0.97 0.64 -1.38 | 0.51 0.85 -0.14 | 1.02 -0.15 -0.96 | -0.60 -0.32 -0.36 |
| O27 | -1.35 -0.20 -0.39 | 1.30 1.68 0.96 | 0.97 -0.03 -0.28 | -0.52 -0.97 0.23 | -0.69 -0.49 0.40 | 1.50 0.46 0.34 |
| O28 | -0.03 -1.34 -0.38 | 0.63 0.66 1.31 | 0.74 -0.79 -1.54 | -0.49 -2.49 -0.51 | -1.63 -0.10 0.28 | -0.33 1.83 -0.32 |
| Sr1 | -0.66 -0.33 0.39 | -1.91 -1.49 -1.92 | 1.32 1.03 1.05 | 0.84 -1.39 0.93 | -0.48 -0.22 0.96 | -0.90 -0.13 0.07 |
| Sr2 | 0.18 -1.14 1.39 | 1.18 -0.63 -1.25 | -0.48 1.09 0.80 | -0.75 1.07 1.97 | 1.05 -0.43 0.74 | -0.18 0.09 -0.27 |
| Sr3 | 0.62 -0.48 1.63 | -0.45 -1.11 -0.13 | -0.18 -0.03 -0.25 | 0.70 -0.66 1.01 | 1.02 -0.17 1.92 | 0.18 -0.64 0.48 |
| Mo1 | 0.16 1.21 0.50 | 0.12 -0.21 -0.34 | 0.35 -0.04 0.67 | -0.22 0.37 0.53 | 0.58 0.00 0.37 | 0.94 0.18 0.21 |
| Mo2 | -0.72 0.56 -0.10 | 0.49 -1.63 0.19 | 0.12 -0.07 0.42 | 0.22 0.55 -0.22 | 0.33 -0.12 0.65 | -0.15 0.36 -0.03 |
| Mo3 | -0.08 -0.49 0.18 | -0.48 2.13 -0.98 | 0.58 -1.37 -0.70 | 0.48 -1.54 0.27 | -0.55 0.38 0.20 | -0.43 0.09 0.24 |
| Mo4 | 0.48 0.58 -0.33 | 0.83 -0.82 0.24 | -0.89 -1.08 -1.40 | -0.39 0.28 -1.51 | 0.77 -0.03 -1.21 | 0.83 -0.63 -0.28 |
| Mo5 | 1.24 -0.02 0.34 | -0.50 -0.72 -0.51 | -1.22 0.26 1.73 | 0.40 1.27 0.03 | 0.76 0.09 -0.16 | -0.51 -0.27 -0.14 |
| Mo6 | 1.51 -0.04 0.52 | -0.84 2.28 0.08 | -0.59 0.48 0.42 | 0.23 0.32 0.39 | 0.27 0.07 -0.05 | 0.40 -0.11 0.16 |
| Mo7 | 1.63 -0.39 -0.46 | 0.83 0.00 0.63 | 0.43 -0.27 -1.16 | -0.57 -1.08 -0.32 | -1.16 -0.23 0.09 | 0.10 0.46 -0.05 |
| Sn1 | -0.42 -0.50 0.02 | 0.10 1.08 -0.27 | 0.92 -0.29 -0.94 | -0.33 -1.41 0.03 | -1.10 0.14 0.14 | -0.12 0.26 0.10 |
| Sn2 | -0.34 -0.63 -0.32 | -0.27 -0.11 0.73 | -0.47 0.91 -0.43 | 0.07 0.37 0.13 | 0.05 -0.07 -0.49 | -0.43 0.13 -0.19 |

They add this to e, in C/m²:

```
 1.100  -0.247  -0.081   0.076   0.275   0.021
-0.036   0.253  -0.083  -0.218   0.037  -0.114
 0.592  -0.497   0.161   0.295   0.317   0.075
```

So the whole tensor is:

```
 1.028  -0.108  -0.092   0.046   0.232   0.031
 0.000   0.317  -0.154  -0.143   0.059   0.055
 0.592  -0.495   0.157   0.403   0.318   0.068
```

Its largest entry has a size of 1.03 ± 0.01 C/m². Worked out again, it changes by 0.003 with every frequency raised by 0.08%, as the tests moved the first frozen mode, with its noise added in quadrature; by 0.007 with the Born charges raised by the program's estimate of their error. In quadrature those give 0.007. With the field's response in HSE06 instead it is 1.04 C/m², which the error bar leaves out.

The same shifts lower the elastic constants by ΛᵀΦ⁻¹Λ/V, from a mean of 401.6 GPa for C₁₁, C₂₂ and C₃₃ with the atoms held to 185.5. At zero field, in GPa, they are:

```
211.3   48.0   70.3    0.1    1.9    9.4
 48.0  180.4   66.4    3.6    1.2   -5.8
 70.3   66.4  164.7   -6.4   -1.9   -3.6
  0.1    3.6   -6.4   25.3   -6.2    1.6
  1.9    1.2   -1.9   -6.2   34.1    3.2
  9.4   -5.8   -3.6    1.6    3.2   30.7
```

The response to a stress is d = e C⁻¹, in pC/N:

```
 6.03  -1.53  -2.35   3.32   7.23  -2.34
 0.02   2.80  -2.29  -6.75   0.04   2.39
 3.03  -5.09   2.64  20.72  13.47  -1.90
```

Over all directions, the largest longitudinal coefficient, the charge on two faces for a force across them, is 11.4 ± 0.3 pC/N, along (0.69, 0.18, 0.70). Worked out again, it changes by 0.21 with every frequency raised by 0.08%, as the tests moved the first frozen mode, with its noise added in quadrature; by 0.07 with the Born charges raised by the program's estimate of their error. In quadrature those give 0.22. With the field's response in HSE06 instead it is 11.4 pC/N, which the error bar leaves out. The strained cells' mesh, cutoff and step weren't tested, and aren't in these error bars. In Kelvin's form, which doubles the shear constants, the lowest eigenvalue of the elastic constants is 40.6 GPa.

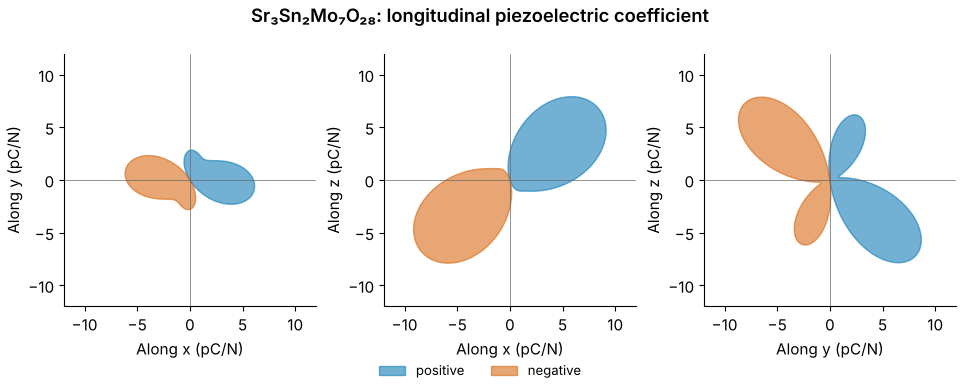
The longitudinal piezoelectric coefficient of ordering F1-1 (P1) in the three Cartesian planes. The distance from the centre is its size along that direction, and the colour its sign. A plane that looks empty has almost none.

#### Polarisation

The point group 1 is polar. A polarisation has a meaning only against a non-polar reference, and the nearest centrosymmetric arrangement that was found in this cell needs an atom to move by 2.27 Å, so none is given.

#### Second harmonics

Third-order perturbation theory in r²SCAN gives the electrons' static second-order susceptibility, half of which is the second-harmonic tensor. In pm/V, with the harmonic's polarisation as rows and the pump's pairs xx, yy, zz, yz, xz and xy as columns, it returned the susceptibility:

```
-12.0210   -1.8408    2.1180    0.1930   -2.9362   -1.7203
 -1.7203  -10.0268    1.5777   -0.5587    0.1930   -1.8408
 -2.9362   -0.5587   -0.3745    1.5777    2.1180    0.1930
```

Halved and averaged over the symmetry, that is:

```
-6.010  -0.920   1.059   0.097  -1.468  -0.860
-0.860  -5.013   0.789  -0.279   0.097  -0.920
-1.468  -0.279  -0.187   0.789   1.059   0.097
```

The largest static second-harmonic coefficient is d₁₁ = -6.010 ± 0.010 pm/V, and the root mean square for a powder is 3.64. That error bar is the program's own estimate, and leaves out the cutoff and the relaxation's tolerance, which can matter more. These are the limits at long wavelength. The indices' dispersion, which decides whether the phases can be matched, isn't included.

### Ordering F1-2 (P1)

#### Strained cells

The point group 1 has no inversion centre, so a strain can polarise the crystal. The relaxed cell was strained in each of the six ways, in both senses, with the atoms held at their fractional places. Each cell gave its polarisation as a Berry phase, its stress and its forces, in r²SCAN+rVV10 in our DFT code, on a mesh of 4×4×3 k-points. Shears are engineering strains, and a positive stress is a tension. The phases are along the cell's three vectors, in cycles, and only their changes mean anything. For each cell our DFT code printed the axis, the mesh, and the electronic, ionic and total phases, and returned the stress in GPa, as xx, yy, zz, yz, xz and xy, and the forces in eV/Å:

```
strain xx +1%
b1 4×4×3 0.53575873 150.26329317 150.79905190
b2 4×4×3 0.34478377 154.16644473 154.51122850
b3 4×4×3 -0.20354266 160.29364108 160.09009842
stress 4.0244 0.8384 1.1877 0.1918 -0.0538 0.0681
O1 -0.52399 -0.21672 -0.05127
O2 0.21245 0.00515 0.08916
O3 -0.08480 -0.10273 -0.01911
O4 -0.03241 0.08374 -0.01363
O5 0.25137 -0.03637 -0.01765
O6 -0.05988 0.05102 0.05999
O7 0.03427 -0.03896 0.05102
O8 -0.00407 -0.02124 0.00670
O9 0.19777 -0.13451 0.16140
O10 0.05231 -0.01834 -0.06567
O11 0.07689 0.03364 0.03454
O12 -0.05687 0.04042 -0.05801
O13 -0.02470 -0.02906 0.00244
O14 0.09853 0.08587 0.01778
O15 -0.02173 0.06129 -0.02272
O16 0.14842 -0.00850 -0.01290
O17 -0.07433 -0.11250 -0.03097
O18 -0.47731 -0.19837 0.03866
O19 0.14989 -0.00759 -0.08432
O20 -0.02259 -0.01782 -0.06021
O21 -0.44633 0.02562 0.22422
O22 -0.01925 0.06344 -0.01083
O23 0.09200 0.11005 0.03557
O24 0.13159 -0.06203 -0.13575
O25 0.35726 0.13958 0.15066
O26 -0.05171 0.03577 -0.05822
O27 0.02267 -0.04457 0.04326
O28 -0.24993 0.08352 0.08547
Sr1 -0.04883 0.02167 0.01739
Sr2 0.01171 0.01488 -0.01719
Sr3 -0.01034 0.01035 -0.03336
Mo1 -0.21471 0.04704 0.06520
Mo2 -0.28051 -0.17025 -0.15284
Mo3 0.18979 0.02018 -0.32618
Mo4 0.32548 0.11161 -0.10275
Mo5 0.38708 0.18859 0.06947
Mo6 -0.21062 0.07551 0.11928
Mo7 0.26637 -0.08201 -0.03077
Sn1 -0.13676 0.03647 0.03839
Sn2 0.04581 -0.04386 -0.00625

strain xx -1%
b1 4×4×3 0.53077157 150.26329317 150.79406474
b2 4×4×3 0.35222217 154.16644473 154.51866690
b3 4×4×3 -0.20652656 160.29364108 160.08711451
stress -4.3647 -0.9183 -1.2824 -0.2071 0.0570 -0.0829
O1 0.56494 0.24113 0.05691
O2 -0.22511 -0.00605 -0.09956
O3 0.08731 0.10454 0.02040
O4 0.03547 -0.08937 0.01517
O5 -0.27721 0.04311 0.03078
O6 0.05567 -0.05347 -0.05756
O7 -0.03591 0.04594 -0.05504
O8 0.00532 0.02369 -0.00949
O9 -0.20210 0.14199 -0.16953
O10 -0.05084 0.01766 0.06440
O11 -0.08337 -0.04047 -0.04468
O12 0.05837 -0.04453 0.05789
O13 0.02608 0.02877 0.00049
O14 -0.09962 -0.08813 -0.01743
O15 0.02309 -0.06682 0.02326
O16 -0.16083 0.00596 0.00914
O17 0.07677 0.11797 0.03070
O18 0.51176 0.22104 -0.04078
O19 -0.16607 0.01042 0.10273
O20 0.02166 0.02395 0.07602
O21 0.47275 -0.03080 -0.24974
O22 0.02095 -0.06423 0.01160
O23 -0.09658 -0.11552 -0.03925
O24 -0.13462 0.06497 0.14183
O25 -0.38378 -0.15621 -0.17120
O26 0.05425 -0.03936 0.06111
O27 -0.02288 0.04885 -0.03979
O28 0.26321 -0.09521 -0.10155
Sr1 0.05379 -0.02201 -0.01757
Sr2 -0.01109 -0.01627 0.02213
Sr3 0.01246 -0.01591 0.03829
Mo1 0.23918 -0.04568 -0.07121
Mo2 0.30696 0.18638 0.16889
Mo3 -0.21225 -0.01822 0.34764
Mo4 -0.35185 -0.12141 0.11770
Mo5 -0.41824 -0.20650 -0.07473
Mo6 0.23329 -0.08136 -0.13129
Mo7 -0.29065 0.08173 0.03045
Sn1 0.15102 -0.03752 -0.03551
Sn2 -0.05133 0.04695 -0.00159

strain yy +1%
b1 4×4×3 0.53367311 150.26329317 150.79696628
b2 4×4×3 0.34925127 154.16644473 154.51569600
b3 4×4×3 -0.20494048 160.29364108 160.08870060
stress 0.8398 4.2595 1.1995 -0.2189 0.2393 0.2678
O1 -0.13601 -0.10619 -0.03585
O2 0.04072 0.02465 -0.00621
O3 -0.16919 -0.39314 -0.07136
O4 -0.13363 0.64474 -0.12274
O5 0.00079 0.00262 0.01527
O6 -0.07306 0.09301 0.09790
O7 0.03905 -0.21127 0.21478
O8 -0.01974 -0.35254 0.09142
O9 0.08276 -0.10802 0.10058
O10 0.01456 -0.05516 -0.05602
O11 0.04051 -0.00195 -0.01743
O12 -0.05325 0.11633 -0.12659
O13 -0.01493 -0.04414 -0.02339
O14 0.14413 0.29395 0.06212
O15 -0.02246 0.59319 -0.18397
O16 0.02686 -0.02372 -0.04643
O17 -0.17975 -0.46861 -0.15646
O18 -0.17035 -0.09535 -0.01374
O19 -0.00874 0.00083 -0.00220
O20 -0.01857 -0.00086 0.01261
O21 -0.03532 0.00574 0.01788
O22 0.00622 0.08829 0.05303
O23 0.18525 0.47890 0.15105
O24 0.08319 -0.14865 -0.12773
O25 0.08417 0.05595 0.03189
O26 -0.04783 0.10869 -0.12252
O27 -0.00165 -0.15108 -0.02059
O28 -0.01770 0.01992 0.01014
Sr1 -0.01004 -0.00123 0.02975
Sr2 -0.00622 0.04435 -0.00800
Sr3 -0.00652 0.05606 -0.00075
Mo1 0.19618 0.31813 0.22501
Mo2 0.01654 0.34096 -0.23223
Mo3 -0.15828 -0.25577 -0.04151
Mo4 0.25915 -0.56731 0.22113
Mo5 0.05514 -0.38468 0.30695
Mo6 0.16498 0.28509 0.02929
Mo7 -0.15358 -0.23863 -0.24482
Sn1 0.01792 0.02852 0.04618
Sn2 -0.02129 0.00841 -0.05644

strain yy -1%
b1 4×4×3 0.53302820 150.26329317 150.79632137
b2 4×4×3 0.34761043 154.16644473 154.51405516
b3 4×4×3 -0.20502516 160.29364108 160.08861592
stress -0.9170 -4.6155 -1.2963 0.2383 -0.2567 -0.3048
O1 0.14272 0.10679 0.03708
O2 -0.04565 -0.02572 0.00753
O3 0.18968 0.41645 0.08257
O4 0.15279 -0.69635 0.13822
O5 -0.00492 -0.00445 -0.01469
O6 0.07586 -0.09770 -0.10140
O7 -0.04224 0.22095 -0.22942
O8 0.02008 0.38531 -0.10965
O9 -0.08701 0.10989 -0.10655
O10 -0.01370 0.05547 0.05518
O11 -0.04345 0.00369 0.01904
O12 0.05389 -0.11379 0.12760
O13 0.02031 0.03795 0.03791
O14 -0.16181 -0.31069 -0.07041
O15 0.02769 -0.64051 0.20350
O16 -0.03094 0.02342 0.04973
O17 0.19977 0.49666 0.17343
O18 0.17668 0.09076 0.01374
O19 0.00965 -0.00153 0.00423
O20 0.02038 0.00042 -0.01117
O21 0.03782 -0.00601 -0.02062
O22 -0.00874 -0.08713 -0.06796
O23 -0.20620 -0.50979 -0.17112
O24 -0.08972 0.15180 0.13182
O25 -0.09101 -0.05604 -0.03331
O26 0.05112 -0.10824 0.12585
O27 0.00394 0.15862 0.03107
O28 0.01274 -0.01835 -0.00995
Sr1 0.01360 0.00024 -0.03181
Sr2 0.00392 -0.04837 0.01157
Sr3 0.00406 -0.06414 0.00330
Mo1 -0.21146 -0.34198 -0.24279
Mo2 -0.01307 -0.37013 0.25156
Mo3 0.17290 0.28114 0.04294
Mo4 -0.27661 0.62855 -0.23217
Mo5 -0.05610 0.42725 -0.32775
Mo6 -0.18093 -0.31031 -0.03480
Mo7 0.17218 0.25564 0.26161
Sn1 -0.01677 -0.03283 -0.04839
Sn2 0.01852 -0.00698 0.05450

strain zz +1%
b1 4×4×3 0.52934770 150.26329317 150.79264087
b2 4×4×3 0.35032818 154.16644473 154.51677291
b3 4×4×3 -0.20395562 160.29364108 160.08968546
stress 1.1855 1.1928 3.5061 0.1160 0.1056 -0.1441
O1 -0.02741 -0.01199 -0.03635
O2 0.16736 -0.03262 -0.02080
O3 -0.02423 0.00210 -0.07173
O4 -0.00498 0.04540 -0.03110
O5 0.08546 -0.02010 0.00690
O6 -0.13571 0.11432 0.16185
O7 0.04689 -0.21621 0.29369
O8 0.00333 -0.11845 0.03879
O9 0.14473 -0.16145 0.22898
O10 0.10830 -0.09853 -0.24854
O11 0.00993 0.00525 -0.03190
O12 -0.06378 0.19422 -0.23837
O13 -0.01275 -0.03356 0.05117
O14 0.00399 -0.00765 0.07343
O15 0.00274 0.09276 -0.07585
O16 0.06417 -0.04121 -0.36975
O17 -0.04400 -0.07593 -0.10087
O18 -0.02140 -0.01933 -0.01461
O19 0.04602 -0.02291 -0.08927
O20 -0.00337 0.00215 0.04669
O21 -0.15711 0.01853 0.10018
O22 0.01286 0.04205 -0.00850
O23 0.03315 0.08835 0.08057
O24 0.16514 -0.14320 -0.15999
O25 0.06139 0.03167 0.06901
O26 -0.08534 0.24419 -0.39241
O27 0.03559 -0.10216 0.20523
O28 0.00569 0.01340 0.06757
Sr1 0.03407 0.00007 -0.02051
Sr2 0.00886 -0.03705 -0.00676
Sr3 0.04914 -0.03337 0.00136
Mo1 0.02998 -0.11724 0.00178
Mo2 0.10583 0.01406 0.12314
Mo3 -0.00005 0.21587 -0.13615
Mo4 -0.31235 0.08515 0.20217
Mo5 -0.27106 0.07402 0.08640
Mo6 -0.01123 -0.27592 0.30329
Mo7 -0.07801 0.26095 -0.18625
Sn1 0.05120 -0.00514 0.06409
Sn2 -0.02303 0.02950 0.03346

strain zz -1%
b1 4×4×3 0.53722880 150.26329317 150.80052197
b2 4×4×3 0.34659960 154.16644473 154.51304432
b3 4×4×3 -0.20598184 160.29364108 160.08765924
stress -1.2843 -1.3030 -3.7663 -0.1295 -0.1050 0.1608
O1 0.03133 0.01265 0.03707
O2 -0.17978 0.03836 0.03980
O3 0.02760 -0.00260 0.07444
O4 0.00732 -0.05057 0.03276
O5 -0.08935 0.01788 -0.02108
O6 0.14532 -0.12581 -0.16864
O7 -0.04962 0.23644 -0.30768
O8 -0.00161 0.12073 -0.03220
O9 -0.15420 0.17096 -0.23609
O10 -0.11620 0.10673 0.25280
O11 -0.01528 -0.00077 0.04489
O12 0.06919 -0.21209 0.24828
O13 0.01031 0.03518 -0.06576
O14 -0.00435 0.00831 -0.07490
O15 -0.00234 -0.09792 0.07658
O16 -0.06805 0.04728 0.41725
O17 0.04658 0.07912 0.10112
O18 0.02300 0.02013 0.01524
O19 -0.04533 0.02334 0.08603
O20 0.00717 -0.00567 -0.05838
O21 0.16266 -0.01886 -0.09848
O22 -0.00963 -0.04335 0.01988
O23 -0.03656 -0.09339 -0.08454
O24 -0.17589 0.15342 0.15604
O25 -0.06820 -0.03127 -0.06662
O26 0.09524 -0.26615 0.41766
O27 -0.04395 0.11058 -0.23061
O28 -0.01060 -0.01315 -0.06721
Sr1 -0.03726 -0.00031 0.02580
Sr2 -0.00867 0.04098 0.00843
Sr3 -0.05185 0.03370 -0.00194
Mo1 -0.02498 0.12784 0.01675
Mo2 -0.10727 -0.01312 -0.15776
Mo3 0.00148 -0.22185 0.12643
Mo4 0.33249 -0.08994 -0.21260
Mo5 0.28151 -0.07743 -0.07752
Mo6 0.00752 0.29296 -0.31456
Mo7 0.08368 -0.28416 0.18722
Sn1 -0.05239 0.00263 -0.06053
Sn2 0.02100 -0.03084 -0.04734

strain yz +2%
b1 4×4×3 0.53220087 150.26329317 150.79549404
b2 4×4×3 0.34701000 154.16644473 154.51345472
b3 4×4×3 -0.20839025 160.29364108 160.08525082
stress 0.3601 -0.5330 0.1581 2.3684 -0.3858 0.3318
O1 -0.03467 -0.08405 -0.02804
O2 0.04923 -0.00372 -0.02919
O3 -0.03956 -0.21551 -0.00798
O4 0.05089 -0.27446 0.12401
O5 0.06521 -0.00856 0.01111
O6 -0.13184 0.20193 0.14215
O7 -0.08784 0.44427 -0.44075
O8 0.01502 0.24298 -0.06792
O9 -0.21621 0.28987 -0.29660
O10 0.09166 -0.09733 -0.19332
O11 -0.02322 -0.01072 0.02655
O12 0.11897 -0.33764 0.28086
O13 0.00813 -0.04837 -0.10149
O14 0.01962 0.18450 -0.00781
O15 0.01428 -0.38731 0.16842
O16 0.01936 -0.04570 -0.10037
O17 -0.08433 -0.26366 -0.04650
O18 0.04622 -0.00246 -0.01472
O19 0.01878 -0.02922 -0.00606
O20 0.06364 0.01530 -0.00295
O21 -0.06612 0.05119 0.04816
O22 0.01883 0.07428 0.11022
O23 0.11052 0.34763 0.13909
O24 0.18545 -0.24399 -0.21660
O25 0.03322 0.07700 0.07209
O26 0.11172 -0.32692 0.42277
O27 -0.05034 -0.09189 -0.20332
O28 -0.02765 0.05835 0.05458
Sr1 0.01625 0.11395 0.03449
Sr2 -0.04491 -0.00643 -0.07171
Sr3 -0.03602 0.01892 -0.05107
Mo1 0.02133 0.62452 -0.25202
Mo2 0.07446 -0.57571 0.02256
Mo3 0.24743 -0.37377 0.33082
Mo4 -0.22284 0.40699 0.10337
Mo5 -0.16973 0.60694 0.06761
Mo6 -0.11217 0.37599 -0.44021
Mo7 -0.03689 -0.71671 0.38956
Sn1 0.04582 0.09541 0.04841
Sn2 -0.06175 -0.08586 -0.01822

strain yz -2%
b1 4×4×3 0.53436223 150.26329317 150.79765539
b2 4×4×3 0.34973969 154.16644473 154.51618442
b3 4×4×3 -0.20144018 160.29364108 160.09220089
stress -0.4369 0.3805 -0.3311 -2.3312 0.3632 -0.3096
O1 0.03931 0.08630 0.02659
O2 -0.05416 0.00583 0.03576
O3 0.04387 0.21878 0.00812
O4 -0.04422 0.26193 -0.12835
O5 -0.07016 0.00838 -0.01411
O6 0.14632 -0.21236 -0.15975
O7 0.07858 -0.40167 0.39928
O8 -0.01272 -0.22641 0.06043
O9 0.19627 -0.27951 0.28312
O10 -0.09706 0.10145 0.20319
O11 0.01766 0.01491 -0.01603
O12 -0.10776 0.31816 -0.26144
O13 -0.00614 0.04803 0.11172
O14 -0.02199 -0.18510 0.00803
O15 -0.01209 0.36072 -0.16500
O16 -0.02217 0.04104 0.10966
O17 0.09228 0.27682 0.05464
O18 -0.04722 -0.00004 0.01577
O19 -0.01753 0.02786 0.00429
O20 -0.06149 -0.01646 -0.00396
O21 0.06908 -0.05351 -0.04701
O22 -0.01991 -0.07819 -0.12470
O23 -0.12004 -0.37092 -0.14468
O24 -0.20270 0.25654 0.23422
O25 -0.04040 -0.07715 -0.07043
O26 -0.09868 0.30296 -0.39065
O27 0.05293 0.10072 0.22419
O28 0.02713 -0.05836 -0.05528
Sr1 -0.01723 -0.10512 -0.04810
Sr2 0.04347 0.01609 0.06594
Sr3 0.03512 -0.01714 0.04416
Mo1 -0.04113 -0.60986 0.23044
Mo2 -0.08025 0.57250 -0.00299
Mo3 -0.23065 0.35820 -0.32650
Mo4 0.23126 -0.40083 -0.10359
Mo5 0.18453 -0.60656 -0.07142
Mo6 0.10353 -0.34785 0.42124
Mo7 0.05054 0.68033 -0.36922
Sn1 -0.04669 -0.08865 -0.06341
Sn2 0.06051 0.07811 0.02590

strain xz +2%
b1 4×4×3 0.54328768 150.26329317 150.80658085
b2 4×4×3 0.35306109 154.16644473 154.51950581
b3 4×4×3 -0.19892645 160.29364108 160.09471462
stress -0.1837 0.4546 0.1288 -0.3892 2.2414 0.2955
O1 -0.19130 -0.07155 -0.07126
O2 0.08829 -0.00535 0.23007
O3 -0.06631 0.01211 -0.07888
O4 -0.04311 0.04625 -0.02983
O5 -0.14622 0.00789 -0.03301
O6 0.21291 -0.15533 -0.16433
O7 0.09092 -0.07841 0.07035
O8 0.01556 -0.07444 0.03799
O9 0.28560 -0.19670 0.21872
O10 -0.11900 0.10020 0.19894
O11 0.04492 -0.00798 -0.02896
O12 -0.11944 0.12233 -0.12212
O13 0.00986 0.03392 -0.04928
O14 0.07218 -0.02970 0.01319
O15 -0.05840 -0.00815 0.00462
O16 0.01980 0.00909 0.13862
O17 -0.07269 -0.08795 -0.08624
O18 -0.06646 -0.01979 -0.04635
O19 -0.17675 -0.00868 0.06273
O20 -0.08240 0.01070 0.02525
O21 0.48704 -0.03063 -0.24799
O22 -0.01048 -0.01150 -0.03609
O23 0.07696 0.05179 0.02085
O24 -0.32808 0.19441 0.26596
O25 0.24809 0.05360 0.04158
O26 -0.12512 0.12262 -0.17332
O27 0.06701 -0.05480 0.08414
O28 0.21706 -0.00568 -0.01636
Sr1 0.02321 0.00471 0.11125
Sr2 -0.05612 -0.04781 -0.01728
Sr3 -0.09774 -0.06053 0.04699
Mo1 0.16349 0.01014 0.04104
Mo2 -0.48843 0.13822 0.18135
Mo3 -0.64357 0.27001 0.00470
Mo4 0.08720 -0.10892 -0.47120
Mo5 0.45057 -0.06186 -0.29912
Mo6 0.35142 -0.16957 0.13619
Mo7 -0.05881 0.12284 -0.10412
Sn1 -0.04763 -0.01825 0.10696
Sn2 -0.01406 0.00274 0.03425

strain xz -2%
b1 4×4×3 0.52324111 150.26329317 150.78653427
b2 4×4×3 0.34378135 154.16644473 154.51022608
b3 4×4×3 -0.21093592 160.29364108 160.08270516
stress 0.0383 -0.5367 -0.2925 0.3594 -2.2281 -0.2803
O1 0.20101 0.07435 0.07000
O2 -0.11367 0.00540 -0.24855
O3 0.06858 -0.01132 0.08066
O4 0.04649 -0.05430 0.03185
O5 0.13695 -0.00551 0.03709
O6 -0.20872 0.14021 0.15884
O7 -0.08800 0.08370 -0.07333
O8 -0.01431 0.07552 -0.03828
O9 -0.30350 0.21683 -0.24134
O10 0.11332 -0.09472 -0.18593
O11 -0.04735 0.00654 0.02065
O12 0.11841 -0.13290 0.13056
O13 -0.00954 -0.03260 0.04686
O14 -0.07335 0.02808 -0.01500
O15 0.05974 0.00477 -0.00446
O16 -0.02738 -0.01183 -0.15287
O17 0.07462 0.09510 0.08562
O18 0.06798 0.01822 0.04467
O19 0.18381 0.00853 -0.05598
O20 0.07951 -0.00767 -0.01315
O21 -0.44809 0.02549 0.23361
O22 0.01477 0.01116 0.04184
O23 -0.07920 -0.05843 -0.02617
O24 0.30702 -0.17512 -0.24533
O25 -0.25916 -0.05911 -0.05086
O26 0.12182 -0.13241 0.18539
O27 -0.06933 0.06407 -0.09503
O28 -0.22454 0.00147 0.01467
Sr1 -0.02624 -0.00645 -0.11733
Sr2 0.05056 0.05201 0.02086
Sr3 0.08890 0.06461 -0.04022
Mo1 -0.15976 -0.00415 -0.02585
Mo2 0.48621 -0.11609 -0.16025
Mo3 0.63806 -0.28885 0.00520
Mo4 -0.06032 0.11392 0.48742
Mo5 -0.42828 0.04748 0.30223
Mo6 -0.34188 0.17248 -0.14419
Mo7 0.06560 -0.13404 0.08948
Sn1 0.04985 0.01434 -0.11337
Sn2 0.00940 0.00119 -0.03995

strain xy +2%
b1 4×4×3 0.52576331 150.26329317 150.78905647
b2 4×4×3 0.34466209 154.16644473 154.51110682
b3 4×4×3 -0.20225134 160.29364108 160.09138974
stress 0.1085 0.5246 -0.3363 0.3143 0.2787 1.6859
O1 -0.33022 -0.17580 -0.01074
O2 0.03074 0.07666 0.06262
O3 -0.16759 -0.26342 -0.01467
O4 0.10606 -0.25182 0.05424
O5 -0.13376 0.03883 -0.03779
O6 0.17031 -0.09998 -0.15548
O7 -0.05742 0.09587 -0.09232
O8 -0.02711 -0.02438 0.01501
O9 -0.21218 0.19502 -0.17361
O10 -0.03431 0.00907 0.06088
O11 0.01966 0.02149 0.00685
O12 0.04527 -0.14925 0.12564
O13 -0.06893 -0.03916 -0.06468
O14 0.10148 0.22273 -0.00941
O15 0.06042 -0.04733 0.00742
O16 0.05377 0.08521 0.06441
O17 -0.15510 -0.28739 -0.09177
O18 -0.33243 -0.25025 0.05275
O19 -0.04366 0.02624 0.01008
O20 -0.00684 -0.00568 0.00624
O21 0.08217 -0.05822 -0.05147
O22 0.06022 0.02880 0.04324
O23 0.20980 0.31277 0.06427
O24 -0.13563 0.13748 0.15246
O25 0.21789 0.08651 0.03044
O26 0.03655 -0.11243 0.09990
O27 -0.12146 -0.04207 -0.05592
O28 0.14939 -0.06586 -0.00449
Sr1 0.02175 -0.02507 0.05332
Sr2 0.02240 0.03240 -0.07275
Sr3 -0.00479 -0.03408 -0.07620
Mo1 0.11465 0.45615 -0.05551
Mo2 -0.39359 0.02766 0.09684
Mo3 0.03771 -0.36815 0.28240
Mo4 0.20225 0.43875 -0.20645
Mo5 0.36785 0.03818 -0.10324
Mo6 0.26274 0.30139 -0.12257
Mo7 -0.16684 -0.32447 0.07987
Sn1 0.06052 0.04813 0.04187
Sn2 -0.04176 -0.05453 -0.01168

strain xy -2%
b1 4×4×3 0.54095433 150.26329317 150.80424750
b2 4×4×3 0.35215487 154.16644473 154.51859960
b3 4×4×3 -0.20765091 160.29364108 160.08599016
stress -0.1931 -0.6190 0.2727 -0.3266 -0.2962 -1.7008
O1 0.35361 0.18677 0.01554
O2 -0.03458 -0.07804 -0.06480
O3 0.17701 0.28675 0.02205
O4 -0.10697 0.23947 -0.05132
O5 0.12371 -0.04005 0.03984
O6 -0.16934 0.09330 0.14738
O7 0.05550 -0.09340 0.08749
O8 0.02752 0.02523 -0.01778
O9 0.20013 -0.18656 0.15881
O10 0.03678 -0.00685 -0.06184
O11 -0.02124 -0.02273 -0.01084
O12 -0.04471 0.14804 -0.12374
O13 0.07295 0.04126 0.07221
O14 -0.11256 -0.24194 0.00715
O15 -0.06092 0.04799 -0.00914
O16 -0.05684 -0.08767 -0.06428
O17 0.16196 0.30694 0.10095
O18 0.36060 0.26311 -0.05294
O19 0.04090 -0.02664 -0.00947
O20 0.00716 0.01091 0.00001
O21 -0.07838 0.06197 0.05097
O22 -0.05905 -0.02921 -0.04733
O23 -0.21604 -0.33440 -0.07604
O24 0.12883 -0.12974 -0.14356
O25 -0.23007 -0.09381 -0.03850
O26 -0.03373 0.11153 -0.09738
O27 0.12251 0.04675 0.06363
O28 -0.14681 0.06386 0.00402
Sr1 -0.02311 0.02960 -0.05248
Sr2 -0.01962 -0.03305 0.07247
Sr3 0.00742 0.03494 0.07652
Mo1 -0.11640 -0.46545 0.04751
Mo2 0.39982 -0.01801 -0.08089
Mo3 -0.01739 0.37082 -0.27218
Mo4 -0.22806 -0.44270 0.21081
Mo5 -0.38211 -0.05574 0.09446
Mo6 -0.26758 -0.31777 0.11270
Mo7 0.16930 0.32836 -0.07683
Sn1 -0.06242 -0.04993 -0.04314
Sn2 0.04226 0.05607 0.00995
```

A change of one cycle is a polarisation of one electron's charge times that vector over the volume. For the strain xz the phases change by 0.02005, 0.00928, 0.01201 over 4%. Multiplying by the unstrained vectors, dividing by 508.02 Å³ and by the strain, and taking 1 e/Å² as 16.022 C/m² gives 0.136, 0.082, 0.088 C/m² along x, y and z. Here and below a 3×6 matrix has the polarisation along x, y and z as rows and the strains xx, yy, zz, yz, xz and xy as columns. With the atoms held, and averaged over the symmetry, the piezoelectric tensor e in C/m² is:

```
 0.051   0.010  -0.082  -0.021   0.136  -0.090
-0.073   0.020   0.053  -0.032   0.082  -0.031
 0.044   0.001   0.030  -0.051   0.088   0.040
```

Real atoms don't stay put. The strain's forces on them, Λ, shift them by Φ⁻¹Λ, where Φ is the force constants, and the Born charges turn those shifts into a polarisation. The shifts, in Å for a strain of 1, are the following for one atom of each site, along x, y and z:

| Site | xx | yy | zz | yz | xz | xy |
| --- | --- | --- | --- | --- | --- | --- |
| O1 | -0.60 -2.18 0.02 | -0.63 -0.64 0.33 | -0.72 -1.44 -0.95 | -0.13 -0.95 0.06 | -1.20 -0.54 -0.99 | -0.50 -1.03 0.64 |
| O2 | 1.90 -0.57 -0.03 | 0.86 0.86 -0.10 | 0.99 0.39 -0.29 | 0.14 -1.11 0.04 | -1.18 0.25 0.25 | -0.58 1.02 -0.28 |
| O3 | -0.93 -0.08 -0.22 | -1.09 0.78 -0.88 | -0.88 0.49 -1.43 | 0.44 -1.41 0.34 | -0.95 0.15 -0.85 | -1.28 0.01 0.58 |
| O4 | -0.44 -0.60 1.20 | 0.80 0.47 -0.03 | -1.55 -0.15 0.74 | -0.34 1.73 2.22 | -2.47 -0.73 -0.79 | -0.83 -0.59 -0.88 |
| O5 | 0.67 -0.37 0.22 | -0.31 0.97 -0.29 | 0.26 -0.78 -0.16 | 0.15 -0.55 -0.13 | -0.66 -0.29 0.07 | -0.13 -0.46 0.04 |
| O6 | -0.70 -0.20 -0.10 | -0.43 -0.35 0.66 | 0.11 0.07 0.29 | -0.01 0.98 -0.27 | 0.91 0.54 -0.18 | 0.50 -0.81 0.47 |
| O7 | 1.06 0.52 -0.15 | -1.05 -0.55 0.17 | -0.43 0.07 1.52 | 0.04 1.14 -0.35 | 2.09 -0.81 -0.53 | -0.64 0.05 0.16 |
| O8 | 0.61 -0.10 -0.07 | 0.71 -0.44 -0.44 | 1.41 -0.22 -0.15 | -0.55 -0.11 0.02 | -0.13 -0.01 0.70 | 0.39 0.04 -0.25 |
| O9 | 1.64 0.84 -0.56 | -1.94 -2.14 1.32 | -0.28 -0.71 0.93 | 0.58 1.52 -0.72 | 2.84 -0.02 -0.96 | -0.47 0.40 0.61 |
| O10 | -0.33 -0.02 0.45 | -0.33 -2.09 0.51 | -1.10 -0.24 0.19 | 0.71 2.41 -0.05 | 0.56 1.31 -0.61 | -0.06 -0.33 0.00 |
| O11 | 0.83 0.97 0.42 | 0.43 0.19 0.27 | 0.39 0.48 0.20 | 0.25 -0.69 0.12 | -0.03 0.32 -0.13 | -0.12 1.15 -0.38 |
| O12 | 0.05 -0.42 -0.37 | -0.47 0.62 0.78 | 0.58 0.41 -0.71 | -0.02 -1.54 -0.37 | -1.16 0.29 -0.21 | 0.35 -0.14 -0.19 |
| O13 | -0.78 0.24 0.02 | -0.39 -0.16 -0.54 | -0.53 0.23 0.07 | 0.50 0.17 -0.04 | 0.81 0.24 -0.23 | -0.20 0.05 0.21 |
| O14 | 0.25 0.49 0.00 | 1.68 -0.62 1.10 | 1.14 0.32 2.10 | -0.75 1.29 0.50 | 1.77 0.41 0.02 | 1.34 0.19 -0.48 |
| O15 | -1.45 -0.14 0.25 | 0.99 0.03 -1.10 | -1.69 -0.79 -3.04 | -0.18 -1.03 -0.20 | -2.29 0.39 0.73 | -0.31 -0.15 0.00 |
| O16 | 1.54 -0.16 -0.07 | -0.01 -0.77 -0.33 | -0.28 0.66 -1.86 | 0.11 -1.26 -0.17 | -1.22 0.00 0.65 | -0.15 0.88 -0.12 |
| O17 | -1.74 -0.53 0.21 | -0.51 -1.39 0.04 | -0.93 0.09 -1.59 | 0.29 -1.09 -0.36 | -0.81 0.17 -0.64 | -1.59 0.07 0.32 |
| O18 | -1.95 -0.87 0.53 | -0.42 -0.37 -0.02 | -1.54 -0.47 0.46 | 0.22 0.59 -0.52 | -0.26 -1.14 -1.47 | -0.21 -1.44 0.58 |
| O19 | 0.45 -1.44 -1.09 | -0.05 -0.28 -0.34 | 0.50 -1.58 -1.47 | 0.37 -0.76 -0.58 | -1.18 0.19 0.37 | -0.50 -0.34 0.43 |
| O20 | 0.11 -0.12 -0.96 | 0.04 -0.22 0.27 | 0.40 0.15 0.78 | 0.26 0.60 0.09 | 0.56 0.17 -0.19 | 0.12 -1.01 0.48 |
| O21 | -1.25 -0.74 0.66 | -0.83 0.54 -0.49 | 0.23 0.68 0.92 | -0.02 0.19 0.79 | 2.45 -0.02 0.86 | 0.46 0.43 -0.20 |
| O22 | 0.30 0.38 0.04 | -0.12 0.91 -0.16 | 0.62 0.34 0.32 | -0.30 -0.19 0.69 | 0.36 0.15 0.30 | 1.09 -0.02 -0.34 |
| O23 | 2.29 0.46 -0.38 | 1.46 1.25 0.70 | 0.92 0.40 1.97 | -0.11 0.91 0.17 | 1.96 -0.40 0.01 | 1.83 0.09 -0.37 |
| O24 | 1.79 1.38 -0.07 | -1.37 -3.84 0.34 | -0.49 -1.30 -0.90 | -0.29 -1.36 -0.34 | -1.22 1.53 -0.02 | -0.41 0.46 0.06 |
| O25 | 0.69 1.09 0.64 | 0.17 1.78 -0.37 | 0.23 0.66 -0.40 | -0.09 -0.71 0.48 | 0.46 -0.10 0.37 | 0.31 1.16 -0.52 |
| O26 | -0.09 0.04 -0.37 | 0.47 2.35 -1.51 | 1.27 1.35 -1.19 | -0.73 -1.62 1.15 | -0.73 0.44 0.34 | 0.80 -0.54 -0.43 |
| O27 | 0.51 0.24 -0.14 | 0.37 -1.28 -0.15 | 0.37 -0.12 0.34 | 0.67 0.20 -0.72 | 0.20 -0.29 0.16 | -1.32 0.26 0.38 |
| O28 | -0.03 1.35 0.64 | 0.63 0.91 -0.91 | 0.61 1.03 0.73 | 0.21 0.60 0.35 | 1.33 -0.09 0.66 | 0.63 0.89 0.27 |
| Sr1 | -1.60 0.82 -0.04 | -1.52 0.54 1.03 | 1.33 0.11 -0.40 | 0.03 1.09 -0.22 | 1.80 -0.45 0.49 | 0.67 -0.30 0.06 |
| Sr2 | -0.38 0.28 -0.78 | 0.93 0.36 0.74 | -1.11 -1.09 0.33 | -1.08 -0.36 -1.79 | -1.31 -0.58 0.34 | 0.44 -0.17 -0.24 |
| Sr3 | 0.32 -0.31 -1.10 | 0.13 0.87 -0.41 | 1.03 -0.43 0.26 | 0.02 1.33 -0.64 | -1.69 -1.37 2.14 | -0.01 -0.48 -0.28 |
| Mo1 | -1.22 -0.56 0.14 | 0.51 -0.05 0.62 | 0.01 -0.52 -0.43 | -0.12 -0.48 -0.69 | -0.42 0.06 -0.07 | -0.34 0.29 -0.03 |
| Mo2 | -0.55 -0.47 -0.31 | 0.39 1.52 -0.67 | 0.26 -0.09 -0.55 | -0.14 -0.77 0.06 | -0.08 0.08 0.60 | 0.00 0.21 0.01 |
| Mo3 | -0.22 0.37 -0.26 | -0.64 -1.46 0.53 | 0.61 1.05 0.78 | -0.04 0.74 0.21 | 1.24 0.71 0.08 | 0.44 -0.15 0.15 |
| Mo4 | -0.52 -0.57 1.06 | 0.41 -0.99 0.59 | -1.87 -0.04 1.56 | -0.38 1.82 0.41 | -0.58 -0.52 -1.26 | -0.20 -0.08 -0.45 |
| Mo5 | 0.11 -0.06 0.17 | -0.13 -1.20 -0.01 | -1.16 -0.31 -1.44 | -0.16 -0.42 -0.11 | -1.26 0.10 -0.13 | -0.22 -0.05 0.08 |
| Mo6 | -1.52 0.13 0.33 | 0.19 2.17 -0.91 | 0.11 -0.26 0.07 | -0.18 -0.97 0.18 | 0.09 -0.30 0.12 | 0.19 0.21 -0.16 |
| Mo7 | 1.20 0.55 -0.08 | 0.46 0.61 -0.16 | 0.49 0.90 0.95 | 0.30 0.27 -0.15 | 0.95 -0.14 0.04 | 0.23 -0.09 0.10 |
| Sn1 | -0.61 0.80 0.84 | 0.29 -0.81 0.59 | 0.37 0.46 1.41 | 0.30 0.91 0.14 | 0.96 0.23 -0.12 | 0.54 0.08 -0.06 |
| Sn2 | 0.58 -0.45 -0.69 | 0.31 1.93 -0.76 | 0.29 0.22 0.05 | 0.02 -1.12 0.41 | -0.51 0.07 0.08 | -0.28 0.22 0.04 |

They add this to e, in C/m²:

```
-1.108   0.479  -0.132  -0.298  -0.055   0.241
 0.035   0.622   0.022   0.253  -0.261   0.039
 0.000   0.285   0.606  -0.232   0.123  -0.169
```

So the whole tensor is:

```
-1.057   0.489  -0.214  -0.319   0.081   0.151
-0.038   0.642   0.075   0.221  -0.179   0.008
 0.044   0.286   0.636  -0.283   0.211  -0.129
```

Its largest entry has a size of 1.06 ± 0.01 C/m². Worked out again, it changes by 0.003 with every frequency raised by 0.09%, as the tests moved the first frozen mode, with its noise added in quadrature; by 0.004 with the Born charges raised by the program's estimate of their error. In quadrature those give 0.005. With the field's response in HSE06 instead it is 1.06 C/m², which the error bar leaves out.

The same shifts lower the elastic constants by ΛᵀΦ⁻¹Λ/V, from a mean of 408.9 GPa for C₁₁, C₂₂ and C₃₃ with the atoms held to 194.3. At zero field, in GPa, they are:

```
204.5   39.6   67.1   -0.3    0.9  -10.1
 39.6  197.0   62.4   -1.2   13.7    5.2
 67.1   62.4  181.4   21.2    6.7    0.3
 -0.3   -1.2   21.2   36.7    4.4    3.9
  0.9   13.7    6.7    4.4   35.8    2.6
-10.1    5.2    0.3    3.9    2.6   36.0
```

The response to a stress is d = e C⁻¹, in pC/N:

```
 -5.98    3.07    1.04   -9.82    2.03    2.99
 -0.53    4.45   -1.59    8.05   -7.31   -0.90
 -1.67   -0.34    5.32  -11.26    6.69   -3.30
```

Over all directions, the largest longitudinal coefficient, the charge on two faces for a force across them, is 12.1 ± 0.2 pC/N, along (0.31, -0.48, 0.82). Worked out again, it changes by 0.17 with every frequency raised by 0.09%, as the tests moved the first frozen mode, with its noise added in quadrature; by 0.04 with the Born charges raised by the program's estimate of their error. In quadrature those give 0.17. With the field's response in HSE06 instead it is 12.1 pC/N, which the error bar leaves out. The strained cells' mesh, cutoff and step weren't tested, and aren't in these error bars. In Kelvin's form, which doubles the shear constants, the lowest eigenvalue of the elastic constants is 55.2 GPa.

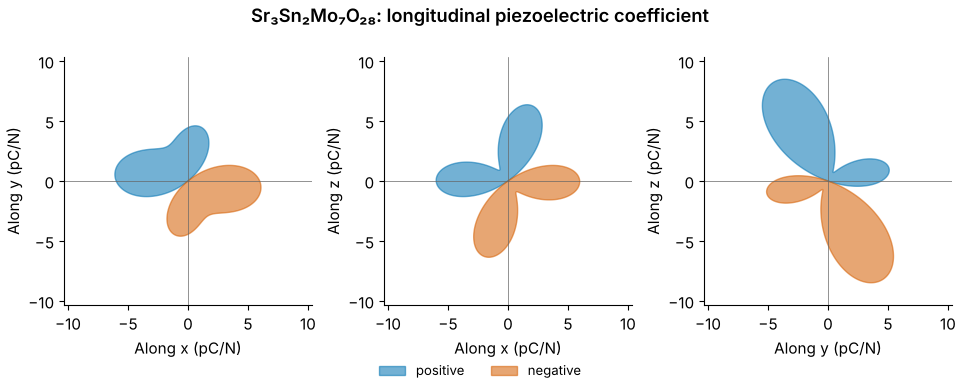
The longitudinal piezoelectric coefficient of ordering F1-2 (P1) in the three Cartesian planes. The distance from the centre is its size along that direction, and the colour its sign. A plane that looks empty has almost none.

#### Polarisation

The point group 1 is polar. A polarisation has a meaning only against a non-polar reference, and the nearest centrosymmetric arrangement that was found in this cell needs an atom to move by 1.97 Å, so none is given.

#### Second harmonics

Third-order perturbation theory in r²SCAN gives the electrons' static second-order susceptibility, half of which is the second-harmonic tensor. In pm/V, with the harmonic's polarisation as rows and the pump's pairs xx, yy, zz, yz, xz and xy as columns, it returned the susceptibility:

```
-3.6676  -1.1149  -0.4554  -0.0778   0.8842   2.5148
 2.5148   1.4373  -1.0018   2.8865  -0.0778  -1.1149
 0.8842   2.8865  -5.5025  -1.0018  -0.4554  -0.0778
```

Halved and averaged over the symmetry, that is:

```
-1.834  -0.557  -0.228  -0.039   0.442   1.257
 1.257   0.719  -0.501   1.443  -0.039  -0.557
 0.442   1.443  -2.751  -0.501  -0.228  -0.039
```

The largest static second-harmonic coefficient is d₃₃ = -2.751 ± 0.004 pm/V, and the root mean square for a powder is 1.89. That error bar is the program's own estimate, and leaves out the cutoff and the relaxation's tolerance, which can matter more. These are the limits at long wavelength. The indices' dispersion, which decides whether the phases can be matched, isn't included.

These values belong to single orderings and aren't averaged. A disordered crystal that holds each ordering and its inverse equally has no net piezoelectricity, polarisation or second harmonic.

The error bars are numerical, and rounded up. They leave out the functional's own error, which is usually the larger, and all effects of temperature.

These are this log's own runs. The modes and the unstrained crystal's tensors are from those of the earlier logs, whose wall times name their builds.

```
Our DFT code, r²SCAN+rVV10, the stress and forces of a strained cell: 40 atoms (P1 at rest), 4×4×3 k-points, 500 eV, 17 s (median of 12 runs) on one NVIDIA H100 GPU
Our DFT code, r²SCAN+rVV10, the stress and forces of a strained cell: 40 atoms (P1 at rest), 4×4×3 k-points, 500 eV, 17 s (median of 12 runs) on one NVIDIA H100 GPU
```

### Limits

All values are at 0 K, for a single domain.

## Infrared spectrum and reflectivity: polymorph F1 of Sr3Sn2Mo7O28

Polymorph F1 of Sr3Sn2Mo7O28 has several orderings, and each that is calculated stands for those nearest to it. At 300 K, ordering F1-1 (P1) stands for 83% and ordering F1-2 (P1) stands for 17% of the polymorph.

### Ordering F1-1 (P1)

#### The lines

A vibration absorbs infrared light if it moves charge. Its dipole p is the sum over the atoms of the Born charge times the mass-weighted eigenvector over the root of the mass. The modes are from r²SCAN+rVV10 and the Born charges from r²SCAN, both in our DFT code. A line's strength, averaged over directions, is 974.88 |p|² in km/mol of cells, with p in e/√amu. For the strongest, at 748 cm⁻¹ (A), that is 974.88 × 3.27846 = 3196.1 km/mol, and the cell holds one formula unit.

| cm⁻¹ | µm | Symmetry | Strength (km/mol per formula unit) | Share of all (%) | Share along x, y, z (%) | Kinetic energy and motion |
| --- | --- | --- | --- | --- | --- | --- |
| 58.0 | 172.3 | A | 98.8 | 0.2 | 4 75 21 | Sr 51%, Mo 25%, O 20% |
| 66.5 | 150.3 | A | 4.82 | 0.0 | 6 5 89 | Sr 39%, Mo 32%, O 22% |
| 74.2 | 134.9 | A | 2.23 | 0.0 | 44 43 13 | Sr 39%, O 30%, Mo 28% |
| 77.9 | 128.4 | A | 7.05 | 0.0 | 47 52 0 | Mo 38%, Sr 26%, O 24% |
| 87.3 | 114.5 | A | 29.8 | 0.1 | 19 3 79 | Sr 38%, Mo 24%, O 24% |
| 88.8 | 112.6 | A | 32.8 | 0.1 | 44 1 56 | Sr 35%, Mo 34%, O 18% |
| 94.1 | 106.3 | A | 74.4 | 0.2 | 8 33 59 | Sr 34%, Mo 32%, O 19% |
| 97.4 | 102.7 | A | 20.6 | 0.1 | 10 90 1 | Mo 39%, Sr 30%, O 21% |
| 100.7 | 99.3 | A | 42.1 | 0.1 | 43 3 54 | Mo 37%, Sr 28%, O 19% |
| 105.3 | 95.0 | A | 25.9 | 0.1 | 1 40 58 | Sr 36%, O 32%, Mo 26% |
| 110.7 | 90.3 | A | 104 | 0.3 | 43 17 40 | Mo 34%, O 31%, Sr 20% |
| 113.5 | 88.1 | A | 32.0 | 0.1 | 9 7 84 | O 35%, Sr 33%, Mo 22% |
| 122.2 | 81.9 | A | 29.8 | 0.1 | 10 67 23 | Mo 49%, O 31% |
| 127.0 | 78.8 | A | 60.0 | 0.1 | 5 29 66 | O 46%, Sr 23%, Mo 22% |
| 129.9 | 77.0 | A | 92.7 | 0.2 | 11 73 16 | O 37%, Mo 33%, Sn 16% |
| 130.5 | 76.6 | A | 15.4 | 0.0 | 30 42 27 | O 45%, Mo 30%, Sr 22% |
| 133.1 | 75.1 | A | 91.6 | 0.2 | 21 1 78 | O 31%, Sr 27%, Mo 25% |
| 142.6 | 70.1 | A | 101 | 0.3 | 83 1 16 | O 46%, Mo 36% |
| 150.0 | 66.7 | A | 155 | 0.4 | 1 77 22 | Mo 40%, O 39% |
| 151.4 | 66.1 | A | 70.6 | 0.2 | 73 8 20 | O 34%, Mo 32%, Sr 22% |
| 153.2 | 65.3 | A | 51.4 | 0.1 | 76 0 24 | O 60%, Mo 22% |
| 158.1 | 63.3 | A | 186 | 0.5 | 99 1 0 | O 48%, Mo 34% |
| 164.3 | 60.9 | A | 75.9 | 0.2 | 3 1 97 | O 40%, Mo 29%, Sr 24% |
| 167.7 | 59.6 | A | 31.6 | 0.1 | 4 91 5 | O 41%, Sr 29%, Mo 21% |
| 168.2 | 59.4 | A | 100.0 | 0.2 | 1 91 8 | O 40%, Sr 30%, Mo 27% |
| 170.9 | 58.5 | A | 270 | 0.7 | 1 86 13 | O 40%, Mo 24%, Sr 23% |
| 178.1 | 56.1 | A | 69.9 | 0.2 | 97 2 1 | O 28%, Mo 26%, Sr 24% |
| 179.9 | 55.6 | A | 11.9 | 0.0 | 68 20 12 | O 64%, Mo 17% |
| 180.9 | 55.3 | A | 113 | 0.3 | 3 97 0 | O 50%, Mo 35% |
| 186.2 | 53.7 | A | 202 | 0.5 | 93 6 1 | O 58%, Mo 27% |
| 196.8 | 50.8 | A | 289 | 0.7 | 45 54 1 | O 51%, Mo 29% |
| 200.4 | 49.9 | A | 93.9 | 0.2 | 37 0 62 | O 66%, Mo 16% |
| 203.5 | 49.1 | A | 33.0 | 0.1 | 7 24 69 | O 59%, Mo 20% |
| 206.1 | 48.5 | A | 191 | 0.5 | 14 77 9 | O 58%, Mo 26% |
| 214.1 | 46.7 | A | 611 | 1.5 | 74 25 1 | O 65%, Mo 20% |
| 218.7 | 45.7 | A | 8.13 | 0.0 | 28 65 7 | O 77%, Mo 17% |
| 220.6 | 45.3 | A | 124 | 0.3 | 1 99 0 | O 65%, Mo 21% |
| 225.8 | 44.3 | A | 74.9 | 0.2 | 58 42 0 | O 80% |
| 228.8 | 43.7 | A | 13.8 | 0.0 | 2 91 6 | O 74% |
| 235.1 | 42.5 | A | 17.8 | 0.0 | 20 72 7 | O 51%, Mo 29% |
| 239.0 | 41.8 | A | 21.3 | 0.1 | 88 2 10 | O 60%, Mo 31% |
| 240.6 | 41.6 | A | 837 | 2.1 | 58 36 7 | O 66%, Mo 19% |
| 242.9 | 41.2 | A | 131 | 0.3 | 62 25 13 | O 60%, Mo 27% |
| 244.8 | 40.8 | A | 49.6 | 0.1 | 67 0 33 | O 71%, Mo 21% |
| 250.0 | 40.0 | A | 100 | 0.2 | 2 42 56 | O 58%, Sn 22%, Mo 19% |
| 260.0 | 38.5 | A | 207 | 0.5 | 32 63 5 | O 64%, Mo 22% |
| 261.8 | 38.2 | A | 95.1 | 0.2 | 0 88 12 | O 66%, Mo 20% |
| 264.9 | 37.7 | A | 229 | 0.6 | 89 4 7 | O 71%, Mo 16% |
| 276.3 | 36.2 | A | 247 | 0.6 | 88 10 2 | O 75%, Mo 18% |
| 276.9 | 36.1 | A | 35.6 | 0.1 | 21 48 31 | O 85% |
| 278.3 | 35.9 | A | 172 | 0.4 | 25 35 40 | O 84% |
| 286.2 | 34.9 | A | 465 | 1.2 | 93 7 1 | O 79% |
| 291.4 | 34.3 | A | 134 | 0.3 | 91 4 5 | O 83% |
| 298.1 | 33.5 | A | 162 | 0.4 | 9 8 83 | O 85% |
| 304.0 | 32.9 | A | 831 | 2.1 | 0 100 0 | O 85% |
| 304.9 | 32.8 | A | 127 | 0.3 | 26 64 10 | O 79%, Mo 17% |
| 310.6 | 32.2 | A | 48.0 | 0.1 | 10 14 76 | O 73%, Mo 21% |
| 314.2 | 31.8 | A | 53.1 | 0.1 | 24 16 61 | O 90% |
| 315.4 | 31.7 | A | 115 | 0.3 | 93 6 0 | O 90% |
| 325.5 | 30.7 | A | 538 | 1.3 | 59 37 5 | O 84% |
| 327.3 | 30.6 | A | 130 | 0.3 | 58 30 12 | O 87% |
| 334.7 | 29.9 | A | 51.4 | 0.1 | 95 5 1 | O 92% |
| 336.0 | 29.8 | A | 93.3 | 0.2 | 1 31 68 | O 89% |
| 343.7 | 29.1 | A | 30.8 | 0.1 | 1 75 25 | O 90% |
| 345.4 | 29.0 | A | 267 | 0.7 | 43 44 13 | O 88% |
| 352.9 | 28.3 | A | 248 | 0.6 | 2 88 10 | O 86% |
| 363.8 | 27.5 | A | 9.07 | 0.0 | 0 0 99 | O 89% |
| 367.7 | 27.2 | A | 129 | 0.3 | 5 3 92 | O 91% |
| 372.0 | 26.9 | A | 171 | 0.4 | 24 36 39 | O 87% |
| 377.9 | 26.5 | A | 31.4 | 0.1 | 12 27 62 | O 91% |
| 379.8 | 26.3 | A | 30.7 | 0.1 | 91 9 0 | O 87% |
| 386.0 | 25.9 | A | 543 | 1.3 | 19 5 75 | O 88% |
| 388.1 | 25.8 | A | 203 | 0.5 | 54 18 28 | O 90% |
| 392.5 | 25.5 | A | 97.0 | 0.2 | 1 4 96 | O 90% |
| 402.1 | 24.9 | A | 63.4 | 0.2 | 94 6 0 | O 91% |
| 407.1 | 24.6 | A | 54.1 | 0.1 | 23 9 68 | O 91% |
| 416.0 | 24.0 | A | 72.6 | 0.2 | 58 7 35 | O 86% |
| 422.0 | 23.7 | A | 53.4 | 0.1 | 31 5 64 | O 91% |
| 426.2 | 23.5 | A | 151 | 0.4 | 6 24 70 | O 77%, Mo 17% |
| 434.2 | 23.0 | A | 84.0 | 0.2 | 35 48 17 | O 84% |
| 438.3 | 22.8 | A | 311 | 0.8 | 15 55 30 | O 83% |
| 453.0 | 22.1 | A | 131 | 0.3 | 0 96 3 | O 96% |
| 464.5 | 21.5 | A | 162 | 0.4 | 57 42 1 | O 90% |
| 470.1 | 21.3 | A | 727 | 1.8 | 7 84 9 | O 93% |
| 474.0 | 21.1 | A | 316 | 0.8 | 51 48 1 | O 97% |
| 486.9 | 20.5 | A | 665 | 1.6 | 84 14 2 | O 91% |
| 487.7 | 20.5 | A | 227 | 0.6 | 42 56 1 | O 87% |
| 507.3 | 19.7 | A | 873 | 2.2 | 69 6 26 | O 95% |
| 511.0 | 19.6 | A | 481 | 1.2 | 7 37 56 | O 94% |
| 534.7 | 18.7 | A | 462 | 1.1 | 16 14 70 | O 93% |
| 573.6 | 17.4 | A | 1188 | 2.9 | 2 5 93 | O 92%; stretches Mo–O |
| 614.2 | 16.3 | A | 257 | 0.6 | 20 14 66 | O 96% |
| 639.4 | 15.6 | A | 445 | 1.1 | 90 3 7 | O 93%; stretches Mo–O |
| 649.8 | 15.4 | A | 672 | 1.7 | 20 20 60 | O 91% |
| 674.4 | 14.8 | A | 1019 | 2.5 | 49 36 15 | O 90%; stretches Mo–O |
| 690.2 | 14.5 | A | 2368 | 5.9 | 0 5 94 | O 89%; stretches Mo–O |
| 715.5 | 14.0 | A | 1349 | 3.3 | 32 10 58 | O 88%; stretches Mo–O |
| 734.8 | 13.6 | A | 2408 | 6.0 | 3 97 0 | O 87%; stretches Mo–O |
| 748.2 | 13.4 | A | 3196 | 7.9 | 5 75 20 | O 88%; stretches Mo–O |
| 760.9 | 13.1 | A | 495 | 1.2 | 77 22 0 | O 88%; stretches Mo–O |
| 767.4 | 13.0 | A | 1828 | 4.5 | 86 1 13 | O 85%; stretches Mo–O |
| 800.3 | 12.5 | A | 3153 | 7.8 | 88 12 0 | O 88%; stretches Mo–O |
| 814.2 | 12.3 | A | 710 | 1.8 | 50 2 47 | O 87%; stretches Mo–O |
| 833.5 | 12.0 | A | 1379 | 3.4 | 18 38 44 | O 86%; stretches Mo–O |
| 841.1 | 11.9 | A | 482 | 1.2 | 3 29 68 | O 87%; stretches Mo–O |
| 846.7 | 11.8 | A | 108 | 0.3 | 51 18 31 | O 85%; stretches Mo–O |
| 854.4 | 11.7 | A | 1322 | 3.3 | 27 69 4 | O 84%, Mo 16%; stretches Mo–O |
| 882.1 | 11.3 | A | 57.9 | 0.1 | 43 53 4 | O 93%; stretches Mo–O |
| 885.9 | 11.3 | A | 297 | 0.7 | 10 28 61 | O 88%; stretches Mo–O |
| 898.0 | 11.1 | A | 839 | 2.1 | 7 83 10 | O 83%, Mo 17%; stretches Mo–O |
| 912.2 | 11.0 | A | 497 | 1.2 | 97 1 2 | O 85%; stretches Mo–O |
| 925.0 | 10.8 | A | 212 | 0.5 | 1 2 96 | O 92%; stretches Mo–O |
| 926.6 | 10.8 | A | 155 | 0.4 | 14 2 84 | O 93%; stretches Mo–O |
| 942.9 | 10.6 | A | 347 | 0.9 | 5 37 58 | O 94%; stretches Mo–O |
| 953.2 | 10.5 | A | 187 | 0.5 | 8 5 87 | O 92%; stretches Mo–O |
| 966.0 | 10.4 | A | 21.0 | 0.1 | 71 24 5 | O 91%; stretches Mo–O |
| 989.5 | 10.1 | A | 256 | 0.6 | 68 24 8 | O 93%; stretches Mo–O |

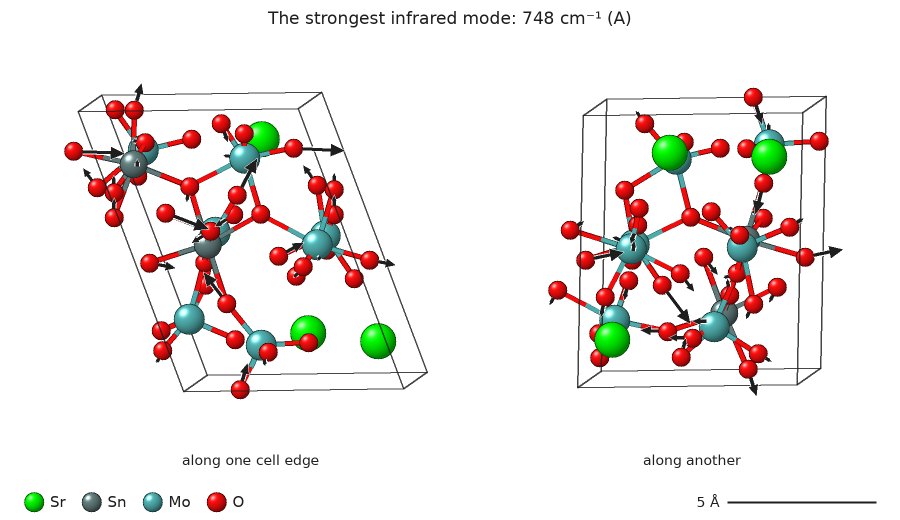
The strongest infrared mode of ordering F1-1 (P1), at 748 cm⁻¹ (A). Its kinetic energy and motion: O 88%; stretches Mo–O. The arrows give the atoms' displacements, much enlarged and seen along two edges of the cell. Those under 15% of the largest are left out.

#### The spectrum

A line's oscillator tensor is S(αβ) = 4π(e²/4πε₀) p(α) p(β)/V, with e²/4πε₀ = 14.400 eV Å and V = 513.65 Å³, times 521.47² to put it in cm⁻². With ε∞, from the permittivity's run, in the last row:

| cm⁻¹ | S xx | yy | zz | yz | xz | xy |
| --- | --- | --- | --- | --- | --- | --- |
| 58.0 | 388 | 7238 | 2078 | -3878 | -898 | 1676 |
| 66.5 | 28 | 25 | 421 | -103 | 108 | -26 |
| 74.2 | 96 | 95 | 28 | 52 | -52 | -95 |
| 77.9 | 329 | 363 | 1 | -14 | -13 | 346 |
| 87.3 | 542 | 75 | 2309 | -417 | -1119 | 202 |
| 88.8 | 1402 | 21 | 1796 | 196 | 1587 | 173 |
| 94.1 | 571 | 2432 | 4309 | -3238 | -1569 | 1179 |
| 97.4 | 198 | 1812 | 14 | -157 | 52 | -599 |
| 100.7 | 1788 | 117 | 2227 | 510 | -1996 | -457 |
| 105.3 | 37 | 1025 | 1478 | -1231 | -234 | 195 |
| 110.7 | 4411 | 1739 | 4032 | -2648 | 4217 | -2769 |
| 113.5 | 277 | 212 | 2651 | 750 | 857 | 242 |
| 122.2 | 284 | 1971 | 675 | -1153 | 438 | -748 |
| 127.0 | 316 | 1701 | 3883 | 2570 | -1107 | -733 |
| 129.9 | 1021 | 6639 | 1453 | 3106 | 1218 | 2603 |
| 130.5 | 454 | 643 | 416 | -517 | -435 | 540 |
| 133.1 | 1895 | 48 | 7056 | 582 | 3657 | 302 |
| 142.6 | 8249 | 107 | 1571 | -410 | 3600 | -940 |
| 150.0 | 136 | 11800 | 3342 | 6280 | -673 | -1265 |
| 151.4 | 5033 | 543 | 1361 | -859 | 2617 | -1653 |
| 153.2 | 3831 | 1 | 1222 | 34 | 2164 | 60 |
| 158.1 | 18047 | 116 | 71 | -91 | 1134 | -1446 |
| 164.3 | 187 | 64 | 7211 | -681 | 1162 | -110 |
| 167.7 | 131 | 2826 | 145 | 640 | 138 | 609 |
| 168.2 | 57 | 8973 | 795 | -2670 | -214 | 718 |
| 170.9 | 300 | 22809 | 3380 | 8781 | 1007 | 2615 |
| 178.1 | 6659 | 114 | 96 | 105 | -801 | -872 |
| 179.9 | 791 | 233 | 142 | -182 | -336 | 429 |
| 180.9 | 340 | 10744 | 2 | 151 | 27 | 1911 |
| 186.2 | 18494 | 1177 | 225 | -515 | 2041 | -4666 |
| 196.8 | 12733 | 15423 | 212 | -1808 | -1642 | 14014 |
| 200.4 | 3441 | 38 | 5751 | -467 | 4449 | -362 |
| 203.5 | 224 | 785 | 2233 | -1324 | 707 | -419 |
| 206.1 | 2718 | 14377 | 1654 | -4877 | -2120 | 6251 |
| 214.1 | 44262 | 15234 | 496 | -2749 | -4685 | 25967 |
| 218.7 | 221 | 519 | 58 | -173 | -113 | 339 |
| 220.6 | 172 | 12034 | 0 | -44 | 5 | -1438 |
| 225.8 | 4252 | 3070 | 33 | -320 | 377 | -3613 |
| 228.8 | 28 | 1243 | 88 | 331 | 50 | 187 |
| 235.1 | 358 | 1259 | 129 | 403 | 215 | 671 |
| 239.0 | 1838 | 49 | 204 | -100 | -612 | 300 |
| 240.6 | 47347 | 29370 | 5576 | -12797 | 16249 | -37290 |
| 242.9 | 7948 | 3198 | 1722 | -2347 | 3700 | -5042 |
| 244.8 | 3242 | 5 | 1627 | -90 | 2297 | -127 |
| 250.0 | 172 | 4161 | 5537 | 4800 | 975 | 845 |
| 260.0 | 6576 | 12807 | 975 | 3534 | 2533 | 9177 |
| 261.8 | 8 | 8230 | 1102 | 3012 | 93 | 255 |
| 264.9 | 20007 | 898 | 1558 | 1183 | -5584 | -4239 |
| 276.3 | 21337 | 2503 | 477 | -1093 | 3190 | -7308 |
| 276.9 | 718 | 1679 | 1102 | -1361 | 889 | -1098 |
| 278.3 | 4230 | 5941 | 6699 | 6308 | -5323 | -5013 |
| 286.2 | 42455 | 3021 | 230 | -834 | -3126 | 11326 |
| 291.4 | 11942 | 589 | 599 | -594 | 2674 | -2652 |
| 298.1 | 1436 | 1294 | 13231 | -4138 | -4358 | 1363 |
| 304.0 | 185 | 81392 | 86 | -2652 | 127 | -3883 |
| 304.9 | 3191 | 7983 | 1306 | -3229 | -2042 | 5047 |
| 310.6 | 489 | 649 | 3575 | 1523 | 1323 | 563 |
| 314.2 | 1232 | 826 | 3159 | 1615 | 1973 | 1009 |
| 315.4 | 10567 | 732 | 40 | -171 | 648 | -2782 |
| 325.5 | 31164 | 19289 | 2388 | 6787 | 8627 | 24518 |
| 327.3 | 7394 | 3867 | 1478 | -2391 | -3306 | 5347 |
| 334.7 | 4775 | 241 | 30 | -85 | 380 | -1073 |
| 336.0 | 82 | 2853 | 6232 | -4217 | 716 | -484 |
| 343.7 | 22 | 2262 | 744 | -1297 | -127 | 222 |
| 345.4 | 11280 | 11614 | 3356 | -6243 | 6152 | -11446 |
| 352.9 | 577 | 21388 | 2445 | -7232 | -1188 | 3513 |
| 363.8 | 4 | 2 | 885 | 41 | -62 | -3 |
| 367.7 | 572 | 403 | 11733 | 2174 | 2591 | 480 |
| 372.0 | 4089 | 6129 | 6576 | 6348 | -5185 | -5006 |
| 377.9 | 362 | 826 | 1897 | -1252 | -828 | 547 |
| 379.8 | 2731 | 285 | 1 | -15 | -45 | 882 |
| 386.0 | 10369 | 2809 | 40208 | 10627 | -20418 | -5396 |
| 388.1 | 10721 | 3603 | 5658 | 4515 | -7788 | -6215 |
| 392.5 | 57 | 358 | 9121 | 1806 | 718 | 142 |
| 402.1 | 5843 | 375 | 7 | 52 | -204 | -1481 |
| 407.1 | 1228 | 490 | 3602 | 1329 | -2103 | -776 |
| 416.0 | 4140 | 512 | 2479 | 1126 | -3204 | -1456 |
| 422.0 | 1650 | 261 | 3333 | -933 | -2345 | 657 |
| 426.2 | 855 | 3589 | 10375 | 6102 | 2979 | 1752 |
| 434.2 | 2881 | 3939 | 1438 | 2380 | -2035 | -3369 |
| 438.3 | 4564 | 16735 | 9309 | 12481 | -6518 | -8740 |
| 453.0 | 64 | 12365 | 444 | 2343 | 168 | 888 |
| 464.5 | 9022 | 6655 | 207 | -1175 | -1368 | 7749 |
| 470.1 | 4836 | 60297 | 6271 | -19446 | 5507 | -17077 |
| 474.0 | 15864 | 14797 | 416 | 2481 | 2569 | 15321 |
| 486.9 | 54629 | 9303 | 1431 | -3649 | -8842 | 22544 |
| 487.7 | 9468 | 12543 | 333 | 2042 | -1774 | -10898 |
| 507.3 | 59057 | 4754 | 21933 | -10212 | -35990 | 16756 |
| 511.0 | 3325 | 17524 | 26388 | 21504 | -9367 | -7634 |
| 534.7 | 7097 | 6562 | 31724 | 14429 | -15005 | -6824 |
| 573.6 | 2435 | 5912 | 108418 | -25318 | 16248 | -3794 |
| 614.2 | 5045 | 3601 | 16577 | 7726 | -9145 | -4262 |
| 639.4 | 39309 | 1241 | 3177 | 1986 | -11175 | -6986 |
| 649.8 | 12982 | 13311 | 39694 | 22987 | 22700 | 13146 |
| 674.4 | 49155 | 35597 | 15404 | -23416 | 27517 | -41830 |
| 690.2 | 494 | 12475 | 219708 | -52353 | 10415 | -2482 |
| 715.5 | 42962 | 12665 | 76938 | -31216 | 57493 | -23326 |
| 734.8 | 7612 | 228922 | 114 | 5111 | -932 | -41743 |
| 748.2 | 16823 | 235653 | 61592 | 120476 | 32190 | 62964 |
| 760.9 | 37654 | 10838 | 121 | -1145 | 2134 | -20201 |
| 767.4 | 154005 | 2477 | 23117 | -7567 | 59667 | -19530 |
| 800.3 | 273608 | 35708 | 532 | -4360 | -12070 | 98843 |
| 814.2 | 35206 | 1713 | 32854 | 7502 | -34009 | -7766 |
| 833.5 | 24920 | 50844 | 59790 | -55136 | -38600 | 35596 |
| 841.1 | 1189 | 13812 | 32397 | -21153 | -6207 | 4053 |
| 846.7 | 5389 | 1911 | 3291 | 2508 | -4211 | -3209 |
| 854.4 | 34714 | 90280 | 4915 | 21064 | -13062 | -55982 |
| 882.1 | 2448 | 3000 | 240 | -849 | 767 | -2710 |
| 885.9 | 3037 | 8199 | 17908 | 12117 | 7375 | 4990 |
| 898.0 | 5764 | 68118 | 8564 | -24153 | 7026 | -19815 |
| 912.2 | 47333 | 494 | 1016 | -709 | 6934 | -4837 |
| 925.0 | 246 | 483 | 20100 | -3116 | 2225 | -345 |
| 926.6 | 2201 | 272 | 12716 | -1860 | -5290 | 774 |
| 942.9 | 1583 | 12739 | 19784 | 15876 | 5595 | 4490 |
| 953.2 | 1477 | 919 | 15976 | 3833 | 4858 | 1165 |
| 966.0 | 1473 | 487 | 106 | -227 | -395 | 847 |
| 989.5 | 17168 | 6089 | 1906 | -3407 | -5721 | 10225 |
| ε∞ | 4.517 | 4.526 | 4.209 | 0.017 | -0.003 | -0.021 |

Each line is a damped oscillator, which adds S/(ω₀² − ω² − iγω) to ε∞. A harmonic calculation gives no γ, so for drawing and tabulating the curves it is set to 3 cm⁻¹ plus 2% of ω₀, which is a setting and not a result. The peaks' heights rest on that, and their areas don't. With the complex index N = √ε, the reflectivity at normal incidence is |(N − 1)/(N + 1)|² and the absorption coefficient is 4πω Im N, with ω in cm⁻¹. Where a line is strong enough for its longitudinal frequency to lie well above it compared with the damping, the real part of the permittivity along its polarisation is negative over much of the range between the two, so light of that polarisation is strongly reflected there (a reststrahlen band), with a peak reflectivity that depends on the assumed damping. The permittivity has off-diagonal entries, which mix the polarisations, so these curves from its diagonal are approximate.

| cm⁻¹ | ε xx (real, imaginary) | ε yy (real, imaginary) | ε zz (real, imaginary) | Reflectivity along x, y, z (%) | Mean absorption (cm⁻¹) |
| --- | --- | --- | --- | --- | --- |
| 15 | 15.26, 0.03 | 16.96, 0.07 | 12.18, 0.04 | 35.1 37.1 30.7 | 1.18 |
| 30 | 15.50, 0.07 | 17.79, 0.21 | 12.60, 0.11 | 35.4 38.0 31.4 | 6.07 |
| 45 | 16.03, 0.15 | 20.54, 0.84 | 13.79, 0.34 | 36.0 40.8 33.1 | 29.5 |
| 60 | 15.71, 1.03 | 1.50, 15.69 | 9.29, 4.82 | 35.7 48.1 29.2 | 896 |
| 75 | 17.76, 1.03 | 14.15, 1.41 | 13.90, 0.96 | 38.1 33.8 33.4 | 138 |
| 90 | 16.60, 4.12 | 18.63, 2.44 | 13.16, 8.94 | 37.6 39.2 37.8 | 737 |
| 105 | 18.00, 2.90 | 15.85, 3.65 | 10.91, 6.42 | 38.6 36.6 33.1 | 762 |
| 120 | 17.14, 1.89 | 19.34, 3.79 | 9.61, 3.61 | 37.5 40.2 28.2 | 618 |
| 135 | 19.90, 4.61 | 12.96, 3.89 | 1.84, 8.46 | 40.9 33.3 35.7 | 1637 |
| 150 | 22.95, 11.12 | 17.61, 15.14 | 7.44, 6.85 | 45.8 45.7 30.4 | 2488 |
| 165 | 9.52, 5.36 | 27.39, 12.11 | 5.45, 8.46 | 30.2 48.6 33.0 | 2411 |
| 180 | 18.14, 10.26 | 8.90, 13.10 | 4.82, 1.33 | 42.4 41.1 15.0 | 2507 |
| 195 | 16.48, 12.09 | 16.01, 11.97 | 8.75, 2.07 | 42.8 42.4 25.3 | 2585 |
| 210 | 22.34, 15.76 | 9.53, 11.52 | 4.85, 1.81 | 48.0 39.0 15.9 | 3195 |
| 225 | 7.67, 8.06 | 4.71, 8.35 | 7.57, 0.79 | 32.8 32.9 21.9 | 2846 |
| 240 | 12.93, 30.88 | 9.52, 18.66 | 9.39, 4.68 | 56.3 47.5 29.1 | 6372 |
| 255 | 5.94, 6.39 | 7.29, 6.50 | 6.03, 2.25 | 28.5 29.7 19.7 | 2930 |
| 270 | 6.89, 9.80 | 5.58, 4.28 | 7.82, 1.77 | 35.7 23.1 23.1 | 3123 |
| 285 | 4.98, 21.06 | 9.50, 4.92 | 7.20, 2.04 | 51.3 29.6 22.0 | 4818 |
| 300 | -1.81, 5.23 | 20.76, 19.57 | 6.02, 5.23 | 41.1 49.7 25.8 | 6125 |
| 315 | 4.45, 7.53 | -3.47, 7.29 | 6.04, 2.74 | 31.0 49.9 20.5 | 5823 |
| 330 | -3.78, 9.20 | -1.53, 6.60 | 7.52, 2.29 | 51.4 41.2 23.0 | 7009 |
| 345 | -0.18, 4.98 | 2.89, 7.12 | 7.64, 2.57 | 31.7 30.8 23.6 | 5224 |
| 360 | 1.98, 1.54 | -0.95, 3.39 | 9.82, 2.58 | 7.9 33.2 27.7 | 3647 |
| 375 | 4.37, 2.77 | 1.73, 2.55 | 8.95, 5.30 | 17.1 13.7 29.4 | 3624 |
| 390 | 1.72, 4.83 | 2.67, 2.07 | 1.33, 9.90 | 24.7 11.4 39.6 | 6504 |
| 405 | 3.01, 2.39 | 4.65, 1.02 | 3.48, 2.56 | 13.3 14.1 14.8 | 2595 |
| 420 | 4.20, 1.86 | 6.79, 1.51 | 5.52, 2.89 | 14.3 20.6 19.7 | 2336 |
| 435 | 5.49, 2.08 | 7.96, 4.43 | 4.64, 2.92 | 18.1 26.7 18.1 | 3360 |
| 450 | 6.81, 1.42 | 7.87, 4.18 | 4.88, 1.10 | 20.5 26.2 14.9 | 2337 |
| 465 | 9.11, 4.23 | 9.99, 9.33 | 6.62, 1.32 | 28.2 36.2 20.0 | 4471 |
| 480 | 9.02, 7.22 | -0.26, 6.35 | 7.01, 1.19 | 32.4 35.6 20.8 | 6371 |
| 495 | 2.13, 6.59 | 0.49, 3.09 | 9.05, 1.91 | 30.1 21.1 25.8 | 6248 |
| 510 | -1.52, 9.10 | 2.00, 4.00 | 6.94, 7.31 | 44.5 20.7 31.0 | 10006 |
| 525 | 0.28, 2.00 | 2.21, 1.33 | 6.79, 3.04 | 16.9 7.2 22.5 | 4248 |
| 540 | 1.59, 1.34 | 2.82, 1.08 | 4.94, 3.78 | 6.4 8.1 20.9 | 3647 |
| 555 | 3.08, 0.62 | 4.01, 0.55 | 8.37, 2.54 | 8.0 11.4 25.0 | 1741 |
| 570 | 4.17, 0.69 | 4.89, 0.94 | 10.33, 11.08 | 12.1 14.8 38.7 | 4608 |
| 585 | 4.83, 0.53 | 5.03, 0.56 | 0.30, 4.25 | 14.2 14.9 27.1 | 4054 |
| 600 | 5.87, 0.63 | 5.93, 0.50 | 4.03, 1.78 | 17.4 17.5 13.6 | 1675 |
| 615 | 6.71, 1.31 | 6.55, 0.85 | 5.21, 2.79 | 20.2 19.4 18.9 | 2595 |
| 630 | 8.21, 2.32 | 7.43, 0.79 | 6.76, 1.81 | 24.4 21.6 20.8 | 2346 |
| 645 | 5.54, 4.16 | 8.49, 1.75 | 8.70, 4.23 | 22.7 24.6 27.6 | 4946 |
| 660 | 6.34, 2.45 | 8.85, 1.93 | 7.75, 3.60 | 20.7 25.4 25.2 | 3961 |
| 675 | 5.60, 5.21 | 8.82, 4.36 | 11.79, 6.71 | 25.4 27.9 34.3 | 7547 |
| 690 | 5.49, 1.97 | 9.10, 3.13 | 5.16, 20.31 | 17.9 26.9 50.5 | 10797 |
| 705 | 7.94, 2.47 | 11.96, 3.23 | -1.22, 7.67 | 24.1 31.5 41.6 | 8904 |
| 720 | 6.61, 4.06 | 16.33, 7.48 | -2.68, 6.99 | 24.1 39.2 46.5 | 11807 |
| 735 | 8.72, 3.27 | 11.71, 23.70 | 0.42, 3.47 | 26.4 51.7 23.3 | 13847 |
| 750 | 11.38, 5.90 | -6.14, 21.98 | -0.33, 5.73 | 33.0 61.0 34.4 | 20090 |
| 765 | 8.84, 14.39 | -7.20, 6.52 | -0.28, 3.27 | 42.8 65.4 27.2 | 20023 |
| 780 | 4.19, 8.07 | -2.41, 2.91 | 0.36, 1.61 | 32.4 48.6 13.9 | 13486 |
| 795 | 8.01, 15.92 | 0.55, 3.38 | 2.18, 1.38 | 44.7 22.1 7.4 | 12855 |
| 810 | -6.84, 11.69 | 0.60, 2.79 | 3.48, 2.95 | 59.8 18.9 16.2 | 16926 |
| 825 | -4.42, 4.92 | 2.99, 3.50 | 3.14, 3.95 | 56.8 18.0 19.8 | 14597 |
| 840 | -2.56, 3.61 | 1.72, 5.40 | -0.09, 5.22 | 47.5 26.8 32.0 | 17252 |
| 855 | -2.04, 3.47 | -0.49, 6.73 | -0.54, 2.13 | 43.3 37.3 27.4 | 17238 |
| 870 | -1.30, 1.60 | -1.04, 2.76 | 0.83, 1.20 | 42.6 33.8 6.9 | 11921 |
| 885 | 0.05, 1.41 | 0.78, 2.92 | 1.45, 1.73 | 17.0 18.6 9.0 | 9335 |
| 900 | 0.95, 1.91 | -0.95, 4.24 | 1.38, 1.41 | 11.5 34.5 6.9 | 11083 |
| 915 | -0.27, 2.80 | -1.12, 1.53 | 2.13, 1.51 | 25.7 39.9 7.9 | 11349 |
| 930 | -0.28, 1.11 | 0.00, 0.94 | 1.40, 2.21 | 23.9 17.1 12.1 | 8994 |
| 945 | 0.46, 0.66 | 0.29, 1.04 | 1.02, 1.99 | 6.3 11.4 11.8 | 7206 |
| 960 | 0.97, 0.52 | 0.59, 0.53 | 0.54, 1.12 | 1.6 3.7 8.6 | 4702 |
| 975 | 1.42, 0.57 | 1.07, 0.40 | 1.05, 0.47 | 2.0 0.9 1.2 | 2643 |
| 990 | 1.33, 0.95 | 1.28, 0.47 | 1.42, 0.33 | 3.9 1.4 1.2 | 3038 |
| 1005 | 1.26, 0.41 | 1.43, 0.25 | 1.68, 0.20 | 1.1 1.1 1.8 | 1523 |
| 1020 | 1.59, 0.21 | 1.70, 0.16 | 1.91, 0.14 | 1.5 1.8 2.6 | 834 |
| 1035 | 1.84, 0.15 | 1.91, 0.12 | 2.09, 0.11 | 2.3 2.6 3.4 | 585 |
| 1050 | 2.03, 0.11 | 2.09, 0.10 | 2.24, 0.09 | 3.1 3.3 4.0 | 456 |
| 1065 | 2.19, 0.09 | 2.24, 0.09 | 2.37, 0.07 | 3.8 4.0 4.5 | 375 |
| 1080 | 2.33, 0.08 | 2.37, 0.07 | 2.48, 0.06 | 4.4 4.5 5.0 | 318 |
| 1095 | 2.46, 0.07 | 2.49, 0.07 | 2.57, 0.06 | 4.9 5.0 5.4 | 276 |
| 1110 | 2.56, 0.06 | 2.59, 0.06 | 2.66, 0.05 | 5.3 5.5 5.7 | 243 |
| 1125 | 2.66, 0.05 | 2.68, 0.05 | 2.73, 0.04 | 5.8 5.9 6.1 | 217 |
| 1140 | 2.75, 0.05 | 2.77, 0.05 | 2.80, 0.04 | 6.1 6.2 6.4 | 196 |
| 1155 | 2.83, 0.04 | 2.85, 0.04 | 2.87, 0.04 | 6.5 6.5 6.6 | 178 |
| 1170 | 2.90, 0.04 | 2.92, 0.04 | 2.93, 0.03 | 6.8 6.8 6.9 | 163 |
| 1185 | 2.97, 0.04 | 2.99, 0.04 | 2.98, 0.03 | 7.1 7.1 7.1 | 150 |

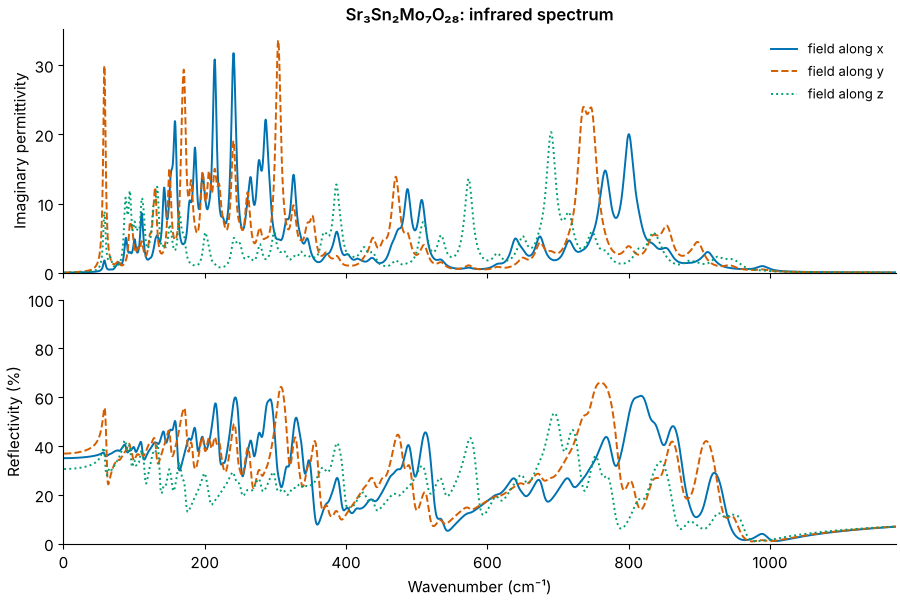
The imaginary permittivity (top) and the reflectivity at normal incidence (bottom) of ordering F1-1 (P1), for light polarised along each Cartesian axis. Each line has an assumed width of 3 cm⁻¹ plus 2% of its frequency.

Without damping, the widest bands of negative permittivity are 855–878 cm⁻¹ along x; 761–788 cm⁻¹ along y; 716–733 cm⁻¹ along z.

#### Error bars

The whole strength is 40372 ± 505 km/mol per formula unit. Worked out again, it changes by 504.5 with the Born charges raised by the program's estimate of their error. With the field's response in HSE06 instead it is 41550 km/mol per formula unit, which the error bar leaves out.

The error bars are numerical, and rounded up. They leave out the functional's own error, which is usually the larger, and all effects of temperature.

### Ordering F1-2 (P1)

#### The lines

A vibration absorbs infrared light if it moves charge. Its dipole p is the sum over the atoms of the Born charge times the mass-weighted eigenvector over the root of the mass. The modes are from r²SCAN+rVV10 and the Born charges from r²SCAN, both in our DFT code. A line's strength, averaged over directions, is 974.88 |p|² in km/mol of cells, with p in e/√amu. For the strongest, at 656 cm⁻¹ (A), that is 974.88 × 3.51216 = 3423.9 km/mol, and the cell holds one formula unit.

| cm⁻¹ | µm | Symmetry | Strength (km/mol per formula unit) | Share of all (%) | Share along x, y, z (%) | Kinetic energy and motion |
| --- | --- | --- | --- | --- | --- | --- |
| 58.3 | 171.5 | A | 11.2 | 0.0 | 31 65 4 | Sr 46%, O 26%, Mo 24% |
| 68.8 | 145.4 | A | 26.4 | 0.1 | 8 67 24 | Sr 40%, Mo 34%, O 22% |
| 72.8 | 137.4 | A | 35.9 | 0.1 | 68 24 8 | Mo 34%, Sr 32%, O 25% |
| 77.6 | 128.9 | A | 15.0 | 0.0 | 26 1 73 | Sr 46%, Mo 32%, O 17% |
| 84.9 | 117.8 | A | 11.5 | 0.0 | 1 97 2 | O 42%, Mo 31%, Sn 18% |
| 87.1 | 114.8 | A | 19.3 | 0.0 | 78 2 20 | O 34%, Mo 31%, Sr 20% |
| 92.6 | 108.0 | A | 20.2 | 0.0 | 22 56 22 | Sr 41%, Mo 32% |
| 96.0 | 104.1 | A | 18.8 | 0.0 | 20 41 39 | Mo 36%, Sn 23%, Sr 23% |
| 101.5 | 98.6 | A | 12.1 | 0.0 | 1 17 82 | O 36%, Sr 28%, Mo 24% |
| 105.1 | 95.2 | A | 7.25 | 0.0 | 61 39 0 | Mo 31%, O 29%, Sn 28% |
| 107.9 | 92.6 | A | 56.1 | 0.1 | 47 36 17 | Sr 44%, Mo 21%, O 20% |
| 111.8 | 89.4 | A | 30.9 | 0.1 | 99 0 1 | O 43%, Sr 28%, Mo 17% |
| 114.6 | 87.3 | A | 79.1 | 0.2 | 89 8 3 | Sr 30%, Mo 29%, O 21% |
| 118.3 | 84.5 | A | 121 | 0.3 | 9 82 8 | Mo 43%, O 32%, Sr 21% |
| 128.0 | 78.1 | A | 104 | 0.2 | 0 1 98 | Sr 40%, Mo 36%, O 21% |
| 133.3 | 75.0 | A | 172 | 0.4 | 59 20 21 | O 37%, Mo 37%, Sr 23% |
| 136.3 | 73.3 | A | 36.2 | 0.1 | 31 30 40 | O 46%, Mo 29%, Sr 17% |
| 139.8 | 71.6 | A | 32.9 | 0.1 | 40 59 1 | O 46%, Sr 33%, Mo 18% |
| 143.6 | 69.6 | A | 409 | 1.0 | 39 22 39 | O 38%, Mo 33%, Sr 25% |
| 151.2 | 66.1 | A | 52.9 | 0.1 | 12 6 81 | O 41%, Mo 32%, Sr 23% |
| 153.6 | 65.1 | A | 87.8 | 0.2 | 0 4 96 | O 37%, Mo 34%, Sr 19% |
| 160.4 | 62.3 | A | 153 | 0.4 | 39 26 35 | O 45%, Mo 27% |
| 165.2 | 60.5 | A | 58.1 | 0.1 | 37 59 4 | O 55%, Mo 32% |
| 168.0 | 59.5 | A | 115 | 0.3 | 6 3 91 | Mo 35%, O 30%, Sn 17% |
| 173.2 | 57.7 | A | 14.7 | 0.0 | 66 4 29 | O 52%, Mo 30% |
| 174.7 | 57.2 | A | 167 | 0.4 | 93 4 3 | Mo 34%, O 31%, Sr 25% |
| 176.1 | 56.8 | A | 118 | 0.3 | 1 35 64 | O 52%, Mo 21%, Sn 20% |
| 180.6 | 55.4 | A | 157 | 0.4 | 3 75 22 | O 49%, Mo 23%, Sr 21% |
| 186.3 | 53.7 | A | 155 | 0.4 | 56 41 3 | O 58%, Mo 26% |
| 187.1 | 53.5 | A | 220 | 0.5 | 91 8 2 | O 45%, Mo 31%, Sn 17% |
| 196.2 | 51.0 | A | 64.8 | 0.2 | 28 66 6 | O 51%, Mo 21%, Sn 20% |
| 199.5 | 50.1 | A | 74.8 | 0.2 | 9 26 65 | O 60%, Sr 20%, Mo 18% |
| 204.7 | 48.9 | A | 156 | 0.4 | 55 45 0 | O 77% |
| 209.0 | 47.8 | A | 154 | 0.4 | 7 82 11 | O 75%, Mo 21% |
| 211.9 | 47.2 | A | 184 | 0.4 | 21 62 18 | O 59%, Mo 21% |
| 217.6 | 46.0 | A | 548 | 1.3 | 42 56 2 | O 61%, Mo 24% |
| 222.8 | 44.9 | A | 82.6 | 0.2 | 1 71 28 | O 62%, Mo 27% |
| 226.1 | 44.2 | A | 103 | 0.2 | 41 59 0 | O 67%, Mo 18% |
| 234.1 | 42.7 | A | 20.0 | 0.0 | 29 57 14 | O 62%, Mo 27% |
| 237.3 | 42.1 | A | 12.5 | 0.0 | 53 0 47 | O 76%, Mo 17% |
| 240.1 | 41.7 | A | 3.67 | 0.0 | 0 5 95 | O 52%, Mo 34% |
| 242.2 | 41.3 | A | 186 | 0.4 | 88 4 8 | O 67%, Mo 22% |
| 247.4 | 40.4 | A | 169 | 0.4 | 12 88 0 | O 70%, Mo 16% |
| 252.2 | 39.6 | A | 350 | 0.8 | 92 5 3 | O 65%, Mo 16% |
| 256.8 | 38.9 | A | 1714 | 4.1 | 91 9 0 | O 53%, Mo 36% |
| 257.6 | 38.8 | A | 205 | 0.5 | 58 22 20 | O 70%, Mo 19% |
| 262.7 | 38.1 | A | 247 | 0.6 | 25 74 1 | O 68%, Mo 22% |
| 266.3 | 37.5 | A | 307 | 0.7 | 84 4 12 | O 59%, Mo 21%, Sn 19% |
| 272.0 | 36.8 | A | 608 | 1.5 | 68 29 2 | O 73%, Mo 15% |
| 277.0 | 36.1 | A | 29.6 | 0.1 | 83 17 0 | O 74%, Mo 20% |
| 285.7 | 35.0 | A | 292 | 0.7 | 22 75 4 | O 82%, Mo 16% |
| 286.0 | 35.0 | A | 18.5 | 0.0 | 54 43 3 | O 84% |
| 293.8 | 34.0 | A | 197 | 0.5 | 2 93 5 | O 89% |
| 295.5 | 33.8 | A | 65.5 | 0.2 | 98 2 1 | O 86% |
| 299.9 | 33.3 | A | 166 | 0.4 | 70 3 26 | O 84% |
| 306.4 | 32.6 | A | 225 | 0.5 | 41 20 39 | O 83% |
| 309.4 | 32.3 | A | 37.8 | 0.1 | 24 56 20 | O 82%, Mo 17% |
| 322.4 | 31.0 | A | 76.9 | 0.2 | 67 32 1 | O 87% |
| 323.9 | 30.9 | A | 171 | 0.4 | 17 43 39 | O 87% |
| 330.3 | 30.3 | A | 748 | 1.8 | 0 97 3 | O 86% |
| 333.5 | 30.0 | A | 217 | 0.5 | 6 1 93 | O 81%, Mo 16% |
| 337.5 | 29.6 | A | 165 | 0.4 | 25 8 68 | O 93% |
| 342.3 | 29.2 | A | 30.2 | 0.1 | 38 0 62 | O 89% |
| 344.9 | 29.0 | A | 23.9 | 0.1 | 53 32 15 | O 89% |
| 351.1 | 28.5 | A | 131 | 0.3 | 22 55 23 | O 89% |
| 356.3 | 28.1 | A | 105 | 0.3 | 1 64 35 | O 89% |
| 370.0 | 27.0 | A | 290 | 0.7 | 1 37 62 | O 88% |
| 373.5 | 26.8 | A | 96.9 | 0.2 | 52 10 38 | O 87% |
| 375.3 | 26.6 | A | 22.2 | 0.1 | 10 41 49 | O 87% |
| 381.3 | 26.2 | A | 530 | 1.3 | 15 0 85 | O 89% |
| 384.3 | 26.0 | A | 155 | 0.4 | 0 22 78 | O 92% |
| 386.3 | 25.9 | A | 71.9 | 0.2 | 98 0 2 | O 92% |
| 395.6 | 25.3 | A | 143 | 0.3 | 68 6 27 | O 92% |
| 404.2 | 24.7 | A | 131 | 0.3 | 7 0 93 | O 91% |
| 408.9 | 24.5 | A | 93.2 | 0.2 | 0 7 93 | O 89% |
| 415.0 | 24.1 | A | 386 | 0.9 | 0 58 42 | O 82% |
| 417.8 | 23.9 | A | 147 | 0.4 | 29 66 5 | O 86% |
| 422.9 | 23.6 | A | 115 | 0.3 | 27 0 73 | O 89% |
| 427.5 | 23.4 | A | 262 | 0.6 | 40 60 0 | O 83% |
| 439.7 | 22.7 | A | 392 | 0.9 | 42 19 39 | O 94% |
| 442.8 | 22.6 | A | 403 | 1.0 | 53 2 45 | O 92% |
| 448.3 | 22.3 | A | 191 | 0.5 | 4 28 67 | O 86% |
| 450.7 | 22.2 | A | 43.1 | 0.1 | 2 1 97 | O 86% |
| 478.5 | 20.9 | A | 158 | 0.4 | 1 29 70 | O 93% |
| 484.1 | 20.7 | A | 1311 | 3.1 | 99 0 1 | O 92% |
| 486.7 | 20.5 | A | 257 | 0.6 | 14 85 2 | O 95% |
| 501.7 | 19.9 | A | 219 | 0.5 | 8 74 18 | O 94% |
| 509.8 | 19.6 | A | 214 | 0.5 | 87 13 0 | O 94% |
| 513.7 | 19.5 | A | 508 | 1.2 | 97 3 0 | O 91% |
| 532.5 | 18.8 | A | 1672 | 4.0 | 1 16 83 | O 92% |
| 544.0 | 18.4 | A | 457 | 1.1 | 5 87 8 | O 93% |
| 590.7 | 16.9 | A | 308 | 0.7 | 55 21 24 | O 96% |
| 622.4 | 16.1 | A | 439 | 1.0 | 0 2 98 | O 95%; stretches Mo–O |
| 624.7 | 16.0 | A | 1106 | 2.6 | 6 13 81 | O 92%; stretches Mo–O |
| 655.9 | 15.2 | A | 3424 | 8.2 | 97 0 3 | O 92%; stretches Mo–O |
| 675.0 | 14.8 | A | 250 | 0.6 | 9 18 73 | O 89%; stretches Mo–O |
| 713.0 | 14.0 | A | 641 | 1.5 | 9 90 1 | O 88%; stretches Mo–O |
| 726.7 | 13.8 | A | 1821 | 4.3 | 12 13 75 | O 87%; stretches Mo–O |
| 741.8 | 13.5 | A | 1628 | 3.9 | 14 82 4 | O 90%; stretches Mo–O |
| 751.2 | 13.3 | A | 2189 | 5.2 | 54 0 46 | O 86%; stretches Mo–O |
| 757.7 | 13.2 | A | 1479 | 3.5 | 1 82 17 | O 88%; stretches Mo–O |
| 794.3 | 12.6 | A | 1097 | 2.6 | 94 6 0 | O 86%; stretches Mo–O |
| 803.3 | 12.4 | A | 2555 | 6.1 | 0 69 31 | O 87%; stretches Mo–O |
| 824.0 | 12.1 | A | 470 | 1.1 | 27 17 56 | O 92%; stretches Mo–O |
| 831.6 | 12.0 | A | 302 | 0.7 | 3 69 28 | O 86%; stretches Mo–O |
| 851.8 | 11.7 | A | 950 | 2.3 | 87 5 7 | O 85%; stretches Mo–O |
| 856.6 | 11.7 | A | 1249 | 3.0 | 47 48 5 | O 84%, Mo 16%; stretches Mo–O |
| 874.9 | 11.4 | A | 1418 | 3.4 | 1 79 19 | O 87%; stretches Mo–O |
| 880.2 | 11.4 | A | 113 | 0.3 | 5 61 34 | O 91%; stretches Mo–O |
| 891.3 | 11.2 | A | 559 | 1.3 | 39 44 16 | O 88%; stretches Mo–O |
| 893.8 | 11.2 | A | 139 | 0.3 | 18 28 54 | O 88%; stretches Mo–O |
| 895.7 | 11.2 | A | 165 | 0.4 | 16 36 48 | O 90%; stretches Mo–O |
| 932.4 | 10.7 | A | 334 | 0.8 | 1 0 99 | O 93%; stretches Mo–O |
| 943.9 | 10.6 | A | 26.9 | 0.1 | 0 35 65 | O 93%; stretches Mo–O |
| 959.4 | 10.4 | A | 109 | 0.3 | 14 21 66 | O 92%; stretches Mo–O |
| 967.6 | 10.3 | A | 126 | 0.3 | 3 74 23 | O 93%; stretches Mo–O |
| 1015.6 | 9.8 | A | 337 | 0.8 | 9 87 3 | O 89%; stretches Mo–O |

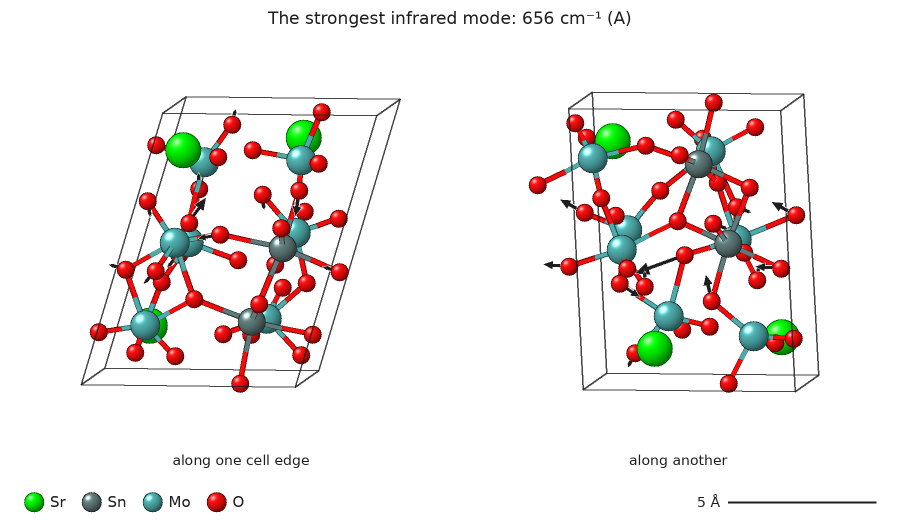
The strongest infrared mode of ordering F1-2 (P1), at 656 cm⁻¹ (A). Its kinetic energy and motion: O 92%; stretches Mo–O. The arrows give the atoms' displacements, much enlarged and seen along two edges of the cell. Those under 15% of the largest are left out.

#### The spectrum

A line's oscillator tensor is S(αβ) = 4π(e²/4πε₀) p(α) p(β)/V, with e²/4πε₀ = 14.400 eV Å and V = 508.02 Å³, times 521.47² to put it in cm⁻². With ε∞, from the permittivity's run, in the last row:

| cm⁻¹ | S xx | yy | zz | yz | xz | xy |
| --- | --- | --- | --- | --- | --- | --- |
| 58.3 | 342 | 723 | 46 | 182 | 125 | 497 |
| 68.8 | 223 | 1767 | 629 | -1054 | 374 | -627 |
| 72.8 | 2436 | 861 | 268 | 480 | -808 | -1448 |
| 77.6 | 387 | 17 | 1083 | -136 | -647 | 81 |
| 84.9 | 10 | 1108 | 28 | 176 | 17 | 105 |
| 87.1 | 1496 | 40 | 380 | 124 | -754 | -246 |
| 92.6 | 433 | 1124 | 448 | -709 | 440 | -697 |
| 96.0 | 381 | 768 | 720 | 744 | -524 | -541 |
| 101.5 | 17 | 203 | 985 | 447 | -131 | -60 |
| 105.1 | 440 | 278 | 2 | 25 | -31 | -350 |
| 107.9 | 2647 | 1988 | 943 | -1369 | 1580 | -2294 |
| 111.8 | 3047 | 1 | 26 | -5 | -283 | 55 |
| 114.6 | 7021 | 622 | 212 | -363 | 1219 | -2090 |
| 118.3 | 1113 | 9900 | 1011 | 3164 | 1061 | 3319 |
| 128.0 | 9 | 154 | 10120 | -1249 | 303 | -37 |
| 133.3 | 10073 | 3497 | 3547 | -3522 | -5977 | 5935 |
| 136.3 | 1099 | 1067 | 1430 | 1235 | 1254 | 1083 |
| 139.8 | 1304 | 1925 | 45 | -293 | -241 | 1584 |
| 143.6 | 15892 | 9039 | 15750 | 11931 | -15821 | -11985 |
| 151.2 | 653 | 332 | 4275 | -1192 | 1670 | -466 |
| 153.6 | 12 | 347 | 8365 | 1703 | -311 | -63 |
| 160.4 | 5872 | 3928 | 5377 | -4596 | -5619 | 4803 |
| 165.2 | 2156 | 3395 | 225 | 873 | -696 | -2705 |
| 168.0 | 717 | 332 | 10339 | -1852 | -2722 | 488 |
| 173.2 | 969 | 61 | 428 | 161 | -644 | -242 |
| 174.7 | 15463 | 681 | 454 | -556 | -2650 | 3244 |
| 176.1 | 111 | 4145 | 7493 | 5573 | -913 | -679 |
| 180.6 | 444 | 11748 | 3411 | -6330 | -1230 | 2283 |
| 186.3 | 8596 | 6310 | 508 | -1790 | -2089 | 7365 |
| 187.1 | 19846 | 1721 | 339 | 763 | 2592 | 5844 |
| 196.2 | 1797 | 4225 | 414 | 1322 | -862 | -2756 |
| 199.5 | 689 | 1914 | 4829 | 3040 | -1825 | -1149 |
| 204.7 | 8550 | 6992 | 2 | -119 | 132 | -7732 |
| 209.0 | 1057 | 12540 | 1655 | -4555 | -1322 | 3640 |
| 211.9 | 3782 | 11239 | 3224 | 6020 | -3492 | -6519 |
| 217.6 | 23058 | 30344 | 1013 | 5546 | 4834 | 26452 |
| 222.8 | 77 | 5805 | 2323 | 3672 | 422 | 667 |
| 226.1 | 4187 | 6049 | 22 | -361 | 301 | -5032 |
| 234.1 | 571 | 1138 | 274 | 558 | 395 | 806 |
| 237.3 | 655 | 0 | 587 | 10 | 620 | 11 |
| 240.1 | 0 | 18 | 347 | 79 | 5 | 1 |
| 242.2 | 16313 | 684 | 1466 | -1001 | -4890 | 3341 |
| 247.4 | 1997 | 14707 | 57 | -919 | 339 | -5419 |
| 252.2 | 32085 | 1668 | 979 | -1278 | 5605 | -7315 |
| 256.8 | 154409 | 15823 | 24 | -613 | 1914 | -49430 |
| 257.6 | 11822 | 4497 | 4032 | -4258 | -6904 | 7291 |
| 262.7 | 6150 | 18153 | 222 | 2008 | -1169 | -10566 |
| 266.3 | 25741 | 1122 | 3639 | -2020 | -9678 | 5374 |
| 272.0 | 41353 | 17640 | 1385 | -4942 | -7567 | 27009 |
| 277.0 | 2445 | 490 | 5 | -52 | 115 | -1094 |
| 285.7 | 6273 | 21640 | 1077 | 4828 | -2600 | -11652 |
| 286.0 | 992 | 796 | 51 | 201 | 224 | 889 |
| 293.8 | 417 | 18243 | 949 | -4160 | -629 | 2757 |
| 295.5 | 6352 | 100 | 60 | -78 | -618 | 797 |
| 299.9 | 11595 | 564 | 4359 | 1568 | -7109 | -2558 |
| 306.4 | 9081 | 4544 | 8686 | 6282 | -8881 | -6424 |
| 309.4 | 909 | 2113 | 734 | -1245 | -817 | 1386 |
| 322.4 | 5082 | 2468 | 91 | 475 | 681 | 3542 |
| 323.9 | 2945 | 7359 | 6651 | 6996 | -4426 | -4655 |
| 330.3 | 313 | 72133 | 1883 | -11654 | -767 | 4750 |
| 333.5 | 1387 | 148 | 20034 | -1720 | 5272 | -453 |
| 337.5 | 4007 | 1286 | 11061 | 3771 | -6658 | -2270 |
| 342.3 | 1144 | 4 | 1849 | 82 | 1455 | 64 |
| 344.9 | 1253 | 764 | 357 | -522 | -669 | 978 |
| 351.1 | 2900 | 7163 | 2947 | 4594 | 2923 | 4558 |
| 356.3 | 82 | 6651 | 3689 | -4953 | -550 | 739 |
| 370.0 | 320 | 10622 | 17880 | 13781 | 2392 | 1843 |
| 373.5 | 5038 | 974 | 3618 | 1877 | 4269 | 2215 |
| 375.3 | 227 | 897 | 1077 | 983 | 494 | 451 |
| 381.3 | 7867 | 7 | 44790 | 542 | 18771 | 227 |
| 384.3 | 14 | 3402 | 11978 | -6383 | -404 | 215 |
| 386.3 | 6968 | 10 | 161 | -40 | 1059 | -263 |
| 395.6 | 9589 | 789 | 3819 | 1735 | 6051 | 2750 |
| 404.2 | 856 | 1 | 12114 | -99 | 3220 | -26 |
| 408.9 | 24 | 625 | 8615 | 2320 | -451 | -121 |
| 415.0 | 5 | 22371 | 16023 | 18933 | 297 | 351 |
| 417.8 | 4243 | 9623 | 758 | 2700 | -1793 | -6390 |
| 422.9 | 3068 | 52 | 8328 | 656 | 5055 | 398 |
| 427.5 | 10429 | 15544 | 28 | 654 | -536 | -12733 |
| 439.7 | 16455 | 7452 | 15052 | -10591 | -15738 | 11074 |
| 442.8 | 21167 | 959 | 17963 | -4151 | 19499 | -4506 |
| 448.3 | 812 | 5388 | 12748 | 8287 | 3218 | 2092 |
| 450.7 | 67 | 52 | 4162 | -464 | 529 | -59 |
| 478.5 | 85 | 4600 | 10983 | -7108 | 965 | -624 |
| 484.1 | 128949 | 198 | 1118 | -470 | 12005 | -5047 |
| 486.7 | 3477 | 21617 | 403 | 2951 | 1183 | 8670 |
| 501.7 | 1725 | 16048 | 4027 | 8039 | 2636 | 5262 |
| 509.8 | 18481 | 2712 | 67 | 427 | -1116 | -7080 |
| 513.7 | 49087 | 1290 | 55 | -267 | 1648 | -7957 |
| 532.5 | 883 | 26691 | 138584 | 60818 | 11064 | 4855 |
| 544.0 | 2046 | 39567 | 3782 | -12233 | -2782 | 8996 |
| 590.7 | 16894 | 6305 | 7416 | 6838 | -11194 | -10321 |
| 622.4 | 47 | 906 | 42648 | 6216 | -1418 | -207 |
| 624.7 | 6529 | 14370 | 88981 | 35758 | -24104 | -9686 |
| 655.9 | 329524 | 863 | 9797 | -2908 | -56818 | 16866 |
| 675.0 | 2238 | 4423 | 18201 | -8972 | -6382 | 3146 |
| 713.0 | 5980 | 57169 | 506 | 5377 | -1739 | -18490 |
| 726.7 | 21621 | 24340 | 134968 | 57316 | -54020 | -22940 |
| 741.8 | 21931 | 133450 | 6383 | -29186 | -11832 | 54099 |
| 751.2 | 117734 | 111 | 99646 | 3333 | 108313 | 3623 |
| 757.7 | 1222 | 120355 | 25373 | 55261 | -5569 | -12129 |
| 794.3 | 102053 | 6469 | 467 | 1739 | -6906 | -25695 |
| 803.3 | 918 | 174676 | 78224 | -116892 | -8474 | 12663 |
| 824.0 | 12473 | 7861 | 26373 | 14399 | 18137 | 9902 |
| 831.6 | 945 | 20810 | 8263 | -13113 | -2794 | 4434 |
| 851.8 | 82494 | 5168 | 6703 | 5886 | 23515 | 20648 |
| 856.6 | 58825 | 59014 | 6214 | 19149 | -19119 | -58920 |
| 874.9 | 2112 | 111369 | 27414 | -55254 | -7609 | 15337 |
| 880.2 | 543 | 6852 | 3859 | 5142 | -1448 | -1930 |
| 891.3 | 21800 | 24630 | 9101 | 14972 | 14085 | 23172 |
| 893.8 | 2495 | 3907 | 7395 | -5375 | -4296 | 3122 |
| 895.7 | 2587 | 5974 | 7819 | -6835 | 4498 | -3931 |
| 932.4 | 252 | 3 | 32926 | -303 | 2880 | -26 |
| 943.9 | 7 | 927 | 1735 | -1268 | 110 | -80 |
| 959.4 | 1490 | 2218 | 7078 | -3962 | -3248 | 1818 |
| 967.6 | 321 | 9306 | 2890 | -5186 | 963 | -1728 |
| 1015.6 | 3126 | 29170 | 1165 | -5830 | 1909 | -9549 |
| ε∞ | 4.719 | 4.589 | 4.370 | 0.084 | 0.027 | 0.003 |

Each line is a damped oscillator, which adds S/(ω₀² − ω² − iγω) to ε∞. A harmonic calculation gives no γ, so for drawing and tabulating the curves it is set to 3 cm⁻¹ plus 2% of ω₀, which is a setting and not a result. The peaks' heights rest on that, and their areas don't. With the complex index N = √ε, the reflectivity at normal incidence is |(N − 1)/(N + 1)|² and the absorption coefficient is 4πω Im N, with ω in cm⁻¹. Where a line is strong enough for its longitudinal frequency to lie well above it compared with the damping, the real part of the permittivity along its polarisation is negative over much of the range between the two, so light of that polarisation is strongly reflected there (a reststrahlen band), with a peak reflectivity that depends on the assumed damping. The permittivity has off-diagonal entries, which mix the polarisations, so these curves from its diagonal are approximate.

| cm⁻¹ | ε xx (real, imaginary) | ε yy (real, imaginary) | ε zz (real, imaginary) | Reflectivity along x, y, z (%) | Mean absorption (cm⁻¹) |
| --- | --- | --- | --- | --- | --- |
| 15 | 18.94, 0.05 | 15.18, 0.04 | 12.46, 0.03 | 39.2 35.0 31.2 | 0.875 |
| 30 | 19.32, 0.10 | 15.54, 0.09 | 12.68, 0.06 | 39.6 35.4 31.5 | 4.01 |
| 45 | 20.14, 0.22 | 16.39, 0.23 | 13.13, 0.12 | 40.4 36.5 32.2 | 13.1 |
| 60 | 20.87, 1.34 | 16.19, 2.37 | 14.05, 0.44 | 41.1 36.5 33.5 | 125 |
| 75 | 17.92, 4.77 | 13.67, 2.44 | 14.48, 2.27 | 39.2 33.4 34.4 | 372 |
| 90 | 20.39, 2.82 | 17.02, 2.50 | 14.53, 1.60 | 40.9 37.5 34.3 | 311 |
| 105 | 27.38, 5.18 | 19.16, 3.48 | 14.95, 2.19 | 46.6 39.9 35.0 | 515 |
| 120 | 16.19, 5.47 | 8.81, 12.25 | 18.76, 3.70 | 37.8 39.9 39.6 | 1442 |
| 135 | 18.82, 14.22 | 15.52, 7.18 | 13.18, 9.60 | 45.5 38.3 38.5 | 2083 |
| 150 | 12.49, 5.94 | 11.16, 3.82 | 10.02, 12.59 | 34.3 30.8 40.6 | 1963 |
| 165 | 19.54, 7.36 | 14.74, 6.40 | 7.67, 9.23 | 41.8 37.0 34.9 | 2147 |
| 180 | 19.19, 10.02 | 16.61, 13.88 | 0.50, 7.13 | 43.0 44.3 35.1 | 3407 |
| 195 | 12.36, 7.14 | 16.02, 7.18 | 5.90, 2.69 | 35.3 38.7 20.1 | 1955 |
| 210 | 19.95, 9.22 | 16.34, 20.14 | 5.76, 3.70 | 43.0 49.1 22.0 | 3460 |
| 225 | 17.09, 8.42 | -0.31, 11.78 | 5.17, 1.88 | 40.5 45.5 16.9 | 3634 |
| 240 | 35.20, 14.84 | 10.16, 4.76 | 7.29, 1.64 | 52.8 30.3 21.9 | 2267 |
| 255 | 34.81, 81.82 | 11.93, 13.44 | 8.53, 2.38 | 70.2 42.1 25.1 | 7844 |
| 270 | -18.05, 30.83 | 4.99, 11.23 | 7.24, 2.08 | 72.1 38.7 22.2 | 8457 |
| 285 | -11.92, 8.56 | 6.44, 12.28 | 9.19, 1.33 | 73.9 40.0 25.7 | 6915 |
| 300 | -6.03, 8.79 | 1.69, 5.38 | 10.69, 3.48 | 58.6 26.9 29.8 | 6058 |
| 315 | -3.78, 3.17 | 8.28, 4.47 | 9.95, 2.39 | 59.3 27.3 27.7 | 4241 |
| 330 | -1.03, 2.70 | 3.27, 24.77 | 12.38, 7.28 | 33.7 55.1 35.5 | 7865 |
| 345 | 0.76, 2.28 | -1.54, 4.35 | 6.33, 3.91 | 15.0 38.8 23.3 | 4922 |
| 360 | 2.99, 1.32 | 0.29, 3.37 | 10.17, 3.54 | 9.4 23.6 29.0 | 3263 |
| 375 | 5.20, 3.15 | 1.05, 3.01 | 11.10, 9.66 | 19.7 18.0 37.2 | 4777 |
| 390 | 4.19, 3.50 | 3.25, 1.55 | 1.38, 6.32 | 19.1 10.8 30.7 | 4591 |
| 405 | 4.92, 1.94 | 6.50, 2.33 | 5.51, 6.45 | 16.4 20.9 28.4 | 3558 |
| 420 | 7.63, 3.28 | 2.67, 6.17 | 3.34, 5.27 | 24.5 28.1 24.6 | 5643 |
| 435 | 8.50, 5.15 | 2.27, 3.18 | 6.78, 4.73 | 28.6 16.5 25.6 | 4765 |
| 450 | 4.36, 3.81 | 2.57, 2.14 | 1.15, 5.74 | 20.2 11.6 29.4 | 5657 |
| 465 | 9.76, 3.06 | 4.67, 1.09 | 3.77, 1.63 | 28.0 14.2 12.5 | 2229 |
| 480 | 15.08, 15.97 | 6.45, 3.04 | 4.95, 2.75 | 45.5 21.9 18.2 | 6103 |
| 495 | -1.86, 7.22 | 4.54, 3.14 | 6.60, 1.57 | 43.3 18.5 20.1 | 6551 |
| 510 | 2.70, 9.87 | 4.08, 2.45 | 9.00, 2.25 | 37.7 15.6 25.9 | 6186 |
| 525 | -1.91, 3.18 | 6.61, 2.87 | 14.13, 9.15 | 42.5 21.9 38.8 | 7444 |
| 540 | 1.41, 1.42 | 4.45, 5.93 | -4.07, 9.25 | 6.9 26.7 52.3 | 10003 |
| 555 | 3.23, 0.91 | 1.30, 2.08 | 0.42, 2.12 | 9.1 11.5 16.4 | 4514 |
| 570 | 4.98, 0.89 | 3.35, 0.79 | 3.33, 1.18 | 15.0 9.3 10.0 | 1751 |
| 585 | 6.71, 1.95 | 4.61, 0.93 | 5.47, 1.56 | 20.8 13.8 17.2 | 2251 |
| 600 | 6.43, 1.69 | 4.83, 0.76 | 6.96, 2.02 | 19.9 14.4 21.5 | 2217 |
| 615 | 9.02, 1.83 | 5.95, 1.02 | 10.61, 6.40 | 25.7 17.9 32.8 | 3750 |
| 630 | 12.00, 3.52 | 5.14, 1.43 | -1.78, 8.90 | 31.7 16.1 45.0 | 8299 |
| 645 | 18.75, 11.49 | 6.10, 0.65 | 1.28, 2.41 | 43.6 18.1 13.7 | 6096 |
| 660 | -8.23, 24.96 | 7.08, 0.73 | 3.03, 2.12 | 63.9 20.7 12.3 | 13463 |
| 675 | -6.06, 5.27 | 8.04, 1.17 | 3.98, 2.64 | 63.9 23.2 16.0 | 9868 |
| 690 | -1.17, 2.25 | 9.46, 1.42 | 5.04, 1.52 | 36.3 26.3 15.9 | 5563 |
| 705 | 1.98, 1.93 | 11.87, 3.84 | 7.61, 2.26 | 10.0 31.8 23.2 | 4677 |
| 720 | 4.13, 3.00 | 9.75, 6.23 | 10.36, 7.80 | 17.4 31.6 34.3 | 8425 |
| 735 | 5.31, 4.70 | 11.44, 9.61 | 1.95, 8.16 | 23.8 37.4 34.7 | 12506 |
| 750 | 2.50, 10.41 | 4.42, 11.55 | 1.88, 10.23 | 39.0 39.5 39.4 | 19108 |
| 765 | -0.91, 3.94 | -1.00, 7.71 | -2.30, 4.38 | 33.6 40.9 44.2 | 17855 |
| 780 | 2.67, 3.38 | 3.39, 3.92 | 0.83, 2.19 | 17.4 19.8 14.0 | 8882 |
| 795 | 0.62, 7.70 | 7.07, 8.18 | 3.22, 3.87 | 36.2 32.8 19.5 | 14007 |
| 810 | -0.53, 2.91 | -2.39, 8.97 | -0.42, 4.56 | 28.4 47.0 31.8 | 18038 |
| 825 | 1.49, 2.62 | 0.02, 4.24 | -0.02, 3.28 | 14.4 28.5 25.3 | 12470 |
| 840 | 3.56, 3.75 | 1.72, 3.49 | 0.33, 1.73 | 19.2 18.7 14.9 | 9806 |
| 855 | -0.36, 8.24 | 2.88, 5.92 | 1.26, 1.74 | 39.9 27.1 9.3 | 14693 |
| 870 | -2.39, 2.99 | 1.79, 7.39 | 1.85, 2.18 | 48.0 33.0 11.4 | 15234 |
| 885 | -0.76, 2.08 | -2.67, 5.45 | 1.10, 2.14 | 30.6 46.1 12.6 | 15269 |
| 900 | -1.06, 1.47 | -2.61, 2.63 | 0.70, 1.59 | 39.3 52.2 10.8 | 13939 |
| 915 | -0.24, 0.61 | -1.13, 1.08 | 1.52, 1.02 | 28.7 46.8 4.4 | 8515 |
| 930 | 0.43, 0.38 | -0.03, 0.66 | 1.69, 1.93 | 5.4 19.3 10.0 | 5927 |
| 945 | 0.89, 0.29 | 0.73, 0.58 | 0.93, 1.11 | 0.6 2.9 5.8 | 3886 |
| 960 | 1.21, 0.28 | 1.22, 0.74 | 1.24, 0.81 | 0.6 2.7 3.1 | 3201 |
| 975 | 1.46, 0.20 | 1.25, 0.64 | 1.38, 0.43 | 1.1 2.2 1.4 | 2215 |
| 990 | 1.72, 0.16 | 1.73, 0.48 | 1.71, 0.23 | 1.9 2.6 2.0 | 1368 |
| 1005 | 1.95, 0.18 | 2.20, 0.86 | 1.98, 0.18 | 2.8 5.3 2.9 | 1741 |
| 1020 | 2.01, 0.21 | 1.42, 1.22 | 2.13, 0.16 | 3.1 5.6 3.6 | 2573 |
| 1035 | 2.15, 0.12 | 1.49, 0.44 | 2.29, 0.10 | 3.6 1.7 4.2 | 1100 |
| 1050 | 2.31, 0.09 | 1.83, 0.23 | 2.43, 0.08 | 4.3 2.4 4.8 | 604 |
| 1065 | 2.44, 0.07 | 2.08, 0.15 | 2.55, 0.07 | 4.8 3.3 5.3 | 428 |
| 1080 | 2.55, 0.06 | 2.27, 0.11 | 2.65, 0.06 | 5.3 4.1 5.7 | 339 |
| 1095 | 2.66, 0.06 | 2.42, 0.09 | 2.74, 0.05 | 5.8 4.7 6.1 | 284 |
| 1110 | 2.75, 0.05 | 2.55, 0.08 | 2.82, 0.05 | 6.1 5.3 6.4 | 245 |
| 1125 | 2.84, 0.04 | 2.66, 0.07 | 2.90, 0.04 | 6.5 5.8 6.7 | 216 |
| 1140 | 2.92, 0.04 | 2.76, 0.06 | 2.96, 0.04 | 6.8 6.2 7.0 | 193 |
| 1155 | 2.99, 0.04 | 2.85, 0.05 | 3.02, 0.03 | 7.1 6.6 7.3 | 175 |
| 1170 | 3.06, 0.03 | 2.94, 0.05 | 3.08, 0.03 | 7.4 6.9 7.5 | 159 |
| 1185 | 3.12, 0.03 | 3.01, 0.04 | 3.13, 0.03 | 7.7 7.2 7.7 | 146 |

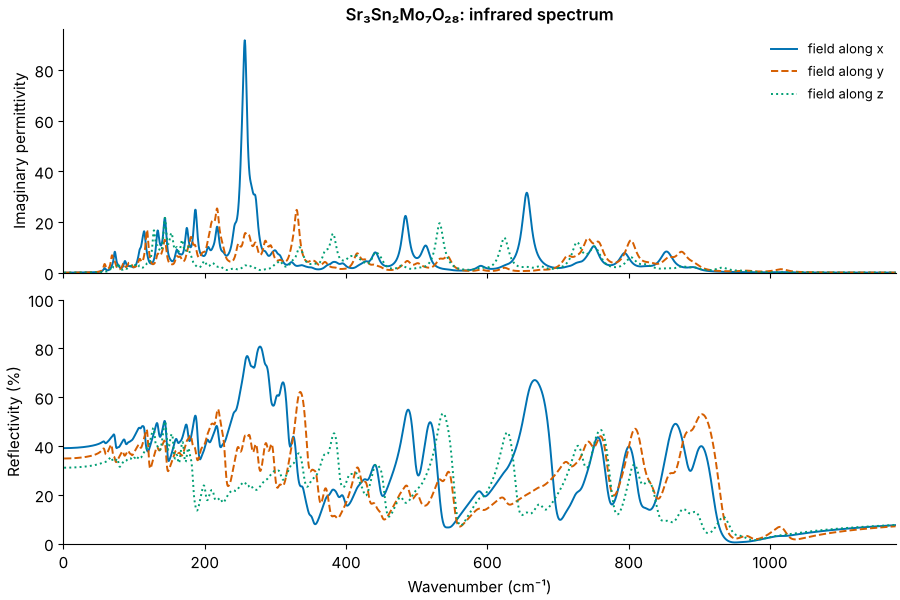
The imaginary permittivity (top) and the reflectivity at normal incidence (bottom) of ordering F1-2 (P1), for light polarised along each Cartesian axis. Each line has an assumed width of 3 cm⁻¹ plus 2% of its frequency.

Without damping, the widest bands of negative permittivity are 656–695 cm⁻¹ along x; 894–931 cm⁻¹ along y; 758–777 cm⁻¹ along z.

#### Error bars

The whole strength is 41905 ± 271 km/mol per formula unit. Worked out again, it changes by 270.3 with the Born charges raised by the program's estimate of their error. With the field's response in HSE06 instead it is 42938 km/mol per formula unit, which the error bar leaves out.

The error bars are numerical, and rounded up. They leave out the functional's own error, which is usually the larger, and all effects of temperature.

### The polymorph's average

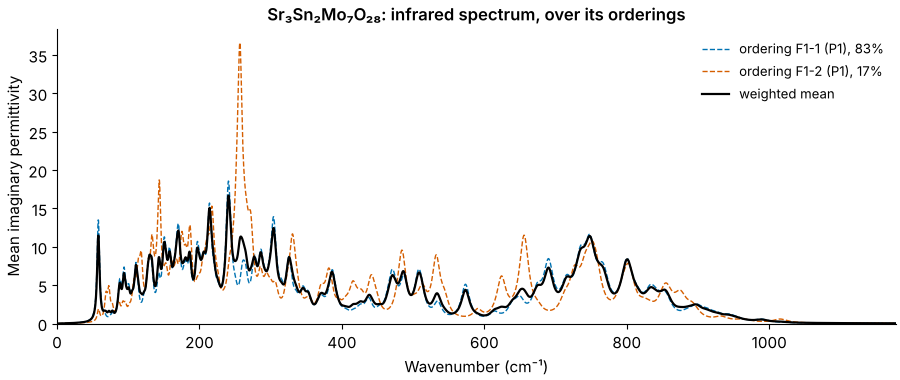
The infrared spectrum of each ordering that was calculated, with the share of the polymorph that it stands for at 300 K, and their mean, weighted by those shares alone. Real disorder would also widen the lines.

### Limits

Widths are assumed. Overtones, combinations, free carriers and the shifts that a powder's grains cause are left out.

## Raman spectrum: polymorph F1 of Sr3Sn2Mo7O28

Polymorph F1 of Sr3Sn2Mo7O28 has several orderings, and each that is calculated stands for those nearest to it. At 300 K, ordering F1-1 (P1) stands for 83% and ordering F1-2 (P1) stands for 17% of the polymorph.

### Ordering F1-1 (P1)

#### The Raman tensors

A vibration scatters light if it changes the polarisability. The modes are from r²SCAN+rVV10. Third-order perturbation theory in r²SCAN, in our DFT code, gives how a shift of each atom changes the cell's polarisability. It also gives an estimate of its own error.

It returned these slopes of the polarisability in Å², for a shift of each atom along each axis, and 0.367 Å² as its estimate of any one's error. They were then made to sum to zero over the atoms, and averaged over the symmetry.

| Atom | Shift | xx | yy | zz | yz | xz | xy |
| --- | --- | --- | --- | --- | --- | --- | --- |
| O1 | x | 14.7536 | 4.5162 | 5.6169 | -0.2386 | -4.3635 | -3.5730 |
| O1 | y | -3.0828 | -5.0517 | -3.6708 | -1.5660 | 1.2024 | 3.3596 |
| O1 | z | -0.7205 | -1.0445 | -2.4031 | -2.2098 | 2.9086 | -0.5243 |
| O2 | x | -9.1947 | -5.0342 | -2.8398 | 0.5439 | -3.4637 | -2.2088 |
| O2 | y | -4.3063 | -7.2306 | -4.0697 | -1.9299 | -0.0457 | -3.3063 |
| O2 | z | -5.2183 | -8.1857 | -9.8704 | -2.9423 | -3.8550 | -0.2237 |
| O3 | x | 2.6139 | -0.3657 | -0.1717 | -0.2392 | -1.6291 | 2.5556 |
| O3 | y | -0.8703 | 12.7509 | 2.2847 | -2.2235 | -1.4019 | -0.0230 |
| O3 | z | -4.4357 | -3.3440 | -3.8351 | 3.3597 | -0.1719 | 1.1817 |
| O4 | x | -4.8613 | -2.7316 | -6.1967 | -0.3664 | 0.0270 | 3.4680 |
| O4 | y | 3.9227 | 13.7512 | 6.5146 | -0.3125 | 0.2662 | -2.1142 |
| O4 | z | 0.6792 | -0.7522 | 0.0381 | 3.4867 | -2.9495 | 0.1999 |
| O5 | x | -2.6656 | -0.1997 | -4.4481 | -1.1090 | 2.2799 | 0.0426 |
| O5 | y | 1.2568 | 0.1196 | -0.8780 | -0.0012 | -0.5973 | 1.4307 |
| O5 | z | 4.0355 | 0.8839 | -3.1962 | -1.0292 | -1.5336 | 0.6718 |
| O6 | x | 10.1922 | 5.9595 | 6.2628 | 0.8181 | 6.1327 | 5.3305 |
| O6 | y | 5.1454 | 7.0089 | 3.3063 | 3.2789 | 1.3376 | 2.7258 |
| O6 | z | 8.8921 | 7.1782 | 9.7395 | 3.5337 | 4.6382 | 2.3672 |
| O7 | x | -4.2763 | -1.5804 | -2.8381 | 0.1062 | 4.3760 | -3.1843 |
| O7 | y | -6.2737 | -8.5423 | -8.1193 | 5.5816 | 0.2117 | -4.0204 |
| O7 | z | 8.2328 | 4.6094 | 18.0910 | -5.5937 | -2.0396 | 2.2374 |
| O8 | x | 0.0286 | 1.9251 | -0.1636 | 1.2810 | 1.6778 | -3.6073 |
| O8 | y | -3.6805 | -22.8101 | -6.6229 | 1.1214 | 4.8127 | 3.7906 |
| O8 | z | 2.2787 | 3.9063 | 4.8791 | -4.6078 | -1.1916 | 0.6076 |
| O9 | x | -6.3446 | -4.4228 | -6.9057 | 0.0595 | 3.5312 | -1.8362 |
| O9 | y | -3.0794 | -7.9047 | -6.4005 | 3.3520 | 1.5373 | -4.2425 |
| O9 | z | 4.1257 | 3.9195 | 14.7286 | -4.4577 | -4.2117 | 0.4097 |
| O10 | x | -0.0389 | -0.0942 | -0.8868 | 0.3462 | -2.7668 | -1.0876 |
| O10 | y | -1.1417 | -4.3986 | -5.3645 | -1.9587 | -0.3678 | -0.8062 |
| O10 | z | -0.4969 | 0.0909 | -11.3614 | -2.3583 | -1.5358 | -0.9484 |
| O11 | x | 21.0497 | 2.6817 | 3.3287 | 0.4084 | -0.0368 | -0.8704 |
| O11 | y | 0.0947 | 0.2986 | 1.0223 | 0.2410 | 0.0513 | 2.8212 |
| O11 | z | -0.1079 | -0.8752 | 2.5192 | 1.1232 | 1.8334 | -0.7239 |
| O12 | x | 3.9450 | 2.0291 | 1.9957 | -0.8543 | -2.3155 | 2.0313 |
| O12 | y | 8.4369 | 11.7850 | 6.6957 | -8.0881 | -0.4993 | 1.6632 |
| O12 | z | -9.6150 | -8.1452 | -12.0798 | 5.6104 | 1.3469 | -0.6511 |
| O13 | x | 0.8630 | -1.6186 | 0.1583 | -0.9420 | 0.9008 | 0.0195 |
| O13 | y | -0.2952 | 8.1820 | 1.8541 | 0.7728 | -1.9467 | -1.3176 |
| O13 | z | 1.2221 | 2.4283 | -2.1642 | 2.3204 | 0.3403 | -1.1347 |
| O14 | x | -5.3569 | -4.7189 | -2.6695 | -0.6615 | 1.1093 | 3.0088 |
| O14 | y | 3.7996 | 12.1623 | 3.2788 | 3.7258 | 1.3320 | -0.8727 |
| O14 | z | 1.2739 | 2.1851 | 2.4364 | 3.1044 | -1.8479 | 0.9778 |
| O15 | x | 3.0118 | 0.8895 | 0.9844 | -0.6724 | -2.7888 | 3.5636 |
| O15 | y | 4.3543 | 15.5433 | 8.2212 | -2.7506 | -1.3795 | 1.4861 |
| O15 | z | -1.2492 | -2.2409 | -7.0574 | 3.2784 | -0.1421 | -0.4525 |
| O16 | x | -2.0031 | -1.3986 | -0.6681 | 0.1282 | -6.3670 | -0.6083 |
| O16 | y | -1.1048 | -1.8805 | -0.4818 | -1.8240 | 0.3751 | -0.8659 |
| O16 | z | -9.2557 | -4.3246 | -5.9341 | -1.2305 | 1.4617 | -0.0716 |
| O17 | x | 6.6390 | 3.4331 | 1.0937 | 0.0035 | -0.0233 | -3.3716 |
| O17 | y | -13.6322 | -33.9004 | -4.6569 | -2.1571 | -1.1002 | 2.8426 |
| O17 | z | -3.9510 | -3.7805 | -3.3796 | -2.7111 | 0.6724 | 0.5054 |
| O18 | x | 14.0440 | 4.4418 | 5.7551 | 0.4923 | 0.3207 | 3.7554 |
| O18 | y | 3.0059 | 3.0566 | 0.0811 | 0.2570 | 0.5026 | 3.5349 |
| O18 | z | -0.2528 | 0.2265 | -1.3077 | 0.1844 | 4.1076 | 0.1099 |
| O19 | x | 31.9114 | 10.3104 | 4.1012 | -2.0052 | 0.4134 | 0.5594 |
| O19 | y | -0.8431 | -2.0317 | -2.1212 | -2.0180 | 0.1265 | 2.5900 |
| O19 | z | -2.0478 | -4.5243 | -3.4599 | -0.5210 | 2.1136 | -0.1197 |
| O20 | x | 10.2933 | 4.6484 | 3.4254 | 0.5438 | 5.2618 | 2.2016 |
| O20 | y | 1.3802 | 1.3237 | -2.6227 | 0.3599 | 0.6806 | -0.5783 |
| O20 | z | 6.5686 | 2.9672 | -3.3297 | -0.7378 | 0.2485 | 1.6492 |
| O21 | x | 15.6506 | 6.5087 | 6.9885 | 0.9672 | 2.8429 | 1.7518 |
| O21 | y | 0.9250 | 3.1545 | -0.2378 | 2.7379 | -0.6888 | 3.7299 |
| O21 | z | 3.3902 | 3.6215 | 10.0400 | 0.3572 | 4.1746 | -0.0348 |
| O22 | x | 1.7060 | 1.6607 | -1.6138 | 1.0001 | 0.1710 | -1.0025 |
| O22 | y | 4.5060 | 11.3398 | 2.3644 | -1.8733 | 0.9719 | 2.5749 |
| O22 | z | 1.2883 | -3.2022 | 4.5439 | -1.8984 | -2.0029 | 1.1342 |
| O23 | x | -5.5260 | -2.0671 | -2.9578 | -1.2948 | 0.9284 | 3.4405 |
| O23 | y | 9.1124 | 15.5217 | 4.3935 | 2.7804 | 0.9640 | -1.6655 |
| O23 | z | 2.7587 | 1.3733 | 2.0802 | 2.9130 | -2.1869 | 0.0255 |
| O24 | x | -3.4171 | -0.8947 | -8.1083 | -0.0200 | -2.7554 | -1.4439 |
| O24 | y | -1.3771 | -4.0870 | -7.7111 | -3.2304 | 0.2960 | -0.8978 |
| O24 | z | -1.3554 | -2.6093 | -16.5095 | -3.3468 | -2.8083 | 0.1114 |
| O25 | x | -13.2220 | -6.3947 | -1.9224 | 1.9913 | 1.6882 | -0.4950 |
| O25 | y | 3.6787 | 3.6025 | 1.4752 | 1.1328 | -0.5558 | -3.2714 |
| O25 | z | 3.9868 | 4.9835 | 3.1654 | 1.1409 | -2.2978 | -0.1215 |
| O26 | x | 1.1928 | 0.3054 | -0.7128 | 0.0497 | 2.5650 | -1.6555 |
| O26 | y | -0.0166 | -5.8826 | -5.2874 | 0.7065 | 0.6738 | 0.2052 |
| O26 | z | -0.8419 | 1.1193 | 8.3475 | -1.6027 | -1.4484 | -0.1767 |
| O27 | x | -0.8381 | -3.6160 | -1.4911 | -1.5747 | 1.1669 | 0.8504 |
| O27 | y | -2.2040 | -5.2985 | 1.3784 | 5.0581 | -1.7126 | -1.9293 |
| O27 | z | 3.7814 | 8.1013 | 3.7981 | 0.7214 | 0.2182 | -1.5395 |
| O28 | x | 11.9227 | 0.9284 | 2.9960 | 1.5005 | 2.0795 | 0.5248 |
| O28 | y | 3.0477 | 4.6628 | 0.0405 | 2.0885 | 0.4145 | 2.9960 |
| O28 | z | 3.8184 | 3.3519 | 4.7246 | -0.6499 | 2.8505 | 0.8084 |
| Sr1 | x | -2.3495 | -2.0290 | 1.0136 | 0.5995 | -0.4748 | -0.3756 |
| Sr1 | y | -0.5408 | -1.9993 | -0.2830 | -1.4317 | 1.7232 | -0.2628 |
| Sr1 | z | 2.7446 | 0.1951 | 5.7749 | 2.7030 | 0.0410 | 0.1435 |
| Sr2 | x | -1.8077 | 0.4104 | 0.8385 | -1.0157 | 0.0683 | -1.2438 |
| Sr2 | y | -1.8298 | -1.5706 | 0.6986 | -0.1838 | -1.4868 | -0.2929 |
| Sr2 | z | 0.3367 | -1.8955 | -3.6663 | 1.7193 | 1.7777 | 0.0314 |
| Sr3 | x | -0.1146 | -0.6886 | -0.5481 | -0.7646 | 1.7733 | 0.5675 |
| Sr3 | y | 1.6164 | -1.9134 | -1.6801 | -0.3380 | 0.5433 | -0.6572 |
| Sr3 | z | -0.9257 | -1.1658 | -4.0667 | 0.0542 | 1.0565 | 0.6831 |
| Mo1 | x | -32.2418 | -8.2306 | -4.6405 | 0.7941 | -1.7359 | 0.1890 |
| Mo1 | y | -2.0381 | 19.3143 | -2.0063 | 6.6520 | 0.6015 | -4.8618 |
| Mo1 | z | -6.2238 | 8.0077 | 2.5382 | -4.0951 | -2.0141 | 0.5981 |
| Mo2 | x | 11.8381 | -0.3467 | -2.9271 | -1.6070 | -6.0863 | -0.5694 |
| Mo2 | y | 0.0910 | 29.9525 | 3.9614 | -4.1505 | -4.1591 | -5.1253 |
| Mo2 | z | -4.6052 | -14.9017 | -4.0695 | 0.7477 | -3.5579 | -1.7599 |
| Mo3 | x | -9.6370 | -0.7356 | -1.1625 | -0.4775 | -9.6778 | -4.8194 |
| Mo3 | y | -2.5609 | -15.0594 | 3.2955 | -9.6798 | -3.0329 | 3.3187 |
| Mo3 | z | -10.7584 | -0.5557 | -16.6153 | -0.4433 | -0.7687 | -2.9218 |
| Mo4 | x | -6.1131 | 0.0566 | 3.0615 | 0.2820 | 1.7194 | -4.9630 |
| Mo4 | y | -5.4418 | -2.0070 | 5.0271 | 0.4159 | 0.4260 | 0.1665 |
| Mo4 | z | -2.6845 | 2.0732 | 7.0775 | 4.1649 | 2.7969 | 1.2201 |
| Mo5 | x | -15.0317 | -4.7223 | 1.4309 | 2.3660 | 9.9898 | 2.9658 |
| Mo5 | y | -2.4056 | -12.0551 | 1.3885 | 7.8302 | 0.3643 | -4.0127 |
| Mo5 | z | -0.7748 | 7.1567 | 15.3200 | -1.3022 | 0.8891 | 0.7142 |
| Mo6 | x | -26.5306 | -2.4854 | 0.5307 | 1.0290 | 4.1551 | 2.2589 |
| Mo6 | y | 2.8583 | -14.0503 | 5.1086 | 5.4612 | -1.4825 | 0.4131 |
| Mo6 | z | 10.0972 | 8.0931 | 7.7378 | -1.4202 | 0.8129 | -0.2183 |
| Mo7 | x | -13.3987 | 0.1721 | 2.6065 | 0.3755 | -7.7534 | -3.5296 |
| Mo7 | y | -3.9698 | -7.8810 | 2.8812 | -10.4172 | -3.2882 | 4.2531 |
| Mo7 | z | -11.9048 | -8.0379 | -14.4344 | 3.3285 | 0.3815 | -3.9671 |
| Sn1 | x | 0.1381 | -1.1111 | -4.6222 | -2.8042 | -1.9292 | -0.3278 |
| Sn1 | y | 2.6689 | -4.8750 | -0.5025 | -0.9480 | 2.4741 | 0.2922 |
| Sn1 | z | 9.0574 | 4.2489 | 3.4957 | -0.0793 | 1.3412 | -0.5474 |
| Sn2 | x | 3.1753 | 4.6094 | 6.3064 | 0.9612 | -1.0111 | 1.6880 |
| Sn2 | y | 0.7935 | -3.1000 | -2.5547 | 3.5286 | 1.8561 | -3.0704 |
| Sn2 | z | -1.1425 | -11.1353 | -2.3357 | -0.6141 | 0.5525 | -0.2506 |

Summing over the atoms with a mode's eigenvector, over the roots of the masses, gives its Raman tensor, in Å²/√amu. A degenerate mode has one for each partner.

| cm⁻¹ | Symmetry | xx | yy | zz | yz | xz | xy |
| --- | --- | --- | --- | --- | --- | --- | --- |
| 58.0 | A | 0.091 | -0.075 | 0.098 | 0.019 | -0.023 | -0.187 |
| 66.5 | A | 0.016 | -0.071 | -0.046 | 0.030 | -0.124 | 0.023 |
| 74.2 | A | -0.013 | 0.083 | 0.046 | -0.076 | 0.110 | -0.088 |
| 77.9 | A | -0.383 | 0.208 | -0.048 | -0.046 | 0.014 | -0.020 |
| 87.3 | A | 0.214 | -0.313 | -0.138 | 0.049 | -0.002 | -0.038 |
| 88.8 | A | 0.513 | 0.057 | 0.099 | 0.095 | 0.017 | 0.163 |
| 94.1 | A | 0.049 | 0.661 | -0.183 | -0.070 | 0.027 | 0.102 |
| 97.4 | A | -0.070 | 0.283 | 0.043 | 0.121 | -0.073 | -0.083 |
| 100.7 | A | 0.030 | 0.322 | -0.170 | 0.032 | 0.093 | 0.007 |
| 105.3 | A | 0.112 | 0.223 | -0.134 | 0.017 | 0.051 | 0.116 |
| 110.7 | A | 0.650 | -0.156 | 0.054 | 0.062 | 0.015 | 0.062 |
| 113.5 | A | 0.806 | 0.450 | 0.138 | 0.038 | 0.237 | 0.248 |
| 122.2 | A | 0.846 | -0.317 | 0.069 | 0.100 | -0.233 | -0.156 |
| 127.0 | A | 0.556 | -0.293 | -0.311 | 0.075 | -0.002 | -0.112 |
| 129.9 | A | -1.123 | -0.439 | -0.428 | 0.006 | -0.070 | 0.019 |
| 130.5 | A | -0.272 | -0.602 | 0.011 | 0.086 | -0.136 | -0.118 |
| 133.1 | A | -0.158 | 0.292 | -0.381 | -0.137 | 0.085 | -0.257 |
| 142.6 | A | -0.565 | 1.042 | -0.096 | -0.170 | 0.011 | -0.147 |
| 150.0 | A | 0.332 | -0.498 | 0.284 | 0.164 | 0.081 | 0.018 |
| 151.4 | A | 0.515 | -0.503 | 0.288 | -0.009 | -0.404 | -0.151 |
| 153.2 | A | -0.750 | -0.553 | -0.316 | -0.214 | -0.241 | 0.281 |
| 158.1 | A | -0.324 | -0.361 | 0.046 | 0.105 | -0.129 | -0.109 |
| 164.3 | A | 0.235 | -0.086 | -0.689 | -0.030 | 0.033 | 0.092 |
| 167.7 | A | -0.234 | 0.105 | 0.219 | -0.021 | -0.056 | 0.258 |
| 168.2 | A | 0.559 | -0.440 | 0.260 | -0.067 | 0.149 | 0.026 |
| 170.9 | A | -1.236 | -0.531 | -0.141 | -0.122 | -0.078 | -0.106 |
| 178.1 | A | -0.337 | -0.925 | 0.024 | 0.130 | -0.380 | 0.071 |
| 179.9 | A | -0.574 | 0.619 | -0.148 | 0.347 | -0.235 | -0.001 |
| 180.9 | A | -0.343 | 0.457 | 0.146 | 0.433 | -0.084 | 0.161 |
| 186.2 | A | 0.762 | -0.229 | -0.140 | -0.010 | 0.023 | 0.284 |
| 196.8 | A | -0.391 | -0.562 | 0.247 | 0.374 | -0.154 | -0.129 |
| 200.4 | A | -0.044 | 0.272 | 0.322 | 0.212 | -0.144 | 0.172 |
| 203.5 | A | 0.095 | -1.431 | -0.541 | -0.140 | -0.203 | -0.069 |
| 206.1 | A | -1.126 | -0.884 | -0.800 | -0.303 | -0.112 | 0.064 |
| 214.1 | A | -1.004 | -0.144 | 0.014 | -0.210 | -0.579 | -0.165 |
| 218.7 | A | 0.777 | -1.086 | 0.452 | 0.197 | 0.228 | -0.337 |
| 220.6 | A | -0.160 | 1.020 | 0.752 | 0.174 | -0.080 | -0.579 |
| 225.8 | A | -0.799 | 0.161 | 0.235 | 0.252 | 0.472 | -0.415 |
| 228.8 | A | 0.229 | 0.536 | 0.283 | -0.079 | 0.055 | -0.165 |
| 235.1 | A | -0.019 | 0.433 | 0.828 | 0.200 | -0.203 | -0.063 |
| 239.0 | A | 0.356 | 0.249 | 0.034 | 0.070 | 0.298 | -0.204 |
| 240.6 | A | -0.994 | -0.803 | -0.245 | 0.175 | -0.419 | 0.188 |
| 242.9 | A | -0.430 | 0.540 | 0.721 | 0.218 | -0.386 | -0.058 |
| 244.8 | A | -1.052 | -0.068 | -0.725 | 0.598 | 0.251 | -0.212 |
| 250.0 | A | -0.094 | -0.798 | 0.270 | -0.302 | 0.029 | 0.406 |
| 260.0 | A | 0.218 | -0.643 | -0.135 | 0.015 | -0.362 | 0.015 |
| 261.8 | A | 1.155 | 0.809 | 0.825 | 0.519 | -0.344 | 0.158 |
| 264.9 | A | 0.218 | -0.917 | -0.231 | -0.494 | -0.359 | -0.065 |
| 276.3 | A | -1.519 | -0.227 | -0.192 | 0.106 | -0.563 | -0.276 |
| 276.9 | A | 0.254 | -0.500 | 0.196 | -0.166 | -0.278 | 0.197 |
| 278.3 | A | -0.257 | -1.142 | 0.219 | -0.265 | -0.749 | 0.319 |
| 286.2 | A | -2.301 | -0.672 | -0.061 | 0.241 | 0.687 | -0.755 |
| 291.4 | A | -0.519 | -0.898 | -0.043 | 0.240 | -0.512 | -0.354 |
| 298.1 | A | 0.882 | 0.878 | 0.169 | -0.089 | 0.031 | -0.507 |
| 304.0 | A | 0.825 | 1.206 | -0.260 | 0.313 | 0.497 | 0.260 |
| 304.9 | A | 0.752 | 0.063 | -0.104 | 0.294 | -0.300 | -0.212 |
| 310.6 | A | 0.699 | -0.086 | 0.171 | -0.381 | 0.077 | 0.780 |
| 314.2 | A | -0.300 | 1.073 | -0.895 | -0.081 | -0.524 | 1.022 |
| 315.4 | A | -0.917 | -0.397 | 0.441 | -0.250 | 0.389 | 0.302 |
| 325.5 | A | 1.758 | 1.591 | -0.333 | -0.115 | 0.088 | 0.555 |
| 327.3 | A | 0.272 | 0.226 | 1.064 | -0.344 | 0.188 | -0.471 |
| 334.7 | A | 0.724 | 0.120 | 0.575 | 0.100 | -0.007 | 0.347 |
| 336.0 | A | 0.409 | 1.850 | -0.171 | 0.168 | 0.304 | 0.314 |
| 343.7 | A | -0.944 | -0.499 | -0.538 | -0.162 | 0.854 | -0.245 |
| 345.4 | A | -0.476 | -0.582 | -0.205 | 0.215 | 0.541 | -0.608 |
| 352.9 | A | -0.443 | 0.506 | -0.186 | 0.507 | -0.361 | 0.065 |
| 363.8 | A | 0.632 | 0.681 | -0.546 | 0.692 | 0.512 | 0.246 |
| 367.7 | A | 0.505 | 0.388 | 0.507 | -0.641 | 0.761 | -0.757 |
| 372.0 | A | 2.094 | -0.937 | 1.086 | -0.801 | -0.062 | -0.751 |
| 377.9 | A | -1.934 | 0.749 | 0.213 | 1.013 | -0.800 | 0.600 |
| 379.8 | A | 0.953 | 0.331 | -0.903 | 0.187 | -0.843 | 0.031 |
| 386.0 | A | 1.099 | 0.845 | -0.796 | 0.341 | -0.479 | 0.437 |
| 388.1 | A | 0.420 | 0.513 | 0.148 | -0.978 | 1.183 | -0.247 |
| 392.5 | A | 0.285 | 0.349 | -0.890 | 1.088 | -0.831 | -0.363 |
| 402.1 | A | -0.326 | -1.119 | -0.920 | -0.130 | 0.377 | 0.452 |
| 407.1 | A | -0.687 | -0.401 | -0.027 | 1.229 | -0.068 | -1.354 |
| 416.0 | A | 1.258 | 0.082 | -0.441 | -0.647 | -0.080 | -0.012 |
| 422.0 | A | 0.090 | -0.632 | -0.448 | -0.790 | 0.715 | 0.550 |
| 426.2 | A | -0.957 | -0.817 | -1.531 | -0.279 | -0.094 | -0.188 |
| 434.2 | A | 0.563 | 0.011 | -0.266 | 0.120 | -0.999 | -1.080 |
| 438.3 | A | 1.198 | 1.086 | 0.372 | 0.223 | -0.138 | -0.379 |
| 453.0 | A | -0.593 | -1.477 | 0.567 | -0.097 | -0.186 | 0.149 |
| 464.5 | A | -1.434 | -0.202 | -0.022 | -0.096 | -1.629 | -0.173 |
| 470.1 | A | 1.110 | -2.210 | 0.204 | 0.128 | -0.341 | -0.313 |
| 474.0 | A | -4.247 | -2.810 | 0.492 | 0.256 | -0.415 | -0.133 |
| 486.9 | A | 3.095 | -0.927 | 0.672 | -0.043 | 0.060 | 0.836 |
| 487.7 | A | -0.971 | -3.003 | -0.184 | 1.283 | -0.349 | -0.528 |
| 507.3 | A | -1.087 | -1.822 | 0.084 | 1.201 | 0.999 | -0.206 |
| 511.0 | A | -1.902 | 0.527 | -0.802 | -0.664 | -0.446 | -0.493 |
| 534.7 | A | 0.238 | -0.471 | -0.892 | 0.506 | -0.095 | -0.289 |
| 573.6 | A | -0.446 | 1.684 | 1.787 | 0.010 | 0.308 | -0.002 |
| 614.2 | A | -1.045 | 0.332 | -1.950 | -0.362 | 0.923 | 0.588 |
| 639.4 | A | 1.153 | -2.678 | -0.393 | -0.613 | 0.010 | 0.602 |
| 649.8 | A | -0.648 | 0.480 | -1.364 | -0.467 | 0.441 | 0.272 |
| 674.4 | A | 3.368 | -1.532 | -0.735 | 0.419 | 0.101 | -0.161 |
| 690.2 | A | -2.585 | -1.438 | -1.164 | 0.012 | 0.492 | 0.063 |
| 715.5 | A | -0.323 | -4.261 | -0.722 | 0.465 | 0.463 | 0.680 |
| 734.8 | A | 0.006 | 3.634 | 3.286 | 0.165 | -0.183 | -0.334 |
| 748.2 | A | 0.199 | -0.451 | 0.597 | 0.760 | 1.399 | 0.697 |
| 760.9 | A | -0.503 | -3.860 | 1.845 | 0.049 | 1.652 | 1.470 |
| 767.4 | A | -0.196 | 1.374 | 1.166 | 0.535 | 0.242 | -0.669 |
| 800.3 | A | -4.257 | -1.262 | 2.527 | -0.633 | -0.602 | 0.629 |
| 814.2 | A | -2.335 | -1.391 | -1.657 | -1.891 | -1.638 | -0.389 |
| 833.5 | A | 3.790 | 3.113 | 2.538 | -2.372 | -0.967 | -0.040 |
| 841.1 | A | 5.577 | 6.359 | 2.764 | -0.062 | -0.368 | 0.180 |
| 846.7 | A | 2.561 | 2.794 | 0.083 | 1.744 | 1.771 | -0.421 |
| 854.4 | A | 2.816 | -0.433 | 0.971 | 0.708 | -0.701 | -0.735 |
| 882.1 | A | -4.627 | -5.059 | -5.505 | 0.561 | -0.129 | -1.198 |
| 885.9 | A | -2.312 | -2.207 | -0.378 | 0.552 | 0.739 | 0.890 |
| 898.0 | A | -0.058 | -1.832 | 1.199 | -1.671 | -0.136 | 1.345 |
| 912.2 | A | 0.136 | 1.656 | 2.703 | -0.019 | 0.307 | -0.909 |
| 925.0 | A | 1.196 | -0.033 | 2.282 | -0.704 | -0.376 | 0.242 |
| 926.6 | A | -0.994 | -4.465 | -2.025 | -0.169 | 0.119 | 0.641 |
| 942.9 | A | -2.551 | -1.293 | -4.092 | 0.127 | 0.471 | -0.399 |
| 953.2 | A | -2.790 | -2.259 | -1.813 | -0.464 | -0.511 | -0.401 |
| 966.0 | A | 6.082 | 5.878 | 5.148 | -0.696 | 0.288 | 0.768 |
| 989.5 | A | 4.068 | 3.020 | 3.677 | 0.329 | 0.130 | 0.730 |

#### The lines of a powder

A powder sees only a tensor's mean a and its anisotropy γ, summed in squares over any partners. The activity, here for each primitive cell, is 45a² + 7γ², and the depolarisation ratio is 3γ²/(45a² + 4γ²), which is 0.75 unless the mode keeps the whole symmetry. For the strongest line, at 966 cm⁻¹ (A), a² = 32.5209 and γ² = 4.1949 Å⁴/amu, so 45a² + 7γ² = 1492.80. A line's area is the activity times (ν₀ − ν)⁴ (n + 1)/ν, where ν₀ is the laser's 18,797 cm⁻¹ and n is the mode's occupation, here 0.010 at 300 K. These modes include polar ones. Light that is sent straight back makes a wave along its own path, whose field mixes those modes and moves some of their scattering to other frequencies. So the waves were found for 300 directions, and each one's scattering was shared among the modes that it is made of, with a weight of 1/(1 + (Δ/15 cm⁻¹)⁴) for its distance Δ from each. That usually lowers a polar line's activity, and mixing can raise it. The depolarisation ratios are those of the plain tensors. For this line the activity that is seen becomes 1413.92. As the share of the light that is sent straight back, this line's is 170 × 10⁻⁹ per cm and steradian.

| cm⁻¹ | Symmetry | a² | γ² | Activity (Å⁴/amu) | Activity seen | Depolarisation | Area (strongest = 100) | Kinetic energy and motion |
| --- | --- | --- | --- | --- | --- | --- | --- | --- |
| 58.0 | A | 0.0015 | 0.137 | 1.02 | 1.40 | 0.67 | 8.2 | Sr 51%, Mo 25%, O 20% |
| 66.5 | A | 0.0011 | 0.0569 | 0.450 | 0.522 | 0.61 | 2.4 | Sr 39%, Mo 32%, O 22% |
| 74.2 | A | 0.0015 | 0.0836 | 0.652 | 0.655 | 0.62 | 2.4 | Sr 39%, O 30%, Mo 28% |
| 77.9 | A | 0.0055 | 0.272 | 2.15 | 2.33 | 0.61 | 7.9 | Mo 38%, Sr 26%, O 24% |
| 87.3 | A | 0.0062 | 0.227 | 1.87 | 2.63 | 0.57 | 7.2 | Sr 38%, Mo 24%, O 24% |
| 88.8 | A | 0.0498 | 0.299 | 4.33 | 3.65 | 0.26 | 9.7 | Sr 35%, Mo 34%, O 18% |
| 94.1 | A | 0.0310 | 0.619 | 5.72 | 5.01 | 0.48 | 12.0 | Sr 34%, Mo 32%, O 19% |
| 97.4 | A | 0.0073 | 0.178 | 1.58 | 1.65 | 0.51 | 3.7 | Mo 39%, Sr 30%, O 21% |
| 100.7 | A | 0.0037 | 0.213 | 1.66 | 2.39 | 0.63 | 5.1 | Mo 37%, Sr 28%, O 19% |
| 105.3 | A | 0.0045 | 0.149 | 1.25 | 1.14 | 0.56 | 2.2 | Sr 36%, O 32%, Mo 26% |
| 110.7 | A | 0.0333 | 0.548 | 5.34 | 5.40 | 0.45 | 9.7 | Mo 34%, O 31%, Sr 20% |
| 113.5 | A | 0.216 | 0.694 | 14.6 | 12.8 | 0.17 | 22.0 | O 35%, Sr 33%, Mo 22% |
| 122.2 | A | 0.0399 | 1.32 | 11.0 | 12.6 | 0.56 | 19.0 | Mo 49%, O 31% |
| 127.0 | A | 0.0003 | 0.790 | 5.54 | 7.44 | 0.75 | 10.4 | O 46%, Sr 23%, Mo 22% |
| 129.9 | A | 0.440 | 0.492 | 23.3 | 15.4 | 0.07 | 20.7 | O 37%, Mo 33%, Sn 16% |
| 130.5 | A | 0.0827 | 0.402 | 6.53 | 8.28 | 0.23 | 11.1 | O 45%, Mo 30%, Sr 22% |
| 133.1 | A | 0.0068 | 0.628 | 4.70 | 6.23 | 0.67 | 8.1 | O 31%, Sr 27%, Mo 25% |
| 142.6 | A | 0.0161 | 2.20 | 16.1 | 15.1 | 0.69 | 17.3 | O 46%, Mo 36% |
| 150.0 | A | 0.0015 | 0.753 | 5.34 | 7.83 | 0.73 | 8.2 | Mo 40%, O 39% |
| 151.4 | A | 0.0099 | 1.41 | 10.3 | 10.4 | 0.70 | 10.8 | O 34%, Mo 32%, Sr 22% |
| 153.2 | A | 0.291 | 0.691 | 17.9 | 14.6 | 0.13 | 14.8 | O 60%, Mo 22% |
| 158.1 | A | 0.0454 | 0.270 | 3.93 | 3.95 | 0.26 | 3.8 | O 48%, Mo 34% |
| 164.3 | A | 0.0323 | 0.691 | 6.29 | 7.41 | 0.49 | 6.7 | O 40%, Mo 29%, Sr 24% |
| 167.7 | A | 0.0009 | 0.377 | 2.68 | 3.00 | 0.73 | 2.6 | O 41%, Sr 29%, Mo 21% |
| 168.2 | A | 0.0160 | 0.871 | 6.82 | 6.22 | 0.62 | 5.4 | O 40%, Sr 30%, Mo 27% |
| 170.9 | A | 0.404 | 1.02 | 25.3 | 17.0 | 0.14 | 14.4 | O 40%, Mo 24%, Sr 23% |
| 178.1 | A | 0.170 | 1.19 | 16.0 | 17.5 | 0.29 | 13.7 | O 28%, Mo 26%, Sr 24% |
| 179.9 | A | 0.0012 | 1.62 | 11.4 | 13.7 | 0.74 | 10.6 | O 64%, Mo 17% |
| 180.9 | A | 0.0075 | 1.15 | 8.38 | 10.2 | 0.70 | 7.8 | O 50%, Mo 35% |
| 186.2 | A | 0.0171 | 1.15 | 8.79 | 9.77 | 0.64 | 7.1 | O 58%, Mo 27% |
| 196.8 | A | 0.0555 | 1.09 | 10.1 | 7.72 | 0.48 | 5.1 | O 51%, Mo 29% |
| 200.4 | A | 0.0336 | 0.403 | 4.34 | 5.67 | 0.39 | 3.7 | O 66%, Mo 16% |
| 203.5 | A | 0.391 | 1.96 | 31.3 | 33.3 | 0.23 | 21.0 | O 59%, Mo 20% |
| 206.1 | A | 0.877 | 0.411 | 42.3 | 29.9 | 0.03 | 18.5 | O 58%, Mo 26% |
| 214.1 | A | 0.143 | 2.12 | 21.3 | 20.5 | 0.43 | 11.9 | O 65%, Mo 20% |
| 218.7 | A | 0.0023 | 3.59 | 25.2 | 25.4 | 0.74 | 14.3 | O 77%, Mo 17% |
| 220.6 | A | 0.289 | 2.27 | 28.8 | 31.7 | 0.31 | 17.5 | O 65%, Mo 21% |
| 225.8 | A | 0.0180 | 2.37 | 17.4 | 15.1 | 0.69 | 8.0 | O 80% |
| 228.8 | A | 0.122 | 0.190 | 6.82 | 8.12 | 0.09 | 4.2 | O 74% |
| 235.1 | A | 0.171 | 0.793 | 13.3 | 12.8 | 0.22 | 6.4 | O 51%, Mo 29% |
| 239.0 | A | 0.0453 | 0.486 | 5.44 | 5.63 | 0.37 | 2.7 | O 60%, Mo 31% |
| 240.6 | A | 0.463 | 1.18 | 29.1 | 18.5 | 0.14 | 8.9 | O 66%, Mo 19% |
| 242.9 | A | 0.0768 | 1.75 | 15.7 | 16.7 | 0.50 | 7.9 | O 60%, Mo 27% |
| 244.8 | A | 0.378 | 2.15 | 32.1 | 28.1 | 0.25 | 13.2 | O 71%, Mo 21% |
| 250.0 | A | 0.0430 | 1.66 | 13.5 | 15.1 | 0.58 | 6.9 | O 58%, Sn 22%, Mo 19% |
| 260.0 | A | 0.0348 | 0.957 | 8.27 | 17.5 | 0.53 | 7.5 | O 64%, Mo 22% |
| 261.8 | A | 0.864 | 1.35 | 48.4 | 34.3 | 0.09 | 14.5 | O 66%, Mo 20% |
| 264.9 | A | 0.0961 | 2.11 | 19.1 | 16.3 | 0.50 | 6.8 | O 71%, Mo 16% |
| 276.3 | A | 0.417 | 2.93 | 39.3 | 29.2 | 0.29 | 11.4 | O 75%, Mo 18% |
| 276.9 | A | 0.0003 | 0.958 | 6.72 | 11.9 | 0.75 | 4.6 | O 85% |
| 278.3 | A | 0.155 | 3.63 | 32.4 | 29.1 | 0.51 | 11.2 | O 84% |
| 286.2 | A | 1.02 | 7.32 | 97.3 | 75.8 | 0.29 | 27.9 | O 79% |
| 291.4 | A | 0.237 | 1.89 | 23.9 | 34.1 | 0.31 | 12.2 | O 83% |
| 298.1 | A | 0.413 | 1.30 | 27.7 | 31.3 | 0.16 | 10.8 | O 85% |
| 304.0 | A | 0.349 | 2.98 | 36.5 | 23.0 | 0.32 | 7.7 | O 85% |
| 304.9 | A | 0.0561 | 1.28 | 11.5 | 17.7 | 0.50 | 5.9 | O 79%, Mo 17% |
| 310.6 | A | 0.0683 | 2.76 | 22.4 | 24.6 | 0.59 | 8.0 | O 73%, Mo 21% |
| 314.2 | A | 0.0017 | 7.03 | 49.3 | 41.5 | 0.75 | 13.3 | O 90% |
| 315.4 | A | 0.0847 | 2.32 | 20.1 | 22.9 | 0.53 | 7.3 | O 90% |
| 325.5 | A | 1.01 | 5.04 | 80.7 | 52.6 | 0.23 | 15.9 | O 84% |
| 327.3 | A | 0.271 | 1.79 | 24.8 | 31.3 | 0.28 | 9.4 | O 87% |
| 334.7 | A | 0.224 | 0.689 | 14.9 | 24.7 | 0.16 | 7.2 | O 92% |
| 336.0 | A | 0.484 | 3.91 | 49.1 | 47.9 | 0.31 | 13.8 | O 89% |
| 343.7 | A | 0.436 | 2.63 | 38.0 | 42.1 | 0.26 | 11.8 | O 90% |
| 345.4 | A | 0.177 | 2.24 | 23.7 | 22.4 | 0.40 | 6.2 | O 88% |
| 352.9 | A | 0.0017 | 1.90 | 13.4 | 14.5 | 0.74 | 3.9 | O 86% |
| 363.8 | A | 0.0653 | 3.85 | 29.9 | 29.3 | 0.63 | 7.5 | O 89% |
| 367.7 | A | 0.218 | 4.71 | 42.7 | 59.0 | 0.49 | 15.0 | O 91% |
| 372.0 | A | 0.559 | 10.8 | 101 | 68.4 | 0.47 | 17.0 | O 87% |
| 377.9 | A | 0.105 | 12.1 | 89.6 | 82.5 | 0.68 | 20.1 | O 91% |
| 379.8 | A | 0.0162 | 4.92 | 35.1 | 41.3 | 0.72 | 10.0 | O 87% |
| 386.0 | A | 0.146 | 4.79 | 40.1 | 48.0 | 0.56 | 11.3 | O 88% |
| 388.1 | A | 0.130 | 7.35 | 57.3 | 57.4 | 0.63 | 13.5 | O 90% |
| 392.5 | A | 0.0073 | 7.48 | 52.7 | 47.5 | 0.74 | 11.0 | O 90% |
| 402.1 | A | 0.622 | 1.60 | 39.2 | 49.6 | 0.14 | 11.1 | O 91% |
| 407.1 | A | 0.138 | 10.4 | 78.8 | 66.2 | 0.65 | 14.5 | O 91% |
| 416.0 | A | 0.0899 | 3.55 | 28.9 | 36.3 | 0.58 | 7.7 | O 86% |
| 422.0 | A | 0.109 | 4.74 | 38.1 | 38.4 | 0.60 | 8.0 | O 91% |
| 426.2 | A | 1.21 | 0.796 | 60.2 | 52.9 | 0.04 | 10.9 | O 77%, Mo 17% |
| 434.2 | A | 0.0105 | 7.07 | 50.0 | 47.2 | 0.74 | 9.5 | O 84% |
| 438.3 | A | 0.784 | 1.24 | 43.9 | 37.0 | 0.09 | 7.3 | O 83% |
| 453.0 | A | 0.251 | 3.35 | 34.7 | 33.9 | 0.41 | 6.4 | O 96% |
| 464.5 | A | 0.306 | 9.85 | 82.7 | 88.3 | 0.56 | 16.1 | O 90% |
| 470.1 | A | 0.0892 | 9.53 | 70.7 | 128 | 0.68 | 22.9 | O 93% |
| 474.0 | A | 4.79 | 18.5 | 345 | 269 | 0.19 | 47.8 | O 97% |
| 486.9 | A | 0.896 | 14.4 | 141 | 158 | 0.44 | 27.0 | O 91% |
| 487.7 | A | 1.92 | 12.5 | 174 | 166 | 0.27 | 28.4 | O 87% |
| 507.3 | A | 0.886 | 10.2 | 111 | 77.8 | 0.38 | 12.6 | O 95% |
| 511.0 | A | 0.527 | 7.08 | 73.3 | 73.1 | 0.41 | 11.7 | O 94% |
| 534.7 | A | 0.140 | 2.03 | 20.5 | 23.3 | 0.42 | 3.5 | O 93% |
| 573.6 | A | 1.02 | 5.05 | 81.1 | 76.4 | 0.23 | 10.5 | O 92%; stretches Mo–O |
| 614.2 | A | 0.788 | 7.94 | 91.1 | 91.5 | 0.35 | 11.5 | O 96% |
| 639.4 | A | 0.408 | 13.4 | 112 | 96.5 | 0.56 | 11.5 | O 93%; stretches Mo–O |
| 649.8 | A | 0.261 | 4.05 | 40.1 | 48.8 | 0.43 | 5.7 | O 91% |
| 674.4 | A | 0.135 | 21.4 | 156 | 145 | 0.70 | 16.1 | O 90%; stretches Mo–O |
| 690.2 | A | 2.99 | 2.44 | 152 | 99.2 | 0.05 | 10.7 | O 89%; stretches Mo–O |
| 715.5 | A | 3.13 | 16.8 | 258 | 203 | 0.24 | 21.0 | O 88%; stretches Mo–O |
| 734.8 | A | 5.33 | 12.5 | 328 | 237 | 0.13 | 23.6 | O 87%; stretches Mo–O |
| 748.2 | A | 0.0133 | 9.90 | 69.9 | 120 | 0.74 | 11.7 | O 88%; stretches Mo–O |
| 760.9 | A | 0.704 | 39.3 | 307 | 252 | 0.62 | 24.1 | O 88%; stretches Mo–O |
| 767.4 | A | 0.611 | 4.56 | 59.4 | 105 | 0.30 | 9.9 | O 85%; stretches Mo–O |
| 800.3 | A | 0.995 | 38.1 | 312 | 135 | 0.58 | 12.1 | O 88%; stretches Mo–O |
| 814.2 | A | 3.22 | 19.9 | 284 | 204 | 0.27 | 17.9 | O 87%; stretches Mo–O |
| 833.5 | A | 9.90 | 20.9 | 592 | 624 | 0.12 | 53.2 | O 86%; stretches Mo–O |
| 841.1 | A | 24.0 | 11.2 | 1159 | 932 | 0.03 | 78.5 | O 87%; stretches Mo–O |
| 846.7 | A | 3.29 | 25.8 | 329 | 351 | 0.31 | 29.3 | O 85%; stretches Mo–O |
| 854.4 | A | 1.25 | 12.6 | 144 | 144 | 0.35 | 11.9 | O 84%, Mo 16%; stretches Mo–O |
| 882.1 | A | 25.6 | 5.88 | 1195 | 926 | 0.01 | 73.4 | O 93%; stretches Mo–O |
| 885.9 | A | 2.66 | 8.48 | 179 | 241 | 0.17 | 19.0 | O 88%; stretches Mo–O |
| 898.0 | A | 0.0531 | 20.8 | 148 | 122 | 0.73 | 9.5 | O 83%, Mo 17%; stretches Mo–O |
| 912.2 | A | 2.24 | 7.76 | 155 | 119 | 0.18 | 9.1 | O 85%; stretches Mo–O |
| 925.0 | A | 1.32 | 6.11 | 102 | 191 | 0.22 | 14.3 | O 92%; stretches Mo–O |
| 926.6 | A | 6.22 | 10.9 | 356 | 243 | 0.10 | 18.1 | O 93%; stretches Mo–O |
| 942.9 | A | 7.00 | 7.09 | 365 | 290 | 0.06 | 21.2 | O 94%; stretches Mo–O |
| 953.2 | A | 5.23 | 2.63 | 254 | 267 | 0.03 | 19.2 | O 92%; stretches Mo–O |
| 966.0 | A | 32.5 | 4.19 | 1493 | 1414 | 0.01 | 100.0 | O 91%; stretches Mo–O |
| 989.5 | A | 12.9 | 2.82 | 599 | 547 | 0.01 | 37.5 | O 93%; stretches Mo–O |

The Raman tensors are static ones, which hold for a laser well below the crystal's electronic transitions. On its k-mesh, r²SCAN+rVV10 gives a gap of 2.83 eV and a smallest direct gap of 2.86 eV. The r²SCAN run for the field gives a gap of 2.84 eV on its own mesh. HSE06 gives 3.91 eV, on the mesh of its run in a field. The laser's 2.33 eV is 0.50 eV below the smallest calculated gap, where the approach to resonance can already strengthen some lines more than others.

These gaps are only a guide to where absorption starts, since semilocal functionals tend to make gaps too small, a k-mesh can miss the band edges, and excitons are left out. The modes' frequencies and symmetries don't depend on the laser, but the strengths are those of scattering far from resonance, and a spectrum measured with this laser may have different ones.

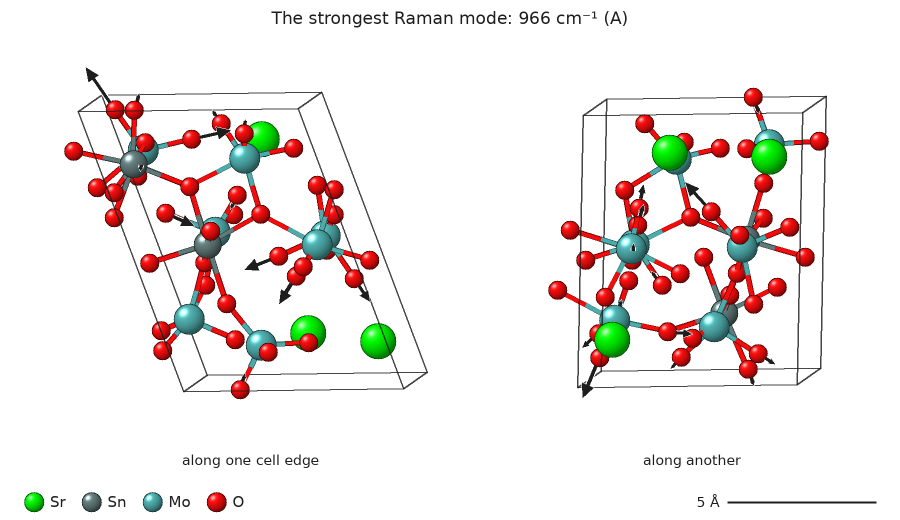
The strongest Raman mode of ordering F1-1 (P1), at 966 cm⁻¹ (A). Its kinetic energy and motion: O 91%; stretches Mo–O. The arrows give the atoms' displacements, much enlarged and seen along two edges of the cell. Those under 15% of the largest are left out.

With each line a Lorentzian of 6 cm⁻¹, an assumed width, the spectrum's peaks are as follows, in % of the tallest.

| cm⁻¹ | Height |
| --- | --- |
| 58 | 9.2 |
| 66 | 5.1 |
| 78 | 11.6 |
| 88 | 20.9 |
| 94 | 20.0 |
| 113 | 32.4 |
| 122 | 30.7 |
| 130 | 45.4 |
| 143 | 25.0 |
| 152 | 33.6 |
| 170 | 25.9 |
| 179 | 33.2 |
| 204 | 38.5 |
| 220 | 36.4 |
| 244 | 28.3 |
| 262 | 26.6 |
| 277 | 30.2 |
| 286 | 35.7 |
| 298 | 19.6 |
| 304 | 21.2 |
| 314 | 27.1 |
| 326 | 28.4 |
| 336 | 26.0 |
| 344 | 21.7 |
| 352 | 9.7 |
| 368 | 27.5 |
| 372 | 30.1 |
| 378 | 36.0 |
| 387 | 30.2 |
| 402 | 18.9 |
| 407 | 20.8 |
| 416 | 13.8 |
| 423 | 16.0 |
| 426 | 17.3 |
| 434 | 15.5 |
| 453 | 10.6 |
| 474 | 60.3 |
| 487 | 57.2 |
| 508 | 19.4 |
| 534 | 4.5 |
| 574 | 10.7 |
| 614 | 11.8 |
| 640 | 12.3 |
| 650 | 7.1 |
| 674 | 16.7 |
| 690 | 11.8 |
| 716 | 21.8 |
| 735 | 24.9 |
| 748 | 14.7 |
| 761 | 26.8 |
| 767 | 15.3 |
| 800 | 14.2 |
| 814 | 21.0 |
| 834 | 65.2 |
| 841 | 91.5 |
| 854 | 22.1 |
| 882 | 80.8 |
| 898 | 14.5 |
| 912 | 12.7 |
| 926 | 32.1 |
| 943 | 25.4 |
| 953 | 26.5 |
| 966 | 100.0 |
| 990 | 38.7 |

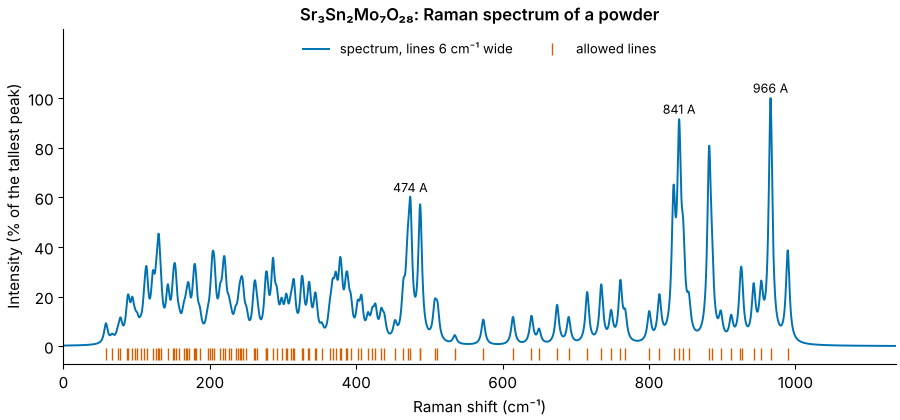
The Stokes Raman spectrum of a powder of ordering F1-1 (P1), for a laser at 532 nm and 300 K, with resonance left out, with an assumed width of 6 cm⁻¹. The ticks mark every real line that symmetry allows.

#### Error bars

The program's estimate of 0.367 Å² is 1% of the largest slope, 33.9 Å². An area goes as a slope's square, so the strongest lines' areas are within about 3%, and weak lines' less well.

The error bars are numerical, and rounded up. They leave out the functional's own error, which is usually the larger, and all effects of temperature.

### Ordering F1-2 (P1)

#### The Raman tensors

A vibration scatters light if it changes the polarisability. The modes are from r²SCAN+rVV10. Third-order perturbation theory in r²SCAN, in our DFT code, gives how a shift of each atom changes the cell's polarisability. It also gives an estimate of its own error.

It returned these slopes of the polarisability in Å², for a shift of each atom along each axis, and 0.495 Å² as its estimate of any one's error. They were then made to sum to zero over the atoms, and averaged over the symmetry.

| Atom | Shift | xx | yy | zz | yz | xz | xy |
| --- | --- | --- | --- | --- | --- | --- | --- |
| O1 | x | 12.3911 | 4.6140 | 5.7727 | 0.1646 | 4.4827 | 0.5710 |
| O1 | y | 2.7282 | 4.1765 | 4.7067 | 1.9638 | 1.8806 | 2.1874 |
| O1 | z | 1.3696 | 1.7320 | 3.3255 | 2.1148 | 3.2338 | -0.2233 |
| O2 | x | -7.7240 | -5.1396 | -4.1826 | -0.1997 | 1.5666 | -0.3755 |
| O2 | y | -0.4177 | -0.2549 | 0.5543 | -1.0625 | 0.8247 | -1.4560 |
| O2 | z | 2.1854 | 1.6555 | -1.7008 | -1.0718 | 1.8549 | -0.2989 |
| O3 | x | 6.1541 | 3.9857 | 1.9734 | 0.4203 | -0.1036 | 4.4998 |
| O3 | y | 11.5932 | 17.5935 | 3.5020 | 1.2040 | -2.7243 | 2.0986 |
| O3 | z | 2.4758 | 2.1755 | 1.9812 | 1.4810 | 1.5000 | 0.2215 |
| O4 | x | 3.9377 | 2.6366 | 0.6676 | 0.1640 | -0.1729 | -5.3992 |
| O4 | y | -6.3438 | -19.6785 | -9.3760 | 1.9310 | 1.5623 | 2.7552 |
| O4 | z | 0.6240 | 1.5210 | 3.9808 | -3.6990 | -1.0501 | -0.1119 |
| O5 | x | -22.2682 | -3.4390 | -10.0336 | -3.2659 | -1.3107 | 0.3737 |
| O5 | y | 0.2990 | 2.6552 | 1.2754 | 0.9228 | -1.3490 | -2.0325 |
| O5 | z | -2.9527 | 0.3069 | 6.7097 | 0.9432 | -4.5730 | -0.5354 |
| O6 | x | 12.5926 | 4.7306 | 5.9513 | 0.5260 | -7.5025 | -5.3863 |
| O6 | y | -5.0584 | -5.9395 | -2.5935 | -2.7767 | 1.1446 | 1.9476 |
| O6 | z | -9.7914 | -6.0172 | -8.3709 | -1.8077 | 4.3882 | 2.2103 |
| O7 | x | -3.3962 | -1.3724 | -1.9944 | 0.1386 | -4.1966 | 3.5078 |
| O7 | y | 8.1513 | 11.1524 | 7.3607 | -5.2896 | 0.4500 | -4.3210 |
| O7 | z | -8.9669 | -5.2490 | -17.0904 | 5.1935 | -3.3982 | 1.9194 |
| O8 | x | -1.3312 | 2.6107 | -0.0468 | 1.2269 | -1.5234 | 3.4183 |
| O8 | y | 5.2181 | 25.9958 | 7.3209 | -2.5339 | 3.5483 | 1.9149 |
| O8 | z | -2.5693 | -3.9750 | -4.0455 | 6.2559 | -0.5463 | 0.7674 |
| O9 | x | -6.8497 | -5.0382 | -7.1160 | -0.1120 | -3.7690 | 2.5770 |
| O9 | y | 4.0948 | 7.3717 | 6.5642 | -3.3335 | 1.4180 | -4.7535 |
| O9 | z | -5.4981 | -4.6580 | -15.2049 | 2.2592 | -4.5629 | 1.1817 |
| O10 | x | -3.8354 | -0.0584 | -6.1717 | -0.4508 | 2.7369 | 1.9921 |
| O10 | y | 1.1260 | 2.1730 | 4.3823 | 2.5177 | -0.0465 | -1.1307 |
| O10 | z | -0.1399 | -3.0661 | 14.1912 | 2.5579 | -2.7869 | -0.6948 |
| O11 | x | -8.2571 | -5.2979 | -3.5468 | -0.6569 | 1.3481 | 0.5648 |
| O11 | y | 1.7333 | 1.0664 | -0.4207 | 0.4118 | 0.1054 | 1.3740 |
| O11 | z | 3.2337 | 1.9945 | -0.3890 | -1.1488 | 0.0935 | -0.7090 |
| O12 | x | 4.8304 | 3.4489 | 2.2500 | -1.5612 | 2.7471 | -2.0272 |
| O12 | y | -8.0757 | -12.3414 | -5.9298 | 6.9431 | -0.2429 | 5.4897 |
| O12 | z | 8.1309 | 7.2824 | 11.4273 | -4.5869 | 1.3807 | -2.6098 |
| O13 | x | -0.6052 | -0.7567 | 1.5460 | -1.8591 | -0.3954 | 0.9832 |
| O13 | y | 0.2858 | -2.6120 | -5.0716 | -3.6271 | -3.0154 | -1.1067 |
| O13 | z | -0.7072 | -3.1612 | 7.2035 | -2.7722 | 1.8286 | -0.0158 |
| O14 | x | -4.0150 | -4.1077 | -3.0397 | -0.9557 | -1.4251 | -2.2120 |
| O14 | y | -4.5738 | -12.0139 | -1.8995 | -4.3287 | 1.5093 | -0.1762 |
| O14 | z | -1.4306 | -2.0709 | -2.2394 | -3.0574 | -1.4803 | 1.0730 |
| O15 | x | 0.9761 | -0.8822 | -0.4688 | 0.7295 | 1.8739 | -3.0514 |
| O15 | y | -4.4582 | -18.0450 | -9.0968 | 3.5904 | 0.4000 | -0.0363 |
| O15 | z | 1.2088 | 3.3056 | 6.1794 | -3.7054 | -1.1165 | 0.2014 |
| O16 | x | -2.4201 | -0.8396 | 1.0189 | 0.9997 | 7.1115 | 0.5694 |
| O16 | y | 0.9312 | 2.6420 | 1.6952 | 2.2235 | 0.8865 | -0.3684 |
| O16 | z | 10.1115 | 5.1169 | 8.9626 | 1.8143 | 1.7385 | 1.0788 |
| O17 | x | 5.2775 | 6.6479 | 1.1097 | -0.1262 | 0.9300 | 4.8308 |
| O17 | y | 12.1899 | 28.4299 | 5.6801 | 0.1710 | -2.6872 | 4.4516 |
| O17 | z | 2.8848 | 1.6504 | 2.8063 | 2.8723 | 0.7039 | -0.1549 |
| O18 | x | 12.7776 | 3.7514 | 9.0861 | 0.2386 | 2.9950 | -0.0481 |
| O18 | y | 1.3182 | 4.0810 | 6.6989 | 0.4721 | 1.8843 | 2.3784 |
| O18 | z | 0.4626 | 0.5270 | 0.9083 | 2.1620 | 3.6289 | 0.0974 |
| O19 | x | -5.4429 | 3.5215 | -3.4888 | -1.5385 | 1.0884 | 0.8768 |
| O19 | y | 0.9756 | 2.3651 | 1.7532 | 2.9406 | -0.7903 | -1.5872 |
| O19 | z | 4.3501 | 3.6561 | 6.1376 | 0.4407 | -4.4149 | -1.7869 |
| O20 | x | 5.1811 | 3.7933 | 2.7641 | -0.4537 | -4.0203 | -0.5555 |
| O20 | y | -0.7323 | 0.1844 | 1.5985 | -0.0169 | 0.7895 | -1.4448 |
| O20 | z | -3.2204 | -1.2279 | 2.9834 | 0.9069 | -0.3292 | 0.9359 |
| O21 | x | 16.5356 | 6.2269 | 8.9446 | 2.3919 | -2.8857 | -0.9794 |
| O21 | y | -0.8826 | -3.8568 | 0.2351 | -3.4269 | -0.1399 | 3.3043 |
| O21 | z | -2.5981 | -3.6457 | -9.8228 | -1.0881 | 4.0595 | 0.0651 |
| O22 | x | -2.4095 | 0.6677 | -1.4567 | 1.2205 | -0.4957 | -0.2958 |
| O22 | y | -5.2067 | -1.7976 | 1.1639 | 2.7922 | 2.3499 | 1.6548 |
| O22 | z | -3.1777 | 1.5893 | -5.1829 | 2.0878 | -2.1490 | 1.2490 |
| O23 | x | -5.0002 | -2.2867 | -3.1100 | -1.0036 | -1.8066 | -3.7172 |
| O23 | y | -10.2856 | -14.6602 | -6.4770 | -4.1847 | 0.8674 | -1.2610 |
| O23 | z | -3.4755 | -2.5269 | -6.2574 | -3.7243 | -2.0992 | 0.0103 |
| O24 | x | -6.5645 | -4.5666 | -8.8562 | -0.9106 | 3.9450 | 4.2482 |
| O24 | y | 2.3058 | 6.5917 | 8.0106 | 3.2819 | 0.5150 | -3.3940 |
| O24 | z | 3.1781 | 3.5205 | 18.4646 | 3.5659 | -2.9966 | -1.1888 |
| O25 | x | -35.4726 | -6.2748 | -3.4043 | 0.8816 | 0.4828 | -2.1909 |
| O25 | y | -3.4367 | -2.0265 | -1.6626 | -1.5226 | -0.8241 | -2.3548 |
| O25 | z | -1.7355 | -3.4312 | -1.7260 | -1.5754 | -2.5141 | 0.2341 |
| O26 | x | 2.4086 | 2.5790 | 1.6088 | -0.9882 | 3.4776 | -1.6480 |
| O26 | y | -6.3037 | -12.3843 | -8.5884 | 7.5268 | -2.1508 | 4.2021 |
| O26 | z | 10.1752 | 9.3722 | 14.7546 | -6.0852 | 2.2512 | -1.7354 |
| O27 | x | -1.9955 | -1.8621 | -2.1635 | -2.9181 | -1.1996 | -0.3389 |
| O27 | y | 2.0362 | 5.3138 | -1.6660 | -5.9333 | -2.2270 | -1.3279 |
| O27 | z | -3.8013 | -7.0703 | -3.0610 | -2.3145 | -1.3131 | -1.3576 |
| O28 | x | 12.3946 | 0.6545 | 4.6445 | 2.1981 | -1.9868 | -1.0866 |
| O28 | y | -3.4965 | -4.2100 | -0.9806 | -2.8238 | 0.0317 | 3.1030 |
| O28 | z | -3.9334 | -3.9567 | -5.3560 | 0.0300 | 2.6682 | 1.0982 |
| Sr1 | x | -3.0864 | -2.1194 | 1.1876 | 0.1103 | 0.3786 | 1.0030 |
| Sr1 | y | -0.1939 | 1.6206 | 1.9577 | 1.6545 | 1.7254 | -0.0740 |
| Sr1 | z | -4.6671 | -0.1841 | -6.9169 | -2.3573 | 0.9853 | -0.6197 |
| Sr2 | x | -1.8435 | 1.4395 | -2.0808 | -1.9086 | -1.1407 | 0.9151 |
| Sr2 | y | 1.4078 | 0.6966 | -0.6967 | -0.4275 | -1.2552 | 0.0741 |
| Sr2 | z | -1.1904 | 2.7478 | 4.3332 | -0.9644 | 1.1860 | -0.4245 |
| Sr3 | x | 0.5771 | 1.0814 | 0.1320 | -1.6541 | -1.8180 | 0.6383 |
| Sr3 | y | 0.6223 | 0.8344 | -0.6305 | 0.8966 | -1.0325 | 0.7726 |
| Sr3 | z | -0.2352 | 1.5498 | 4.2864 | -0.4629 | 1.9676 | -0.0972 |
| Mo1 | x | 4.1894 | -10.7138 | 5.8176 | 4.6025 | -5.6079 | -5.4233 |
| Mo1 | y | -6.0639 | -18.8562 | -1.4864 | -6.9389 | 1.6642 | -6.3506 |
| Mo1 | z | -7.2628 | -7.6068 | -5.5742 | 5.0820 | 3.2253 | 4.5981 |
| Mo2 | x | 24.4620 | 2.4319 | -0.3232 | -0.1138 | 6.7772 | 3.2320 |
| Mo2 | y | 4.7516 | -27.6163 | -4.2528 | 6.2590 | -2.3656 | -2.6708 |
| Mo2 | z | 14.0525 | 12.6812 | 3.1205 | -2.5105 | -4.6428 | -2.4127 |
| Mo3 | x | -10.1826 | 0.0979 | -3.5758 | -0.7866 | 10.7230 | 1.2885 |
| Mo3 | y | 2.4502 | 14.0615 | -6.9297 | 12.9620 | -4.7058 | 3.0100 |
| Mo3 | z | 12.5715 | 6.0635 | 16.7474 | 0.7731 | -1.0734 | -5.7069 |
| Mo4 | x | -4.6071 | -2.1925 | 3.0052 | 3.2174 | -6.4748 | 1.4173 |
| Mo4 | y | 3.8480 | 16.9523 | 0.6543 | -7.0308 | -0.2119 | -3.7593 |
| Mo4 | z | -1.3177 | -4.2078 | -19.3665 | -0.7628 | 4.6292 | 3.5811 |
| Mo5 | x | -12.0572 | -2.1957 | 2.9639 | 1.3704 | -11.7488 | -2.8291 |
| Mo5 | y | 1.5354 | 11.7830 | -2.3282 | -9.0671 | -1.1849 | -1.2179 |
| Mo5 | z | -2.6932 | -11.9262 | -21.1507 | -0.6114 | 2.4726 | 2.6157 |
| Mo6 | x | 32.6920 | 0.7352 | 6.7451 | 2.3653 | -5.0059 | -2.9954 |
| Mo6 | y | -6.4299 | -9.8781 | 7.0505 | -8.7825 | 5.2869 | -5.0856 |
| Mo6 | z | -12.6972 | -3.1532 | -15.0303 | 5.4948 | -0.3825 | 2.5973 |
| Mo7 | x | -8.0912 | 2.4043 | -1.2652 | 0.6716 | 8.5554 | 2.9694 |
| Mo7 | y | 3.1771 | 3.4125 | -1.6186 | 14.0711 | -2.4696 | 5.1138 |
| Mo7 | z | 11.8937 | 10.6410 | 16.3323 | -2.9996 | 1.9000 | -3.1398 |
| Sn1 | x | -1.3672 | -0.6830 | -0.3916 | -1.4661 | 1.6450 | -0.4521 |
| Sn1 | y | -3.4782 | -0.1856 | 3.9200 | 0.8370 | 2.9548 | 0.5620 |
| Sn1 | z | -12.0808 | -4.9974 | -5.8260 | 0.0330 | -1.0063 | -1.6999 |
| Sn2 | x | 1.4448 | 1.7675 | -0.4724 | -0.7081 | 1.7249 | 0.5356 |
| Sn2 | y | 2.6584 | -4.7967 | -4.3793 | -2.4664 | -2.3757 | -0.4850 |
| Sn2 | z | 7.2340 | 3.0426 | -0.5244 | 1.2378 | -3.2603 | -0.2125 |

Summing over the atoms with a mode's eigenvector, over the roots of the masses, gives its Raman tensor, in Å²/√amu. A degenerate mode has one for each partner.

| cm⁻¹ | Symmetry | xx | yy | zz | yz | xz | xy |
| --- | --- | --- | --- | --- | --- | --- | --- |
| 58.3 | A | -0.200 | 0.094 | -0.099 | -0.249 | 0.104 | 0.145 |
| 68.8 | A | 0.250 | 0.127 | 0.069 | 0.056 | -0.042 | 0.027 |
| 72.8 | A | -0.237 | -0.056 | 0.059 | 0.037 | 0.125 | 0.119 |
| 77.6 | A | -0.179 | -0.526 | -0.174 | 0.064 | 0.142 | -0.005 |
| 84.9 | A | 0.262 | -0.133 | 0.089 | 0.187 | -0.135 | -0.101 |
| 87.1 | A | 0.090 | 0.541 | 0.264 | 0.124 | 0.043 | -0.030 |
| 92.6 | A | -0.176 | -0.195 | 0.072 | -0.209 | 0.047 | -0.014 |
| 96.0 | A | -0.033 | -0.237 | 0.361 | -0.250 | 0.105 | -0.093 |
| 101.5 | A | -0.284 | -0.319 | -0.104 | 0.193 | -0.198 | -0.187 |
| 105.1 | A | -0.272 | 0.164 | 0.105 | 0.174 | -0.050 | 0.088 |
| 107.9 | A | -0.042 | 0.799 | 0.461 | -0.058 | -0.053 | 0.010 |
| 111.8 | A | -0.199 | 0.204 | -0.577 | -0.452 | -0.163 | -0.134 |
| 114.6 | A | 0.181 | -0.086 | 0.358 | 0.110 | -0.214 | -0.225 |
| 118.3 | A | 0.394 | 0.008 | -0.065 | 0.080 | -0.018 | 0.051 |
| 128.0 | A | 1.369 | 0.613 | 0.557 | 0.146 | -0.188 | -0.009 |
| 133.3 | A | 0.438 | 0.276 | 0.043 | -0.029 | -0.037 | -0.301 |
| 136.3 | A | -0.460 | -0.005 | -0.459 | -0.002 | 0.101 | 0.219 |
| 139.8 | A | -0.246 | -0.281 | -0.561 | -0.225 | -0.120 | -0.082 |
| 143.6 | A | 0.088 | -0.483 | -0.055 | 0.120 | -0.108 | -0.121 |
| 151.2 | A | -1.015 | -0.469 | -0.394 | 0.094 | 0.388 | -0.026 |
| 153.6 | A | 0.348 | 0.294 | 0.080 | -0.250 | 0.003 | -0.434 |
| 160.4 | A | -0.857 | -0.132 | 0.181 | 0.079 | 0.112 | -0.218 |
| 165.2 | A | -0.377 | 0.215 | -0.072 | -0.153 | 0.190 | 0.071 |
| 168.0 | A | 0.717 | -0.302 | 0.349 | 0.116 | 0.011 | -0.054 |
| 173.2 | A | -0.361 | -0.536 | -0.048 | -0.015 | 0.129 | 0.168 |
| 174.7 | A | -0.867 | -0.203 | -0.169 | -0.144 | 0.289 | -0.081 |
| 176.1 | A | -0.386 | 0.595 | -0.299 | 0.381 | 0.262 | 0.168 |
| 180.6 | A | -0.327 | -0.569 | -0.086 | 0.221 | -0.135 | 0.202 |
| 186.3 | A | -0.245 | -0.367 | 0.002 | -0.397 | 0.219 | 0.307 |
| 187.1 | A | 1.368 | 0.136 | 0.538 | -0.169 | -0.328 | -0.177 |
| 196.2 | A | -0.329 | 0.295 | 0.507 | -0.212 | -0.441 | 0.127 |
| 199.5 | A | 0.226 | 0.359 | 0.913 | 0.409 | 0.030 | -0.111 |
| 204.7 | A | 0.055 | 0.687 | 0.307 | -0.005 | 0.155 | -0.670 |
| 209.0 | A | -0.203 | 0.518 | -0.016 | -0.150 | 0.163 | -0.066 |
| 211.9 | A | 0.187 | -0.800 | 0.028 | 0.098 | -0.359 | 0.080 |
| 217.6 | A | 0.219 | 1.253 | -0.018 | 0.326 | -0.337 | 0.434 |
| 222.8 | A | -0.680 | 0.450 | 0.434 | -0.020 | -0.035 | 0.312 |
| 226.1 | A | -0.032 | -0.254 | -0.336 | -0.615 | 0.371 | -0.354 |
| 234.1 | A | 0.511 | 0.769 | -0.182 | 0.060 | -0.787 | 0.035 |
| 237.3 | A | -0.093 | -0.677 | 0.017 | -0.938 | -0.060 | -0.233 |
| 240.1 | A | -0.696 | -1.254 | -0.709 | 0.125 | -0.469 | -0.272 |
| 242.2 | A | -1.460 | -0.400 | -0.808 | -0.941 | 0.093 | -0.322 |
| 247.4 | A | -1.192 | 0.209 | -0.188 | -0.231 | 0.489 | 0.127 |
| 252.2 | A | 0.354 | 0.158 | -0.743 | 0.145 | -0.235 | 0.156 |
| 256.8 | A | -1.994 | 0.044 | -0.917 | 0.185 | 0.051 | 0.237 |
| 257.6 | A | 0.643 | -0.059 | 0.333 | -0.062 | 0.118 | 0.212 |
| 262.7 | A | 0.057 | -0.742 | 0.544 | -0.020 | 0.570 | 0.162 |
| 266.3 | A | -0.934 | -0.687 | -0.750 | 0.099 | 0.255 | -0.343 |
| 272.0 | A | 0.349 | -0.648 | 0.238 | 0.539 | 0.749 | 0.162 |
| 277.0 | A | 0.258 | 0.040 | 0.465 | 0.253 | -0.119 | 0.014 |
| 285.7 | A | 0.575 | 0.148 | 0.149 | -0.035 | -0.330 | 0.395 |
| 286.0 | A | 0.059 | 0.141 | -0.318 | -0.065 | -0.442 | -0.533 |
| 293.8 | A | -0.112 | -0.550 | 0.640 | 0.092 | 0.083 | 0.232 |
| 295.5 | A | 0.083 | 0.485 | -0.142 | 0.128 | -0.511 | 0.866 |
| 299.9 | A | -0.245 | 0.823 | -0.397 | 1.482 | 0.105 | 0.139 |
| 306.4 | A | -0.912 | -0.496 | -0.753 | -0.378 | -0.291 | 0.471 |
| 309.4 | A | 1.364 | 0.569 | -0.545 | 0.037 | 0.802 | -0.513 |
| 322.4 | A | 0.919 | 0.332 | 1.033 | -0.843 | -0.871 | -0.080 |
| 323.9 | A | -1.242 | 0.457 | -0.095 | 0.782 | 0.085 | -0.703 |
| 330.3 | A | -0.016 | -0.285 | -0.295 | -0.077 | -0.498 | -0.097 |
| 333.5 | A | -0.946 | 0.279 | 0.353 | 0.628 | -0.358 | -0.087 |
| 337.5 | A | 0.380 | 0.907 | -1.332 | 0.500 | 0.274 | -0.783 |
| 342.3 | A | -0.281 | -0.547 | 0.250 | -0.773 | -0.534 | 0.432 |
| 344.9 | A | 0.588 | -0.083 | -0.073 | -0.127 | 0.653 | 0.124 |
| 351.1 | A | -0.286 | 0.587 | -0.508 | -0.490 | -0.438 | 0.255 |
| 356.3 | A | 0.043 | 0.703 | 0.679 | -0.267 | -0.346 | 0.369 |
| 370.0 | A | 0.028 | 0.212 | -0.609 | -0.715 | -1.011 | -0.153 |
| 373.5 | A | 0.046 | -0.798 | 0.596 | -1.125 | -0.707 | -0.339 |
| 375.3 | A | -0.657 | 0.451 | 0.699 | 0.244 | 0.410 | -0.312 |
| 381.3 | A | 0.876 | -1.477 | 0.859 | -0.710 | -0.276 | -0.013 |
| 384.3 | A | -0.374 | -0.181 | 0.723 | -0.576 | 0.156 | 0.364 |
| 386.3 | A | -0.827 | -0.219 | 1.845 | -0.073 | -1.176 | 0.229 |
| 395.6 | A | -2.335 | -0.155 | -0.134 | 0.945 | 0.736 | 1.264 |
| 404.2 | A | 0.257 | -0.036 | 0.722 | -1.092 | -0.316 | 1.368 |
| 408.9 | A | 0.491 | -1.743 | 0.146 | 0.529 | 1.142 | 1.037 |
| 415.0 | A | 0.589 | 0.935 | 1.698 | 0.201 | -0.507 | -0.135 |
| 417.8 | A | 1.155 | 0.860 | -0.151 | -0.627 | -0.657 | -0.768 |
| 422.9 | A | -0.121 | -1.356 | -0.143 | -0.479 | 0.231 | -0.298 |
| 427.5 | A | 0.099 | 1.245 | -0.272 | 0.156 | 0.180 | -0.308 |
| 439.7 | A | -0.635 | -0.144 | 0.064 | -0.325 | 0.491 | -0.166 |
| 442.8 | A | -0.642 | 0.034 | -0.222 | -0.602 | 1.287 | 0.515 |
| 448.3 | A | 1.187 | 0.541 | 1.339 | -0.076 | -2.006 | -0.759 |
| 450.7 | A | -0.719 | -0.280 | -1.740 | -0.099 | -0.175 | 0.550 |
| 478.5 | A | -2.466 | -3.180 | 1.818 | 0.694 | 0.548 | 0.293 |
| 484.1 | A | -1.989 | 0.560 | 0.354 | -0.404 | 0.003 | -0.185 |
| 486.7 | A | 0.229 | 1.304 | 0.648 | -1.776 | 0.596 | -0.409 |
| 501.7 | A | 3.605 | -0.884 | 0.540 | -0.331 | 0.288 | -0.288 |
| 509.8 | A | 0.554 | -1.578 | -0.236 | 0.700 | 0.085 | 0.014 |
| 513.7 | A | -0.442 | -0.587 | -0.398 | 0.258 | 0.082 | -0.411 |
| 532.5 | A | 0.813 | 1.201 | 0.877 | 0.013 | -0.305 | -0.014 |
| 544.0 | A | -0.284 | -0.727 | -0.830 | -0.131 | -0.157 | 0.256 |
| 590.7 | A | 0.089 | -0.641 | -2.679 | -0.972 | -1.249 | -0.614 |
| 622.4 | A | -1.774 | 0.260 | -1.377 | -0.789 | 0.629 | 0.346 |
| 624.7 | A | -2.600 | -3.212 | -0.361 | -0.516 | 0.529 | -0.557 |
| 655.9 | A | 5.644 | -1.275 | 1.972 | 1.301 | 0.132 | 0.030 |
| 675.0 | A | 3.249 | 1.015 | -0.624 | 1.118 | 0.760 | 0.884 |
| 713.0 | A | 3.671 | 3.200 | -0.207 | -0.793 | -0.080 | -0.408 |
| 726.7 | A | -1.129 | 0.012 | -2.152 | -0.140 | 0.023 | -0.346 |
| 741.8 | A | 2.344 | 1.361 | 1.733 | -1.453 | 0.062 | -0.363 |
| 751.2 | A | -0.151 | -3.238 | -1.583 | 0.067 | -0.200 | -0.087 |
| 757.7 | A | 1.106 | -5.546 | -0.452 | 0.643 | -1.563 | -1.241 |
| 794.3 | A | -0.526 | -0.384 | 2.564 | 1.142 | -1.286 | -1.383 |
| 803.3 | A | 1.370 | 2.368 | -0.697 | 1.733 | -1.198 | 1.266 |
| 824.0 | A | -2.870 | -1.899 | -1.916 | -2.028 | 2.039 | -0.207 |
| 831.6 | A | -1.578 | -0.636 | 1.824 | -0.558 | 0.400 | -1.213 |
| 851.8 | A | -4.772 | -2.476 | -2.839 | -0.863 | -0.818 | -1.072 |
| 856.6 | A | 2.122 | 1.346 | -2.445 | -0.689 | 0.794 | 0.991 |
| 874.9 | A | 3.388 | 5.883 | 1.875 | 0.291 | -1.651 | 0.238 |
| 880.2 | A | 6.851 | 7.471 | 7.095 | -2.474 | 1.210 | -1.632 |
| 891.3 | A | 0.780 | -0.258 | 0.196 | -0.317 | 0.134 | -0.293 |
| 893.8 | A | 2.080 | 1.056 | 0.314 | -0.775 | -0.891 | 0.111 |
| 895.7 | A | -4.356 | -2.477 | -1.923 | -1.443 | -0.103 | -0.214 |
| 932.4 | A | -2.935 | 1.132 | -2.159 | 0.126 | -0.340 | 1.130 |
| 943.9 | A | -0.060 | 0.307 | 1.226 | 0.033 | 0.408 | -0.330 |
| 959.4 | A | 5.907 | 5.548 | 7.019 | -0.707 | 0.592 | -0.905 |
| 967.6 | A | -2.104 | -3.905 | -3.880 | 0.071 | 0.228 | 0.130 |
| 1015.6 | A | 3.055 | 5.284 | 4.231 | -0.225 | -0.584 | -1.104 |

#### The lines of a powder

A powder sees only a tensor's mean a and its anisotropy γ, summed in squares over any partners. The activity, here for each primitive cell, is 45a² + 7γ², and the depolarisation ratio is 3γ²/(45a² + 4γ²), which is 0.75 unless the mode keeps the whole symmetry. For the strongest line, at 880 cm⁻¹ (A), a² = 50.9601 and γ² = 31.0371 Å⁴/amu, so 45a² + 7γ² = 2510.47. A line's area is the activity times (ν₀ − ν)⁴ (n + 1)/ν, where ν₀ is the laser's 18,797 cm⁻¹ and n is the mode's occupation, here 0.015 at 300 K. These modes include polar ones. Light that is sent straight back makes a wave along its own path, whose field mixes those modes and moves some of their scattering to other frequencies. So the waves were found for 300 directions, and each one's scattering was shared among the modes that it is made of, with a weight of 1/(1 + (Δ/15 cm⁻¹)⁴) for its distance Δ from each. That usually lowers a polar line's activity, and mixing can raise it. The depolarisation ratios are those of the plain tensors. For this line the activity that is seen becomes 2114.96. As the share of the light that is sent straight back, this line's is 289 × 10⁻⁹ per cm and steradian.

| cm⁻¹ | Symmetry | a² | γ² | Activity (Å⁴/amu) | Activity seen | Depolarisation | Area (strongest = 100) | Kinetic energy and motion |
| --- | --- | --- | --- | --- | --- | --- | --- | --- |
| 58.3 | A | 0.0047 | 0.348 | 2.65 | 2.47 | 0.65 | 8.5 | Sr 46%, O 26%, Mo 24% |
| 68.8 | A | 0.0222 | 0.0427 | 1.30 | 1.26 | 0.11 | 3.2 | Sr 40%, Mo 34%, O 22% |
| 72.8 | A | 0.0061 | 0.160 | 1.39 | 1.64 | 0.53 | 3.7 | Mo 34%, Sr 32%, O 25% |
| 77.6 | A | 0.0858 | 0.195 | 5.22 | 5.33 | 0.13 | 10.8 | Sr 46%, Mo 32%, O 17% |
| 84.9 | A | 0.0053 | 0.307 | 2.39 | 2.55 | 0.63 | 4.4 | O 42%, Mo 31%, Sn 18% |
| 87.1 | A | 0.0892 | 0.210 | 5.48 | 5.42 | 0.13 | 8.9 | O 34%, Mo 31%, Sr 20% |
| 92.6 | A | 0.0100 | 0.204 | 1.88 | 2.36 | 0.48 | 3.5 | Sr 41%, Mo 32% |
| 96.0 | A | 0.0009 | 0.524 | 3.71 | 3.89 | 0.74 | 5.3 | Mo 36%, Sn 23%, Sr 23% |
| 101.5 | A | 0.0555 | 0.375 | 5.12 | 5.13 | 0.28 | 6.4 | O 36%, Sr 28%, Mo 24% |
| 105.1 | A | 0 | 0.290 | 2.03 | 1.96 | 0.75 | 2.3 | Mo 31%, O 29%, Sn 28% |
| 107.9 | A | 0.165 | 0.556 | 11.3 | 10.3 | 0.17 | 11.5 | Sr 44%, Mo 21%, O 20% |
| 111.8 | A | 0.0364 | 1.20 | 10.1 | 10.6 | 0.56 | 11.1 | O 43%, Sr 28%, Mo 17% |
| 114.6 | A | 0.0228 | 0.476 | 4.36 | 3.86 | 0.49 | 3.9 | Sr 30%, Mo 29%, O 21% |
| 118.3 | A | 0.0127 | 0.210 | 2.04 | 2.26 | 0.45 | 2.1 | Mo 43%, O 32%, Sr 21% |
| 128.0 | A | 0.717 | 0.786 | 37.7 | 35.8 | 0.07 | 29.5 | Sr 40%, Mo 36%, O 21% |
| 133.3 | A | 0.0636 | 0.396 | 5.64 | 9.05 | 0.27 | 6.9 | O 37%, Mo 37%, Sr 23% |
| 136.3 | A | 0.0950 | 0.382 | 6.95 | 6.56 | 0.20 | 4.8 | O 46%, Mo 29%, Sr 17% |
| 139.8 | A | 0.132 | 0.305 | 8.06 | 10.3 | 0.13 | 7.3 | O 46%, Sr 33%, Mo 18% |
| 143.6 | A | 0.0226 | 0.386 | 3.72 | 9.51 | 0.45 | 6.4 | O 38%, Mo 33%, Sr 25% |
| 151.2 | A | 0.392 | 0.825 | 23.4 | 17.6 | 0.12 | 10.8 | O 41%, Mo 32%, Sr 23% |
| 153.6 | A | 0.0580 | 0.814 | 8.31 | 9.70 | 0.42 | 5.8 | O 37%, Mo 34%, Sr 19% |
| 160.4 | A | 0.0726 | 1.05 | 10.6 | 8.15 | 0.42 | 4.5 | O 45%, Mo 27% |
| 165.2 | A | 0.0061 | 0.457 | 3.47 | 4.30 | 0.65 | 2.3 | O 55%, Mo 32% |
| 168.0 | A | 0.0649 | 0.850 | 8.87 | 7.80 | 0.40 | 4.0 | Mo 35%, O 30%, Sn 17% |
| 173.2 | A | 0.0992 | 0.319 | 6.70 | 5.62 | 0.17 | 2.8 | O 52%, Mo 30% |
| 174.7 | A | 0.170 | 0.796 | 13.2 | 12.7 | 0.22 | 6.1 | Mo 34%, O 31%, Sr 25% |
| 176.1 | A | 0.0009 | 1.61 | 11.3 | 11.4 | 0.75 | 5.4 | O 52%, Mo 21%, Sn 20% |
| 180.6 | A | 0.107 | 0.499 | 8.32 | 8.47 | 0.22 | 3.9 | O 49%, Mo 23%, Sr 21% |
| 186.3 | A | 0.0413 | 1.01 | 8.90 | 12.7 | 0.51 | 5.5 | O 58%, Mo 26% |
| 187.1 | A | 0.463 | 1.69 | 32.7 | 21.8 | 0.18 | 9.4 | O 45%, Mo 31%, Sn 17% |
| 196.2 | A | 0.0249 | 1.33 | 10.5 | 10.6 | 0.62 | 4.2 | O 51%, Mo 21%, Sn 20% |
| 199.5 | A | 0.249 | 0.940 | 17.8 | 18.1 | 0.19 | 7.0 | O 60%, Sr 20%, Mo 18% |
| 204.7 | A | 0.122 | 1.72 | 17.6 | 16.2 | 0.42 | 6.0 | O 77% |
| 209.0 | A | 0.0099 | 0.581 | 4.51 | 5.60 | 0.63 | 2.0 | O 75%, Mo 21% |
| 211.9 | A | 0.0382 | 1.28 | 10.7 | 12.3 | 0.56 | 4.3 | O 59%, Mo 21% |
| 217.6 | A | 0.235 | 2.59 | 28.7 | 27.7 | 0.37 | 9.3 | O 61%, Mo 24% |
| 222.8 | A | 0.0046 | 1.56 | 11.1 | 12.7 | 0.73 | 4.1 | O 62%, Mo 27% |
| 226.1 | A | 0.0430 | 2.00 | 15.9 | 14.1 | 0.60 | 4.5 | O 67%, Mo 18% |
| 234.1 | A | 0.134 | 2.60 | 24.2 | 21.2 | 0.47 | 6.3 | O 62%, Mo 27% |
| 237.3 | A | 0.0629 | 3.23 | 25.4 | 26.5 | 0.62 | 7.8 | O 76%, Mo 17% |
| 240.1 | A | 0.786 | 1.23 | 44.0 | 45.6 | 0.09 | 13.1 | O 52%, Mo 34% |
| 242.2 | A | 0.791 | 3.85 | 62.6 | 48.7 | 0.23 | 13.8 | O 67%, Mo 22% |
| 247.4 | A | 0.152 | 2.49 | 24.3 | 28.9 | 0.44 | 7.9 | O 70%, Mo 16% |
| 252.2 | A | 0.0060 | 1.33 | 9.57 | 15.3 | 0.71 | 4.1 | O 65%, Mo 16% |
| 256.8 | A | 0.913 | 3.40 | 64.9 | 29.9 | 0.19 | 7.7 | O 53%, Mo 36% |
| 257.6 | A | 0.0935 | 0.559 | 8.12 | 14.8 | 0.26 | 3.8 | O 70%, Mo 19% |
| 262.7 | A | 0.0022 | 2.32 | 16.3 | 17.4 | 0.74 | 4.3 | O 68%, Mo 22% |
| 266.3 | A | 0.624 | 0.628 | 32.5 | 26.2 | 0.06 | 6.4 | O 59%, Mo 21%, Sn 19% |
| 272.0 | A | 0.0004 | 3.53 | 24.7 | 22.9 | 0.75 | 5.4 | O 73%, Mo 15% |
| 277.0 | A | 0.0647 | 0.370 | 5.50 | 6.07 | 0.25 | 1.4 | O 74%, Mo 20% |
| 285.7 | A | 0.0842 | 0.980 | 10.6 | 14.0 | 0.38 | 3.1 | O 82%, Mo 16% |
| 286.0 | A | 0.0015 | 1.63 | 11.5 | 11.6 | 0.74 | 2.5 | O 84% |
| 293.8 | A | 0.0001 | 1.29 | 9.06 | 18.8 | 0.75 | 3.9 | O 89% |
| 295.5 | A | 0.0202 | 3.39 | 24.6 | 25.2 | 0.70 | 5.2 | O 86% |
| 299.9 | A | 0.0037 | 8.01 | 56.2 | 35.9 | 0.75 | 7.3 | O 84% |
| 306.4 | A | 0.519 | 1.48 | 33.7 | 43.8 | 0.15 | 8.6 | O 83% |
| 309.4 | A | 0.214 | 5.48 | 48.0 | 45.5 | 0.52 | 8.8 | O 82%, Mo 17% |
| 322.4 | A | 0.580 | 4.85 | 60.0 | 56.8 | 0.32 | 10.4 | O 87% |
| 323.9 | A | 0.0861 | 5.59 | 43.0 | 37.1 | 0.64 | 6.7 | O 87% |
| 330.3 | A | 0.0395 | 0.864 | 7.82 | 14.1 | 0.50 | 2.5 | O 86% |
| 333.5 | A | 0.0109 | 3.19 | 22.8 | 25.9 | 0.72 | 4.5 | O 81%, Mo 16% |
| 337.5 | A | 0.0002 | 6.92 | 48.5 | 34.3 | 0.75 | 5.9 | O 93% |
| 342.3 | A | 0.0372 | 3.70 | 27.6 | 23.4 | 0.67 | 3.9 | O 89% |
| 344.9 | A | 0.0208 | 1.82 | 13.6 | 13.0 | 0.66 | 2.2 | O 89% |
| 351.1 | A | 0.0048 | 2.50 | 17.7 | 18.3 | 0.73 | 2.9 | O 89% |
| 356.3 | A | 0.226 | 1.40 | 20.0 | 20.7 | 0.27 | 3.3 | O 89% |
| 370.0 | A | 0.0151 | 5.23 | 37.3 | 37.9 | 0.73 | 5.7 | O 88% |
| 373.5 | A | 0.0027 | 7.12 | 50.0 | 43.0 | 0.75 | 6.3 | O 87% |
| 375.3 | A | 0.0270 | 2.54 | 19.0 | 18.0 | 0.67 | 2.6 | O 87% |
| 381.3 | A | 0.0074 | 7.24 | 51.0 | 50.4 | 0.74 | 7.2 | O 89% |
| 384.3 | A | 0.0031 | 2.49 | 17.6 | 43.4 | 0.74 | 6.1 | O 92% |
| 386.3 | A | 0.0710 | 10.2 | 74.6 | 60.1 | 0.70 | 8.4 | O 92% |
| 395.6 | A | 0.765 | 13.9 | 132 | 106 | 0.46 | 14.4 | O 92% |
| 404.2 | A | 0.0988 | 9.93 | 74.0 | 78.1 | 0.67 | 10.3 | O 91% |
| 408.9 | A | 0.136 | 12.3 | 92.4 | 85.2 | 0.67 | 11.0 | O 89% |
| 415.0 | A | 1.15 | 1.91 | 65.3 | 56.5 | 0.10 | 7.2 | O 82% |
| 417.8 | A | 0.386 | 5.65 | 56.9 | 58.4 | 0.42 | 7.3 | O 86% |
| 422.9 | A | 0.292 | 2.61 | 31.4 | 36.6 | 0.33 | 4.5 | O 89% |
| 427.5 | A | 0.128 | 2.33 | 22.1 | 20.8 | 0.46 | 2.5 | O 83% |
| 439.7 | A | 0.0569 | 1.51 | 13.1 | 29.1 | 0.53 | 3.4 | O 94% |
| 442.8 | A | 0.0764 | 7.20 | 53.9 | 73.8 | 0.67 | 8.5 | O 92% |
| 448.3 | A | 1.04 | 14.4 | 148 | 106 | 0.41 | 12.1 | O 86% |
| 450.7 | A | 0.833 | 2.71 | 56.5 | 52.0 | 0.17 | 5.9 | O 86% |
| 478.5 | A | 1.63 | 24.5 | 245 | 224 | 0.43 | 23.3 | O 93% |
| 484.1 | A | 0.128 | 6.61 | 52.0 | 68.8 | 0.62 | 7.0 | O 92% |
| 486.7 | A | 0.529 | 11.9 | 107 | 96.9 | 0.50 | 9.9 | O 95% |
| 501.7 | A | 1.18 | 16.6 | 169 | 153 | 0.42 | 14.9 | O 94% |
| 509.8 | A | 0.176 | 4.98 | 42.8 | 33.3 | 0.54 | 3.2 | O 94% |
| 513.7 | A | 0.226 | 0.757 | 15.5 | 22.1 | 0.17 | 2.1 | O 91% |
| 532.5 | A | 0.929 | 0.410 | 44.7 | 25.7 | 0.03 | 2.3 | O 92% |
| 544.0 | A | 0.377 | 0.575 | 21.0 | 30.0 | 0.09 | 2.6 | O 93% |
| 590.7 | A | 1.16 | 14.8 | 156 | 141 | 0.40 | 11.1 | O 96% |
| 622.4 | A | 0.929 | 6.90 | 90.1 | 149 | 0.30 | 11.0 | O 95%; stretches Mo–O |
| 624.7 | A | 4.23 | 9.33 | 256 | 166 | 0.12 | 12.1 | O 92%; stretches Mo–O |
| 655.9 | A | 4.47 | 41.1 | 489 | 331 | 0.34 | 22.7 | O 92%; stretches Mo–O |
| 675.0 | A | 1.47 | 19.2 | 200 | 220 | 0.40 | 14.6 | O 89%; stretches Mo–O |
| 713.0 | A | 4.93 | 15.8 | 333 | 361 | 0.17 | 22.3 | O 88%; stretches Mo–O |
| 726.7 | A | 1.19 | 3.94 | 81.0 | 88.6 | 0.17 | 5.3 | O 87%; stretches Mo–O |
| 741.8 | A | 3.29 | 7.48 | 200 | 154 | 0.13 | 9.0 | O 90%; stretches Mo–O |
| 751.2 | A | 2.75 | 7.32 | 175 | 161 | 0.14 | 9.3 | O 86%; stretches Mo–O |
| 757.7 | A | 2.66 | 49.5 | 466 | 337 | 0.47 | 19.2 | O 88%; stretches Mo–O |
| 794.3 | A | 0.304 | 23.7 | 180 | 132 | 0.66 | 7.1 | O 86%; stretches Mo–O |
| 803.3 | A | 1.03 | 25.5 | 224 | 126 | 0.52 | 6.7 | O 87%; stretches Mo–O |
| 824.0 | A | 4.97 | 25.9 | 405 | 272 | 0.24 | 14.0 | O 92%; stretches Mo–O |
| 831.6 | A | 0.0169 | 15.1 | 106 | 238 | 0.74 | 12.1 | O 86%; stretches Mo–O |
| 851.8 | A | 11.3 | 12.3 | 595 | 414 | 0.07 | 20.4 | O 85%; stretches Mo–O |
| 856.6 | A | 0.116 | 24.2 | 174 | 224 | 0.71 | 11.0 | O 84%, Mo 16%; stretches Mo–O |
| 874.9 | A | 13.8 | 20.9 | 767 | 573 | 0.09 | 27.3 | O 87%; stretches Mo–O |
| 880.2 | A | 51.0 | 31.0 | 2510 | 2115 | 0.04 | 100.0 | O 91%; stretches Mo–O |
| 891.3 | A | 0.0572 | 1.43 | 12.6 | 252 | 0.52 | 11.7 | O 88%; stretches Mo–O |
| 893.8 | A | 1.32 | 6.58 | 106 | 226 | 0.23 | 10.5 | O 88%; stretches Mo–O |
| 895.7 | A | 8.52 | 11.3 | 462 | 335 | 0.08 | 15.5 | O 90%; stretches Mo–O |
| 932.4 | A | 1.74 | 18.2 | 206 | 100 | 0.36 | 4.4 | O 93%; stretches Mo–O |
| 943.9 | A | 0.241 | 2.15 | 25.9 | 39.8 | 0.33 | 1.7 | O 93%; stretches Mo–O |
| 959.4 | A | 37.9 | 6.77 | 1754 | 1790 | 0.01 | 75.9 | O 92%; stretches Mo–O |
| 967.6 | A | 10.9 | 3.42 | 513 | 389 | 0.02 | 16.3 | O 93%; stretches Mo–O |
| 1015.6 | A | 17.6 | 8.56 | 850 | 797 | 0.03 | 31.4 | O 89%; stretches Mo–O |

The Raman tensors are static ones, which hold for a laser well below the crystal's electronic transitions. On its k-mesh, r²SCAN+rVV10 gives 2.59 eV for both the gap and the smallest direct gap. The r²SCAN run for the field gives a gap of 2.59 eV on its own mesh. HSE06 gives 3.60 eV, on the mesh of its run in a field. The laser's 2.33 eV is 0.26 eV below the smallest calculated gap, where the approach to resonance can already strengthen some lines more than others.

These gaps are only a guide to where absorption starts, since semilocal functionals tend to make gaps too small, a k-mesh can miss the band edges, and excitons are left out. The modes' frequencies and symmetries don't depend on the laser, but the strengths are those of scattering far from resonance, and a spectrum measured with this laser may have different ones.

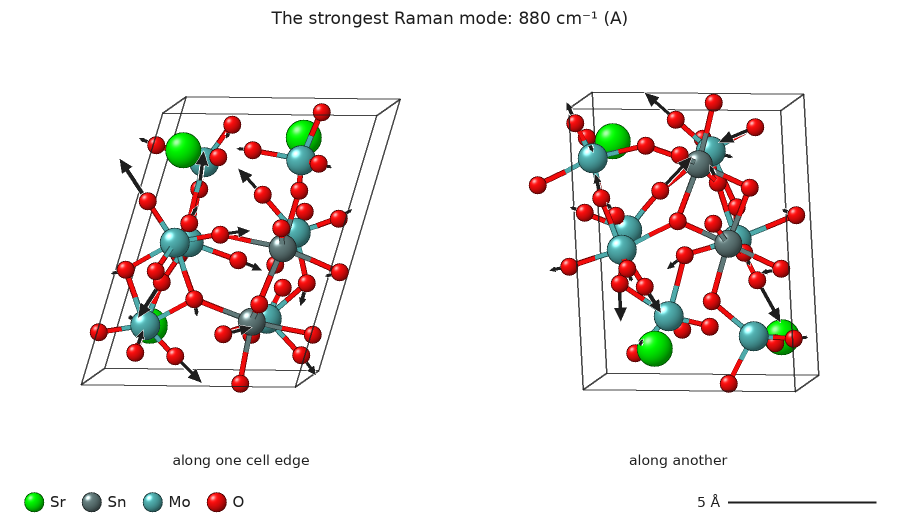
The strongest Raman mode of ordering F1-2 (P1), at 880 cm⁻¹ (A). Its kinetic energy and motion: O 91%; stretches Mo–O. The arrows give the atoms' displacements, much enlarged and seen along two edges of the cell. Those under 15% of the largest are left out.

With each line a Lorentzian of 6 cm⁻¹, an assumed width, the spectrum's peaks are as follows, in % of the tallest.

| cm⁻¹ | Height |
| --- | --- |
| 58 | 8.9 |
| 78 | 13.5 |
| 87 | 14.4 |
| 96 | 11.0 |
| 102 | 12.6 |
| 108 | 19.3 |
| 111 | 19.4 |
| 128 | 31.4 |
| 139 | 15.5 |
| 152 | 16.9 |
| 160 | 9.0 |
| 168 | 9.5 |
| 175 | 15.5 |
| 187 | 16.8 |
| 199 | 12.1 |
| 204 | 10.7 |
| 212 | 9.7 |
| 218 | 13.0 |
| 223 | 10.5 |
| 241 | 28.7 |
| 252 | 12.2 |
| 257 | 15.4 |
| 263 | 11.1 |
| 266 | 11.4 |
| 272 | 8.9 |
| 286 | 7.9 |
| 295 | 12.0 |
| 300 | 12.2 |
| 308 | 15.5 |
| 323 | 17.1 |
| 334 | 9.8 |
| 337 | 10.1 |
| 342 | 8.4 |
| 351 | 5.7 |
| 356 | 5.5 |
| 374 | 12.5 |
| 385 | 17.2 |
| 396 | 17.0 |
| 405 | 15.8 |
| 408 | 16.5 |
| 416 | 14.8 |
| 443 | 13.6 |
| 448 | 17.4 |
| 478 | 24.6 |
| 485 | 17.3 |
| 502 | 15.3 |
| 510 | 6.0 |
| 532 | 2.8 |
| 544 | 3.0 |
| 591 | 10.6 |
| 624 | 18.9 |
| 656 | 21.5 |
| 675 | 14.2 |
| 713 | 21.2 |
| 727 | 6.7 |
| 742 | 10.3 |
| 752 | 13.0 |
| 758 | 19.8 |
| 794 | 7.9 |
| 803 | 7.7 |
| 824 | 15.4 |
| 832 | 14.2 |
| 852 | 23.8 |
| 880 | 100.0 |
| 894 | 31.4 |
| 932 | 5.8 |
| 960 | 71.7 |
| 967 | 24.2 |
| 1016 | 29.1 |

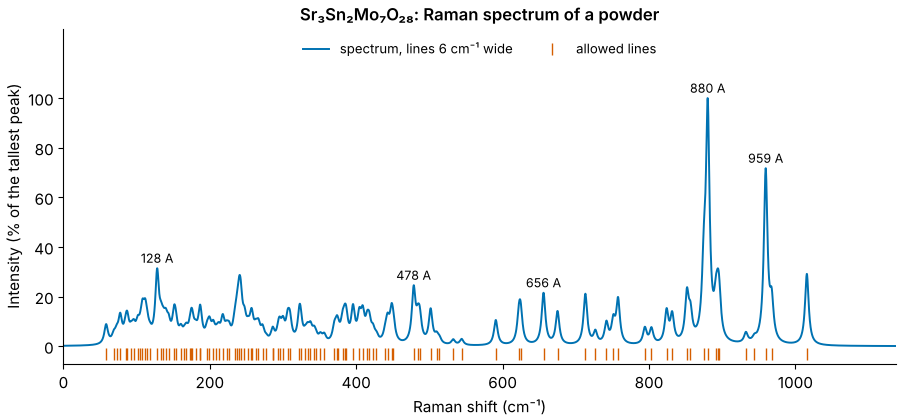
The Stokes Raman spectrum of a powder of ordering F1-2 (P1), for a laser at 532 nm and 300 K, with resonance left out, with an assumed width of 6 cm⁻¹. The ticks mark every real line that symmetry allows.

#### Error bars

The program's estimate of 0.495 Å² is 1% of the largest slope, 35.5 Å². An area goes as a slope's square, so the strongest lines' areas are within about 3%, and weak lines' less well.

The error bars are numerical, and rounded up. They leave out the functional's own error, which is usually the larger, and all effects of temperature.

### The polymorph's average

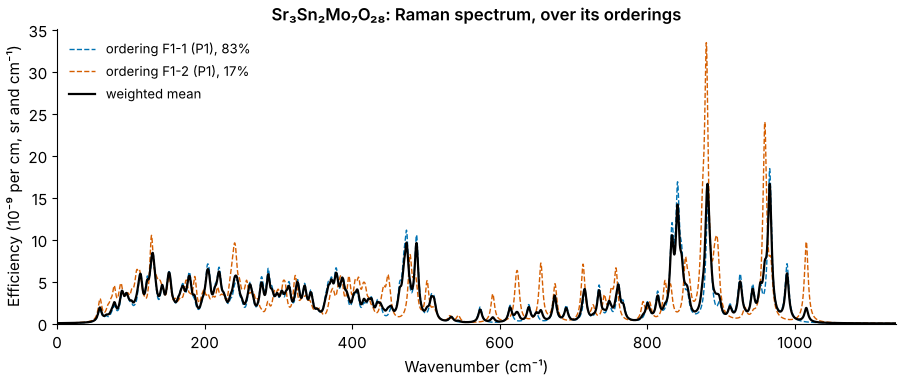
The Raman spectrum of each ordering that was calculated, with the share of the polymorph that it stands for at 300 K, and their mean, weighted by those shares alone. Real disorder would also widen the lines.

```
Our DFT code, r²SCAN, the Raman tensors by third-order perturbation theory: 40 atoms (P1 at rest), 3×4×3 k-points, 500 eV, 13 s on one NVIDIA H100 GPU
Our DFT code, r²SCAN, the Raman tensors by third-order perturbation theory: 40 atoms (P1 at rest), 3×4×3 k-points, 500 eV, 12 s on one NVIDIA H100 GPU
```

### Limits

The polarisability is the static one. Widths are assumed, and overtones and longitudinal lines are left out.

## The vibrations under pressure: polymorph F1 of Sr3Sn2Mo7O28

### Ordering F1-1 (P1)

It stands for 83% of the polymorph at 300 K. Its modes are its own, so what follows isn't averaged with other orderings.

The modes are from r²SCAN+rVV10, in our DFT code.

Pressure shortens bonds and usually raises their frequencies, and a mode that falls instead may point to a coming distortion. The elastic constants and the atoms' shifts under strain, from strained cells, gave the cell and the atoms for a small pressure of each sign. Each of those cells then had its force constants calculated as the relaxed one had, by displacements of 0.015 Å in r²SCAN+rVV10, in our DFT code.

### The squeezed cell

Its vectors, as rows in Å, are:

```
 7.3932  -0.0031   0.0012
-1.3090   7.2908  -0.0008
-0.0116  -3.4974   9.4164
```

It returned this stress in GPa, positive in tension:

```
-1.2575  -0.0032   0.0010
-0.0032  -1.2648   0.0031
 0.0010   0.0031  -1.2655
```

So its pressure is +1.2623 GPa from the relaxed cell's 0.0003, at a volume -1.20% from it. The largest force left on an atom is 6.7 meV/Å. Its displaced cells returned these forces in eV/Å, with the shifts in Å:

```
at rest
O1 -0.00214 0.00093 0.00066
O2 0.00029 -0.00083 -0.00048
O3 0.00083 -0.00183 0.00082
O4 0.00163 -0.00366 -0.00111
O5 0.00117 0.00088 0.00146
O6 -0.00118 -0.00008 -0.00272
O7 0.00234 0.00187 -0.00226
O8 0.00013 0.00077 -0.00055
O9 0.00176 0.00173 -0.00347
O10 0.00100 0.00064 0.00155
O11 -0.00083 -0.00095 -0.00133
O12 0.00001 -0.00218 0.00278
O13 0.00093 -0.00048 -0.00061
O14 0.00108 -0.00158 -0.00030
O15 0.00063 -0.00206 0.00089
O16 0.00242 -0.00047 0.00049
O17 -0.00029 0.00320 0.00048
O18 -0.00247 -0.00138 -0.00069
O19 -0.00127 -0.00022 -0.00112
O20 -0.00329 0.00031 -0.00273
O21 -0.00078 -0.00090 -0.00283
O22 0.00010 -0.00412 0.00201
O23 -0.00012 -0.00087 0.00018
O24 0.00068 0.00090 0.00375
O25 0.00199 -0.00068 -0.00047
O26 0.00116 0.00104 -0.00475
O27 0.00084 0.00056 -0.00258
O28 -0.00015 -0.00077 -0.00130
Sr1 0.00037 -0.00058 -0.00105
Sr2 0.00080 0.00009 0.00186
Sr3 0.00014 -0.00079 0.00178
Mo1 -0.00065 0.00266 0.00108
Mo2 -0.00216 -0.00311 0.00041
Mo3 -0.00115 0.00119 0.00438
Mo4 -0.00249 0.00397 0.00176
Mo5 -0.00159 0.00154 -0.00258
Mo6 0.00112 0.00643 -0.00151
Mo7 0.00122 0.00130 0.00308
Sn1 -0.00083 0.00059 0.00185
Sn2 -0.00126 -0.00308 0.00318

O1 moved by 0.01500 -0.00001 0.00000
O1 -0.49760 0.16645 0.05928
O2 -0.00096 -0.00245 -0.00067
O3 0.00589 -0.00805 0.01696
O4 0.00856 -0.01986 -0.00223
O5 -0.00873 -0.00252 -0.01114
O6 -0.00542 -0.00379 -0.00879
O7 0.00603 0.00283 -0.00409
O8 0.00089 0.00403 -0.00332
O9 0.00030 0.00042 -0.00699
O10 -0.00375 0.00110 -0.00259
O11 -0.00537 -0.00159 -0.00308
O12 0.00904 0.01169 -0.01404
O13 0.00041 -0.00088 -0.00275
O14 -0.00055 -0.00178 -0.00336
O15 -0.01219 -0.04973 0.01505
O16 0.03688 -0.00406 -0.03091
O17 0.00026 0.00193 0.00002
O18 0.00508 0.00068 -0.00142
O19 0.00318 -0.00003 -0.00038
O20 -0.00140 0.00048 0.00020
O21 -0.00075 -0.00242 -0.00751
O22 0.00003 -0.00619 0.00133
O23 0.00066 -0.00015 -0.00009
O24 0.05428 0.02090 0.02957
O25 0.00871 -0.00158 -0.00226
O26 0.00231 0.01339 0.00056
O27 0.00278 -0.00015 -0.00412
O28 -0.00047 -0.00093 -0.00070
Sr1 0.00000 -0.00182 -0.00584
Sr2 0.01269 0.02042 0.00336
Sr3 0.01896 -0.00003 -0.00106
Mo1 -0.00240 -0.00096 0.00751
Mo2 -0.00043 0.00305 0.02455
Mo3 0.00277 0.00424 0.01451
Mo4 -0.00404 0.00651 0.00744
Mo5 0.36256 -0.15909 -0.05893
Mo6 -0.00037 0.01610 -0.00858
Mo7 -0.00408 0.00036 0.00454
Sn1 0.00349 -0.00031 0.00508
Sn2 0.00274 -0.00615 -0.00515

O1 moved by -0.01500 0.00001 0.00000
O1 0.51739 -0.18137 -0.06362
O2 0.00145 0.00080 -0.00036
O3 -0.00433 0.00435 -0.01525
O4 -0.00527 0.01236 -0.00002
O5 0.01144 0.00418 0.01399
O6 0.00312 0.00369 0.00339
O7 -0.00132 0.00098 -0.00057
O8 -0.00062 -0.00253 0.00221
O9 0.00315 0.00302 0.00016
O10 0.00575 0.00018 0.00562
O11 0.00367 -0.00031 0.00038
O12 -0.00888 -0.01605 0.01952
O13 0.00144 -0.00006 0.00152
O14 0.00266 -0.00134 0.00282
O15 0.01420 0.04669 -0.01387
O16 -0.03249 0.00315 0.03245
O17 -0.00084 0.00454 0.00095
O18 -0.00994 -0.00340 0.00005
O19 -0.00570 -0.00039 -0.00185
O20 -0.00520 0.00014 -0.00568
O21 -0.00090 0.00059 0.00173
O22 0.00017 -0.00203 0.00270
O23 -0.00091 -0.00158 0.00045
O24 -0.05359 -0.01967 -0.02284
O25 -0.00475 0.00022 0.00134
O26 -0.00008 -0.01131 -0.00994
O27 -0.00105 0.00127 -0.00114
O28 0.00021 -0.00061 -0.00192
Sr1 0.00067 0.00065 0.00378
Sr2 -0.01105 -0.02093 0.00028
Sr3 -0.01499 -0.00127 0.00416
Mo1 0.00104 0.00612 -0.00508
Mo2 -0.00407 -0.00937 -0.02401
Mo3 -0.00488 -0.00186 -0.00578
Mo4 -0.00099 0.00145 -0.00400
Mo5 -0.39344 0.17908 0.06075
Mo6 0.00272 -0.00324 0.00565
Mo7 0.00648 0.00223 0.00172
Sn1 -0.00513 0.00153 -0.00130
Sn2 -0.00514 0.00009 0.01161

O1 moved by -0.00265 0.01476 0.00000
O1 0.26510 -0.19772 -0.04098
O2 -0.00217 -0.00003 -0.00354
O3 -0.00192 -0.00332 -0.00585
O4 -0.01058 0.01266 0.00020
O5 0.00538 0.00426 0.01745
O6 0.00249 0.00370 0.00283
O7 0.00112 0.00178 -0.00266
O8 0.00004 -0.00395 0.00141
O9 0.00007 0.00155 0.00464
O10 0.00339 0.00140 0.00306
O11 -0.00078 -0.00169 -0.00252
O12 0.01204 -0.00009 -0.00749
O13 0.00108 -0.00044 0.00160
O14 0.00230 -0.00227 0.00033
O15 -0.01714 0.04018 -0.00353
O16 -0.02265 0.00611 0.03046
O17 -0.00039 0.00743 0.00092
O18 -0.00138 -0.00100 -0.00053
O19 -0.00266 0.00016 -0.00139
O20 -0.00449 -0.00016 -0.00526
O21 -0.00182 -0.00038 -0.00148
O22 -0.00019 -0.00156 0.00332
O23 -0.00035 -0.00163 0.00052
O24 -0.00467 -0.02732 -0.01533
O25 -0.00331 0.00046 0.00160
O26 0.00704 0.01050 -0.00839
O27 0.00157 0.00074 -0.00539
O28 0.00001 -0.00091 -0.00197
Sr1 0.00018 -0.00019 0.00099
Sr2 -0.00131 -0.00784 0.00077
Sr3 0.01589 0.00249 0.00227
Mo1 -0.00172 -0.00167 0.00927
Mo2 -0.00326 -0.00956 -0.02148
Mo3 -0.00067 0.00239 -0.00456
Mo4 -0.00341 -0.00951 0.00528
Mo5 -0.23333 0.16760 0.03172
Mo6 0.00471 0.00362 0.00499
Mo7 0.00330 0.00333 0.00358
Sn1 -0.00239 0.00198 0.00292
Sn2 -0.00515 -0.00112 0.00220

O1 moved by 0.00265 -0.01476 0.00000
O1 -0.25608 0.19755 0.04004
O2 0.00282 -0.00161 0.00268
O3 0.00352 -0.00024 0.00736
O4 0.01411 -0.02021 -0.00246
O5 -0.00289 -0.00255 -0.01450
O6 -0.00484 -0.00385 -0.00827
O7 0.00356 0.00193 -0.00184
O8 0.00021 0.00549 -0.00252
O9 0.00349 0.00194 -0.01172
O10 -0.00143 -0.00019 0.00002
O11 -0.00088 -0.00019 -0.00013
O12 -0.01190 -0.00409 0.01291
O13 0.00078 -0.00051 -0.00282
O14 -0.00018 -0.00085 -0.00087
O15 0.01776 -0.04369 0.00523
O16 0.02726 -0.00693 -0.02928
O17 -0.00020 -0.00103 0.00005
O18 -0.00369 -0.00177 -0.00085
O19 0.00013 -0.00059 -0.00087
O20 -0.00209 0.00080 -0.00018
O21 0.00029 -0.00141 -0.00416
O22 0.00040 -0.00668 0.00071
O23 0.00010 -0.00013 -0.00017
O24 0.00638 0.02884 0.02260
O25 0.00727 -0.00183 -0.00254
O26 -0.00471 -0.00852 -0.00099
O27 0.00012 0.00038 0.00024
O28 -0.00032 -0.00064 -0.00064
Sr1 0.00055 -0.00100 -0.00311
Sr2 0.00254 0.00680 0.00284
Sr3 -0.01573 -0.00415 0.00131
Mo1 0.00041 0.00692 -0.00706
Mo2 -0.00111 0.00335 0.02231
Mo3 -0.00164 -0.00012 0.01332
Mo4 -0.00153 0.01773 -0.00184
Mo5 0.21749 -0.16161 -0.03440
Mo6 -0.00252 0.00911 -0.00804
Mo7 -0.00086 -0.00071 0.00258
Sn1 0.00072 -0.00078 0.00076
Sn2 0.00268 -0.00498 0.00430

O1 moved by -0.00002 -0.00522 0.01406
O1 -0.00598 0.03248 -0.05539
O2 0.00079 -0.00129 -0.00027
O3 0.00859 -0.00535 0.01227
O4 0.00309 -0.00401 -0.00315
O5 -0.01101 0.00907 0.00918
O6 -0.00168 -0.00099 -0.00218
O7 0.00185 0.00085 -0.00055
O8 -0.00051 0.00258 -0.00023
O9 0.00128 0.00292 -0.00089
O10 0.00076 -0.00162 0.00056
O11 0.00126 -0.00010 0.00178
O12 -0.01820 -0.01387 0.01838
O13 0.00024 0.00099 0.00134
O14 0.00006 -0.00150 0.00383
O15 0.01916 -0.00970 -0.00699
O16 0.01262 -0.00439 -0.01372
O17 -0.00045 0.00059 -0.00015
O18 -0.00368 -0.00175 -0.00097
O19 -0.00117 -0.00096 -0.00117
O20 -0.00306 0.00073 0.00109
O21 -0.00075 -0.00029 -0.00102
O22 -0.00067 -0.00613 0.00506
O23 -0.00012 -0.00004 0.00043
O24 0.01712 0.00084 -0.00075
O25 0.00203 -0.00072 -0.00171
O26 0.00241 0.00160 -0.00750
O27 -0.00092 0.00062 0.00188
O28 0.00049 -0.00053 -0.00046
Sr1 -0.00074 -0.00088 -0.00388
Sr2 -0.00045 -0.00104 0.00685
Sr3 -0.00752 -0.00136 0.00398
Mo1 0.00061 0.00860 -0.01035
Mo2 0.00515 -0.00051 0.00944
Mo3 0.00186 -0.00111 -0.00296
Mo4 -0.00136 0.00684 0.00516
Mo5 -0.01669 -0.01758 0.04291
Mo6 -0.00088 0.01272 -0.00640
Mo7 0.00070 -0.00013 -0.00045
Sn1 -0.00037 0.00169 -0.00278
Sn2 -0.00387 -0.00727 -0.00023

O1 moved by 0.00002 0.00522 -0.01406
O1 -0.00129 -0.02876 0.05631
O2 -0.00023 -0.00038 -0.00072
O3 -0.00669 0.00164 -0.01031
O4 0.00013 -0.00327 0.00092
O5 0.01309 -0.00715 -0.00623
O6 -0.00073 0.00079 -0.00332
O7 0.00284 0.00287 -0.00394
O8 0.00076 -0.00102 -0.00090
O9 0.00223 0.00050 -0.00612
O10 0.00122 0.00294 0.00259
O11 -0.00291 -0.00177 -0.00442
O12 0.01784 0.00936 -0.01269
O13 0.00161 -0.00195 -0.00258
O14 0.00210 -0.00168 -0.00450
O15 -0.01807 0.00555 0.00900
O16 -0.00752 0.00343 0.01423
O17 -0.00013 0.00578 0.00108
O18 -0.00125 -0.00100 -0.00041
O19 -0.00137 0.00052 -0.00109
O20 -0.00351 -0.00010 -0.00650
O21 -0.00078 -0.00151 -0.00465
O22 0.00087 -0.00213 -0.00105
O23 -0.00013 -0.00169 -0.00007
O24 -0.01572 0.00100 0.00851
O25 0.00197 -0.00065 0.00074
O26 -0.00011 0.00045 -0.00199
O27 0.00260 0.00051 -0.00700
O28 -0.00080 -0.00100 -0.00214
Sr1 0.00149 -0.00028 0.00175
Sr2 0.00207 0.00127 -0.00315
Sr3 0.00737 -0.00029 -0.00035
Mo1 -0.00191 -0.00327 0.01248
Mo2 -0.00934 -0.00562 -0.00837
Mo3 -0.00416 0.00354 0.01179
Mo4 -0.00361 0.00109 -0.00168
Mo5 0.01711 0.01881 -0.04829
Mo6 0.00313 0.00020 0.00340
Mo7 0.00172 0.00271 0.00657
Sn1 -0.00129 -0.00055 0.00646
Sn2 0.00137 0.00110 0.00662

O2 moved by 0.01500 -0.00001 0.00000
O1 -0.00333 -0.00181 0.00018
O2 -0.30351 -0.16672 -0.22614
O3 -0.01103 0.02307 -0.00691
O4 -0.00028 -0.00094 -0.01054
O5 -0.00032 0.00233 -0.00128
O6 -0.00156 0.00063 -0.00312
O7 0.00407 0.00154 -0.00028
O8 0.00274 0.00263 -0.00171
O9 -0.00187 -0.00087 0.00213
O10 0.00140 0.00213 0.00762
O11 0.00036 -0.01240 -0.02346
O12 0.00969 -0.00448 -0.00034
O13 -0.00150 0.00078 0.00090
O14 -0.00053 -0.00264 -0.00032
O15 0.00080 0.00301 0.00155
O16 0.00379 -0.00065 -0.00207
O17 0.02704 0.00461 -0.01112
O18 0.00153 -0.00032 -0.00129
O19 0.05130 0.00508 0.00468
O20 -0.00172 0.01107 0.03897
O21 -0.00126 -0.00119 -0.00225
O22 -0.00462 -0.01558 0.01087
O23 0.00189 0.00036 0.00170
O24 0.00226 0.00030 0.00509
O25 0.00709 0.00076 -0.00111
O26 0.00176 0.00166 -0.00867
O27 0.00649 -0.00054 -0.00567
O28 0.00492 -0.00121 -0.00219
Sr1 -0.00038 -0.00076 -0.00223
Sr2 0.00735 -0.00206 0.00954
Sr3 0.00001 -0.00041 0.00354
Mo1 -0.03032 0.00800 0.01136
Mo2 -0.00731 -0.00846 0.00541
Mo3 0.00435 0.00347 0.00021
Mo4 0.00224 -0.00054 0.00029
Mo5 -0.00410 0.00129 -0.00097
Mo6 0.23266 0.15873 0.20079
Mo7 -0.01650 0.00110 0.00009
Sn1 0.01184 0.00113 0.00079
Sn2 0.00455 -0.01206 0.00597

O2 moved by -0.01500 0.00001 0.00000
O1 -0.00092 0.00369 0.00114
O2 0.29980 0.15671 0.21445
O3 0.01253 -0.02675 0.00825
O4 0.00349 -0.00621 0.00835
O5 0.00272 -0.00054 0.00420
O6 -0.00076 -0.00077 -0.00230
O7 0.00062 0.00218 -0.00421
O8 -0.00249 -0.00102 0.00060
O9 0.00544 0.00437 -0.00914
O10 0.00062 -0.00081 -0.00440
O11 -0.00167 0.01064 0.02116
O12 -0.00991 0.00030 0.00583
O13 0.00336 -0.00167 -0.00213
O14 0.00271 -0.00055 -0.00027
O15 0.00047 -0.00714 0.00023
O16 0.00105 -0.00028 0.00305
O17 -0.02857 0.00133 0.01239
O18 -0.00655 -0.00246 -0.00010
O19 -0.05267 -0.00513 -0.00645
O20 -0.00467 -0.01038 -0.04384
O21 -0.00029 -0.00060 -0.00343
O22 0.00465 0.00747 -0.00722
O23 -0.00215 -0.00207 -0.00133
O24 -0.00090 0.00152 0.00241
O25 -0.00322 -0.00214 0.00017
O26 0.00058 0.00045 -0.00082
O27 -0.00481 0.00168 0.00056
O28 -0.00520 -0.00031 -0.00040
Sr1 0.00112 -0.00039 0.00013
Sr2 -0.00604 0.00234 -0.00650
Sr3 0.00030 -0.00114 -0.00002
Mo1 0.02890 -0.00284 -0.00959
Mo2 0.00300 0.00223 -0.00460
Mo3 -0.00677 -0.00117 0.00870
Mo4 -0.00702 0.00827 0.00297
Mo5 0.00088 0.00171 -0.00420
Mo6 -0.22592 -0.13775 -0.19301
Mo7 0.01887 0.00146 0.00602
Sn1 -0.01352 0.00004 0.00285
Sn2 -0.00705 0.00576 0.00048

O2 moved by -0.00265 0.01476 0.00000
O1 -0.00352 0.00192 0.00045
O2 -0.10710 -0.16508 -0.13928
O3 0.00935 0.03117 0.01218
O4 -0.00099 -0.00939 0.00071
O5 0.00239 0.00675 0.00074
O6 0.00000 0.00062 -0.00231
O7 0.00239 0.00106 -0.00090
O8 0.00096 0.00227 -0.00142
O9 0.00311 0.00333 -0.00414
O10 0.00124 0.00179 0.00576
O11 -0.01150 0.00277 0.01249
O12 -0.00166 0.00006 0.00213
O13 -0.00032 0.00344 -0.00006
O14 0.00175 -0.00448 -0.00010
O15 0.00231 0.00388 0.00269
O16 0.00337 0.00004 -0.00068
O17 0.00574 -0.00218 -0.00240
O18 -0.00374 -0.00176 -0.00056
O19 0.01081 -0.01232 -0.01807
O20 -0.00700 0.00990 0.01810
O21 -0.00072 -0.00093 -0.00359
O22 -0.00911 0.00358 -0.02678
O23 0.00070 0.00043 0.00090
O24 0.00170 0.00189 0.00464
O25 0.00471 0.00119 -0.00031
O26 -0.00745 0.00805 -0.00072
O27 0.00150 0.00022 -0.00158
O28 0.00095 -0.00044 -0.00064
Sr1 0.00048 -0.00047 -0.00182
Sr2 -0.00953 0.00259 -0.01069
Sr3 -0.00015 -0.00141 0.00397
Mo1 -0.00306 0.00726 0.00440
Mo2 -0.00876 -0.00555 0.00279
Mo3 -0.00592 -0.00321 0.00927
Mo4 0.00739 0.00383 -0.00875
Mo5 -0.00299 -0.00662 -0.00272
Mo6 0.11567 0.13794 0.14297
Mo7 -0.00445 0.00097 0.00052
Sn1 0.00343 -0.00013 -0.00388
Sn2 0.00802 -0.02296 0.00666

O2 moved by 0.00265 -0.01476 0.00000
O1 -0.00075 -0.00007 0.00086
O2 0.10456 0.16480 0.13481
O3 -0.00736 -0.03407 -0.01025
O4 0.00420 0.00214 -0.00288
O5 -0.00010 -0.00518 0.00218
O6 -0.00235 -0.00076 -0.00311
O7 0.00227 0.00268 -0.00366
O8 -0.00072 -0.00080 0.00034
O9 0.00039 0.00010 -0.00279
O10 0.00075 -0.00053 -0.00272
O11 0.00979 -0.00472 -0.01493
O12 0.00158 -0.00443 0.00347
O13 0.00218 -0.00441 -0.00114
O14 0.00042 0.00137 -0.00050
O15 -0.00109 -0.00805 -0.00095
O16 0.00147 -0.00098 0.00166
O17 -0.00613 0.00862 0.00328
O18 -0.00118 -0.00099 -0.00083
O19 -0.01351 0.01192 0.01563
O20 0.00045 -0.00926 -0.02398
O21 -0.00083 -0.00087 -0.00207
O22 0.00935 -0.01171 0.03113
O23 -0.00095 -0.00220 -0.00055
O24 -0.00036 -0.00011 0.00284
O25 -0.00070 -0.00251 -0.00062
O26 0.01006 -0.00619 -0.00892
O27 0.00016 0.00091 -0.00358
O28 -0.00128 -0.00109 -0.00197
Sr1 0.00026 -0.00070 -0.00027
Sr2 0.01121 -0.00257 0.01445
Sr3 0.00042 -0.00015 -0.00040
Mo1 0.00174 -0.00181 -0.00226
Mo2 0.00449 -0.00066 -0.00202
Mo3 0.00363 0.00559 -0.00050
Mo4 -0.01251 0.00407 0.01254
Mo5 -0.00015 0.00979 -0.00236
Mo6 -0.11069 -0.12701 -0.14274
Mo7 0.00703 0.00167 0.00566
Sn1 -0.00518 0.00135 0.00763
Sn2 -0.01057 0.01686 -0.00047

O2 moved by -0.00002 -0.00522 0.01406
O1 -0.00173 -0.00219 -0.00013
O2 -0.15150 -0.10252 -0.27722
O3 -0.00884 0.00785 -0.01589
O4 -0.02317 -0.00149 0.02980
O5 0.00018 -0.00048 -0.00288
O6 -0.00297 -0.00084 -0.00344
O7 0.00256 0.00137 0.00007
O8 0.00067 0.00249 -0.00096
O9 -0.00363 -0.00310 0.00450
O10 0.00305 0.00367 0.00958
O11 -0.01492 0.00779 0.00636
O12 0.00635 -0.00182 -0.00407
O13 -0.00012 -0.00168 0.00146
O14 -0.00002 -0.00154 0.00113
O15 0.00178 0.00591 0.00131
O16 0.00327 -0.00112 -0.00424
O17 -0.00089 0.00244 -0.00269
O18 -0.00038 -0.00025 -0.00175
O19 0.01796 -0.00747 -0.01643
O20 -0.00309 0.00088 0.01341
O21 0.00000 -0.00148 0.00100
O22 0.01335 -0.03185 0.04043
O23 -0.00003 0.00017 0.00148
O24 0.00199 0.00010 0.00479
O25 0.00480 -0.00098 -0.00155
O26 -0.00078 0.00848 -0.01348
O27 0.00224 0.00065 -0.00309
O28 0.00025 -0.00072 -0.00005
Sr1 -0.00042 -0.00012 -0.00369
Sr2 0.01407 -0.00204 0.02122
Sr3 0.00161 0.00103 0.00175
Mo1 -0.01260 0.00392 0.01323
Mo2 -0.00335 -0.00352 0.00646
Mo3 0.00888 0.00911 -0.01074
Mo4 0.00739 -0.01268 0.00141
Mo5 -0.00585 -0.00095 0.00352
Mo6 0.14688 0.12731 0.19537
Mo7 -0.00345 -0.00039 -0.00155
Sn1 0.00160 -0.00078 -0.00619
Sn2 -0.00114 -0.00316 0.01175

O2 moved by 0.00002 0.00522 -0.01406
O1 -0.00258 0.00413 0.00143
O2 0.14817 0.09547 0.27605
O3 0.01028 -0.01147 0.01737
O4 0.02701 -0.00561 -0.03284
O5 0.00216 0.00225 0.00582
O6 0.00062 0.00070 -0.00200
O7 0.00210 0.00237 -0.00462
O8 -0.00042 -0.00099 -0.00014
O9 0.00719 0.00657 -0.01153
O10 -0.00108 -0.00243 -0.00659
O11 0.01308 -0.00948 -0.00897
O12 -0.00636 -0.00258 0.00973
O13 0.00199 0.00067 -0.00267
O14 0.00216 -0.00154 -0.00174
O15 -0.00052 -0.01009 0.00048
O16 0.00157 0.00019 0.00526
O17 0.00045 0.00396 0.00355
O18 -0.00466 -0.00255 0.00041
O19 -0.02069 0.00678 0.01401
O20 -0.00329 -0.00044 -0.01952
O21 -0.00154 -0.00031 -0.00664
O22 -0.01262 0.02303 -0.03553
O23 -0.00023 -0.00195 -0.00113
O24 -0.00065 0.00172 0.00271
O25 -0.00081 -0.00038 0.00060
O26 0.00309 -0.00649 0.00413
O27 -0.00057 0.00048 -0.00211
O28 -0.00058 -0.00083 -0.00258
Sr1 0.00116 -0.00106 0.00164
Sr2 -0.01377 0.00235 -0.01909
Sr3 -0.00136 -0.00262 0.00182
Mo1 0.01123 0.00161 -0.01111
Mo2 -0.00097 -0.00274 -0.00567
Mo3 -0.01115 -0.00675 0.01951
Mo4 -0.01229 0.02066 0.00203
Mo5 0.00275 0.00400 -0.00876
Mo6 -0.14019 -0.10862 -0.19565
Mo7 0.00601 0.00307 0.00776
Sn1 -0.00338 0.00200 0.00999
Sn2 -0.00132 -0.00308 -0.00539

O3 moved by 0.01500 -0.00001 0.00000
O1 0.00296 -0.00091 0.00808
O2 -0.01144 0.00563 -0.00831
O3 -0.09605 0.06028 -0.00232
O4 0.00243 -0.00554 -0.00242
O5 0.01880 -0.00715 0.00343
O6 -0.00007 0.00035 -0.00254
O7 0.00309 0.00208 -0.00234
O8 0.00456 0.00303 -0.00010
O9 0.00148 0.00069 -0.00336
O10 0.00058 0.00075 0.00142
O11 0.01802 0.01317 -0.00912
O12 0.00097 -0.00169 0.00317
O13 0.00332 -0.00579 -0.00838
O14 0.00034 -0.00241 -0.00008
O15 0.00073 -0.00370 0.00153
O16 0.01192 0.00281 -0.00074
O17 0.00073 0.00423 0.00129
O18 -0.00234 -0.00142 -0.00081
O19 0.00903 -0.02383 0.00436
O20 -0.00722 -0.00150 0.00845
O21 -0.00120 -0.00175 -0.00337
O22 -0.00125 -0.01505 0.00763
O23 0.00035 -0.00076 0.00069
O24 0.00338 0.00263 0.00502
O25 0.00744 0.00557 0.00327
O26 -0.00083 -0.00146 -0.00227
O27 0.00404 0.00039 -0.00448
O28 0.00190 -0.00083 -0.00141
Sr1 0.00008 -0.00104 -0.00170
Sr2 0.00143 -0.00068 0.00197
Sr3 0.00212 -0.00117 0.00417
Mo1 -0.01864 -0.00149 -0.00515
Mo2 -0.01871 -0.00670 0.00411
Mo3 0.00041 0.00767 0.00157
Mo4 -0.00295 0.00716 0.00244
Mo5 -0.01104 0.00151 -0.00898
Mo6 0.05316 -0.01243 0.00241
Mo7 -0.00387 0.00254 0.00131
Sn1 0.00258 -0.00246 0.00587
Sn2 0.01978 -0.02072 -0.00430

O3 moved by -0.01500 0.00001 0.00000
O1 -0.00726 0.00279 -0.00686
O2 0.01213 -0.00708 0.00741
O3 0.09819 -0.06580 0.00397
O4 0.00083 -0.00179 0.00021
O5 -0.01683 0.00919 -0.00057
O6 -0.00225 -0.00047 -0.00285
O7 0.00159 0.00166 -0.00221
O8 -0.00422 -0.00155 -0.00092
O9 0.00205 0.00278 -0.00358
O10 0.00142 0.00053 0.00168
O11 -0.01989 -0.01534 0.00665
O12 -0.00095 -0.00269 0.00238
O13 -0.00149 0.00489 0.00733
O14 0.00183 -0.00073 -0.00052
O15 0.00054 -0.00037 0.00024
O16 -0.00693 -0.00368 0.00165
O17 -0.00131 0.00218 -0.00035
O18 -0.00260 -0.00133 -0.00057
O19 -0.01167 0.02297 -0.00651
O20 0.00055 0.00216 -0.01413
O21 -0.00037 -0.00005 -0.00230
O22 0.00152 0.00692 -0.00374
O23 -0.00061 -0.00100 -0.00033
O24 -0.00203 -0.00086 0.00246
O25 -0.00350 -0.00676 -0.00411
O26 0.00314 0.00355 -0.00724
O27 -0.00241 0.00074 -0.00065
O28 -0.00221 -0.00071 -0.00119
Sr1 0.00066 -0.00013 -0.00040
Sr2 0.00014 0.00087 0.00172
Sr3 -0.00183 -0.00038 -0.00063
Mo1 0.01743 0.00690 0.00737
Mo2 0.01443 0.00037 -0.00343
Mo3 -0.00274 -0.00538 0.00725
Mo4 -0.00201 0.00075 0.00103
Mo5 0.00785 0.00161 0.00389
Mo6 -0.05140 0.02656 -0.00567
Mo7 0.00643 0.00008 0.00484
Sn1 -0.00432 0.00368 -0.00216
Sn2 -0.02191 0.01493 0.01084

O3 moved by -0.00265 0.01476 0.00000
O1 -0.00904 -0.00145 -0.00525
O2 0.02645 0.03468 0.02441
O3 0.08032 -0.40802 0.03779
O4 -0.00347 0.00166 0.00418
O5 -0.02377 0.01089 -0.00277
O6 0.00623 0.00586 0.00462
O7 0.00164 0.00266 -0.00563
O8 0.00028 -0.01373 0.00380
O9 0.00409 0.00571 -0.00332
O10 0.00018 -0.00127 -0.00344
O11 0.01118 -0.00501 -0.00973
O12 -0.00352 -0.00878 0.00689
O13 -0.00723 0.00873 0.01937
O14 0.00185 0.00333 -0.00295
O15 0.00099 0.00282 -0.00104
O16 0.00354 -0.00085 -0.00285
O17 -0.00209 0.01034 -0.00096
O18 0.00220 0.00080 0.00040
O19 -0.05739 0.02319 0.00275
O20 -0.00789 -0.00878 -0.03352
O21 -0.00190 0.00018 -0.00579
O22 0.00547 0.04429 -0.02549
O23 -0.00085 -0.00485 -0.00034
O24 -0.00195 -0.00354 0.00106
O25 0.03683 0.01983 0.00945
O26 0.00056 0.03456 -0.02828
O27 -0.00055 -0.00070 -0.00832
O28 -0.00370 -0.00213 -0.00154
Sr1 0.00143 -0.00252 -0.00188
Sr2 -0.00329 0.00080 -0.00610
Sr3 -0.00440 0.00538 0.01212
Mo1 0.01692 0.01161 0.01157
Mo2 -0.02013 -0.00216 -0.00797
Mo3 -0.01039 -0.02188 0.01767
Mo4 -0.00056 -0.01519 0.00454
Mo5 0.00586 0.00996 0.00971
Mo6 -0.03299 0.21789 -0.03564
Mo7 0.01288 0.00970 0.00673
Sn1 -0.00673 0.01285 0.00653
Sn2 -0.01704 0.02317 0.00922

O3 moved by 0.00265 -0.01476 0.00000
O1 0.00498 0.00318 0.00670
O2 -0.02679 -0.03712 -0.02622
O3 -0.07791 0.41787 -0.04693
O4 0.00668 -0.00881 -0.00639
O5 0.02571 -0.00916 0.00554
O6 -0.00859 -0.00602 -0.01004
O7 0.00301 0.00104 0.00113
O8 -0.00013 0.01519 -0.00489
O9 -0.00061 -0.00230 -0.00363
O10 0.00178 0.00251 0.00647
O11 -0.01247 0.00349 0.00708
O12 0.00364 0.00449 -0.00134
O13 0.00905 -0.00995 -0.02038
O14 0.00028 -0.00644 0.00236
O15 0.00024 -0.00702 0.00283
O16 0.00121 -0.00019 0.00373
O17 0.00155 -0.00398 0.00195
O18 -0.00710 -0.00356 -0.00180
O19 0.05662 -0.02391 -0.00526
O20 0.00133 0.00987 0.02801
O21 0.00039 -0.00197 0.00019
O22 -0.00534 -0.05362 0.03003
O23 0.00060 0.00310 0.00068
O24 0.00330 0.00535 0.00645
O25 -0.03232 -0.02103 -0.01017
O26 0.00182 -0.03205 0.01826
O27 0.00228 0.00185 0.00324
O28 0.00336 0.00060 -0.00108
Sr1 -0.00069 0.00135 -0.00023
Sr2 0.00491 -0.00069 0.00989
Sr3 0.00477 -0.00680 -0.00889
Mo1 -0.01888 -0.00657 -0.00980
Mo2 0.01593 -0.00377 0.00889
Mo3 0.00820 0.02440 -0.00913
Mo4 -0.00437 0.02307 -0.00081
Mo5 -0.00916 -0.00672 -0.01484
Mo6 0.03756 -0.22807 0.04106
Mo7 -0.01034 -0.00709 -0.00052
Sn1 0.00500 -0.01169 -0.00261
Sn2 0.01047 -0.01880 0.00048

O3 moved by -0.00002 -0.00522 0.01406
O1 0.01494 -0.00169 0.01214
O2 -0.01557 -0.00437 -0.02226
O3 -0.02453 0.18426 -0.12620
O4 0.00376 -0.00259 -0.00280
O5 0.01202 -0.00376 -0.00098
O6 -0.00487 -0.00334 -0.00697
O7 0.00253 -0.00054 0.00395
O8 0.00060 0.00839 -0.00354
O9 0.00019 0.00053 -0.00205
O10 0.00291 0.00312 0.01020
O11 -0.02120 -0.00861 0.00343
O12 0.00232 0.00312 -0.00329
O13 -0.00115 0.00433 -0.00095
O14 -0.00004 -0.00425 0.00148
O15 0.00044 -0.00597 0.00214
O16 -0.00165 -0.00358 -0.00407
O17 0.00067 -0.00103 -0.00011
O18 -0.00625 -0.00279 -0.00095
O19 0.02348 -0.00212 -0.01099
O20 0.00624 -0.00999 0.03799
O21 0.00104 -0.00039 0.00127
O22 -0.00139 -0.02016 0.00996
O23 0.00105 0.00189 0.00159
O24 0.00217 0.00432 0.00670
O25 -0.00383 -0.00443 -0.00622
O26 0.00250 -0.02372 0.00934
O27 0.00165 0.00085 -0.00091
O28 0.00207 -0.00037 -0.00059
Sr1 -0.00021 0.00011 -0.00272
Sr2 0.00149 -0.00117 0.00498
Sr3 0.00631 -0.00212 -0.01049
Mo1 -0.00178 -0.00070 0.00480
Mo2 0.00324 0.00049 0.01505
Mo3 0.00268 0.00588 -0.00178
Mo4 -0.00179 0.01209 -0.00474
Mo5 -0.01374 0.00094 -0.00446
Mo6 0.02125 -0.14242 0.07669
Mo7 -0.01229 -0.00338 -0.00367
Sn1 0.00743 -0.00267 -0.00955
Sn2 -0.01268 0.02586 0.02858

O3 moved by 0.00002 0.00522 -0.01406
O1 -0.01956 0.00360 -0.01109
O2 0.01596 0.00303 0.02093
O3 0.02488 -0.17920 0.12745
O4 -0.00051 -0.00476 0.00056
O5 -0.00961 0.00550 0.00401
O6 0.00251 0.00318 0.00152
O7 0.00221 0.00431 -0.00849
O8 -0.00038 -0.00684 0.00241
O9 0.00333 0.00292 -0.00491
O10 -0.00094 -0.00185 -0.00715
O11 0.01942 0.00669 -0.00609
O12 -0.00228 -0.00747 0.00888
O13 0.00301 -0.00525 -0.00035
O14 0.00218 0.00108 -0.00209
O15 0.00082 0.00187 -0.00034
O16 0.00656 0.00269 0.00518
O17 -0.00126 0.00741 0.00108
O18 0.00135 0.00004 -0.00043
O19 -0.02586 0.00198 0.00852
O20 -0.01250 0.01029 -0.04245
O21 -0.00263 -0.00143 -0.00699
O22 0.00160 0.01186 -0.00589
O23 -0.00130 -0.00360 -0.00123
O24 -0.00078 -0.00255 0.00079
O25 0.00763 0.00297 0.00525
O26 -0.00020 0.02609 -0.01894
O27 0.00006 0.00027 -0.00430
O28 -0.00232 -0.00117 -0.00203
Sr1 0.00094 -0.00126 0.00068
Sr2 0.00010 0.00135 -0.00127
Sr3 -0.00590 0.00065 0.01357
Mo1 0.00040 0.00600 -0.00270
Mo2 -0.00743 -0.00671 -0.01436
Mo3 -0.00496 -0.00342 0.01067
Mo4 -0.00319 -0.00415 0.00828
Mo5 0.01063 0.00208 -0.00089
Mo6 -0.01783 0.14627 -0.07852
Mo7 0.01455 0.00589 0.00989
Sn1 -0.00903 0.00378 0.01340
Sn2 0.01032 -0.03213 -0.02253

O4 moved by 0.01500 -0.00001 0.00000
O1 0.00475 -0.01029 -0.00194
O2 -0.00153 -0.00383 -0.02834
O3 0.00163 -0.00685 0.00122
O4 -0.22512 0.23144 0.01620
O5 -0.00137 -0.00032 0.00034
O6 -0.00030 0.00046 -0.00146
O7 0.00318 0.00128 -0.00393
O8 0.00042 0.00053 -0.00097
O9 0.00113 -0.00298 0.00658
O10 -0.01805 -0.00603 -0.02920
O11 -0.00046 -0.00154 -0.00229
O12 0.00163 -0.00168 -0.00029
O13 0.00045 0.00129 -0.00137
O14 0.00187 -0.00629 -0.00134
O15 0.00257 0.00426 0.00028
O16 0.00465 -0.00162 -0.00099
O17 0.00012 0.00409 0.00044
O18 0.03647 -0.01904 -0.00142
O19 -0.00593 0.00284 0.00720
O20 -0.00415 -0.00165 -0.00748
O21 -0.00268 0.00004 -0.00371
O22 -0.00193 -0.00271 0.00429
O23 0.00071 -0.00166 -0.00102
O24 0.00322 0.00220 0.00537
O25 0.00463 -0.00131 0.00053
O26 -0.00827 -0.01844 0.03070
O27 0.00188 0.00004 -0.00403
O28 -0.00079 -0.00078 -0.00161
Sr1 -0.00054 -0.00132 -0.00119
Sr2 0.00333 -0.00154 0.00133
Sr3 0.00604 0.02140 0.00314
Mo1 -0.00241 0.00082 0.00350
Mo2 -0.00439 -0.00340 0.00045
Mo3 0.00315 0.00661 -0.00253
Mo4 0.18172 -0.20819 -0.00475
Mo5 -0.00784 0.00208 0.00198
Mo6 0.01674 0.01378 0.00591
Mo7 -0.00025 0.00290 0.00611
Sn1 0.00338 0.00278 0.01235
Sn2 0.00234 0.00267 -0.00808

O4 moved by -0.01500 0.00001 0.00000
O1 -0.00908 0.01232 0.00329
O2 0.00224 0.00212 0.02739
O3 0.00003 0.00317 0.00039
O4 0.22895 -0.22913 -0.01864
O5 0.00373 0.00209 0.00258
O6 -0.00206 -0.00061 -0.00397
O7 0.00149 0.00244 -0.00060
O8 -0.00017 0.00100 -0.00013
O9 0.00241 0.00651 -0.01371
O10 0.01989 0.00743 0.03216
O11 -0.00118 -0.00035 -0.00037
O12 -0.00164 -0.00269 0.00592
O13 0.00141 -0.00225 0.00015
O14 0.00029 0.00314 0.00074
O15 -0.00131 -0.00848 0.00151
O16 0.00017 0.00067 0.00197
O17 -0.00071 0.00232 0.00053
O18 -0.04109 0.01540 -0.00003
O19 0.00340 -0.00330 -0.00952
O20 -0.00241 0.00229 0.00203
O21 0.00119 -0.00189 -0.00181
O22 0.00214 -0.00550 -0.00028
O23 -0.00097 -0.00007 0.00139
O24 -0.00193 -0.00042 0.00211
O25 -0.00066 -0.00005 -0.00147
O26 0.01057 0.02046 -0.04000
O27 -0.00021 0.00109 -0.00112
O28 0.00049 -0.00076 -0.00100
Sr1 0.00129 0.00016 -0.00091
Sr2 -0.00369 0.00149 0.00249
Sr3 -0.00594 -0.02277 0.00042
Mo1 0.00116 0.00453 -0.00139
Mo2 0.00008 -0.00281 0.00036
Mo3 -0.00562 -0.00427 0.01128
Mo4 -0.18524 0.20735 0.00833
Mo5 0.00473 0.00103 -0.00717
Mo6 -0.01454 -0.00089 -0.00873
Mo7 0.00272 -0.00030 0.00005
Sn1 -0.00507 -0.00160 -0.00871
Sn2 -0.00485 -0.00884 0.01447

O4 moved by -0.00265 0.01476 0.00000
O1 -0.01934 0.01661 0.00580
O2 0.00322 -0.00567 0.00432
O3 -0.00115 0.00386 0.00375
O4 0.25663 -0.52486 -0.01104
O5 0.00615 0.00287 0.00204
O6 -0.00234 -0.00058 -0.00466
O7 0.00232 0.00528 -0.00415
O8 0.00017 0.00068 0.00007
O9 0.00047 0.00308 -0.00815
O10 0.01607 0.02602 0.05336
O11 -0.00151 -0.00044 -0.00043
O12 -0.00054 -0.00304 0.00412
O13 0.00148 -0.00429 0.00062
O14 -0.00103 0.00767 0.00139
O15 0.00461 0.00725 -0.00187
O16 0.00417 0.00328 0.00648
O17 -0.00064 0.00181 -0.00082
O18 -0.06167 -0.03249 0.00023
O19 0.00156 -0.00357 0.00173
O20 -0.00332 0.00243 0.00329
O21 -0.00703 0.00246 -0.01956
O22 0.00264 -0.00567 -0.00255
O23 -0.00156 0.00023 0.00243
O24 0.00469 0.00117 0.00380
O25 -0.00156 0.00039 -0.00174
O26 0.00970 0.03678 -0.05525
O27 0.00026 0.00174 -0.00060
O28 0.00299 -0.00045 0.00025
Sr1 -0.00036 0.00022 0.00029
Sr2 0.02336 0.01039 0.00171
Sr3 0.00378 0.01168 -0.00050
Mo1 -0.00165 0.00519 -0.00063
Mo2 -0.00117 -0.00400 -0.00140
Mo3 0.00691 -0.00261 0.01646
Mo4 -0.23715 0.46412 0.02236
Mo5 0.00353 -0.01340 -0.00772
Mo6 -0.00162 0.00452 -0.01490
Mo7 0.00261 -0.00321 -0.00068
Sn1 -0.00833 -0.00334 -0.01922
Sn2 -0.00538 -0.01210 0.02139

O4 moved by 0.00265 -0.01476 0.00000
O1 0.01481 -0.01457 -0.00441
O2 -0.00263 0.00388 -0.00593
O3 0.00281 -0.00771 -0.00202
O4 -0.27697 0.54939 0.00953
O5 -0.00383 -0.00112 0.00089
O6 0.00002 0.00045 -0.00073
O7 0.00241 -0.00150 -0.00050
O8 0.00008 0.00081 -0.00117
O9 0.00306 0.00026 0.00134
O10 -0.01450 -0.02502 -0.05139
O11 -0.00011 -0.00148 -0.00226
O12 0.00058 -0.00135 0.00143
O13 0.00037 0.00336 -0.00184
O14 0.00321 -0.01091 -0.00200
O15 -0.00329 -0.01115 0.00361
O16 0.00077 -0.00421 -0.00537
O17 0.00006 0.00463 0.00178
O18 0.05825 0.03112 -0.00168
O19 -0.00417 0.00313 -0.00415
O20 -0.00330 -0.00186 -0.00890
O21 0.00553 -0.00435 0.01389
O22 -0.00245 -0.00249 0.00658
O23 0.00129 -0.00196 -0.00208
O24 -0.00326 0.00066 0.00370
O25 0.00555 -0.00175 0.00083
O26 -0.00760 -0.03523 0.04669
O27 0.00143 -0.00062 -0.00461
O28 -0.00330 -0.00108 -0.00286
Sr1 0.00111 -0.00139 -0.00238
Sr2 -0.02225 -0.01013 0.00202
Sr3 -0.00286 -0.01051 0.00416
Mo1 0.00041 0.00014 0.00284
Mo2 -0.00320 -0.00225 0.00210
Mo3 -0.00927 0.00512 -0.00789
Mo4 0.25442 -0.49168 -0.01877
Mo5 -0.00671 0.01635 0.00256
Mo6 0.00407 0.00867 0.01220
Mo7 -0.00016 0.00580 0.00695
Sn1 0.00670 0.00451 0.02310
Sn2 0.00292 0.00602 -0.01526

O4 moved by -0.00002 -0.00522 0.01406
O1 0.00243 -0.00280 -0.00260
O2 -0.00977 0.00108 0.03119
O3 0.00024 0.00126 -0.00013
O4 -0.06182 0.16446 -0.07154
O5 0.00024 0.00064 0.00089
O6 0.00010 0.00052 -0.00019
O7 0.00201 0.00043 -0.00105
O8 0.00027 0.00215 -0.00052
O9 0.00378 -0.00068 0.00115
O10 -0.01504 0.00941 -0.02190
O11 -0.00159 -0.00026 0.00051
O12 0.00060 -0.00130 0.00184
O13 0.00016 0.00215 0.00077
O14 0.00296 -0.00731 -0.00029
O15 -0.00070 -0.00499 0.00134
O16 0.00158 -0.00143 -0.00170
O17 0.00011 0.00279 0.00095
O18 0.01426 0.01348 -0.00409
O19 0.00074 0.00073 0.00598
O20 -0.00153 0.00126 0.00060
O21 0.00535 -0.00827 0.01463
O22 -0.00127 -0.00730 0.00779
O23 -0.00012 0.00035 0.00015
O24 -0.00101 0.00037 0.00279
O25 0.00296 -0.00079 -0.00007
O26 0.00381 -0.00761 -0.00421
O27 0.00098 0.00026 -0.00065
O28 -0.00066 -0.00057 -0.00143
Sr1 0.00115 0.00003 -0.00272
Sr2 -0.00988 -0.00367 0.00606
Sr3 -0.00055 -0.00426 0.00589
Mo1 -0.00314 0.00136 -0.00102
Mo2 -0.00321 -0.00350 0.00011
Mo3 -0.00774 0.00439 -0.00760
Mo4 0.08019 -0.15835 0.04089
Mo5 -0.00281 0.00560 0.00027
Mo6 -0.00490 0.00131 -0.00673
Mo7 -0.00034 0.00094 0.00175
Sn1 0.00170 0.00098 0.00417
Sn2 0.00049 -0.00286 -0.00129

O4 moved by 0.00002 0.00522 -0.01406
O1 -0.00669 0.00463 0.00394
O2 0.00979 -0.00292 -0.03144
O3 0.00141 -0.00492 0.00175
O4 0.06515 -0.17221 0.07106
O5 0.00212 0.00113 0.00200
O6 -0.00248 -0.00069 -0.00529
O7 0.00267 0.00331 -0.00346
O8 -0.00001 -0.00062 -0.00059
O9 -0.00037 0.00416 -0.00816
O10 0.01690 -0.00817 0.02497
O11 -0.00008 -0.00163 -0.00317
O12 -0.00056 -0.00306 0.00369
O13 0.00170 -0.00312 -0.00200
O14 -0.00083 0.00420 -0.00030
O15 0.00197 0.00092 0.00044
O16 0.00328 0.00049 0.00266
O17 -0.00068 0.00360 -0.00001
O18 -0.01926 -0.01613 0.00279
O19 -0.00321 -0.00115 -0.00808
O20 -0.00503 -0.00063 -0.00608
O21 -0.00693 0.00675 -0.02074
O22 0.00150 -0.00092 -0.00382
O23 -0.00012 -0.00210 0.00021
O24 0.00239 0.00144 0.00473
O25 0.00101 -0.00057 -0.00089
O26 -0.00137 0.00968 -0.00558
O27 0.00071 0.00087 -0.00453
O28 0.00034 -0.00097 -0.00117
Sr1 -0.00042 -0.00120 0.00062
Sr2 0.01160 0.00391 -0.00245
Sr3 0.00083 0.00265 -0.00226
Mo1 0.00182 0.00397 0.00322
Mo2 -0.00109 -0.00271 0.00076
Mo3 0.00549 -0.00198 0.01633
Mo4 -0.08475 0.16638 -0.03945
Mo5 -0.00039 -0.00256 -0.00543
Mo6 0.00716 0.01163 0.00404
Mo7 0.00279 0.00167 0.00441
Sn1 -0.00338 0.00020 -0.00048
Sn2 -0.00302 -0.00331 0.00775

O5 moved by 0.01500 -0.00001 0.00000
O1 -0.01229 0.00326 -0.01137
O2 -0.00129 0.00011 -0.00122
O3 0.01883 -0.02412 0.00422
O4 -0.00096 0.00099 -0.00040
O5 -0.32529 -0.03727 -0.05706
O6 -0.01030 -0.00875 -0.02053
O7 0.00383 0.00305 -0.00320
O8 0.00836 0.02323 -0.01441
O9 -0.00195 0.00097 -0.00305
O10 -0.00035 -0.00178 -0.00141
O11 -0.00842 -0.00329 -0.00305
O12 -0.00149 0.00490 0.00427
O13 0.00161 -0.00139 0.01304
O14 -0.00146 -0.00091 -0.00071
O15 -0.00346 -0.00794 0.00284
O16 0.06532 0.01183 0.03417
O17 0.00401 -0.00636 0.00058
O18 0.00348 0.00032 -0.00149
O19 0.00740 -0.00112 -0.00093
O20 0.00057 0.00274 -0.00009
O21 -0.00051 0.00036 -0.00109
O22 0.00218 0.00245 0.01485
O23 0.00091 0.00013 -0.00157
O24 0.00390 0.00253 0.00471
O25 0.05374 -0.01046 -0.00131
O26 0.02300 0.01848 -0.02925
O27 0.00204 0.00139 -0.00400
O28 -0.00351 -0.00105 -0.00252
Sr1 -0.00089 -0.00012 0.00198
Sr2 0.00271 0.00065 0.00150
Sr3 -0.00610 -0.00309 0.00060
Mo1 0.00170 0.00058 0.00045
Mo2 0.01388 0.01039 0.00232
Mo3 0.01434 -0.00011 -0.00113
Mo4 -0.00273 -0.00714 0.01290
Mo5 0.04416 -0.00222 0.01089
Mo6 -0.00342 0.01374 -0.00704
Mo7 -0.00398 -0.00380 0.01164
Sn1 0.00360 0.00641 0.00265
Sn2 0.10881 0.01244 0.04324

O5 moved by -0.01500 0.00001 0.00000
O1 0.00787 -0.00152 0.01259
O2 0.00176 -0.00186 0.00017
O3 -0.01679 0.01976 -0.00260
O4 0.00414 -0.00824 -0.00181
O5 0.32329 0.03673 0.05166
O6 0.00828 0.00877 0.01521
O7 0.00087 0.00063 -0.00127
O8 -0.00815 -0.02232 0.01363
O9 0.00540 0.00247 -0.00382
O10 0.00230 0.00302 0.00449
O11 0.00668 0.00138 0.00035
O12 0.00179 -0.00878 0.00110
O13 0.00016 0.00037 -0.01397
O14 0.00359 -0.00220 0.00015
O15 0.00476 0.00362 -0.00066
O16 -0.06276 -0.01314 -0.03485
O17 -0.00462 0.01288 0.00033
O18 -0.00829 -0.00301 0.00010
O19 -0.00983 0.00068 -0.00134
O20 -0.00714 -0.00213 -0.00534
O21 -0.00100 -0.00215 -0.00454
O22 -0.00209 -0.01045 -0.01059
O23 -0.00114 -0.00189 0.00197
O24 -0.00196 -0.00022 0.00302
O25 -0.05095 0.00925 0.00024
O26 -0.02027 -0.01596 0.01902
O27 -0.00028 -0.00030 -0.00122
O28 0.00322 -0.00051 -0.00004
Sr1 0.00161 -0.00110 -0.00423
Sr2 -0.00110 -0.00044 0.00221
Sr3 0.00633 0.00157 0.00304
Mo1 -0.00316 0.00464 0.00213
Mo2 -0.02383 -0.01621 0.00193
Mo3 -0.01659 0.00246 0.00974
Mo4 -0.00216 0.01492 -0.00926
Mo5 -0.04813 0.00467 -0.01624
Mo6 0.00569 -0.00062 0.00404
Mo7 0.00637 0.00656 -0.00567
Sn1 -0.00521 -0.00518 0.00105
Sn2 -0.09864 -0.01614 -0.03072

O5 moved by -0.00265 0.01476 0.00000
O1 -0.00363 0.00331 0.01222
O2 0.00199 0.00528 0.00052
O3 -0.01027 0.01063 -0.00147
O4 0.00090 -0.00270 -0.00084
O5 0.02262 -0.08162 -0.03560
O6 -0.01058 0.00078 0.01278
O7 0.00253 0.00129 -0.00144
O8 0.00728 -0.00429 -0.00220
O9 0.00097 0.00081 -0.00134
O10 0.00072 0.00054 0.00165
O11 -0.00044 0.00078 -0.00212
O12 0.01221 0.02470 -0.00047
O13 0.00011 -0.00342 -0.00332
O14 0.00065 -0.00049 0.00060
O15 -0.00015 -0.01243 -0.00590
O16 -0.00058 -0.01115 -0.00698
O17 -0.00849 0.01703 0.00249
O18 -0.00128 -0.00051 -0.00071
O19 -0.00154 0.00144 -0.00209
O20 -0.00351 0.00181 -0.00253
O21 0.00024 -0.00123 -0.00168
O22 0.00302 0.00430 0.00906
O23 0.00015 -0.00192 0.00061
O24 0.00576 0.00663 0.00750
O25 -0.00870 0.00318 -0.00119
O26 0.00443 0.00120 -0.00973
O27 0.00289 0.00068 -0.00491
O28 0.00013 -0.00107 -0.00097
Sr1 0.00083 -0.00186 -0.00435
Sr2 0.00142 -0.00200 0.00194
Sr3 0.00114 0.00008 0.00167
Mo1 -0.00349 -0.01148 0.01172
Mo2 0.00652 0.01831 0.00894
Mo3 -0.00255 0.00424 -0.00346
Mo4 -0.00240 0.00148 0.00405
Mo5 -0.01842 0.02734 0.00452
Mo6 0.00122 -0.01200 0.00155
Mo7 0.00023 0.00359 0.00194
Sn1 0.00011 -0.00037 0.00279
Sn2 -0.00206 0.00914 0.00676

O5 moved by 0.00265 -0.01476 0.00000
O1 -0.00060 -0.00147 -0.01113
O2 -0.00138 -0.00680 -0.00149
O3 0.01210 -0.01429 0.00310
O4 0.00238 -0.00464 -0.00140
O5 -0.01907 0.08382 0.03883
O6 0.00816 -0.00100 -0.01804
O7 0.00215 0.00244 -0.00307
O8 -0.00702 0.00590 0.00108
O9 0.00254 0.00264 -0.00560
O10 0.00127 0.00075 0.00148
O11 -0.00118 -0.00268 -0.00049
O12 -0.01250 -0.02964 0.00589
O13 0.00173 0.00251 0.00205
O14 0.00152 -0.00269 -0.00120
O15 0.00142 0.00828 0.00767
O16 0.00572 0.01023 0.00806
O17 0.00772 -0.01047 -0.00152
O18 -0.00367 -0.00225 -0.00067
O19 -0.00099 -0.00188 -0.00017
O20 -0.00307 -0.00116 -0.00289
O21 -0.00178 -0.00058 -0.00398
O22 -0.00271 -0.01249 -0.00492
O23 -0.00040 0.00020 -0.00025
O24 -0.00431 -0.00478 0.00004
O25 0.01279 -0.00451 0.00025
O26 -0.00214 0.00078 0.00031
O27 -0.00126 0.00045 -0.00018
O28 -0.00043 -0.00046 -0.00163
Sr1 -0.00009 0.00070 0.00224
Sr2 0.00018 0.00218 0.00182
Sr3 -0.00090 -0.00168 0.00188
Mo1 0.00224 0.01672 -0.00969
Mo2 -0.01092 -0.02466 -0.00804
Mo3 0.00023 -0.00179 0.01222
Mo4 -0.00259 0.00653 -0.00057
Mo5 0.01518 -0.02404 -0.00954
Mo6 0.00094 0.02481 -0.00460
Mo7 0.00221 -0.00104 0.00420
Sn1 -0.00178 0.00150 0.00086
Sn2 -0.00171 -0.01543 -0.00091

O5 moved by -0.00002 -0.00522 0.01406
O1 -0.01254 0.01282 0.00972
O2 -0.00278 -0.00419 -0.00555
O3 0.00546 -0.00836 -0.00244
O4 0.00103 -0.00396 -0.00167
O5 -0.03543 -0.01145 -0.21487
O6 -0.01966 0.00879 0.01485
O7 0.00176 -0.00146 0.00285
O8 -0.01436 -0.01214 0.00788
O9 -0.00153 0.00072 0.00224
O10 0.00167 0.00130 0.00868
O11 -0.00365 -0.00385 -0.00350
O12 0.00203 0.00249 -0.00741
O13 0.00531 -0.00196 0.01924
O14 -0.00041 0.00192 0.00207
O15 0.00455 -0.01271 0.02602
O16 0.03322 0.00265 -0.01696
O17 0.00110 0.00214 -0.00271
O18 -0.00210 -0.00112 -0.00055
O19 0.00003 -0.00111 -0.00275
O20 -0.00266 0.00016 -0.00211
O21 0.00255 0.00076 0.00193
O22 0.00050 0.00489 0.00675
O23 0.00033 -0.00147 0.00205
O24 0.02776 0.02333 0.01865
O25 -0.01649 0.00150 -0.00186
O26 -0.00915 -0.00496 -0.00364
O27 0.00169 0.00008 -0.00271
O28 -0.00095 -0.00183 0.00177
Sr1 0.00070 -0.00281 -0.01065
Sr2 0.00046 0.00118 0.00289
Sr3 0.00031 -0.00074 0.00197
Mo1 -0.00057 0.00757 0.01207
Mo2 0.02027 -0.00362 0.05412
Mo3 0.00104 -0.00733 -0.01172
Mo4 0.00016 0.00791 -0.00292
Mo5 -0.03023 -0.02152 0.06750
Mo6 0.00242 0.00939 0.00518
Mo7 0.00141 0.00696 -0.00768
Sn1 -0.00097 0.00785 -0.00702
Sn2 0.03770 0.00217 0.04027

O5 moved by 0.00002 0.00522 -0.01406
O1 0.00866 -0.01139 -0.00866
O2 0.00336 0.00250 0.00463
O3 -0.00393 0.00491 0.00405
O4 0.00228 -0.00341 -0.00054
O5 0.03987 0.01459 0.22391
O6 0.01698 -0.00852 -0.01985
O7 0.00292 0.00522 -0.00743
O8 0.01429 0.01348 -0.00888
O9 0.00510 0.00276 -0.00927
O10 0.00036 0.00000 -0.00557
O11 0.00200 0.00194 0.00082
O12 -0.00198 -0.00674 0.01309
O13 -0.00328 0.00102 -0.02025
O14 0.00260 -0.00507 -0.00271
O15 -0.00343 0.00911 -0.02533
O16 -0.02869 -0.00362 0.01830
O17 -0.00163 0.00415 0.00365
O18 -0.00288 -0.00165 -0.00082
O19 -0.00263 0.00069 0.00051
O20 -0.00396 0.00042 -0.00343
O21 -0.00413 -0.00256 -0.00764
O22 -0.00026 -0.01318 -0.00295
O23 -0.00060 -0.00028 -0.00171
O24 -0.02704 -0.02210 -0.01164
O25 0.02067 -0.00288 0.00104
O26 0.01150 0.00694 -0.00555
O27 0.00000 0.00105 -0.00251
O28 0.00064 0.00029 -0.00442
Sr1 0.00005 0.00167 0.00869
Sr2 0.00115 -0.00102 0.00076
Sr3 -0.00007 -0.00086 0.00151
Mo1 -0.00073 -0.00219 -0.00982
Mo2 -0.02583 -0.00249 -0.05348
Mo3 -0.00349 0.00963 0.02071
Mo4 -0.00522 0.00013 0.00626
Mo5 0.02639 0.02303 -0.07778
Mo6 -0.00014 0.00348 -0.00813
Mo7 0.00110 -0.00434 0.01393
Sn1 -0.00075 -0.00670 0.01084
Sn2 -0.03926 -0.00799 -0.03431

O6 moved by 0.01500 -0.00001 0.00000
O1 -0.00644 0.00391 0.00125
O2 -0.00013 0.00029 -0.00200
O3 0.00191 0.00590 -0.00026
O4 0.00251 -0.00471 -0.00011
O5 -0.00820 -0.01032 -0.02227
O6 -0.23797 -0.10378 -0.15395
O7 0.00379 0.00384 -0.00306
O8 -0.00393 0.02711 -0.00767
O9 -0.00075 -0.00157 0.01420
O10 0.00254 0.00183 0.00642
O11 -0.00665 -0.00170 -0.00573
O12 -0.00263 -0.00002 0.00319
O13 0.02378 -0.01855 0.00036
O14 -0.00152 0.01421 0.00521
O15 -0.00179 -0.00306 0.00192
O16 -0.00262 0.00346 0.05157
O17 -0.00037 -0.00632 0.00769
O18 -0.00097 -0.00165 -0.00029
O19 0.00347 0.00219 -0.00276
O20 0.00035 0.00082 -0.00453
O21 0.02851 -0.00134 0.00691
O22 0.03258 0.01275 -0.01254
O23 0.00147 0.00210 -0.00183
O24 -0.00199 0.00215 0.00595
O25 0.04723 0.00357 0.01142
O26 0.00247 -0.00189 -0.00151
O27 0.00272 0.00054 -0.00546
O28 -0.00584 -0.00153 -0.00268
Sr1 0.01494 -0.00392 -0.00757
Sr2 0.00276 0.00120 -0.00207
Sr3 -0.00465 -0.00476 -0.00472
Mo1 0.00497 -0.00076 0.00538
Mo2 0.14328 0.08705 0.09923
Mo3 -0.02548 -0.00115 -0.00470
Mo4 -0.00513 0.00667 -0.00285
Mo5 0.02233 -0.00314 -0.00671
Mo6 -0.00113 -0.01003 0.00765
Mo7 -0.00088 -0.00320 0.01110
Sn1 0.00100 0.00300 0.00134
Sn2 -0.02352 0.00086 0.01448

O6 moved by -0.01500 0.00001 0.00000
O1 0.00209 -0.00201 0.00008
O2 0.00067 -0.00196 0.00099
O3 -0.00027 -0.00955 0.00187
O4 0.00075 -0.00263 -0.00210
O5 0.01038 0.01205 0.02514
O6 0.23513 0.10742 0.15281
O7 0.00091 -0.00007 -0.00149
O8 0.00433 -0.02539 0.00667
O9 0.00408 0.00488 -0.02089
O10 -0.00053 -0.00053 -0.00325
O11 0.00485 -0.00022 0.00300
O12 0.00264 -0.00435 0.00241
O13 -0.02130 0.01697 -0.00149
O14 0.00358 -0.01696 -0.00573
O15 0.00305 -0.00107 -0.00012
O16 0.00702 -0.00421 -0.05091
O17 0.00000 0.01244 -0.00661
O18 -0.00393 -0.00109 -0.00108
O19 -0.00587 -0.00256 0.00047
O20 -0.00685 -0.00019 -0.00096
O21 -0.02948 -0.00049 -0.01242
O22 -0.03144 -0.02034 0.01614
O23 -0.00167 -0.00381 0.00216
O24 0.00337 -0.00034 0.00159
O25 -0.04414 -0.00519 -0.01288
O26 -0.00017 0.00395 -0.00798
O27 -0.00098 0.00060 0.00023
O28 0.00546 -0.00001 0.00004
Sr1 -0.01482 0.00310 0.00642
Sr2 -0.00113 -0.00101 0.00572
Sr3 0.00490 0.00316 0.00821
Mo1 -0.00627 0.00622 -0.00317
Mo2 -0.14804 -0.09780 -0.10460
Mo3 0.02386 0.00394 0.01475
Mo4 0.00013 0.00129 0.00630
Mo5 -0.02547 0.00617 0.00146
Mo6 0.00339 0.02265 -0.01049
Mo7 0.00322 0.00569 -0.00477
Sn1 -0.00256 -0.00180 0.00243
Sn2 0.02109 -0.00695 -0.00796

O6 moved by -0.00265 0.01476 0.00000
O1 -0.00507 0.00353 0.00078
O2 0.00104 -0.00022 -0.00073
O3 0.00104 0.00284 -0.00019
O4 0.00200 -0.00390 -0.00081
O5 -0.00581 0.00225 0.01445
O6 -0.06213 -0.15820 -0.11800
O7 0.00275 0.00411 -0.00280
O8 0.01226 0.03746 0.00709
O9 0.00088 -0.00309 -0.00520
O10 0.00167 0.00204 0.00379
O11 -0.00101 0.00244 -0.00267
O12 -0.00073 0.00309 -0.00029
O13 -0.00873 0.00296 -0.00504
O14 0.01332 0.01003 0.01300
O15 -0.00012 -0.00351 0.00202
O16 -0.00551 0.00787 0.03170
O17 -0.00922 0.01664 -0.01566
O18 -0.00291 -0.00177 -0.00073
O19 -0.00045 0.00204 -0.00152
O20 -0.00195 0.00186 -0.00376
O21 0.00397 -0.00054 0.00039
O22 0.01245 -0.00363 -0.00373
O23 -0.00021 -0.00033 -0.00179
O24 0.00173 0.00499 0.00968
O25 0.01503 -0.01208 -0.01039
O26 0.00154 -0.00139 -0.00219
O27 -0.00385 0.00874 -0.00380
O28 -0.00148 0.00021 -0.00182
Sr1 0.00095 0.00350 -0.00011
Sr2 0.00047 0.00048 0.00146
Sr3 -0.00213 -0.00268 -0.00193
Mo1 0.00810 -0.02327 0.00291
Mo2 0.06134 0.09632 0.08696
Mo3 -0.02526 0.01904 -0.00215
Mo4 -0.00241 0.00624 -0.00095
Mo5 0.00753 -0.00577 -0.00767
Mo6 -0.00295 -0.00187 0.00225
Mo7 0.00042 -0.00835 0.01014
Sn1 -0.00160 -0.00813 0.00270
Sn2 -0.00498 0.00005 0.00462

O6 moved by 0.00265 -0.01476 0.00000
O1 0.00078 -0.00165 0.00055
O2 -0.00047 -0.00144 -0.00024
O3 0.00061 -0.00646 0.00180
O4 0.00126 -0.00342 -0.00142
O5 0.00814 -0.00038 -0.01158
O6 0.06218 0.15844 0.11533
O7 0.00194 -0.00038 -0.00171
O8 -0.01246 -0.03666 -0.00864
O9 0.00264 0.00659 -0.00175
O10 0.00033 -0.00075 -0.00065
O11 -0.00061 -0.00422 0.00000
O12 0.00077 -0.00740 0.00581
O13 0.01084 -0.00401 0.00385
O14 -0.01094 -0.01304 -0.01330
O15 0.00137 -0.00061 -0.00022
O16 0.01034 -0.00883 -0.03062
O17 0.00857 -0.01031 0.01633
O18 -0.00202 -0.00099 -0.00065
O19 -0.00214 -0.00250 -0.00075
O20 -0.00463 -0.00124 -0.00170
O21 -0.00561 -0.00123 -0.00610
O22 -0.01229 -0.00474 0.00776
O23 -0.00005 -0.00137 0.00214
O24 -0.00037 -0.00316 -0.00214
O25 -0.01090 0.01077 0.00961
O26 0.00078 0.00344 -0.00727
O27 0.00537 -0.00744 -0.00131
O28 0.00118 -0.00171 -0.00079
Sr1 -0.00028 -0.00465 -0.00189
Sr2 0.00112 -0.00030 0.00228
Sr3 0.00238 0.00109 0.00547
Mo1 -0.00935 0.02855 -0.00053
Mo2 -0.06760 -0.10231 -0.08871
Mo3 0.02266 -0.01679 0.01080
Mo4 -0.00256 0.00172 0.00444
Mo5 -0.01062 0.00878 0.00244
Mo6 0.00518 0.01476 -0.00525
Mo7 0.00204 0.01084 -0.00409
Sn1 -0.00007 0.00925 0.00096
Sn2 0.00251 -0.00624 0.00173

O6 moved by -0.00002 -0.00522 0.01406
O1 -0.00654 0.00410 0.00273
O2 -0.00034 -0.00081 -0.00090
O3 0.00084 0.00303 -0.00041
O4 0.00262 -0.00518 0.00066
O5 -0.01238 0.01265 0.01992
O6 -0.10620 -0.07193 -0.25513
O7 0.00264 0.00371 -0.00130
O8 -0.00577 0.01300 -0.02141
O9 0.01778 -0.00026 0.03297
O10 0.00240 0.00245 0.00702
O11 -0.00692 -0.00210 -0.00743
O12 -0.00165 -0.00019 0.00295
O13 0.01537 -0.01075 -0.00680
O14 0.00417 0.01694 0.00386
O15 -0.00107 -0.00423 0.00336
O16 -0.00204 0.00304 0.03781
O17 0.01240 -0.02220 0.01628
O18 -0.00169 -0.00168 0.00050
O19 0.00123 0.00055 -0.00180
O20 -0.00180 -0.00089 -0.00830
O21 0.02169 -0.00107 0.00528
O22 -0.00213 -0.00349 -0.00885
O23 -0.00108 -0.01016 -0.00012
O24 0.00367 0.00647 0.01290
O25 0.03015 -0.00484 -0.00975
O26 0.00098 -0.00292 0.00052
O27 0.00360 0.00359 -0.01281
O28 -0.00240 -0.00132 -0.00339
Sr1 -0.00110 -0.00140 0.00638
Sr2 0.00258 0.00171 -0.00559
Sr3 -0.00307 -0.00416 -0.00649
Mo1 0.00045 0.00796 0.01767
Mo2 0.08459 0.07217 0.14603
Mo3 -0.04455 -0.00812 0.02017
Mo4 -0.00400 0.00758 -0.00598
Mo5 0.00841 -0.00749 -0.01690
Mo6 0.00121 0.00234 0.00510
Mo7 -0.00213 0.00701 0.01362
Sn1 -0.00154 -0.00035 0.00565
Sn2 -0.00842 -0.00275 0.01198

O6 moved by 0.00002 0.00522 -0.01406
O1 0.00226 -0.00222 -0.00141
O2 0.00091 -0.00086 -0.00005
O3 0.00083 -0.00671 0.00204
O4 0.00065 -0.00216 -0.00287
O5 0.01500 -0.01118 -0.01722
O6 0.10728 0.07657 0.25157
O7 0.00205 0.00003 -0.00322
O8 0.00623 -0.01162 0.02062
O9 -0.01382 0.00355 -0.03862
O10 -0.00040 -0.00116 -0.00390
O11 0.00530 0.00019 0.00478
O12 0.00169 -0.00417 0.00260
O13 -0.01345 0.00979 0.00547
O14 -0.00206 -0.01989 -0.00453
O15 0.00233 0.00013 -0.00158
O16 0.00686 -0.00381 -0.03665
O17 -0.01340 0.02913 -0.01586
O18 -0.00325 -0.00108 -0.00187
O19 -0.00381 -0.00100 -0.00043
O20 -0.00478 0.00149 0.00281
O21 -0.02304 -0.00076 -0.01076
O22 0.00213 -0.00488 0.01300
O23 0.00078 0.00836 0.00048
O24 -0.00231 -0.00465 -0.00538
O25 -0.02604 0.00362 0.00907
O26 0.00135 0.00497 -0.00994
O27 -0.00190 -0.00253 0.00764
O28 0.00210 -0.00022 0.00078
Sr1 0.00137 0.00051 -0.00796
Sr2 -0.00098 -0.00151 0.00927
Sr3 0.00333 0.00257 0.01002
Mo1 -0.00179 -0.00252 -0.01565
Mo2 -0.09335 -0.08391 -0.14965
Mo3 0.04301 0.01072 -0.01062
Mo4 -0.00098 0.00040 0.00945
Mo5 -0.01153 0.01054 0.01177
Mo6 0.00104 0.01067 -0.00815
Mo7 0.00458 -0.00437 -0.00744
Sn1 -0.00014 0.00150 -0.00191
Sn2 0.00594 -0.00352 -0.00570

O7 moved by 0.01500 -0.00001 0.00000
O1 0.00153 0.00035 -0.00007
O2 0.00201 -0.00045 -0.00009
O3 0.00158 -0.00240 0.00079
O4 0.00247 -0.00355 -0.00142
O5 0.00264 0.00135 0.00103
O6 0.00025 0.00057 -0.00217
O7 -0.11794 -0.08395 0.11722
O8 0.00255 0.00765 -0.01022
O9 0.00425 0.00332 -0.00449
O10 0.01669 -0.01136 -0.00201
O11 0.00112 -0.00138 -0.00222
O12 0.00025 -0.00145 0.00128
O13 0.00225 0.00229 -0.00072
O14 0.00344 -0.00339 -0.00030
O15 0.00170 -0.00123 0.00056
O16 0.00122 -0.00111 -0.00264
O17 -0.00015 0.00249 -0.00061
O18 -0.00538 -0.00448 -0.00080
O19 -0.00347 -0.00024 -0.00185
O20 0.00259 -0.00357 0.01356
O21 0.00609 0.01030 0.00333
O22 0.00006 -0.00272 0.00218
O23 -0.01245 0.00725 0.01337
O24 0.00510 -0.00463 0.01195
O25 0.00000 -0.00025 -0.00191
O26 0.00206 0.00220 -0.00794
O27 0.00336 -0.00385 -0.01371
O28 0.03084 0.01738 -0.02123
Sr1 0.00279 -0.00024 -0.00269
Sr2 -0.00010 -0.00010 0.00137
Sr3 0.00334 0.00051 0.00075
Mo1 -0.00216 0.00261 0.00814
Mo2 -0.00190 -0.00808 0.00544
Mo3 -0.00974 -0.00247 0.00062
Mo4 -0.00180 0.00933 0.01025
Mo5 -0.00515 -0.00097 -0.00347
Mo6 -0.00143 0.00344 -0.00553
Mo7 0.08098 0.07015 -0.11061
Sn1 -0.01800 0.00418 -0.00084
Sn2 -0.00148 -0.00350 0.00567

O7 moved by -0.01500 0.00001 0.00000
O1 -0.00582 0.00152 0.00140
O2 -0.00145 -0.00120 -0.00087
O3 0.00008 -0.00127 0.00085
O4 0.00078 -0.00376 -0.00079
O5 -0.00032 0.00043 0.00192
O6 -0.00263 -0.00076 -0.00329
O7 0.12496 0.08780 -0.12192
O8 -0.00232 -0.00635 0.00944
O9 -0.00076 0.00013 -0.00246
O10 -0.01517 0.01303 0.00522
O11 -0.00280 -0.00051 -0.00044
O12 -0.00023 -0.00293 0.00433
O13 -0.00037 -0.00325 -0.00053
O14 -0.00128 0.00025 -0.00031
O15 -0.00043 -0.00287 0.00119
O16 0.00362 0.00017 0.00369
O17 -0.00043 0.00391 0.00158
O18 0.00051 0.00176 -0.00060
O19 0.00095 -0.00018 -0.00039
O20 -0.00913 0.00427 -0.01922
O21 -0.00761 -0.01219 -0.00903
O22 0.00014 -0.00551 0.00184
O23 0.01233 -0.00908 -0.01292
O24 -0.00362 0.00629 -0.00425
O25 0.00401 -0.00112 0.00097
O26 0.00025 -0.00014 -0.00150
O27 -0.00175 0.00504 0.00859
O28 -0.03068 -0.01833 0.01817
Sr1 -0.00199 -0.00098 0.00058
Sr2 0.00170 0.00028 0.00234
Sr3 -0.00306 -0.00215 0.00287
Mo1 0.00090 0.00269 -0.00608
Mo2 -0.00240 0.00208 -0.00472
Mo3 0.00749 0.00485 0.00818
Mo4 -0.00324 -0.00146 -0.00684
Mo5 0.00200 0.00393 -0.00174
Mo6 0.00368 0.00941 0.00249
Mo7 -0.08120 -0.06812 0.11699
Sn1 0.01636 -0.00299 0.00461
Sn2 -0.00105 -0.00265 0.00066

O7 moved by -0.00265 0.01476 0.00000
O1 -0.00188 0.00112 -0.00024
O2 -0.00033 -0.00175 -0.00140
O3 0.00090 -0.00090 -0.00140
O4 0.00092 -0.00042 -0.00135
O5 0.00211 0.00044 -0.00211
O6 0.00050 0.00238 0.00004
O7 -0.06264 -0.24248 0.23750
O8 0.00508 0.01564 -0.02228
O9 0.00422 0.00421 -0.00500
O10 -0.00320 0.00114 0.00593
O11 -0.00132 -0.00261 -0.00389
O12 0.00095 -0.00187 -0.00077
O13 0.00074 0.00430 -0.00068
O14 0.00303 -0.00777 -0.00018
O15 -0.00008 -0.00583 0.00223
O16 0.00217 -0.00208 -0.00713
O17 -0.00023 0.00401 -0.00022
O18 -0.00477 0.00026 0.00233
O19 -0.00156 -0.00051 -0.00167
O20 -0.01185 -0.00496 -0.00763
O21 0.01785 0.01928 0.00740
O22 -0.00043 -0.00448 0.00356
O23 -0.00444 0.03952 -0.01301
O24 -0.01521 0.00720 -0.01343
O25 0.00060 0.00036 -0.00180
O26 0.00131 -0.00030 -0.00544
O27 -0.00044 -0.01294 0.00420
O28 0.03346 -0.00519 0.00239
Sr1 0.00623 -0.01734 -0.00745
Sr2 0.00027 -0.00142 0.00154
Sr3 -0.00177 -0.00002 0.00524
Mo1 -0.00126 0.00605 0.00607
Mo2 -0.00354 -0.01619 0.01017
Mo3 -0.01438 -0.00302 -0.00396
Mo4 0.00047 0.00511 -0.00098
Mo5 0.00340 0.01099 0.00841
Mo6 0.00203 0.00864 0.00240
Mo7 0.05296 0.20042 -0.20508
Sn1 -0.01008 0.00487 0.00245
Sn2 0.00021 -0.00386 0.00524

O7 moved by 0.00265 -0.01476 0.00000
O1 -0.00239 0.00074 0.00156
O2 0.00092 0.00011 0.00043
O3 0.00076 -0.00279 0.00306
O4 0.00236 -0.00696 -0.00087
O5 0.00025 0.00133 0.00502
O6 -0.00285 -0.00256 -0.00555
O7 0.06386 0.24371 -0.23273
O8 -0.00479 -0.01410 0.02108
O9 -0.00071 -0.00078 -0.00191
O10 0.00518 0.00010 -0.00284
O11 -0.00034 0.00072 0.00123
O12 -0.00093 -0.00250 0.00633
O13 0.00113 -0.00530 -0.00054
O14 -0.00089 0.00472 -0.00039
O15 0.00133 0.00180 -0.00049
O16 0.00267 0.00113 0.00808
O17 -0.00035 0.00240 0.00116
O18 -0.00013 -0.00297 -0.00371
O19 -0.00098 0.00008 -0.00059
O20 0.00533 0.00552 0.00236
O21 -0.01974 -0.02150 -0.01320
O22 0.00065 -0.00373 0.00044
O23 0.00431 -0.04057 0.01268
O24 0.01684 -0.00551 0.02127
O25 0.00336 -0.00173 0.00083
O26 0.00101 0.00241 -0.00410
O27 0.00209 0.01409 -0.00931
O28 -0.03360 0.00349 -0.00478
Sr1 -0.00535 0.01585 0.00526
Sr2 0.00134 0.00163 0.00219
Sr3 0.00194 -0.00166 -0.00149
Mo1 -0.00001 -0.00073 -0.00391
Mo2 -0.00076 0.01003 -0.00927
Mo3 0.01211 0.00537 0.01274
Mo4 -0.00558 0.00293 0.00463
Mo5 -0.00659 -0.00804 -0.01353
Mo6 0.00017 0.00418 -0.00546
Mo7 -0.04723 -0.19491 0.20198
Sn1 0.00834 -0.00370 0.00120
Sn2 -0.00272 -0.00229 0.00115

O7 moved by -0.00002 -0.00522 0.01406
O1 -0.00415 0.00022 0.00247
O2 0.00225 0.00113 0.00278
O3 0.00069 -0.00539 0.00666
O4 0.00027 -0.00691 -0.00056
O5 -0.00014 0.00163 0.00811
O6 -0.00257 -0.00161 -0.00299
O7 0.13854 0.32536 -0.46878
O8 -0.00528 -0.01778 0.02685
O9 -0.00080 -0.00080 -0.00386
O10 -0.00896 0.00687 -0.00863
O11 -0.00102 0.00044 0.00203
O12 -0.00132 -0.00677 0.01222
O13 0.00110 -0.00610 -0.00014
O14 -0.00165 0.00452 -0.00127
O15 0.00310 -0.00033 0.00079
O16 0.00440 0.00197 0.01634
O17 -0.00077 0.00510 0.00335
O18 -0.00646 0.00702 0.00092
O19 -0.00011 0.00027 0.00148
O20 0.01733 0.00244 0.01463
O21 -0.01224 -0.01161 -0.01398
O22 0.00051 -0.00286 0.00186
O23 0.02120 -0.04628 -0.01472
O24 0.02080 -0.00898 0.02005
O25 0.00351 -0.00147 0.00303
O26 -0.00041 0.00094 0.00188
O27 -0.01077 0.01527 0.01940
O28 -0.04826 -0.00016 -0.01125
Sr1 -0.00440 0.01497 0.01134
Sr2 0.00032 -0.00053 0.00067
Sr3 0.00225 0.00023 0.00119
Mo1 0.00333 0.00381 -0.01946
Mo2 -0.00102 0.00944 -0.01987
Mo3 0.01043 0.00611 0.01311
Mo4 0.00647 -0.00285 -0.00314
Mo5 -0.00893 -0.00419 -0.02154
Mo6 -0.00192 0.00247 -0.01452
Mo7 -0.12661 -0.28161 0.43007
Sn1 0.01407 -0.00294 0.00825
Sn2 -0.00280 -0.00104 -0.00477

O7 moved by 0.00002 0.00522 -0.01406
O1 -0.00020 0.00165 -0.00114
O2 -0.00166 -0.00278 -0.00374
O3 0.00096 0.00167 -0.00496
O4 0.00299 -0.00054 -0.00167
O5 0.00252 0.00014 -0.00520
O6 0.00027 0.00152 -0.00238
O7 -0.14655 -0.34620 0.49422
O8 0.00561 0.01943 -0.02843
O9 0.00434 0.00428 -0.00310
O10 0.01112 -0.00573 0.01156
O11 -0.00064 -0.00234 -0.00469
O12 0.00135 0.00238 -0.00667
O13 0.00076 0.00517 -0.00107
O14 0.00382 -0.00766 0.00069
O15 -0.00180 -0.00373 0.00097
O16 0.00050 -0.00291 -0.01531
O17 0.00019 0.00132 -0.00240
O18 0.00158 -0.00975 -0.00233
O19 -0.00243 -0.00071 -0.00372
O20 -0.02417 -0.00190 -0.02009
O21 0.01091 0.01004 0.00833
O22 -0.00031 -0.00535 0.00220
O23 -0.02218 0.04558 0.01580
O24 -0.01919 0.01055 -0.01254
O25 0.00040 0.00013 -0.00397
O26 0.00271 0.00119 -0.01137
O27 0.01248 -0.01450 -0.02449
O28 0.04877 -0.00172 0.00937
Sr1 0.00531 -0.01667 -0.01348
Sr2 0.00129 0.00073 0.00307
Sr3 -0.00253 -0.00258 0.00348
Mo1 -0.00461 0.00159 0.02156
Mo2 -0.00334 -0.01582 0.02071
Mo3 -0.01294 -0.00388 -0.00447
Mo4 -0.01142 0.01080 0.00681
Mo5 0.00576 0.00723 0.01651
Mo6 0.00412 0.01043 0.01140
Mo7 0.14185 0.30989 -0.45601
Sn1 -0.01595 0.00421 -0.00456
Sn2 0.00031 -0.00513 0.01110

O8 moved by 0.01500 -0.00001 0.00000
O1 -0.00140 0.00099 0.00000
O2 0.00289 0.00049 0.00058
O3 0.00517 -0.00083 0.00168
O4 0.00192 -0.00356 -0.00093
O5 0.00949 0.00973 -0.01070
O6 -0.00542 0.01169 -0.00480
O7 0.00477 0.00730 -0.00606
O8 -0.08470 0.02194 0.00558
O9 0.00168 0.00200 -0.00391
O10 0.00138 0.00036 0.00072
O11 0.01290 -0.00872 -0.00003
O12 0.00231 -0.00765 -0.00694
O13 0.00279 0.00031 0.00004
O14 0.00208 -0.00073 0.00012
O15 0.00023 -0.00140 -0.00004
O16 -0.00164 -0.00305 0.00666
O17 0.00153 -0.01449 -0.00302
O18 -0.00289 -0.00164 -0.00114
O19 0.00122 0.00565 0.00215
O20 0.00935 0.00576 -0.00596
O21 0.00024 -0.00030 -0.00218
O22 0.00096 -0.00340 0.00209
O23 0.00034 -0.00021 -0.00771
O24 -0.00101 0.00045 0.00247
O25 0.00686 -0.02287 0.00578
O26 0.00204 0.00151 -0.00485
O27 -0.00938 0.00098 0.00214
O28 -0.00390 -0.00371 0.00791
Sr1 0.00123 0.00073 -0.00079
Sr2 0.00016 0.00031 0.00319
Sr3 -0.00046 -0.00129 0.00154
Mo1 0.01587 0.01943 0.00076
Mo2 0.03883 -0.00591 0.00548
Mo3 -0.00331 -0.00054 0.00251
Mo4 -0.00286 0.00380 0.00215
Mo5 0.00323 0.00098 0.00381
Mo6 -0.01026 -0.00010 -0.00430
Mo7 0.01684 -0.01167 0.00719
Sn1 -0.00768 0.00154 -0.00197
Sn2 -0.01143 -0.00384 0.00074

O8 moved by -0.01500 0.00001 0.00000
O1 -0.00290 0.00088 0.00132
O2 -0.00234 -0.00216 -0.00157
O3 -0.00361 -0.00283 -0.00011
O4 0.00134 -0.00376 -0.00130
O5 -0.00700 -0.00776 0.01333
O6 0.00285 -0.01190 -0.00073
O7 -0.00010 -0.00357 0.00148
O8 0.08465 -0.01737 -0.00754
O9 0.00181 0.00144 -0.00306
O10 0.00062 0.00092 0.00242
O11 -0.01420 0.00648 -0.00266
O12 -0.00230 0.00316 0.01232
O13 -0.00093 -0.00122 -0.00124
O14 0.00007 -0.00249 -0.00071
O15 0.00101 -0.00273 0.00182
O16 0.00644 0.00212 -0.00549
O17 -0.00201 0.02017 0.00396
O18 -0.00203 -0.00111 -0.00024
O19 -0.00368 -0.00617 -0.00446
O20 -0.01631 -0.00532 0.00068
O21 -0.00180 -0.00150 -0.00348
O22 -0.00076 -0.00488 0.00194
O23 -0.00057 -0.00149 0.00822
O24 0.00235 0.00135 0.00503
O25 -0.00301 0.02202 -0.00678
O26 0.00029 0.00057 -0.00464
O27 0.01103 0.00051 -0.00743
O28 0.00358 0.00214 -0.01040
Sr1 -0.00052 -0.00190 -0.00128
Sr2 0.00144 -0.00014 0.00053
Sr3 0.00070 -0.00031 0.00201
Mo1 -0.01702 -0.01384 0.00133
Mo2 -0.04284 -0.00342 -0.00342
Mo3 0.00112 0.00296 0.00626
Mo4 -0.00213 0.00414 0.00136
Mo5 -0.00625 0.00212 -0.00894
Mo6 0.01249 0.01311 0.00140
Mo7 -0.01437 0.01451 -0.00117
Sn1 0.00603 -0.00038 0.00559
Sn2 0.00891 -0.00235 0.00562

O8 moved by -0.00265 0.01476 0.00000
O1 0.00096 -0.00323 0.00114
O2 0.00163 0.00081 0.00184
O3 0.00236 -0.01604 0.00343
O4 0.00135 -0.00379 0.00026
O5 0.02217 -0.00188 -0.01016
O6 0.02580 0.03981 0.02653
O7 0.00886 0.01706 -0.01523
O8 0.03351 -0.44214 0.12424
O9 0.00311 0.00133 0.00099
O10 0.00095 -0.00029 -0.00223
O11 -0.01777 0.00594 -0.00310
O12 -0.00893 -0.00320 0.02363
O13 -0.00011 -0.00816 0.00398
O14 0.00034 0.00690 0.00036
O15 0.00222 0.00030 -0.00308
O16 0.00449 -0.00860 -0.04093
O17 -0.00544 0.08184 0.01002
O18 -0.00028 -0.00053 -0.00070
O19 0.01800 0.01323 0.00525
O20 0.00770 0.00285 -0.00452
O21 0.00447 0.00029 -0.00132
O22 -0.00015 0.00504 0.00276
O23 0.00225 -0.01335 0.00396
O24 -0.00041 -0.00308 -0.00013
O25 -0.05319 0.02636 -0.00169
O26 0.00130 0.00657 -0.01179
O27 -0.00407 0.06109 -0.02133
O28 -0.00901 -0.00014 -0.01327
Sr1 0.00463 -0.00677 -0.00600
Sr2 0.00221 0.00001 -0.00124
Sr3 0.00249 0.00105 0.00590
Mo1 0.01462 -0.07260 -0.04709
Mo2 -0.00913 0.29755 -0.09634
Mo3 -0.01951 -0.00689 -0.00749
Mo4 -0.00462 -0.00086 0.00531
Mo5 -0.01473 0.01907 0.00979
Mo6 -0.01157 0.00447 -0.00471
Mo7 -0.02394 -0.00694 0.04577
Sn1 0.00640 0.00437 0.00978
Sn2 0.01104 0.00254 0.00742

O8 moved by 0.00265 -0.01476 0.00000
O1 -0.00523 0.00507 0.00019
O2 -0.00104 -0.00243 -0.00282
O3 -0.00058 0.01243 -0.00180
O4 0.00192 -0.00354 -0.00250
O5 -0.01974 0.00336 0.01323
O6 -0.02736 -0.03941 -0.03109
O7 -0.00408 -0.01322 0.01051
O8 -0.03470 0.42099 -0.11284
O9 0.00038 0.00208 -0.00787
O10 0.00104 0.00155 0.00527
O11 0.01672 -0.00780 0.00064
O12 0.00883 -0.00071 -0.01803
O13 0.00193 0.00710 -0.00516
O14 0.00183 -0.01000 -0.00091
O15 -0.00095 -0.00437 0.00484
O16 0.00023 0.00704 0.04130
O17 0.00487 -0.07631 -0.00949
O18 -0.00463 -0.00222 -0.00072
O19 -0.02086 -0.01381 -0.00766
O20 -0.01404 -0.00206 -0.00089
O21 -0.00596 -0.00209 -0.00432
O22 0.00034 -0.01323 0.00129
O23 -0.00243 0.01181 -0.00400
O24 0.00179 0.00488 0.00760
O25 0.05575 -0.02743 0.00082
O26 0.00099 -0.00447 0.00222
O27 0.00560 -0.06169 0.01713
O28 0.00860 -0.00120 0.01052
Sr1 -0.00387 0.00569 0.00382
Sr2 -0.00061 0.00017 0.00502
Sr3 -0.00221 -0.00263 -0.00231
Mo1 -0.01444 0.07578 0.04874
Mo2 0.00529 -0.27576 0.08424
Mo3 0.01699 0.00934 0.01608
Mo4 -0.00037 0.00881 -0.00167
Mo5 0.01136 -0.01601 -0.01498
Mo6 0.01359 0.00799 0.00158
Mo7 0.02626 0.00814 -0.03886
Sn1 -0.00799 -0.00330 -0.00616
Sn2 -0.01326 -0.00852 -0.00098

O8 moved by -0.00002 -0.00522 0.01406
O1 -0.00585 0.00378 0.00140
O2 -0.00145 -0.00251 -0.00216
O3 0.00044 0.00732 -0.00158
O4 0.00132 -0.00310 -0.00138
O5 -0.01980 -0.00268 0.01331
O6 -0.01692 -0.00871 -0.03128
O7 -0.00946 -0.02660 0.02226
O8 0.00026 0.26027 -0.20526
O9 0.00145 0.00263 -0.00563
O10 0.00131 0.00239 0.00759
O11 0.00307 -0.00553 -0.00640
O12 -0.00626 0.01132 0.00596
O13 0.00203 0.00525 -0.00628
O14 0.00170 -0.00752 -0.00127
O15 -0.00107 -0.00570 0.00612
O16 -0.00108 -0.00702 0.03944
O17 0.00217 -0.03207 -0.00317
O18 -0.00373 -0.00153 0.00111
O19 -0.00300 0.00011 -0.00306
O20 -0.01986 -0.00583 -0.00693
O21 -0.00565 -0.00259 -0.00453
O22 0.00101 -0.00868 -0.00172
O23 -0.00872 0.00822 0.01200
O24 0.00347 0.00442 0.01054
O25 0.03764 -0.01208 -0.00696
O26 0.00052 -0.00375 0.00195
O27 0.01058 -0.04890 -0.00545
O28 0.01823 -0.00732 0.01996
Sr1 -0.00296 0.00155 0.00191
Sr2 0.00049 -0.00063 -0.00040
Sr3 -0.00160 -0.00109 -0.00588
Mo1 -0.01761 0.03259 0.05568
Mo2 0.00642 -0.19374 0.11448
Mo3 0.00956 0.00501 0.01477
Mo4 -0.00031 0.00618 -0.00658
Mo5 0.01113 -0.00884 -0.02172
Mo6 0.00647 0.00966 0.01090
Mo7 0.02264 0.04146 -0.01744
Sn1 -0.00966 -0.00044 0.00130
Sn2 -0.00691 -0.00527 0.00435

O8 moved by 0.00002 0.00522 -0.01406
O1 0.00161 -0.00196 -0.00005
O2 0.00200 0.00086 0.00121
O3 0.00127 -0.01103 0.00322
O4 0.00193 -0.00422 -0.00083
O5 0.02236 0.00443 -0.01031
O6 0.01480 0.00826 0.02622
O7 0.01389 0.02943 -0.02603
O8 0.00115 -0.27028 0.20247
O9 0.00208 0.00084 -0.00132
O10 0.00070 -0.00109 -0.00443
O11 -0.00491 0.00369 0.00360
O12 0.00631 -0.01563 -0.00047
O13 -0.00017 -0.00622 0.00500
O14 0.00046 0.00435 0.00063
O15 0.00237 0.00159 -0.00432
O16 0.00587 0.00641 -0.03947
O17 -0.00274 0.03863 0.00414
O18 -0.00121 -0.00120 -0.00246
O19 0.00065 -0.00039 0.00085
O20 0.01306 0.00638 0.00129
O21 0.00406 0.00077 -0.00118
O22 -0.00080 0.00050 0.00568
O23 0.00826 -0.00970 -0.01148
O24 -0.00204 -0.00264 -0.00299
O25 -0.03398 0.01057 0.00623
O26 0.00179 0.00581 -0.01136
O27 -0.00877 0.04914 0.00009
O28 -0.01781 0.00557 -0.02184
Sr1 0.00366 -0.00272 -0.00393
Sr2 0.00112 0.00076 0.00401
Sr3 0.00194 -0.00042 0.00935
Mo1 0.01629 -0.02810 -0.05304
Mo2 -0.01120 0.20143 -0.11637
Mo3 -0.01186 -0.00265 -0.00587
Mo4 -0.00464 0.00172 0.00995
Mo5 -0.01460 0.01207 0.01643
Mo6 -0.00438 0.00313 -0.01373
Mo7 -0.02084 -0.03891 0.02643
Sn1 0.00787 0.00164 0.00266
Sn2 0.00443 -0.00083 0.00202

O9 moved by 0.01500 -0.00001 0.00000
O1 -0.00353 -0.00110 -0.00062
O2 -0.00337 -0.00011 -0.00599
O3 0.00054 0.00050 0.00001
O4 0.00097 -0.00505 0.00055
O5 -0.00249 -0.00057 -0.00262
O6 -0.00349 -0.00140 0.01377
O7 0.00485 0.00484 -0.00390
O8 0.00006 0.00216 -0.00038
O9 -0.23436 -0.16072 0.17159
O10 0.00217 0.00188 0.00534
O11 -0.00621 -0.00134 -0.00515
O12 0.00084 -0.00169 -0.00065
O13 0.00667 -0.01383 -0.01369
O14 -0.02549 0.01477 0.00998
O15 -0.00041 -0.00050 0.00064
O16 0.00322 -0.00027 -0.00051
O17 0.00034 0.00227 -0.00046
O18 0.00378 0.00051 -0.00148
O19 0.00162 0.00134 -0.00219
O20 0.00122 0.00209 -0.00183
O21 0.04269 0.01583 -0.00307
O22 0.01233 0.00215 -0.03293
O23 0.00388 0.01007 0.00409
O24 0.00238 -0.00477 -0.00184
O25 0.00954 -0.00176 -0.00060
O26 0.00154 0.00159 -0.00784
O27 0.00061 0.00010 0.00164
O28 -0.00393 0.00427 0.00053
Sr1 -0.01209 0.00622 -0.00500
Sr2 0.00305 -0.00164 0.00683
Sr3 -0.00122 -0.00294 -0.00201
Mo1 0.00226 0.00299 0.00280
Mo2 -0.00718 -0.00658 -0.00312
Mo3 0.20489 0.13914 -0.14561
Mo4 -0.00660 0.00298 0.00101
Mo5 0.00118 0.00573 0.00520
Mo6 0.00232 -0.00644 0.00410
Mo7 -0.00109 -0.00991 0.00066
Sn1 0.00254 -0.00427 0.00000
Sn2 -0.00403 0.00349 0.01275

O9 moved by -0.01500 0.00001 0.00000
O1 -0.00068 0.00289 0.00188
O2 0.00393 -0.00156 0.00502
O3 0.00111 -0.00416 0.00162
O4 0.00224 -0.00219 -0.00281
O5 0.00486 0.00234 0.00554
O6 0.00134 0.00124 -0.01895
O7 -0.00017 -0.00107 -0.00062
O8 0.00020 -0.00059 -0.00073
O9 0.23294 0.15567 -0.16878
O10 -0.00019 -0.00059 -0.00223
O11 0.00458 -0.00055 0.00252
O12 -0.00080 -0.00266 0.00619
O13 -0.00486 0.01275 0.01246
O14 0.02741 -0.01819 -0.01025
O15 0.00168 -0.00358 0.00114
O16 0.00162 -0.00067 0.00150
O17 -0.00091 0.00411 0.00141
O18 -0.00876 -0.00327 0.00011
O19 -0.00417 -0.00176 -0.00007
O20 -0.00787 -0.00148 -0.00364
O21 -0.04343 -0.01706 -0.00279
O22 -0.01196 -0.01041 0.03669
O23 -0.00423 -0.01205 -0.00382
O24 -0.00099 0.00668 0.00948
O25 -0.00557 0.00039 -0.00036
O26 0.00078 0.00051 -0.00169
O27 0.00112 0.00110 -0.00691
O28 0.00378 -0.00566 -0.00309
Sr1 0.01211 -0.00711 0.00275
Sr2 -0.00146 0.00182 -0.00314
Sr3 0.00156 0.00139 0.00556
Mo1 -0.00361 0.00231 -0.00056
Mo2 0.00279 0.00030 0.00386
Mo3 -0.20226 -0.12866 0.14489
Mo4 0.00174 0.00488 0.00253
Mo5 -0.00450 -0.00269 -0.01042
Mo6 -0.00004 0.01932 -0.00708
Mo7 0.00336 0.01253 0.00553
Sn1 -0.00420 0.00540 0.00365
Sn2 0.00154 -0.00963 -0.00641

O9 moved by -0.00265 0.01476 0.00000
O1 -0.00316 0.00085 0.00199
O2 -0.00166 0.00018 -0.00417
O3 -0.00015 0.00158 0.00112
O4 -0.00293 -0.00282 -0.00374
O5 0.00109 0.00010 0.00073
O6 -0.00386 -0.00526 -0.00947
O7 0.00346 0.00411 -0.00359
O8 0.00041 0.00022 0.00022
O9 -0.11437 -0.19313 0.13351
O10 0.00088 0.00341 0.00358
O11 -0.00416 -0.00005 -0.00438
O12 0.00071 -0.00244 0.00030
O13 -0.00817 -0.00441 0.01500
O14 0.00445 0.05133 -0.01781
O15 0.00056 0.00214 -0.00048
O16 0.00283 -0.00024 -0.00034
O17 -0.00007 0.00293 -0.00029
O18 -0.00051 -0.00090 -0.00085
O19 0.00012 0.00051 -0.00216
O20 0.00156 0.00318 -0.00311
O21 0.01685 -0.00502 0.00737
O22 0.00593 0.00521 -0.01927
O23 0.00115 -0.00161 0.00104
O24 0.00102 0.00194 0.00603
O25 0.00182 -0.00158 -0.00067
O26 0.00176 0.00276 -0.00836
O27 0.00004 0.00376 -0.00037
O28 0.00883 0.02046 0.00770
Sr1 -0.00604 0.00662 -0.00361
Sr2 0.00021 0.00184 0.00189
Sr3 -0.00013 -0.00144 -0.00017
Mo1 0.00136 0.00266 0.00291
Mo2 -0.00188 -0.00168 0.00226
Mo3 0.10050 0.13202 -0.10739
Mo4 -0.00123 -0.00028 0.00469
Mo5 -0.00201 -0.00181 -0.00247
Mo6 0.00127 -0.00360 0.00294
Mo7 -0.00955 -0.00321 -0.00122
Sn1 0.00471 -0.02153 -0.00243
Sn2 -0.00165 0.00318 0.00306

O9 moved by 0.00265 -0.01476 0.00000
O1 -0.00110 0.00100 -0.00068
O2 0.00221 -0.00186 0.00319
O3 0.00181 -0.00525 0.00050
O4 0.00619 -0.00447 0.00152
O5 0.00126 0.00168 0.00221
O6 0.00164 0.00509 0.00435
O7 0.00121 -0.00040 -0.00091
O8 -0.00016 0.00137 -0.00135
O9 0.11459 0.19681 -0.13636
O10 0.00116 -0.00213 -0.00039
O11 0.00246 -0.00184 0.00165
O12 -0.00068 -0.00190 0.00524
O13 0.01010 0.00358 -0.01638
O14 -0.00221 -0.05299 0.01674
O15 0.00069 -0.00628 0.00229
O16 0.00201 -0.00069 0.00137
O17 -0.00050 0.00344 0.00124
O18 -0.00440 -0.00185 -0.00053
O19 -0.00268 -0.00095 -0.00009
O20 -0.00808 -0.00254 -0.00241
O21 -0.01855 0.00315 -0.01293
O22 -0.00584 -0.01323 0.02347
O23 -0.00138 0.00005 -0.00065
O24 0.00033 -0.00011 0.00151
O25 0.00216 0.00023 -0.00028
O26 0.00055 -0.00071 -0.00108
O27 0.00167 -0.00266 -0.00486
O28 -0.00947 -0.02269 -0.01061
Sr1 0.00638 -0.00765 0.00139
Sr2 0.00142 -0.00152 0.00166
Sr3 0.00041 -0.00012 0.00374
Mo1 -0.00263 0.00265 -0.00068
Mo2 -0.00251 -0.00464 -0.00156
Mo3 -0.09900 -0.13102 0.11271
Mo4 -0.00376 0.00819 -0.00125
Mo5 -0.00121 0.00490 -0.00273
Mo6 0.00098 0.01657 -0.00592
Mo7 0.01211 0.00561 0.00738
Sn1 -0.00637 0.02261 0.00624
Sn2 -0.00084 -0.00942 0.00325

O9 moved by -0.00002 -0.00522 0.01406
O1 -0.00504 0.00830 0.00555
O2 0.00653 -0.00092 0.00937
O3 0.00129 -0.00301 0.00226
O4 0.01286 -0.00671 0.00338
O5 0.00180 0.00336 0.00855
O6 0.01629 0.00323 0.03470
O7 0.00085 -0.00075 -0.00270
O8 -0.00036 0.00503 -0.00144
O9 0.20946 0.23209 -0.32322
O10 -0.00023 -0.00340 -0.00622
O11 0.00426 -0.00027 0.00377
O12 -0.00286 -0.00280 0.01136
O13 -0.00636 0.01307 0.00584
O14 0.01603 -0.04736 -0.00398
O15 0.00127 -0.00900 0.00269
O16 0.00046 0.00150 0.00999
O17 -0.00074 0.00249 0.00443
O18 -0.00930 -0.00370 -0.00070
O19 -0.00285 -0.00096 0.00102
O20 -0.00840 -0.00171 -0.00124
O21 -0.02960 0.00334 -0.03437
O22 -0.00828 -0.01170 0.03336
O23 -0.00187 -0.00287 -0.00264
O24 -0.00275 0.00478 0.00513
O25 0.00010 -0.00031 0.00088
O26 0.00046 -0.00223 0.00270
O27 0.00041 -0.00133 -0.00306
O28 -0.00258 -0.00876 -0.00841
Sr1 0.01303 -0.00933 0.00923
Sr2 -0.00626 -0.00806 0.02557
Sr3 -0.00199 -0.00100 0.00433
Mo1 -0.00226 0.00298 -0.00852
Mo2 -0.00724 -0.01293 -0.01641
Mo3 -0.19080 -0.18453 0.24466
Mo4 -0.00341 0.01390 0.00024
Mo5 0.00548 -0.00145 -0.01423
Mo6 -0.00100 0.01625 -0.01215
Mo7 0.00831 0.00740 0.00909
Sn1 -0.00504 0.01622 0.00992
Sn2 0.00033 -0.00886 -0.00874

O9 moved by 0.00002 0.00522 -0.01406
O1 0.00075 -0.00638 -0.00423
O2 -0.00586 -0.00072 -0.01021
O3 0.00036 -0.00063 -0.00061
O4 -0.00946 -0.00068 -0.00551
O5 0.00055 -0.00157 -0.00556
O6 -0.01884 -0.00322 -0.04069
O7 0.00386 0.00450 -0.00187
O8 0.00062 -0.00349 0.00037
O9 -0.22081 -0.24049 0.32535
O10 0.00218 0.00463 0.00920
O11 -0.00587 -0.00161 -0.00634
O12 0.00284 -0.00156 -0.00567
O13 0.00820 -0.01414 -0.00690
O14 -0.01424 0.04442 0.00373
O15 0.00000 0.00475 -0.00089
O16 0.00439 -0.00242 -0.00892
O17 0.00014 0.00391 -0.00339
O18 0.00428 0.00092 -0.00070
O19 0.00031 0.00052 -0.00325
O20 0.00183 0.00235 -0.00417
O21 0.02845 -0.00547 0.02971
O22 0.00845 0.00345 -0.02943
O23 0.00167 0.00122 0.00300
O24 0.00410 -0.00298 0.00230
O25 0.00389 -0.00106 -0.00180
O26 0.00185 0.00426 -0.01211
O27 0.00125 0.00244 -0.00199
O28 0.00238 0.00744 0.00582
Sr1 -0.01281 0.00833 -0.01128
Sr2 0.00703 0.00743 -0.01889
Sr3 0.00226 -0.00062 -0.00078
Mo1 0.00097 0.00235 0.01044
Mo2 0.00282 0.00663 0.01694
Mo3 0.20477 0.19947 -0.24892
Mo4 -0.00154 -0.00582 0.00334
Mo5 -0.00861 0.00461 0.00904
Mo6 0.00320 -0.00340 0.00903
Mo7 -0.00601 -0.00495 -0.00296
Sn1 0.00350 -0.01512 -0.00617
Sn2 -0.00282 0.00271 0.01497

O10 moved by 0.01500 -0.00001 0.00000
O1 -0.00686 0.00252 0.00100
O2 0.00067 -0.00052 0.00183
O3 0.00041 -0.00272 0.00253
O4 -0.01734 0.00847 -0.01374
O5 -0.00014 0.00037 0.00196
O6 0.00035 0.00088 -0.00087
O7 0.01847 0.00037 -0.01350
O8 0.00051 0.00080 -0.00022
O9 0.00294 0.00181 -0.00474
O10 -0.11779 -0.05367 -0.12930
O11 0.00099 0.00042 0.00168
O12 0.00051 -0.00175 0.00359
O13 0.00033 -0.00476 0.00607
O14 -0.00081 0.01407 0.00676
O15 0.01450 0.00792 -0.01167
O16 0.00474 -0.00076 0.00066
O17 0.00000 0.00400 0.00179
O18 0.01374 0.00988 0.01593
O19 -0.00177 0.00063 0.00128
O20 -0.00561 0.00106 -0.00131
O21 -0.00462 -0.00119 -0.00621
O22 -0.00090 -0.00634 0.00551
O23 0.00564 -0.00240 -0.00339
O24 0.00271 0.00311 0.00466
O25 0.00321 -0.00113 0.00051
O26 -0.00293 -0.01443 0.01033
O27 0.00068 0.00064 -0.00158
O28 0.02664 0.00146 0.00701
Sr1 -0.00071 -0.00155 -0.00065
Sr2 -0.00279 0.00034 0.00369
Sr3 -0.00123 0.00085 0.00238
Mo1 -0.00308 0.00126 -0.00332
Mo2 -0.00427 -0.00326 -0.00154
Mo3 0.00455 -0.00097 0.00325
Mo4 0.06057 0.04086 0.08524
Mo5 -0.00072 -0.00790 0.00094
Mo6 0.00202 0.00582 -0.00800
Mo7 -0.01345 -0.00217 0.00794
Sn1 0.01800 -0.00246 0.03277
Sn2 0.00284 0.00047 -0.00927

O10 moved by -0.01500 0.00001 0.00000
O1 0.00264 -0.00067 0.00031
O2 -0.00010 -0.00115 -0.00282
O3 0.00125 -0.00094 -0.00091
O4 0.02059 -0.01576 0.01140
O5 0.00251 0.00140 0.00095
O6 -0.00271 -0.00103 -0.00457
O7 -0.01341 0.00316 0.00893
O8 -0.00026 0.00074 -0.00089
O9 0.00057 0.00168 -0.00222
O10 0.12041 0.05522 0.13380
O11 -0.00265 -0.00230 -0.00432
O12 -0.00048 -0.00261 0.00197
O13 0.00153 0.00386 -0.00735
O14 0.00301 -0.01731 -0.00738
O15 -0.01353 -0.01216 0.01375
O16 0.00008 -0.00018 0.00032
O17 -0.00058 0.00240 -0.00085
O18 -0.01876 -0.01233 -0.01672
O19 -0.00078 -0.00106 -0.00354
O20 -0.00096 -0.00046 -0.00422
O21 0.00309 -0.00061 0.00057
O22 0.00111 -0.00188 -0.00151
O23 -0.00584 0.00079 0.00375
O24 -0.00136 -0.00132 0.00283
O25 0.00074 -0.00023 -0.00147
O26 0.00525 0.01660 -0.01996
O27 0.00101 0.00048 -0.00361
O28 -0.02742 -0.00300 -0.00983
Sr1 0.00145 0.00039 -0.00145
Sr2 0.00441 -0.00017 0.00001
Sr3 0.00153 -0.00242 0.00117
Mo1 0.00180 0.00407 0.00551
Mo2 -0.00003 -0.00297 0.00237
Mo3 -0.00689 0.00330 0.00554
Mo4 -0.06634 -0.03327 -0.08217
Mo5 -0.00253 0.01101 -0.00611
Mo6 0.00023 0.00707 0.00502
Mo7 0.01614 0.00475 -0.00179
Sn1 -0.01934 0.00358 -0.03024
Sn2 -0.00538 -0.00666 0.01573

O10 moved by -0.00265 0.01476 0.00000
O1 -0.00088 0.00152 -0.00145
O2 0.00166 0.00053 0.00284
O3 0.00101 -0.00355 0.00243
O4 -0.00156 0.01867 0.01968
O5 -0.00096 0.00045 0.00184
O6 -0.00030 0.00135 -0.00057
O7 -0.01238 0.00050 0.00568
O8 -0.00022 -0.00021 0.00085
O9 0.00275 0.00470 -0.00635
O10 -0.03247 -0.12893 -0.15375
O11 0.00001 -0.00048 0.00025
O12 0.00017 -0.00232 0.00409
O13 -0.00007 0.00129 -0.00233
O14 0.00283 0.02311 0.01256
O15 0.00112 -0.00461 -0.00060
O16 0.00299 -0.00094 0.00079
O17 -0.00011 0.00405 0.00190
O18 0.01729 0.00010 -0.00257
O19 -0.00134 0.00013 0.00121
O20 -0.00530 0.00213 0.00756
O21 -0.00416 0.00033 -0.00514
O22 -0.00074 -0.00375 0.00468
O23 0.00391 -0.00556 -0.00320
O24 0.00089 0.00202 0.00333
O25 0.00358 -0.00087 0.00034
O26 -0.00317 -0.02156 0.00496
O27 -0.00014 0.00104 0.00004
O28 -0.00060 -0.00247 -0.00108
Sr1 -0.00042 -0.00221 -0.00052
Sr2 0.00126 -0.00135 0.00130
Sr3 0.00323 -0.01025 0.00857
Mo1 -0.00175 0.00194 -0.00393
Mo2 -0.00314 -0.00264 -0.00239
Mo3 0.00799 -0.01447 0.00303
Mo4 0.02620 0.12082 0.12947
Mo5 -0.00296 0.00227 -0.00014
Mo6 -0.00073 0.00381 -0.01041
Mo7 0.00428 0.01127 -0.00322
Sn1 -0.00801 0.00589 -0.01558
Sn2 0.00022 -0.00174 -0.00420

O10 moved by 0.00265 -0.01476 0.00000
O1 -0.00347 0.00034 0.00282
O2 -0.00110 -0.00219 -0.00380
O3 0.00065 -0.00012 -0.00079
O4 0.00496 -0.02570 -0.02129
O5 0.00330 0.00132 0.00106
O6 -0.00207 -0.00151 -0.00489
O7 0.01727 0.00328 -0.01027
O8 0.00047 0.00174 -0.00195
O9 0.00074 -0.00125 -0.00058
O10 0.03267 0.13072 0.15245
O11 -0.00167 -0.00140 -0.00289
O12 -0.00014 -0.00205 0.00146
O13 0.00193 -0.00224 0.00105
O14 -0.00082 -0.02653 -0.01337
O15 0.00026 0.00060 0.00230
O16 0.00187 0.00000 0.00018
O17 -0.00047 0.00235 -0.00095
O18 -0.02219 -0.00292 0.00116
O19 -0.00119 -0.00056 -0.00344
O20 -0.00126 -0.00149 -0.01301
O21 0.00262 -0.00212 -0.00052
O22 0.00095 -0.00448 -0.00067
O23 -0.00420 0.00383 0.00360
O24 0.00049 -0.00021 0.00419
O25 0.00039 -0.00048 -0.00129
O26 0.00546 0.02356 -0.01445
O27 0.00183 0.00009 -0.00519
O28 0.00033 0.00094 -0.00151
Sr1 0.00115 0.00105 -0.00157
Sr2 0.00035 0.00155 0.00243
Sr3 -0.00300 0.00866 -0.00508
Mo1 0.00045 0.00339 0.00609
Mo2 -0.00117 -0.00357 0.00322
Mo3 -0.01030 0.01688 0.00574
Mo4 -0.03003 -0.11323 -0.12281
Mo5 -0.00019 0.00070 -0.00500
Mo6 0.00296 0.00904 0.00735
Mo7 -0.00181 -0.00876 0.00937
Sn1 0.00676 -0.00477 0.02023
Sn2 -0.00275 -0.00444 0.01061

O10 moved by -0.00002 -0.00522 0.01406
O1 -0.00614 0.00140 0.00065
O2 0.00539 0.00371 0.00813
O3 0.00067 -0.00590 0.00704
O4 -0.02500 0.03261 -0.01467
O5 -0.00077 0.00065 0.00822
O6 0.00294 0.00229 0.00295
O7 0.00308 0.00600 -0.01304
O8 -0.00057 -0.00261 0.00356
O9 0.00486 0.00320 -0.00913
O10 -0.10313 -0.12149 -0.38863
O11 0.00432 0.00255 0.00698
O12 -0.00043 -0.00494 0.00961
O13 0.00282 -0.01517 0.01795
O14 0.00067 0.02070 0.00532
O15 -0.00949 -0.00957 0.00389
O16 0.00352 0.00019 0.00893
O17 0.00002 0.00600 0.00418
O18 0.04429 0.00766 -0.01318
O19 -0.00327 0.00180 0.00502
O20 -0.01212 0.01093 0.02734
O21 -0.00505 -0.00209 -0.00909
O22 -0.00154 -0.00740 0.01001
O23 -0.00820 -0.00415 0.00035
O24 0.00086 0.00182 0.00080
O25 0.00311 -0.00166 0.00344
O26 -0.00217 -0.01936 0.03536
O27 -0.00327 0.00258 0.00465
O28 0.02409 0.00175 0.00450
Sr1 0.00024 -0.00100 0.00165
Sr2 -0.00220 -0.00202 0.00277
Sr3 -0.00560 -0.00003 0.00563
Mo1 -0.00413 0.00159 -0.01586
Mo2 -0.00555 -0.00298 -0.01394
Mo3 0.00138 0.00121 0.00556
Mo4 0.06243 0.09573 0.27812
Mo5 0.00402 0.00732 -0.00709
Mo6 -0.00407 -0.00185 -0.02892
Mo7 0.00203 -0.00613 0.00266
Sn1 0.02499 -0.00998 0.06758
Sn2 0.00700 0.00664 -0.02930

O10 moved by 0.00002 0.00522 -0.01406
O1 0.00186 0.00050 0.00066
O2 -0.00485 -0.00540 -0.00916
O3 0.00099 0.00225 -0.00544
O4 0.02776 -0.03959 0.01194
O5 0.00309 0.00111 -0.00537
O6 -0.00531 -0.00244 -0.00839
O7 0.00140 -0.00229 0.00872
O8 0.00082 0.00413 -0.00466
O9 -0.00137 0.00026 0.00220
O10 0.10549 0.11591 0.39007
O11 -0.00597 -0.00441 -0.00956
O12 0.00047 0.00060 -0.00409
O13 -0.00105 0.01458 -0.01949
O14 0.00143 -0.02397 -0.00582
O15 0.01079 0.00558 -0.00222
O16 0.00135 -0.00114 -0.00802
O17 -0.00060 0.00039 -0.00324
O18 -0.04858 -0.01042 0.01129
O19 0.00076 -0.00224 -0.00730
O20 0.00588 -0.01051 -0.03324
O21 0.00352 0.00031 0.00348
O22 0.00174 -0.00079 -0.00598
O23 0.00806 0.00244 -0.00001
O24 0.00053 0.00001 0.00672
O25 0.00093 0.00029 -0.00438
O26 0.00455 0.02159 -0.04437
O27 0.00497 -0.00144 -0.00980
O28 -0.02472 -0.00331 -0.00708
Sr1 0.00048 -0.00018 -0.00377
Sr2 0.00375 0.00222 0.00097
Sr3 0.00593 -0.00163 -0.00200
Mo1 0.00285 0.00373 0.01804
Mo2 0.00122 -0.00321 0.01483
Mo3 -0.00360 0.00103 0.00311
Mo4 -0.06347 -0.08029 -0.26312
Mo5 -0.00728 -0.00439 0.00207
Mo6 0.00636 0.01477 0.02603
Mo7 0.00041 0.00886 0.00338
Sn1 -0.03106 0.00988 -0.07274
Sn2 -0.00950 -0.01278 0.03573

O11 moved by 0.01500 -0.00001 0.00000
O1 -0.00665 0.00018 0.00258
O2 0.00109 -0.01146 -0.01939
O3 0.01992 0.01389 -0.01529
O4 0.00199 -0.00431 -0.00217
O5 -0.00634 -0.00012 -0.00188
O6 -0.00688 -0.00128 -0.00962
O7 0.00432 0.00174 -0.00252
O8 0.01364 -0.01427 -0.00184
O9 -0.00362 -0.00259 0.00030
O10 0.00278 0.00180 0.00740
O11 -0.27834 -0.05960 -0.09975
O12 0.00547 -0.01844 0.03766
O13 -0.00016 0.01301 0.00161
O14 0.00195 -0.01896 0.01050
O15 -0.00024 -0.00565 0.00181
O16 0.00288 0.00069 0.00085
O17 -0.00441 0.04234 0.01411
O18 0.00284 -0.00008 0.00042
O19 0.07691 -0.00584 -0.00421
O20 0.05055 0.00344 0.01186
O21 0.00291 0.00019 -0.00018
O22 0.00553 -0.01469 0.00136
O23 0.00264 -0.00275 0.00127
O24 0.00074 -0.00105 0.00687
O25 0.01297 0.00122 -0.00190
O26 0.00168 0.00077 -0.00556
O27 0.04570 0.00187 -0.03854
O28 -0.00691 -0.00440 -0.00514
Sr1 0.00107 -0.00459 0.00275
Sr2 0.00710 -0.00114 -0.00483
Sr3 -0.00278 -0.00176 0.00191
Mo1 0.14192 0.02811 0.06285
Mo2 -0.00326 -0.00835 0.00742
Mo3 0.00405 0.01130 -0.00005
Mo4 -0.00802 0.00389 -0.00014
Mo5 0.00371 0.01584 -0.00874
Mo6 -0.07202 0.02953 0.02915
Mo7 -0.02410 0.02075 0.01454
Sn1 0.01206 0.00185 -0.00584
Sn2 -0.00272 -0.01108 0.01037

O11 moved by -0.01500 0.00001 0.00000
O1 0.00239 0.00170 -0.00129
O2 -0.00095 0.00980 0.01838
O3 -0.01799 -0.01696 0.01654
O4 0.00128 -0.00302 -0.00007
O5 0.00875 0.00185 0.00489
O6 0.00462 0.00120 0.00435
O7 0.00040 0.00203 -0.00201
O8 -0.01345 0.01591 0.00082
O9 0.00718 0.00608 -0.00729
O10 -0.00085 -0.00056 -0.00446
O11 0.28771 0.06246 0.10620
O12 -0.00510 0.01462 -0.03267
O13 0.00187 -0.01418 -0.00282
O14 -0.00014 0.01622 -0.01138
O15 0.00151 0.00158 -0.00004
O16 0.00199 -0.00164 0.00016
O17 0.00431 -0.03702 -0.01326
O18 -0.00782 -0.00269 -0.00183
O19 -0.07873 0.00530 0.00176
O20 -0.05611 -0.00264 -0.01678
O21 -0.00456 -0.00201 -0.00553
O22 -0.00530 0.00615 0.00283
O23 -0.00287 0.00104 -0.00090
O24 0.00062 0.00287 0.00058
O25 -0.00899 -0.00262 0.00099
O26 0.00063 0.00134 -0.00397
O27 -0.04493 -0.00099 0.03435
O28 0.00739 0.00282 0.00227
Sr1 -0.00040 0.00344 -0.00486
Sr2 -0.00557 0.00132 0.00868
Sr3 0.00307 0.00018 0.00174
Mo1 -0.15836 -0.02754 -0.07010
Mo2 -0.00123 0.00244 -0.00693
Mo3 -0.00614 -0.00910 0.00868
Mo4 0.00311 0.00408 0.00377
Mo5 -0.00692 -0.01294 0.00365
Mo6 0.07630 -0.01682 -0.03276
Mo7 0.02594 -0.01857 -0.00865
Sn1 -0.01302 -0.00008 0.01117
Sn2 0.00038 0.00499 -0.00421

O11 moved by -0.00265 0.01476 0.00000
O1 -0.00198 0.00019 0.00088
O2 -0.01117 0.00276 0.01238
O3 0.01154 -0.00634 -0.00505
O4 0.00098 -0.00314 -0.00005
O5 0.00020 0.00238 -0.00053
O6 -0.00090 0.00332 -0.00151
O7 0.00157 0.00014 -0.00140
O8 -0.00984 0.00899 -0.00313
O9 0.00230 0.00332 -0.00311
O10 0.00201 0.00114 0.00442
O11 -0.01181 -0.09956 -0.04565
O12 -0.00892 -0.01114 -0.00096
O13 0.00413 0.02050 0.00544
O14 -0.00381 0.00638 -0.01255
O15 0.00074 -0.00207 0.00101
O16 0.00238 -0.00030 -0.00030
O17 0.01179 0.00774 0.00970
O18 -0.00212 -0.00117 -0.00015
O19 0.00129 -0.00058 -0.00029
O20 -0.00288 -0.00538 -0.00751
O21 -0.00169 -0.00003 -0.00248
O22 -0.00422 0.00630 -0.00114
O23 -0.00045 -0.00021 0.00031
O24 0.00076 0.00068 0.00375
O25 0.00004 0.00125 -0.00087
O26 0.00103 0.00168 -0.00428
O27 0.00980 -0.00448 -0.01088
O28 -0.01328 -0.00077 0.00467
Sr1 -0.00013 -0.00194 -0.00012
Sr2 0.00040 0.00012 -0.00028
Sr3 0.00037 -0.00030 0.00148
Mo1 0.00721 0.04923 0.00957
Mo2 -0.00039 -0.01585 0.00296
Mo3 0.00408 -0.01434 0.00549
Mo4 -0.00239 0.00184 -0.00157
Mo5 -0.00193 0.00333 -0.00134
Mo6 0.00863 0.03049 0.00709
Mo7 0.00909 0.00813 0.00657
Sn1 0.00181 0.01927 0.02097
Sn2 -0.00424 -0.01157 0.00848

O11 moved by 0.00265 -0.01476 0.00000
O1 -0.00231 0.00165 0.00046
O2 0.01188 -0.00442 -0.01367
O3 -0.00982 0.00257 0.00665
O4 0.00228 -0.00419 -0.00217
O5 0.00212 -0.00060 0.00338
O6 -0.00148 -0.00351 -0.00394
O7 0.00311 0.00358 -0.00312
O8 0.00989 -0.00740 0.00200
O9 0.00117 0.00013 -0.00380
O10 -0.00003 0.00015 -0.00132
O11 0.00828 0.09739 0.04202
O12 0.00906 0.00667 0.00670
O13 -0.00213 -0.02096 -0.00645
O14 0.00595 -0.00951 0.01212
O15 0.00052 -0.00206 0.00077
O16 0.00247 -0.00067 0.00123
O17 -0.01270 -0.00137 -0.00893
O18 -0.00279 -0.00158 -0.00123
O19 -0.00358 0.00010 -0.00196
O20 -0.00377 0.00599 0.00198
O21 0.00016 -0.00174 -0.00315
O22 0.00459 -0.01467 0.00516
O23 0.00021 -0.00155 0.00006
O24 0.00060 0.00110 0.00377
O25 0.00394 -0.00259 -0.00007
O26 0.00129 0.00041 -0.00522
O27 -0.00797 0.00562 0.00562
O28 0.01282 -0.00078 -0.00718
Sr1 0.00086 0.00075 -0.00198
Sr2 0.00122 0.00004 0.00395
Sr3 -0.00010 -0.00127 0.00206
Mo1 -0.00704 -0.04333 -0.00660
Mo2 -0.00387 0.00961 -0.00206
Mo3 -0.00627 0.01657 0.00321
Mo4 -0.00260 0.00609 0.00506
Mo5 -0.00124 -0.00012 -0.00382
Mo6 -0.00644 -0.01760 -0.01011
Mo7 -0.00660 -0.00540 -0.00035
Sn1 -0.00334 -0.01844 -0.01706
Sn2 0.00167 0.00537 -0.00200

O11 moved by -0.00002 -0.00522 0.01406
O1 -0.00353 -0.00019 0.00304
O2 -0.01655 0.00774 0.00713
O3 -0.01140 -0.01051 0.00514
O4 0.00094 -0.00310 0.00069
O5 0.00039 -0.00063 -0.00019
O6 -0.00501 -0.00321 -0.00957
O7 0.00166 -0.00011 -0.00015
O8 0.00402 -0.00278 -0.00513
O9 -0.00172 -0.00211 -0.00008
O10 0.00332 0.00239 0.00916
O11 -0.07643 -0.02222 -0.23072
O12 0.02203 -0.00569 0.03057
O13 0.00275 0.00373 -0.00616
O14 0.01627 -0.03581 0.02534
O15 0.00052 -0.00439 0.00247
O16 0.00241 -0.00099 -0.00105
O17 -0.00263 0.02083 0.00385
O18 -0.00042 -0.00031 0.00087
O19 0.01640 0.00013 -0.00184
O20 0.01542 0.00005 -0.00958
O21 0.00342 -0.00056 -0.00070
O22 0.00381 -0.00265 -0.00574
O23 -0.00108 0.00172 -0.00006
O24 0.00155 0.00028 0.00799
O25 0.00491 -0.00045 -0.00251
O26 0.00078 0.00021 -0.00276
O27 -0.00575 -0.00058 -0.01801
O28 -0.02067 0.00195 0.00638
Sr1 0.00135 -0.00037 -0.00088
Sr2 0.00290 -0.00124 -0.00682
Sr3 -0.00060 -0.00013 -0.00315
Mo1 0.03988 -0.00558 0.07274
Mo2 -0.00122 -0.00460 0.01139
Mo3 -0.00900 0.01847 0.01065
Mo4 -0.00392 0.00111 -0.00677
Mo5 -0.00148 0.01110 -0.01031
Mo6 -0.00491 0.00877 0.04025
Mo7 0.00867 0.00396 0.00877
Sn1 0.01552 0.02427 0.06378
Sn2 -0.00260 0.00150 0.01194

O11 moved by 0.00002 0.00522 -0.01406
O1 -0.00075 0.00205 -0.00170
O2 0.01725 -0.00968 -0.00824
O3 0.01337 0.00696 -0.00360
O4 0.00232 -0.00423 -0.00290
O5 0.00194 0.00243 0.00311
O6 0.00265 0.00306 0.00411
O7 0.00302 0.00383 -0.00438
O8 -0.00370 0.00423 0.00404
O9 0.00517 0.00550 -0.00683
O10 -0.00135 -0.00111 -0.00609
O11 0.07334 0.01857 0.22258
O12 -0.02279 0.00141 -0.02575
O13 -0.00086 -0.00476 0.00484
O14 -0.01373 0.03170 -0.02500
O15 0.00074 0.00028 -0.00068
O16 0.00244 0.00006 0.00205
O17 0.00213 -0.01450 -0.00278
O18 -0.00451 -0.00244 -0.00224
O19 -0.01894 -0.00056 -0.00049
O20 -0.02185 0.00057 0.00398
O21 -0.00490 -0.00123 -0.00495
O22 -0.00359 -0.00553 0.00969
O23 0.00082 -0.00346 0.00041
O24 -0.00017 0.00154 -0.00050
O25 -0.00094 -0.00091 0.00156
O26 0.00153 0.00187 -0.00671
O27 0.00736 0.00166 0.01273
O28 0.02003 -0.00340 -0.00882
Sr1 -0.00061 -0.00080 -0.00119
Sr2 -0.00132 0.00144 0.01050
Sr3 0.00087 -0.00146 0.00668
Mo1 -0.04192 0.01071 -0.06995
Mo2 -0.00310 -0.00161 -0.01060
Mo3 0.00656 -0.01581 -0.00175
Mo4 -0.00105 0.00682 0.01024
Mo5 -0.00171 -0.00809 0.00515
Mo6 0.00755 0.00409 -0.04303
Mo7 -0.00615 -0.00125 -0.00250
Sn1 -0.01523 -0.02027 -0.05541
Sn2 0.00009 -0.00766 -0.00558

O12 moved by 0.01500 -0.00001 0.00000
O1 0.00694 0.01491 -0.01366
O2 0.01013 -0.00074 0.00637
O3 0.00177 -0.00526 0.00198
O4 0.00327 -0.00395 -0.00061
O5 -0.00051 0.01318 0.00815
O6 -0.00381 -0.00130 -0.00495
O7 0.00259 0.00286 -0.00332
O8 0.00245 -0.00781 -0.01038
O9 0.00258 0.00258 -0.00620
O10 0.00148 0.00088 0.00115
O11 0.00442 -0.00915 0.01969
O12 -0.09352 -0.01763 0.04904
O13 0.00112 -0.00047 -0.00102
O14 0.00157 -0.00301 0.00002
O15 0.00024 0.00398 0.00082
O16 0.00475 -0.01330 -0.00056
O17 -0.00535 0.00652 0.00746
O18 -0.00241 -0.00066 0.00021
O19 0.03303 0.01280 -0.01597
O20 -0.00188 0.00005 -0.00316
O21 -0.00053 -0.00079 -0.00307
O22 0.00114 -0.00209 0.00117
O23 -0.00011 -0.00077 -0.00039
O24 -0.00569 -0.00557 0.00947
O25 0.00265 -0.00090 -0.00047
O26 0.00207 0.00127 -0.00375
O27 0.00574 0.00209 -0.00447
O28 -0.00213 -0.00095 -0.00199
Sr1 0.00061 -0.00088 0.00078
Sr2 0.00749 -0.00474 -0.00447
Sr3 -0.00348 -0.00020 -0.00016
Mo1 0.02722 0.02133 -0.04233
Mo2 0.00617 -0.00014 0.00057
Mo3 -0.00156 0.00166 0.00770
Mo4 -0.00580 0.00316 0.00025
Mo5 0.02281 -0.01056 -0.00264
Mo6 -0.01962 0.00655 -0.00138
Mo7 0.00130 0.00190 0.00783
Sn1 -0.00198 -0.00116 0.00102
Sn2 -0.00513 -0.00367 0.00125

O12 moved by -0.01500 0.00001 0.00000
O1 -0.01098 -0.01264 0.01452
O2 -0.00947 -0.00097 -0.00730
O3 -0.00014 0.00166 -0.00035
O4 0.00000 -0.00339 -0.00163
O5 0.00277 -0.01130 -0.00521
O6 0.00146 0.00118 -0.00046
O7 0.00211 0.00087 -0.00123
O8 -0.00216 0.00941 0.00943
O9 0.00093 0.00087 -0.00076
O10 0.00050 0.00039 0.00193
O11 -0.00617 0.00720 -0.02206
O12 0.09204 0.01130 -0.04127
O13 0.00074 -0.00050 -0.00018
O14 0.00057 -0.00014 -0.00062
O15 0.00101 -0.00822 0.00098
O16 0.00009 0.01260 0.00158
O17 0.00466 0.00016 -0.00647
O18 -0.00253 -0.00212 -0.00160
O19 -0.03616 -0.01369 0.01405
O20 -0.00466 0.00058 -0.00225
O21 -0.00100 -0.00100 -0.00259
O22 -0.00093 -0.00619 0.00290
O23 -0.00010 -0.00104 0.00075
O24 0.00717 0.00733 -0.00189
O25 0.00133 -0.00043 -0.00046
O26 0.00025 0.00081 -0.00574
O27 -0.00376 -0.00112 -0.00130
O28 0.00179 -0.00061 -0.00063
Sr1 0.00014 -0.00033 -0.00285
Sr2 -0.00586 0.00475 0.00790
Sr3 0.00376 -0.00142 0.00377
Mo1 -0.02738 -0.01396 0.04250
Mo2 -0.01044 -0.00614 0.00020
Mo3 -0.00074 0.00072 0.00104
Mo4 0.00083 0.00482 0.00330
Mo5 -0.02560 0.01357 -0.00239
Mo6 0.02194 0.00624 -0.00174
Mo7 0.00103 0.00093 -0.00163
Sn1 0.00036 0.00235 0.00272
Sn2 0.00261 -0.00251 0.00507

O12 moved by -0.00265 0.01476 0.00000
O1 0.01008 0.00292 -0.00742
O2 -0.00382 0.00098 -0.00062
O3 0.00115 -0.00782 0.00375
O4 0.00184 -0.00438 -0.00055
O5 0.00837 0.02746 0.01586
O6 0.00145 0.00578 0.00191
O7 0.00302 0.00215 -0.00671
O8 -0.00562 -0.00002 0.01458
O9 0.00210 0.00139 -0.00371
O10 0.00134 0.00054 -0.00131
O11 -0.01804 -0.01126 -0.01328
O12 0.00253 -0.29895 0.20905
O13 0.00126 -0.00280 0.00092
O14 -0.00043 0.00179 -0.00229
O15 0.00057 0.02642 -0.00228
O16 -0.01226 0.02618 0.01395
O17 -0.00143 0.05044 -0.01419
O18 -0.00053 -0.00056 -0.00005
O19 0.00872 -0.00270 -0.00028
O20 -0.00207 -0.00093 -0.00305
O21 -0.00078 -0.00088 -0.00415
O22 0.00076 -0.00077 0.00336
O23 0.00234 -0.00612 0.00112
O24 -0.00480 0.00069 -0.01437
O25 -0.00304 0.00283 0.00105
O26 0.00245 0.00375 -0.00583
O27 0.03207 -0.00760 -0.04806
O28 -0.00150 -0.00342 -0.00399
Sr1 0.00172 -0.00372 0.00450
Sr2 -0.00691 0.01699 0.01235
Sr3 0.00170 -0.00101 0.00413
Mo1 -0.01145 0.19863 -0.15357
Mo2 0.00303 -0.02402 -0.01968
Mo3 -0.00235 -0.00147 0.00419
Mo4 -0.00642 0.00110 0.00277
Mo5 0.00062 -0.02371 -0.00193
Mo6 0.00405 0.00869 -0.00443
Mo7 -0.00553 0.02219 0.00972
Sn1 0.00267 0.00450 0.01066
Sn2 -0.00687 -0.00326 -0.00212

O12 moved by 0.00265 -0.01476 0.00000
O1 -0.01407 -0.00112 0.00865
O2 0.00434 -0.00262 -0.00037
O3 0.00051 0.00405 -0.00210
O4 0.00142 -0.00296 -0.00165
O5 -0.00570 -0.02498 -0.01257
O6 -0.00374 -0.00591 -0.00725
O7 0.00165 0.00161 0.00219
O8 0.00584 0.00134 -0.01557
O9 0.00143 0.00207 -0.00323
O10 0.00067 0.00075 0.00442
O11 0.01637 0.00950 0.01037
O12 -0.00140 0.29587 -0.21170
O13 0.00060 0.00182 -0.00214
O14 0.00257 -0.00489 0.00165
O15 0.00068 -0.02990 0.00399
O16 0.01651 -0.02631 -0.01277
O17 0.00082 -0.04520 0.01591
O18 -0.00434 -0.00215 -0.00130
O19 -0.01097 0.00241 -0.00215
O20 -0.00456 0.00155 -0.00247
O21 -0.00080 -0.00092 -0.00153
O22 -0.00055 -0.00738 0.00065
O23 -0.00260 0.00437 -0.00075
O24 0.00601 0.00098 0.02164
O25 0.00693 -0.00419 -0.00196
O26 -0.00012 -0.00162 -0.00369
O27 -0.03086 0.00850 0.04342
O28 0.00124 0.00189 0.00139
Sr1 -0.00099 0.00258 -0.00658
Sr2 0.00905 -0.01726 -0.00961
Sr3 -0.00144 -0.00054 -0.00060
Mo1 0.00854 -0.19628 0.16512
Mo2 -0.00745 0.01818 0.02025
Mo3 0.00002 0.00381 0.00460
Mo4 0.00137 0.00677 0.00072
Mo5 -0.00322 0.02776 -0.00459
Mo6 -0.00180 0.00421 0.00155
Mo7 0.00801 -0.01966 -0.00358
Sn1 -0.00432 -0.00326 -0.00681
Sn2 0.00434 -0.00284 0.00846

O12 moved by -0.00002 -0.00522 0.01406
O1 -0.02237 -0.01315 0.01516
O2 -0.00189 -0.00261 -0.00828
O3 0.00104 0.00444 -0.00492
O4 -0.00146 -0.00263 -0.00198
O5 0.00024 -0.01214 -0.01528
O6 -0.00157 -0.00493 -0.00512
O7 0.00063 -0.00193 0.00752
O8 -0.00702 0.01981 0.00465
O9 -0.00162 -0.00115 0.00423
O10 0.00162 0.00207 0.01000
O11 0.03839 0.00567 0.03080
O12 0.04961 0.32228 -0.47460
O13 0.00059 0.00355 -0.00098
O14 0.00434 -0.00817 0.00474
O15 0.00000 -0.03482 0.00327
O16 0.01456 -0.02208 -0.02260
O17 0.00895 -0.05141 -0.02207
O18 0.00309 0.00303 0.00061
O19 -0.01794 -0.00029 -0.00606
O20 -0.00453 0.00157 -0.00271
O21 -0.00018 -0.00105 0.00005
O22 -0.00077 -0.00746 0.00092
O23 -0.00401 0.00730 0.00025
O24 0.01057 -0.01782 0.04365
O25 0.00281 -0.00462 -0.00268
O26 -0.00030 0.00018 -0.00871
O27 -0.04189 0.00970 0.06587
O28 0.00234 0.00312 0.00448
Sr1 -0.00172 0.00363 -0.01389
Sr2 0.00028 -0.00541 0.00811
Sr3 -0.00165 0.00173 -0.00073
Mo1 -0.01980 -0.25776 0.35241
Mo2 -0.00942 0.01547 0.03071
Mo3 -0.00006 0.00704 -0.00202
Mo4 -0.00164 0.00175 0.00048
Mo5 -0.00750 0.06463 0.01402
Mo6 -0.00229 0.00745 0.01061
Mo7 0.01365 -0.02495 -0.01404
Sn1 -0.00858 -0.00665 -0.01939
Sn2 0.00548 -0.00337 0.01354

O12 moved by 0.00002 0.00522 -0.01406
O1 0.01880 0.01511 -0.01403
O2 0.00225 0.00100 0.00716
O3 0.00064 -0.00816 0.00650
O4 0.00472 -0.00469 -0.00023
O5 0.00204 0.01349 0.01816
O6 -0.00079 0.00473 -0.00040
O7 0.00401 0.00567 -0.01195
O8 0.00726 -0.01821 -0.00589
O9 0.00514 0.00459 -0.01113
O10 0.00040 -0.00075 -0.00681
O11 -0.03903 -0.00726 -0.03299
O12 -0.04593 -0.30641 0.45374
O13 0.00127 -0.00446 -0.00029
O14 -0.00214 0.00496 -0.00533
O15 0.00128 0.03157 -0.00167
O16 -0.00972 0.02098 0.02367
O17 -0.00920 0.05693 0.02171
O18 -0.00794 -0.00572 -0.00193
O19 0.01570 0.00005 0.00340
O20 -0.00211 -0.00095 -0.00287
O21 -0.00142 -0.00075 -0.00573
O22 0.00099 -0.00072 0.00300
O23 0.00367 -0.00887 0.00008
O24 -0.00970 0.01999 -0.03741
O25 0.00117 0.00319 0.00172
O26 0.00261 0.00189 -0.00073
O27 0.04250 -0.00823 -0.06927
O28 -0.00254 -0.00459 -0.00705
Sr1 0.00242 -0.00468 0.01177
Sr2 0.00175 0.00516 -0.00512
Sr3 0.00189 -0.00327 0.00417
Mo1 0.01358 0.24013 -0.32021
Mo2 0.00491 -0.02109 -0.02974
Mo3 -0.00223 -0.00462 0.01088
Mo4 -0.00344 0.00611 0.00289
Mo5 0.00485 -0.05960 -0.02097
Mo6 0.00439 0.00553 -0.01315
Mo7 -0.01097 0.02695 0.02011
Sn1 0.00681 0.00775 0.02301
Sn2 -0.00789 -0.00272 -0.00707

O13 moved by 0.01500 -0.00001 0.00000
O1 -0.00265 0.00099 -0.00005
O2 -0.00215 -0.00254 -0.00225
O3 0.00324 -0.00972 -0.00434
O4 0.00115 -0.00319 -0.00176
O5 0.00192 0.00020 0.00576
O6 0.02118 -0.00585 0.01043
O7 0.00364 0.00188 -0.00205
O8 0.00198 0.00004 0.00037
O9 0.00748 -0.00644 -0.01417
O10 0.00039 -0.00049 0.00319
O11 -0.00180 0.00207 0.00173
O12 0.00021 -0.00182 0.00255
O13 -0.09081 0.00574 0.04677
O14 0.00589 -0.01278 0.00104
O15 0.00035 -0.00225 0.00079
O16 0.00285 -0.00044 0.00165
O17 0.00045 0.00329 0.00122
O18 -0.00162 -0.00127 -0.00082
O19 0.00169 -0.00084 -0.00125
O20 0.00505 -0.01134 -0.00445
O21 -0.01032 0.00423 -0.00044
O22 -0.00629 -0.00220 0.00461
O23 0.00687 -0.00502 0.00161
O24 0.00093 0.00093 0.00324
O25 0.02586 0.00270 -0.00975
O26 0.00151 0.00137 -0.00595
O27 0.00305 0.00024 -0.00231
O28 0.01647 0.00606 -0.00530
Sr1 -0.00314 -0.00203 -0.00244
Sr2 0.00083 -0.00037 0.00437
Sr3 -0.00029 -0.00091 0.00355
Mo1 -0.00427 0.00104 -0.00113
Mo2 -0.02246 -0.00535 -0.00747
Mo3 0.02519 0.00800 -0.00980
Mo4 -0.00279 0.00313 0.00208
Mo5 -0.00120 0.00105 -0.00197
Mo6 0.00323 0.01615 0.00222
Mo7 -0.01842 0.00321 -0.00140
Sn1 0.01338 0.01357 -0.00641
Sn2 0.01338 -0.00104 -0.01169

O13 moved by -0.01500 0.00001 0.00000
O1 -0.00163 0.00087 0.00137
O2 0.00271 0.00088 0.00128
O3 -0.00157 0.00597 0.00592
O4 0.00211 -0.00414 -0.00047
O5 0.00046 0.00158 -0.00290
O6 -0.02390 0.00595 -0.01601
O7 0.00102 0.00182 -0.00244
O8 -0.00173 0.00143 -0.00145
O9 -0.00406 0.01005 0.00749
O10 0.00159 0.00175 -0.00012
O11 0.00024 -0.00391 -0.00433
O12 -0.00017 -0.00255 0.00301
O13 0.09306 -0.00814 -0.04776
O14 -0.00376 0.00954 -0.00165
O15 0.00091 -0.00186 0.00099
O16 0.00201 -0.00052 -0.00072
O17 -0.00103 0.00314 -0.00027
O18 -0.00333 -0.00148 -0.00056
O19 -0.00423 0.00041 -0.00099
O20 -0.01159 0.01179 -0.00102
O21 0.00874 -0.00615 -0.00530
O22 0.00649 -0.00614 -0.00051
O23 -0.00700 0.00321 -0.00120
O24 0.00043 0.00087 0.00426
O25 -0.02161 -0.00392 0.00863
O26 0.00079 0.00071 -0.00353
O27 -0.00135 0.00088 -0.00287
O28 -0.01682 -0.00773 0.00282
Sr1 0.00386 0.00084 0.00032
Sr2 0.00076 0.00055 -0.00065
Sr3 0.00058 -0.00066 0.00002
Mo1 0.00289 0.00428 0.00328
Mo2 0.01803 -0.00080 0.00838
Mo3 -0.02745 -0.00511 0.01883
Mo4 -0.00217 0.00483 0.00146
Mo5 -0.00201 0.00204 -0.00320
Mo6 -0.00095 -0.00321 -0.00526
Mo7 0.02083 -0.00050 0.00752
Sn1 -0.01489 -0.01147 0.00978
Sn2 -0.01627 -0.00506 0.01788

O13 moved by -0.00265 0.01476 0.00000
O1 -0.00248 0.00091 0.00234
O2 0.00191 0.00361 0.00012
O3 -0.00492 0.00822 0.00990
O4 0.00346 -0.00727 0.00047
O5 0.00029 -0.00213 -0.00184
O6 -0.02277 0.00128 -0.01584
O7 0.00486 0.00718 -0.00626
O8 0.00055 -0.00655 0.00250
O9 -0.01258 -0.00324 0.01053
O10 -0.00310 0.00185 -0.01389
O11 0.01261 0.02149 0.01099
O12 -0.00001 -0.00453 0.00615
O13 0.02514 -0.28463 0.03594
O14 -0.01513 0.04416 -0.00457
O15 0.00101 -0.00064 0.00009
O16 0.00176 -0.00073 -0.00260
O17 -0.00034 0.00805 0.00155
O18 -0.00385 -0.00182 -0.00057
O19 0.00021 0.00162 -0.00140
O20 -0.02047 0.02558 0.01011
O21 0.01068 0.01333 0.01609
O22 0.00215 0.05605 -0.02718
O23 -0.00227 -0.00498 -0.00106
O24 0.00068 0.00153 0.00539
O25 0.00358 -0.00220 -0.00152
O26 0.00151 0.00338 -0.00837
O27 -0.00141 0.00370 -0.00221
O28 0.01926 0.00670 -0.00561
Sr1 0.00067 -0.00123 -0.00014
Sr2 0.00165 0.00180 -0.00243
Sr3 -0.00021 -0.00237 -0.00234
Mo1 -0.01335 -0.00076 -0.00824
Mo2 0.00397 0.00691 0.01043
Mo3 0.01170 0.01566 0.02954
Mo4 -0.00173 0.00924 0.00893
Mo5 -0.00219 0.00203 -0.00293
Mo6 0.00098 -0.03072 -0.00869
Mo7 0.00028 0.00004 0.00443
Sn1 -0.00497 0.07794 -0.02310
Sn2 0.00287 0.03155 -0.02471

O13 moved by 0.00265 -0.01476 0.00000
O1 -0.00186 0.00100 -0.00097
O2 -0.00136 -0.00528 -0.00112
O3 0.00643 -0.01134 -0.00820
O4 -0.00019 -0.00008 -0.00269
O5 0.00229 0.00387 0.00514
O6 0.02013 -0.00149 0.01019
O7 -0.00013 -0.00339 0.00171
O8 -0.00029 0.00820 -0.00365
O9 0.01564 0.00653 -0.01713
O10 0.00517 -0.00055 0.01721
O11 -0.01454 -0.02373 -0.01407
O12 0.00004 0.00022 -0.00062
O13 -0.02077 0.28934 -0.04447
O14 0.01701 -0.04640 0.00387
O15 0.00025 -0.00350 0.00173
O16 0.00315 -0.00017 0.00366
O17 -0.00023 -0.00174 -0.00060
O18 -0.00108 -0.00094 -0.00081
O19 -0.00275 -0.00203 -0.00087
O20 0.01443 -0.02528 -0.01575
O21 -0.01174 -0.01489 -0.02126
O22 -0.00176 -0.06288 0.03026
O23 0.00195 0.00329 0.00138
O24 0.00075 0.00035 0.00218
O25 -0.00007 0.00074 0.00075
O26 0.00078 -0.00137 -0.00100
O27 0.00310 -0.00256 -0.00297
O28 -0.01974 -0.00818 0.00306
Sr1 0.00009 0.00010 -0.00186
Sr2 -0.00004 -0.00159 0.00608
Sr3 0.00046 0.00076 0.00578
Mo1 0.01215 0.00609 0.01048
Mo2 -0.00820 -0.01314 -0.00961
Mo3 -0.01566 -0.00910 -0.01759
Mo4 -0.00326 -0.00123 -0.00551
Mo5 -0.00102 0.00087 -0.00251
Mo6 0.00134 0.04314 0.00587
Mo7 0.00209 0.00243 0.00178
Sn1 0.00243 -0.08846 0.03223
Sn2 -0.00497 -0.03762 0.02992

O13 moved by -0.00002 -0.00522 0.01406
O1 -0.00399 0.00268 0.00272
O2 0.00127 -0.00153 0.00176
O3 -0.00464 0.01272 0.00415
O4 0.00029 -0.00135 0.00013
O5 0.01393 0.00170 0.02186
O6 0.00592 -0.00427 -0.00649
O7 0.00128 -0.00010 -0.00043
O8 0.00046 0.00787 -0.00567
O9 -0.00601 0.01687 0.00345
O10 0.00885 -0.00026 0.02569
O11 -0.00347 -0.00308 -0.00918
O12 -0.00038 0.00001 0.00178
O13 0.04171 0.14771 -0.22132
O14 -0.00202 0.00277 -0.00207
O15 0.00009 -0.00518 0.00394
O16 0.00616 0.00100 0.00509
O17 -0.00019 0.00030 0.00035
O18 -0.00030 -0.00082 0.00013
O19 -0.00581 0.00073 -0.00075
O20 0.00185 -0.01139 -0.01923
O21 -0.00120 0.01089 -0.00057
O22 0.00381 -0.04845 0.00524
O23 0.00125 0.00059 -0.00068
O24 0.00377 0.00396 0.00702
O25 -0.01385 -0.00293 0.00315
O26 -0.00080 -0.00512 0.00639
O27 0.00380 -0.00182 -0.00953
O28 -0.02739 -0.00969 0.00035
Sr1 -0.00010 -0.00099 0.00195
Sr2 0.00098 -0.00020 -0.00275
Sr3 -0.00055 -0.00067 -0.00329
Mo1 0.00263 0.00163 0.00960
Mo2 -0.00401 -0.00835 0.00131
Mo3 -0.00716 -0.01581 0.05366
Mo4 -0.00525 0.00041 -0.01724
Mo5 -0.00372 -0.00522 -0.01817
Mo6 0.00437 0.01176 0.00842
Mo7 0.01104 0.00538 0.01344
Sn1 -0.00558 -0.07034 0.05131
Sn2 -0.01703 -0.03137 0.08451

O13 moved by 0.00002 0.00522 -0.01406
O1 -0.00028 -0.00084 -0.00141
O2 -0.00072 -0.00014 -0.00273
O3 0.00637 -0.01658 -0.00257
O4 0.00294 -0.00592 -0.00237
O5 -0.01201 0.00005 -0.01938
O6 -0.00811 0.00411 0.00129
O7 0.00339 0.00380 -0.00409
O8 -0.00020 -0.00636 0.00459
O9 0.00925 -0.01312 -0.01032
O10 -0.00672 0.00140 -0.02220
O11 0.00184 0.00123 0.00659
O12 0.00041 -0.00440 0.00381
O13 -0.04259 -0.14694 0.23003
O14 0.00438 -0.00645 0.00161
O15 0.00116 0.00107 -0.00216
O16 -0.00137 -0.00195 -0.00409
O17 -0.00038 0.00611 0.00062
O18 -0.00458 -0.00192 -0.00152
O19 0.00332 -0.00116 -0.00149
O20 -0.00841 0.01202 0.01377
O21 -0.00041 -0.01269 -0.00532
O22 -0.00364 0.04127 -0.00112
O23 -0.00148 -0.00231 0.00104
O24 -0.00244 -0.00219 0.00045
O25 0.01814 0.00164 -0.00407
O26 0.00309 0.00715 -0.01577
O27 -0.00212 0.00294 0.00440
O28 0.02678 0.00803 -0.00292
Sr1 0.00085 -0.00018 -0.00404
Sr2 0.00062 0.00037 0.00649
Sr3 0.00082 -0.00089 0.00690
Mo1 -0.00401 0.00368 -0.00754
Mo2 -0.00037 0.00206 -0.00070
Mo3 0.00476 0.01839 -0.04572
Mo4 0.00025 0.00745 0.02066
Mo5 0.00060 0.00841 0.01313
Mo6 -0.00211 0.00109 -0.01150
Mo7 -0.00857 -0.00274 -0.00728
Sn1 0.00377 0.06578 -0.04642
Sn2 0.01776 0.02872 -0.08862

O14 moved by 0.01500 -0.00001 0.00000
O1 -0.00373 0.00190 -0.00007
O2 -0.00133 -0.00044 -0.00150
O3 0.00008 -0.00118 -0.00012
O4 0.00242 -0.00569 0.00017
O5 -0.00135 -0.00001 -0.00048
O6 -0.00366 0.01182 0.00503
O7 0.00469 0.00428 -0.00427
O8 0.00114 0.00019 -0.00011
O9 -0.02484 0.00054 0.01220
O10 -0.00094 0.00213 0.00167
O11 0.00031 -0.00573 0.01298
O12 0.00051 -0.00361 0.00570
O13 0.00576 -0.01597 -0.00978
O14 -0.13409 0.12330 0.01682
O15 0.00076 -0.00297 -0.00047
O16 0.00206 -0.00018 0.00119
O17 -0.00041 0.00443 0.00160
O18 -0.00178 -0.00134 -0.00072
O19 0.00211 -0.00001 -0.00109
O20 0.00588 0.00790 -0.01015
O21 0.02686 -0.01982 0.00519
O22 0.00546 -0.00401 -0.01405
O23 0.00328 -0.00287 0.00004
O24 0.00187 0.00146 0.00123
O25 0.00774 -0.00099 -0.00095
O26 0.00118 0.00096 -0.00533
O27 0.00512 -0.00152 0.00057
O28 0.01781 -0.01614 -0.00059
Sr1 -0.01287 -0.01051 0.00165
Sr2 0.00240 0.00101 -0.00189
Sr3 -0.00109 -0.00270 -0.00210
Mo1 -0.00763 0.00258 -0.00855
Mo2 -0.00451 -0.00503 -0.00337
Mo3 0.10920 -0.11611 -0.01289
Mo4 -0.00356 0.00683 0.00190
Mo5 -0.00072 0.00317 0.00292
Mo6 0.00501 0.00213 0.00343
Mo7 -0.01862 0.00206 0.00137
Sn1 0.01253 0.04154 -0.00731
Sn2 -0.00305 -0.00138 0.01007

O14 moved by -0.01500 0.00001 0.00000
O1 -0.00052 -0.00004 0.00138
O2 0.00191 -0.00121 0.00055
O3 0.00157 -0.00249 0.00176
O4 0.00084 -0.00166 -0.00239
O5 0.00371 0.00178 0.00341
O6 0.00144 -0.01191 -0.01041
O7 -0.00003 -0.00055 -0.00024
O8 -0.00088 0.00135 -0.00100
O9 0.02808 0.00331 -0.01903
O10 0.00289 -0.00088 0.00139
O11 -0.00179 0.00381 -0.01551
O12 -0.00048 -0.00074 -0.00015
O13 -0.00389 0.01498 0.00854
O14 0.13564 -0.12066 -0.01675
O15 0.00051 -0.00112 0.00226
O16 0.00279 -0.00076 -0.00019
O17 -0.00017 0.00197 -0.00065
O18 -0.00318 -0.00142 -0.00065
O19 -0.00467 -0.00042 -0.00116
O20 -0.01243 -0.00716 0.00460
O21 -0.02805 0.01741 -0.01072
O22 -0.00526 -0.00420 0.01799
O23 -0.00352 0.00106 0.00030
O24 -0.00051 0.00038 0.00638
O25 -0.00379 -0.00037 -0.00001
O26 0.00114 0.00113 -0.00417
O27 -0.00351 0.00273 -0.00585
O28 -0.01817 0.01483 -0.00196
Sr1 0.01333 0.00930 -0.00373
Sr2 -0.00083 -0.00082 0.00561
Sr3 0.00140 0.00111 0.00566
Mo1 0.00621 0.00268 0.01076
Mo2 0.00017 -0.00121 0.00414
Mo3 -0.11029 0.11324 0.02066
Mo4 -0.00138 0.00116 0.00165
Mo5 -0.00252 -0.00013 -0.00818
Mo6 -0.00274 0.01072 -0.00655
Mo7 0.02111 0.00050 0.00479
Sn1 -0.01466 -0.04094 0.01122
Sn2 0.00055 -0.00476 -0.00376

O14 moved by -0.00265 0.01476 0.00000
O1 -0.00205 0.00001 0.00056
O2 -0.00045 -0.00401 -0.00145
O3 0.00014 0.00277 -0.00005
O4 -0.00315 0.00516 -0.00423
O5 0.00224 0.00226 0.00593
O6 0.01459 0.01227 0.02064
O7 0.00013 -0.00514 0.00206
O8 0.00082 0.00949 -0.00368
O9 0.02221 0.05633 -0.03337
O10 0.01694 0.02806 0.03551
O11 -0.01835 0.00461 -0.03769
O12 -0.00148 0.00118 -0.00349
O13 -0.01081 0.04507 0.02173
O14 0.13744 -0.48142 0.00226
O15 -0.00069 -0.00309 0.00359
O16 0.00174 0.00031 0.00533
O17 0.00051 -0.00198 -0.00064
O18 0.00229 0.00005 -0.00115
O19 -0.00449 -0.00097 -0.00105
O20 0.01834 0.00718 -0.02271
O21 -0.04775 -0.00616 -0.02623
O22 -0.00780 -0.01586 0.02488
O23 -0.00419 0.00947 0.00136
O24 -0.00097 -0.00138 0.00215
O25 -0.00001 -0.00065 0.00126
O26 0.00045 -0.00396 0.00126
O27 -0.00199 -0.00123 -0.00250
O28 -0.03487 0.02136 -0.00216
Sr1 0.00621 0.01139 -0.00456
Sr2 -0.00214 -0.00331 0.01312
Sr3 -0.00065 0.00359 0.00799
Mo1 0.01784 0.00627 0.01427
Mo2 -0.00717 -0.01254 -0.01300
Mo3 -0.11348 0.25980 0.01928
Mo4 -0.00451 -0.00623 -0.01111
Mo5 0.00194 0.00119 -0.00708
Mo6 0.00066 0.02139 0.00971
Mo7 0.01437 -0.00229 0.00146
Sn1 0.00499 0.04541 -0.00410
Sn2 0.00315 -0.00440 -0.01408

O14 moved by 0.00265 -0.01476 0.00000
O1 -0.00218 0.00185 0.00067
O2 0.00103 0.00234 0.00050
O3 0.00153 -0.00647 0.00169
O4 0.00640 -0.01247 0.00202
O5 0.00008 -0.00048 -0.00300
O6 -0.01699 -0.01211 -0.02594
O7 0.00456 0.00885 -0.00656
O8 -0.00056 -0.00792 0.00255
O9 -0.01964 -0.05430 0.02759
O10 -0.01464 -0.02660 -0.03189
O11 0.01663 -0.00675 0.03467
O12 0.00152 -0.00551 0.00905
O13 0.01284 -0.04701 -0.02333
O14 -0.15025 0.49115 0.00403
O15 0.00194 -0.00110 -0.00178
O16 0.00310 -0.00124 -0.00429
O17 -0.00108 0.00835 0.00162
O18 -0.00719 -0.00280 -0.00022
O19 0.00195 0.00055 -0.00119
O20 -0.02477 -0.00680 0.01718
O21 0.04734 0.00499 0.02143
O22 0.00795 0.00791 -0.02090
O23 0.00393 -0.01115 -0.00102
O24 0.00238 0.00322 0.00533
O25 0.00404 -0.00071 -0.00222
O26 0.00184 0.00597 -0.01065
O27 0.00374 0.00227 -0.00266
O28 0.03383 -0.02259 -0.00038
Sr1 -0.00598 -0.01280 0.00257
Sr2 0.00376 0.00349 -0.00957
Sr3 0.00099 -0.00523 -0.00446
Mo1 -0.01920 -0.00095 -0.01218
Mo2 0.00276 0.00619 0.01361
Mo3 0.12542 -0.28110 -0.01615
Mo4 -0.00048 0.01423 0.01454
Mo5 -0.00520 0.00198 0.00196
Mo6 0.00164 -0.00845 -0.01285
Mo7 -0.01177 0.00497 0.00482
Sn1 -0.00560 -0.03194 0.00495
Sn2 -0.00567 -0.00184 0.02049

O14 moved by -0.00002 -0.00522 0.01406
O1 -0.00497 0.00124 0.00494
O2 0.00064 0.00045 0.00144
O3 0.00133 -0.00599 0.00205
O4 0.00229 -0.00520 0.00045
O5 0.00055 0.00125 0.00270
O6 -0.00142 0.00833 -0.00215
O7 0.00297 0.00427 -0.00460
O8 0.00020 -0.00158 -0.00018
O9 0.00556 -0.03281 -0.00308
O10 0.00218 0.00444 0.00025
O11 0.01531 -0.01233 0.03149
O12 0.00080 -0.00507 0.00912
O13 0.00604 -0.01960 -0.01115
O14 -0.02536 0.16219 -0.09163
O15 0.00042 -0.00193 0.00167
O16 0.00166 0.00032 0.00332
O17 -0.00067 0.00570 0.00203
O18 -0.00213 -0.00141 -0.00019
O19 -0.00049 -0.00016 -0.00021
O20 -0.01753 -0.00742 0.00474
O21 0.01974 -0.00940 -0.00211
O22 -0.00699 0.00780 0.00693
O23 0.00111 -0.00484 -0.00078
O24 0.00031 0.00135 0.00653
O25 0.00210 -0.00022 -0.00127
O26 0.00083 0.00044 -0.00234
O27 0.00351 0.00069 -0.00590
O28 0.00538 -0.00507 -0.00417
Sr1 0.00003 -0.00278 0.00425
Sr2 0.00210 0.00134 -0.00372
Sr3 -0.00223 -0.00194 -0.00380
Mo1 -0.01590 -0.00083 -0.00747
Mo2 -0.00172 -0.00352 -0.00196
Mo3 0.01003 -0.04279 0.04983
Mo4 -0.00385 0.00552 -0.00191
Mo5 0.00227 0.00128 -0.01020
Mo6 0.00384 0.00601 -0.00999
Mo7 0.00116 0.00386 0.00919
Sn1 -0.00626 -0.04550 0.02154
Sn2 -0.00283 -0.00609 0.00636

O14 moved by 0.00002 0.00522 -0.01406
O1 0.00067 0.00061 -0.00355
O2 -0.00005 -0.00212 -0.00240
O3 0.00033 0.00234 -0.00041
O4 0.00096 -0.00210 -0.00269
O5 0.00180 0.00054 0.00025
O6 -0.00084 -0.00842 -0.00308
O7 0.00170 -0.00057 0.00008
O8 0.00005 0.00316 -0.00092
O9 -0.00195 0.03565 -0.00401
O10 -0.00015 -0.00312 0.00289
O11 -0.01744 0.01090 -0.03529
O12 -0.00080 0.00075 -0.00367
O13 -0.00424 0.01859 0.01012
O14 0.02761 -0.17008 0.09268
O15 0.00084 -0.00216 0.00013
O16 0.00318 -0.00126 -0.00230
O17 0.00011 0.00064 -0.00110
O18 -0.00280 -0.00135 -0.00120
O19 -0.00210 -0.00027 -0.00204
O20 0.01130 0.00819 -0.01028
O21 -0.02131 0.00746 -0.00377
O22 0.00735 -0.01631 -0.00296
O23 -0.00134 0.00312 0.00115
O24 0.00102 0.00044 0.00098
O25 0.00188 -0.00116 0.00034
O26 0.00149 0.00163 -0.00715
O27 -0.00187 0.00045 0.00083
O28 -0.00561 0.00352 0.00161
Sr1 0.00071 0.00166 -0.00635
Sr2 -0.00052 -0.00116 0.00750
Sr3 0.00248 0.00037 0.00738
Mo1 0.01485 0.00623 0.00970
Mo2 -0.00264 -0.00274 0.00265
Mo3 -0.01293 0.04742 -0.04180
Mo4 -0.00112 0.00241 0.00543
Mo5 -0.00540 0.00174 0.00499
Mo6 -0.00162 0.00691 0.00697
Mo7 0.00118 -0.00134 -0.00313
Sn1 0.00489 0.04946 -0.01746
Sn2 0.00034 -0.00005 -0.00010

O15 moved by 0.01500 -0.00001 0.00000
O1 -0.01537 -0.01931 0.01304
O2 0.00044 0.00094 0.00141
O3 0.00091 -0.00144 0.00076
O4 0.00358 0.00077 -0.00091
O5 -0.00296 -0.00066 0.00503
O6 -0.00358 -0.00127 -0.00497
O7 0.00341 0.00132 0.00014
O8 -0.00025 0.00229 -0.00182
O9 0.00071 0.00147 -0.00290
O10 0.01523 0.00364 -0.00838
O11 -0.00173 -0.00099 -0.00148
O12 -0.00032 -0.00212 0.00187
O13 0.00064 -0.00014 -0.00107
O14 0.00120 -0.00290 -0.00102
O15 -0.06661 -0.03313 0.02755
O16 0.01083 0.00607 -0.01818
O17 0.00017 0.00201 -0.00044
O18 0.00692 -0.00022 -0.00069
O19 -0.00011 0.00020 -0.00073
O20 -0.00236 0.00031 -0.00283
O21 -0.00094 -0.00061 -0.00304
O22 -0.00013 -0.00418 0.00267
O23 0.00080 -0.00136 -0.00029
O24 -0.00112 0.01164 -0.00207
O25 0.00429 -0.00122 -0.00072
O26 0.01217 0.00042 0.00129
O27 0.00106 0.00065 -0.00277
O28 -0.00255 -0.00074 -0.00044
Sr1 0.00028 -0.00084 -0.00158
Sr2 0.00774 -0.01316 0.00105
Sr3 -0.00359 -0.00177 0.00158
Mo1 -0.00090 0.00276 0.00179
Mo2 0.00302 -0.00104 0.01200
Mo3 0.00043 0.00239 0.00474
Mo4 -0.02872 -0.00920 0.00042
Mo5 0.05766 0.05216 -0.02331
Mo6 0.00031 0.00491 -0.00299
Mo7 -0.00007 0.00265 0.00142
Sn1 0.00137 0.00102 0.00744
Sn2 -0.00187 -0.00128 -0.00158

O15 moved by -0.01500 0.00001 0.00000
O1 0.01099 0.02091 -0.01171
O2 0.00012 -0.00257 -0.00234
O3 0.00073 -0.00223 0.00087
O4 -0.00030 -0.00795 -0.00131
O5 0.00525 0.00240 -0.00236
O6 0.00126 0.00112 -0.00046
O7 0.00128 0.00237 -0.00470
O8 0.00053 -0.00078 0.00071
O9 0.00280 0.00199 -0.00406
O10 -0.01279 -0.00227 0.01103
O11 0.00002 -0.00091 -0.00121
O12 0.00045 -0.00185 0.00331
O13 0.00121 -0.00080 -0.00017
O14 0.00095 -0.00028 0.00041
O15 0.06617 0.02589 -0.02416
O16 -0.00606 -0.00723 0.01942
O17 -0.00076 0.00446 0.00143
O18 -0.01180 -0.00244 -0.00068
O19 -0.00240 -0.00062 -0.00152
O20 -0.00422 0.00030 -0.00266
O21 -0.00060 -0.00118 -0.00263
O22 0.00033 -0.00406 0.00135
O23 -0.00103 -0.00039 0.00064
O24 0.00278 -0.00983 0.00977
O25 -0.00028 -0.00015 -0.00022
O26 -0.00955 0.00158 -0.01050
O27 0.00069 0.00045 -0.00248
O28 0.00225 -0.00080 -0.00215
Sr1 0.00045 -0.00035 -0.00056
Sr2 -0.00596 0.01321 0.00266
Sr3 0.00383 0.00022 0.00198
Mo1 -0.00048 0.00246 0.00059
Mo2 -0.00750 -0.00517 -0.01120
Mo3 -0.00272 -0.00001 0.00404
Mo4 0.02332 0.01687 0.00302
Mo5 -0.05984 -0.04565 0.01679
Mo6 0.00194 0.00795 -0.00004
Mo7 0.00247 0.00001 0.00481
Sn1 -0.00298 0.00019 -0.00360
Sn2 -0.00054 -0.00483 0.00788

O15 moved by -0.00265 0.01476 0.00000
O1 -0.04675 0.03763 0.00282
O2 0.00529 0.00573 0.01019
O3 -0.00082 0.00276 -0.00157
O4 0.00766 0.00589 -0.00041
O5 -0.00376 -0.01005 -0.01495
O6 -0.00175 -0.00151 -0.00525
O7 0.00297 -0.00172 -0.00222
O8 0.00085 0.00299 -0.00325
O9 0.00350 0.00629 -0.00920
O10 0.00832 -0.00079 -0.00498
O11 -0.00420 -0.00157 -0.00397
O12 0.00600 0.02678 -0.02079
O13 0.00078 0.00085 -0.00330
O14 0.00011 -0.00247 -0.00046
O15 -0.01398 -0.51355 0.18416
O16 0.01368 -0.01141 -0.01053
O17 -0.00237 0.00764 0.00548
O18 -0.00717 0.00065 -0.00033
O19 0.00229 0.00040 -0.00128
O20 -0.00381 -0.00009 -0.00383
O21 0.00144 -0.00006 -0.00131
O22 -0.00007 -0.00573 0.00130
O23 -0.00007 0.00052 -0.00092
O24 0.02838 0.03145 0.03284
O25 0.00602 -0.00150 -0.00108
O26 0.00526 -0.00736 0.00440
O27 0.00489 -0.00238 -0.00843
O28 -0.00606 -0.00259 -0.01023
Sr1 0.00037 -0.00323 -0.00681
Sr2 -0.00466 0.00919 0.00028
Sr3 0.00022 0.00087 0.00139
Mo1 -0.00473 -0.00693 0.01310
Mo2 -0.00688 0.00129 0.00997
Mo3 -0.00261 -0.00212 0.00724
Mo4 -0.02757 0.00215 -0.00358
Mo5 0.03204 0.42382 -0.17336
Mo6 -0.00238 -0.00063 -0.00576
Mo7 0.00623 0.00602 0.01053
Sn1 -0.00095 0.00243 0.01255
Sn2 0.00429 0.00035 0.00152

O15 moved by 0.00265 -0.01476 0.00000
O1 0.04346 -0.03630 -0.00150
O2 -0.00465 -0.00737 -0.01105
O3 0.00247 -0.00636 0.00320
O4 -0.00421 -0.01322 -0.00182
O5 0.00618 0.01216 0.01772
O6 -0.00065 0.00132 -0.00025
O7 0.00173 0.00543 -0.00221
O8 -0.00060 -0.00138 0.00213
O9 0.00009 -0.00277 0.00211
O10 -0.00649 0.00192 0.00809
O11 0.00260 -0.00030 0.00138
O12 -0.00618 -0.03174 0.02693
O13 0.00107 -0.00182 0.00207
O14 0.00198 -0.00060 -0.00008
O15 0.02134 0.53870 -0.19949
O16 -0.00880 0.01078 0.01121
O17 0.00179 -0.00134 -0.00452
O18 0.00212 -0.00348 -0.00105
O19 -0.00484 -0.00084 -0.00097
O20 -0.00275 0.00073 -0.00157
O21 -0.00301 -0.00173 -0.00437
O22 0.00028 -0.00254 0.00272
O23 -0.00017 -0.00229 0.00126
O24 -0.02765 -0.03000 -0.02598
O25 -0.00201 0.00013 0.00011
O26 -0.00314 0.00933 -0.01389
O27 -0.00328 0.00354 0.00339
O28 0.00582 0.00101 0.00774
Sr1 0.00035 0.00203 0.00476
Sr2 0.00541 -0.00595 0.00366
Sr3 0.00001 -0.00258 0.00215
Mo1 0.00354 0.01235 -0.01126
Mo2 0.00251 -0.00744 -0.00887
Mo3 0.00032 0.00440 0.00162
Mo4 0.02268 0.00635 0.00706
Mo5 -0.04067 -0.45241 0.18545
Mo6 0.00457 0.01346 0.00267
Mo7 -0.00388 -0.00341 -0.00451
Sn1 -0.00067 -0.00123 -0.00900
Sn2 -0.00673 -0.00654 0.00494

O15 moved by -0.00002 -0.00522 0.01406
O1 0.02846 -0.01257 -0.00964
O2 -0.00088 -0.00143 -0.00328
O3 0.00201 -0.00522 0.00226
O4 -0.00116 -0.01004 -0.00193
O5 0.00488 -0.00131 0.03070
O6 0.00012 0.00174 0.00123
O7 0.00176 0.00440 -0.00202
O8 -0.00099 -0.00404 0.00423
O9 0.00099 -0.00121 -0.00023
O10 -0.01434 -0.00259 0.00624
O11 0.00129 -0.00046 0.00129
O12 -0.00219 -0.01550 0.01261
O13 0.00091 -0.00177 0.00312
O14 0.00013 0.00117 0.00144
O15 0.03652 0.38290 -0.21625
O16 -0.01029 -0.00027 0.01360
O17 -0.00016 0.00314 -0.00063
O18 -0.00098 -0.00317 -0.00207
O19 -0.00219 -0.00081 -0.00128
O20 -0.00216 0.00126 0.00046
O21 -0.00194 -0.00128 -0.00350
O22 0.00002 -0.00301 0.00428
O23 0.00043 -0.00303 0.00124
O24 -0.01774 -0.00661 -0.02918
O25 -0.00243 0.00010 0.00038
O26 0.00203 0.00811 -0.01310
O27 -0.00196 0.00272 0.00302
O28 0.00921 -0.00102 0.01481
Sr1 0.00000 -0.00015 0.00099
Sr2 -0.00055 0.01048 0.00576
Sr3 0.00061 -0.00177 0.00370
Mo1 0.00132 0.00719 -0.00741
Mo2 0.00689 -0.00547 -0.01470
Mo3 0.00033 0.00120 -0.00058
Mo4 0.01477 0.00813 0.01618
Mo5 -0.03931 -0.35239 0.19569
Mo6 0.00114 0.00919 -0.00243
Mo7 -0.00785 -0.00143 -0.00616
Sn1 0.00178 0.00047 -0.01070
Sn2 -0.00849 -0.00563 0.00183

O15 moved by 0.00002 0.00522 -0.01406
O1 -0.03224 0.01450 0.01071
O2 0.00142 -0.00026 0.00227
O3 -0.00035 0.00153 -0.00063
O4 0.00444 0.00270 -0.00029
O5 -0.00243 0.00298 -0.02714
O6 -0.00249 -0.00189 -0.00669
O7 0.00293 -0.00068 -0.00246
O8 0.00123 0.00556 -0.00535
O9 0.00253 0.00468 -0.00673
O10 0.01651 0.00387 -0.00309
O11 -0.00296 -0.00145 -0.00397
O12 0.00222 0.01117 -0.00707
O13 0.00095 0.00081 -0.00434
O14 0.00203 -0.00432 -0.00205
O15 -0.03310 -0.36689 0.21405
O16 0.01500 -0.00063 -0.01267
O17 -0.00040 0.00322 0.00153
O18 -0.00390 0.00042 0.00071
O19 -0.00036 0.00037 -0.00098
O20 -0.00445 -0.00065 -0.00596
O21 0.00037 -0.00052 -0.00217
O22 0.00019 -0.00521 -0.00028
O23 -0.00069 0.00130 -0.00088
O24 0.01873 0.00847 0.03600
O25 0.00638 -0.00145 -0.00133
O26 0.00020 -0.00605 0.00359
O27 0.00368 -0.00161 -0.00825
O28 -0.00966 -0.00051 -0.01779
Sr1 0.00073 -0.00102 -0.00305
Sr2 0.00216 -0.01021 -0.00203
Sr3 -0.00033 0.00017 -0.00018
Mo1 -0.00265 -0.00183 0.00970
Mo2 -0.01110 -0.00078 0.01563
Mo3 -0.00263 0.00116 0.00938
Mo4 -0.01964 -0.00003 -0.01285
Mo5 0.03371 0.33510 -0.19615
Mo6 0.00113 0.00371 -0.00050
Mo7 0.01035 0.00412 0.01226
Sn1 -0.00348 0.00072 0.01443
Sn2 0.00596 -0.00057 0.00461

O16 moved by 0.01500 -0.00001 0.00000
O1 0.03295 -0.01840 0.00445
O2 0.00165 0.00039 0.00089
O3 0.01026 0.00092 -0.00240
O4 0.00388 -0.00156 -0.00122
O5 0.06621 0.00933 0.03834
O6 -0.00641 -0.00923 -0.01106
O7 0.00117 0.00144 -0.00042
O8 -0.00394 0.00242 -0.00391
O9 0.00255 0.00228 -0.00541
O10 0.00333 0.00162 0.00303
O11 -0.00043 -0.00092 -0.00134
O12 0.00233 -0.01648 0.01055
O13 0.00133 -0.00110 0.00321
O14 0.00070 -0.00235 -0.00142
O15 0.00915 0.01112 -0.00790
O16 -0.20333 -0.00884 -0.02428
O17 -0.00387 -0.00090 -0.00078
O18 -0.00259 -0.00315 -0.00014
O19 -0.00094 -0.00014 -0.00170
O20 -0.00301 0.00090 -0.00265
O21 -0.00025 0.00039 0.00054
O22 0.00144 -0.00075 0.00404
O23 -0.00004 -0.00077 -0.00030
O24 -0.00996 -0.00980 -0.00711
O25 -0.00167 -0.00301 -0.01548
O26 0.01285 -0.00330 -0.00487
O27 -0.00024 0.00114 -0.00133
O28 -0.00186 -0.00056 -0.00252
Sr1 0.00071 0.00050 0.00260
Sr2 0.00224 0.00144 0.00173
Sr3 0.01021 0.00384 0.01274
Mo1 0.00360 0.00751 -0.00459
Mo2 0.04835 0.01847 0.06000
Mo3 0.00076 -0.00080 0.00367
Mo4 -0.00830 0.00581 -0.00361
Mo5 0.05304 0.01562 -0.04945
Mo6 -0.00119 -0.00010 -0.00034
Mo7 0.00187 0.00032 0.00414
Sn1 -0.00114 0.00168 0.00185
Sn2 -0.02139 -0.00496 0.00245

O16 moved by -0.01500 0.00001 0.00000
O1 -0.03640 0.01985 -0.00291
O2 -0.00109 -0.00203 -0.00182
O3 -0.00859 -0.00482 0.00419
O4 -0.00061 -0.00583 -0.00100
O5 -0.06186 -0.00727 -0.03403
O6 0.00322 0.00860 0.00506
O7 0.00356 0.00238 -0.00423
O8 0.00413 -0.00045 0.00243
O9 0.00094 0.00117 -0.00163
O10 -0.00134 -0.00035 -0.00003
O11 -0.00132 -0.00099 -0.00133
O12 -0.00233 0.01192 -0.00482
O13 0.00050 0.00016 -0.00435
O14 0.00143 -0.00084 0.00076
O15 -0.00774 -0.01476 0.00944
O16 0.20203 0.00973 0.03028
O17 0.00330 0.00690 0.00162
O18 -0.00226 0.00042 -0.00122
O19 -0.00148 -0.00028 -0.00053
O20 -0.00354 -0.00026 -0.00279
O21 -0.00143 -0.00221 -0.00634
O22 -0.00129 -0.00748 0.00009
O23 -0.00018 -0.00096 0.00061
O24 0.01106 0.01135 0.01441
O25 0.00581 0.00173 0.01487
O26 -0.01069 0.00558 -0.00464
O27 0.00195 0.00001 -0.00387
O28 0.00153 -0.00096 -0.00015
Sr1 -0.00004 -0.00163 -0.00453
Sr2 -0.00059 -0.00122 0.00195
Sr3 -0.01076 -0.00602 -0.01013
Mo1 -0.00487 -0.00219 0.00667
Mo2 -0.05247 -0.02440 -0.05960
Mo3 -0.00264 0.00323 0.00537
Mo4 0.00321 0.00204 0.00718
Mo5 -0.05131 -0.01358 0.03987
Mo6 0.00335 0.01312 -0.00279
Mo7 0.00043 0.00212 0.00229
Sn1 -0.00045 -0.00047 0.00198
Sn2 0.01880 -0.00126 0.00369

O16 moved by -0.00265 0.01476 0.00000
O1 -0.01188 0.01019 -0.00193
O2 -0.00013 -0.00056 -0.00123
O3 0.00236 -0.00206 -0.00181
O4 0.00010 -0.00048 -0.00079
O5 0.00191 -0.00909 -0.00487
O6 0.00326 0.01041 0.00550
O7 0.00193 0.00023 -0.00068
O8 -0.00172 -0.00772 -0.01007
O9 0.00182 0.00190 -0.00100
O10 0.00030 -0.00006 0.00178
O11 0.00028 -0.00055 -0.00170
O12 -0.01290 0.02395 -0.01222
O13 0.00089 -0.00063 0.00016
O14 0.00143 -0.00065 0.00102
O15 0.00571 -0.01424 -0.00109
O16 0.02893 -0.09047 -0.05863
O17 0.00222 0.03659 0.01491
O18 -0.00410 0.00020 -0.00150
O19 -0.00183 0.00037 -0.00211
O20 -0.00333 0.00007 -0.00309
O21 0.00098 -0.00019 -0.00049
O22 -0.00004 -0.00333 0.00186
O23 0.00000 -0.00179 0.00087
O24 -0.00753 0.00785 0.02173
O25 -0.00549 -0.00034 0.01068
O26 -0.00372 0.00305 -0.00795
O27 0.00168 0.00035 -0.00437
O28 -0.00012 -0.00116 -0.00044
Sr1 0.00123 -0.00229 -0.00659
Sr2 -0.00008 -0.00318 0.00257
Sr3 0.00666 0.00630 0.00974
Mo1 -0.00103 -0.01518 0.01183
Mo2 -0.01022 0.02104 0.01380
Mo3 -0.00648 -0.00004 -0.00067
Mo4 0.00260 0.00105 0.00482
Mo5 0.00035 0.02314 0.01498
Mo6 0.00075 0.00390 0.00112
Mo7 0.00195 0.00413 0.00018
Sn1 -0.00115 0.00107 0.00044
Sn2 0.00440 -0.00177 0.00525

O16 moved by 0.00265 -0.01476 0.00000
O1 0.00747 -0.00832 0.00321
O2 0.00072 -0.00109 0.00028
O3 -0.00070 -0.00153 0.00342
O4 0.00315 -0.00681 -0.00144
O5 -0.00002 0.01081 0.00760
O6 -0.00599 -0.01079 -0.01125
O7 0.00276 0.00350 -0.00385
O8 0.00194 0.00932 0.00907
O9 0.00170 0.00157 -0.00598
O10 0.00170 0.00133 0.00131
O11 -0.00186 -0.00132 -0.00089
O12 0.01340 -0.02897 0.01795
O13 0.00096 -0.00030 -0.00140
O14 0.00073 -0.00256 -0.00163
O15 -0.00439 0.01018 0.00282
O16 -0.02433 0.08987 0.06130
O17 -0.00267 -0.02950 -0.01358
O18 -0.00091 -0.00293 0.00010
O19 -0.00077 -0.00080 -0.00012
O20 -0.00325 0.00055 -0.00237
O21 -0.00258 -0.00160 -0.00519
O22 0.00020 -0.00496 0.00218
O23 -0.00025 0.00006 -0.00052
O24 0.00900 -0.00607 -0.01461
O25 0.00945 -0.00113 -0.01154
O26 0.00597 -0.00100 -0.00148
O27 -0.00004 0.00077 -0.00068
O28 -0.00017 -0.00036 -0.00217
Sr1 -0.00051 0.00115 0.00453
Sr2 0.00164 0.00331 0.00118
Sr3 -0.00643 -0.00775 -0.00622
Mo1 -0.00023 0.02048 -0.00989
Mo2 0.00620 -0.02764 -0.01445
Mo3 0.00430 0.00243 0.00956
Mo4 -0.00753 0.00692 -0.00132
Mo5 -0.00326 -0.01992 -0.02013
Mo6 0.00150 0.00895 -0.00415
Mo7 0.00050 -0.00157 0.00599
Sn1 -0.00052 0.00010 0.00327
Sn2 -0.00684 -0.00438 0.00111

O16 moved by -0.00002 -0.00522 0.01406
O1 -0.03058 0.02196 -0.00416
O2 -0.00206 -0.00254 -0.00564
O3 -0.00143 -0.00520 -0.00399
O4 0.00064 0.00048 -0.00139
O5 0.02880 0.00249 -0.01704
O6 0.04617 0.03556 0.04706
O7 -0.00042 -0.00534 0.01003
O8 0.00679 -0.03498 0.02876
O9 0.00076 0.00064 0.00490
O10 0.00127 0.00115 0.01000
O11 -0.00093 -0.00177 -0.00303
O12 0.00343 0.00212 -0.01099
O13 0.00205 -0.00319 0.00240
O14 0.00164 0.00288 0.00388
O15 -0.01911 -0.01202 0.01013
O16 -0.02145 -0.03176 -0.33568
O17 -0.00119 0.00505 -0.00776
O18 0.00170 -0.00321 -0.00002
O19 -0.00250 -0.00113 -0.00417
O20 -0.00397 0.00005 -0.00196
O21 0.00751 0.00036 0.00542
O22 0.00193 0.00042 0.00155
O23 -0.00014 -0.00407 0.00338
O24 -0.00987 0.02117 0.02950
O25 -0.02688 0.01136 0.01776
O26 0.00553 0.00007 -0.01573
O27 0.00159 -0.00012 -0.00318
O28 0.00030 -0.00220 0.00336
Sr1 0.00313 -0.00454 -0.01666
Sr2 0.00124 0.00180 0.00268
Sr3 0.00251 -0.00007 0.00759
Mo1 -0.00514 0.00995 0.01974
Mo2 -0.02823 0.00129 0.20203
Mo3 -0.02262 -0.00263 -0.01766
Mo4 -0.00384 0.00576 0.00100
Mo5 0.04648 -0.03235 0.04072
Mo6 0.00412 0.00535 0.00567
Mo7 0.00753 0.01602 -0.01873
Sn1 -0.00302 0.00197 -0.00736
Sn2 0.00830 -0.00077 0.01757

O16 moved by 0.00002 0.00522 -0.01406
O1 0.02636 -0.02016 0.00533
O2 0.00261 0.00089 0.00465
O3 0.00309 0.00165 0.00547
O4 0.00262 -0.00780 -0.00081
O5 -0.02703 -0.00077 0.01935
O6 -0.04727 -0.03471 -0.05111
O7 0.00507 0.00899 -0.01448
O8 -0.00637 0.03546 -0.02900
O9 0.00278 0.00280 -0.01176
O10 0.00075 0.00015 -0.00682
O11 -0.00076 -0.00015 0.00028
O12 -0.00358 -0.00606 0.01626
O13 -0.00014 0.00218 -0.00369
O14 0.00054 -0.00594 -0.00444
O15 0.02080 0.00803 -0.00854
O16 0.02279 0.02692 0.32117
O17 0.00058 0.00103 0.00847
O18 -0.00665 0.00049 -0.00135
O19 -0.00004 0.00072 0.00187
O20 -0.00265 0.00055 -0.00358
O21 -0.00892 -0.00215 -0.01100
O22 -0.00170 -0.00859 0.00236
O23 -0.00012 0.00227 -0.00299
O24 0.01140 -0.01976 -0.02223
O25 0.03011 -0.01240 -0.01839
O26 -0.00317 0.00188 0.00632
O27 0.00017 0.00122 -0.00216
O28 -0.00056 0.00064 -0.00593
Sr1 -0.00233 0.00332 0.01446
Sr2 0.00036 -0.00165 0.00095
Sr3 -0.00267 -0.00191 -0.00456
Mo1 0.00370 -0.00456 -0.01689
Mo2 0.02569 -0.00310 -0.18557
Mo3 0.01983 0.00495 0.02624
Mo4 -0.00114 0.00223 0.00235
Mo5 -0.04816 0.03521 -0.04664
Mo6 -0.00184 0.00734 -0.00848
Mo7 -0.00497 -0.01315 0.02471
Sn1 0.00131 -0.00079 0.01109
Sn2 -0.01050 -0.00524 -0.01092

O17 moved by 0.01500 -0.00001 0.00000
O1 -0.00160 0.00093 0.00049
O2 0.02839 0.01032 0.00284
O3 0.00184 -0.00347 0.00122
O4 0.00204 -0.00394 -0.00079
O5 0.00553 -0.00669 0.00013
O6 -0.00143 -0.00920 0.00773
O7 0.00249 0.00196 -0.00275
O8 0.00197 -0.00435 0.00017
O9 0.00238 0.00206 -0.00382
O10 0.00128 0.00087 0.00197
O11 -0.00516 0.01080 0.00051
O12 -0.00503 -0.00434 0.01175
O13 0.00166 -0.00039 -0.00047
O14 0.00095 -0.00080 -0.00042
O15 0.00109 -0.00411 0.00026
O16 -0.00114 0.00144 0.00026
O17 -0.10246 0.08493 0.03785
O18 -0.00151 -0.00141 0.00096
O19 0.02791 -0.01463 -0.00449
O20 -0.00336 0.00073 -0.00100
O21 0.00001 -0.00084 -0.00259
O22 0.00137 -0.00332 0.00152
O23 0.00009 -0.00189 0.00042
O24 -0.00021 -0.00053 0.00371
O25 0.00582 0.01214 -0.00787
O26 0.00172 0.00128 -0.00465
O27 0.00523 -0.00341 -0.01176
O28 -0.00115 -0.00142 -0.00163
Sr1 0.00146 -0.00146 -0.00035
Sr2 0.00153 -0.00195 0.00599
Sr3 -0.00001 -0.00069 0.00158
Mo1 0.04284 -0.09115 -0.04318
Mo2 0.01650 0.01270 0.00007
Mo3 -0.00408 -0.00002 0.00326
Mo4 -0.00433 0.00350 0.00086
Mo5 0.00016 0.00770 -0.00091
Mo6 -0.01577 0.00550 -0.00543
Mo7 -0.00011 0.00542 0.00417
Sn1 -0.00096 0.00106 0.00191
Sn2 -0.00598 -0.00331 0.00249

O17 moved by -0.01500 0.00001 0.00000
O1 -0.00270 0.00093 0.00083
O2 -0.02722 -0.01174 -0.00398
O3 -0.00019 -0.00013 0.00040
O4 0.00121 -0.00338 -0.00143
O5 -0.00310 0.00824 0.00275
O6 -0.00106 0.00895 -0.01308
O7 0.00220 0.00179 -0.00179
O8 -0.00158 0.00555 -0.00143
O9 0.00113 0.00139 -0.00313
O10 0.00071 0.00040 0.00113
O11 0.00357 -0.01252 -0.00305
O12 0.00498 -0.00020 -0.00609
O13 0.00018 -0.00054 -0.00074
O14 0.00120 -0.00237 -0.00018
O15 0.00016 -0.00004 0.00151
O16 0.00603 -0.00222 0.00080
O17 0.09927 -0.07698 -0.03644
O18 -0.00343 -0.00133 -0.00238
O19 -0.03104 0.01463 0.00223
O20 -0.00320 -0.00009 -0.00441
O21 -0.00156 -0.00095 -0.00306
O22 -0.00117 -0.00495 0.00252
O23 -0.00033 0.00016 -0.00008
O24 0.00156 0.00233 0.00379
O25 -0.00190 -0.01382 0.00715
O26 0.00058 0.00080 -0.00486
O27 -0.00354 0.00466 0.00667
O28 0.00083 -0.00011 -0.00098
Sr1 -0.00073 0.00030 -0.00175
Sr2 0.00010 0.00210 -0.00231
Sr3 0.00026 -0.00090 0.00197
Mo1 -0.04192 0.09429 0.04454
Mo2 -0.02073 -0.01831 0.00075
Mo3 0.00181 0.00241 0.00551
Mo4 -0.00063 0.00444 0.00267
Mo5 -0.00319 -0.00455 -0.00425
Mo6 0.01816 0.00742 0.00246
Mo7 0.00252 -0.00288 0.00209
Sn1 -0.00069 0.00013 0.00178
Sn2 0.00344 -0.00287 0.00385

O17 moved by -0.00265 0.01476 0.00000
O1 -0.00348 0.00490 -0.00056
O2 -0.00332 -0.00798 -0.00385
O3 0.00169 0.00569 -0.00096
O4 0.00243 -0.00488 -0.00205
O5 -0.00885 0.01414 0.00505
O6 -0.01028 0.01347 -0.02689
O7 0.00161 0.00253 0.00008
O8 -0.01724 0.07718 -0.00939
O9 0.00074 0.00125 -0.00427
O10 0.00175 0.00161 0.00484
O11 0.03944 0.00849 0.02140
O12 0.00415 0.04704 -0.03832
O13 0.00088 0.00442 -0.00184
O14 0.00231 -0.00665 0.00055
O15 -0.00065 0.00265 0.00253
O16 -0.00082 0.03122 0.01437
O17 0.10099 -0.54698 -0.16989
O18 0.00014 -0.00238 0.00125
O19 -0.02418 0.00139 -0.00155
O20 -0.00093 0.00097 -0.00281
O21 -0.00217 -0.00092 -0.00272
O22 0.00000 -0.00871 0.00126
O23 -0.00207 0.00406 -0.00042
O24 0.00106 0.00568 0.00384
O25 0.01960 0.01590 -0.01220
O26 0.00208 -0.00058 -0.00239
O27 -0.01595 -0.00456 0.02777
O28 -0.00095 0.00165 0.00084
Sr1 -0.00188 0.00357 0.00094
Sr2 -0.00042 0.01156 0.00112
Sr3 -0.00105 -0.00286 0.00003
Mo1 -0.09141 0.44675 0.17143
Mo2 0.00603 -0.08593 0.02386
Mo3 0.00633 0.00525 0.00921
Mo4 -0.00628 0.00648 -0.00124
Mo5 0.00606 -0.02706 -0.00579
Mo6 0.00007 0.00910 0.00465
Mo7 0.00663 -0.01556 0.00065
Sn1 -0.00636 -0.00466 -0.01327
Sn2 -0.00567 -0.00723 0.00469

O17 moved by 0.00265 -0.01476 0.00000
O1 -0.00072 -0.00310 0.00186
O2 0.00328 0.00613 0.00274
O3 0.00002 -0.00958 0.00259
O4 0.00083 -0.00248 -0.00015
O5 0.01161 -0.01261 -0.00223
O6 0.00811 -0.01336 0.02193
O7 0.00305 0.00119 -0.00457
O8 0.01745 -0.07660 0.00871
O9 0.00277 0.00219 -0.00259
O10 0.00028 -0.00029 -0.00164
O11 -0.04021 -0.01051 -0.02375
O12 -0.00393 -0.05043 0.04265
O13 0.00098 -0.00538 0.00065
O14 -0.00014 0.00351 -0.00114
O15 0.00192 -0.00660 -0.00077
O16 0.00556 -0.03286 -0.01398
O17 -0.09382 0.52249 0.15173
O18 -0.00488 -0.00032 -0.00250
O19 0.02171 -0.00212 -0.00084
O20 -0.00566 -0.00037 -0.00277
O21 0.00062 -0.00088 -0.00294
O22 0.00021 0.00059 0.00272
O23 0.00181 -0.00581 0.00081
O24 0.00028 -0.00390 0.00361
O25 -0.01636 -0.01724 0.01150
O26 0.00027 0.00274 -0.00717
O27 0.01740 0.00506 -0.03249
O28 0.00066 -0.00318 -0.00342
Sr1 0.00261 -0.00473 -0.00304
Sr2 0.00223 -0.01122 0.00208
Sr3 0.00137 0.00131 0.00352
Mo1 0.08213 -0.40698 -0.15056
Mo2 -0.01031 0.07792 -0.02236
Mo3 -0.00870 -0.00291 -0.00047
Mo4 0.00110 0.00133 0.00463
Mo5 -0.00942 0.02994 0.00089
Mo6 0.00216 0.00407 -0.00721
Mo7 -0.00405 0.01813 0.00532
Sn1 0.00462 0.00584 0.01689
Sn2 0.00316 0.00104 0.00176

O17 moved by -0.00002 -0.00522 0.01406
O1 -0.00213 -0.00013 0.00062
O2 -0.01134 -0.00373 -0.00438
O3 0.00124 -0.00570 0.00036
O4 0.00128 -0.00446 -0.00077
O5 0.00462 -0.00145 -0.00221
O6 0.00903 -0.01854 0.01651
O7 0.00156 0.00078 -0.00050
O8 0.00301 -0.01793 0.00220
O9 0.00121 0.00100 0.00039
O10 0.00194 0.00185 0.00465
O11 -0.00193 0.00612 -0.00204
O12 0.00544 -0.03216 -0.01020
O13 0.00161 -0.00109 0.00011
O14 0.00170 -0.00070 0.00064
O15 0.00018 0.00100 0.00098
O16 0.00266 0.00153 -0.00761
O17 0.00602 0.04285 -0.09576
O18 0.00480 -0.00050 0.00417
O19 0.00516 -0.00270 -0.00435
O20 -0.00426 -0.00057 -0.00518
O21 -0.00024 -0.00106 -0.00219
O22 0.00002 -0.00175 0.00076
O23 -0.00063 -0.00083 0.00076
O24 0.00139 0.00045 0.00480
O25 -0.01184 -0.01283 0.00440
O26 0.00128 0.00301 -0.00741
O27 -0.00349 0.00755 0.00361
O28 0.00080 -0.00103 -0.00056
Sr1 0.00116 -0.00061 -0.00482
Sr2 0.00624 0.00136 -0.00785
Sr3 0.00073 -0.00024 0.00126
Mo1 -0.01334 0.02843 0.07592
Mo2 -0.00222 -0.00025 0.02364
Mo3 -0.00561 0.00014 0.00047
Mo4 -0.00748 0.00036 0.00020
Mo5 -0.00298 0.00269 -0.00118
Mo6 0.00150 0.01002 0.00583
Mo7 0.00437 0.00135 -0.00229
Sn1 -0.00258 0.00082 -0.00031
Sn2 0.00113 -0.00303 0.00731

O17 moved by 0.00002 0.00522 -0.01406
O1 -0.00216 0.00203 0.00072
O2 0.01191 0.00206 0.00347
O3 0.00042 0.00199 0.00128
O4 0.00199 -0.00285 -0.00144
O5 -0.00230 0.00320 0.00513
O6 -0.01089 0.01787 -0.02117
O7 0.00312 0.00295 -0.00403
O8 -0.00249 0.01843 -0.00325
O9 0.00233 0.00248 -0.00741
O10 0.00003 -0.00060 -0.00160
O11 0.00002 -0.00803 -0.00082
O12 -0.00540 0.02837 0.01581
O13 0.00026 0.00009 -0.00134
O14 0.00045 -0.00242 -0.00125
O15 0.00108 -0.00519 0.00081
O16 0.00218 -0.00230 0.00869
O17 -0.00754 -0.03156 0.09794
O18 -0.00991 -0.00226 -0.00570
O19 -0.00751 0.00222 0.00214
O20 -0.00235 0.00119 -0.00030
O21 -0.00130 -0.00074 -0.00348
O22 0.00019 -0.00646 0.00324
O23 0.00039 -0.00091 -0.00042
O24 -0.00004 0.00137 0.00271
O25 0.01542 0.01116 -0.00525
O26 0.00103 -0.00097 -0.00204
O27 0.00504 -0.00634 -0.00866
O28 -0.00108 -0.00052 -0.00207
Sr1 -0.00042 -0.00056 0.00273
Sr2 -0.00458 -0.00104 0.01132
Sr3 -0.00047 -0.00135 0.00227
Mo1 0.01268 -0.02604 -0.07571
Mo2 -0.00203 -0.00687 -0.02269
Mo3 0.00325 0.00220 0.00832
Mo4 0.00259 0.00764 0.00328
Mo5 -0.00010 0.00042 -0.00407
Mo6 0.00073 0.00284 -0.00886
Mo7 -0.00192 0.00124 0.00847
Sn1 0.00096 0.00040 0.00416
Sn2 -0.00360 -0.00310 -0.00096

O18 moved by 0.01500 -0.00001 0.00000
O1 0.00535 0.00350 0.00032
O2 0.00438 -0.00138 0.00166
O3 0.00097 0.00288 -0.00147
O4 0.04017 -0.05696 -0.00322
O5 0.00704 0.00315 0.00273
O6 0.00030 -0.00027 -0.00196
O7 -0.00063 -0.00100 -0.00754
O8 -0.00031 0.00288 -0.00109
O9 0.00805 0.00485 -0.00961
O10 0.01722 0.02338 0.05901
O11 0.00449 0.00035 0.00134
O12 0.00004 -0.00025 0.00940
O13 0.00179 -0.00173 0.00120
O14 0.00178 0.00334 0.00188
O15 0.00999 -0.00520 0.00134
O16 0.00223 -0.00211 0.00432
O17 0.00065 0.00591 0.00933
O18 -0.66267 -0.15451 0.03382
O19 -0.00571 -0.00101 -0.00220
O20 -0.00728 0.00094 -0.00009
O21 -0.00041 -0.00171 -0.00057
O22 0.00125 -0.00515 -0.00008
O23 -0.00247 -0.00653 -0.00855
O24 0.00276 0.01058 0.00666
O25 -0.00426 -0.00008 -0.00255
O26 -0.00064 0.03539 -0.04924
O27 -0.00068 -0.00021 -0.00172
O28 0.00838 -0.00042 -0.00047
Sr1 0.00064 -0.00352 0.00361
Sr2 0.01944 0.01013 0.00548
Sr3 0.00879 0.00426 0.00074
Mo1 0.00113 -0.00135 -0.01043
Mo2 -0.00113 -0.00274 -0.00335
Mo3 -0.00637 -0.00272 0.00615
Mo4 0.57800 0.14156 -0.04440
Mo5 -0.01338 -0.00342 -0.00959
Mo6 0.00038 0.00491 -0.00027
Mo7 0.00152 0.00659 0.01053
Sn1 -0.01406 -0.00273 -0.02168
Sn2 -0.00672 -0.00959 0.02055

O18 moved by -0.01500 0.00001 0.00000
O1 -0.00967 -0.00154 0.00102
O2 -0.00370 -0.00023 -0.00249
O3 0.00070 -0.00661 0.00312
O4 -0.03735 0.05094 0.00100
O5 -0.00473 -0.00139 0.00020
O6 -0.00267 0.00011 -0.00349
O7 0.00525 0.00477 0.00319
O8 0.00055 -0.00138 0.00002
O9 -0.00449 -0.00135 0.00255
O10 -0.01527 -0.02260 -0.05717
O11 -0.00617 -0.00225 -0.00401
O12 -0.00008 -0.00414 -0.00380
O13 0.00007 0.00078 -0.00244
O14 0.00037 -0.00654 -0.00250
O15 -0.00873 0.00088 0.00047
O16 0.00256 0.00119 -0.00336
O17 -0.00127 0.00046 -0.00838
O18 0.70189 0.16423 -0.03962
O19 0.00336 0.00050 -0.00026
O20 0.00077 -0.00031 -0.00538
O21 -0.00105 -0.00009 -0.00505
O22 -0.00104 -0.00305 0.00410
O23 0.00209 0.00492 0.00912
O24 -0.00154 -0.00892 0.00076
O25 0.00828 -0.00128 0.00163
O26 0.00350 -0.03396 0.04062
O27 0.00233 0.00137 -0.00338
O28 -0.00883 -0.00113 -0.00217
Sr1 0.00016 0.00241 -0.00576
Sr2 -0.01460 -0.00869 -0.00143
Sr3 -0.00868 -0.00592 0.00284
Mo1 -0.00232 0.00676 0.01264
Mo2 -0.00315 -0.00345 0.00419
Mo3 0.00395 0.00508 0.00265
Mo4 -0.63040 -0.14744 0.05216
Mo5 0.01045 0.00668 0.00443
Mo6 0.00162 0.00794 -0.00278
Mo7 0.00111 -0.00410 -0.00452
Sn1 0.01249 0.00391 0.02558
Sn2 0.00424 0.00346 -0.01430

O18 moved by -0.00265 0.01476 0.00000
O1 -0.00144 0.00123 0.00060
O2 0.00063 -0.00092 0.00028
O3 0.00076 -0.00049 0.00054
O4 -0.02239 -0.02906 0.00184
O5 0.00179 0.00166 0.00196
O6 -0.00171 -0.00048 -0.00333
O7 -0.00021 0.00340 0.00779
O8 -0.00006 0.00119 -0.00033
O9 0.00252 0.00199 -0.00452
O10 0.00904 0.00014 0.00227
O11 -0.00047 -0.00074 -0.00051
O12 0.00074 -0.00160 0.00658
O13 0.00088 -0.00068 -0.00051
O14 0.00100 -0.00100 -0.00018
O15 0.00010 0.00075 -0.00023
O16 0.00070 0.00106 -0.00164
O17 -0.00050 0.00168 -0.00056
O18 -0.04053 -0.06286 -0.00041
O19 -0.00356 0.00071 0.00259
O20 -0.00259 0.00055 -0.00154
O21 -0.00132 -0.00059 -0.00270
O22 0.00020 -0.00471 0.00187
O23 0.00195 -0.00574 -0.00269
O24 0.00370 0.01011 0.00615
O25 0.00219 -0.00082 -0.00069
O26 0.01528 0.00232 -0.00833
O27 0.00017 0.00114 -0.00087
O28 -0.00033 -0.00063 -0.00093
Sr1 -0.00002 -0.00258 0.00204
Sr2 0.00736 0.00230 0.00274
Sr3 0.00126 -0.00839 0.00186
Mo1 -0.00108 0.00489 -0.00365
Mo2 -0.00122 -0.00250 0.00298
Mo3 -0.00109 0.00072 0.00521
Mo4 0.02929 0.08606 -0.00732
Mo5 -0.00310 -0.00652 -0.00580
Mo6 0.00288 0.00560 -0.00321
Mo7 0.00139 0.00688 -0.00247
Sn1 -0.00070 0.00016 -0.00067
Sn2 -0.00150 -0.00426 0.00577

O18 moved by 0.00265 -0.01476 0.00000
O1 -0.00279 0.00063 0.00072
O2 -0.00005 -0.00073 -0.00125
O3 0.00090 -0.00316 0.00109
O4 0.02523 0.02155 -0.00407
O5 0.00058 0.00012 0.00097
O6 -0.00064 0.00033 -0.00210
O7 0.00489 0.00025 -0.01250
O8 0.00031 0.00035 -0.00077
O9 0.00101 0.00147 -0.00243
O10 -0.00706 0.00132 0.00121
O11 -0.00116 -0.00115 -0.00213
O12 -0.00068 -0.00275 -0.00096
O13 0.00098 -0.00028 -0.00070
O14 0.00116 -0.00212 -0.00040
O15 0.00123 -0.00484 0.00201
O16 0.00416 -0.00203 0.00268
O17 -0.00008 0.00472 0.00151
O18 0.03189 0.05849 -0.00066
O19 0.00099 -0.00116 -0.00482
O20 -0.00401 0.00008 -0.00390
O21 -0.00026 -0.00121 -0.00297
O22 0.00001 -0.00353 0.00215
O23 -0.00222 0.00399 0.00308
O24 -0.00224 -0.00806 0.00138
O25 0.00173 -0.00053 -0.00027
O26 -0.01319 -0.00002 -0.00129
O27 0.00151 -0.00001 -0.00429
O28 0.00008 -0.00091 -0.00167
Sr1 0.00075 0.00139 -0.00409
Sr2 -0.00621 -0.00240 0.00093
Sr3 -0.00090 0.00686 0.00168
Mo1 -0.00021 0.00046 0.00577
Mo2 -0.00309 -0.00373 -0.00220
Mo3 -0.00121 0.00165 0.00357
Mo4 -0.02955 -0.07656 0.01040
Mo5 -0.00020 0.00951 0.00057
Mo6 -0.00064 0.00727 0.00020
Mo7 0.00107 -0.00432 0.00866
Sn1 -0.00106 0.00101 0.00422
Sn2 -0.00106 -0.00193 0.00068

O18 moved by -0.00002 -0.00522 0.01406
O1 -0.00353 0.00068 0.00043
O2 -0.00065 -0.00073 -0.00197
O3 0.00073 -0.00157 0.00118
O4 0.00699 0.00934 -0.00513
O5 -0.00016 0.00032 0.00128
O6 -0.00071 0.00011 -0.00135
O7 0.00333 0.00433 -0.00280
O8 -0.00020 0.00042 0.00116
O9 0.00035 0.00115 -0.00283
O10 0.01239 0.00032 -0.01411
O11 -0.00022 -0.00040 0.00004
O12 0.00062 -0.00176 0.00257
O13 0.00077 -0.00023 0.00011
O14 0.00103 -0.00253 -0.00014
O15 0.00024 -0.00249 -0.00001
O16 0.00355 -0.00159 0.00143
O17 0.00132 0.00565 0.00606
O18 0.08671 0.03610 -0.06196
O19 -0.00420 0.00222 0.00423
O20 -0.00141 0.00115 -0.00089
O21 0.00091 -0.00119 -0.00203
O22 -0.00038 -0.00463 0.00364
O23 -0.00363 0.00797 0.01578
O24 -0.00149 -0.00488 0.00056
O25 0.00231 -0.00089 0.00040
O26 -0.02054 -0.00449 -0.00262
O27 -0.00080 0.00158 0.00147
O28 -0.00320 -0.00071 -0.00096
Sr1 0.00132 0.00264 -0.00494
Sr2 0.00337 0.00086 0.00226
Sr3 -0.00125 0.00137 0.00400
Mo1 -0.00117 -0.00089 -0.00448
Mo2 -0.00293 -0.00181 -0.00309
Mo3 -0.00194 0.00217 0.00144
Mo4 -0.08837 -0.04760 0.06358
Mo5 0.00081 0.00471 0.00182
Mo6 0.00423 0.00601 -0.00456
Mo7 0.00516 -0.00944 -0.00030
Sn1 0.00115 0.00042 0.00230
Sn2 -0.00051 -0.00168 -0.00154

O18 moved by 0.00002 0.00522 -0.01406
O1 -0.00072 0.00116 0.00089
O2 0.00121 -0.00093 0.00098
O3 0.00092 -0.00208 0.00044
O4 -0.00362 -0.01702 0.00298
O5 0.00251 0.00145 0.00163
O6 -0.00164 -0.00027 -0.00408
O7 0.00133 -0.00064 -0.00168
O8 0.00046 0.00113 -0.00227
O9 0.00318 0.00230 -0.00412
O10 -0.01044 0.00089 0.01737
O11 -0.00142 -0.00149 -0.00268
O12 -0.00058 -0.00260 0.00297
O13 0.00109 -0.00072 -0.00132
O14 0.00113 -0.00061 -0.00045
O15 0.00104 -0.00158 0.00178
O16 0.00130 0.00063 -0.00045
O17 -0.00184 0.00077 -0.00496
O18 -0.09445 -0.03966 0.06234
O19 0.00160 -0.00261 -0.00641
O20 -0.00519 -0.00052 -0.00457
O21 -0.00248 -0.00061 -0.00362
O22 0.00059 -0.00361 0.00038
O23 0.00339 -0.00985 -0.01590
O24 0.00289 0.00677 0.00699
O25 0.00165 -0.00047 -0.00136
O26 0.02236 0.00640 -0.00694
O27 0.00249 -0.00046 -0.00664
O28 0.00295 -0.00082 -0.00164
Sr1 -0.00060 -0.00385 0.00290
Sr2 -0.00234 -0.00088 0.00140
Sr3 0.00157 -0.00292 -0.00045
Mo1 -0.00012 0.00618 0.00665
Mo2 -0.00138 -0.00441 0.00392
Mo3 -0.00036 0.00021 0.00733
Mo4 0.08711 0.05715 -0.06166
Mo5 -0.00403 -0.00167 -0.00698
Mo6 -0.00195 0.00687 0.00158
Mo7 -0.00271 0.01212 0.00640
Sn1 -0.00286 0.00075 0.00131
Sn2 -0.00202 -0.00449 0.00794

O19 moved by 0.01500 -0.00001 0.00000
O1 0.00234 0.00033 0.00051
O2 0.05167 0.02053 0.02787
O3 0.01138 -0.05745 0.00611
O4 -0.00294 -0.00149 0.00190
O5 0.00982 0.00216 0.00337
O6 0.00352 0.00160 0.00064
O7 0.00011 0.00117 -0.00125
O8 0.00250 0.02096 0.00502
O9 0.00468 0.00368 -0.00444
O10 0.00053 0.00051 -0.00056
O11 0.07734 0.01575 0.02416
O12 0.03506 0.01451 -0.00953
O13 0.00389 0.00159 -0.00470
O14 0.00449 -0.00426 -0.00041
O15 0.00179 0.00179 0.00133
O16 0.00267 -0.00099 -0.00103
O17 0.02971 -0.01548 0.00053
O18 -0.00707 -0.00450 -0.00491
O19 -0.48380 0.06014 0.11010
O20 -0.01155 -0.00651 -0.02676
O21 -0.00184 -0.00116 -0.00450
O22 0.00296 0.02023 -0.01412
O23 -0.00308 0.00125 -0.00073
O24 0.00208 0.00334 0.00312
O25 -0.00811 -0.00361 -0.00078
O26 -0.00190 -0.00304 -0.00169
O27 0.00695 0.00365 0.03593
O28 0.00054 0.00222 0.00133
Sr1 0.00043 0.00238 -0.00382
Sr2 -0.00918 0.00181 -0.00044
Sr3 0.00515 -0.00111 -0.00097
Mo1 -0.05112 -0.02587 -0.04928
Mo2 -0.00236 -0.00459 0.00054
Mo3 -0.01129 -0.00221 0.01507
Mo4 0.01373 0.00680 0.00580
Mo5 -0.01034 -0.01061 -0.00022
Mo6 0.32469 -0.04069 -0.11298
Mo7 0.02039 -0.01122 -0.00489
Sn1 -0.01109 -0.00233 -0.00058
Sn2 -0.00274 0.01075 0.00527

O19 moved by -0.01500 0.00001 0.00000
O1 -0.00653 0.00157 0.00075
O2 -0.05230 -0.02287 -0.02962
O3 -0.00929 0.05468 -0.00491
O4 0.00639 -0.00565 -0.00384
O5 -0.00740 -0.00037 -0.00044
O6 -0.00581 -0.00179 -0.00601
O7 0.00454 0.00255 -0.00321
O8 -0.00241 -0.01940 -0.00607
O9 -0.00111 -0.00020 -0.00252
O10 0.00152 0.00084 0.00385
O11 -0.07832 -0.01716 -0.02596
O12 -0.03415 -0.01794 0.01425
O13 -0.00203 -0.00248 0.00353
O14 -0.00229 0.00106 -0.00017
O15 -0.00050 -0.00586 0.00044
O16 0.00213 -0.00001 0.00196
O17 -0.02925 0.02058 0.00033
O18 0.00200 0.00176 0.00361
O19 0.50482 -0.06703 -0.12738
O20 0.00535 0.00723 0.02156
O21 0.00029 -0.00064 -0.00116
O22 -0.00239 -0.02850 0.01796
O23 0.00280 -0.00292 0.00111
O24 -0.00077 -0.00155 0.00433
O25 0.01192 0.00228 -0.00016
O26 0.00432 0.00543 -0.00769
O27 -0.00572 -0.00251 -0.04053
O28 -0.00080 -0.00373 -0.00391
Sr1 0.00032 -0.00351 0.00170
Sr2 0.01074 -0.00162 0.00440
Sr3 -0.00489 -0.00028 0.00437
Mo1 0.05441 0.03106 0.05227
Mo2 -0.00178 -0.00115 0.00011
Mo3 0.00885 0.00451 -0.00621
Mo4 -0.01875 0.00062 -0.00308
Mo5 0.00715 0.01345 -0.00477
Mo6 -0.35262 0.05973 0.12490
Mo7 -0.01788 0.01367 0.01101
Sn1 0.00935 0.00347 0.00401
Sn2 0.00011 -0.01730 0.00119

O19 moved by -0.00265 0.01476 0.00000
O1 -0.00276 0.00144 0.00005
O2 -0.00379 -0.01589 -0.01726
O3 -0.02439 0.02771 0.00494
O4 0.00547 -0.00681 -0.00168
O5 -0.00125 0.00216 0.00073
O6 0.00035 0.00232 -0.00148
O7 0.00271 0.00169 -0.00204
O8 0.00556 0.01180 0.00421
O9 0.00277 0.00239 -0.00371
O10 0.00191 0.00115 0.00421
O11 -0.02004 -0.00519 -0.00593
O12 0.00699 -0.00531 0.00466
O13 -0.00021 0.00088 0.00176
O14 0.00068 -0.00182 -0.00050
O15 0.00083 -0.00204 0.00045
O16 0.00244 0.00020 0.00001
O17 -0.01968 0.00556 -0.00244
O18 -0.00239 -0.00002 0.00287
O19 0.14928 -0.10185 -0.04654
O20 -0.00146 0.00172 0.00757
O21 -0.00112 -0.00082 -0.00341
O22 0.01146 0.00102 -0.00761
O23 0.00048 -0.00160 0.00104
O24 0.00037 0.00021 0.00315
O25 0.00123 0.00267 -0.00012
O26 0.00468 0.01021 -0.00014
O27 -0.00352 -0.00565 -0.01605
O28 0.00000 -0.00207 -0.00179
Sr1 0.00078 -0.00150 -0.00026
Sr2 0.00352 0.00030 0.00365
Sr3 0.00005 -0.00240 0.00596
Mo1 0.02250 0.03403 0.00962
Mo2 -0.00048 -0.01465 0.00155
Mo3 -0.00260 -0.00236 0.00683
Mo4 -0.01130 0.00258 -0.01316
Mo5 -0.00089 0.00237 -0.00098
Mo6 -0.12382 0.06947 0.05740
Mo7 -0.00476 0.00728 0.00274
Sn1 0.00197 0.00171 -0.00072
Sn2 -0.00158 -0.02090 0.00239

O19 moved by 0.00265 -0.01476 0.00000
O1 -0.00154 0.00042 0.00127
O2 0.00455 0.01421 0.01618
O3 0.02533 -0.03094 -0.00318
O4 -0.00222 -0.00046 -0.00056
O5 0.00356 -0.00039 0.00218
O6 -0.00268 -0.00246 -0.00393
O7 0.00198 0.00204 -0.00250
O8 -0.00522 -0.01019 -0.00518
O9 0.00074 0.00107 -0.00324
O10 0.00006 0.00011 -0.00118
O11 0.01844 0.00327 0.00320
O12 -0.00685 0.00086 0.00095
O13 0.00206 -0.00184 -0.00296
O14 0.00147 -0.00131 -0.00011
O15 0.00043 -0.00208 0.00133
O16 0.00240 -0.00116 0.00098
O17 0.01952 0.00085 0.00341
O18 -0.00251 -0.00273 -0.00430
O19 -0.15018 0.10292 0.04346
O20 -0.00515 -0.00109 -0.01302
O21 -0.00043 -0.00098 -0.00227
O22 -0.01138 -0.00918 0.01172
O23 -0.00073 -0.00015 -0.00069
O24 0.00100 0.00159 0.00436
O25 0.00277 -0.00409 -0.00079
O26 -0.00246 -0.00838 -0.00953
O27 0.00511 0.00690 0.01085
O28 -0.00029 0.00053 -0.00083
Sr1 -0.00005 0.00032 -0.00183
Sr2 -0.00194 -0.00012 0.00006
Sr3 0.00022 0.00083 -0.00241
Mo1 -0.02429 -0.02886 -0.00783
Mo2 -0.00388 0.00852 -0.00078
Mo3 0.00029 0.00472 0.00199
Mo4 0.00640 0.00533 0.01695
Mo5 -0.00226 0.00072 -0.00418
Mo6 0.12500 -0.05840 -0.05945
Mo7 0.00718 -0.00464 0.00345
Sn1 -0.00359 -0.00049 0.00455
Sn2 -0.00088 0.01475 0.00386

O19 moved by -0.00002 -0.00522 0.01406
O1 -0.00153 0.00067 0.00081
O2 0.00374 -0.01210 -0.01725
O3 0.01408 -0.00401 -0.00890
O4 0.00830 0.00150 0.00736
O5 0.00168 -0.00053 -0.00035
O6 -0.00353 -0.00167 -0.00430
O7 0.00168 0.00134 -0.00006
O8 0.00115 0.00223 -0.00205
O9 0.00022 0.00021 -0.00164
O10 0.00294 0.00306 0.00782
O11 -0.00173 -0.00021 -0.00193
O12 -0.01861 -0.00378 -0.00239
O13 0.00103 -0.00137 -0.00094
O14 0.00103 -0.00124 0.00071
O15 0.00085 -0.00240 0.00084
O16 0.00186 -0.00171 -0.00262
O17 0.00160 0.00264 -0.00210
O18 -0.00308 0.00166 0.00481
O19 0.08824 0.00873 -0.12104
O20 -0.00361 0.00303 0.00326
O21 0.00028 -0.00115 -0.00040
O22 -0.01179 -0.01926 0.01405
O23 -0.00055 0.00119 0.00080
O24 -0.00019 -0.00011 0.00483
O25 0.00335 -0.00119 -0.00138
O26 0.00336 0.00643 -0.00760
O27 0.01880 0.00369 0.02315
O28 0.00223 0.00083 -0.00015
Sr1 0.00005 0.00066 -0.00301
Sr2 0.00247 -0.00041 0.00180
Sr3 -0.00111 0.00429 -0.00380
Mo1 0.02198 -0.01030 0.03461
Mo2 -0.00196 -0.00056 0.00607
Mo3 0.00217 0.00567 -0.00346
Mo4 -0.00963 -0.01330 -0.01317
Mo5 -0.00115 0.00469 -0.00222
Mo6 -0.12266 0.02852 0.08521
Mo7 0.00131 -0.00637 -0.00191
Sn1 -0.00115 -0.00097 -0.00258
Sn2 -0.00208 0.00164 0.00909

O19 moved by 0.00002 0.00522 -0.01406
O1 -0.00278 0.00120 0.00053
O2 -0.00301 0.01024 0.01623
O3 -0.01237 0.00015 0.01067
O4 -0.00525 -0.00890 -0.00987
O5 0.00068 0.00229 0.00329
O6 0.00116 0.00151 -0.00116
O7 0.00302 0.00240 -0.00450
O8 -0.00092 -0.00082 0.00091
O9 0.00329 0.00325 -0.00533
O10 -0.00099 -0.00184 -0.00483
O11 0.00016 -0.00169 -0.00083
O12 0.01882 -0.00062 0.00811
O13 0.00084 0.00041 -0.00032
O14 0.00112 -0.00191 -0.00133
O15 0.00040 -0.00173 0.00095
O16 0.00300 0.00080 0.00366
O17 -0.00221 0.00383 0.00301
O18 -0.00180 -0.00450 -0.00633
O19 -0.09100 -0.00981 0.11957
O20 -0.00304 -0.00235 -0.00865
O21 -0.00184 -0.00065 -0.00528
O22 0.01170 0.01085 -0.00989
O23 0.00031 -0.00293 -0.00046
O24 0.00159 0.00193 0.00268
O25 0.00063 -0.00018 0.00045
O26 -0.00104 -0.00445 -0.00179
O27 -0.01666 -0.00253 -0.02749
O28 -0.00250 -0.00235 -0.00248
Sr1 0.00068 -0.00184 0.00094
Sr2 -0.00088 0.00059 0.00189
Sr3 0.00142 -0.00599 0.00742
Mo1 -0.02314 0.01582 -0.03278
Mo2 -0.00235 -0.00564 -0.00531
Mo3 -0.00445 -0.00327 0.01225
Mo4 0.00475 0.02163 0.01694
Mo5 -0.00202 -0.00161 -0.00302
Mo6 0.12450 -0.01469 -0.08968
Mo7 0.00109 0.00894 0.00814
Sn1 -0.00045 0.00217 0.00644
Sn2 -0.00045 -0.00769 -0.00277

O20 moved by 0.01500 -0.00001 0.00000
O1 -0.00020 0.00004 0.00059
O2 0.00221 -0.00417 -0.00161
O3 -0.00294 -0.00739 0.00902
O4 0.00074 -0.00382 0.00072
O5 0.00509 0.00138 0.00235
O6 0.00245 0.00193 -0.00039
O7 0.00818 -0.00601 0.01737
O8 0.01308 0.01427 -0.01328
O9 0.00634 0.00746 -0.00680
O10 -0.00129 -0.00183 -0.00898
O11 0.05200 0.00898 0.02196
O12 0.00142 -0.00061 0.00198
O13 0.00929 -0.01658 -0.00124
O14 0.01023 0.02177 -0.00684
O15 0.00157 -0.00243 0.00200
O16 0.00270 -0.00047 -0.00022
O17 -0.00033 0.00553 0.00030
O18 -0.00654 -0.00137 0.00134
O19 -0.00986 0.00016 -0.00132
O20 -0.22731 0.00482 -0.00570
O21 -0.00678 -0.00294 -0.00603
O22 -0.00489 -0.00099 0.00425
O23 0.00553 0.02038 0.01215
O24 0.00254 0.00069 0.00608
O25 -0.00362 -0.00022 -0.00136
O26 0.00096 0.00184 -0.00428
O27 0.03756 -0.01180 -0.02555
O28 0.04552 -0.00046 -0.00465
Sr1 -0.00238 -0.00103 -0.00191
Sr2 -0.00093 -0.00110 -0.00013
Sr3 0.00308 0.00191 -0.00131
Mo1 -0.02652 -0.00644 0.01613
Mo2 -0.00307 -0.01705 0.00561
Mo3 0.00375 -0.00788 0.00868
Mo4 0.00364 0.00320 0.00035
Mo5 -0.00561 0.00203 -0.00520
Mo6 0.03190 0.01143 -0.00356
Mo7 -0.02886 0.00691 0.01595
Sn1 0.08043 -0.01991 -0.02488
Sn2 0.00093 -0.00023 -0.00158

O20 moved by -0.01500 0.00001 0.00000
O1 -0.00400 0.00180 0.00076
O2 -0.00074 0.00287 0.00078
O3 0.00483 0.00338 -0.00698
O4 0.00248 -0.00348 -0.00288
O5 -0.00261 0.00044 0.00061
O6 -0.00475 -0.00208 -0.00506
O7 -0.00353 0.00934 -0.02122
O8 -0.01258 -0.01243 0.01187
O9 -0.00276 -0.00396 -0.00015
O10 0.00335 0.00310 0.01206
O11 -0.05467 -0.01108 -0.02539
O12 -0.00136 -0.00364 0.00343
O13 -0.00736 0.01590 -0.00014
O14 -0.00809 -0.02531 0.00640
O15 -0.00029 -0.00168 -0.00018
O16 0.00216 -0.00049 0.00119
O17 -0.00017 0.00076 0.00056
O18 0.00151 -0.00138 -0.00268
O19 0.00703 -0.00055 -0.00096
O20 0.22789 -0.00776 -0.00743
O21 0.00519 0.00114 0.00032
O22 0.00518 -0.00668 -0.00019
O23 -0.00589 -0.02142 -0.01158
O24 -0.00111 0.00113 0.00150
O25 0.00739 -0.00115 0.00039
O26 0.00134 0.00021 -0.00513
O27 -0.03499 0.01249 0.01994
O28 -0.04473 -0.00107 0.00199
Sr1 0.00309 -0.00016 -0.00017
Sr2 0.00244 0.00127 0.00373
Sr3 -0.00271 -0.00341 0.00472
Mo1 0.02529 0.01174 -0.01343
Mo2 -0.00118 0.01067 -0.00468
Mo3 -0.00623 0.01012 0.00035
Mo4 -0.00845 0.00470 0.00304
Mo5 0.00229 0.00099 -0.00006
Mo6 -0.03099 0.00096 0.00083
Mo7 0.03356 -0.00347 -0.00784
Sn1 -0.09238 0.02404 0.03370
Sn2 -0.00347 -0.00584 0.00797

O20 moved by -0.00265 0.01476 0.00000
O1 -0.00230 0.00063 0.00095
O2 0.01064 0.01121 0.00475
O3 -0.00027 -0.01059 -0.01484
O4 -0.00015 -0.00184 0.00023
O5 0.00287 0.00270 0.00186
O6 -0.00134 0.00120 -0.00378
O7 -0.00257 -0.00268 -0.00563
O8 0.00328 0.00179 -0.00343
O9 0.00270 0.00389 -0.00382
O10 0.00216 0.00300 0.01542
O11 -0.00723 -0.00786 -0.00768
O12 -0.00049 -0.00373 0.00375
O13 -0.01211 0.02602 -0.00412
O14 0.00680 0.00263 -0.00420
O15 0.00047 -0.00240 0.00155
O16 0.00294 -0.00062 0.00029
O17 0.00013 0.00353 -0.00015
O18 -0.00114 -0.00103 -0.00004
O19 -0.00650 -0.00008 0.00177
O20 0.04380 -0.11536 -0.05673
O21 -0.00033 0.00090 -0.00315
O22 0.00521 0.03187 0.01043
O23 0.01730 0.00512 0.01343
O24 0.00115 0.00112 0.00435
O25 0.00146 0.00018 -0.00147
O26 0.00026 -0.00002 -0.00093
O27 -0.01651 0.00135 -0.00030
O28 0.00311 -0.00154 -0.00153
Sr1 0.00051 -0.00358 -0.00019
Sr2 -0.00064 -0.00006 -0.00109
Sr3 -0.00003 -0.00038 0.00130
Mo1 0.00797 0.00806 0.00038
Mo2 -0.00420 -0.00605 0.00343
Mo3 -0.00197 -0.01769 0.00847
Mo4 -0.00337 0.00009 -0.00681
Mo5 -0.00223 0.00232 -0.00434
Mo6 -0.01028 0.02315 0.01773
Mo7 -0.00790 0.03515 0.00635
Sn1 -0.03274 0.02253 0.01883
Sn2 0.00154 -0.01292 0.00896

O20 moved by 0.00265 -0.01476 0.00000
O1 -0.00197 0.00122 0.00038
O2 -0.00995 -0.01298 -0.00561
O3 0.00196 0.00680 0.01645
O4 0.00341 -0.00549 -0.00244
O5 -0.00057 -0.00097 0.00101
O6 -0.00106 -0.00136 -0.00168
O7 0.00722 0.00648 0.00105
O8 -0.00309 -0.00036 0.00238
O9 0.00079 -0.00045 -0.00310
O10 -0.00015 -0.00176 -0.01225
O11 0.00564 0.00598 0.00506
O12 0.00052 -0.00063 0.00180
O13 0.01357 -0.02649 0.00292
O14 -0.00479 -0.00570 0.00364
O15 0.00079 -0.00171 0.00023
O16 0.00190 -0.00033 0.00067
O17 -0.00070 0.00288 0.00110
O18 -0.00379 -0.00172 -0.00134
O19 0.00403 -0.00033 -0.00407
O20 -0.04884 0.11627 0.05105
O21 -0.00120 -0.00269 -0.00247
O22 -0.00518 -0.04083 -0.00676
O23 -0.01724 -0.00676 -0.01283
O24 0.00021 0.00069 0.00315
O25 0.00257 -0.00155 0.00051
O26 0.00207 0.00210 -0.00859
O27 0.01840 -0.00023 -0.00488
O28 -0.00357 0.00000 -0.00109
Sr1 0.00022 0.00240 -0.00191
Sr2 0.00223 0.00024 0.00480
Sr3 0.00031 -0.00121 0.00225
Mo1 -0.00933 -0.00278 0.00172
Mo2 -0.00011 -0.00008 -0.00260
Mo3 -0.00020 0.01990 0.00023
Mo4 -0.00160 0.00784 0.01034
Mo5 -0.00094 0.00078 -0.00078
Mo6 0.01222 -0.00970 -0.02094
Mo7 0.01031 -0.03253 -0.00026
Sn1 0.03001 -0.02172 -0.01464
Sn2 -0.00410 0.00678 -0.00248

O20 moved by -0.00002 -0.00522 0.01406
O1 0.00051 -0.00081 0.00364
O2 0.03488 0.02188 0.02389
O3 0.01183 -0.02540 0.03530
O4 -0.00214 0.00070 0.00347
O5 0.00276 0.00083 0.00217
O6 -0.00301 -0.00193 -0.00850
O7 0.01930 0.00199 0.01451
O8 -0.00494 -0.00279 -0.00363
O9 0.00199 0.00042 -0.00176
O10 0.00204 0.01001 0.03142
O11 0.01154 -0.00122 -0.00796
O12 -0.00032 -0.00209 0.00247
O13 0.00340 0.00318 -0.01134
O14 -0.00858 -0.02480 0.00149
O15 0.00054 -0.00301 0.00339
O16 0.00229 -0.00075 0.00132
O17 0.00116 0.00321 -0.00160
O18 -0.00018 0.00007 0.00136
O19 -0.02122 0.00538 0.00581
O20 -0.00392 -0.00939 -0.22528
O21 -0.00144 -0.00242 -0.00276
O22 0.00256 0.00670 -0.01279
O23 0.00685 0.01100 0.00307
O24 0.00298 0.00199 0.00787
O25 -0.00053 -0.00159 -0.00259
O26 -0.00026 -0.00249 0.00300
O27 0.00824 -0.00273 -0.02017
O28 0.02440 -0.00088 -0.00510
Sr1 -0.00041 -0.00090 0.00073
Sr2 -0.00264 -0.00028 -0.00775
Sr3 0.00222 0.00214 -0.00775
Mo1 0.00294 0.00275 0.01794
Mo2 0.00017 -0.00081 0.00537
Mo3 -0.00642 0.01490 0.01802
Mo4 -0.00268 -0.00605 -0.02065
Mo5 -0.00579 0.00254 -0.00982
Mo6 -0.01864 -0.01113 0.08263
Mo7 -0.03335 -0.00140 0.04036
Sn1 -0.01982 0.00514 0.03053
Sn2 -0.00636 0.00808 0.00971

O20 moved by 0.00002 0.00522 -0.01406
O1 -0.00487 0.00271 -0.00235
O2 -0.03529 -0.02404 -0.02570
O3 -0.01059 0.02258 -0.03486
O4 0.00541 -0.00804 -0.00575
O5 -0.00045 0.00096 0.00080
O6 0.00070 0.00179 0.00312
O7 -0.01414 0.00177 -0.01866
O8 0.00516 0.00424 0.00264
O9 0.00155 0.00305 -0.00523
O10 -0.00016 -0.00870 -0.02817
O11 -0.01305 -0.00062 0.00565
O12 0.00035 -0.00230 0.00317
O13 -0.00142 -0.00437 0.01017
O14 0.01053 0.02162 -0.00210
O15 0.00071 -0.00112 -0.00162
O16 0.00257 -0.00018 -0.00027
O17 -0.00175 0.00321 0.00262
O18 -0.00471 -0.00282 -0.00277
O19 0.01927 -0.00597 -0.00827
O20 -0.00164 0.01196 0.22717
O21 -0.00013 0.00060 -0.00292
O22 -0.00235 -0.01478 0.01709
O23 -0.00714 -0.01271 -0.00290
O24 -0.00163 -0.00020 -0.00041
O25 0.00454 0.00025 0.00169
O26 0.00259 0.00456 -0.01250
O27 -0.00683 0.00395 0.01520
O28 -0.02471 -0.00063 0.00253
Sr1 0.00115 -0.00026 -0.00279
Sr2 0.00429 0.00045 0.01159
Sr3 -0.00200 -0.00374 0.01141
Mo1 -0.00446 0.00252 -0.01625
Mo2 -0.00451 -0.00532 -0.00474
Mo3 0.00413 -0.01243 -0.00922
Mo4 -0.00236 0.01408 0.02435
Mo5 0.00271 0.00055 0.00465
Mo6 0.02047 0.02131 -0.09222
Mo7 0.03687 0.00411 -0.03364
Sn1 0.01728 -0.00358 -0.02682
Sn2 0.00395 -0.01442 -0.00368

O21 moved by 0.01500 -0.00001 0.00000
O1 -0.00199 -0.00015 0.00026
O2 -0.00019 -0.00087 0.00034
O3 0.00041 -0.00308 0.00231
O4 -0.00033 -0.01028 0.00286
O5 0.00145 0.00196 0.00543
O6 0.02756 0.00989 0.02463
O7 0.00911 0.02214 -0.00698
O8 0.00115 0.00623 -0.00369
O9 0.04443 0.02708 -0.02458
O10 -0.00284 -0.00348 -0.00453
O11 0.00292 -0.00120 0.00301
O12 0.00025 -0.00212 0.00345
O13 -0.00847 0.00925 0.00267
O14 0.02839 -0.04444 0.00553
O15 0.00047 0.00018 0.00048
O16 0.00299 0.00143 0.00988
O17 0.00049 0.00193 0.00056
O18 -0.00219 -0.00187 0.00095
O19 -0.00236 -0.00076 -0.00020
O20 -0.00928 -0.00033 -0.00366
O21 -0.45211 -0.04640 -0.21602
O22 -0.01123 -0.00835 0.01310
O23 0.00420 -0.00827 -0.00256
O24 0.01066 0.00737 0.01406
O25 0.00488 -0.00183 -0.00303
O26 0.00010 0.00041 -0.00084
O27 0.00446 0.00364 -0.01121
O28 0.01305 -0.00019 -0.00083
Sr1 0.00362 0.00108 0.00005
Sr2 -0.00129 -0.00131 0.00675
Sr3 0.00369 -0.00718 -0.01339
Mo1 -0.00654 0.00030 0.00438
Mo2 -0.00989 -0.01122 -0.01527
Mo3 0.35695 0.03447 0.20539
Mo4 -0.00127 0.01255 -0.00237
Mo5 -0.00579 -0.00470 -0.01067
Mo6 0.00220 0.01268 -0.00360
Mo7 -0.01052 -0.00503 0.01678
Sn1 0.00133 0.01483 0.00199
Sn2 0.00155 -0.00433 -0.00141

O21 moved by -0.01500 0.00001 0.00000
O1 -0.00214 0.00197 0.00101
O2 0.00078 -0.00081 -0.00128
O3 0.00124 -0.00060 -0.00069
O4 0.00355 0.00318 -0.00525
O5 0.00097 -0.00019 -0.00250
O6 -0.03043 -0.01025 -0.03065
O7 -0.00460 -0.01849 0.00260
O8 -0.00090 -0.00474 0.00259
O9 -0.04171 -0.02435 0.01814
O10 0.00487 0.00480 0.00769
O11 -0.00454 -0.00066 -0.00569
O12 -0.00022 -0.00223 0.00208
O13 0.01059 -0.01009 -0.00364
O14 -0.02651 0.04232 -0.00612
O15 0.00080 -0.00428 0.00130
O16 0.00182 -0.00240 -0.00906
O17 -0.00107 0.00448 0.00037
O18 -0.00283 -0.00091 -0.00232
O19 -0.00023 0.00032 -0.00206
O20 0.00269 0.00093 -0.00179
O21 0.47324 0.04796 0.23050
O22 0.01169 0.00014 -0.00887
O23 -0.00445 0.00638 0.00289
O24 -0.00921 -0.00548 -0.00638
O25 -0.00102 0.00047 0.00206
O26 0.00223 0.00169 -0.00871
O27 -0.00278 -0.00244 0.00595
O28 -0.01336 -0.00131 -0.00177
Sr1 -0.00034 -0.00218 -0.00267
Sr2 0.00282 0.00149 -0.00308
Sr3 -0.00318 0.00570 0.01719
Mo1 0.00523 0.00500 -0.00210
Mo2 0.00567 0.00511 0.01639
Mo3 -0.38358 -0.03581 -0.21678
Mo4 -0.00356 -0.00473 0.00594
Mo5 0.00245 0.00775 0.00546
Mo6 0.00006 0.00027 0.00055
Mo7 0.01311 0.00781 -0.01073
Sn1 -0.00313 -0.01392 0.00173
Sn2 -0.00400 -0.00186 0.00768

O21 moved by -0.00265 0.01476 0.00000
O1 -0.00365 0.00137 0.00146
O2 0.00008 -0.00091 -0.00126
O3 0.00007 -0.00070 0.00144
O4 0.00290 0.00109 -0.00832
O5 0.00236 0.00060 0.00247
O6 -0.00657 -0.00151 -0.00748
O7 0.01239 0.02093 -0.00443
O8 0.00055 0.00114 -0.00131
O9 0.01035 -0.00388 0.00443
O10 0.00138 0.00253 0.00181
O11 -0.00040 0.00015 -0.00135
O12 0.00007 -0.00215 0.00251
O13 0.00765 0.01279 0.01663
O14 -0.02235 -0.00281 -0.01357
O15 0.00094 -0.00157 0.00090
O16 0.00360 0.00013 0.00053
O17 -0.00037 0.00341 0.00029
O18 -0.00331 -0.00112 -0.00121
O19 -0.00135 -0.00009 -0.00154
O20 -0.00425 0.00186 -0.00364
O21 0.03288 -0.06837 0.00691
O22 0.00087 -0.00699 -0.00339
O23 -0.00512 0.00638 0.00216
O24 0.00049 -0.00045 0.00248
O25 -0.00032 -0.00053 0.00046
O26 0.00135 0.00258 -0.00639
O27 0.00096 0.00021 -0.00260
O28 0.00218 -0.00020 -0.00170
Sr1 -0.00090 0.00227 -0.00128
Sr2 0.00055 0.00037 0.00236
Sr3 -0.00065 0.00375 0.00724
Mo1 -0.00110 0.00228 0.00174
Mo2 -0.00087 -0.00271 0.00202
Mo3 -0.02856 0.04603 -0.01139
Mo4 -0.00110 -0.00228 0.00544
Mo5 -0.00120 0.00090 -0.00273
Mo6 0.00210 0.00522 0.00062
Mo7 0.00041 -0.00807 0.00798
Sn1 -0.00199 -0.01148 0.00336
Sn2 -0.00005 -0.00013 -0.00167

O21 moved by 0.00265 -0.01476 0.00000
O1 -0.00066 0.00049 -0.00013
O2 0.00049 -0.00076 0.00031
O3 0.00159 -0.00299 0.00019
O4 0.00031 -0.00845 0.00622
O5 -0.00003 0.00118 0.00045
O6 0.00452 0.00151 0.00241
O7 -0.00735 -0.01665 -0.00004
O8 -0.00028 0.00048 0.00015
O9 -0.00679 0.00758 -0.01153
O10 0.00059 -0.00129 0.00130
O11 -0.00125 -0.00205 -0.00131
O12 -0.00005 -0.00221 0.00304
O13 -0.00595 -0.01385 -0.01818
O14 0.02399 -0.00043 0.01280
O15 0.00031 -0.00255 0.00090
O16 0.00125 -0.00106 0.00054
O17 -0.00020 0.00297 0.00066
O18 -0.00160 -0.00163 -0.00015
O19 -0.00121 -0.00035 -0.00070
O20 -0.00236 -0.00124 -0.00186
O21 -0.03773 0.06628 -0.01480
O22 -0.00070 -0.00131 0.00758
O23 0.00498 -0.00819 -0.00185
O24 0.00086 0.00225 0.00501
O25 0.00434 -0.00083 -0.00142
O26 0.00096 -0.00052 -0.00306
O27 0.00075 0.00090 -0.00262
O28 -0.00238 -0.00133 -0.00091
Sr1 0.00134 -0.00343 -0.00077
Sr2 0.00103 -0.00021 0.00139
Sr3 0.00092 -0.00534 -0.00358
Mo1 -0.00021 0.00304 0.00047
Mo2 -0.00353 -0.00364 -0.00141
Mo3 0.02989 -0.04388 0.02228
Mo4 -0.00386 0.01027 -0.00204
Mo5 -0.00193 0.00218 -0.00245
Mo6 0.00015 0.00777 -0.00363
Mo7 0.00192 0.01068 -0.00168
Sn1 0.00033 0.01270 0.00040
Sn2 -0.00247 -0.00609 0.00800

O21 moved by -0.00002 -0.00522 0.01406
O1 -0.00599 0.00135 0.00241
O2 0.00094 -0.00141 0.00333
O3 0.00061 -0.00510 0.00356
O4 0.00035 -0.02122 0.01314
O5 0.00234 0.00231 0.00618
O6 0.00812 0.00461 0.00719
O7 0.00420 0.00473 -0.00831
O8 0.00052 0.00185 -0.00120
O9 -0.00413 0.01168 -0.03320
O10 -0.00211 -0.00258 -0.00554
O11 0.00130 -0.00055 0.00085
O12 -0.00025 -0.00349 0.00526
O13 0.00142 0.01243 0.00225
O14 0.01499 -0.01982 -0.00304
O15 0.00033 -0.00095 0.00078
O16 0.00522 0.00203 0.00923
O17 -0.00009 0.00335 0.00124
O18 -0.00006 -0.00092 0.00039
O19 -0.00273 -0.00105 0.00110
O20 -0.00555 -0.00104 -0.00257
O21 -0.18930 -0.00029 -0.20019
O22 0.00266 -0.00932 0.02790
O23 0.00184 -0.00323 -0.00165
O24 0.00770 0.00424 0.00723
O25 0.00015 -0.00002 0.00061
O26 -0.00062 -0.00026 0.00192
O27 0.00111 -0.00042 -0.00328
O28 0.00482 -0.00040 -0.00173
Sr1 -0.01861 -0.00223 0.00730
Sr2 0.00089 0.00000 0.00230
Sr3 -0.00083 -0.00251 0.00300
Mo1 -0.00216 0.00316 -0.00230
Mo2 -0.00447 -0.00794 -0.01097
Mo3 0.18535 0.00191 0.17861
Mo4 -0.00638 0.01608 -0.00238
Mo5 -0.00149 -0.00241 -0.00973
Mo6 0.00113 0.01784 -0.00909
Mo7 -0.00283 0.00127 0.00929
Sn1 0.00026 0.00578 0.00707
Sn2 0.00135 -0.00744 -0.00699

O21 moved by 0.00002 0.00522 -0.01406
O1 0.00163 0.00053 -0.00106
O2 -0.00037 -0.00022 -0.00430
O3 0.00103 0.00144 -0.00188
O4 0.00283 0.01348 -0.01491
O5 -0.00002 -0.00054 -0.00321
O6 -0.01022 -0.00461 -0.01235
O7 0.00046 -0.00109 0.00377
O8 -0.00027 -0.00029 0.00010
O9 0.00765 -0.00839 0.02664
O10 0.00404 0.00379 0.00850
O11 -0.00294 -0.00134 -0.00344
O12 0.00027 -0.00089 0.00034
O13 0.00044 -0.01330 -0.00330
O14 -0.01281 0.01651 0.00255
O15 0.00091 -0.00317 0.00100
O16 -0.00033 -0.00294 -0.00808
O17 -0.00049 0.00305 -0.00027
O18 -0.00482 -0.00181 -0.00176
O19 0.00022 0.00063 -0.00334
O20 -0.00103 0.00169 -0.00284
O21 0.19494 0.00053 0.19426
O22 -0.00255 0.00119 -0.02441
O23 -0.00209 0.00151 0.00199
O24 -0.00627 -0.00241 0.00027
O25 0.00386 -0.00134 -0.00153
O26 0.00292 0.00233 -0.01134
O27 0.00057 0.00154 -0.00185
O28 -0.00510 -0.00114 -0.00089
Sr1 0.01940 0.00101 -0.00922
Sr2 0.00071 0.00018 0.00141
Sr3 0.00110 0.00128 0.00132
Mo1 0.00083 0.00216 0.00436
Mo2 0.00009 0.00162 0.01150
Mo3 -0.19493 -0.00153 -0.17127
Mo4 0.00135 -0.00801 0.00593
Mo5 -0.00163 0.00546 0.00451
Mo6 0.00109 -0.00506 0.00603
Mo7 0.00527 0.00135 -0.00313
Sn1 -0.00190 -0.00454 -0.00331
Sn2 -0.00385 0.00136 0.01319

O22 moved by 0.01500 -0.00001 0.00000
O1 -0.00221 0.00062 -0.00027
O2 -0.00428 -0.01108 0.00961
O3 -0.00053 0.00329 0.00117
O4 -0.00041 -0.00144 -0.00177
O5 0.00337 0.00416 0.00307
O6 0.03049 0.01805 0.00191
O7 0.00230 0.00132 -0.00203
O8 0.00099 0.00063 0.00039
O9 0.01386 0.00988 -0.00935
O10 -0.00001 -0.00040 -0.00059
O11 0.00458 -0.00440 0.00132
O12 0.00105 -0.00133 0.00215
O13 -0.00545 0.00043 0.00363
O14 0.00640 -0.00856 -0.01044
O15 0.00041 -0.00226 0.00073
O16 0.00379 -0.00036 0.00241
O17 0.00099 0.00333 0.00043
O18 -0.00132 -0.00107 -0.00109
O19 0.00139 0.01196 -0.00924
O20 -0.00834 0.00461 0.00147
O21 -0.01222 -0.00214 -0.00058
O22 -0.10337 0.01100 0.03326
O23 0.00040 0.00041 0.00057
O24 0.00067 0.00067 0.00295
O25 0.03735 -0.01616 -0.00516
O26 0.00231 0.00318 -0.01384
O27 0.00502 0.00376 -0.00227
O28 0.00146 -0.00054 -0.00053
Sr1 -0.00398 0.00024 -0.00422
Sr2 0.00015 -0.00065 0.00446
Sr3 0.00005 -0.00025 0.00406
Mo1 -0.01093 -0.00009 0.00011
Mo2 -0.02781 -0.00647 -0.00796
Mo3 0.01794 -0.01035 -0.00266
Mo4 -0.00134 -0.00014 0.00758
Mo5 -0.00117 0.00185 -0.00122
Mo6 0.03395 -0.00363 -0.00213
Mo7 -0.00060 -0.00181 -0.00008
Sn1 0.00100 0.00634 0.00082
Sn2 0.01403 -0.01260 -0.00665

O22 moved by -0.01500 0.00001 0.00000
O1 -0.00206 0.00124 0.00160
O2 0.00499 0.00936 -0.01052
O3 0.00222 -0.00715 0.00047
O4 0.00366 -0.00588 -0.00046
O5 -0.00090 -0.00242 -0.00018
O6 -0.03352 -0.01859 -0.00722
O7 0.00238 0.00242 -0.00250
O8 -0.00073 0.00083 -0.00147
O9 -0.01042 -0.00642 0.00238
O10 0.00200 0.00168 0.00368
O11 -0.00626 0.00261 -0.00397
O12 -0.00101 -0.00303 0.00338
O13 0.00734 -0.00119 -0.00495
O14 -0.00431 0.00551 0.01007
O15 0.00086 -0.00184 0.00106
O16 0.00106 -0.00061 -0.00155
O17 -0.00155 0.00308 0.00052
O18 -0.00361 -0.00168 -0.00029
O19 -0.00394 -0.01220 0.00682
O20 0.00174 -0.00411 -0.00699
O21 0.01070 0.00037 -0.00519
O22 0.10384 -0.01871 -0.03012
O23 -0.00066 -0.00217 -0.00022
O24 0.00070 0.00113 0.00455
O25 -0.03287 0.01440 0.00412
O26 0.00001 -0.00111 0.00430
O27 -0.00326 -0.00256 -0.00289
O28 -0.00173 -0.00098 -0.00207
Sr1 0.00470 -0.00140 0.00206
Sr2 0.00143 0.00083 -0.00075
Sr3 0.00024 -0.00132 -0.00050
Mo1 0.00958 0.00540 0.00212
Mo2 0.02342 0.00037 0.00899
Mo3 -0.02028 0.01256 0.01219
Mo4 -0.00361 0.00808 -0.00406
Mo5 -0.00207 0.00122 -0.00396
Mo6 -0.03158 0.01648 -0.00070
Mo7 0.00310 0.00441 0.00621
Sn1 -0.00271 -0.00526 0.00292
Sn2 -0.01687 0.00664 0.01310

O22 moved by -0.00265 0.01476 0.00000
O1 -0.00418 0.00319 -0.00048
O2 -0.01045 0.00646 -0.02935
O3 -0.00981 0.04475 0.00138
O4 0.00336 -0.00538 -0.00489
O5 0.00707 0.00986 0.01418
O6 0.00968 0.00033 -0.00140
O7 0.00372 0.00181 -0.00102
O8 0.00071 0.01013 -0.00209
O9 0.00613 0.01088 -0.00670
O10 -0.00101 0.00078 -0.00150
O11 -0.01221 0.00838 0.00292
O12 0.00188 0.00136 0.00070
O13 0.00391 0.05858 -0.02579
O14 0.00017 -0.01233 0.00984
O15 0.00061 -0.00363 0.00148
O16 0.00550 0.00093 0.00545
O17 0.00030 -0.00139 0.00129
O18 -0.00370 -0.00221 -0.00145
O19 0.02267 0.00707 -0.01213
O20 0.00056 0.03688 0.02185
O21 -0.00300 -0.00423 -0.01028
O22 0.03181 -0.22983 0.00603
O23 0.00107 0.00292 0.00154
O24 0.00162 0.00230 0.00334
O25 -0.02304 0.00943 0.00550
O26 0.00011 -0.00143 0.00098
O27 0.00136 0.00130 0.00244
O28 0.01001 0.00292 -0.00099
Sr1 0.00090 0.00164 -0.00027
Sr2 0.00207 -0.00029 0.00932
Sr3 -0.00035 -0.00207 0.00610
Mo1 -0.00584 0.00037 -0.00461
Mo2 -0.00163 -0.00935 -0.00803
Mo3 -0.01732 0.02389 0.00836
Mo4 -0.00288 0.01211 0.00630
Mo5 -0.00100 -0.00488 -0.00930
Mo6 -0.00057 -0.02378 -0.00929
Mo7 -0.01507 -0.00586 -0.00389
Sn1 0.00869 -0.01849 -0.00467
Sn2 -0.01184 0.06691 0.02912

O22 moved by 0.00265 -0.01476 0.00000
O1 -0.00012 -0.00131 0.00176
O2 0.01058 -0.00837 0.02769
O3 0.01129 -0.04744 0.00023
O4 -0.00011 -0.00191 0.00257
O5 -0.00487 -0.00805 -0.01132
O6 -0.01158 -0.00015 -0.00386
O7 0.00096 0.00187 -0.00346
O8 -0.00045 -0.00845 0.00098
O9 -0.00196 -0.00690 -0.00055
O10 0.00302 0.00047 0.00470
O11 0.01021 -0.01015 -0.00556
O12 -0.00180 -0.00567 0.00483
O13 -0.00228 -0.06076 0.02549
O14 0.00189 0.00892 -0.01028
O15 0.00064 -0.00049 0.00031
O16 -0.00064 -0.00184 -0.00437
O17 -0.00086 0.00767 -0.00032
O18 -0.00123 -0.00055 0.00005
O19 -0.02438 -0.00747 0.00959
O20 -0.00685 -0.03530 -0.02661
O21 0.00130 0.00250 0.00424
O22 -0.03389 0.22730 0.00558
O23 -0.00128 -0.00453 -0.00114
O24 -0.00028 -0.00051 0.00411
O25 0.02735 -0.01071 -0.00641
O26 0.00220 0.00351 -0.01041
O27 0.00025 -0.00024 -0.00743
O28 -0.01033 -0.00446 -0.00158
Sr1 -0.00012 -0.00278 -0.00180
Sr2 -0.00046 0.00044 -0.00538
Sr3 0.00063 0.00050 -0.00240
Mo1 0.00443 0.00501 0.00653
Mo2 -0.00288 0.00291 0.00851
Mo3 0.01419 -0.02226 0.00048
Mo4 -0.00209 -0.00410 -0.00273
Mo5 -0.00212 0.00792 0.00417
Mo6 0.00289 0.03945 0.00427
Mo7 0.01731 0.00842 0.00991
Sn1 -0.01022 0.01979 0.00821
Sn2 0.01163 -0.08224 -0.02863

O22 moved by -0.00002 -0.00522 0.01406
O1 -0.00210 0.00133 0.00462
O2 0.01241 -0.02849 0.03663
O3 0.00994 -0.04367 -0.00103
O4 0.00331 -0.00721 0.00460
O5 0.01095 0.00643 0.00517
O6 -0.02032 -0.00916 -0.01746
O7 0.00203 0.00345 -0.00234
O8 -0.00006 -0.00172 -0.00353
O9 -0.03357 -0.02864 0.02000
O10 0.00507 0.00380 0.01197
O11 0.00211 -0.00716 -0.01189
O12 -0.00151 -0.00231 0.00295
O13 0.00267 -0.04893 0.00119
O14 -0.01424 0.02205 0.00895
O15 0.00127 -0.00209 0.00279
O16 0.00314 -0.00076 -0.00161
O17 -0.00103 0.00397 -0.00133
O18 -0.00407 -0.00159 0.00105
O19 -0.02449 -0.01528 0.01063
O20 -0.00216 -0.00435 -0.02343
O21 0.01126 -0.00303 0.02496
O22 0.02644 0.08039 -0.21082
O23 -0.00068 -0.00442 -0.00106
O24 0.00289 0.00372 0.00914
O25 -0.00608 0.00047 -0.00625
O26 -0.00248 -0.00346 0.01301
O27 0.00284 0.00027 -0.01304
O28 -0.00947 -0.00403 -0.00307
Sr1 -0.00005 -0.00229 0.00162
Sr2 -0.00027 0.00206 -0.01246
Sr3 0.00030 -0.00213 -0.00939
Mo1 0.00943 0.00549 0.01677
Mo2 0.00476 0.00135 0.01706
Mo3 0.02553 0.01671 0.05307
Mo4 -0.00373 0.00829 -0.01780
Mo5 -0.00552 -0.00152 -0.01430
Mo6 0.00105 0.05282 0.04609
Mo7 0.00942 0.00654 0.01241
Sn1 -0.00664 0.00189 0.00801
Sn2 -0.00837 0.00121 0.03811

O22 moved by 0.00002 0.00522 -0.01406
O1 -0.00227 0.00062 -0.00324
O2 -0.01257 0.02757 -0.03890
O3 -0.00834 0.04057 0.00249
O4 0.00000 -0.00022 -0.00679
O5 -0.00840 -0.00442 -0.00187
O6 0.01815 0.00910 0.01174
O7 0.00267 0.00033 -0.00223
O8 0.00032 0.00342 0.00236
O9 0.03614 0.03113 -0.02618
O10 -0.00306 -0.00250 -0.00883
O11 -0.00375 0.00520 0.00920
O12 0.00155 -0.00201 0.00265
O13 -0.00073 0.04722 -0.00277
O14 0.01586 -0.02459 -0.00929
O15 -0.00001 -0.00209 -0.00096
O16 0.00179 -0.00012 0.00279
O17 0.00047 0.00234 0.00230
O18 -0.00088 -0.00117 -0.00242
O19 0.02258 0.01521 -0.01314
O20 -0.00435 0.00463 0.01776
O21 -0.01231 0.00117 -0.02972
O22 -0.02307 -0.09063 0.21048
O23 0.00041 0.00265 0.00137
O24 -0.00146 -0.00182 -0.00154
O25 0.00936 -0.00156 0.00541
O26 0.00477 0.00540 -0.02227
O27 -0.00123 0.00079 0.00785
O28 0.00901 0.00247 0.00042
Sr1 0.00083 0.00111 -0.00352
Sr2 0.00194 -0.00183 0.01606
Sr3 -0.00007 0.00045 0.01281
Mo1 -0.01086 -0.00017 -0.01479
Mo2 -0.00901 -0.00776 -0.01641
Mo3 -0.02985 -0.01531 -0.03778
Mo4 -0.00128 -0.00012 0.02117
Mo5 0.00238 0.00441 0.00872
Mo6 0.00117 -0.03643 -0.05096
Mo7 -0.00682 -0.00392 -0.00603
Sn1 0.00485 -0.00095 -0.00408
Sn2 0.00610 -0.00817 -0.03185

O23 moved by 0.01500 -0.00001 0.00000
O1 -0.00137 0.00084 0.00064
O2 0.00230 0.00036 0.00007
O3 0.00131 -0.00248 0.00182
O4 0.00246 -0.00495 -0.00159
O5 0.00219 0.00135 0.00212
O6 0.00038 0.00013 -0.00365
O7 -0.01007 -0.00474 0.01847
O8 0.00055 0.00321 -0.00869
O9 0.00583 0.00374 -0.00459
O10 0.00669 0.00571 -0.00508
O11 0.00191 -0.00080 -0.00229
O12 0.00001 0.00032 -0.00037
O13 0.00778 -0.00135 0.00047
O14 0.00448 -0.00511 -0.00030
O15 0.00154 -0.00185 0.00157
O16 0.00249 -0.00033 0.00054
O17 -0.00008 0.00127 -0.00078
O18 -0.00469 0.00034 -0.00382
O19 -0.00419 -0.00013 -0.00155
O20 0.00246 0.01880 0.01157
O21 0.00354 -0.00522 -0.00234
O22 0.00063 -0.00282 0.00191
O23 -0.14260 0.18479 0.04131
O24 0.00105 0.00017 0.00361
O25 -0.00310 -0.00168 0.00410
O26 0.00136 0.00241 -0.00608
O27 0.01118 -0.00937 -0.02182
O28 0.03402 -0.01850 -0.00445
Sr1 0.00270 0.02082 -0.00132
Sr2 0.00022 -0.00035 0.00093
Sr3 0.00186 0.00110 0.00026
Mo1 -0.00226 -0.00038 0.01218
Mo2 0.00333 -0.00660 0.00080
Mo3 -0.01068 0.00395 0.00600
Mo4 -0.00292 0.00246 0.00945
Mo5 -0.00333 0.00055 -0.00345
Mo6 -0.00155 0.00352 -0.00811
Mo7 0.11040 -0.18101 -0.04091
Sn1 -0.02322 -0.00571 0.00202
Sn2 -0.00257 -0.00243 0.00134

O23 moved by -0.01500 0.00001 0.00000
O1 -0.00294 0.00102 0.00069
O2 -0.00175 -0.00203 -0.00104
O3 0.00035 -0.00118 -0.00020
O4 0.00078 -0.00236 -0.00062
O5 0.00014 0.00041 0.00078
O6 -0.00276 -0.00026 -0.00182
O7 0.01472 0.00863 -0.02283
O8 -0.00036 -0.00172 0.00760
O9 -0.00228 -0.00029 -0.00231
O10 -0.00481 -0.00459 0.00842
O11 -0.00361 -0.00111 -0.00039
O12 0.00001 -0.00470 0.00596
O13 -0.00609 0.00045 -0.00178
O14 -0.00232 0.00194 -0.00031
O15 -0.00029 -0.00228 0.00022
O16 0.00235 -0.00062 0.00044
O17 -0.00051 0.00514 0.00175
O18 -0.00015 -0.00309 0.00240
O19 0.00170 -0.00031 -0.00068
O20 -0.00896 -0.01835 -0.01717
O21 -0.00511 0.00348 -0.00332
O22 -0.00042 -0.00540 0.00211
O23 0.14397 -0.18178 -0.03989
O24 0.00030 0.00162 0.00386
O25 0.00712 0.00031 -0.00500
O26 0.00095 -0.00035 -0.00338
O27 -0.00952 0.01066 0.01699
O28 -0.03360 0.01643 0.00183
Sr1 -0.00217 -0.02225 -0.00075
Sr2 0.00139 0.00053 0.00280
Sr3 -0.00160 -0.00269 0.00330
Mo1 0.00107 0.00577 -0.01019
Mo2 -0.00759 0.00044 -0.00005
Mo3 0.00848 -0.00165 0.00274
Mo4 -0.00211 0.00548 -0.00608
Mo5 0.00020 0.00258 -0.00171
Mo6 0.00379 0.00936 0.00510
Mo7 -0.11002 0.17949 0.04567
Sn1 0.02161 0.00703 0.00179
Sn2 0.00004 -0.00375 0.00506

O23 moved by -0.00265 0.01476 0.00000
O1 -0.00156 0.00032 0.00131
O2 0.00115 0.00050 0.00110
O3 0.00087 -0.00567 0.00207
O4 0.00071 -0.00253 0.00062
O5 0.00199 -0.00008 0.00041
O6 0.00146 0.00089 -0.01193
O7 0.01241 0.04412 -0.03823
O8 0.00058 -0.01210 0.00582
O9 0.01190 0.00246 -0.00496
O10 -0.00150 -0.00521 -0.00261
O11 -0.00312 -0.00063 0.00168
O12 0.00014 -0.00780 0.00983
O13 -0.00431 -0.00520 -0.00110
O14 -0.00141 0.00902 -0.00079
O15 0.00000 -0.00073 -0.00102
O16 0.00250 -0.00140 -0.00316
O17 -0.00132 0.00826 0.00248
O18 -0.00762 -0.00755 0.00690
O19 0.00126 -0.00058 0.00097
O20 0.01622 0.00685 0.01086
O21 -0.00884 0.00587 -0.00320
O22 0.00129 -0.00037 -0.00023
O23 0.19611 -0.56219 -0.08613
O24 0.00053 0.00643 0.01024
O25 0.00509 0.00138 -0.01311
O26 0.00052 -0.00029 -0.00377
O27 -0.02064 0.03795 0.04112
O28 -0.05312 -0.00756 -0.00404
Sr1 0.00992 0.02367 0.00237
Sr2 -0.00235 0.00120 -0.00406
Sr3 -0.00179 -0.00529 0.00451
Mo1 0.00497 0.01195 -0.02473
Mo2 -0.00987 0.00477 0.01743
Mo3 0.00007 -0.00768 0.01120
Mo4 0.00524 0.01205 -0.00214
Mo5 -0.00314 0.00135 -0.00395
Mo6 -0.00041 0.00271 -0.00839
Mo7 -0.17695 0.44666 0.07810
Sn1 0.02090 0.00590 0.00280
Sn2 0.00216 -0.00146 0.00571

O23 moved by 0.00265 -0.01476 0.00000
O1 -0.00269 0.00153 0.00003
O2 -0.00053 -0.00213 -0.00207
O3 0.00081 0.00200 -0.00040
O4 0.00258 -0.00489 -0.00283
O5 0.00036 0.00185 0.00255
O6 -0.00380 -0.00112 0.00641
O7 -0.00809 -0.04122 0.03467
O8 -0.00051 0.01371 -0.00660
O9 -0.00844 0.00092 -0.00193
O10 0.00367 0.00657 0.00562
O11 0.00158 -0.00124 -0.00434
O12 -0.00012 0.00353 -0.00439
O13 0.00624 0.00421 -0.00012
O14 0.00365 -0.01214 0.00018
O15 0.00128 -0.00330 0.00278
O16 0.00234 0.00047 0.00419
O17 0.00077 -0.00193 -0.00158
O18 0.00285 0.00480 -0.00853
O19 -0.00388 0.00017 -0.00325
O20 -0.02289 -0.00585 -0.01615
O21 0.00710 -0.00765 -0.00249
O22 -0.00107 -0.00781 0.00422
O23 -0.21534 0.59548 0.09556
O24 0.00090 -0.00456 -0.00255
O25 -0.00114 -0.00280 0.01210
O26 0.00180 0.00244 -0.00578
O27 0.02265 -0.03748 -0.04758
O28 0.05371 0.00670 0.00168
Sr1 -0.00858 -0.02103 -0.00435
Sr2 0.00399 -0.00094 0.00786
Sr3 0.00212 0.00372 -0.00104
Mo1 -0.00641 -0.00688 0.02740
Mo2 0.00562 -0.01063 -0.01677
Mo3 -0.00228 0.01019 -0.00234
Mo4 -0.01042 -0.00411 0.00585
Mo5 -0.00012 0.00156 -0.00134
Mo6 0.00256 0.01002 0.00519
Mo7 0.19752 -0.48259 -0.08133
Sn1 -0.02306 -0.00488 0.00084
Sn2 -0.00471 -0.00468 0.00066

O23 moved by -0.00002 -0.00522 0.01406
O1 -0.00264 0.00143 0.00079
O2 0.00128 -0.00042 0.00058
O3 0.00126 -0.00085 0.00158
O4 0.00078 -0.00205 -0.00100
O5 -0.00082 0.00130 0.00370
O6 -0.00403 -0.00262 -0.00056
O7 0.01192 -0.02310 -0.00977
O8 -0.00746 0.00751 0.01028
O9 0.00161 0.00279 -0.00513
O10 -0.00184 -0.00149 0.00218
O11 0.00084 -0.00076 -0.00243
O12 -0.00056 0.00043 0.00086
O13 0.00365 0.00031 -0.00169
O14 0.00162 -0.00396 -0.00068
O15 0.00036 -0.00363 0.00216
O16 0.00197 0.00043 0.00516
O17 0.00030 0.00100 0.00023
O18 -0.00878 -0.00357 0.01123
O19 -0.00285 0.00058 -0.00096
O20 0.00059 0.01140 0.00005
O21 -0.00079 -0.00156 -0.00402
O22 0.00003 -0.00417 0.00210
O23 -0.02502 0.11105 -0.04869
O24 0.00110 0.00113 0.00281
O25 0.00125 -0.00430 0.01005
O26 0.00074 -0.00154 -0.00079
O27 0.01055 -0.01505 -0.02436
O28 0.01518 -0.00030 -0.00594
Sr1 -0.00347 -0.01251 -0.00028
Sr2 -0.00091 -0.00120 -0.00027
Sr3 0.00015 -0.00046 0.00035
Mo1 -0.00331 -0.00454 0.01240
Mo2 0.00432 0.00099 -0.01172
Mo3 -0.00010 0.00336 0.00775
Mo4 0.00429 0.00548 -0.00165
Mo5 0.00013 0.00081 -0.00563
Mo6 0.00003 0.00450 -0.00601
Mo7 0.00943 -0.06325 0.05128
Sn1 -0.00720 -0.00066 0.00636
Sn2 -0.00364 -0.00252 -0.00034

O23 moved by 0.00002 0.00522 -0.01406
O1 -0.00164 0.00042 0.00054
O2 -0.00070 -0.00123 -0.00155
O3 0.00039 -0.00285 0.00006
O4 0.00248 -0.00527 -0.00122
O5 0.00320 0.00046 -0.00081
O6 0.00177 0.00254 -0.00492
O7 -0.00705 0.02629 0.00500
O8 0.00792 -0.00621 -0.01164
O9 0.00191 0.00065 -0.00181
O10 0.00376 0.00269 0.00090
O11 -0.00250 -0.00113 -0.00019
O12 0.00060 -0.00484 0.00472
O13 -0.00183 -0.00129 0.00050
O14 0.00051 0.00085 0.00009
O15 0.00090 -0.00046 -0.00039
O16 0.00289 -0.00138 -0.00424
O17 -0.00089 0.00543 0.00073
O18 0.00380 0.00074 -0.01222
O19 0.00032 -0.00102 -0.00127
O20 -0.00710 -0.01075 -0.00534
O21 -0.00077 -0.00023 -0.00165
O22 0.00018 -0.00405 0.00194
O23 0.02604 -0.11567 0.04946
O24 0.00027 0.00068 0.00470
O25 0.00270 0.00308 -0.01137
O26 0.00157 0.00362 -0.00872
O27 -0.00895 0.01621 0.01954
O28 -0.01576 -0.00124 0.00328
Sr1 0.00420 0.01119 -0.00161
Sr2 0.00249 0.00138 0.00399
Sr3 0.00013 -0.00113 0.00322
Mo1 0.00205 0.00996 -0.01039
Mo2 -0.00876 -0.00722 0.01264
Mo3 -0.00222 -0.00099 0.00098
Mo4 -0.00926 0.00248 0.00524
Mo5 -0.00332 0.00228 0.00050
Mo6 0.00219 0.00835 0.00295
Mo7 -0.00834 0.06943 -0.04566
Sn1 0.00565 0.00185 -0.00268
Sn2 0.00117 -0.00363 0.00670

O24 moved by 0.01500 -0.00001 0.00000
O1 0.05232 0.00510 0.02009
O2 0.00186 0.00050 0.00142
O3 0.00353 -0.00404 0.00162
O4 0.00420 0.00077 -0.00125
O5 0.00419 0.00654 0.03290
O6 -0.00387 0.00051 0.00069
O7 0.00670 -0.01358 0.01326
O8 -0.00155 -0.00065 0.00185
O9 0.00342 0.00237 -0.00687
O10 0.00302 0.00120 0.00192
O11 -0.00079 -0.00086 -0.00038
O12 -0.00647 -0.00877 0.01094
O13 0.00117 -0.00047 0.00271
O14 0.00224 -0.00306 -0.00122
O15 -0.00135 0.02612 -0.00821
O16 -0.00800 -0.01078 -0.01476
O17 -0.00118 0.00345 0.00133
O18 -0.00026 0.00205 -0.00176
O19 0.00017 -0.00028 -0.00208
O20 -0.00146 0.00111 0.00004
O21 0.00911 0.00068 0.00515
O22 0.00009 -0.00316 0.00470
O23 0.00025 -0.00097 0.00058
O24 -0.22243 -0.10899 -0.13705
O25 0.00006 -0.00005 0.00026
O26 0.00514 0.00318 -0.00862
O27 -0.00103 0.00029 0.00197
O28 -0.00664 -0.00103 -0.00300
Sr1 0.00397 -0.00203 -0.01029
Sr2 0.00630 0.00108 0.00266
Sr3 0.00179 -0.00563 0.00122
Mo1 0.00285 0.00441 -0.00420
Mo2 0.01388 -0.00155 -0.00167
Mo3 -0.00903 0.00015 0.00018
Mo4 -0.01094 -0.00265 0.00466
Mo5 0.15523 0.10018 0.10118
Mo6 -0.00223 0.00628 -0.00431
Mo7 0.00720 0.00686 -0.00623
Sn1 -0.00035 0.00092 0.00128
Sn2 -0.01113 -0.00523 -0.00070

O24 moved by -0.01500 0.00001 0.00000
O1 -0.05555 -0.00306 -0.01812
O2 -0.00131 -0.00216 -0.00239
O3 -0.00188 0.00032 0.00009
O4 -0.00094 -0.00823 -0.00098
O5 -0.00167 -0.00475 -0.02974
O6 0.00149 -0.00066 -0.00612
O7 -0.00201 0.01743 -0.01791
O8 0.00181 0.00218 -0.00297
O9 0.00005 0.00106 -0.00005
O10 -0.00105 0.00007 0.00115
O11 -0.00092 -0.00104 -0.00229
O12 0.00640 0.00453 -0.00575
O13 0.00068 -0.00049 -0.00392
O14 -0.00014 -0.00008 0.00063
O15 0.00253 -0.03008 0.00982
O16 0.01302 0.00980 0.01561
O17 0.00059 0.00298 -0.00037
O18 -0.00456 -0.00475 0.00037
O19 -0.00268 -0.00015 -0.00015
O20 -0.00512 -0.00049 -0.00548
O21 -0.01076 -0.00251 -0.01095
O22 0.00011 -0.00508 -0.00066
O23 -0.00050 -0.00072 -0.00021
O24 0.22264 0.10436 0.13701
O25 0.00395 -0.00131 -0.00119
O26 -0.00285 -0.00102 -0.00084
O27 0.00275 0.00080 -0.00716
O28 0.00637 -0.00052 0.00042
Sr1 -0.00333 0.00083 0.00827
Sr2 -0.00451 -0.00112 0.00114
Sr3 -0.00377 0.00452 0.00295
Mo1 -0.00419 0.00084 0.00648
Mo2 -0.01815 -0.00468 0.00252
Mo3 0.00687 0.00224 0.00860
Mo4 0.00590 0.01060 -0.00112
Mo5 -0.15631 -0.09142 -0.09977
Mo6 0.00448 0.00666 0.00126
Mo7 -0.00481 -0.00424 0.01237
Sn1 -0.00127 0.00028 0.00245
Sn2 0.00862 -0.00095 0.00700

O24 moved by -0.00265 0.01476 0.00000
O1 0.00821 -0.02439 -0.01203
O2 -0.00058 -0.00016 -0.00131
O3 0.00206 -0.00557 0.00274
O4 0.00248 -0.00394 -0.00147
O5 0.00197 0.00585 0.02196
O6 0.00052 0.00411 0.00411
O7 -0.00388 0.01003 -0.01333
O8 -0.00002 -0.00304 0.00122
O9 -0.00413 0.00163 0.00114
O10 0.00281 0.00203 0.00297
O11 -0.00277 -0.00152 -0.00236
O12 -0.00521 -0.00220 -0.01904
O13 0.00091 0.00011 0.00225
O14 0.00138 -0.00351 -0.00047
O15 0.01175 0.02571 0.00685
O16 -0.00615 0.00641 0.02659
O17 -0.00153 0.00768 0.00153
O18 0.00669 0.00874 -0.00258
O19 0.00089 -0.00046 -0.00211
O20 -0.00382 0.00035 -0.00200
O21 0.00381 -0.00138 -0.00082
O22 -0.00012 -0.00293 0.00495
O23 -0.00089 0.00450 0.00232
O24 -0.06671 -0.15578 -0.10340
O25 -0.00215 0.00117 0.00173
O26 0.00354 0.00489 -0.00898
O27 0.00177 -0.00312 -0.00217
O28 0.00026 -0.00126 -0.00245
Sr1 0.00055 0.00176 -0.00469
Sr2 0.01378 -0.01352 0.00700
Sr3 -0.01664 0.00699 0.00887
Mo1 0.00027 -0.00026 0.00733
Mo2 0.00154 -0.00903 -0.01448
Mo3 -0.00172 0.00251 -0.00380
Mo4 -0.01567 -0.00483 0.00463
Mo5 0.07364 0.13742 0.08414
Mo6 0.00008 0.00918 -0.00213
Mo7 0.00153 -0.00170 0.00494
Sn1 -0.00140 0.00203 0.00205
Sn2 -0.00705 -0.00454 0.00030

O24 moved by 0.00265 -0.01476 0.00000
O1 -0.01263 0.02606 0.01304
O2 0.00118 -0.00147 0.00040
O3 -0.00041 0.00194 -0.00113
O4 0.00081 -0.00333 -0.00075
O5 0.00030 -0.00405 -0.01907
O6 -0.00288 -0.00427 -0.00955
O7 0.00841 -0.00623 0.00870
O8 0.00027 0.00458 -0.00233
O9 0.00774 0.00184 -0.00820
O10 -0.00084 -0.00078 0.00008
O11 0.00111 -0.00037 -0.00029
O12 0.00521 -0.00198 0.02457
O13 0.00094 -0.00107 -0.00348
O14 0.00074 0.00038 -0.00011
O15 -0.01010 -0.02959 -0.00477
O16 0.01095 -0.00741 -0.02550
O17 0.00096 -0.00131 -0.00058
O18 -0.01176 -0.01168 0.00122
O19 -0.00342 0.00003 -0.00013
O20 -0.00275 0.00028 -0.00345
O21 -0.00533 -0.00039 -0.00481
O22 0.00032 -0.00531 -0.00093
O23 0.00066 -0.00628 -0.00199
O24 0.06469 0.15624 0.10691
O25 0.00614 -0.00253 -0.00267
O26 -0.00122 -0.00288 -0.00045
O27 -0.00008 0.00426 -0.00298
O28 -0.00056 -0.00028 -0.00015
Sr1 0.00019 -0.00292 0.00270
Sr2 -0.01215 0.01356 -0.00330
Sr3 0.01664 -0.00874 -0.00527
Mo1 -0.00160 0.00555 -0.00515
Mo2 -0.00590 0.00284 0.01538
Mo3 -0.00062 -0.00020 0.01261
Mo4 0.01078 0.01282 -0.00112
Mo5 -0.07320 -0.13289 -0.08542
Mo6 0.00215 0.00363 -0.00091
Mo7 0.00091 0.00441 0.00116
Sn1 -0.00024 -0.00085 0.00167
Sn2 0.00459 -0.00159 0.00605

O24 moved by -0.00002 -0.00522 0.01406
O1 0.01521 -0.00405 -0.00589
O2 0.00175 -0.00007 0.00113
O3 0.00141 -0.00268 0.00214
O4 0.00270 -0.00350 -0.00183
O5 0.00150 0.00244 0.00848
O6 0.00045 0.00436 0.00595
O7 0.01169 -0.01505 0.01126
O8 -0.00091 -0.00167 0.00396
O9 -0.00154 0.00291 -0.00304
O10 0.00109 -0.00014 -0.00200
O11 0.00282 -0.00022 0.00342
O12 0.00779 -0.01801 0.04496
O13 0.00044 0.00076 0.00196
O14 -0.00150 -0.00275 0.00187
O15 -0.00873 0.01342 -0.02328
O16 -0.00397 0.01332 0.02381
O17 0.00018 0.00167 0.00111
O18 -0.00310 -0.00243 -0.00213
O19 -0.00271 -0.00080 0.00010
O20 -0.00109 0.00120 0.00131
O21 0.00652 -0.00031 -0.00035
O22 -0.00057 -0.00511 0.00593
O23 0.00001 0.00327 0.00070
O24 -0.09133 -0.06136 -0.20489
O25 -0.00077 0.00077 0.00342
O26 0.00199 0.00255 -0.00519
O27 -0.00347 -0.00146 0.01108
O28 -0.00559 -0.00126 -0.00157
Sr1 0.00242 0.00437 0.02451
Sr2 0.00202 -0.00067 0.00762
Sr3 -0.01188 0.00112 0.01070
Mo1 0.00278 0.01027 -0.02213
Mo2 -0.00297 -0.00681 -0.01887
Mo3 -0.00246 -0.00059 -0.00410
Mo4 -0.00485 0.00266 0.00598
Mo5 0.08053 0.05345 0.13276
Mo6 -0.00041 0.00749 -0.00711
Mo7 0.00640 0.00538 -0.00980
Sn1 0.00124 0.00180 -0.00045
Sn2 -0.00306 -0.00425 -0.00152

O24 moved by 0.00002 0.00522 -0.01406
O1 -0.01966 0.00592 0.00701
O2 -0.00119 -0.00160 -0.00213
O3 0.00022 -0.00092 -0.00057
O4 0.00055 -0.00379 -0.00040
O5 0.00087 -0.00073 -0.00604
O6 -0.00278 -0.00459 -0.01152
O7 -0.00728 0.01905 -0.01589
O8 0.00117 0.00324 -0.00511
O9 0.00508 0.00053 -0.00387
O10 0.00092 0.00144 0.00518
O11 -0.00444 -0.00166 -0.00608
O12 -0.00736 0.01344 -0.03845
O13 0.00142 -0.00171 -0.00323
O14 0.00372 -0.00042 -0.00248
O15 0.00982 -0.01746 0.02481
O16 0.00881 -0.01410 -0.02292
O17 -0.00074 0.00467 -0.00020
O18 -0.00183 -0.00031 0.00075
O19 0.00013 0.00038 -0.00237
O20 -0.00553 -0.00059 -0.00682
O21 -0.00814 -0.00149 -0.00528
O22 0.00077 -0.00313 -0.00195
O23 -0.00026 -0.00507 -0.00034
O24 0.09073 0.06113 0.21343
O25 0.00479 -0.00217 -0.00444
O26 0.00032 -0.00052 -0.00431
O27 0.00516 0.00267 -0.01634
O28 0.00537 -0.00026 -0.00101
Sr1 -0.00179 -0.00624 -0.02884
Sr2 -0.00036 0.00072 -0.00389
Sr3 0.01216 -0.00268 -0.00732
Mo1 -0.00412 -0.00506 0.02443
Mo2 -0.00147 0.00070 0.01994
Mo3 0.00014 0.00302 0.01291
Mo4 -0.00011 0.00527 -0.00253
Mo5 -0.08153 -0.04770 -0.13645
Mo6 0.00268 0.00534 0.00420
Mo7 -0.00395 -0.00279 0.01602
Sn1 -0.00296 -0.00065 0.00413
Sn2 0.00067 -0.00187 0.00798

O25 moved by 0.01500 -0.00001 0.00000
O1 0.00459 -0.00325 -0.00085
O2 0.00542 0.00285 0.00388
O3 0.00642 0.03418 0.00805
O4 0.00427 -0.00680 -0.00123
O5 0.05407 -0.00062 -0.01905
O6 0.04503 0.02166 0.03585
O7 0.00034 0.00011 -0.00128
O8 0.00486 -0.05428 0.01769
O9 0.00928 0.00289 -0.00500
O10 0.00224 0.00248 0.00341
O11 0.01011 -0.00098 0.00177
O12 0.00067 -0.00717 0.00186
O13 0.02453 0.00552 -0.01515
O14 0.00683 -0.00254 -0.00053
O15 0.00292 0.00244 -0.00215
O16 -0.00153 -0.00875 -0.03322
O17 0.00348 0.02201 -0.00706
O18 -0.00872 -0.00226 -0.00068
O19 -0.01124 -0.00281 -0.00065
O20 -0.00878 -0.00123 -0.00602
O21 0.00224 -0.00273 -0.00548
O22 0.03501 -0.02309 -0.01322
O23 -0.00527 0.00151 0.00016
O24 -0.00128 -0.00370 -0.00096
O25 -0.49308 0.06777 0.05233
O26 0.00806 -0.00773 0.02377
O27 -0.00371 -0.00628 0.00188
O28 0.00353 -0.00023 0.00031
Sr1 0.01258 0.00059 -0.00073
Sr2 -0.00124 0.00020 0.00309
Sr3 0.00529 0.00123 0.00189
Mo1 0.00295 0.01715 -0.00174
Mo2 0.29425 -0.07172 -0.06261
Mo3 -0.03933 0.00056 0.01210
Mo4 -0.00076 0.01177 -0.00714
Mo5 -0.01212 0.01121 0.01738
Mo6 0.00208 0.00162 -0.00014
Mo7 0.01316 0.00617 -0.01218
Sn1 -0.00736 -0.00836 0.00199
Sn2 0.03021 0.00061 0.00965

O25 moved by -0.01500 0.00001 0.00000
O1 -0.00887 0.00509 0.00216
O2 -0.00489 -0.00449 -0.00485
O3 -0.00454 -0.03802 -0.00656
O4 -0.00102 -0.00052 -0.00098
O5 -0.05063 0.00244 0.02161
O6 -0.04632 -0.02112 -0.04011
O7 0.00436 0.00363 -0.00329
O8 -0.00497 0.05466 -0.01827
O9 -0.00583 0.00053 -0.00185
O10 -0.00023 -0.00121 -0.00029
O11 -0.01185 -0.00095 -0.00448
O12 -0.00064 0.00272 0.00378
O13 -0.02294 -0.00671 0.01438
O14 -0.00470 -0.00049 -0.00002
O15 -0.00165 -0.00653 0.00392
O16 0.00596 0.00777 0.03372
O17 -0.00425 -0.01587 0.00793
O18 0.00382 -0.00048 -0.00070
O19 0.00879 0.00236 -0.00161
O20 0.00223 0.00187 0.00056
O21 -0.00366 0.00094 -0.00016
O22 -0.03521 0.01551 0.01750
O23 0.00494 -0.00298 0.00004
O24 0.00261 0.00542 0.00836
O25 0.48272 -0.05905 -0.04146
O26 -0.00561 0.00990 -0.03355
O27 0.00538 0.00718 -0.00703
O28 -0.00393 -0.00133 -0.00292
Sr1 -0.01172 -0.00159 -0.00093
Sr2 0.00285 -0.00002 0.00059
Sr3 -0.00501 -0.00282 0.00164
Mo1 -0.00423 -0.01123 0.00396
Mo2 -0.27301 0.05741 0.05449
Mo3 0.03675 0.00171 -0.00366
Mo4 -0.00422 -0.00383 0.01060
Mo5 0.00896 -0.00798 -0.02233
Mo6 0.00014 0.01109 -0.00277
Mo7 -0.01060 -0.00364 0.01821
Sn1 0.00571 0.00957 0.00176
Sn2 -0.04468 -0.00893 -0.00739

O25 moved by -0.00265 0.01476 0.00000
O1 -0.00422 0.00266 0.00126
O2 0.00080 0.00062 -0.00079
O3 0.00588 0.01325 0.00356
O4 0.00054 -0.00215 -0.00086
O5 -0.01778 0.00326 0.00812
O6 -0.00504 -0.01446 -0.01777
O7 0.00313 0.00330 -0.00286
O8 -0.02244 0.03300 -0.00712
O9 -0.00063 0.00042 -0.00320
O10 0.00034 0.00004 0.00011
O11 -0.00085 0.00131 -0.00080
O12 -0.00033 0.00218 0.00012
O13 -0.00002 -0.00243 -0.00071
O14 -0.00024 -0.00142 0.00023
O15 -0.00030 -0.00376 0.00191
O16 0.00072 0.00099 0.01881
O17 0.01187 0.01866 -0.00382
O18 -0.00077 -0.00126 -0.00093
O19 -0.00243 0.00313 -0.00069
O20 -0.00185 0.00154 -0.00277
O21 -0.00243 -0.00063 -0.00169
O22 -0.02125 0.00669 0.00855
O23 -0.00021 0.00067 -0.00299
O24 0.00166 0.00367 0.00686
O25 0.14808 -0.11824 -0.03450
O26 -0.00259 0.00237 -0.01635
O27 0.00288 0.01178 -0.00182
O28 -0.00079 -0.00002 -0.00192
Sr1 -0.00419 0.00022 -0.00739
Sr2 0.00051 0.00005 0.00228
Sr3 -0.00154 -0.00158 0.00030
Mo1 -0.00157 -0.02018 -0.00122
Mo2 -0.12671 0.06140 0.03521
Mo3 0.01077 0.00687 0.00025
Mo4 -0.00231 0.00086 0.00602
Mo5 0.00241 -0.00421 -0.01052
Mo6 0.00306 -0.01130 0.00294
Mo7 -0.00075 -0.00747 0.01015
Sn1 0.00055 -0.00008 0.00232
Sn2 0.02806 0.01027 0.01173

O25 moved by 0.00265 -0.01476 0.00000
O1 -0.00007 -0.00079 0.00007
O2 -0.00024 -0.00229 -0.00019
O3 -0.00434 -0.01703 -0.00209
O4 0.00272 -0.00518 -0.00138
O5 0.02012 -0.00150 -0.00520
O6 0.00248 0.01440 0.01243
O7 0.00156 0.00043 -0.00166
O8 0.02347 -0.03211 0.00603
O9 0.00415 0.00303 -0.00373
O10 0.00166 0.00124 0.00301
O11 -0.00076 -0.00321 -0.00185
O12 0.00036 -0.00651 0.00540
O13 0.00184 0.00150 -0.00049
O14 0.00241 -0.00173 -0.00083
O15 0.00156 -0.00036 -0.00011
O16 0.00406 -0.00188 -0.01793
O17 -0.01233 -0.01237 0.00468
O18 -0.00417 -0.00150 -0.00045
O19 -0.00017 -0.00350 -0.00157
O20 -0.00472 -0.00090 -0.00269
O21 0.00087 -0.00117 -0.00397
O22 0.02123 -0.01487 -0.00444
O23 -0.00005 -0.00235 0.00337
O24 -0.00027 -0.00186 0.00067
O25 -0.14876 0.11617 0.03425
O26 0.00490 -0.00037 0.00689
O27 -0.00114 -0.01041 -0.00325
O28 0.00050 -0.00151 -0.00066
Sr1 0.00491 -0.00131 0.00534
Sr2 0.00108 0.00014 0.00145
Sr3 0.00182 -0.00001 0.00325
Mo1 0.00019 0.02566 0.00352
Mo2 0.12591 -0.06689 -0.03552
Mo3 -0.01308 -0.00450 0.00856
Mo4 -0.00265 0.00712 -0.00252
Mo5 -0.00563 0.00725 0.00530
Mo6 -0.00077 0.02414 -0.00595
Mo7 0.00328 0.00998 -0.00407
Sn1 -0.00226 0.00125 0.00137
Sn2 -0.02969 -0.01620 -0.00502

O25 moved by -0.00002 -0.00522 0.01406
O1 -0.00351 0.00225 -0.00005
O2 -0.00083 -0.00154 -0.00171
O3 0.00214 0.00053 -0.00268
O4 0.00278 -0.00504 -0.00117
O5 0.00365 -0.00067 -0.00127
O6 0.00861 -0.00380 -0.01204
O7 0.00084 -0.00002 0.00084
O8 0.01382 -0.00737 -0.00608
O9 0.00202 0.00191 -0.00221
O10 0.00208 0.00167 0.00619
O11 -0.00286 -0.00237 -0.00398
O12 0.00009 -0.00196 0.00210
O13 -0.00897 -0.00281 0.00300
O14 0.00075 0.00001 -0.00070
O15 0.00058 -0.00235 0.00137
O16 -0.01078 0.00749 0.01705
O17 -0.01173 -0.01593 0.00259
O18 -0.00461 -0.00191 0.00007
O19 -0.00055 -0.00094 -0.00212
O20 -0.00427 -0.00112 -0.00507
O21 -0.00280 -0.00041 -0.00183
O22 0.00110 -0.00186 -0.00335
O23 0.00455 -0.01292 0.00796
O24 0.00116 0.00245 0.00774
O25 0.02505 0.01193 -0.08762
O26 0.00684 -0.00455 0.01094
O27 0.00329 0.00135 -0.00869
O28 0.00149 -0.00114 -0.00107
Sr1 -0.00142 -0.00576 -0.00881
Sr2 0.00102 0.00039 0.00015
Sr3 -0.00009 -0.00209 -0.00119
Mo1 -0.00278 0.01189 0.01271
Mo2 -0.06066 0.00876 0.05115
Mo3 0.00285 -0.00435 0.00510
Mo4 -0.00196 0.00929 -0.00604
Mo5 0.00516 -0.00161 -0.00379
Mo6 0.00144 0.00810 0.00308
Mo7 -0.00165 0.01196 0.00291
Sn1 -0.00176 0.00414 0.00036
Sn2 0.02994 -0.00159 0.02614

O25 moved by 0.00002 0.00522 -0.01406
O1 -0.00075 -0.00040 0.00140
O2 0.00140 -0.00012 0.00076
O3 -0.00047 -0.00410 0.00431
O4 0.00046 -0.00226 -0.00105
O5 -0.00163 0.00246 0.00436
O6 -0.01101 0.00367 0.00646
O7 0.00384 0.00375 -0.00535
O8 -0.01357 0.00900 0.00483
O9 0.00152 0.00155 -0.00475
O10 -0.00009 -0.00040 -0.00312
O11 0.00121 0.00048 0.00133
O12 -0.00006 -0.00239 0.00345
O13 0.01063 0.00184 -0.00420
O14 0.00142 -0.00317 0.00008
O15 0.00068 -0.00176 0.00044
O16 0.01602 -0.00860 -0.01629
O17 0.01141 0.02256 -0.00168
O18 -0.00029 -0.00084 -0.00145
O19 -0.00204 0.00054 -0.00012
O20 -0.00231 0.00172 -0.00043
O21 0.00118 -0.00138 -0.00384
O22 -0.00077 -0.00647 0.00732
O23 -0.00469 0.01092 -0.00736
O24 0.00023 -0.00061 -0.00017
O25 -0.01978 -0.01323 0.08518
O26 -0.00475 0.00668 -0.02080
O27 -0.00159 -0.00024 0.00348
O28 -0.00177 -0.00039 -0.00155
Sr1 0.00217 0.00462 0.00684
Sr2 0.00056 -0.00021 0.00356
Sr3 0.00036 0.00052 0.00473
Mo1 0.00148 -0.00664 -0.01056
Mo2 0.05453 -0.01482 -0.04922
Mo3 -0.00509 0.00667 0.00383
Mo4 -0.00303 -0.00139 0.00958
Mo5 -0.00847 0.00463 -0.00153
Mo6 0.00084 0.00478 -0.00608
Mo7 0.00406 -0.00929 0.00334
Sn1 0.00010 -0.00295 0.00339
Sn2 -0.03194 -0.00470 -0.01912

O26 moved by 0.01500 -0.00001 0.00000
O1 -0.00093 0.00705 0.00427
O2 0.00086 -0.00957 -0.00580
O3 -0.00115 -0.00286 0.00189
O4 -0.00773 0.00333 0.00426
O5 0.02256 0.00800 -0.00673
O6 0.00016 0.00056 -0.00266
O7 0.00324 0.00219 -0.00380
O8 0.00100 0.00106 -0.00109
O9 0.00214 0.00241 -0.00395
O10 -0.00304 -0.00440 -0.00379
O11 -0.00030 -0.00098 -0.00173
O12 0.00092 -0.00073 0.00177
O13 0.00129 -0.00004 -0.00251
O14 0.00110 -0.00226 -0.00090
O15 0.01137 0.00414 0.00411
O16 0.01427 -0.00332 0.00411
O17 0.00028 0.00423 0.00098
O18 -0.00466 0.01284 -0.01850
O19 -0.00437 0.00283 0.00233
O20 -0.00349 -0.00064 -0.00458
O21 -0.00184 -0.00090 -0.00472
O22 0.00125 -0.00496 -0.00214
O23 0.00008 -0.00148 -0.00047
O24 0.00466 0.00401 0.00580
O25 0.00883 -0.00327 0.00481
O26 -0.08458 -0.03070 0.03840
O27 0.00124 0.00031 -0.00328
O28 0.00016 -0.00079 -0.00138
Sr1 0.00009 -0.00127 -0.00128
Sr2 -0.00071 0.00035 0.00076
Sr3 0.00265 0.00028 0.00220
Mo1 -0.00227 0.00016 0.00124
Mo2 -0.01711 -0.00108 0.00049
Mo3 -0.00199 0.00000 0.00803
Mo4 0.04605 0.01079 -0.01022
Mo5 -0.01366 -0.01012 -0.00587
Mo6 0.00843 0.01107 0.00126
Mo7 0.00061 0.00175 0.00508
Sn1 -0.00007 0.00092 0.00548
Sn2 0.01470 0.00109 -0.01189

O26 moved by -0.01500 0.00001 0.00000
O1 -0.00331 -0.00532 -0.00301
O2 -0.00031 0.00802 0.00486
O3 0.00282 -0.00083 -0.00027
O4 0.01109 -0.01082 -0.00651
O5 -0.02069 -0.00645 0.00989
O6 -0.00249 -0.00069 -0.00274
O7 0.00144 0.00155 -0.00071
O8 -0.00076 0.00043 0.00002
O9 0.00137 0.00104 -0.00299
O10 0.00512 0.00581 0.00715
O11 -0.00135 -0.00091 -0.00091
O12 -0.00090 -0.00366 0.00378
O13 0.00057 -0.00091 0.00130
O14 0.00106 -0.00086 0.00032
O15 -0.01037 -0.00830 -0.00249
O16 -0.00926 0.00229 -0.00310
O17 -0.00086 0.00219 -0.00004
O18 -0.00050 -0.01533 0.01680
O19 0.00184 -0.00330 -0.00463
O20 -0.00310 0.00127 -0.00085
O21 0.00029 -0.00091 -0.00094
O22 -0.00105 -0.00324 0.00621
O23 -0.00033 -0.00026 0.00085
O24 -0.00332 -0.00225 0.00169
O25 -0.00485 0.00189 -0.00566
O26 0.08710 0.03446 -0.04961
O27 0.00044 0.00082 -0.00186
O28 -0.00045 -0.00074 -0.00121
Sr1 0.00065 0.00011 -0.00083
Sr2 0.00232 -0.00016 0.00298
Sr3 -0.00231 -0.00192 0.00132
Mo1 0.00099 0.00517 0.00091
Mo2 0.01288 -0.00517 0.00026
Mo3 -0.00032 0.00237 0.00069
Mo4 -0.05114 -0.00442 0.01551
Mo5 0.01054 0.01336 0.00077
Mo6 -0.00624 0.00181 -0.00427
Mo7 0.00186 0.00084 0.00104
Sn1 -0.00165 0.00026 -0.00191
Sn2 -0.01680 -0.00723 0.01818

O26 moved by -0.00265 0.01476 0.00000
O1 0.00970 0.01148 0.00494
O2 0.00073 0.00795 0.01100
O3 -0.00127 0.03098 -0.01319
O4 -0.01587 0.02778 0.00087
O5 0.01434 0.00291 -0.00211
O6 -0.00429 -0.00312 -0.00797
O7 0.00334 0.00067 -0.00255
O8 0.00044 0.00633 -0.00340
O9 0.00223 0.00344 -0.00612
O10 -0.01368 -0.02401 -0.02857
O11 -0.00121 -0.00036 -0.00191
O12 0.00008 0.00029 0.00308
O13 0.00120 0.00189 -0.00584
O14 0.00099 -0.00645 -0.00268
O15 -0.00180 -0.01156 0.00462
O16 -0.00398 0.00128 -0.00062
O17 -0.00016 0.00138 0.00187
O18 0.03232 0.00340 -0.00047
O19 -0.00485 0.00783 0.00719
O20 -0.00245 -0.00044 -0.00645
O21 -0.00123 0.00053 -0.00336
O22 0.00203 -0.00608 -0.00271
O23 0.00120 -0.00189 -0.00284
O24 0.00207 0.00462 0.00660
O25 -0.00792 -0.00037 -0.00738
O26 -0.01665 -0.20730 0.18046
O27 0.00198 -0.00037 -0.00439
O28 -0.00208 -0.00085 -0.00291
Sr1 -0.00033 -0.00127 0.00136
Sr2 0.00016 -0.00303 0.00005
Sr3 0.00151 -0.01028 -0.00697
Mo1 -0.00236 0.00032 0.00058
Mo2 0.00260 -0.00237 0.00898
Mo3 -0.00159 0.00157 0.01208
Mo4 0.01660 0.16682 -0.16073
Mo5 -0.01168 0.00391 -0.01319
Mo6 0.00185 -0.01144 -0.00418
Mo7 -0.00109 0.00330 0.00901
Sn1 0.00503 0.00098 0.01916
Sn2 -0.00589 0.00150 0.01872

O26 moved by 0.00265 -0.01476 0.00000
O1 -0.01419 -0.00972 -0.00369
O2 -0.00026 -0.00961 -0.01197
O3 0.00293 -0.03511 0.01508
O4 0.01906 -0.03486 -0.00322
O5 -0.01191 -0.00104 0.00500
O6 0.00193 0.00296 0.00252
O7 0.00135 0.00307 -0.00199
O8 -0.00018 -0.00476 0.00228
O9 0.00129 0.00002 -0.00084
O10 0.01544 0.02480 0.03134
O11 -0.00046 -0.00154 -0.00075
O12 -0.00005 -0.00464 0.00249
O13 0.00067 -0.00282 0.00456
O14 0.00117 0.00326 0.00205
O15 0.00319 0.00754 -0.00281
O16 0.00891 -0.00220 0.00164
O17 -0.00042 0.00498 -0.00092
O18 -0.03668 -0.00622 -0.00079
O19 0.00239 -0.00818 -0.00935
O20 -0.00412 0.00105 0.00097
O21 -0.00036 -0.00234 -0.00237
O22 -0.00179 -0.00220 0.00666
O23 -0.00144 0.00014 0.00318
O24 -0.00066 -0.00278 0.00093
O25 0.01185 -0.00091 0.00642
O26 0.01743 0.20517 -0.18068
O27 -0.00028 0.00149 -0.00079
O28 0.00176 -0.00069 0.00029
Sr1 0.00105 0.00010 -0.00343
Sr2 0.00142 0.00322 0.00365
Sr3 -0.00098 0.00807 0.01024
Mo1 0.00107 0.00504 0.00159
Mo2 -0.00690 -0.00390 -0.00816
Mo3 -0.00071 0.00080 -0.00320
Mo4 -0.02048 -0.15332 0.15485
Mo5 0.00847 -0.00110 0.00795
Mo6 0.00040 0.02456 0.00118
Mo7 0.00352 -0.00068 -0.00280
Sn1 -0.00666 0.00018 -0.01535
Sn2 0.00324 -0.00782 -0.01176

O26 moved by -0.00002 -0.00522 0.01406
O1 -0.00142 -0.00574 -0.00481
O2 -0.00360 -0.00024 -0.01191
O3 0.00406 -0.03549 0.01185
O4 0.04098 -0.05706 -0.01704
O5 -0.02766 -0.00917 0.00077
O6 0.00287 0.00392 0.00546
O7 -0.00109 0.00107 0.00414
O8 -0.00014 -0.00792 0.00465
O9 -0.00133 -0.00290 0.00340
O10 0.02045 0.02122 0.05631
O11 -0.00149 -0.00085 0.00097
O12 0.00087 -0.00398 -0.00158
O13 -0.00031 -0.00502 0.01097
O14 0.00055 0.00575 0.00505
O15 0.00645 0.01067 -0.00534
O16 0.00378 -0.00400 -0.01164
O17 -0.00028 0.00605 -0.00189
O18 -0.05596 -0.01484 -0.00142
O19 0.00306 0.00165 -0.00539
O20 -0.00316 0.00434 0.00778
O21 0.00314 -0.00232 0.00377
O22 -0.00921 0.00065 0.02312
O23 -0.00187 0.00025 0.00551
O24 -0.00369 -0.00528 0.00045
O25 0.03221 -0.00687 0.01539
O26 0.05423 0.24787 -0.38513
O27 -0.00085 0.00257 0.00239
O28 0.00240 -0.00056 0.00221
Sr1 0.00169 0.00016 -0.00848
Sr2 0.00190 0.00389 0.00730
Sr3 0.00095 0.01075 0.01578
Mo1 -0.00215 0.00344 0.00117
Mo2 -0.01330 0.00147 0.00051
Mo3 0.00221 0.00583 -0.02010
Mo4 -0.04448 -0.17720 0.27757
Mo5 0.00267 0.00447 0.02695
Mo6 0.00179 0.01306 -0.00299
Mo7 0.00434 -0.00036 -0.01304
Sn1 -0.00999 -0.00222 -0.03135
Sn2 -0.00864 -0.00703 0.02862

O26 moved by 0.00002 0.00522 -0.01406
O1 -0.00266 0.00782 0.00617
O2 0.00418 -0.00164 0.01076
O3 -0.00232 0.03125 -0.01014
O4 -0.03884 0.05121 0.01529
O5 0.02963 0.01084 0.00190
O6 -0.00523 -0.00408 -0.01092
O7 0.00576 0.00263 -0.00862
O8 0.00040 0.00943 -0.00577
O9 0.00483 0.00637 -0.01036
O10 -0.01877 -0.02030 -0.05411
O11 -0.00019 -0.00106 -0.00367
O12 -0.00084 -0.00035 0.00711
O13 0.00219 0.00413 -0.01236
O14 0.00158 -0.00892 -0.00565
O15 -0.00499 -0.01469 0.00718
O16 0.00094 0.00308 0.01238
O17 -0.00031 0.00032 0.00283
O18 0.05243 0.01218 0.00034
O19 -0.00552 -0.00225 0.00301
O20 -0.00339 -0.00375 -0.01334
O21 -0.00468 0.00054 -0.00941
O22 0.00931 -0.00863 -0.01888
O23 0.00163 -0.00201 -0.00517
O24 0.00508 0.00716 0.00711
O25 -0.02764 0.00547 -0.01600
O26 -0.05163 -0.26137 0.38757
O27 0.00255 -0.00144 -0.00760
O28 -0.00277 -0.00098 -0.00484
Sr1 -0.00096 -0.00136 0.00638
Sr2 -0.00033 -0.00371 -0.00364
Sr3 -0.00058 -0.01281 -0.01236
Mo1 0.00091 0.00192 0.00108
Mo2 0.00888 -0.00761 0.00062
Mo3 -0.00448 -0.00346 0.02886
Mo4 0.04166 0.20347 -0.29505
Mo5 -0.00615 -0.00160 -0.03200
Mo6 0.00046 -0.00001 0.00016
Mo7 -0.00191 0.00305 0.01923
Sn1 0.00843 0.00347 0.03531
Sn2 0.00335 -0.00231 -0.01342

O27 moved by 0.01500 -0.00001 0.00000
O1 -0.00024 0.00202 -0.00081
O2 0.00593 0.00087 0.00165
O3 0.00407 -0.00266 0.00132
O4 0.00268 -0.00407 -0.00112
O5 0.00232 0.00320 0.00322
O6 0.00065 -0.00445 -0.00141
O7 0.00491 0.00106 -0.01491
O8 -0.01006 -0.00628 0.00737
O9 0.00148 0.00084 -0.00423
O10 0.00083 -0.00039 -0.00320
O11 0.04502 0.01642 -0.00210
O12 0.00488 0.03080 -0.03016
O13 0.00312 -0.00232 0.00184
O14 0.00540 -0.00375 0.00180
O15 0.00081 0.00214 -0.00056
O16 0.00133 0.00020 0.00151
O17 0.00410 -0.01303 -0.01011
O18 -0.00396 -0.00233 -0.00280
O19 0.00516 -0.00347 0.01647
O20 0.03256 -0.01068 0.00127
O21 0.00286 -0.00014 -0.00225
O22 0.00420 -0.00285 0.00466
O23 0.01018 -0.02105 0.00315
O24 -0.00122 0.00149 -0.00064
O25 -0.00254 0.00056 0.00259
O26 0.00156 0.00225 -0.00610
O27 -0.14895 0.00173 0.09899
O28 -0.01548 0.00651 0.00697
Sr1 0.00542 -0.00681 0.00469
Sr2 -0.00145 0.00177 0.00797
Sr3 -0.00003 -0.00189 0.00479
Mo1 0.06817 -0.01193 -0.06750
Mo2 0.00354 0.00826 -0.00683
Mo3 -0.00987 0.00389 0.00241
Mo4 -0.00275 0.00479 0.00626
Mo5 -0.00207 -0.01233 0.00509
Mo6 -0.02338 0.00740 -0.01368
Mo7 0.01317 0.02597 -0.00656
Sn1 -0.00948 -0.00612 -0.00905
Sn2 -0.00287 -0.00561 0.00002

O27 moved by -0.01500 0.00001 0.00000
O1 -0.00406 -0.00014 0.00213
O2 -0.00537 -0.00253 -0.00263
O3 -0.00238 -0.00095 0.00026
O4 0.00058 -0.00326 -0.00111
O5 -0.00001 -0.00142 -0.00031
O6 -0.00305 0.00425 -0.00405
O7 -0.00020 0.00270 0.01049
O8 0.01036 0.00727 -0.00825
O9 0.00199 0.00259 -0.00269
O10 0.00117 0.00167 0.00636
O11 -0.04561 -0.01791 -0.00097
O12 -0.00466 -0.03484 0.03545
O13 -0.00129 0.00147 -0.00306
O14 -0.00323 0.00053 -0.00236
O15 0.00044 -0.00623 0.00235
O16 0.00351 -0.00116 -0.00050
O17 -0.00466 0.01927 0.01098
O18 -0.00096 -0.00042 0.00141
O19 -0.00752 0.00302 -0.01896
O20 -0.03999 0.01177 -0.00655
O21 -0.00438 -0.00165 -0.00340
O22 -0.00408 -0.00546 -0.00066
O23 -0.01050 0.01923 -0.00273
O24 0.00256 0.00028 0.00811
O25 0.00655 -0.00189 -0.00350
O26 0.00076 -0.00018 -0.00338
O27 0.15017 -0.00179 -0.09992
O28 0.01511 -0.00803 -0.00956
Sr1 -0.00484 0.00573 -0.00685
Sr2 0.00304 -0.00159 -0.00424
Sr3 0.00029 0.00031 -0.00124
Mo1 -0.06950 0.01776 0.06626
Mo2 -0.00778 -0.01433 0.00756
Mo3 0.00762 -0.00146 0.00628
Mo4 -0.00224 0.00316 -0.00275
Mo5 -0.00102 0.01538 -0.01023
Mo6 0.02538 0.00552 0.01083
Mo7 -0.01049 -0.02334 0.01251
Sn1 0.00794 0.00728 0.01259
Sn2 0.00032 -0.00058 0.00636

O27 moved by -0.00265 0.01476 0.00000
O1 -0.00318 0.00077 0.00102
O2 -0.00181 -0.00165 -0.00097
O3 0.00007 -0.00305 0.00055
O4 0.00092 -0.00250 -0.00101
O5 0.00182 0.00071 0.00072
O6 -0.00152 0.00874 0.00321
O7 -0.00256 -0.01249 0.01047
O8 0.00226 0.06420 -0.03106
O9 0.00135 0.00502 -0.00416
O10 0.00111 0.00132 0.00472
O11 -0.00774 -0.00889 -0.00424
O12 0.00077 -0.01612 0.01535
O13 0.00024 0.00291 -0.00244
O14 -0.00178 -0.00329 -0.00135
O15 0.00070 -0.00576 0.00235
O16 0.00319 -0.00074 -0.00048
O17 -0.00504 0.00070 0.00756
O18 -0.00298 -0.00076 0.00096
O19 0.00084 -0.00543 -0.00298
O20 -0.02182 0.00090 -0.00754
O21 0.00152 -0.00085 -0.00390
O22 0.00249 -0.00297 0.00172
O23 -0.01189 0.03893 -0.00344
O24 0.00080 -0.00291 0.00108
O25 -0.00384 0.00895 0.00344
O26 0.00083 -0.00016 -0.00274
O27 0.02993 -0.20156 -0.00820
O28 0.02174 0.01048 0.01132
Sr1 -0.00643 0.01791 -0.01977
Sr2 0.00150 -0.00190 -0.00085
Sr3 0.00052 0.00105 0.00019
Mo1 0.01100 0.06166 -0.04833
Mo2 -0.00022 -0.02850 0.00111
Mo3 -0.00096 -0.00437 0.00631
Mo4 -0.00081 0.00274 -0.00256
Mo5 -0.00029 0.01063 -0.00236
Mo6 0.00240 0.01225 0.00404
Mo7 -0.00753 0.05319 0.06171
Sn1 -0.00388 0.00543 0.00739
Sn2 -0.00169 -0.00456 0.00318

O27 moved by 0.00265 -0.01476 0.00000
O1 -0.00110 0.00104 0.00035
O2 0.00236 0.00003 0.00002
O3 0.00155 -0.00075 0.00110
O4 0.00232 -0.00481 -0.00118
O5 0.00056 0.00100 0.00216
O6 -0.00080 -0.00896 -0.00876
O7 0.00711 0.01583 -0.01463
O8 -0.00187 -0.06105 0.02902
O9 0.00225 -0.00154 -0.00279
O10 0.00089 -0.00002 -0.00155
O11 0.00547 0.00677 0.00148
O12 -0.00070 0.01102 -0.00928
O13 0.00164 -0.00390 0.00115
O14 0.00393 0.00020 0.00072
O15 0.00056 0.00159 -0.00053
O16 0.00169 -0.00027 0.00137
O17 0.00447 0.00604 -0.00663
O18 -0.00196 -0.00197 -0.00227
O19 -0.00297 0.00489 0.00100
O20 0.01490 -0.00035 0.00189
O21 -0.00319 -0.00097 -0.00179
O22 -0.00227 -0.00516 0.00221
O23 0.01145 -0.04007 0.00375
O24 0.00063 0.00477 0.00664
O25 0.00780 -0.01043 -0.00450
O26 0.00147 0.00223 -0.00670
O27 -0.02626 0.19877 -0.00352
O28 -0.02139 -0.01189 -0.01366
Sr1 0.00739 -0.02049 0.01927
Sr2 0.00011 0.00204 0.00439
Sr3 -0.00021 -0.00258 0.00325
Mo1 -0.01262 -0.05613 0.05051
Mo2 -0.00412 0.02219 -0.00004
Mo3 -0.00133 0.00668 0.00262
Mo4 -0.00412 0.00515 0.00591
Mo5 -0.00294 -0.00727 -0.00304
Mo6 -0.00023 0.00063 -0.00685
Mo7 0.00815 -0.04659 -0.05096
Sn1 0.00217 -0.00413 -0.00336
Sn2 -0.00079 -0.00153 0.00324

O27 moved by -0.00002 -0.00522 0.01406
O1 -0.00327 -0.00199 0.00397
O2 -0.00223 -0.00019 -0.00076
O3 -0.00090 -0.00719 0.00043
O4 0.00046 -0.00239 0.00141
O5 -0.00043 -0.00168 0.00062
O6 -0.00382 -0.00458 -0.01573
O7 -0.00666 0.01171 0.01789
O8 0.00450 -0.03833 0.00045
O9 0.00596 0.00348 -0.00268
O10 0.00191 0.00312 0.00890
O11 -0.03540 -0.01323 -0.02060
O12 -0.00206 -0.04285 0.05117
O13 0.00131 -0.00117 -0.00693
O14 0.00482 -0.00018 -0.00320
O15 0.00046 -0.00663 0.00400
O16 0.00340 -0.00197 -0.00027
O17 -0.00743 0.03181 0.01472
O18 -0.00144 0.00023 0.00356
O19 0.03317 -0.00458 0.02117
O20 -0.02019 -0.00088 -0.01960
O21 -0.00990 -0.00240 -0.00376
O22 -0.00067 0.00018 -0.00673
O23 -0.01482 0.02526 -0.00618
O24 0.00504 0.00341 0.01914
O25 0.00847 -0.00273 -0.00757
O26 0.00058 -0.00045 -0.00104
O27 0.08945 0.08487 -0.32264
O28 0.02497 0.02115 0.00702
Sr1 0.00177 -0.02512 0.02740
Sr2 0.00317 -0.00256 -0.01214
Sr3 0.00106 0.00176 -0.00696
Mo1 -0.08804 -0.00477 0.14896
Mo2 -0.00417 -0.00431 0.01852
Mo3 0.00337 0.00166 0.01779
Mo4 -0.00127 -0.00004 -0.01152
Mo5 -0.00305 0.01845 -0.02085
Mo6 0.00151 0.00764 0.02347
Mo7 0.01998 -0.04903 0.04972
Sn1 -0.00883 0.00355 0.01976
Sn2 -0.00078 0.00100 0.00911

O27 moved by 0.00002 0.00522 -0.01406
O1 -0.00097 0.00391 -0.00269
O2 0.00285 -0.00143 -0.00016
O3 0.00258 0.00354 0.00124
O4 0.00282 -0.00495 -0.00364
O5 0.00277 0.00348 0.00238
O6 0.00149 0.00445 0.01036
O7 0.01116 -0.00753 -0.02211
O8 -0.00430 0.04011 -0.00126
O9 -0.00240 -0.00003 -0.00432
O10 0.00006 -0.00187 -0.00591
O11 0.03402 0.01139 0.01852
O12 0.00208 0.03939 -0.04686
O13 0.00057 0.00018 0.00574
O14 -0.00267 -0.00292 0.00261
O15 0.00080 0.00261 -0.00225
O16 0.00141 0.00104 0.00137
O17 0.00703 -0.02643 -0.01402
O18 -0.00354 -0.00300 -0.00499
O19 -0.03633 0.00410 -0.02396
O20 0.01407 0.00143 0.01420
O21 0.00832 0.00061 -0.00191
O22 0.00095 -0.00838 0.01079
O23 0.01460 -0.02729 0.00666
O24 -0.00370 -0.00155 -0.01168
O25 -0.00458 0.00142 0.00673
O26 0.00174 0.00253 -0.00844
O27 -0.09651 -0.08560 0.32979
O28 -0.02529 -0.02262 -0.00985
Sr1 -0.00053 0.02170 -0.02756
Sr2 -0.00165 0.00280 0.01600
Sr3 -0.00078 -0.00336 0.01054
Mo1 0.09607 0.01246 -0.16070
Mo2 -0.00004 -0.00145 -0.01808
Mo3 -0.00569 0.00067 -0.00896
Mo4 -0.00367 0.00803 0.01511
Mo5 -0.00011 -0.01577 0.01579
Mo6 0.00042 0.00516 -0.02687
Mo7 -0.01846 0.05277 -0.04266
Sn1 0.00721 -0.00237 -0.01606
Sn2 -0.00178 -0.00720 -0.00285

O28 moved by 0.01500 -0.00001 0.00000
O1 -0.00251 0.00104 0.00140
O2 0.00530 0.00120 0.00071
O3 0.00288 -0.00505 0.00196
O4 0.00096 -0.00055 -0.00051
O5 -0.00222 0.00056 0.00048
O6 -0.00683 -0.00245 -0.00603
O7 0.03293 0.04084 -0.03866
O8 -0.00349 -0.00895 0.01522
O9 -0.00219 0.01016 -0.00291
O10 0.02824 0.00503 0.02954
O11 -0.00813 -0.01554 -0.02857
O12 -0.00195 -0.00394 0.00475
O13 0.01760 0.02257 -0.02116
O14 0.01903 -0.03350 -0.00617
O15 -0.00182 -0.00846 0.00846
O16 0.00074 -0.00075 0.00089
O17 -0.00128 0.00221 0.00111
O18 0.00619 -0.00003 -0.00346
O19 -0.00055 0.00005 0.00150
O20 0.04133 0.01171 0.02750
O21 0.01238 0.00378 0.00419
O22 0.00170 0.00650 -0.00389
O23 0.03331 -0.04833 -0.00113
O24 -0.00578 0.00017 -0.00234
O25 0.00577 -0.00067 0.00126
O26 0.00145 -0.00089 -0.00264
O27 -0.01425 0.01974 0.03147
O28 -0.52577 -0.03018 -0.00517
Sr1 0.00697 0.00591 -0.00080
Sr2 0.00470 -0.00088 -0.00127
Sr3 -0.00534 -0.00587 0.00648
Mo1 0.02830 0.01459 -0.01033
Mo2 0.00361 0.00734 -0.00324
Mo3 -0.01243 -0.00358 0.00760
Mo4 -0.01492 -0.00445 -0.00884
Mo5 0.00682 0.01075 -0.00189
Mo6 -0.01114 -0.00565 -0.01820
Mo7 0.27637 0.02447 0.03390
Sn1 0.09103 -0.00491 -0.02584
Sn2 -0.00699 -0.00400 0.01461

O28 moved by -0.01500 0.00001 0.00000
O1 -0.00183 0.00083 -0.00006
O2 -0.00482 -0.00289 -0.00170
O3 -0.00124 0.00139 -0.00034
O4 0.00224 -0.00671 -0.00173
O5 0.00451 0.00119 0.00242
O6 0.00446 0.00228 0.00055
O7 -0.02861 -0.03835 0.03538
O8 0.00399 0.01029 -0.01606
O9 0.00551 -0.00703 -0.00400
O10 -0.02582 -0.00373 -0.02585
O11 0.00618 0.01355 0.02567
O12 0.00198 -0.00045 0.00085
O13 -0.01571 -0.02303 0.01964
O14 -0.01693 0.02985 0.00559
O15 0.00300 0.00448 -0.00687
O16 0.00412 -0.00019 0.00017
O17 0.00070 0.00421 -0.00014
O18 -0.01102 -0.00269 0.00209
O19 -0.00188 -0.00049 -0.00374
O20 -0.04892 -0.01128 -0.03355
O21 -0.01402 -0.00559 -0.00990
O22 -0.00150 -0.01474 0.00793
O23 -0.03427 0.04809 0.00159
O24 0.00723 0.00167 0.00992
O25 -0.00169 -0.00070 -0.00223
O26 0.00084 0.00291 -0.00675
O27 0.01634 -0.01858 -0.03634
O28 0.53904 0.03521 0.01382
Sr1 -0.00637 -0.00735 -0.00124
Sr2 -0.00309 0.00116 0.00511
Sr3 0.00564 0.00435 -0.00304
Mo1 -0.02952 -0.00928 0.01214
Mo2 -0.00800 -0.01332 0.00396
Mo3 0.01041 0.00612 0.00112
Mo4 0.00997 0.01228 0.01215
Mo5 -0.00999 -0.00783 -0.00326
Mo6 0.01349 0.01866 0.01548
Mo7 -0.30183 -0.02650 -0.03506
Sn1 -0.07707 0.00437 0.02459
Sn2 0.00450 -0.00214 -0.00829

O28 moved by -0.00265 0.01476 0.00000
O1 -0.00224 0.00075 0.00073
O2 -0.00104 -0.00094 -0.00055
O3 0.00041 -0.00264 0.00053
O4 0.00174 -0.00390 -0.00090
O5 0.00150 0.00059 0.00039
O6 -0.00094 0.00115 -0.00242
O7 0.01450 -0.00621 0.00462
O8 -0.00208 0.00243 -0.01002
O9 0.00736 0.02296 -0.00364
O10 -0.00157 -0.00145 -0.00116
O11 -0.00311 0.00098 0.00598
O12 0.00019 -0.00455 0.00548
O13 0.00482 0.00414 -0.00312
O14 -0.01710 0.02302 0.00332
O15 0.00108 -0.00271 -0.00139
O16 0.00292 -0.00079 -0.00120
O17 -0.00076 0.00567 0.00095
O18 -0.00363 -0.00141 -0.00008
O19 0.00153 -0.00103 -0.00021
O20 -0.01089 -0.00241 -0.00846
O21 -0.00251 -0.00106 -0.00342
O22 0.00005 -0.00225 0.00100
O23 -0.02345 -0.00269 -0.00293
O24 0.00156 0.00050 0.00410
O25 0.00188 0.00015 -0.00085
O26 0.00108 0.00129 -0.00492
O27 0.01057 0.00962 0.01892
O28 0.06063 -0.08559 -0.02343
Sr1 -0.00125 -0.00807 -0.00058
Sr2 0.00085 -0.00146 -0.00139
Sr3 0.00070 -0.00021 0.00128
Mo1 -0.00036 0.00679 -0.01043
Mo2 -0.00244 -0.00904 0.00457
Mo3 0.00197 -0.01745 0.00553
Mo4 -0.00103 0.00481 0.00203
Mo5 -0.00290 0.00232 -0.00136
Mo6 0.00321 0.00849 0.00264
Mo7 -0.00196 0.05284 0.00046
Sn1 -0.03821 0.01068 0.01481
Sn2 -0.00106 -0.00332 0.00514

O28 moved by 0.00265 -0.01476 0.00000
O1 -0.00204 0.00112 0.00060
O2 0.00163 -0.00071 -0.00042
O3 0.00125 -0.00103 0.00111
O4 0.00153 -0.00344 -0.00133
O5 0.00084 0.00118 0.00253
O6 -0.00144 -0.00134 -0.00305
O7 -0.00977 0.01015 -0.00926
O8 0.00236 -0.00100 0.00903
O9 -0.00380 -0.01891 -0.00313
O10 0.00360 0.00272 0.00429
O11 0.00146 -0.00289 -0.00875
O12 -0.00017 0.00020 0.00006
O13 -0.00288 -0.00512 0.00183
O14 0.01972 -0.02666 -0.00399
O15 0.00017 -0.00141 0.00319
O16 0.00192 -0.00016 0.00217
O17 0.00018 0.00072 0.00000
O18 -0.00129 -0.00134 -0.00132
O19 -0.00408 0.00061 -0.00205
O20 0.00445 0.00309 0.00311
O21 0.00105 -0.00073 -0.00220
O22 0.00018 -0.00595 0.00297
O23 0.02286 0.00070 0.00323
O24 -0.00023 0.00131 0.00338
O25 0.00211 -0.00152 -0.00008
O26 0.00124 0.00079 -0.00457
O27 -0.00914 -0.00854 -0.02433
O28 -0.06300 0.08270 0.02064
Sr1 0.00204 0.00703 -0.00151
Sr2 0.00075 0.00163 0.00510
Sr3 -0.00045 -0.00140 0.00230
Mo1 -0.00093 -0.00149 0.01255
Mo2 -0.00184 0.00293 -0.00377
Mo3 -0.00435 0.01996 0.00331
Mo4 -0.00397 0.00315 0.00152
Mo5 -0.00024 0.00078 -0.00381
Mo6 -0.00100 0.00432 -0.00571
Mo7 0.00653 -0.04978 0.00617
Sn1 0.03620 -0.00882 -0.01105
Sn2 -0.00146 -0.00283 0.00122

O28 moved by -0.00002 -0.00522 0.01406
O1 -0.00150 0.00045 0.00124
O2 -0.00039 -0.00043 0.00091
O3 0.00074 -0.00159 0.00149
O4 0.00135 -0.00235 -0.00083
O5 0.00011 0.00111 0.00504
O6 -0.00218 -0.00108 -0.00495
O7 -0.02242 0.00239 -0.01275
O8 0.00956 -0.00895 0.01887
O9 0.00172 0.00277 -0.00718
O10 0.00814 0.00272 0.00717
O11 -0.00300 0.00423 0.00714
O12 -0.00057 -0.00392 0.00648
O13 -0.00520 -0.00828 0.00138
O14 0.00708 -0.00905 -0.00440
O15 0.00145 -0.00989 0.01459
O16 0.00124 0.00028 0.00592
O17 -0.00037 0.00436 0.00175
O18 -0.00180 -0.00095 -0.00021
O19 0.00016 0.00004 -0.00045
O20 -0.00650 -0.00019 -0.00667
O21 -0.00052 -0.00142 -0.00358
O22 0.00075 -0.00502 0.00115
O23 0.00302 -0.00057 -0.00446
O24 -0.00086 -0.00030 0.00318
O25 0.00329 -0.00130 -0.00032
O26 0.00109 -0.00046 -0.00187
O27 0.00604 0.00942 0.00112
O28 0.00243 0.00864 -0.09621
Sr1 0.00131 0.00256 0.00217
Sr2 0.00139 -0.00313 -0.00321
Sr3 -0.00045 -0.00070 0.00042
Mo1 -0.00394 0.00028 -0.00687
Mo2 -0.00141 0.00672 -0.00608
Mo3 -0.00415 0.00757 0.01101
Mo4 -0.00421 0.00151 -0.00419
Mo5 0.00129 0.00946 -0.01103
Mo6 0.00306 0.00658 0.00012
Mo7 0.05196 -0.01251 0.05930
Sn1 -0.04619 0.00267 0.02637
Sn2 -0.00155 -0.00165 -0.00157

O28 moved by 0.00002 0.00522 -0.01406
O1 -0.00276 0.00140 0.00009
O2 0.00099 -0.00122 -0.00187
O3 0.00092 -0.00210 0.00016
O4 0.00192 -0.00498 -0.00140
O5 0.00225 0.00066 -0.00210
O6 -0.00017 0.00094 -0.00044
O7 0.02701 0.00144 0.00804
O8 -0.00964 0.01061 -0.02042
O9 0.00178 0.00063 0.00022
O10 -0.00603 -0.00145 -0.00404
O11 0.00141 -0.00629 -0.01002
O12 0.00059 -0.00047 -0.00090
O13 0.00726 0.00752 -0.00265
O14 -0.00494 0.00594 0.00376
O15 -0.00014 0.00566 -0.01241
O16 0.00360 -0.00123 -0.00498
O17 -0.00022 0.00204 -0.00080
O18 -0.00312 -0.00180 -0.00118
O19 -0.00268 -0.00048 -0.00179
O20 0.00003 0.00086 0.00132
O21 -0.00098 -0.00035 -0.00205
O22 -0.00054 -0.00318 0.00288
O23 -0.00317 -0.00141 0.00482
O24 0.00215 0.00208 0.00425
O25 0.00066 -0.00005 -0.00061
O26 0.00123 0.00255 -0.00764
O27 -0.00444 -0.00829 -0.00603
O28 -0.00383 -0.00988 0.09228
Sr1 -0.00055 -0.00369 -0.00426
Sr2 0.00021 0.00328 0.00691
Sr3 0.00071 -0.00091 0.00319
Mo1 0.00278 0.00510 0.00887
Mo2 -0.00289 -0.01302 0.00686
Mo3 0.00183 -0.00528 -0.00231
Mo4 -0.00081 0.00644 0.00774
Mo5 -0.00443 -0.00627 0.00588
Mo6 -0.00089 0.00626 -0.00321
Mo7 -0.04815 0.01509 -0.05225
Sn1 0.04400 -0.00163 -0.02186
Sn2 -0.00098 -0.00451 0.00794

Sr1 moved by 0.01500 -0.00001 0.00000
O1 -0.00243 0.00066 -0.00064
O2 -0.00046 -0.00086 -0.00132
O3 0.00054 -0.00083 0.00058
O4 0.00071 -0.00455 -0.00063
O5 -0.00005 0.00114 0.00192
O6 0.01407 0.00310 -0.00311
O7 0.00466 0.00822 -0.00506
O8 0.00101 0.00527 -0.00243
O9 -0.00997 -0.00688 0.00718
O10 -0.00010 -0.00036 0.00103
O11 -0.00004 -0.00131 -0.00039
O12 0.00025 -0.00075 0.00109
O13 -0.00257 -0.00075 -0.00120
O14 -0.01184 0.00216 0.00074
O15 0.00055 -0.00202 0.00050
O16 0.00278 0.00049 0.00378
O17 0.00081 0.00110 0.00054
O18 -0.00226 -0.00173 0.00022
O19 -0.00125 0.00022 -0.00130
O20 -0.00607 -0.00005 -0.00369
O21 -0.00002 -0.00169 -0.02301
O22 -0.00422 -0.00440 0.00153
O23 0.00241 0.00898 -0.00027
O24 0.00436 0.00177 0.00630
O25 0.01411 -0.00314 -0.00333
O26 0.00088 0.00029 -0.00362
O27 0.00606 -0.00558 -0.00362
O28 0.00660 -0.00122 -0.00047
Sr1 -0.07894 0.01196 0.01495
Sr2 0.00188 -0.00286 0.00707
Sr3 0.00370 -0.00298 -0.00493
Mo1 -0.00530 0.00175 0.00507
Mo2 -0.01841 -0.01390 -0.01701
Mo3 0.08506 0.00115 0.00247
Mo4 -0.00060 0.00656 -0.00074
Mo5 -0.00159 0.00183 0.00100
Mo6 0.00285 0.00523 0.00073
Mo7 -0.00976 -0.01181 0.01240
Sn1 0.00251 0.00741 0.00110
Sn2 0.00004 -0.00160 0.00657

Sr1 moved by -0.01500 0.00001 0.00000
O1 -0.00176 0.00116 0.00192
O2 0.00104 -0.00081 0.00038
O3 0.00112 -0.00287 0.00105
O4 0.00254 -0.00273 -0.00162
O5 0.00245 0.00065 0.00105
O6 -0.01569 -0.00349 -0.00296
O7 -0.00013 -0.00442 0.00060
O8 -0.00075 -0.00368 0.00130
O9 0.01425 0.01009 -0.01407
O10 0.00206 0.00162 0.00202
O11 -0.00152 -0.00057 -0.00220
O12 -0.00021 -0.00359 0.00445
O13 0.00443 -0.00009 0.00007
O14 0.01434 -0.00550 -0.00134
O15 0.00072 -0.00201 0.00127
O16 0.00204 -0.00141 -0.00275
O17 -0.00137 0.00527 0.00040
O18 -0.00274 -0.00104 -0.00158
O19 -0.00135 -0.00065 -0.00095
O20 -0.00060 0.00064 -0.00176
O21 -0.00399 -0.00011 0.01815
O22 0.00445 -0.00388 0.00268
O23 -0.00245 -0.01065 0.00061
O24 -0.00293 0.00010 0.00117
O25 -0.01018 0.00174 0.00228
O26 0.00144 0.00180 -0.00588
O27 -0.00420 0.00664 -0.00156
O28 -0.00673 -0.00027 -0.00212
Sr1 0.07982 -0.01254 -0.01706
Sr2 -0.00035 0.00301 -0.00327
Sr3 -0.00339 0.00146 0.00861
Mo1 0.00387 0.00348 -0.00271
Mo2 0.01398 0.00763 0.01778
Mo3 -0.08701 0.00111 0.00581
Mo4 -0.00429 0.00134 0.00429
Mo5 -0.00180 0.00108 -0.00633
Mo6 -0.00060 0.00776 -0.00381
Mo7 0.01224 0.01451 -0.00619
Sn1 -0.00422 -0.00614 0.00258
Sn2 -0.00252 -0.00461 -0.00034

Sr1 moved by -0.00265 0.01476 0.00000
O1 -0.00327 0.00115 0.00065
O2 0.00024 -0.00073 0.00019
O3 0.00043 -0.00405 0.00084
O4 0.00108 -0.00285 -0.00030
O5 0.00188 -0.00035 -0.00139
O6 -0.00721 0.00276 -0.00256
O7 0.00221 -0.01558 0.00869
O8 0.00125 -0.00607 -0.00014
O9 0.01061 0.01142 -0.01147
O10 0.00024 -0.00098 0.00052
O11 -0.00493 -0.00293 -0.00201
O12 -0.00030 -0.00567 0.00629
O13 0.00014 -0.00139 -0.00126
O14 -0.00629 0.00817 0.00100
O15 0.00040 -0.00467 0.00039
O16 0.00339 -0.00216 -0.00477
O17 -0.00135 0.00758 0.00193
O18 -0.00540 -0.00382 0.00160
O19 0.00163 -0.00068 0.00008
O20 -0.00318 -0.00266 -0.00399
O21 0.00044 0.00238 0.00023
O22 0.00169 -0.00169 0.00118
O23 0.02021 0.02172 -0.00249
O24 -0.00133 0.00290 0.00975
O25 0.00091 0.00067 -0.00509
O26 0.00054 0.00039 -0.00446
O27 -0.00646 0.02057 -0.02101
O28 0.00509 -0.00710 -0.00051
Sr1 0.02677 -0.12895 0.01010
Sr2 -0.00235 0.00126 -0.00541
Sr3 -0.00228 -0.00135 0.00495
Mo1 0.00629 0.01197 -0.01990
Mo2 -0.00580 0.00427 0.02364
Mo3 -0.01859 -0.02108 0.00988
Mo4 0.00229 0.00672 -0.00056
Mo5 0.00109 0.00854 0.00600
Mo6 0.00083 0.00698 -0.00165
Mo7 -0.02613 0.09143 -0.00777
Sn1 0.00349 0.00662 0.00381
Sn2 0.00169 -0.00269 0.00502

Sr1 moved by 0.00265 -0.01476 0.00000
O1 -0.00096 0.00068 0.00070
O2 0.00034 -0.00090 -0.00115
O3 0.00123 0.00034 0.00082
O4 0.00221 -0.00452 -0.00192
O5 0.00048 0.00212 0.00435
O6 0.00495 -0.00299 -0.00313
O7 0.00235 0.01971 -0.01325
O8 -0.00102 0.00750 -0.00083
O9 -0.00681 -0.00821 0.00463
O10 0.00177 0.00226 0.00255
O11 0.00324 0.00104 -0.00061
O12 0.00033 0.00123 -0.00065
O13 0.00173 0.00033 0.00005
O14 0.00858 -0.01117 -0.00162
O15 0.00085 0.00068 0.00133
O16 0.00142 0.00124 0.00577
O17 0.00076 -0.00115 -0.00097
O18 0.00053 0.00108 -0.00303
O19 -0.00414 0.00025 -0.00232
O20 -0.00328 0.00335 -0.00137
O21 -0.00207 -0.00417 -0.00597
O22 -0.00147 -0.00650 0.00280
O23 -0.02137 -0.02714 0.00279
O24 0.00278 -0.00098 -0.00200
O25 0.00306 -0.00211 0.00410
O26 0.00179 0.00173 -0.00506
O27 0.00768 -0.01778 0.01436
O28 -0.00560 0.00549 -0.00206
Sr1 -0.02525 0.12942 -0.01010
Sr2 0.00397 -0.00101 0.00918
Sr3 0.00256 -0.00031 -0.00140
Mo1 -0.00753 -0.00656 0.02180
Mo2 0.00156 -0.01027 -0.02292
Mo3 0.01635 0.02364 -0.00097
Mo4 -0.00737 0.00124 0.00415
Mo5 -0.00440 -0.00569 -0.01136
Mo6 0.00138 0.00582 -0.00144
Mo7 0.02861 -0.08878 0.01356
Sn1 -0.00504 -0.00549 -0.00014
Sn2 -0.00421 -0.00343 0.00135

Sr1 moved by -0.00002 -0.00522 0.01406
O1 -0.00624 0.00199 -0.00165
O2 -0.00077 -0.00179 -0.00370
O3 0.00038 -0.00202 -0.00121
O4 0.00177 -0.00266 -0.00263
O5 0.00390 -0.00132 -0.00823
O6 -0.00636 -0.00177 0.00393
O7 0.00067 0.00140 0.00409
O8 -0.00010 -0.00174 0.00062
O9 -0.00407 -0.00428 0.00786
O10 0.00172 0.00186 0.00492
O11 0.00409 0.00128 -0.00044
O12 0.00182 0.00452 -0.00911
O13 0.00014 0.00041 0.00284
O14 0.00707 -0.00814 0.00336
O15 0.00023 -0.00671 0.00103
O16 0.00539 -0.00464 -0.01521
O17 0.00066 0.00378 -0.00306
O18 0.00303 0.00328 -0.00413
O19 -0.00486 0.00020 -0.00341
O20 -0.00396 0.00205 -0.00025
O21 -0.00014 -0.00201 0.00560
O22 -0.00309 -0.00473 0.00492
O23 -0.00790 -0.00726 0.00286
O24 -0.00753 -0.00456 0.02753
O25 0.00169 -0.00705 -0.00883
O26 0.00119 0.00357 -0.01153
O27 0.00820 -0.02230 0.02369
O28 -0.00222 0.00196 0.00175
Sr1 0.01109 0.05522 -0.11990
Sr2 0.00651 -0.00496 0.01347
Sr3 -0.00494 0.00325 0.00903
Mo1 -0.00917 -0.01375 0.03149
Mo2 -0.01390 0.01812 0.03481
Mo3 -0.00872 0.01271 -0.01915
Mo4 -0.00790 -0.00205 0.00720
Mo5 0.00910 0.01933 0.03055
Mo6 0.00283 0.00576 0.00092
Mo7 0.01778 -0.03407 -0.01341
Sn1 -0.00349 -0.00141 -0.00621
Sn2 0.00609 -0.00149 0.00960

Sr1 moved by 0.00002 0.00522 -0.01406
O1 0.00192 -0.00016 0.00297
O2 0.00131 0.00013 0.00270
O3 0.00127 -0.00165 0.00283
O4 0.00151 -0.00468 0.00041
O5 -0.00157 0.00307 0.01107
O6 0.00435 0.00133 -0.00995
O7 0.00400 0.00237 -0.00862
O8 0.00037 0.00330 -0.00177
O9 0.00783 0.00764 -0.01473
O10 0.00030 -0.00054 -0.00171
O11 -0.00584 -0.00323 -0.00227
O12 -0.00179 -0.00891 0.01463
O13 0.00172 -0.00141 -0.00413
O14 -0.00490 0.00508 -0.00400
O15 0.00101 0.00258 0.00076
O16 -0.00055 0.00367 0.01608
O17 -0.00126 0.00258 0.00403
O18 -0.00783 -0.00592 0.00270
O19 0.00237 -0.00065 0.00116
O20 -0.00264 -0.00146 -0.00530
O21 -0.00156 0.00024 -0.01134
O22 0.00336 -0.00346 -0.00100
O23 0.00765 0.00494 -0.00274
O24 0.00889 0.00706 -0.01755
O25 0.00230 0.00571 0.00769
O26 0.00113 -0.00148 0.00202
O27 -0.00696 0.02574 -0.03084
O28 0.00200 -0.00351 -0.00439
Sr1 -0.01062 -0.05918 0.11812
Sr2 -0.00477 0.00504 -0.00967
Sr3 0.00512 -0.00477 -0.00549
Mo1 0.00793 0.01945 -0.02957
Mo2 0.00985 -0.02459 -0.03403
Mo3 0.00643 -0.01035 0.02824
Mo4 0.00278 0.00991 -0.00374
Mo5 -0.01213 -0.01601 -0.03544
Mo6 -0.00059 0.00711 -0.00383
Mo7 -0.01553 0.03710 0.01988
Sn1 0.00180 0.00259 0.00998
Sn2 -0.00864 -0.00468 -0.00316

Sr2 moved by 0.01500 -0.00001 0.00000
O1 0.00972 0.00124 -0.00060
O2 0.00720 -0.01024 0.01138
O3 0.00147 -0.00588 0.00004
O4 0.00619 0.02027 -0.00377
O5 0.00310 0.00186 0.00147
O6 0.00076 -0.00006 -0.00082
O7 0.00143 0.00116 -0.00303
O8 -0.00052 0.00208 -0.00039
O9 0.00406 0.00158 -0.01074
O10 -0.00257 0.00053 -0.00156
O11 0.00552 -0.00022 0.00120
O12 0.00661 -0.00901 -0.00036
O13 0.00098 0.00037 -0.00009
O14 0.00268 -0.00424 0.00010
O15 0.00746 -0.00606 -0.00198
O16 0.00380 -0.00109 0.00074
O17 0.00038 0.00198 0.00580
O18 0.01302 0.00793 0.00585
O19 -0.01123 0.00076 0.00097
O20 -0.00498 -0.00145 -0.00707
O21 -0.00278 -0.00152 -0.00292
O22 -0.00052 -0.00294 0.00123
O23 -0.00073 -0.00418 -0.00285
O24 0.00597 0.01505 0.01025
O25 -0.00008 -0.00134 -0.00048
O26 -0.00033 0.00023 -0.00402
O27 -0.00142 0.00087 0.00012
O28 0.00373 -0.00003 -0.00041
Sr1 0.00151 -0.00358 0.00384
Sr2 -0.12822 0.00233 0.00140
Sr3 0.00726 0.00386 0.00169
Mo1 0.00354 0.00120 -0.02203
Mo2 -0.00344 -0.00106 -0.00149
Mo3 0.00141 0.00682 -0.00196
Mo4 0.06669 -0.01408 0.00307
Mo5 -0.02128 -0.02021 -0.00565
Mo6 0.01539 0.01601 0.01394
Mo7 0.00138 0.00421 0.00636
Sn1 -0.00255 -0.00059 -0.00057
Sn2 -0.00061 -0.00253 0.00333

Sr2 moved by -0.01500 0.00001 0.00000
O1 -0.01400 0.00090 0.00194
O2 -0.00617 0.00844 -0.01138
O3 0.00019 0.00223 0.00157
O4 -0.00086 -0.02732 0.00146
O5 -0.00071 -0.00008 0.00148
O6 -0.00313 -0.00010 -0.00463
O7 0.00323 0.00258 -0.00146
O8 0.00076 -0.00055 -0.00070
O9 -0.00046 0.00200 0.00356
O10 0.00464 0.00089 0.00493
O11 -0.00715 -0.00167 -0.00386
O12 -0.00673 0.00481 0.00632
O13 0.00090 -0.00136 -0.00112
O14 -0.00054 0.00118 -0.00068
O15 -0.00625 0.00171 0.00378
O16 0.00098 0.00015 0.00025
O17 -0.00105 0.00443 -0.00483
O18 -0.02102 -0.01200 -0.00768
O19 0.00869 -0.00121 -0.00330
O20 -0.00161 0.00208 0.00163
O21 0.00133 -0.00029 -0.00265
O22 0.00075 -0.00528 0.00273
O23 0.00044 0.00248 0.00326
O24 -0.00485 -0.01327 -0.00283
O25 0.00401 -0.00002 -0.00047
O26 0.00271 0.00205 -0.00571
O27 0.00307 0.00026 -0.00524
O28 -0.00406 -0.00152 -0.00223
Sr1 -0.00072 0.00245 -0.00596
Sr2 0.13057 -0.00110 0.00158
Sr3 -0.00694 -0.00533 0.00186
Mo1 -0.00466 0.00421 0.02418
Mo2 -0.00081 -0.00514 0.00230
Mo3 -0.00395 -0.00458 0.01085
Mo4 -0.07184 0.02138 0.00049
Mo5 0.01839 0.02333 0.00041
Mo6 -0.01317 -0.00313 -0.01687
Mo7 0.00121 -0.00165 -0.00024
Sn1 0.00079 0.00173 0.00412
Sn2 -0.00197 -0.00367 0.00315

Sr2 moved by -0.00265 0.01476 0.00000
O1 0.01619 -0.00214 -0.00160
O2 -0.00305 0.00309 -0.00396
O3 -0.00007 -0.00046 -0.00017
O4 -0.00050 0.00211 -0.00090
O5 0.00136 -0.00129 0.00179
O6 -0.00046 0.00049 -0.00118
O7 0.00233 0.00042 -0.00333
O8 0.00046 0.00052 -0.00133
O9 -0.00029 0.00315 -0.00991
O10 0.00184 -0.00077 -0.00067
O11 -0.00318 -0.00125 -0.00325
O12 -0.00606 0.01563 0.00424
O13 0.00047 0.00098 -0.00042
O14 0.00167 -0.00430 -0.00024
O15 -0.01307 0.00238 0.01397
O16 0.00352 -0.00338 0.00104
O17 -0.00242 0.01443 0.00494
O18 0.00378 0.00096 0.00054
O19 0.00221 0.00012 -0.00183
O20 -0.00415 0.00027 -0.00246
O21 -0.00176 -0.00074 -0.00287
O22 -0.00051 -0.00483 0.00399
O23 -0.00045 0.00068 -0.00028
O24 0.00087 -0.01482 -0.00303
O25 0.00249 -0.00060 -0.00017
O26 0.00165 -0.00194 -0.00200
O27 0.00290 -0.00117 -0.00648
O28 -0.00184 -0.00263 -0.00545
Sr1 -0.00273 0.00053 -0.00699
Sr2 0.02499 -0.09815 -0.00260
Sr3 0.00262 0.00233 0.00214
Mo1 -0.00399 -0.01564 0.01908
Mo2 -0.00218 -0.00316 -0.00345
Mo3 0.00396 0.00440 -0.00315
Mo4 -0.00932 0.00683 0.00082
Mo5 -0.01856 0.08969 0.00232
Mo6 -0.00117 0.00237 -0.00438
Mo7 0.00464 0.00440 0.00944
Sn1 -0.00114 0.00303 0.00690
Sn2 -0.00106 -0.00151 0.00089

Sr2 moved by 0.00265 -0.01476 0.00000
O1 -0.02031 0.00525 0.00306
O2 0.00365 -0.00460 0.00305
O3 0.00169 -0.00311 0.00176
O4 0.00372 -0.00946 -0.00129
O5 0.00096 0.00304 0.00096
O6 -0.00194 -0.00068 -0.00433
O7 0.00238 0.00328 -0.00113
O8 -0.00021 0.00106 0.00021
O9 0.00391 0.00033 0.00280
O10 0.00007 0.00198 0.00368
O11 0.00148 -0.00063 0.00059
O12 0.00562 -0.01939 0.00207
O13 0.00139 -0.00194 -0.00083
O14 0.00043 0.00122 -0.00033
O15 0.01534 -0.00948 -0.01262
O16 0.00140 0.00243 -0.00027
O17 0.00181 -0.00806 -0.00390
O18 -0.00872 -0.00355 -0.00190
O19 -0.00470 -0.00055 -0.00041
O20 -0.00241 0.00036 -0.00297
O21 0.00028 -0.00104 -0.00275
O22 0.00072 -0.00343 0.00001
O23 0.00021 -0.00248 0.00061
O24 0.00063 0.01687 0.01066
O25 0.00155 -0.00078 -0.00079
O26 0.00061 0.00390 -0.00738
O27 -0.00121 0.00229 0.00134
O28 0.00154 0.00108 0.00288
Sr1 0.00345 -0.00176 0.00480
Sr2 -0.02408 0.09872 0.00546
Sr3 -0.00236 -0.00395 0.00141
Mo1 0.00273 0.02090 -0.01700
Mo2 -0.00219 -0.00299 0.00452
Mo3 -0.00636 -0.00218 0.01206
Mo4 0.00466 0.00150 0.00268
Mo5 0.01504 -0.08632 -0.00691
Mo6 0.00331 0.01034 0.00123
Mo7 -0.00227 -0.00171 -0.00333
Sn1 -0.00047 -0.00185 -0.00319
Sn2 -0.00138 -0.00463 0.00550

Sr2 moved by -0.00002 -0.00522 0.01406
O1 -0.00792 0.00152 0.00630
O2 0.00921 -0.01234 0.01711
O3 0.00121 -0.00966 0.00153
O4 0.00155 -0.00746 0.00317
O5 0.00064 0.00160 0.00242
O6 -0.00519 -0.00131 -0.01117
O7 0.00196 0.00204 -0.00321
O8 0.00130 -0.00199 -0.00351
O9 0.00736 0.00252 0.02028
O10 0.00261 0.00087 0.00324
O11 -0.00673 -0.00405 -0.01064
O12 -0.00428 0.00152 0.01302
O13 0.00342 -0.00466 -0.00666
O14 -0.00273 0.00966 -0.00218
O15 0.00446 -0.00578 -0.00041
O16 0.00184 0.00126 0.00141
O17 0.00428 -0.00054 -0.01080
O18 -0.00250 -0.00135 -0.00056
O19 -0.00416 0.00090 -0.00054
O20 -0.00470 -0.00271 -0.01340
O21 0.00429 0.00036 -0.00189
O22 0.00278 0.00348 -0.01010
O23 -0.00083 -0.00702 -0.00376
O24 0.00098 0.01067 0.01332
O25 0.00312 -0.00006 -0.00205
O26 0.00002 0.00019 -0.00091
O27 0.00597 -0.00033 -0.01594
O28 -0.00278 -0.00377 -0.00630
Sr1 0.00616 -0.00683 0.01000
Sr2 -0.00059 0.03027 -0.10553
Sr3 -0.00152 -0.00251 -0.00405
Mo1 -0.01385 0.01766 0.04387
Mo2 -0.00079 -0.00754 0.00968
Mo3 -0.02172 -0.02217 0.03862
Mo4 -0.00354 0.00635 -0.00917
Mo5 0.00176 -0.01988 -0.01922
Mo6 0.01985 0.01681 0.02322
Mo7 0.00536 0.01341 0.01538
Sn1 -0.00398 0.00116 0.01208
Sn2 -0.00235 -0.00032 0.00734

Sr2 moved by 0.00002 0.00522 -0.01406
O1 0.00362 0.00037 -0.00498
O2 -0.00734 0.01044 -0.01636
O3 0.00043 0.00595 0.00013
O4 0.00159 0.00015 -0.00535
O5 0.00170 0.00020 0.00059
O6 0.00288 0.00120 0.00584
O7 0.00274 0.00172 -0.00139
O8 -0.00105 0.00350 0.00242
O9 -0.00316 0.00160 -0.03031
O10 -0.00068 0.00033 -0.00035
O11 0.00509 0.00213 0.00799
O12 0.00403 -0.00580 -0.00685
O13 -0.00160 0.00374 0.00549
O14 0.00493 -0.01298 0.00157
O15 -0.00319 0.00139 0.00214
O16 0.00298 -0.00216 -0.00031
O17 -0.00490 0.00679 0.01199
O18 -0.00238 -0.00137 -0.00077
O19 0.00155 -0.00134 -0.00165
O20 -0.00190 0.00330 0.00790
O21 -0.00591 -0.00219 -0.00380
O22 -0.00262 -0.01174 0.01420
O23 0.00061 0.00535 0.00414
O24 0.00032 -0.00881 -0.00595
O25 0.00085 -0.00129 0.00113
O26 0.00227 0.00180 -0.00841
O27 -0.00432 0.00143 0.01086
O28 0.00250 0.00227 0.00369
Sr1 -0.00557 0.00576 -0.01218
Sr2 0.00041 -0.03143 0.10985
Sr3 0.00177 0.00091 0.00764
Mo1 0.01225 -0.01179 -0.04143
Mo2 -0.00356 0.00120 -0.00898
Mo3 0.01979 0.02500 -0.03032
Mo4 -0.00128 0.00182 0.01266
Mo5 -0.00477 0.02300 0.01387
Mo6 -0.01735 -0.00373 -0.02614
Mo7 -0.00294 -0.01091 -0.00917
Sn1 0.00237 0.00006 -0.00825
Sn2 -0.00014 -0.00585 -0.00113

Sr3 moved by 0.01500 -0.00001 0.00000
O1 0.01308 0.01976 0.00006
O2 0.00012 -0.00114 0.00097
O3 0.00275 -0.00616 0.00578
O4 0.00764 0.00065 -0.00019
O5 -0.00504 0.00078 0.00156
O6 -0.00598 -0.00324 -0.00733
O7 0.00560 0.00062 -0.00031
O8 -0.00044 0.00307 -0.00162
O9 0.00032 0.00119 -0.00588
O10 -0.00042 0.00355 -0.00355
O11 -0.00379 -0.00124 -0.00224
O12 -0.00359 -0.00118 0.00114
O13 0.00049 -0.00091 -0.00152
O14 -0.00020 -0.00260 -0.00319
O15 -0.00309 -0.00271 0.00118
O16 0.01341 0.00835 0.00682
O17 -0.00042 0.00195 0.00065
O18 0.00634 0.00133 -0.00119
O19 0.00377 0.00059 -0.00214
O20 -0.00039 0.00066 -0.00036
O21 0.00257 -0.00111 -0.00403
O22 0.00001 -0.00464 0.00201
O23 0.00161 -0.00253 -0.00043
O24 0.00463 -0.01563 -0.01542
O25 0.00717 -0.00146 -0.00100
O26 0.00355 0.00283 -0.00321
O27 0.00071 0.00089 -0.00151
O28 -0.00562 -0.00117 -0.00207
Sr1 0.00390 -0.00243 -0.00716
Sr2 0.00789 0.00383 0.00153
Sr3 -0.13547 -0.02338 0.00234
Mo1 0.00091 0.00039 0.00266
Mo2 0.00560 0.00355 0.01902
Mo3 0.00211 0.00530 0.01440
Mo4 -0.01532 -0.00652 0.00302
Mo5 0.08470 0.00450 0.01144
Mo6 -0.00375 0.01269 -0.00810
Mo7 0.00138 0.00672 -0.00345
Sn1 0.00354 -0.00005 0.00714
Sn2 -0.00026 -0.00510 -0.00580

Sr3 moved by -0.01500 0.00001 0.00000
O1 -0.02091 -0.01846 0.00173
O2 0.00040 -0.00052 -0.00196
O3 -0.00120 0.00246 -0.00405
O4 -0.00432 -0.00822 -0.00203
O5 0.00738 0.00093 0.00122
O6 0.00358 0.00306 0.00184
O7 -0.00080 0.00325 -0.00445
O8 0.00072 -0.00150 0.00046
O9 0.00310 0.00223 -0.00096
O10 0.00233 -0.00229 0.00659
O11 0.00206 -0.00067 -0.00045
O12 0.00364 -0.00307 0.00423
O13 0.00136 -0.00007 0.00027
O14 0.00229 -0.00049 0.00263
O15 0.00432 -0.00158 0.00060
O16 -0.00756 -0.00872 -0.00509
O17 -0.00015 0.00446 0.00030
O18 -0.01112 -0.00400 -0.00019
O19 -0.00627 -0.00104 -0.00006
O20 -0.00618 -0.00003 -0.00512
O21 -0.00430 -0.00074 -0.00184
O22 0.00019 -0.00361 0.00200
O23 -0.00185 0.00082 0.00079
O24 -0.00093 0.01721 0.02244
O25 -0.00313 0.00010 0.00005
O26 -0.00141 -0.00061 -0.00611
O27 0.00103 0.00021 -0.00372
O28 0.00535 -0.00037 -0.00053
Sr1 -0.00319 0.00122 0.00492
Sr2 -0.00631 -0.00378 0.00219
Sr3 0.13586 0.02149 0.00016
Mo1 -0.00226 0.00485 -0.00033
Mo2 -0.00995 -0.00973 -0.01799
Mo3 -0.00401 -0.00289 -0.00555
Mo4 0.01033 0.01458 0.00052
Mo5 -0.08784 -0.00078 -0.01606
Mo6 0.00606 0.00026 0.00504
Mo7 0.00096 -0.00417 0.00971
Sn1 -0.00515 0.00126 -0.00338
Sn2 -0.00214 -0.00101 0.01217

Sr3 moved by -0.00265 0.01476 0.00000
O1 -0.00440 0.00099 0.00153
O2 0.00066 -0.00135 0.00093
O3 0.00008 0.00488 0.00078
O4 0.02189 0.00924 0.00060
O5 0.00002 0.00138 0.00168
O6 -0.00421 -0.00209 -0.00638
O7 0.00318 0.00325 -0.00095
O8 -0.00025 0.00210 -0.00006
O9 -0.00013 0.00076 -0.00361
O10 0.00290 -0.00901 0.00002
O11 -0.00127 -0.00059 -0.00036
O12 0.00124 -0.00250 0.00562
O13 0.00089 -0.00201 -0.00091
O14 -0.00058 0.00271 0.00051
O15 0.00033 -0.00033 0.00038
O16 0.00548 0.00591 0.00348
O17 -0.00017 0.00136 0.00025
O18 0.00100 -0.00856 -0.00084
O19 -0.00255 -0.00205 0.00377
O20 -0.00119 0.00113 0.00028
O21 -0.00775 0.00251 -0.00347
O22 0.00065 -0.00521 0.00020
O23 0.00142 -0.00472 -0.00089
O24 -0.00466 0.01082 0.01165
O25 0.00302 -0.00096 -0.00190
O26 0.00167 -0.00788 0.00410
O27 -0.00021 0.00212 0.00051
O28 -0.00419 -0.00101 -0.00117
Sr1 -0.00244 -0.00115 0.00388
Sr2 0.00405 0.00339 0.00161
Sr3 0.00240 -0.08473 -0.01926
Mo1 -0.00208 0.00474 -0.00483
Mo2 0.00267 -0.00020 0.01093
Mo3 0.01001 -0.00004 0.01330
Mo4 -0.02447 0.07798 -0.00388
Mo5 -0.00699 -0.01085 -0.00879
Mo6 0.00511 0.00575 -0.01177
Mo7 0.00446 0.00831 -0.00692
Sn1 -0.00077 0.00005 -0.00143
Sn2 -0.00483 -0.00415 0.01142

Sr3 moved by 0.00265 -0.01476 0.00000
O1 0.00037 0.00088 -0.00020
O2 -0.00011 -0.00033 -0.00197
O3 0.00155 -0.00868 0.00095
O4 -0.01950 -0.01919 -0.00301
O5 0.00241 0.00042 0.00127
O6 0.00189 0.00197 0.00099
O7 0.00169 0.00067 -0.00397
O8 0.00051 -0.00061 -0.00103
O9 0.00364 0.00266 -0.00330
O10 -0.00079 0.01035 0.00335
O11 -0.00039 -0.00131 -0.00230
O12 -0.00123 -0.00190 -0.00007
O13 0.00098 0.00102 -0.00028
O14 0.00273 -0.00581 -0.00111
O15 0.00097 -0.00363 0.00136
O16 -0.00050 -0.00686 -0.00222
O17 -0.00042 0.00505 0.00068
O18 -0.00593 0.00583 -0.00054
O19 0.00005 0.00161 -0.00613
O20 -0.00541 -0.00051 -0.00572
O21 0.00614 -0.00438 -0.00238
O22 -0.00043 -0.00301 0.00380
O23 -0.00170 0.00302 0.00129
O24 0.00628 -0.00892 -0.00419
O25 0.00087 -0.00037 0.00096
O26 0.00040 0.01068 -0.01345
O27 0.00189 -0.00099 -0.00568
O28 0.00394 -0.00053 -0.00142
Sr1 0.00318 0.00003 -0.00598
Sr2 -0.00248 -0.00317 0.00213
Sr3 -0.00129 0.08489 0.02298
Mo1 0.00081 0.00062 0.00704
Mo2 -0.00702 -0.00612 -0.01031
Mo3 -0.01228 0.00248 -0.00448
Mo4 0.01910 -0.07007 0.00745
Mo5 0.00371 0.01368 0.00351
Mo6 -0.00295 0.00733 0.00886
Mo7 -0.00200 -0.00577 0.01308
Sn1 -0.00097 0.00109 0.00497
Sn2 0.00228 -0.00210 -0.00492

Sr3 moved by -0.00002 -0.00522 0.01406
O1 -0.00476 -0.00023 0.00257
O2 0.00185 0.00179 -0.00021
O3 0.00314 0.00640 -0.00737
O4 -0.00479 -0.01114 0.00145
O5 0.00086 0.00041 0.00154
O6 -0.00583 -0.00375 -0.01106
O7 0.00116 0.00483 -0.00345
O8 0.00007 0.00396 -0.00681
O9 -0.00101 -0.00039 -0.00167
O10 0.00099 0.01043 0.00862
O11 -0.00039 -0.00131 -0.00661
O12 -0.00206 -0.00024 0.00017
O13 0.00263 -0.00348 -0.00685
O14 -0.00187 0.00225 -0.00402
O15 0.00079 -0.00296 0.00283
O16 0.01165 0.00648 0.00901
O17 -0.00051 0.00226 -0.00058
O18 -0.00520 0.00092 0.00158
O19 -0.00364 0.00396 -0.00714
O20 -0.00702 -0.00096 -0.01388
O21 -0.01286 0.00028 -0.00121
O22 0.00206 0.00077 -0.00679
O23 -0.00220 0.00296 0.00005
O24 0.00158 0.00506 0.01363
O25 0.00135 -0.00191 -0.00339
O26 0.00115 -0.00387 0.00316
O27 0.00403 -0.00096 -0.01282
O28 0.00604 -0.00035 -0.00257
Sr1 -0.00517 0.00160 0.00554
Sr2 -0.00089 -0.00097 -0.00376
Sr3 0.00873 0.01046 -0.05606
Mo1 0.00296 -0.00020 0.01479
Mo2 0.00659 0.00168 0.02137
Mo3 0.01786 0.00815 0.02971
Mo4 0.00468 -0.01758 -0.01874
Mo5 -0.00372 0.00061 -0.01628
Mo6 -0.00218 -0.01603 0.02389
Mo7 -0.00500 -0.01226 0.02792
Sn1 -0.00327 -0.00204 0.00953
Sn2 -0.00781 0.00539 0.01393

Sr3 moved by 0.00002 0.00522 -0.01406
O1 0.00058 0.00220 -0.00126
O2 -0.00124 -0.00337 -0.00070
O3 -0.00165 -0.01018 0.00951
O4 0.00805 0.00345 -0.00383
O5 0.00152 0.00136 0.00148
O6 0.00353 0.00365 0.00571
O7 0.00409 -0.00047 -0.00206
O8 0.00016 -0.00253 0.00575
O9 0.00457 0.00387 -0.00533
O10 0.00098 -0.00926 -0.00573
O11 -0.00123 -0.00057 0.00398
O12 0.00204 -0.00418 0.00547
O13 -0.00077 0.00253 0.00565
O14 0.00407 -0.00541 0.00346
O15 0.00047 -0.00108 -0.00107
O16 -0.00632 -0.00697 -0.00747
O17 -0.00007 0.00418 0.00156
O18 0.00034 -0.00365 -0.00297
O19 0.00108 -0.00430 0.00482
O20 0.00048 0.00159 0.00843
O21 0.01133 -0.00248 -0.00530
O22 -0.00185 -0.00894 0.01084
O23 0.00197 -0.00477 0.00030
O24 -0.00034 -0.00323 -0.00609
O25 0.00254 0.00055 0.00248
O26 0.00111 0.00602 -0.01255
O27 -0.00239 0.00210 0.00772
O28 -0.00645 -0.00120 -0.00005
Sr1 0.00599 -0.00282 -0.00764
Sr2 0.00248 0.00117 0.00746
Sr3 -0.00928 -0.01251 0.06089
Mo1 -0.00419 0.00554 -0.01272
Mo2 -0.01085 -0.00788 -0.02083
Mo3 -0.02036 -0.00592 -0.02110
Mo4 -0.00975 0.02558 0.02246
Mo5 0.00061 0.00233 0.01091
Mo6 0.00426 0.02863 -0.02665
Mo7 0.00760 0.01513 -0.02203
Sn1 0.00161 0.00328 -0.00577
Sn2 0.00523 -0.01142 -0.00766

Mo1 moved by 0.01500 -0.00001 0.00000
O1 -0.00376 -0.00036 0.00138
O2 -0.02973 -0.00852 -0.01617
O3 -0.01703 0.01283 0.00515
O4 -0.00014 -0.00498 -0.00419
O5 0.00370 -0.00151 0.00072
O6 0.00450 0.00981 0.00226
O7 0.00078 0.00094 0.00164
O8 0.01664 0.01830 -0.01186
O9 0.00472 0.00430 -0.00427
O10 -0.00144 -0.00090 -0.00276
O11 0.15843 0.03613 0.06046
O12 0.02740 -0.00803 -0.01575
O13 -0.00262 -0.01400 -0.00215
O14 -0.00584 0.01596 -0.01020
O15 0.00041 -0.00619 0.00141
O16 0.00663 -0.00016 -0.00409
O17 0.04138 -0.07742 -0.04284
O18 -0.00086 -0.00153 -0.00130
O19 -0.05569 0.01376 0.02739
O20 -0.02901 0.00439 0.00262
O21 -0.00665 -0.00240 -0.00501
O22 -0.01007 -0.01097 0.01005
O23 -0.00180 0.00465 -0.00064
O24 0.00415 0.00245 0.00801
O25 0.00540 -0.00100 -0.00279
O26 -0.00047 -0.00095 -0.00707
O27 0.07001 0.02458 -0.08971
O28 0.02874 0.00474 -0.00282
Sr1 -0.00418 0.00560 -0.00784
Sr2 0.00473 -0.00254 -0.01298
Sr3 0.00173 -0.00193 0.00509
Mo1 -0.44186 0.03808 0.10943
Mo2 -0.01834 -0.04652 0.01391
Mo3 0.00620 -0.00634 0.00374
Mo4 0.00113 0.00972 0.01287
Mo5 -0.00603 0.01755 -0.01157
Mo6 0.20296 -0.01621 -0.04139
Mo7 0.00884 -0.04139 -0.03558
Sn1 0.02687 0.02456 0.07118
Sn2 0.01016 0.00555 -0.00432

Mo1 moved by -0.01500 0.00001 0.00000
O1 -0.00033 0.00241 -0.00026
O2 0.02951 0.00700 0.01509
O3 0.01904 -0.01705 -0.00358
O4 0.00342 -0.00225 0.00212
O5 -0.00116 0.00342 0.00238
O6 -0.00675 -0.00997 -0.00749
O7 0.00384 0.00276 -0.00614
O8 -0.01626 -0.01724 0.01107
O9 -0.00115 -0.00081 -0.00272
O10 0.00345 0.00221 0.00585
O11 -0.14189 -0.03235 -0.05287
O12 -0.02718 0.00271 0.02330
O13 0.00455 0.01318 0.00087
O14 0.00799 -0.01919 0.00956
O15 0.00084 0.00227 0.00033
O16 -0.00184 -0.00088 0.00506
O17 -0.04340 0.08384 0.04469
O18 -0.00431 -0.00126 -0.00009
O19 0.04984 -0.01481 -0.03131
O20 0.02280 -0.00388 -0.00829
O21 0.00512 0.00062 -0.00068
O22 0.01045 0.00314 -0.00633
O23 0.00152 -0.00630 0.00100
O24 -0.00288 -0.00072 -0.00052
O25 -0.00176 -0.00051 0.00193
O26 0.00279 0.00312 -0.00230
O27 -0.06769 -0.02407 0.08814
O28 -0.02906 -0.00621 0.00022
Sr1 0.00498 -0.00679 0.00579
Sr2 -0.00347 0.00279 0.01682
Sr3 -0.00144 0.00044 -0.00167
Mo1 0.42791 -0.03778 -0.12440
Mo2 0.01446 0.04178 -0.01354
Mo3 -0.00869 0.00854 0.00523
Mo4 -0.00595 -0.00201 -0.00976
Mo5 0.00331 -0.01521 0.00689
Mo6 -0.20329 0.02987 0.03989
Mo7 -0.00608 0.04404 0.04203
Sn1 -0.02840 -0.02318 -0.06703
Sn2 -0.01284 -0.01167 0.01070

Mo1 moved by -0.00265 0.01476 0.00000
O1 -0.00535 -0.00370 0.00492
O2 0.01049 0.00586 0.00540
O3 -0.00006 0.00408 -0.00045
O4 0.00012 -0.00123 -0.00112
O5 -0.00137 -0.01319 0.00140
O6 -0.00571 -0.02824 -0.00806
O7 0.00255 0.00550 -0.00043
O8 0.01328 -0.07300 0.00699
O9 0.00154 0.00132 -0.00299
O10 0.00005 -0.00004 0.00090
O11 0.00021 0.04391 -0.00113
O12 0.01369 0.20042 -0.18551
O13 -0.00005 -0.00169 -0.00286
O14 0.00230 -0.00122 -0.00089
O15 0.00079 -0.01098 0.00201
O16 0.00641 -0.01756 0.00268
O17 -0.09492 0.41014 0.17982
O18 -0.00672 0.00014 -0.00370
O19 -0.01967 0.02355 -0.01031
O20 -0.00760 0.00345 -0.00219
O21 -0.00211 -0.00144 -0.00221
O22 -0.00080 -0.00580 0.00246
O23 -0.00293 0.00722 -0.00404
O24 0.00183 -0.00185 0.01013
O25 0.01546 -0.02102 0.00209
O26 -0.00101 -0.00146 -0.00451
O27 -0.02626 0.05178 0.02559
O28 0.00655 0.00465 -0.00115
Sr1 0.00023 0.00760 -0.01386
Sr2 -0.00137 -0.01790 0.01292
Sr3 -0.00236 0.00107 -0.00128
Mo1 0.10886 -0.77205 0.01948
Mo2 -0.02116 0.19884 -0.03567
Mo3 -0.00049 0.00653 0.00252
Mo4 0.00508 0.00414 0.00475
Mo5 0.00014 0.04107 -0.02613
Mo6 -0.00003 -0.01174 -0.00739
Mo7 0.00112 -0.04200 0.01643
Sn1 0.00472 -0.00040 0.01263
Sn2 0.00454 0.00527 0.00276

Mo1 moved by 0.00265 -0.01476 0.00000
O1 0.00102 0.00565 -0.00359
O2 -0.01065 -0.00787 -0.00664
O3 0.00182 -0.00733 0.00194
O4 0.00314 -0.00611 -0.00113
O5 0.00350 0.01486 0.00161
O6 0.00316 0.02832 0.00237
O7 0.00209 -0.00159 -0.00389
O8 -0.01356 0.07578 -0.00791
O9 0.00191 0.00209 -0.00398
O10 0.00195 0.00136 0.00235
O11 -0.00143 -0.04638 -0.00213
O12 -0.01170 -0.20258 0.18081
O13 0.00187 0.00092 0.00152
O14 -0.00005 -0.00221 0.00036
O15 0.00044 0.00677 -0.00013
O16 -0.00162 0.01652 -0.00156
O17 0.10248 -0.43933 -0.19778
O18 0.00187 -0.00290 0.00240
O19 0.01765 -0.02424 0.00792
O20 0.00113 -0.00271 -0.00331
O21 0.00044 -0.00038 -0.00344
O22 0.00098 -0.00269 0.00150
O23 0.00253 -0.00859 0.00432
O24 -0.00043 0.00388 -0.00254
O25 -0.01118 0.01972 -0.00307
O26 0.00334 0.00343 -0.00486
O27 0.02722 -0.05216 -0.02950
O28 -0.00674 -0.00591 -0.00130
Sr1 0.00031 -0.00843 0.01181
Sr2 0.00306 0.01823 -0.00948
Sr3 0.00258 -0.00268 0.00471
Mo1 -0.11908 0.81105 0.01240
Mo2 0.01653 -0.20339 0.03605
Mo3 -0.00140 -0.00383 0.00650
Mo4 -0.01011 0.00390 -0.00139
Mo5 -0.00306 -0.03801 0.02015
Mo6 0.00198 0.02470 0.00513
Mo7 0.00177 0.04242 -0.01051
Sn1 -0.00663 0.00122 -0.00942
Sn2 -0.00712 -0.01149 0.00368

Mo1 moved by -0.00002 -0.00522 0.01406
O1 0.00504 0.01147 -0.00903
O2 0.00815 0.00221 0.01231
O3 -0.00348 0.00437 0.00802
O4 0.00456 -0.00567 -0.00348
O5 0.00106 0.01598 0.01624
O6 0.00407 0.01175 0.01652
O7 0.00900 0.00652 -0.02130
O8 -0.00570 -0.02056 0.03477
O9 0.00319 0.00369 -0.01232
O10 -0.00264 -0.00452 -0.01689
O11 0.05217 0.00021 0.07310
O12 -0.04334 -0.22074 0.32997
O13 -0.00058 -0.00840 0.00539
O14 -0.00797 0.00808 -0.00395
O15 0.00114 0.01309 -0.00372
O16 -0.00453 0.01482 0.02183
O17 -0.00939 0.00513 0.06666
O18 -0.01182 -0.00827 -0.00752
O19 -0.03804 -0.00974 0.03371
O20 0.01375 0.00079 0.01450
O21 0.00311 0.00054 -0.00580
O22 0.00014 -0.00859 0.01507
O23 0.01137 -0.02680 0.00460
O24 -0.00499 0.00674 -0.02019
O25 -0.00571 0.00377 0.00946
O26 0.00218 0.00159 -0.00480
O27 -0.06176 -0.07928 0.13435
O28 -0.01474 -0.01578 -0.01384
Sr1 0.00427 -0.02316 0.02751
Sr2 -0.02015 0.01977 0.04611
Sr3 0.00228 -0.00675 0.01435
Mo1 0.09774 0.29200 -0.77443
Mo2 0.00630 -0.01837 -0.05445
Mo3 -0.00089 -0.00858 0.00066
Mo4 0.00392 0.01434 0.02072
Mo5 -0.00160 -0.08168 0.03705
Mo6 0.03986 -0.00710 -0.06211
Mo7 -0.05687 0.11050 0.05860
Sn1 0.02767 0.01406 0.02882
Sn2 -0.00678 -0.00744 -0.01645

Mo1 moved by 0.00002 0.00522 -0.01406
O1 -0.00924 -0.00968 0.01034
O2 -0.00778 -0.00380 -0.01346
O3 0.00529 -0.00793 -0.00653
O4 -0.00131 -0.00164 0.00128
O5 0.00121 -0.01436 -0.01330
O6 -0.00636 -0.01171 -0.02164
O7 -0.00436 -0.00298 0.01701
O8 0.00648 0.02046 -0.03620
O9 0.00028 -0.00023 0.00542
O10 0.00465 0.00581 0.02005
O11 -0.05252 -0.00127 -0.07621
O12 0.04904 0.23947 -0.35661
O13 0.00243 0.00753 -0.00659
O14 0.01007 -0.01126 0.00339
O15 0.00011 -0.01713 0.00552
O16 0.00940 -0.01599 -0.02085
O17 0.00841 0.00367 -0.06529
O18 0.00699 0.00564 0.00617
O19 0.03726 0.00946 -0.03612
O20 -0.02034 -0.00021 -0.02000
O21 -0.00462 -0.00232 0.00015
O22 0.00010 0.00035 -0.01104
O23 -0.01172 0.02538 -0.00423
O24 0.00626 -0.00518 0.02766
O25 0.00953 -0.00521 -0.01025
O26 0.00012 0.00051 -0.00473
O27 0.05381 0.07729 -0.12369
O28 0.01471 0.01432 0.01133
Sr1 -0.00360 0.02171 -0.02925
Sr2 0.02213 -0.01995 -0.04298
Sr3 -0.00206 0.00522 -0.01084
Mo1 -0.09728 -0.31003 0.79307
Mo2 -0.01079 0.01359 0.05476
Mo3 -0.00134 0.01088 0.00807
Mo4 -0.00897 -0.00652 -0.01726
Mo5 -0.00137 0.08524 -0.04232
Mo6 -0.03861 0.02029 0.05964
Mo7 0.05902 -0.10789 -0.05221
Sn1 -0.02935 -0.01272 -0.02512
Sn2 0.00435 0.00121 0.02286

Mo2 moved by 0.01500 -0.00001 0.00000
O1 -0.00018 0.00007 0.00811
O2 -0.00489 -0.00853 -0.00459
O3 -0.01565 -0.02297 -0.00143
O4 -0.00061 -0.00305 -0.00201
O5 0.02284 0.01288 0.02968
O6 0.14387 0.09405 0.12961
O7 0.00257 0.00046 -0.00153
O8 0.04059 0.00163 0.00883
O9 -0.00316 0.00114 -0.00906
O10 -0.00112 -0.00073 -0.00259
O11 -0.00175 0.00064 0.00027
O12 0.00842 0.00460 -0.00232
O13 -0.01930 0.00210 -0.00173
O14 -0.00118 -0.00703 -0.00182
O15 0.00598 -0.00576 0.00908
O16 0.05205 0.00043 -0.02789
O17 0.01826 0.01410 0.00490
O18 -0.00149 -0.00024 -0.00109
O19 -0.00167 0.00143 -0.00029
O20 -0.00432 -0.00197 -0.00111
O21 -0.00865 -0.00096 -0.00537
O22 -0.02559 -0.00821 0.00783
O23 0.00528 -0.00767 0.00459
O24 0.01677 0.00750 0.00536
O25 0.27179 -0.07381 -0.08551
O26 -0.01384 0.00316 -0.01572
O27 0.00650 0.00351 -0.00367
O28 0.00571 -0.00003 -0.00021
Sr1 -0.01575 -0.00715 -0.01608
Sr2 -0.00054 -0.00015 0.00323
Sr3 0.00800 0.00560 0.01346
Mo1 -0.01717 -0.01900 0.00211
Mo2 -0.61809 -0.03615 -0.05206
Mo3 0.04272 0.01539 0.02749
Mo4 0.00201 0.00063 0.00921
Mo5 -0.07793 -0.01874 -0.06624
Mo6 0.01367 0.02945 -0.00456
Mo7 -0.00907 0.00838 0.00064
Sn1 0.00430 0.00070 0.00447
Sn2 0.17061 0.01432 0.03801

Mo2 moved by -0.01500 0.00001 0.00000
O1 -0.00382 0.00160 -0.00679
O2 0.00542 0.00679 0.00365
O3 0.01751 0.01963 0.00303
O4 0.00386 -0.00431 -0.00021
O5 -0.01488 -0.01156 -0.02855
O6 -0.14740 -0.08927 -0.12862
O7 0.00207 0.00318 -0.00298
O8 -0.04108 0.00190 -0.01013
O9 0.00681 0.00230 0.00211
O10 0.00311 0.00204 0.00567
O11 0.00028 -0.00254 -0.00293
O12 -0.00820 -0.00905 0.00788
O13 0.02119 -0.00299 0.00031
O14 0.00351 0.00391 0.00127
O15 -0.00454 0.00188 -0.00728
O16 -0.04877 -0.00097 0.02895
O17 -0.01898 -0.00926 -0.00361
O18 -0.00350 -0.00250 -0.00028
O19 -0.00108 -0.00192 -0.00194
O20 -0.00244 0.00252 -0.00443
O21 0.00691 -0.00087 -0.00046
O22 0.02564 -0.00028 -0.00385
O23 -0.00564 0.00612 -0.00426
O24 -0.01526 -0.00581 0.00198
O25 -0.29550 0.08142 0.09452
O26 0.01614 -0.00111 0.00640
O27 -0.00482 -0.00251 -0.00152
O28 -0.00589 -0.00151 -0.00234
Sr1 0.01664 0.00614 0.01424
Sr2 0.00210 0.00032 0.00044
Sr3 -0.00754 -0.00704 -0.00986
Mo1 0.01562 0.02536 0.00040
Mo2 0.64028 0.01435 0.03805
Mo3 -0.04520 -0.01285 -0.01799
Mo4 -0.00693 0.00739 -0.00588
Mo5 0.07295 0.02172 0.06087
Mo6 -0.01120 -0.01655 0.00167
Mo7 0.01173 -0.00544 0.00495
Sn1 -0.00604 0.00025 -0.00062
Sn2 -0.17310 -0.02046 -0.03186

Mo2 moved by -0.00265 0.01476 0.00000
O1 0.00371 -0.00438 0.00006
O2 -0.00415 -0.00289 -0.00144
O3 0.00036 0.00186 0.00505
O4 0.00173 -0.00471 -0.00170
O5 0.01099 0.02236 0.00475
O6 0.06497 0.09878 0.10099
O7 -0.00273 -0.01198 0.00568
O8 -0.00823 0.27215 -0.09690
O9 -0.00069 0.00272 -0.01232
O10 0.00124 0.00132 0.00257
O11 -0.00609 -0.01499 -0.00838
O12 0.00147 -0.02399 0.01536
O13 0.00225 0.00860 -0.00226
O14 -0.00046 -0.01025 -0.00409
O15 0.00175 0.00342 -0.00129
O16 0.01457 0.02723 0.01881
O17 0.01172 -0.07788 -0.02681
O18 -0.00223 -0.00089 0.00103
O19 -0.00278 -0.01244 -0.00305
O20 -0.01678 -0.00475 -0.00275
O21 -0.00741 -0.00187 -0.00781
O22 0.00126 -0.01008 0.00325
O23 -0.00452 0.00741 0.00630
O24 -0.00060 -0.00600 -0.00265
O25 -0.11336 0.06515 0.04824
O26 0.00581 0.00185 0.00234
O27 0.01101 -0.02338 -0.01266
O28 0.00905 -0.00507 0.00733
Sr1 -0.00738 0.00591 0.02614
Sr2 0.00310 0.00042 -0.00301
Sr3 0.00534 0.00225 0.00630
Mo1 -0.04131 0.20113 0.05644
Mo2 0.08506 -0.59168 -0.09473
Mo3 0.02901 0.00563 0.02617
Mo4 -0.00399 0.00342 -0.00236
Mo5 -0.01862 0.01247 0.02378
Mo6 0.01687 0.02817 0.00140
Mo7 0.02269 0.05380 -0.06059
Sn1 -0.00684 0.00320 0.00329
Sn2 -0.05577 -0.02204 -0.02047

Mo2 moved by 0.00265 -0.01476 0.00000
O1 -0.00786 0.00607 0.00129
O2 0.00455 0.00119 0.00045
O3 0.00146 -0.00603 -0.00341
O4 0.00152 -0.00264 -0.00050
O5 -0.00856 -0.02098 -0.00149
O6 -0.06546 -0.10009 -0.10330
O7 0.00737 0.01556 -0.01017
O8 0.00834 -0.30078 0.10896
O9 0.00430 0.00077 0.00560
O10 0.00078 -0.00004 0.00054
O11 0.00417 0.01293 0.00551
O12 -0.00148 0.01957 -0.00953
O13 -0.00043 -0.00975 0.00117
O14 0.00248 0.00722 0.00339
O15 -0.00046 -0.00738 0.00300
O16 -0.00982 -0.02878 -0.01665
O17 -0.01218 0.08463 0.02657
O18 -0.00258 -0.00184 -0.00235
O19 0.00052 0.01193 0.00076
O20 0.01018 0.00533 -0.00282
O21 0.00592 0.00007 0.00211
O22 -0.00106 0.00198 0.00076
O23 0.00434 -0.00917 -0.00601
O24 0.00198 0.00767 0.01002
O25 0.11358 -0.06773 -0.04734
O26 -0.00350 0.00035 -0.01194
O27 -0.00922 0.02438 0.00728
O28 -0.00923 0.00351 -0.00996
Sr1 0.00808 -0.00718 -0.02802
Sr2 -0.00138 -0.00021 0.00645
Sr3 -0.00497 -0.00377 -0.00269
Mo1 0.03967 -0.19336 -0.05319
Mo2 -0.08678 0.61729 0.07527
Mo3 -0.03157 -0.00387 -0.01725
Mo4 -0.00110 0.00442 0.00582
Mo5 0.01482 -0.00894 -0.02867
Mo6 -0.01470 -0.01510 -0.00436
Mo7 -0.02039 -0.05102 0.06712
Sn1 0.00526 -0.00184 0.00067
Sn2 0.05337 0.01566 0.02693

Mo2 moved by -0.00002 -0.00522 0.01406
O1 0.01844 -0.01390 0.00310
O2 0.00678 0.00347 0.00728
O3 0.00562 -0.00937 0.01134
O4 0.00179 -0.00500 -0.00178
O5 -0.00357 0.00033 0.05528
O6 0.06497 0.06278 0.14184
O7 0.00889 0.01693 -0.02161
O8 0.00500 -0.19400 0.12072
O9 -0.00032 0.00260 -0.01600
O10 -0.00076 -0.00250 -0.01399
O11 0.00775 0.00745 0.01332
O12 -0.00088 -0.01376 0.02177
O13 -0.00569 0.00420 0.00414
O14 -0.00178 -0.01130 -0.00607
O15 0.01074 0.00731 -0.00997
O16 0.04946 0.01075 0.19055
O17 -0.00598 0.05276 0.04036
O18 -0.00604 0.00020 -0.00408
O19 -0.00046 0.00510 0.00556
O20 0.00639 0.00598 0.00361
O21 -0.01257 -0.00157 -0.01247
O22 -0.00660 -0.01096 0.01441
O23 0.00153 0.01321 -0.00845
O24 -0.00187 -0.01165 -0.01892
O25 -0.03016 0.00442 0.04694
O26 0.00057 0.00880 -0.00367
O27 -0.00984 0.00818 0.01906
O28 -0.00717 0.00407 -0.00961
Sr1 -0.01217 0.01687 0.03188
Sr2 -0.00164 -0.00406 0.01117
Sr3 0.01502 0.01083 0.02531
Mo1 0.02738 -0.09667 -0.08416
Mo2 -0.03730 0.13167 -0.66659
Mo3 0.05239 0.01336 0.03740
Mo4 -0.00049 -0.00207 0.01565
Mo5 -0.09754 0.04982 0.05172
Mo6 -0.01202 0.01032 -0.02539
Mo7 -0.01213 -0.06256 0.05718
Sn1 0.00702 -0.00227 0.00787
Sn2 -0.02278 -0.00978 -0.03471

Mo2 moved by 0.00002 0.00522 -0.01406
O1 -0.02274 0.01584 -0.00180
O2 -0.00635 -0.00521 -0.00838
O3 -0.00394 0.00550 -0.00987
O4 0.00149 -0.00234 -0.00044
O5 0.00528 0.00095 -0.05244
O6 -0.06146 -0.05692 -0.14027
O7 -0.00419 -0.01321 0.01715
O8 -0.00394 0.17885 -0.11843
O9 0.00381 0.00076 0.00939
O10 0.00280 0.00381 0.01722
O11 -0.00946 -0.00942 -0.01607
O12 0.00089 0.00967 -0.01642
O13 0.00753 -0.00541 -0.00530
O14 0.00393 0.00843 0.00558
O15 -0.00957 -0.01120 0.01175
O16 -0.04764 -0.01661 -0.20577
O17 0.00547 -0.04719 -0.04063
O18 0.00128 -0.00299 0.00272
O19 -0.00206 -0.00561 -0.00791
O20 -0.01291 -0.00534 -0.00904
O21 0.01140 -0.00020 0.00699
O22 0.00686 0.00287 -0.01050
O23 -0.00172 -0.01454 0.00868
O24 0.00319 0.01351 0.02644
O25 0.03515 -0.00612 -0.04865
O26 0.00173 -0.00676 -0.00600
O27 0.01153 -0.00701 -0.02422
O28 0.00679 -0.00560 0.00708
Sr1 0.01291 -0.01784 -0.03398
Sr2 0.00333 0.00436 -0.00760
Sr3 -0.01503 -0.01269 -0.02209
Mo1 -0.02908 0.10375 0.08756
Mo2 0.02821 -0.12146 0.67540
Mo3 -0.05577 -0.01119 -0.02918
Mo4 -0.00470 0.01009 -0.01223
Mo5 0.09529 -0.04783 -0.05766
Mo6 0.01434 0.00252 0.02254
Mo7 0.01466 0.06465 -0.05112
Sn1 -0.00864 0.00343 -0.00422
Sn2 0.02130 0.00369 0.04174

Mo3 moved by 0.01500 -0.00001 0.00000
O1 0.00164 0.00213 0.00432
O2 0.00580 -0.00470 0.00873
O3 0.00239 -0.01088 0.00147
O4 0.00602 0.00541 -0.00485
O5 0.01653 0.00227 0.00444
O6 -0.02611 -0.02864 -0.06014
O7 -0.00630 -0.01325 0.00463
O8 -0.00208 -0.01807 0.00385
O9 0.20270 0.13564 -0.15735
O10 0.00679 0.01106 0.00820
O11 0.00415 0.00519 -0.00742
O12 -0.00041 -0.00344 0.00346
O13 0.02748 0.01798 0.00012
O14 0.10994 -0.10006 -0.02469
O15 0.00219 -0.00330 0.00204
O16 0.00410 -0.00560 -0.02398
O17 -0.00320 0.01022 -0.00156
O18 -0.00756 -0.00223 -0.00187
O19 -0.01124 -0.00344 0.00115
O20 0.00188 0.00031 -0.00838
O21 0.38200 0.03763 0.22419
O22 0.01974 -0.01633 0.02660
O23 -0.00969 -0.00123 0.00112
O24 -0.00731 -0.00113 0.00154
O25 -0.03588 0.00460 0.00574
O26 0.00033 0.00041 -0.00140
O27 -0.00790 -0.00088 0.00182
O28 -0.01169 0.00046 -0.00406
Sr1 0.08609 -0.00279 -0.00977
Sr2 0.00351 0.00579 -0.01807
Sr3 0.00314 0.01111 0.02666
Mo1 0.00683 0.00451 0.00194
Mo2 0.04136 0.03508 0.07181
Mo3 -0.81583 -0.04904 -0.03551
Mo4 -0.00065 -0.00398 0.00274
Mo5 -0.00739 0.00358 -0.00611
Mo6 -0.00215 0.04453 -0.01313
Mo7 0.02749 0.01802 -0.01059
Sn1 -0.01632 -0.06489 0.02183
Sn2 0.00962 -0.02203 -0.03950

Mo3 moved by -0.01500 0.00001 0.00000
O1 -0.00601 -0.00023 -0.00298
O2 -0.00530 0.00300 -0.00978
O3 -0.00075 0.00741 0.00012
O4 -0.00276 -0.01263 0.00256
O5 -0.01440 -0.00046 -0.00144
O6 0.02322 0.02893 0.05468
O7 0.01095 0.01677 -0.00913
O8 0.00237 0.01981 -0.00493
O9 -0.20445 -0.14008 0.16131
O10 -0.00466 -0.00960 -0.00480
O11 -0.00604 -0.00717 0.00459
O12 0.00042 -0.00089 0.00210
O13 -0.02517 -0.01929 -0.00110
O14 -0.10954 0.10313 0.02595
O15 -0.00096 -0.00089 -0.00022
O16 0.00070 0.00474 0.02514
O17 0.00268 -0.00400 0.00261
O18 0.00276 -0.00049 0.00047
O19 0.00888 0.00310 -0.00345
O20 -0.00811 0.00030 0.00288
O21 -0.35853 -0.03593 -0.21015
O22 -0.01848 0.00882 -0.02321
O23 0.00947 -0.00018 -0.00073
O24 0.00859 0.00284 0.00580
O25 0.04019 -0.00596 -0.00656
O26 0.00200 0.00159 -0.00807
O27 0.00959 0.00188 -0.00681
O28 0.01115 -0.00188 0.00148
Sr1 -0.08598 0.00180 0.00790
Sr2 -0.00185 -0.00565 0.02191
Sr3 -0.00299 -0.01264 -0.02294
Mo1 -0.00807 0.00091 0.00011
Mo2 -0.04656 -0.04227 -0.07241
Mo3 0.79567 0.04968 0.01258
Mo4 -0.00439 0.01184 0.00072
Mo5 0.00446 -0.00044 0.00093
Mo6 0.00451 -0.03214 0.01036
Mo7 -0.02517 -0.01556 0.01663
Sn1 0.01492 0.06589 -0.01795
Sn2 -0.01236 0.01593 0.04581

Mo3 moved by -0.00265 0.01476 0.00000
O1 0.00017 0.00254 -0.00173
O2 0.00160 -0.00412 0.00472
O3 0.00695 -0.02220 -0.00254
O4 0.00622 -0.00823 0.00182
O5 -0.00281 0.00342 -0.00686
O6 0.00106 0.02279 0.00444
O7 0.00034 -0.00016 -0.00011
O8 -0.00120 -0.00433 -0.00043
O9 0.09543 0.13364 -0.11732
O10 -0.00218 -0.01730 -0.00563
O11 0.00836 -0.01568 0.01274
O12 0.00055 -0.00451 0.00785
O13 0.00353 0.00748 -0.01457
O14 -0.13933 0.27931 0.05296
O15 0.00154 -0.00486 -0.00043
O16 0.00014 -0.00113 0.00035
O17 -0.00096 0.00582 0.00121
O18 -0.00541 -0.00238 0.00012
O19 -0.00280 -0.00376 0.00163
O20 -0.01309 -0.02015 0.00518
O21 -0.03317 0.04439 -0.02091
O22 -0.01477 0.01947 0.02262
O23 0.00431 -0.00924 -0.00086
O24 0.00109 0.00249 0.00276
O25 0.00810 0.00396 -0.00525
O26 0.00014 0.00133 -0.00040
O27 0.00504 -0.00422 -0.00471
O28 -0.00272 -0.02052 -0.00133
Sr1 -0.01496 -0.02259 0.00441
Sr2 0.00594 0.00346 -0.01783
Sr3 0.00362 -0.00348 0.00445
Mo1 -0.00939 0.00619 -0.00793
Mo2 0.00398 -0.00269 0.00314
Mo3 0.10350 -0.58538 0.05663
Mo4 -0.00335 0.01316 -0.00113
Mo5 -0.00474 0.00676 0.00561
Mo6 0.00440 0.04375 -0.02473
Mo7 0.00920 0.02314 0.00809
Sn1 -0.00704 0.17359 -0.02693
Sn2 -0.01730 -0.03974 0.06092

Mo3 moved by 0.00265 -0.01476 0.00000
O1 -0.00448 -0.00063 0.00310
O2 -0.00100 0.00250 -0.00569
O3 -0.00532 0.01853 0.00426
O4 -0.00293 0.00077 -0.00403
O5 0.00518 -0.00167 0.00992
O6 -0.00264 -0.02232 -0.00902
O7 0.00450 0.00422 -0.00456
O8 0.00147 0.00582 -0.00066
O9 -0.09625 -0.12800 0.11374
O10 0.00406 0.01845 0.00841
O11 -0.00990 0.01380 -0.01526
O12 -0.00052 0.00015 -0.00227
O13 -0.00003 -0.01304 0.01143
O14 0.12536 -0.25699 -0.04678
O15 -0.00026 0.00082 0.00219
O16 0.00471 0.00023 0.00081
O17 0.00038 0.00059 -0.00023
O18 0.00044 -0.00039 -0.00149
O19 0.00027 0.00334 -0.00387
O20 0.00642 0.02063 -0.01034
O21 0.02847 -0.04494 0.01408
O22 0.01451 -0.02713 -0.01779
O23 -0.00458 0.00745 0.00117
O24 0.00033 -0.00055 0.00492
O25 -0.00422 -0.00533 0.00435
O26 0.00217 0.00077 -0.00909
O27 -0.00332 0.00540 -0.00048
O28 0.00280 0.01901 -0.00125
Sr1 0.01543 0.02132 -0.00632
Sr2 -0.00435 -0.00311 0.02141
Sr3 -0.00336 0.00179 -0.00117
Mo1 0.00789 -0.00091 0.00996
Mo2 -0.00828 -0.00352 -0.00258
Mo3 -0.08413 0.56225 -0.05539
Mo4 -0.00156 -0.00502 0.00485
Mo5 0.00149 -0.00389 -0.01099
Mo6 -0.00216 -0.03115 0.02141
Mo7 -0.00697 -0.02077 -0.00178
Sn1 0.00529 -0.17240 0.03065
Sn2 0.01509 0.03395 -0.05562

Mo3 moved by -0.00002 -0.00522 0.01406
O1 0.00637 -0.00657 -0.00864
O2 -0.00453 0.00439 -0.01652
O3 -0.00406 0.01813 0.00028
O4 -0.00680 0.00779 -0.00999
O5 -0.00344 -0.00839 -0.01499
O6 -0.00928 -0.01395 0.01115
O7 0.00009 -0.00497 0.00211
O8 -0.00101 -0.00770 0.00512
O9 -0.19042 -0.18972 0.25387
O10 0.00070 0.00491 0.00440
O11 -0.00847 0.00418 0.00034
O12 0.00297 -0.00089 -0.00538
O13 -0.01487 0.01471 0.06146
O14 0.02501 -0.07697 0.03536
O15 0.00054 0.00175 -0.00264
O16 0.00235 -0.00490 -0.02159
O17 -0.00089 0.00618 -0.00192
O18 0.00052 0.00010 -0.00342
O19 0.00988 0.00533 -0.00857
O20 0.00380 0.01205 0.01003
O21 0.18857 0.00130 0.17356
O22 -0.00169 -0.00801 0.03669
O23 0.00046 0.00882 0.00634
O24 -0.00284 -0.00798 -0.00730
O25 0.00953 -0.00523 0.00051
O26 0.00499 0.00882 -0.02790
O27 -0.00187 0.00377 0.01166
O28 0.00457 0.00779 0.00612
Sr1 -0.00130 0.01225 -0.02419
Sr2 -0.00727 -0.00978 0.04138
Sr3 0.00811 0.00954 0.02830
Mo1 0.00121 -0.00071 -0.00017
Mo2 0.01398 0.01855 0.03694
Mo3 -0.00189 0.26342 -0.64488
Mo4 0.00335 -0.01576 0.02410
Mo5 -0.00886 0.01343 0.02632
Mo6 -0.00213 -0.07015 0.02789
Mo7 -0.00931 -0.00997 -0.02316
Sn1 0.01242 -0.03522 -0.01957
Sn2 -0.01846 0.04965 0.03690

Mo3 moved by 0.00002 0.00522 -0.01406
O1 -0.01052 0.00832 0.00990
O2 0.00505 -0.00632 0.01567
O3 0.00579 -0.02201 0.00129
O4 0.00994 -0.01511 0.00781
O5 0.00588 0.01035 0.01812
O6 0.00717 0.01396 -0.01635
O7 0.00461 0.00874 -0.00663
O8 0.00130 0.00938 -0.00630
O9 0.17606 0.17914 -0.24543
O10 0.00137 -0.00346 -0.00109
O11 0.00682 -0.00616 -0.00317
O12 -0.00295 -0.00343 0.01091
O13 0.01659 -0.01566 -0.06188
O14 -0.02303 0.07163 -0.03460
O15 0.00072 -0.00588 0.00449
O16 0.00254 0.00400 0.02275
O17 0.00036 0.00010 0.00290
O18 -0.00549 -0.00286 0.00209
O19 -0.01244 -0.00579 0.00631
O20 -0.01027 -0.01162 -0.01588
O21 -0.18149 -0.00139 -0.17608
O22 0.00441 0.00192 -0.03855
O23 -0.00067 -0.01059 -0.00602
O24 0.00431 0.00990 0.01501
O25 -0.00573 0.00399 -0.00144
O26 -0.00272 -0.00684 0.01869
O27 0.00360 -0.00267 -0.01709
O28 -0.00491 -0.00926 -0.00877
Sr1 0.00204 -0.01335 0.02224
Sr2 0.00874 0.00991 -0.03779
Sr3 -0.00773 -0.01111 -0.02492
Mo1 -0.00255 0.00608 0.00253
Mo2 -0.01873 -0.02526 -0.03672
Mo3 0.00592 -0.24771 0.64015
Mo4 -0.00823 0.02369 -0.02087
Mo5 0.00550 -0.01043 -0.03185
Mo6 0.00457 0.08453 -0.03114
Mo7 0.01172 0.01248 0.02956
Sn1 -0.01412 0.03609 0.02354
Sn2 0.01655 -0.05729 -0.03138

Mo4 moved by 0.01500 -0.00001 0.00000
O1 -0.00385 -0.00030 0.00142
O2 0.00485 0.00993 0.01371
O3 0.00036 -0.00015 0.00230
O4 0.18450 -0.21500 0.00655
O5 0.00079 0.00089 0.00425
O6 -0.00383 -0.00047 -0.00450
O7 0.00307 0.00511 0.00865
O8 -0.00023 -0.00150 0.00093
O9 -0.00250 0.00219 -0.00416
O10 0.06488 0.04033 0.08238
O11 -0.00646 -0.00187 -0.00325
O12 -0.00328 -0.00672 0.00194
O13 0.00060 0.00029 -0.00334
O14 -0.00003 -0.00390 -0.00261
O15 -0.02517 -0.03168 0.00785
O16 -0.00329 0.00367 0.00042
O17 -0.00215 -0.00093 -0.00653
O18 0.62559 0.14423 -0.04414
O19 0.01502 -0.00627 -0.01100
O20 0.00285 0.00046 -0.00294
O21 0.00034 0.00073 -0.00639
O22 0.00120 -0.00427 0.00068
O23 -0.00052 0.00708 0.01047
O24 -0.00770 -0.01405 -0.00431
O25 0.00392 -0.00023 0.00035
O26 0.05030 0.02843 -0.03991
O27 0.00061 0.00221 -0.00070
O28 -0.01272 -0.00152 -0.00340
Sr1 0.00220 0.00466 -0.00485
Sr2 0.07016 0.00564 0.00275
Sr3 -0.01284 -0.02519 0.00040
Mo1 0.00287 0.01108 0.01124
Mo2 0.00222 -0.00374 0.00257
Mo3 0.00083 0.00068 0.01029
Mo4 -0.97296 0.02288 -0.01879
Mo5 0.02054 0.03516 -0.01144
Mo6 -0.01872 -0.00075 -0.01489
Mo7 0.00897 -0.00707 -0.01407
Sn1 0.01268 0.00458 0.02800
Sn2 -0.00309 -0.00464 0.00408

Mo4 moved by -0.01500 0.00001 0.00000
O1 -0.00080 0.00214 -0.00007
O2 -0.00442 -0.01195 -0.01545
O3 0.00130 -0.00387 -0.00056
O4 -0.18240 0.21844 -0.00907
O5 0.00134 0.00079 -0.00152
O6 0.00144 0.00032 -0.00097
O7 0.00163 -0.00130 -0.01283
O8 0.00050 0.00296 -0.00202
O9 0.00584 0.00112 -0.00255
O10 -0.06199 -0.03953 -0.08165
O11 0.00467 -0.00008 0.00049
O12 0.00335 0.00238 0.00340
O13 0.00122 -0.00115 0.00200
O14 0.00214 0.00058 0.00197
O15 0.02689 0.02873 -0.00637
O16 0.00822 -0.00456 0.00026
O17 0.00155 0.00725 0.00726
O18 -0.58277 -0.13263 0.03897
O19 -0.01746 0.00589 0.00880
O20 -0.00924 0.00008 -0.00277
O21 -0.00193 -0.00249 0.00067
O22 -0.00108 -0.00386 0.00345
O23 0.00028 -0.00869 -0.00983
O24 0.00914 0.01584 0.01186
O25 0.00047 -0.00120 -0.00116
O26 -0.04688 -0.02643 0.03110
O27 0.00112 -0.00106 -0.00448
O28 0.01217 -0.00003 0.00080
Sr1 -0.00148 -0.00581 0.00264
Sr2 -0.06839 -0.00503 0.00103
Sr3 0.01282 0.02375 0.00320
Mo1 -0.00421 -0.00562 -0.00872
Mo2 -0.00673 -0.00240 -0.00144
Mo3 -0.00290 0.00184 -0.00166
Mo4 0.91787 -0.04068 0.02843
Mo5 -0.02350 -0.03292 0.00683
Mo6 0.02144 0.01393 0.01216
Mo7 -0.00653 0.00959 0.01986
Sn1 -0.01370 -0.00320 -0.02354
Sn2 0.00102 -0.00112 0.00148

Mo4 moved by -0.00265 0.01476 0.00000
O1 0.00086 -0.01211 -0.00141
O2 -0.00482 -0.00372 -0.02119
O3 0.00408 -0.02077 0.00213
O4 -0.24658 0.49383 -0.00968
O5 -0.00974 -0.00363 0.00332
O6 0.00194 0.00273 0.00240
O7 0.00744 0.00326 -0.01043
O8 0.00002 -0.00371 -0.00029
O9 0.00159 -0.00278 0.00544
O10 0.02500 0.11700 0.12280
O11 0.00008 -0.00294 -0.00481
O12 -0.00021 -0.00433 -0.00051
O13 0.00014 0.00456 -0.00200
O14 0.00409 -0.01104 -0.00188
O15 -0.00760 -0.00122 0.00229
O16 0.00525 -0.00385 0.00126
O17 -0.00041 0.00644 -0.00116
O18 0.03219 0.08113 -0.00827
O19 -0.00111 0.00007 -0.01816
O20 -0.00508 -0.00377 -0.01487
O21 0.00764 -0.00599 0.00891
O22 -0.00417 0.00335 0.00946
O23 -0.00150 0.00549 0.00280
O24 -0.00441 -0.00644 0.00010
O25 0.00942 -0.00253 0.00437
O26 -0.00054 0.15420 -0.13273
O27 0.00169 -0.00081 -0.00756
O28 -0.00631 -0.00130 -0.00380
Sr1 0.00263 0.00166 -0.00549
Sr2 -0.02931 -0.00145 0.00389
Sr3 -0.00777 0.07578 0.00619
Mo1 0.00452 0.00229 0.01069
Mo2 -0.00627 -0.00406 -0.00668
Mo3 -0.00941 0.00901 -0.01473
Mo4 0.20999 -0.93274 0.04246
Mo5 0.00752 0.02248 0.00495
Mo6 0.00218 0.02080 0.03097
Mo7 0.00087 -0.00342 0.01321
Sn1 0.00791 0.00827 0.03130
Sn2 0.00816 0.02027 -0.04328

Mo4 moved by 0.00265 -0.01476 0.00000
O1 -0.00464 0.01380 0.00260
O2 0.00548 0.00194 0.01964
O3 -0.00237 0.01702 -0.00062
O4 0.22738 -0.46511 0.00710
O5 0.01189 0.00533 -0.00048
O6 -0.00428 -0.00288 -0.00781
O7 -0.00292 0.00032 0.00617
O8 0.00022 0.00524 -0.00083
O9 0.00199 0.00621 -0.01228
O10 -0.02563 -0.11602 -0.12471
O11 -0.00170 0.00103 0.00211
O12 0.00025 0.00002 0.00603
O13 0.00170 -0.00535 0.00067
O14 -0.00187 0.00763 0.00126
O15 0.00886 -0.00308 -0.00046
O16 -0.00049 0.00282 -0.00049
O17 -0.00014 0.00001 0.00219
O18 -0.03867 -0.08363 0.00738
O19 -0.00146 -0.00043 0.01562
O20 -0.00147 0.00431 0.00921
O21 -0.00896 0.00408 -0.01413
O22 0.00432 -0.01147 -0.00533
O23 0.00133 -0.00735 -0.00256
O24 0.00567 0.00827 0.00742
O25 -0.00532 0.00115 -0.00529
O26 0.00142 -0.15893 0.13418
O27 0.00000 0.00190 0.00235
O28 0.00576 -0.00026 0.00113
Sr1 -0.00187 -0.00288 0.00336
Sr2 0.03007 0.00138 -0.00018
Sr3 0.00840 -0.07720 -0.00258
Mo1 -0.00577 0.00293 -0.00854
Mo2 0.00197 -0.00210 0.00763
Mo3 0.00682 -0.00658 0.02310
Mo4 -0.18645 0.91162 -0.04507
Mo5 -0.01101 -0.01910 -0.00989
Mo6 0.00015 -0.00779 -0.03340
Mo7 0.00162 0.00640 -0.00706
Sn1 -0.00951 -0.00689 -0.02712
Sn2 -0.01075 -0.02630 0.04969

Mo4 moved by -0.00002 -0.00522 0.01406
O1 0.00234 0.01007 0.00641
O2 0.00064 -0.01105 0.00162
O3 0.00038 0.00747 -0.00529
O4 0.06618 -0.13960 0.04945
O5 0.01547 0.00657 -0.00244
O6 -0.00640 -0.00439 -0.01339
O7 0.00848 -0.00005 -0.00555
O8 0.00055 0.00589 -0.00775
O9 0.00142 0.00602 -0.00719
O10 0.06400 0.08628 0.26656
O11 -0.00259 -0.00367 -0.00978
O12 -0.00113 -0.00041 0.00313
O13 0.00155 0.00466 -0.01638
O14 0.00022 -0.01041 -0.00784
O15 0.00404 -0.00582 0.01254
O16 -0.00333 0.00250 0.00034
O17 -0.00098 -0.00064 -0.00109
O18 -0.09891 -0.05672 0.06214
O19 0.00182 -0.01373 -0.01470
O20 -0.00430 -0.00668 -0.02413
O21 -0.00762 0.00360 -0.00978
O22 0.00703 -0.00143 -0.01811
O23 0.00753 -0.00603 -0.00572
O24 0.00575 0.00774 0.01102
O25 -0.00916 0.00255 -0.00914
O26 -0.01458 -0.21859 0.28477
O27 0.00477 -0.00234 -0.01546
O28 -0.00712 -0.00206 -0.00687
Sr1 -0.00289 -0.00437 0.00528
Sr2 0.00812 -0.00049 -0.01011
Sr3 0.00498 -0.03171 -0.02231
Mo1 0.00797 0.00711 0.01775
Mo2 0.00618 -0.00537 0.01574
Mo3 0.00239 -0.00419 0.03228
Mo4 -0.02917 0.38107 -0.74032
Mo5 -0.01587 -0.01103 -0.02113
Mo6 -0.00836 0.01793 0.02887
Mo7 -0.00772 0.01344 0.02737
Sn1 0.01890 0.01294 0.06765
Sn2 -0.02059 -0.03507 0.08156

Mo4 moved by 0.00002 0.00522 -0.01406
O1 -0.00663 -0.00796 -0.00500
O2 0.00010 0.00907 -0.00264
O3 0.00127 -0.01100 0.00690
O4 -0.06566 0.13476 -0.04952
O5 -0.01299 -0.00473 0.00541
O6 0.00404 0.00422 0.00792
O7 -0.00377 0.00387 0.00079
O8 -0.00032 -0.00434 0.00663
O9 0.00217 -0.00250 0.00007
O10 -0.06707 -0.09491 -0.27658
O11 0.00100 0.00178 0.00713
O12 0.00114 -0.00397 0.00260
O13 0.00036 -0.00559 0.01509
O14 0.00195 0.00709 0.00716
O15 -0.00265 0.00157 -0.01068
O16 0.00808 -0.00336 0.00082
O17 0.00039 0.00701 0.00212
O18 0.09338 0.05224 -0.06147
O19 -0.00431 0.01286 0.01229
O20 -0.00228 0.00728 0.01858
O21 0.00618 -0.00548 0.00412
O22 -0.00675 -0.00677 0.02198
O23 -0.00809 0.00451 0.00620
O24 -0.00431 -0.00581 -0.00351
O25 0.01289 -0.00384 0.00810
O26 0.01528 0.20090 -0.27348
O27 -0.00312 0.00347 0.01032
O28 0.00669 0.00053 0.00420
Sr1 0.00366 0.00324 -0.00727
Sr2 -0.00649 0.00053 0.01375
Sr3 -0.00472 0.02966 0.02566
Mo1 -0.00915 -0.00171 -0.01576
Mo2 -0.01030 -0.00090 -0.01500
Mo3 -0.00498 0.00662 -0.02333
Mo4 0.03476 -0.34244 0.73127
Mo5 0.01257 0.01392 0.01561
Mo6 0.01044 -0.00484 -0.03172
Mo7 0.01040 -0.01120 -0.02102
Sn1 -0.02079 -0.01204 -0.06393
Sn2 0.01759 0.02825 -0.07380

Mo5 moved by 0.01500 -0.00001 0.00000
O1 0.39054 -0.16939 -0.08075
O2 -0.00218 -0.00267 -0.00575
O3 -0.00859 0.00414 -0.01006
O4 -0.00460 0.00050 -0.00090
O5 0.04761 -0.00797 -0.03194
O6 0.02261 0.01343 0.01296
O7 -0.00124 0.00622 -0.00834
O8 0.00479 -0.01165 0.00851
O9 0.00464 0.00186 0.00401
O10 0.00205 -0.00057 0.00714
O11 0.00449 -0.00033 -0.00099
O12 0.02439 0.00456 -0.00187
O13 0.00134 -0.00100 -0.00308
O14 0.00198 0.00221 0.00521
O15 0.05941 0.04415 -0.02015
O16 0.05220 0.01118 0.05596
O17 0.00136 0.01129 0.00195
O18 -0.01445 -0.00500 0.00056
O19 -0.00998 -0.00108 -0.00102
O20 -0.00724 -0.00105 -0.00777
O21 -0.00483 -0.00125 -0.00282
O22 0.00056 -0.00344 -0.00195
O23 -0.00189 -0.00273 0.00132
O24 0.15588 0.10020 0.12499
O25 -0.00862 0.00151 0.00758
O26 -0.01101 -0.01167 -0.00459
O27 0.00032 0.00181 -0.00371
O28 0.00818 -0.00060 0.00176
Sr1 0.00052 0.00220 0.01126
Sr2 -0.01902 -0.02080 -0.00240
Sr3 0.08597 0.00911 0.00315
Mo1 -0.00531 0.00336 0.00143
Mo2 -0.07688 -0.03341 -0.11307
Mo3 -0.00712 -0.00310 -0.00486
Mo4 0.01934 0.01742 -0.00871
Mo5 -0.74400 0.03264 0.02068
Mo6 0.01106 0.00044 0.01065
Mo7 0.00338 0.00090 0.00448
Sn1 -0.00617 0.00091 -0.00505
Sn2 0.03050 0.00770 0.03617

Mo5 moved by -0.01500 0.00001 0.00000
O1 -0.36550 0.15341 0.07426
O2 0.00279 0.00111 0.00483
O3 0.01029 -0.00772 0.01156
O4 0.00796 -0.00765 -0.00132
O5 -0.04472 0.00960 0.03481
O6 -0.02520 -0.01360 -0.01842
O7 0.00590 -0.00265 0.00404
O8 -0.00467 0.01316 -0.00973
O9 -0.00103 0.00165 -0.01111
O10 0.00023 0.00192 -0.00398
O11 -0.00613 -0.00154 -0.00168
O12 -0.02404 -0.00803 0.00658
O13 0.00053 0.00005 0.00190
O14 0.00018 -0.00536 -0.00577
O15 -0.05809 -0.05023 0.02216
O16 -0.05214 -0.01116 -0.05340
O17 -0.00199 -0.00506 -0.00105
O18 0.00939 0.00222 -0.00189
O19 0.00751 0.00066 -0.00128
O20 0.00066 0.00168 0.00232
O21 0.00341 -0.00051 -0.00269
O22 -0.00035 -0.00475 0.00598
O23 0.00165 0.00098 -0.00098
O24 -0.15564 -0.10490 -0.12448
O25 0.01246 -0.00288 -0.00857
O26 0.01319 0.01316 -0.00477
O27 0.00137 -0.00068 -0.00149
O28 -0.00862 -0.00092 -0.00448
Sr1 0.00031 -0.00341 -0.01345
Sr2 0.02065 0.02054 0.00602
Sr3 -0.08658 -0.01101 0.00008
Mo1 0.00404 0.00183 0.00104
Mo2 0.07399 0.02768 0.11555
Mo3 0.00474 0.00537 0.01363
Mo4 -0.02468 -0.00929 0.01166
Mo5 0.71653 -0.00419 -0.01339
Mo6 -0.00887 0.01224 -0.01356
Mo7 -0.00079 0.00181 0.00165
Sn1 0.00445 0.00029 0.00885
Sn2 -0.03318 -0.01380 -0.02942

Mo5 moved by -0.00265 0.01476 0.00000
O1 -0.22826 0.16272 0.04333
O2 0.00041 -0.00877 -0.00533
O3 0.00244 0.00536 0.00519
O4 0.00318 -0.01913 -0.00235
O5 -0.01022 0.02776 -0.00667
O6 -0.00996 -0.01049 -0.01788
O7 0.00058 0.01018 -0.00376
O8 -0.00125 0.02020 -0.00664
O9 0.00536 -0.00094 -0.00886
O10 -0.00849 0.00000 0.00641
O11 0.01233 0.00321 0.01020
O12 -0.01623 -0.03150 0.05833
O13 0.00037 0.00007 -0.00708
O14 0.00254 -0.00232 -0.00156
O15 0.04151 0.45249 -0.19904
O16 0.00729 0.02210 -0.03548
O17 0.00545 -0.02557 -0.00883
O18 -0.00517 -0.00960 -0.00086
O19 -0.01149 -0.00134 0.00162
O20 -0.00210 0.00141 -0.00050
O21 -0.00620 -0.00258 -0.00763
O22 0.00034 -0.01049 -0.00274
O23 -0.00080 -0.00086 -0.00089
O24 0.06547 0.13387 0.08869
O25 0.01315 -0.00507 -0.00662
O26 -0.00828 0.00374 -0.00153
O27 -0.01267 0.00687 0.01787
O28 0.00757 0.00160 0.00739
Sr1 0.00071 0.00612 0.01802
Sr2 -0.01700 0.08764 0.01119
Sr3 -0.01236 -0.01430 -0.00378
Mo1 0.01627 0.04454 -0.07003
Mo2 -0.00863 0.00932 0.07412
Mo3 0.00190 0.00763 0.02058
Mo4 0.02711 0.02834 0.00047
Mo5 0.13742 -0.87376 0.04207
Mo6 0.00157 0.01273 -0.00285
Mo7 -0.00528 -0.01521 -0.00189
Sn1 -0.00101 -0.00687 -0.01293
Sn2 0.01244 -0.00907 0.01023

Mo5 moved by 0.00265 -0.01476 0.00000
O1 0.23771 -0.16375 -0.04559
O2 -0.00004 0.00705 0.00413
O3 -0.00081 -0.00920 -0.00362
O4 -0.00006 0.01187 0.00014
O5 0.01283 -0.02550 0.00971
O6 0.00766 0.01048 0.01262
O7 0.00413 -0.00641 -0.00070
O8 0.00153 -0.01905 0.00559
O9 -0.00192 0.00432 0.00210
O10 0.01045 0.00132 -0.00325
O11 -0.01413 -0.00512 -0.01304
O12 0.01610 0.02643 -0.05289
O13 0.00149 -0.00110 0.00598
O14 -0.00038 -0.00078 0.00093
O15 -0.03464 -0.42436 0.18363
O16 -0.00307 -0.02216 0.03682
O17 -0.00599 0.03215 0.00967
O18 0.00056 0.00694 -0.00049
O19 0.00910 0.00095 -0.00396
O20 -0.00451 -0.00079 -0.00501
O21 0.00459 0.00077 0.00193
O22 -0.00012 0.00243 0.00680
O23 0.00057 -0.00095 0.00128
O24 -0.06810 -0.13405 -0.08668
O25 -0.00945 0.00378 0.00576
O26 0.01055 -0.00151 -0.00815
O27 0.01442 -0.00570 -0.02326
O28 -0.00775 -0.00316 -0.00983
Sr1 0.00001 -0.00725 -0.02004
Sr2 0.01878 -0.08797 -0.00774
Sr3 0.01293 0.01285 0.00732
Mo1 -0.01769 -0.04006 0.07373
Mo2 0.00453 -0.01574 -0.07402
Mo3 -0.00415 -0.00522 -0.01194
Mo4 -0.03213 -0.02055 0.00306
Mo5 -0.15565 0.84992 -0.02175
Mo6 0.00081 0.00017 0.00011
Mo7 0.00757 0.01797 0.00789
Sn1 -0.00061 0.00810 0.01665
Sn2 -0.01514 0.00294 -0.00387

Mo5 moved by -0.00002 -0.00522 0.01406
O1 -0.00091 -0.02434 0.04315
O2 0.00187 0.00220 0.00775
O3 -0.00522 0.00586 0.00215
O4 0.00579 -0.00262 0.00065
O5 0.01564 0.00199 0.08499
O6 -0.00341 -0.00273 -0.01474
O7 0.00244 0.00899 -0.01652
O8 0.00637 0.00743 -0.01331
O9 0.00769 0.00411 -0.01323
O10 0.00756 0.00383 -0.00411
O11 -0.01170 -0.00229 -0.01321
O12 0.00382 0.00834 0.00179
O13 0.00167 -0.00077 -0.01391
O14 0.00562 -0.00483 -0.00902
O15 -0.03433 -0.32293 0.19818
O16 -0.04512 0.00062 0.05696
O17 -0.00084 0.01004 0.00404
O18 -0.00726 -0.00246 0.00214
O19 0.00513 0.00218 -0.00102
O20 -0.00588 -0.00212 -0.01125
O21 -0.00625 -0.00179 -0.00891
O22 0.00128 -0.00806 -0.00990
O23 -0.00057 -0.00221 -0.00312
O24 0.05926 0.04269 0.13390
O25 0.01732 -0.00347 -0.00143
O26 0.00212 -0.00974 0.01977
O27 0.01288 -0.00010 -0.02760
O28 -0.00270 -0.00036 -0.01250
Sr1 0.00362 0.00572 0.02792
Sr2 0.00555 -0.02559 -0.01640
Sr3 0.01203 -0.00021 -0.01133
Mo1 -0.01511 -0.03645 0.05795
Mo2 -0.05526 0.00897 0.04154
Mo3 -0.00511 0.00642 0.03122
Mo4 -0.02302 0.00006 -0.01344
Mo5 0.01150 0.32737 -0.57763
Mo6 0.00272 0.00105 0.00007
Mo7 0.00285 0.00039 0.03677
Sn1 -0.00312 -0.00297 0.02893
Sn2 0.03109 0.00781 0.01270

Mo5 moved by 0.00002 0.00522 -0.01406
O1 -0.00556 0.02780 -0.04221
O2 -0.00131 -0.00384 -0.00863
O3 0.00678 -0.00945 -0.00041
O4 -0.00244 -0.00482 -0.00285
O5 -0.01209 0.00168 -0.07705
O6 0.00106 0.00258 0.00923
O7 0.00233 -0.00518 0.01200
O8 -0.00598 -0.00600 0.01210
O9 -0.00402 -0.00062 0.00603
O10 -0.00564 -0.00261 0.00701
O11 0.00995 0.00046 0.01043
O12 -0.00428 -0.01385 0.00468
O13 0.00017 -0.00023 0.01251
O14 -0.00363 0.00186 0.00848
O15 0.03785 0.34149 -0.20224
O16 0.04881 -0.00074 -0.05575
O17 0.00029 -0.00355 -0.00306
O18 0.00234 -0.00035 -0.00349
O19 -0.00754 -0.00256 -0.00125
O20 -0.00071 0.00273 0.00576
O21 0.00452 -0.00004 0.00306
O22 -0.00107 -0.00018 0.01382
O23 0.00035 0.00036 0.00343
O24 -0.06205 -0.04483 -0.13019
O25 -0.01325 0.00207 0.00056
O26 0.00016 0.01180 -0.02892
O27 -0.01114 0.00128 0.02223
O28 0.00250 -0.00122 0.00994
Sr1 -0.00299 -0.00697 -0.02963
Sr2 -0.00396 0.02614 0.01996
Sr3 -0.01171 -0.00145 0.01473
Mo1 0.01364 0.04075 -0.05471
Mo2 0.04965 -0.01464 -0.04044
Mo3 0.00289 -0.00420 -0.02205
Mo4 0.01786 0.00800 0.01700
Mo5 -0.00969 -0.34626 0.57474
Mo6 -0.00044 0.01177 -0.00312
Mo7 -0.00060 0.00233 -0.03053
Sn1 0.00158 0.00416 -0.02503
Sn2 -0.03264 -0.01368 -0.00616

Mo6 moved by 0.01500 -0.00001 0.00000
O1 -0.00374 0.00431 -0.00023
O2 0.22772 0.15084 0.20492
O3 0.05369 -0.02869 0.01167
O4 0.01729 -0.00366 -0.00755
O5 -0.00345 0.00019 0.00255
O6 -0.00344 -0.00459 -0.00431
O7 -0.00015 0.00235 -0.00528
O8 -0.01129 -0.01428 -0.00030
O9 0.00292 0.00208 -0.00555
O10 0.00189 -0.00106 -0.00456
O11 -0.07564 -0.00663 -0.01015
O12 -0.02072 -0.00291 -0.00106
O13 0.00293 -0.00030 0.00297
O14 0.00485 -0.00129 0.00264
O15 -0.00020 -0.00576 -0.00047
O16 0.00018 -0.00125 0.00340
O17 -0.01709 -0.00108 -0.00070
O18 -0.00301 0.00033 0.00326
O19 0.35289 -0.06931 -0.16477
O20 0.02900 -0.00537 -0.02527
O21 0.00027 0.00027 -0.00238
O22 0.03301 -0.00002 0.00319
O23 -0.00273 -0.00283 -0.00167
O24 -0.00267 -0.00078 0.00149
O25 0.00313 0.00149 0.00065
O26 0.00855 0.00315 -0.00330
O27 -0.02365 -0.00258 -0.00333
O28 -0.01225 -0.00088 0.00068
Sr1 0.00207 -0.00060 0.00083
Sr2 0.01511 0.00035 0.02170
Sr3 -0.00484 0.00246 -0.00042
Mo1 0.20172 0.03810 0.05603
Mo2 0.01018 0.01530 -0.00694
Mo3 -0.00432 0.00389 0.00178
Mo4 -0.02270 0.00130 -0.00930
Mo5 0.00843 0.00381 -0.00012
Mo6 -0.76217 -0.05612 -0.04754
Mo7 0.02958 0.00825 0.01995
Sn1 -0.02113 -0.00976 -0.03095
Sn2 -0.01025 -0.01868 -0.00158

Mo6 moved by -0.01500 0.00001 0.00000
O1 -0.00064 -0.00248 0.00154
O2 -0.23083 -0.16157 -0.21795
O3 -0.05084 0.02433 -0.01058
O4 -0.01398 -0.00349 0.00535
O5 0.00567 0.00152 0.00033
O6 0.00107 0.00447 -0.00113
O7 0.00496 0.00138 0.00082
O8 0.01147 0.01537 -0.00084
O9 0.00054 0.00134 -0.00133
O10 0.00010 0.00236 0.00782
O11 0.07269 0.00473 0.00757
O12 0.02084 -0.00139 0.00667
O13 -0.00124 -0.00071 -0.00409
O14 -0.00291 -0.00168 -0.00334
O15 0.00142 0.00159 0.00226
O16 0.00472 0.00032 -0.00238
O17 0.01685 0.00713 0.00158
O18 -0.00178 -0.00302 -0.00458
O19 -0.32443 0.06228 0.14729
O20 -0.03388 0.00619 0.02061
O21 -0.00186 -0.00208 -0.00328
O22 -0.03253 -0.00828 0.00018
O23 0.00262 0.00114 0.00211
O24 0.00403 0.00253 0.00602
O25 0.00119 -0.00277 -0.00157
O26 -0.00612 -0.00098 -0.00626
O27 0.02511 0.00351 -0.00217
O28 0.01238 -0.00073 -0.00345
Sr1 -0.00138 -0.00066 -0.00285
Sr2 -0.01344 -0.00022 -0.01822
Sr3 0.00497 -0.00396 0.00406
Mo1 -0.20452 -0.03282 -0.05452
Mo2 -0.01470 -0.02122 0.00761
Mo3 0.00238 -0.00153 0.00685
Mo4 0.01745 0.00645 0.01273
Mo5 -0.01151 -0.00053 -0.00513
Mo6 0.73638 0.08547 0.07252
Mo7 -0.02860 -0.00541 -0.01352
Sn1 0.02033 0.01129 0.03536
Sn2 0.00800 0.01215 0.00791

Mo6 moved by -0.00265 0.01476 0.00000
O1 0.00769 -0.00067 0.00705
O2 0.10407 0.13155 0.14301
O3 -0.02889 0.23468 -0.07612
O4 0.00613 -0.00447 -0.00572
O5 0.00911 -0.01608 -0.00192
O6 -0.01677 -0.01043 -0.01099
O7 -0.00015 0.00346 -0.00524
O8 -0.00439 0.00057 0.00173
O9 -0.01109 -0.01071 0.00257
O10 0.00022 -0.00179 -0.00709
O11 0.03545 0.02846 0.01319
O12 0.00396 0.00029 0.00532
O13 0.01007 -0.03574 -0.00873
O14 -0.00385 0.01257 0.00394
O15 -0.00072 -0.00873 0.00132
O16 -0.00370 -0.00401 -0.00240
O17 0.00185 0.00613 0.00529
O18 -0.00389 -0.00280 -0.00225
O19 -0.10915 0.06760 0.06869
O20 -0.00349 0.01884 -0.00977
O21 0.00519 -0.00127 0.00903
O22 -0.01558 -0.04008 0.03703
O23 -0.00251 -0.00465 -0.00304
O24 0.00111 0.00396 0.00630
O25 -0.00299 -0.01961 -0.00581
O26 0.00441 -0.01664 -0.00437
O27 0.00602 0.00705 0.00115
O28 -0.00989 -0.00082 -0.00154
Sr1 -0.00117 -0.00023 -0.00191
Sr2 0.00772 -0.00222 0.00834
Sr3 0.00718 -0.00108 -0.02125
Mo1 -0.05971 -0.02583 -0.03179
Mo2 0.01834 0.01933 0.01530
Mo3 0.03703 0.04481 -0.05962
Mo4 -0.00613 0.01763 0.02041
Mo5 -0.00921 0.00628 -0.00682
Mo6 0.06520 -0.54940 -0.17128
Mo7 0.03329 -0.00132 0.01351
Sn1 -0.02760 -0.00211 0.03785
Sn2 -0.04315 0.15745 0.03665

Mo6 moved by 0.00265 -0.01476 0.00000
O1 -0.01189 0.00260 -0.00567
O2 -0.10661 -0.13058 -0.14813
O3 0.02783 -0.21379 0.06823
O4 -0.00278 -0.00294 0.00340
O5 -0.00662 0.01796 0.00498
O6 0.01460 0.01038 0.00556
O7 0.00482 0.00023 0.00079
O8 0.00458 0.00118 -0.00284
O9 0.01469 0.01414 -0.00959
O10 0.00177 0.00305 0.01018
O11 -0.03641 -0.02983 -0.01581
O12 -0.00370 -0.00452 0.00026
O13 -0.00822 0.03478 0.00747
O14 0.00597 -0.01568 -0.00457
O15 0.00199 0.00460 0.00052
O16 0.00851 0.00310 0.00346
O17 -0.00226 -0.00001 -0.00440
O18 -0.00113 -0.00001 0.00086
O19 0.10900 -0.06576 -0.07253
O20 -0.00271 -0.01793 0.00335
O21 -0.00664 -0.00050 -0.01473
O22 0.01583 0.02812 -0.03126
O23 0.00230 0.00299 0.00344
O24 0.00029 -0.00211 0.00121
O25 0.00669 0.01826 0.00490
O26 -0.00210 0.01846 -0.00482
O27 -0.00445 -0.00597 -0.00609
O28 0.00969 -0.00071 -0.00107
Sr1 0.00193 -0.00093 -0.00011
Sr2 -0.00606 0.00247 -0.00447
Sr3 -0.00680 -0.00055 0.02461
Mo1 0.05744 0.03128 0.03311
Mo2 -0.02254 -0.02561 -0.01461
Mo3 -0.03968 -0.04270 0.06893
Mo4 0.00121 -0.00927 -0.01701
Mo5 0.00592 -0.00343 0.00145
Mo6 -0.05974 0.53567 0.18262
Mo7 -0.03104 0.00388 -0.00744
Sn1 0.02588 0.00315 -0.03393
Sn2 0.04042 -0.16347 -0.03025

Mo6 moved by -0.00002 -0.00522 0.01406
O1 -0.01218 0.00631 -0.00464
O2 0.12979 0.10918 0.19088
O3 0.01049 -0.10951 0.08871
O4 0.00582 -0.01479 -0.00867
O5 -0.00659 0.00901 0.01002
O6 0.01319 0.00910 0.00898
O7 -0.00047 0.00428 -0.01284
O8 -0.00026 -0.00164 0.00974
O9 0.01159 0.01134 -0.01422
O10 -0.00489 -0.00799 -0.02616
O11 0.02066 0.00266 0.04100
O12 0.00021 -0.00578 0.01297
O13 0.00103 0.00573 0.00980
O14 0.00731 0.00512 -0.00621
O15 -0.00022 -0.00374 -0.00174
O16 0.00587 0.00356 0.00942
O17 -0.00357 0.00729 0.00804
O18 -0.00082 -0.00243 -0.00402
O19 -0.09446 0.01565 0.08479
O20 -0.00651 0.01385 0.09821
O21 -0.00486 0.00086 -0.01406
O22 0.00294 0.00002 0.03672
O23 -0.00531 -0.00697 -0.00585
O24 -0.00189 -0.00114 -0.00311
O25 0.00493 0.01043 0.00766
O26 0.00218 0.00511 -0.00746
O27 -0.01110 0.00158 0.02280
O28 -0.01174 0.00041 0.00075
Sr1 0.00296 -0.00043 0.00164
Sr2 0.01188 0.00080 0.02315
Sr3 -0.00816 -0.01173 0.03125
Mo1 -0.03149 -0.00235 -0.05723
Mo2 -0.01318 -0.01004 -0.02775
Mo3 -0.02582 -0.03891 0.04822
Mo4 -0.01246 0.02756 0.03698
Mo5 0.01183 0.00031 0.00065
Mo6 -0.02728 0.02093 -0.59670
Mo7 0.06106 0.00626 0.01828
Sn1 -0.04481 0.02495 0.03709
Sn2 0.02431 -0.08486 -0.04709

Mo6 moved by 0.00002 0.00522 -0.01406
O1 0.00789 -0.00443 0.00584
O2 -0.13563 -0.11669 -0.19638
O3 -0.01045 0.11718 -0.08954
O4 -0.00276 0.00800 0.00671
O5 0.00879 -0.00711 -0.00706
O6 -0.01521 -0.00904 -0.01414
O7 0.00496 -0.00064 0.00829
O8 0.00046 0.00322 -0.01064
O9 -0.00787 -0.00773 0.00714
O10 0.00687 0.00919 0.02901
O11 -0.02144 -0.00426 -0.04317
O12 -0.00005 0.00147 -0.00740
O13 0.00077 -0.00659 -0.01072
O14 -0.00504 -0.00803 0.00553
O15 0.00149 -0.00039 0.00347
O16 -0.00103 -0.00449 -0.00845
O17 0.00312 -0.00103 -0.00706
O18 -0.00423 -0.00038 0.00257
O19 0.09405 -0.01686 -0.08618
O20 0.00130 -0.01010 -0.09762
O21 0.00335 -0.00261 0.00829
O22 -0.00265 -0.01046 -0.03109
O23 0.00503 0.00524 0.00621
O24 0.00318 0.00290 0.01049
O25 -0.00084 -0.01161 -0.00846
O26 0.00023 -0.00286 -0.00242
O27 0.01249 -0.00045 -0.02735
O28 0.01133 -0.00192 -0.00329
Sr1 -0.00217 -0.00075 -0.00373
Sr2 -0.01030 -0.00067 -0.01911
Sr3 0.00850 0.01035 -0.02766
Mo1 0.02910 0.00758 0.05821
Mo2 0.00869 0.00374 0.02819
Mo3 0.02294 0.04029 -0.03880
Mo4 0.00774 -0.02002 -0.03281
Mo5 -0.01495 0.00276 -0.00563
Mo6 0.03441 -0.01404 0.59104
Mo7 -0.05758 -0.00335 -0.01210
Sn1 0.04198 -0.02305 -0.03293
Sn2 -0.02646 0.07763 0.05277

Mo7 moved by 0.01500 -0.00001 0.00000
O1 -0.00738 0.00209 0.00055
O2 -0.01738 -0.00981 -0.00890
O3 -0.00429 0.00906 -0.00939
O4 0.00015 -0.00254 -0.00236
O5 -0.00396 -0.00103 0.00094
O6 -0.00317 -0.00127 -0.00674
O7 0.08513 0.06710 -0.12019
O8 0.01585 -0.02218 0.01462
O9 -0.00039 -0.00972 -0.00010
O10 -0.01382 0.00100 0.00230
O11 -0.02573 0.00260 0.00791
O12 0.00015 -0.00899 0.01333
O13 -0.01868 -0.00501 0.00821
O14 -0.01882 0.00829 0.00330
O15 -0.00061 0.00292 -0.00707
O16 0.00314 0.00039 0.00751
O17 -0.00158 0.00834 0.00574
O18 -0.00240 -0.00119 0.00361
O19 0.01790 -0.00285 -0.00197
O20 -0.03608 -0.01488 -0.04638
O21 -0.01265 -0.00382 -0.00828
O22 -0.00173 -0.02082 0.00448
O23 0.11146 -0.16869 -0.05256
O24 0.00678 0.00230 0.00992
O25 0.01382 -0.00060 -0.00346
O26 0.00052 -0.00141 -0.00232
O27 0.01287 -0.00497 0.01606
O28 0.30386 0.04962 0.07457
Sr1 -0.01068 -0.03043 0.00570
Sr2 0.00083 0.00363 0.00760
Sr3 0.00044 0.00259 -0.00378
Mo1 0.00668 0.00355 -0.06044
Mo2 -0.01255 0.01702 -0.00647
Mo3 0.02521 0.01407 -0.00195
Mo4 0.00544 0.00508 -0.00735
Mo5 0.00039 -0.00476 -0.00309
Mo6 0.02999 0.04412 0.07551
Mo7 -0.61623 0.08729 0.11662
Sn1 0.16409 -0.01033 -0.02490
Sn2 0.00346 -0.00579 -0.00079

Mo7 moved by -0.01500 0.00001 0.00000
O1 0.00317 -0.00024 0.00078
O2 0.01799 0.00821 0.00794
O3 0.00599 -0.01267 0.01118
O4 0.00311 -0.00483 0.00014
O5 0.00637 0.00284 0.00207
O6 0.00092 0.00111 0.00129
O7 -0.07703 -0.06347 0.11663
O8 -0.01536 0.02319 -0.01492
O9 0.00406 0.01308 -0.00689
O10 0.01577 0.00014 0.00029
O11 0.02432 -0.00435 -0.01043
O12 -0.00011 0.00473 -0.00785
O13 0.02058 0.00387 -0.00937
O14 0.02091 -0.01114 -0.00384
O15 0.00192 -0.00689 0.00871
O16 0.00171 -0.00134 -0.00644
O17 0.00104 -0.00205 -0.00482
O18 -0.00280 -0.00158 -0.00494
O19 -0.02036 0.00242 -0.00030
O20 0.02632 0.01485 0.03957
O21 0.01097 0.00195 0.00253
O22 0.00198 0.01273 -0.00038
O23 -0.10896 0.17205 0.05468
O24 -0.00522 -0.00049 -0.00217
O25 -0.00993 -0.00078 0.00254
O26 0.00178 0.00351 -0.00716
O27 -0.01077 0.00671 -0.02068
O28 -0.27438 -0.04556 -0.06853
Sr1 0.01133 0.02920 -0.00768
Sr2 0.00066 -0.00342 -0.00387
Sr3 0.00002 -0.00405 0.00718
Mo1 -0.00828 0.00150 0.06247
Mo2 0.00823 -0.02294 0.00722
Mo3 -0.02745 -0.01181 0.01082
Mo4 -0.01007 0.00305 0.01120
Mo5 -0.00377 0.00754 -0.00223
Mo6 -0.02820 -0.03170 -0.07928
Mo7 0.58480 -0.09449 -0.12081
Sn1 -0.16531 0.01144 0.02838
Sn2 -0.00596 -0.00031 0.00695

Mo7 moved by -0.00265 0.01476 0.00000
O1 -0.00214 0.00259 -0.00012
O2 0.00320 0.00036 -0.00098
O3 0.00295 0.00491 0.00095
O4 0.00345 -0.00806 -0.00285
O5 -0.00305 0.00262 0.00802
O6 -0.00522 -0.01025 0.00021
O7 0.05413 0.19859 -0.20830
O8 -0.01568 -0.00504 0.03564
O9 -0.00901 -0.00261 0.00003
O10 0.00028 0.01003 -0.00294
O11 0.02288 0.00861 0.00354
O12 0.00047 0.02010 -0.01861
O13 0.00629 -0.00043 0.00173
O14 0.00538 -0.00691 0.00049
O15 0.00215 0.00196 0.00127
O16 0.00141 0.00206 0.01562
O17 0.00403 -0.01391 -0.00638
O18 0.00283 0.00520 -0.01040
O19 -0.01678 0.00400 -0.00759
O20 0.00743 0.03799 0.01508
O21 -0.00487 -0.01089 -0.00581
O22 -0.00261 -0.00884 0.00423
O23 -0.20640 0.48153 0.10570
O24 0.00502 -0.00145 0.00609
O25 0.00469 -0.00856 0.00840
O26 0.00172 0.00352 -0.00615
O27 0.02383 0.05321 -0.04082
O28 -0.02656 0.04684 -0.00761
Sr1 -0.01048 0.09231 -0.00688
Sr2 0.00370 0.00300 0.01495
Sr3 0.00543 0.00666 -0.00865
Mo1 -0.04381 -0.04723 0.10776
Mo2 0.00662 0.04716 -0.04559
Mo3 0.01068 0.02381 0.00295
Mo4 -0.01213 -0.00267 0.01393
Mo5 -0.00234 -0.01397 -0.00972
Mo6 0.00265 -0.00159 -0.01056
Mo7 0.20771 -0.89421 0.06630
Sn1 -0.02116 -0.01826 -0.01024
Sn2 -0.00668 -0.00216 -0.00270

Mo7 moved by 0.00265 -0.01476 0.00000
O1 -0.00217 -0.00072 0.00144
O2 -0.00270 -0.00206 -0.00004
O3 -0.00130 -0.00847 0.00064
O4 -0.00021 0.00079 0.00061
O5 0.00532 -0.00086 -0.00506
O6 0.00282 0.01010 -0.00545
O7 -0.05364 -0.19808 0.21427
O8 0.01561 0.00664 -0.03615
O9 0.01231 0.00616 -0.00696
O10 0.00185 -0.00863 0.00618
O11 -0.02465 -0.01064 -0.00634
O12 -0.00046 -0.02434 0.02401
O13 -0.00430 -0.00028 -0.00305
O14 -0.00317 0.00350 -0.00112
O15 -0.00089 -0.00620 0.00062
O16 0.00343 -0.00302 -0.01453
O17 -0.00459 0.02015 0.00733
O18 -0.00762 -0.00783 0.00886
O19 0.01448 -0.00446 0.00542
O20 -0.01380 -0.03676 -0.02014
O21 0.00360 0.00911 0.00018
O22 0.00285 0.00061 -0.00018
O23 0.18750 -0.44424 -0.09493
O24 -0.00377 0.00320 0.00118
O25 -0.00076 0.00718 -0.00914
O26 0.00059 -0.00149 -0.00325
O27 -0.02053 -0.05737 0.03212
O28 0.02537 -0.04797 0.00508
Sr1 0.01148 -0.09378 0.00504
Sr2 -0.00203 -0.00290 -0.01121
Sr3 -0.00522 -0.00817 0.01222
Mo1 0.04298 0.05264 -0.10617
Mo2 -0.01072 -0.05303 0.04569
Mo3 -0.01309 -0.02147 0.00571
Mo4 0.00700 0.01046 -0.01043
Mo5 -0.00070 0.01720 0.00455
Mo6 -0.00050 0.01459 0.00773
Mo7 -0.18313 0.86494 -0.07794
Sn1 0.01867 0.01954 0.01422
Sn2 0.00410 -0.00405 0.00901

Mo7 moved by -0.00002 -0.00522 0.01406
O1 -0.00050 0.00101 -0.00229
O2 -0.00242 -0.00364 -0.00555
O3 -0.00123 -0.00168 -0.00421
O4 0.00392 -0.00529 -0.00289
O5 0.01101 0.00075 -0.01145
O6 0.00778 0.01159 0.00998
O7 -0.13549 -0.29921 0.46061
O8 0.00890 0.04535 -0.02198
O9 0.00341 -0.00045 -0.00059
O10 0.00695 -0.00792 0.00098
O11 0.00317 0.00065 0.00379
O12 0.00428 -0.00241 -0.00489
O13 -0.00384 0.00043 0.00842
O14 -0.00071 -0.00235 0.00464
O15 -0.00147 0.00307 -0.00537
O16 0.00357 -0.00406 -0.02798
O17 -0.00072 0.00674 -0.00362
O18 0.00287 -0.00782 -0.00243
O19 -0.00438 -0.00319 -0.00446
O20 0.00573 -0.00694 0.03263
O21 0.01445 0.00986 0.00742
O22 -0.00175 -0.00846 0.00760
O23 0.02171 -0.08587 0.04295
O24 -0.01003 0.00196 -0.01038
O25 -0.01388 0.00623 -0.00208
O26 0.00290 0.00624 -0.01828
O27 -0.01641 0.03246 0.07453
O28 0.02302 -0.01775 0.05343
Sr1 0.01369 -0.04045 -0.01925
Sr2 0.00289 0.00548 0.01157
Sr3 -0.00803 -0.01437 0.02691
Mo1 -0.02211 0.02624 0.02522
Mo2 -0.00655 -0.08234 0.04817
Mo3 -0.01985 -0.00529 -0.02015
Mo4 -0.01564 0.01307 0.02466
Mo5 0.00001 0.00292 0.03204
Mo6 0.01428 0.01955 0.01685
Mo7 0.08872 0.41115 -0.70833
Sn1 0.01647 0.00176 -0.02620
Sn2 0.00526 -0.00704 0.01000

Mo7 moved by 0.00002 0.00522 -0.01406
O1 -0.00381 0.00090 0.00362
O2 0.00299 0.00197 0.00454
O3 0.00292 -0.00186 0.00582
O4 -0.00065 -0.00203 0.00069
O5 -0.00884 0.00097 0.01441
O6 -0.01021 -0.01198 -0.01565
O7 0.12698 0.27597 -0.43152
O8 -0.00804 -0.04368 0.01870
O9 0.00016 0.00400 -0.00638
O10 -0.00461 0.00909 0.00244
O11 -0.00494 -0.00259 -0.00674
O12 -0.00425 -0.00182 0.01022
O13 0.00576 -0.00122 -0.00985
O14 0.00298 -0.00101 -0.00525
O15 0.00262 -0.00717 0.00717
O16 0.00120 0.00307 0.02896
O17 0.00022 -0.00055 0.00448
O18 -0.00752 0.00489 0.00099
O19 0.00191 0.00282 0.00215
O20 -0.01296 0.00731 -0.03822
O21 -0.01585 -0.01141 -0.01297
O22 0.00199 0.00026 -0.00369
O23 -0.02228 0.08254 -0.04068
O24 0.01128 0.00003 0.01781
O25 0.01805 -0.00775 0.00108
O26 -0.00059 -0.00423 0.00884
O27 0.01865 -0.03322 -0.07993
O28 -0.02305 0.01571 -0.05586
Sr1 -0.01290 0.03877 0.01704
Sr2 -0.00126 -0.00526 -0.00793
Sr3 0.00813 0.01256 -0.02322
Mo1 0.02092 -0.02157 -0.02233
Mo2 0.00236 0.07803 -0.04787
Mo3 0.01742 0.00756 0.02902
Mo4 0.01039 -0.00503 -0.02130
Mo5 -0.00295 -0.00005 -0.03709
Mo6 -0.01228 -0.00694 -0.01969
Mo7 -0.07313 -0.37744 0.68146
Sn1 -0.01898 -0.00051 0.03021
Sn2 -0.00782 0.00091 -0.00349

Sn1 moved by 0.01500 -0.00001 0.00000
O1 0.00215 0.00013 0.00087
O2 0.01300 0.00583 0.00467
O3 0.00430 -0.00720 0.00765
O4 0.00583 -0.01050 -0.00095
O5 0.00555 0.00263 0.00197
O6 0.00057 -0.00056 -0.00365
O7 -0.01486 -0.01059 0.00913
O8 -0.00669 0.00678 -0.00756
O9 0.00505 0.00789 -0.00568
O10 0.01960 -0.00346 0.03062
O11 0.01176 0.00382 0.01669
O12 -0.00116 0.00116 -0.00421
O13 0.01501 -0.00229 -0.00584
O14 0.01479 0.00661 -0.00345
O15 0.00280 -0.00179 0.00376
O16 0.00207 -0.00085 -0.00195
O17 -0.00043 -0.00243 -0.00350
O18 -0.01568 -0.00357 0.00060
O19 -0.01149 0.00078 -0.00113
O20 0.08794 -0.01748 -0.03090
O21 0.00151 -0.00164 -0.00193
O22 0.00197 0.00592 -0.00043
O23 -0.02265 0.01748 0.00009
O24 0.00114 0.00040 0.00579
O25 -0.00452 -0.00044 -0.00137
O26 0.00195 0.00709 -0.01227
O27 -0.00784 -0.00405 -0.01273
O28 0.07682 -0.02268 -0.05541
Sr1 0.00373 0.00433 -0.00202
Sr2 -0.00086 -0.00054 -0.00175
Sr3 0.00447 0.00008 -0.00049
Mo1 0.02714 0.01340 0.03538
Mo2 0.00302 -0.00822 0.00677
Mo3 -0.01677 -0.00791 0.01512
Mo4 0.01065 0.01515 0.02705
Mo5 -0.00686 0.00037 -0.00549
Mo6 -0.01974 -0.02457 -0.05949
Mo7 0.16565 0.01048 0.02551
Sn1 -0.35390 0.02098 0.02446
Sn2 -0.00502 -0.00053 0.00609

Sn1 moved by -0.01500 0.00001 0.00000
O1 -0.00647 0.00174 0.00047
O2 -0.01236 -0.00747 -0.00562
O3 -0.00259 0.00349 -0.00594
O4 -0.00262 0.00325 -0.00127
O5 -0.00326 -0.00087 0.00091
O6 -0.00299 0.00035 -0.00183
O7 0.01952 0.01429 -0.01362
O8 0.00701 -0.00538 0.00664
O9 -0.00170 -0.00460 -0.00119
O10 -0.01774 0.00485 -0.02606
O11 -0.01332 -0.00591 -0.01972
O12 0.00118 -0.00551 0.00974
O13 -0.01325 0.00027 0.00497
O14 -0.01237 -0.00895 0.00259
O15 -0.00156 -0.00229 -0.00204
O16 0.00277 -0.00009 0.00296
O17 -0.00015 0.00877 0.00444
O18 0.01088 0.00084 -0.00201
O19 0.00894 -0.00120 -0.00110
O20 -0.08488 0.01538 0.02078
O21 -0.00294 -0.00010 -0.00367
O22 -0.00174 -0.01398 0.00443
O23 0.02215 -0.01913 0.00026
O24 0.00022 0.00141 0.00169
O25 0.00854 -0.00094 0.00044
O26 0.00036 -0.00508 0.00287
O27 0.00959 0.00523 0.00785
O28 -0.09127 0.02287 0.05765
Sr1 -0.00301 -0.00554 -0.00005
Sr2 0.00247 0.00074 0.00549
Sr3 -0.00423 -0.00169 0.00405
Mo1 -0.02813 -0.00808 -0.03349
Mo2 -0.00730 0.00222 -0.00607
Mo3 0.01443 0.01038 -0.00638
Mo4 -0.01574 -0.00730 -0.02366
Mo5 0.00375 0.00268 0.00038
Mo6 0.02174 0.03722 0.05609
Mo7 -0.16373 -0.00820 -0.01965
Sn1 0.35740 -0.01802 -0.02169
Sn2 0.00241 -0.00566 0.00035

Sn1 moved by -0.00265 0.01476 0.00000
O1 -0.00380 0.00229 0.00224
O2 -0.00143 -0.00267 -0.00310
O3 -0.00282 0.01090 0.00059
O4 0.00300 -0.00592 -0.00206
O5 0.00611 0.00066 0.00909
O6 0.00093 -0.00821 -0.00651
O7 0.00889 0.00891 -0.00615
O8 0.00229 0.00375 0.00108
O9 -0.00360 -0.02243 0.00488
O10 -0.00548 0.00621 -0.01257
O11 -0.00224 0.01738 0.02569
O12 -0.00151 0.00083 -0.00224
O13 0.01114 0.09084 -0.04188
O14 0.03875 0.03766 -0.03128
O15 0.00064 -0.00023 0.00097
O16 0.00355 0.00028 0.00266
O17 0.00019 -0.00102 -0.00052
O18 -0.00333 -0.00198 -0.00147
O19 -0.00234 0.00019 -0.00256
O20 -0.03961 0.02162 0.01287
O21 0.01298 -0.01031 -0.00108
O22 0.00544 -0.02390 -0.00275
O23 -0.00247 0.00026 0.00044
O24 0.00093 0.00249 0.00521
O25 -0.00572 -0.00298 0.00259
O26 0.00133 0.00038 -0.00616
O27 -0.00420 0.00494 0.00368
O28 -0.01956 0.01189 0.01421
Sr1 0.00640 0.00578 -0.00027
Sr2 -0.00007 0.00242 0.00395
Sr3 -0.00127 -0.00157 -0.00082
Mo1 0.01804 0.00420 0.01040
Mo2 -0.00289 0.00032 -0.00286
Mo3 -0.06246 0.16392 0.02467
Mo4 -0.00102 0.01016 0.01333
Mo5 -0.00036 -0.00567 -0.00857
Mo6 -0.00553 0.00752 0.03219
Mo7 -0.03849 -0.02117 -0.00746
Sn1 0.08072 -0.32168 -0.00043
Sn2 0.00887 0.01396 -0.03004

Sn1 moved by 0.00265 -0.01476 0.00000
O1 -0.00046 -0.00043 -0.00095
O2 0.00198 0.00097 0.00211
O3 0.00444 -0.01444 0.00107
O4 0.00019 -0.00127 -0.00020
O5 -0.00374 0.00110 -0.00608
O6 -0.00317 0.00816 0.00125
O7 -0.00426 -0.00532 0.00172
O8 -0.00202 -0.00211 -0.00222
O9 0.00714 0.02563 -0.01177
O10 0.00705 -0.00485 0.01480
O11 0.00029 -0.01896 -0.02870
O12 0.00153 -0.00514 0.00775
O13 -0.00863 -0.08045 0.03578
O14 -0.03774 -0.05151 0.03326
O15 0.00059 -0.00395 0.00085
O16 0.00131 -0.00121 -0.00162
O17 -0.00076 0.00734 0.00147
O18 -0.00149 -0.00074 0.00009
O19 -0.00025 -0.00063 0.00031
O20 0.03405 -0.02068 -0.01890
O21 -0.01452 0.00853 -0.00454
O22 -0.00531 0.01584 0.00684
O23 0.00215 -0.00180 -0.00010
O24 0.00046 -0.00069 0.00226
O25 0.00962 0.00161 -0.00348
O26 0.00097 0.00161 -0.00320
O27 0.00591 -0.00389 -0.00883
O28 0.01915 -0.01402 -0.01688
Sr1 -0.00575 -0.00698 -0.00182
Sr2 0.00163 -0.00228 -0.00015
Sr3 0.00156 0.00001 0.00443
Mo1 -0.01916 0.00119 -0.00814
Mo2 -0.00151 -0.00665 0.00348
Mo3 0.06062 -0.16220 -0.01641
Mo4 -0.00402 -0.00241 -0.01007
Mo5 -0.00284 0.00878 0.00339
Mo6 0.00786 0.00557 -0.03525
Mo7 0.04114 0.02378 0.01363
Sn1 -0.08276 0.32238 0.00893
Sn2 -0.01124 -0.01989 0.03590

Sn1 moved by -0.00002 -0.00522 0.01406
O1 0.00117 0.00208 -0.00396
O2 -0.00090 -0.00628 -0.01011
O3 0.00559 -0.00084 -0.00911
O4 0.01070 -0.02078 -0.00531
O5 -0.00008 0.00188 -0.00980
O6 -0.00254 0.00357 0.00273
O7 -0.00148 0.00023 0.00494
O8 -0.00371 0.00631 0.00119
O9 0.00169 0.00537 0.00016
O10 0.03373 -0.01221 0.07477
O11 -0.01012 0.00773 0.05129
O12 -0.00015 0.00477 -0.01323
O13 -0.01098 -0.05534 0.05129
O14 -0.02213 -0.02510 0.02862
O15 0.00571 0.00852 -0.00779
O16 0.00200 -0.00207 -0.00987
O17 -0.00039 -0.00935 -0.00649
O18 -0.02345 -0.00733 -0.00238
O19 -0.00245 -0.00332 -0.00623
O20 -0.02300 0.00473 0.02608
O21 -0.00561 0.00393 0.00228
O22 -0.00290 -0.00397 0.00748
O23 0.00220 -0.00138 0.00497
O24 0.00005 0.00048 0.00087
O25 0.00521 0.00058 -0.00283
O26 0.00451 0.01792 -0.03073
O27 -0.00691 0.00257 0.01491
O28 -0.02215 0.00425 0.02357
Sr1 -0.00270 -0.00141 -0.00871
Sr2 -0.00101 0.00372 0.01316
Sr3 0.00531 -0.00275 0.00969
Mo1 0.05571 0.02350 0.03092
Mo2 0.00012 -0.00230 0.00785
Mo3 0.04030 -0.08009 -0.03410
Mo4 0.02045 0.03329 0.07408
Mo5 -0.00829 -0.01120 0.02108
Mo6 -0.02598 0.03639 0.03588
Mo7 -0.02007 -0.00745 -0.02888
Sn1 0.01260 0.11171 -0.33996
Sn2 -0.01008 -0.03036 0.04169

Sn1 moved by 0.00002 0.00522 -0.01406
O1 -0.00544 -0.00019 0.00527
O2 0.00144 0.00459 0.00908
O3 -0.00408 -0.00261 0.01079
O4 -0.00749 0.01347 0.00304
O5 0.00247 -0.00016 0.01271
O6 0.00016 -0.00375 -0.00823
O7 0.00609 0.00341 -0.00929
O8 0.00403 -0.00476 -0.00234
O9 0.00176 -0.00196 -0.00702
O10 -0.02746 0.01463 -0.06296
O11 0.00649 -0.01223 -0.05871
O12 0.00020 -0.00904 0.01868
O13 0.01302 0.06040 -0.05399
O14 0.02403 0.01903 -0.02922
O15 -0.00435 -0.01251 0.00943
O16 0.00287 0.00112 0.01078
O17 -0.00018 0.01569 0.00742
O18 0.01851 0.00456 0.00099
O19 -0.00019 0.00290 0.00393
O20 0.01672 -0.00444 -0.03144
O21 0.00416 -0.00569 -0.00783
O22 0.00312 -0.00415 -0.00362
O23 -0.00250 -0.00023 -0.00459
O24 0.00137 0.00137 0.00669
O25 -0.00126 -0.00196 0.00188
O26 -0.00221 -0.01585 0.02124
O27 0.00869 -0.00149 -0.02022
O28 0.02196 -0.00566 -0.02680
Sr1 0.00341 0.00021 0.00660
Sr2 0.00258 -0.00352 -0.00946
Sr3 -0.00498 0.00114 -0.00616
Mo1 -0.05717 -0.01833 -0.02867
Mo2 -0.00449 -0.00385 -0.00692
Mo3 -0.04252 0.08225 0.04275
Mo4 -0.02513 -0.02518 -0.06994
Mo5 0.00496 0.01405 -0.02613
Mo6 0.02878 -0.02407 -0.03880
Mo7 0.02267 0.01012 0.03500
Sn1 -0.01771 -0.11203 0.34159
Sn2 0.00768 0.02472 -0.03552

Sn2 moved by 0.01500 -0.00001 0.00000
O1 0.00176 -0.00234 -0.00332
O2 0.00603 0.00961 0.00348
O3 0.02159 -0.01238 -0.01531
O4 0.00519 -0.00719 -0.00056
O5 0.09862 0.01817 0.04666
O6 -0.02336 -0.00789 -0.01334
O7 0.00214 0.00332 -0.00339
O8 -0.01005 0.01128 -0.00270
O9 -0.00108 0.00080 -0.00211
O10 0.00510 0.00286 0.01117
O11 -0.00244 -0.00423 -0.00402
O12 -0.00383 -0.00851 0.00753
O13 0.01589 0.00614 -0.01659
O14 -0.00076 0.00261 -0.00044
O15 -0.00004 0.00342 -0.00474
O16 -0.01782 0.00164 0.01128
O17 -0.00502 -0.00222 0.00102
O18 -0.00789 -0.00257 -0.00034
O19 -0.00261 -0.00082 -0.00223
O20 -0.00105 0.00360 -0.00700
O21 0.00201 0.00084 0.00061
O22 0.01572 -0.01338 -0.00911
O23 -0.00143 0.00242 -0.00120
O24 -0.00917 -0.00676 -0.00110
O25 0.04469 0.03644 0.04793
O26 0.01678 -0.00074 -0.01183
O27 -0.00073 -0.00020 -0.00235
O28 -0.00594 -0.00161 -0.00193
Sr1 0.00165 0.00266 0.00807
Sr2 0.00149 0.00038 0.00077
Sr3 0.00104 -0.00425 -0.00649
Mo1 0.01083 0.01067 -0.00183
Mo2 0.17004 -0.02783 -0.03226
Mo3 0.01006 -0.01328 -0.01969
Mo4 -0.00453 0.01312 -0.01510
Mo5 0.03017 0.02118 0.03860
Mo6 -0.00802 -0.03773 0.00920
Mo7 0.00590 -0.00336 0.00839
Sn1 -0.00449 0.01019 -0.00405
Sn2 -0.35644 -0.00406 -0.01172

Sn2 moved by -0.01500 0.00001 0.00000
O1 -0.00612 0.00421 0.00468
O2 -0.00559 -0.01137 -0.00452
O3 -0.02010 0.00800 0.01676
O4 -0.00199 -0.00006 -0.00166
O5 -0.10883 -0.01874 -0.04958
O6 0.02126 0.00773 0.00784
O7 0.00257 0.00042 -0.00115
O8 0.01028 -0.00975 0.00160
O9 0.00449 0.00263 -0.00479
O10 -0.00312 -0.00162 -0.00809
O11 0.00065 0.00233 0.00130
O12 0.00391 0.00427 -0.00197
O13 -0.01376 -0.00710 0.01540
O14 0.00284 -0.00570 -0.00015
O15 0.00129 -0.00753 0.00661
O16 0.02237 -0.00256 -0.01028
O17 0.00441 0.00844 -0.00006
O18 0.00307 -0.00016 -0.00104
O19 0.00025 0.00039 -0.00003
O20 -0.00545 -0.00294 0.00157
O21 -0.00354 -0.00261 -0.00623
O22 -0.01519 0.00491 0.01308
O23 0.00118 -0.00410 0.00152
O24 0.01058 0.00861 0.00862
O25 -0.03022 -0.03570 -0.04507
O26 -0.01471 0.00289 0.00217
O27 0.00245 0.00129 -0.00286
O28 0.00555 0.00005 -0.00069
Sr1 -0.00091 -0.00379 -0.01005
Sr2 0.00013 -0.00019 0.00291
Sr3 -0.00084 0.00263 0.00999
Mo1 -0.01218 -0.00531 0.00408
Mo2 -0.17365 0.02136 0.03262
Mo3 -0.01191 0.01563 0.02840
Mo4 -0.00044 -0.00532 0.01873
Mo5 -0.03354 -0.01830 -0.04412
Mo6 0.01027 0.05058 -0.01220
Mo7 -0.00351 0.00591 -0.00214
Sn1 0.00294 -0.00888 0.00778
Sn2 0.35513 -0.00053 0.02099

Sn2 moved by -0.00265 0.01476 0.00000
O1 -0.00585 0.00284 -0.00250
O2 -0.00955 -0.02431 -0.00924
O3 -0.01861 0.01318 0.03911
O4 0.00661 -0.01102 -0.00393
O5 -0.00247 0.01251 0.00406
O6 0.00669 0.00522 0.00103
O7 0.00196 0.00074 -0.00024
O8 0.00118 0.00419 -0.00047
O9 0.00871 0.00939 -0.00699
O10 0.00377 0.00220 0.01075
O11 -0.00837 -0.01019 0.00023
O12 0.00014 -0.00139 0.00150
O13 0.00028 0.03346 -0.01627
O14 0.00304 -0.00325 -0.00380
O15 0.00249 0.00074 0.00062
O16 0.00412 0.00011 0.00124
O17 0.00033 0.00001 -0.00113
O18 -0.00787 -0.00346 -0.00014
O19 0.01281 -0.01550 -0.00173
O20 -0.00093 -0.00955 0.00628
O21 -0.00247 0.00158 -0.00704
O22 -0.01314 0.07466 0.03861
O23 0.00076 0.00026 0.00164
O24 0.00030 0.00039 0.00266
O25 -0.00038 0.00693 -0.00200
O26 0.00251 0.00674 -0.00407
O27 -0.00135 -0.00128 0.00093
O28 -0.00008 -0.00104 0.00015
Sr1 0.00163 -0.00054 -0.00074
Sr2 0.00122 0.00169 0.00553
Sr3 -0.00202 -0.00154 0.01149
Mo1 0.00574 0.01116 0.00073
Mo2 -0.01548 -0.01448 -0.00677
Mo3 -0.02186 -0.03670 0.04990
Mo4 -0.00381 0.02519 -0.01995
Mo5 0.00338 -0.00592 -0.00001
Mo6 -0.01227 0.17178 -0.02987
Mo7 -0.00226 0.00264 -0.00182
Sn1 0.00231 0.01631 -0.01938
Sn2 0.05879 -0.26371 -0.03840

Sn2 moved by 0.00265 -0.01476 0.00000
O1 0.00168 -0.00107 0.00386
O2 0.01006 0.02237 0.00823
O3 0.02394 -0.02609 -0.04065
O4 -0.00344 0.00382 0.00176
O5 0.00607 -0.01059 -0.00066
O6 -0.00889 -0.00522 -0.00638
O7 0.00272 0.00298 -0.00430
O8 -0.00095 -0.00288 -0.00058
O9 -0.00518 -0.00585 0.00007
O10 -0.00179 -0.00097 -0.00772
O11 0.00691 0.00843 -0.00295
O12 -0.00009 -0.00302 0.00410
O13 0.00153 -0.03408 0.01512
O14 -0.00092 0.00018 0.00320
O15 -0.00125 -0.00484 0.00114
O16 0.00066 -0.00111 -0.00036
O17 -0.00091 0.00648 0.00209
O18 0.00304 0.00074 -0.00124
O19 -0.01529 0.01498 -0.00054
O20 -0.00566 0.01032 -0.01191
O21 0.00094 -0.00333 0.00135
O22 0.01125 -0.07434 -0.02937
O23 -0.00100 -0.00204 -0.00129
O24 0.00102 0.00137 0.00483
O25 0.00347 -0.00848 0.00069
O26 -0.00012 -0.00468 -0.00569
O27 0.00303 0.00237 -0.00614
O28 -0.00028 -0.00052 -0.00276
Sr1 -0.00088 -0.00067 -0.00136
Sr2 0.00034 -0.00153 -0.00189
Sr3 0.00233 0.00001 -0.00803
Mo1 -0.00715 -0.00583 0.00139
Mo2 0.01103 0.00838 0.00758
Mo3 0.01943 0.03859 -0.04094
Mo4 -0.00110 -0.01750 0.02349
Mo5 -0.00651 0.00926 -0.00493
Mo6 0.01470 -0.15928 0.02737
Mo7 0.00480 0.00008 0.00804
Sn1 -0.00407 -0.01508 0.02344
Sn2 -0.06346 0.25866 0.04195

Sn2 moved by -0.00002 -0.00522 0.01406
O1 -0.00884 -0.00195 -0.00228
O2 0.00593 0.01050 0.01225
O3 -0.00021 -0.00501 0.01447
O4 -0.01096 0.01474 0.00111
O5 0.03045 0.00532 0.03875
O6 0.00809 0.00185 0.00680
O7 0.00483 0.00453 -0.00994
O8 -0.00189 0.00234 0.00212
O9 0.00842 0.00059 -0.01355
O10 -0.01195 -0.00922 -0.03821
O11 0.00884 0.00883 0.00940
O12 -0.00156 -0.00743 0.01123
O13 -0.01526 -0.04319 0.08717
O14 0.00697 -0.01653 -0.00145
O15 -0.00438 -0.00576 -0.00097
O16 0.00246 0.00103 0.01434
O17 -0.00085 0.00598 0.00561
O18 0.01612 0.00478 -0.00362
O19 -0.00417 0.00481 0.00491
O20 -0.00876 0.00835 0.00279
O21 -0.00455 -0.00728 -0.01363
O22 -0.00580 -0.00435 0.03512
O23 -0.00214 0.00064 -0.00299
O24 -0.00218 -0.00184 -0.00158
O25 0.00815 0.00371 0.02300
O26 -0.01318 0.01246 0.01686
O27 -0.00127 0.00071 0.00195
O28 0.01091 0.00317 -0.00511
Sr1 0.00310 0.00153 0.00549
Sr2 0.00068 -0.00267 0.00405
Sr3 -0.00752 0.00592 0.01194
Mo1 -0.01075 -0.00254 -0.01894
Mo2 0.02426 -0.01415 -0.03940
Mo3 -0.03474 0.06406 0.04191
Mo4 -0.00058 -0.04796 0.07140
Mo5 0.02520 0.01516 0.00805
Mo6 0.00204 -0.01811 -0.03045
Mo7 -0.00140 -0.00511 0.00885
Sn1 0.00087 -0.03671 0.03710
Sn2 -0.01439 0.04879 -0.29456

Sn2 moved by 0.00002 0.00522 -0.01406
O1 0.00471 0.00384 0.00362
O2 -0.00542 -0.01239 -0.01343
O3 0.00163 0.00181 -0.01260
O4 0.01419 -0.02207 -0.00332
O5 -0.02855 -0.00389 -0.03546
O6 -0.01028 -0.00199 -0.01206
O7 -0.00016 -0.00081 0.00546
O8 0.00214 -0.00100 -0.00311
O9 -0.00497 0.00283 0.00668
O10 0.01398 0.01050 0.04141
O11 -0.01044 -0.01061 -0.01196
O12 0.00161 0.00305 -0.00570
O13 0.01405 0.03863 -0.07790
O14 -0.00481 0.01338 0.00093
O15 0.00573 0.00177 0.00273
O16 0.00229 -0.00200 -0.01359
O17 0.00026 0.00045 -0.00468
O18 -0.02111 -0.00758 0.00227
O19 0.00177 -0.00534 -0.00726
O20 0.00214 -0.00756 -0.00814
O21 0.00312 0.00543 0.00802
O22 0.00607 -0.00441 -0.03139
O23 0.00181 -0.00232 0.00336
O24 0.00353 0.00361 0.00906
O25 -0.00431 -0.00505 -0.02430
O26 0.01802 -0.00762 -0.03437
O27 0.00293 0.00045 -0.00705
O28 -0.01123 -0.00470 0.00251
Sr1 -0.00231 -0.00267 -0.00763
Sr2 0.00091 0.00287 -0.00031
Sr3 0.00790 -0.00761 -0.00842
Mo1 0.00935 0.00789 0.02104
Mo2 -0.02873 0.00803 0.04018
Mo3 0.03201 -0.06106 -0.03307
Mo4 -0.00419 0.05642 -0.06874
Mo5 -0.02873 -0.01217 -0.01296
Mo6 0.00020 0.03128 0.02746
Mo7 0.00395 0.00766 -0.00282
Sn1 -0.00269 0.03743 -0.03306
Sn2 0.01364 -0.05447 0.29860
```

### The stretched cell

Its vectors, as rows in Å, are:

```
 7.4434  -0.0012   0.0008
-1.3159   7.3538   0.0025
-0.0130  -3.5237   9.4959
```

It returned this stress in GPa, positive in tension:

```
 1.1954  -0.0028   0.0009
-0.0028   1.1888   0.0030
 0.0009   0.0030   1.1882
```

So its pressure is -1.1911 GPa from the relaxed cell's 0.0003, at a volume +1.20% from it. The largest force left on an atom is 6.5 meV/Å. Its displaced cells returned these forces in eV/Å, with the shifts in Å:

```
at rest
O1 -0.00208 0.00071 0.00063
O2 0.00012 -0.00098 -0.00049
O3 0.00082 -0.00173 0.00064
O4 0.00140 -0.00352 -0.00131
O5 0.00119 0.00092 0.00145
O6 -0.00105 0.00003 -0.00261
O7 0.00226 0.00175 -0.00228
O8 0.00012 0.00077 -0.00043
O9 0.00165 0.00152 -0.00335
O10 0.00101 0.00045 0.00157
O11 -0.00096 -0.00092 -0.00131
O12 0.00001 -0.00192 0.00281
O13 0.00091 -0.00044 -0.00060
O14 0.00080 -0.00191 -0.00022
O15 0.00070 -0.00197 0.00059
O16 0.00224 -0.00053 0.00004
O17 -0.00019 0.00322 0.00040
O18 -0.00225 -0.00122 -0.00068
O19 -0.00128 -0.00035 -0.00142
O20 -0.00311 0.00038 -0.00251
O21 -0.00074 -0.00090 -0.00263
O22 0.00007 -0.00390 0.00183
O23 -0.00033 -0.00108 0.00007
O24 0.00063 0.00076 0.00361
O25 0.00188 -0.00041 -0.00018
O26 0.00117 0.00094 -0.00488
O27 0.00070 0.00045 -0.00249
O28 -0.00014 -0.00068 -0.00109
Sr1 0.00044 -0.00040 -0.00105
Sr2 0.00068 0.00011 0.00176
Sr3 0.00030 -0.00054 0.00165
Mo1 -0.00031 0.00223 0.00089
Mo2 -0.00210 -0.00340 0.00050
Mo3 -0.00094 0.00147 0.00442
Mo4 -0.00236 0.00400 0.00222
Mo5 -0.00158 0.00170 -0.00242
Mo6 0.00132 0.00625 -0.00119
Mo7 0.00104 0.00121 0.00333
Sn1 -0.00073 0.00080 0.00167
Sn2 -0.00130 -0.00287 0.00305

O1 moved by 0.01500 0.00000 0.00000
O1 -0.47990 0.16315 0.05577
O2 -0.00097 -0.00258 -0.00040
O3 0.00570 -0.00773 0.01656
O4 0.00775 -0.01878 -0.00240
O5 -0.00885 -0.00243 -0.01085
O6 -0.00526 -0.00369 -0.00863
O7 0.00577 0.00253 -0.00377
O8 0.00080 0.00415 -0.00318
O9 0.00028 0.00032 -0.00695
O10 -0.00353 0.00086 -0.00256
O11 -0.00547 -0.00157 -0.00301
O12 0.00853 0.01142 -0.01324
O13 0.00038 -0.00079 -0.00268
O14 -0.00072 -0.00214 -0.00307
O15 -0.01220 -0.04949 0.01482
O16 0.03612 -0.00423 -0.03174
O17 0.00037 0.00197 -0.00006
O18 0.00523 0.00076 -0.00135
O19 0.00321 -0.00027 -0.00083
O20 -0.00137 0.00057 0.00049
O21 -0.00074 -0.00234 -0.00722
O22 0.00003 -0.00594 0.00099
O23 0.00044 -0.00041 -0.00021
O24 0.05322 0.02021 0.02949
O25 0.00869 -0.00137 -0.00208
O26 0.00217 0.01314 0.00009
O27 0.00257 -0.00023 -0.00393
O28 -0.00063 -0.00085 -0.00054
Sr1 0.00004 -0.00165 -0.00564
Sr2 0.01230 0.01991 0.00325
Sr3 0.01162 -0.00051 -0.00068
Mo1 -0.00194 -0.00117 0.00704
Mo2 -0.00007 0.00269 0.02469
Mo3 0.00281 0.00424 0.01427
Mo4 -0.00409 0.00623 0.00810
Mo5 0.35590 -0.15385 -0.05658
Mo6 -0.00044 0.01563 -0.00836
Mo7 -0.00399 0.00035 0.00470
Sn1 0.00363 -0.00009 0.00492
Sn2 0.00268 -0.00602 -0.00520

O1 moved by -0.01500 0.00000 0.00000
O1 0.49985 -0.17817 -0.06002
O2 0.00114 0.00063 -0.00064
O3 -0.00415 0.00423 -0.01519
O4 -0.00494 0.01159 -0.00024
O5 0.01160 0.00415 0.01368
O6 0.00321 0.00379 0.00346
O7 -0.00121 0.00104 -0.00091
O8 -0.00053 -0.00266 0.00231
O9 0.00296 0.00270 0.00036
O10 0.00557 0.00004 0.00563
O11 0.00351 -0.00028 0.00035
O12 -0.00838 -0.01525 0.01877
O13 0.00145 -0.00008 0.00147
O14 0.00228 -0.00164 0.00268
O15 0.01434 0.04663 -0.01423
O16 -0.03210 0.00320 0.03239
O17 -0.00075 0.00455 0.00086
O18 -0.00966 -0.00318 0.00000
O19 -0.00576 -0.00043 -0.00200
O20 -0.00486 0.00018 -0.00553
O21 -0.00082 0.00050 0.00185
O22 0.00011 -0.00184 0.00268
O23 -0.00110 -0.00174 0.00035
O24 -0.05262 -0.01924 -0.02303
O25 -0.00494 0.00056 0.00176
O26 0.00008 -0.01126 -0.00973
O27 -0.00113 0.00111 -0.00114
O28 0.00038 -0.00052 -0.00166
Sr1 0.00078 0.00083 0.00357
Sr2 -0.01090 -0.02036 0.00020
Sr3 -0.00770 -0.00034 0.00355
Mo1 0.00125 0.00547 -0.00499
Mo2 -0.00432 -0.00958 -0.02397
Mo3 -0.00451 -0.00131 -0.00546
Mo4 -0.00069 0.00180 -0.00372
Mo5 -0.38640 0.17383 0.05854
Mo6 0.00319 -0.00314 0.00606
Mo7 0.00603 0.00207 0.00207
Sn1 -0.00506 0.00174 -0.00151
Sn2 -0.00518 0.00038 0.01139

O1 moved by -0.00264 0.01477 0.00001
O1 0.25851 -0.19192 -0.03847
O2 -0.00251 -0.00019 -0.00384
O3 -0.00173 -0.00342 -0.00577
O4 -0.00985 0.01175 -0.00006
O5 0.00536 0.00422 0.01718
O6 0.00255 0.00380 0.00287
O7 0.00110 0.00173 -0.00276
O8 0.00008 -0.00403 0.00155
O9 -0.00003 0.00123 0.00463
O10 0.00327 0.00111 0.00290
O11 -0.00096 -0.00171 -0.00255
O12 0.01180 0.00025 -0.00747
O13 0.00109 -0.00047 0.00154
O14 0.00195 -0.00254 0.00038
O15 -0.01696 0.03948 -0.00378
O16 -0.02225 0.00597 0.03000
O17 -0.00031 0.00733 0.00090
O18 -0.00132 -0.00080 -0.00052
O19 -0.00275 -0.00001 -0.00163
O20 -0.00421 -0.00013 -0.00512
O21 -0.00175 -0.00041 -0.00127
O22 -0.00026 -0.00144 0.00332
O23 -0.00054 -0.00185 0.00041
O24 -0.00513 -0.02725 -0.01567
O25 -0.00348 0.00076 0.00195
O26 0.00680 0.00997 -0.00854
O27 0.00146 0.00054 -0.00534
O28 0.00007 -0.00083 -0.00176
Sr1 0.00029 0.00000 0.00099
Sr2 -0.00226 -0.01003 0.00047
Sr3 0.01632 0.00332 0.00204
Mo1 -0.00131 -0.00191 0.00911
Mo2 -0.00334 -0.00967 -0.02113
Mo3 -0.00038 0.00272 -0.00436
Mo4 -0.00320 -0.00889 0.00554
Mo5 -0.22675 0.16489 0.03020
Mo6 0.00514 0.00383 0.00540
Mo7 0.00301 0.00329 0.00387
Sn1 -0.00228 0.00223 0.00278
Sn2 -0.00520 -0.00090 0.00204

O1 moved by 0.00264 -0.01477 -0.00001
O1 -0.24968 0.19124 0.03754
O2 0.00283 -0.00175 0.00296
O3 0.00332 0.00006 0.00694
O4 0.01289 -0.01897 -0.00258
O5 -0.00284 -0.00243 -0.01425
O6 -0.00464 -0.00374 -0.00809
O7 0.00342 0.00175 -0.00177
O8 0.00017 0.00557 -0.00242
O9 0.00338 0.00184 -0.01145
O10 -0.00127 -0.00027 0.00021
O11 -0.00096 -0.00012 -0.00008
O12 -0.01167 -0.00391 0.01296
O13 0.00074 -0.00041 -0.00274
O14 -0.00037 -0.00123 -0.00077
O15 0.01773 -0.04283 0.00488
O16 0.02650 -0.00692 -0.02971
O17 -0.00009 -0.00088 -0.00008
O18 -0.00331 -0.00167 -0.00084
O19 0.00020 -0.00070 -0.00121
O20 -0.00200 0.00091 0.00011
O21 0.00029 -0.00139 -0.00397
O22 0.00041 -0.00637 0.00035
O23 -0.00011 -0.00032 -0.00028
O24 0.00671 0.02848 0.02266
O25 0.00723 -0.00158 -0.00230
O26 -0.00446 -0.00818 -0.00111
O27 -0.00005 0.00035 0.00037
O28 -0.00036 -0.00054 -0.00044
Sr1 0.00059 -0.00083 -0.00311
Sr2 0.00332 0.00917 0.00295
Sr3 -0.01580 -0.00447 0.00127
Mo1 0.00066 0.00630 -0.00727
Mo2 -0.00091 0.00288 0.02215
Mo3 -0.00152 0.00012 0.01320
Mo4 -0.00149 0.01716 -0.00116
Mo5 0.21117 -0.15861 -0.03264
Mo6 -0.00254 0.00853 -0.00781
Mo7 -0.00091 -0.00085 0.00280
Sn1 0.00083 -0.00060 0.00053
Sn2 0.00263 -0.00477 0.00421

O1 moved by -0.00002 -0.00522 0.01406
O1 -0.00799 0.03204 -0.05636
O2 0.00072 -0.00149 -0.00015
O3 0.00828 -0.00511 0.01161
O4 0.00267 -0.00370 -0.00313
O5 -0.01101 0.00915 0.00916
O6 -0.00158 -0.00089 -0.00211
O7 0.00175 0.00074 -0.00059
O8 -0.00051 0.00257 -0.00015
O9 0.00107 0.00255 -0.00075
O10 0.00076 -0.00169 0.00073
O11 0.00111 -0.00005 0.00171
O12 -0.01737 -0.01316 0.01775
O13 0.00026 0.00100 0.00128
O14 -0.00007 -0.00191 0.00339
O15 0.01913 -0.00926 -0.00733
O16 0.01223 -0.00423 -0.01406
O17 -0.00033 0.00071 -0.00022
O18 -0.00337 -0.00161 -0.00097
O19 -0.00104 -0.00106 -0.00148
O20 -0.00294 0.00081 0.00129
O21 -0.00062 -0.00030 -0.00081
O22 -0.00066 -0.00574 0.00476
O23 -0.00031 -0.00026 0.00032
O24 0.01698 0.00060 -0.00086
O25 0.00192 -0.00047 -0.00148
O26 0.00231 0.00134 -0.00764
O27 -0.00104 0.00056 0.00191
O28 0.00047 -0.00044 -0.00023
Sr1 -0.00061 -0.00071 -0.00381
Sr2 -0.00030 -0.00037 0.00690
Sr3 -0.00620 -0.00126 0.00440
Mo1 0.00081 0.00781 -0.01026
Mo2 0.00524 -0.00079 0.00947
Mo3 0.00185 -0.00054 -0.00271
Mo4 -0.00123 0.00681 0.00543
Mo5 -0.01591 -0.01835 0.04441
Mo6 -0.00088 0.01228 -0.00603
Mo7 0.00058 -0.00024 -0.00012
Sn1 -0.00027 0.00183 -0.00298
Sn2 -0.00387 -0.00714 -0.00026

O1 moved by 0.00002 0.00522 -0.01406
O1 0.00092 -0.02881 0.05723
O2 -0.00049 -0.00047 -0.00084
O3 -0.00640 0.00161 -0.01002
O4 0.00010 -0.00329 0.00052
O5 0.01312 -0.00715 -0.00623
O6 -0.00057 0.00091 -0.00316
O7 0.00278 0.00275 -0.00393
O8 0.00075 -0.00100 -0.00074
O9 0.00223 0.00045 -0.00602
O10 0.00125 0.00263 0.00245
O11 -0.00301 -0.00176 -0.00432
O12 0.01702 0.00919 -0.01201
O13 0.00157 -0.00188 -0.00249
O14 0.00168 -0.00192 -0.00389
O15 -0.01790 0.00528 0.00874
O16 -0.00751 0.00315 0.01370
O17 -0.00005 0.00571 0.00100
O18 -0.00112 -0.00084 -0.00040
O19 -0.00151 0.00035 -0.00137
O20 -0.00327 -0.00003 -0.00627
O21 -0.00082 -0.00151 -0.00445
O22 0.00080 -0.00208 -0.00111
O23 -0.00034 -0.00189 -0.00018
O24 -0.01570 0.00095 0.00832
O25 0.00187 -0.00034 0.00111
O26 0.00000 0.00051 -0.00211
O27 0.00243 0.00033 -0.00684
O28 -0.00077 -0.00091 -0.00195
Sr1 0.00149 -0.00010 0.00167
Sr2 0.00168 0.00065 -0.00339
Sr3 0.00643 0.00013 -0.00105
Mo1 -0.00144 -0.00336 0.01201
Mo2 -0.00932 -0.00592 -0.00823
Mo3 -0.00374 0.00352 0.01162
Mo4 -0.00348 0.00119 -0.00102
Mo5 0.01623 0.01996 -0.04945
Mo6 0.00353 0.00026 0.00367
Mo7 0.00149 0.00264 0.00675
Sn1 -0.00117 -0.00026 0.00630
Sn2 0.00128 0.00139 0.00640

O2 moved by 0.01500 0.00000 0.00000
O1 -0.00311 -0.00218 0.00019
O2 -0.29599 -0.16446 -0.22100
O3 -0.01127 0.02355 -0.00702
O4 -0.00064 -0.00110 -0.01015
O5 -0.00031 0.00227 -0.00122
O6 -0.00133 0.00081 -0.00301
O7 0.00404 0.00147 -0.00036
O8 0.00268 0.00269 -0.00154
O9 -0.00176 -0.00100 0.00202
O10 0.00147 0.00197 0.00779
O11 0.00027 -0.01241 -0.02357
O12 0.00982 -0.00422 -0.00050
O13 -0.00157 0.00106 0.00082
O14 -0.00080 -0.00321 -0.00029
O15 0.00086 0.00301 0.00114
O16 0.00361 -0.00075 -0.00260
O17 0.02490 0.00408 -0.01060
O18 0.00166 -0.00012 -0.00113
O19 0.05012 0.00470 0.00478
O20 -0.00258 0.01123 0.03976
O21 -0.00116 -0.00116 -0.00209
O22 -0.00452 -0.01383 0.00939
O23 0.00171 0.00004 0.00158
O24 0.00217 0.00023 0.00495
O25 0.00691 0.00103 -0.00076
O26 0.00144 0.00182 -0.00860
O27 0.00642 -0.00073 -0.00550
O28 0.00487 -0.00109 -0.00198
Sr1 -0.00027 -0.00058 -0.00221
Sr2 0.00571 -0.00156 0.00685
Sr3 0.00020 -0.00015 0.00344
Mo1 -0.03023 0.00758 0.01191
Mo2 -0.00716 -0.00862 0.00535
Mo3 0.00406 0.00349 0.00068
Mo4 0.00178 -0.00051 0.00046
Mo5 -0.00423 0.00155 -0.00073
Mo6 0.23147 0.15505 0.19706
Mo7 -0.01628 0.00107 0.00049
Sn1 0.01245 0.00124 0.00050
Sn2 0.00461 -0.01223 0.00573

O2 moved by -0.01500 0.00000 0.00000
O1 -0.00100 0.00362 0.00106
O2 0.29184 0.15422 0.20931
O3 0.01275 -0.02703 0.00801
O4 0.00339 -0.00577 0.00757
O5 0.00274 -0.00040 0.00413
O6 -0.00073 -0.00074 -0.00220
O7 0.00048 0.00201 -0.00415
O8 -0.00243 -0.00108 0.00068
O9 0.00512 0.00408 -0.00878
O10 0.00058 -0.00103 -0.00454
O11 -0.00184 0.01072 0.02131
O12 -0.01006 0.00057 0.00607
O13 0.00340 -0.00187 -0.00203
O14 0.00242 -0.00065 -0.00015
O15 0.00055 -0.00697 0.00004
O16 0.00086 -0.00031 0.00269
O17 -0.02615 0.00195 0.01169
O18 -0.00626 -0.00236 -0.00023
O19 -0.05157 -0.00504 -0.00713
O20 -0.00346 -0.01040 -0.04419
O21 -0.00031 -0.00065 -0.00319
O22 0.00450 0.00618 -0.00609
O23 -0.00237 -0.00217 -0.00143
O24 -0.00093 0.00130 0.00227
O25 -0.00324 -0.00186 0.00042
O26 0.00091 0.00010 -0.00116
O27 -0.00503 0.00163 0.00058
O28 -0.00514 -0.00026 -0.00018
Sr1 0.00116 -0.00022 0.00011
Sr2 -0.00461 0.00186 -0.00393
Sr3 0.00045 -0.00088 -0.00018
Mo1 0.02952 -0.00330 -0.01053
Mo2 0.00297 0.00181 -0.00436
Mo3 -0.00606 -0.00063 0.00830
Mo4 -0.00632 0.00831 0.00374
Mo5 0.00101 0.00178 -0.00411
Mo6 -0.22428 -0.13455 -0.18874
Mo7 0.01829 0.00131 0.00613
Sn1 -0.01391 0.00035 0.00278
Sn2 -0.00721 0.00637 0.00045

O2 moved by -0.00264 0.01477 0.00001
O1 -0.00346 0.00172 0.00035
O2 -0.10651 -0.16493 -0.14067
O3 0.00945 0.03159 0.01216
O4 -0.00136 -0.00868 0.00066
O5 0.00222 0.00623 0.00081
O6 0.00020 0.00079 -0.00211
O7 0.00231 0.00100 -0.00100
O8 0.00090 0.00225 -0.00124
O9 0.00300 0.00314 -0.00396
O10 0.00135 0.00160 0.00583
O11 -0.01148 0.00246 0.01194
O12 -0.00163 0.00019 0.00225
O13 -0.00032 0.00351 -0.00002
O14 0.00151 -0.00490 -0.00010
O15 0.00218 0.00365 0.00208
O16 0.00318 -0.00003 -0.00107
O17 0.00574 -0.00192 -0.00253
O18 -0.00341 -0.00158 -0.00060
O19 0.01107 -0.01246 -0.01855
O20 -0.00713 0.00961 0.01821
O21 -0.00077 -0.00095 -0.00345
O22 -0.00853 0.00470 -0.02599
O23 0.00044 0.00017 0.00075
O24 0.00158 0.00164 0.00439
O25 0.00462 0.00150 0.00005
O26 -0.00644 0.00709 -0.00109
O27 0.00148 0.00012 -0.00127
O28 0.00097 -0.00034 -0.00043
Sr1 0.00055 -0.00026 -0.00182
Sr2 -0.00852 0.00271 -0.00929
Sr3 0.00000 -0.00117 0.00392
Mo1 -0.00314 0.00703 0.00412
Mo2 -0.00848 -0.00584 0.00262
Mo3 -0.00573 -0.00295 0.00947
Mo4 0.00605 0.00379 -0.00709
Mo5 -0.00282 -0.00609 -0.00238
Mo6 0.11379 0.13731 0.14196
Mo7 -0.00420 0.00073 0.00089
Sn1 0.00357 0.00013 -0.00397
Sn2 0.00779 -0.02253 0.00617

O2 moved by 0.00264 -0.01477 -0.00001
O1 -0.00068 -0.00030 0.00090
O2 0.10368 0.16426 0.13621
O3 -0.00747 -0.03428 -0.01058
O4 0.00410 0.00172 -0.00322
O5 0.00011 -0.00455 0.00210
O6 -0.00228 -0.00072 -0.00310
O7 0.00219 0.00251 -0.00359
O8 -0.00066 -0.00077 0.00040
O9 0.00029 -0.00013 -0.00273
O10 0.00067 -0.00072 -0.00275
O11 0.00951 -0.00437 -0.01436
O12 0.00155 -0.00402 0.00341
O13 0.00215 -0.00440 -0.00116
O14 0.00011 0.00114 -0.00034
O15 -0.00081 -0.00764 -0.00094
O16 0.00129 -0.00104 0.00116
O17 -0.00596 0.00840 0.00325
O18 -0.00108 -0.00086 -0.00077
O19 -0.01377 0.01179 0.01553
O20 0.00094 -0.00882 -0.02364
O21 -0.00070 -0.00085 -0.00182
O22 0.00871 -0.01242 0.02998
O23 -0.00110 -0.00235 -0.00062
O24 -0.00035 -0.00015 0.00280
O25 -0.00082 -0.00228 -0.00038
O26 0.00903 -0.00540 -0.00882
O27 -0.00010 0.00078 -0.00370
O28 -0.00129 -0.00103 -0.00175
Sr1 0.00033 -0.00055 -0.00028
Sr2 0.00995 -0.00261 0.01287
Sr3 0.00061 0.00011 -0.00061
Mo1 0.00248 -0.00245 -0.00235
Mo2 0.00432 -0.00095 -0.00168
Mo3 0.00386 0.00589 -0.00064
Mo4 -0.01090 0.00417 0.01179
Mo5 -0.00031 0.00958 -0.00239
Mo6 -0.10845 -0.12675 -0.14112
Mo7 0.00641 0.00173 0.00580
Sn1 -0.00511 0.00152 0.00736
Sn2 -0.01043 0.01684 -0.00022

O2 moved by -0.00002 -0.00522 0.01406
O1 -0.00142 -0.00264 -0.00010
O2 -0.14774 -0.10320 -0.26948
O3 -0.00891 0.00793 -0.01644
O4 -0.02253 0.00007 0.02782
O5 0.00023 -0.00014 -0.00277
O6 -0.00267 -0.00067 -0.00331
O7 0.00248 0.00126 0.00002
O8 0.00070 0.00262 -0.00085
O9 -0.00349 -0.00321 0.00436
O10 0.00317 0.00348 0.00979
O11 -0.01543 0.00768 0.00609
O12 0.00643 -0.00152 -0.00419
O13 -0.00015 -0.00154 0.00136
O14 -0.00026 -0.00196 0.00117
O15 0.00170 0.00555 0.00080
O16 0.00313 -0.00120 -0.00468
O17 -0.00021 0.00232 -0.00272
O18 -0.00041 -0.00019 -0.00163
O19 0.01832 -0.00783 -0.01658
O20 -0.00309 0.00120 0.01407
O21 0.00011 -0.00139 0.00101
O22 0.01220 -0.03037 0.03701
O23 -0.00016 -0.00004 0.00138
O24 0.00189 0.00005 0.00465
O25 0.00464 -0.00065 -0.00123
O26 -0.00038 0.00798 -0.01342
O27 0.00215 0.00050 -0.00293
O28 0.00031 -0.00061 0.00016
Sr1 -0.00029 0.00004 -0.00362
Sr2 0.01131 -0.00146 0.01781
Sr3 0.00186 0.00137 0.00155
Mo1 -0.01212 0.00353 0.01341
Mo2 -0.00333 -0.00391 0.00643
Mo3 0.00841 0.00893 -0.00996
Mo4 0.00628 -0.01228 0.00211
Mo5 -0.00601 -0.00049 0.00351
Mo6 0.14592 0.12535 0.19572
Mo7 -0.00366 -0.00040 -0.00121
Sn1 0.00197 -0.00065 -0.00650
Sn2 -0.00094 -0.00349 0.01140

O2 moved by 0.00002 0.00522 -0.01406
O1 -0.00277 0.00415 0.00134
O2 0.14400 0.09593 0.26815
O3 0.01035 -0.01135 0.01757
O4 0.02588 -0.00693 -0.03120
O5 0.00213 0.00200 0.00569
O6 0.00058 0.00074 -0.00191
O7 0.00202 0.00224 -0.00460
O8 -0.00046 -0.00111 0.00000
O9 0.00684 0.00626 -0.01114
O10 -0.00117 -0.00261 -0.00677
O11 0.01333 -0.00931 -0.00868
O12 -0.00644 -0.00235 0.00992
O13 0.00199 0.00061 -0.00255
O14 0.00186 -0.00178 -0.00161
O15 -0.00031 -0.00955 0.00039
O16 0.00133 0.00014 0.00481
O17 -0.00005 0.00411 0.00343
O18 -0.00421 -0.00230 0.00031
O19 -0.02104 0.00686 0.01358
O20 -0.00293 -0.00061 -0.01974
O21 -0.00157 -0.00041 -0.00625
O22 -0.01158 0.02202 -0.03256
O23 -0.00050 -0.00215 -0.00126
O24 -0.00066 0.00149 0.00256
O25 -0.00087 -0.00017 0.00088
O26 0.00270 -0.00618 0.00381
O27 -0.00076 0.00039 -0.00208
O28 -0.00063 -0.00076 -0.00236
Sr1 0.00118 -0.00086 0.00155
Sr2 -0.01111 0.00179 -0.01574
Sr3 -0.00127 -0.00244 0.00175
Mo1 0.01140 0.00112 -0.01166
Mo2 -0.00087 -0.00293 -0.00547
Mo3 -0.01027 -0.00602 0.01880
Mo4 -0.01091 0.02034 0.00224
Mo5 0.00291 0.00387 -0.00843
Mo6 -0.13881 -0.10709 -0.19532
Mo7 0.00586 0.00289 0.00792
Sn1 -0.00354 0.00229 0.00994
Sn2 -0.00162 -0.00232 -0.00529

O3 moved by 0.01500 0.00000 0.00000
O1 0.00284 -0.00097 0.00779
O2 -0.01183 0.00557 -0.00836
O3 -0.09464 0.05627 -0.00455
O4 0.00217 -0.00539 -0.00256
O5 0.01841 -0.00694 0.00326
O6 -0.00004 0.00038 -0.00248
O7 0.00296 0.00194 -0.00233
O8 0.00420 0.00303 -0.00013
O9 0.00133 0.00046 -0.00320
O10 0.00062 0.00059 0.00150
O11 0.01706 0.01258 -0.00857
O12 0.00090 -0.00143 0.00321
O13 0.00327 -0.00567 -0.00819
O14 0.00005 -0.00281 0.00005
O15 0.00080 -0.00356 0.00124
O16 0.01145 0.00262 -0.00098
O17 0.00075 0.00425 0.00120
O18 -0.00213 -0.00126 -0.00079
O19 0.00878 -0.02390 0.00435
O20 -0.00723 -0.00139 0.00866
O21 -0.00109 -0.00172 -0.00312
O22 -0.00137 -0.01456 0.00703
O23 0.00016 -0.00100 0.00055
O24 0.00333 0.00245 0.00489
O25 0.00739 0.00597 0.00363
O26 -0.00064 -0.00142 -0.00248
O27 0.00377 0.00028 -0.00429
O28 0.00184 -0.00071 -0.00122
Sr1 0.00017 -0.00082 -0.00168
Sr2 0.00135 -0.00060 0.00195
Sr3 0.00212 -0.00101 0.00440
Mo1 -0.01761 -0.00192 -0.00515
Mo2 -0.01824 -0.00675 0.00414
Mo3 0.00057 0.00793 0.00147
Mo4 -0.00282 0.00702 0.00276
Mo5 -0.01091 0.00153 -0.00883
Mo6 0.05473 -0.01206 0.00290
Mo7 -0.00389 0.00241 0.00171
Sn1 0.00276 -0.00235 0.00552
Sn2 0.01867 -0.01704 -0.00328

O3 moved by -0.01500 0.00000 0.00000
O1 -0.00701 0.00241 -0.00664
O2 0.01220 -0.00731 0.00744
O3 0.09676 -0.06152 0.00585
O4 0.00061 -0.00164 -0.00004
O5 -0.01640 0.00904 -0.00041
O6 -0.00202 -0.00029 -0.00270
O7 0.00155 0.00156 -0.00224
O8 -0.00388 -0.00155 -0.00067
O9 0.00198 0.00258 -0.00350
O10 0.00140 0.00031 0.00163
O11 -0.01918 -0.01468 0.00612
O12 -0.00089 -0.00242 0.00241
O13 -0.00146 0.00484 0.00716
O14 0.00156 -0.00097 -0.00049
O15 0.00060 -0.00034 -0.00007
O16 -0.00685 -0.00362 0.00101
O17 -0.00113 0.00221 -0.00043
O18 -0.00238 -0.00118 -0.00057
O19 -0.01146 0.02277 -0.00707
O20 0.00093 0.00218 -0.01391
O21 -0.00039 -0.00008 -0.00215
O22 0.00156 0.00685 -0.00347
O23 -0.00082 -0.00117 -0.00042
O24 -0.00210 -0.00097 0.00231
O25 -0.00365 -0.00662 -0.00387
O26 0.00297 0.00333 -0.00730
O27 -0.00241 0.00061 -0.00065
O28 -0.00215 -0.00065 -0.00097
Sr1 0.00072 0.00001 -0.00043
Sr2 -0.00002 0.00083 0.00154
Sr3 -0.00148 -0.00003 -0.00112
Mo1 0.01708 0.00645 0.00700
Mo2 0.01408 -0.00016 -0.00329
Mo3 -0.00248 -0.00509 0.00742
Mo4 -0.00189 0.00095 0.00166
Mo5 0.00772 0.00191 0.00407
Mo6 -0.05251 0.02576 -0.00553
Mo7 0.00609 0.00004 0.00494
Sn1 -0.00430 0.00400 -0.00217
Sn2 -0.02095 0.01167 0.00955

O3 moved by -0.00264 0.01477 0.00001
O1 -0.00871 -0.00185 -0.00515
O2 0.02667 0.03488 0.02450
O3 0.07591 -0.39490 0.04009
O4 -0.00354 0.00179 0.00379
O5 -0.02346 0.01061 -0.00256
O6 0.00609 0.00588 0.00487
O7 0.00144 0.00243 -0.00552
O8 0.00013 -0.01424 0.00412
O9 0.00396 0.00541 -0.00331
O10 0.00013 -0.00152 -0.00358
O11 0.01060 -0.00508 -0.00940
O12 -0.00348 -0.00848 0.00687
O13 -0.00697 0.00836 0.01890
O14 0.00159 0.00327 -0.00277
O15 0.00105 0.00286 -0.00143
O16 0.00288 -0.00124 -0.00347
O17 -0.00187 0.01017 -0.00094
O18 0.00226 0.00086 0.00035
O19 -0.05795 0.02240 0.00210
O20 -0.00725 -0.00868 -0.03397
O21 -0.00190 0.00018 -0.00548
O22 0.00502 0.04145 -0.02290
O23 -0.00107 -0.00512 -0.00038
O24 -0.00211 -0.00365 0.00080
O25 0.03765 0.01990 0.00968
O26 0.00072 0.03214 -0.02719
O27 -0.00075 -0.00096 -0.00838
O28 -0.00376 -0.00212 -0.00135
Sr1 0.00152 -0.00237 -0.00187
Sr2 -0.00343 0.00069 -0.00633
Sr3 -0.00412 0.00575 0.01168
Mo1 0.01737 0.01103 0.01139
Mo2 -0.01977 -0.00134 -0.00805
Mo3 -0.00976 -0.02094 0.01726
Mo4 -0.00072 -0.01409 0.00577
Mo5 0.00576 0.01032 0.01021
Mo6 -0.03150 0.21801 -0.03767
Mo7 0.01276 0.00984 0.00679
Sn1 -0.00725 0.01312 0.00662
Sn2 -0.01411 0.01526 0.00591

O3 moved by 0.00264 -0.01477 -0.00001
O1 0.00478 0.00315 0.00653
O2 -0.02737 -0.03762 -0.02634
O3 -0.07378 0.40551 -0.04941
O4 0.00629 -0.00865 -0.00639
O5 0.02543 -0.00881 0.00532
O6 -0.00818 -0.00583 -0.01007
O7 0.00305 0.00104 0.00098
O8 0.00002 0.01571 -0.00498
O9 -0.00068 -0.00241 -0.00339
O10 0.00186 0.00238 0.00665
O11 -0.01216 0.00360 0.00678
O12 0.00359 0.00472 -0.00127
O13 0.00875 -0.00949 -0.01989
O14 -0.00001 -0.00704 0.00235
O15 0.00033 -0.00689 0.00262
O16 0.00151 0.00008 0.00347
O17 0.00152 -0.00375 0.00177
O18 -0.00673 -0.00331 -0.00173
O19 0.05716 -0.02337 -0.00519
O20 0.00107 0.00992 0.02893
O21 0.00047 -0.00197 0.00028
O22 -0.00494 -0.05022 0.02699
O23 0.00042 0.00295 0.00050
O24 0.00333 0.00518 0.00642
O25 -0.03334 -0.02055 -0.00981
O26 0.00167 -0.02986 0.01693
O27 0.00219 0.00187 0.00348
O28 0.00345 0.00076 -0.00084
Sr1 -0.00064 0.00156 -0.00024
Sr2 0.00482 -0.00053 0.00993
Sr3 0.00483 -0.00667 -0.00872
Mo1 -0.01865 -0.00685 -0.00999
Mo2 0.01569 -0.00518 0.00914
Mo3 0.00796 0.02400 -0.00862
Mo4 -0.00395 0.02204 -0.00113
Mo5 -0.00905 -0.00677 -0.01501
Mo6 0.03651 -0.22859 0.04382
Mo7 -0.01059 -0.00743 -0.00009
Sn1 0.00573 -0.01154 -0.00308
Sn2 0.00769 -0.01108 0.00326

O3 moved by -0.00002 -0.00522 0.01406
O1 0.01472 -0.00167 0.01169
O2 -0.01580 -0.00446 -0.02261
O3 -0.02505 0.18200 -0.12477
O4 0.00346 -0.00258 -0.00296
O5 0.01197 -0.00362 -0.00101
O6 -0.00466 -0.00320 -0.00694
O7 0.00256 -0.00040 0.00349
O8 0.00055 0.00867 -0.00349
O9 0.00009 0.00032 -0.00190
O10 0.00296 0.00291 0.01027
O11 -0.02060 -0.00808 0.00312
O12 0.00230 0.00335 -0.00322
O13 -0.00109 0.00436 -0.00113
O14 -0.00027 -0.00486 0.00146
O15 0.00051 -0.00585 0.00187
O16 -0.00152 -0.00339 -0.00440
O17 0.00075 -0.00094 -0.00019
O18 -0.00591 -0.00260 -0.00093
O19 0.02437 -0.00217 -0.01123
O20 0.00570 -0.01003 0.03770
O21 0.00109 -0.00043 0.00135
O22 -0.00131 -0.01902 0.00866
O23 0.00085 0.00164 0.00137
O24 0.00212 0.00409 0.00658
O25 -0.00460 -0.00419 -0.00601
O26 0.00234 -0.02218 0.00864
O27 0.00152 0.00079 -0.00067
O28 0.00205 -0.00024 -0.00040
Sr1 -0.00015 0.00031 -0.00265
Sr2 0.00142 -0.00105 0.00502
Sr3 0.00669 -0.00194 -0.01124
Mo1 -0.00191 -0.00108 0.00425
Mo2 0.00340 -0.00039 0.01483
Mo3 0.00264 0.00609 -0.00148
Mo4 -0.00159 0.01175 -0.00471
Mo5 -0.01359 0.00101 -0.00448
Mo6 0.02080 -0.14286 0.07986
Mo7 -0.01193 -0.00349 -0.00287
Sn1 0.00797 -0.00256 -0.00982
Sn2 -0.01281 0.02602 0.02896

O3 moved by 0.00002 0.00522 -0.01406
O1 -0.01920 0.00314 -0.01068
O2 0.01586 0.00283 0.02127
O3 0.02538 -0.17668 0.12551
O4 -0.00068 -0.00447 0.00034
O5 -0.00954 0.00543 0.00401
O6 0.00256 0.00326 0.00171
O7 0.00201 0.00394 -0.00807
O8 -0.00033 -0.00713 0.00260
O9 0.00322 0.00271 -0.00482
O10 -0.00097 -0.00202 -0.00717
O11 0.01858 0.00622 -0.00575
O12 -0.00227 -0.00717 0.00887
O13 0.00292 -0.00520 -0.00014
O14 0.00185 0.00102 -0.00191
O15 0.00089 0.00192 -0.00068
O16 0.00605 0.00237 0.00462
O17 -0.00114 0.00737 0.00100
O18 0.00143 0.00016 -0.00043
O19 -0.02675 0.00175 0.00817
O20 -0.01160 0.01047 -0.04174
O21 -0.00259 -0.00140 -0.00667
O22 0.00146 0.01117 -0.00496
O23 -0.00150 -0.00377 -0.00123
O24 -0.00085 -0.00260 0.00062
O25 0.00819 0.00328 0.00564
O26 -0.00003 0.02433 -0.01851
O27 -0.00009 0.00009 -0.00436
O28 -0.00228 -0.00112 -0.00181
Sr1 0.00102 -0.00111 0.00060
Sr2 -0.00006 0.00128 -0.00150
Sr3 -0.00597 0.00096 0.01411
Mo1 0.00120 0.00551 -0.00253
Mo2 -0.00748 -0.00642 -0.01396
Mo3 -0.00451 -0.00308 0.01043
Mo4 -0.00314 -0.00375 0.00919
Mo5 0.01049 0.00233 -0.00055
Mo6 -0.01695 0.14625 -0.08096
Mo7 0.01384 0.00583 0.00960
Sn1 -0.00936 0.00410 0.01330
Sn2 0.01033 -0.03180 -0.02315

O4 moved by 0.01500 0.00000 0.00000
O1 0.00425 -0.00963 -0.00185
O2 -0.00184 -0.00412 -0.02745
O3 0.00160 -0.00659 0.00104
O4 -0.21866 0.22806 0.01998
O5 -0.00124 -0.00025 0.00038
O6 -0.00026 0.00053 -0.00144
O7 0.00306 0.00118 -0.00390
O8 0.00039 0.00050 -0.00084
O9 0.00080 -0.00297 0.00621
O10 -0.01821 -0.00542 -0.02896
O11 -0.00061 -0.00151 -0.00227
O12 0.00159 -0.00145 -0.00019
O13 0.00047 0.00127 -0.00141
O14 0.00160 -0.00647 -0.00122
O15 0.00259 0.00424 -0.00004
O16 0.00435 -0.00166 -0.00145
O17 0.00022 0.00409 0.00037
O18 0.03602 -0.01926 -0.00193
O19 -0.00598 0.00255 0.00593
O20 -0.00391 -0.00154 -0.00722
O21 -0.00247 -0.00019 -0.00311
O22 -0.00186 -0.00257 0.00415
O23 0.00046 -0.00185 -0.00108
O24 0.00308 0.00205 0.00520
O25 0.00443 -0.00106 0.00076
O26 -0.00832 -0.01767 0.02962
O27 0.00169 -0.00009 -0.00402
O28 -0.00090 -0.00071 -0.00142
Sr1 -0.00044 -0.00114 -0.00116
Sr2 0.00087 -0.00170 0.00154
Sr3 0.00620 0.01976 0.00293
Mo1 -0.00187 0.00047 0.00333
Mo2 -0.00418 -0.00363 0.00059
Mo3 0.00318 0.00671 -0.00252
Mo4 0.18023 -0.20412 -0.00749
Mo5 -0.00764 0.00217 0.00198
Mo6 0.01622 0.01332 0.00635
Mo7 -0.00033 0.00281 0.00630
Sn1 0.00332 0.00309 0.01225
Sn2 0.00213 0.00283 -0.00795

O4 moved by -0.01500 0.00000 0.00000
O1 -0.00844 0.01120 0.00313
O2 0.00220 0.00213 0.02650
O3 0.00004 0.00312 0.00023
O4 0.22186 -0.22569 -0.02262
O5 0.00363 0.00210 0.00252
O6 -0.00183 -0.00048 -0.00378
O7 0.00144 0.00231 -0.00066
O8 -0.00015 0.00103 -0.00002
O9 0.00253 0.00608 -0.01308
O10 0.02010 0.00644 0.03197
O11 -0.00129 -0.00033 -0.00036
O12 -0.00160 -0.00238 0.00588
O13 0.00136 -0.00215 0.00022
O14 0.00001 0.00266 0.00079
O15 -0.00120 -0.00829 0.00123
O16 0.00010 0.00059 0.00155
O17 -0.00061 0.00236 0.00044
O18 -0.04020 0.01592 0.00048
O19 0.00343 -0.00328 -0.00883
O20 -0.00229 0.00232 0.00221
O21 0.00107 -0.00166 -0.00203
O22 0.00201 -0.00521 -0.00050
O23 -0.00113 -0.00030 0.00123
O24 -0.00191 -0.00055 0.00199
O25 -0.00067 0.00025 -0.00111
O26 0.01063 0.01951 -0.03921
O27 -0.00030 0.00099 -0.00095
O28 0.00061 -0.00065 -0.00077
Sr1 0.00134 0.00034 -0.00095
Sr2 -0.00131 0.00173 0.00207
Sr3 -0.00575 -0.02064 0.00036
Mo1 0.00128 0.00401 -0.00160
Mo2 -0.00001 -0.00316 0.00040
Mo3 -0.00522 -0.00383 0.01135
Mo4 -0.18353 0.20353 0.01184
Mo5 0.00452 0.00126 -0.00686
Mo6 -0.01362 -0.00079 -0.00855
Mo7 0.00245 -0.00039 0.00037
Sn1 -0.00480 -0.00149 -0.00898
Sn2 -0.00474 -0.00858 0.01409

O4 moved by -0.00264 0.01477 0.00001
O1 -0.01825 0.01531 0.00557
O2 0.00277 -0.00529 0.00586
O3 -0.00116 0.00392 0.00342
O4 0.25213 -0.51199 -0.02014
O5 0.00598 0.00290 0.00200
O6 -0.00212 -0.00047 -0.00445
O7 0.00215 0.00496 -0.00379
O8 0.00018 0.00075 0.00020
O9 0.00057 0.00293 -0.00808
O10 0.01641 0.02459 0.05351
O11 -0.00170 -0.00036 -0.00033
O12 -0.00050 -0.00274 0.00417
O13 0.00143 -0.00414 0.00074
O14 -0.00130 0.00713 0.00142
O15 0.00446 0.00708 -0.00213
O16 0.00395 0.00315 0.00581
O17 -0.00053 0.00180 -0.00083
O18 -0.06077 -0.03224 0.00003
O19 0.00144 -0.00341 0.00159
O20 -0.00303 0.00259 0.00376
O21 -0.00701 0.00210 -0.01859
O22 0.00254 -0.00549 -0.00274
O23 -0.00165 -0.00006 0.00222
O24 0.00477 0.00126 0.00375
O25 -0.00159 0.00070 -0.00139
O26 0.00946 0.03620 -0.05452
O27 0.00010 0.00164 -0.00037
O28 0.00316 -0.00031 0.00051
Sr1 -0.00031 0.00039 0.00028
Sr2 0.02305 0.01047 0.00172
Sr3 0.00266 0.00699 -0.00093
Mo1 -0.00135 0.00470 -0.00102
Mo2 -0.00116 -0.00427 -0.00127
Mo3 0.00676 -0.00244 0.01666
Mo4 -0.23183 0.45925 0.02887
Mo5 0.00320 -0.01303 -0.00752
Mo6 -0.00179 0.00389 -0.01491
Mo7 0.00217 -0.00318 -0.00053
Sn1 -0.00800 -0.00331 -0.01967
Sn2 -0.00528 -0.01196 0.02113

O4 moved by 0.00264 -0.01477 -0.00001
O1 0.01387 -0.01373 -0.00425
O2 -0.00252 0.00319 -0.00746
O3 0.00281 -0.00756 -0.00205
O4 -0.27247 0.53678 0.01898
O5 -0.00363 -0.00107 0.00092
O6 0.00006 0.00056 -0.00072
O7 0.00241 -0.00142 -0.00088
O8 0.00007 0.00074 -0.00106
O9 0.00275 0.00001 0.00150
O10 -0.01482 -0.02392 -0.05149
O11 -0.00019 -0.00149 -0.00232
O12 0.00053 -0.00112 0.00144
O13 0.00040 0.00328 -0.00194
O14 0.00293 -0.01102 -0.00187
O15 -0.00301 -0.01081 0.00327
O16 0.00061 -0.00420 -0.00560
O17 0.00015 0.00468 0.00163
O18 0.05774 0.03116 -0.00145
O19 -0.00406 0.00269 -0.00457
O20 -0.00323 -0.00188 -0.00894
O21 0.00558 -0.00399 0.01332
O22 -0.00241 -0.00224 0.00641
O23 0.00098 -0.00209 -0.00209
O24 -0.00345 0.00027 0.00348
O25 0.00537 -0.00151 0.00107
O26 -0.00733 -0.03483 0.04568
O27 0.00130 -0.00076 -0.00465
O28 -0.00346 -0.00104 -0.00271
Sr1 0.00120 -0.00120 -0.00237
Sr2 -0.02218 -0.01016 0.00181
Sr3 -0.00149 -0.00556 0.00431
Mo1 0.00078 -0.00024 0.00285
Mo2 -0.00308 -0.00256 0.00215
Mo3 -0.00870 0.00550 -0.00800
Mo4 0.24902 -0.48647 -0.02514
Mo5 -0.00637 0.01630 0.00267
Mo6 0.00463 0.00892 0.01283
Mo7 -0.00008 0.00560 0.00730
Sn1 0.00658 0.00491 0.02318
Sn2 0.00272 0.00630 -0.01523

O4 moved by -0.00002 -0.00522 0.01406
O1 0.00218 -0.00275 -0.00239
O2 -0.00925 0.00099 0.02883
O3 0.00029 0.00118 -0.00029
O4 -0.05708 0.15187 -0.06767
O5 0.00030 0.00069 0.00095
O6 0.00016 0.00063 -0.00022
O7 0.00193 0.00039 -0.00119
O8 0.00025 0.00206 -0.00041
O9 0.00333 -0.00074 0.00100
O10 -0.01483 0.00974 -0.02101
O11 -0.00164 -0.00031 0.00037
O12 0.00056 -0.00111 0.00194
O13 0.00020 0.00208 0.00066
O14 0.00261 -0.00742 -0.00018
O15 -0.00059 -0.00488 0.00104
O16 0.00147 -0.00145 -0.00199
O17 0.00018 0.00290 0.00087
O18 0.01374 0.01314 -0.00414
O19 0.00041 0.00052 0.00473
O20 -0.00161 0.00120 0.00058
O21 0.00527 -0.00732 0.01329
O22 -0.00125 -0.00666 0.00727
O23 -0.00034 0.00009 0.00004
O24 -0.00110 0.00014 0.00263
O25 0.00281 -0.00051 0.00022
O26 0.00430 -0.00842 -0.00472
O27 0.00082 0.00016 -0.00069
O28 -0.00073 -0.00051 -0.00125
Sr1 0.00124 0.00019 -0.00268
Sr2 -0.00921 -0.00354 0.00593
Sr3 -0.00008 -0.00279 0.00614
Mo1 -0.00263 0.00100 -0.00112
Mo2 -0.00311 -0.00379 0.00019
Mo3 -0.00724 0.00466 -0.00746
Mo4 0.07363 -0.14819 0.04174
Mo5 -0.00267 0.00572 0.00029
Mo6 -0.00406 0.00155 -0.00612
Mo7 -0.00031 0.00087 0.00215
Sn1 0.00167 0.00131 0.00406
Sn2 0.00039 -0.00269 -0.00139

O4 moved by 0.00002 0.00522 -0.01406
O1 -0.00633 0.00415 0.00367
O2 0.00898 -0.00311 -0.02916
O3 0.00135 -0.00464 0.00156
O4 0.06017 -0.15963 0.06659
O5 0.00210 0.00116 0.00193
O6 -0.00228 -0.00058 -0.00503
O7 0.00259 0.00311 -0.00336
O8 0.00000 -0.00053 -0.00046
O9 -0.00011 0.00380 -0.00775
O10 0.01675 -0.00888 0.02414
O11 -0.00029 -0.00153 -0.00301
O12 -0.00053 -0.00272 0.00366
O13 0.00164 -0.00298 -0.00187
O14 -0.00103 0.00365 -0.00025
O15 0.00199 0.00098 0.00014
O16 0.00302 0.00039 0.00206
O17 -0.00055 0.00354 -0.00009
O18 -0.01834 -0.01551 0.00285
O19 -0.00292 -0.00122 -0.00744
O20 -0.00459 -0.00044 -0.00562
O21 -0.00678 0.00574 -0.01895
O22 0.00142 -0.00112 -0.00367
O23 -0.00031 -0.00226 0.00009
O24 0.00237 0.00139 0.00461
O25 0.00095 -0.00030 -0.00058
O26 -0.00183 0.01025 -0.00532
O27 0.00060 0.00073 -0.00429
O28 0.00043 -0.00086 -0.00094
Sr1 -0.00037 -0.00101 0.00058
Sr2 0.01068 0.00382 -0.00250
Sr3 0.00068 0.00170 -0.00278
Mo1 0.00198 0.00346 0.00295
Mo2 -0.00108 -0.00301 0.00085
Mo3 0.00542 -0.00171 0.01630
Mo4 -0.07821 0.15669 -0.03918
Mo5 -0.00052 -0.00235 -0.00512
Mo6 0.00673 0.01102 0.00404
Mo7 0.00240 0.00156 0.00451
Sn1 -0.00315 0.00029 -0.00074
Sn2 -0.00301 -0.00305 0.00759

O5 moved by 0.01500 0.00000 0.00000
O1 -0.01237 0.00300 -0.01142
O2 -0.00146 -0.00022 -0.00126
O3 0.01842 -0.02380 0.00407
O4 -0.00108 0.00097 -0.00061
O5 -0.30853 -0.03632 -0.05548
O6 -0.00990 -0.00866 -0.02017
O7 0.00376 0.00290 -0.00316
O8 0.00823 0.02296 -0.01418
O9 -0.00212 0.00064 -0.00281
O10 -0.00031 -0.00192 -0.00124
O11 -0.00843 -0.00324 -0.00307
O12 -0.00133 0.00486 0.00396
O13 0.00158 -0.00142 0.01242
O14 -0.00174 -0.00111 -0.00053
O15 -0.00339 -0.00788 0.00269
O16 0.06463 0.01187 0.03382
O17 0.00363 -0.00545 0.00037
O18 0.00361 0.00042 -0.00142
O19 0.00730 -0.00130 -0.00132
O20 0.00049 0.00261 0.00002
O21 -0.00038 0.00034 -0.00081
O22 0.00204 0.00223 0.01470
O23 0.00067 -0.00013 -0.00169
O24 0.00411 0.00266 0.00469
O25 0.05264 -0.00968 -0.00022
O26 0.02143 0.01735 -0.02827
O27 0.00190 0.00135 -0.00386
O28 -0.00359 -0.00097 -0.00228
Sr1 -0.00089 0.00002 0.00178
Sr2 0.00257 0.00067 0.00140
Sr3 -0.00587 -0.00286 0.00037
Mo1 0.00208 -0.00017 0.00055
Mo2 0.00779 0.00992 0.00402
Mo3 0.01440 0.00051 -0.00142
Mo4 -0.00276 -0.00634 0.01292
Mo5 0.04381 -0.00305 0.00928
Mo6 -0.00311 0.01391 -0.00648
Mo7 -0.00386 -0.00388 0.01179
Sn1 0.00372 0.00653 0.00240
Sn2 0.10232 0.01269 0.04046

O5 moved by -0.01500 0.00000 0.00000
O1 0.00808 -0.00169 0.01259
O2 0.00160 -0.00181 0.00018
O3 -0.01639 0.01964 -0.00280
O4 0.00379 -0.00792 -0.00199
O5 0.30662 0.03594 0.05054
O6 0.00813 0.00889 0.01507
O7 0.00077 0.00054 -0.00134
O8 -0.00803 -0.02203 0.01364
O9 0.00536 0.00238 -0.00383
O10 0.00230 0.00278 0.00435
O11 0.00643 0.00139 0.00040
O12 0.00160 -0.00823 0.00146
O13 0.00017 0.00047 -0.01333
O14 0.00331 -0.00266 0.00013
O15 0.00483 0.00374 -0.00111
O16 -0.06240 -0.01330 -0.03536
O17 -0.00403 0.01200 0.00038
O18 -0.00799 -0.00281 0.00005
O19 -0.00975 0.00058 -0.00154
O20 -0.00670 -0.00186 -0.00502
O21 -0.00105 -0.00214 -0.00443
O22 -0.00201 -0.00980 -0.01079
O23 -0.00130 -0.00205 0.00186
O24 -0.00230 -0.00064 0.00276
O25 -0.05000 0.00900 -0.00026
O26 -0.01872 -0.01505 0.01780
O27 -0.00042 -0.00050 -0.00117
O28 0.00332 -0.00041 0.00013
Sr1 0.00177 -0.00088 -0.00403
Sr2 -0.00120 -0.00042 0.00211
Sr3 0.00643 0.00184 0.00300
Mo1 -0.00287 0.00453 0.00165
Mo2 -0.01728 -0.01635 0.00020
Mo3 -0.01624 0.00240 0.01010
Mo4 -0.00189 0.01419 -0.00834
Mo5 -0.04780 0.00581 -0.01437
Mo6 0.00579 -0.00116 0.00412
Mo7 0.00590 0.00645 -0.00531
Sn1 -0.00511 -0.00487 0.00093
Sn2 -0.09270 -0.01595 -0.02844

O5 moved by -0.00264 0.01477 0.00001
O1 -0.00349 0.00303 0.01220
O2 0.00172 0.00457 0.00060
O3 -0.01002 0.01040 -0.00165
O4 0.00067 -0.00253 -0.00102
O5 0.02033 -0.08017 -0.03296
O6 -0.01033 0.00071 0.01205
O7 0.00243 0.00120 -0.00148
O8 0.00723 -0.00436 -0.00211
O9 0.00078 0.00057 -0.00120
O10 0.00075 0.00034 0.00165
O11 -0.00062 0.00075 -0.00216
O12 0.01126 0.02291 -0.00081
O13 0.00013 -0.00345 -0.00316
O14 0.00033 -0.00078 0.00068
O15 -0.00008 -0.01231 -0.00627
O16 -0.00051 -0.01117 -0.00741
O17 -0.00763 0.01613 0.00237
O18 -0.00109 -0.00039 -0.00069
O19 -0.00171 0.00124 -0.00232
O20 -0.00336 0.00177 -0.00247
O21 0.00030 -0.00123 -0.00140
O22 0.00299 0.00410 0.00939
O23 -0.00006 -0.00216 0.00047
O24 0.00581 0.00633 0.00735
O25 -0.00843 0.00298 -0.00100
O26 0.00425 0.00117 -0.00979
O27 0.00263 0.00050 -0.00476
O28 0.00008 -0.00098 -0.00080
Sr1 0.00088 -0.00166 -0.00425
Sr2 0.00129 -0.00197 0.00183
Sr3 0.00128 0.00029 0.00151
Mo1 -0.00296 -0.01121 0.01131
Mo2 0.00772 0.01926 0.00846
Mo3 -0.00196 0.00466 -0.00357
Mo4 -0.00228 0.00154 0.00443
Mo5 -0.01902 0.02737 0.00314
Mo6 0.00166 -0.01140 0.00175
Mo7 0.00019 0.00349 0.00227
Sn1 0.00019 -0.00012 0.00269
Sn2 -0.00134 0.01058 0.00717

O5 moved by 0.00264 -0.01477 -0.00001
O1 -0.00061 -0.00163 -0.01117
O2 -0.00145 -0.00641 -0.00158
O3 0.01183 -0.01386 0.00293
O4 0.00214 -0.00452 -0.00161
O5 -0.01682 0.08245 0.03615
O6 0.00818 -0.00072 -0.01709
O7 0.00209 0.00230 -0.00306
O8 -0.00697 0.00597 0.00122
O9 0.00252 0.00245 -0.00550
O10 0.00127 0.00057 0.00150
O11 -0.00126 -0.00259 -0.00042
O12 -0.01153 -0.02727 0.00631
O13 0.00169 0.00261 0.00191
O14 0.00128 -0.00306 -0.00110
O15 0.00150 0.00833 0.00745
O16 0.00527 0.01012 0.00760
O17 0.00708 -0.00954 -0.00155
O18 -0.00344 -0.00206 -0.00067
O19 -0.00085 -0.00195 -0.00053
O20 -0.00285 -0.00098 -0.00252
O21 -0.00176 -0.00058 -0.00385
O22 -0.00275 -0.01185 -0.00560
O23 -0.00060 0.00002 -0.00033
O24 -0.00448 -0.00478 -0.00010
O25 0.01231 -0.00377 0.00065
O26 -0.00195 0.00062 0.00009
O27 -0.00127 0.00039 -0.00014
O28 -0.00036 -0.00037 -0.00138
Sr1 0.00000 0.00086 0.00213
Sr2 0.00007 0.00220 0.00174
Sr3 -0.00070 -0.00137 0.00178
Mo1 0.00238 0.01559 -0.00965
Mo2 -0.01204 -0.02616 -0.00737
Mo3 0.00006 -0.00166 0.01240
Mo4 -0.00244 0.00653 -0.00002
Mo5 0.01579 -0.02377 -0.00788
Mo6 0.00090 0.02385 -0.00415
Mo7 0.00190 -0.00112 0.00438
Sn1 -0.00165 0.00167 0.00059
Sn2 -0.00246 -0.01646 -0.00154

O5 moved by -0.00002 -0.00522 0.01406
O1 -0.01223 0.01244 0.00960
O2 -0.00284 -0.00404 -0.00544
O3 0.00524 -0.00798 -0.00257
O4 0.00083 -0.00383 -0.00182
O5 -0.03448 -0.00915 -0.20728
O6 -0.01902 0.00819 0.01371
O7 0.00161 -0.00151 0.00270
O8 -0.01415 -0.01166 0.00788
O9 -0.00161 0.00050 0.00227
O10 0.00179 0.00113 0.00879
O11 -0.00379 -0.00388 -0.00346
O12 0.00194 0.00263 -0.00712
O13 0.00533 -0.00194 0.01859
O14 -0.00064 0.00149 0.00203
O15 0.00480 -0.01215 0.02552
O16 0.03258 0.00257 -0.01698
O17 0.00105 0.00221 -0.00258
O18 -0.00187 -0.00102 -0.00050
O19 -0.00005 -0.00120 -0.00289
O20 -0.00252 0.00017 -0.00208
O21 0.00256 0.00071 0.00210
O22 0.00048 0.00467 0.00671
O23 0.00012 -0.00168 0.00191
O24 0.02726 0.02240 0.01841
O25 -0.01629 0.00165 -0.00211
O26 -0.00860 -0.00495 -0.00343
O27 0.00151 -0.00004 -0.00260
O28 -0.00103 -0.00173 0.00185
Sr1 0.00076 -0.00260 -0.01027
Sr2 0.00036 0.00125 0.00274
Sr3 0.00034 -0.00052 0.00187
Mo1 -0.00003 0.00715 0.01158
Mo2 0.02184 -0.00428 0.05354
Mo3 0.00140 -0.00662 -0.01123
Mo4 0.00011 0.00773 -0.00277
Mo5 -0.03088 -0.02221 0.06240
Mo6 0.00262 0.00931 0.00516
Mo7 0.00144 0.00678 -0.00707
Sn1 -0.00089 0.00799 -0.00702
Sn2 0.03498 0.00205 0.03986

O5 moved by 0.00002 0.00522 -0.01406
O1 0.00846 -0.01143 -0.00861
O2 0.00310 0.00206 0.00449
O3 -0.00372 0.00473 0.00382
O4 0.00201 -0.00324 -0.00079
O5 0.03891 0.01229 0.21603
O6 0.01662 -0.00773 -0.01853
O7 0.00290 0.00504 -0.00731
O8 0.01409 0.01302 -0.00864
O9 0.00498 0.00256 -0.00905
O10 0.00027 -0.00021 -0.00564
O11 0.00188 0.00202 0.00081
O12 -0.00190 -0.00636 0.01286
O13 -0.00334 0.00108 -0.01958
O14 0.00228 -0.00530 -0.00249
O15 -0.00354 0.00871 -0.02541
O16 -0.02841 -0.00367 0.01742
O17 -0.00138 0.00414 0.00336
O18 -0.00269 -0.00145 -0.00085
O19 -0.00257 0.00050 0.00006
O20 -0.00373 0.00055 -0.00302
O21 -0.00406 -0.00251 -0.00740
O22 -0.00030 -0.01251 -0.00327
O23 -0.00079 -0.00047 -0.00179
O24 -0.02664 -0.02143 -0.01168
O25 0.02024 -0.00247 0.00189
O26 0.01097 0.00674 -0.00604
O27 -0.00010 0.00093 -0.00243
O28 0.00073 0.00037 -0.00409
Sr1 0.00014 0.00182 0.00830
Sr2 0.00101 -0.00104 0.00071
Sr3 0.00025 -0.00057 0.00135
Mo1 -0.00060 -0.00264 -0.00971
Mo2 -0.02724 -0.00243 -0.05269
Mo3 -0.00343 0.00946 0.02029
Mo4 -0.00491 0.00036 0.00706
Mo5 0.02708 0.02414 -0.07210
Mo6 0.00006 0.00318 -0.00748
Mo7 0.00071 -0.00435 0.01382
Sn1 -0.00061 -0.00640 0.01047
Sn2 -0.03669 -0.00746 -0.03414

O6 moved by 0.01500 0.00000 0.00000
O1 -0.00634 0.00362 0.00116
O2 -0.00020 0.00023 -0.00179
O3 0.00181 0.00570 -0.00046
O4 0.00219 -0.00449 -0.00036
O5 -0.00791 -0.01011 -0.02168
O6 -0.22692 -0.10228 -0.14867
O7 0.00373 0.00372 -0.00315
O8 -0.00417 0.02660 -0.00765
O9 -0.00071 -0.00134 0.01363
O10 0.00253 0.00157 0.00636
O11 -0.00656 -0.00171 -0.00561
O12 -0.00254 0.00022 0.00318
O13 0.02250 -0.01761 0.00033
O14 -0.00141 0.01323 0.00492
O15 -0.00170 -0.00296 0.00159
O16 -0.00306 0.00336 0.04975
O17 -0.00041 -0.00603 0.00719
O18 -0.00080 -0.00148 -0.00030
O19 0.00305 0.00192 -0.00289
O20 0.00032 0.00079 -0.00451
O21 0.02683 -0.00158 0.00694
O22 0.03075 0.01118 -0.01163
O23 0.00113 0.00197 -0.00201
O24 -0.00202 0.00200 0.00587
O25 0.04561 0.00386 0.01197
O26 0.00239 -0.00186 -0.00186
O27 0.00238 0.00056 -0.00524
O28 -0.00573 -0.00145 -0.00237
Sr1 0.01358 -0.00338 -0.00673
Sr2 0.00252 0.00116 -0.00198
Sr3 -0.00430 -0.00434 -0.00458
Mo1 0.00524 -0.00122 0.00529
Mo2 0.14153 0.08563 0.09854
Mo3 -0.02698 -0.00147 -0.00851
Mo4 -0.00486 0.00648 -0.00228
Mo5 0.02202 -0.00285 -0.00623
Mo6 -0.00061 -0.00884 0.00712
Mo7 -0.00076 -0.00326 0.01114
Sn1 0.00110 0.00314 0.00113
Sn2 -0.02321 0.00135 0.01438

O6 moved by -0.01500 0.00000 0.00000
O1 0.00213 -0.00216 0.00011
O2 0.00041 -0.00219 0.00078
O3 -0.00017 -0.00916 0.00172
O4 0.00061 -0.00255 -0.00224
O5 0.01012 0.01190 0.02452
O6 0.22426 0.10603 0.14781
O7 0.00081 -0.00018 -0.00144
O8 0.00456 -0.02489 0.00689
O9 0.00384 0.00424 -0.02010
O10 -0.00048 -0.00065 -0.00316
O11 0.00451 -0.00015 0.00291
O12 0.00254 -0.00407 0.00247
O13 -0.02009 0.01615 -0.00143
O14 0.00292 -0.01667 -0.00528
O15 0.00310 -0.00100 -0.00039
O16 0.00709 -0.00425 -0.04996
O17 0.00022 0.01220 -0.00628
O18 -0.00367 -0.00096 -0.00106
O19 -0.00548 -0.00257 0.00002
O20 -0.00647 -0.00002 -0.00055
O21 -0.02774 -0.00026 -0.01204
O22 -0.02975 -0.01840 0.01491
O23 -0.00175 -0.00410 0.00212
O24 0.00329 -0.00048 0.00139
O25 -0.04268 -0.00493 -0.01284
O26 -0.00007 0.00372 -0.00790
O27 -0.00093 0.00034 0.00019
O28 0.00537 0.00009 0.00015
Sr1 -0.01328 0.00289 0.00551
Sr2 -0.00114 -0.00092 0.00543
Sr3 0.00489 0.00325 0.00781
Mo1 -0.00587 0.00580 -0.00345
Mo2 -0.14598 -0.09678 -0.10353
Mo3 0.02573 0.00478 0.01844
Mo4 0.00011 0.00154 0.00668
Mo5 -0.02517 0.00620 0.00130
Mo6 0.00327 0.02113 -0.00934
Mo7 0.00276 0.00557 -0.00431
Sn1 -0.00245 -0.00151 0.00227
Sn2 0.02068 -0.00701 -0.00811

O6 moved by -0.00264 0.01477 0.00001
O1 -0.00502 0.00332 0.00074
O2 0.00093 -0.00030 -0.00068
O3 0.00098 0.00290 -0.00037
O4 0.00176 -0.00377 -0.00100
O5 -0.00587 0.00208 0.01354
O6 -0.06264 -0.15893 -0.11657
O7 0.00270 0.00398 -0.00282
O8 0.01217 0.03753 0.00727
O9 0.00103 -0.00320 -0.00465
O10 0.00167 0.00178 0.00380
O11 -0.00097 0.00216 -0.00251
O12 -0.00066 0.00344 -0.00045
O13 -0.00784 0.00251 -0.00478
O14 0.01257 0.00896 0.01190
O15 -0.00006 -0.00340 0.00172
O16 -0.00574 0.00760 0.03113
O17 -0.00911 0.01761 -0.01541
O18 -0.00269 -0.00163 -0.00069
O19 -0.00056 0.00184 -0.00173
O20 -0.00176 0.00184 -0.00364
O21 0.00402 -0.00073 0.00062
O22 0.01186 -0.00380 -0.00371
O23 -0.00034 -0.00052 -0.00196
O24 0.00165 0.00481 0.00949
O25 0.01554 -0.01194 -0.01024
O26 0.00150 -0.00144 -0.00235
O27 -0.00379 0.00849 -0.00366
O28 -0.00141 0.00030 -0.00158
Sr1 0.00175 0.00344 -0.00088
Sr2 0.00033 0.00053 0.00135
Sr3 -0.00192 -0.00242 -0.00203
Mo1 0.00800 -0.02348 0.00249
Mo2 0.06036 0.09783 0.08800
Mo3 -0.02474 0.01934 -0.00206
Mo4 -0.00226 0.00620 -0.00053
Mo5 0.00761 -0.00561 -0.00747
Mo6 -0.00257 -0.00159 0.00227
Mo7 0.00023 -0.00844 0.01036
Sn1 -0.00146 -0.00761 0.00244
Sn2 -0.00525 0.00032 0.00465

O6 moved by 0.00264 -0.01477 -0.00001
O1 0.00085 -0.00189 0.00052
O2 -0.00069 -0.00166 -0.00031
O3 0.00067 -0.00632 0.00164
O4 0.00104 -0.00326 -0.00162
O5 0.00823 -0.00014 -0.01068
O6 0.06303 0.15941 0.11425
O7 0.00182 -0.00049 -0.00172
O8 -0.01237 -0.03672 -0.00860
O9 0.00227 0.00628 -0.00206
O10 0.00036 -0.00087 -0.00063
O11 -0.00091 -0.00391 -0.00013
O12 0.00069 -0.00721 0.00603
O13 0.00990 -0.00347 0.00361
O14 -0.01076 -0.01264 -0.01207
O15 0.00144 -0.00054 -0.00052
O16 0.01020 -0.00869 -0.03096
O17 0.00866 -0.01123 0.01592
O18 -0.00181 -0.00083 -0.00068
O19 -0.00205 -0.00257 -0.00112
O20 -0.00446 -0.00108 -0.00139
O21 -0.00557 -0.00105 -0.00592
O22 -0.01176 -0.00411 0.00738
O23 -0.00033 -0.00159 0.00209
O24 -0.00041 -0.00327 -0.00223
O25 -0.01163 0.01118 0.01005
O26 0.00083 0.00331 -0.00738
O27 0.00504 -0.00743 -0.00127
O28 0.00113 -0.00162 -0.00060
Sr1 -0.00093 -0.00422 -0.00113
Sr2 0.00102 -0.00029 0.00219
Sr3 0.00251 0.00133 0.00531
Mo1 -0.00859 0.02790 -0.00051
Mo2 -0.06657 -0.10446 -0.08970
Mo3 0.02259 -0.01652 0.01084
Mo4 -0.00246 0.00183 0.00496
Mo5 -0.01070 0.00895 0.00256
Mo6 0.00521 0.01411 -0.00462
Mo7 0.00188 0.01074 -0.00379
Sn1 0.00000 0.00916 0.00086
Sn2 0.00267 -0.00608 0.00145

O6 moved by -0.00002 -0.00522 0.01406
O1 -0.00644 0.00382 0.00263
O2 -0.00053 -0.00090 -0.00089
O3 0.00081 0.00330 -0.00061
O4 0.00233 -0.00495 0.00034
O5 -0.01213 0.01201 0.01869
O6 -0.10170 -0.06939 -0.24787
O7 0.00258 0.00348 -0.00133
O8 -0.00596 0.01321 -0.02165
O9 0.01764 0.00021 0.03156
O10 0.00239 0.00214 0.00689
O11 -0.00703 -0.00196 -0.00733
O12 -0.00164 0.00000 0.00301
O13 0.01463 -0.01023 -0.00654
O14 0.00377 0.01555 0.00336
O15 -0.00098 -0.00410 0.00300
O16 -0.00232 0.00301 0.03653
O17 0.01216 -0.02224 0.01544
O18 -0.00157 -0.00154 0.00047
O19 0.00109 0.00044 -0.00214
O20 -0.00166 -0.00074 -0.00805
O21 0.02011 -0.00120 0.00489
O22 -0.00149 -0.00320 -0.00901
O23 -0.00138 -0.01075 -0.00015
O24 0.00352 0.00620 0.01257
O25 0.03000 -0.00496 -0.00935
O26 0.00096 -0.00291 0.00022
O27 0.00339 0.00354 -0.01260
O28 -0.00216 -0.00122 -0.00309
Sr1 0.00015 -0.00179 0.00514
Sr2 0.00237 0.00163 -0.00536
Sr3 -0.00281 -0.00377 -0.00629
Mo1 0.00089 0.00719 0.01719
Mo2 0.08328 0.07201 0.14801
Mo3 -0.04604 -0.00890 0.01771
Mo4 -0.00373 0.00747 -0.00526
Mo5 0.00843 -0.00707 -0.01632
Mo6 0.00154 0.00199 0.00538
Mo7 -0.00248 0.00706 0.01373
Sn1 -0.00140 -0.00015 0.00535
Sn2 -0.00853 -0.00226 0.01176

O6 moved by 0.00002 0.00522 -0.01406
O1 0.00228 -0.00238 -0.00138
O2 0.00077 -0.00107 -0.00008
O3 0.00085 -0.00677 0.00189
O4 0.00048 -0.00209 -0.00295
O5 0.01477 -0.01045 -0.01599
O6 0.10318 0.07431 0.24471
O7 0.00194 0.00002 -0.00322
O8 0.00642 -0.01183 0.02111
O9 -0.01391 0.00269 -0.03704
O10 -0.00036 -0.00123 -0.00374
O11 0.00515 0.00010 0.00471
O12 0.00167 -0.00382 0.00260
O13 -0.01275 0.00935 0.00524
O14 -0.00220 -0.01918 -0.00386
O15 0.00238 0.00017 -0.00183
O16 0.00677 -0.00390 -0.03625
O17 -0.01295 0.02921 -0.01516
O18 -0.00294 -0.00091 -0.00183
O19 -0.00368 -0.00116 -0.00068
O20 -0.00455 0.00149 0.00299
O21 -0.02139 -0.00064 -0.00999
O22 0.00145 -0.00472 0.01278
O23 0.00068 0.00853 0.00030
O24 -0.00228 -0.00466 -0.00533
O25 -0.02611 0.00429 0.00926
O26 0.00138 0.00477 -0.00991
O27 -0.00198 -0.00272 0.00762
O28 0.00187 -0.00015 0.00090
Sr1 0.00030 0.00124 -0.00675
Sr2 -0.00101 -0.00140 0.00885
Sr3 0.00341 0.00268 0.00955
Mo1 -0.00157 -0.00262 -0.01553
Mo2 -0.09189 -0.08436 -0.15153
Mo3 0.04479 0.01199 -0.00814
Mo4 -0.00099 0.00058 0.00967
Mo5 -0.01154 0.01045 0.01151
Mo6 0.00112 0.01063 -0.00777
Mo7 0.00458 -0.00460 -0.00704
Sn1 -0.00006 0.00173 -0.00197
Sn2 0.00595 -0.00358 -0.00573

O7 moved by 0.01500 0.00000 0.00000
O1 0.00141 0.00016 -0.00011
O2 0.00189 -0.00059 -0.00010
O3 0.00152 -0.00242 0.00068
O4 0.00220 -0.00349 -0.00164
O5 0.00267 0.00136 0.00095
O6 0.00040 0.00072 -0.00202
O7 -0.11906 -0.08664 0.11967
O8 0.00247 0.00811 -0.01042
O9 0.00412 0.00309 -0.00435
O10 0.01529 -0.01057 -0.00157
O11 0.00099 -0.00135 -0.00219
O12 0.00024 -0.00117 0.00119
O13 0.00224 0.00228 -0.00074
O14 0.00315 -0.00370 -0.00014
O15 0.00157 -0.00119 0.00026
O16 0.00116 -0.00113 -0.00312
O17 -0.00004 0.00252 -0.00070
O18 -0.00490 -0.00430 -0.00087
O19 -0.00359 -0.00036 -0.00203
O20 0.00297 -0.00327 0.01362
O21 0.00602 0.00967 0.00341
O22 0.00001 -0.00252 0.00208
O23 -0.01316 0.00763 0.01339
O24 0.00443 -0.00411 0.01117
O25 -0.00021 0.00004 -0.00154
O26 0.00205 0.00209 -0.00804
O27 0.00332 -0.00427 -0.01395
O28 0.03042 0.01681 -0.02045
Sr1 0.00289 -0.00004 -0.00272
Sr2 -0.00020 -0.00005 0.00134
Sr3 0.00285 -0.00079 0.00277
Mo1 -0.00186 0.00215 0.00808
Mo2 -0.00184 -0.00866 0.00556
Mo3 -0.00945 -0.00221 0.00054
Mo4 -0.00208 0.00931 0.01057
Mo5 -0.00494 -0.00059 -0.00300
Mo6 -0.00124 0.00344 -0.00540
Mo7 0.08563 0.07294 -0.11467
Sn1 -0.01786 0.00441 -0.00102
Sn2 -0.00146 -0.00332 0.00552

O7 moved by -0.01500 0.00000 0.00000
O1 -0.00557 0.00127 0.00138
O2 -0.00167 -0.00135 -0.00088
O3 0.00012 -0.00104 0.00061
O4 0.00058 -0.00352 -0.00096
O5 -0.00032 0.00049 0.00198
O6 -0.00253 -0.00070 -0.00322
O7 0.12588 0.09000 -0.12402
O8 -0.00223 -0.00679 0.00985
O9 -0.00083 -0.00007 -0.00236
O10 -0.01369 0.01183 0.00481
O11 -0.00292 -0.00049 -0.00043
O12 -0.00023 -0.00267 0.00449
O13 -0.00039 -0.00316 -0.00048
O14 -0.00155 -0.00010 -0.00030
O15 -0.00017 -0.00273 0.00089
O16 0.00332 0.00006 0.00328
O17 -0.00034 0.00392 0.00150
O18 0.00045 0.00187 -0.00050
O19 0.00105 -0.00034 -0.00079
O20 -0.00917 0.00409 -0.01885
O21 -0.00747 -0.01158 -0.00872
O22 0.00014 -0.00527 0.00158
O23 0.01263 -0.00987 -0.01316
O24 -0.00308 0.00550 -0.00376
O25 0.00401 -0.00086 0.00120
O26 0.00027 -0.00023 -0.00166
O27 -0.00198 0.00522 0.00901
O28 -0.03026 -0.01761 0.01781
Sr1 -0.00194 -0.00082 0.00060
Sr2 0.00157 0.00029 0.00218
Sr3 -0.00226 -0.00032 0.00057
Mo1 0.00127 0.00228 -0.00640
Mo2 -0.00234 0.00206 -0.00466
Mo3 0.00761 0.00514 0.00833
Mo4 -0.00270 -0.00138 -0.00623
Mo5 0.00179 0.00389 -0.00189
Mo6 0.00389 0.00905 0.00300
Mo7 -0.08617 -0.07084 0.12121
Sn1 0.01644 -0.00279 0.00443
Sn2 -0.00117 -0.00240 0.00056

O7 moved by -0.00264 0.01477 0.00001
O1 -0.00195 0.00093 -0.00025
O2 -0.00045 -0.00184 -0.00137
O3 0.00089 -0.00090 -0.00136
O4 0.00071 -0.00046 -0.00153
O5 0.00210 0.00051 -0.00202
O6 0.00062 0.00247 0.00003
O7 -0.06496 -0.23681 0.23066
O8 0.00467 0.01537 -0.02145
O9 0.00405 0.00396 -0.00479
O10 -0.00233 0.00078 0.00574
O11 -0.00136 -0.00256 -0.00387
O12 0.00090 -0.00161 -0.00060
O13 0.00081 0.00413 -0.00075
O14 0.00277 -0.00793 -0.00009
O15 0.00011 -0.00564 0.00185
O16 0.00211 -0.00206 -0.00735
O17 -0.00011 0.00399 -0.00026
O18 -0.00437 0.00016 0.00209
O19 -0.00159 -0.00063 -0.00193
O20 -0.01074 -0.00453 -0.00695
O21 0.01719 0.01782 0.00729
O22 -0.00044 -0.00408 0.00341
O23 -0.00420 0.03872 -0.01332
O24 -0.01444 0.00622 -0.01310
O25 0.00041 0.00060 -0.00144
O26 0.00128 -0.00034 -0.00550
O27 -0.00075 -0.01352 0.00450
O28 0.03305 -0.00525 0.00299
Sr1 0.00665 -0.01755 -0.00751
Sr2 0.00018 -0.00133 0.00146
Sr3 -0.00246 -0.00091 0.00698
Mo1 -0.00089 0.00542 0.00584
Mo2 -0.00334 -0.01619 0.00999
Mo3 -0.01393 -0.00256 -0.00385
Mo4 0.00039 0.00514 -0.00045
Mo5 0.00322 0.01081 0.00837
Mo6 0.00210 0.00825 0.00228
Mo7 0.05424 0.20006 -0.20119
Sn1 -0.01030 0.00503 0.00242
Sn2 0.00017 -0.00371 0.00503

O7 moved by 0.00264 -0.01477 -0.00001
O1 -0.00218 0.00049 0.00151
O2 0.00070 -0.00010 0.00039
O3 0.00076 -0.00259 0.00267
O4 0.00211 -0.00663 -0.00109
O5 0.00030 0.00134 0.00492
O6 -0.00271 -0.00244 -0.00531
O7 0.06587 0.23774 -0.22605
O8 -0.00439 -0.01383 0.02050
O9 -0.00075 -0.00095 -0.00188
O10 0.00434 0.00010 -0.00262
O11 -0.00056 0.00073 0.00123
O12 -0.00088 -0.00223 0.00622
O13 0.00103 -0.00507 -0.00045
O14 -0.00118 0.00423 -0.00032
O15 0.00127 0.00178 -0.00071
O16 0.00236 0.00100 0.00741
O17 -0.00027 0.00246 0.00104
O18 -0.00011 -0.00257 -0.00345
O19 -0.00097 -0.00008 -0.00091
O20 0.00459 0.00524 0.00211
O21 -0.01901 -0.02005 -0.01269
O22 0.00060 -0.00369 0.00023
O23 0.00368 -0.04021 0.01277
O24 0.01593 -0.00479 0.02063
O25 0.00334 -0.00142 0.00107
O26 0.00106 0.00226 -0.00430
O27 0.00212 0.01444 -0.00943
O28 -0.03319 0.00373 -0.00496
Sr1 -0.00564 0.01645 0.00533
Sr2 0.00119 0.00158 0.00207
Sr3 0.00299 -0.00027 -0.00353
Mo1 0.00028 -0.00096 -0.00405
Mo2 -0.00084 0.00946 -0.00893
Mo3 0.01208 0.00547 0.01271
Mo4 -0.00524 0.00296 0.00503
Mo5 -0.00640 -0.00753 -0.01317
Mo6 0.00051 0.00420 -0.00470
Mo7 -0.04876 -0.19475 0.19876
Sn1 0.00877 -0.00344 0.00086
Sn2 -0.00278 -0.00202 0.00111

O7 moved by -0.00002 -0.00522 0.01406
O1 -0.00370 -0.00004 0.00239
O2 0.00200 0.00086 0.00269
O3 0.00071 -0.00512 0.00601
O4 0.00008 -0.00632 -0.00074
O5 -0.00006 0.00164 0.00794
O6 -0.00250 -0.00152 -0.00286
O7 0.14106 0.31741 -0.45744
O8 -0.00473 -0.01755 0.02592
O9 -0.00085 -0.00096 -0.00375
O10 -0.00874 0.00632 -0.00825
O11 -0.00136 0.00038 0.00190
O12 -0.00122 -0.00647 0.01214
O13 0.00098 -0.00583 -0.00009
O14 -0.00196 0.00407 -0.00114
O15 0.00286 -0.00035 0.00055
O16 0.00391 0.00179 0.01522
O17 -0.00071 0.00512 0.00321
O18 -0.00624 0.00680 0.00101
O19 -0.00002 0.00005 0.00096
O20 0.01572 0.00225 0.01342
O21 -0.01213 -0.01121 -0.01354
O22 0.00049 -0.00290 0.00155
O23 0.02085 -0.04592 -0.01464
O24 0.02006 -0.00819 0.01991
O25 0.00352 -0.00117 0.00312
O26 -0.00034 0.00083 0.00150
O27 -0.01099 0.01553 0.01978
O28 -0.04754 0.00043 -0.01177
Sr1 -0.00450 0.01506 0.01113
Sr2 0.00024 -0.00052 0.00050
Sr3 0.00417 0.00343 -0.00300
Mo1 0.00361 0.00361 -0.01950
Mo2 -0.00103 0.00890 -0.01901
Mo3 0.01054 0.00618 0.01303
Mo4 0.00681 -0.00282 -0.00251
Mo5 -0.00864 -0.00395 -0.02103
Mo6 -0.00151 0.00275 -0.01312
Mo7 -0.13056 -0.27906 0.42546
Sn1 0.01465 -0.00270 0.00770
Sn2 -0.00290 -0.00079 -0.00463

O7 moved by 0.00002 0.00522 -0.01406
O1 -0.00050 0.00147 -0.00113
O2 -0.00174 -0.00281 -0.00366
O3 0.00093 0.00160 -0.00467
O4 0.00272 -0.00082 -0.00188
O5 0.00247 0.00021 -0.00504
O6 0.00046 0.00164 -0.00229
O7 -0.14978 -0.33829 0.48235
O8 0.00505 0.01920 -0.02722
O9 0.00418 0.00402 -0.00297
O10 0.01091 -0.00555 0.01122
O11 -0.00057 -0.00223 -0.00453
O12 0.00125 0.00261 -0.00652
O13 0.00085 0.00497 -0.00110
O14 0.00359 -0.00787 0.00072
O15 -0.00143 -0.00354 0.00060
O16 0.00061 -0.00286 -0.01509
O17 0.00033 0.00135 -0.00242
O18 0.00179 -0.00923 -0.00240
O19 -0.00254 -0.00076 -0.00378
O20 -0.02216 -0.00156 -0.01843
O21 0.01086 0.00961 0.00829
O22 -0.00034 -0.00487 0.00215
O23 -0.02222 0.04477 0.01548
O24 -0.01859 0.00949 -0.01269
O25 0.00018 0.00038 -0.00348
O26 0.00265 0.00111 -0.01125
O27 0.01242 -0.01501 -0.02469
O28 0.04809 -0.00212 0.01030
Sr1 0.00555 -0.01640 -0.01327
Sr2 0.00114 0.00076 0.00305
Sr3 -0.00397 -0.00511 0.00719
Mo1 -0.00422 0.00092 0.02124
Mo2 -0.00321 -0.01585 0.02003
Mo3 -0.01263 -0.00340 -0.00432
Mo4 -0.01151 0.01082 0.00711
Mo5 0.00548 0.00732 0.01632
Mo6 0.00411 0.00977 0.01064
Mo7 0.14584 0.30680 -0.45021
Sn1 -0.01633 0.00440 -0.00437
Sn2 0.00031 -0.00496 0.01071

O8 moved by 0.01500 0.00000 0.00000
O1 -0.00142 0.00079 -0.00002
O2 0.00266 0.00027 0.00058
O3 0.00482 -0.00094 0.00138
O4 0.00166 -0.00341 -0.00114
O5 0.00939 0.00969 -0.01051
O6 -0.00552 0.01167 -0.00494
O7 0.00460 0.00677 -0.00564
O8 -0.08400 0.02158 0.00380
O9 0.00154 0.00177 -0.00377
O10 0.00137 0.00018 0.00081
O11 0.01240 -0.00861 -0.00006
O12 0.00218 -0.00710 -0.00644
O13 0.00271 0.00037 0.00006
O14 0.00176 -0.00110 0.00018
O15 0.00026 -0.00135 -0.00031
O16 -0.00179 -0.00280 0.00639
O17 0.00113 -0.01392 -0.00296
O18 -0.00263 -0.00148 -0.00113
O19 0.00141 0.00552 0.00180
O20 0.00854 0.00529 -0.00530
O21 0.00020 -0.00033 -0.00201
O22 0.00089 -0.00321 0.00192
O23 0.00001 -0.00040 -0.00814
O24 -0.00102 0.00033 0.00243
O25 0.00661 -0.02255 0.00644
O26 0.00202 0.00138 -0.00502
O27 -0.00905 0.00065 0.00223
O28 -0.00386 -0.00353 0.00753
Sr1 0.00123 0.00086 -0.00082
Sr2 0.00005 0.00034 0.00304
Sr3 -0.00028 -0.00102 0.00136
Mo1 0.01539 0.01989 0.00113
Mo2 0.04076 -0.00715 0.00582
Mo3 -0.00286 -0.00021 0.00266
Mo4 -0.00270 0.00385 0.00265
Mo5 0.00338 0.00111 0.00367
Mo6 -0.00979 0.00028 -0.00392
Mo7 0.01651 -0.01156 0.00762
Sn1 -0.00728 0.00173 -0.00209
Sn2 -0.01124 -0.00366 0.00074

O8 moved by -0.01500 0.00000 0.00000
O1 -0.00275 0.00064 0.00127
O2 -0.00244 -0.00223 -0.00158
O3 -0.00326 -0.00251 -0.00015
O4 0.00113 -0.00362 -0.00148
O5 -0.00687 -0.00766 0.01314
O6 0.00321 -0.01168 -0.00037
O7 -0.00010 -0.00328 0.00104
O8 0.08388 -0.01706 -0.00550
O9 0.00174 0.00124 -0.00295
O10 0.00066 0.00072 0.00236
O11 -0.01397 0.00643 -0.00259
O12 -0.00217 0.00315 0.01189
O13 -0.00088 -0.00120 -0.00124
O14 -0.00017 -0.00277 -0.00061
O15 0.00112 -0.00261 0.00149
O16 0.00623 0.00174 -0.00610
O17 -0.00143 0.01969 0.00374
O18 -0.00186 -0.00097 -0.00023
O19 -0.00390 -0.00631 -0.00470
O20 -0.01510 -0.00470 0.00043
O21 -0.00168 -0.00147 -0.00325
O22 -0.00075 -0.00462 0.00176
O23 -0.00064 -0.00172 0.00843
O24 0.00224 0.00118 0.00479
O25 -0.00296 0.02225 -0.00685
O26 0.00032 0.00049 -0.00474
O27 0.01042 0.00057 -0.00733
O28 0.00356 0.00213 -0.00960
Sr1 -0.00037 -0.00167 -0.00126
Sr2 0.00132 -0.00011 0.00048
Sr3 0.00086 -0.00006 0.00193
Mo1 -0.01586 -0.01517 0.00061
Mo2 -0.04465 -0.00274 -0.00359
Mo3 0.00109 0.00318 0.00619
Mo4 -0.00203 0.00416 0.00179
Mo5 -0.00639 0.00232 -0.00848
Mo6 0.01242 0.01235 0.00166
Mo7 -0.01440 0.01421 -0.00110
Sn1 0.00583 -0.00015 0.00535
Sn2 0.00862 -0.00212 0.00536

O8 moved by -0.00264 0.01477 0.00001
O1 0.00116 -0.00351 0.00106
O2 0.00153 0.00066 0.00195
O3 0.00241 -0.01641 0.00340
O4 0.00109 -0.00358 0.00000
O5 0.02192 -0.00195 -0.00975
O6 0.02546 0.03990 0.02686
O7 0.00922 0.01682 -0.01514
O8 0.03322 -0.43673 0.12312
O9 0.00306 0.00117 0.00101
O10 0.00088 -0.00055 -0.00232
O11 -0.01757 0.00581 -0.00306
O12 -0.00866 -0.00291 0.02353
O13 -0.00008 -0.00810 0.00395
O14 -0.00002 0.00665 0.00046
O15 0.00236 0.00044 -0.00340
O16 0.00456 -0.00929 -0.04126
O17 -0.00481 0.07815 0.01002
O18 -0.00006 -0.00039 -0.00076
O19 0.01843 0.01281 0.00463
O20 0.00744 0.00273 -0.00413
O21 0.00442 0.00025 -0.00107
O22 -0.00026 0.00461 0.00302
O23 0.00208 -0.01372 0.00372
O24 -0.00052 -0.00325 -0.00048
O25 -0.05365 0.02581 -0.00182
O26 0.00136 0.00638 -0.01198
O27 -0.00393 0.05870 -0.02099
O28 -0.00910 0.00003 -0.01267
Sr1 0.00476 -0.00653 -0.00587
Sr2 0.00212 -0.00001 -0.00138
Sr3 0.00267 0.00130 0.00572
Mo1 0.01480 -0.07357 -0.04592
Mo2 -0.00958 0.30103 -0.09807
Mo3 -0.01881 -0.00641 -0.00741
Mo4 -0.00451 -0.00063 0.00623
Mo5 -0.01506 0.01915 0.01001
Mo6 -0.01148 0.00527 -0.00482
Mo7 -0.02460 -0.00743 0.04717
Sn1 0.00670 0.00456 0.00949
Sn2 0.01107 0.00277 0.00696

O8 moved by 0.00264 -0.01477 -0.00001
O1 -0.00530 0.00491 0.00020
O2 -0.00127 -0.00258 -0.00296
O3 -0.00066 0.01300 -0.00211
O4 0.00171 -0.00346 -0.00263
O5 -0.01948 0.00351 0.01282
O6 -0.02677 -0.03928 -0.03119
O7 -0.00461 -0.01323 0.01042
O8 -0.03423 0.41524 -0.11146
O9 0.00023 0.00182 -0.00764
O10 0.00114 0.00143 0.00540
O11 0.01624 -0.00762 0.00062
O12 0.00857 -0.00048 -0.01789
O13 0.00187 0.00713 -0.00511
O14 0.00163 -0.01041 -0.00085
O15 -0.00095 -0.00434 0.00456
O16 -0.00019 0.00761 0.04077
O17 0.00443 -0.07259 -0.00962
O18 -0.00443 -0.00206 -0.00064
O19 -0.02130 -0.01365 -0.00762
O20 -0.01343 -0.00182 -0.00084
O21 -0.00582 -0.00206 -0.00417
O22 0.00038 -0.01237 0.00067
O23 -0.00266 0.01177 -0.00401
O24 0.00180 0.00477 0.00765
O25 0.05602 -0.02637 0.00153
O26 0.00094 -0.00448 0.00215
O27 0.00518 -0.05945 0.01694
O28 0.00872 -0.00120 0.01036
Sr1 -0.00385 0.00581 0.00368
Sr2 -0.00076 0.00024 0.00496
Sr3 -0.00204 -0.00238 -0.00240
Mo1 -0.01405 0.07610 0.04725
Mo2 0.00575 -0.27968 0.08609
Mo3 0.01671 0.00941 0.01607
Mo4 -0.00023 0.00864 -0.00168
Mo5 0.01169 -0.01578 -0.01488
Mo6 0.01391 0.00684 0.00233
Mo7 0.02660 0.00846 -0.03978
Sn1 -0.00808 -0.00306 -0.00624
Sn2 -0.01337 -0.00834 -0.00078

O8 moved by -0.00002 -0.00522 0.01406
O1 -0.00582 0.00361 0.00135
O2 -0.00159 -0.00259 -0.00220
O3 0.00030 0.00778 -0.00180
O4 0.00110 -0.00297 -0.00156
O5 -0.01959 -0.00259 0.01303
O6 -0.01669 -0.00851 -0.03157
O7 -0.00999 -0.02602 0.02133
O8 -0.00150 0.25662 -0.20099
O9 0.00133 0.00239 -0.00554
O10 0.00140 0.00221 0.00753
O11 0.00296 -0.00536 -0.00623
O12 -0.00570 0.01113 0.00510
O13 0.00199 0.00525 -0.00620
O14 0.00150 -0.00791 -0.00123
O15 -0.00102 -0.00557 0.00571
O16 -0.00148 -0.00704 0.03866
O17 0.00212 -0.03042 -0.00376
O18 -0.00360 -0.00139 0.00109
O19 -0.00334 -0.00008 -0.00339
O20 -0.01869 -0.00529 -0.00673
O21 -0.00558 -0.00257 -0.00439
O22 0.00102 -0.00820 -0.00206
O23 -0.00899 0.00808 0.01268
O24 0.00341 0.00431 0.01040
O25 0.03816 -0.01160 -0.00640
O26 0.00047 -0.00383 0.00186
O27 0.01016 -0.04721 -0.00509
O28 0.01783 -0.00699 0.01894
Sr1 -0.00291 0.00179 0.00187
Sr2 0.00032 -0.00055 -0.00029
Sr3 -0.00143 -0.00084 -0.00580
Mo1 -0.01633 0.03178 0.05395
Mo2 0.00642 -0.19534 0.11730
Mo3 0.00958 0.00527 0.01485
Mo4 -0.00010 0.00617 -0.00616
Mo5 0.01113 -0.00883 -0.02119
Mo6 0.00676 0.00883 0.01099
Mo7 0.02326 0.04186 -0.01953
Sn1 -0.00973 -0.00030 0.00114
Sn2 -0.00714 -0.00506 0.00430

O8 moved by 0.00002 0.00522 -0.01406
O1 0.00171 -0.00222 -0.00006
O2 0.00181 0.00064 0.00124
O3 0.00140 -0.01128 0.00309
O4 0.00169 -0.00405 -0.00104
O5 0.02217 0.00442 -0.01003
O6 0.01483 0.00827 0.02673
O7 0.01422 0.02862 -0.02515
O8 0.00287 -0.26685 0.19874
O9 0.00200 0.00066 -0.00117
O10 0.00064 -0.00129 -0.00434
O11 -0.00505 0.00357 0.00346
O12 0.00574 -0.01490 0.00046
O13 -0.00016 -0.00614 0.00493
O14 0.00010 0.00407 0.00076
O15 0.00247 0.00164 -0.00451
O16 0.00591 0.00630 -0.03955
O17 -0.00249 0.03701 0.00458
O18 -0.00091 -0.00104 -0.00242
O19 0.00097 -0.00047 0.00059
O20 0.01227 0.00598 0.00154
O21 0.00406 0.00073 -0.00091
O22 -0.00087 0.00046 0.00566
O23 0.00813 -0.00997 -0.01237
O24 -0.00211 -0.00281 -0.00315
O25 -0.03470 0.01063 0.00626
O26 0.00185 0.00570 -0.01154
O27 -0.00864 0.04725 -0.00008
O28 -0.01743 0.00543 -0.02044
Sr1 0.00377 -0.00260 -0.00390
Sr2 0.00106 0.00074 0.00371
Sr3 0.00211 -0.00016 0.00901
Mo1 0.01569 -0.02813 -0.05168
Mo2 -0.01115 0.20256 -0.11910
Mo3 -0.01146 -0.00235 -0.00588
Mo4 -0.00459 0.00179 0.01047
Mo5 -0.01460 0.01237 0.01622
Mo6 -0.00425 0.00360 -0.01319
Mo7 -0.02169 -0.03948 0.02886
Sn1 0.00814 0.00193 0.00243
Sn2 0.00456 -0.00062 0.00183

O9 moved by 0.01500 0.00000 0.00000
O1 -0.00338 -0.00129 -0.00075
O2 -0.00332 -0.00022 -0.00572
O3 0.00050 0.00057 -0.00018
O4 0.00050 -0.00474 0.00004
O5 -0.00254 -0.00063 -0.00264
O6 -0.00322 -0.00102 0.01395
O7 0.00473 0.00465 -0.00388
O8 0.00003 0.00221 -0.00027
O9 -0.23064 -0.15495 0.16618
O10 0.00219 0.00169 0.00544
O11 -0.00635 -0.00134 -0.00512
O12 0.00078 -0.00141 -0.00057
O13 0.00612 -0.01340 -0.01262
O14 -0.02573 0.01549 0.00977
O15 -0.00030 -0.00055 0.00030
O16 0.00296 -0.00038 -0.00099
O17 0.00038 0.00229 -0.00044
O18 0.00388 0.00066 -0.00147
O19 0.00145 0.00117 -0.00240
O20 0.00120 0.00211 -0.00190
O21 0.04322 0.01585 -0.00303
O22 0.01215 0.00114 -0.03268
O23 0.00346 0.01001 0.00399
O24 0.00225 -0.00486 -0.00206
O25 0.00954 -0.00161 -0.00037
O26 0.00158 0.00149 -0.00804
O27 0.00038 0.00008 0.00168
O28 -0.00412 0.00387 0.00064
Sr1 -0.01308 0.00678 -0.00533
Sr2 0.00322 -0.00215 0.00892
Sr3 -0.00103 -0.00256 -0.00203
Mo1 0.00268 0.00259 0.00255
Mo2 -0.00698 -0.00675 -0.00311
Mo3 0.20235 0.13274 -0.14220
Mo4 -0.00641 0.00287 0.00142
Mo5 0.00115 0.00591 0.00554
Mo6 0.00259 -0.00593 0.00408
Mo7 -0.00082 -0.01017 0.00094
Sn1 0.00278 -0.00436 -0.00017
Sn2 -0.00411 0.00415 0.01255

O9 moved by -0.01500 0.00000 0.00000
O1 -0.00070 0.00264 0.00195
O2 0.00355 -0.00175 0.00473
O3 0.00115 -0.00403 0.00146
O4 0.00224 -0.00222 -0.00269
O5 0.00494 0.00248 0.00555
O6 0.00133 0.00107 -0.01892
O7 -0.00022 -0.00111 -0.00067
O8 0.00023 -0.00064 -0.00061
O9 0.22891 0.14974 -0.16322
O10 -0.00018 -0.00078 -0.00230
O11 0.00447 -0.00049 0.00252
O12 -0.00075 -0.00242 0.00617
O13 -0.00435 0.01241 0.01142
O14 0.02709 -0.01956 -0.00988
O15 0.00170 -0.00337 0.00088
O16 0.00151 -0.00069 0.00110
O17 -0.00076 0.00414 0.00123
O18 -0.00844 -0.00313 0.00012
O19 -0.00402 -0.00186 -0.00045
O20 -0.00748 -0.00137 -0.00313
O21 -0.04387 -0.01710 -0.00242
O22 -0.01184 -0.00896 0.03608
O23 -0.00421 -0.01240 -0.00393
O24 -0.00098 0.00648 0.00942
O25 -0.00578 0.00079 0.00000
O26 0.00076 0.00041 -0.00175
O27 0.00106 0.00087 -0.00676
O28 0.00398 -0.00510 -0.00278
Sr1 0.01328 -0.00734 0.00309
Sr2 -0.00189 0.00238 -0.00540
Sr3 0.00170 0.00152 0.00532
Mo1 -0.00336 0.00184 -0.00068
Mo2 0.00271 -0.00011 0.00403
Mo3 -0.19923 -0.12196 0.14159
Mo4 0.00181 0.00506 0.00306
Mo5 -0.00445 -0.00255 -0.01043
Mo6 0.00009 0.01844 -0.00643
Mo7 0.00273 0.01261 0.00575
Sn1 -0.00423 0.00592 0.00346
Sn2 0.00153 -0.00987 -0.00646

O9 moved by -0.00264 0.01477 0.00001
O1 -0.00300 0.00054 0.00178
O2 -0.00178 0.00007 -0.00411
O3 -0.00016 0.00158 0.00091
O4 -0.00290 -0.00262 -0.00369
O5 0.00099 0.00011 0.00070
O6 -0.00333 -0.00503 -0.00858
O7 0.00337 0.00396 -0.00358
O8 0.00040 0.00027 0.00033
O9 -0.10932 -0.18428 0.12720
O10 0.00077 0.00315 0.00347
O11 -0.00425 -0.00005 -0.00421
O12 0.00064 -0.00215 0.00043
O13 -0.00792 -0.00423 0.01453
O14 0.00504 0.04921 -0.01799
O15 0.00063 0.00214 -0.00079
O16 0.00261 -0.00030 -0.00075
O17 0.00003 0.00292 -0.00031
O18 -0.00035 -0.00075 -0.00085
O19 0.00002 0.00038 -0.00235
O20 0.00155 0.00326 -0.00309
O21 0.01650 -0.00534 0.00731
O22 0.00583 0.00452 -0.01907
O23 0.00099 -0.00136 0.00103
O24 0.00096 0.00179 0.00584
O25 0.00195 -0.00130 -0.00035
O26 0.00178 0.00265 -0.00852
O27 -0.00012 0.00360 -0.00025
O28 0.00788 0.01800 0.00691
Sr1 -0.00543 0.00637 -0.00336
Sr2 -0.00035 0.00235 0.00348
Sr3 0.00005 -0.00110 -0.00022
Mo1 0.00164 0.00227 0.00261
Mo2 -0.00203 -0.00213 0.00207
Mo3 0.09477 0.12758 -0.10191
Mo4 -0.00112 -0.00015 0.00513
Mo5 -0.00203 -0.00156 -0.00223
Mo6 0.00158 -0.00335 0.00311
Mo7 -0.00909 -0.00384 -0.00096
Sn1 0.00499 -0.02081 -0.00268
Sn2 -0.00176 0.00363 0.00302

O9 moved by 0.00264 -0.01477 -0.00001
O1 -0.00113 0.00087 -0.00053
O2 0.00200 -0.00205 0.00311
O3 0.00181 -0.00505 0.00037
O4 0.00570 -0.00439 0.00108
O5 0.00139 0.00175 0.00223
O6 0.00136 0.00507 0.00367
O7 0.00113 -0.00049 -0.00095
O8 -0.00015 0.00133 -0.00122
O9 0.10954 0.18762 -0.13017
O10 0.00130 -0.00225 -0.00026
O11 0.00230 -0.00178 0.00152
O12 -0.00063 -0.00166 0.00518
O13 0.00983 0.00348 -0.01588
O14 -0.00333 -0.05161 0.01708
O15 0.00076 -0.00611 0.00199
O16 0.00187 -0.00075 0.00089
O17 -0.00040 0.00349 0.00110
O18 -0.00414 -0.00169 -0.00051
O19 -0.00260 -0.00109 -0.00048
O20 -0.00771 -0.00248 -0.00200
O21 -0.01812 0.00347 -0.01248
O22 -0.00580 -0.01210 0.02293
O23 -0.00163 -0.00063 -0.00086
O24 0.00028 -0.00025 0.00141
O25 0.00182 0.00050 0.00000
O26 0.00054 -0.00079 -0.00118
O27 0.00155 -0.00273 -0.00478
O28 -0.00846 -0.01995 -0.00935
Sr1 0.00595 -0.00706 0.00115
Sr2 0.00174 -0.00202 -0.00007
Sr3 0.00057 0.00005 0.00353
Mo1 -0.00225 0.00218 -0.00076
Mo2 -0.00223 -0.00477 -0.00119
Mo3 -0.09313 -0.12608 0.10755
Mo4 -0.00362 0.00813 -0.00075
Mo5 -0.00118 0.00497 -0.00265
Mo6 0.00107 0.01595 -0.00545
Mo7 0.01130 0.00608 0.00763
Sn1 -0.00645 0.02232 0.00611
Sn2 -0.00082 -0.00945 0.00302

O9 moved by -0.00002 -0.00522 0.01406
O1 -0.00509 0.00797 0.00555
O2 0.00611 -0.00107 0.00905
O3 0.00132 -0.00297 0.00209
O4 0.01208 -0.00673 0.00278
O5 0.00197 0.00345 0.00847
O6 0.01564 0.00354 0.03317
O7 0.00079 -0.00077 -0.00270
O8 -0.00035 0.00492 -0.00138
O9 0.20214 0.22159 -0.30828
O10 -0.00010 -0.00350 -0.00609
O11 0.00414 -0.00024 0.00364
O12 -0.00271 -0.00259 0.01121
O13 -0.00575 0.01274 0.00496
O14 0.01525 -0.04740 -0.00369
O15 0.00128 -0.00864 0.00244
O16 0.00027 0.00140 0.00952
O17 -0.00058 0.00264 0.00395
O18 -0.00887 -0.00352 -0.00064
O19 -0.00276 -0.00114 0.00055
O20 -0.00813 -0.00168 -0.00077
O21 -0.02915 0.00352 -0.03431
O22 -0.00850 -0.01047 0.03318
O23 -0.00196 -0.00341 -0.00281
O24 -0.00268 0.00467 0.00523
O25 -0.00015 0.00005 0.00114
O26 0.00044 -0.00228 0.00260
O27 0.00041 -0.00145 -0.00319
O28 -0.00215 -0.00830 -0.00775
Sr1 0.01308 -0.00886 0.00919
Sr2 -0.00405 -0.00586 0.01625
Sr3 -0.00187 -0.00089 0.00395
Mo1 -0.00206 0.00247 -0.00828
Mo2 -0.00674 -0.01279 -0.01565
Mo3 -0.18534 -0.17710 0.24124
Mo4 -0.00329 0.01378 0.00079
Mo5 0.00541 -0.00146 -0.01424
Mo6 -0.00093 0.01569 -0.01145
Mo7 0.00767 0.00750 0.00938
Sn1 -0.00509 0.01642 0.00969
Sn2 0.00035 -0.00920 -0.00879

O9 moved by 0.00002 0.00522 -0.01406
O1 0.00093 -0.00649 -0.00429
O2 -0.00578 -0.00087 -0.00992
O3 0.00031 -0.00046 -0.00079
O4 -0.00915 -0.00037 -0.00531
O5 0.00040 -0.00159 -0.00549
O6 -0.01793 -0.00333 -0.03890
O7 0.00376 0.00428 -0.00190
O8 0.00060 -0.00337 0.00055
O9 -0.21360 -0.23005 0.31109
O10 0.00209 0.00436 0.00911
O11 -0.00601 -0.00158 -0.00619
O12 0.00269 -0.00124 -0.00546
O13 0.00755 -0.01372 -0.00599
O14 -0.01403 0.04385 0.00360
O15 0.00012 0.00457 -0.00124
O16 0.00420 -0.00244 -0.00934
O17 0.00019 0.00381 -0.00308
O18 0.00428 0.00104 -0.00074
O19 0.00021 0.00043 -0.00337
O20 0.00192 0.00245 -0.00421
O21 0.02806 -0.00565 0.03004
O22 0.00861 0.00268 -0.02962
O23 0.00135 0.00134 0.00295
O24 0.00392 -0.00316 0.00191
O25 0.00393 -0.00086 -0.00146
O26 0.00189 0.00412 -0.01227
O27 0.00097 0.00233 -0.00168
O28 0.00195 0.00713 0.00557
Sr1 -0.01270 0.00821 -0.01126
Sr2 0.00474 0.00537 -0.01023
Sr3 0.00246 -0.00022 -0.00066
Mo1 0.00143 0.00200 0.00984
Mo2 0.00244 0.00591 0.01637
Mo3 0.19951 0.19212 -0.24539
Mo4 -0.00140 -0.00564 0.00372
Mo5 -0.00852 0.00494 0.00936
Mo6 0.00354 -0.00322 0.00898
Mo7 -0.00572 -0.00523 -0.00274
Sn1 0.00376 -0.01490 -0.00632
Sn2 -0.00293 0.00347 0.01476

O10 moved by 0.01500 0.00000 0.00000
O1 -0.00659 0.00220 0.00091
O2 0.00057 -0.00056 0.00196
O3 0.00043 -0.00268 0.00238
O4 -0.01777 0.00894 -0.01362
O5 -0.00010 0.00043 0.00207
O6 0.00046 0.00096 -0.00080
O7 0.01691 0.00086 -0.01305
O8 0.00048 0.00070 -0.00006
O9 0.00284 0.00148 -0.00455
O10 -0.11370 -0.05226 -0.12586
O11 0.00090 0.00042 0.00164
O12 0.00047 -0.00157 0.00375
O13 0.00030 -0.00464 0.00607
O14 -0.00122 0.01262 0.00633
O15 0.01289 0.00735 -0.01091
O16 0.00449 -0.00082 0.00033
O17 0.00008 0.00409 0.00169
O18 0.01360 0.00947 0.01539
O19 -0.00166 0.00034 0.00066
O20 -0.00527 0.00119 -0.00081
O21 -0.00449 -0.00119 -0.00596
O22 -0.00093 -0.00607 0.00530
O23 0.00498 -0.00300 -0.00319
O24 0.00260 0.00287 0.00444
O25 0.00308 -0.00086 0.00084
O26 -0.00313 -0.01497 0.01044
O27 0.00051 0.00056 -0.00140
O28 0.02669 0.00162 0.00747
Sr1 -0.00059 -0.00136 -0.00061
Sr2 -0.00287 0.00041 0.00361
Sr3 -0.00107 0.00098 0.00223
Mo1 -0.00262 0.00089 -0.00357
Mo2 -0.00415 -0.00354 -0.00158
Mo3 0.00445 -0.00046 0.00337
Mo4 0.06307 0.04090 0.08619
Mo5 -0.00085 -0.00720 0.00099
Mo6 0.00186 0.00557 -0.00764
Mo7 -0.01403 -0.00218 0.00793
Sn1 0.01667 -0.00215 0.02728
Sn2 0.00276 0.00069 -0.00965

O10 moved by -0.01500 0.00000 0.00000
O1 0.00251 -0.00079 0.00034
O2 -0.00033 -0.00141 -0.00297
O3 0.00121 -0.00078 -0.00111
O4 0.02054 -0.01593 0.01089
O5 0.00251 0.00142 0.00082
O6 -0.00255 -0.00091 -0.00443
O7 -0.01208 0.00245 0.00846
O8 -0.00023 0.00084 -0.00082
O9 0.00046 0.00159 -0.00217
O10 0.11635 0.05332 0.13006
O11 -0.00282 -0.00224 -0.00425
O12 -0.00045 -0.00226 0.00187
O13 0.00154 0.00383 -0.00732
O14 0.00286 -0.01652 -0.00678
O15 -0.01173 -0.01141 0.01235
O16 -0.00003 -0.00024 -0.00024
O17 -0.00046 0.00235 -0.00091
O18 -0.01821 -0.01164 -0.01617
O19 -0.00091 -0.00104 -0.00350
O20 -0.00093 -0.00046 -0.00428
O21 0.00305 -0.00062 0.00072
O22 0.00108 -0.00171 -0.00166
O23 -0.00560 0.00096 0.00333
O24 -0.00136 -0.00137 0.00278
O25 0.00067 0.00005 -0.00120
O26 0.00546 0.01694 -0.02033
O27 0.00090 0.00032 -0.00361
O28 -0.02746 -0.00299 -0.00987
Sr1 0.00147 0.00056 -0.00149
Sr2 0.00426 -0.00019 -0.00010
Sr3 0.00171 -0.00205 0.00106
Mo1 0.00200 0.00357 0.00540
Mo2 -0.00004 -0.00328 0.00259
Mo3 -0.00637 0.00335 0.00549
Mo4 -0.06851 -0.03312 -0.08198
Mo5 -0.00238 0.01063 -0.00584
Mo6 0.00079 0.00694 0.00530
Mo7 0.01636 0.00458 -0.00127
Sn1 -0.01783 0.00370 -0.02499
Sn2 -0.00540 -0.00646 0.01585

O10 moved by -0.00264 0.01477 0.00001
O1 -0.00090 0.00121 -0.00138
O2 0.00152 0.00038 0.00281
O3 0.00102 -0.00349 0.00222
O4 -0.00099 0.01765 0.01954
O5 -0.00090 0.00048 0.00184
O6 -0.00023 0.00138 -0.00060
O7 -0.01123 0.00028 0.00519
O8 -0.00021 -0.00026 0.00096
O9 0.00265 0.00444 -0.00618
O10 -0.03155 -0.12303 -0.14615
O11 -0.00012 -0.00047 0.00020
O12 0.00016 -0.00209 0.00414
O13 -0.00005 0.00124 -0.00243
O14 0.00192 0.02158 0.01187
O15 0.00126 -0.00431 -0.00089
O16 0.00278 -0.00098 0.00034
O17 -0.00004 0.00409 0.00173
O18 0.01668 0.00011 -0.00254
O19 -0.00134 -0.00004 0.00067
O20 -0.00500 0.00219 0.00755
O21 -0.00411 0.00040 -0.00490
O22 -0.00078 -0.00344 0.00443
O23 0.00334 -0.00563 -0.00298
O24 0.00082 0.00181 0.00317
O25 0.00344 -0.00061 0.00060
O26 -0.00332 -0.02136 0.00511
O27 -0.00027 0.00094 0.00006
O28 -0.00042 -0.00237 -0.00089
Sr1 -0.00032 -0.00202 -0.00052
Sr2 0.00125 -0.00134 0.00110
Sr3 0.00330 -0.00961 0.00818
Mo1 -0.00134 0.00158 -0.00396
Mo2 -0.00301 -0.00293 -0.00221
Mo3 0.00781 -0.01388 0.00327
Mo4 0.02505 0.11571 0.12158
Mo5 -0.00298 0.00245 0.00001
Mo6 -0.00068 0.00370 -0.00987
Mo7 0.00406 0.01062 -0.00267
Sn1 -0.00733 0.00724 -0.01420
Sn2 0.00007 -0.00160 -0.00418

O10 moved by 0.00264 -0.01477 -0.00001
O1 -0.00331 0.00021 0.00268
O2 -0.00128 -0.00233 -0.00378
O3 0.00062 0.00002 -0.00093
O4 0.00395 -0.02442 -0.02154
O5 0.00328 0.00136 0.00105
O6 -0.00188 -0.00133 -0.00464
O7 0.01593 0.00326 -0.00981
O8 0.00045 0.00179 -0.00182
O9 0.00063 -0.00142 -0.00051
O10 0.03196 0.12452 0.14535
O11 -0.00180 -0.00135 -0.00281
O12 -0.00014 -0.00174 0.00147
O13 0.00188 -0.00211 0.00117
O14 -0.00044 -0.02565 -0.01250
O15 0.00024 0.00047 0.00200
O16 0.00170 -0.00008 -0.00026
O17 -0.00035 0.00236 -0.00094
O18 -0.02117 -0.00262 0.00117
O19 -0.00121 -0.00067 -0.00350
O20 -0.00119 -0.00141 -0.01258
O21 0.00265 -0.00220 -0.00036
O22 0.00093 -0.00434 -0.00078
O23 -0.00403 0.00350 0.00316
O24 0.00044 -0.00028 0.00406
O25 0.00032 -0.00020 -0.00096
O26 0.00562 0.02318 -0.01486
O27 0.00167 -0.00004 -0.00504
O28 0.00016 0.00101 -0.00129
Sr1 0.00120 0.00121 -0.00158
Sr2 0.00012 0.00159 0.00243
Sr3 -0.00273 0.00853 -0.00496
Mo1 0.00071 0.00288 0.00576
Mo2 -0.00117 -0.00386 0.00322
Mo3 -0.00970 0.01684 0.00558
Mo4 -0.02874 -0.10815 -0.11439
Mo5 -0.00018 0.00085 -0.00483
Mo6 0.00331 0.00878 0.00746
Mo7 -0.00195 -0.00829 0.00933
Sn1 0.00626 -0.00566 0.01844
Sn2 -0.00269 -0.00417 0.01035

O10 moved by -0.00002 -0.00522 0.01406
O1 -0.00605 0.00106 0.00068
O2 0.00536 0.00362 0.00834
O3 0.00072 -0.00593 0.00687
O4 -0.02533 0.03334 -0.01398
O5 -0.00063 0.00070 0.00830
O6 0.00302 0.00240 0.00296
O7 0.00305 0.00577 -0.01261
O8 -0.00051 -0.00268 0.00358
O9 0.00484 0.00291 -0.00896
O10 -0.10057 -0.11605 -0.37655
O11 0.00431 0.00252 0.00683
O12 -0.00041 -0.00469 0.00974
O13 0.00277 -0.01474 0.01786
O14 0.00012 0.01946 0.00539
O15 -0.00852 -0.00943 0.00351
O16 0.00332 0.00012 0.00849
O17 0.00008 0.00610 0.00401
O18 0.04442 0.00776 -0.01359
O19 -0.00322 0.00138 0.00415
O20 -0.01112 0.01087 0.02707
O21 -0.00496 -0.00214 -0.00881
O22 -0.00159 -0.00725 0.00973
O23 -0.00752 -0.00414 0.00000
O24 0.00079 0.00162 0.00072
O25 0.00293 -0.00140 0.00371
O26 -0.00245 -0.02008 0.03504
O27 -0.00327 0.00245 0.00462
O28 0.02423 0.00193 0.00473
Sr1 0.00041 -0.00083 0.00168
Sr2 -0.00211 -0.00209 0.00243
Sr3 -0.00527 0.00011 0.00520
Mo1 -0.00366 0.00123 -0.01578
Mo2 -0.00548 -0.00331 -0.01369
Mo3 0.00132 0.00163 0.00576
Mo4 0.06298 0.09109 0.27547
Mo5 0.00409 0.00757 -0.00718
Mo6 -0.00444 -0.00188 -0.02840
Mo7 0.00092 -0.00597 0.00282
Sn1 0.02057 -0.00994 0.05965
Sn2 0.00688 0.00693 -0.02976

O10 moved by 0.00002 0.00522 -0.01406
O1 0.00190 0.00041 0.00057
O2 -0.00515 -0.00561 -0.00939
O3 0.00093 0.00248 -0.00562
O4 0.02761 -0.04001 0.01089
O5 0.00297 0.00113 -0.00547
O6 -0.00513 -0.00234 -0.00818
O7 0.00128 -0.00229 0.00824
O8 0.00076 0.00421 -0.00443
O9 -0.00156 0.00012 0.00228
O10 0.10247 0.11026 0.37740
O11 -0.00622 -0.00432 -0.00939
O12 0.00044 0.00088 -0.00416
O13 -0.00103 0.01423 -0.01937
O14 0.00143 -0.02340 -0.00574
O15 0.00995 0.00561 -0.00244
O16 0.00117 -0.00120 -0.00848
O17 -0.00046 0.00034 -0.00323
O18 -0.04827 -0.01022 0.01172
O19 0.00069 -0.00209 -0.00702
O20 0.00523 -0.01031 -0.03251
O21 0.00351 0.00036 0.00360
O22 0.00172 -0.00050 -0.00606
O23 0.00697 0.00200 0.00012
O24 0.00048 -0.00007 0.00652
O25 0.00089 0.00058 -0.00405
O26 0.00484 0.02212 -0.04434
O27 0.00467 -0.00156 -0.00958
O28 -0.02484 -0.00331 -0.00688
Sr1 0.00047 0.00000 -0.00380
Sr2 0.00342 0.00234 0.00112
Sr3 0.00593 -0.00126 -0.00184
Mo1 0.00304 0.00323 0.01759
Mo2 0.00126 -0.00347 0.01475
Mo3 -0.00313 0.00116 0.00299
Mo4 -0.06364 -0.07578 -0.25932
Mo5 -0.00734 -0.00431 0.00248
Mo6 0.00714 0.01444 0.02615
Mo7 0.00118 0.00851 0.00373
Sn1 -0.02610 0.01028 -0.06475
Sn2 -0.00947 -0.01265 0.03593

O11 moved by 0.01500 0.00000 0.00000
O1 -0.00656 -0.00008 0.00251
O2 0.00096 -0.01145 -0.01973
O3 0.01908 0.01336 -0.01492
O4 0.00174 -0.00422 -0.00230
O5 -0.00621 -0.00010 -0.00191
O6 -0.00654 -0.00096 -0.00941
O7 0.00423 0.00171 -0.00272
O8 0.01328 -0.01400 -0.00160
O9 -0.00374 -0.00276 0.00044
O10 0.00284 0.00162 0.00754
O11 -0.26993 -0.05918 -0.09729
O12 0.00510 -0.01827 0.03764
O13 -0.00012 0.01303 0.00155
O14 0.00215 -0.01979 0.01074
O15 -0.00013 -0.00545 0.00145
O16 0.00261 0.00047 0.00035
O17 -0.00496 0.04259 0.01376
O18 0.00302 0.00012 0.00046
O19 0.07477 -0.00630 -0.00452
O20 0.04894 0.00328 0.01130
O21 0.00310 0.00021 0.00007
O22 0.00483 -0.01328 0.00074
O23 0.00243 -0.00331 0.00111
O24 0.00069 -0.00113 0.00662
O25 0.01280 0.00147 -0.00155
O26 0.00163 0.00066 -0.00559
O27 0.04546 0.00131 -0.03893
O28 -0.00781 -0.00427 -0.00469
Sr1 0.00106 -0.00430 0.00263
Sr2 0.00702 -0.00109 -0.00487
Sr3 -0.00261 -0.00149 0.00177
Mo1 0.14178 0.02737 0.06280
Mo2 -0.00324 -0.00856 0.00700
Mo3 0.00379 0.01149 0.00026
Mo4 -0.00785 0.00386 0.00002
Mo5 0.00356 0.01590 -0.00834
Mo6 -0.07343 0.02956 0.02979
Mo7 -0.02314 0.02130 0.01523
Sn1 0.01224 0.00154 -0.00778
Sn2 -0.00282 -0.01088 0.01041

O11 moved by -0.01500 0.00000 0.00000
O1 0.00243 0.00153 -0.00128
O2 -0.00116 0.00948 0.01870
O3 -0.01716 -0.01626 0.01583
O4 0.00106 -0.00281 -0.00033
O5 0.00865 0.00191 0.00490
O6 0.00454 0.00108 0.00435
O7 0.00032 0.00183 -0.00184
O8 -0.01309 0.01562 0.00082
O9 0.00708 0.00583 -0.00719
O10 -0.00088 -0.00075 -0.00457
O11 0.27911 0.06206 0.10354
O12 -0.00474 0.01499 -0.03259
O13 0.00180 -0.01410 -0.00273
O14 -0.00089 0.01636 -0.01143
O15 0.00153 0.00154 -0.00028
O16 0.00189 -0.00154 -0.00022
O17 0.00507 -0.03721 -0.01306
O18 -0.00757 -0.00259 -0.00185
O19 -0.07660 0.00548 0.00151
O20 -0.05417 -0.00236 -0.01580
O21 -0.00466 -0.00203 -0.00538
O22 -0.00468 0.00521 0.00307
O23 -0.00307 0.00118 -0.00096
O24 0.00056 0.00266 0.00055
O25 -0.00903 -0.00233 0.00124
O26 0.00070 0.00125 -0.00420
O27 -0.04494 -0.00066 0.03490
O28 0.00829 0.00286 0.00225
Sr1 -0.00024 0.00350 -0.00475
Sr2 -0.00573 0.00132 0.00852
Sr3 0.00323 0.00041 0.00161
Mo1 -0.15743 -0.02770 -0.07036
Mo2 -0.00112 0.00206 -0.00631
Mo3 -0.00548 -0.00873 0.00846
Mo4 0.00319 0.00418 0.00454
Mo5 -0.00676 -0.01268 0.00357
Mo6 0.07791 -0.01716 -0.03267
Mo7 0.02463 -0.01929 -0.00882
Sn1 -0.01295 0.00067 0.01275
Sn2 0.00037 0.00520 -0.00450

O11 moved by -0.00264 0.01477 0.00001
O1 -0.00193 -0.00007 0.00086
O2 -0.01140 0.00225 0.01215
O3 0.01108 -0.00633 -0.00487
O4 0.00076 -0.00293 -0.00032
O5 0.00020 0.00237 -0.00062
O6 -0.00086 0.00309 -0.00142
O7 0.00149 0.00003 -0.00146
O8 -0.00969 0.00880 -0.00293
O9 0.00217 0.00305 -0.00301
O10 0.00199 0.00092 0.00435
O11 -0.01315 -0.09851 -0.04355
O12 -0.00858 -0.01096 -0.00020
O13 0.00406 0.01989 0.00532
O14 -0.00424 0.00636 -0.01240
O15 0.00080 -0.00202 0.00067
O16 0.00218 -0.00046 -0.00085
O17 0.01228 0.00779 0.00977
O18 -0.00188 -0.00101 -0.00018
O19 0.00198 -0.00094 -0.00087
O20 -0.00271 -0.00518 -0.00731
O21 -0.00168 -0.00003 -0.00228
O22 -0.00363 0.00565 -0.00104
O23 -0.00066 -0.00053 0.00018
O24 0.00069 0.00049 0.00365
O25 -0.00005 0.00143 -0.00059
O26 0.00107 0.00151 -0.00450
O27 0.00981 -0.00468 -0.01115
O28 -0.01315 -0.00086 0.00471
Sr1 -0.00004 -0.00176 -0.00018
Sr2 0.00035 0.00008 -0.00038
Sr3 0.00052 -0.00005 0.00135
Mo1 0.00739 0.05029 0.00987
Mo2 -0.00017 -0.01567 0.00313
Mo3 0.00440 -0.01390 0.00524
Mo4 -0.00235 0.00200 -0.00076
Mo5 -0.00191 0.00374 -0.00116
Mo6 0.00911 0.02989 0.00709
Mo7 0.00878 0.00832 0.00702
Sn1 0.00123 0.01881 0.01831
Sn2 -0.00424 -0.01087 0.00836

O11 moved by 0.00264 -0.01477 -0.00001
O1 -0.00224 0.00147 0.00041
O2 0.01176 -0.00419 -0.01345
O3 -0.00937 0.00276 0.00612
O4 0.00204 -0.00410 -0.00229
O5 0.00215 -0.00051 0.00345
O6 -0.00126 -0.00306 -0.00382
O7 0.00303 0.00345 -0.00309
O8 0.00974 -0.00721 0.00204
O9 0.00110 -0.00004 -0.00366
O10 0.00003 -0.00001 -0.00122
O11 0.00949 0.09635 0.04000
O12 0.00872 0.00702 0.00600
O13 -0.00209 -0.02029 -0.00632
O14 0.00584 -0.01016 0.01214
O15 0.00060 -0.00194 0.00051
O16 0.00230 -0.00063 0.00089
O17 -0.01300 -0.00136 -0.00915
O18 -0.00261 -0.00143 -0.00118
O19 -0.00433 0.00019 -0.00197
O20 -0.00357 0.00593 0.00222
O21 0.00023 -0.00175 -0.00296
O22 0.00391 -0.01356 0.00470
O23 0.00002 -0.00164 -0.00004
O24 0.00056 0.00101 0.00358
O25 0.00381 -0.00223 0.00024
O26 0.00126 0.00038 -0.00527
O27 -0.00827 0.00559 0.00608
O28 0.01271 -0.00052 -0.00680
Sr1 0.00092 0.00093 -0.00192
Sr2 0.00102 0.00013 0.00386
Sr3 0.00008 -0.00102 0.00192
Mo1 -0.00661 -0.04529 -0.00731
Mo2 -0.00397 0.00884 -0.00206
Mo3 -0.00618 0.01669 0.00353
Mo4 -0.00239 0.00599 0.00519
Mo5 -0.00125 -0.00022 -0.00368
Mo6 -0.00650 -0.01738 -0.00946
Mo7 -0.00664 -0.00577 -0.00030
Sn1 -0.00256 -0.01752 -0.01480
Sn2 0.00157 0.00509 -0.00214

O11 moved by -0.00002 -0.00522 0.01406
O1 -0.00342 -0.00042 0.00291
O2 -0.01684 0.00717 0.00674
O3 -0.01068 -0.00996 0.00463
O4 0.00070 -0.00289 0.00039
O5 0.00037 -0.00064 -0.00017
O6 -0.00476 -0.00283 -0.00932
O7 0.00158 -0.00022 -0.00028
O8 0.00394 -0.00270 -0.00488
O9 -0.00180 -0.00215 -0.00003
O10 0.00329 0.00214 0.00901
O11 -0.07428 -0.02002 -0.22319
O12 0.02149 -0.00516 0.03006
O13 0.00271 0.00351 -0.00596
O14 0.01612 -0.03566 0.02454
O15 0.00058 -0.00426 0.00210
O16 0.00222 -0.00105 -0.00145
O17 -0.00270 0.02104 0.00366
O18 -0.00022 -0.00018 0.00083
O19 0.01618 -0.00022 -0.00277
O20 0.01482 -0.00004 -0.00965
O21 0.00348 -0.00058 -0.00049
O22 0.00343 -0.00244 -0.00564
O23 -0.00129 0.00148 -0.00022
O24 0.00150 0.00018 0.00773
O25 0.00483 -0.00013 -0.00213
O26 0.00083 0.00007 -0.00297
O27 -0.00591 -0.00083 -0.01779
O28 -0.02074 0.00189 0.00657
Sr1 0.00131 -0.00026 -0.00083
Sr2 0.00281 -0.00120 -0.00671
Sr3 -0.00044 0.00010 -0.00312
Mo1 0.03922 -0.00626 0.07286
Mo2 -0.00124 -0.00501 0.01094
Mo3 -0.00849 0.01852 0.01041
Mo4 -0.00385 0.00135 -0.00585
Mo5 -0.00152 0.01109 -0.00986
Mo6 -0.00365 0.00866 0.03996
Mo7 0.00871 0.00412 0.00926
Sn1 0.01436 0.02215 0.05900
Sn2 -0.00263 0.00166 0.01173

O11 moved by 0.00002 0.00522 -0.01406
O1 -0.00073 0.00185 -0.00163
O2 0.01719 -0.00940 -0.00786
O3 0.01262 0.00659 -0.00343
O4 0.00209 -0.00414 -0.00299
O5 0.00199 0.00250 0.00307
O6 0.00266 0.00290 0.00407
O7 0.00294 0.00371 -0.00427
O8 -0.00363 0.00415 0.00403
O9 0.00505 0.00513 -0.00664
O10 -0.00129 -0.00124 -0.00592
O11 0.07097 0.01656 0.21533
O12 -0.02223 0.00138 -0.02513
O13 -0.00086 -0.00445 0.00466
O14 -0.01413 0.03091 -0.02408
O15 0.00081 0.00033 -0.00091
O16 0.00226 0.00000 0.00156
O17 0.00240 -0.01466 -0.00275
O18 -0.00428 -0.00227 -0.00219
O19 -0.01875 -0.00049 -0.00013
O20 -0.02090 0.00080 0.00449
O21 -0.00487 -0.00122 -0.00476
O22 -0.00328 -0.00531 0.00923
O23 0.00062 -0.00363 0.00035
O24 -0.00025 0.00136 -0.00051
O25 -0.00106 -0.00068 0.00178
O26 0.00150 0.00181 -0.00676
O27 0.00724 0.00168 0.01269
O28 0.02010 -0.00317 -0.00859
Sr1 -0.00043 -0.00057 -0.00125
Sr2 -0.00147 0.00144 0.01019
Sr3 0.00106 -0.00118 0.00639
Mo1 -0.04058 0.01053 -0.07048
Mo2 -0.00296 -0.00178 -0.00997
Mo3 0.00647 -0.01532 -0.00145
Mo4 -0.00086 0.00665 0.01026
Mo5 -0.00166 -0.00776 0.00501
Mo6 0.00671 0.00384 -0.04212
Mo7 -0.00653 -0.00159 -0.00248
Sn1 -0.01391 -0.01788 -0.05121
Sn2 0.00002 -0.00739 -0.00561

O12 moved by 0.01500 0.00000 0.00000
O1 0.00650 0.01435 -0.01293
O2 0.01010 -0.00084 0.00646
O3 0.00171 -0.00513 0.00180
O4 0.00299 -0.00377 -0.00082
O5 -0.00032 0.01228 0.00771
O6 -0.00358 -0.00110 -0.00479
O7 0.00251 0.00269 -0.00326
O8 0.00231 -0.00756 -0.00956
O9 0.00241 0.00230 -0.00594
O10 0.00147 0.00068 0.00119
O11 0.00392 -0.00886 0.01921
O12 -0.09097 -0.01466 0.04481
O13 0.00109 -0.00046 -0.00100
O14 0.00129 -0.00331 0.00013
O15 0.00015 0.00371 0.00061
O16 0.00413 -0.01278 -0.00092
O17 -0.00519 0.00643 0.00744
O18 -0.00218 -0.00051 0.00018
O19 0.03197 0.01174 -0.01604
O20 -0.00183 0.00012 -0.00297
O21 -0.00050 -0.00081 -0.00285
O22 0.00102 -0.00208 0.00111
O23 -0.00036 -0.00092 -0.00051
O24 -0.00556 -0.00538 0.00860
O25 0.00260 -0.00066 -0.00021
O26 0.00204 0.00118 -0.00396
O27 0.00514 0.00202 -0.00384
O28 -0.00207 -0.00086 -0.00173
Sr1 0.00064 -0.00066 0.00067
Sr2 0.00693 -0.00381 -0.00345
Sr3 -0.00327 0.00014 -0.00033
Mo1 0.02816 0.01876 -0.04026
Mo2 0.00564 -0.00044 0.00064
Mo3 -0.00129 0.00199 0.00752
Mo4 -0.00553 0.00321 0.00088
Mo5 0.02259 -0.01081 -0.00202
Mo6 -0.01891 0.00637 -0.00158
Mo7 0.00123 0.00164 0.00793
Sn1 -0.00191 -0.00090 0.00086
Sn2 -0.00504 -0.00330 0.00125

O12 moved by -0.01500 0.00000 0.00000
O1 -0.01042 -0.01253 0.01375
O2 -0.00978 -0.00117 -0.00741
O3 -0.00008 0.00173 -0.00053
O4 -0.00019 -0.00329 -0.00181
O5 0.00261 -0.01033 -0.00478
O6 0.00150 0.00119 -0.00040
O7 0.00203 0.00080 -0.00133
O8 -0.00203 0.00915 0.00884
O9 0.00089 0.00073 -0.00078
O10 0.00054 0.00021 0.00192
O11 -0.00592 0.00697 -0.02155
O12 0.08951 0.00887 -0.03694
O13 0.00073 -0.00043 -0.00018
O14 0.00030 -0.00050 -0.00056
O15 0.00123 -0.00776 0.00059
O16 0.00035 0.01193 0.00106
O17 0.00470 0.00030 -0.00660
O18 -0.00233 -0.00196 -0.00156
O19 -0.03510 -0.01288 0.01353
O20 -0.00435 0.00066 -0.00200
O21 -0.00095 -0.00100 -0.00242
O22 -0.00087 -0.00576 0.00259
O23 -0.00026 -0.00131 0.00066
O24 0.00691 0.00684 -0.00130
O25 0.00118 -0.00012 -0.00013
O26 0.00029 0.00071 -0.00579
O27 -0.00344 -0.00129 -0.00173
O28 0.00173 -0.00052 -0.00047
Sr1 0.00026 -0.00019 -0.00275
Sr2 -0.00553 0.00389 0.00670
Sr3 0.00389 -0.00126 0.00368
Mo1 -0.02775 -0.01229 0.04000
Mo2 -0.00980 -0.00643 0.00031
Mo3 -0.00059 0.00094 0.00130
Mo4 0.00081 0.00484 0.00360
Mo5 -0.02535 0.01417 -0.00272
Mo6 0.02163 0.00604 -0.00090
Mo7 0.00076 0.00100 -0.00122
Sn1 0.00050 0.00252 0.00252
Sn2 0.00242 -0.00246 0.00482

O12 moved by -0.00264 0.01477 0.00001
O1 0.00969 0.00274 -0.00713
O2 -0.00402 0.00068 -0.00067
O3 0.00115 -0.00770 0.00355
O4 0.00157 -0.00420 -0.00081
O5 0.00805 0.02549 0.01499
O6 0.00154 0.00594 0.00195
O7 0.00295 0.00204 -0.00670
O8 -0.00532 0.00002 0.01412
O9 0.00202 0.00122 -0.00366
O10 0.00127 0.00030 -0.00133
O11 -0.01819 -0.01138 -0.01289
O12 0.00477 -0.28493 0.20390
O13 0.00122 -0.00277 0.00092
O14 -0.00074 0.00150 -0.00206
O15 0.00052 0.02514 -0.00226
O16 -0.01173 0.02538 0.01328
O17 -0.00112 0.04919 -0.01545
O18 -0.00042 -0.00044 -0.00011
O19 0.00795 -0.00298 -0.00064
O20 -0.00199 -0.00076 -0.00280
O21 -0.00075 -0.00089 -0.00389
O22 0.00063 -0.00078 0.00332
O23 0.00207 -0.00637 0.00102
O24 -0.00453 0.00087 -0.01364
O25 -0.00312 0.00300 0.00130
O26 0.00245 0.00359 -0.00600
O27 0.03124 -0.00772 -0.04667
O28 -0.00154 -0.00334 -0.00380
Sr1 0.00174 -0.00341 0.00423
Sr2 -0.00614 0.01538 0.01076
Sr3 0.00195 -0.00075 0.00396
Mo1 -0.01247 0.19329 -0.14980
Mo2 0.00272 -0.02371 -0.01937
Mo3 -0.00201 -0.00113 0.00411
Mo4 -0.00612 0.00133 0.00354
Mo5 -0.00041 -0.02600 0.00067
Mo6 0.00450 0.00853 -0.00404
Mo7 -0.00556 0.02197 0.00989
Sn1 0.00290 0.00466 0.01036
Sn2 -0.00673 -0.00298 -0.00214

O12 moved by 0.00264 -0.01477 -0.00001
O1 -0.01357 -0.00138 0.00830
O2 0.00420 -0.00262 -0.00033
O3 0.00050 0.00413 -0.00225
O4 0.00123 -0.00283 -0.00179
O5 -0.00537 -0.02301 -0.01174
O6 -0.00358 -0.00586 -0.00707
O7 0.00156 0.00148 0.00215
O8 0.00554 0.00131 -0.01487
O9 0.00130 0.00181 -0.00304
O10 0.00076 0.00061 0.00447
O11 0.01626 0.00966 0.01002
O12 -0.00369 0.28230 -0.20637
O13 0.00062 0.00186 -0.00211
O14 0.00232 -0.00526 0.00158
O15 0.00087 -0.02847 0.00337
O16 0.01565 -0.02567 -0.01300
O17 0.00070 -0.04387 0.01703
O18 -0.00403 -0.00198 -0.00123
O19 -0.01023 0.00241 -0.00237
O20 -0.00427 0.00152 -0.00228
O21 -0.00074 -0.00093 -0.00139
O22 -0.00048 -0.00693 0.00033
O23 -0.00274 0.00420 -0.00087
O24 0.00564 0.00052 0.02063
O25 0.00679 -0.00382 -0.00162
O26 -0.00011 -0.00166 -0.00378
O27 -0.03027 0.00838 0.04218
O28 0.00129 0.00199 0.00161
Sr1 -0.00086 0.00262 -0.00631
Sr2 0.00801 -0.01556 -0.00814
Sr3 -0.00136 -0.00030 -0.00069
Mo1 0.01034 -0.19149 0.16064
Mo2 -0.00702 0.01728 0.02013
Mo3 0.00010 0.00403 0.00474
Mo4 0.00132 0.00660 0.00089
Mo5 -0.00226 0.03028 -0.00671
Mo6 -0.00185 0.00400 0.00179
Mo7 0.00768 -0.01962 -0.00324
Sn1 -0.00433 -0.00300 -0.00689
Sn2 0.00411 -0.00270 0.00823

O12 moved by -0.00002 -0.00522 0.01406
O1 -0.02141 -0.01325 0.01437
O2 -0.00225 -0.00265 -0.00842
O3 0.00104 0.00449 -0.00506
O4 -0.00161 -0.00246 -0.00207
O5 0.00005 -0.01174 -0.01485
O6 -0.00146 -0.00503 -0.00502
O7 0.00043 -0.00193 0.00741
O8 -0.00669 0.01973 0.00401
O9 -0.00168 -0.00126 0.00422
O10 0.00179 0.00193 0.01014
O11 0.03824 0.00639 0.03040
O12 0.04443 0.31177 -0.46451
O13 0.00065 0.00357 -0.00102
O14 0.00416 -0.00864 0.00460
O15 0.00038 -0.03331 0.00260
O16 0.01404 -0.02187 -0.02295
O17 0.00883 -0.05148 -0.02209
O18 0.00335 0.00320 0.00073
O19 -0.01754 -0.00028 -0.00580
O20 -0.00416 0.00149 -0.00266
O21 -0.00006 -0.00106 0.00025
O22 -0.00072 -0.00705 0.00061
O23 -0.00417 0.00720 0.00013
O24 0.00965 -0.01765 0.04073
O25 0.00273 -0.00430 -0.00239
O26 -0.00028 0.00014 -0.00874
O27 -0.04133 0.00984 0.06461
O28 0.00237 0.00326 0.00470
Sr1 -0.00153 0.00369 -0.01344
Sr2 0.00129 -0.00631 0.00667
Sr3 -0.00172 0.00199 -0.00086
Mo1 -0.01716 -0.25155 0.35150
Mo2 -0.00884 0.01470 0.03081
Mo3 -0.00008 0.00728 -0.00172
Mo4 -0.00182 0.00153 0.00035
Mo5 -0.00666 0.06723 0.01168
Mo6 -0.00218 0.00732 0.01079
Mo7 0.01345 -0.02521 -0.01354
Sn1 -0.00880 -0.00641 -0.01950
Sn2 0.00532 -0.00330 0.01337

O12 moved by 0.00002 0.00522 -0.01406
O1 0.01792 0.01476 -0.01328
O2 0.00227 0.00074 0.00728
O3 0.00063 -0.00801 0.00630
O4 0.00441 -0.00456 -0.00053
O5 0.00226 0.01319 0.01772
O6 -0.00064 0.00505 -0.00027
O7 0.00405 0.00544 -0.01188
O8 0.00694 -0.01815 -0.00502
O9 0.00499 0.00428 -0.01089
O10 0.00026 -0.00100 -0.00692
O11 -0.03916 -0.00791 -0.03256
O12 -0.04098 -0.29553 0.44330
O13 0.00119 -0.00441 -0.00023
O14 -0.00252 0.00477 -0.00503
O15 0.00103 0.03018 -0.00158
O16 -0.00957 0.02064 0.02313
O17 -0.00890 0.05701 0.02155
O18 -0.00778 -0.00559 -0.00203
O19 0.01527 -0.00025 0.00257
O20 -0.00210 -0.00073 -0.00249
O21 -0.00145 -0.00076 -0.00552
O22 0.00088 -0.00070 0.00295
O23 0.00342 -0.00918 -0.00003
O24 -0.00884 0.01952 -0.03466
O25 0.00104 0.00343 0.00202
O26 0.00261 0.00174 -0.00097
O27 0.04167 -0.00862 -0.06787
O28 -0.00255 -0.00455 -0.00684
Sr1 0.00238 -0.00439 0.01132
Sr2 0.00050 0.00611 -0.00386
Sr3 0.00230 -0.00302 0.00404
Mo1 0.01194 0.23356 -0.31948
Mo2 0.00445 -0.02092 -0.02967
Mo3 -0.00180 -0.00431 0.01065
Mo4 -0.00300 0.00639 0.00397
Mo5 0.00395 -0.06211 -0.01818
Mo6 0.00469 0.00529 -0.01272
Mo7 -0.01113 0.02704 0.02010
Sn1 0.00724 0.00794 0.02275
Sn2 -0.00783 -0.00237 -0.00716

O13 moved by 0.01500 0.00000 0.00000
O1 -0.00261 0.00079 -0.00004
O2 -0.00237 -0.00268 -0.00227
O3 0.00319 -0.00934 -0.00433
O4 0.00095 -0.00308 -0.00192
O5 0.00191 0.00026 0.00580
O6 0.02008 -0.00505 0.01003
O7 0.00356 0.00185 -0.00215
O8 0.00192 0.00008 0.00048
O9 0.00684 -0.00649 -0.01332
O10 0.00038 -0.00065 0.00318
O11 -0.00187 0.00206 0.00171
O12 0.00019 -0.00158 0.00265
O13 -0.08822 0.00483 0.04182
O14 0.00520 -0.01303 0.00112
O15 0.00043 -0.00217 0.00051
O16 0.00267 -0.00051 0.00115
O17 0.00049 0.00329 0.00112
O18 -0.00141 -0.00113 -0.00081
O19 0.00172 -0.00099 -0.00155
O20 0.00458 -0.01105 -0.00459
O21 -0.01002 0.00406 -0.00038
O22 -0.00631 -0.00212 0.00445
O23 0.00631 -0.00521 0.00134
O24 0.00088 0.00080 0.00312
O25 0.02458 0.00249 -0.00895
O26 0.00149 0.00125 -0.00602
O27 0.00276 0.00021 -0.00215
O28 0.01592 0.00604 -0.00485
Sr1 -0.00304 -0.00189 -0.00243
Sr2 0.00076 -0.00031 0.00416
Sr3 -0.00012 -0.00067 0.00338
Mo1 -0.00390 0.00062 -0.00137
Mo2 -0.02173 -0.00542 -0.00738
Mo3 0.02490 0.01054 -0.00840
Mo4 -0.00271 0.00323 0.00246
Mo5 -0.00122 0.00118 -0.00192
Mo6 0.00342 0.01576 0.00265
Mo7 -0.01781 0.00306 -0.00084
Sn1 0.01458 0.01262 -0.00617
Sn2 0.01362 -0.00165 -0.00927

O13 moved by -0.01500 0.00000 0.00000
O1 -0.00154 0.00063 0.00130
O2 0.00259 0.00072 0.00128
O3 -0.00154 0.00578 0.00556
O4 0.00185 -0.00396 -0.00071
O5 0.00049 0.00159 -0.00296
O6 -0.02251 0.00535 -0.01538
O7 0.00093 0.00161 -0.00238
O8 -0.00167 0.00141 -0.00133
O9 -0.00363 0.00967 0.00685
O10 0.00162 0.00154 -0.00007
O11 0.00005 -0.00384 -0.00428
O12 -0.00017 -0.00226 0.00297
O13 0.09045 -0.00703 -0.04279
O14 -0.00363 0.00914 -0.00155
O15 0.00097 -0.00177 0.00067
O16 0.00182 -0.00057 -0.00111
O17 -0.00087 0.00319 -0.00033
O18 -0.00311 -0.00132 -0.00055
O19 -0.00428 0.00028 -0.00128
O20 -0.01075 0.01164 -0.00045
O21 0.00853 -0.00599 -0.00496
O22 0.00644 -0.00578 -0.00072
O23 -0.00686 0.00298 -0.00115
O24 0.00037 0.00071 0.00409
O25 -0.02056 -0.00318 0.00844
O26 0.00083 0.00063 -0.00372
O27 -0.00135 0.00067 -0.00284
O28 -0.01626 -0.00753 0.00277
Sr1 0.00391 0.00105 0.00030
Sr2 0.00060 0.00054 -0.00064
Sr3 0.00074 -0.00039 -0.00007
Mo1 0.00319 0.00383 0.00314
Mo2 0.01743 -0.00132 0.00846
Mo3 -0.02679 -0.00710 0.01750
Mo4 -0.00199 0.00479 0.00202
Mo5 -0.00198 0.00223 -0.00292
Mo6 -0.00074 -0.00320 -0.00504
Mo7 0.01986 -0.00053 0.00746
Sn1 -0.01589 -0.01017 0.00921
Sn2 -0.01655 -0.00402 0.01521

O13 moved by -0.00264 0.01477 0.00001
O1 -0.00236 0.00064 0.00225
O2 0.00199 0.00353 0.00024
O3 -0.00485 0.00788 0.00952
O4 0.00317 -0.00701 0.00020
O5 0.00026 -0.00217 -0.00189
O6 -0.02154 0.00094 -0.01525
O7 0.00473 0.00683 -0.00609
O8 0.00058 -0.00653 0.00259
O9 -0.01220 -0.00326 0.01019
O10 -0.00301 0.00159 -0.01347
O11 0.01243 0.02087 0.01049
O12 -0.00004 -0.00427 0.00616
O13 0.02357 -0.26754 0.03400
O14 -0.01462 0.04344 -0.00430
O15 0.00106 -0.00057 -0.00021
O16 0.00154 -0.00084 -0.00302
O17 -0.00024 0.00803 0.00150
O18 -0.00361 -0.00165 -0.00053
O19 -0.00018 0.00146 -0.00161
O20 -0.01912 0.02515 0.01051
O21 0.01032 0.01283 0.01574
O22 0.00202 0.05508 -0.02661
O23 -0.00228 -0.00511 -0.00107
O24 0.00060 0.00133 0.00517
O25 0.00348 -0.00196 -0.00120
O26 0.00159 0.00329 -0.00864
O27 -0.00133 0.00348 -0.00224
O28 0.01863 0.00656 -0.00509
Sr1 0.00066 -0.00105 -0.00017
Sr2 0.00147 0.00176 -0.00249
Sr3 -0.00003 -0.00199 -0.00244
Mo1 -0.01269 -0.00107 -0.00806
Mo2 0.00382 0.00643 0.01010
Mo3 0.01362 0.00966 0.02489
Mo4 -0.00152 0.00895 0.00935
Mo5 -0.00219 0.00235 -0.00259
Mo6 0.00087 -0.02989 -0.00899
Mo7 -0.00054 0.00015 0.00435
Sn1 -0.00562 0.07067 -0.01973
Sn2 0.00157 0.03202 -0.02154

O13 moved by 0.00264 -0.01477 -0.00001
O1 -0.00185 0.00084 -0.00094
O2 -0.00177 -0.00550 -0.00127
O3 0.00634 -0.01079 -0.00818
O4 -0.00036 -0.00004 -0.00281
O5 0.00235 0.00399 0.00517
O6 0.01918 -0.00093 0.00982
O7 -0.00016 -0.00329 0.00151
O8 -0.00032 0.00818 -0.00350
O9 0.01507 0.00614 -0.01657
O10 0.00510 -0.00066 0.01683
O11 -0.01463 -0.02305 -0.01353
O12 0.00006 0.00049 -0.00056
O13 -0.01951 0.27211 -0.04191
O14 0.01596 -0.04637 0.00377
O15 0.00033 -0.00340 0.00143
O16 0.00299 -0.00018 0.00319
O17 -0.00013 -0.00167 -0.00071
O18 -0.00089 -0.00080 -0.00083
O19 -0.00239 -0.00214 -0.00125
O20 0.01343 -0.02470 -0.01573
O21 -0.01132 -0.01441 -0.02053
O22 -0.00170 -0.06150 0.02934
O23 0.00156 0.00301 0.00117
O24 0.00071 0.00026 0.00212
O25 -0.00016 0.00105 0.00101
O26 0.00071 -0.00147 -0.00099
O27 0.00274 -0.00258 -0.00275
O28 -0.01910 -0.00786 0.00296
Sr1 0.00025 0.00028 -0.00185
Sr2 -0.00010 -0.00151 0.00594
Sr3 0.00062 0.00088 0.00562
Mo1 0.01216 0.00552 0.00993
Mo2 -0.00793 -0.01324 -0.00910
Mo3 -0.01703 -0.00286 -0.01313
Mo4 -0.00321 -0.00088 -0.00499
Mo5 -0.00102 0.00088 -0.00253
Mo6 0.00186 0.04193 0.00681
Mo7 0.00256 0.00215 0.00237
Sn1 0.00340 -0.08026 0.02819
Sn2 -0.00378 -0.03760 0.02647

O13 moved by -0.00002 -0.00522 0.01406
O1 -0.00389 0.00242 0.00261
O2 0.00093 -0.00169 0.00160
O3 -0.00451 0.01255 0.00367
O4 0.00002 -0.00114 -0.00013
O5 0.01338 0.00178 0.02122
O6 0.00570 -0.00382 -0.00619
O7 0.00119 -0.00022 -0.00049
O8 0.00046 0.00782 -0.00547
O9 -0.00526 0.01629 0.00268
O10 0.00883 -0.00054 0.02542
O11 -0.00365 -0.00294 -0.00884
O12 -0.00037 0.00027 0.00176
O13 0.03746 0.13865 -0.20834
O14 -0.00181 0.00203 -0.00216
O15 0.00017 -0.00504 0.00358
O16 0.00593 0.00095 0.00453
O17 -0.00007 0.00040 0.00019
O18 -0.00009 -0.00070 0.00008
O19 -0.00559 0.00055 -0.00122
O20 0.00170 -0.01103 -0.01886
O21 -0.00138 0.01056 -0.00073
O22 0.00374 -0.04748 0.00476
O23 0.00087 0.00043 -0.00082
O24 0.00372 0.00377 0.00685
O25 -0.01296 -0.00230 0.00338
O26 -0.00083 -0.00518 0.00624
O27 0.00353 -0.00195 -0.00932
O28 -0.02683 -0.00961 0.00038
Sr1 -0.00007 -0.00083 0.00179
Sr2 0.00085 -0.00023 -0.00257
Sr3 -0.00038 -0.00046 -0.00320
Mo1 0.00291 0.00113 0.00926
Mo2 -0.00410 -0.00858 0.00163
Mo3 -0.00716 -0.01654 0.05366
Mo4 -0.00516 0.00061 -0.01640
Mo5 -0.00377 -0.00497 -0.01761
Mo6 0.00474 0.01128 0.00913
Mo7 0.01097 0.00514 0.01350
Sn1 -0.00493 -0.06275 0.04894
Sn2 -0.01428 -0.02859 0.07548

O13 moved by 0.00002 0.00522 -0.01406
O1 -0.00025 -0.00102 -0.00137
O2 -0.00072 -0.00028 -0.00259
O3 0.00622 -0.01619 -0.00244
O4 0.00274 -0.00583 -0.00251
O5 -0.01141 0.00004 -0.01874
O6 -0.00763 0.00388 0.00120
O7 0.00332 0.00369 -0.00406
O8 -0.00021 -0.00631 0.00464
O9 0.00832 -0.01298 -0.00932
O10 -0.00667 0.00131 -0.02190
O11 0.00177 0.00114 0.00627
O12 0.00039 -0.00412 0.00389
O13 -0.03815 -0.13799 0.21644
O14 0.00361 -0.00637 0.00185
O15 0.00122 0.00110 -0.00241
O16 -0.00151 -0.00202 -0.00442
O17 -0.00031 0.00605 0.00062
O18 -0.00437 -0.00174 -0.00145
O19 0.00308 -0.00125 -0.00161
O20 -0.00790 0.01180 0.01384
O21 -0.00015 -0.01237 -0.00475
O22 -0.00363 0.04071 -0.00101
O23 -0.00151 -0.00256 0.00096
O24 -0.00251 -0.00228 0.00033
O25 0.01702 0.00155 -0.00371
O26 0.00314 0.00703 -0.01590
O27 -0.00213 0.00283 0.00436
O28 0.02624 0.00812 -0.00253
Sr1 0.00097 0.00002 -0.00389
Sr2 0.00051 0.00044 0.00611
Sr3 0.00099 -0.00060 0.00654
Mo1 -0.00362 0.00331 -0.00757
Mo2 -0.00016 0.00171 -0.00085
Mo3 0.00516 0.01974 -0.04558
Mo4 0.00042 0.00732 0.02075
Mo5 0.00066 0.00848 0.01289
Mo6 -0.00208 0.00120 -0.01157
Mo7 -0.00886 -0.00269 -0.00683
Sn1 0.00337 0.05894 -0.04447
Sn2 0.01467 0.02620 -0.07922

O14 moved by 0.01500 0.00000 0.00000
O1 -0.00356 0.00162 0.00003
O2 -0.00149 -0.00055 -0.00146
O3 0.00007 -0.00106 -0.00023
O4 0.00219 -0.00553 -0.00011
O5 -0.00133 -0.00001 -0.00045
O6 -0.00315 0.01151 0.00484
O7 0.00460 0.00417 -0.00432
O8 0.00109 0.00010 0.00007
O9 -0.02488 0.00123 0.01210
O10 -0.00105 0.00127 0.00116
O11 0.00065 -0.00579 0.01308
O12 0.00051 -0.00338 0.00583
O13 0.00533 -0.01520 -0.00896
O14 -0.13053 0.12116 0.01515
O15 0.00081 -0.00274 -0.00066
O16 0.00183 -0.00026 0.00076
O17 -0.00033 0.00450 0.00153
O18 -0.00162 -0.00122 -0.00069
O19 0.00204 -0.00016 -0.00142
O20 0.00567 0.00810 -0.01014
O21 0.02638 -0.02030 0.00568
O22 0.00547 -0.00422 -0.01451
O23 0.00296 -0.00346 -0.00008
O24 0.00169 0.00129 0.00137
O25 0.00758 -0.00081 -0.00071
O26 0.00122 0.00094 -0.00557
O27 0.00497 -0.00161 0.00051
O28 0.01740 -0.01505 -0.00036
Sr1 -0.01353 -0.01057 0.00171
Sr2 0.00222 0.00105 -0.00188
Sr3 -0.00084 -0.00239 -0.00203
Mo1 -0.00746 0.00210 -0.00869
Mo2 -0.00442 -0.00523 -0.00329
Mo3 0.10678 -0.11252 -0.01177
Mo4 -0.00339 0.00675 0.00256
Mo5 -0.00068 0.00328 0.00256
Mo6 0.00527 0.00211 0.00350
Mo7 -0.01824 0.00212 0.00184
Sn1 0.01289 0.03966 -0.00672
Sn2 -0.00308 -0.00089 0.00979

O14 moved by -0.01500 0.00000 0.00000
O1 -0.00056 -0.00020 0.00123
O2 0.00174 -0.00140 0.00049
O3 0.00157 -0.00241 0.00153
O4 0.00060 -0.00152 -0.00251
O5 0.00372 0.00186 0.00337
O6 0.00119 -0.01140 -0.01002
O7 -0.00011 -0.00068 -0.00021
O8 -0.00084 0.00145 -0.00093
O9 0.02794 0.00221 -0.01871
O10 0.00304 -0.00039 0.00195
O11 -0.00240 0.00393 -0.01561
O12 -0.00048 -0.00044 -0.00022
O13 -0.00350 0.01429 0.00776
O14 0.13147 -0.11956 -0.01495
O15 0.00059 -0.00118 0.00184
O16 0.00265 -0.00080 -0.00065
O17 -0.00005 0.00195 -0.00074
O18 -0.00291 -0.00124 -0.00066
O19 -0.00462 -0.00054 -0.00142
O20 -0.01184 -0.00722 0.00501
O21 -0.02751 0.01788 -0.01081
O22 -0.00534 -0.00356 0.01810
O23 -0.00362 0.00125 0.00020
O24 -0.00043 0.00026 0.00595
O25 -0.00384 -0.00001 0.00035
O26 0.00111 0.00095 -0.00418
O27 -0.00364 0.00259 -0.00560
O28 -0.01776 0.01391 -0.00178
Sr1 0.01423 0.00977 -0.00380
Sr2 -0.00088 -0.00082 0.00541
Sr3 0.00148 0.00130 0.00533
Mo1 0.00672 0.00229 0.01054
Mo2 0.00020 -0.00159 0.00424
Mo3 -0.10758 0.11051 0.01971
Mo4 -0.00130 0.00130 0.00192
Mo5 -0.00255 0.00008 -0.00750
Mo6 -0.00260 0.01039 -0.00598
Mo7 0.02037 0.00025 0.00483
Sn1 -0.01475 -0.03861 0.01025
Sn2 0.00049 -0.00483 -0.00373

O14 moved by -0.00264 0.01477 0.00001
O1 -0.00204 -0.00015 0.00044
O2 -0.00086 -0.00431 -0.00162
O3 0.00006 0.00313 -0.00044
O4 -0.00324 0.00512 -0.00426
O5 0.00239 0.00237 0.00583
O6 0.01403 0.01160 0.01939
O7 0.00008 -0.00509 0.00199
O8 0.00078 0.00959 -0.00360
O9 0.02310 0.05444 -0.03352
O10 0.01586 0.02657 0.03412
O11 -0.01905 0.00491 -0.03710
O12 -0.00145 0.00149 -0.00360
O13 -0.01069 0.04463 0.02101
O14 0.13514 -0.46869 0.00324
O15 -0.00054 -0.00305 0.00314
O16 0.00165 0.00026 0.00474
O17 0.00065 -0.00201 -0.00083
O18 0.00232 0.00020 -0.00120
O19 -0.00429 -0.00120 -0.00149
O20 0.01891 0.00766 -0.02347
O21 -0.04818 -0.00595 -0.02649
O22 -0.00822 -0.01507 0.02550
O23 -0.00435 0.00936 0.00123
O24 -0.00095 -0.00148 0.00197
O25 -0.00038 -0.00028 0.00157
O26 0.00035 -0.00399 0.00115
O27 -0.00216 -0.00131 -0.00238
O28 -0.03386 0.02007 -0.00207
Sr1 0.00613 0.01104 -0.00469
Sr2 -0.00214 -0.00325 0.01289
Sr3 -0.00044 0.00374 0.00784
Mo1 0.01807 0.00588 0.01411
Mo2 -0.00685 -0.01266 -0.01225
Mo3 -0.10954 0.26251 0.01801
Mo4 -0.00435 -0.00563 -0.01054
Mo5 0.00177 0.00112 -0.00654
Mo6 0.00132 0.02119 0.01127
Mo7 0.01416 -0.00249 0.00185
Sn1 0.00369 0.03465 -0.00088
Sn2 0.00316 -0.00488 -0.01430

O14 moved by 0.00264 -0.01477 -0.00001
O1 -0.00207 0.00157 0.00073
O2 0.00110 0.00234 0.00065
O3 0.00160 -0.00662 0.00172
O4 0.00602 -0.01213 0.00166
O5 -0.00003 -0.00051 -0.00292
O6 -0.01616 -0.01123 -0.02446
O7 0.00445 0.00856 -0.00652
O8 -0.00053 -0.00800 0.00271
O9 -0.02075 -0.05273 0.02797
O10 -0.01355 -0.02549 -0.03048
O11 0.01706 -0.00698 0.03409
O12 0.00148 -0.00529 0.00922
O13 0.01269 -0.04645 -0.02258
O14 -0.14814 0.47887 0.00271
O15 0.00193 -0.00096 -0.00193
O16 0.00282 -0.00131 -0.00458
O17 -0.00102 0.00842 0.00165
O18 -0.00679 -0.00265 -0.00015
O19 0.00173 0.00050 -0.00134
O20 -0.02495 -0.00714 0.01836
O21 0.04786 0.00478 0.02208
O22 0.00829 0.00757 -0.02187
O23 0.00368 -0.01146 -0.00111
O24 0.00225 0.00303 0.00522
O25 0.00419 -0.00053 -0.00193
O26 0.00196 0.00580 -0.01080
O27 0.00363 0.00212 -0.00260
O28 0.03285 -0.02114 -0.00005
Sr1 -0.00574 -0.01208 0.00269
Sr2 0.00352 0.00348 -0.00952
Sr3 0.00111 -0.00486 -0.00458
Mo1 -0.01876 -0.00142 -0.01238
Mo2 0.00256 0.00573 0.01303
Mo3 0.12171 -0.28386 -0.01461
Mo4 -0.00038 0.01370 0.01490
Mo5 -0.00502 0.00236 0.00174
Mo6 0.00138 -0.00863 -0.01377
Mo7 -0.01192 0.00499 0.00494
Sn1 -0.00429 -0.02140 0.00168
Sn2 -0.00577 -0.00094 0.02044

O14 moved by -0.00002 -0.00522 0.01406
O1 -0.00469 0.00102 0.00441
O2 0.00051 0.00026 0.00140
O3 0.00139 -0.00588 0.00188
O4 0.00204 -0.00502 0.00020
O5 0.00062 0.00127 0.00260
O6 -0.00142 0.00757 -0.00256
O7 0.00295 0.00412 -0.00453
O8 0.00020 -0.00158 -0.00008
O9 0.00485 -0.03275 -0.00275
O10 0.00211 0.00392 0.00048
O11 0.01548 -0.01232 0.03049
O12 0.00081 -0.00468 0.00902
O13 0.00599 -0.01924 -0.01103
O14 -0.02673 0.15846 -0.09044
O15 0.00050 -0.00194 0.00130
O16 0.00154 0.00020 0.00272
O17 -0.00062 0.00576 0.00192
O18 -0.00192 -0.00126 -0.00018
O19 -0.00050 -0.00027 -0.00063
O20 -0.01747 -0.00766 0.00524
O21 0.02025 -0.00971 -0.00181
O22 -0.00731 0.00852 0.00697
O23 0.00083 -0.00496 -0.00088
O24 0.00041 0.00131 0.00630
O25 0.00188 0.00007 -0.00093
O26 0.00084 0.00031 -0.00247
O27 0.00336 0.00048 -0.00593
O28 0.00485 -0.00461 -0.00380
Sr1 0.00019 -0.00244 0.00409
Sr2 0.00194 0.00131 -0.00377
Sr3 -0.00194 -0.00163 -0.00384
Mo1 -0.01529 -0.00139 -0.00738
Mo2 -0.00161 -0.00370 -0.00162
Mo3 0.01117 -0.04599 0.05086
Mo4 -0.00370 0.00554 -0.00134
Mo5 0.00185 0.00158 -0.00962
Mo6 0.00370 0.00573 -0.00977
Mo7 0.00101 0.00382 0.00932
Sn1 -0.00518 -0.03836 0.01992
Sn2 -0.00287 -0.00584 0.00626

O14 moved by 0.00002 0.00522 -0.01406
O1 0.00052 0.00040 -0.00310
O2 -0.00026 -0.00223 -0.00238
O3 0.00025 0.00243 -0.00059
O4 0.00075 -0.00198 -0.00284
O5 0.00177 0.00059 0.00034
O6 -0.00058 -0.00744 -0.00246
O7 0.00155 -0.00065 -0.00002
O8 0.00004 0.00316 -0.00078
O9 -0.00144 0.03517 -0.00410
O10 -0.00005 -0.00297 0.00269
O11 -0.01788 0.01095 -0.03421
O12 -0.00081 0.00089 -0.00351
O13 -0.00421 0.01830 0.01000
O14 0.02836 -0.16655 0.09166
O15 0.00089 -0.00198 -0.00010
O16 0.00293 -0.00125 -0.00259
O17 0.00026 0.00063 -0.00115
O18 -0.00258 -0.00119 -0.00118
O19 -0.00211 -0.00044 -0.00221
O20 0.01161 0.00857 -0.01034
O21 -0.02172 0.00776 -0.00367
O22 0.00760 -0.01660 -0.00336
O23 -0.00148 0.00282 0.00102
O24 0.00081 0.00020 0.00092
O25 0.00190 -0.00090 0.00059
O26 0.00149 0.00157 -0.00728
O27 -0.00201 0.00042 0.00104
O28 -0.00507 0.00325 0.00165
Sr1 0.00069 0.00167 -0.00620
Sr2 -0.00060 -0.00108 0.00735
Sr3 0.00253 0.00057 0.00715
Mo1 0.01491 0.00593 0.00925
Mo2 -0.00263 -0.00314 0.00248
Mo3 -0.01356 0.05102 -0.04279
Mo4 -0.00102 0.00244 0.00579
Mo5 -0.00498 0.00177 0.00474
Mo6 -0.00107 0.00683 0.00740
Mo7 0.00098 -0.00148 -0.00275
Sn1 0.00397 0.04244 -0.01621
Sn2 0.00029 0.00012 -0.00024

O15 moved by 0.01500 0.00000 0.00000
O1 -0.01539 -0.01942 0.01295
O2 0.00027 0.00058 0.00117
O3 0.00091 -0.00135 0.00058
O4 0.00330 0.00068 -0.00115
O5 -0.00295 -0.00063 0.00521
O6 -0.00343 -0.00116 -0.00485
O7 0.00314 0.00129 -0.00017
O8 -0.00030 0.00236 -0.00170
O9 0.00065 0.00127 -0.00283
O10 0.01352 0.00322 -0.00746
O11 -0.00181 -0.00097 -0.00147
O12 -0.00049 -0.00201 0.00218
O13 0.00065 -0.00011 -0.00105
O14 0.00091 -0.00315 -0.00089
O15 -0.06609 -0.03511 0.02580
O16 0.01064 0.00614 -0.01876
O17 0.00025 0.00205 -0.00047
O18 0.00673 -0.00017 -0.00072
O19 -0.00019 0.00002 -0.00109
O20 -0.00230 0.00036 -0.00267
O21 -0.00089 -0.00062 -0.00282
O22 -0.00014 -0.00394 0.00246
O23 0.00052 -0.00152 -0.00035
O24 -0.00135 0.01187 -0.00223
O25 0.00414 -0.00095 -0.00046
O26 0.01215 0.00049 0.00082
O27 0.00089 0.00054 -0.00265
O28 -0.00247 -0.00065 -0.00048
Sr1 0.00034 -0.00061 -0.00147
Sr2 0.00730 -0.01105 0.00121
Sr3 -0.00329 -0.00152 0.00142
Mo1 -0.00048 0.00235 0.00148
Mo2 0.00316 -0.00138 0.01204
Mo3 0.00060 0.00261 0.00476
Mo4 -0.02755 -0.00852 0.00164
Mo5 0.05924 0.05173 -0.02268
Mo6 0.00056 0.00483 -0.00249
Mo7 -0.00005 0.00236 0.00177
Sn1 0.00138 0.00122 0.00698
Sn2 -0.00203 -0.00114 -0.00156

O15 moved by -0.01500 0.00000 0.00000
O1 0.01114 0.02058 -0.01168
O2 -0.00004 -0.00251 -0.00212
O3 0.00071 -0.00212 0.00070
O4 -0.00049 -0.00758 -0.00146
O5 0.00527 0.00244 -0.00254
O6 0.00137 0.00122 -0.00037
O7 0.00140 0.00217 -0.00442
O8 0.00056 -0.00084 0.00083
O9 0.00265 0.00177 -0.00389
O10 -0.01111 -0.00224 0.01019
O11 -0.00016 -0.00088 -0.00119
O12 0.00060 -0.00145 0.00308
O13 0.00118 -0.00076 -0.00017
O14 0.00069 -0.00068 0.00044
O15 0.06591 0.02809 -0.02310
O16 -0.00623 -0.00744 0.01911
O17 -0.00064 0.00446 0.00129
O18 -0.01120 -0.00219 -0.00063
O19 -0.00234 -0.00071 -0.00174
O20 -0.00392 0.00039 -0.00239
O21 -0.00057 -0.00118 -0.00244
O22 0.00028 -0.00386 0.00120
O23 -0.00116 -0.00065 0.00048
O24 0.00289 -0.01036 0.00965
O25 -0.00034 0.00014 0.00012
O26 -0.00952 0.00133 -0.01029
O27 0.00058 0.00032 -0.00241
O28 0.00218 -0.00072 -0.00170
Sr1 0.00054 -0.00023 -0.00067
Sr2 -0.00578 0.01113 0.00229
Sr3 0.00386 0.00048 0.00187
Mo1 -0.00022 0.00200 0.00052
Mo2 -0.00752 -0.00541 -0.01106
Mo3 -0.00248 0.00032 0.00410
Mo4 0.02242 0.01626 0.00275
Mo5 -0.06143 -0.04490 0.01650
Mo6 0.00209 0.00766 0.00011
Mo7 0.00211 0.00011 0.00496
Sn1 -0.00278 0.00040 -0.00351
Sn2 -0.00048 -0.00455 0.00760

O15 moved by -0.00264 0.01477 0.00001
O1 -0.04654 0.03666 0.00288
O2 0.00504 0.00528 0.00962
O3 -0.00078 0.00283 -0.00172
O4 0.00733 0.00580 -0.00068
O5 -0.00377 -0.00998 -0.01446
O6 -0.00161 -0.00138 -0.00508
O7 0.00288 -0.00176 -0.00226
O8 0.00082 0.00302 -0.00307
O9 0.00325 0.00596 -0.00882
O10 0.00800 -0.00083 -0.00503
O11 -0.00423 -0.00155 -0.00391
O12 0.00566 0.02568 -0.01983
O13 0.00077 0.00088 -0.00324
O14 -0.00002 -0.00283 -0.00049
O15 -0.01599 -0.50603 0.18105
O16 0.01358 -0.01171 -0.01118
O17 -0.00221 0.00777 0.00524
O18 -0.00730 0.00077 -0.00044
O19 0.00207 0.00021 -0.00165
O20 -0.00357 0.00002 -0.00357
O21 0.00144 -0.00007 -0.00115
O22 -0.00009 -0.00539 0.00102
O23 -0.00032 0.00021 -0.00105
O24 0.02839 0.03080 0.03265
O25 0.00595 -0.00125 -0.00082
O26 0.00548 -0.00737 0.00424
O27 0.00459 -0.00242 -0.00816
O28 -0.00576 -0.00243 -0.00958
Sr1 0.00044 -0.00304 -0.00671
Sr2 -0.00313 0.00361 -0.00051
Sr3 0.00029 0.00102 0.00134
Mo1 -0.00409 -0.00729 0.01277
Mo2 -0.00650 0.00086 0.00993
Mo3 -0.00246 -0.00158 0.00726
Mo4 -0.02626 0.00233 -0.00239
Mo5 0.03148 0.42496 -0.17118
Mo6 -0.00202 -0.00073 -0.00520
Mo7 0.00590 0.00580 0.01082
Sn1 -0.00077 0.00257 0.01214
Sn2 0.00410 0.00060 0.00123

O15 moved by 0.00264 -0.01477 -0.00001
O1 0.04338 -0.03576 -0.00164
O2 -0.00473 -0.00721 -0.01050
O3 0.00242 -0.00623 0.00301
O4 -0.00435 -0.01284 -0.00195
O5 0.00622 0.01216 0.01721
O6 -0.00052 0.00140 -0.00020
O7 0.00166 0.00523 -0.00221
O8 -0.00058 -0.00141 0.00219
O9 0.00012 -0.00287 0.00198
O10 -0.00612 0.00160 0.00817
O11 0.00236 -0.00026 0.00135
O12 -0.00584 -0.03006 0.02600
O13 0.00106 -0.00177 0.00203
O14 0.00156 -0.00090 0.00011
O15 0.02333 0.53176 -0.19679
O16 -0.00908 0.01097 0.01099
O17 0.00183 -0.00141 -0.00444
O18 0.00269 -0.00329 -0.00092
O19 -0.00463 -0.00092 -0.00118
O20 -0.00263 0.00076 -0.00141
O21 -0.00293 -0.00173 -0.00413
O22 0.00024 -0.00243 0.00264
O23 -0.00033 -0.00240 0.00117
O24 -0.02777 -0.02963 -0.02610
O25 -0.00214 0.00042 0.00046
O26 -0.00334 0.00914 -0.01397
O27 -0.00325 0.00334 0.00330
O28 0.00554 0.00103 0.00750
Sr1 0.00043 0.00220 0.00465
Sr2 0.00375 -0.00060 0.00422
Sr3 0.00027 -0.00222 0.00194
Mo1 0.00355 0.01184 -0.01129
Mo2 0.00224 -0.00759 -0.00866
Mo3 0.00058 0.00442 0.00167
Mo4 0.02162 0.00621 0.00681
Mo5 -0.04003 -0.45343 0.18350
Mo6 0.00461 0.01318 0.00275
Mo7 -0.00390 -0.00338 -0.00429
Sn1 -0.00064 -0.00095 -0.00894
Sn2 -0.00663 -0.00636 0.00497

O15 moved by -0.00002 -0.00522 0.01406
O1 0.02852 -0.01246 -0.00972
O2 -0.00111 -0.00177 -0.00341
O3 0.00200 -0.00519 0.00208
O4 -0.00138 -0.00976 -0.00209
O5 0.00505 -0.00135 0.03027
O6 0.00022 0.00182 0.00126
O7 0.00169 0.00417 -0.00198
O8 -0.00094 -0.00406 0.00422
O9 0.00090 -0.00140 -0.00016
O10 -0.01309 -0.00262 0.00620
O11 0.00106 -0.00047 0.00121
O12 -0.00198 -0.01441 0.01203
O13 0.00091 -0.00172 0.00306
O14 -0.00010 0.00072 0.00145
O15 0.03587 0.37732 -0.21247
O16 -0.01065 -0.00040 0.01337
O17 -0.00005 0.00308 -0.00071
O18 -0.00041 -0.00294 -0.00194
O19 -0.00213 -0.00092 -0.00151
O20 -0.00214 0.00125 0.00051
O21 -0.00184 -0.00129 -0.00324
O22 -0.00001 -0.00283 0.00413
O23 0.00024 -0.00311 0.00116
O24 -0.01737 -0.00592 -0.02912
O25 -0.00257 0.00039 0.00064
O26 0.00182 0.00793 -0.01332
O27 -0.00197 0.00256 0.00295
O28 0.00838 -0.00079 0.01361
Sr1 0.00012 0.00009 0.00094
Sr2 -0.00094 0.01174 0.00624
Sr3 0.00076 -0.00142 0.00349
Mo1 0.00145 0.00675 -0.00728
Mo2 0.00659 -0.00572 -0.01435
Mo3 0.00050 0.00147 -0.00045
Mo4 0.01444 0.00796 0.01572
Mo5 -0.03891 -0.34971 0.19385
Mo6 0.00139 0.00916 -0.00201
Mo7 -0.00754 -0.00132 -0.00600
Sn1 0.00174 0.00068 -0.01050
Sn2 -0.00848 -0.00550 0.00186

O15 moved by 0.00002 0.00522 -0.01406
O1 -0.03217 0.01396 0.01073
O2 0.00132 -0.00021 0.00237
O3 -0.00035 0.00171 -0.00080
O4 0.00419 0.00272 -0.00052
O5 -0.00257 0.00309 -0.02674
O6 -0.00233 -0.00177 -0.00649
O7 0.00283 -0.00069 -0.00254
O8 0.00118 0.00559 -0.00510
O9 0.00242 0.00444 -0.00656
O10 0.01529 0.00353 -0.00303
O11 -0.00299 -0.00138 -0.00386
O12 0.00200 0.01061 -0.00642
O13 0.00093 0.00084 -0.00426
O14 0.00170 -0.00453 -0.00189
O15 -0.03235 -0.36139 0.20973
O16 0.01499 -0.00062 -0.01332
O17 -0.00031 0.00333 0.00145
O18 -0.00404 0.00048 0.00061
O19 -0.00044 0.00021 -0.00133
O20 -0.00410 -0.00050 -0.00557
O21 0.00035 -0.00052 -0.00203
O22 0.00016 -0.00495 -0.00049
O23 -0.00090 0.00097 -0.00102
O24 0.01827 0.00751 0.03567
O25 0.00632 -0.00120 -0.00100
O26 0.00043 -0.00607 0.00355
O27 0.00341 -0.00168 -0.00799
O28 -0.00880 -0.00057 -0.01612
Sr1 0.00075 -0.00089 -0.00301
Sr2 0.00230 -0.01141 -0.00272
Sr3 -0.00014 0.00033 -0.00023
Mo1 -0.00210 -0.00226 0.00920
Mo2 -0.01069 -0.00111 0.01545
Mo3 -0.00239 0.00145 0.00933
Mo4 -0.01908 0.00019 -0.01146
Mo5 0.03339 0.33296 -0.19414
Mo6 0.00129 0.00337 -0.00029
Mo7 0.00969 0.00382 0.01262
Sn1 -0.00323 0.00093 0.01387
Sn2 0.00585 -0.00028 0.00433

O16 moved by 0.01500 0.00000 0.00000
O1 0.03243 -0.01815 0.00438
O2 0.00149 0.00023 0.00093
O3 0.00998 0.00049 -0.00244
O4 0.00352 -0.00147 -0.00136
O5 0.06568 0.00949 0.03788
O6 -0.00653 -0.00921 -0.01108
O7 0.00120 0.00147 -0.00070
O8 -0.00392 0.00269 -0.00393
O9 0.00237 0.00202 -0.00530
O10 0.00327 0.00140 0.00302
O11 -0.00065 -0.00092 -0.00134
O12 0.00188 -0.01558 0.01046
O13 0.00132 -0.00110 0.00316
O14 0.00038 -0.00259 -0.00123
O15 0.00921 0.01130 -0.00836
O16 -0.19841 -0.00655 -0.01776
O17 -0.00324 -0.00108 -0.00091
O18 -0.00231 -0.00294 -0.00014
O19 -0.00079 -0.00028 -0.00199
O20 -0.00282 0.00094 -0.00247
O21 -0.00024 0.00028 0.00052
O22 0.00135 -0.00067 0.00405
O23 -0.00026 -0.00090 -0.00044
O24 -0.01031 -0.00993 -0.00742
O25 -0.00113 -0.00297 -0.01616
O26 0.01203 -0.00294 -0.00513
O27 -0.00034 0.00102 -0.00134
O28 -0.00183 -0.00048 -0.00230
Sr1 0.00075 0.00069 0.00264
Sr2 0.00209 0.00145 0.00161
Sr3 0.00743 0.00207 0.00925
Mo1 0.00383 0.00679 -0.00465
Mo2 0.04871 0.01731 0.05828
Mo3 0.00125 -0.00035 0.00369
Mo4 -0.00812 0.00568 -0.00297
Mo5 0.05260 0.01551 -0.04876
Mo6 -0.00109 0.00016 -0.00017
Mo7 0.00164 0.00003 0.00466
Sn1 -0.00101 0.00189 0.00168
Sn2 -0.02141 -0.00477 0.00215

O16 moved by -0.01500 0.00000 0.00000
O1 -0.03577 0.01918 -0.00291
O2 -0.00126 -0.00218 -0.00188
O3 -0.00832 -0.00418 0.00387
O4 -0.00072 -0.00562 -0.00126
O5 -0.06134 -0.00735 -0.03361
O6 0.00362 0.00879 0.00531
O7 0.00337 0.00212 -0.00398
O8 0.00410 -0.00071 0.00270
O9 0.00091 0.00101 -0.00149
O10 -0.00125 -0.00051 0.00001
O11 -0.00137 -0.00094 -0.00130
O12 -0.00190 0.01156 -0.00466
O13 0.00048 0.00023 -0.00428
O14 0.00119 -0.00126 0.00074
O15 -0.00767 -0.01476 0.00930
O16 0.19675 0.00717 0.02271
O17 0.00287 0.00716 0.00160
O18 -0.00212 0.00051 -0.00121
O19 -0.00164 -0.00042 -0.00083
O20 -0.00337 -0.00016 -0.00254
O21 -0.00135 -0.00211 -0.00592
O22 -0.00126 -0.00711 -0.00029
O23 -0.00037 -0.00124 0.00054
O24 0.01130 0.01118 0.01442
O25 0.00508 0.00224 0.01614
O26 -0.00983 0.00502 -0.00465
O27 0.00176 -0.00010 -0.00367
O28 0.00151 -0.00087 0.00004
Sr1 0.00006 -0.00147 -0.00457
Sr2 -0.00068 -0.00118 0.00188
Sr3 -0.00756 -0.00367 -0.00678
Mo1 -0.00442 -0.00235 0.00635
Mo2 -0.05268 -0.02382 -0.05768
Mo3 -0.00272 0.00333 0.00541
Mo4 0.00329 0.00224 0.00748
Mo5 -0.05094 -0.01316 0.03953
Mo6 0.00365 0.01248 -0.00231
Mo7 0.00031 0.00222 0.00228
Sn1 -0.00037 -0.00026 0.00179
Sn2 0.01872 -0.00102 0.00375

O16 moved by -0.00264 0.01477 0.00001
O1 -0.01181 0.00980 -0.00177
O2 -0.00033 -0.00072 -0.00127
O3 0.00228 -0.00222 -0.00188
O4 -0.00009 -0.00039 -0.00098
O5 0.00217 -0.00901 -0.00477
O6 0.00343 0.01033 0.00559
O7 0.00186 0.00017 -0.00073
O8 -0.00142 -0.00836 -0.01008
O9 0.00168 0.00168 -0.00092
O10 0.00033 -0.00022 0.00180
O11 0.00001 -0.00064 -0.00173
O12 -0.01226 0.02351 -0.01211
O13 0.00087 -0.00063 0.00017
O14 0.00114 -0.00098 0.00102
O15 0.00591 -0.01439 -0.00152
O16 0.03014 -0.08738 -0.05538
O17 0.00158 0.03344 0.01328
O18 -0.00380 0.00027 -0.00147
O19 -0.00172 0.00018 -0.00237
O20 -0.00315 0.00013 -0.00293
O21 0.00101 -0.00024 -0.00034
O22 -0.00011 -0.00318 0.00175
O23 -0.00020 -0.00205 0.00076
O24 -0.00734 0.00732 0.02135
O25 -0.00593 -0.00004 0.01137
O26 -0.00323 0.00277 -0.00799
O27 0.00158 0.00020 -0.00430
O28 -0.00012 -0.00108 -0.00026
Sr1 0.00128 -0.00214 -0.00650
Sr2 -0.00018 -0.00311 0.00243
Sr3 0.00523 0.00625 0.00812
Mo1 -0.00084 -0.01475 0.01190
Mo2 -0.01115 0.02212 0.01307
Mo3 -0.00604 0.00031 -0.00051
Mo4 0.00265 0.00120 0.00514
Mo5 0.00055 0.02407 0.01479
Mo6 0.00097 0.00398 0.00137
Mo7 0.00174 0.00410 0.00044
Sn1 -0.00102 0.00132 0.00034
Sn2 0.00437 -0.00162 0.00511

O16 moved by 0.00264 -0.01477 -0.00001
O1 0.00753 -0.00837 0.00298
O2 0.00059 -0.00123 0.00030
O3 -0.00064 -0.00117 0.00314
O4 0.00288 -0.00661 -0.00164
O5 -0.00025 0.01080 0.00749
O6 -0.00588 -0.01049 -0.01112
O7 0.00266 0.00333 -0.00383
O8 0.00164 0.00995 0.00931
O9 0.00163 0.00136 -0.00582
O10 0.00170 0.00112 0.00131
O11 -0.00185 -0.00117 -0.00084
O12 0.01273 -0.02798 0.01791
O13 0.00095 -0.00022 -0.00139
O14 0.00046 -0.00288 -0.00147
O15 -0.00446 0.01050 0.00265
O16 -0.02588 0.08671 0.05710
O17 -0.00187 -0.02639 -0.01216
O18 -0.00076 -0.00270 0.00009
O19 -0.00090 -0.00088 -0.00044
O20 -0.00306 0.00064 -0.00210
O21 -0.00253 -0.00156 -0.00494
O22 0.00021 -0.00466 0.00192
O23 -0.00046 -0.00010 -0.00063
O24 0.00869 -0.00581 -0.01450
O25 0.00967 -0.00089 -0.01164
O26 0.00550 -0.00091 -0.00171
O27 -0.00023 0.00068 -0.00057
O28 -0.00017 -0.00027 -0.00193
Sr1 -0.00042 0.00135 0.00444
Sr2 0.00151 0.00329 0.00113
Sr3 -0.00467 -0.00722 -0.00487
Mo1 0.00025 0.01918 -0.01033
Mo2 0.00725 -0.02925 -0.01346
Mo3 0.00428 0.00263 0.00946
Mo4 -0.00733 0.00683 -0.00070
Mo5 -0.00345 -0.02054 -0.01961
Mo6 0.00169 0.00850 -0.00377
Mo7 0.00036 -0.00173 0.00623
Sn1 -0.00044 0.00027 0.00299
Sn2 -0.00691 -0.00410 0.00100

O16 moved by -0.00002 -0.00522 0.01406
O1 -0.03085 0.02171 -0.00421
O2 -0.00230 -0.00265 -0.00562
O3 -0.00121 -0.00511 -0.00414
O4 0.00038 0.00043 -0.00152
O5 0.02886 0.00252 -0.01661
O6 0.04499 0.03535 0.04618
O7 -0.00055 -0.00528 0.00945
O8 0.00685 -0.03466 0.02864
O9 0.00063 0.00046 0.00502
O10 0.00139 0.00097 0.01003
O11 -0.00106 -0.00181 -0.00300
O12 0.00330 0.00241 -0.01097
O13 0.00198 -0.00312 0.00230
O14 0.00138 0.00240 0.00377
O15 -0.01921 -0.01207 0.01002
O16 -0.01581 -0.02816 -0.32629
O17 -0.00102 0.00495 -0.00717
O18 0.00194 -0.00294 0.00005
O19 -0.00269 -0.00122 -0.00420
O20 -0.00382 0.00009 -0.00193
O21 0.00727 0.00021 0.00545
O22 0.00172 0.00024 0.00169
O23 -0.00037 -0.00428 0.00331
O24 -0.00988 0.02079 0.02937
O25 -0.02746 0.01188 0.01815
O26 0.00520 0.00006 -0.01560
O27 0.00145 -0.00029 -0.00306
O28 0.00041 -0.00206 0.00342
Sr1 0.00316 -0.00441 -0.01647
Sr2 0.00111 0.00175 0.00258
Sr3 0.00060 -0.00137 0.00600
Mo1 -0.00472 0.00953 0.01913
Mo2 -0.02965 -0.00074 0.19324
Mo3 -0.02163 -0.00210 -0.01719
Mo4 -0.00374 0.00563 0.00090
Mo5 0.04620 -0.03201 0.04173
Mo6 0.00450 0.00545 0.00571
Mo7 0.00721 0.01581 -0.01791
Sn1 -0.00288 0.00217 -0.00739
Sn2 0.00833 -0.00054 0.01712

O16 moved by 0.00002 0.00522 -0.01406
O1 0.02676 -0.02036 0.00531
O2 0.00251 0.00069 0.00461
O3 0.00285 0.00176 0.00528
O4 0.00242 -0.00746 -0.00108
O5 -0.02705 -0.00072 0.01891
O6 -0.04588 -0.03429 -0.05004
O7 0.00504 0.00871 -0.01393
O8 -0.00643 0.03516 -0.02864
O9 0.00270 0.00256 -0.01163
O10 0.00066 -0.00004 -0.00682
O11 -0.00089 -0.00005 0.00028
O12 -0.00344 -0.00584 0.01630
O13 -0.00011 0.00219 -0.00357
O14 0.00024 -0.00613 -0.00417
O15 0.02104 0.00826 -0.00902
O16 0.01689 0.02331 0.31144
O17 0.00062 0.00121 0.00774
O18 -0.00646 0.00050 -0.00140
O19 0.00012 0.00053 0.00132
O20 -0.00243 0.00065 -0.00317
O21 -0.00861 -0.00201 -0.01062
O22 -0.00155 -0.00798 0.00186
O23 -0.00030 0.00207 -0.00315
O24 0.01129 -0.01966 -0.02239
O25 0.03046 -0.01237 -0.01817
O26 -0.00283 0.00171 0.00592
O27 0.00003 0.00115 -0.00209
O28 -0.00065 0.00067 -0.00557
Sr1 -0.00222 0.00355 0.01426
Sr2 0.00026 -0.00155 0.00085
Sr3 -0.00038 -0.00007 -0.00321
Mo1 0.00396 -0.00500 -0.01668
Mo2 0.02705 -0.00185 -0.17713
Mo3 0.01926 0.00497 0.02585
Mo4 -0.00098 0.00242 0.00340
Mo5 -0.04783 0.03517 -0.04734
Mo6 -0.00183 0.00688 -0.00789
Mo7 -0.00501 -0.01312 0.02440
Sn1 0.00138 -0.00056 0.01075
Sn2 -0.01061 -0.00505 -0.01073

O17 moved by 0.01500 0.00000 0.00000
O1 -0.00153 0.00070 0.00047
O2 0.02590 0.00964 0.00328
O3 0.00176 -0.00326 0.00106
O4 0.00181 -0.00378 -0.00102
O5 0.00505 -0.00596 0.00022
O6 -0.00143 -0.00911 0.00745
O7 0.00242 0.00186 -0.00280
O8 0.00147 -0.00387 0.00031
O9 0.00222 0.00183 -0.00365
O10 0.00128 0.00065 0.00193
O11 -0.00595 0.01110 0.00045
O12 -0.00497 -0.00382 0.01165
O13 0.00159 -0.00037 -0.00044
O14 0.00066 -0.00109 -0.00038
O15 0.00114 -0.00396 -0.00001
O16 -0.00080 0.00073 -0.00036
O17 -0.09908 0.08428 0.03561
O18 -0.00146 -0.00121 0.00072
O19 0.02618 -0.01403 -0.00465
O20 -0.00331 0.00074 -0.00091
O21 0.00000 -0.00085 -0.00240
O22 0.00127 -0.00319 0.00146
O23 -0.00009 -0.00223 0.00035
O24 -0.00024 -0.00061 0.00348
O25 0.00547 0.01206 -0.00696
O26 0.00171 0.00119 -0.00479
O27 0.00507 -0.00399 -0.01180
O28 -0.00120 -0.00134 -0.00144
Sr1 0.00148 -0.00129 -0.00038
Sr2 0.00123 -0.00204 0.00621
Sr3 0.00018 -0.00044 0.00149
Mo1 0.04540 -0.09065 -0.04126
Mo2 0.01644 0.01176 0.00032
Mo3 -0.00365 0.00033 0.00325
Mo4 -0.00415 0.00358 0.00136
Mo5 -0.00012 0.00763 -0.00086
Mo6 -0.01484 0.00519 -0.00564
Mo7 -0.00030 0.00548 0.00445
Sn1 -0.00082 0.00133 0.00179
Sn2 -0.00579 -0.00301 0.00244

O17 moved by -0.01500 0.00000 0.00000
O1 -0.00264 0.00073 0.00078
O2 -0.02514 -0.01138 -0.00441
O3 -0.00012 -0.00015 0.00020
O4 0.00098 -0.00324 -0.00160
O5 -0.00261 0.00762 0.00266
O6 -0.00080 0.00907 -0.01259
O7 0.00211 0.00165 -0.00177
O8 -0.00109 0.00508 -0.00131
O9 0.00108 0.00120 -0.00306
O10 0.00074 0.00024 0.00120
O11 0.00408 -0.01278 -0.00296
O12 0.00492 -0.00018 -0.00590
O13 0.00023 -0.00049 -0.00075
O14 0.00094 -0.00273 -0.00006
O15 0.00025 -0.00002 0.00118
O16 0.00530 -0.00166 0.00051
O17 0.09622 -0.07606 -0.03436
O18 -0.00305 -0.00124 -0.00211
O19 -0.02927 0.01372 0.00181
O20 -0.00288 0.00003 -0.00407
O21 -0.00147 -0.00095 -0.00286
O22 -0.00113 -0.00463 0.00222
O23 -0.00056 0.00008 -0.00023
O24 0.00148 0.00212 0.00373
O25 -0.00176 -0.01317 0.00682
O26 0.00061 0.00069 -0.00497
O27 -0.00366 0.00501 0.00689
O28 0.00090 -0.00002 -0.00075
Sr1 -0.00061 0.00048 -0.00172
Sr2 0.00016 0.00224 -0.00271
Sr3 0.00041 -0.00065 0.00180
Mo1 -0.04386 0.09281 0.04220
Mo2 -0.02056 -0.01805 0.00070
Mo3 0.00179 0.00261 0.00558
Mo4 -0.00055 0.00443 0.00311
Mo5 -0.00293 -0.00415 -0.00399
Mo6 0.01763 0.00734 0.00330
Mo7 0.00236 -0.00312 0.00231
Sn1 -0.00062 0.00028 0.00153
Sn2 0.00315 -0.00274 0.00364

O17 moved by -0.00264 0.01477 0.00001
O1 -0.00340 0.00457 -0.00054
O2 -0.00362 -0.00790 -0.00403
O3 0.00169 0.00558 -0.00114
O4 0.00217 -0.00477 -0.00217
O5 -0.00790 0.01332 0.00479
O6 -0.00987 0.01457 -0.02639
O7 0.00153 0.00237 0.00005
O8 -0.01665 0.07353 -0.00892
O9 0.00064 0.00100 -0.00404
O10 0.00183 0.00145 0.00495
O11 0.03966 0.00851 0.02165
O12 0.00401 0.04594 -0.03885
O13 0.00085 0.00441 -0.00178
O14 0.00208 -0.00704 0.00066
O15 -0.00056 0.00283 0.00218
O16 -0.00132 0.02815 0.01266
O17 0.09979 -0.54531 -0.16919
O18 0.00041 -0.00212 0.00138
O19 -0.02259 0.00101 -0.00164
O20 -0.00066 0.00100 -0.00259
O21 -0.00205 -0.00092 -0.00256
O22 -0.00004 -0.00796 0.00080
O23 -0.00223 0.00390 -0.00046
O24 0.00109 0.00537 0.00380
O25 0.01875 0.01634 -0.01119
O26 0.00205 -0.00051 -0.00255
O27 -0.01572 -0.00464 0.02734
O28 -0.00089 0.00171 0.00109
Sr1 -0.00179 0.00361 0.00097
Sr2 -0.00034 0.01124 0.00064
Sr3 -0.00072 -0.00249 0.00005
Mo1 -0.09185 0.45544 0.17062
Mo2 0.00597 -0.08936 0.02421
Mo3 0.00613 0.00535 0.00924
Mo4 -0.00616 0.00621 -0.00113
Mo5 0.00563 -0.02616 -0.00528
Mo6 -0.00026 0.00877 0.00535
Mo7 0.00635 -0.01543 0.00080
Sn1 -0.00638 -0.00443 -0.01351
Sn2 -0.00560 -0.00710 0.00471

O17 moved by 0.00264 -0.01477 -0.00001
O1 -0.00067 -0.00319 0.00178
O2 0.00328 0.00575 0.00290
O3 0.00000 -0.00925 0.00243
O4 0.00062 -0.00229 -0.00043
O5 0.01063 -0.01167 -0.00197
O6 0.00795 -0.01427 0.02165
O7 0.00296 0.00112 -0.00457
O8 0.01686 -0.07288 0.00848
O9 0.00266 0.00201 -0.00258
O10 0.00022 -0.00051 -0.00173
O11 -0.04066 -0.01047 -0.02395
O12 -0.00380 -0.04886 0.04323
O13 0.00098 -0.00529 0.00060
O14 -0.00047 0.00323 -0.00108
O15 0.00197 -0.00662 -0.00101
O16 0.00571 -0.02980 -0.01307
O17 -0.09253 0.51972 0.15117
O18 -0.00474 -0.00028 -0.00263
O19 0.02008 -0.00199 -0.00133
O20 -0.00555 -0.00026 -0.00255
O21 0.00058 -0.00089 -0.00270
O22 0.00018 0.00026 0.00282
O23 0.00156 -0.00606 0.00062
O24 0.00015 -0.00388 0.00336
O25 -0.01569 -0.01714 0.01107
O26 0.00031 0.00248 -0.00726
O27 0.01690 0.00490 -0.03190
O28 0.00061 -0.00306 -0.00325
Sr1 0.00266 -0.00442 -0.00306
Sr2 0.00191 -0.01085 0.00238
Sr3 0.00137 0.00145 0.00324
Mo1 0.08327 -0.41584 -0.15023
Mo2 -0.01012 0.08106 -0.02275
Mo3 -0.00808 -0.00246 -0.00043
Mo4 0.00125 0.00168 0.00546
Mo5 -0.00897 0.02938 0.00068
Mo6 0.00289 0.00401 -0.00730
Mo7 -0.00413 0.01782 0.00568
Sn1 0.00485 0.00604 0.01675
Sn2 0.00300 0.00133 0.00148

O17 moved by -0.00002 -0.00522 0.01406
O1 -0.00206 -0.00025 0.00059
O2 -0.01073 -0.00386 -0.00429
O3 0.00123 -0.00543 0.00023
O4 0.00107 -0.00423 -0.00098
O5 0.00420 -0.00120 -0.00193
O6 0.00867 -0.01855 0.01581
O7 0.00147 0.00072 -0.00055
O8 0.00295 -0.01650 0.00170
O9 0.00120 0.00087 0.00010
O10 0.00192 0.00157 0.00452
O11 -0.00238 0.00622 -0.00218
O12 0.00553 -0.03254 -0.01032
O13 0.00158 -0.00100 0.00003
O14 0.00142 -0.00112 0.00066
O15 0.00030 0.00091 0.00064
O16 0.00250 0.00113 -0.00746
O17 0.00440 0.04215 -0.09017
O18 0.00435 -0.00034 0.00366
O19 0.00457 -0.00259 -0.00450
O20 -0.00398 -0.00047 -0.00499
O21 -0.00026 -0.00107 -0.00202
O22 -0.00001 -0.00182 0.00072
O23 -0.00087 -0.00088 0.00054
O24 0.00131 0.00038 0.00461
O25 -0.01108 -0.01203 0.00405
O26 0.00130 0.00276 -0.00733
O27 -0.00395 0.00814 0.00429
O28 0.00089 -0.00090 -0.00041
Sr1 0.00120 -0.00030 -0.00472
Sr2 0.00621 0.00183 -0.00821
Sr3 0.00084 -0.00002 0.00111
Mo1 -0.01101 0.02204 0.07447
Mo2 -0.00207 0.00360 0.02150
Mo3 -0.00506 0.00058 0.00086
Mo4 -0.00709 0.00069 0.00064
Mo5 -0.00289 0.00282 -0.00131
Mo6 0.00174 0.00975 0.00582
Mo7 0.00415 0.00077 -0.00178
Sn1 -0.00248 0.00098 -0.00033
Sn2 0.00094 -0.00279 0.00693

O17 moved by 0.00002 0.00522 -0.01406
O1 -0.00210 0.00170 0.00068
O2 0.01098 0.00190 0.00337
O3 0.00041 0.00192 0.00106
O4 0.00174 -0.00279 -0.00163
O5 -0.00185 0.00303 0.00485
O6 -0.01030 0.01809 -0.02028
O7 0.00305 0.00278 -0.00401
O8 -0.00245 0.01708 -0.00252
O9 0.00213 0.00219 -0.00688
O10 0.00009 -0.00069 -0.00143
O11 0.00021 -0.00807 -0.00064
O12 -0.00551 0.02929 0.01600
O13 0.00025 0.00009 -0.00123
O14 0.00017 -0.00266 -0.00110
O15 0.00111 -0.00493 0.00054
O16 0.00198 -0.00205 0.00765
O17 -0.00569 -0.03096 0.09211
O18 -0.00902 -0.00213 -0.00516
O19 -0.00695 0.00184 0.00169
O20 -0.00226 0.00123 -0.00006
O21 -0.00121 -0.00074 -0.00325
O22 0.00015 -0.00595 0.00293
O23 0.00022 -0.00127 -0.00043
O24 -0.00007 0.00114 0.00261
O25 0.01448 0.01093 -0.00431
O26 0.00102 -0.00090 -0.00238
O27 0.00522 -0.00714 -0.00916
O28 -0.00116 -0.00047 -0.00180
Sr1 -0.00031 -0.00051 0.00262
Sr2 -0.00482 -0.00151 0.01156
Sr3 -0.00025 -0.00106 0.00216
Mo1 0.01104 -0.02071 -0.07453
Mo2 -0.00208 -0.01105 -0.02042
Mo3 0.00312 0.00231 0.00800
Mo4 0.00245 0.00738 0.00378
Mo5 -0.00019 0.00062 -0.00362
Mo6 0.00090 0.00274 -0.00822
Mo7 -0.00205 0.00163 0.00847
Sn1 0.00107 0.00066 0.00382
Sn2 -0.00351 -0.00292 -0.00084

O18 moved by 0.01500 0.00000 0.00000
O1 0.00535 0.00310 0.00031
O2 0.00413 -0.00143 0.00143
O3 0.00095 0.00282 -0.00156
O4 0.03928 -0.05624 -0.00394
O5 0.00697 0.00315 0.00273
O6 0.00038 -0.00016 -0.00194
O7 -0.00045 -0.00087 -0.00746
O8 -0.00027 0.00290 -0.00105
O9 0.00783 0.00457 -0.00929
O10 0.01689 0.02227 0.05858
O11 0.00432 0.00039 0.00134
O12 0.00005 -0.00009 0.00945
O13 0.00176 -0.00166 0.00122
O14 0.00144 0.00281 0.00188
O15 0.00966 -0.00554 0.00127
O16 0.00211 -0.00208 0.00393
O17 0.00059 0.00596 0.00855
O18 -0.64366 -0.14885 0.03162
O19 -0.00569 -0.00093 -0.00213
O20 -0.00678 0.00111 0.00022
O21 -0.00048 -0.00168 -0.00053
O22 0.00123 -0.00482 -0.00032
O23 -0.00232 -0.00664 -0.00839
O24 0.00264 0.00990 0.00653
O25 -0.00439 0.00026 -0.00221
O26 -0.00049 0.03514 -0.04958
O27 -0.00071 -0.00030 -0.00173
O28 0.00851 -0.00032 -0.00025
Sr1 0.00075 -0.00332 0.00359
Sr2 0.01170 0.00719 0.00423
Sr3 0.00879 0.00441 0.00058
Mo1 0.00122 -0.00170 -0.01029
Mo2 -0.00105 -0.00324 -0.00317
Mo3 -0.00601 -0.00231 0.00640
Mo4 0.56799 0.13976 -0.03987
Mo5 -0.01320 -0.00258 -0.00961
Mo6 0.00068 0.00470 -0.00004
Mo7 0.00079 0.00639 0.01083
Sn1 -0.01382 -0.00265 -0.02163
Sn2 -0.00666 -0.00941 0.02029

O18 moved by -0.01500 0.00000 0.00000
O1 -0.00954 -0.00159 0.00096
O2 -0.00379 -0.00048 -0.00228
O3 0.00070 -0.00635 0.00287
O4 -0.03693 0.05050 0.00135
O5 -0.00463 -0.00131 0.00018
O6 -0.00249 0.00022 -0.00328
O7 0.00490 0.00441 0.00308
O8 0.00050 -0.00140 0.00022
O9 -0.00449 -0.00149 0.00247
O10 -0.01491 -0.02184 -0.05670
O11 -0.00626 -0.00224 -0.00398
O12 -0.00009 -0.00377 -0.00379
O13 0.00007 0.00080 -0.00244
O14 0.00015 -0.00667 -0.00234
O15 -0.00826 0.00140 -0.00006
O16 0.00230 0.00104 -0.00386
O17 -0.00100 0.00046 -0.00776
O18 0.68295 0.15889 -0.03704
O19 0.00331 0.00015 -0.00089
O20 0.00063 -0.00034 -0.00526
O21 -0.00090 -0.00013 -0.00469
O22 -0.00108 -0.00296 0.00399
O23 0.00154 0.00461 0.00872
O24 -0.00153 -0.00852 0.00060
O25 0.00820 -0.00108 0.00188
O26 0.00335 -0.03391 0.04072
O27 0.00208 0.00122 -0.00318
O28 -0.00895 -0.00106 -0.00197
Sr1 0.00020 0.00256 -0.00575
Sr2 -0.00746 -0.00586 -0.00040
Sr3 -0.00834 -0.00556 0.00274
Mo1 -0.00175 0.00624 0.01213
Mo2 -0.00312 -0.00354 0.00417
Mo3 0.00403 0.00522 0.00247
Mo4 -0.61940 -0.14547 0.04819
Mo5 0.01026 0.00615 0.00477
Mo6 0.00175 0.00779 -0.00236
Mo7 0.00148 -0.00407 -0.00432
Sn1 0.01247 0.00426 0.02516
Sn2 0.00409 0.00371 -0.01430

O18 moved by -0.00264 0.01477 0.00001
O1 -0.00142 0.00108 0.00058
O2 0.00052 -0.00105 0.00022
O3 0.00076 -0.00045 0.00035
O4 -0.02284 -0.02900 0.00126
O5 0.00177 0.00166 0.00188
O6 -0.00155 -0.00038 -0.00322
O7 -0.00031 0.00300 0.00728
O8 -0.00006 0.00118 -0.00021
O9 0.00244 0.00179 -0.00441
O10 0.00860 -0.00012 0.00226
O11 -0.00054 -0.00070 -0.00051
O12 0.00072 -0.00134 0.00662
O13 0.00086 -0.00064 -0.00052
O14 0.00070 -0.00130 -0.00009
O15 0.00015 0.00086 -0.00050
O16 0.00057 0.00091 -0.00198
O17 -0.00032 0.00182 -0.00044
O18 -0.03858 -0.06310 -0.00015
O19 -0.00331 0.00046 0.00162
O20 -0.00246 0.00061 -0.00138
O21 -0.00132 -0.00056 -0.00258
O22 0.00018 -0.00439 0.00161
O23 0.00164 -0.00577 -0.00257
O24 0.00344 0.00932 0.00608
O25 0.00209 -0.00054 -0.00038
O26 0.01515 0.00202 -0.00815
O27 0.00000 0.00106 -0.00080
O28 -0.00035 -0.00054 -0.00072
Sr1 0.00004 -0.00246 0.00205
Sr2 0.00568 0.00273 0.00246
Sr3 0.00146 -0.00798 0.00172
Mo1 -0.00070 0.00433 -0.00386
Mo2 -0.00124 -0.00278 0.00298
Mo3 -0.00086 0.00096 0.00533
Mo4 0.03000 0.08713 -0.00622
Mo5 -0.00303 -0.00618 -0.00551
Mo6 0.00288 0.00539 -0.00271
Mo7 0.00135 0.00661 -0.00211
Sn1 -0.00059 0.00038 -0.00086
Sn2 -0.00151 -0.00402 0.00560

O18 moved by 0.00264 -0.01477 -0.00001
O1 -0.00268 0.00034 0.00068
O2 -0.00028 -0.00090 -0.00121
O3 0.00088 -0.00299 0.00092
O4 0.02522 0.02178 -0.00388
O5 0.00063 0.00020 0.00104
O6 -0.00053 0.00044 -0.00199
O7 0.00483 0.00043 -0.01201
O8 0.00031 0.00036 -0.00065
O9 0.00088 0.00125 -0.00230
O10 -0.00658 0.00120 0.00126
O11 -0.00135 -0.00113 -0.00210
O12 -0.00068 -0.00248 -0.00094
O13 0.00097 -0.00025 -0.00066
O14 0.00090 -0.00248 -0.00033
O15 0.00132 -0.00478 0.00168
O16 0.00393 -0.00200 0.00213
O17 -0.00007 0.00463 0.00123
O18 0.03044 0.05904 -0.00095
O19 0.00072 -0.00118 -0.00444
O20 -0.00378 0.00017 -0.00362
O21 -0.00017 -0.00125 -0.00269
O22 -0.00003 -0.00340 0.00204
O23 -0.00232 0.00360 0.00273
O24 -0.00210 -0.00759 0.00118
O25 0.00163 -0.00026 0.00002
O26 -0.01304 0.00010 -0.00174
O27 0.00139 -0.00016 -0.00418
O28 0.00012 -0.00082 -0.00146
Sr1 0.00083 0.00162 -0.00410
Sr2 -0.00471 -0.00274 0.00103
Sr3 -0.00076 0.00695 0.00155
Mo1 0.00007 0.00015 0.00560
Mo2 -0.00295 -0.00404 -0.00202
Mo3 -0.00102 0.00196 0.00352
Mo4 -0.03016 -0.07759 0.01027
Mo5 -0.00026 0.00951 0.00060
Mo6 -0.00024 0.00710 0.00034
Mo7 0.00076 -0.00423 0.00881
Sn1 -0.00096 0.00121 0.00404
Sn2 -0.00114 -0.00175 0.00060

O18 moved by -0.00002 -0.00522 0.01406
O1 -0.00339 0.00047 0.00040
O2 -0.00070 -0.00092 -0.00185
O3 0.00073 -0.00150 0.00098
O4 0.00640 0.00917 -0.00532
O5 -0.00007 0.00039 0.00134
O6 -0.00060 0.00025 -0.00127
O7 0.00315 0.00405 -0.00266
O8 -0.00021 0.00036 0.00123
O9 0.00025 0.00093 -0.00267
O10 0.01209 0.00013 -0.01450
O11 -0.00034 -0.00041 0.00000
O12 0.00058 -0.00155 0.00268
O13 0.00076 -0.00017 0.00008
O14 0.00079 -0.00291 -0.00007
O15 0.00031 -0.00250 -0.00026
O16 0.00335 -0.00162 0.00101
O17 0.00116 0.00570 0.00545
O18 0.08279 0.03587 -0.06081
O19 -0.00383 0.00169 0.00301
O20 -0.00138 0.00111 -0.00086
O21 0.00099 -0.00122 -0.00178
O22 -0.00040 -0.00435 0.00340
O23 -0.00374 0.00742 0.01410
O24 -0.00144 -0.00458 0.00045
O25 0.00218 -0.00061 0.00065
O26 -0.02059 -0.00434 -0.00337
O27 -0.00094 0.00149 0.00151
O28 -0.00317 -0.00062 -0.00076
Sr1 0.00138 0.00283 -0.00490
Sr2 0.00348 0.00068 0.00306
Sr3 -0.00104 0.00157 0.00381
Mo1 -0.00073 -0.00118 -0.00465
Mo2 -0.00284 -0.00218 -0.00299
Mo3 -0.00175 0.00245 0.00149
Mo4 -0.08373 -0.04651 0.06581
Mo5 0.00070 0.00484 0.00177
Mo6 0.00416 0.00584 -0.00401
Mo7 0.00496 -0.00918 -0.00020
Sn1 0.00135 0.00067 0.00221
Sn2 -0.00063 -0.00154 -0.00151

O18 moved by 0.00002 0.00522 -0.01406
O1 -0.00073 0.00094 0.00085
O2 0.00093 -0.00104 0.00084
O3 0.00091 -0.00196 0.00029
O4 -0.00348 -0.01656 0.00277
O5 0.00245 0.00145 0.00156
O6 -0.00149 -0.00019 -0.00395
O7 0.00134 -0.00059 -0.00185
O8 0.00045 0.00119 -0.00210
O9 0.00308 0.00210 -0.00403
O10 -0.01012 0.00070 0.01780
O11 -0.00155 -0.00142 -0.00262
O12 -0.00055 -0.00227 0.00293
O13 0.00107 -0.00071 -0.00127
O14 0.00082 -0.00089 -0.00035
O15 0.00111 -0.00140 0.00143
O16 0.00114 0.00053 -0.00092
O17 -0.00149 0.00077 -0.00453
O18 -0.09012 -0.03912 0.06109
O19 0.00122 -0.00236 -0.00580
O20 -0.00485 -0.00035 -0.00417
O21 -0.00248 -0.00059 -0.00347
O22 0.00054 -0.00345 0.00025
O23 0.00311 -0.00970 -0.01438
O24 0.00272 0.00618 0.00681
O25 0.00157 -0.00019 -0.00101
O26 0.02243 0.00608 -0.00646
O27 0.00234 -0.00061 -0.00649
O28 0.00293 -0.00073 -0.00142
Sr1 -0.00052 -0.00369 0.00285
Sr2 -0.00262 -0.00062 0.00040
Sr3 0.00169 -0.00262 -0.00052
Mo1 0.00010 0.00559 0.00645
Mo2 -0.00135 -0.00463 0.00399
Mo3 -0.00013 0.00048 0.00735
Mo4 0.08267 0.05610 -0.06285
Mo5 -0.00392 -0.00148 -0.00662
Mo6 -0.00148 0.00667 0.00167
Mo7 -0.00287 0.01168 0.00681
Sn1 -0.00285 0.00093 0.00103
Sn2 -0.00199 -0.00421 0.00766

O19 moved by 0.01500 0.00000 0.00000
O1 0.00245 0.00004 0.00060
O2 0.05040 0.02041 0.02824
O3 0.01115 -0.05793 0.00668
O4 -0.00322 -0.00148 0.00132
O5 0.00974 0.00202 0.00322
O6 0.00325 0.00153 0.00054
O7 -0.00008 0.00101 -0.00118
O8 0.00270 0.02143 0.00496
O9 0.00441 0.00335 -0.00427
O10 0.00066 0.00035 -0.00049
O11 0.07506 0.01606 0.02407
O12 0.03397 0.01377 -0.00941
O13 0.00392 0.00126 -0.00458
O14 0.00415 -0.00439 -0.00026
O15 0.00178 0.00164 0.00102
O16 0.00263 -0.00090 -0.00160
O17 0.02802 -0.01412 0.00033
O18 -0.00682 -0.00408 -0.00440
O19 -0.48003 0.06276 0.10827
O20 -0.01125 -0.00672 -0.02770
O21 -0.00181 -0.00119 -0.00416
O22 0.00256 0.01803 -0.01251
O23 -0.00334 0.00127 -0.00080
O24 0.00206 0.00316 0.00310
O25 -0.00822 -0.00341 -0.00058
O26 -0.00168 -0.00309 -0.00206
O27 0.00728 0.00368 0.03662
O28 0.00070 0.00239 0.00165
Sr1 0.00051 0.00251 -0.00381
Sr2 -0.00906 0.00169 -0.00074
Sr3 0.00534 -0.00095 -0.00113
Mo1 -0.05564 -0.02647 -0.05093
Mo2 -0.00211 -0.00565 0.00149
Mo3 -0.01030 -0.00131 0.01416
Mo4 0.01231 0.00662 0.00610
Mo5 -0.01040 -0.00986 -0.00040
Mo6 0.33344 -0.04164 -0.11147
Mo7 0.02032 -0.01181 -0.00501
Sn1 -0.01180 -0.00203 -0.00055
Sn2 -0.00302 0.01205 0.00567

O19 moved by -0.01500 0.00000 0.00000
O1 -0.00652 0.00143 0.00060
O2 -0.05129 -0.02302 -0.03001
O3 -0.00908 0.05539 -0.00583
O4 0.00619 -0.00537 -0.00367
O5 -0.00731 -0.00015 -0.00030
O6 -0.00528 -0.00151 -0.00569
O7 0.00457 0.00247 -0.00332
O8 -0.00261 -0.01986 -0.00577
O9 -0.00105 -0.00029 -0.00245
O10 0.00141 0.00062 0.00378
O11 -0.07632 -0.01742 -0.02583
O12 -0.03312 -0.01672 0.01421
O13 -0.00209 -0.00207 0.00343
O14 -0.00250 0.00053 -0.00016
O15 -0.00036 -0.00554 0.00015
O16 0.00179 -0.00022 0.00165
O17 -0.02744 0.01933 0.00037
O18 0.00219 0.00163 0.00311
O19 0.50223 -0.07017 -0.12576
O20 0.00543 0.00757 0.02293
O21 0.00034 -0.00062 -0.00110
O22 -0.00207 -0.02581 0.01597
O23 0.00266 -0.00336 0.00095
O24 -0.00087 -0.00165 0.00407
O25 0.01184 0.00263 0.00024
O26 0.00411 0.00525 -0.00760
O27 -0.00632 -0.00278 -0.04102
O28 -0.00095 -0.00373 -0.00381
Sr1 0.00039 -0.00329 0.00168
Sr2 0.01038 -0.00145 0.00450
Sr3 -0.00475 0.00006 0.00427
Mo1 0.05936 0.03072 0.05332
Mo2 -0.00192 -0.00069 -0.00064
Mo3 0.00828 0.00416 -0.00522
Mo4 -0.01704 0.00092 -0.00235
Mo5 0.00722 0.01303 -0.00428
Mo6 -0.36186 0.06051 0.12381
Mo7 -0.01817 0.01408 0.01164
Sn1 0.01026 0.00360 0.00362
Sn2 0.00031 -0.01818 0.00052

O19 moved by -0.00264 0.01477 0.00001
O1 -0.00279 0.00119 0.00003
O2 -0.00395 -0.01608 -0.01757
O3 -0.02428 0.02724 0.00447
O4 0.00509 -0.00637 -0.00178
O5 -0.00126 0.00216 0.00078
O6 0.00042 0.00237 -0.00134
O7 0.00266 0.00160 -0.00215
O8 0.00553 0.01144 0.00419
O9 0.00266 0.00220 -0.00365
O10 0.00175 0.00091 0.00390
O11 -0.02005 -0.00548 -0.00620
O12 0.00626 -0.00517 0.00472
O13 -0.00024 0.00096 0.00168
O14 0.00039 -0.00228 -0.00043
O15 0.00086 -0.00197 0.00016
O16 0.00223 0.00006 -0.00038
O17 -0.01853 0.00523 -0.00228
O18 -0.00198 0.00000 0.00236
O19 0.15140 -0.10248 -0.04655
O20 -0.00151 0.00180 0.00828
O21 -0.00109 -0.00080 -0.00324
O22 0.01115 0.00158 -0.00752
O23 0.00034 -0.00196 0.00089
O24 0.00029 0.00006 0.00299
O25 0.00120 0.00293 0.00020
O26 0.00420 0.00877 -0.00084
O27 -0.00385 -0.00583 -0.01639
O28 -0.00012 -0.00203 -0.00167
Sr1 0.00086 -0.00134 -0.00024
Sr2 0.00338 0.00029 0.00355
Sr3 0.00011 -0.00199 0.00574
Mo1 0.02357 0.03358 0.00976
Mo2 -0.00041 -0.01435 0.00142
Mo3 -0.00245 -0.00201 0.00704
Mo4 -0.01004 0.00273 -0.01086
Mo5 -0.00072 0.00269 -0.00087
Mo6 -0.12690 0.07138 0.05719
Mo7 -0.00503 0.00752 0.00335
Sn1 0.00241 0.00190 -0.00071
Sn2 -0.00152 -0.02045 0.00198

O19 moved by 0.00264 -0.01477 -0.00001
O1 -0.00137 0.00023 0.00123
O2 0.00437 0.01411 0.01648
O3 0.02522 -0.03029 -0.00307
O4 -0.00231 -0.00061 -0.00086
O5 0.00360 -0.00031 0.00212
O6 -0.00250 -0.00230 -0.00386
O7 0.00186 0.00190 -0.00242
O8 -0.00519 -0.00983 -0.00493
O9 0.00064 0.00083 -0.00306
O10 0.00026 -0.00002 -0.00082
O11 0.01819 0.00362 0.00352
O12 -0.00614 0.00126 0.00096
O13 0.00207 -0.00184 -0.00287
O14 0.00120 -0.00151 -0.00002
O15 0.00053 -0.00197 0.00103
O16 0.00224 -0.00114 0.00048
O17 0.01854 0.00124 0.00309
O18 -0.00250 -0.00245 -0.00376
O19 -0.15220 0.10325 0.04284
O20 -0.00473 -0.00104 -0.01330
O21 -0.00038 -0.00100 -0.00203
O22 -0.01113 -0.00932 0.01128
O23 -0.00099 -0.00021 -0.00076
O24 0.00096 0.00145 0.00422
O25 0.00260 -0.00380 -0.00052
O26 -0.00195 -0.00709 -0.00907
O27 0.00516 0.00685 0.01138
O28 -0.00015 0.00067 -0.00053
Sr1 0.00001 0.00052 -0.00186
Sr2 -0.00203 -0.00006 -0.00004
Sr3 0.00050 0.00092 -0.00245
Mo1 -0.02463 -0.02929 -0.00832
Mo2 -0.00382 0.00764 -0.00046
Mo3 0.00056 0.00493 0.00184
Mo4 0.00539 0.00525 0.01555
Mo5 -0.00243 0.00072 -0.00396
Mo6 0.12833 -0.06065 -0.05860
Mo7 0.00711 -0.00507 0.00335
Sn1 -0.00383 -0.00027 0.00416
Sn2 -0.00105 0.01473 0.00404

O19 moved by -0.00002 -0.00522 0.01406
O1 -0.00158 0.00049 0.00076
O2 0.00402 -0.01234 -0.01707
O3 0.01429 -0.00396 -0.00907
O4 0.00722 0.00150 0.00622
O5 0.00162 -0.00043 -0.00020
O6 -0.00321 -0.00143 -0.00419
O7 0.00169 0.00126 -0.00026
O8 0.00110 0.00202 -0.00202
O9 0.00020 0.00010 -0.00163
O10 0.00270 0.00261 0.00728
O11 -0.00181 -0.00036 -0.00254
O12 -0.01808 -0.00342 -0.00185
O13 0.00101 -0.00124 -0.00104
O14 0.00073 -0.00168 0.00061
O15 0.00087 -0.00238 0.00057
O16 0.00168 -0.00172 -0.00281
O17 0.00156 0.00292 -0.00203
O18 -0.00262 0.00127 0.00386
O19 0.08556 0.00858 -0.11798
O20 -0.00410 0.00341 0.00400
O21 0.00029 -0.00115 -0.00037
O22 -0.01111 -0.01785 0.01263
O23 -0.00068 0.00096 0.00060
O24 -0.00020 -0.00019 0.00465
O25 0.00326 -0.00083 -0.00100
O26 0.00313 0.00563 -0.00738
O27 0.01841 0.00342 0.02284
O28 0.00233 0.00087 -0.00006
Sr1 0.00014 0.00073 -0.00280
Sr2 0.00229 -0.00037 0.00166
Sr3 -0.00100 0.00436 -0.00384
Mo1 0.01963 -0.01065 0.03289
Mo2 -0.00197 -0.00100 0.00581
Mo3 0.00208 0.00557 -0.00276
Mo4 -0.00805 -0.01109 -0.01077
Mo5 -0.00102 0.00473 -0.00221
Mo6 -0.11845 0.02697 0.08452
Mo7 0.00071 -0.00631 -0.00129
Sn1 -0.00063 -0.00065 -0.00215
Sn2 -0.00198 0.00166 0.00841

O19 moved by 0.00002 0.00522 -0.01406
O1 -0.00260 0.00094 0.00051
O2 -0.00363 0.01021 0.01606
O3 -0.01261 0.00030 0.01049
O4 -0.00461 -0.00861 -0.00908
O5 0.00077 0.00226 0.00312
O6 0.00110 0.00148 -0.00104
O7 0.00284 0.00225 -0.00433
O8 -0.00088 -0.00060 0.00112
O9 0.00310 0.00293 -0.00509
O10 -0.00071 -0.00175 -0.00423
O11 -0.00006 -0.00148 -0.00017
O12 0.01829 -0.00044 0.00762
O13 0.00083 0.00035 -0.00019
O14 0.00087 -0.00213 -0.00107
O15 0.00052 -0.00158 0.00062
O16 0.00281 0.00069 0.00296
O17 -0.00197 0.00359 0.00278
O18 -0.00185 -0.00378 -0.00533
O19 -0.08861 -0.00985 0.11592
O20 -0.00223 -0.00258 -0.00895
O21 -0.00177 -0.00066 -0.00491
O22 0.01098 0.00991 -0.00885
O23 0.00004 -0.00311 -0.00047
O24 0.00148 0.00173 0.00257
O25 0.00051 0.00001 0.00066
O26 -0.00081 -0.00385 -0.00229
O27 -0.01656 -0.00251 -0.02700
O28 -0.00259 -0.00222 -0.00214
Sr1 0.00074 -0.00154 0.00073
Sr2 -0.00094 0.00059 0.00184
Sr3 0.00166 -0.00555 0.00719
Mo1 -0.02018 0.01529 -0.03142
Mo2 -0.00223 -0.00579 -0.00488
Mo3 -0.00395 -0.00263 0.01163
Mo4 0.00340 0.01943 0.01546
Mo5 -0.00216 -0.00133 -0.00270
Mo6 0.12107 -0.01362 -0.08843
Mo7 0.00135 0.00870 0.00801
Sn1 -0.00077 0.00228 0.00563
Sn2 -0.00064 -0.00728 -0.00234

O20 moved by 0.01500 0.00000 0.00000
O1 -0.00029 -0.00011 0.00052
O2 0.00101 -0.00482 -0.00199
O3 -0.00314 -0.00687 0.00822
O4 0.00057 -0.00354 0.00029
O5 0.00485 0.00133 0.00226
O6 0.00237 0.00201 -0.00034
O7 0.00832 -0.00514 0.01577
O8 0.01206 0.01364 -0.01235
O9 0.00602 0.00702 -0.00668
O10 -0.00112 -0.00187 -0.00801
O11 0.05010 0.00863 0.02102
O12 0.00128 -0.00048 0.00215
O13 0.00861 -0.01546 -0.00117
O14 0.00955 0.02174 -0.00678
O15 0.00152 -0.00230 0.00153
O16 0.00252 -0.00053 -0.00070
O17 -0.00037 0.00561 0.00034
O18 -0.00600 -0.00122 0.00119
O19 -0.00977 -0.00019 -0.00240
O20 -0.21399 0.00686 -0.00020
O21 -0.00659 -0.00286 -0.00575
O22 -0.00464 -0.00189 0.00396
O23 0.00556 0.01826 0.01129
O24 0.00234 0.00054 0.00576
O25 -0.00341 0.00007 -0.00095
O26 0.00105 0.00167 -0.00458
O27 0.03504 -0.01119 -0.02447
O28 0.04267 -0.00039 -0.00439
Sr1 -0.00212 -0.00075 -0.00198
Sr2 -0.00085 -0.00102 0.00007
Sr3 0.00293 0.00190 -0.00103
Mo1 -0.02522 -0.00693 0.01481
Mo2 -0.00297 -0.01672 0.00545
Mo3 0.00432 -0.00743 0.00823
Mo4 0.00327 0.00329 0.00131
Mo5 -0.00527 0.00217 -0.00479
Mo6 0.03512 0.01243 -0.00032
Mo7 -0.03659 0.00447 0.01097
Sn1 0.08034 -0.01976 -0.02458
Sn2 0.00093 -0.00016 -0.00168

O20 moved by -0.01500 0.00000 0.00000
O1 -0.00378 0.00151 0.00077
O2 0.00013 0.00321 0.00116
O3 0.00502 0.00305 -0.00655
O4 0.00218 -0.00346 -0.00285
O5 -0.00234 0.00056 0.00068
O6 -0.00442 -0.00195 -0.00490
O7 -0.00381 0.00827 -0.01969
O8 -0.01158 -0.01181 0.01120
O9 -0.00266 -0.00394 -0.00003
O10 0.00321 0.00276 0.01115
O11 -0.05302 -0.01067 -0.02440
O12 -0.00124 -0.00325 0.00332
O13 -0.00672 0.01486 -0.00018
O14 -0.00796 -0.02595 0.00651
O15 -0.00010 -0.00163 -0.00031
O16 0.00197 -0.00054 0.00078
O17 0.00006 0.00072 0.00036
O18 0.00141 -0.00123 -0.00251
O19 0.00691 -0.00048 -0.00049
O20 0.21521 -0.00943 -0.01205
O21 0.00508 0.00105 0.00045
O22 0.00486 -0.00539 -0.00027
O23 -0.00630 -0.01977 -0.01094
O24 -0.00103 0.00099 0.00152
O25 0.00697 -0.00089 0.00058
O26 0.00126 0.00019 -0.00510
O27 -0.03283 0.01168 0.01907
O28 -0.04192 -0.00096 0.00214
Sr1 0.00298 -0.00008 -0.00011
Sr2 0.00212 0.00124 0.00333
Sr3 -0.00223 -0.00290 0.00419
Mo1 0.02466 0.01138 -0.01250
Mo2 -0.00116 0.00976 -0.00434
Mo3 -0.00636 0.01025 0.00084
Mo4 -0.00783 0.00467 0.00301
Mo5 0.00196 0.00117 -0.00014
Mo6 -0.03372 -0.00038 -0.00171
Mo7 0.04043 -0.00139 -0.00271
Sn1 -0.09180 0.02428 0.03292
Sn2 -0.00357 -0.00547 0.00783

O20 moved by -0.00264 0.01477 0.00001
O1 -0.00219 0.00036 0.00091
O2 0.01077 0.01081 0.00494
O3 -0.00019 -0.01054 -0.01498
O4 -0.00037 -0.00161 -0.00002
O5 0.00274 0.00261 0.00175
O6 -0.00127 0.00121 -0.00362
O7 -0.00244 -0.00258 -0.00548
O8 0.00293 0.00164 -0.00307
O9 0.00259 0.00372 -0.00375
O10 0.00221 0.00278 0.01514
O11 -0.00723 -0.00767 -0.00762
O12 -0.00048 -0.00334 0.00364
O13 -0.01179 0.02540 -0.00400
O14 0.00672 0.00267 -0.00429
O15 0.00054 -0.00228 0.00120
O16 0.00273 -0.00070 -0.00019
O17 0.00020 0.00349 -0.00024
O18 -0.00088 -0.00088 -0.00011
O19 -0.00683 -0.00020 0.00192
O20 0.04339 -0.11174 -0.05341
O21 -0.00032 0.00085 -0.00291
O22 0.00458 0.02908 0.00887
O23 0.01627 0.00410 0.01224
O24 0.00106 0.00095 0.00417
O25 0.00140 0.00042 -0.00114
O26 0.00032 -0.00012 -0.00122
O27 -0.01495 0.00091 -0.00058
O28 0.00263 -0.00153 -0.00132
Sr1 0.00058 -0.00324 -0.00029
Sr2 -0.00074 -0.00006 -0.00114
Sr3 0.00014 -0.00012 0.00116
Mo1 0.00820 0.00731 0.00070
Mo2 -0.00399 -0.00610 0.00340
Mo3 -0.00146 -0.01711 0.00827
Mo4 -0.00341 0.00027 -0.00605
Mo5 -0.00224 0.00250 -0.00402
Mo6 -0.01089 0.02380 0.01785
Mo7 -0.00819 0.03416 0.00629
Sn1 -0.03133 0.02293 0.01815
Sn2 0.00121 -0.01211 0.00885

O20 moved by 0.00264 -0.01477 -0.00001
O1 -0.00196 0.00106 0.00035
O2 -0.01040 -0.01286 -0.00581
O3 0.00188 0.00695 0.01624
O4 0.00315 -0.00541 -0.00258
O5 -0.00040 -0.00080 0.00111
O6 -0.00087 -0.00116 -0.00161
O7 0.00693 0.00613 0.00088
O8 -0.00274 -0.00020 0.00226
O9 0.00069 -0.00070 -0.00294
O10 -0.00017 -0.00192 -0.01193
O11 0.00537 0.00585 0.00502
O12 0.00050 -0.00048 0.00198
O13 0.01325 -0.02580 0.00281
O14 -0.00527 -0.00641 0.00390
O15 0.00086 -0.00165 -0.00003
O16 0.00174 -0.00038 0.00026
O17 -0.00057 0.00297 0.00103
O18 -0.00362 -0.00157 -0.00126
O19 0.00432 -0.00048 -0.00482
O20 -0.04813 0.11270 0.04806
O21 -0.00114 -0.00265 -0.00231
O22 -0.00458 -0.03749 -0.00551
O23 -0.01665 -0.00616 -0.01188
O24 0.00019 0.00057 0.00304
O25 0.00242 -0.00123 0.00078
O26 0.00202 0.00201 -0.00855
O27 0.01654 -0.00002 -0.00442
O28 -0.00306 0.00016 -0.00088
Sr1 0.00029 0.00242 -0.00182
Sr2 0.00210 0.00029 0.00465
Sr3 0.00047 -0.00096 0.00212
Mo1 -0.00889 -0.00290 0.00104
Mo2 -0.00020 -0.00062 -0.00239
Mo3 -0.00030 0.01987 0.00051
Mo4 -0.00131 0.00773 0.01051
Mo5 -0.00094 0.00092 -0.00079
Mo6 0.01324 -0.01076 -0.02038
Mo7 0.01029 -0.03171 0.00034
Sn1 0.02881 -0.02167 -0.01432
Sn2 -0.00385 0.00639 -0.00262

O20 moved by -0.00002 -0.00522 0.01406
O1 0.00064 -0.00108 0.00357
O2 0.03521 0.02181 0.02427
O3 0.01183 -0.02599 0.03445
O4 -0.00234 0.00107 0.00316
O5 0.00275 0.00075 0.00196
O6 -0.00302 -0.00191 -0.00841
O7 0.01898 0.00212 0.01325
O8 -0.00433 -0.00246 -0.00359
O9 0.00163 -0.00002 -0.00145
O10 0.00230 0.00965 0.03092
O11 0.01077 -0.00138 -0.00825
O12 -0.00035 -0.00184 0.00239
O13 0.00297 0.00352 -0.01118
O14 -0.00908 -0.02623 0.00156
O15 0.00057 -0.00290 0.00296
O16 0.00208 -0.00086 0.00068
O17 0.00116 0.00323 -0.00172
O18 0.00010 0.00018 0.00121
O19 -0.02221 0.00553 0.00602
O20 0.00044 -0.00672 -0.22392
O21 -0.00118 -0.00234 -0.00242
O22 0.00242 0.00617 -0.01234
O23 0.00652 0.00962 0.00272
O24 0.00285 0.00186 0.00768
O25 -0.00073 -0.00137 -0.00222
O26 -0.00019 -0.00265 0.00267
O27 0.00818 -0.00301 -0.01984
O28 0.02263 -0.00088 -0.00494
Sr1 -0.00030 -0.00066 0.00059
Sr2 -0.00271 -0.00028 -0.00786
Sr3 0.00226 0.00223 -0.00771
Mo1 0.00382 0.00226 0.01802
Mo2 0.00038 -0.00123 0.00562
Mo3 -0.00637 0.01546 0.01747
Mo4 -0.00294 -0.00558 -0.01940
Mo5 -0.00573 0.00276 -0.00929
Mo6 -0.01851 -0.01023 0.08601
Mo7 -0.03664 -0.00215 0.03765
Sn1 -0.01725 0.00495 0.02980
Sn2 -0.00656 0.00860 0.00997

O20 moved by 0.00002 0.00522 -0.01406
O1 -0.00487 0.00254 -0.00235
O2 -0.03598 -0.02428 -0.02609
O3 -0.01059 0.02336 -0.03430
O4 0.00515 -0.00811 -0.00583
O5 -0.00041 0.00111 0.00100
O6 0.00097 0.00198 0.00325
O7 -0.01401 0.00138 -0.01746
O8 0.00454 0.00391 0.00283
O9 0.00170 0.00307 -0.00529
O10 -0.00038 -0.00872 -0.02764
O11 -0.01252 -0.00041 0.00596
O12 0.00037 -0.00202 0.00331
O13 -0.00103 -0.00461 0.01003
O14 0.01048 0.02240 -0.00201
O15 0.00082 -0.00106 -0.00179
O16 0.00240 -0.00019 -0.00052
O17 -0.00156 0.00323 0.00258
O18 -0.00455 -0.00262 -0.00260
O19 0.02026 -0.00640 -0.00908
O20 -0.00550 0.00956 0.22652
O21 -0.00031 0.00050 -0.00286
O22 -0.00228 -0.01382 0.01626
O23 -0.00721 -0.01174 -0.00275
O24 -0.00162 -0.00036 -0.00050
O25 0.00453 0.00058 0.00192
O26 0.00253 0.00453 -0.01243
O27 -0.00705 0.00398 0.01506
O28 -0.02292 -0.00046 0.00278
Sr1 0.00119 -0.00015 -0.00266
Sr2 0.00412 0.00050 0.01150
Sr3 -0.00170 -0.00332 0.01110
Mo1 -0.00467 0.00214 -0.01670
Mo2 -0.00461 -0.00549 -0.00481
Mo3 0.00449 -0.01246 -0.00858
Mo4 -0.00184 0.01367 0.02403
Mo5 0.00265 0.00064 0.00444
Mo6 0.02071 0.01998 -0.09530
Mo7 0.03972 0.00467 -0.03041
Sn1 0.01492 -0.00296 -0.02643
Sn2 0.00406 -0.01452 -0.00418

O21 moved by 0.01500 0.00000 0.00000
O1 -0.00197 -0.00034 0.00033
O2 -0.00029 -0.00110 0.00037
O3 0.00047 -0.00301 0.00213
O4 -0.00039 -0.01012 0.00256
O5 0.00156 0.00203 0.00540
O6 0.02600 0.00967 0.02291
O7 0.00892 0.02129 -0.00720
O8 0.00106 0.00612 -0.00358
O9 0.04480 0.02654 -0.02414
O10 -0.00274 -0.00363 -0.00445
O11 0.00294 -0.00118 0.00303
O12 0.00024 -0.00187 0.00355
O13 -0.00824 0.00895 0.00232
O14 0.02761 -0.04536 0.00589
O15 0.00054 0.00023 0.00024
O16 0.00278 0.00135 0.00915
O17 0.00055 0.00203 0.00045
O18 -0.00208 -0.00179 0.00097
O19 -0.00238 -0.00091 -0.00053
O20 -0.00894 -0.00026 -0.00322
O21 -0.43953 -0.04398 -0.21233
O22 -0.01150 -0.00776 0.01318
O23 0.00376 -0.00809 -0.00253
O24 0.01034 0.00709 0.01371
O25 0.00447 -0.00146 -0.00254
O26 0.00014 0.00023 -0.00094
O27 0.00428 0.00350 -0.01097
O28 0.01281 -0.00015 -0.00061
Sr1 0.00031 0.00126 0.00080
Sr2 -0.00132 -0.00131 0.00656
Sr3 0.00400 -0.00682 -0.01352
Mo1 -0.00616 -0.00016 0.00409
Mo2 -0.00945 -0.01135 -0.01456
Mo3 0.35000 0.03406 0.20214
Mo4 -0.00109 0.01251 -0.00172
Mo5 -0.00567 -0.00438 -0.01061
Mo6 0.00224 0.01246 -0.00336
Mo7 -0.01065 -0.00518 0.01669
Sn1 0.00113 0.01536 0.00194
Sn2 0.00145 -0.00450 -0.00159

O21 moved by -0.01500 0.00000 0.00000
O1 -0.00204 0.00172 0.00088
O2 0.00055 -0.00088 -0.00134
O3 0.00117 -0.00046 -0.00085
O4 0.00315 0.00330 -0.00532
O5 0.00089 -0.00018 -0.00249
O6 -0.02857 -0.00981 -0.02866
O7 -0.00457 -0.01789 0.00277
O8 -0.00082 -0.00462 0.00272
O9 -0.04230 -0.02423 0.01794
O10 0.00480 0.00457 0.00764
O11 -0.00482 -0.00062 -0.00568
O12 -0.00021 -0.00195 0.00204
O13 0.01032 -0.00970 -0.00326
O14 -0.02627 0.04258 -0.00632
O15 0.00086 -0.00415 0.00095
O16 0.00167 -0.00244 -0.00920
O17 -0.00093 0.00443 0.00033
O18 -0.00250 -0.00069 -0.00232
O19 -0.00023 0.00020 -0.00232
O20 0.00272 0.00100 -0.00180
O21 0.46033 0.04540 0.22685
O22 0.01190 0.00000 -0.00933
O23 -0.00442 0.00579 0.00264
O24 -0.00902 -0.00548 -0.00633
O25 -0.00082 0.00065 0.00217
O26 0.00220 0.00167 -0.00886
O27 -0.00289 -0.00255 0.00590
O28 -0.01311 -0.00118 -0.00157
Sr1 0.00294 -0.00202 -0.00338
Sr2 0.00262 0.00154 -0.00308
Sr3 -0.00316 0.00584 0.01707
Mo1 0.00552 0.00459 -0.00219
Mo2 0.00534 0.00466 0.01583
Mo3 -0.37569 -0.03475 -0.21322
Mo4 -0.00349 -0.00463 0.00622
Mo5 0.00233 0.00776 0.00571
Mo6 0.00042 0.00011 0.00096
Mo7 0.01287 0.00777 -0.01012
Sn1 -0.00271 -0.01402 0.00141
Sn2 -0.00399 -0.00126 0.00760

O21 moved by -0.00264 0.01477 0.00001
O1 -0.00350 0.00113 0.00140
O2 -0.00006 -0.00106 -0.00118
O3 0.00008 -0.00059 0.00124
O4 0.00241 0.00082 -0.00762
O5 0.00234 0.00063 0.00241
O6 -0.00635 -0.00156 -0.00725
O7 0.01170 0.01934 -0.00458
O8 0.00052 0.00112 -0.00117
O9 0.01023 -0.00434 0.00454
O10 0.00139 0.00241 0.00179
O11 -0.00054 0.00018 -0.00136
O12 0.00006 -0.00188 0.00253
O13 0.00742 0.01238 0.01618
O14 -0.02299 -0.00293 -0.01382
O15 0.00100 -0.00148 0.00058
O16 0.00332 0.00001 -0.00003
O17 -0.00027 0.00342 0.00021
O18 -0.00305 -0.00092 -0.00121
O19 -0.00138 -0.00021 -0.00181
O20 -0.00402 0.00189 -0.00338
O21 0.03284 -0.06780 0.00880
O22 0.00096 -0.00688 -0.00349
O23 -0.00493 0.00577 0.00187
O24 0.00049 -0.00053 0.00241
O25 -0.00038 -0.00026 0.00071
O26 0.00136 0.00246 -0.00651
O27 0.00081 0.00009 -0.00251
O28 0.00211 -0.00007 -0.00145
Sr1 -0.00037 0.00270 -0.00141
Sr2 0.00045 0.00042 0.00220
Sr3 -0.00057 0.00358 0.00541
Mo1 -0.00073 0.00186 0.00156
Mo2 -0.00080 -0.00294 0.00225
Mo3 -0.02757 0.04819 -0.01090
Mo4 -0.00106 -0.00213 0.00581
Mo5 -0.00126 0.00105 -0.00254
Mo6 0.00228 0.00503 0.00084
Mo7 0.00009 -0.00785 0.00804
Sn1 -0.00186 -0.01117 0.00309
Sn2 -0.00017 0.00010 -0.00164

O21 moved by 0.00264 -0.01477 -0.00001
O1 -0.00068 0.00030 -0.00014
O2 0.00029 -0.00091 0.00021
O3 0.00157 -0.00290 0.00005
O4 0.00034 -0.00789 0.00512
O5 0.00002 0.00123 0.00049
O6 0.00454 0.00177 0.00238
O7 -0.00687 -0.01538 0.00006
O8 -0.00026 0.00050 0.00026
O9 -0.00686 0.00761 -0.01139
O10 0.00062 -0.00154 0.00136
O11 -0.00138 -0.00203 -0.00127
O12 -0.00004 -0.00194 0.00308
O13 -0.00574 -0.01335 -0.01769
O14 0.02407 -0.00096 0.01320
O15 0.00039 -0.00247 0.00061
O16 0.00116 -0.00106 0.00021
O17 -0.00011 0.00301 0.00058
O18 -0.00144 -0.00153 -0.00013
O19 -0.00119 -0.00051 -0.00102
O20 -0.00223 -0.00114 -0.00169
O21 -0.03750 0.06570 -0.01622
O22 -0.00085 -0.00097 0.00731
O23 0.00437 -0.00798 -0.00177
O24 0.00076 0.00204 0.00480
O25 0.00418 -0.00055 -0.00107
O26 0.00096 -0.00059 -0.00319
O27 0.00062 0.00079 -0.00252
O28 -0.00231 -0.00129 -0.00074
Sr1 0.00098 -0.00350 -0.00065
Sr2 0.00089 -0.00021 0.00135
Sr3 0.00117 -0.00466 -0.00205
Mo1 0.00009 0.00259 0.00027
Mo2 -0.00347 -0.00398 -0.00145
Mo3 0.02921 -0.04547 0.02184
Mo4 -0.00365 0.01020 -0.00147
Mo5 -0.00188 0.00235 -0.00232
Mo6 0.00037 0.00758 -0.00321
Mo7 0.00189 0.01028 -0.00124
Sn1 0.00042 0.01281 0.00031
Sn2 -0.00243 -0.00590 0.00772

O21 moved by -0.00002 -0.00522 0.01406
O1 -0.00587 0.00117 0.00240
O2 0.00073 -0.00161 0.00308
O3 0.00064 -0.00488 0.00332
O4 0.00061 -0.02011 0.01134
O5 0.00245 0.00243 0.00619
O6 0.00816 0.00477 0.00678
O7 0.00423 0.00486 -0.00814
O8 0.00050 0.00191 -0.00113
O9 -0.00440 0.01133 -0.03334
O10 -0.00205 -0.00274 -0.00542
O11 0.00121 -0.00051 0.00088
O12 -0.00023 -0.00317 0.00531
O13 0.00133 0.01211 0.00189
O14 0.01513 -0.02058 -0.00289
O15 0.00042 -0.00090 0.00053
O16 0.00486 0.00190 0.00864
O17 0.00001 0.00333 0.00112
O18 -0.00001 -0.00089 0.00040
O19 -0.00260 -0.00120 0.00063
O20 -0.00533 -0.00091 -0.00223
O21 -0.18666 0.00171 -0.19546
O22 0.00259 -0.00816 0.02739
O23 0.00153 -0.00335 -0.00166
O24 0.00750 0.00408 0.00712
O25 -0.00001 0.00027 0.00089
O26 -0.00053 -0.00051 0.00175
O27 0.00103 -0.00053 -0.00333
O28 0.00476 -0.00038 -0.00154
Sr1 -0.01778 -0.00210 0.00738
Sr2 0.00084 0.00002 0.00216
Sr3 -0.00077 -0.00365 -0.00035
Mo1 -0.00193 0.00267 -0.00239
Mo2 -0.00440 -0.00820 -0.01066
Mo3 0.18191 0.00114 0.17973
Mo4 -0.00608 0.01617 -0.00166
Mo5 -0.00151 -0.00228 -0.00970
Mo6 0.00122 0.01702 -0.00828
Mo7 -0.00307 0.00113 0.00947
Sn1 0.00027 0.00626 0.00691
Sn2 0.00133 -0.00759 -0.00711

O21 moved by 0.00002 0.00522 -0.01406
O1 0.00164 0.00028 -0.00111
O2 -0.00048 -0.00031 -0.00406
O3 0.00098 0.00142 -0.00199
O4 0.00213 0.01270 -0.01356
O5 -0.00009 -0.00059 -0.00323
O6 -0.01002 -0.00458 -0.01174
O7 0.00026 -0.00144 0.00357
O8 -0.00026 -0.00035 0.00027
O9 0.00773 -0.00844 0.02701
O10 0.00401 0.00358 0.00841
O11 -0.00311 -0.00132 -0.00345
O12 0.00024 -0.00068 0.00035
O13 0.00051 -0.01291 -0.00292
O14 -0.01352 0.01662 0.00258
O15 0.00097 -0.00305 0.00065
O16 -0.00034 -0.00293 -0.00838
O17 -0.00039 0.00311 -0.00031
O18 -0.00444 -0.00154 -0.00175
O19 0.00007 0.00050 -0.00345
O20 -0.00089 0.00169 -0.00275
O21 0.19245 -0.00148 0.19029
O22 -0.00255 0.00045 -0.02425
O23 -0.00218 0.00121 0.00178
O24 -0.00619 -0.00254 0.00010
O25 0.00381 -0.00108 -0.00121
O26 0.00284 0.00238 -0.01143
O27 0.00037 0.00141 -0.00161
O28 -0.00504 -0.00099 -0.00066
Sr1 0.01872 0.00124 -0.00931
Sr2 0.00053 0.00021 0.00136
Sr3 0.00137 0.00285 0.00429
Mo1 0.00126 0.00178 0.00408
Mo2 0.00015 0.00130 0.01138
Mo3 -0.19116 -0.00018 -0.17247
Mo4 0.00131 -0.00802 0.00614
Mo5 -0.00161 0.00565 0.00480
Mo6 0.00141 -0.00460 0.00585
Mo7 0.00516 0.00131 -0.00280
Sn1 -0.00169 -0.00459 -0.00351
Sn2 -0.00392 0.00192 0.01306

O22 moved by 0.01500 0.00000 0.00000
O1 -0.00211 0.00036 -0.00028
O2 -0.00433 -0.01058 0.00867
O3 -0.00062 0.00297 0.00094
O4 -0.00054 -0.00134 -0.00193
O5 0.00327 0.00419 0.00308
O6 0.02889 0.01726 0.00238
O7 0.00219 0.00121 -0.00204
O8 0.00095 0.00056 0.00052
O9 0.01361 0.00957 -0.00949
O10 0.00000 -0.00059 -0.00059
O11 0.00379 -0.00386 0.00117
O12 0.00096 -0.00118 0.00222
O13 -0.00544 0.00039 0.00356
O14 0.00617 -0.00927 -0.01080
O15 0.00049 -0.00217 0.00043
O16 0.00355 -0.00048 0.00176
O17 0.00102 0.00333 0.00035
O18 -0.00110 -0.00091 -0.00106
O19 0.00102 0.01147 -0.00891
O20 -0.00786 0.00413 0.00137
O21 -0.01242 -0.00206 -0.00040
O22 -0.10070 0.01166 0.03296
O23 0.00018 0.00016 0.00045
O24 0.00062 0.00052 0.00281
O25 0.03618 -0.01534 -0.00490
O26 0.00228 0.00305 -0.01379
O27 0.00441 0.00349 -0.00211
O28 0.00139 -0.00052 -0.00033
Sr1 -0.00395 0.00041 -0.00432
Sr2 0.00008 -0.00063 0.00431
Sr3 0.00026 0.00002 0.00391
Mo1 -0.00994 -0.00022 0.00004
Mo2 -0.02721 -0.00662 -0.00771
Mo3 0.01911 -0.01027 -0.00147
Mo4 -0.00132 -0.00004 0.00790
Mo5 -0.00126 0.00209 -0.00105
Mo6 0.03344 -0.00357 -0.00183
Mo7 -0.00055 -0.00180 0.00027
Sn1 0.00096 0.00667 0.00058
Sn2 0.01454 -0.01206 -0.00668

O22 moved by -0.01500 0.00000 0.00000
O1 -0.00203 0.00105 0.00154
O2 0.00469 0.00857 -0.00960
O3 0.00230 -0.00660 0.00034
O4 0.00333 -0.00567 -0.00069
O5 -0.00078 -0.00237 -0.00020
O6 -0.03160 -0.01755 -0.00748
O7 0.00232 0.00229 -0.00252
O8 -0.00069 0.00091 -0.00136
O9 -0.01037 -0.00653 0.00275
O10 0.00202 0.00150 0.00371
O11 -0.00572 0.00210 -0.00379
O12 -0.00093 -0.00265 0.00338
O13 0.00730 -0.00107 -0.00485
O14 -0.00463 0.00555 0.01059
O15 0.00091 -0.00176 0.00076
O16 0.00094 -0.00061 -0.00179
O17 -0.00138 0.00313 0.00044
O18 -0.00341 -0.00154 -0.00030
O19 -0.00360 -0.01199 0.00593
O20 0.00163 -0.00347 -0.00644
O21 0.01098 0.00028 -0.00499
O22 0.10112 -0.01907 -0.03014
O23 -0.00084 -0.00233 -0.00031
O24 0.00064 0.00100 0.00440
O25 -0.03193 0.01416 0.00446
O26 0.00005 -0.00117 0.00398
O27 -0.00294 -0.00253 -0.00286
O28 -0.00165 -0.00082 -0.00185
Sr1 0.00481 -0.00122 0.00216
Sr2 0.00126 0.00086 -0.00079
Sr3 0.00036 -0.00108 -0.00061
Mo1 0.00927 0.00465 0.00180
Mo2 0.02292 -0.00007 0.00890
Mo3 -0.02107 0.01300 0.01111
Mo4 -0.00338 0.00803 -0.00345
Mo5 -0.00197 0.00131 -0.00380
Mo6 -0.03066 0.01616 -0.00043
Mo7 0.00268 0.00422 0.00636
Sn1 -0.00246 -0.00517 0.00279
Sn2 -0.01747 0.00650 0.01286

O22 moved by -0.00264 0.01477 0.00001
O1 -0.00409 0.00289 -0.00037
O2 -0.00912 0.00740 -0.02741
O3 -0.00954 0.04183 0.00102
O4 0.00303 -0.00527 -0.00467
O5 0.00668 0.00940 0.01352
O6 0.00839 -0.00013 -0.00156
O7 0.00362 0.00187 -0.00125
O8 0.00067 0.00949 -0.00195
O9 0.00483 0.00956 -0.00590
O10 -0.00095 0.00069 -0.00152
O11 -0.01106 0.00764 0.00271
O12 0.00168 0.00138 0.00083
O13 0.00375 0.05744 -0.02543
O14 -0.00054 -0.01211 0.01073
O15 0.00069 -0.00343 0.00118
O16 0.00518 0.00077 0.00458
O17 0.00032 -0.00083 0.00110
O18 -0.00337 -0.00194 -0.00134
O19 0.02028 0.00692 -0.01134
O20 -0.00042 0.03372 0.02008
O21 -0.00257 -0.00430 -0.00909
O22 0.03186 -0.21689 -0.00321
O23 0.00074 0.00229 0.00122
O24 0.00160 0.00214 0.00336
O25 -0.02100 0.00879 0.00559
O26 0.00030 -0.00127 -0.00016
O27 0.00123 0.00137 0.00213
O28 0.00959 0.00284 -0.00088
Sr1 0.00090 0.00173 -0.00042
Sr2 0.00189 -0.00014 0.00855
Sr3 -0.00022 -0.00178 0.00558
Mo1 -0.00506 -0.00007 -0.00404
Mo2 -0.00151 -0.00895 -0.00654
Mo3 -0.01540 0.02744 0.00674
Mo4 -0.00266 0.01125 0.00621
Mo5 -0.00111 -0.00442 -0.00902
Mo6 -0.00045 -0.03388 -0.00247
Mo7 -0.01374 -0.00571 -0.00283
Sn1 0.00845 -0.01832 -0.00436
Sn2 -0.01284 0.07061 0.03065

O22 moved by 0.00264 -0.01477 -0.00001
O1 -0.00007 -0.00145 0.00159
O2 0.00898 -0.00956 0.02576
O3 0.01101 -0.04436 0.00024
O4 -0.00025 -0.00172 0.00196
O5 -0.00446 -0.00752 -0.01067
O6 -0.01005 0.00050 -0.00348
O7 0.00090 0.00158 -0.00327
O8 -0.00043 -0.00781 0.00108
O9 -0.00088 -0.00598 -0.00111
O10 0.00299 0.00019 0.00475
O11 0.00882 -0.00936 -0.00532
O12 -0.00161 -0.00516 0.00476
O13 -0.00213 -0.05953 0.02515
O14 0.00204 0.00802 -0.01098
O15 0.00070 -0.00053 0.00000
O16 -0.00070 -0.00181 -0.00440
O17 -0.00068 0.00717 -0.00029
O18 -0.00113 -0.00051 -0.00004
O19 -0.02206 -0.00757 0.00822
O20 -0.00555 -0.03212 -0.02447
O21 0.00094 0.00256 0.00345
O22 -0.03394 0.21544 0.01402
O23 -0.00136 -0.00433 -0.00104
O24 -0.00037 -0.00064 0.00381
O25 0.02509 -0.00953 -0.00591
O26 0.00202 0.00316 -0.00955
O27 0.00012 -0.00054 -0.00694
O28 -0.00991 -0.00420 -0.00127
Sr1 0.00003 -0.00251 -0.00166
Sr2 -0.00052 0.00034 -0.00482
Sr3 0.00083 0.00072 -0.00214
Mo1 0.00432 0.00458 0.00561
Mo2 -0.00287 0.00194 0.00722
Mo3 0.01272 -0.02523 0.00216
Mo4 -0.00205 -0.00319 -0.00172
Mo5 -0.00201 0.00779 0.00422
Mo6 0.00314 0.04850 -0.00140
Mo7 0.01566 0.00808 0.00937
Sn1 -0.00977 0.02005 0.00754
Sn2 0.01254 -0.08544 -0.03044

O22 moved by -0.00002 -0.00522 0.01406
O1 -0.00220 0.00128 0.00447
O2 0.01054 -0.02839 0.03313
O3 0.00944 -0.03991 -0.00126
O4 0.00314 -0.00704 0.00392
O5 0.01113 0.00711 0.00571
O6 -0.01857 -0.00843 -0.01709
O7 0.00202 0.00331 -0.00239
O8 -0.00005 -0.00106 -0.00342
O9 -0.03284 -0.02801 0.02006
O10 0.00505 0.00350 0.01187
O11 0.00116 -0.00669 -0.01144
O12 -0.00132 -0.00180 0.00287
O13 0.00274 -0.04772 0.00105
O14 -0.01465 0.02227 0.00926
O15 0.00131 -0.00214 0.00249
O16 0.00319 -0.00068 -0.00153
O17 -0.00079 0.00357 -0.00132
O18 -0.00396 -0.00157 0.00094
O19 -0.02199 -0.01483 0.00891
O20 -0.00169 -0.00445 -0.02236
O21 0.01143 -0.00291 0.02450
O22 0.02605 0.06804 -0.19943
O23 -0.00090 -0.00451 -0.00122
O24 0.00291 0.00369 0.00896
O25 -0.00734 0.00135 -0.00545
O26 -0.00251 -0.00366 0.01314
O27 0.00253 0.00002 -0.01249
O28 -0.00918 -0.00369 -0.00276
Sr1 0.00006 -0.00202 0.00175
Sr2 -0.00029 0.00203 -0.01190
Sr3 0.00036 -0.00196 -0.00913
Mo1 0.00910 0.00490 0.01561
Mo2 0.00443 0.00050 0.01604
Mo3 0.02466 0.01623 0.05284
Mo4 -0.00359 0.00896 -0.01655
Mo5 -0.00543 -0.00178 -0.01446
Mo6 0.00131 0.06022 0.03980
Mo7 0.00871 0.00626 0.01245
Sn1 -0.00643 0.00170 0.00760
Sn2 -0.00752 -0.00171 0.03685

O22 moved by 0.00002 0.00522 -0.01406
O1 -0.00205 0.00023 -0.00315
O2 -0.01094 0.02714 -0.03527
O3 -0.00785 0.03692 0.00239
O4 -0.00030 -0.00008 -0.00651
O5 -0.00857 -0.00504 -0.00244
O6 0.01666 0.00857 0.01161
O7 0.00251 0.00023 -0.00220
O8 0.00030 0.00276 0.00250
O9 0.03520 0.03009 -0.02600
O10 -0.00300 -0.00258 -0.00870
O11 -0.00307 0.00479 0.00877
O12 0.00135 -0.00199 0.00279
O13 -0.00083 0.04612 -0.00260
O14 0.01571 -0.02544 -0.00943
O15 0.00009 -0.00186 -0.00125
O16 0.00137 -0.00033 0.00182
O17 0.00043 0.00280 0.00213
O18 -0.00056 -0.00090 -0.00229
O19 0.01998 0.01448 -0.01197
O20 -0.00445 0.00489 0.01712
O21 -0.01240 0.00104 -0.02890
O22 -0.02282 -0.07724 0.19830
O23 0.00023 0.00233 0.00131
O24 -0.00160 -0.00208 -0.00165
O25 0.01044 -0.00192 0.00521
O26 0.00482 0.00541 -0.02269
O27 -0.00119 0.00080 0.00748
O28 0.00874 0.00231 0.00053
Sr1 0.00088 0.00121 -0.00367
Sr2 0.00171 -0.00175 0.01530
Sr3 0.00020 0.00080 0.01228
Mo1 -0.00984 -0.00044 -0.01396
Mo2 -0.00856 -0.00748 -0.01520
Mo3 -0.02854 -0.01422 -0.03750
Mo4 -0.00116 -0.00075 0.02085
Mo5 0.00229 0.00499 0.00921
Mo6 0.00134 -0.04490 -0.04374
Mo7 -0.00648 -0.00382 -0.00557
Sn1 0.00485 -0.00035 -0.00404
Sn2 0.00515 -0.00474 -0.03085

O23 moved by 0.01500 0.00000 0.00000
O1 -0.00132 0.00064 0.00062
O2 0.00215 0.00016 0.00011
O3 0.00131 -0.00240 0.00165
O4 0.00218 -0.00470 -0.00176
O5 0.00216 0.00137 0.00210
O6 0.00038 0.00029 -0.00363
O7 -0.01065 -0.00450 0.01841
O8 0.00042 0.00321 -0.00863
O9 0.00550 0.00354 -0.00434
O10 0.00625 0.00507 -0.00430
O11 0.00177 -0.00078 -0.00229
O12 -0.00004 0.00051 -0.00032
O13 0.00742 -0.00118 0.00035
O14 0.00409 -0.00541 -0.00028
O15 0.00153 -0.00182 0.00126
O16 0.00229 -0.00039 0.00006
O17 0.00004 0.00135 -0.00087
O18 -0.00414 0.00045 -0.00373
O19 -0.00426 -0.00022 -0.00175
O20 0.00286 0.01807 0.01135
O21 0.00334 -0.00487 -0.00212
O22 0.00058 -0.00274 0.00165
O23 -0.14098 0.18318 0.03974
O24 0.00098 0.00003 0.00341
O25 -0.00304 -0.00130 0.00426
O26 0.00138 0.00227 -0.00616
O27 0.01080 -0.00956 -0.02152
O28 0.03379 -0.01847 -0.00406
Sr1 0.00282 0.01892 -0.00129
Sr2 0.00013 -0.00031 0.00091
Sr3 0.00190 0.00129 0.00017
Mo1 -0.00177 -0.00082 0.01181
Mo2 0.00352 -0.00677 0.00082
Mo3 -0.00998 0.00414 0.00596
Mo4 -0.00291 0.00235 0.00947
Mo5 -0.00324 0.00075 -0.00324
Mo6 -0.00127 0.00339 -0.00782
Mo7 0.10946 -0.17718 -0.03926
Sn1 -0.02276 -0.00536 0.00202
Sn2 -0.00266 -0.00219 0.00127

O23 moved by -0.01500 0.00000 0.00000
O1 -0.00285 0.00079 0.00065
O2 -0.00193 -0.00213 -0.00110
O3 0.00033 -0.00106 -0.00037
O4 0.00060 -0.00231 -0.00084
O5 0.00019 0.00047 0.00079
O6 -0.00250 -0.00021 -0.00162
O7 0.01515 0.00815 -0.02280
O8 -0.00023 -0.00172 0.00779
O9 -0.00216 -0.00050 -0.00232
O10 -0.00433 -0.00431 0.00766
O11 -0.00373 -0.00108 -0.00037
O12 0.00006 -0.00436 0.00597
O13 -0.00575 0.00036 -0.00162
O14 -0.00249 0.00158 -0.00016
O15 -0.00015 -0.00214 -0.00007
O16 0.00218 -0.00068 0.00003
O17 -0.00043 0.00511 0.00168
O18 -0.00028 -0.00289 0.00234
O19 0.00175 -0.00049 -0.00107
O20 -0.00900 -0.01748 -0.01651
O21 -0.00484 0.00312 -0.00313
O22 -0.00043 -0.00505 0.00200
O23 0.14185 -0.18074 -0.03857
O24 0.00026 0.00148 0.00378
O25 0.00686 0.00048 -0.00457
O26 0.00095 -0.00040 -0.00356
O27 -0.00942 0.01061 0.01688
O28 -0.03338 0.01657 0.00187
Sr1 -0.00212 -0.01999 -0.00080
Sr2 0.00124 0.00054 0.00262
Sr3 -0.00131 -0.00237 0.00313
Mo1 0.00124 0.00535 -0.01019
Mo2 -0.00766 0.00002 0.00010
Mo3 0.00819 -0.00128 0.00286
Mo4 -0.00186 0.00565 -0.00516
Mo5 0.00011 0.00269 -0.00160
Mo6 0.00392 0.00912 0.00546
Mo7 -0.10939 0.17561 0.04457
Sn1 0.02137 0.00709 0.00143
Sn2 0.00004 -0.00356 0.00487

O23 moved by -0.00264 0.01477 0.00001
O1 -0.00154 0.00008 0.00126
O2 0.00087 0.00029 0.00106
O3 0.00083 -0.00564 0.00183
O4 0.00051 -0.00247 0.00033
O5 0.00196 -0.00008 0.00038
O6 0.00170 0.00102 -0.01220
O7 0.01296 0.04348 -0.03781
O8 0.00062 -0.01227 0.00597
O9 0.01198 0.00273 -0.00504
O10 -0.00179 -0.00525 -0.00247
O11 -0.00360 -0.00077 0.00159
O12 0.00020 -0.00755 0.00996
O13 -0.00424 -0.00510 -0.00099
O14 -0.00206 0.00872 -0.00059
O15 0.00013 -0.00073 -0.00122
O16 0.00239 -0.00150 -0.00361
O17 -0.00136 0.00829 0.00257
O18 -0.00737 -0.00720 0.00662
O19 0.00149 -0.00083 0.00059
O20 0.01454 0.00591 0.00951
O21 -0.00838 0.00546 -0.00304
O22 0.00121 -0.00055 -0.00043
O23 0.19453 -0.55097 -0.08218
O24 0.00046 0.00605 0.00971
O25 0.00482 0.00141 -0.01212
O26 0.00057 -0.00035 -0.00396
O27 -0.02078 0.03793 0.04237
O28 -0.05294 -0.00760 -0.00389
Sr1 0.00834 0.01743 0.00251
Sr2 -0.00233 0.00112 -0.00415
Sr3 -0.00146 -0.00483 0.00426
Mo1 0.00547 0.01188 -0.02536
Mo2 -0.00959 0.00444 0.01769
Mo3 0.00003 -0.00763 0.01135
Mo4 0.00511 0.01189 -0.00131
Mo5 -0.00314 0.00181 -0.00370
Mo6 0.00002 0.00314 -0.00736
Mo7 -0.17356 0.44326 0.07400
Sn1 0.02135 0.00612 0.00234
Sn2 0.00209 -0.00115 0.00554

O23 moved by 0.00264 -0.01477 -0.00001
O1 -0.00258 0.00134 0.00001
O2 -0.00058 -0.00222 -0.00204
O3 0.00083 0.00217 -0.00052
O4 0.00232 -0.00465 -0.00294
O5 0.00042 0.00193 0.00256
O6 -0.00377 -0.00104 0.00689
O7 -0.00884 -0.04078 0.03422
O8 -0.00056 0.01387 -0.00650
O9 -0.00873 0.00022 -0.00162
O10 0.00398 0.00622 0.00552
O11 0.00180 -0.00104 -0.00422
O12 -0.00019 0.00381 -0.00445
O13 0.00614 0.00419 -0.00022
O14 0.00373 -0.01250 0.00015
O15 0.00128 -0.00313 0.00239
O16 0.00208 0.00044 0.00376
O17 0.00100 -0.00191 -0.00183
O18 0.00303 0.00475 -0.00820
O19 -0.00413 0.00015 -0.00346
O20 -0.02081 -0.00478 -0.01436
O21 0.00672 -0.00725 -0.00225
O22 -0.00106 -0.00720 0.00406
O23 -0.21385 0.58404 0.09101
O24 0.00086 -0.00446 -0.00231
O25 -0.00108 -0.00228 0.01171
O26 0.00177 0.00230 -0.00586
O27 0.02251 -0.03770 -0.04865
O28 0.05355 0.00690 0.00194
Sr1 -0.00697 -0.01471 -0.00448
Sr2 0.00373 -0.00082 0.00775
Sr3 0.00212 0.00377 -0.00105
Mo1 -0.00624 -0.00768 0.02765
Mo2 0.00545 -0.01087 -0.01685
Mo3 -0.00182 0.01068 -0.00242
Mo4 -0.01003 -0.00389 0.00594
Mo5 -0.00011 0.00142 -0.00126
Mo6 0.00253 0.00923 0.00480
Mo7 0.19357 -0.47929 -0.07637
Sn1 -0.02329 -0.00466 0.00093
Sn2 -0.00473 -0.00456 0.00058

O23 moved by -0.00002 -0.00522 0.01406
O1 -0.00257 0.00122 0.00076
O2 0.00115 -0.00058 0.00058
O3 0.00124 -0.00067 0.00135
O4 0.00058 -0.00196 -0.00119
O5 -0.00080 0.00133 0.00366
O6 -0.00399 -0.00259 -0.00027
O7 0.01177 -0.02320 -0.00981
O8 -0.00776 0.00740 0.01112
O9 0.00146 0.00250 -0.00497
O10 -0.00139 -0.00133 0.00199
O11 0.00079 -0.00069 -0.00244
O12 -0.00060 0.00071 0.00085
O13 0.00348 0.00038 -0.00172
O14 0.00147 -0.00432 -0.00063
O15 0.00046 -0.00353 0.00185
O16 0.00173 0.00037 0.00476
O17 0.00048 0.00109 0.00001
O18 -0.00834 -0.00322 0.00982
O19 -0.00289 0.00045 -0.00133
O20 0.00073 0.01073 0.00017
O21 -0.00075 -0.00159 -0.00377
O22 0.00000 -0.00400 0.00180
O23 -0.02613 0.11062 -0.04827
O24 0.00105 0.00102 0.00285
O25 0.00143 -0.00366 0.00953
O26 0.00074 -0.00157 -0.00102
O27 0.01039 -0.01509 -0.02481
O28 0.01538 -0.00030 -0.00577
Sr1 -0.00280 -0.00976 0.00020
Sr2 -0.00098 -0.00115 -0.00033
Sr3 0.00031 -0.00023 0.00024
Mo1 -0.00291 -0.00518 0.01236
Mo2 0.00398 0.00109 -0.01170
Mo3 0.00013 0.00368 0.00770
Mo4 0.00423 0.00550 -0.00113
Mo5 0.00013 0.00090 -0.00550
Mo6 0.00021 0.00429 -0.00550
Mo7 0.00956 -0.06581 0.05286
Sn1 -0.00723 -0.00053 0.00606
Sn2 -0.00370 -0.00231 -0.00033

O23 moved by 0.00002 0.00522 -0.01406
O1 -0.00158 0.00020 0.00050
O2 -0.00090 -0.00136 -0.00156
O3 0.00040 -0.00283 -0.00005
O4 0.00221 -0.00506 -0.00142
O5 0.00321 0.00051 -0.00078
O6 0.00200 0.00273 -0.00499
O7 -0.00706 0.02616 0.00500
O8 0.00823 -0.00610 -0.01225
O9 0.00185 0.00051 -0.00172
O10 0.00335 0.00216 0.00112
O11 -0.00271 -0.00114 -0.00015
O12 0.00063 -0.00459 0.00479
O13 -0.00168 -0.00128 0.00055
O14 0.00011 0.00055 0.00020
O15 0.00094 -0.00040 -0.00069
O16 0.00277 -0.00145 -0.00472
O17 -0.00087 0.00539 0.00078
O18 0.00379 0.00070 -0.01085
O19 0.00035 -0.00116 -0.00149
O20 -0.00687 -0.00994 -0.00504
O21 -0.00072 -0.00021 -0.00150
O22 0.00015 -0.00378 0.00188
O23 0.02664 -0.11551 0.04900
O24 0.00020 0.00050 0.00438
O25 0.00231 0.00297 -0.01022
O26 0.00158 0.00346 -0.00875
O27 -0.00907 0.01601 0.02017
O28 -0.01594 -0.00106 0.00353
Sr1 0.00368 0.00879 -0.00213
Sr2 0.00233 0.00138 0.00385
Sr3 0.00030 -0.00085 0.00307
Mo1 0.00232 0.00974 -0.01072
Mo2 -0.00830 -0.00790 0.01280
Mo3 -0.00203 -0.00076 0.00110
Mo4 -0.00895 0.00253 0.00565
Mo5 -0.00332 0.00252 0.00069
Mo6 0.00242 0.00820 0.00308
Mo7 -0.00875 0.07166 -0.04679
Sn1 0.00589 0.00215 -0.00275
Sn2 0.00114 -0.00342 0.00644

O24 moved by 0.01500 0.00000 0.00000
O1 0.05135 0.00424 0.01974
O2 0.00166 0.00027 0.00133
O3 0.00353 -0.00403 0.00142
O4 0.00389 0.00105 -0.00144
O5 0.00448 0.00672 0.03246
O6 -0.00371 0.00060 0.00069
O7 0.00602 -0.01296 0.01280
O8 -0.00150 -0.00070 0.00196
O9 0.00325 0.00214 -0.00662
O10 0.00298 0.00099 0.00192
O11 -0.00091 -0.00084 -0.00036
O12 -0.00627 -0.00814 0.01016
O13 0.00116 -0.00045 0.00273
O14 0.00183 -0.00333 -0.00095
O15 -0.00146 0.02625 -0.00806
O16 -0.00848 -0.01062 -0.01506
O17 -0.00105 0.00356 0.00125
O18 -0.00011 0.00199 -0.00172
O19 0.00020 -0.00044 -0.00234
O20 -0.00142 0.00112 0.00016
O21 0.00890 0.00067 0.00521
O22 0.00006 -0.00291 0.00461
O23 0.00003 -0.00120 0.00047
O24 -0.21588 -0.10600 -0.13479
O25 -0.00005 0.00020 0.00049
O26 0.00511 0.00314 -0.00876
O27 -0.00115 0.00023 0.00203
O28 -0.00651 -0.00093 -0.00272
Sr1 0.00464 -0.00196 -0.01033
Sr2 0.00572 0.00126 0.00248
Sr3 -0.00015 -0.00440 0.00174
Mo1 0.00300 0.00389 -0.00427
Mo2 0.01374 -0.00181 -0.00156
Mo3 -0.00857 0.00041 0.00003
Mo4 -0.01050 -0.00255 0.00510
Mo5 0.15244 0.09559 0.09968
Mo6 -0.00198 0.00622 -0.00391
Mo7 0.00709 0.00659 -0.00572
Sn1 -0.00013 0.00121 0.00098
Sn2 -0.01123 -0.00505 -0.00082

O24 moved by -0.01500 0.00000 0.00000
O1 -0.05450 -0.00266 -0.01784
O2 -0.00144 -0.00223 -0.00232
O3 -0.00190 0.00051 -0.00006
O4 -0.00110 -0.00820 -0.00118
O5 -0.00193 -0.00486 -0.02932
O6 0.00159 -0.00054 -0.00590
O7 -0.00148 0.01656 -0.01748
O8 0.00176 0.00224 -0.00284
O9 0.00001 0.00087 -0.00005
O10 -0.00098 -0.00010 0.00118
O11 -0.00105 -0.00100 -0.00229
O12 0.00621 0.00443 -0.00489
O13 0.00066 -0.00042 -0.00391
O14 -0.00028 -0.00046 0.00053
O15 0.00277 -0.03004 0.00907
O16 0.01313 0.00951 0.01502
O17 0.00066 0.00292 -0.00045
O18 -0.00429 -0.00438 0.00034
O19 -0.00273 -0.00027 -0.00048
O20 -0.00479 -0.00036 -0.00517
O21 -0.01046 -0.00251 -0.01060
O22 0.00008 -0.00489 -0.00094
O23 -0.00068 -0.00092 -0.00033
O24 0.21590 0.10138 0.13456
O25 0.00385 -0.00100 -0.00083
O26 -0.00281 -0.00118 -0.00096
O27 0.00259 0.00063 -0.00703
O28 0.00625 -0.00045 0.00056
Sr1 -0.00384 0.00112 0.00825
Sr2 -0.00418 -0.00122 0.00111
Sr3 -0.00139 0.00374 0.00213
Mo1 -0.00367 0.00050 0.00619
Mo2 -0.01790 -0.00500 0.00259
Mo3 0.00682 0.00252 0.00882
Mo4 0.00571 0.01057 -0.00061
Mo5 -0.15351 -0.08670 -0.09797
Mo6 0.00464 0.00635 0.00149
Mo7 -0.00506 -0.00415 0.01237
Sn1 -0.00128 0.00042 0.00240
Sn2 0.00864 -0.00070 0.00686

O24 moved by -0.00264 0.01477 0.00001
O1 0.00796 -0.02438 -0.01204
O2 -0.00067 -0.00039 -0.00125
O3 0.00202 -0.00543 0.00249
O4 0.00225 -0.00358 -0.00167
O5 0.00221 0.00576 0.02117
O6 0.00064 0.00419 0.00409
O7 -0.00320 0.00903 -0.01256
O8 -0.00001 -0.00306 0.00136
O9 -0.00417 0.00143 0.00128
O10 0.00274 0.00176 0.00289
O11 -0.00283 -0.00152 -0.00232
O12 -0.00491 -0.00162 -0.01836
O13 0.00091 0.00010 0.00219
O14 0.00110 -0.00380 -0.00030
O15 0.01222 0.02537 0.00715
O16 -0.00627 0.00592 0.02572
O17 -0.00138 0.00754 0.00147
O18 0.00638 0.00821 -0.00239
O19 0.00083 -0.00061 -0.00236
O20 -0.00362 0.00040 -0.00176
O21 0.00377 -0.00135 -0.00059
O22 -0.00016 -0.00273 0.00487
O23 -0.00109 0.00406 0.00216
O24 -0.06507 -0.15072 -0.09976
O25 -0.00224 0.00137 0.00190
O26 0.00354 0.00467 -0.00902
O27 0.00162 -0.00308 -0.00221
O28 0.00024 -0.00117 -0.00211
Sr1 0.00045 0.00216 -0.00627
Sr2 0.01380 -0.01374 0.00703
Sr3 -0.01543 0.00710 0.00840
Mo1 0.00044 -0.00054 0.00712
Mo2 0.00137 -0.00909 -0.01418
Mo3 -0.00146 0.00279 -0.00382
Mo4 -0.01486 -0.00460 0.00508
Mo5 0.06947 0.13408 0.08146
Mo6 0.00029 0.00898 -0.00188
Mo7 0.00133 -0.00146 0.00497
Sn1 -0.00122 0.00227 0.00181
Sn2 -0.00696 -0.00430 0.00024

O24 moved by 0.00264 -0.01477 -0.00001
O1 -0.01223 0.02562 0.01300
O2 0.00094 -0.00155 0.00032
O3 -0.00039 0.00200 -0.00123
O4 0.00057 -0.00340 -0.00095
O5 0.00009 -0.00388 -0.01831
O6 -0.00274 -0.00413 -0.00932
O7 0.00758 -0.00548 0.00790
O8 0.00026 0.00460 -0.00224
O9 0.00757 0.00162 -0.00809
O10 -0.00074 -0.00089 0.00019
O11 0.00092 -0.00031 -0.00030
O12 0.00491 -0.00204 0.02397
O13 0.00091 -0.00099 -0.00340
O14 0.00047 0.00002 -0.00012
O15 -0.01042 -0.02908 -0.00566
O16 0.01071 -0.00704 -0.02553
O17 0.00101 -0.00111 -0.00068
O18 -0.01102 -0.01083 0.00105
O19 -0.00339 -0.00009 -0.00047
O20 -0.00259 0.00036 -0.00326
O21 -0.00520 -0.00044 -0.00465
O22 0.00031 -0.00507 -0.00122
O23 0.00045 -0.00625 -0.00205
O24 0.06310 0.15105 0.10322
O25 0.00602 -0.00219 -0.00224
O26 -0.00121 -0.00285 -0.00067
O27 -0.00022 0.00398 -0.00276
O28 -0.00053 -0.00020 -0.00007
Sr1 0.00044 -0.00299 0.00424
Sr2 -0.01245 0.01388 -0.00353
Sr3 0.01580 -0.00834 -0.00508
Mo1 -0.00110 0.00497 -0.00531
Mo2 -0.00562 0.00231 0.01526
Mo3 -0.00046 0.00009 0.01270
Mo4 0.01023 0.01266 -0.00065
Mo5 -0.06924 -0.12937 -0.08260
Mo6 0.00234 0.00347 -0.00052
Mo7 0.00075 0.00398 0.00165
Sn1 -0.00021 -0.00066 0.00155
Sn2 0.00441 -0.00141 0.00587

O24 moved by -0.00002 -0.00522 0.01406
O1 0.01553 -0.00452 -0.00593
O2 0.00155 -0.00029 0.00106
O3 0.00142 -0.00270 0.00198
O4 0.00244 -0.00336 -0.00201
O5 0.00152 0.00252 0.00870
O6 0.00064 0.00444 0.00592
O7 0.01079 -0.01457 0.01113
O8 -0.00083 -0.00184 0.00402
O9 -0.00174 0.00265 -0.00271
O10 0.00106 -0.00033 -0.00190
O11 0.00256 -0.00016 0.00330
O12 0.00696 -0.01720 0.04219
O13 0.00044 0.00074 0.00195
O14 -0.00150 -0.00308 0.00183
O15 -0.00882 0.01365 -0.02365
O16 -0.00431 0.01313 0.02343
O17 0.00018 0.00184 0.00101
O18 -0.00268 -0.00196 -0.00214
O19 -0.00259 -0.00092 -0.00024
O20 -0.00106 0.00121 0.00145
O21 0.00643 -0.00031 -0.00011
O22 -0.00059 -0.00473 0.00573
O23 -0.00025 0.00277 0.00065
O24 -0.09030 -0.05964 -0.19705
O25 -0.00096 0.00094 0.00341
O26 0.00205 0.00256 -0.00547
O27 -0.00358 -0.00133 0.01076
O28 -0.00552 -0.00120 -0.00131
Sr1 0.00233 0.00263 0.01694
Sr2 0.00175 -0.00050 0.00734
Sr3 -0.01166 0.00111 0.01076
Mo1 0.00297 0.00943 -0.02151
Mo2 -0.00294 -0.00695 -0.01845
Mo3 -0.00232 -0.00012 -0.00411
Mo4 -0.00484 0.00267 0.00655
Mo5 0.08146 0.05283 0.13489
Mo6 -0.00021 0.00734 -0.00661
Mo7 0.00633 0.00534 -0.00943
Sn1 0.00144 0.00203 -0.00071
Sn2 -0.00313 -0.00413 -0.00161

O24 moved by 0.00002 0.00522 -0.01406
O1 -0.01984 0.00594 0.00699
O2 -0.00133 -0.00168 -0.00208
O3 0.00020 -0.00070 -0.00076
O4 0.00035 -0.00363 -0.00060
O5 0.00087 -0.00074 -0.00626
O6 -0.00271 -0.00445 -0.01126
O7 -0.00653 0.01832 -0.01580
O8 0.00109 0.00341 -0.00493
O9 0.00508 0.00037 -0.00397
O10 0.00098 0.00124 0.00511
O11 -0.00444 -0.00166 -0.00594
O12 -0.00658 0.01316 -0.03571
O13 0.00138 -0.00162 -0.00319
O14 0.00316 -0.00075 -0.00228
O15 0.01004 -0.01751 0.02457
O16 0.00879 -0.01403 -0.02341
O17 -0.00054 0.00456 -0.00026
O18 -0.00182 -0.00049 0.00077
O19 -0.00001 0.00022 -0.00261
O20 -0.00519 -0.00046 -0.00653
O21 -0.00796 -0.00151 -0.00512
O22 0.00073 -0.00308 -0.00212
O23 -0.00041 -0.00498 -0.00051
O24 0.08946 0.05889 0.20481
O25 0.00477 -0.00179 -0.00382
O26 0.00027 -0.00072 -0.00428
O27 0.00499 0.00230 -0.01582
O28 0.00531 -0.00014 -0.00085
Sr1 -0.00154 -0.00403 -0.02092
Sr2 -0.00033 0.00061 -0.00380
Sr3 0.01225 -0.00217 -0.00763
Mo1 -0.00364 -0.00508 0.02343
Mo2 -0.00137 0.00025 0.01968
Mo3 0.00042 0.00310 0.01301
Mo4 0.00013 0.00533 -0.00217
Mo5 -0.08229 -0.04663 -0.13808
Mo6 0.00289 0.00512 0.00433
Mo7 -0.00425 -0.00294 0.01616
Sn1 -0.00295 -0.00046 0.00403
Sn2 0.00063 -0.00158 0.00782

O25 moved by 0.01500 0.00000 0.00000
O1 0.00474 -0.00352 -0.00091
O2 0.00518 0.00270 0.00381
O3 0.00646 0.03520 0.00750
O4 0.00394 -0.00659 -0.00145
O5 0.05304 -0.00040 -0.01864
O6 0.04359 0.02206 0.03601
O7 0.00016 -0.00012 -0.00121
O8 0.00471 -0.05468 0.01835
O9 0.00928 0.00294 -0.00494
O10 0.00222 0.00225 0.00334
O11 0.00992 -0.00095 0.00181
O12 0.00072 -0.00686 0.00193
O13 0.02336 0.00534 -0.01415
O14 0.00650 -0.00315 -0.00068
O15 0.00294 0.00255 -0.00248
O16 -0.00108 -0.00901 -0.03422
O17 0.00333 0.02122 -0.00653
O18 -0.00853 -0.00211 -0.00069
O19 -0.01127 -0.00287 -0.00090
O20 -0.00828 -0.00106 -0.00586
O21 0.00198 -0.00274 -0.00533
O22 0.03393 -0.02090 -0.01389
O23 -0.00532 0.00117 0.00031
O24 -0.00134 -0.00382 -0.00118
O25 -0.47953 0.06708 0.04934
O26 0.00774 -0.00758 0.02249
O27 -0.00363 -0.00626 0.00186
O28 0.00375 -0.00016 0.00057
Sr1 0.01230 0.00064 -0.00096
Sr2 -0.00136 0.00024 0.00291
Sr3 0.00549 0.00150 0.00175
Mo1 0.00280 0.01681 -0.00147
Mo2 0.29298 -0.06876 -0.05643
Mo3 -0.03831 -0.00001 0.01281
Mo4 -0.00034 0.01147 -0.00645
Mo5 -0.01230 0.01123 0.01727
Mo6 0.00270 0.00034 0.00098
Mo7 0.01267 0.00655 -0.01227
Sn1 -0.00742 -0.00791 0.00174
Sn2 0.02230 -0.00187 0.00592

O25 moved by -0.01500 0.00000 0.00000
O1 -0.00889 0.00492 0.00215
O2 -0.00498 -0.00464 -0.00480
O3 -0.00459 -0.03887 -0.00635
O4 -0.00116 -0.00043 -0.00115
O5 -0.04961 0.00229 0.02119
O6 -0.04469 -0.02131 -0.04007
O7 0.00438 0.00362 -0.00338
O8 -0.00483 0.05504 -0.01869
O9 -0.00604 0.00006 -0.00168
O10 -0.00019 -0.00135 -0.00018
O11 -0.01191 -0.00093 -0.00449
O12 -0.00069 0.00295 0.00377
O13 -0.02179 -0.00645 0.01339
O14 -0.00492 -0.00055 0.00029
O15 -0.00154 -0.00647 0.00364
O16 0.00513 0.00792 0.03384
O17 -0.00389 -0.01505 0.00725
O18 0.00406 -0.00033 -0.00067
O19 0.00879 0.00214 -0.00194
O20 0.00210 0.00184 0.00084
O21 -0.00331 0.00094 0.00010
O22 -0.03418 0.01372 0.01783
O23 0.00458 -0.00305 -0.00031
O24 0.00256 0.00526 0.00830
O25 0.46825 -0.05809 -0.03879
O26 -0.00528 0.00955 -0.03254
O27 0.00503 0.00694 -0.00683
O28 -0.00414 -0.00123 -0.00275
Sr1 -0.01129 -0.00129 -0.00071
Sr2 0.00274 -0.00001 0.00058
Sr3 -0.00487 -0.00259 0.00152
Mo1 -0.00343 -0.01176 0.00334
Mo2 -0.27131 0.05400 0.04903
Mo3 0.03616 0.00283 -0.00429
Mo4 -0.00439 -0.00348 0.01085
Mo5 0.00915 -0.00769 -0.02191
Mo6 -0.00006 0.01202 -0.00326
Mo7 -0.01046 -0.00420 0.01880
Sn1 0.00598 0.00954 0.00164
Sn2 -0.03644 -0.00579 -0.00353

O25 moved by -0.00264 0.01477 0.00001
O1 -0.00423 0.00246 0.00120
O2 0.00064 0.00051 -0.00071
O3 0.00599 0.01302 0.00335
O4 0.00031 -0.00199 -0.00103
O5 -0.01705 0.00288 0.00775
O6 -0.00460 -0.01453 -0.01812
O7 0.00307 0.00316 -0.00288
O8 -0.02237 0.03228 -0.00717
O9 -0.00087 0.00015 -0.00299
O10 0.00035 -0.00015 0.00012
O11 -0.00099 0.00125 -0.00077
O12 -0.00038 0.00233 0.00014
O13 -0.00030 -0.00247 -0.00055
O14 -0.00060 -0.00162 0.00040
O15 -0.00023 -0.00370 0.00163
O16 0.00018 0.00095 0.01871
O17 0.01165 0.01894 -0.00343
O18 -0.00049 -0.00109 -0.00090
O19 -0.00251 0.00295 -0.00091
O20 -0.00172 0.00156 -0.00261
O21 -0.00224 -0.00062 -0.00145
O22 -0.02056 0.00574 0.00879
O23 -0.00034 0.00027 -0.00283
O24 0.00157 0.00345 0.00659
O25 0.14453 -0.11560 -0.03034
O26 -0.00240 0.00242 -0.01632
O27 0.00242 0.01036 -0.00190
O28 -0.00089 0.00004 -0.00173
Sr1 -0.00427 0.00018 -0.00752
Sr2 0.00040 0.00007 0.00211
Sr3 -0.00142 -0.00135 0.00015
Mo1 -0.00102 -0.02023 -0.00167
Mo2 -0.12321 0.06092 0.03210
Mo3 0.01099 0.00716 -0.00009
Mo4 -0.00230 0.00089 0.00646
Mo5 0.00269 -0.00390 -0.01009
Mo6 0.00338 -0.01061 0.00280
Mo7 -0.00092 -0.00738 0.01041
Sn1 0.00068 0.00022 0.00218
Sn2 0.02707 0.01112 0.01111

O25 moved by 0.00264 -0.01477 -0.00001
O1 0.00007 -0.00103 0.00006
O2 -0.00041 -0.00248 -0.00029
O3 -0.00447 -0.01660 -0.00222
O4 0.00249 -0.00505 -0.00160
O5 0.01942 -0.00105 -0.00484
O6 0.00229 0.01468 0.01299
O7 0.00145 0.00033 -0.00167
O8 0.02340 -0.03135 0.00632
O9 0.00418 0.00288 -0.00370
O10 0.00167 0.00105 0.00303
O11 -0.00088 -0.00309 -0.00184
O12 0.00040 -0.00613 0.00544
O13 0.00209 0.00162 -0.00063
O14 0.00221 -0.00219 -0.00083
O15 0.00163 -0.00025 -0.00044
O16 0.00423 -0.00196 -0.01871
O17 -0.01191 -0.01259 0.00414
O18 -0.00402 -0.00137 -0.00046
O19 -0.00011 -0.00360 -0.00194
O20 -0.00449 -0.00077 -0.00242
O21 0.00077 -0.00119 -0.00381
O22 0.02048 -0.01348 -0.00505
O23 -0.00034 -0.00237 0.00298
O24 -0.00030 -0.00192 0.00064
O25 -0.14531 0.11424 0.03066
O26 0.00473 -0.00061 0.00658
O27 -0.00098 -0.00926 -0.00300
O28 0.00062 -0.00139 -0.00044
Sr1 0.00513 -0.00092 0.00546
Sr2 0.00095 0.00016 0.00142
Sr3 0.00203 0.00027 0.00313
Mo1 0.00032 0.02483 0.00359
Mo2 0.12249 -0.06707 -0.03213
Mo3 -0.01288 -0.00424 0.00897
Mo4 -0.00241 0.00716 -0.00203
Mo5 -0.00590 0.00726 0.00518
Mo6 -0.00068 0.02307 -0.00518
Mo7 0.00309 0.00972 -0.00382
Sn1 -0.00217 0.00137 0.00114
Sn2 -0.02885 -0.01665 -0.00469

O25 moved by -0.00002 -0.00522 0.01406
O1 -0.00354 0.00205 -0.00013
O2 -0.00094 -0.00163 -0.00170
O3 0.00215 0.00064 -0.00293
O4 0.00249 -0.00486 -0.00137
O5 0.00424 -0.00046 -0.00172
O6 0.00898 -0.00376 -0.01171
O7 0.00081 -0.00006 0.00064
O8 0.01414 -0.00742 -0.00580
O9 0.00189 0.00172 -0.00215
O10 0.00212 0.00146 0.00618
O11 -0.00293 -0.00231 -0.00389
O12 0.00007 -0.00171 0.00211
O13 -0.00835 -0.00261 0.00288
O14 0.00044 -0.00035 -0.00059
O15 0.00061 -0.00231 0.00100
O16 -0.01179 0.00765 0.01670
O17 -0.01093 -0.01515 0.00197
O18 -0.00438 -0.00175 0.00003
O19 -0.00062 -0.00106 -0.00236
O20 -0.00399 -0.00099 -0.00474
O21 -0.00261 -0.00043 -0.00167
O22 0.00083 -0.00154 -0.00323
O23 0.00418 -0.01241 0.00712
O24 0.00105 0.00219 0.00727
O25 0.02267 0.01462 -0.08285
O26 0.00661 -0.00451 0.01007
O27 0.00307 0.00113 -0.00830
O28 0.00145 -0.00105 -0.00083
Sr1 -0.00167 -0.00577 -0.00931
Sr2 0.00090 0.00040 0.00021
Sr3 0.00004 -0.00184 -0.00121
Mo1 -0.00217 0.01128 0.01200
Mo2 -0.05552 0.00589 0.05072
Mo3 0.00284 -0.00390 0.00498
Mo4 -0.00171 0.00905 -0.00542
Mo5 0.00551 -0.00124 -0.00330
Mo6 0.00165 0.00782 0.00320
Mo7 -0.00176 0.01153 0.00309
Sn1 -0.00167 0.00430 0.00011
Sn2 0.02587 -0.00261 0.02494

O25 moved by 0.00002 0.00522 -0.01406
O1 -0.00059 -0.00065 0.00141
O2 0.00118 -0.00032 0.00073
O3 -0.00049 -0.00401 0.00421
O4 0.00029 -0.00214 -0.00124
O5 -0.00216 0.00232 0.00479
O6 -0.01111 0.00382 0.00633
O7 0.00370 0.00356 -0.00518
O8 -0.01389 0.00906 0.00479
O9 0.00143 0.00132 -0.00456
O10 -0.00010 -0.00057 -0.00307
O11 0.00103 0.00048 0.00127
O12 -0.00005 -0.00211 0.00351
O13 0.00999 0.00172 -0.00405
O14 0.00117 -0.00347 0.00014
O15 0.00078 -0.00163 0.00020
O16 0.01667 -0.00889 -0.01681
O17 0.01078 0.02180 -0.00120
O18 -0.00009 -0.00070 -0.00139
O19 -0.00197 0.00039 -0.00047
O20 -0.00223 0.00173 -0.00032
O21 0.00107 -0.00137 -0.00361
O22 -0.00057 -0.00634 0.00683
O23 -0.00473 0.01002 -0.00677
O24 0.00022 -0.00064 0.00000
O25 -0.01757 -0.01541 0.08121
O26 -0.00449 0.00645 -0.02018
O27 -0.00165 -0.00025 0.00327
O28 -0.00172 -0.00030 -0.00137
Sr1 0.00254 0.00496 0.00730
Sr2 0.00045 -0.00017 0.00331
Sr3 0.00056 0.00076 0.00449
Mo1 0.00153 -0.00690 -0.01021
Mo2 0.04938 -0.01247 -0.04871
Mo3 -0.00465 0.00677 0.00402
Mo4 -0.00303 -0.00109 0.00991
Mo5 -0.00880 0.00459 -0.00168
Mo6 0.00104 0.00468 -0.00556
Mo7 0.00380 -0.00905 0.00367
Sn1 0.00022 -0.00268 0.00326
Sn2 -0.02792 -0.00325 -0.01823

O26 moved by 0.01500 0.00000 0.00000
O1 -0.00101 0.00655 0.00402
O2 0.00038 -0.00874 -0.00502
O3 -0.00098 -0.00256 0.00160
O4 -0.00802 0.00323 0.00447
O5 0.02104 0.00757 -0.00634
O6 0.00020 0.00060 -0.00260
O7 0.00314 0.00203 -0.00376
O8 0.00097 0.00111 -0.00101
O9 0.00206 0.00221 -0.00386
O10 -0.00323 -0.00479 -0.00415
O11 -0.00049 -0.00093 -0.00166
O12 0.00088 -0.00047 0.00181
O13 0.00125 0.00006 -0.00252
O14 0.00086 -0.00269 -0.00085
O15 0.01140 0.00443 0.00365
O16 0.01324 -0.00305 0.00343
O17 0.00036 0.00421 0.00091
O18 -0.00429 0.01289 -0.01860
O19 -0.00417 0.00223 0.00162
O20 -0.00322 -0.00050 -0.00427
O21 -0.00177 -0.00089 -0.00442
O22 0.00118 -0.00455 -0.00229
O23 -0.00012 -0.00165 -0.00058
O24 0.00457 0.00386 0.00572
O25 0.00840 -0.00288 0.00489
O26 -0.08296 -0.03109 0.03440
O27 0.00109 0.00018 -0.00321
O28 0.00013 -0.00071 -0.00119
Sr1 0.00016 -0.00108 -0.00124
Sr2 -0.00089 0.00037 0.00066
Sr3 0.00242 0.00126 0.00238
Mo1 -0.00180 -0.00021 0.00110
Mo2 -0.01652 -0.00141 0.00058
Mo3 -0.00181 0.00029 0.00807
Mo4 0.04857 0.01244 -0.01177
Mo5 -0.01321 -0.00988 -0.00552
Mo6 0.00783 0.01049 0.00143
Mo7 0.00035 0.00166 0.00529
Sn1 0.00010 0.00111 0.00542
Sn2 0.01394 -0.00072 -0.00656

O26 moved by -0.01500 0.00000 0.00000
O1 -0.00310 -0.00526 -0.00283
O2 -0.00016 0.00688 0.00406
O3 0.00263 -0.00094 -0.00033
O4 0.01091 -0.01041 -0.00711
O5 -0.01910 -0.00592 0.00947
O6 -0.00227 -0.00052 -0.00258
O7 0.00136 0.00148 -0.00079
O8 -0.00073 0.00038 0.00018
O9 0.00125 0.00081 -0.00283
O10 0.00534 0.00582 0.00755
O11 -0.00142 -0.00091 -0.00095
O12 -0.00086 -0.00338 0.00381
O13 0.00059 -0.00095 0.00134
O14 0.00075 -0.00109 0.00044
O15 -0.01026 -0.00841 -0.00263
O16 -0.00862 0.00191 -0.00331
O17 -0.00074 0.00225 -0.00012
O18 -0.00045 -0.01507 0.01691
O19 0.00162 -0.00297 -0.00450
O20 -0.00301 0.00127 -0.00072
O21 0.00030 -0.00092 -0.00083
O22 -0.00105 -0.00321 0.00601
O23 -0.00054 -0.00050 0.00074
O24 -0.00334 -0.00238 0.00149
O25 -0.00462 0.00205 -0.00514
O26 0.08556 0.03455 -0.04579
O27 0.00030 0.00072 -0.00175
O28 -0.00040 -0.00065 -0.00098
Sr1 0.00073 0.00028 -0.00088
Sr2 0.00227 -0.00014 0.00289
Sr3 -0.00174 -0.00238 0.00089
Mo1 0.00118 0.00467 0.00067
Mo2 0.01239 -0.00542 0.00034
Mo3 -0.00007 0.00264 0.00072
Mo4 -0.05345 -0.00593 0.01793
Mo5 0.01008 0.01343 0.00074
Mo6 -0.00523 0.00201 -0.00381
Mo7 0.00176 0.00075 0.00133
Sn1 -0.00161 0.00049 -0.00222
Sn2 -0.01622 -0.00500 0.01260

O26 moved by -0.00264 0.01477 0.00001
O1 0.00965 0.01084 0.00461
O2 0.00088 0.00678 0.01010
O3 -0.00118 0.02877 -0.01248
O4 -0.01524 0.02762 -0.00028
O5 0.01362 0.00291 -0.00213
O6 -0.00401 -0.00293 -0.00771
O7 0.00325 0.00061 -0.00257
O8 0.00041 0.00623 -0.00329
O9 0.00212 0.00321 -0.00595
O10 -0.01406 -0.02392 -0.02904
O11 -0.00134 -0.00041 -0.00198
O12 0.00009 0.00050 0.00314
O13 0.00117 0.00192 -0.00579
O14 0.00079 -0.00667 -0.00259
O15 -0.00156 -0.01137 0.00430
O16 -0.00356 0.00105 -0.00099
O17 -0.00004 0.00159 0.00168
O18 0.03232 0.00331 -0.00031
O19 -0.00484 0.00641 0.00572
O20 -0.00236 -0.00040 -0.00632
O21 -0.00127 0.00049 -0.00334
O22 0.00197 -0.00563 -0.00290
O23 0.00095 -0.00207 -0.00286
O24 0.00208 0.00437 0.00650
O25 -0.00770 0.00007 -0.00682
O26 -0.01711 -0.19809 0.17237
O27 0.00180 -0.00047 -0.00437
O28 -0.00228 -0.00079 -0.00276
Sr1 -0.00027 -0.00112 0.00131
Sr2 0.00018 -0.00304 -0.00012
Sr3 0.00251 -0.01161 -0.00752
Mo1 -0.00178 -0.00011 0.00055
Mo2 0.00252 -0.00283 0.00879
Mo3 -0.00135 0.00172 0.01214
Mo4 0.01627 0.16439 -0.15391
Mo5 -0.01161 0.00413 -0.01276
Mo6 0.00242 -0.01105 -0.00370
Mo7 -0.00109 0.00320 0.00918
Sn1 0.00501 0.00126 0.01911
Sn2 -0.00730 0.00114 0.02296

O26 moved by 0.00264 -0.01477 -0.00001
O1 -0.01401 -0.00952 -0.00342
O2 -0.00072 -0.00876 -0.01111
O3 0.00284 -0.03267 0.01400
O4 0.01799 -0.03441 -0.00250
O5 -0.01119 -0.00097 0.00500
O6 0.00191 0.00299 0.00248
O7 0.00128 0.00290 -0.00200
O8 -0.00016 -0.00466 0.00241
O9 0.00119 -0.00017 -0.00076
O10 0.01585 0.02435 0.03184
O11 -0.00059 -0.00144 -0.00065
O12 -0.00007 -0.00432 0.00249
O13 0.00067 -0.00277 0.00453
O14 0.00081 0.00282 0.00213
O15 0.00308 0.00754 -0.00310
O16 0.00812 -0.00210 0.00111
O17 -0.00035 0.00483 -0.00090
O18 -0.03629 -0.00583 -0.00094
O19 0.00235 -0.00706 -0.00849
O20 -0.00385 0.00114 0.00127
O21 -0.00023 -0.00230 -0.00198
O22 -0.00180 -0.00219 0.00649
O23 -0.00160 -0.00009 0.00299
O24 -0.00078 -0.00281 0.00073
O25 0.01144 -0.00081 0.00646
O26 0.01791 0.19602 -0.17316
O27 -0.00039 0.00135 -0.00062
O28 0.00197 -0.00057 0.00055
Sr1 0.00114 0.00030 -0.00339
Sr2 0.00117 0.00328 0.00363
Sr3 -0.00169 0.00998 0.01059
Mo1 0.00115 0.00460 0.00125
Mo2 -0.00670 -0.00401 -0.00780
Mo3 -0.00053 0.00121 -0.00320
Mo4 -0.01988 -0.15108 0.14933
Mo5 0.00841 -0.00098 0.00786
Mo6 0.00024 0.02379 0.00134
Mo7 0.00316 -0.00077 -0.00248
Sn1 -0.00644 0.00033 -0.01568
Sn2 0.00457 -0.00709 -0.01630

O26 moved by -0.00002 -0.00522 0.01406
O1 -0.00163 -0.00587 -0.00476
O2 -0.00367 -0.00027 -0.01152
O3 0.00395 -0.03342 0.01123
O4 0.03961 -0.05615 -0.01705
O5 -0.02626 -0.00881 0.00119
O6 0.00275 0.00394 0.00533
O7 -0.00114 0.00101 0.00390
O8 -0.00016 -0.00795 0.00480
O9 -0.00150 -0.00315 0.00353
O10 0.02084 0.02122 0.05646
O11 -0.00152 -0.00086 0.00091
O12 0.00079 -0.00374 -0.00147
O13 -0.00026 -0.00511 0.01092
O14 0.00014 0.00539 0.00513
O15 0.00614 0.01062 -0.00576
O16 0.00332 -0.00395 -0.01180
O17 -0.00020 0.00598 -0.00174
O18 -0.05589 -0.01432 -0.00196
O19 0.00281 0.00141 -0.00509
O20 -0.00311 0.00423 0.00776
O21 0.00324 -0.00231 0.00399
O22 -0.00905 -0.00015 0.02288
O23 -0.00200 -0.00002 0.00526
O24 -0.00378 -0.00530 0.00017
O25 0.03094 -0.00672 0.01483
O26 0.05023 0.23638 -0.36347
O27 -0.00098 0.00244 0.00252
O28 0.00261 -0.00043 0.00245
Sr1 0.00177 0.00039 -0.00825
Sr2 0.00169 0.00400 0.00722
Sr3 0.00114 0.01076 0.01522
Mo1 -0.00176 0.00308 0.00086
Mo2 -0.01273 0.00122 0.00027
Mo3 0.00250 0.00634 -0.01995
Mo4 -0.04456 -0.17456 0.27573
Mo5 0.00297 0.00464 0.02648
Mo6 0.00183 0.01299 -0.00286
Mo7 0.00416 -0.00046 -0.01236
Sn1 -0.00978 -0.00211 -0.03162
Sn2 -0.00340 -0.00036 0.01064

O26 moved by 0.00002 0.00522 -0.01406
O1 -0.00234 0.00750 0.00604
O2 0.00391 -0.00189 0.01037
O3 -0.00222 0.02942 -0.00987
O4 -0.03789 0.05054 0.01491
O5 0.02826 0.01056 0.00148
O6 -0.00485 -0.00388 -0.01056
O7 0.00565 0.00245 -0.00841
O8 0.00042 0.00946 -0.00568
O9 0.00478 0.00619 -0.01024
O10 -0.01912 -0.02067 -0.05419
O11 -0.00042 -0.00099 -0.00358
O12 -0.00076 -0.00005 0.00707
O13 0.00211 0.00429 -0.01227
O14 0.00144 -0.00922 -0.00556
O15 -0.00455 -0.01446 0.00699
O16 0.00104 0.00290 0.01166
O17 -0.00019 0.00044 0.00252
O18 0.05279 0.01194 0.00093
O19 -0.00529 -0.00226 0.00214
O20 -0.00308 -0.00349 -0.01288
O21 -0.00469 0.00052 -0.00922
O22 0.00908 -0.00740 -0.01899
O23 0.00136 -0.00216 -0.00513
O24 0.00505 0.00690 0.00711
O25 -0.02660 0.00587 -0.01487
O26 -0.04830 -0.25032 0.36704
O27 0.00240 -0.00156 -0.00754
O28 -0.00296 -0.00094 -0.00466
Sr1 -0.00090 -0.00124 0.00615
Sr2 -0.00035 -0.00377 -0.00376
Sr3 -0.00042 -0.01232 -0.01206
Mo1 0.00118 0.00142 0.00102
Mo2 0.00844 -0.00795 0.00102
Mo3 -0.00435 -0.00341 0.02878
Mo4 0.04216 0.20071 -0.29245
Mo5 -0.00643 -0.00144 -0.03120
Mo6 0.00083 -0.00032 0.00065
Mo7 -0.00208 0.00296 0.01905
Sn1 0.00842 0.00377 0.03520
Sn2 -0.00151 -0.00808 0.00301

O27 moved by 0.01500 0.00000 0.00000
O1 -0.00023 0.00181 -0.00081
O2 0.00584 0.00085 0.00174
O3 0.00393 -0.00265 0.00113
O4 0.00239 -0.00395 -0.00135
O5 0.00233 0.00311 0.00312
O6 0.00059 -0.00418 -0.00131
O7 0.00492 0.00079 -0.01507
O8 -0.00959 -0.00587 0.00733
O9 0.00129 0.00060 -0.00398
O10 0.00082 -0.00057 -0.00302
O11 0.04478 0.01656 -0.00206
O12 0.00440 0.03026 -0.02969
O13 0.00296 -0.00210 0.00179
O14 0.00511 -0.00411 0.00186
O15 0.00085 0.00205 -0.00079
O16 0.00119 0.00019 0.00109
O17 0.00418 -0.01263 -0.01039
O18 -0.00364 -0.00218 -0.00279
O19 0.00561 -0.00372 0.01588
O20 0.03044 -0.00934 0.00205
O21 0.00287 -0.00016 -0.00199
O22 0.00371 -0.00271 0.00427
O23 0.00975 -0.02129 0.00301
O24 -0.00125 0.00135 -0.00076
O25 -0.00243 0.00056 0.00270
O26 0.00156 0.00212 -0.00623
O27 -0.14584 0.00124 0.09482
O28 -0.01572 0.00668 0.00736
Sr1 0.00569 -0.00525 0.00339
Sr2 -0.00160 0.00177 0.00781
Sr3 0.00017 -0.00162 0.00458
Mo1 0.06571 -0.01366 -0.06195
Mo2 0.00310 0.00781 -0.00636
Mo3 -0.00929 0.00428 0.00234
Mo4 -0.00263 0.00488 0.00677
Mo5 -0.00209 -0.01185 0.00499
Mo6 -0.02241 0.00692 -0.01301
Mo7 0.01437 0.02512 -0.00707
Sn1 -0.00894 -0.00581 -0.00940
Sn2 -0.00287 -0.00529 0.00002

O27 moved by -0.01500 0.00000 0.00000
O1 -0.00393 -0.00038 0.00206
O2 -0.00561 -0.00280 -0.00273
O3 -0.00225 -0.00076 0.00010
O4 0.00040 -0.00308 -0.00127
O5 0.00001 -0.00126 -0.00022
O6 -0.00272 0.00420 -0.00393
O7 -0.00038 0.00275 0.01062
O8 0.00988 0.00689 -0.00798
O9 0.00197 0.00241 -0.00270
O10 0.00121 0.00147 0.00620
O11 -0.04562 -0.01799 -0.00097
O12 -0.00420 -0.03378 0.03503
O13 -0.00115 0.00131 -0.00299
O14 -0.00350 0.00024 -0.00227
O15 0.00054 -0.00597 0.00197
O16 0.00328 -0.00127 -0.00096
O17 -0.00455 0.01891 0.01110
O18 -0.00085 -0.00027 0.00142
O19 -0.00800 0.00301 -0.01894
O20 -0.03742 0.01052 -0.00692
O21 -0.00430 -0.00164 -0.00326
O22 -0.00364 -0.00515 -0.00062
O23 -0.01047 0.01906 -0.00281
O24 0.00249 0.00014 0.00794
O25 0.00623 -0.00134 -0.00302
O26 0.00077 -0.00025 -0.00352
O27 0.14672 -0.00148 -0.09576
O28 0.01535 -0.00804 -0.00953
Sr1 -0.00493 0.00451 -0.00555
Sr2 0.00296 -0.00154 -0.00428
Sr3 0.00042 0.00055 -0.00128
Mo1 -0.06637 0.01857 0.06054
Mo2 -0.00723 -0.01447 0.00726
Mo3 0.00746 -0.00130 0.00643
Mo4 -0.00211 0.00313 -0.00233
Mo5 -0.00100 0.01522 -0.00980
Mo6 0.02479 0.00564 0.01077
Mo7 -0.01206 -0.02265 0.01353
Sn1 0.00761 0.00738 0.01256
Sn2 0.00023 -0.00047 0.00611

O27 moved by -0.00264 0.01477 0.00001
O1 -0.00306 0.00047 0.00102
O2 -0.00207 -0.00182 -0.00102
O3 0.00010 -0.00308 0.00040
O4 0.00068 -0.00232 -0.00117
O5 0.00191 0.00073 0.00071
O6 -0.00121 0.00871 0.00334
O7 -0.00296 -0.01310 0.01069
O8 0.00196 0.06174 -0.02990
O9 0.00137 0.00479 -0.00408
O10 0.00117 0.00115 0.00471
O11 -0.00827 -0.00904 -0.00444
O12 0.00090 -0.01569 0.01559
O13 0.00034 0.00283 -0.00245
O14 -0.00203 -0.00358 -0.00135
O15 0.00078 -0.00557 0.00201
O16 0.00299 -0.00084 -0.00099
O17 -0.00539 0.00062 0.00823
O18 -0.00276 -0.00057 0.00100
O19 0.00092 -0.00559 -0.00337
O20 -0.02050 0.00055 -0.00766
O21 0.00155 -0.00086 -0.00371
O22 0.00239 -0.00258 0.00150
O23 -0.01214 0.03883 -0.00343
O24 0.00079 -0.00289 0.00126
O25 -0.00386 0.00803 0.00319
O26 0.00083 -0.00023 -0.00287
O27 0.02883 -0.19612 -0.01511
O28 0.02254 0.01058 0.01168
Sr1 -0.00510 0.01423 -0.01589
Sr2 0.00141 -0.00186 -0.00108
Sr3 0.00067 0.00130 0.00002
Mo1 0.01117 0.06190 -0.04798
Mo2 -0.00030 -0.02843 0.00137
Mo3 -0.00094 -0.00418 0.00640
Mo4 -0.00069 0.00272 -0.00221
Mo5 -0.00044 0.01069 -0.00237
Mo6 0.00261 0.01197 0.00456
Mo7 -0.00831 0.05518 0.06271
Sn1 -0.00421 0.00569 0.00763
Sn2 -0.00164 -0.00434 0.00306

O27 moved by 0.00264 -0.01477 -0.00001
O1 -0.00109 0.00090 0.00029
O2 0.00228 -0.00010 0.00006
O3 0.00151 -0.00052 0.00091
O4 0.00209 -0.00468 -0.00141
O5 0.00050 0.00106 0.00216
O6 -0.00085 -0.00871 -0.00867
O7 0.00734 0.01620 -0.01490
O8 -0.00158 -0.05868 0.02814
O9 0.00202 -0.00173 -0.00264
O10 0.00086 -0.00023 -0.00150
O11 0.00574 0.00698 0.00170
O12 -0.00083 0.01115 -0.00946
O13 0.00151 -0.00374 0.00119
O14 0.00362 -0.00017 0.00087
O15 0.00062 0.00157 -0.00080
O16 0.00152 -0.00029 0.00099
O17 0.00502 0.00616 -0.00747
O18 -0.00175 -0.00186 -0.00230
O19 -0.00306 0.00477 0.00080
O20 0.01397 0.00014 0.00245
O21 -0.00314 -0.00097 -0.00159
O22 -0.00224 -0.00512 0.00207
O23 0.01128 -0.04038 0.00354
O24 0.00052 0.00445 0.00617
O25 0.00761 -0.00894 -0.00365
O26 0.00149 0.00210 -0.00684
O27 -0.02544 0.19293 0.00365
O28 -0.02217 -0.01182 -0.01361
Sr1 0.00616 -0.01636 0.01522
Sr2 -0.00004 0.00205 0.00443
Sr3 -0.00003 -0.00232 0.00316
Mo1 -0.01209 -0.05724 0.04972
Mo2 -0.00392 0.02155 -0.00013
Mo3 -0.00093 0.00704 0.00260
Mo4 -0.00398 0.00523 0.00649
Mo5 -0.00279 -0.00701 -0.00270
Mo6 -0.00004 0.00053 -0.00673
Mo7 0.00853 -0.04864 -0.05135
Sn1 0.00271 -0.00396 -0.00396
Sn2 -0.00093 -0.00133 0.00311

O27 moved by -0.00002 -0.00522 0.01406
O1 -0.00313 -0.00221 0.00385
O2 -0.00230 -0.00013 -0.00061
O3 -0.00082 -0.00717 0.00035
O4 0.00015 -0.00213 0.00111
O5 -0.00040 -0.00156 0.00065
O6 -0.00363 -0.00437 -0.01549
O7 -0.00695 0.01192 0.01814
O8 0.00457 -0.03724 0.00057
O9 0.00577 0.00329 -0.00276
O10 0.00200 0.00287 0.00878
O11 -0.03580 -0.01354 -0.02054
O12 -0.00158 -0.04128 0.05029
O13 0.00132 -0.00121 -0.00682
O14 0.00438 -0.00052 -0.00320
O15 0.00054 -0.00640 0.00360
O16 0.00312 -0.00206 -0.00068
O17 -0.00730 0.03135 0.01477
O18 -0.00132 0.00033 0.00349
O19 0.03366 -0.00506 0.02041
O20 -0.01935 -0.00091 -0.01912
O21 -0.00971 -0.00238 -0.00370
O22 -0.00059 -0.00002 -0.00656
O23 -0.01481 0.02619 -0.00646
O24 0.00493 0.00306 0.01840
O25 0.00822 -0.00219 -0.00683
O26 0.00057 -0.00063 -0.00117
O27 0.08579 0.07534 -0.31094
O28 0.02575 0.02140 0.00725
Sr1 0.00044 -0.02030 0.02332
Sr2 0.00310 -0.00255 -0.01208
Sr3 0.00114 0.00198 -0.00692
Mo1 -0.08302 -0.00334 0.14062
Mo2 -0.00384 -0.00460 0.01774
Mo3 0.00345 0.00194 0.01767
Mo4 -0.00101 0.00023 -0.01063
Mo5 -0.00301 0.01819 -0.02007
Mo6 0.00151 0.00771 0.02289
Mo7 0.01818 -0.04919 0.05176
Sn1 -0.00906 0.00380 0.02006
Sn2 -0.00092 0.00140 0.00887

O27 moved by 0.00002 0.00522 -0.01406
O1 -0.00098 0.00369 -0.00263
O2 0.00259 -0.00180 -0.00033
O3 0.00248 0.00372 0.00096
O4 0.00266 -0.00491 -0.00373
O5 0.00278 0.00345 0.00233
O6 0.00155 0.00444 0.01034
O7 0.01128 -0.00797 -0.02239
O8 -0.00437 0.03901 -0.00116
O9 -0.00242 -0.00026 -0.00399
O10 0.00001 -0.00199 -0.00575
O11 0.03421 0.01177 0.01849
O12 0.00159 0.03834 -0.04590
O13 0.00053 0.00030 0.00565
O14 -0.00279 -0.00325 0.00278
O15 0.00085 0.00255 -0.00246
O16 0.00132 0.00100 0.00089
O17 0.00710 -0.02591 -0.01425
O18 -0.00322 -0.00280 -0.00490
O19 -0.03686 0.00431 -0.02379
O20 0.01359 0.00161 0.01418
O21 0.00822 0.00058 -0.00158
O22 0.00080 -0.00774 0.01025
O23 0.01418 -0.02863 0.00672
O24 -0.00370 -0.00149 -0.01123
O25 -0.00454 0.00141 0.00658
O26 0.00176 0.00252 -0.00858
O27 -0.09260 -0.07642 0.31785
O28 -0.02607 -0.02271 -0.00967
Sr1 0.00087 0.01745 -0.02368
Sr2 -0.00182 0.00283 0.01574
Sr3 -0.00052 -0.00308 0.01024
Mo1 0.09128 0.00999 -0.15216
Mo2 -0.00027 -0.00175 -0.01711
Mo3 -0.00535 0.00095 -0.00877
Mo4 -0.00369 0.00783 0.01517
Mo5 -0.00015 -0.01518 0.01534
Mo6 0.00083 0.00472 -0.02565
Mo7 -0.01703 0.05280 -0.04418
Sn1 0.00765 -0.00220 -0.01675
Sn2 -0.00174 -0.00718 -0.00287

O28 moved by 0.01500 0.00000 0.00000
O1 -0.00261 0.00085 0.00134
O2 0.00508 0.00105 0.00077
O3 0.00281 -0.00504 0.00172
O4 0.00061 -0.00026 -0.00074
O5 -0.00229 0.00052 0.00035
O6 -0.00661 -0.00226 -0.00564
O7 0.03241 0.04024 -0.03812
O8 -0.00347 -0.00905 0.01488
O9 -0.00248 0.00894 -0.00271
O10 0.02830 0.00501 0.02975
O11 -0.00915 -0.01553 -0.02862
O12 -0.00189 -0.00370 0.00479
O13 0.01702 0.02185 -0.02084
O14 0.01835 -0.03288 -0.00630
O15 -0.00166 -0.00806 0.00737
O16 0.00057 -0.00080 0.00055
O17 -0.00124 0.00228 0.00114
O18 0.00652 0.00012 -0.00343
O19 -0.00040 -0.00020 0.00127
O20 0.03872 0.01075 0.02546
O21 0.01218 0.00365 0.00428
O22 0.00159 0.00628 -0.00394
O23 0.03290 -0.04841 -0.00098
O24 -0.00571 0.00003 -0.00242
O25 0.00588 -0.00047 0.00148
O26 0.00142 -0.00120 -0.00264
O27 -0.01463 0.02037 0.03265
O28 -0.50819 -0.03033 -0.00790
Sr1 0.00668 0.00582 -0.00066
Sr2 0.00447 -0.00085 -0.00129
Sr3 -0.00497 -0.00542 0.00614
Mo1 0.02895 0.01457 -0.01130
Mo2 0.00333 0.00687 -0.00342
Mo3 -0.01158 -0.00273 0.00704
Mo4 -0.01482 -0.00405 -0.00858
Mo5 0.00663 0.01060 -0.00157
Mo6 -0.01057 -0.00509 -0.01736
Mo7 0.27233 0.02302 0.03616
Sn1 0.08249 -0.00281 -0.02323
Sn2 -0.00696 -0.00366 0.01455

O28 moved by -0.01500 0.00000 0.00000
O1 -0.00160 0.00059 -0.00007
O2 -0.00493 -0.00303 -0.00177
O3 -0.00118 0.00157 -0.00046
O4 0.00212 -0.00671 -0.00188
O5 0.00462 0.00131 0.00253
O6 0.00450 0.00230 0.00037
O7 -0.02827 -0.03796 0.03479
O8 0.00396 0.01040 -0.01549
O9 0.00561 -0.00620 -0.00394
O10 -0.02585 -0.00408 -0.02603
O11 0.00695 0.01360 0.02576
O12 0.00191 -0.00015 0.00087
O13 -0.01517 -0.02225 0.01935
O14 -0.01680 0.02859 0.00588
O15 0.00299 0.00425 -0.00638
O16 0.00391 -0.00026 -0.00038
O17 0.00086 0.00418 -0.00033
O18 -0.01093 -0.00254 0.00208
O19 -0.00205 -0.00052 -0.00410
O20 -0.04587 -0.01015 -0.03101
O21 -0.01374 -0.00547 -0.00959
O22 -0.00145 -0.01407 0.00761
O23 -0.03425 0.04776 0.00121
O24 0.00705 0.00153 0.00971
O25 -0.00201 -0.00035 -0.00187
O26 0.00089 0.00302 -0.00702
O27 0.01645 -0.01946 -0.03736
O28 0.52168 0.03518 0.01685
Sr1 -0.00594 -0.00689 -0.00139
Sr2 -0.00309 0.00117 0.00493
Sr3 0.00561 0.00442 -0.00296
Mo1 -0.02953 -0.01013 0.01276
Mo2 -0.00761 -0.01344 0.00432
Mo3 0.00996 0.00581 0.00177
Mo4 0.01013 0.01195 0.01282
Mo5 -0.00981 -0.00735 -0.00326
Mo6 0.01333 0.01772 0.01527
Mo7 -0.29783 -0.02512 -0.03689
Sn1 -0.06896 0.00288 0.02178
Sn2 0.00438 -0.00207 -0.00847

O28 moved by -0.00264 0.01477 0.00001
O1 -0.00215 0.00052 0.00069
O2 -0.00117 -0.00106 -0.00054
O3 0.00044 -0.00259 0.00038
O4 0.00150 -0.00373 -0.00109
O5 0.00151 0.00064 0.00041
O6 -0.00084 0.00124 -0.00235
O7 0.01387 -0.00649 0.00489
O8 -0.00200 0.00255 -0.00953
O9 0.00680 0.02020 -0.00415
O10 -0.00146 -0.00164 -0.00105
O11 -0.00305 0.00084 0.00578
O12 0.00018 -0.00429 0.00556
O13 0.00480 0.00408 -0.00327
O14 -0.01633 0.02133 0.00337
O15 0.00114 -0.00262 -0.00137
O16 0.00272 -0.00085 -0.00161
O17 -0.00066 0.00565 0.00089
O18 -0.00342 -0.00126 -0.00007
O19 0.00158 -0.00119 -0.00057
O20 -0.01022 -0.00223 -0.00795
O21 -0.00246 -0.00100 -0.00325
O22 -0.00003 -0.00213 0.00099
O23 -0.02365 -0.00307 -0.00322
O24 0.00150 0.00036 0.00391
O25 0.00172 0.00041 -0.00056
O26 0.00109 0.00120 -0.00504
O27 0.01056 0.00941 0.01903
O28 0.05729 -0.08304 -0.02219
Sr1 -0.00114 -0.00767 -0.00061
Sr2 0.00076 -0.00141 -0.00148
Sr3 0.00086 0.00005 0.00114
Mo1 0.00001 0.00632 -0.01050
Mo2 -0.00230 -0.00924 0.00458
Mo3 0.00191 -0.01659 0.00573
Mo4 -0.00093 0.00475 0.00248
Mo5 -0.00286 0.00258 -0.00121
Mo6 0.00328 0.00824 0.00285
Mo7 -0.00296 0.05372 0.00021
Sn1 -0.03476 0.01115 0.01371
Sn2 -0.00112 -0.00313 0.00503

O28 moved by 0.00264 -0.01477 -0.00001
O1 -0.00201 0.00091 0.00057
O2 0.00142 -0.00088 -0.00045
O3 0.00120 -0.00087 0.00091
O4 0.00130 -0.00331 -0.00153
O5 0.00086 0.00121 0.00249
O6 -0.00128 -0.00121 -0.00290
O7 -0.00929 0.01019 -0.00957
O8 0.00226 -0.00111 0.00877
O9 -0.00346 -0.01666 -0.00241
O10 0.00353 0.00253 0.00422
O11 0.00114 -0.00270 -0.00852
O12 -0.00016 0.00047 0.00005
O13 -0.00288 -0.00496 0.00201
O14 0.01837 -0.02560 -0.00388
O15 0.00026 -0.00133 0.00256
O16 0.00175 -0.00022 0.00169
O17 0.00027 0.00078 -0.00009
O18 -0.00107 -0.00120 -0.00131
O19 -0.00415 0.00049 -0.00228
O20 0.00412 0.00304 0.00302
O21 0.00108 -0.00080 -0.00197
O22 0.00020 -0.00563 0.00263
O23 0.02266 0.00066 0.00331
O24 -0.00028 0.00116 0.00328
O25 0.00205 -0.00123 0.00022
O26 0.00124 0.00069 -0.00472
O27 -0.00941 -0.00855 -0.02425
O28 -0.05950 0.08045 0.01983
Sr1 0.00207 0.00698 -0.00149
Sr2 0.00061 0.00164 0.00500
Sr3 -0.00027 -0.00115 0.00217
Mo1 -0.00063 -0.00189 0.01224
Mo2 -0.00187 0.00254 -0.00361
Mo3 -0.00388 0.01965 0.00319
Mo4 -0.00382 0.00327 0.00200
Mo5 -0.00028 0.00084 -0.00364
Mo6 -0.00066 0.00420 -0.00528
Mo7 0.00711 -0.05087 0.00693
Sn1 0.03293 -0.00892 -0.01030
Sn2 -0.00150 -0.00260 0.00108

O28 moved by -0.00002 -0.00522 0.01406
O1 -0.00148 0.00023 0.00122
O2 -0.00057 -0.00059 0.00088
O3 0.00071 -0.00150 0.00128
O4 0.00111 -0.00217 -0.00103
O5 0.00017 0.00112 0.00490
O6 -0.00195 -0.00093 -0.00474
O7 -0.02173 0.00285 -0.01345
O8 0.00898 -0.00874 0.01779
O9 0.00169 0.00253 -0.00676
O10 0.00836 0.00253 0.00717
O11 -0.00293 0.00419 0.00716
O12 -0.00053 -0.00365 0.00650
O13 -0.00494 -0.00781 0.00138
O14 0.00648 -0.00907 -0.00417
O15 0.00128 -0.00944 0.01291
O16 0.00107 0.00019 0.00530
O17 -0.00029 0.00443 0.00162
O18 -0.00158 -0.00080 -0.00022
O19 0.00023 -0.00016 -0.00087
O20 -0.00628 -0.00009 -0.00647
O21 -0.00046 -0.00140 -0.00337
O22 0.00073 -0.00484 0.00096
O23 0.00299 -0.00075 -0.00457
O24 -0.00085 -0.00031 0.00315
O25 0.00324 -0.00103 0.00001
O26 0.00108 -0.00061 -0.00200
O27 0.00603 0.00946 0.00124
O28 -0.00022 0.00839 -0.09538
Sr1 0.00142 0.00263 0.00209
Sr2 0.00129 -0.00307 -0.00324
Sr3 -0.00030 -0.00048 0.00037
Mo1 -0.00372 -0.00004 -0.00704
Mo2 -0.00153 0.00609 -0.00582
Mo3 -0.00394 0.00776 0.01081
Mo4 -0.00410 0.00168 -0.00366
Mo5 0.00120 0.00937 -0.01071
Mo6 0.00322 0.00645 0.00052
Mo7 0.05249 -0.01310 0.06120
Sn1 -0.04476 0.00211 0.02671
Sn2 -0.00160 -0.00143 -0.00167

O28 moved by 0.00002 0.00522 -0.01406
O1 -0.00265 0.00118 0.00003
O2 0.00084 -0.00135 -0.00186
O3 0.00094 -0.00199 0.00002
O4 0.00169 -0.00487 -0.00159
O5 0.00222 0.00073 -0.00197
O6 -0.00014 0.00100 -0.00043
O7 0.02617 0.00075 0.00872
O8 -0.00905 0.01040 -0.01907
O9 0.00160 0.00046 0.00005
O10 -0.00622 -0.00165 -0.00401
O11 0.00107 -0.00620 -0.01002
O12 0.00054 -0.00020 -0.00085
O13 0.00697 0.00713 -0.00262
O14 -0.00489 0.00530 0.00370
O15 0.00015 0.00539 -0.01138
O16 0.00340 -0.00126 -0.00524
O17 -0.00010 0.00202 -0.00083
O18 -0.00291 -0.00165 -0.00116
O19 -0.00277 -0.00055 -0.00195
O20 0.00015 0.00089 0.00154
O21 -0.00096 -0.00038 -0.00186
O22 -0.00058 -0.00293 0.00270
O23 -0.00355 -0.00163 0.00472
O24 0.00203 0.00181 0.00399
O25 0.00051 0.00022 -0.00034
O26 0.00126 0.00250 -0.00776
O27 -0.00472 -0.00857 -0.00595
O28 -0.00118 -0.00945 0.09196
Sr1 -0.00050 -0.00340 -0.00418
Sr2 0.00008 0.00326 0.00674
Sr3 0.00089 -0.00062 0.00297
Mo1 0.00323 0.00455 0.00867
Mo2 -0.00266 -0.01297 0.00677
Mo3 0.00204 -0.00492 -0.00203
Mo4 -0.00066 0.00633 0.00814
Mo5 -0.00433 -0.00587 0.00587
Mo6 -0.00064 0.00602 -0.00297
Mo7 -0.04912 0.01548 -0.05365
Sn1 0.04288 -0.00065 -0.02263
Sn2 -0.00103 -0.00431 0.00779

Sr1 moved by 0.01500 0.00000 0.00000
O1 -0.00240 0.00047 -0.00059
O2 -0.00059 -0.00100 -0.00127
O3 0.00055 -0.00070 0.00041
O4 0.00050 -0.00442 -0.00081
O5 -0.00012 0.00114 0.00188
O6 0.01273 0.00368 -0.00156
O7 0.00460 0.00846 -0.00512
O8 0.00093 0.00532 -0.00233
O9 -0.01117 -0.00675 0.00738
O10 -0.00003 -0.00051 0.00115
O11 -0.00026 -0.00128 -0.00049
O12 0.00020 -0.00055 0.00121
O13 -0.00255 -0.00079 -0.00127
O14 -0.01296 0.00153 0.00081
O15 0.00060 -0.00195 0.00024
O16 0.00257 0.00040 0.00328
O17 0.00086 0.00114 0.00043
O18 -0.00201 -0.00159 0.00021
O19 -0.00125 0.00009 -0.00157
O20 -0.00570 0.00006 -0.00342
O21 -0.00318 -0.00182 -0.02208
O22 -0.00430 -0.00426 0.00135
O23 0.00223 0.00716 -0.00034
O24 0.00489 0.00156 0.00598
O25 0.01365 -0.00309 -0.00344
O26 0.00088 0.00018 -0.00374
O27 0.00609 -0.00435 -0.00450
O28 0.00625 -0.00116 -0.00024
Sr1 -0.07033 0.01136 0.01422
Sr2 0.00176 -0.00267 0.00669
Sr3 0.00364 -0.00266 -0.00485
Mo1 -0.00466 0.00139 0.00471
Mo2 -0.01793 -0.01400 -0.01654
Mo3 0.08281 0.00174 0.00281
Mo4 -0.00057 0.00656 -0.00027
Mo5 -0.00135 0.00200 0.00083
Mo6 0.00298 0.00506 0.00094
Mo7 -0.00973 -0.01170 0.01241
Sn1 0.00244 0.00734 0.00102
Sn2 -0.00009 -0.00136 0.00646

Sr1 moved by -0.01500 0.00000 0.00000
O1 -0.00166 0.00090 0.00181
O2 0.00084 -0.00096 0.00031
O3 0.00110 -0.00279 0.00088
O4 0.00228 -0.00257 -0.00184
O5 0.00254 0.00073 0.00107
O6 -0.01413 -0.00384 -0.00423
O7 -0.00023 -0.00490 0.00063
O8 -0.00067 -0.00372 0.00144
O9 0.01520 0.00955 -0.01404
O10 0.00203 0.00139 0.00193
O11 -0.00156 -0.00054 -0.00207
O12 -0.00017 -0.00326 0.00439
O13 0.00439 0.00003 0.00015
O14 0.01481 -0.00556 -0.00124
O15 0.00080 -0.00192 0.00093
O16 0.00188 -0.00145 -0.00315
O17 -0.00123 0.00528 0.00035
O18 -0.00256 -0.00089 -0.00156
O19 -0.00137 -0.00080 -0.00126
O20 -0.00060 0.00067 -0.00160
O21 -0.00056 0.00002 0.01756
O22 0.00446 -0.00358 0.00249
O23 -0.00270 -0.00926 0.00046
O24 -0.00358 0.00003 0.00126
O25 -0.00994 0.00224 0.00300
O26 0.00145 0.00172 -0.00602
O27 -0.00454 0.00520 -0.00051
O28 -0.00636 -0.00016 -0.00193
Sr1 0.07147 -0.01162 -0.01637
Sr2 -0.00047 0.00287 -0.00309
Sr3 -0.00300 0.00165 0.00826
Mo1 0.00390 0.00297 -0.00273
Mo2 0.01362 0.00715 0.01749
Mo3 -0.08440 0.00108 0.00556
Mo4 -0.00407 0.00141 0.00476
Mo5 -0.00203 0.00125 -0.00584
Mo6 -0.00032 0.00755 -0.00338
Mo7 0.01184 0.01421 -0.00569
Sn1 -0.00395 -0.00564 0.00229
Sn2 -0.00248 -0.00443 -0.00048

Sr1 moved by -0.00264 0.01477 0.00001
O1 -0.00321 0.00093 0.00060
O2 0.00007 -0.00085 0.00017
O3 0.00046 -0.00398 0.00068
O4 0.00083 -0.00271 -0.00052
O5 0.00188 -0.00029 -0.00137
O6 -0.00645 0.00260 -0.00335
O7 0.00216 -0.01619 0.00844
O8 0.00122 -0.00603 0.00006
O9 0.01105 0.01080 -0.01119
O10 0.00026 -0.00116 0.00052
O11 -0.00493 -0.00289 -0.00203
O12 -0.00025 -0.00525 0.00623
O13 0.00009 -0.00134 -0.00126
O14 -0.00671 0.00732 0.00104
O15 0.00053 -0.00457 0.00015
O16 0.00323 -0.00224 -0.00528
O17 -0.00125 0.00746 0.00193
O18 -0.00517 -0.00371 0.00160
O19 0.00157 -0.00085 -0.00034
O20 -0.00293 -0.00242 -0.00364
O21 0.00107 0.00265 0.00033
O22 0.00165 -0.00155 0.00106
O23 0.01802 0.01529 -0.00239
O24 -0.00160 0.00299 0.00768
O25 0.00076 0.00075 -0.00499
O26 0.00055 0.00027 -0.00455
O27 -0.00524 0.01650 -0.01725
O28 0.00490 -0.00683 -0.00036
Sr1 0.02453 -0.11588 0.00908
Sr2 -0.00230 0.00117 -0.00517
Sr3 -0.00200 -0.00111 0.00471
Mo1 0.00634 0.01119 -0.01929
Mo2 -0.00540 0.00398 0.02294
Mo3 -0.01793 -0.02010 0.00993
Mo4 0.00234 0.00677 0.00002
Mo5 0.00103 0.00872 0.00596
Mo6 0.00100 0.00684 -0.00140
Mo7 -0.02514 0.08964 -0.00722
Sn1 0.00338 0.00658 0.00363
Sn2 0.00161 -0.00248 0.00482

Sr1 moved by 0.00264 -0.01477 -0.00001
O1 -0.00089 0.00046 0.00068
O2 0.00018 -0.00108 -0.00114
O3 0.00119 0.00047 0.00062
O4 0.00198 -0.00437 -0.00209
O5 0.00051 0.00214 0.00430
O6 0.00445 -0.00263 -0.00211
O7 0.00226 0.02004 -0.01304
O8 -0.00099 0.00746 -0.00080
O9 -0.00749 -0.00800 0.00458
O10 0.00179 0.00207 0.00258
O11 0.00298 0.00105 -0.00056
O12 0.00027 0.00134 -0.00053
O13 0.00175 0.00036 0.00008
O14 0.00842 -0.01097 -0.00150
O15 0.00087 0.00074 0.00097
O16 0.00122 0.00119 0.00538
O17 0.00085 -0.00098 -0.00113
O18 0.00072 0.00127 -0.00302
O19 -0.00411 0.00014 -0.00248
O20 -0.00317 0.00325 -0.00129
O21 -0.00263 -0.00445 -0.00567
O22 -0.00149 -0.00620 0.00256
O23 -0.01944 -0.02083 0.00244
O24 0.00293 -0.00134 -0.00019
O25 0.00301 -0.00164 0.00460
O26 0.00179 0.00165 -0.00524
O27 0.00623 -0.01405 0.01096
O28 -0.00540 0.00540 -0.00180
Sr1 -0.02302 0.11655 -0.00927
Sr2 0.00369 -0.00088 0.00874
Sr3 0.00262 -0.00004 -0.00143
Mo1 -0.00691 -0.00664 0.02082
Mo2 0.00128 -0.01057 -0.02204
Mo3 0.01612 0.02319 -0.00094
Mo4 -0.00717 0.00125 0.00451
Mo5 -0.00433 -0.00553 -0.01099
Mo6 0.00161 0.00559 -0.00105
Mo7 0.02730 -0.08718 0.01352
Sn1 -0.00472 -0.00502 -0.00032
Sn2 -0.00423 -0.00322 0.00130

Sr1 moved by -0.00002 -0.00522 0.01406
O1 -0.00598 0.00181 -0.00159
O2 -0.00092 -0.00194 -0.00362
O3 0.00038 -0.00189 -0.00131
O4 0.00157 -0.00251 -0.00278
O5 0.00375 -0.00122 -0.00784
O6 -0.00555 -0.00218 0.00285
O7 0.00056 0.00135 0.00393
O8 -0.00011 -0.00163 0.00072
O9 -0.00463 -0.00419 0.00795
O10 0.00177 0.00168 0.00497
O11 0.00381 0.00123 -0.00038
O12 0.00170 0.00447 -0.00871
O13 0.00015 0.00044 0.00270
O14 0.00694 -0.00837 0.00327
O15 0.00038 -0.00652 0.00071
O16 0.00524 -0.00460 -0.01540
O17 0.00073 0.00387 -0.00305
O18 0.00321 0.00345 -0.00407
O19 -0.00484 0.00010 -0.00344
O20 -0.00387 0.00196 -0.00025
O21 0.00058 -0.00210 0.00588
O22 -0.00321 -0.00463 0.00481
O23 -0.00733 -0.00495 0.00323
O24 -0.00756 -0.00633 0.01960
O25 0.00142 -0.00683 -0.00896
O26 0.00124 0.00345 -0.01146
O27 0.00640 -0.01770 0.02002
O28 -0.00198 0.00199 0.00190
Sr1 0.01071 0.05001 -0.10421
Sr2 0.00612 -0.00458 0.01289
Sr3 -0.00459 0.00336 0.00874
Mo1 -0.00842 -0.01350 0.02980
Mo2 -0.01309 0.01715 0.03356
Mo3 -0.00809 0.01287 -0.01865
Mo4 -0.00779 -0.00201 0.00726
Mo5 0.00857 0.01865 0.02944
Mo6 0.00306 0.00572 0.00114
Mo7 0.01706 -0.03342 -0.01271
Sn1 -0.00329 -0.00103 -0.00623
Sn2 0.00590 -0.00140 0.00930

Sr1 moved by 0.00002 0.00522 -0.01406
O1 0.00179 -0.00041 0.00284
O2 0.00113 -0.00001 0.00260
O3 0.00126 -0.00157 0.00258
O4 0.00124 -0.00453 0.00017
O5 -0.00139 0.00304 0.01066
O6 0.00377 0.00197 -0.00862
O7 0.00395 0.00219 -0.00849
O8 0.00037 0.00320 -0.00163
O9 0.00816 0.00714 -0.01458
O10 0.00028 -0.00074 -0.00173
O11 -0.00582 -0.00311 -0.00229
O12 -0.00167 -0.00832 0.01430
O13 0.00168 -0.00136 -0.00396
O14 -0.00533 0.00465 -0.00374
O15 0.00100 0.00256 0.00048
O16 -0.00077 0.00351 0.01539
O17 -0.00114 0.00253 0.00386
O18 -0.00759 -0.00578 0.00266
O19 0.00233 -0.00082 0.00060
O20 -0.00236 -0.00123 -0.00486
O21 -0.00221 0.00032 -0.01121
O22 0.00342 -0.00312 -0.00124
O23 0.00668 0.00226 -0.00330
O24 0.00881 0.00843 -0.01028
O25 0.00236 0.00606 0.00846
O26 0.00110 -0.00156 0.00169
O27 -0.00536 0.02066 -0.02679
O28 0.00177 -0.00336 -0.00412
Sr1 -0.01016 -0.05331 0.10248
Sr2 -0.00463 0.00473 -0.00929
Sr3 0.00511 -0.00438 -0.00546
Mo1 0.00784 0.01831 -0.02822
Mo2 0.00914 -0.02419 -0.03260
Mo3 0.00622 -0.00996 0.02780
Mo4 0.00293 0.00993 -0.00286
Mo5 -0.01161 -0.01502 -0.03403
Mo6 -0.00041 0.00678 -0.00343
Mo7 -0.01517 0.03626 0.01967
Sn1 0.00182 0.00263 0.00962
Sn2 -0.00854 -0.00435 -0.00312

Sr2 moved by 0.01500 0.00000 0.00000
O1 0.00952 0.00007 -0.00068
O2 0.00549 -0.00950 0.00876
O3 0.00151 -0.00579 -0.00009
O4 0.00345 0.01977 -0.00335
O5 0.00309 0.00189 0.00148
O6 0.00077 0.00000 -0.00083
O7 0.00136 0.00108 -0.00299
O8 -0.00052 0.00211 -0.00032
O9 0.00426 0.00097 -0.00837
O10 -0.00252 0.00046 -0.00127
O11 0.00543 -0.00012 0.00127
O12 0.00616 -0.00791 0.00118
O13 0.00100 0.00035 -0.00012
O14 0.00234 -0.00446 0.00018
O15 0.00722 -0.00439 -0.00197
O16 0.00359 -0.00114 0.00028
O17 0.00030 0.00218 0.00589
O18 0.00599 0.00520 0.00498
O19 -0.01100 0.00065 0.00063
O20 -0.00459 -0.00132 -0.00678
O21 -0.00266 -0.00148 -0.00264
O22 -0.00051 -0.00277 0.00115
O23 -0.00090 -0.00424 -0.00286
O24 0.00547 0.01496 0.00997
O25 -0.00019 -0.00105 -0.00018
O26 -0.00039 0.00026 -0.00420
O27 -0.00160 0.00078 0.00028
O28 0.00363 0.00007 -0.00018
Sr1 0.00158 -0.00323 0.00362
Sr2 -0.11340 0.00253 -0.00014
Sr3 0.00740 0.00406 0.00156
Mo1 0.00364 0.00084 -0.02157
Mo2 -0.00327 -0.00148 -0.00122
Mo3 0.00143 0.00672 -0.00154
Mo4 0.06468 -0.01386 0.00300
Mo5 -0.02072 -0.01901 -0.00566
Mo6 0.01511 0.01569 0.01390
Mo7 0.00120 0.00384 0.00632
Sn1 -0.00262 -0.00036 -0.00079
Sn2 -0.00071 -0.00236 0.00330

Sr2 moved by -0.01500 0.00000 0.00000
O1 -0.01367 0.00160 0.00196
O2 -0.00482 0.00743 -0.00887
O3 0.00014 0.00234 0.00135
O4 0.00126 -0.02656 0.00067
O5 -0.00068 -0.00003 0.00146
O6 -0.00288 0.00005 -0.00441
O7 0.00313 0.00242 -0.00153
O8 0.00075 -0.00058 -0.00053
O9 -0.00085 0.00218 0.00142
O10 0.00462 0.00058 0.00467
O11 -0.00732 -0.00172 -0.00390
O12 -0.00630 0.00424 0.00482
O13 0.00084 -0.00126 -0.00107
O14 -0.00075 0.00073 -0.00061
O15 -0.00586 0.00023 0.00317
O16 0.00082 0.00008 -0.00018
O17 -0.00077 0.00429 -0.00509
O18 -0.01318 -0.00880 -0.00676
O19 0.00845 -0.00137 -0.00354
O20 -0.00163 0.00209 0.00178
O21 0.00129 -0.00034 -0.00254
O22 0.00068 -0.00501 0.00245
O23 0.00021 0.00212 0.00304
O24 -0.00444 -0.01349 -0.00283
O25 0.00391 0.00024 -0.00018
O26 0.00278 0.00182 -0.00579
O27 0.00296 0.00012 -0.00521
O28 -0.00394 -0.00144 -0.00204
Sr1 -0.00065 0.00246 -0.00574
Sr2 0.11527 -0.00140 0.00299
Sr3 -0.00674 -0.00503 0.00172
Mo1 -0.00411 0.00369 0.02335
Mo2 -0.00086 -0.00530 0.00220
Mo3 -0.00354 -0.00391 0.01050
Mo4 -0.06955 0.02124 0.00147
Mo5 0.01781 0.02245 0.00074
Mo6 -0.01249 -0.00319 -0.01620
Mo7 0.00102 -0.00146 0.00031
Sn1 0.00108 0.00191 0.00397
Sn2 -0.00195 -0.00342 0.00293

Sr2 moved by -0.00264 0.01477 0.00001
O1 0.01577 -0.00464 -0.00183
O2 -0.00245 0.00293 -0.00285
O3 -0.00002 -0.00048 -0.00030
O4 -0.00049 0.00240 -0.00109
O5 0.00138 -0.00124 0.00184
O6 -0.00037 0.00061 -0.00115
O7 0.00226 0.00037 -0.00334
O8 0.00046 0.00046 -0.00117
O9 -0.00097 0.00343 -0.00781
O10 0.00189 -0.00098 -0.00081
O11 -0.00329 -0.00130 -0.00325
O12 -0.00509 0.01423 0.00244
O13 0.00048 0.00097 -0.00047
O14 0.00142 -0.00461 -0.00021
O15 -0.01094 -0.00275 0.01304
O16 0.00333 -0.00340 0.00054
O17 -0.00240 0.01406 0.00517
O18 0.00245 0.00148 0.00043
O19 0.00200 -0.00007 -0.00212
O20 -0.00395 0.00031 -0.00230
O21 -0.00175 -0.00073 -0.00268
O22 -0.00055 -0.00448 0.00377
O23 -0.00064 0.00035 -0.00042
O24 0.00105 -0.01524 -0.00308
O25 0.00240 -0.00032 0.00011
O26 0.00167 -0.00210 -0.00204
O27 0.00274 -0.00128 -0.00641
O28 -0.00180 -0.00252 -0.00520
Sr1 -0.00249 0.00060 -0.00660
Sr2 0.02246 -0.08686 -0.00348
Sr3 0.00279 0.00252 0.00202
Mo1 -0.00340 -0.01550 0.01858
Mo2 -0.00210 -0.00348 -0.00324
Mo3 0.00404 0.00460 -0.00284
Mo4 -0.00900 0.00702 0.00138
Mo5 -0.01832 0.08688 0.00220
Mo6 -0.00068 0.00252 -0.00378
Mo7 0.00426 0.00434 0.00953
Sn1 -0.00097 0.00322 0.00675
Sn2 -0.00114 -0.00130 0.00067

Sr2 moved by 0.00264 -0.01477 -0.00001
O1 -0.01979 0.00720 0.00322
O2 0.00272 -0.00476 0.00192
O3 0.00163 -0.00288 0.00154
O4 0.00326 -0.00946 -0.00150
O5 0.00097 0.00306 0.00091
O6 -0.00177 -0.00059 -0.00414
O7 0.00228 0.00310 -0.00116
O8 -0.00021 0.00112 0.00029
O9 0.00438 -0.00036 0.00091
O10 0.00005 0.00181 0.00385
O11 0.00133 -0.00053 0.00062
O12 0.00469 -0.01750 0.00386
O13 0.00135 -0.00186 -0.00075
O14 0.00013 0.00087 -0.00020
O15 0.01322 -0.00387 -0.01224
O16 0.00123 0.00233 -0.00065
O17 0.00200 -0.00764 -0.00430
O18 -0.00700 -0.00381 -0.00177
O19 -0.00451 -0.00063 -0.00072
O20 -0.00224 0.00046 -0.00270
O21 0.00035 -0.00106 -0.00254
O22 0.00070 -0.00334 -0.00014
O23 0.00000 -0.00256 0.00053
O24 0.00036 0.01695 0.01042
O25 0.00143 -0.00050 -0.00047
O26 0.00061 0.00386 -0.00760
O27 -0.00133 0.00216 0.00145
O28 0.00152 0.00115 0.00305
Sr1 0.00335 -0.00147 0.00442
Sr2 -0.02169 0.08748 0.00624
Sr3 -0.00218 -0.00363 0.00126
Mo1 0.00281 0.01988 -0.01686
Mo2 -0.00215 -0.00326 0.00448
Mo3 -0.00602 -0.00181 0.01181
Mo4 0.00459 0.00136 0.00306
Mo5 0.01482 -0.08323 -0.00649
Mo6 0.00322 0.00982 0.00127
Mo7 -0.00225 -0.00184 -0.00291
Sn1 -0.00043 -0.00161 -0.00341
Sn2 -0.00140 -0.00441 0.00547

Sr2 moved by -0.00002 -0.00522 0.01406
O1 -0.00767 0.00195 0.00641
O2 0.00635 -0.01155 0.01378
O3 0.00125 -0.00963 0.00142
O4 0.00170 -0.00716 0.00294
O5 0.00066 0.00162 0.00233
O6 -0.00486 -0.00118 -0.01070
O7 0.00194 0.00192 -0.00329
O8 0.00125 -0.00202 -0.00321
O9 0.00941 0.00406 0.01152
O10 0.00262 0.00059 0.00301
O11 -0.00682 -0.00398 -0.01041
O12 -0.00355 0.00104 0.01176
O13 0.00330 -0.00458 -0.00633
O14 -0.00292 0.00921 -0.00207
O15 0.00405 -0.00450 -0.00013
O16 0.00164 0.00114 0.00097
O17 0.00473 -0.00069 -0.01145
O18 -0.00236 -0.00153 0.00031
O19 -0.00430 0.00075 -0.00090
O20 -0.00425 -0.00253 -0.01313
O21 0.00425 0.00027 -0.00176
O22 0.00271 0.00302 -0.00985
O23 -0.00097 -0.00716 -0.00381
O24 0.00081 0.01070 0.01300
O25 0.00293 0.00014 -0.00162
O26 0.00002 0.00003 -0.00107
O27 0.00578 -0.00058 -0.01574
O28 -0.00270 -0.00367 -0.00603
Sr1 0.00592 -0.00636 0.00950
Sr2 -0.00207 0.02533 -0.09080
Sr3 -0.00135 -0.00222 -0.00408
Mo1 -0.01257 0.01684 0.04200
Mo2 -0.00079 -0.00743 0.00919
Mo3 -0.02078 -0.02073 0.03758
Mo4 -0.00327 0.00652 -0.00812
Mo5 0.00160 -0.01898 -0.01838
Mo6 0.01971 0.01675 0.02288
Mo7 0.00484 0.01317 0.01528
Sn1 -0.00380 0.00128 0.01185
Sn2 -0.00239 0.00017 0.00714

Sr2 moved by 0.00002 0.00522 -0.01406
O1 0.00350 -0.00049 -0.00515
O2 -0.00494 0.00941 -0.01318
O3 0.00038 0.00612 -0.00011
O4 0.00100 0.00015 -0.00553
O5 0.00171 0.00026 0.00066
O6 0.00281 0.00128 0.00557
O7 0.00260 0.00159 -0.00133
O8 -0.00100 0.00354 0.00236
O9 -0.00557 -0.00044 -0.02083
O10 -0.00066 0.00024 -0.00009
O11 0.00492 0.00213 0.00780
O12 0.00331 -0.00481 -0.00555
O13 -0.00150 0.00374 0.00518
O14 0.00456 -0.01318 0.00163
O15 -0.00264 0.00027 0.00127
O16 0.00281 -0.00216 -0.00076
O17 -0.00512 0.00700 0.01241
O18 -0.00214 -0.00091 -0.00163
O19 0.00168 -0.00147 -0.00189
O20 -0.00199 0.00326 0.00808
O21 -0.00578 -0.00211 -0.00352
O22 -0.00261 -0.01084 0.01359
O23 0.00034 0.00507 0.00397
O24 0.00039 -0.00915 -0.00592
O25 0.00083 -0.00094 0.00129
O26 0.00229 0.00177 -0.00852
O27 -0.00441 0.00145 0.01083
O28 0.00243 0.00234 0.00384
Sr1 -0.00517 0.00563 -0.01169
Sr2 0.00190 -0.02632 0.09468
Sr3 0.00194 0.00113 0.00740
Mo1 0.01165 -0.01185 -0.03996
Mo2 -0.00344 0.00051 -0.00832
Mo3 0.01924 0.02407 -0.02919
Mo4 -0.00132 0.00171 0.01255
Mo5 -0.00461 0.02243 0.01336
Mo6 -0.01682 -0.00405 -0.02516
Mo7 -0.00277 -0.01084 -0.00857
Sn1 0.00240 0.00036 -0.00839
Sn2 -0.00020 -0.00591 -0.00118

Sr3 moved by 0.01500 0.00000 0.00000
O1 0.00602 0.01851 0.00080
O2 -0.00002 -0.00131 0.00104
O3 0.00257 -0.00597 0.00588
O4 0.00740 -0.00047 -0.00052
O5 -0.00496 0.00080 0.00139
O6 -0.00566 -0.00305 -0.00710
O7 0.00488 -0.00050 0.00111
O8 -0.00044 0.00308 -0.00150
O9 0.00024 0.00100 -0.00580
O10 -0.00042 0.00325 -0.00340
O11 -0.00391 -0.00123 -0.00224
O12 -0.00356 -0.00082 0.00095
O13 0.00048 -0.00086 -0.00149
O14 -0.00039 -0.00287 -0.00296
O15 -0.00289 -0.00269 0.00083
O16 0.01020 0.00609 0.00326
O17 -0.00030 0.00215 0.00057
O18 0.00639 0.00148 -0.00113
O19 0.00379 0.00035 -0.00255
O20 -0.00052 0.00068 -0.00030
O21 0.00275 -0.00117 -0.00397
O22 0.00002 -0.00444 0.00171
O23 0.00128 -0.00260 -0.00050
O24 0.00235 -0.01509 -0.01523
O25 0.00710 -0.00123 -0.00075
O26 0.00316 0.00351 -0.00304
O27 0.00060 0.00077 -0.00151
O28 -0.00542 -0.00106 -0.00187
Sr1 0.00375 -0.00218 -0.00694
Sr2 0.00774 0.00384 0.00142
Sr3 -0.11961 -0.01865 0.00178
Mo1 0.00120 -0.00005 0.00268
Mo2 0.00521 0.00297 0.01853
Mo3 0.00216 0.00524 0.01396
Mo4 -0.01486 -0.00607 0.00386
Mo5 0.08267 0.00462 0.01199
Mo6 -0.00360 0.01242 -0.00765
Mo7 0.00138 0.00617 -0.00255
Sn1 0.00358 0.00021 0.00677
Sn2 -0.00031 -0.00480 -0.00552

Sr3 moved by -0.01500 0.00000 0.00000
O1 -0.01332 -0.01757 0.00088
O2 0.00022 -0.00065 -0.00206
O3 -0.00103 0.00247 -0.00449
O4 -0.00455 -0.00681 -0.00209
O5 0.00734 0.00099 0.00138
O6 0.00352 0.00308 0.00183
O7 -0.00023 0.00412 -0.00587
O8 0.00070 -0.00151 0.00058
O9 0.00297 0.00200 -0.00080
O10 0.00236 -0.00238 0.00647
O11 0.00193 -0.00062 -0.00041
O12 0.00360 -0.00290 0.00448
O13 0.00134 -0.00004 0.00027
O14 0.00193 -0.00088 0.00256
O15 0.00426 -0.00143 0.00035
O16 -0.00480 -0.00666 -0.00255
O17 -0.00008 0.00430 0.00022
O18 -0.01075 -0.00384 -0.00023
O19 -0.00631 -0.00106 -0.00025
O20 -0.00568 0.00009 -0.00474
O21 -0.00440 -0.00069 -0.00151
O22 0.00012 -0.00336 0.00194
O23 -0.00193 0.00047 0.00064
O24 0.00111 0.01642 0.02198
O25 -0.00326 0.00042 0.00039
O26 -0.00100 -0.00150 -0.00656
O27 0.00085 0.00010 -0.00352
O28 0.00516 -0.00031 -0.00031
Sr1 -0.00289 0.00132 0.00470
Sr2 -0.00640 -0.00374 0.00211
Sr3 0.12016 0.01729 0.00062
Mo1 -0.00187 0.00442 -0.00072
Mo2 -0.00944 -0.00973 -0.01732
Mo3 -0.00366 -0.00228 -0.00504
Mo4 0.01013 0.01420 0.00061
Mo5 -0.08581 -0.00059 -0.01631
Mo6 0.00632 0.00016 0.00523
Mo7 0.00061 -0.00380 0.00931
Sn1 -0.00498 0.00142 -0.00337
Sn2 -0.00220 -0.00090 0.01164

Sr3 moved by -0.00264 0.01477 0.00001
O1 -0.00376 0.00142 0.00135
O2 0.00049 -0.00150 0.00099
O3 0.00001 0.00507 0.00052
O4 0.01986 0.00457 -0.00021
O5 0.00000 0.00137 0.00164
O6 -0.00396 -0.00196 -0.00614
O7 0.00165 0.00188 0.00130
O8 -0.00025 0.00210 0.00005
O9 -0.00012 0.00065 -0.00360
O10 0.00280 -0.00882 0.00002
O11 -0.00138 -0.00055 -0.00037
O12 0.00132 -0.00222 0.00571
O13 0.00086 -0.00184 -0.00090
O14 -0.00081 0.00227 0.00059
O15 0.00036 -0.00034 0.00014
O16 0.00381 0.00560 0.00168
O17 -0.00007 0.00146 0.00018
O18 0.00114 -0.00827 -0.00083
O19 -0.00265 -0.00203 0.00336
O20 -0.00121 0.00117 0.00033
O21 -0.00763 0.00210 -0.00481
O22 0.00063 -0.00495 -0.00004
O23 0.00118 -0.00477 -0.00097
O24 -0.00337 0.01058 0.01118
O25 0.00294 -0.00069 -0.00160
O26 0.00249 -0.00966 0.00309
O27 -0.00035 0.00201 0.00059
O28 -0.00403 -0.00088 -0.00098
Sr1 -0.00227 -0.00099 0.00370
Sr2 0.00390 0.00334 0.00151
Sr3 0.00409 -0.07474 -0.01640
Mo1 -0.00168 0.00425 -0.00498
Mo2 0.00263 -0.00056 0.01070
Mo3 0.00964 0.00012 0.01299
Mo4 -0.02364 0.07550 -0.00343
Mo5 -0.00692 -0.01015 -0.00862
Mo6 0.00533 0.00527 -0.01118
Mo7 0.00427 0.00778 -0.00606
Sn1 -0.00054 0.00027 -0.00149
Sn2 -0.00476 -0.00386 0.01101

Sr3 moved by 0.00264 -0.01477 -0.00001
O1 -0.00020 0.00001 -0.00008
O2 -0.00027 -0.00047 -0.00204
O3 0.00161 -0.00867 0.00086
O4 -0.01783 -0.01398 -0.00256
O5 0.00246 0.00050 0.00129
O6 0.00190 0.00205 0.00096
O7 0.00302 0.00179 -0.00618
O8 0.00050 -0.00060 -0.00090
O9 0.00342 0.00235 -0.00308
O10 -0.00066 0.00977 0.00337
O11 -0.00054 -0.00129 -0.00226
O12 -0.00132 -0.00165 -0.00009
O13 0.00098 0.00094 -0.00027
O14 0.00241 -0.00604 -0.00102
O15 0.00107 -0.00345 0.00100
O16 0.00080 -0.00664 -0.00132
O17 -0.00032 0.00499 0.00059
O18 -0.00565 0.00584 -0.00052
O19 0.00012 0.00131 -0.00629
O20 -0.00502 -0.00040 -0.00533
O21 0.00610 -0.00399 -0.00061
O22 -0.00047 -0.00284 0.00368
O23 -0.00186 0.00265 0.00114
O24 0.00485 -0.00897 -0.00400
O25 0.00074 -0.00009 0.00126
O26 -0.00036 0.01218 -0.01276
O27 0.00174 -0.00111 -0.00557
O28 0.00379 -0.00048 -0.00119
Sr1 0.00315 0.00023 -0.00580
Sr2 -0.00256 -0.00307 0.00203
Sr3 -0.00272 0.07526 0.01981
Mo1 0.00108 0.00025 0.00682
Mo2 -0.00686 -0.00634 -0.00990
Mo3 -0.01148 0.00287 -0.00410
Mo4 0.01855 -0.06753 0.00791
Mo5 0.00364 0.01331 0.00365
Mo6 -0.00277 0.00743 0.00890
Mo7 -0.00217 -0.00543 0.01272
Sn1 -0.00099 0.00129 0.00466
Sn2 0.00212 -0.00197 -0.00477

Sr3 moved by -0.00002 -0.00522 0.01406
O1 -0.00401 -0.00062 0.00310
O2 0.00171 0.00172 -0.00028
O3 0.00350 0.00623 -0.00830
O4 -0.00443 -0.00945 0.00177
O5 0.00080 0.00043 0.00157
O6 -0.00550 -0.00357 -0.01064
O7 0.00358 0.00729 -0.00738
O8 0.00001 0.00392 -0.00650
O9 -0.00106 -0.00054 -0.00172
O10 0.00103 0.00986 0.00825
O11 -0.00053 -0.00128 -0.00643
O12 -0.00213 -0.00003 0.00018
O13 0.00258 -0.00347 -0.00661
O14 -0.00198 0.00199 -0.00384
O15 0.00083 -0.00277 0.00245
O16 0.00896 0.00463 0.00701
O17 -0.00038 0.00239 -0.00063
O18 -0.00497 0.00101 0.00152
O19 -0.00365 0.00369 -0.00733
O20 -0.00637 -0.00081 -0.01339
O21 -0.01287 -0.00114 -0.00415
O22 0.00201 0.00060 -0.00669
O23 -0.00234 0.00258 -0.00011
O24 0.00182 0.00470 0.01369
O25 0.00123 -0.00164 -0.00299
O26 0.00120 -0.00383 0.00274
O27 0.00381 -0.00113 -0.01256
O28 0.00580 -0.00032 -0.00228
Sr1 -0.00492 0.00172 0.00541
Sr2 -0.00098 -0.00090 -0.00375
Sr3 0.00694 0.00981 -0.04573
Mo1 0.00327 -0.00063 0.01437
Mo2 0.00641 0.00112 0.02055
Mo3 0.01750 0.00795 0.02896
Mo4 0.00477 -0.01692 -0.01735
Mo5 -0.00361 0.00060 -0.01599
Mo6 -0.00186 -0.01556 0.02356
Mo7 -0.00521 -0.01151 0.02692
Sn1 -0.00329 -0.00179 0.00928
Sn2 -0.00764 0.00567 0.01331

Sr3 moved by 0.00002 0.00522 -0.01406
O1 -0.00008 0.00214 -0.00185
O2 -0.00143 -0.00361 -0.00065
O3 -0.00200 -0.00980 0.01003
O4 0.00723 0.00206 -0.00453
O5 0.00161 0.00142 0.00143
O6 0.00346 0.00368 0.00550
O7 0.00136 -0.00334 0.00205
O8 0.00021 -0.00248 0.00568
O9 0.00441 0.00360 -0.00504
O10 0.00098 -0.00907 -0.00532
O11 -0.00135 -0.00055 0.00383
O12 0.00211 -0.00385 0.00552
O13 -0.00075 0.00259 0.00543
O14 0.00363 -0.00580 0.00345
O15 0.00056 -0.00110 -0.00129
O16 -0.00405 -0.00530 -0.00638
O17 -0.00001 0.00409 0.00144
O18 0.00054 -0.00344 -0.00290
O19 0.00107 -0.00431 0.00442
O20 0.00019 0.00157 0.00838
O21 0.01142 -0.00100 -0.00185
O22 -0.00186 -0.00834 0.01038
O23 0.00171 -0.00480 0.00023
O24 -0.00066 -0.00316 -0.00644
O25 0.00246 0.00083 0.00267
O26 0.00108 0.00579 -0.01240
O27 -0.00245 0.00203 0.00764
O28 -0.00618 -0.00105 0.00008
Sr1 0.00588 -0.00258 -0.00751
Sr2 0.00235 0.00115 0.00725
Sr3 -0.00697 -0.01120 0.04997
Mo1 -0.00384 0.00510 -0.01267
Mo2 -0.01056 -0.00790 -0.01984
Mo3 -0.01957 -0.00515 -0.02028
Mo4 -0.00959 0.02499 0.02201
Mo5 0.00050 0.00267 0.01094
Mo6 0.00434 0.02780 -0.02568
Mo7 0.00745 0.01417 -0.02050
Sn1 0.00184 0.00344 -0.00589
Sn2 0.00497 -0.01129 -0.00729

Mo1 moved by 0.01500 0.00000 0.00000
O1 -0.00357 -0.00048 0.00125
O2 -0.03018 -0.00911 -0.01617
O3 -0.01635 0.01318 0.00458
O4 -0.00017 -0.00483 -0.00420
O5 0.00376 -0.00128 0.00101
O6 0.00456 0.00944 0.00231
O7 0.00066 0.00086 0.00158
O8 0.01580 0.01803 -0.01085
O9 0.00470 0.00405 -0.00430
O10 -0.00129 -0.00099 -0.00256
O11 0.15769 0.03587 0.05928
O12 0.02809 -0.00898 -0.01399
O13 -0.00260 -0.01362 -0.00207
O14 -0.00629 0.01550 -0.00988
O15 0.00056 -0.00577 0.00102
O16 0.00633 -0.00040 -0.00451
O17 0.04375 -0.07762 -0.04086
O18 -0.00088 -0.00138 -0.00118
O19 -0.06033 0.01354 0.02431
O20 -0.02786 0.00453 0.00342
O21 -0.00656 -0.00236 -0.00490
O22 -0.00945 -0.01019 0.00937
O23 -0.00185 0.00465 -0.00061
O24 0.00391 0.00210 0.00764
O25 0.00484 -0.00059 -0.00215
O26 -0.00032 -0.00077 -0.00705
O27 0.06706 0.02381 -0.08474
O28 0.02908 0.00490 -0.00270
Sr1 -0.00380 0.00555 -0.00749
Sr2 0.00439 -0.00231 -0.01199
Sr3 0.00185 -0.00163 0.00496
Mo1 -0.43209 0.03945 0.10060
Mo2 -0.01701 -0.04431 0.01291
Mo3 0.00599 -0.00625 0.00405
Mo4 0.00089 0.00915 0.01218
Mo5 -0.00573 0.01686 -0.01065
Mo6 0.19788 -0.01642 -0.03778
Mo7 0.00760 -0.04125 -0.03518
Sn1 0.02729 0.02422 0.06994
Sn2 0.00973 0.00489 -0.00459

Mo1 moved by -0.01500 0.00000 0.00000
O1 -0.00038 0.00210 -0.00019
O2 0.02960 0.00728 0.01508
O3 0.01833 -0.01721 -0.00334
O4 0.00298 -0.00210 0.00173
O5 -0.00119 0.00326 0.00207
O6 -0.00656 -0.00941 -0.00733
O7 0.00379 0.00261 -0.00612
O8 -0.01545 -0.01694 0.01028
O9 -0.00134 -0.00098 -0.00245
O10 0.00333 0.00191 0.00567
O11 -0.14156 -0.03196 -0.05167
O12 -0.02781 0.00428 0.02161
O13 0.00449 0.01288 0.00081
O14 0.00789 -0.01939 0.00940
O15 0.00082 0.00202 0.00013
O16 -0.00191 -0.00078 0.00460
O17 -0.04552 0.08422 0.04257
O18 -0.00385 -0.00112 -0.00020
O19 0.05469 -0.01482 -0.02859
O20 0.02201 -0.00390 -0.00869
O21 0.00511 0.00056 -0.00039
O22 0.00976 0.00278 -0.00599
O23 0.00116 -0.00670 0.00075
O24 -0.00275 -0.00066 -0.00043
O25 -0.00139 -0.00036 0.00187
O26 0.00266 0.00274 -0.00259
O27 -0.06502 -0.02349 0.08317
O28 -0.02940 -0.00621 0.00052
Sr1 0.00475 -0.00638 0.00542
Sr2 -0.00336 0.00260 0.01563
Sr3 -0.00122 0.00064 -0.00180
Mo1 0.41863 -0.04031 -0.11594
Mo2 0.01323 0.03892 -0.01232
Mo3 -0.00806 0.00901 0.00499
Mo4 -0.00544 -0.00136 -0.00807
Mo5 0.00302 -0.01419 0.00628
Mo6 -0.19768 0.02973 0.03686
Mo7 -0.00520 0.04374 0.04213
Sn1 -0.02862 -0.02242 -0.06617
Sn2 -0.01250 -0.01057 0.01072

Mo1 moved by -0.00264 0.01477 0.00001
O1 -0.00509 -0.00371 0.00463
O2 0.01038 0.00599 0.00551
O3 -0.00020 0.00401 -0.00055
O4 -0.00007 -0.00112 -0.00129
O5 -0.00167 -0.01253 0.00161
O6 -0.00558 -0.02783 -0.00818
O7 0.00245 0.00516 -0.00027
O8 0.01437 -0.07355 0.00637
O9 0.00146 0.00116 -0.00291
O10 0.00011 -0.00016 0.00098
O11 0.00005 0.04548 -0.00054
O12 0.01134 0.19530 -0.18085
O13 -0.00006 -0.00160 -0.00288
O14 0.00200 -0.00148 -0.00098
O15 0.00088 -0.01087 0.00175
O16 0.00598 -0.01677 0.00256
O17 -0.09438 0.41881 0.17645
O18 -0.00639 0.00018 -0.00360
O19 -0.01911 0.02342 -0.00999
O20 -0.00766 0.00318 -0.00225
O21 -0.00210 -0.00144 -0.00206
O22 -0.00065 -0.00563 0.00222
O23 -0.00316 0.00734 -0.00426
O24 0.00173 -0.00183 0.00965
O25 0.01555 -0.02037 0.00231
O26 -0.00097 -0.00159 -0.00459
O27 -0.02713 0.05222 0.02697
O28 0.00692 0.00475 -0.00080
Sr1 0.00033 0.00748 -0.01332
Sr2 -0.00137 -0.01732 0.01247
Sr3 -0.00219 0.00125 -0.00142
Mo1 0.10950 -0.77144 0.01424
Mo2 -0.02091 0.19090 -0.03358
Mo3 -0.00023 0.00670 0.00271
Mo4 0.00501 0.00418 0.00502
Mo5 0.00024 0.03936 -0.02512
Mo6 0.00077 -0.01105 -0.00732
Mo7 0.00114 -0.04199 0.01600
Sn1 0.00459 0.00007 0.01268
Sn2 0.00417 0.00535 0.00262

Mo1 moved by 0.00264 -0.01477 -0.00001
O1 0.00088 0.00522 -0.00335
O2 -0.01086 -0.00830 -0.00677
O3 0.00193 -0.00705 0.00169
O4 0.00286 -0.00592 -0.00135
O5 0.00383 0.01429 0.00139
O6 0.00330 0.02811 0.00272
O7 0.00202 -0.00150 -0.00408
O8 -0.01458 0.07615 -0.00710
O9 0.00179 0.00183 -0.00381
O10 0.00193 0.00110 0.00230
O11 -0.00142 -0.04785 -0.00259
O12 -0.00951 -0.19726 0.17656
O13 0.00185 0.00090 0.00157
O14 -0.00030 -0.00262 0.00061
O15 0.00049 0.00682 -0.00047
O16 -0.00156 0.01561 -0.00233
O17 0.10207 -0.44864 -0.19450
O18 0.00196 -0.00264 0.00232
O19 0.01693 -0.02438 0.00701
O20 0.00157 -0.00231 -0.00281
O21 0.00051 -0.00039 -0.00320
O22 0.00076 -0.00241 0.00137
O23 0.00237 -0.00911 0.00432
O24 -0.00043 0.00357 -0.00233
O25 -0.01147 0.01962 -0.00269
O26 0.00331 0.00337 -0.00504
O27 0.02786 -0.05283 -0.03076
O28 -0.00709 -0.00584 -0.00123
Sr1 0.00037 -0.00796 0.01127
Sr2 0.00283 0.01769 -0.00923
Sr3 0.00275 -0.00235 0.00459
Mo1 -0.11895 0.81077 0.01680
Mo2 0.01639 -0.19611 0.03418
Mo3 -0.00127 -0.00346 0.00638
Mo4 -0.00979 0.00392 -0.00073
Mo5 -0.00315 -0.03595 0.01947
Mo6 0.00160 0.02363 0.00569
Mo7 0.00137 0.04227 -0.00958
Sn1 -0.00629 0.00119 -0.00985
Sn2 -0.00684 -0.01116 0.00357

Mo1 moved by -0.00002 -0.00522 0.01406
O1 0.00476 0.01114 -0.00869
O2 0.00868 0.00202 0.01263
O3 -0.00332 0.00456 0.00750
O4 0.00432 -0.00569 -0.00368
O5 0.00146 0.01562 0.01577
O6 0.00429 0.01155 0.01633
O7 0.00905 0.00646 -0.02125
O8 -0.00551 -0.01903 0.03407
O9 0.00302 0.00335 -0.01179
O10 -0.00272 -0.00460 -0.01660
O11 0.05226 0.00018 0.07353
O12 -0.04055 -0.21452 0.32903
O13 -0.00064 -0.00806 0.00538
O14 -0.00819 0.00777 -0.00355
O15 0.00108 0.01298 -0.00378
O16 -0.00451 0.01472 0.02095
O17 -0.00769 0.00199 0.06621
O18 -0.01133 -0.00804 -0.00752
O19 -0.03928 -0.00978 0.03185
O20 0.01291 0.00125 0.01515
O21 0.00306 0.00052 -0.00549
O22 0.00012 -0.00767 0.01422
O23 0.01101 -0.02759 0.00451
O24 -0.00492 0.00656 -0.01939
O25 -0.00541 0.00371 0.00916
O26 0.00221 0.00164 -0.00502
O27 -0.05592 -0.07800 0.12549
O28 -0.01563 -0.01572 -0.01366
Sr1 0.00417 -0.02214 0.02603
Sr2 -0.01971 0.01938 0.04434
Sr3 0.00265 -0.00641 0.01401
Mo1 0.08918 0.28535 -0.76197
Mo2 0.00540 -0.01877 -0.05192
Mo3 -0.00074 -0.00836 0.00054
Mo4 0.00363 0.01408 0.02086
Mo5 -0.00143 -0.07956 0.03577
Mo6 0.03857 -0.00781 -0.05914
Mo7 -0.05582 0.11053 0.05903
Sn1 0.02813 0.01389 0.02733
Sn2 -0.00662 -0.00748 -0.01626

Mo1 moved by 0.00002 0.00522 -0.01406
O1 -0.00884 -0.00980 0.00994
O2 -0.00865 -0.00390 -0.01380
O3 0.00511 -0.00792 -0.00635
O4 -0.00154 -0.00132 0.00108
O5 0.00085 -0.01392 -0.01286
O6 -0.00633 -0.01134 -0.02124
O7 -0.00458 -0.00315 0.01692
O8 0.00625 0.01901 -0.03524
O9 0.00025 -0.00031 0.00513
O10 0.00475 0.00551 0.01979
O11 -0.05282 -0.00117 -0.07657
O12 0.04591 0.23330 -0.35574
O13 0.00247 0.00727 -0.00656
O14 0.00974 -0.01161 0.00315
O15 0.00030 -0.01686 0.00497
O16 0.00900 -0.01602 -0.02087
O17 0.00688 0.00697 -0.06509
O18 0.00693 0.00571 0.00618
O19 0.03844 0.00922 -0.03487
O20 -0.01911 -0.00053 -0.02020
O21 -0.00449 -0.00232 0.00024
O22 0.00005 -0.00014 -0.01055
O23 -0.01176 0.02574 -0.00435
O24 0.00607 -0.00528 0.02657
O25 0.00905 -0.00461 -0.00937
O26 0.00011 0.00026 -0.00477
O27 0.04816 0.07591 -0.11527
O28 0.01560 0.01442 0.01156
Sr1 -0.00335 0.02105 -0.02780
Sr2 0.02143 -0.01950 -0.04138
Sr3 -0.00209 0.00539 -0.01077
Mo1 -0.08814 -0.30405 0.78103
Mo2 -0.00978 0.01335 0.05245
Mo3 -0.00108 0.01122 0.00826
Mo4 -0.00841 -0.00618 -0.01646
Mo5 -0.00154 0.08347 -0.04072
Mo6 -0.03689 0.02062 0.05727
Mo7 0.05758 -0.10804 -0.05210
Sn1 -0.02960 -0.01213 -0.02402
Sn2 0.00410 0.00168 0.02243

Mo2 moved by 0.01500 0.00000 0.00000
O1 0.00019 -0.00024 0.00808
O2 -0.00497 -0.00843 -0.00455
O3 -0.01524 -0.02249 -0.00135
O4 -0.00069 -0.00293 -0.00216
O5 0.01635 0.01297 0.03136
O6 0.14201 0.09260 0.12758
O7 0.00249 0.00048 -0.00157
O8 0.04244 0.00150 0.00886
O9 -0.00312 0.00075 -0.00855
O10 -0.00104 -0.00083 -0.00253
O11 -0.00192 0.00082 0.00025
O12 0.00782 0.00438 -0.00192
O13 -0.01866 0.00206 -0.00191
O14 -0.00143 -0.00709 -0.00158
O15 0.00612 -0.00533 0.00853
O16 0.05215 -0.00059 -0.03013
O17 0.01824 0.01400 0.00483
O18 -0.00125 -0.00017 -0.00108
O19 -0.00148 0.00133 -0.00063
O20 -0.00410 -0.00174 -0.00067
O21 -0.00823 -0.00089 -0.00514
O22 -0.02507 -0.00781 0.00729
O23 0.00521 -0.00762 0.00414
O24 0.01652 0.00709 0.00508
O25 0.27008 -0.07043 -0.07873
O26 -0.01329 0.00303 -0.01534
O27 0.00586 0.00314 -0.00337
O28 0.00539 0.00008 -0.00018
Sr1 -0.01526 -0.00654 -0.01510
Sr2 -0.00054 -0.00008 0.00308
Sr3 0.00772 0.00565 0.01300
Mo1 -0.01556 -0.01896 0.00109
Mo2 -0.60782 -0.03702 -0.05672
Mo3 0.04068 0.01525 0.02631
Mo4 0.00165 0.00082 0.00952
Mo5 -0.07729 -0.01764 -0.06406
Mo6 0.01305 0.02827 -0.00423
Mo7 -0.00906 0.00760 0.00161
Sn1 0.00438 0.00082 0.00429
Sn2 0.16767 0.01418 0.03660

Mo2 moved by -0.01500 0.00000 0.00000
O1 -0.00406 0.00148 -0.00683
O2 0.00516 0.00639 0.00358
O3 0.01709 0.01933 0.00260
O4 0.00348 -0.00413 -0.00045
O5 -0.00872 -0.01153 -0.03004
O6 -0.14545 -0.08774 -0.12657
O7 0.00199 0.00293 -0.00297
O8 -0.04296 0.00192 -0.00990
O9 0.00656 0.00228 0.00183
O10 0.00307 0.00176 0.00563
O11 0.00020 -0.00266 -0.00288
O12 -0.00762 -0.00829 0.00754
O13 0.02051 -0.00287 0.00052
O14 0.00320 0.00330 0.00119
O15 -0.00455 0.00163 -0.00733
O16 -0.04924 -0.00006 0.03038
O17 -0.01877 -0.00898 -0.00377
O18 -0.00331 -0.00227 -0.00027
O19 -0.00129 -0.00210 -0.00219
O20 -0.00229 0.00243 -0.00444
O21 0.00657 -0.00095 -0.00029
O22 0.02506 -0.00021 -0.00368
O23 -0.00597 0.00567 -0.00403
O24 -0.01512 -0.00568 0.00198
O25 -0.29424 0.07850 0.08782
O26 0.01562 -0.00117 0.00572
O27 -0.00447 -0.00240 -0.00163
O28 -0.00555 -0.00144 -0.00196
Sr1 0.01629 0.00588 0.01326
Sr2 0.00187 0.00030 0.00040
Sr3 -0.00693 -0.00660 -0.00967
Mo1 0.01467 0.02442 0.00104
Mo2 0.63086 0.01482 0.04342
Mo3 -0.04272 -0.01216 -0.01672
Mo4 -0.00631 0.00725 -0.00524
Mo5 0.07239 0.02092 0.05901
Mo6 -0.01018 -0.01576 0.00197
Mo7 0.01137 -0.00485 0.00447
Sn1 -0.00592 0.00056 -0.00081
Sn2 -0.17027 -0.01990 -0.03072

Mo2 moved by -0.00264 0.01477 0.00001
O1 0.00365 -0.00442 0.00011
O2 -0.00420 -0.00306 -0.00155
O3 0.00051 0.00303 0.00465
O4 0.00153 -0.00453 -0.00189
O5 0.01198 0.02359 0.00455
O6 0.06437 0.10080 0.10236
O7 -0.00309 -0.01189 0.00548
O8 -0.00951 0.27566 -0.09688
O9 -0.00071 0.00241 -0.01189
O10 0.00125 0.00112 0.00253
O11 -0.00612 -0.01449 -0.00828
O12 0.00158 -0.02305 0.01508
O13 0.00233 0.00851 -0.00221
O14 -0.00066 -0.01045 -0.00385
O15 0.00176 0.00330 -0.00156
O16 0.01353 0.02852 0.01744
O17 0.01127 -0.08135 -0.02377
O18 -0.00223 -0.00074 0.00094
O19 -0.00357 -0.01212 -0.00331
O20 -0.01599 -0.00434 -0.00255
O21 -0.00729 -0.00180 -0.00756
O22 0.00125 -0.00919 0.00281
O23 -0.00462 0.00715 0.00664
O24 -0.00059 -0.00585 -0.00253
O25 -0.10995 0.06532 0.04468
O26 0.00568 0.00157 0.00209
O27 0.01081 -0.02313 -0.01248
O28 0.00895 -0.00493 0.00723
Sr1 -0.00722 0.00605 0.02526
Sr2 0.00283 0.00038 -0.00269
Sr3 0.00531 0.00242 0.00591
Mo1 -0.03874 0.19335 0.05354
Mo2 0.08239 -0.59102 -0.09060
Mo3 0.02822 0.00572 0.02559
Mo4 -0.00360 0.00362 -0.00179
Mo5 -0.01825 0.01217 0.02253
Mo6 0.01706 0.02607 0.00211
Mo7 0.02207 0.05351 -0.05934
Sn1 -0.00682 0.00328 0.00305
Sn2 -0.05515 -0.02119 -0.01984

Mo2 moved by 0.00264 -0.01477 -0.00001
O1 -0.00768 0.00568 0.00118
O2 0.00428 0.00106 0.00055
O3 0.00129 -0.00701 -0.00336
O4 0.00126 -0.00252 -0.00070
O5 -0.00949 -0.02215 -0.00133
O6 -0.06457 -0.10182 -0.10433
O7 0.00756 0.01523 -0.01000
O8 0.00972 -0.30437 0.10929
O9 0.00412 0.00066 0.00540
O10 0.00079 -0.00022 0.00061
O11 0.00394 0.01250 0.00545
O12 -0.00160 0.01915 -0.00918
O13 -0.00054 -0.00958 0.00114
O14 0.00212 0.00676 0.00332
O15 -0.00034 -0.00709 0.00267
O16 -0.00914 -0.03020 -0.01623
O17 -0.01155 0.08784 0.02361
O18 -0.00216 -0.00168 -0.00226
O19 0.00129 0.01135 0.00043
O20 0.00976 0.00506 -0.00257
O21 0.00588 -0.00001 0.00226
O22 -0.00113 0.00153 0.00084
O23 0.00403 -0.00932 -0.00658
O24 0.00186 0.00724 0.00961
O25 0.10996 -0.06726 -0.04327
O26 -0.00336 0.00043 -0.01196
O27 -0.00929 0.02389 0.00725
O28 -0.00912 0.00354 -0.00944
Sr1 0.00806 -0.00697 -0.02715
Sr2 -0.00135 -0.00013 0.00594
Sr3 -0.00461 -0.00344 -0.00258
Mo1 0.03781 -0.18660 -0.05072
Mo2 -0.08422 0.61643 0.07116
Mo3 -0.03033 -0.00338 -0.01659
Mo4 -0.00123 0.00429 0.00620
Mo5 0.01449 -0.00833 -0.02713
Mo6 -0.01449 -0.01338 -0.00443
Mo7 -0.02012 -0.05091 0.06638
Sn1 0.00545 -0.00150 0.00054
Sn2 0.05266 0.01524 0.02603

Mo2 moved by -0.00002 -0.00522 0.01406
O1 0.01857 -0.01394 0.00307
O2 0.00643 0.00304 0.00709
O3 0.00548 -0.00986 0.01086
O4 0.00158 -0.00482 -0.00197
O5 -0.00185 -0.00031 0.05443
O6 0.06467 0.06307 0.14390
O7 0.00893 0.01649 -0.02088
O8 0.00565 -0.19691 0.12308
O9 -0.00054 0.00217 -0.01547
O10 -0.00087 -0.00262 -0.01376
O11 0.00710 0.00730 0.01278
O12 -0.00090 -0.01352 0.02198
O13 -0.00578 0.00390 0.00423
O14 -0.00210 -0.01107 -0.00557
O15 0.01077 0.00732 -0.01004
O16 0.04797 0.00914 0.18179
O17 -0.00554 0.05428 0.03719
O18 -0.00566 0.00029 -0.00405
O19 0.00059 0.00472 0.00489
O20 0.00612 0.00577 0.00393
O21 -0.01200 -0.00136 -0.01198
O22 -0.00653 -0.00965 0.01374
O23 0.00121 0.01316 -0.00873
O24 -0.00192 -0.01167 -0.01874
O25 -0.02596 0.00245 0.04695
O26 0.00059 0.00851 -0.00421
O27 -0.00957 0.00817 0.01832
O28 -0.00735 0.00402 -0.00916
Sr1 -0.01181 0.01633 0.03053
Sr2 -0.00155 -0.00388 0.01042
Sr3 0.01475 0.01070 0.02423
Mo1 0.02583 -0.09285 -0.08032
Mo2 -0.04189 0.13437 -0.65760
Mo3 0.05069 0.01308 0.03590
Mo4 -0.00055 -0.00171 0.01631
Mo5 -0.09690 0.04892 0.05043
Mo6 -0.01189 0.01022 -0.02401
Mo7 -0.01171 -0.06190 0.05597
Sn1 0.00723 -0.00180 0.00761
Sn2 -0.02126 -0.00956 -0.03314

Mo2 moved by 0.00002 0.00522 -0.01406
O1 -0.02276 0.01545 -0.00185
O2 -0.00632 -0.00507 -0.00821
O3 -0.00381 0.00617 -0.00974
O4 0.00123 -0.00222 -0.00064
O5 0.00365 0.00171 -0.05167
O6 -0.06098 -0.05699 -0.14210
O7 -0.00439 -0.01300 0.01638
O8 -0.00453 0.18167 -0.12050
O9 0.00382 0.00078 0.00909
O10 0.00294 0.00355 0.01702
O11 -0.00906 -0.00920 -0.01548
O12 0.00091 0.00996 -0.01658
O13 0.00759 -0.00502 -0.00537
O14 0.00369 0.00753 0.00523
O15 -0.00947 -0.01103 0.01123
O16 -0.04634 -0.01491 -0.19731
O17 0.00523 -0.04874 -0.03751
O18 0.00133 -0.00277 0.00271
O19 -0.00314 -0.00550 -0.00782
O20 -0.01227 -0.00498 -0.00893
O21 0.01090 -0.00042 0.00690
O22 0.00671 0.00198 -0.01018
O23 -0.00181 -0.01489 0.00872
O24 0.00312 0.01324 0.02597
O25 0.03079 -0.00361 -0.04798
O26 0.00172 -0.00666 -0.00572
O27 0.01097 -0.00723 -0.02327
O28 0.00698 -0.00537 0.00703
Sr1 0.01270 -0.01696 -0.03265
Sr2 0.00300 0.00422 -0.00703
Sr3 -0.01442 -0.01206 -0.02127
Mo1 -0.02682 0.09893 0.08324
Mo2 0.03255 -0.12470 0.66590
Mo3 -0.05359 -0.01035 -0.02758
Mo4 -0.00437 0.00979 -0.01195
Mo5 0.09470 -0.04660 -0.05601
Mo6 0.01461 0.00225 0.02177
Mo7 0.01390 0.06378 -0.04941
Sn1 -0.00863 0.00339 -0.00433
Sn2 0.01968 0.00390 0.03990

Mo3 moved by 0.01500 0.00000 0.00000
O1 0.00154 0.00196 0.00408
O2 0.00514 -0.00497 0.00796
O3 0.00233 -0.01035 0.00120
O4 0.00559 0.00514 -0.00489
O5 0.01640 0.00265 0.00472
O6 -0.02761 -0.02848 -0.06166
O7 -0.00629 -0.01309 0.00461
O8 -0.00184 -0.01752 0.00397
O9 0.19980 0.12915 -0.15400
O10 0.00649 0.01040 0.00776
O11 0.00356 0.00525 -0.00707
O12 -0.00035 -0.00303 0.00331
O13 0.02699 0.01961 0.00050
O14 0.10718 -0.09708 -0.02241
O15 0.00222 -0.00327 0.00168
O16 0.00420 -0.00537 -0.02347
O17 -0.00288 0.00986 -0.00143
O18 -0.00721 -0.00202 -0.00187
O19 -0.01048 -0.00350 0.00057
O20 0.00241 0.00075 -0.00819
O21 0.37438 0.03678 0.22013
O22 0.02071 -0.01424 0.02596
O23 -0.00940 -0.00160 0.00097
O24 -0.00711 -0.00117 0.00136
O25 -0.03518 0.00505 0.00585
O26 0.00031 0.00033 -0.00143
O27 -0.00768 -0.00112 0.00172
O28 -0.01103 0.00039 -0.00391
Sr1 0.08376 -0.00265 -0.00934
Sr2 0.00320 0.00565 -0.01744
Sr3 0.00315 0.01073 0.02567
Mo1 0.00674 0.00406 0.00170
Mo2 0.03918 0.03332 0.06928
Mo3 -0.79869 -0.04561 -0.03465
Mo4 -0.00063 -0.00342 0.00311
Mo5 -0.00745 0.00354 -0.00577
Mo6 -0.00176 0.04203 -0.01086
Mo7 0.02602 0.01772 -0.00998
Sn1 -0.01525 -0.06339 0.02076
Sn2 0.00956 -0.02247 -0.03850

Mo3 moved by -0.01500 0.00000 0.00000
O1 -0.00578 -0.00050 -0.00281
O2 -0.00497 0.00297 -0.00903
O3 -0.00071 0.00709 0.00005
O4 -0.00280 -0.01207 0.00222
O5 -0.01424 -0.00077 -0.00174
O6 0.02507 0.02899 0.05660
O7 0.01077 0.01639 -0.00914
O8 0.00212 0.01927 -0.00482
O9 -0.20178 -0.13374 0.15812
O10 -0.00434 -0.00933 -0.00433
O11 -0.00571 -0.00717 0.00428
O12 0.00035 -0.00076 0.00231
O13 -0.02471 -0.02080 -0.00144
O14 -0.10717 0.09920 0.02371
O15 -0.00085 -0.00074 -0.00047
O16 0.00022 0.00439 0.02375
O17 0.00256 -0.00360 0.00231
O18 0.00283 -0.00040 0.00048
O19 0.00809 0.00288 -0.00346
O20 -0.00828 0.00001 0.00311
O21 -0.35132 -0.03522 -0.20593
O22 -0.01948 0.00714 -0.02294
O23 0.00877 -0.00023 -0.00080
O24 0.00828 0.00260 0.00570
O25 0.03929 -0.00587 -0.00609
O26 0.00204 0.00148 -0.00831
O27 0.00908 0.00189 -0.00653
O28 0.01050 -0.00165 0.00174
Sr1 -0.08344 0.00201 0.00744
Sr2 -0.00178 -0.00546 0.02109
Sr3 -0.00266 -0.01176 -0.02222
Mo1 -0.00731 0.00049 -0.00001
Mo2 -0.04421 -0.04105 -0.06967
Mo3 0.77903 0.04689 0.01207
Mo4 -0.00416 0.01134 0.00128
Mo5 0.00452 -0.00008 0.00091
Mo6 0.00453 -0.02999 0.00871
Mo7 -0.02404 -0.01544 0.01654
Sn1 0.01408 0.06478 -0.01724
Sn2 -0.01238 0.01682 0.04456

Mo3 moved by -0.00264 0.01477 0.00001
O1 -0.00001 0.00231 -0.00142
O2 0.00127 -0.00431 0.00435
O3 0.00695 -0.02151 -0.00251
O4 0.00586 -0.00814 0.00155
O5 -0.00243 0.00360 -0.00639
O6 0.00084 0.02275 0.00365
O7 0.00022 -0.00016 -0.00027
O8 -0.00119 -0.00423 -0.00024
O9 0.08954 0.12877 -0.11238
O10 -0.00188 -0.01704 -0.00523
O11 0.00823 -0.01553 0.01251
O12 0.00059 -0.00421 0.00789
O13 0.00574 0.00172 -0.01767
O14 -0.13597 0.28196 0.05008
O15 0.00156 -0.00451 -0.00064
O16 0.00007 -0.00113 0.00001
O17 -0.00083 0.00575 0.00120
O18 -0.00509 -0.00225 0.00013
O19 -0.00233 -0.00374 0.00106
O20 -0.01278 -0.01980 0.00584
O21 -0.03218 0.04626 -0.02025
O22 -0.01516 0.02261 0.02292
O23 0.00393 -0.00966 -0.00099
O24 0.00097 0.00232 0.00282
O25 0.00701 0.00408 -0.00478
O26 0.00016 0.00111 -0.00036
O27 0.00494 -0.00438 -0.00459
O28 -0.00226 -0.01970 -0.00093
Sr1 -0.01409 -0.02163 0.00448
Sr2 0.00547 0.00336 -0.01686
Sr3 0.00349 -0.00328 0.00392
Mo1 -0.00917 0.00563 -0.00823
Mo2 0.00406 -0.00298 0.00305
Mo3 0.10328 -0.57811 0.05653
Mo4 -0.00322 0.01298 -0.00036
Mo5 -0.00434 0.00653 0.00484
Mo6 0.00419 0.04131 -0.02346
Mo7 0.00813 0.02251 0.00805
Sn1 -0.00699 0.17031 -0.02640
Sn2 -0.01659 -0.03956 0.05908

Mo3 moved by 0.00264 -0.01477 -0.00001
O1 -0.00418 -0.00084 0.00273
O2 -0.00100 0.00240 -0.00534
O3 -0.00532 0.01804 0.00387
O4 -0.00303 0.00097 -0.00414
O5 0.00483 -0.00178 0.00943
O6 -0.00226 -0.02212 -0.00812
O7 0.00445 0.00397 -0.00443
O8 0.00145 0.00572 -0.00061
O9 -0.09028 -0.12345 0.10876
O10 0.00379 0.01783 0.00806
O11 -0.01004 0.01369 -0.01502
O12 -0.00057 0.00037 -0.00225
O13 -0.00245 -0.00685 0.01484
O14 0.12165 -0.25969 -0.04400
O15 -0.00015 0.00064 0.00180
O16 0.00440 0.00011 0.00025
O17 0.00045 0.00070 -0.00039
O18 0.00055 -0.00022 -0.00148
O19 -0.00022 0.00304 -0.00389
O20 0.00651 0.02043 -0.01058
O21 0.02772 -0.04684 0.01385
O22 0.01482 -0.02975 -0.01844
O23 -0.00460 0.00745 0.00108
O24 0.00034 -0.00067 0.00458
O25 -0.00332 -0.00490 0.00449
O26 0.00216 0.00080 -0.00940
O27 -0.00350 0.00532 -0.00041
O28 0.00235 0.01839 -0.00123
Sr1 0.01472 0.02072 -0.00640
Sr2 -0.00412 -0.00297 0.02026
Sr3 -0.00289 0.00210 -0.00090
Mo1 0.00834 -0.00122 0.00988
Mo2 -0.00826 -0.00382 -0.00231
Mo3 -0.08389 0.55441 -0.05489
Mo4 -0.00143 -0.00478 0.00501
Mo5 0.00110 -0.00333 -0.00990
Mo6 -0.00155 -0.02908 0.02077
Mo7 -0.00627 -0.02033 -0.00126
Sn1 0.00547 -0.16868 0.02975
Sn2 0.01428 0.03419 -0.05402

Mo3 moved by -0.00002 -0.00522 0.01406
O1 0.00626 -0.00668 -0.00853
O2 -0.00420 0.00451 -0.01553
O3 -0.00419 0.01753 0.00013
O4 -0.00700 0.00814 -0.01004
O5 -0.00386 -0.00861 -0.01480
O6 -0.01241 -0.01439 0.00897
O7 -0.00010 -0.00510 0.00205
O8 -0.00093 -0.00772 0.00529
O9 -0.18488 -0.18194 0.25060
O10 0.00071 0.00479 0.00454
O11 -0.00832 0.00393 0.00008
O12 0.00274 -0.00079 -0.00512
O13 -0.01439 0.01264 0.06095
O14 0.02455 -0.07948 0.03690
O15 0.00061 0.00173 -0.00290
O16 0.00209 -0.00487 -0.02166
O17 -0.00086 0.00626 -0.00169
O18 0.00088 0.00037 -0.00335
O19 0.00877 0.00514 -0.00808
O20 0.00348 0.01169 0.00939
O21 0.18570 0.00037 0.17503
O22 -0.00062 -0.01031 0.03560
O23 0.00021 0.00879 0.00619
O24 -0.00307 -0.00820 -0.00760
O25 0.01035 -0.00516 0.00051
O26 0.00500 0.00881 -0.02798
O27 -0.00215 0.00371 0.01162
O28 0.00381 0.00767 0.00605
Sr1 -0.00107 0.01222 -0.02377
Sr2 -0.00688 -0.00938 0.03990
Sr3 0.00794 0.00943 0.02743
Mo1 0.00186 -0.00089 -0.00040
Mo2 0.01304 0.01754 0.03542
Mo3 -0.00236 0.26039 -0.63582
Mo4 0.00314 -0.01574 0.02339
Mo5 -0.00840 0.01366 0.02624
Mo6 -0.00119 -0.06646 0.02533
Mo7 -0.00813 -0.01006 -0.02211
Sn1 0.01233 -0.03459 -0.01883
Sn2 -0.01847 0.05106 0.03660

Mo3 moved by 0.00002 0.00522 -0.01406
O1 -0.01030 0.00801 0.00973
O2 0.00439 -0.00673 0.01464
O3 0.00591 -0.02121 0.00109
O4 0.00969 -0.01516 0.00745
O5 0.00632 0.01064 0.01791
O6 0.01065 0.01465 -0.01394
O7 0.00463 0.00864 -0.00660
O8 0.00121 0.00940 -0.00623
O9 0.17062 0.17144 -0.24201
O10 0.00138 -0.00372 -0.00120
O11 0.00642 -0.00585 -0.00286
O12 -0.00273 -0.00300 0.01072
O13 0.01610 -0.01353 -0.06142
O14 -0.02320 0.07364 -0.03595
O15 0.00079 -0.00569 0.00414
O16 0.00242 0.00384 0.02193
O17 0.00052 0.00007 0.00250
O18 -0.00543 -0.00283 0.00203
O19 -0.01133 -0.00588 0.00523
O20 -0.00958 -0.01110 -0.01479
O21 -0.17850 -0.00049 -0.17705
O22 0.00324 0.00466 -0.03785
O23 -0.00083 -0.01097 -0.00608
O24 0.00442 0.00982 0.01501
O25 -0.00676 0.00447 -0.00085
O26 -0.00272 -0.00703 0.01849
O27 0.00360 -0.00283 -0.01686
O28 -0.00413 -0.00896 -0.00828
Sr1 0.00195 -0.01295 0.02179
Sr2 0.00813 0.00957 -0.03649
Sr3 -0.00724 -0.01049 -0.02431
Mo1 -0.00255 0.00540 0.00239
Mo2 -0.01765 -0.02481 -0.03500
Mo3 0.00641 -0.24480 0.63116
Mo4 -0.00777 0.02374 -0.01921
Mo5 0.00506 -0.01034 -0.03143
Mo6 0.00404 0.08037 -0.02789
Mo7 0.01017 0.01239 0.02900
Sn1 -0.01381 0.03589 0.02242
Sn2 0.01647 -0.05827 -0.03135

Mo4 moved by 0.01500 0.00000 0.00000
O1 -0.00396 -0.00047 0.00140
O2 0.00410 0.00819 0.01181
O3 0.00035 -0.00034 0.00210
O4 0.18269 -0.20973 0.00144
O5 0.00065 0.00088 0.00404
O6 -0.00355 -0.00031 -0.00422
O7 0.00258 0.00470 0.00875
O8 -0.00021 -0.00151 0.00114
O9 -0.00254 0.00199 -0.00405
O10 0.06718 0.03923 0.08237
O11 -0.00655 -0.00191 -0.00333
O12 -0.00314 -0.00625 0.00171
O13 0.00053 0.00040 -0.00334
O14 -0.00027 -0.00419 -0.00249
O15 -0.02406 -0.03019 0.00759
O16 -0.00342 0.00354 -0.00008
O17 -0.00200 -0.00090 -0.00632
O18 0.61491 0.14279 -0.03966
O19 0.01344 -0.00554 -0.00941
O20 0.00253 0.00027 -0.00324
O21 0.00045 0.00065 -0.00603
O22 0.00106 -0.00398 0.00054
O23 -0.00085 0.00658 0.01005
O24 -0.00744 -0.01344 -0.00429
O25 0.00411 -0.00002 0.00075
O26 0.05271 0.02831 -0.04038
O27 0.00046 0.00208 -0.00046
O28 -0.01275 -0.00145 -0.00323
Sr1 0.00218 0.00475 -0.00492
Sr2 0.06789 0.00544 0.00275
Sr3 -0.01233 -0.02414 0.00053
Mo1 0.00283 0.01037 0.01049
Mo2 0.00179 -0.00385 0.00251
Mo3 0.00094 0.00094 0.00995
Mo4 -0.96403 0.01945 -0.01823
Mo5 0.01988 0.03347 -0.01060
Mo6 -0.01558 0.00018 -0.01341
Mo7 0.00919 -0.00664 -0.01343
Sn1 0.01301 0.00491 0.02761
Sn2 -0.00276 -0.00423 0.00359

Mo4 moved by -0.01500 0.00000 0.00000
O1 -0.00056 0.00188 -0.00011
O2 -0.00400 -0.01047 -0.01348
O3 0.00129 -0.00346 -0.00071
O4 -0.18103 0.21330 -0.00416
O5 0.00152 0.00088 -0.00132
O6 0.00142 0.00037 -0.00103
O7 0.00195 -0.00113 -0.01296
O8 0.00047 0.00297 -0.00199
O9 0.00568 0.00091 -0.00242
O10 -0.06436 -0.03889 -0.08179
O11 0.00450 0.00002 0.00060
O12 0.00320 0.00244 0.00369
O13 0.00125 -0.00119 0.00203
O14 0.00182 0.00022 0.00201
O15 0.02591 0.02740 -0.00673
O16 0.00798 -0.00456 -0.00012
O17 0.00160 0.00727 0.00690
O18 -0.57243 -0.13102 0.03485
O19 -0.01591 0.00488 0.00663
O20 -0.00857 0.00041 -0.00204
O21 -0.00195 -0.00242 0.00071
O22 -0.00101 -0.00373 0.00323
O23 0.00020 -0.00861 -0.00965
O24 0.00877 0.01494 0.01156
O25 0.00006 -0.00086 -0.00098
O26 -0.04928 -0.02655 0.03137
O27 0.00098 -0.00116 -0.00452
O28 0.01221 0.00008 0.00105
Sr1 -0.00132 -0.00554 0.00270
Sr2 -0.06634 -0.00477 0.00085
Sr3 0.01266 0.02320 0.00281
Mo1 -0.00350 -0.00579 -0.00836
Mo2 -0.00618 -0.00287 -0.00121
Mo3 -0.00259 0.00213 -0.00126
Mo4 0.91008 -0.03676 0.02835
Mo5 -0.02283 -0.03089 0.00630
Mo6 0.01866 0.01260 0.01130
Mo7 -0.00709 0.00899 0.01972
Sn1 -0.01384 -0.00310 -0.02355
Sn2 0.00059 -0.00111 0.00174

Mo4 moved by -0.00264 0.01477 0.00001
O1 0.00065 -0.01180 -0.00130
O2 -0.00490 -0.00365 -0.02048
O3 0.00392 -0.01958 0.00197
O4 -0.24256 0.48861 0.00014
O5 -0.00893 -0.00342 0.00320
O6 0.00183 0.00271 0.00228
O7 0.00739 0.00319 -0.01047
O8 0.00003 -0.00350 -0.00015
O9 0.00133 -0.00292 0.00543
O10 0.02465 0.11194 0.11643
O11 -0.00012 -0.00278 -0.00452
O12 -0.00022 -0.00390 -0.00062
O13 0.00021 0.00428 -0.00193
O14 0.00370 -0.01082 -0.00160
O15 -0.00709 -0.00112 0.00189
O16 0.00489 -0.00380 0.00070
O17 -0.00028 0.00616 -0.00111
O18 0.03273 0.08227 -0.00766
O19 -0.00107 -0.00016 -0.01644
O20 -0.00474 -0.00350 -0.01405
O21 0.00760 -0.00588 0.00915
O22 -0.00411 0.00269 0.00963
O23 -0.00182 0.00512 0.00265
O24 -0.00446 -0.00651 -0.00002
O25 0.00895 -0.00231 0.00434
O26 0.00052 0.15223 -0.13080
O27 0.00161 -0.00096 -0.00728
O28 -0.00595 -0.00123 -0.00346
Sr1 0.00268 0.00188 -0.00546
Sr2 -0.02883 -0.00117 0.00398
Sr3 -0.00729 0.07344 0.00572
Mo1 0.00432 0.00181 0.01027
Mo2 -0.00595 -0.00419 -0.00613
Mo3 -0.00865 0.00918 -0.01468
Mo4 0.20459 -0.91883 0.03481
Mo5 0.00715 0.02152 0.00495
Mo6 0.00264 0.02018 0.02923
Mo7 0.00074 -0.00356 0.01293
Sn1 0.00736 0.00853 0.02987
Sn2 0.00753 0.01986 -0.04139

Mo4 moved by 0.00264 -0.01477 -0.00001
O1 -0.00431 0.01306 0.00243
O2 0.00520 0.00157 0.01895
O3 -0.00222 0.01603 -0.00080
O4 0.22317 -0.45983 -0.00227
O5 0.01111 0.00519 -0.00037
O6 -0.00391 -0.00265 -0.00746
O7 -0.00303 0.00015 0.00616
O8 0.00021 0.00504 -0.00073
O9 0.00204 0.00593 -0.01203
O10 -0.02515 -0.11118 -0.11791
O11 -0.00175 0.00092 0.00186
O12 0.00026 0.00012 0.00620
O13 0.00161 -0.00500 0.00062
O14 -0.00204 0.00677 0.00116
O15 0.00849 -0.00301 -0.00066
O16 -0.00050 0.00265 -0.00081
O17 -0.00008 0.00034 0.00197
O18 -0.03875 -0.08445 0.00681
O19 -0.00152 -0.00049 0.01334
O20 -0.00144 0.00418 0.00882
O21 -0.00884 0.00398 -0.01400
O22 0.00420 -0.01037 -0.00585
O23 0.00124 -0.00740 -0.00262
O24 0.00560 0.00805 0.00726
O25 -0.00506 0.00147 -0.00467
O26 0.00027 -0.15678 0.13174
O27 -0.00021 0.00182 0.00225
O28 0.00541 -0.00016 0.00120
Sr1 -0.00177 -0.00274 0.00333
Sr2 0.02937 0.00116 -0.00048
Sr3 0.00824 -0.07435 -0.00238
Mo1 -0.00491 0.00255 -0.00848
Mo2 0.00177 -0.00256 0.00725
Mo3 0.00650 -0.00620 0.02312
Mo4 -0.18109 0.89743 -0.03755
Mo5 -0.01064 -0.01783 -0.00958
Mo6 0.00009 -0.00755 -0.03104
Mo7 0.00140 0.00633 -0.00627
Sn1 -0.00875 -0.00672 -0.02605
Sn2 -0.01021 -0.02546 0.04753

Mo4 moved by -0.00002 -0.00522 0.01406
O1 0.00270 0.00948 0.00606
O2 0.00018 -0.01006 0.00215
O3 0.00028 0.00791 -0.00565
O4 0.06175 -0.13245 0.04849
O5 0.01479 0.00639 -0.00278
O6 -0.00610 -0.00427 -0.01297
O7 0.00829 -0.00013 -0.00538
O8 0.00057 0.00628 -0.00753
O9 0.00131 0.00574 -0.00695
O10 0.06433 0.08023 0.26273
O11 -0.00298 -0.00341 -0.00931
O12 -0.00098 0.00010 0.00274
O13 0.00142 0.00475 -0.01604
O14 0.00016 -0.01080 -0.00767
O15 0.00459 -0.00502 0.01166
O16 -0.00330 0.00229 -0.00069
O17 -0.00087 -0.00084 -0.00139
O18 -0.09406 -0.05546 0.06381
O19 0.00170 -0.01213 -0.01323
O20 -0.00367 -0.00628 -0.02317
O21 -0.00739 0.00350 -0.00937
O22 0.00684 -0.00145 -0.01783
O23 0.00696 -0.00589 -0.00565
O24 0.00563 0.00750 0.01096
O25 -0.00895 0.00287 -0.00858
O26 -0.01706 -0.21233 0.28384
O27 0.00465 -0.00254 -0.01507
O28 -0.00743 -0.00200 -0.00666
Sr1 -0.00280 -0.00409 0.00490
Sr2 0.00744 -0.00054 -0.00971
Sr3 0.00537 -0.03051 -0.02139
Mo1 0.00739 0.00631 0.01722
Mo2 0.00602 -0.00568 0.01590
Mo3 0.00234 -0.00361 0.03125
Mo4 -0.02747 0.36911 -0.73504
Mo5 -0.01573 -0.01081 -0.01982
Mo6 -0.00711 0.01631 0.02699
Mo7 -0.00742 0.01274 0.02638
Sn1 0.01858 0.01282 0.06679
Sn2 -0.01995 -0.03400 0.08002

Mo4 moved by 0.00002 0.00522 -0.01406
O1 -0.00685 -0.00782 -0.00473
O2 0.00020 0.00782 -0.00316
O3 0.00136 -0.01124 0.00691
O4 -0.06139 0.12742 -0.04906
O5 -0.01229 -0.00447 0.00573
O6 0.00401 0.00431 0.00772
O7 -0.00374 0.00371 0.00060
O8 -0.00035 -0.00471 0.00665
O9 0.00207 -0.00265 0.00008
O10 -0.06749 -0.08893 -0.27289
O11 0.00113 0.00158 0.00670
O12 0.00099 -0.00394 0.00306
O13 0.00046 -0.00561 0.01478
O14 0.00146 0.00683 0.00716
O15 -0.00305 0.00095 -0.01039
O16 0.00768 -0.00328 0.00095
O17 0.00048 0.00727 0.00226
O18 0.08900 0.05131 -0.06324
O19 -0.00420 0.01105 0.01025
O20 -0.00254 0.00703 0.01806
O21 0.00602 -0.00539 0.00411
O22 -0.00662 -0.00631 0.02135
O23 -0.00790 0.00395 0.00589
O24 -0.00431 -0.00586 -0.00373
O25 0.01248 -0.00360 0.00814
O26 0.01752 0.19473 -0.27260
O27 -0.00328 0.00343 0.01012
O28 0.00703 0.00065 0.00441
Sr1 0.00371 0.00332 -0.00691
Sr2 -0.00604 0.00063 0.01315
Sr3 -0.00476 0.02896 0.02449
Mo1 -0.00792 -0.00179 -0.01560
Mo2 -0.01004 -0.00117 -0.01498
Mo3 -0.00450 0.00658 -0.02222
Mo4 0.03332 -0.33065 0.72713
Mo5 0.01244 0.01404 0.01464
Mo6 0.00962 -0.00362 -0.02924
Mo7 0.00972 -0.01066 -0.01953
Sn1 -0.02027 -0.01150 -0.06348
Sn2 0.01688 0.02762 -0.07256

Mo5 moved by 0.01500 0.00000 0.00000
O1 0.38355 -0.16425 -0.07777
O2 -0.00248 -0.00267 -0.00587
O3 -0.00847 0.00417 -0.01011
O4 -0.00463 0.00035 -0.00105
O5 0.04728 -0.00862 -0.03292
O6 0.02244 0.01354 0.01308
O7 -0.00112 0.00596 -0.00812
O8 0.00494 -0.01197 0.00851
O9 0.00450 0.00161 0.00403
O10 0.00191 -0.00080 0.00722
O11 0.00421 -0.00032 -0.00103
O12 0.02412 0.00372 -0.00126
O13 0.00130 -0.00096 -0.00313
O14 0.00173 0.00171 0.00479
O15 0.06105 0.04403 -0.02028
O16 0.05165 0.01119 0.05522
O17 0.00119 0.01081 0.00178
O18 -0.01405 -0.00475 0.00049
O19 -0.01006 -0.00105 -0.00111
O20 -0.00673 -0.00092 -0.00747
O21 -0.00467 -0.00129 -0.00266
O22 0.00043 -0.00336 -0.00209
O23 -0.00200 -0.00292 0.00121
O24 0.15301 0.09541 0.12397
O25 -0.00891 0.00203 0.00832
O26 -0.01055 -0.01160 -0.00435
O27 0.00016 0.00154 -0.00363
O28 0.00801 -0.00052 0.00187
Sr1 0.00083 0.00236 0.01070
Sr2 -0.01857 -0.02039 -0.00253
Sr3 0.08413 0.00902 0.00301
Mo1 -0.00467 0.00309 0.00146
Mo2 -0.07626 -0.03314 -0.11210
Mo3 -0.00696 -0.00241 -0.00417
Mo4 0.01882 0.01696 -0.00827
Mo5 -0.73367 0.03410 0.01894
Mo6 0.01144 0.00033 0.01073
Mo7 0.00289 0.00114 0.00430
Sn1 -0.00612 0.00098 -0.00492
Sn2 0.03036 0.00792 0.03523

Mo5 moved by -0.01500 0.00000 0.00000
O1 -0.35878 0.14815 0.07142
O2 0.00276 0.00081 0.00493
O3 0.01015 -0.00755 0.01125
O4 0.00753 -0.00721 -0.00155
O5 -0.04436 0.01032 0.03575
O6 -0.02475 -0.01350 -0.01832
O7 0.00561 -0.00262 0.00377
O8 -0.00482 0.01347 -0.00949
O9 -0.00110 0.00147 -0.01088
O10 0.00038 0.00177 -0.00403
O11 -0.00611 -0.00150 -0.00162
O12 -0.02383 -0.00673 0.00610
O13 0.00054 0.00009 0.00197
O14 -0.00013 -0.00552 -0.00519
O15 -0.05962 -0.04989 0.02166
O16 -0.05190 -0.01131 -0.05352
O17 -0.00162 -0.00452 -0.00104
O18 0.00941 0.00227 -0.00180
O19 0.00756 0.00036 -0.00178
O20 0.00051 0.00169 0.00245
O21 0.00333 -0.00048 -0.00245
O22 -0.00028 -0.00440 0.00576
O23 0.00135 0.00075 -0.00109
O24 -0.15292 -0.10018 -0.12373
O25 0.01253 -0.00286 -0.00872
O26 0.01275 0.01292 -0.00526
O27 0.00124 -0.00065 -0.00138
O28 -0.00843 -0.00084 -0.00416
Sr1 0.00015 -0.00321 -0.01288
Sr2 0.01996 0.02020 0.00595
Sr3 -0.08435 -0.01041 -0.00004
Mo1 0.00407 0.00123 0.00063
Mo2 0.07341 0.02684 0.11474
Mo3 0.00500 0.00524 0.01303
Mo4 -0.02388 -0.00876 0.01218
Mo5 0.70665 -0.00587 -0.01159
Mo6 -0.00884 0.01198 -0.01300
Mo7 -0.00065 0.00138 0.00234
Sn1 0.00462 0.00064 0.00834
Sn2 -0.03311 -0.01359 -0.02875

Mo5 moved by -0.00264 0.01477 0.00001
O1 -0.22182 0.15968 0.04107
O2 0.00037 -0.00856 -0.00486
O3 0.00226 0.00566 0.00496
O4 0.00285 -0.01874 -0.00252
O5 -0.01110 0.02764 -0.00757
O6 -0.00963 -0.01036 -0.01749
O7 0.00066 0.00980 -0.00387
O8 -0.00131 0.02018 -0.00668
O9 0.00529 -0.00105 -0.00887
O10 -0.00792 -0.00008 0.00654
O11 0.01212 0.00346 0.01012
O12 -0.01657 -0.03348 0.05996
O13 0.00034 0.00026 -0.00692
O14 0.00222 -0.00285 -0.00133
O15 0.04058 0.45370 -0.19653
O16 0.00693 0.02279 -0.03535
O17 0.00537 -0.02477 -0.00866
O18 -0.00433 -0.00918 -0.00075
O19 -0.01092 -0.00124 0.00127
O20 -0.00199 0.00148 -0.00023
O21 -0.00603 -0.00256 -0.00744
O22 0.00040 -0.00994 -0.00325
O23 -0.00098 -0.00076 -0.00096
O24 0.06156 0.13041 0.08640
O25 0.01295 -0.00472 -0.00613
O26 -0.00828 0.00368 -0.00168
O27 -0.01249 0.00673 0.01749
O28 0.00730 0.00173 0.00737
Sr1 0.00074 0.00631 0.01726
Sr2 -0.01623 0.08486 0.01081
Sr3 -0.01182 -0.01345 -0.00390
Mo1 0.01569 0.04208 -0.06898
Mo2 -0.00783 0.00864 0.07279
Mo3 0.00192 0.00740 0.02043
Mo4 0.02553 0.02701 0.00043
Mo5 0.13706 -0.86280 0.04380
Mo6 0.00132 0.01185 -0.00261
Mo7 -0.00525 -0.01535 -0.00145
Sn1 -0.00118 -0.00663 -0.01265
Sn2 0.01227 -0.00879 0.01000

Mo5 moved by 0.00264 -0.01477 -0.00001
O1 0.23114 -0.16111 -0.04328
O2 -0.00033 0.00654 0.00365
O3 -0.00064 -0.00930 -0.00373
O4 -0.00019 0.01177 -0.00008
O5 0.01374 -0.02529 0.01057
O6 0.00759 0.01056 0.01245
O7 0.00388 -0.00626 -0.00064
O8 0.00159 -0.01903 0.00587
O9 -0.00205 0.00401 0.00234
O10 0.00991 0.00102 -0.00335
O11 -0.01418 -0.00532 -0.01293
O12 0.01648 0.02906 -0.05460
O13 0.00150 -0.00121 0.00584
O14 -0.00061 -0.00090 0.00087
O15 -0.03366 -0.42517 0.18062
O16 -0.00307 -0.02294 0.03582
O17 -0.00572 0.03139 0.00934
O18 0.00014 0.00682 -0.00058
O19 0.00850 0.00057 -0.00418
O20 -0.00425 -0.00072 -0.00485
O21 0.00451 0.00073 0.00215
O22 -0.00024 0.00232 0.00696
O23 0.00034 -0.00146 0.00113
O24 -0.06405 -0.13069 -0.08448
O25 -0.00946 0.00397 0.00587
O26 0.01056 -0.00164 -0.00826
O27 0.01396 -0.00581 -0.02269
O28 -0.00747 -0.00311 -0.00940
Sr1 0.00012 -0.00708 -0.01928
Sr2 0.01777 -0.08509 -0.00754
Sr3 0.01271 0.01251 0.00717
Mo1 -0.01644 -0.03841 0.07227
Mo2 0.00380 -0.01562 -0.07250
Mo3 -0.00375 -0.00443 -0.01171
Mo4 -0.03029 -0.01915 0.00403
Mo5 -0.15520 0.83854 -0.02344
Mo6 0.00146 0.00069 0.00050
Mo7 0.00719 0.01792 0.00798
Sn1 -0.00023 0.00828 0.01599
Sn2 -0.01504 0.00309 -0.00388

Mo5 moved by -0.00002 -0.00522 0.01406
O1 -0.00058 -0.02506 0.04463
O2 0.00174 0.00210 0.00748
O3 -0.00520 0.00622 0.00191
O4 0.00543 -0.00253 0.00030
O5 0.01434 0.00029 0.07915
O6 -0.00303 -0.00254 -0.01428
O7 0.00256 0.00886 -0.01624
O8 0.00609 0.00748 -0.01275
O9 0.00774 0.00397 -0.01318
O10 0.00728 0.00357 -0.00440
O11 -0.01156 -0.00228 -0.01283
O12 0.00443 0.01189 -0.00054
O13 0.00156 -0.00063 -0.01350
O14 0.00489 -0.00480 -0.00845
O15 -0.03356 -0.32115 0.19581
O16 -0.04478 0.00005 0.05711
O17 -0.00076 0.01014 0.00370
O18 -0.00746 -0.00232 0.00195
O19 0.00459 0.00183 -0.00150
O20 -0.00546 -0.00185 -0.01062
O21 -0.00635 -0.00179 -0.00883
O22 0.00123 -0.00784 -0.01025
O23 -0.00074 -0.00243 -0.00324
O24 0.05924 0.04108 0.13533
O25 0.01702 -0.00302 -0.00082
O26 0.00228 -0.00959 0.01910
O27 0.01238 -0.00041 -0.02679
O28 -0.00244 -0.00027 -0.01204
Sr1 0.00339 0.00563 0.02687
Sr2 0.00491 -0.02484 -0.01583
Sr3 0.01257 -0.00007 -0.01131
Mo1 -0.01374 -0.03520 0.05617
Mo2 -0.05363 0.00779 0.04023
Mo3 -0.00467 0.00599 0.03072
Mo4 -0.02159 0.00060 -0.01166
Mo5 0.00933 0.32489 -0.56778
Mo6 0.00295 0.00057 0.00028
Mo7 0.00217 0.00039 0.03604
Sn1 -0.00282 -0.00260 0.02795
Sn2 0.03027 0.00791 0.01211

Mo5 moved by 0.00002 0.00522 -0.01406
O1 -0.00567 0.02800 -0.04377
O2 -0.00151 -0.00403 -0.00837
O3 0.00674 -0.00960 -0.00053
O4 -0.00255 -0.00461 -0.00290
O5 -0.01080 0.00331 -0.07154
O6 0.00094 0.00260 0.00899
O7 0.00203 -0.00527 0.01167
O8 -0.00571 -0.00604 0.01179
O9 -0.00429 -0.00090 0.00624
O10 -0.00533 -0.00274 0.00733
O11 0.00956 0.00050 0.01009
O12 -0.00485 -0.01669 0.00698
O13 0.00026 -0.00029 0.01212
O14 -0.00343 0.00116 0.00806
O15 0.03714 0.33968 -0.20030
O16 0.04803 -0.00030 -0.05675
O17 0.00040 -0.00360 -0.00289
O18 0.00295 -0.00018 -0.00328
O19 -0.00704 -0.00249 -0.00135
O20 -0.00076 0.00260 0.00555
O21 0.00471 -0.00005 0.00339
O22 -0.00108 0.00003 0.01380
O23 0.00011 0.00017 0.00333
O24 -0.06224 -0.04355 -0.13207
O25 -0.01315 0.00218 0.00055
O26 0.00002 0.01145 -0.02851
O27 -0.01091 0.00135 0.02162
O28 0.00225 -0.00113 0.00989
Sr1 -0.00260 -0.00652 -0.02860
Sr2 -0.00356 0.02543 0.01920
Sr3 -0.01193 -0.00108 0.01445
Mo1 0.01295 0.03871 -0.05336
Mo2 0.04817 -0.01406 -0.03900
Mo3 0.00285 -0.00320 -0.02147
Mo4 0.01670 0.00753 0.01617
Mo5 -0.00739 -0.34319 0.56569
Mo6 -0.00027 0.01187 -0.00268
Mo7 -0.00027 0.00214 -0.02929
Sn1 0.00148 0.00420 -0.02441
Sn2 -0.03193 -0.01335 -0.00582

Mo6 moved by 0.01500 0.00000 0.00000
O1 -0.00394 0.00427 -0.00041
O2 0.22610 0.14819 0.20276
O3 0.05498 -0.02694 0.01133
O4 0.01633 -0.00402 -0.00723
O5 -0.00333 0.00048 0.00264
O6 -0.00299 -0.00425 -0.00399
O7 -0.00024 0.00210 -0.00513
O8 -0.01102 -0.01434 -0.00012
O9 0.00288 0.00199 -0.00552
O10 0.00155 -0.00147 -0.00523
O11 -0.07719 -0.00656 -0.00903
O12 -0.02022 -0.00229 -0.00101
O13 0.00291 -0.00058 0.00304
O14 0.00463 -0.00116 0.00253
O15 -0.00008 -0.00550 -0.00066
O16 -0.00011 -0.00132 0.00315
O17 -0.01627 -0.00144 -0.00088
O18 -0.00272 0.00029 0.00291
O19 0.36231 -0.07133 -0.16144
O20 0.03213 -0.00561 -0.02523
O21 0.00017 0.00022 -0.00231
O22 0.03224 -0.00005 0.00303
O23 -0.00285 -0.00280 -0.00172
O24 -0.00268 -0.00090 0.00135
O25 0.00344 0.00195 0.00103
O26 0.00774 0.00327 -0.00353
O27 -0.02299 -0.00254 -0.00340
O28 -0.01190 -0.00086 0.00081
Sr1 0.00207 -0.00046 0.00084
Sr2 0.01451 0.00057 0.02132
Sr3 -0.00473 0.00273 -0.00042
Mo1 0.19674 0.03715 0.05410
Mo2 0.00941 0.01485 -0.00697
Mo3 -0.00393 0.00380 0.00246
Mo4 -0.01959 0.00213 -0.00743
Mo5 0.00860 0.00354 -0.00008
Mo6 -0.76956 -0.05309 -0.04858
Mo7 0.02824 0.00783 0.01948
Sn1 -0.02132 -0.00903 -0.03022
Sn2 -0.00928 -0.01883 -0.00223

Mo6 moved by -0.01500 0.00000 0.00000
O1 -0.00031 -0.00288 0.00165
O2 -0.22960 -0.15911 -0.21568
O3 -0.05223 0.02295 -0.01059
O4 -0.01350 -0.00284 0.00467
O5 0.00557 0.00130 0.00023
O6 0.00089 0.00434 -0.00124
O7 0.00489 0.00140 0.00063
O8 0.01119 0.01544 -0.00078
O9 0.00038 0.00101 -0.00112
O10 0.00048 0.00239 0.00854
O11 0.07415 0.00469 0.00642
O12 0.02032 -0.00148 0.00666
O13 -0.00125 -0.00032 -0.00414
O14 -0.00323 -0.00249 -0.00306
O15 0.00145 0.00151 0.00185
O16 0.00463 0.00026 -0.00302
O17 0.01621 0.00756 0.00161
O18 -0.00165 -0.00269 -0.00421
O19 -0.33300 0.06376 0.14357
O20 -0.03670 0.00656 0.02099
O21 -0.00166 -0.00204 -0.00295
O22 -0.03185 -0.00785 0.00008
O23 0.00234 0.00069 0.00193
O24 0.00393 0.00237 0.00588
O25 0.00068 -0.00268 -0.00135
O26 -0.00531 -0.00128 -0.00630
O27 0.02422 0.00322 -0.00191
O28 0.01201 -0.00058 -0.00316
Sr1 -0.00123 -0.00043 -0.00286
Sr2 -0.01309 -0.00039 -0.01804
Sr3 0.00520 -0.00372 0.00380
Mo1 -0.19879 -0.03275 -0.05287
Mo2 -0.01381 -0.02135 0.00783
Mo3 0.00237 -0.00089 0.00628
Mo4 0.01465 0.00567 0.01177
Mo5 -0.01169 0.00005 -0.00484
Mo6 0.74326 0.08218 0.07379
Mo7 -0.02755 -0.00518 -0.01254
Sn1 0.02074 0.01098 0.03422
Sn2 0.00694 0.01267 0.00829

Mo6 moved by -0.00264 0.01477 0.00001
O1 0.00752 -0.00058 0.00690
O2 0.10101 0.13082 0.14131
O3 -0.02863 0.23495 -0.07637
O4 0.00576 -0.00473 -0.00574
O5 0.00945 -0.01524 -0.00151
O6 -0.01536 -0.00964 -0.01080
O7 -0.00006 0.00320 -0.00486
O8 -0.00389 0.00166 0.00156
O9 -0.01051 -0.01036 0.00253
O10 0.00025 -0.00188 -0.00678
O11 0.03569 0.02809 0.01294
O12 0.00386 0.00051 0.00542
O13 0.00987 -0.03464 -0.00865
O14 -0.00398 0.01217 0.00395
O15 -0.00055 -0.00857 0.00119
O16 -0.00343 -0.00372 -0.00245
O17 0.00168 0.00606 0.00508
O18 -0.00372 -0.00264 -0.00217
O19 -0.11137 0.06968 0.06701
O20 -0.00269 0.02003 -0.00792
O21 0.00522 -0.00128 0.00857
O22 -0.01524 -0.04895 0.04137
O23 -0.00267 -0.00428 -0.00297
O24 0.00116 0.00382 0.00619
O25 -0.00424 -0.01867 -0.00536
O26 0.00418 -0.01624 -0.00417
O27 0.00543 0.00676 0.00150
O28 -0.00922 -0.00064 -0.00123
Sr1 -0.00107 0.00001 -0.00176
Sr2 0.00758 -0.00193 0.00857
Sr3 0.00727 -0.00112 -0.02082
Mo1 -0.05834 -0.02525 -0.03186
Mo2 0.01758 0.01698 0.01471
Mo3 0.03489 0.04246 -0.05654
Mo4 -0.00544 0.01728 0.01905
Mo5 -0.00916 0.00584 -0.00718
Mo6 0.06938 -0.53747 -0.17354
Mo7 0.03058 -0.00190 0.01249
Sn1 -0.02710 -0.00212 0.03693
Sn2 -0.04170 0.15154 0.03540

Mo6 moved by 0.00264 -0.01477 -0.00001
O1 -0.01159 0.00207 -0.00559
O2 -0.10380 -0.13012 -0.14645
O3 0.02747 -0.21383 0.06812
O4 -0.00288 -0.00239 0.00304
O5 -0.00694 0.01721 0.00455
O6 0.01345 0.00981 0.00560
O7 0.00456 0.00026 0.00037
O8 0.00408 0.00011 -0.00243
O9 0.01392 0.01340 -0.00931
O10 0.00178 0.00276 0.00992
O11 -0.03699 -0.02940 -0.01552
O12 -0.00361 -0.00421 0.00022
O13 -0.00805 0.03379 0.00741
O14 0.00555 -0.01596 -0.00442
O15 0.00196 0.00462 0.00004
O16 0.00787 0.00269 0.00262
O17 -0.00192 0.00009 -0.00435
O18 -0.00087 0.00014 0.00080
O19 0.11139 -0.06813 -0.07152
O20 -0.00319 -0.01897 0.00196
O21 -0.00661 -0.00050 -0.01389
O22 0.01549 0.03829 -0.03658
O23 0.00205 0.00221 0.00314
O24 0.00012 -0.00225 0.00103
O25 0.00774 0.01788 0.00503
O26 -0.00186 0.01790 -0.00529
O27 -0.00413 -0.00592 -0.00625
O28 0.00903 -0.00071 -0.00097
Sr1 0.00197 -0.00081 -0.00029
Sr2 -0.00616 0.00223 -0.00489
Sr3 -0.00655 0.00000 0.02393
Mo1 0.05679 0.02986 0.03283
Mo2 -0.02166 -0.02384 -0.01383
Mo3 -0.03715 -0.03984 0.06598
Mo4 0.00077 -0.00889 -0.01473
Mo5 0.00588 -0.00266 0.00215
Mo6 -0.06366 0.52237 0.18621
Mo7 -0.02869 0.00427 -0.00593
Sn1 0.02562 0.00358 -0.03342
Sn2 0.03886 -0.15711 -0.02926

Mo6 moved by -0.00002 -0.00522 0.01406
O1 -0.01209 0.00604 -0.00454
O2 0.12710 0.10738 0.19088
O3 0.01044 -0.11175 0.09052
O4 0.00582 -0.01478 -0.00877
O5 -0.00647 0.00866 0.00949
O6 0.01204 0.00850 0.00883
O7 -0.00079 0.00378 -0.01210
O8 -0.00040 -0.00241 0.00959
O9 0.01091 0.01072 -0.01374
O10 -0.00482 -0.00798 -0.02591
O11 0.02071 0.00254 0.04035
O12 -0.00028 -0.00553 0.01284
O13 0.00119 0.00483 0.00996
O14 0.00673 0.00593 -0.00578
O15 -0.00002 -0.00343 -0.00191
O16 0.00538 0.00328 0.00852
O17 -0.00393 0.00766 0.00780
O18 -0.00068 -0.00211 -0.00372
O19 -0.09317 0.01463 0.08372
O20 -0.00400 0.01382 0.10135
O21 -0.00489 0.00075 -0.01316
O22 0.00284 0.00990 0.03017
O23 -0.00557 -0.00671 -0.00559
O24 -0.00191 -0.00133 -0.00310
O25 0.00597 0.01014 0.00758
O26 0.00218 0.00495 -0.00783
O27 -0.01078 0.00176 0.02199
O28 -0.01151 0.00046 0.00100
Sr1 0.00293 -0.00035 0.00145
Sr2 0.01147 0.00091 0.02237
Sr3 -0.00783 -0.01110 0.03034
Mo1 -0.02805 -0.00272 -0.05451
Mo2 -0.01276 -0.00919 -0.02618
Mo3 -0.02291 -0.03642 0.04468
Mo4 -0.01164 0.02593 0.03513
Mo5 0.01158 0.00060 0.00085
Mo6 -0.02905 0.01266 -0.59244
Mo7 0.05955 0.00560 0.01720
Sn1 -0.04638 0.02523 0.03733
Sn2 0.02313 -0.08082 -0.04466

Mo6 moved by 0.00002 0.00522 -0.01406
O1 0.00795 -0.00460 0.00569
O2 -0.13324 -0.11513 -0.19644
O3 -0.01046 0.11967 -0.09170
O4 -0.00321 0.00825 0.00641
O5 0.00870 -0.00670 -0.00655
O6 -0.01382 -0.00824 -0.01378
O7 0.00512 -0.00038 0.00752
O8 0.00060 0.00400 -0.01026
O9 -0.00742 -0.00754 0.00690
O10 0.00683 0.00880 0.02881
O11 -0.02182 -0.00407 -0.04247
O12 0.00043 0.00176 -0.00722
O13 0.00058 -0.00561 -0.01087
O14 -0.00502 -0.00948 0.00526
O15 0.00143 -0.00052 0.00304
O16 -0.00092 -0.00434 -0.00844
O17 0.00366 -0.00134 -0.00697
O18 -0.00394 -0.00039 0.00229
O19 0.09247 -0.01604 -0.08561
O20 -0.00078 -0.00987 -0.10000
O21 0.00346 -0.00251 0.00779
O22 -0.00263 -0.01918 -0.02518
O23 0.00488 0.00458 0.00574
O24 0.00309 0.00280 0.01020
O25 -0.00207 -0.01078 -0.00779
O26 0.00023 -0.00290 -0.00230
O27 0.01191 -0.00087 -0.02638
O28 0.01111 -0.00180 -0.00313
Sr1 -0.00199 -0.00046 -0.00356
Sr2 -0.01014 -0.00072 -0.01853
Sr3 0.00851 0.01022 -0.02705
Mo1 0.02637 0.00710 0.05517
Mo2 0.00839 0.00233 0.02683
Mo3 0.02052 0.03840 -0.03521
Mo4 0.00717 -0.01829 -0.03010
Mo5 -0.01470 0.00280 -0.00551
Mo6 0.03690 -0.00725 0.58731
Mo7 -0.05646 -0.00288 -0.01055
Sn1 0.04373 -0.02290 -0.03354
Sn2 -0.02541 0.07413 0.05016

Mo7 moved by 0.01500 0.00000 0.00000
O1 -0.00705 0.00180 0.00054
O2 -0.01713 -0.00943 -0.00873
O3 -0.00414 0.00925 -0.00896
O4 0.00001 -0.00264 -0.00243
O5 -0.00366 -0.00080 0.00122
O6 -0.00275 -0.00112 -0.00681
O7 0.08982 0.06921 -0.12345
O8 0.01572 -0.02270 0.01529
O9 -0.00004 -0.00920 -0.00020
O10 -0.01421 0.00072 0.00129
O11 -0.02471 0.00271 0.00817
O12 0.00025 -0.00855 0.01340
O13 -0.01790 -0.00547 0.00815
O14 -0.01853 0.00803 0.00344
O15 -0.00036 0.00289 -0.00689
O16 0.00291 0.00028 0.00690
O17 -0.00150 0.00825 0.00557
O18 -0.00273 -0.00100 0.00361
O19 0.01799 -0.00308 -0.00275
O20 -0.04287 -0.01611 -0.04974
O21 -0.01255 -0.00395 -0.00819
O22 -0.00153 -0.01905 0.00432
O23 0.11044 -0.16527 -0.05096
O24 0.00680 0.00215 0.00990
O25 0.01339 -0.00038 -0.00310
O26 0.00045 -0.00133 -0.00240
O27 0.01413 -0.00546 0.01428
O28 0.29966 0.04792 0.07495
Sr1 -0.01038 -0.02901 0.00557
Sr2 0.00071 0.00345 0.00706
Sr3 0.00077 0.00286 -0.00393
Mo1 0.00593 0.00315 -0.05923
Mo2 -0.01231 0.01631 -0.00592
Mo3 0.02411 0.01321 -0.00088
Mo4 0.00594 0.00521 -0.00633
Mo5 0.00008 -0.00445 -0.00342
Mo6 0.02899 0.04111 0.07334
Mo7 -0.60627 0.08557 0.12323
Sn1 0.15924 -0.00948 -0.02469
Sn2 0.00329 -0.00559 -0.00120

Mo7 moved by -0.01500 0.00000 0.00000
O1 0.00296 -0.00039 0.00072
O2 0.01744 0.00753 0.00777
O3 0.00583 -0.01269 0.01041
O4 0.00278 -0.00443 -0.00019
O5 0.00610 0.00268 0.00177
O6 0.00076 0.00117 0.00158
O7 -0.08195 -0.06606 0.12028
O8 -0.01519 0.02378 -0.01545
O9 0.00351 0.01216 -0.00655
O10 0.01618 0.00005 0.00136
O11 0.02306 -0.00440 -0.01066
O12 -0.00021 0.00483 -0.00785
O13 0.01978 0.00443 -0.00928
O14 0.02007 -0.01155 -0.00381
O15 0.00180 -0.00668 0.00794
O16 0.00157 -0.00135 -0.00672
O17 0.00116 -0.00191 -0.00481
O18 -0.00203 -0.00147 -0.00492
O19 -0.02049 0.00237 -0.00010
O20 0.03412 0.01642 0.04383
O21 0.01096 0.00208 0.00285
O22 0.00171 0.01140 -0.00058
O23 -0.10840 0.16810 0.05287
O24 -0.00535 -0.00062 -0.00243
O25 -0.00973 -0.00045 0.00277
O26 0.00187 0.00324 -0.00735
O27 -0.01230 0.00692 -0.01874
O28 -0.27052 -0.04384 -0.06849
Sr1 0.01119 0.02814 -0.00757
Sr2 0.00054 -0.00319 -0.00353
Sr3 0.00001 -0.00382 0.00708
Mo1 -0.00688 0.00103 0.06094
Mo2 0.00811 -0.02286 0.00686
Mo3 -0.02595 -0.01039 0.00982
Mo4 -0.01033 0.00296 0.01110
Mo5 -0.00346 0.00756 -0.00157
Mo6 -0.02681 -0.02906 -0.07651
Mo7 0.57418 -0.09264 -0.12769
Sn1 -0.16018 0.01102 0.02778
Sn2 -0.00588 -0.00008 0.00711

Mo7 moved by -0.00264 0.01477 0.00001
O1 -0.00206 0.00244 -0.00016
O2 0.00302 -0.00003 -0.00099
O3 0.00287 0.00524 0.00072
O4 0.00321 -0.00776 -0.00300
O5 -0.00307 0.00262 0.00787
O6 -0.00510 -0.01013 0.00051
O7 0.05581 0.19829 -0.20471
O8 -0.01544 -0.00532 0.03604
O9 -0.00936 -0.00354 0.00018
O10 0.00043 0.00931 -0.00267
O11 0.02319 0.00901 0.00392
O12 0.00028 0.02019 -0.01884
O13 0.00606 -0.00013 0.00168
O14 0.00515 -0.00735 0.00058
O15 0.00200 0.00192 0.00103
O16 0.00104 0.00203 0.01508
O17 0.00429 -0.01362 -0.00686
O18 0.00303 0.00513 -0.01010
O19 -0.01729 0.00413 -0.00755
O20 0.00664 0.03696 0.01475
O21 -0.00490 -0.01056 -0.00552
O22 -0.00259 -0.00863 0.00395
O23 -0.20266 0.47795 0.10145
O24 0.00478 -0.00128 0.00610
O25 0.00511 -0.00802 0.00842
O26 0.00173 0.00339 -0.00631
O27 0.02272 0.05497 -0.03986
O28 -0.02702 0.04797 -0.00766
Sr1 -0.01027 0.09060 -0.00674
Sr2 0.00331 0.00305 0.01477
Sr3 0.00511 0.00639 -0.00806
Mo1 -0.04309 -0.04758 0.10750
Mo2 0.00594 0.04663 -0.04490
Mo3 0.01092 0.02372 0.00257
Mo4 -0.01157 -0.00260 0.01368
Mo5 -0.00195 -0.01383 -0.00935
Mo6 0.00276 -0.00182 -0.01056
Mo7 0.20381 -0.89022 0.06632
Sn1 -0.02011 -0.01739 -0.01068
Sn2 -0.00668 -0.00213 -0.00259

Mo7 moved by 0.00264 -0.01477 -0.00001
O1 -0.00213 -0.00101 0.00142
O2 -0.00284 -0.00197 -0.00005
O3 -0.00123 -0.00859 0.00053
O4 -0.00043 0.00078 0.00037
O5 0.00537 -0.00078 -0.00493
O6 0.00297 0.01019 -0.00552
O7 -0.05558 -0.19801 0.21045
O8 0.01537 0.00691 -0.03630
O9 0.01245 0.00665 -0.00687
O10 0.00173 -0.00829 0.00595
O11 -0.02518 -0.01097 -0.00669
O12 -0.00028 -0.02388 0.02428
O13 -0.00410 -0.00051 -0.00298
O14 -0.00348 0.00327 -0.00105
O15 -0.00060 -0.00598 0.00026
O16 0.00343 -0.00311 -0.01488
O17 -0.00464 0.01990 0.00764
O18 -0.00740 -0.00746 0.00859
O19 0.01497 -0.00487 0.00479
O20 -0.01267 -0.03566 -0.01943
O21 0.00369 0.00877 0.00029
O22 0.00277 0.00086 -0.00026
O23 0.18356 -0.44117 -0.09127
O24 -0.00365 0.00275 0.00089
O25 -0.00138 0.00719 -0.00859
O26 0.00059 -0.00155 -0.00337
O27 -0.01962 -0.05954 0.03117
O28 0.02594 -0.04892 0.00551
Sr1 0.01140 -0.09170 0.00488
Sr2 -0.00188 -0.00289 -0.01122
Sr3 -0.00456 -0.00740 0.01137
Mo1 0.04288 0.05209 -0.10622
Mo2 -0.00994 -0.05306 0.04518
Mo3 -0.01290 -0.02081 0.00617
Mo4 0.00670 0.01045 -0.00926
Mo5 -0.00108 0.01737 0.00450
Mo6 -0.00022 0.01441 0.00834
Mo7 -0.17981 0.86113 -0.07664
Sn1 0.01782 0.01910 0.01429
Sn2 0.00400 -0.00365 0.00865

Mo7 moved by -0.00002 -0.00522 0.01406
O1 -0.00055 0.00079 -0.00225
O2 -0.00246 -0.00360 -0.00544
O3 -0.00108 -0.00180 -0.00391
O4 0.00363 -0.00530 -0.00301
O5 0.01092 0.00084 -0.01105
O6 0.00769 0.01161 0.00986
O7 -0.14056 -0.29659 0.45494
O8 0.00895 0.04660 -0.02377
O9 0.00339 -0.00045 -0.00042
O10 0.00669 -0.00767 0.00098
O11 0.00324 0.00080 0.00399
O12 0.00419 -0.00218 -0.00457
O13 -0.00355 0.00014 0.00817
O14 -0.00084 -0.00248 0.00465
O15 -0.00123 0.00327 -0.00582
O16 0.00370 -0.00406 -0.02778
O17 -0.00064 0.00658 -0.00334
O18 0.00317 -0.00748 -0.00264
O19 -0.00457 -0.00314 -0.00436
O20 0.00203 -0.00756 0.02985
O21 0.01418 0.00949 0.00743
O22 -0.00172 -0.00756 0.00753
O23 0.02139 -0.08902 0.04399
O24 -0.00979 0.00154 -0.01053
O25 -0.01447 0.00637 -0.00178
O26 0.00287 0.00607 -0.01801
O27 -0.01700 0.03218 0.07635
O28 0.02550 -0.01806 0.05532
Sr1 0.01347 -0.03940 -0.01875
Sr2 0.00259 0.00530 0.01111
Sr3 -0.00708 -0.01325 0.02551
Mo1 -0.02173 0.02513 0.02494
Mo2 -0.00556 -0.08147 0.04696
Mo3 -0.01923 -0.00499 -0.01930
Mo4 -0.01533 0.01263 0.02394
Mo5 -0.00051 0.00316 0.03120
Mo6 0.01391 0.01822 0.01563
Mo7 0.09561 0.41001 -0.69967
Sn1 0.01559 0.00216 -0.02538
Sn2 0.00524 -0.00682 0.00945

Mo7 moved by 0.00002 0.00522 -0.01406
O1 -0.00363 0.00069 0.00351
O2 0.00270 0.00163 0.00441
O3 0.00276 -0.00154 0.00517
O4 -0.00082 -0.00173 0.00041
O5 -0.00872 0.00096 0.01400
O6 -0.00986 -0.01178 -0.01530
O7 0.13142 0.27346 -0.42659
O8 -0.00815 -0.04497 0.02087
O9 -0.00002 0.00358 -0.00631
O10 -0.00434 0.00848 0.00249
O11 -0.00525 -0.00269 -0.00692
O12 -0.00417 -0.00151 0.00996
O13 0.00544 -0.00084 -0.00958
O14 0.00256 -0.00154 -0.00509
O15 0.00253 -0.00719 0.00700
O16 0.00070 0.00296 0.02788
O17 0.00034 -0.00034 0.00403
O18 -0.00740 0.00486 0.00122
O19 0.00208 0.00249 0.00147
O20 -0.00881 0.00811 -0.03504
O21 -0.01550 -0.01106 -0.01258
O22 0.00189 -0.00020 -0.00398
O23 -0.02241 0.08539 -0.04192
O24 0.01092 0.00015 0.01767
O25 0.01843 -0.00734 0.00139
O26 -0.00054 -0.00425 0.00831
O27 0.01896 -0.03323 -0.08158
O28 -0.02536 0.01623 -0.05733
Sr1 -0.01253 0.03810 0.01654
Sr2 -0.00120 -0.00503 -0.00766
Sr3 0.00752 0.01196 -0.02209
Mo1 0.02121 -0.02132 -0.02243
Mo2 0.00147 0.07654 -0.04648
Mo3 0.01723 0.00781 0.02825
Mo4 0.01033 -0.00454 -0.01965
Mo5 -0.00243 0.00004 -0.03593
Mo6 -0.01150 -0.00596 -0.01783
Mo7 -0.08005 -0.37697 0.67393
Sn1 -0.01788 -0.00049 0.02901
Sn2 -0.00789 0.00111 -0.00319

Sn1 moved by 0.01500 0.00000 0.00000
O1 0.00225 -0.00009 0.00083
O2 0.01333 0.00580 0.00498
O3 0.00438 -0.00772 0.00772
O4 0.00543 -0.01016 -0.00120
O5 0.00558 0.00265 0.00193
O6 0.00070 -0.00042 -0.00350
O7 -0.01491 -0.01103 0.00950
O8 -0.00640 0.00705 -0.00753
O9 0.00508 0.00788 -0.00564
O10 0.01820 -0.00332 0.02568
O11 0.01165 0.00315 0.01509
O12 -0.00120 0.00155 -0.00448
O13 0.01611 -0.00282 -0.00552
O14 0.01472 0.00496 -0.00278
O15 0.00277 -0.00165 0.00333
O16 0.00192 -0.00089 -0.00234
O17 -0.00029 -0.00253 -0.00363
O18 -0.01533 -0.00338 0.00072
O19 -0.01231 0.00085 -0.00091
O20 0.08769 -0.01617 -0.02754
O21 0.00124 -0.00169 -0.00185
O22 0.00179 0.00575 -0.00064
O23 -0.02251 0.01769 -0.00001
O24 0.00119 0.00035 0.00579
O25 -0.00479 -0.00016 -0.00109
O26 0.00201 0.00688 -0.01232
O27 -0.00754 -0.00452 -0.01313
O28 0.06881 -0.02078 -0.05320
Sr1 0.00363 0.00426 -0.00202
Sr2 -0.00117 -0.00048 -0.00176
Sr3 0.00457 0.00045 -0.00071
Mo1 0.02779 0.01275 0.03549
Mo2 0.00307 -0.00861 0.00693
Mo3 -0.01562 -0.00747 0.01500
Mo4 0.01101 0.01454 0.02683
Mo5 -0.00693 0.00024 -0.00523
Mo6 -0.01983 -0.02438 -0.06079
Mo7 0.16047 0.01036 0.02471
Sn1 -0.34159 0.02127 0.02721
Sn2 -0.00496 -0.00016 0.00611

Sn1 moved by -0.01500 0.00000 0.00000
O1 -0.00644 0.00152 0.00045
O2 -0.01303 -0.00774 -0.00595
O3 -0.00268 0.00421 -0.00635
O4 -0.00269 0.00320 -0.00140
O5 -0.00325 -0.00081 0.00094
O6 -0.00285 0.00043 -0.00176
O7 0.01939 0.01449 -0.01403
O8 0.00671 -0.00564 0.00684
O9 -0.00193 -0.00500 -0.00098
O10 -0.01629 0.00433 -0.02123
O11 -0.01352 -0.00520 -0.01815
O12 0.00121 -0.00537 0.01006
O13 -0.01436 0.00095 0.00464
O14 -0.01290 -0.00803 0.00211
O15 -0.00139 -0.00227 -0.00220
O16 0.00255 -0.00018 0.00246
O17 -0.00009 0.00892 0.00441
O18 0.01096 0.00095 -0.00212
O19 0.00975 -0.00154 -0.00191
O20 -0.08446 0.01423 0.01793
O21 -0.00258 -0.00006 -0.00335
O22 -0.00162 -0.01338 0.00428
O23 0.02161 -0.01976 0.00014
O24 0.00005 0.00118 0.00140
O25 0.00860 -0.00067 0.00076
O26 0.00030 -0.00506 0.00266
O27 0.00901 0.00546 0.00842
O28 -0.08263 0.02096 0.05569
Sr1 -0.00276 -0.00511 -0.00006
Sr2 0.00254 0.00073 0.00530
Sr3 -0.00400 -0.00154 0.00401
Mo1 -0.02813 -0.00830 -0.03397
Mo2 -0.00723 0.00202 -0.00606
Mo3 0.01369 0.01050 -0.00618
Mo4 -0.01584 -0.00662 -0.02251
Mo5 0.00382 0.00313 0.00044
Mo6 0.02224 0.03666 0.05803
Mo7 -0.15894 -0.00825 -0.01833
Sn1 0.34496 -0.01772 -0.02453
Sn2 0.00226 -0.00561 0.00009

Sn1 moved by -0.00264 0.01477 0.00001
O1 -0.00373 0.00211 0.00213
O2 -0.00177 -0.00281 -0.00324
O3 -0.00294 0.01116 0.00028
O4 0.00291 -0.00598 -0.00218
O5 0.00604 0.00073 0.00901
O6 0.00099 -0.00782 -0.00631
O7 0.00879 0.00880 -0.00622
O8 0.00221 0.00368 0.00112
O9 -0.00401 -0.02220 0.00518
O10 -0.00508 0.00709 -0.01138
O11 -0.00289 0.01672 0.02336
O12 -0.00146 0.00104 -0.00217
O13 0.00975 0.08282 -0.03716
O14 0.03643 0.02685 -0.02810
O15 0.00073 -0.00022 0.00067
O16 0.00336 0.00025 0.00220
O17 0.00035 -0.00096 -0.00064
O18 -0.00329 -0.00185 -0.00145
O19 -0.00213 0.00003 -0.00283
O20 -0.03939 0.02163 0.01216
O21 0.01339 -0.01015 -0.00051
O22 0.00556 -0.02364 -0.00334
O23 -0.00260 0.00002 0.00025
O24 0.00092 0.00237 0.00509
O25 -0.00556 -0.00257 0.00289
O26 0.00131 0.00037 -0.00640
O27 -0.00433 0.00495 0.00393
O28 -0.01627 0.01227 0.01344
Sr1 0.00623 0.00570 -0.00021
Sr2 -0.00013 0.00242 0.00373
Sr3 -0.00103 -0.00132 -0.00088
Mo1 0.01783 0.00396 0.00985
Mo2 -0.00292 -0.00010 -0.00257
Mo3 -0.06118 0.16088 0.02390
Mo4 -0.00081 0.01039 0.01365
Mo5 -0.00048 -0.00546 -0.00825
Mo6 -0.00479 0.00712 0.03281
Mo7 -0.03708 -0.02048 -0.00652
Sn1 0.07846 -0.30170 -0.00539
Sn2 0.00865 0.01395 -0.02988

Sn1 moved by 0.00264 -0.01477 -0.00001
O1 -0.00040 -0.00068 -0.00091
O2 0.00199 0.00081 0.00224
O3 0.00454 -0.01449 0.00103
O4 -0.00018 -0.00091 -0.00047
O5 -0.00363 0.00112 -0.00601
O6 -0.00297 0.00797 0.00126
O7 -0.00433 -0.00544 0.00175
O8 -0.00195 -0.00204 -0.00203
O9 0.00734 0.02501 -0.01184
O10 0.00673 -0.00612 0.01372
O11 0.00070 -0.01828 -0.02631
O12 0.00148 -0.00482 0.00774
O13 -0.00738 -0.07282 0.03138
O14 -0.03581 -0.04072 0.02997
O15 0.00065 -0.00378 0.00055
O16 0.00113 -0.00130 -0.00205
O17 -0.00072 0.00732 0.00143
O18 -0.00110 -0.00056 0.00009
O19 -0.00047 -0.00073 -0.00001
O20 0.03419 -0.02057 -0.01777
O21 -0.01485 0.00837 -0.00470
O22 -0.00549 0.01602 0.00707
O23 0.00188 -0.00198 -0.00013
O24 0.00035 -0.00085 0.00210
O25 0.00926 0.00175 -0.00318
O26 0.00100 0.00142 -0.00323
O27 0.00575 -0.00414 -0.00889
O28 0.01590 -0.01416 -0.01571
Sr1 -0.00543 -0.00654 -0.00188
Sr2 0.00145 -0.00223 -0.00013
Sr3 0.00166 0.00026 0.00423
Mo1 -0.01828 0.00056 -0.00796
Mo2 -0.00136 -0.00681 0.00337
Mo3 0.05977 -0.15866 -0.01556
Mo4 -0.00398 -0.00256 -0.00945
Mo5 -0.00271 0.00889 0.00339
Mo6 0.00752 0.00559 -0.03523
Mo7 0.03937 0.02291 0.01321
Sn1 -0.08048 0.30267 0.01342
Sn2 -0.01112 -0.01945 0.03549

Sn1 moved by -0.00002 -0.00522 0.01406
O1 0.00126 0.00190 -0.00397
O2 -0.00114 -0.00637 -0.01020
O3 0.00546 -0.00051 -0.00925
O4 0.01052 -0.02081 -0.00553
O5 -0.00009 0.00198 -0.00957
O6 -0.00241 0.00349 0.00265
O7 -0.00156 0.00028 0.00460
O8 -0.00365 0.00623 0.00134
O9 0.00170 0.00493 0.00017
O10 0.02852 -0.01225 0.06674
O11 -0.01170 0.00547 0.04688
O12 -0.00016 0.00496 -0.01316
O13 -0.01022 -0.04905 0.04887
O14 -0.02090 -0.01815 0.02728
O15 0.00552 0.00836 -0.00780
O16 0.00183 -0.00206 -0.01013
O17 -0.00025 -0.00937 -0.00641
O18 -0.02297 -0.00713 -0.00226
O19 -0.00229 -0.00322 -0.00586
O20 -0.02231 0.00436 0.02571
O21 -0.00554 0.00381 0.00235
O22 -0.00302 -0.00330 0.00740
O23 0.00212 -0.00184 0.00468
O24 -0.00015 0.00025 0.00060
O25 0.00496 0.00083 -0.00258
O26 0.00464 0.01797 -0.03087
O27 -0.00724 0.00280 0.01561
O28 -0.02027 0.00370 0.02441
Sr1 -0.00243 -0.00110 -0.00856
Sr2 -0.00116 0.00378 0.01306
Sr3 0.00529 -0.00242 0.00950
Mo1 0.05526 0.02302 0.02956
Mo2 0.00021 -0.00259 0.00777
Mo3 0.03922 -0.07808 -0.03262
Mo4 0.02036 0.03203 0.07353
Mo5 -0.00793 -0.01053 0.02056
Mo6 -0.02509 0.03574 0.03643
Mo7 -0.02010 -0.00796 -0.02784
Sn1 0.01550 0.10086 -0.32413
Sn2 -0.00975 -0.02998 0.04102

Sn1 moved by 0.00002 0.00522 -0.01406
O1 -0.00540 -0.00045 0.00521
O2 0.00134 0.00438 0.00915
O3 -0.00396 -0.00274 0.01058
O4 -0.00778 0.01380 0.00287
O5 0.00251 -0.00019 0.01247
O6 0.00029 -0.00345 -0.00794
O7 0.00601 0.00312 -0.00899
O8 0.00396 -0.00468 -0.00225
O9 0.00154 -0.00195 -0.00678
O10 -0.02255 0.01426 -0.05532
O11 0.00785 -0.00975 -0.05406
O12 0.00020 -0.00870 0.01868
O13 0.01220 0.05386 -0.05149
O14 0.02229 0.01173 -0.02771
O15 -0.00403 -0.01219 0.00885
O16 0.00268 0.00099 0.01015
O17 -0.00012 0.01576 0.00718
O18 0.01846 0.00466 0.00089
O19 -0.00037 0.00253 0.00297
O20 0.01640 -0.00393 -0.03066
O21 0.00418 -0.00558 -0.00751
O22 0.00318 -0.00439 -0.00389
O23 -0.00282 -0.00019 -0.00453
O24 0.00145 0.00131 0.00667
O25 -0.00122 -0.00167 0.00222
O26 -0.00232 -0.01609 0.02110
O27 0.00874 -0.00196 -0.02073
O28 0.02001 -0.00493 -0.02717
Sr1 0.00329 0.00026 0.00644
Sr2 0.00250 -0.00353 -0.00955
Sr3 -0.00462 0.00131 -0.00624
Mo1 -0.05605 -0.01872 -0.02769
Mo2 -0.00446 -0.00414 -0.00666
Mo3 -0.04103 0.08080 0.04135
Mo4 -0.02479 -0.02386 -0.06846
Mo5 0.00461 0.01373 -0.02530
Mo6 0.02830 -0.02378 -0.03871
Mo7 0.02236 0.01046 0.03447
Sn1 -0.02005 -0.10085 0.32550
Sn2 0.00725 0.02475 -0.03509

Sn2 moved by 0.01500 0.00000 0.00000
O1 0.00181 -0.00256 -0.00331
O2 0.00597 0.00929 0.00367
O3 0.02057 -0.00956 -0.01453
O4 0.00479 -0.00692 -0.00076
O5 0.09264 0.01776 0.04377
O6 -0.02287 -0.00792 -0.01334
O7 0.00213 0.00323 -0.00345
O8 -0.00981 0.01140 -0.00273
O9 -0.00122 0.00051 -0.00195
O10 0.00508 0.00256 0.01107
O11 -0.00262 -0.00415 -0.00396
O12 -0.00370 -0.00804 0.00753
O13 0.01611 0.00497 -0.01393
O14 -0.00101 0.00234 -0.00033
O15 -0.00008 0.00334 -0.00504
O16 -0.01798 0.00162 0.01093
O17 -0.00467 -0.00204 0.00084
O18 -0.00757 -0.00237 -0.00039
O19 -0.00286 -0.00089 -0.00233
O20 -0.00082 0.00337 -0.00705
O21 0.00200 0.00074 0.00080
O22 0.01624 -0.01402 -0.00864
O23 -0.00168 0.00217 -0.00134
O24 -0.00929 -0.00677 -0.00120
O25 0.03630 0.03419 0.04281
O26 0.01616 -0.00235 -0.00715
O27 -0.00083 -0.00021 -0.00232
O28 -0.00586 -0.00151 -0.00172
Sr1 0.00164 0.00279 0.00789
Sr2 0.00131 0.00036 0.00067
Sr3 0.00121 -0.00388 -0.00634
Mo1 0.01078 0.00983 -0.00195
Mo2 0.16722 -0.02805 -0.03043
Mo3 0.01025 -0.01224 -0.01931
Mo4 -0.00403 0.01264 -0.01412
Mo5 0.03006 0.02114 0.03787
Mo6 -0.00679 -0.03615 0.00897
Mo7 0.00560 -0.00342 0.00868
Sn1 -0.00428 0.01026 -0.00389
Sn2 -0.33987 -0.00146 -0.01396

Sn2 moved by -0.01500 0.00000 0.00000
O1 -0.00604 0.00399 0.00461
O2 -0.00585 -0.01134 -0.00473
O3 -0.01905 0.00539 0.01565
O4 -0.00206 -0.00003 -0.00185
O5 -0.10239 -0.01826 -0.04647
O6 0.02102 0.00797 0.00806
O7 0.00242 0.00029 -0.00112
O8 0.01004 -0.00987 0.00188
O9 0.00442 0.00249 -0.00471
O10 -0.00308 -0.00169 -0.00795
O11 0.00057 0.00231 0.00127
O12 0.00377 0.00432 -0.00190
O13 -0.01406 -0.00586 0.01277
O14 0.00255 -0.00609 -0.00009
O15 0.00147 -0.00728 0.00631
O16 0.02216 -0.00265 -0.01081
O17 0.00427 0.00830 -0.00005
O18 0.00317 -0.00006 -0.00097
O19 0.00047 0.00018 -0.00051
O20 -0.00532 -0.00258 0.00206
O21 -0.00344 -0.00252 -0.00602
O22 -0.01578 0.00599 0.01226
O23 0.00102 -0.00427 0.00143
O24 0.01058 0.00834 0.00844
O25 -0.02244 -0.03311 -0.03971
O26 -0.01400 0.00431 -0.00278
O27 0.00226 0.00107 -0.00270
O28 0.00548 0.00013 -0.00048
Sr1 -0.00076 -0.00357 -0.00988
Sr2 0.00007 -0.00012 0.00282
Sr3 -0.00067 0.00277 0.00958
Mo1 -0.01145 -0.00533 0.00384
Mo2 -0.17071 0.02099 0.03098
Mo3 -0.01169 0.01515 0.02810
Mo4 -0.00069 -0.00477 0.01867
Mo5 -0.03343 -0.01795 -0.04306
Mo6 0.00944 0.04864 -0.01134
Mo7 -0.00356 0.00579 -0.00192
Sn1 0.00294 -0.00853 0.00726
Sn2 0.33838 -0.00251 0.02310

Sn2 moved by -0.00264 0.01477 0.00001
O1 -0.00587 0.00261 -0.00263
O2 -0.01011 -0.02425 -0.00979
O3 -0.01513 0.00589 0.03613
O4 0.00636 -0.01096 -0.00419
O5 -0.00129 0.01388 0.00473
O6 0.00701 0.00544 0.00148
O7 0.00183 0.00056 -0.00024
O8 0.00110 0.00421 -0.00032
O9 0.00907 0.00951 -0.00735
O10 0.00380 0.00196 0.01084
O11 -0.00850 -0.00968 0.00037
O12 0.00026 -0.00107 0.00144
O13 -0.00060 0.03376 -0.01388
O14 0.00304 -0.00424 -0.00392
O15 0.00251 0.00088 0.00025
O16 0.00389 -0.00003 0.00079
O17 0.00046 -0.00006 -0.00118
O18 -0.00771 -0.00329 -0.00019
O19 0.01391 -0.01523 -0.00209
O20 -0.00089 -0.00886 0.00709
O21 -0.00280 0.00155 -0.00724
O22 -0.01296 0.07854 0.03630
O23 0.00059 0.00016 0.00157
O24 0.00021 0.00024 0.00243
O25 -0.00176 0.00782 -0.00196
O26 0.00065 0.00606 0.00114
O27 -0.00140 -0.00139 0.00124
O28 0.00005 -0.00095 0.00038
Sr1 0.00175 -0.00034 -0.00083
Sr2 0.00108 0.00171 0.00572
Sr3 -0.00177 -0.00122 0.01142
Mo1 0.00529 0.01051 0.00015
Mo2 -0.01514 -0.01424 -0.00680
Mo3 -0.02230 -0.03668 0.05110
Mo4 -0.00357 0.02473 -0.01889
Mo5 0.00344 -0.00566 0.00023
Mo6 -0.01262 0.16507 -0.02787
Mo7 -0.00243 0.00235 -0.00164
Sn1 0.00255 0.01635 -0.01951
Sn2 0.05804 -0.25560 -0.04426

Sn2 moved by 0.00264 -0.01477 -0.00001
O1 0.00183 -0.00128 0.00393
O2 0.01029 0.02203 0.00876
O3 0.02021 -0.01801 -0.03777
O4 -0.00365 0.00406 0.00163
O5 0.00486 -0.01186 -0.00136
O6 -0.00896 -0.00523 -0.00661
O7 0.00268 0.00293 -0.00433
O8 -0.00088 -0.00289 -0.00049
O9 -0.00574 -0.00640 0.00066
O10 -0.00179 -0.00111 -0.00777
O11 0.00677 0.00797 -0.00306
O12 -0.00022 -0.00281 0.00423
O13 0.00237 -0.03437 0.01279
O14 -0.00147 0.00050 0.00350
O15 -0.00113 -0.00481 0.00092
O16 0.00052 -0.00110 -0.00080
O17 -0.00084 0.00659 0.00198
O18 0.00330 0.00088 -0.00117
O19 -0.01642 0.01444 -0.00076
O20 -0.00532 0.00976 -0.01228
O21 0.00135 -0.00331 0.00195
O22 0.01099 -0.07778 -0.02736
O23 -0.00124 -0.00236 -0.00144
O24 0.00100 0.00124 0.00477
O25 0.00473 -0.00878 0.00130
O26 0.00175 -0.00411 -0.01116
O27 0.00280 0.00224 -0.00627
O28 -0.00039 -0.00043 -0.00257
Sr1 -0.00085 -0.00050 -0.00128
Sr2 0.00025 -0.00150 -0.00227
Sr3 0.00241 0.00019 -0.00823
Mo1 -0.00602 -0.00605 0.00160
Mo2 0.01081 0.00755 0.00779
Mo3 0.02029 0.03916 -0.04207
Mo4 -0.00110 -0.01696 0.02336
Mo5 -0.00657 0.00931 -0.00487
Mo6 0.01547 -0.15300 0.02599
Mo7 0.00461 0.00018 0.00836
Sn1 -0.00410 -0.01470 0.02320
Sn2 -0.06257 0.25033 0.04722

Sn2 moved by -0.00002 -0.00522 0.01406
O1 -0.00867 -0.00218 -0.00219
O2 0.00579 0.00992 0.01206
O3 -0.00033 -0.00511 0.01477
O4 -0.01093 0.01481 0.00093
O5 0.02810 0.00498 0.03842
O6 0.00815 0.00206 0.00676
O7 0.00474 0.00436 -0.00972
O8 -0.00176 0.00204 0.00219
O9 0.00810 0.00035 -0.01316
O10 -0.01217 -0.00927 -0.03849
O11 0.00886 0.00871 0.00929
O12 -0.00150 -0.00708 0.01131
O13 -0.01247 -0.03953 0.07799
O14 0.00646 -0.01675 -0.00132
O15 -0.00415 -0.00580 -0.00113
O16 0.00212 0.00095 0.01355
O17 -0.00070 0.00618 0.00533
O18 0.01622 0.00485 -0.00346
O19 -0.00405 0.00433 0.00401
O20 -0.00851 0.00822 0.00321
O21 -0.00442 -0.00711 -0.01323
O22 -0.00585 -0.00376 0.03513
O23 -0.00229 0.00036 -0.00299
O24 -0.00221 -0.00192 -0.00164
O25 0.00547 0.00282 0.02230
O26 -0.00759 0.01757 -0.00013
O27 -0.00132 0.00061 0.00188
O28 0.01092 0.00328 -0.00487
Sr1 0.00318 0.00164 0.00534
Sr2 0.00067 -0.00271 0.00375
Sr3 -0.00701 0.00595 0.01120
Mo1 -0.01025 -0.00290 -0.01869
Mo2 0.02324 -0.01413 -0.03749
Mo3 -0.03327 0.06294 0.04081
Mo4 -0.00087 -0.04588 0.07094
Mo5 0.02446 0.01504 0.00769
Mo6 0.00188 -0.01719 -0.02863
Mo7 -0.00185 -0.00496 0.00876
Sn1 0.00106 -0.03615 0.03642
Sn2 -0.01721 0.04049 -0.26689

Sn2 moved by 0.00002 0.00522 -0.01406
O1 0.00466 0.00363 0.00346
O2 -0.00562 -0.01209 -0.01325
O3 0.00176 0.00204 -0.01327
O4 0.01371 -0.02187 -0.00353
O5 -0.02614 -0.00345 -0.03517
O6 -0.01009 -0.00199 -0.01179
O7 -0.00024 -0.00087 0.00521
O8 0.00201 -0.00070 -0.00295
O9 -0.00486 0.00265 0.00653
O10 0.01423 0.01018 0.04174
O11 -0.01071 -0.01043 -0.01182
O12 0.00154 0.00323 -0.00571
O13 0.01147 0.03521 -0.06932
O14 -0.00485 0.01294 0.00097
O15 0.00563 0.00198 0.00229
O16 0.00227 -0.00204 -0.01370
O17 0.00032 0.00030 -0.00456
O18 -0.02079 -0.00735 0.00213
O19 0.00162 -0.00512 -0.00693
O20 0.00226 -0.00730 -0.00812
O21 0.00308 0.00525 0.00802
O22 0.00606 -0.00457 -0.03176
O23 0.00156 -0.00246 0.00314
O24 0.00345 0.00341 0.00883
O25 -0.00185 -0.00364 -0.02297
O26 0.01198 -0.01338 -0.01636
O27 0.00270 0.00031 -0.00679
O28 -0.01123 -0.00463 0.00269
Sr1 -0.00225 -0.00242 -0.00748
Sr2 0.00069 0.00296 -0.00020
Sr3 0.00772 -0.00712 -0.00794
Mo1 0.00951 0.00738 0.02043
Mo2 -0.02758 0.00743 0.03844
Mo3 0.03096 -0.05937 -0.03190
Mo4 -0.00366 0.05440 -0.06734
Mo5 -0.02797 -0.01172 -0.01227
Mo6 0.00077 0.02999 0.02626
Mo7 0.00403 0.00733 -0.00223
Sn1 -0.00267 0.03730 -0.03277
Sn2 0.01653 -0.04539 0.27001
```

### The modes' shifts

Each relaxed mode's eigenvector was applied to the two cells' dynamical matrices, which gives its frequency in each to first order and keeps the modes paired. The bulk modulus from the two cells is 2.4534/0.02400 = 102.2 GPa. For the highest mode the slope is (995.66 − 983.35)/2.4534 = 5.02 cm⁻¹ per GPa, and its Grüneisen parameter, the modulus times the slope over the frequency, is 102.2 × 5.02/989.5 = 0.52. An error bar is half the difference between the slopes from squeezing and from stretching, so it holds both the noise and the curvature.

| cm⁻¹ | Symmetry | Squeezed | Stretched | Slope (cm⁻¹ per GPa) | Grüneisen parameter | Kinetic energy and motion |
| --- | --- | --- | --- | --- | --- | --- |
| 58.03 | A | 57.45 | 58.71 | -0.51 ± 0.07 | -0.90 | Sr 51%, Mo 25%, O 20% |
| 66.53 | A | 66.29 | 66.83 | -0.22 ± 0.04 | -0.34 | Sr 39%, Mo 32%, O 22% |
| 74.15 | A | 74.54 | 73.89 | 0.27 ± 0.05 | 0.37 | Sr 39%, O 30%, Mo 28% |
| 77.90 | A | 78.67 | 77.30 | 0.56 ± 0.06 | 0.74 | Mo 38%, Sr 26%, O 24% |
| 87.32 | A | 88.96 | 85.89 | 1.25 ± 0.05 | 1.46 | Sr 38%, Mo 24%, O 24% |
| 88.79 | A | 89.25 | 88.42 | 0.34 ± 0.03 | 0.39 | Sr 35%, Mo 34%, O 18% |
| 94.07 | A | 95.37 | 92.92 | 1.00 ± 0.04 | 1.09 | Sr 34%, Mo 32%, O 19% |
| 97.42 | A | 98.70 | 96.23 | 1.01 ± 0.01 | 1.06 | Mo 39%, Sr 30%, O 21% |
| 100.75 | A | 101.64 | 99.92 | 0.70 ± 0.01 | 0.71 | Mo 37%, Sr 28%, O 19% |
| 105.30 | A | 105.91 | 104.79 | 0.46 ± 0.03 | 0.45 | Sr 36%, O 32%, Mo 26% |
| 110.74 | A | 111.93 | 109.66 | 0.93 ± 0.02 | 0.85 | Mo 34%, O 31%, Sr 20% |
| 113.51 | A | 114.53 | 112.66 | 0.76 ± 0.05 | 0.69 | O 35%, Sr 33%, Mo 22% |
| 122.16 | A | 122.99 | 121.46 | 0.62 ± 0.04 | 0.52 | Mo 49%, O 31% |
| 126.97 | A | 128.02 | 126.09 | 0.78 ± 0.05 | 0.63 | O 46%, Sr 23%, Mo 22% |
| 129.86 | A | 131.78 | 128.09 | 1.51 ± 0.02 | 1.18 | O 37%, Mo 33%, Sn 16% |
| 130.51 | A | 132.12 | 129.07 | 1.24 ± 0.04 | 0.97 | O 45%, Mo 30%, Sr 22% |
| 133.07 | A | 134.89 | 131.40 | 1.42 ± 0.02 | 1.09 | O 31%, Sr 27%, Mo 25% |
| 142.57 | A | 143.58 | 141.70 | 0.76 ± 0.04 | 0.55 | O 46%, Mo 36% |
| 149.98 | A | 152.43 | 147.74 | 1.91 ± 0.04 | 1.30 | Mo 40%, O 39% |
| 151.35 | A | 153.72 | 149.19 | 1.85 ± 0.04 | 1.25 | O 34%, Mo 32%, Sr 22% |
| 153.23 | A | 155.17 | 151.45 | 1.52 ± 0.03 | 1.01 | O 60%, Mo 22% |
| 158.08 | A | 159.75 | 156.57 | 1.29 ± 0.03 | 0.84 | O 48%, Mo 34% |
| 164.32 | A | 167.66 | 161.18 | 2.64 ± 0.01 | 1.64 | O 40%, Mo 29%, Sr 24% |
| 167.66 | A | 170.51 | 165.00 | 2.25 ± 0.02 | 1.37 | O 41%, Sr 29%, Mo 21% |
| 168.23 | A | 171.72 | 164.85 | 2.80 ± 0.04 | 1.70 | O 40%, Sr 30%, Mo 27% |
| 170.90 | A | 173.13 | 168.80 | 1.76 ± 0.01 | 1.06 | O 40%, Mo 24%, Sr 23% |
| 178.12 | A | 182.38 | 174.11 | 3.37 ± 0.01 | 1.93 | O 28%, Mo 26%, Sr 24% |
| 179.88 | A | 181.87 | 178.10 | 1.54 ± 0.05 | 0.87 | O 64%, Mo 17% |
| 180.93 | A | 183.22 | 178.86 | 1.78 ± 0.04 | 1.00 | O 50%, Mo 35% |
| 186.20 | A | 188.63 | 184.01 | 1.88 ± 0.04 | 1.03 | O 58%, Mo 27% |
| 196.82 | A | 200.18 | 193.66 | 2.66 ± 0.01 | 1.38 | O 51%, Mo 29% |
| 200.41 | A | 202.93 | 198.05 | 1.99 ± 0.01 | 1.01 | O 66%, Mo 16% |
| 203.46 | A | 206.43 | 200.66 | 2.35 ± 0.01 | 1.18 | O 59%, Mo 20% |
| 206.10 | A | 208.94 | 203.49 | 2.22 ± 0.03 | 1.10 | O 58%, Mo 26% |
| 214.11 | A | 217.43 | 211.06 | 2.59 ± 0.04 | 1.24 | O 65%, Mo 20% |
| 218.66 | A | 220.92 | 216.62 | 1.75 ± 0.05 | 0.82 | O 77%, Mo 17% |
| 220.55 | A | 224.04 | 217.27 | 2.76 ± 0.01 | 1.28 | O 65%, Mo 21% |
| 225.79 | A | 229.30 | 222.53 | 2.76 ± 0.03 | 1.25 | O 80% |
| 228.84 | A | 231.80 | 226.03 | 2.35 ± 0.01 | 1.05 | O 74% |
| 235.09 | A | 238.01 | 232.29 | 2.33 ± 0.02 | 1.01 | O 51%, Mo 29% |
| 238.99 | A | 242.74 | 235.41 | 2.99 ± 0.02 | 1.28 | O 60%, Mo 31% |
| 240.56 | A | 244.18 | 237.13 | 2.87 ± 0.02 | 1.22 | O 66%, Mo 19% |
| 242.94 | A | 245.81 | 240.21 | 2.28 ± 0.02 | 0.96 | O 60%, Mo 27% |
| 244.84 | A | 246.79 | 243.03 | 1.53 ± 0.01 | 0.64 | O 71%, Mo 21% |
| 249.97 | A | 253.63 | 246.46 | 2.92 ± 0.03 | 1.20 | O 58%, Sn 22%, Mo 19% |
| 260.04 | A | 262.77 | 257.47 | 2.16 ± 0.01 | 0.85 | O 64%, Mo 22% |
| 261.78 | A | 265.04 | 258.69 | 2.59 ± 0.01 | 1.01 | O 66%, Mo 20% |
| 264.94 | A | 267.23 | 262.79 | 1.81 ± 0.01 | 0.70 | O 71%, Mo 16% |
| 276.31 | A | 278.45 | 274.27 | 1.70 ± 0.01 | 0.63 | O 75%, Mo 18% |
| 276.94 | A | 279.41 | 274.58 | 1.97 ± 0.01 | 0.73 | O 85% |
| 278.31 | A | 281.37 | 275.44 | 2.41 ± 0.01 | 0.89 | O 84% |
| 286.19 | A | 287.78 | 284.71 | 1.25 ± 0.01 | 0.45 | O 79% |
| 291.43 | A | 293.92 | 288.99 | 2.01 ± 0.04 | 0.70 | O 83% |
| 298.12 | A | 300.71 | 295.64 | 2.06 ± 0.02 | 0.71 | O 85% |
| 304.01 | A | 306.22 | 302.01 | 1.71 ± 0.04 | 0.58 | O 85% |
| 304.88 | A | 306.97 | 302.91 | 1.66 ± 0.01 | 0.56 | O 79%, Mo 17% |
| 310.56 | A | 311.64 | 309.56 | 0.85 ± 0.01 | 0.28 | O 73%, Mo 21% |
| 314.21 | A | 316.15 | 312.42 | 1.52 ± 0.02 | 0.50 | O 90% |
| 315.45 | A | 316.69 | 314.26 | 0.99 ± 0.01 | 0.32 | O 90% |
| 325.52 | A | 327.38 | 323.75 | 1.48 ± 0.01 | 0.46 | O 84% |
| 327.30 | A | 329.23 | 325.46 | 1.54 ± 0.01 | 0.48 | O 87% |
| 334.74 | A | 336.76 | 332.89 | 1.58 ± 0.03 | 0.48 | O 92% |
| 336.02 | A | 338.02 | 334.13 | 1.58 ± 0.01 | 0.48 | O 89% |
| 343.75 | A | 346.37 | 341.27 | 2.08 ± 0.01 | 0.62 | O 90% |
| 345.41 | A | 347.90 | 343.06 | 1.97 ± 0.01 | 0.58 | O 88% |
| 352.89 | A | 356.17 | 349.80 | 2.60 ± 0.01 | 0.75 | O 86% |
| 363.80 | A | 366.67 | 361.05 | 2.29 ± 0.02 | 0.64 | O 89% |
| 367.69 | A | 370.75 | 364.78 | 2.43 ± 0.01 | 0.68 | O 91% |
| 372.01 | A | 374.60 | 369.56 | 2.05 ± 0.01 | 0.56 | O 87% |
| 377.89 | A | 380.93 | 375.00 | 2.42 ± 0.01 | 0.65 | O 91% |
| 379.77 | A | 382.94 | 376.76 | 2.52 ± 0.01 | 0.68 | O 87% |
| 385.97 | A | 388.29 | 383.76 | 1.85 ± 0.02 | 0.49 | O 88% |
| 388.05 | A | 391.14 | 385.12 | 2.46 ± 0.01 | 0.65 | O 90% |
| 392.51 | A | 396.00 | 389.16 | 2.79 ± 0.03 | 0.73 | O 90% |
| 402.09 | A | 405.45 | 398.83 | 2.70 ± 0.04 | 0.69 | O 91% |
| 407.09 | A | 410.25 | 404.05 | 2.53 ± 0.03 | 0.64 | O 91% |
| 416.05 | A | 419.39 | 412.81 | 2.68 ± 0.04 | 0.66 | O 86% |
| 421.95 | A | 425.04 | 418.94 | 2.49 ± 0.04 | 0.60 | O 91% |
| 426.23 | A | 429.27 | 423.34 | 2.42 ± 0.02 | 0.58 | O 77%, Mo 17% |
| 434.21 | A | 437.96 | 430.63 | 2.99 ± 0.03 | 0.70 | O 84% |
| 438.29 | A | 442.28 | 434.38 | 3.22 ± 0.06 | 0.75 | O 83% |
| 452.96 | A | 457.00 | 449.04 | 3.24 ± 0.05 | 0.73 | O 96% |
| 464.47 | A | 467.03 | 461.98 | 2.06 ± 0.04 | 0.45 | O 90% |
| 470.10 | A | 476.39 | 464.14 | 4.99 ± 0.02 | 1.09 | O 93% |
| 473.95 | A | 478.55 | 469.49 | 3.69 ± 0.05 | 0.80 | O 97% |
| 486.92 | A | 491.76 | 482.24 | 3.88 ± 0.06 | 0.81 | O 91% |
| 487.72 | A | 489.54 | 486.04 | 1.43 ± 0.02 | 0.30 | O 87% |
| 507.28 | A | 512.73 | 501.97 | 4.38 ± 0.07 | 0.88 | O 95% |
| 511.03 | A | 516.85 | 505.34 | 4.69 ± 0.09 | 0.94 | O 94% |
| 534.67 | A | 539.09 | 530.31 | 3.58 ± 0.08 | 0.68 | O 93% |
| 573.58 | A | 577.91 | 569.55 | 3.41 ± 0.03 | 0.61 | O 92%; stretches Mo–O |
| 614.18 | A | 622.07 | 606.41 | 6.38 ± 0.14 | 1.06 | O 96% |
| 639.40 | A | 646.44 | 632.45 | 5.70 ± 0.13 | 0.91 | O 93%; stretches Mo–O |
| 649.75 | A | 656.29 | 643.26 | 5.31 ± 0.14 | 0.84 | O 91% |
| 674.43 | A | 680.28 | 668.67 | 4.73 ± 0.11 | 0.72 | O 90%; stretches Mo–O |
| 690.22 | A | 696.73 | 683.77 | 5.28 ± 0.14 | 0.78 | O 89%; stretches Mo–O |
| 715.52 | A | 719.90 | 711.15 | 3.57 ± 0.11 | 0.51 | O 88%; stretches Mo–O |
| 734.76 | A | 739.59 | 730.00 | 3.91 ± 0.09 | 0.54 | O 87%; stretches Mo–O |
| 748.23 | A | 752.22 | 744.18 | 3.28 ± 0.12 | 0.45 | O 88%; stretches Mo–O |
| 760.89 | A | 765.81 | 755.96 | 4.02 ± 0.13 | 0.54 | O 88%; stretches Mo–O |
| 767.43 | A | 772.42 | 762.38 | 4.09 ± 0.15 | 0.55 | O 85%; stretches Mo–O |
| 800.25 | A | 805.91 | 794.57 | 4.62 ± 0.15 | 0.59 | O 88%; stretches Mo–O |
| 814.16 | A | 820.34 | 808.02 | 5.02 ± 0.14 | 0.63 | O 87%; stretches Mo–O |
| 833.46 | A | 836.67 | 830.21 | 2.63 ± 0.10 | 0.32 | O 86%; stretches Mo–O |
| 841.12 | A | 844.35 | 837.83 | 2.66 ± 0.10 | 0.32 | O 87%; stretches Mo–O |
| 846.68 | A | 852.75 | 840.58 | 4.96 ± 0.16 | 0.60 | O 85%; stretches Mo–O |
| 854.42 | A | 859.37 | 849.45 | 4.05 ± 0.13 | 0.48 | O 84%, Mo 16%; stretches Mo–O |
| 882.08 | A | 886.48 | 877.62 | 3.61 ± 0.14 | 0.42 | O 93%; stretches Mo–O |
| 885.88 | A | 891.92 | 879.72 | 4.97 ± 0.20 | 0.57 | O 88%; stretches Mo–O |
| 898.05 | A | 901.81 | 894.25 | 3.08 ± 0.11 | 0.35 | O 83%, Mo 17%; stretches Mo–O |
| 912.25 | A | 917.17 | 907.15 | 4.08 ± 0.19 | 0.46 | O 85%; stretches Mo–O |
| 924.98 | A | 930.19 | 919.76 | 4.25 ± 0.13 | 0.47 | O 92%; stretches Mo–O |
| 926.63 | A | 929.85 | 923.41 | 2.63 ± 0.08 | 0.29 | O 93%; stretches Mo–O |
| 942.93 | A | 947.15 | 938.70 | 3.44 ± 0.11 | 0.37 | O 94%; stretches Mo–O |
| 953.22 | A | 956.97 | 949.48 | 3.05 ± 0.09 | 0.33 | O 92%; stretches Mo–O |
| 966.03 | A | 969.78 | 962.26 | 3.07 ± 0.10 | 0.32 | O 91%; stretches Mo–O |
| 989.52 | A | 995.66 | 983.35 | 5.02 ± 0.16 | 0.52 | O 93%; stretches Mo–O |

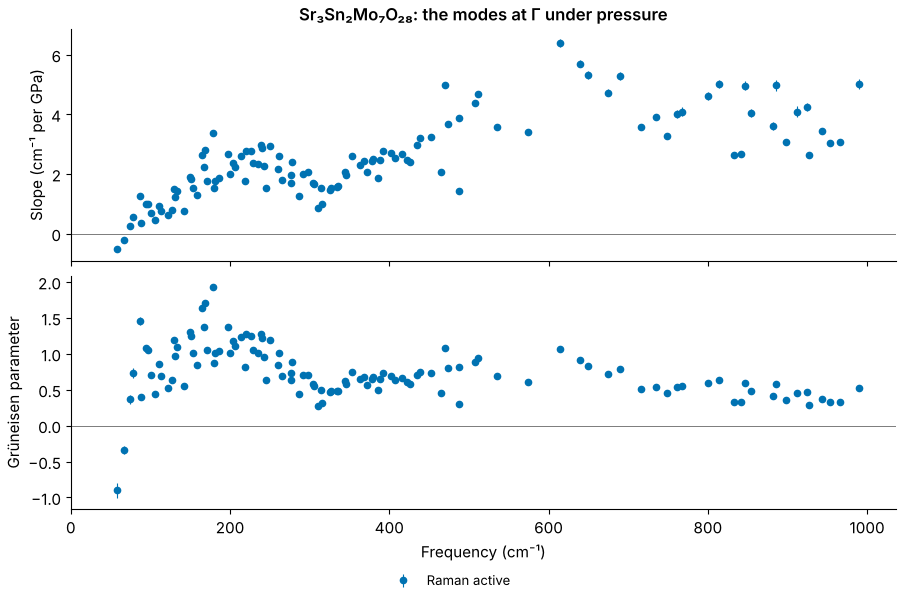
The slope with pressure (top) and the Grüneisen parameter (bottom) of each mode at Γ of ordering F1-1 (P1). An error bar is half the difference between the slopes from squeezing and from stretching.

The error bars are numerical, and rounded up. They leave out the functional's own error, which is usually the larger, and all effects of temperature.

```
Our DFT code, r²SCAN+rVV10, the forces in the squeezed cell: 40 atoms (P1 at rest), 3×4×3 k-points, 500 eV, 4 s (median of 241 runs) on one NVIDIA H100 GPU
Our DFT code, r²SCAN+rVV10, the forces in the stretched cell: 40 atoms (P1 at rest), 3×4×3 k-points, 500 eV, 4 s (median of 241 runs) on one NVIDIA H100 GPU
```
